# Simulated properties of K2TlAgHg2Sb6O18, polymorph F1 (part 1 of 5)

The nominal charges in K2TlAgHg2Sb6O18 are K +1, Tl +1, Ag +1, Hg +1, Sb +5 and O -2. A structure search gave the polymorphs and their orderings their names. “The learned potential” is the interatomic potential of that search. PET-MAD and PET-OMat are open learned potentials, and are named wherever they're used. Our DFT code, like VASP, is a plane-wave DFT code. These logs supplement a report on the compound, whose other calculations supply the inputs that aren't derived here.

F1-1, one ordering of polymorph F1, as relaxed in r²SCAN+rVV10 with no U, in fractional coordinates:
P1; a 7.378, b 10.383, c 12.744, α 114.0, β 106.7, γ 90.1
K 0.238 0.381 0.475
K 0.373 0.520 0.327
K 0.764 0.911 0.531
K 0.050 0.195 0.673
Tl 0.817 0.595 0.321
Tl 0.497 0.280 0.684
Ag 0.578 0.722 0.161
Ag 0.281 0.869 0.006
Hg 0.425 0.608 0.903
Hg 0.675 0.844 0.011
Hg 0.067 0.097 0.116
Hg 0.946 0.970 0.883
Sb 0.928 0.546 0.834
Sb 0.097 0.709 0.165
Sb 0.772 0.371 0.000
Sb 0.266 0.374 0.001
Sb 0.598 0.212 0.166
Sb 0.761 0.377 0.500
Sb 0.431 0.044 0.334
Sb 0.926 0.041 0.335
Sb 0.261 0.877 0.500
Sb 0.431 0.045 0.833
Sb 0.098 0.710 0.665
Sb 0.590 0.706 0.666
O 0.019 0.305 0.999
O 0.015 0.703 0.000
O 0.282 0.570 0.130
O 0.761 0.437 0.873
O 0.157 0.445 0.872
O 0.886 0.565 0.127
O 0.519 0.442 0.000
O 0.522 0.057 0.000
O 0.255 0.186 0.870
O 0.784 0.320 0.136
O 0.385 0.315 0.130
O 0.646 0.185 0.864
O 0.678 0.968 0.334
O 0.679 0.362 0.333
O 0.937 0.232 0.464
O 0.423 0.101 0.202
O 0.802 0.095 0.200
O 0.545 0.235 0.462
O 0.170 0.110 0.319
O 0.168 0.723 0.332
O 0.917 0.852 0.202
O 0.432 0.990 0.465
O 0.050 0.985 0.464
O 0.310 0.854 0.204
O 0.342 0.634 0.665
O 0.343 0.029 0.666
O 0.603 0.897 0.796
O 0.081 0.773 0.537
O 0.473 0.767 0.535
O 0.220 0.899 0.798
O 0.852 0.790 0.681
O 0.836 0.389 0.667
O 0.585 0.520 0.535
O 0.106 0.648 0.794
O 0.715 0.650 0.797
O 0.966 0.524 0.534
K has 6 O at 2.57–2.79 Å; Tl has 5 or 6 O at 2.52–3.00 Å (uncounted ones from 3.08); Ag has 6 O at 2.47–2.83 Å; Hg has 3 or 6 O at 2.38–2.91 Å (uncounted ones from 2.96); Sb has 6 O at 1.95–2.04 Å.
By those neighbours, the K polyhedra share corners with one another and form chains; no two Tl share an anion; the Ag polyhedra share corners with one another and form isolated groups; the Hg polyhedra share corners with one another and form isolated groups; the Sb polyhedra share corners with one another and form a three-dimensional network. All the bonds between cations and anions together form a three-dimensional network.

F1-26, an ordering of polymorph F1, as relaxed in r²SCAN+rVV10 with no U, in fractional coordinates:
P1; a 7.363, b 10.400, c 12.742, α 65.9, β 73.3, γ 90.0
K 0.753 0.621 0.489
K 0.619 0.481 0.328
K 0.119 0.441 0.328
K 0.253 0.139 0.489
Tl 0.040 0.826 0.695
Tl 0.541 0.727 0.696
Ag 0.240 0.127 0.001
Ag 0.736 0.121 0.001
Hg 0.432 0.242 0.119
Hg 0.552 0.365 0.881
Hg 0.933 0.889 0.119
Hg 0.051 0.004 0.881
Sb 0.068 0.457 0.836
Sb 0.903 0.292 0.167
Sb 0.232 0.625 0.002
Sb 0.732 0.622 0.002
Sb 0.403 0.790 0.167
Sb 0.239 0.625 0.501
Sb 0.571 0.955 0.337
Sb 0.071 0.957 0.337
Sb 0.739 0.123 0.501
Sb 0.568 0.956 0.836
Sb 0.906 0.291 0.667
Sb 0.406 0.292 0.667
O 0.983 0.692 0.000
O 0.983 0.299 0.001
O 0.718 0.430 0.131
O 0.245 0.564 0.871
O 0.855 0.568 0.865
O 0.119 0.432 0.129
O 0.484 0.558 0.998
O 0.482 0.949 0.001
O 0.745 0.815 0.872
O 0.219 0.688 0.132
O 0.618 0.687 0.129
O 0.355 0.815 0.866
O 0.328 0.038 0.325
O 0.325 0.638 0.335
O 0.064 0.769 0.468
O 0.581 0.898 0.205
O 0.191 0.898 0.206
O 0.454 0.767 0.466
O 0.828 0.887 0.325
O 0.826 0.276 0.334
O 0.081 0.146 0.204
O 0.564 0.012 0.468
O 0.954 0.017 0.466
O 0.692 0.145 0.206
O 0.651 0.363 0.676
O 0.658 0.973 0.669
O 0.395 0.103 0.798
O 0.915 0.233 0.537
O 0.532 0.236 0.536
O 0.782 0.102 0.799
O 0.151 0.210 0.677
O 0.158 0.608 0.669
O 0.415 0.479 0.537
O 0.895 0.350 0.797
O 0.283 0.349 0.799
O 0.032 0.477 0.536
K has 6 O at 2.56–2.73 Å; Tl has 4 O at 2.55–3.05 Å; Ag has 6 O at 2.57–2.66 Å; Hg has 4 or 5 O at 2.48–2.98 Å (uncounted ones from 2.99); Sb has 6 O at 1.96–2.01 Å.
By those neighbours, the K polyhedra share corners with one another and form chains; no two Tl share an anion; the Ag polyhedra share corners with one another and form chains; the Hg polyhedra share corners with one another and form isolated groups; the Sb polyhedra share corners with one another and form a three-dimensional network. All the bonds between cations and anions together form a three-dimensional network.

A calculation below may use another cell or other axes, or relax the structure again.

## Charges and bonding of K2TlAgHg2Sb6O18 in polymorph F1

Values are weighted means over 2 orderings of this polymorph, ordering F1-1 (P1) (70%) and ordering F1-26 (P1) (29%), which together stand for 99% of its weight at 300 K. Each one's share includes the orderings that it stands for, which have no DFT of their own.

Bader's analysis divides space at the surfaces across which the electron density has no gradient, so that each nucleus has a basin. The basins were found in the density of all electrons, rebuilt from the projector-augmented waves, with the weights of Yu and Trinkle in critic2. The smooth valence density was then added up in them, since a grid can't resolve the cusps at the nuclei.

### Ordering F1-1 (P1)

The cell has 60 atoms, and these vectors in Å, which fix the axes x, y and z and all fractional coordinates: a₁ = (7.3781, 0.0023, -0.0031); a₂ = (-0.0222, 10.3833, -0.0023); a₃ = (-3.6871, -5.1875, 11.0477). The density is that of r²SCAN+rVV10 in VASP at 600 eV, on a 3×2×2 mesh of k-points, and is tabulated on a grid of 108×150×192 points.

```
       N       E                     dE             d eps       ncg     rms          rms(c)
DAV:   1    -0.103781992135E+04   -0.10378E+04   -0.31733E+02  9272   0.286E+02    0.840E+01
DAV:   2    -0.108142106194E+04   -0.43601E+02   -0.49794E+02  9168   0.170E+02    0.492E+01
DAV:   3    -0.100954510403E+04    0.71876E+02   -0.23109E+02 10240   0.130E+02    0.261E+01
DAV:   4    -0.984856114086E+03    0.24689E+02   -0.28652E+01 10680   0.441E+01    0.177E+01
DAV:   5    -0.972838654478E+03    0.12017E+02   -0.20421E+01 10824   0.236E+01    0.821E+00
DAV:   6    -0.970038672939E+03    0.28000E+01   -0.60530E+00 10904   0.193E+01    0.518E+00
DAV:   7    -0.969229522447E+03    0.80915E+00   -0.46881E+00 10840   0.135E+01    0.326E+00
DAV:   8    -0.968946899730E+03    0.28262E+00   -0.26043E+00 10992   0.113E+01    0.218E+00
DAV:   9    -0.969133656324E+03   -0.18676E+00   -0.15837E+00  9992   0.885E+00    0.233E+00
DAV:  10    -0.969157909800E+03   -0.24253E-01   -0.26906E-01 10600   0.296E+00    0.186E+00
DAV:  11    -0.969148558413E+03    0.93514E-02   -0.90903E-02 10736   0.305E+00    0.103E+00
DAV:  12    -0.969105380639E+03    0.43178E-01   -0.96327E-02 10512   0.460E+00    0.631E-01
DAV:  13    -0.969114080992E+03   -0.87004E-02   -0.11161E-01 10944   0.118E+00    0.336E-01
DAV:  14    -0.969115244451E+03   -0.11635E-02   -0.13464E-02 10600   0.692E-01    0.354E-01
DAV:  15    -0.969115496743E+03   -0.25229E-03   -0.30164E-03  7992   0.241E-01    0.352E-01
DAV:  16    -0.969115652845E+03   -0.15610E-03   -0.96711E-04  7600   0.205E-01    0.340E-01
DAV:  17    -0.969115841070E+03   -0.18823E-03   -0.21551E-03  9048   0.364E-01    0.425E-01
DAV:  18    -0.969115684693E+03    0.15638E-03   -0.35975E-04  7888   0.191E-01    0.403E-01
DAV:  19    -0.969115729460E+03   -0.44767E-04   -0.10083E-04  5776   0.910E-02    0.410E-01
DAV:  20    -0.969115759789E+03   -0.30329E-04   -0.16285E-03  7520   0.994E-01    0.304E-01
DAV:  21    -0.969133981897E+03   -0.18222E-01   -0.32514E-02 10280   0.256E+00    0.129E+00
DAV:  22    -0.969149390867E+03   -0.15409E-01   -0.59866E-02 10744   0.105E+00    0.177E+00
DAV:  23    -0.969152538893E+03   -0.31480E-02   -0.80139E-03 10536   0.573E-01    0.184E+00
DAV:  24    -0.969150468003E+03    0.20709E-02   -0.11387E-03  7976   0.282E-01    0.183E+00
DAV:  25    -0.969149179683E+03    0.12883E-02   -0.23974E-04  6712   0.123E-01    0.180E+00
DAV:  26    -0.969129842918E+03    0.19337E-01   -0.55129E-03  9032   0.126E+00    0.138E+00
DAV:  27    -0.969116879587E+03    0.12963E-01   -0.26048E-02 10112   0.144E+00    0.814E-01
DAV:  28    -0.969118521632E+03   -0.16420E-02   -0.15624E-02 10592   0.479E-01    0.692E-01
DAV:  29    -0.969118517146E+03    0.44858E-05   -0.12672E-03  8080   0.219E-01    0.671E-01
DAV:  30    -0.969118532979E+03   -0.15833E-04   -0.31197E-04  6240   0.103E-01    0.655E-01
DAV:  31    -0.969118178259E+03    0.35472E-03   -0.95786E-05  5328   0.146E-01    0.611E-01
DAV:  32    -0.969116383464E+03    0.17948E-02   -0.94273E-04  8152   0.496E-01    0.417E-01
DAV:  33    -0.969116136833E+03    0.24663E-03   -0.16981E-03  8376   0.175E-01    0.329E-01
DAV:  34    -0.969116186958E+03   -0.50125E-04   -0.36219E-04  6256   0.152E-01    0.321E-01
DAV:  35    -0.969116171113E+03    0.15845E-04   -0.85714E-05  5128   0.778E-02
   1 F= -.96911617E+03 E0= -.96911617E+03  d E =-.864709E-36
```

This is critic2's table, with the atoms in order of atomic number. Volumes are in bohr³, each of 0.14818 Å³. The last column has the valence electrons in each basin, and the columns cp, ncp and mult, which label the sites, aren't used. Nor are Pop and Lap, the sums of the whole density and its Laplacian, which the cusps spoil.

```
* Integrated atomic properties
# Integrable properties 1 to 4
# Id   cp   ncp   Name  Z   mult     Volume            Pop             Lap          electrons
  1    1    1      O    8   --   9.96536770E+01  9.33330425E+00  3.76882458E-01  7.27140942E+00
  2    2    2      O    8   --   8.63758560E+01  9.22481692E+00  7.24866094E+00  7.25661566E+00
  3    3    3      O    8   --   8.95194537E+01  9.28830896E+00 -5.17761148E-02  7.27692108E+00
  4    4    4      O    8   --   8.77333033E+01  9.26155643E+00 -5.58690160E+00  7.27448590E+00
  5    5    5      O    8   --   8.99818985E+01  9.28080290E+00 -1.00049891E+00  7.25482494E+00
  6    6    6      O    8   --   8.74347582E+01  9.28301056E+00  4.67727435E+00  7.27894388E+00
  7    7    7      O    8   --   8.39675805E+01  9.27898506E+00 -9.17687960E+00  7.25422745E+00
  8    8    8      O    8   --   8.36594808E+01  9.21417407E+00  3.16000671E+00  7.24993571E+00
  9    9    9      O    8   --   9.53213108E+01  9.25720060E+00 -5.72770513E-01  7.28790394E+00
  10   10   10     O    8   --   1.02929659E+02  9.27351017E+00  7.21469973E-01  7.26636405E+00
  11   11   11     O    8   --   9.47277779E+01  9.26237777E+00 -4.48161131E-01  7.29037823E+00
  12   12   12     O    8   --   1.04514422E+02  9.27153503E+00  4.64003851E+00  7.27547124E+00
  13   13   13     O    8   --   9.02688247E+01  9.36842051E+00 -4.78365447E+00  7.28384410E+00
  14   14   14     O    8   --   9.14831623E+01  9.27638503E+00  2.35839089E+00  7.28923991E+00
  15   15   15     O    8   --   9.75772641E+01  9.32666097E+00 -9.87121339E-01  7.30278354E+00
  16   16   16     O    8   --   8.40739825E+01  9.25796076E+00 -1.35244193E+00  7.25443779E+00
  17   17   17     O    8   --   8.24922376E+01  9.24259614E+00  1.09036481E+01  7.24449247E+00
  18   18   18     O    8   --   9.31906827E+01  9.31296744E+00  3.57058033E+00  7.29440820E+00
  19   19   19     O    8   --   8.92542854E+01  9.31781361E+00  2.02569957E+00  7.25667212E+00
  20   20   20     O    8   --   9.34526608E+01  9.27211262E+00  2.27514482E+00  7.29140851E+00
  21   21   21     O    8   --   8.24320019E+01  9.23063467E+00 -3.70827818E+00  7.25200819E+00
  22   22   22     O    8   --   9.55274611E+01  9.25953617E+00  1.65048007E+00  7.28816928E+00
  23   23   23     O    8   --   9.13309213E+01  9.31880455E+00 -7.85917050E-01  7.29892814E+00
  24   24   24     O    8   --   8.22839198E+01  9.23065655E+00  3.02204230E+00  7.26739554E+00
  25   25   25     O    8   --   9.61847617E+01  9.27841099E+00  3.54247592E+00  7.28711663E+00
  26   26   26     O    8   --   9.18038119E+01  9.28760881E+00  4.31071057E-01  7.29086446E+00
  27   27   27     O    8   --   8.50433085E+01  9.40638794E+00  3.54643962E-01  7.25088739E+00
  28   28   28     O    8   --   9.18088252E+01  9.26836126E+00  1.64931527E+00  7.28560851E+00
  29   29   29     O    8   --   9.75791796E+01  9.28996424E+00  3.90253566E+00  7.30263145E+00
  30   30   30     O    8   --   8.64287120E+01  9.25199150E+00  3.51627196E+00  7.26000167E+00
  31   31   31     O    8   --   8.79556012E+01  9.22503470E+00  4.23715605E+00  7.25396677E+00
  32   32   32     O    8   --   9.41213031E+01  9.27891199E+00  4.99936944E+00  7.29165245E+00
  33   33   33     O    8   --   9.10643766E+01  9.27812481E+00 -1.47795613E+00  7.29951180E+00
  34   34   34     O    8   --   8.31744568E+01  9.22957171E+00 -2.40709826E+00  7.25204162E+00
  35   35   35     O    8   --   8.67207651E+01  9.41983488E+00 -2.22885295E+00  7.26495011E+00
  36   36   36     O    8   --   9.62098086E+01  9.28208426E+00  5.81755188E-01  7.29713021E+00
  37   37   37     K    19  --   1.27956961E+02  1.79958640E+01 -2.57308155E+00  8.15633025E+00
  38   38   38     K    19  --   1.28879784E+02  2.03767348E+01 -1.50068554E+00  8.15261928E+00
  39   39   39     K    19  --   1.28508896E+02  1.92693513E+01 -2.79725793E-01  8.15242500E+00
  40   40   40     K    19  --   1.29308398E+02  1.77934064E+01  2.09538713E+00  8.15324270E+00
  41   41   41     Ag   47  --   1.21978083E+02  5.80809501E+01  1.98692691E+01  1.83766852E+01
  42   42   42     Ag   47  --   1.11985579E+02  4.47053487E+01  1.08431414E+01  1.83840099E+01
  43   43   43     Sb   51  --   6.09370556E+01  4.83652646E+01 -1.20862640E+01  1.19225819E+01
  44   44   44     Sb   51  --   6.07172531E+01  4.60679980E+01  8.60761422E-01  1.19204521E+01
  45   45   45     Sb   51  --   6.04106219E+01  4.60762471E+01 -6.67686111E+00  1.19042330E+01
  46   46   46     Sb   51  --   6.06805879E+01  4.80033123E+01 -2.10680666E-01  1.19150877E+01
  47   47   47     Sb   51  --   6.04249726E+01  4.64424551E+01 -5.77070246E+00  1.19095966E+01
  48   48   48     Sb   51  --   6.02125838E+01  4.62630397E+01  1.28087615E-02  1.19011591E+01
  49   49   49     Sb   51  --   6.06068531E+01  4.59670222E+01 -4.69352987E+00  1.19176576E+01
  50   50   50     Sb   51  --   6.08410627E+01  5.09029362E+01 -4.37936131E+00  1.19244708E+01
  51   51   51     Sb   51  --   6.05318868E+01  4.61445329E+01 -4.10424016E+00  1.19059160E+01
  52   52   52     Sb   51  --   6.02820196E+01  4.62409193E+01 -2.09032136E-01  1.19041450E+01
  53   53   53     Sb   51  --   6.04521841E+01  4.60908894E+01 -5.08199706E+00  1.19138203E+01
  54   54   54     Sb   51  --   6.08773639E+01  5.07169091E+01 -4.97473091E+00  1.19193635E+01
  55   55   55     Hg   80  --   1.39264597E+02  7.43437568E+01 -2.38078768E+00  1.93314039E+01
  56   56   56     Hg   80  --   1.35927021E+02  8.36370768E+01 -1.65046737E+01  1.93283317E+01
  57   57   57     Hg   80  --   1.54988478E+02  7.64836623E+01 -3.44088281E+00  1.93401347E+01
  58   58   58     Hg   80  --   1.55000279E+02  7.61606873E+01  2.37696432E+00  1.93260119E+01
  59   59   59     Tl   81  --   1.86835954E+02  7.58289954E+01 -4.45259819E+00  1.42209299E+01
  60   60   60     Tl   81  --   1.95160936E+02  7.59295308E+01  7.98489758E+00  1.42217602E+01
------------------------------------------------------------------------------------------------
  Sum                            5.71005090E+03  1.54202731E+03 -1.60840230E-11  5.80000001E+02
```

critic2 took 12.3 s, reading the grids included, with 16 threads (AMD EPYC).

The basins hold 580.000 of the cell's 580 valence electrons, and fill 846.14 of its 846.14 Å³. An atom's charge is the valence count that the calculation gives it, less the electrons N in its basin. Its radius is that of a sphere of the basin's volume.

| Site | Atoms | Fractional position | Valence | N | Charge (e) | Volume (Å³) | Radius (Å) |
| --- | --- | --- | --- | --- | --- | --- | --- |
| K1 | 1 | 0.237 0.094 0.475 | 9 | 8.156 | +0.844 | 18.96 | 1.65 |
| K2 | 1 | 0.954 0.807 0.327 | 9 | 8.153 | +0.847 | 19.10 | 1.66 |
| K3 | 1 | 0.766 0.619 0.531 | 9 | 8.152 | +0.848 | 19.04 | 1.66 |
| K4 | 1 | 0.623 0.478 0.673 | 9 | 8.153 | +0.847 | 19.16 | 1.66 |
| Tl1 | 1 | 0.504 0.726 0.321 | 15 | 14.221 | +0.779 | 27.69 | 1.88 |
| Tl2 | 1 | 0.187 0.403 0.684 | 15 | 14.222 | +0.778 | 28.92 | 1.90 |
| Ag1 | 1 | 0.583 0.439 0.161 | 19 | 18.377 | +0.623 | 18.08 | 1.63 |
| Ag2 | 1 | 0.726 0.138 0.006 | 19 | 18.384 | +0.616 | 16.59 | 1.58 |
| Hg1 | 1 | 0.478 0.295 0.903 | 20 | 19.331 | +0.669 | 20.64 | 1.70 |
| Hg2 | 1 | 0.336 0.168 0.011 | 20 | 19.328 | +0.672 | 20.14 | 1.69 |
| Hg3 | 1 | 0.050 0.020 0.116 | 20 | 19.340 | +0.660 | 22.97 | 1.76 |
| Hg4 | 1 | 0.937 0.913 0.883 | 20 | 19.326 | +0.674 | 22.97 | 1.76 |
| Sb1 | 1 | 0.905 0.288 0.834 | 15 | 11.923 | +3.077 | 9.03 | 1.29 |
| Sb2 | 1 | 0.068 0.456 0.165 | 15 | 11.921 | +3.079 | 9.00 | 1.29 |
| Sb3 | 1 | 0.228 0.629 0.000 | 15 | 11.904 | +3.096 | 8.95 | 1.29 |
| Sb4 | 1 | 0.734 0.627 0.001 | 15 | 11.915 | +3.085 | 8.99 | 1.29 |
| Sb5 | 1 | 0.568 0.954 0.166 | 15 | 11.910 | +3.090 | 8.95 | 1.29 |
| Sb6 | 1 | 0.739 0.123 0.500 | 15 | 11.901 | +3.099 | 8.92 | 1.29 |
| Sb7 | 1 | 0.904 0.290 0.334 | 15 | 11.918 | +3.082 | 8.98 | 1.29 |
| Sb8 | 1 | 0.408 0.293 0.335 | 15 | 11.925 | +3.075 | 9.02 | 1.29 |
| Sb9 | 1 | 0.238 0.623 0.500 | 15 | 11.906 | +3.094 | 8.97 | 1.29 |
| Sb10 | 1 | 0.402 0.788 0.833 | 15 | 11.904 | +3.096 | 8.93 | 1.29 |
| Sb11 | 1 | 0.567 0.956 0.665 | 15 | 11.914 | +3.086 | 8.96 | 1.29 |
| Sb12 | 1 | 0.075 0.959 0.666 | 15 | 11.919 | +3.081 | 9.02 | 1.29 |
| O1 | 1 | 0.980 0.694 0.999 | 6 | 7.271 | -1.271 | 14.77 | 1.52 |
| O2 | 1 | 0.985 0.297 0.000 | 6 | 7.257 | -1.257 | 12.80 | 1.45 |
| O3 | 1 | 0.848 0.560 0.130 | 6 | 7.277 | -1.277 | 13.27 | 1.47 |
| O4 | 1 | 0.112 0.436 0.873 | 6 | 7.274 | -1.274 | 13.00 | 1.46 |
| O5 | 1 | 0.715 0.427 0.872 | 6 | 7.255 | -1.255 | 13.33 | 1.47 |
| O6 | 1 | 0.241 0.562 0.127 | 6 | 7.279 | -1.279 | 12.96 | 1.46 |
| O7 | 1 | 0.481 0.558 0.000 | 6 | 7.254 | -1.254 | 12.44 | 1.44 |
| O8 | 1 | 0.478 0.943 0.000 | 6 | 7.250 | -1.250 | 12.40 | 1.44 |
| O9 | 1 | 0.615 0.684 0.870 | 6 | 7.288 | -1.288 | 14.13 | 1.50 |
| O10 | 1 | 0.352 0.816 0.136 | 6 | 7.266 | -1.266 | 15.25 | 1.54 |
| O11 | 1 | 0.746 0.816 0.130 | 6 | 7.290 | -1.290 | 14.04 | 1.50 |
| O12 | 1 | 0.218 0.679 0.864 | 6 | 7.276 | -1.276 | 15.49 | 1.55 |
| O13 | 1 | 0.657 0.366 0.334 | 6 | 7.284 | -1.284 | 13.38 | 1.47 |
| O14 | 1 | 0.655 0.971 0.333 | 6 | 7.289 | -1.289 | 13.56 | 1.48 |
| O15 | 1 | 0.527 0.232 0.464 | 6 | 7.303 | -1.303 | 14.46 | 1.51 |
| O16 | 1 | 0.780 0.101 0.202 | 6 | 7.254 | -1.254 | 12.46 | 1.44 |
| O17 | 1 | 0.398 0.105 0.200 | 6 | 7.245 | -1.245 | 12.22 | 1.43 |
| O18 | 1 | 0.918 0.228 0.462 | 6 | 7.294 | -1.294 | 13.81 | 1.49 |
| O19 | 1 | 0.149 0.208 0.319 | 6 | 7.257 | -1.257 | 13.23 | 1.47 |
| O20 | 1 | 0.164 0.609 0.332 | 6 | 7.291 | -1.291 | 13.85 | 1.49 |
| O21 | 1 | 0.285 0.350 0.202 | 6 | 7.252 | -1.252 | 12.22 | 1.43 |
| O22 | 1 | 0.033 0.475 0.465 | 6 | 7.288 | -1.288 | 14.16 | 1.50 |
| O23 | 1 | 0.415 0.479 0.464 | 6 | 7.299 | -1.299 | 13.53 | 1.48 |
| O24 | 1 | 0.893 0.350 0.204 | 6 | 7.267 | -1.267 | 12.19 | 1.43 |
| O25 | 1 | 0.322 0.031 0.665 | 6 | 7.287 | -1.287 | 14.25 | 1.50 |
| O26 | 1 | 0.323 0.637 0.666 | 6 | 7.291 | -1.291 | 13.60 | 1.48 |
| O27 | 1 | 0.194 0.899 0.796 | 6 | 7.251 | -1.251 | 12.60 | 1.44 |
| O28 | 1 | 0.456 0.764 0.537 | 6 | 7.286 | -1.286 | 13.60 | 1.48 |
| O29 | 1 | 0.061 0.767 0.535 | 6 | 7.303 | -1.303 | 14.46 | 1.51 |
| O30 | 1 | 0.578 0.900 0.798 | 6 | 7.260 | -1.260 | 12.81 | 1.45 |
| O31 | 1 | 0.829 0.891 0.681 | 6 | 7.254 | -1.254 | 13.03 | 1.46 |
| O32 | 1 | 0.831 0.278 0.667 | 6 | 7.292 | -1.292 | 13.95 | 1.49 |
| O33 | 1 | 0.950 0.014 0.535 | 6 | 7.300 | -1.300 | 13.49 | 1.48 |
| O34 | 1 | 0.689 0.146 0.794 | 6 | 7.252 | -1.252 | 12.33 | 1.43 |
| O35 | 1 | 0.083 0.147 0.797 | 6 | 7.265 | -1.265 | 12.85 | 1.45 |
| O36 | 1 | 0.567 0.009 0.534 | 6 | 7.297 | -1.297 | 14.26 | 1.50 |

For an error bar the charges were found again in r²SCAN with lighter settings: 500 eV, a 2×1×1 mesh, a grid of 90×128×150 points and no rVV10.

```
* Integrated atomic properties
# Integrable properties 1 to 4
# Id   cp   ncp   Name  Z   mult     Volume            Pop             Lap          electrons
  1    1    1      O    8   --   9.99295146E+01  9.35692902E+00 -7.37126306E+00  7.26944488E+00
  2    2    2      O    8   --   8.60425209E+01  9.28500923E+00  5.63618658E-01  7.25037112E+00
  3    3    3      O    8   --   8.95781407E+01  9.21484089E+00  1.38725756E+00  7.27923816E+00
  4    4    4      O    8   --   8.77654443E+01  9.44104693E+00  9.85739762E+00  7.27767749E+00
  5    5    5      O    8   --   9.00033973E+01  9.20608072E+00 -3.57055803E+00  7.25660026E+00
  6    6    6      O    8   --   8.72064714E+01  9.35055071E+00  1.23861923E+00  7.27883080E+00
  7    7    7      O    8   --   8.39893986E+01  9.22072976E+00 -6.19012189E+00  7.25104576E+00
  8    8    8      O    8   --   8.31671069E+01  9.33592044E+00  3.99364445E+00  7.24204051E+00
  9    9    9      O    8   --   9.53536247E+01  9.22432978E+00 -1.01932547E+00  7.29115351E+00
  10   10   10     O    8   --   1.03211749E+02  9.20836442E+00  1.32288988E+00  7.27043282E+00
  11   11   11     O    8   --   9.47106985E+01  9.25707994E+00 -1.44347252E+00  7.29376287E+00
  12   12   12     O    8   --   1.04473463E+02  9.24877343E+00  3.73532871E+00  7.27764949E+00
  13   13   13     O    8   --   9.01604307E+01  9.47924255E+00 -3.51186323E+00  7.28149508E+00
  14   14   14     O    8   --   9.08763109E+01  9.36698236E+00  1.62950421E+01  7.28258313E+00
  15   15   15     O    8   --   9.74678131E+01  9.23992505E+00 -2.65637833E-01  7.30515756E+00
  16   16   16     O    8   --   8.40895496E+01  9.29475039E+00  4.39496839E+00  7.25673885E+00
  17   17   17     O    8   --   8.24524033E+01  9.22795650E+00 -1.90857104E+00  7.24562911E+00
  18   18   18     O    8   --   9.29626684E+01  9.24921598E+00  6.12964499E+00  7.29617266E+00
  19   19   19     O    8   --   8.89883989E+01  9.20840790E+00  8.10511414E-01  7.25527928E+00
  20   20   20     O    8   --   9.29255795E+01  9.44663752E+00  4.05294690E+00  7.28606698E+00
  21   21   21     O    8   --   8.23508939E+01  9.19390842E+00  3.57914538E-01  7.25174363E+00
  22   22   22     O    8   --   9.56288486E+01  9.47572387E+00  6.70423135E-01  7.29165742E+00
  23   23   23     O    8   --   9.13646892E+01  9.23675780E+00  1.76353381E+00  7.30139710E+00
  24   24   24     O    8   --   8.21744701E+01  9.20473154E+00  4.57210928E+00  7.26839808E+00
  25   25   25     O    8   --   9.61707010E+01  9.36118966E+00 -9.35581673E+00  7.28558799E+00
  26   26   26     O    8   --   9.11103666E+01  9.27766267E+00  4.86842528E+00  7.28419091E+00
  27   27   27     O    8   --   8.49361233E+01  9.20214523E+00 -2.27474701E+00  7.25210791E+00
  28   28   28     O    8   --   9.17761295E+01  9.27458895E+00  4.69957926E+00  7.28846224E+00
  29   29   29     O    8   --   9.75899145E+01  9.27648833E+00 -3.17405659E+00  7.30633310E+00
  30   30   30     O    8   --   8.62705734E+01  9.29032218E+00  1.93495370E+00  7.26073010E+00
  31   31   31     O    8   --   8.77560357E+01  9.25478326E+00 -5.50791169E-01  7.25289556E+00
  32   32   32     O    8   --   9.36026101E+01  9.26152768E+00  6.68778396E+00  7.28616451E+00
  33   33   33     O    8   --   9.09889675E+01  9.25428082E+00 -5.03110333E-01  7.30201589E+00
  34   34   34     O    8   --   8.31152172E+01  9.28311807E+00 -4.74968038E-01  7.25328363E+00
  35   35   35     O    8   --   8.68223250E+01  9.20796154E+00 -3.38570247E+00  7.26696228E+00
  36   36   36     O    8   --   9.60630256E+01  9.53043714E+00 -3.81650558E+00  7.29732817E+00
  37   37   37     K    19  --   1.28312373E+02  1.87812507E+01  2.61824161E+00  8.15670362E+00
  38   38   38     K    19  --   1.29247900E+02  1.88662738E+01  2.46295065E+00  8.15281895E+00
  39   39   39     K    19  --   1.29083516E+02  1.75856934E+01  1.12784904E+00  8.15318900E+00
  40   40   40     K    19  --   1.29622833E+02  1.98779336E+01  2.74561526E+00  8.15326171E+00
  41   41   41     Ag   47  --   1.22310147E+02  4.47889987E+01 -1.87469325E+00  1.83835901E+01
  42   42   42     Ag   47  --   1.12510970E+02  4.46718687E+01 -4.91021345E+00  1.83939124E+01
  43   43   43     Sb   51  --   6.11677509E+01  4.62562804E+01 -9.89202074E+00  1.19243092E+01
  44   44   44     Sb   51  --   6.10589921E+01  4.60685152E+01  1.32263853E-01  1.19223562E+01
  45   45   45     Sb   51  --   6.05332626E+01  4.52496939E+01 -2.24709427E+00  1.19056562E+01
  46   46   46     Sb   51  --   6.08302936E+01  5.48076058E+01  1.37175690E+01  1.19148519E+01
  47   47   47     Sb   51  --   6.06833477E+01  5.17775048E+01 -1.14352587E+01  1.19120796E+01
  48   48   48     Sb   51  --   6.05311761E+01  4.58595440E+01  6.74089482E-01  1.19028836E+01
  49   49   49     Sb   51  --   6.06829688E+01  4.74062267E+01 -4.94440274E+00  1.19164923E+01
  50   50   50     Sb   51  --   6.09289297E+01  4.56139967E+01  6.71422036E-01  1.19244715E+01
  51   51   51     Sb   51  --   6.07537136E+01  4.60109583E+01 -1.02900012E+01  1.19062937E+01
  52   52   52     Sb   51  --   6.06110177E+01  5.45146429E+01  2.25545032E-01  1.19063166E+01
  53   53   53     Sb   51  --   6.05810056E+01  4.64626395E+01 -5.95036096E+00  1.19150555E+01
  54   54   54     Sb   51  --   6.08975718E+01  4.87927197E+01  1.72644445E+00  1.19171725E+01
  55   55   55     Hg   80  --   1.39142808E+02  7.33313500E+01  5.48574948E-01  1.93232896E+01
  56   56   56     Hg   80  --   1.35964983E+02  7.25142584E+01 -8.66964439E-02  1.93228836E+01
  57   57   57     Hg   80  --   1.54889929E+02  7.23396693E+01 -1.02369297E+00  1.93356206E+01
  58   58   58     Hg   80  --   1.54671774E+02  7.25021953E+01  6.57495204E+00  1.93206621E+01
  59   59   59     Tl   81  --   1.86726601E+02  7.86647957E+01 -2.17250519E+00  1.42188996E+01
  60   60   60     Tl   81  --   1.95005627E+02  7.76984272E+01 -8.67035440E+00  1.42203476E+01
  61    --   --    ??   --  --   2.25835736E-01  2.58348877E-04 -2.48304966E-01  2.58237438E-04
------------------------------------------------------------------------------------------------
  Sum                            5.71005090E+03  1.52489170E+03  1.26290645E-11  5.80000005E+02
```

critic2 took 5.6 s, reading the grids included, with 16 threads (AMD EPYC).

Then they were found with those settings in the hybrid HSE06.

```
       N       E                     dE             d eps       ncg     rms          rms(c)
DAV:   1    -0.407090251418E+03   -0.40709E+03   -0.77003E+00  2192   0.155E+01    0.178E+00
DAV:   2    -0.407223305544E+03   -0.13305E+00   -0.10640E+00  2416   0.671E+00    0.221E+00
DAV:   3    -0.407234896186E+03   -0.11591E-01   -0.18240E-01  2088   0.251E+00    0.179E+00
DAV:   4    -0.407237745999E+03   -0.28498E-02   -0.69384E-02  1824   0.156E+00    0.148E+00
DAV:   5    -0.407239610107E+03   -0.18641E-02   -0.29903E-02  1600   0.106E+00    0.106E+00
DAV:   6    -0.407239833924E+03   -0.22382E-03   -0.95490E-03  1232   0.804E-01    0.815E-01
DAV:   7    -0.407239418367E+03    0.41556E-03   -0.19120E-03   704   0.601E-01    0.601E-01
DAV:   8    -0.407239169530E+03    0.24884E-03   -0.14311E-03   704   0.580E-01    0.448E-01
DAV:   9    -0.407239055048E+03    0.11448E-03   -0.12247E-03   704   0.516E-01    0.333E-01
DAV:  10    -0.407239025647E+03    0.29401E-04   -0.11066E-03   704   0.518E-01    0.249E-01
DAV:  11    -0.407239043839E+03   -0.18192E-04   -0.10073E-03   704   0.486E-01    0.188E-01
DAV:  12    -0.407239088878E+03   -0.45039E-04   -0.92160E-04   704   0.477E-01    0.141E-01
DAV:  13    -0.407239146473E+03   -0.57595E-04   -0.84152E-04   680   0.446E-01    0.107E-01
DAV:  14    -0.407239209714E+03   -0.63241E-04   -0.77605E-04   680   0.441E-01
   1 F= -.40723921E+03 E0= -.40723921E+03  d E =-.122516E-29
```

```
* Integrated atomic properties
# Integrable properties 1 to 4
# Id   cp   ncp   Name  Z   mult     Volume            Pop             Lap          electrons
  1    1    1      O    8   --   1.00100059E+02  9.36621467E+00 -7.32935977E+00  7.27832989E+00
  2    2    2      O    8   --   8.63274529E+01  9.29654481E+00  1.08071775E+00  7.26152670E+00
  3    3    3      O    8   --   8.97275320E+01  9.22319151E+00  8.49691449E-01  7.28700300E+00
  4    4    4      O    8   --   8.79543629E+01  9.45134279E+00  1.00115869E+01  7.28754797E+00
  5    5    5      O    8   --   9.03034250E+01  9.21966833E+00 -3.39920248E+00  7.26963888E+00
  6    6    6      O    8   --   8.73635088E+01  9.36023081E+00  1.36477579E+00  7.28799168E+00
  7    7    7      O    8   --   8.42836023E+01  9.23422301E+00 -6.16946867E+00  7.26397057E+00
  8    8    8      O    8   --   8.34069656E+01  9.34801304E+00  4.40881023E+00  7.25378559E+00
  9    9    9      O    8   --   9.54926331E+01  9.23096723E+00 -9.86433759E-01  7.29738394E+00
  10   10   10     O    8   --   1.03731959E+02  9.21942285E+00  1.76837932E+00  7.28117859E+00
  11   11   11     O    8   --   9.48713107E+01  9.26384441E+00 -1.03213470E+00  7.30013022E+00
  12   12   12     O    8   --   1.04911102E+02  9.25914246E+00  4.23515380E+00  7.28778486E+00
  13   13   13     O    8   --   9.03040553E+01  9.48678159E+00 -3.37335804E+00  7.28864446E+00
  14   14   14     O    8   --   9.09671579E+01  9.37541897E+00  1.62378570E+01  7.29066069E+00
  15   15   15     O    8   --   9.74415479E+01  9.24497735E+00 -4.06935705E-01  7.30996243E+00
  16   16   16     O    8   --   8.43501216E+01  9.30615985E+00  4.63468114E+00  7.26773381E+00
  17   17   17     O    8   --   8.28220851E+01  9.24309895E+00 -2.84308603E+00  7.26034385E+00
  18   18   18     O    8   --   9.30538742E+01  9.25699270E+00  6.52137044E+00  7.30356046E+00
  19   19   19     O    8   --   8.93086048E+01  9.22130301E+00  3.91305684E-01  7.26770673E+00
  20   20   20     O    8   --   9.30547063E+01  9.45492399E+00  4.30485345E+00  7.29394599E+00
  21   21   21     O    8   --   8.26629922E+01  9.20700650E+00  4.12263619E-01  7.26431919E+00
  22   22   22     O    8   --   9.57112468E+01  9.48235158E+00  5.39713423E-01  7.29807747E+00
  23   23   23     O    8   --   9.13748688E+01  9.24190292E+00  1.89796299E+00  7.30616206E+00
  24   24   24     O    8   --   8.23690651E+01  9.21333774E+00  5.01436394E+00  7.27644880E+00
  25   25   25     O    8   --   9.63796868E+01  9.36961728E+00 -9.24348709E+00  7.29373606E+00
  26   26   26     O    8   --   9.11763800E+01  9.28578882E+00  4.99079732E+00  7.29196649E+00
  27   27   27     O    8   --   8.52305841E+01  9.21523667E+00 -2.80846565E+00  7.26479204E+00
  28   28   28     O    8   --   9.18814500E+01  9.28262234E+00  3.86920042E+00  7.29611651E+00
  29   29   29     O    8   --   9.76057915E+01  9.28173688E+00 -3.11492791E+00  7.31134629E+00
  30   30   30     O    8   --   8.65245389E+01  9.30177595E+00  2.28632639E+00  7.27178163E+00
  31   31   31     O    8   --   8.80579643E+01  9.26795334E+00 -7.38019092E-01  7.26564311E+00
  32   32   32     O    8   --   9.36364887E+01  9.26947171E+00  6.86147349E+00  7.29380551E+00
  33   33   33     O    8   --   9.09921885E+01  9.25928179E+00 -6.14376356E-01  7.30672200E+00
  34   34   34     O    8   --   8.33663618E+01  9.29449268E+00 -1.25692211E-01  7.26426638E+00
  35   35   35     O    8   --   8.71314134E+01  9.22039221E+00 -2.87404985E+00  7.27894224E+00
  36   36   36     O    8   --   9.61634439E+01  9.53751858E+00 -3.33700006E+00  7.30427412E+00
  37   37   37     K    19  --   1.28743765E+02  1.87773860E+01  2.79336149E+00  8.15367093E+00
  38   38   38     K    19  --   1.29778581E+02  1.88622227E+01  2.84294072E+00  8.14942968E+00
  39   39   39     K    19  --   1.29541398E+02  1.75815813E+01  1.06932672E+00  8.14993605E+00
  40   40   40     K    19  --   1.30105402E+02  1.98741062E+01  2.18492544E+00  8.15003555E+00
  41   41   41     Ag   47  --   1.21917537E+02  4.47894654E+01 -2.10967901E+00  1.83839753E+01
  42   42   42     Ag   47  --   1.12428782E+02  4.46785628E+01 -4.79998580E+00  1.84007220E+01
  43   43   43     Sb   51  --   6.09500556E+01  4.62456732E+01 -1.02340642E+01  1.19140983E+01
  44   44   44     Sb   51  --   6.08416587E+01  4.60578495E+01  9.08551482E-02  1.19119860E+01
  45   45   45     Sb   51  --   6.03253681E+01  4.52402585E+01 -2.50534725E+00  1.18964947E+01
  46   46   46     Sb   51  --   6.06189358E+01  5.47977265E+01  1.45112681E+01  1.19049279E+01
  47   47   47     Sb   51  --   6.04848334E+01  5.17684257E+01 -1.21716109E+01  1.19029685E+01
  48   48   48     Sb   51  --   6.03619193E+01  4.58508822E+01  6.95178025E-01  1.18944250E+01
  49   49   49     Sb   51  --   6.04708370E+01  4.73958328E+01 -5.75532595E+00  1.19063051E+01
  50   50   50     Sb   51  --   6.07021793E+01  4.56029521E+01  8.34021876E-01  1.19136976E+01
  51   51   51     Sb   51  --   6.05828732E+01  4.60021164E+01 -1.05129646E+01  1.18976297E+01
  52   52   52     Sb   51  --   6.04224993E+01  5.45058260E+01  1.46911897E-01  1.18976025E+01
  53   53   53     Sb   51  --   6.03746330E+01  4.64525836E+01 -6.08627159E+00  1.19054088E+01
  54   54   54     Sb   51  --   6.06825178E+01  4.87824335E+01  2.10279241E+00  1.19069945E+01
  55   55   55     Hg   80  --   1.37968492E+02  7.32914075E+01  6.81307072E-01  1.92840556E+01
  56   56   56     Hg   80  --   1.34900465E+02  7.24722023E+01  3.36784972E-01  1.92815824E+01
  57   57   57     Hg   80  --   1.53568231E+02  7.23032342E+01 -2.63273365E+00  1.93003574E+01
  58   58   58     Hg   80  --   1.53458536E+02  7.24678816E+01  5.41896020E+00  1.92874497E+01
  59   59   59     Tl   81  --   1.85924880E+02  7.86302434E+01 -1.59603319E+00  1.41861371E+01
  60   60   60     Tl   81  --   1.94545928E+02  7.76683537E+01 -8.39103483E+00  1.41925657E+01
  61    --   --    ??   --  --   2.52473833E-01  2.57262277E-04 -2.68834380E-01  2.60647528E-04
  62    --   --    ??   --  --   5.75890777E-02  5.71674598E-05  6.99640457E-02  5.79831612E-05
------------------------------------------------------------------------------------------------
  Sum                            5.71005090E+03  1.52489247E+03 -4.45564280E-11  5.80000005E+02
```

The error bar is the root of the sum of the squares of the two changes in each element's mean. It covers the settings and the choice between these two functionals, and not the choice of how to divide space.

| Element | First run (e) | Lighter settings (e) | HSE06 (e) | ± |
| --- | --- | --- | --- | --- |
| K | +0.846 | +0.846 | +0.849 | 0.003 |
| Tl | +0.779 | +0.780 | +0.811 | 0.030 |
| Ag | +0.620 | +0.611 | +0.608 | 0.009 |
| Hg | +0.669 | +0.674 | +0.712 | 0.038 |
| Sb | +3.087 | +3.086 | +3.096 | 0.010 |
| O | -1.275 | -1.275 | -1.284 | 0.009 |

Hirshfeld's rule divides space otherwise. It shares the density at each point among the atoms in proportion to their free, neutral densities, and usually gives smaller charges. Here it was applied to the smooth valence density of the first run.

```
* Integrated atomic properties
# Integrable properties 1 to 4
# Id   cp   ncp   Name  Z   mult     Volume            Pop             Lap          electrons
  1    1    1      O    8   --   6.04711222E+01  8.40630668E+00 -2.39049252E+00  6.33600835E+00
  2    2    2      O    8   --   5.58283176E+01  8.31345630E+00 -2.37235810E+00  6.33752024E+00
  3    3    3      O    8   --   5.62630732E+01  8.35721460E+00 -2.43198003E+00  6.33850052E+00
  4    4    4      O    8   --   5.48686583E+01  8.32318005E+00 -2.48461915E+00  6.32751641E+00
  5    5    5      O    8   --   5.64288916E+01  8.36148341E+00 -2.43221758E+00  6.32924050E+00
  6    6    6      O    8   --   5.44020504E+01  8.33701108E+00 -2.48684572E+00  6.32424222E+00
  7    7    7      O    8   --   5.35430345E+01  8.35359506E+00 -2.45328006E+00  6.32155083E+00
  8    8    8      O    8   --   5.38638798E+01  8.29838028E+00 -2.41150214E+00  6.32636147E+00
  9    9    9      O    8   --   5.92237817E+01  8.32864588E+00 -2.40025808E+00  6.35147853E+00
  10   10   10     O    8   --   6.08754218E+01  8.34728922E+00 -2.41667525E+00  6.33245582E+00
  11   11   11     O    8   --   5.86715058E+01  8.32864232E+00 -2.41007489E+00  6.34866684E+00
  12   12   12     O    8   --   6.11045933E+01  8.33785909E+00 -2.41207299E+00  6.33420131E+00
  13   13   13     O    8   --   5.60733590E+01  8.42265311E+00 -2.46848589E+00  6.33040552E+00
  14   14   14     O    8   --   5.61956027E+01  8.32357609E+00 -2.51179872E+00  6.32832597E+00
  15   15   15     O    8   --   5.89216784E+01  8.37678732E+00 -2.47519679E+00  6.34587023E+00
  16   16   16     O    8   --   5.32232813E+01  8.33151846E+00 -2.45346321E+00  6.32043248E+00
  17   17   17     O    8   --   5.28020301E+01  8.32288446E+00 -2.44701288E+00  6.31733470E+00
  18   18   18     O    8   --   5.65669032E+01  8.35254826E+00 -2.51628338E+00  6.32631795E+00
  19   19   19     O    8   --   5.56820138E+01  8.39369658E+00 -2.44849226E+00  6.32634435E+00
  20   20   20     O    8   --   5.72147874E+01  8.32840537E+00 -2.47814688E+00  6.34024011E+00
  21   21   21     O    8   --   5.30388774E+01  8.30869150E+00 -2.43201749E+00  6.32254599E+00
  22   22   22     O    8   --   5.80446670E+01  8.31362609E+00 -2.47473341E+00  6.33458003E+00
  23   23   23     O    8   --   5.68926533E+01  8.36921091E+00 -2.48166756E+00  6.34184995E+00
  24   24   24     O    8   --   5.21949599E+01  8.28939768E+00 -2.44317263E+00  6.31801011E+00
  25   25   25     O    8   --   5.91839389E+01  8.34085679E+00 -2.42407373E+00  6.34191693E+00
  26   26   26     O    8   --   5.63742066E+01  8.33479682E+00 -2.50771228E+00  6.33033214E+00
  27   27   27     O    8   --   5.39353653E+01  8.48567590E+00 -2.44667140E+00  6.32254309E+00
  28   28   28     O    8   --   5.62775106E+01  8.31541853E+00 -2.51661166E+00  6.32484714E+00
  29   29   29     O    8   --   5.90843139E+01  8.34253995E+00 -2.46857147E+00  6.34839726E+00
  30   30   30     O    8   --   5.42637668E+01  8.32259709E+00 -2.43948694E+00  6.32310829E+00
  31   31   31     O    8   --   5.53558124E+01  8.30323963E+00 -2.44026606E+00  6.32607694E+00
  32   32   32     O    8   --   5.74466143E+01  8.33541114E+00 -2.47510146E+00  6.34093977E+00
  33   33   33     O    8   --   5.68100037E+01  8.32938501E+00 -2.47457822E+00  6.34335736E+00
  34   34   34     O    8   --   5.28966230E+01  8.30385217E+00 -2.44919705E+00  6.31826481E+00
  35   35   35     O    8   --   5.57143501E+01  8.50296086E+00 -2.41828030E+00  6.34009119E+00
  36   36   36     O    8   --   5.78495333E+01  8.32833400E+00 -2.47853282E+00  6.33569811E+00
  37   37   37     K    19  --   1.74746431E+02  1.86081951E+01  2.06134340E+00  8.75672802E+00
  38   38   38     K    19  --   1.74546457E+02  2.09925522E+01  2.06136908E+00  8.75672864E+00
  39   39   39     K    19  --   1.74268817E+02  1.98824328E+01  2.06246380E+00  8.75385156E+00
  40   40   40     K    19  --   1.76497542E+02  1.84073578E+01  2.06609918E+00  8.75535317E+00
  41   41   41     Ag   47  --   1.36756342E+02  5.84166165E+01  7.85627934E-01  1.87085056E+01
  42   42   42     Ag   47  --   1.28799327E+02  4.50827022E+01  9.86025284E-01  1.87583468E+01
  43   43   43     Sb   51  --   1.37897164E+02  5.07656347E+01  6.07095650E+00  1.43467868E+01
  44   44   44     Sb   51  --   1.37116810E+02  4.84659110E+01  6.05771955E+00  1.43430683E+01
  45   45   45     Sb   51  --   1.42318476E+02  4.84898694E+01  6.09078083E+00  1.43409100E+01
  46   46   46     Sb   51  --   1.41307826E+02  5.04039981E+01  6.04555664E+00  1.43409268E+01
  47   47   47     Sb   51  --   1.39297448E+02  4.88514416E+01  6.08628769E+00  1.43429622E+01
  48   48   48     Sb   51  --   1.41204284E+02  4.86432913E+01  5.90693437E+00  1.43077967E+01
  49   49   49     Sb   51  --   1.37857885E+02  4.83520292E+01  5.98673492E+00  1.43282758E+01
  50   50   50     Sb   51  --   1.37824046E+02  5.32833555E+01  5.97129396E+00  1.43306104E+01
  51   51   51     Sb   51  --   1.41160084E+02  4.85204122E+01  5.90194715E+00  1.43081737E+01
  52   52   52     Sb   51  --   1.40473569E+02  4.86535123E+01  6.09880147E+00  1.43407947E+01
  53   53   53     Sb   51  --   1.39042641E+02  4.84822441E+01  5.99285937E+00  1.43303769E+01
  54   54   54     Sb   51  --   1.39351297E+02  5.31038393E+01  5.99175771E+00  1.43316543E+01
  55   55   55     Hg   80  --   1.50313418E+02  7.45881769E+01  7.70333953E-01  1.95774428E+01
  56   56   56     Hg   80  --   1.47898641E+02  8.39076448E+01  8.94395465E-01  1.96001206E+01
  57   57   57     Hg   80  --   1.63190951E+02  7.67223237E+01  7.36279370E-01  1.95801851E+01
  58   58   58     Hg   80  --   1.63273353E+02  7.64100952E+01  7.53713215E-01  1.95767899E+01
  59   59   59     Tl   81  --   2.04576085E+02  7.62110023E+01  1.46785614E+00  1.46144221E+01
  60   60   60     Tl   81  --   2.12744826E+02  7.63115436E+01  1.42479405E+00  1.46136164E+01
------------------------------------------------------------------------------------------------
  Sum                            5.71005090E+03  1.54202731E+03  3.80963483E-10  5.80000001E+02
```

critic2 took 32.2 s, reading the grids included, with 16 threads (AMD EPYC).

| Element | Valence | Mean N | Hirshfeld charge (e) | Bader charge (e) |
| --- | --- | --- | --- | --- |
| K | 9 | 8.756 | +0.244 | +0.846 |
| Tl | 15 | 14.614 | +0.386 | +0.779 |
| Ag | 19 | 18.733 | +0.267 | +0.620 |
| Hg | 20 | 19.584 | +0.416 | +0.669 |
| Sb | 15 | 14.333 | +0.667 | +3.087 |
| O | 6 | 6.332 | -0.332 | -1.275 |

The nominal charges are oxidation states that were assumed with the composition, and not calculated, so they need not be this structure's. Against them the mean Bader charges are K +0.85 for +1 (85%), Tl +0.78 for +1 (78%), Ag +0.62 for +1 (62%), Hg +0.67 for +1 (67%), Sb +3.09 for +5 (62%) and O -1.27 for -2 (64%).

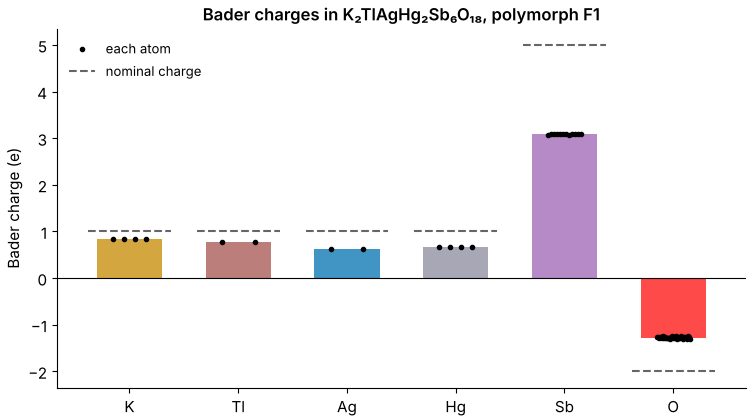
Ordering F1-1 (P1). The Bader charge of each atom (dots) and each element's mean (bars), with the assumed nominal charges (dashed).

Neighbours are pairs with no third atom in the sphere that they span, and within 1.2 times either atom's nearest distance, with each distance scaled by the two covalent radii. A contact with under a fifth of the density of the densest one between the same elements is left out, as is one whose line dips twice. Along each pair's straight line the density of all electrons was interpolated, and its least value found. That lies close to the bond critical point of an unbent bond. It is low where closed shells touch, and higher where electrons are shared. Its place divides the distance into two radii.

| Pair | Distance (Å) | In the cell | Least density (e/Å³) | First radius (Å) | Second radius (Å) |
| --- | --- | --- | --- | --- | --- |
| Sb3–O1 | 1.950 | 1 | 0.892 | 0.99 | 0.96 |
| Sb4–O1 | 1.952 | 1 | 0.884 | 1.00 | 0.96 |
| Sb8–O23 | 1.953 | 1 | 0.886 | 1.00 | 0.96 |
| Sb5–O11 | 1.957 | 1 | 0.879 | 1.00 | 0.96 |
| Sb12–O33 | 1.961 | 1 | 0.869 | 1.00 | 0.96 |
| Sb7–O22 | 1.962 | 1 | 0.870 | 1.00 | 0.96 |
| Sb10–O9 | 1.962 | 1 | 0.870 | 1.00 | 0.96 |
| Sb1–O4 | 1.963 | 1 | 0.865 | 1.00 | 0.96 |
| Sb4–O9 | 1.966 | 1 | 0.858 | 1.00 | 0.96 |
| Sb4–O11 | 1.966 | 1 | 0.852 | 1.02 | 0.94 |
| Sb7–O18 | 1.966 | 1 | 0.864 | 1.00 | 0.96 |
| Sb2–O6 | 1.968 | 1 | 0.859 | 1.00 | 0.96 |
| Sb1–O35 | 1.969 | 1 | 0.853 | 1.00 | 0.96 |
| Sb5–O14 | 1.969 | 1 | 0.853 | 1.00 | 0.96 |
| Sb11–O28 | 1.970 | 1 | 0.852 | 1.00 | 0.97 |
| Sb11–O36 | 1.971 | 1 | 0.848 | 1.01 | 0.97 |
| Sb11–O25 | 1.971 | 1 | 0.853 | 1.01 | 0.97 |
| Sb10–O26 | 1.972 | 1 | 0.848 | 1.01 | 0.97 |
| Sb12–O25 | 1.972 | 1 | 0.846 | 1.01 | 0.97 |
| Sb1–O34 | 1.974 | 1 | 0.843 | 1.01 | 0.97 |
| Sb9–O22 | 1.975 | 1 | 0.839 | 1.01 | 0.97 |
| Sb6–O33 | 1.976 | 1 | 0.838 | 1.01 | 0.97 |
| Sb6–O36 | 1.976 | 1 | 0.838 | 1.01 | 0.97 |
| Sb9–O26 | 1.976 | 1 | 0.840 | 1.01 | 0.97 |
| Sb12–O35 | 1.976 | 1 | 0.844 | 1.01 | 0.97 |
| Sb6–O14 | 1.979 | 1 | 0.831 | 1.01 | 0.97 |
| Sb8–O15 | 1.979 | 1 | 0.833 | 1.01 | 0.97 |
| Sb11–O34 | 1.979 | 1 | 0.835 | 1.01 | 0.97 |
| Sb2–O24 | 1.981 | 1 | 0.826 | 1.01 | 0.97 |
| Sb7–O24 | 1.982 | 1 | 0.832 | 1.01 | 0.97 |
| Sb3–O12 | 1.983 | 1 | 0.833 | 1.01 | 0.97 |
| Sb5–O10 | 1.983 | 1 | 0.835 | 1.01 | 0.97 |
| Sb9–O23 | 1.983 | 1 | 0.825 | 1.01 | 0.97 |
| Sb12–O27 | 1.983 | 1 | 0.827 | 1.01 | 0.97 |
| Sb5–O8 | 1.984 | 1 | 0.827 | 1.01 | 0.97 |
| Sb8–O13 | 1.984 | 1 | 0.826 | 1.01 | 0.97 |
| Sb10–O27 | 1.984 | 1 | 0.826 | 1.01 | 0.97 |
| Sb6–O18 | 1.985 | 1 | 0.824 | 1.01 | 0.97 |
| Sb7–O16 | 1.985 | 1 | 0.828 | 1.01 | 0.97 |
| Sb9–O28 | 1.985 | 1 | 0.826 | 1.01 | 0.97 |
| Sb11–O30 | 1.985 | 1 | 0.829 | 1.01 | 0.97 |
| Sb3–O10 | 1.986 | 1 | 0.827 | 1.01 | 0.97 |
| Sb9–O29 | 1.986 | 1 | 0.819 | 1.01 | 0.97 |
| Sb10–O12 | 1.986 | 1 | 0.829 | 1.01 | 0.97 |
| Sb2–O2 | 1.987 | 1 | 0.823 | 1.01 | 0.97 |
| Sb3–O4 | 1.987 | 1 | 0.815 | 1.01 | 0.97 |
| Sb3–O6 | 1.987 | 1 | 0.819 | 1.01 | 0.97 |
| Sb6–O32 | 1.987 | 1 | 0.820 | 1.01 | 0.97 |
| Sb7–O13 | 1.987 | 1 | 0.824 | 1.01 | 0.97 |
| Sb9–O20 | 1.987 | 1 | 0.817 | 1.01 | 0.97 |
| Sb1–O2 | 1.988 | 1 | 0.822 | 1.01 | 0.97 |
| Sb2–O20 | 1.988 | 1 | 0.820 | 1.01 | 0.97 |
| Sb6–O15 | 1.988 | 1 | 0.817 | 1.01 | 0.97 |
| Sb10–O8 | 1.990 | 1 | 0.814 | 1.01 | 0.98 |
| Sb1–O32 | 1.991 | 1 | 0.818 | 1.02 | 0.98 |
| Sb8–O21 | 1.991 | 1 | 0.818 | 1.02 | 0.98 |
| Sb12–O29 | 1.991 | 1 | 0.813 | 1.02 | 0.98 |
| Sb8–O17 | 1.992 | 1 | 0.812 | 1.02 | 0.98 |
| Sb2–O3 | 1.994 | 1 | 0.813 | 1.02 | 0.98 |
| Sb10–O30 | 1.994 | 1 | 0.805 | 1.02 | 0.98 |
| Sb5–O16 | 1.996 | 1 | 0.800 | 1.02 | 0.98 |
| Sb5–O17 | 1.997 | 1 | 0.792 | 1.02 | 0.98 |
| Sb4–O7 | 1.998 | 1 | 0.797 | 1.02 | 0.98 |
| Sb2–O21 | 1.999 | 1 | 0.801 | 1.02 | 0.98 |
| Sb4–O3 | 2.005 | 1 | 0.787 | 1.02 | 0.98 |
| Sb3–O7 | 2.007 | 1 | 0.780 | 1.02 | 0.98 |
| Sb8–O19 | 2.026 | 1 | 0.758 | 1.03 | 0.99 |
| Sb11–O31 | 2.028 | 1 | 0.752 | 1.03 | 0.99 |
| Sb7–O19 | 2.029 | 1 | 0.747 | 1.03 | 0.99 |
| Sb1–O5 | 2.031 | 1 | 0.751 | 1.04 | 1.00 |
| Sb4–O5 | 2.032 | 1 | 0.745 | 1.04 | 1.00 |
| Sb12–O31 | 2.037 | 1 | 0.741 | 1.04 | 1.00 |
| Hg3–Hg4 | 2.582 | 1 | 0.509 | 1.29 | 1.29 |
| Hg1–Hg2 | 2.661 | 1 | 0.433 | 1.33 | 1.33 |
| Ag1–O24 | 2.467 | 1 | 0.259 | 1.28 | 1.18 |
| Ag2–O24 | 2.526 | 1 | 0.229 | 1.31 | 1.21 |
| Ag1–O3 | 2.531 | 1 | 0.227 | 1.32 | 1.21 |
| Ag1–O13 | 2.533 | 1 | 0.225 | 1.32 | 1.22 |
| Ag2–O2 | 2.567 | 1 | 0.211 | 1.33 | 1.23 |
| Ag2–O16 | 2.593 | 1 | 0.201 | 1.35 | 1.24 |
| Ag2–Hg1 | 2.847 | 1 | 0.243 | 1.37 | 1.48 |
| Ag1–Hg1 | 2.856 | 1 | 0.238 | 1.37 | 1.49 |
| Ag2–Hg2 | 2.908 | 1 | 0.218 | 1.40 | 1.51 |
| Ag1–Hg2 | 2.914 | 1 | 0.215 | 1.40 | 1.52 |
| Ag2–Hg3 | 2.942 | 1 | 0.200 | 1.41 | 1.53 |
| Ag2–Hg4 | 2.970 | 1 | 0.190 | 1.43 | 1.54 |
| Tl1–Ag1 | 3.026 | 1 | 0.171 | 1.57 | 1.45 |
| K4–O9 | 2.569 | 1 | 0.167 | 1.31 | 1.26 |
| K2–O11 | 2.573 | 1 | 0.165 | 1.31 | 1.26 |
| K4–O32 | 2.579 | 1 | 0.165 | 1.32 | 1.26 |
| K2–O20 | 2.588 | 1 | 0.161 | 1.32 | 1.27 |
| K3–O22 | 2.598 | 1 | 0.157 | 1.32 | 1.27 |
| K1–O36 | 2.599 | 1 | 0.157 | 1.33 | 1.27 |
| K3–O31 | 2.632 | 1 | 0.147 | 1.34 | 1.29 |
| K1–O15 | 2.635 | 1 | 0.145 | 1.34 | 1.29 |
| K1–O19 | 2.638 | 1 | 0.145 | 1.35 | 1.29 |
| K3–O29 | 2.639 | 1 | 0.144 | 1.35 | 1.29 |
| K2–O33 | 2.655 | 1 | 0.139 | 1.35 | 1.30 |
| K1–O25 | 2.665 | 1 | 0.136 | 1.36 | 1.31 |
| K4–O23 | 2.666 | 1 | 0.136 | 1.36 | 1.31 |
| K2–O3 | 2.668 | 1 | 0.135 | 1.36 | 1.31 |
| K1–O33 | 2.685 | 1 | 0.132 | 1.37 | 1.32 |
| K4–O5 | 2.693 | 1 | 0.128 | 1.37 | 1.32 |
| K3–O23 | 2.697 | 1 | 0.128 | 1.38 | 1.32 |
| K3–O13 | 2.700 | 1 | 0.125 | 1.38 | 1.32 |
| K2–O29 | 2.731 | 1 | 0.118 | 1.39 | 1.34 |
| K1–O18 | 2.734 | 1 | 0.117 | 1.39 | 1.34 |
| K3–O28 | 2.743 | 1 | 0.115 | 1.40 | 1.34 |
| K4–O15 | 2.745 | 1 | 0.114 | 1.40 | 1.35 |
| K4–O26 | 2.760 | 1 | 0.111 | 1.41 | 1.35 |
| K2–O14 | 2.790 | 1 | 0.104 | 1.42 | 1.37 |
| Ag1–Ag2 | 3.310 | 1 | 0.096 | 1.66 | 1.66 |
| K1–Tl2 | 3.345 | 1 | 0.065 | 1.54 | 1.81 |
| K4–Tl2 | 3.361 | 1 | 0.062 | 1.55 | 1.81 |
| K2–Tl1 | 3.393 | 1 | 0.058 | 1.56 | 1.83 |
| K3–Tl1 | 3.394 | 1 | 0.058 | 1.56 | 1.83 |
| K3–K4 | 3.134 | 1 | 0.049 | 1.57 | 1.57 |
| K1–K2 | 3.149 | 1 | 0.047 | 1.57 | 1.57 |

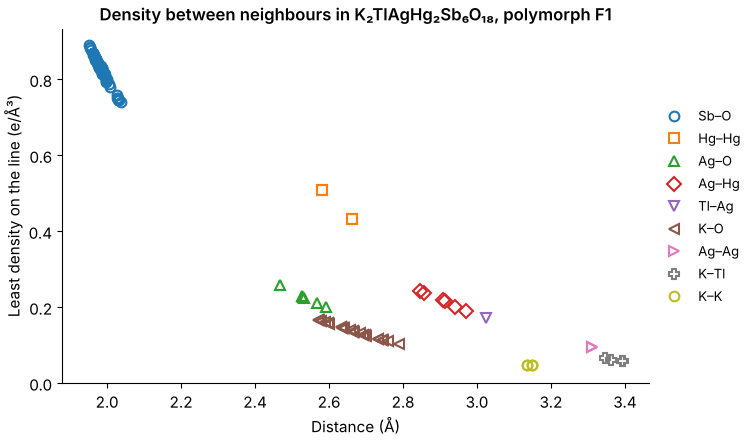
Ordering F1-1 (P1). The least electron density on the straight line between each pair of neighbours, against their distance.

This is the density in e/Å³ along the densest contact of each pair of elements, against the share of the way from the first atom to the second.

| Share | Sb–O, 1.95 Å | Hg–Hg, 2.58 Å | Ag–O, 2.47 Å | Ag–Hg, 2.85 Å | Tl–Ag, 3.03 Å | K–O, 2.57 Å | Ag–Ag, 3.31 Å | K–Tl, 3.34 Å | K–K, 3.13 Å |
| --- | --- | --- | --- | --- | --- | --- | --- | --- | --- |
| 0.15 | 37.9 | 27.9 | 18.9 | 15.2 | 17.8 | 5.29 | 11.3 | 3.8 | 4.1 |
| 0.20 | 25.1 | 12 | 11.7 | 7.62 | 7.15 | 3.69 | 4.35 | 2.17 | 2.59 |
| 0.25 | 13.8 | 5.51 | 5.8 | 3.18 | 2.81 | 2.41 | 1.57 | 0.997 | 1.31 |
| 0.30 | 6.56 | 2.53 | 2.65 | 1.35 | 1.21 | 1.36 | 0.622 | 0.424 | 0.606 |
| 0.35 | 3.08 | 1.29 | 1.23 | 0.642 | 0.597 | 0.717 | 0.286 | 0.182 | 0.271 |
| 0.40 | 1.61 | 0.775 | 0.617 | 0.36 | 0.337 | 0.378 | 0.16 | 0.0906 | 0.124 |
| 0.45 | 1.05 | 0.566 | 0.355 | 0.259 | 0.219 | 0.22 | 0.109 | 0.0654 | 0.0646 |
| 0.50 | 0.895 | 0.509 | 0.265 | 0.246 | 0.174 | 0.168 | 0.0957 | 0.0758 | 0.0487 |
| 0.55 | 0.943 | 0.566 | 0.274 | 0.302 | 0.184 | 0.19 | 0.109 | 0.117 | 0.0646 |
| 0.60 | 1.17 | 0.775 | 0.369 | 0.457 | 0.26 | 0.283 | 0.159 | 0.202 | 0.124 |
| 0.65 | 1.58 | 1.29 | 0.584 | 0.813 | 0.468 | 0.478 | 0.285 | 0.377 | 0.271 |
| 0.70 | 2.22 | 2.53 | 1.01 | 1.65 | 1.01 | 0.864 | 0.621 | 0.769 | 0.606 |
| 0.75 | 3.2 | 5.51 | 1.8 | 3.72 | 2.43 | 1.6 | 1.57 | 1.79 | 1.31 |
| 0.80 | 4.55 | 12 | 3.2 | 8.77 | 6.16 | 2.94 | 4.35 | 4.81 | 2.59 |
| 0.85 | 6.24 | 27.9 | 5.36 | 20.4 | 13.6 | 5.11 | 11.3 | 13.4 | 4.1 |

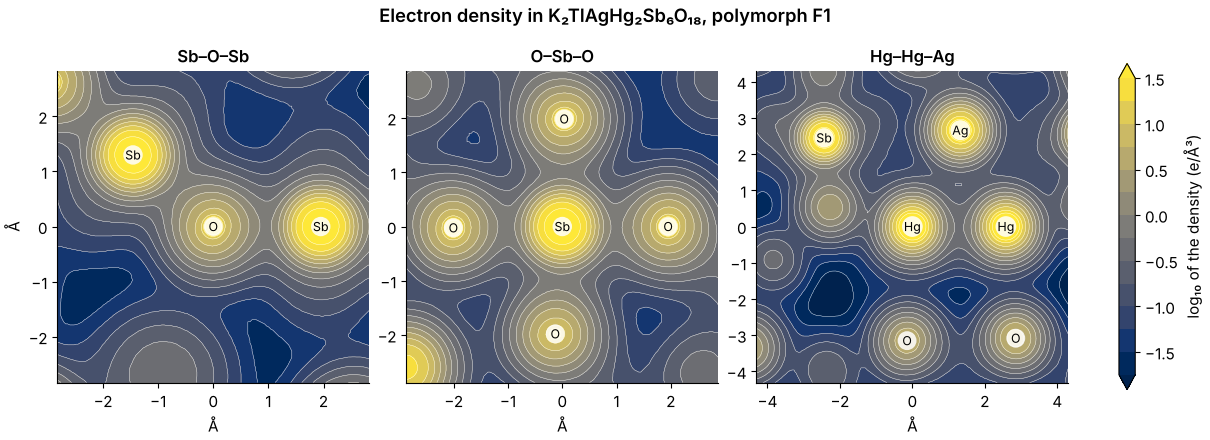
Ordering F1-1 (P1). The density of all electrons in planes through Sb–O–Sb, O–Sb–O and Hg–Hg–Ag, with contours a quarter of a decade apart. Atoms within 0.35 Å of a plane are labelled.

The electron localisation function, ELF, is near 1 where electrons pair, 0.5 in a uniform gas, and near 0 between closed shells. It was found from the smooth valence orbitals on a grid of 48×64×80 points, so it is only qualitative near a nucleus, and means nothing inside the cores. These are its values along the same lines.

| Share | Sb–O | Hg–Hg | Ag–O | Ag–Hg | Tl–Ag | K–O | Ag–Ag | K–Tl | K–K |
| --- | --- | --- | --- | --- | --- | --- | --- | --- | --- |
| 0.25 | 0.05 | 0.53 | 0.61 | 0.54 | 0.24 | 0.87 | 0.45 | 0.85 | 0.86 |
| 0.30 | 0.12 | 0.45 | 0.52 | 0.41 | 0.38 | 0.85 | 0.29 | 0.71 | 0.81 |
| 0.35 | 0.20 | 0.35 | 0.38 | 0.27 | 0.42 | 0.74 | 0.19 | 0.33 | 0.63 |
| 0.40 | 0.27 | 0.30 | 0.22 | 0.17 | 0.35 | 0.42 | 0.12 | 0.06 | 0.26 |
| 0.45 | 0.31 | 0.29 | 0.11 | 0.14 | 0.24 | 0.11 | 0.08 | 0.03 | 0.03 |
| 0.50 | 0.38 | 0.30 | 0.07 | 0.15 | 0.14 | 0.05 | 0.07 | 0.08 | 0.01 |
| 0.55 | 0.51 | 0.29 | 0.13 | 0.22 | 0.11 | 0.10 | 0.08 | 0.30 | 0.03 |
| 0.60 | 0.68 | 0.30 | 0.36 | 0.29 | 0.16 | 0.39 | 0.12 | 0.43 | 0.26 |
| 0.65 | 0.78 | 0.35 | 0.67 | 0.36 | 0.25 | 0.72 | 0.18 | 0.45 | 0.63 |
| 0.70 | 0.81 | 0.44 | 0.83 | 0.44 | 0.38 | 0.84 | 0.29 | 0.45 | 0.81 |
| 0.75 | 0.78 | 0.53 | 0.87 | 0.52 | 0.52 | 0.88 | 0.45 | 0.34 | 0.86 |

| Pair | Mean ELF where the density is least |
| --- | --- |
| Sb–O | 0.39 |
| Hg–Hg | 0.29 |
| Ag–O | 0.07 |
| Ag–Hg | 0.13 |
| Tl–Ag | 0.12 |
| K–O | 0.04 |
| Ag–Ag | 0.07 |
| K–Tl | 0.03 |
| K–K | 0.01 |

Its maxima above 0.6 that lie over 0.45 Å from every nucleus mark bonding pairs, lone pairs, or the closed outer shell of an anion or a cation. One this close to a heavy atom can lie inside its core. In a void with almost no density the function is unreliable. Those over 0.5 Å beyond the nearest atom's covalent radius aren't listed. This is the highest beside each site.

| Nearest site | ELF | Fractional position | Distance (Å) | Next nearest | Its distance (Å) |
| --- | --- | --- | --- | --- | --- |
| O31 | 0.89 | 0.812 0.828 0.650 | 0.60 | K3 | 2.04 |
| O5 | 0.89 | 0.667 0.422 0.825 | 0.58 | K4 | 2.18 |
| O19 | 0.89 | 0.167 0.172 0.350 | 0.64 | K1 | 2.00 |
| O13 | 0.88 | 0.688 0.422 0.375 | 0.58 | K3 | 2.12 |
| O3 | 0.88 | 0.854 0.609 0.175 | 0.58 | K2 | 2.11 |
| O12 | 0.88 | 0.146 0.703 0.850 | 0.60 | Sb10 | 2.19 |
| O1 | 0.88 | 0.958 0.719 0.962 | 0.60 | Sb4 | 2.17 |
| O32 | 0.88 | 0.792 0.328 0.662 | 0.61 | K4 | 1.98 |
| O11 | 0.88 | 0.792 0.812 0.175 | 0.58 | K2 | 1.99 |
| O25 | 0.88 | 0.312 0.047 0.625 | 0.58 | K1 | 2.09 |
| O20 | 0.88 | 0.125 0.656 0.325 | 0.60 | K2 | 2.01 |
| O9 | 0.88 | 0.625 0.641 0.825 | 0.60 | K4 | 1.98 |
| O15 | 0.88 | 0.542 0.281 0.512 | 0.60 | K4 | 2.15 |
| O29 | 0.88 | 0.021 0.766 0.488 | 0.58 | K2 | 2.17 |
| O33 | 0.88 | 0.958 0.969 0.488 | 0.62 | K2 | 2.04 |
| O10 | 0.88 | 0.292 0.844 0.150 | 0.56 | Sb3 | 2.20 |
| K4 | 0.88 | 0.688 0.484 0.725 | 0.67 | O5 | 2.14 |
| O26 | 0.88 | 0.396 0.609 0.662 | 0.61 | Sb9 | 2.13 |
| O23 | 0.88 | 0.458 0.484 0.512 | 0.58 | K4 | 2.08 |
| O28 | 0.88 | 0.521 0.734 0.550 | 0.59 | Sb11 | 2.13 |
| K2 | 0.88 | 0.979 0.781 0.275 | 0.69 | O3 | 2.26 |
| O35 | 0.88 | 0.146 0.188 0.800 | 0.61 | Sb1 | 2.12 |
| O36 | 0.88 | 0.479 0.016 0.512 | 0.64 | K1 | 1.98 |
| O18 | 0.88 | 0.979 0.188 0.462 | 0.62 | K1 | 2.13 |
| O27 | 0.88 | 0.229 0.953 0.838 | 0.58 | Sb10 | 2.13 |
| O22 | 0.88 | 0.979 0.500 0.488 | 0.56 | K3 | 2.06 |
| K3 | 0.88 | 0.854 0.641 0.575 | 0.69 | O29 | 2.31 |
| O2 | 0.88 | 0.042 0.250 0.000 | 0.64 | Sb1 | 2.26 |
| K1 | 0.88 | 0.312 0.125 0.525 | 0.67 | O36 | 2.23 |
| O7 | 0.88 | 0.500 0.562 0.050 | 0.59 | Sb3 | 2.13 |
| O14 | 0.88 | 0.729 0.953 0.338 | 0.57 | Sb6 | 2.09 |
| O30 | 0.88 | 0.583 0.953 0.838 | 0.57 | Sb10 | 2.15 |
| O21 | 0.88 | 0.354 0.391 0.212 | 0.61 | Ag1 | 2.11 |
| O6 | 0.88 | 0.292 0.516 0.112 | 0.61 | Sb2 | 2.13 |
| O4 | 0.87 | 0.188 0.406 0.875 | 0.64 | Sb3 | 2.17 |
| O8 | 0.87 | 0.542 0.969 0.000 | 0.54 | Sb5 | 2.14 |
| O17 | 0.87 | 0.396 0.125 0.162 | 0.59 | Hg2 | 2.08 |
| O24 | 0.87 | 0.875 0.297 0.162 | 0.56 | Ag2 | 1.99 |
| O34 | 0.87 | 0.708 0.141 0.838 | 0.55 | Ag2 | 2.13 |
| O16 | 0.87 | 0.750 0.125 0.162 | 0.63 | Ag2 | 2.00 |
| Ag2 | 0.63 | 0.771 0.172 0.000 | 0.53 | O2 | 2.04 |
| Ag1 | 0.63 | 0.625 0.469 0.150 | 0.52 | O3 | 2.03 |
| Hg4 | 0.60 | 0.875 0.906 0.850 | 0.50 | O31 | 2.02 |
| Hg3 | 0.60 | 0.021 0.047 0.150 | 0.51 | O19 | 2.05 |
| Hg1 | 0.60 | 0.500 0.344 0.912 | 0.48 | O7 | 2.07 |
| Hg2 | 0.60 | 0.312 0.188 0.050 | 0.53 | O21 | 2.05 |

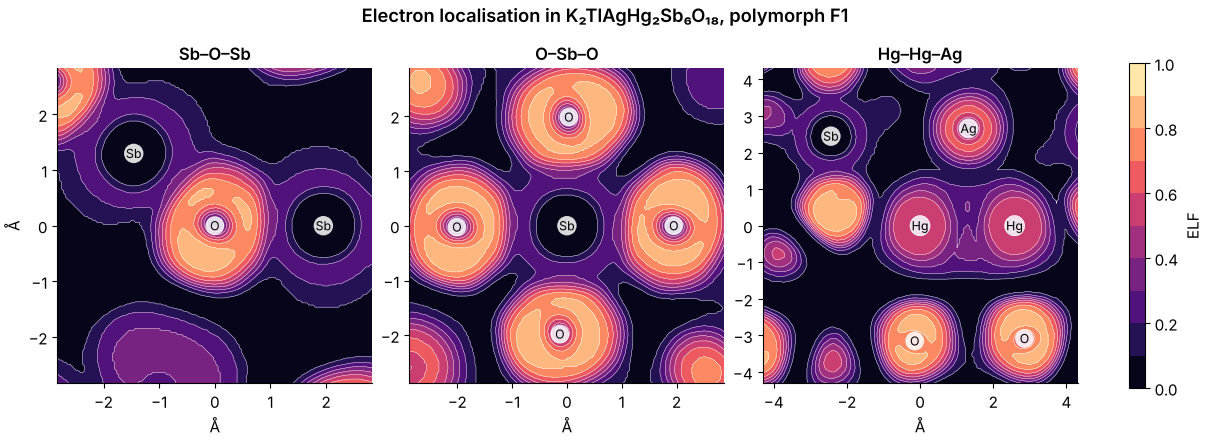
Ordering F1-1 (P1). The electron localisation function of the valence electrons in planes through Sb–O–Sb, O–Sb–O and Hg–Hg–Ag. Atoms within 0.35 Å of a plane are labelled, and values inside their cores mean nothing. Any specks or ragged edges where the density is low are numerical noise.

VASP averages an electron's electrostatic energy in the smooth density over a small sphere round each nucleus. Between atoms of one element, a lower energy tends to bind the core electrons more tightly. It isn't a core level, which also feels exchange and correlation, and the true shape of the atom's own shells inside its sphere. So calculated core levels can split by more or less. These are VASP's values in eV, with the atoms in order of atomic number.

```
 average (electrostatic) potential at core
       1-118.6386       2-118.9712       3-118.9026       4-118.9241       5-119.1168
       6-118.9079       7-118.9599       8-119.0592       9-118.6606      10-118.8906
      11-118.7375      12-118.8015      13-119.0108      14-118.8175      15-118.8303
      16-119.0709      17-119.2565      18-118.8758      19-119.2494      20-118.8191
      21-119.0887      22-118.8372      23-118.8154      24-119.1337      25-118.7920
      26-118.7379      27-119.0491      28-118.8842      29-118.7457      30-118.9605
      31-119.1768      32-118.8206      33-118.7688      34-119.1090      35-118.7905
      36-118.8149      37 -80.2716      38 -80.2406      39 -80.3217      40 -80.2533
      41 -93.3031      42 -93.2933      43 -88.1197      44 -88.1262      45 -88.0097
      46 -88.0158      47 -88.0928      48 -88.0527      49 -88.1830      50 -88.2114
      51 -88.0387      52 -88.0232      53 -88.1099      54 -88.0854      55 -95.4712
      56 -95.4352      57 -95.3814      58 -95.3542      59 -53.3076      60 -53.2503
```

| Site | Energy at the core (eV) | Below the element's mean (eV) | Madelung potential of the Bader charges (V) | Of the nominal charges (V) |
| --- | --- | --- | --- | --- |
| K1 | -80.272 | 0.00 | -9.31 | -13.26 |
| K2 | -80.241 | -0.03 | -9.26 | -13.04 |
| K3 | -80.322 | +0.05 | -9.21 | -13.10 |
| K4 | -80.253 | -0.02 | -9.39 | -13.42 |
| Tl1 | -53.308 | +0.03 | -8.56 | -12.57 |
| Tl2 | -53.250 | -0.03 | -8.88 | -13.21 |
| Ag1 | -93.303 | 0.00 | -6.91 | -10.83 |
| Ag2 | -93.293 | 0.00 | -6.51 | -9.94 |
| Hg1 | -95.471 | +0.06 | -7.01 | -10.50 |
| Hg2 | -95.435 | +0.02 | -6.86 | -10.00 |
| Hg3 | -95.381 | -0.03 | -7.64 | -11.59 |
| Hg4 | -95.354 | -0.06 | -7.81 | -11.76 |
| Sb1 | -88.120 | +0.03 | -31.98 | -50.99 |
| Sb2 | -88.126 | +0.04 | -31.83 | -50.46 |
| Sb3 | -88.010 | -0.08 | -32.53 | -51.62 |
| Sb4 | -88.016 | -0.07 | -32.12 | -51.11 |
| Sb5 | -88.093 | 0.00 | -32.26 | -51.29 |
| Sb6 | -88.053 | -0.04 | -32.65 | -51.90 |
| Sb7 | -88.183 | +0.09 | -32.03 | -50.98 |
| Sb8 | -88.211 | +0.12 | -31.92 | -50.99 |
| Sb9 | -88.039 | -0.05 | -32.48 | -51.72 |
| Sb10 | -88.023 | -0.07 | -32.41 | -51.51 |
| Sb11 | -88.110 | +0.02 | -32.19 | -51.39 |
| Sb12 | -88.085 | 0.00 | -32.13 | -51.32 |
| O1 | -118.639 | -0.28 | +15.64 | +25.43 |
| O2 | -118.971 | +0.05 | +16.05 | +26.65 |
| O3 | -118.903 | -0.01 | +16.17 | +26.04 |
| O4 | -118.924 | +0.01 | +15.75 | +25.29 |
| O5 | -119.117 | +0.20 | +15.39 | +24.79 |
| O6 | -118.908 | -0.01 | +15.99 | +25.77 |
| O7 | -118.960 | +0.04 | +15.68 | +25.60 |
| O8 | -119.059 | +0.14 | +15.98 | +26.39 |
| O9 | -118.661 | -0.26 | +16.09 | +25.46 |
| O10 | -118.891 | -0.03 | +15.33 | +24.72 |
| O11 | -118.737 | -0.18 | +16.25 | +25.82 |
| O12 | -118.802 | -0.12 | +15.23 | +24.37 |
| O13 | -119.011 | +0.09 | +16.31 | +26.10 |
| O14 | -118.817 | -0.10 | +15.88 | +24.91 |
| O15 | -118.830 | -0.09 | +16.32 | +25.29 |
| O16 | -119.071 | +0.15 | +15.76 | +25.96 |
| O17 | -119.257 | +0.34 | +15.46 | +25.49 |
| O18 | -118.876 | -0.04 | +16.05 | +25.06 |
| O19 | -119.249 | +0.33 | +15.29 | +24.60 |
| O20 | -118.819 | -0.10 | +16.04 | +25.26 |
| O21 | -119.089 | +0.17 | +15.82 | +26.17 |
| O22 | -118.837 | -0.08 | +16.12 | +25.36 |
| O23 | -118.815 | -0.10 | +16.46 | +25.56 |
| O24 | -119.134 | +0.22 | +16.38 | +27.04 |
| O25 | -118.792 | -0.13 | +16.14 | +25.60 |
| O26 | -118.738 | -0.18 | +15.84 | +24.73 |
| O27 | -119.049 | +0.13 | +15.51 | +25.39 |
| O28 | -118.884 | -0.03 | +16.03 | +25.07 |
| O29 | -118.746 | -0.17 | +16.32 | +25.25 |
| O30 | -118.960 | +0.04 | +15.75 | +25.69 |
| O31 | -119.177 | +0.26 | +15.16 | +24.25 |
| O32 | -118.821 | -0.10 | +15.84 | +24.77 |
| O33 | -118.769 | -0.15 | +16.40 | +25.42 |
| O34 | -119.109 | +0.19 | +15.99 | +26.29 |
| O35 | -118.790 | -0.13 | +15.87 | +25.95 |
| O36 | -118.815 | -0.10 | +16.02 | +24.98 |

The Madelung potentials are Ewald sums over point charges at the other nuclei. A higher one binds electrons more tightly, but it leaves out the atom's own charge and the shapes of its neighbours, so it need not follow small shifts. Their energy, E = ½ Σ qV, is -16.63 eV per atom with the Bader charges and -42.11 with the nominal ones.

### Ordering F1-26 (P1)

The cell has 60 atoms, and these vectors in Å, which fix the axes x, y and z and all fractional coordinates: a₁ = (7.3627, -0.0015, 0.0009); a₂ = (0.0017, 10.4001, 0.0029); a₃ = (3.6618, 5.1974, 11.0439). The density is that of r²SCAN+rVV10 in VASP at 600 eV, on a 3×2×2 mesh of k-points, and is tabulated on a grid of 108×150×192 points.

```
       N       E                     dE             d eps       ncg     rms          rms(c)
DAV:   1    -0.969432480660E+03   -0.96943E+03   -0.21321E+01 10288   0.380E+01    0.587E+00
DAV:   2    -0.969062735956E+03    0.36974E+00   -0.23267E+00 10440   0.183E+01    0.351E+00
DAV:   3    -0.969059107480E+03    0.36285E-02   -0.83647E-01 11008   0.620E+00    0.212E+00
DAV:   4    -0.969054380520E+03    0.47270E-02   -0.18976E-01 10880   0.572E+00    0.946E-01
DAV:   5    -0.969049321741E+03    0.50588E-02   -0.77559E-02 10968   0.263E+00    0.383E-01
DAV:   6    -0.969050964153E+03   -0.16424E-02   -0.30797E-02 10864   0.146E+00    0.322E-01
DAV:   7    -0.969051233242E+03   -0.26909E-03   -0.71312E-03 10832   0.640E-01    0.210E-01
DAV:   8    -0.969051324760E+03   -0.91518E-04   -0.27967E-03  9960   0.549E-01    0.972E-02
DAV:   9    -0.969051327315E+03   -0.25549E-05   -0.10903E-03  9232   0.416E-01    0.402E-02
DAV:  10    -0.969051379084E+03   -0.51770E-04   -0.57444E-04  8504   0.169E-01    0.311E-02
DAV:  11    -0.969051387673E+03   -0.85887E-05   -0.14731E-04  6056   0.109E-01
   1 F= -.96905139E+03 E0= -.96905139E+03  d E =-.212282E-71
```

This is critic2's table, with the atoms in order of atomic number. Volumes are in bohr³, each of 0.14818 Å³. The last column has the valence electrons in each basin, and the columns cp, ncp and mult, which label the sites, aren't used. Nor are Pop and Lap, the sums of the whole density and its Laplacian, which the cusps spoil.

```
* Integrated atomic properties
# Integrable properties 1 to 4
# Id   cp   ncp   Name  Z   mult     Volume            Pop             Lap          electrons
  1    1    1      O    8   --   9.23810877E+01  9.33400020E+00 -5.62506512E-01  7.27286884E+00
  2    2    2      O    8   --   8.49796409E+01  9.31474785E+00 -8.50407299E-01  7.25674986E+00
  3    3    3      O    8   --   1.01576439E+02  9.29221480E+00  5.37035345E+00  7.28886754E+00
  4    4    4      O    8   --   8.57161319E+01  9.25355585E+00  1.07487172E+00  7.27739654E+00
  5    5    5      O    8   --   9.19670529E+01  9.26638239E+00  4.68363967E-01  7.26539222E+00
  6    6    6      O    8   --   9.50494434E+01  9.31008067E+00  3.98015134E-01  7.28953987E+00
  7    7    7      O    8   --   9.18845752E+01  9.24514045E+00  9.26532873E-01  7.27145612E+00
  8    8    8      O    8   --   8.45591621E+01  9.24246187E+00  4.72820765E+00  7.25673399E+00
  9    9    9      O    8   --   8.60591386E+01  9.26000238E+00  4.61615236E+00  7.28057246E+00
  10   10   10     O    8   --   1.01295908E+02  9.27466738E+00  1.37830835E+00  7.28547397E+00
  11   11   11     O    8   --   9.47723241E+01  9.25859589E+00  3.13890498E+00  7.28711142E+00
  12   12   12     O    8   --   9.23899999E+01  9.25678590E+00 -2.60226482E-01  7.26852145E+00
  13   13   13     O    8   --   8.98460649E+01  9.23294298E+00 -2.49578316E+00  7.26442970E+00
  14   14   14     O    8   --   9.46251817E+01  9.33948921E+00  3.18342017E+00  7.30596170E+00
  15   15   15     O    8   --   9.84738682E+01  9.28920612E+00  1.96762320E+00  7.29378280E+00
  16   16   16     O    8   --   8.38334845E+01  9.25040404E+00 -1.33295722E+00  7.25224791E+00
  17   17   17     O    8   --   8.33860580E+01  9.21817636E+00 -2.51394146E+01  7.24942211E+00
  18   18   18     O    8   --   9.41475494E+01  9.29168883E+00 -1.30170058E+00  7.28688864E+00
  19   19   19     O    8   --   8.99161651E+01  9.22801627E+00  7.92267827E-01  7.26383839E+00
  20   20   20     O    8   --   9.47326388E+01  9.28868593E+00  1.25580220E+00  7.30595788E+00
  21   21   21     O    8   --   8.40988107E+01  9.22798711E+00  5.64704444E+00  7.25531118E+00
  22   22   22     O    8   --   9.81745730E+01  9.35253062E+00  3.07509083E+00  7.28950031E+00
  23   23   23     O    8   --   9.36307148E+01  9.27716134E+00 -1.01959178E+00  7.28297406E+00
  24   24   24     O    8   --   8.38598728E+01  9.22988161E+00 -2.11696337E-01  7.25340104E+00
  25   25   25     O    8   --   9.00077138E+01  9.28762796E+00  3.57625217E+00  7.26417059E+00
  26   26   26     O    8   --   9.04344227E+01  9.28430684E+00  3.51814026E-01  7.27906279E+00
  27   27   27     O    8   --   8.32914714E+01  9.29364094E+00  1.51564244E+01  7.25452469E+00
  28   28   28     O    8   --   9.30043811E+01  9.29174922E+00  6.43372424E-02  7.30242998E+00
  29   29   29     O    8   --   9.55568210E+01  9.30027732E+00 -2.76577235E-01  7.30064015E+00
  30   30   30     O    8   --   8.24636679E+01  9.22916262E+00 -6.86055928E-02  7.25374695E+00
  31   31   31     O    8   --   8.99697188E+01  9.30016219E+00  1.61037357E+00  7.26322453E+00
  32   32   32     O    8   --   9.02846450E+01  9.26597074E+00  7.50567637E-01  7.27792324E+00
  33   33   33     O    8   --   9.34836731E+01  9.29478357E+00  7.55884383E+00  7.30627569E+00
  34   34   34     O    8   --   8.29040889E+01  9.28150341E+00 -8.38137216E-01  7.25093592E+00
  35   35   35     O    8   --   8.23184043E+01  9.23517162E+00  3.04275594E+00  7.25086026E+00
  36   36   36     O    8   --   9.59283326E+01  9.30848516E+00 -4.23305490E-01  7.30509310E+00
  37   37   37     K    19  --   1.27083327E+02  1.77117253E+01 -5.11199318E-01  8.16007185E+00
  38   38   38     K    19  --   1.36567031E+02  1.81713605E+01 -3.24282211E+00  8.14851841E+00
  39   39   39     K    19  --   1.36502919E+02  1.83128310E+01 -7.02084826E-02  8.14876305E+00
  40   40   40     K    19  --   1.26873873E+02  1.80648059E+01 -1.29435099E+00  8.15938197E+00
  41   41   41     Ag   47  --   1.12566868E+02  5.60257648E+01  2.72094593E+01  1.83810434E+01
  42   42   42     Ag   47  --   1.12622996E+02  4.46773276E+01 -6.65720871E+00  1.83812403E+01
  43   43   43     Sb   51  --   6.05358554E+01  4.62254049E+01 -1.26208938E+00  1.19153420E+01
  44   44   44     Sb   51  --   6.06508896E+01  4.62847268E+01  1.55344167E-01  1.19136685E+01
  45   45   45     Sb   51  --   6.04654424E+01  4.76913641E+01 -1.30415564E-01  1.19099610E+01
  46   46   46     Sb   51  --   6.04204441E+01  4.62974585E+01 -8.01979383E+00  1.19087369E+01
  47   47   47     Sb   51  --   6.07528666E+01  4.59736903E+01 -3.72337422E+00  1.19151700E+01
  48   48   48     Sb   51  --   6.01079360E+01  4.85700077E+01 -1.10595205E-01  1.18961816E+01
  49   49   49     Sb   51  --   6.09022743E+01  4.64184748E+01  5.47679288E-01  1.19237436E+01
  50   50   50     Sb   51  --   6.08303183E+01  4.62905500E+01 -6.40020452E+00  1.19221928E+01
  51   51   51     Sb   51  --   6.02989351E+01  4.62781556E+01 -3.46943724E+00  1.18995173E+01
  52   52   52     Sb   51  --   6.03226216E+01  4.62690666E+01 -1.51496864E-01  1.19136117E+01
  53   53   53     Sb   51  --   6.06478846E+01  4.63565100E+01 -3.93315936E-01  1.19206844E+01
  54   54   54     Sb   51  --   6.06512871E+01  5.07096975E+01 -2.94820352E+01  1.19211702E+01
  55   55   55     Hg   80  --   1.50262535E+02  7.64166756E+01  4.85806125E+00  1.93342512E+01
  56   56   56     Hg   80  --   1.41033415E+02  7.74395561E+01 -1.61325219E+00  1.93221555E+01
  57   57   57     Hg   80  --   1.50331068E+02  7.56987534E+01 -3.72374341E-01  1.93347333E+01
  58   58   58     Hg   80  --   1.41584480E+02  7.37095363E+01 -2.81182446E-01  1.93231893E+01
  59   59   59     Tl   81  --   1.91473934E+02  7.41482380E+01  3.10994967E-01  1.42169865E+01
  60   60   60     Tl   81  --   1.91285014E+02  7.41038273E+01 -1.24760095E+00  1.42163984E+01
------------------------------------------------------------------------------------------------
  Sum                            5.70577744E+03  1.52175316E+03 -3.19033688E-11  5.80000001E+02
```

critic2 took 10.7 s, reading the grids included, with 16 threads (AMD EPYC).

The basins hold 580.000 of the cell's 580 valence electrons, and fill 845.51 of its 845.51 Å³. An atom's charge is the valence count that the calculation gives it, less the electrons N in its basin. Its radius is that of a sphere of the basin's volume.

| Site | Atoms | Fractional position | Valence | N | Charge (e) | Volume (Å³) | Radius (Å) |
| --- | --- | --- | --- | --- | --- | --- | --- |
| K1 | 1 | 0.247 0.110 0.511 | 9 | 8.160 | +0.840 | 18.83 | 1.65 |
| K2 | 1 | 0.381 0.809 0.672 | 9 | 8.149 | +0.851 | 20.24 | 1.69 |
| K3 | 1 | 0.881 0.769 0.672 | 9 | 8.149 | +0.851 | 20.23 | 1.69 |
| K4 | 1 | 0.747 0.628 0.511 | 9 | 8.159 | +0.841 | 18.80 | 1.65 |
| Tl1 | 1 | 0.960 0.522 0.305 | 15 | 14.217 | +0.783 | 28.37 | 1.89 |
| Tl2 | 1 | 0.459 0.423 0.304 | 15 | 14.216 | +0.784 | 28.35 | 1.89 |
| Ag1 | 1 | 0.759 0.128 0.999 | 19 | 18.381 | +0.619 | 16.68 | 1.59 |
| Ag2 | 1 | 0.264 0.123 0.999 | 19 | 18.381 | +0.619 | 16.69 | 1.59 |
| Hg1 | 1 | 0.568 0.361 0.881 | 20 | 19.334 | +0.666 | 22.27 | 1.75 |
| Hg2 | 1 | 0.448 0.246 0.119 | 20 | 19.322 | +0.678 | 20.90 | 1.71 |
| Hg3 | 1 | 0.067 0.008 0.881 | 20 | 19.335 | +0.665 | 22.28 | 1.75 |
| Hg4 | 1 | 0.949 0.885 0.119 | 20 | 19.323 | +0.677 | 20.98 | 1.71 |
| Sb1 | 1 | 0.932 0.293 0.164 | 15 | 11.915 | +3.085 | 8.97 | 1.29 |
| Sb2 | 1 | 0.097 0.459 0.833 | 15 | 11.914 | +3.086 | 8.99 | 1.29 |
| Sb3 | 1 | 0.768 0.627 0.998 | 15 | 11.910 | +3.090 | 8.96 | 1.29 |
| Sb4 | 1 | 0.268 0.624 0.998 | 15 | 11.909 | +3.091 | 8.95 | 1.29 |
| Sb5 | 1 | 0.597 0.957 0.833 | 15 | 11.915 | +3.085 | 9.00 | 1.29 |
| Sb6 | 1 | 0.761 0.126 0.499 | 15 | 11.896 | +3.104 | 8.91 | 1.29 |
| Sb7 | 1 | 0.429 0.292 0.663 | 15 | 11.924 | +3.076 | 9.02 | 1.29 |
| Sb8 | 1 | 0.929 0.294 0.663 | 15 | 11.922 | +3.078 | 9.01 | 1.29 |
| Sb9 | 1 | 0.261 0.624 0.499 | 15 | 11.899 | +3.101 | 8.94 | 1.29 |
| Sb10 | 1 | 0.432 0.792 0.164 | 15 | 11.914 | +3.086 | 8.94 | 1.29 |
| Sb11 | 1 | 0.094 0.957 0.333 | 15 | 11.921 | +3.079 | 8.99 | 1.29 |
| Sb12 | 1 | 0.594 0.959 0.333 | 15 | 11.921 | +3.079 | 8.99 | 1.29 |
| O1 | 1 | 0.017 0.692 0.000 | 6 | 7.273 | -1.273 | 13.69 | 1.48 |
| O2 | 1 | 0.018 0.300 0.999 | 6 | 7.257 | -1.257 | 12.59 | 1.44 |
| O3 | 1 | 0.282 0.561 0.869 | 6 | 7.289 | -1.289 | 15.05 | 1.53 |
| O4 | 1 | 0.755 0.435 0.129 | 6 | 7.277 | -1.277 | 12.70 | 1.45 |
| O5 | 1 | 0.145 0.434 0.135 | 6 | 7.265 | -1.265 | 13.63 | 1.48 |
| O6 | 1 | 0.881 0.561 0.871 | 6 | 7.290 | -1.290 | 14.08 | 1.50 |
| O7 | 1 | 0.516 0.555 0.002 | 6 | 7.271 | -1.271 | 13.62 | 1.48 |
| O8 | 1 | 0.518 0.950 0.999 | 6 | 7.257 | -1.257 | 12.53 | 1.44 |
| O9 | 1 | 0.255 0.686 0.128 | 6 | 7.281 | -1.281 | 12.75 | 1.45 |
| O10 | 1 | 0.781 0.819 0.868 | 6 | 7.285 | -1.285 | 15.01 | 1.53 |
| O11 | 1 | 0.382 0.816 0.871 | 6 | 7.287 | -1.287 | 14.04 | 1.50 |
| O12 | 1 | 0.645 0.681 0.134 | 6 | 7.269 | -1.269 | 13.69 | 1.48 |
| O13 | 1 | 0.672 0.362 0.675 | 6 | 7.264 | -1.264 | 13.31 | 1.47 |
| O14 | 1 | 0.675 0.973 0.665 | 6 | 7.306 | -1.306 | 14.02 | 1.50 |
| O15 | 1 | 0.936 0.237 0.532 | 6 | 7.294 | -1.294 | 14.59 | 1.52 |
| O16 | 1 | 0.419 0.102 0.795 | 6 | 7.252 | -1.252 | 12.42 | 1.44 |
| O17 | 1 | 0.809 0.104 0.794 | 6 | 7.249 | -1.249 | 12.36 | 1.43 |
| O18 | 1 | 0.546 0.233 0.534 | 6 | 7.287 | -1.287 | 13.95 | 1.49 |
| O19 | 1 | 0.172 0.211 0.675 | 6 | 7.264 | -1.264 | 13.32 | 1.47 |
| O20 | 1 | 0.174 0.611 0.666 | 6 | 7.306 | -1.306 | 14.04 | 1.50 |
| O21 | 1 | 0.919 0.351 0.796 | 6 | 7.255 | -1.255 | 12.46 | 1.44 |
| O22 | 1 | 0.436 0.480 0.532 | 6 | 7.290 | -1.290 | 14.55 | 1.51 |
| O23 | 1 | 0.046 0.483 0.534 | 6 | 7.283 | -1.283 | 13.87 | 1.49 |
| O24 | 1 | 0.308 0.351 0.794 | 6 | 7.253 | -1.253 | 12.43 | 1.44 |
| O25 | 1 | 0.349 0.039 0.324 | 6 | 7.264 | -1.264 | 13.34 | 1.47 |
| O26 | 1 | 0.342 0.642 0.331 | 6 | 7.279 | -1.279 | 13.40 | 1.47 |
| O27 | 1 | 0.605 0.900 0.202 | 6 | 7.255 | -1.255 | 12.34 | 1.43 |
| O28 | 1 | 0.085 0.770 0.463 | 6 | 7.302 | -1.302 | 13.78 | 1.49 |
| O29 | 1 | 0.468 0.772 0.464 | 6 | 7.301 | -1.301 | 14.16 | 1.50 |
| O30 | 1 | 0.218 0.901 0.201 | 6 | 7.254 | -1.254 | 12.22 | 1.43 |
| O31 | 1 | 0.849 0.887 0.323 | 6 | 7.263 | -1.263 | 13.33 | 1.47 |
| O32 | 1 | 0.842 0.276 0.331 | 6 | 7.278 | -1.278 | 13.38 | 1.47 |
| O33 | 1 | 0.585 0.016 0.463 | 6 | 7.306 | -1.306 | 13.85 | 1.49 |
| O34 | 1 | 0.105 0.147 0.203 | 6 | 7.251 | -1.251 | 12.29 | 1.43 |
| O35 | 1 | 0.717 0.148 0.201 | 6 | 7.251 | -1.251 | 12.20 | 1.43 |
| O36 | 1 | 0.968 0.013 0.464 | 6 | 7.305 | -1.305 | 14.22 | 1.50 |

For an error bar the charges were found again in r²SCAN with lighter settings: 500 eV, a 2×1×1 mesh, a grid of 90×128×150 points and no rVV10.

```
* Integrated atomic properties
# Integrable properties 1 to 4
# Id   cp   ncp   Name  Z   mult     Volume            Pop             Lap          electrons
  1    1    1      O    8   --   9.24598992E+01  9.20267155E+00 -6.92107529E+00  7.26879702E+00
  2    2    2      O    8   --   8.45356879E+01  9.18983388E+00 -5.46280954E-01  7.24968900E+00
  3    3    3      O    8   --   1.01373272E+02  9.25129492E+00 -9.95280484E+00  7.28941470E+00
  4    4    4      O    8   --   8.57829734E+01  9.33706757E+00  2.46300992E-02  7.28034493E+00
  5    5    5      O    8   --   9.24075425E+01  9.27150270E+00  1.90828185E+00  7.26923363E+00
  6    6    6      O    8   --   9.49969465E+01  9.25574217E+00  1.23808533E-01  7.29220327E+00
  7    7    7      O    8   --   9.19605976E+01  9.20923374E+00 -1.08467680E+01  7.26730075E+00
  8    8    8      O    8   --   8.41030025E+01  9.17925102E+00  5.57252404E-01  7.24952354E+00
  9    9    9      O    8   --   8.59900885E+01  9.44072072E+00  9.18190435E+00  7.28235724E+00
  10   10   10     O    8   --   1.01226122E+02  9.26999502E+00 -1.11552045E+00  7.28785902E+00
  11   11   11     O    8   --   9.48500586E+01  9.22667416E+00  1.76504989E+00  7.29030499E+00
  12   12   12     O    8   --   9.27058061E+01  9.37948398E+00 -2.49479089E+00  7.27131851E+00
  13   13   13     O    8   --   8.96222851E+01  9.18686397E+00  1.05249437E+01  7.26304844E+00
  14   14   14     O    8   --   9.40717381E+01  9.24318549E+00  3.74413179E+00  7.29991121E+00
  15   15   15     O    8   --   9.83608601E+01  9.30503748E+00  4.79788333E+00  7.29585483E+00
  16   16   16     O    8   --   8.38152508E+01  9.23948834E+00  2.89223583E+00  7.25347775E+00
  17   17   17     O    8   --   8.33256086E+01  9.27117952E+00  1.17709076E+00  7.25085952E+00
  18   18   18     O    8   --   9.40309168E+01  9.37662146E+00 -8.20183445E-01  7.28895433E+00
  19   19   19     O    8   --   8.96480897E+01  9.21862933E+00 -3.17305179E+00  7.26261714E+00
  20   20   20     O    8   --   9.40992704E+01  9.31577846E+00  5.45412613E+00  7.29991767E+00
  21   21   21     O    8   --   8.39321554E+01  9.28898716E+00 -1.25773411E+00  7.25541474E+00
  22   22   22     O    8   --   9.82257825E+01  9.27407548E+00  1.53699421E+01  7.29365315E+00
  23   23   23     O    8   --   9.37159264E+01  9.38721163E+00  7.32051096E+00  7.28706953E+00
  24   24   24     O    8   --   8.37041183E+01  9.39592294E+00  4.72370441E-01  7.25446125E+00
  25   25   25     O    8   --   8.99146180E+01  9.21359266E+00 -4.02137884E+00  7.26124079E+00
  26   26   26     O    8   --   8.98688594E+01  9.26484312E+00  1.86921424E+00  7.27263304E+00
  27   27   27     O    8   --   8.31607679E+01  9.18715500E+00  1.26734591E-01  7.25518508E+00
  28   28   28     O    8   --   9.30570069E+01  9.25343391E+00 -8.62075261E-02  7.30550558E+00
  29   29   29     O    8   --   9.56298208E+01  9.29082668E+00 -2.87148993E+00  7.30440894E+00
  30   30   30     O    8   --   8.23698112E+01  9.20163780E+00  1.56635852E+00  7.25419018E+00
  31   31   31     O    8   --   8.98752761E+01  9.18940342E+00  4.45604442E+00  7.26070773E+00
  32   32   32     O    8   --   8.96960120E+01  9.23372937E+00  5.70239628E-01  7.27205779E+00
  33   33   33     O    8   --   9.32938569E+01  9.26196294E+00  8.53155206E+00  7.30667289E+00
  34   34   34     O    8   --   8.29060141E+01  9.19761956E+00 -3.10863335E+00  7.25285555E+00
  35   35   35     O    8   --   8.23116327E+01  9.24235989E+00  5.65983143E+00  7.25199047E+00
  36   36   36     O    8   --   9.58481316E+01  9.27091938E+00  1.71992496E-01  7.30701453E+00
  37   37   37     K    19  --   1.27590904E+02  1.88368291E+01  2.69833095E+00  8.16070120E+00
  38   38   38     K    19  --   1.36812968E+02  1.75593965E+01  1.61244706E+00  8.14897113E+00
  39   39   39     K    19  --   1.36668802E+02  1.78611558E+01 -4.06471991E-02  8.14898859E+00
  40   40   40     K    19  --   1.27584827E+02  1.81137664E+01  1.36372804E+00  8.16033660E+00
  41   41   41     Ag   47  --   1.13069870E+02  4.45222725E+01 -8.13761990E+00  1.83855128E+01
  42   42   42     Ag   47  --   1.13071460E+02  4.45265004E+01  1.60342132E+00  1.83849664E+01
  43   43   43     Sb   51  --   6.08002445E+01  4.58371439E+01 -3.37945486E+00  1.19181313E+01
  44   44   44     Sb   51  --   6.09704515E+01  4.62825108E+01 -4.92400676E-01  1.19171043E+01
  45   45   45     Sb   51  --   6.06007448E+01  4.87898445E+01  6.89841209E+00  1.19109458E+01
  46   46   46     Sb   51  --   6.05956567E+01  4.73439555E+01  6.16962511E+00  1.19117226E+01
  47   47   47     Sb   51  --   6.10157284E+01  4.56574175E+01 -6.71871932E+00  1.19185107E+01
  48   48   48     Sb   51  --   6.04200115E+01  4.61707478E+01  3.09379161E-01  1.18984747E+01
  49   49   49     Sb   51  --   6.09606890E+01  4.51763556E+01  5.55629577E-01  1.19231713E+01
  50   50   50     Sb   51  --   6.09343372E+01  4.56057558E+01 -5.48014276E+00  1.19229884E+01
  51   51   51     Sb   51  --   6.05188197E+01  4.60320327E+01 -6.23285379E+00  1.18997903E+01
  52   52   52     Sb   51  --   6.06924164E+01  4.59087255E+01 -3.75504071E-01  1.19169555E+01
  53   53   53     Sb   51  --   6.07512160E+01  4.51970871E+01 -7.77349465E-01  1.19218630E+01
  54   54   54     Sb   51  --   6.07609742E+01  4.57834953E+01 -7.72820808E+00  1.19222970E+01
  55   55   55     Hg   80  --   1.50057492E+02  8.28956604E+01 -1.04952505E+01  1.93295243E+01
  56   56   56     Hg   80  --   1.40857724E+02  7.28264922E+01 -2.43108500E+00  1.93150343E+01
  57   57   57     Hg   80  --   1.50249315E+02  9.38871985E+01 -1.05449152E+00  1.93300562E+01
  58   58   58     Hg   80  --   1.41458084E+02  7.53812326E+01 -8.28492941E-01  1.93162174E+01
  59   59   59     Tl   81  --   1.91297436E+02  7.42162446E+01 -1.54550259E+00  1.42150833E+01
  60   60   60     Tl   81  --   1.91161461E+02  7.87735092E+01 -6.54346069E+00  1.42146033E+01
------------------------------------------------------------------------------------------------
  Sum                            5.70577744E+03  1.52670927E+03 -2.24318342E-11  5.79999999E+02
```

critic2 took 10.0 s, reading the grids included, with 16 threads (AMD EPYC).

Then they were found with those settings in the hybrid HSE06.

```
       N       E                     dE             d eps       ncg     rms          rms(c)
DAV:   1    -0.407000506199E+03   -0.40700E+03   -0.77413E+00  2208   0.155E+01    0.175E+00
DAV:   2    -0.407129254985E+03   -0.12875E+00   -0.10129E+00  2408   0.677E+00    0.221E+00
DAV:   3    -0.407140487287E+03   -0.11232E-01   -0.17670E-01  2064   0.245E+00    0.179E+00
DAV:   4    -0.407143276998E+03   -0.27897E-02   -0.67023E-02  1776   0.155E+00    0.149E+00
DAV:   5    -0.407144900079E+03   -0.16231E-02   -0.28069E-02  1560   0.102E+00    0.106E+00
DAV:   6    -0.407144982209E+03   -0.82131E-04   -0.87912E-03  1168   0.798E-01    0.818E-01
DAV:   7    -0.407144557335E+03    0.42487E-03   -0.20463E-03   728   0.601E-01    0.601E-01
DAV:   8    -0.407144300008E+03    0.25733E-03   -0.14796E-03   704   0.587E-01    0.449E-01
DAV:   9    -0.407144179189E+03    0.12082E-03   -0.12731E-03   704   0.521E-01    0.333E-01
DAV:  10    -0.407144143593E+03    0.35597E-04   -0.11361E-03   704   0.527E-01    0.249E-01
DAV:  11    -0.407144156989E+03   -0.13397E-04   -0.10339E-03   704   0.482E-01    0.187E-01
DAV:  12    -0.407144198500E+03   -0.41510E-04   -0.94544E-04   704   0.483E-01    0.140E-01
DAV:  13    -0.407144254014E+03   -0.55515E-04   -0.86842E-04   704   0.447E-01    0.107E-01
DAV:  14    -0.407144315829E+03   -0.61815E-04   -0.79804E-04   704   0.443E-01
   1 F= -.40714432E+03 E0= -.40714432E+03  d E =-.259320E-54
```

```
* Integrated atomic properties
# Integrable properties 1 to 4
# Id   cp   ncp   Name  Z   mult     Volume            Pop             Lap          electrons
  1    1    1      O    8   --   9.27163414E+01  9.21451128E+00 -6.95125456E+00  7.28001475E+00
  2    2    2      O    8   --   8.47004625E+01  9.19923400E+00 -5.85962235E-01  7.25839315E+00
  3    3    3      O    8   --   1.01653477E+02  9.26013382E+00 -9.30435820E+00  7.29787417E+00
  4    4    4      O    8   --   8.60511598E+01  9.34867408E+00  2.62685521E-01  7.29142660E+00
  5    5    5      O    8   --   9.27841759E+01  9.28457944E+00  2.06322428E+00  7.28188599E+00
  6    6    6      O    8   --   9.51425362E+01  9.26362128E+00 -1.04455129E-01  7.29959845E+00
  7    7    7      O    8   --   9.22305831E+01  9.22131532E+00 -1.05196987E+01  7.27876030E+00
  8    8    8      O    8   --   8.42658009E+01  9.18862769E+00  1.27981709E+00  7.25821748E+00
  9    9    9      O    8   --   8.62620191E+01  9.45236137E+00  9.30399408E+00  7.29347216E+00
  10   10   10     O    8   --   1.01506835E+02  9.27863590E+00 -1.47646943E+00  7.29617831E+00
  11   11   11     O    8   --   9.49931460E+01  9.23440689E+00  8.62104729E-01  7.29745292E+00
  12   12   12     O    8   --   9.30861581E+01  9.39246713E+00 -2.46653763E+00  7.28389840E+00
  13   13   13     O    8   --   8.99598108E+01  9.19918060E+00  1.08950691E+01  7.27500663E+00
  14   14   14     O    8   --   9.39995632E+01  9.24846152E+00  3.90454400E+00  7.30485012E+00
  15   15   15     O    8   --   9.84665768E+01  9.31186729E+00  5.10200941E+00  7.30246327E+00
  16   16   16     O    8   --   8.41196384E+01  9.25213913E+00  4.01425050E+00  7.26561781E+00
  17   17   17     O    8   --   8.35895415E+01  9.28302098E+00  1.64134835E+00  7.26225626E+00
  18   18   18     O    8   --   9.41225643E+01  9.38388674E+00 -8.27070799E-01  7.29598617E+00
  19   19   19     O    8   --   8.99874531E+01  9.23089570E+00 -3.23595877E+00  7.27459244E+00
  20   20   20     O    8   --   9.40075136E+01  9.32103375E+00  5.52534467E+00  7.30483733E+00
  21   21   21     O    8   --   8.42426815E+01  9.30165733E+00 -4.71695570E-01  7.26764666E+00
  22   22   22     O    8   --   9.83281336E+01  9.28083156E+00  1.49305205E+01  7.30029326E+00
  23   23   23     O    8   --   9.38073171E+01  9.39445654E+00  6.94198948E+00  7.29411665E+00
  24   24   24     O    8   --   8.39792231E+01  9.40771248E+00  8.29229765E-01  7.26586695E+00
  25   25   25     O    8   --   9.02123584E+01  9.22612565E+00 -4.13328255E+00  7.27340888E+00
  26   26   26     O    8   --   9.00342789E+01  9.27468465E+00  1.69055679E+00  7.28212305E+00
  27   27   27     O    8   --   8.34318976E+01  9.19900671E+00  4.45700393E-01  7.26648464E+00
  28   28   28     O    8   --   9.30164979E+01  9.25842356E+00 -9.85129657E-02  7.31005684E+00
  29   29   29     O    8   --   9.55541637E+01  9.29569621E+00 -2.74540916E+00  7.30895902E+00
  30   30   30     O    8   --   8.26449546E+01  9.21397286E+00  1.75772084E+00  7.26597638E+00
  31   31   31     O    8   --   9.01700451E+01  9.20194650E+00  4.59713644E+00  7.27290514E+00
  32   32   32     O    8   --   8.98665700E+01  9.24358023E+00  3.97186870E-01  7.28155510E+00
  33   33   33     O    8   --   9.32526195E+01  9.26684642E+00  8.61076116E+00  7.31125688E+00
  34   34   34     O    8   --   8.31738817E+01  9.20945141E+00 -3.10432534E+00  7.26418783E+00
  35   35   35     O    8   --   8.25861699E+01  9.25462875E+00  5.68923736E+00  7.26376935E+00
  36   36   36     O    8   --   9.57730577E+01  9.27564180E+00  9.16962988E-02  7.31157845E+00
  37   37   37     K    19  --   1.27948237E+02  1.88330921E+01  2.30133340E+00  8.15799240E+00
  38   38   38     K    19  --   1.37422882E+02  1.75546141E+01  1.40492936E+00  8.14535036E+00
  39   39   39     K    19  --   1.37244112E+02  1.78563837E+01 -3.29511840E-02  8.14536042E+00
  40   40   40     K    19  --   1.27952060E+02  1.81100058E+01  1.42266968E+00  8.15767493E+00
  41   41   41     Ag   47  --   1.12968806E+02  4.45285074E+01 -7.68344738E+00  1.83916842E+01
  42   42   42     Ag   47  --   1.12973466E+02  4.45326865E+01  1.44053638E+00  1.83911118E+01
  43   43   43     Sb   51  --   6.05941938E+01  4.58271673E+01 -3.66736528E+00  1.19083703E+01
  44   44   44     Sb   51  --   6.07637820E+01  4.62721760E+01 -4.57385766E-01  1.19068796E+01
  45   45   45     Sb   51  --   6.03965686E+01  4.87802084E+01  7.45252991E+00  1.19012735E+01
  46   46   46     Sb   51  --   6.03934564E+01  4.73342664E+01  5.69245985E+00  1.19020924E+01
  47   47   47     Sb   51  --   6.08097704E+01  4.56470865E+01 -6.98659930E+00  1.19082782E+01
  48   48   48     Sb   51  --   6.02614199E+01  4.61620145E+01  2.96715269E-01  1.18899917E+01
  49   49   49     Sb   51  --   6.07268218E+01  4.51651277E+01  7.97611447E-01  1.19121351E+01
  50   50   50     Sb   51  --   6.07013753E+01  4.55945320E+01 -5.82217718E+00  1.19119908E+01
  51   51   51     Sb   51  --   6.03592397E+01  4.60232445E+01 -6.46846809E+00  1.18912403E+01
  52   52   52     Sb   51  --   6.04870491E+01  4.58988102E+01 -4.46224246E-01  1.19072703E+01
  53   53   53     Sb   51  --   6.05306777E+01  4.51861846E+01 -6.60797145E-01  1.19111674E+01
  54   54   54     Sb   51  --   6.05404430E+01  4.57724317E+01 -8.01921964E+00  1.19115592E+01
  55   55   55     Hg   80  --   1.48476341E+02  8.28530919E+01 -1.32911473E+01  1.92880321E+01
  56   56   56     Hg   80  --   1.39673178E+02  7.27855302E+01 -1.69533728E+00  1.92747901E+01
  57   57   57     Hg   80  --   1.48686690E+02  9.38448756E+01 -7.08921817E-01  1.92889923E+01
  58   58   58     Hg   80  --   1.40289551E+02  7.53409982E+01 -1.56473249E+00  1.92766768E+01
  59   59   59     Tl   81  --   1.91000542E+02  7.41876486E+01 -1.67893973E+00  1.41888192E+01
  60   60   60     Tl   81  --   1.90857571E+02  7.87448701E+01 -6.43620815E+00  1.41882980E+01
------------------------------------------------------------------------------------------------
  Sum                            5.70577744E+03  1.52670927E+03 -3.16404680E-11  5.79999999E+02
```

The error bar is the root of the sum of the squares of the two changes in each element's mean. It covers the settings and the choice between these two functionals, and not the choice of how to divide space.

| Element | First run (e) | Lighter settings (e) | HSE06 (e) | ± |
| --- | --- | --- | --- | --- |
| K | +0.846 | +0.845 | +0.848 | 0.003 |
| Tl | +0.783 | +0.785 | +0.811 | 0.026 |
| Ag | +0.619 | +0.615 | +0.609 | 0.007 |
| Hg | +0.671 | +0.677 | +0.718 | 0.041 |
| Sb | +3.087 | +3.085 | +3.095 | 0.010 |
| O | -1.275 | -1.275 | -1.285 | 0.009 |

Hirshfeld's rule divides space otherwise. It shares the density at each point among the atoms in proportion to their free, neutral densities, and usually gives smaller charges. Here it was applied to the smooth valence density of the first run.

```
* Integrated atomic properties
# Integrable properties 1 to 4
# Id   cp   ncp   Name  Z   mult     Volume            Pop             Lap          electrons
  1    1    1      O    8   --   5.75338411E+01  8.40883356E+00 -2.41013069E+00  6.33959352E+00
  2    2    2      O    8   --   5.44899325E+01  8.39363110E+00 -2.40687662E+00  6.32822497E+00
  3    3    3      O    8   --   5.99747158E+01  8.35600280E+00 -2.42112217E+00  6.34518411E+00
  4    4    4      O    8   --   5.47629879E+01  8.31802678E+00 -2.46188349E+00  6.33319802E+00
  5    5    5      O    8   --   5.80361319E+01  8.34386065E+00 -2.42295510E+00  6.33516332E+00
  6    6    6      O    8   --   5.84707442E+01  8.37807650E+00 -2.42487661E+00  6.34968736E+00
  7    7    7      O    8   --   5.73355166E+01  8.32097691E+00 -2.40225676E+00  6.33922225E+00
  8    8    8      O    8   --   5.42278085E+01  8.32043399E+00 -2.40149941E+00  6.32730716E+00
  9    9    9      O    8   --   5.47770540E+01  8.32130237E+00 -2.46153750E+00  6.33319978E+00
  10   10   10     O    8   --   5.99514303E+01  8.34190751E+00 -2.42068351E+00  6.34521242E+00
  11   11   11     O    8   --   5.84815195E+01  8.32924257E+00 -2.42011438E+00  6.34984714E+00
  12   12   12     O    8   --   5.81428211E+01  8.33141799E+00 -2.42204395E+00  6.33541051E+00
  13   13   13     O    8   --   5.58765179E+01  8.30399201E+00 -2.44606778E+00  6.32851416E+00
  14   14   14     O    8   --   5.77265114E+01  8.39110235E+00 -2.48998344E+00  6.35007938E+00
  15   15   15     O    8   --   5.95114033E+01  8.33965364E+00 -2.45872059E+00  6.33624330E+00
  16   16   16     O    8   --   5.31859159E+01  8.32507523E+00 -2.44672577E+00  6.31962350E+00
  17   17   17     O    8   --   5.28941614E+01  8.29419597E+00 -2.44737817E+00  6.31784136E+00
  18   18   18     O    8   --   5.79457449E+01  8.34423574E+00 -2.47582772E+00  6.33131982E+00
  19   19   19     O    8   --   5.58441899E+01  8.29947976E+00 -2.44555338E+00  6.32834391E+00
  20   20   20     O    8   --   5.77723949E+01  8.34051841E+00 -2.48277922E+00  6.35031961E+00
  21   21   21     O    8   --   5.31391575E+01  8.29961975E+00 -2.44248820E+00  6.31960754E+00
  22   22   22     O    8   --   5.95555168E+01  8.40723294E+00 -2.46422377E+00  6.33623686E+00
  23   23   23     O    8   --   5.79115790E+01  8.33348398E+00 -2.47368683E+00  6.33119367E+00
  24   24   24     O    8   --   5.29318623E+01  8.30241783E+00 -2.44737847E+00  6.31830017E+00
  25   25   25     O    8   --   5.61785625E+01  8.35456027E+00 -2.45923363E+00  6.32419796E+00
  26   26   26     O    8   --   5.58177619E+01  8.33679690E+00 -2.50573428E+00  6.32262164E+00
  27   27   27     O    8   --   5.28463779E+01  8.36492251E+00 -2.44367704E+00  6.31796836E+00
  28   28   28     O    8   --   5.70769560E+01  8.33914966E+00 -2.48944337E+00  6.34207299E+00
  29   29   29     O    8   --   5.80346041E+01  8.35303146E+00 -2.48648647E+00  6.34588143E+00
  30   30   30     O    8   --   5.28036179E+01  8.30404954E+00 -2.43995784E+00  6.32119946E+00
  31   31   31     O    8   --   5.61600512E+01  8.36733690E+00 -2.46064474E+00  6.32350409E+00
  32   32   32     O    8   --   5.58291574E+01  8.31955690E+00 -2.50225020E+00  6.32256981E+00
  33   33   33     O    8   --   5.70695328E+01  8.33828816E+00 -2.48581315E+00  6.34201651E+00
  34   34   34     O    8   --   5.28726552E+01  8.35616388E+00 -2.44888982E+00  6.31777938E+00
  35   35   35     O    8   --   5.28762931E+01  8.31304869E+00 -2.44039465E+00  6.32129671E+00
  36   36   36     O    8   --   5.80131704E+01  8.35686939E+00 -2.48774712E+00  6.34597750E+00
  37   37   37     K    19  --   1.71951418E+02  1.83222806E+01  2.04648381E+00  8.75889573E+00
  38   38   38     K    19  --   1.80698552E+02  1.87485377E+01  1.97025034E+00  8.71757932E+00
  39   39   39     K    19  --   1.80614707E+02  1.88900605E+01  1.97026252E+00  8.71786987E+00
  40   40   40     K    19  --   1.72091552E+02  1.86759504E+01  2.04558075E+00  8.75879080E+00
  41   41   41     Ag   47  --   1.29297666E+02  5.64072461E+01  9.82774840E-01  1.87596700E+01
  42   42   42     Ag   47  --   1.29341965E+02  4.50586078E+01  1.00536212E+00  1.87596688E+01
  43   43   43     Sb   51  --   1.36995195E+02  4.86353546E+01  6.11216571E+00  1.43485438E+01
  44   44   44     Sb   51  --   1.39736997E+02  4.86836747E+01  6.04391261E+00  1.43381094E+01
  45   45   45     Sb   51  --   1.40799304E+02  5.01051655E+01  6.06376338E+00  1.43478978E+01
  46   46   46     Sb   51  --   1.40748946E+02  4.87126449E+01  6.06259874E+00  1.43480367E+01
  47   47   47     Sb   51  --   1.39678642E+02  4.83710937E+01  6.04147700E+00  1.43381296E+01
  48   48   48     Sb   51  --   1.42064392E+02  5.09537072E+01  5.92764897E+00  1.43072362E+01
  49   49   49     Sb   51  --   1.38582294E+02  4.88021886E+01  5.99044652E+00  1.43328690E+01
  50   50   50     Sb   51  --   1.38531825E+02  4.86760169E+01  5.98948296E+00  1.43330654E+01
  51   51   51     Sb   51  --   1.42113300E+02  4.86583782E+01  5.92763013E+00  1.43070781E+01
  52   52   52     Sb   51  --   1.36935661E+02  4.86805869E+01  6.10744845E+00  1.43484095E+01
  53   53   53     Sb   51  --   1.37831177E+02  4.87383745E+01  5.97200436E+00  1.43287881E+01
  54   54   54     Sb   51  --   1.37860165E+02  5.30908872E+01  5.96470767E+00  1.43286102E+01
  55   55   55     Hg   80  --   1.56974403E+02  7.66407034E+01  7.27485940E-01  1.95602434E+01
  56   56   56     Hg   80  --   1.52323859E+02  7.76873503E+01  7.79403110E-01  1.95713712E+01
  57   57   57     Hg   80  --   1.57290917E+02  7.59227898E+01  7.26976773E-01  1.95607064E+01
  58   58   58     Hg   80  --   1.52913558E+02  7.39575034E+01  7.74347699E-01  1.95725534E+01
  59   59   59     Tl   81  --   2.12231256E+02  7.45648122E+01  1.50719586E+00  1.46400811E+01
  60   60   60     Tl   81  --   2.12111491E+02  7.45207466E+01  1.50765557E+00  1.46398376E+01
------------------------------------------------------------------------------------------------
  Sum                            5.70577744E+03  1.52175316E+03  1.44445544E-09  5.80000001E+02
```

critic2 took 28.1 s, reading the grids included, with 16 threads (AMD EPYC).

| Element | Valence | Mean N | Hirshfeld charge (e) | Bader charge (e) |
| --- | --- | --- | --- | --- |
| K | 9 | 8.738 | +0.262 | +0.846 |
| Tl | 15 | 14.640 | +0.360 | +0.783 |
| Ag | 19 | 18.760 | +0.240 | +0.619 |
| Hg | 20 | 19.566 | +0.434 | +0.671 |
| Sb | 15 | 14.334 | +0.666 | +3.087 |
| O | 6 | 6.333 | -0.333 | -1.275 |

The nominal charges are oxidation states that were assumed with the composition, and not calculated, so they need not be this structure's. Against them the mean Bader charges are K +0.85 for +1 (85%), Tl +0.78 for +1 (78%), Ag +0.62 for +1 (62%), Hg +0.67 for +1 (67%), Sb +3.09 for +5 (62%) and O -1.28 for -2 (64%).

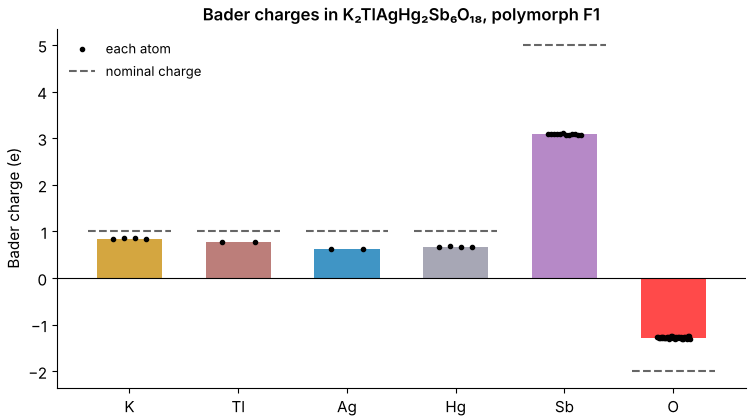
Ordering F1-26 (P1). The Bader charge of each atom (dots) and each element's mean (bars), with the assumed nominal charges (dashed).

Neighbours are pairs with no third atom in the sphere that they span, and within 1.2 times either atom's nearest distance, with each distance scaled by the two covalent radii. A contact with under a fifth of the density of the densest one between the same elements is left out, as is one whose line dips twice. Along each pair's straight line the density of all electrons was interpolated, and its least value found. That lies close to the bond critical point of an unbent bond. It is low where closed shells touch, and higher where electrons are shared. Its place divides the distance into two radii.

| Pair | Distance (Å) | In the cell | Least density (e/Å³) | First radius (Å) | Second radius (Å) |
| --- | --- | --- | --- | --- | --- |
| Sb7–O18 | 1.958 | 1 | 0.876 | 1.00 | 0.96 |
| Sb8–O23 | 1.958 | 1 | 0.875 | 1.02 | 0.94 |
| Sb11–O28 | 1.960 | 1 | 0.876 | 1.00 | 0.96 |
| Sb12–O33 | 1.960 | 1 | 0.875 | 1.00 | 0.96 |
| Sb5–O11 | 1.964 | 1 | 0.863 | 1.00 | 0.96 |
| Sb1–O4 | 1.965 | 1 | 0.864 | 1.00 | 0.96 |
| Sb3–O1 | 1.965 | 1 | 0.865 | 1.00 | 0.96 |
| Sb2–O6 | 1.966 | 1 | 0.860 | 1.00 | 0.96 |
| Sb4–O7 | 1.966 | 1 | 0.856 | 1.00 | 0.96 |
| Sb10–O9 | 1.966 | 1 | 0.861 | 1.00 | 0.96 |
| Sb8–O15 | 1.967 | 1 | 0.859 | 1.00 | 0.96 |
| Sb7–O22 | 1.968 | 1 | 0.860 | 1.00 | 0.96 |
| Sb6–O32 | 1.971 | 1 | 0.844 | 1.02 | 0.95 |
| Sb11–O36 | 1.971 | 1 | 0.855 | 1.01 | 0.97 |
| Sb12–O29 | 1.971 | 1 | 0.848 | 1.02 | 0.95 |
| Sb9–O26 | 1.973 | 1 | 0.848 | 1.01 | 0.97 |
| Sb4–O1 | 1.976 | 1 | 0.843 | 1.01 | 0.97 |
| Sb10–O26 | 1.976 | 1 | 0.842 | 1.01 | 0.97 |
| Sb1–O32 | 1.977 | 1 | 0.841 | 1.01 | 0.97 |
| Sb6–O15 | 1.977 | 1 | 0.836 | 1.01 | 0.97 |
| Sb9–O22 | 1.977 | 1 | 0.838 | 1.01 | 0.97 |
| Sb3–O7 | 1.978 | 1 | 0.840 | 1.01 | 0.97 |
| Sb6–O18 | 1.978 | 1 | 0.836 | 1.01 | 0.97 |
| Sb9–O23 | 1.978 | 1 | 0.837 | 1.01 | 0.97 |
| Sb11–O34 | 1.978 | 1 | 0.839 | 1.01 | 0.97 |
| Sb12–O27 | 1.978 | 1 | 0.830 | 1.01 | 0.97 |
| Sb4–O11 | 1.981 | 1 | 0.830 | 1.01 | 0.97 |
| Sb5–O14 | 1.981 | 1 | 0.828 | 1.01 | 0.97 |
| Sb1–O34 | 1.982 | 1 | 0.825 | 1.01 | 0.97 |
| Sb2–O20 | 1.982 | 1 | 0.831 | 1.01 | 0.97 |
| Sb6–O14 | 1.982 | 1 | 0.832 | 1.01 | 0.97 |
| Sb10–O27 | 1.982 | 1 | 0.823 | 1.01 | 0.97 |
| Sb3–O6 | 1.983 | 1 | 0.828 | 1.01 | 0.97 |
| Sb7–O24 | 1.983 | 1 | 0.825 | 1.01 | 0.97 |
| Sb9–O20 | 1.983 | 1 | 0.831 | 1.01 | 0.97 |
| Sb2–O3 | 1.984 | 1 | 0.832 | 1.01 | 0.97 |
| Sb5–O10 | 1.984 | 1 | 0.830 | 1.01 | 0.97 |
| Sb1–O2 | 1.985 | 1 | 0.828 | 1.01 | 0.97 |
| Sb6–O33 | 1.985 | 1 | 0.823 | 1.01 | 0.97 |
| Sb8–O17 | 1.985 | 1 | 0.822 | 1.01 | 0.97 |
| Sb9–O28 | 1.985 | 1 | 0.819 | 1.01 | 0.97 |
| Sb2–O24 | 1.986 | 1 | 0.816 | 1.01 | 0.97 |
| Sb10–O8 | 1.986 | 1 | 0.832 | 1.01 | 0.97 |
| Sb11–O30 | 1.986 | 1 | 0.827 | 1.01 | 0.97 |
| Sb12–O35 | 1.986 | 1 | 0.824 | 1.01 | 0.97 |
| Sb5–O17 | 1.987 | 1 | 0.819 | 1.01 | 0.97 |
| Sb3–O10 | 1.988 | 1 | 0.821 | 1.01 | 0.97 |
| Sb4–O3 | 1.989 | 1 | 0.819 | 1.01 | 0.97 |
| Sb10–O12 | 1.989 | 1 | 0.827 | 1.01 | 0.97 |
| Sb1–O5 | 1.990 | 1 | 0.824 | 1.01 | 0.98 |
| Sb3–O4 | 1.990 | 1 | 0.813 | 1.01 | 0.98 |
| Sb6–O36 | 1.990 | 1 | 0.810 | 1.01 | 0.98 |
| Sb9–O29 | 1.990 | 1 | 0.814 | 1.01 | 0.98 |
| Sb4–O9 | 1.991 | 1 | 0.809 | 1.02 | 0.98 |
| Sb8–O21 | 1.991 | 1 | 0.818 | 1.02 | 0.98 |
| Sb2–O2 | 1.992 | 1 | 0.816 | 1.02 | 0.98 |
| Sb5–O8 | 1.992 | 1 | 0.816 | 1.02 | 0.98 |
| Sb7–O16 | 1.992 | 1 | 0.817 | 1.02 | 0.98 |
| Sb1–O35 | 1.996 | 1 | 0.802 | 1.02 | 0.98 |
| Sb10–O30 | 1.997 | 1 | 0.801 | 1.02 | 0.98 |
| Sb5–O16 | 1.998 | 1 | 0.801 | 1.02 | 0.98 |
| Sb2–O21 | 1.999 | 1 | 0.796 | 1.02 | 0.98 |
| Sb8–O13 | 2.005 | 1 | 0.793 | 1.02 | 0.98 |
| Sb7–O19 | 2.006 | 1 | 0.785 | 1.02 | 0.98 |
| Sb11–O31 | 2.006 | 1 | 0.792 | 1.02 | 0.98 |
| Sb12–O25 | 2.006 | 1 | 0.793 | 1.02 | 0.98 |
| Sb4–O5 | 2.007 | 1 | 0.792 | 1.02 | 0.98 |
| Sb7–O13 | 2.007 | 1 | 0.787 | 1.02 | 0.98 |
| Sb3–O12 | 2.008 | 1 | 0.790 | 1.02 | 0.98 |
| Sb8–O19 | 2.008 | 1 | 0.786 | 1.02 | 0.98 |
| Sb11–O25 | 2.008 | 1 | 0.791 | 1.02 | 0.98 |
| Sb12–O31 | 2.009 | 1 | 0.789 | 1.02 | 0.98 |
| Hg3–Hg4 | 2.632 | 1 | 0.458 | 1.32 | 1.32 |
| Hg1–Hg2 | 2.634 | 1 | 0.456 | 1.32 | 1.32 |
| Ag1–Hg1 | 2.891 | 1 | 0.221 | 1.39 | 1.50 |
| Ag2–Hg3 | 2.907 | 1 | 0.214 | 1.40 | 1.51 |
| Ag2–Hg1 | 2.909 | 1 | 0.213 | 1.40 | 1.51 |
| Ag1–Hg3 | 2.920 | 1 | 0.208 | 1.40 | 1.52 |
| Ag1–Hg2 | 2.933 | 1 | 0.205 | 1.41 | 1.53 |
| Ag2–Hg2 | 2.944 | 1 | 0.200 | 1.41 | 1.53 |
| Ag2–Hg4 | 2.948 | 1 | 0.198 | 1.42 | 1.53 |
| Ag1–Hg4 | 2.962 | 1 | 0.193 | 1.42 | 1.54 |
| Ag1–O8 | 2.570 | 1 | 0.208 | 1.34 | 1.23 |
| Ag2–O2 | 2.586 | 1 | 0.201 | 1.34 | 1.24 |
| Ag2–O30 | 2.589 | 1 | 0.203 | 1.35 | 1.24 |
| Ag2–O8 | 2.589 | 1 | 0.200 | 1.35 | 1.24 |
| Ag1–O35 | 2.593 | 1 | 0.201 | 1.35 | 1.24 |
| Ag1–O2 | 2.605 | 1 | 0.194 | 1.35 | 1.25 |
| Ag2–O16 | 2.609 | 1 | 0.195 | 1.36 | 1.25 |
| Ag1–O21 | 2.612 | 1 | 0.194 | 1.36 | 1.25 |
| Ag1–O27 | 2.628 | 1 | 0.187 | 1.37 | 1.26 |
| Ag2–O34 | 2.641 | 1 | 0.182 | 1.37 | 1.27 |
| Ag2–O24 | 2.652 | 1 | 0.179 | 1.38 | 1.27 |
| K2–O11 | 2.565 | 1 | 0.170 | 1.31 | 1.26 |
| K3–O6 | 2.570 | 1 | 0.168 | 1.31 | 1.26 |
| K2–O20 | 2.603 | 1 | 0.157 | 1.33 | 1.28 |
| K3–O14 | 2.603 | 1 | 0.157 | 1.33 | 1.28 |
| K4–O29 | 2.604 | 1 | 0.157 | 1.33 | 1.28 |
| K1–O36 | 2.607 | 1 | 0.156 | 1.33 | 1.28 |
| K1–O19 | 2.629 | 1 | 0.147 | 1.34 | 1.29 |
| K4–O13 | 2.631 | 1 | 0.147 | 1.34 | 1.29 |
| K4–O22 | 2.642 | 1 | 0.143 | 1.35 | 1.29 |
| K1–O15 | 2.643 | 1 | 0.143 | 1.35 | 1.30 |
| K2–O33 | 2.652 | 1 | 0.140 | 1.35 | 1.30 |
| K3–O28 | 2.654 | 1 | 0.140 | 1.35 | 1.30 |
| K3–O10 | 2.664 | 1 | 0.137 | 1.36 | 1.31 |
| K2–O3 | 2.670 | 1 | 0.135 | 1.36 | 1.31 |
| K4–O28 | 2.671 | 1 | 0.136 | 1.36 | 1.31 |
| K1–O33 | 2.672 | 1 | 0.135 | 1.36 | 1.31 |
| K1–O18 | 2.688 | 1 | 0.130 | 1.37 | 1.32 |
| K4–O23 | 2.689 | 1 | 0.129 | 1.37 | 1.32 |
| K1–O25 | 2.691 | 1 | 0.128 | 1.37 | 1.32 |
| K4–O31 | 2.696 | 1 | 0.127 | 1.37 | 1.32 |
| K3–O20 | 2.714 | 1 | 0.123 | 1.38 | 1.33 |
| K2–O14 | 2.715 | 1 | 0.123 | 1.38 | 1.33 |
| K3–O36 | 2.721 | 1 | 0.120 | 1.39 | 1.33 |
| K2–O29 | 2.725 | 1 | 0.119 | 1.39 | 1.34 |
| K4–Tl1 | 3.257 | 1 | 0.080 | 1.50 | 1.76 |
| K1–Tl2 | 3.259 | 1 | 0.079 | 1.50 | 1.76 |
| K1–K2 | 3.303 | 1 | 0.033 | 1.65 | 1.65 |
| K3–K4 | 3.306 | 1 | 0.033 | 1.65 | 1.65 |
| K2–K3 | 3.701 | 1 | 0.018 | 1.85 | 1.85 |
| K2–K3 | 3.709 | 1 | 0.018 | 1.85 | 1.85 |

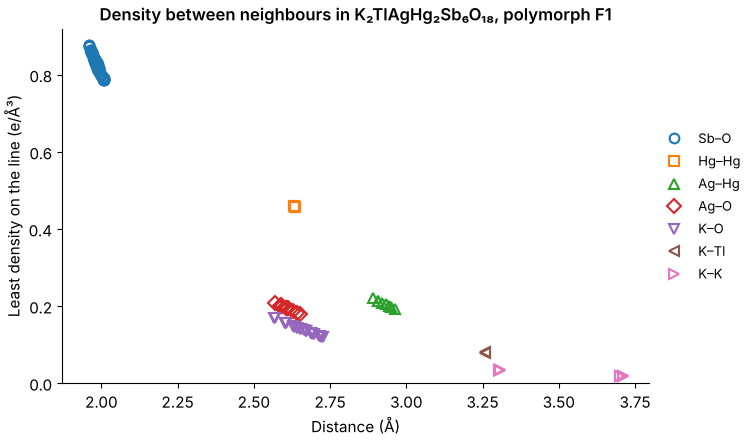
Ordering F1-26 (P1). The least electron density on the straight line between each pair of neighbours, against their distance.

This is the density in e/Å³ along the densest contact of each pair of elements, against the share of the way from the first atom to the second.

| Share | Sb–O, 1.96 Å | Hg–Hg, 2.63 Å | Ag–Hg, 2.89 Å | Ag–O, 2.57 Å | K–O, 2.56 Å | K–Tl, 3.26 Å | K–K, 3.30 Å |
| --- | --- | --- | --- | --- | --- | --- | --- |
| 0.15 | 38 | 26.1 | 14.8 | 17.8 | 5.32 | 3.92 | 3.87 |
| 0.20 | 24.9 | 11.3 | 7.23 | 10.5 | 3.71 | 2.33 | 2.26 |
| 0.25 | 13.6 | 5.11 | 2.97 | 4.94 | 2.42 | 1.11 | 1.07 |
| 0.30 | 6.41 | 2.33 | 1.25 | 2.19 | 1.37 | 0.487 | 0.465 |
| 0.35 | 3 | 1.18 | 0.588 | 1 | 0.723 | 0.215 | 0.198 |
| 0.40 | 1.58 | 0.704 | 0.328 | 0.497 | 0.382 | 0.11 | 0.0871 |
| 0.45 | 1.03 | 0.51 | 0.236 | 0.285 | 0.223 | 0.08 | 0.0444 |
| 0.50 | 0.879 | 0.458 | 0.224 | 0.213 | 0.171 | 0.0923 | 0.0334 |
| 0.55 | 0.927 | 0.509 | 0.278 | 0.221 | 0.193 | 0.139 | 0.0443 |
| 0.60 | 1.15 | 0.702 | 0.424 | 0.302 | 0.287 | 0.237 | 0.0869 |
| 0.65 | 1.54 | 1.18 | 0.757 | 0.487 | 0.485 | 0.437 | 0.197 |
| 0.70 | 2.18 | 2.32 | 1.53 | 0.861 | 0.874 | 0.879 | 0.464 |
| 0.75 | 3.15 | 5.11 | 3.48 | 1.59 | 1.62 | 2.03 | 1.07 |
| 0.80 | 4.49 | 11.3 | 8.32 | 2.9 | 2.96 | 5.37 | 2.26 |
| 0.85 | 6.17 | 26.1 | 19.5 | 5.05 | 5.13 | 14.5 | 3.87 |

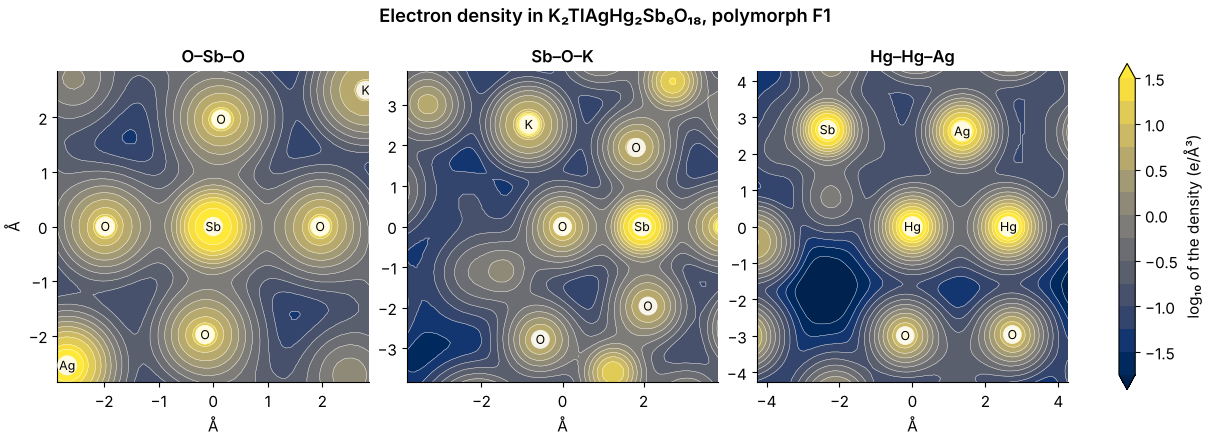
Ordering F1-26 (P1). The density of all electrons in planes through O–Sb–O, Sb–O–K and Hg–Hg–Ag, with contours a quarter of a decade apart. Atoms within 0.35 Å of a plane are labelled.

The electron localisation function, ELF, is near 1 where electrons pair, 0.5 in a uniform gas, and near 0 between closed shells. It was found from the smooth valence orbitals on a grid of 48×64×80 points, so it is only qualitative near a nucleus, and means nothing inside the cores. These are its values along the same lines.

| Share | Sb–O | Hg–Hg | Ag–Hg | Ag–O | K–O | K–Tl | K–K |
| --- | --- | --- | --- | --- | --- | --- | --- |
| 0.25 | 0.05 | 0.53 | 0.54 | 0.59 | 0.87 | 0.85 | 0.85 |
| 0.30 | 0.12 | 0.44 | 0.40 | 0.49 | 0.86 | 0.73 | 0.77 |
| 0.35 | 0.21 | 0.35 | 0.26 | 0.35 | 0.73 | 0.36 | 0.55 |
| 0.40 | 0.28 | 0.29 | 0.16 | 0.20 | 0.43 | 0.07 | 0.18 |
| 0.45 | 0.31 | 0.28 | 0.12 | 0.10 | 0.12 | 0.03 | 0.02 |
| 0.50 | 0.37 | 0.29 | 0.14 | 0.06 | 0.04 | 0.11 | 0.01 |
| 0.55 | 0.51 | 0.28 | 0.22 | 0.11 | 0.12 | 0.34 | 0.02 |
| 0.60 | 0.67 | 0.29 | 0.29 | 0.34 | 0.39 | 0.45 | 0.18 |
| 0.65 | 0.78 | 0.35 | 0.36 | 0.67 | 0.72 | 0.47 | 0.55 |
| 0.70 | 0.81 | 0.44 | 0.43 | 0.82 | 0.84 | 0.45 | 0.77 |
| 0.75 | 0.78 | 0.53 | 0.52 | 0.87 | 0.88 | 0.32 | 0.85 |

| Pair | Mean ELF where the density is least |
| --- | --- |
| Sb–O | 0.39 |
| Hg–Hg | 0.29 |
| Ag–Hg | 0.12 |
| Ag–O | 0.07 |
| K–O | 0.04 |
| K–Tl | 0.04 |
| K–K | 0.01 |

Its maxima above 0.6 that lie over 0.45 Å from every nucleus mark bonding pairs, lone pairs, or the closed outer shell of an anion or a cation. One this close to a heavy atom can lie inside its core. In a void with almost no density the function is unreliable. Those over 0.5 Å beyond the nearest atom's covalent radius aren't listed. This is the highest beside each site.

| Nearest site | ELF | Fractional position | Distance (Å) | Next nearest | Its distance (Å) |
| --- | --- | --- | --- | --- | --- |
| O31 | 0.89 | 0.833 0.828 0.362 | 0.60 | K4 | 2.10 |
| O19 | 0.89 | 0.188 0.188 0.638 | 0.61 | K1 | 2.02 |
| O13 | 0.89 | 0.688 0.422 0.638 | 0.59 | K4 | 2.04 |
| O25 | 0.89 | 0.333 0.062 0.362 | 0.62 | K1 | 2.08 |
| O5 | 0.88 | 0.208 0.406 0.150 | 0.59 | Sb4 | 2.23 |
| O6 | 0.88 | 0.875 0.609 0.825 | 0.61 | K3 | 1.96 |
| O10 | 0.88 | 0.812 0.812 0.825 | 0.57 | K3 | 2.10 |
| O3 | 0.88 | 0.333 0.609 0.825 | 0.60 | K2 | 2.13 |
| O11 | 0.88 | 0.396 0.812 0.825 | 0.58 | K2 | 2.00 |
| O12 | 0.88 | 0.708 0.703 0.150 | 0.64 | Sb10 | 2.23 |
| O1 | 0.88 | 0.042 0.750 0.962 | 0.59 | Sb4 | 2.16 |
| O22 | 0.88 | 0.458 0.469 0.488 | 0.61 | Sb7 | 2.19 |
| O15 | 0.88 | 0.021 0.234 0.512 | 0.61 | K1 | 2.11 |
| O18 | 0.88 | 0.562 0.281 0.488 | 0.58 | Sb6 | 2.16 |
| O20 | 0.88 | 0.229 0.656 0.662 | 0.60 | K2 | 2.00 |
| O36 | 0.88 | 0.979 0.969 0.512 | 0.62 | K3 | 2.17 |
| O33 | 0.88 | 0.542 0.969 0.512 | 0.61 | K2 | 2.04 |
| O23 | 0.88 | 0.979 0.516 0.538 | 0.60 | K4 | 2.10 |
| O28 | 0.88 | 0.042 0.766 0.512 | 0.61 | K3 | 2.05 |
| K3 | 0.88 | 0.812 0.750 0.725 | 0.67 | O10 | 2.18 |
| K2 | 0.88 | 0.312 0.766 0.725 | 0.68 | O3 | 2.13 |
| O14 | 0.88 | 0.708 0.922 0.662 | 0.60 | K3 | 2.03 |
| O29 | 0.88 | 0.479 0.766 0.512 | 0.62 | K2 | 2.18 |
| O7 | 0.88 | 0.542 0.531 0.962 | 0.64 | Sb3 | 2.19 |
| O26 | 0.88 | 0.271 0.625 0.325 | 0.59 | Sb10 | 2.08 |
| O9 | 0.88 | 0.188 0.719 0.125 | 0.60 | Sb4 | 2.16 |
| O4 | 0.88 | 0.688 0.406 0.125 | 0.60 | Sb3 | 2.16 |
| O2 | 0.88 | 0.083 0.266 0.000 | 0.60 | Ag2 | 2.00 |
| K1 | 0.88 | 0.229 0.156 0.462 | 0.66 | O15 | 2.38 |
| O32 | 0.88 | 0.771 0.297 0.325 | 0.58 | Sb1 | 2.07 |
| K4 | 0.88 | 0.729 0.672 0.462 | 0.65 | O29 | 2.18 |
| O8 | 0.88 | 0.583 0.984 0.000 | 0.61 | Ag1 | 1.97 |
| O27 | 0.88 | 0.604 0.953 0.162 | 0.58 | Sb10 | 2.09 |
| O24 | 0.88 | 0.271 0.297 0.838 | 0.60 | Ag2 | 2.10 |
| O21 | 0.88 | 0.917 0.297 0.838 | 0.59 | Ag1 | 2.09 |
| O35 | 0.88 | 0.750 0.125 0.162 | 0.62 | Ag1 | 2.05 |
| O30 | 0.87 | 0.250 0.953 0.162 | 0.55 | Ag2 | 2.08 |
| O34 | 0.87 | 0.125 0.125 0.162 | 0.62 | Ag2 | 2.05 |
| O17 | 0.87 | 0.792 0.109 0.838 | 0.56 | Ag1 | 2.10 |
| O16 | 0.87 | 0.396 0.109 0.838 | 0.55 | Ag2 | 2.07 |
| Ag2 | 0.63 | 0.292 0.141 0.950 | 0.54 | O16 | 2.12 |
| Ag1 | 0.62 | 0.792 0.156 0.950 | 0.55 | O21 | 2.13 |
| Hg2 | 0.60 | 0.479 0.219 0.150 | 0.49 | O35 | 2.07 |
| Hg1 | 0.60 | 0.542 0.359 0.850 | 0.49 | O24 | 2.06 |
| Hg3 | 0.60 | 0.042 0.047 0.850 | 0.52 | O17 | 2.04 |
| Hg4 | 0.60 | 0.896 0.891 0.150 | 0.49 | O27 | 2.07 |

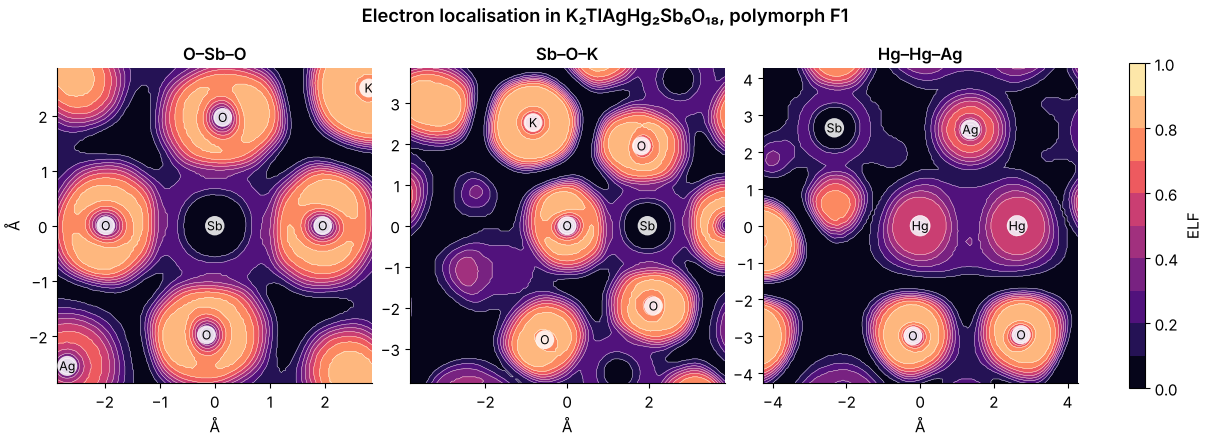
Ordering F1-26 (P1). The electron localisation function of the valence electrons in planes through O–Sb–O, Sb–O–K and Hg–Hg–Ag. Atoms within 0.35 Å of a plane are labelled, and values inside their cores mean nothing. Any specks or ragged edges where the density is low are numerical noise.

VASP averages an electron's electrostatic energy in the smooth density over a small sphere round each nucleus. Between atoms of one element, a lower energy tends to bind the core electrons more tightly. It isn't a core level, which also feels exchange and correlation, and the true shape of the atom's own shells inside its sphere. So calculated core levels can split by more or less. These are VASP's values in eV, with the atoms in order of atomic number.

```
 average (electrostatic) potential at core
       1-118.5901       2-118.9692       3-118.7539       4-118.8093       5-118.8564
       6-118.6880       7-118.5986       8-118.9854       9-118.8162      10-118.7533
      11-118.6824      12-118.8570      13-119.2102      14-118.6841      15-118.8189
      16-119.0357      17-119.0730      18-118.8186      19-119.2090      20-118.6889
      21-119.0363      22-118.8220      23-118.8252      24-119.0680      25-119.2032
      26-118.8331      27-119.1482      28-118.8508      29-118.8292      30-119.0934
      31-119.2190      32-118.8243      33-118.8456      34-119.1465      35-119.0884
      36-118.8239      37 -80.2558      38 -80.3579      39 -80.3558      40 -80.2609
      41 -93.1796      42 -93.1784      43 -88.0730      44 -88.0307      45 -87.9002
      46 -87.8997      47 -88.0288      48 -88.0272      49 -88.1739      50 -88.1734
      51 -88.0350      52 -88.0806      53 -88.2113      54 -88.2118      55 -95.4418
      56 -95.4425      57 -95.4334      58 -95.4342      59 -53.1653      60 -53.1672
```

| Site | Energy at the core (eV) | Below the element's mean (eV) | Madelung potential of the Bader charges (V) | Of the nominal charges (V) |
| --- | --- | --- | --- | --- |
| K1 | -80.256 | -0.05 | -9.20 | -13.21 |
| K2 | -80.358 | +0.05 | -9.32 | -13.25 |
| K3 | -80.356 | +0.05 | -9.32 | -13.25 |
| K4 | -80.261 | -0.05 | -9.17 | -13.18 |
| Tl1 | -53.165 | 0.00 | -9.14 | -13.43 |
| Tl2 | -53.167 | 0.00 | -9.15 | -13.44 |
| Ag1 | -93.180 | 0.00 | -6.55 | -10.00 |
| Ag2 | -93.178 | 0.00 | -6.55 | -9.99 |
| Hg1 | -95.442 | 0.00 | -7.21 | -10.75 |
| Hg2 | -95.442 | 0.00 | -7.27 | -10.78 |
| Hg3 | -95.433 | 0.00 | -7.24 | -10.81 |
| Hg4 | -95.434 | 0.00 | -7.28 | -10.79 |
| Sb1 | -88.073 | 0.00 | -32.17 | -51.16 |
| Sb2 | -88.031 | -0.04 | -32.00 | -50.73 |
| Sb3 | -87.900 | -0.17 | -32.40 | -51.29 |
| Sb4 | -87.900 | -0.17 | -32.41 | -51.29 |
| Sb5 | -88.029 | -0.04 | -31.98 | -50.75 |
| Sb6 | -88.027 | -0.04 | -32.75 | -52.06 |
| Sb7 | -88.174 | +0.10 | -32.03 | -51.25 |
| Sb8 | -88.173 | +0.10 | -32.04 | -51.26 |
| Sb9 | -88.035 | -0.04 | -32.68 | -52.03 |
| Sb10 | -88.081 | +0.01 | -32.20 | -51.14 |
| Sb11 | -88.211 | +0.14 | -31.97 | -51.17 |
| Sb12 | -88.212 | +0.14 | -31.97 | -51.17 |
| O1 | -118.590 | -0.31 | +15.69 | +25.55 |
| O2 | -118.969 | +0.06 | +16.28 | +27.04 |
| O3 | -118.754 | -0.15 | +16.04 | +25.59 |
| O4 | -118.809 | -0.10 | +15.62 | +25.12 |
| O5 | -118.856 | -0.05 | +15.20 | +24.60 |
| O6 | -118.688 | -0.22 | +16.20 | +25.81 |
| O7 | -118.599 | -0.31 | +15.66 | +25.51 |
| O8 | -118.985 | +0.08 | +16.29 | +27.06 |
| O9 | -118.816 | -0.09 | +15.65 | +25.14 |
| O10 | -118.753 | -0.15 | +16.02 | +25.59 |
| O11 | -118.682 | -0.22 | +16.20 | +25.83 |
| O12 | -118.857 | -0.05 | +15.23 | +24.63 |
| O13 | -119.210 | +0.31 | +15.64 | +25.04 |
| O14 | -118.684 | -0.22 | +16.33 | +25.20 |
| O15 | -118.819 | -0.09 | +15.97 | +24.98 |
| O16 | -119.036 | +0.13 | +15.73 | +25.92 |
| O17 | -119.073 | +0.17 | +15.79 | +26.06 |
| O18 | -118.819 | -0.09 | +15.97 | +25.03 |
| O19 | -119.209 | +0.30 | +15.61 | +24.99 |
| O20 | -118.689 | -0.22 | +16.35 | +25.22 |
| O21 | -119.036 | +0.13 | +15.76 | +25.93 |
| O22 | -118.822 | -0.08 | +15.95 | +24.99 |
| O23 | -118.825 | -0.08 | +15.96 | +25.05 |
| O24 | -119.068 | +0.16 | +15.83 | +26.10 |
| O25 | -119.203 | +0.30 | +15.68 | +25.05 |
| O26 | -118.833 | -0.07 | +15.41 | +24.42 |
| O27 | -119.148 | +0.24 | +15.95 | +26.22 |
| O28 | -118.851 | -0.05 | +16.47 | +25.34 |
| O29 | -118.829 | -0.08 | +16.37 | +25.24 |
| O30 | -119.093 | +0.19 | +15.84 | +26.03 |
| O31 | -119.219 | +0.31 | +15.68 | +25.05 |
| O32 | -118.824 | -0.08 | +15.38 | +24.39 |
| O33 | -118.846 | -0.06 | +16.48 | +25.32 |
| O34 | -119.147 | +0.24 | +15.92 | +26.19 |
| O35 | -119.088 | +0.18 | +15.82 | +26.03 |
| O36 | -118.824 | -0.08 | +16.39 | +25.23 |

The Madelung potentials are Ewald sums over point charges at the other nuclei. A higher one binds electrons more tightly, but it leaves out the atom's own charge and the shapes of its neighbours, so it need not follow small shifts. Their energy, E = ½ Σ qV, is -16.64 eV per atom with the Bader charges and -42.10 with the nominal ones.

### Means over the orderings

The weights are scaled to add to one: 0.708 and 0.292. The spread is the weighted standard deviation.

| Element | Bader charge (e) | Spread between orderings (e) | Volume (Å³) |
| --- | --- | --- | --- |
| K | +0.846 | 0.000 | 19.20 |
| Tl | +0.780 | 0.002 | 28.32 |
| Ag | +0.619 | 0.000 | 17.15 |
| Hg | +0.669 | 0.001 | 21.66 |
| Sb | +3.087 | 0.000 | 8.98 |
| O | -1.275 | 0.000 | 13.44 |

| Pair | Distance (Å) | Least density (e/Å³) | Orderings that have it |
| --- | --- | --- | --- |
| Sb–O | 1.984 | 0.827 | F1-1 (P1) and F1-26 (P1) |
| Hg–Hg | 2.625 | 0.467 | F1-1 (P1) and F1-26 (P1) |
| Ag–O | 2.557 | 0.216 | F1-1 (P1) and F1-26 (P1) |
| Ag–Hg | 2.912 | 0.214 | F1-1 (P1) and F1-26 (P1) |
| Tl–Ag | 3.026 | 0.171 | F1-1 (P1) |
| K–O | 2.663 | 0.138 | F1-1 (P1) and F1-26 (P1) |
| Ag–Ag | 3.310 | 0.096 | F1-1 (P1) |
| K–Tl | 3.340 | 0.066 | F1-1 (P1) and F1-26 (P1) |
| K–K | 3.248 | 0.041 | F1-1 (P1) and F1-26 (P1) |

## Elastic constants of K2TlAgHg2Sb6O18, polymorph F1

The elastic tensor says how hard the crystal is to deform in each way, and so whether it is mechanically stable, how stiff a polycrystal or a film of it would be, and how fast sound travels in it. It is found here by straining the cell a little, relaxing the atoms and reading the stress.

This polymorph has several orderings, and the values are for one of them: F1-1, 60 atoms in P1, standing for 70% of the weight at 300 K.

### The set-up

The calculations are in VASP, with the projector augmented-wave method, plane waves up to 600 eV and r²SCAN+rVV10. The cell has 60 atoms, and its k-mesh is 3×2×2, centred on Γ. There is no spin polarisation or spin–orbit coupling. Every distorted cell keeps that mesh and the same Fourier grids, of which the finer is 108×150×192, so that the errors of the grids cancel between cells. VASP calculates one fixed geometry at a time, which is called a point, and a quasi-Newton optimiser outside it moves the atoms between points, with a first guess at the curvatures that it corrects as it goes. The first point of a run starts from rough orbitals in PBE.

These settings move the minimum a little, so the cell was relaxed again, from where an earlier relaxation had ended, and then the atoms alone. The points' volumes were 846.14, 845.80, 845.65, 845.87, 845.93, 845.85, 846.12, 845.91, 845.87, 845.82, 845.82, 845.82, 845.82, 845.82, 845.82, 845.82, 845.82, 845.82, 845.82, 845.82, 845.82, 845.82, 845.82, 845.82, 845.82, 845.82, 845.82, 845.82, 845.82, 845.82, 845.82, 845.82, 845.82 and 845.82 Å³. A soft crystal's stress depends strongly on where its atoms sit, so the limit on forces is 3 meV/Å, or 6 after eight points. A relaxation that never meets its limits ends by calculating its best geometry again. VASP's input for the last of these points was:

```
ENCUT = 600
PREC = Normal
LASPH = True
GGA_COMPAT = False
LMAXMIX = 6
LREAL = False
ISIF = 2
ALGO = Normal
EDIFF = 3e-06
NELM = 100
NELMIN = 14
NBANDS = 344
ISMEAR = 0
SIGMA = 0.03
NGXF = 108
NGYF = 150
NGZF = 192
NGX = 48
NGY = 72
NGZ = 80
AMIX = 0.4
AMIX_MAG = 0.6
BMIX_MAG = 0.3
AMIN = 0.1
METAGGA = R2SCAN
LUSE_VDW = True
IVDW_NL = 2
BPARAM = 11.95
CPARAM = 0.0093
```

The run was last resumed at point 32, which starts the electrons afresh. There they settled in these cycles, whose columns are the step, the energy in eV, its change, the change of the band energy, the number of evaluations, and the residuals of the orbitals and of the density:

```
DAV:   1    -0.970413953237E+03   -0.97041E+03   -0.25024E+01  8870   0.569E+01    0.857E+00
DAV:   2    -0.969198425448E+03    0.12155E+01   -0.83995E+00  9830   0.308E+01    0.422E+00
DAV:   3    -0.969063785231E+03    0.13464E+00   -0.13952E+00 10980   0.120E+01    0.215E+00
DAV:   4    -0.969105853848E+03   -0.42069E-01   -0.53917E-01 10770   0.525E+00    0.142E+00
DAV:   5    -0.969114270173E+03   -0.84163E-02   -0.90420E-02 10980   0.270E+00    0.891E-01
DAV:   6    -0.969115701137E+03   -0.14310E-02   -0.32714E-02  9830   0.205E+00    0.311E-01
DAV:   7    -0.969115702583E+03   -0.14456E-05   -0.10380E-02 10880   0.107E+00    0.102E-01
DAV:   8    -0.969116197639E+03   -0.49506E-03   -0.54023E-03 10640   0.541E-01    0.157E-01
DAV:   9    -0.969116314423E+03   -0.11678E-03   -0.12244E-03 11020   0.222E-01    0.152E-01
DAV:  10    -0.969116322297E+03   -0.78744E-05   -0.35611E-04  8850   0.135E-01    0.123E-01
DAV:  11    -0.969116327826E+03   -0.55283E-05   -0.28721E-04  8530   0.170E-01    0.652E-02
DAV:  12    -0.969116342004E+03   -0.14178E-04   -0.18763E-04  9340   0.966E-02    0.599E-02
DAV:  13    -0.969116340553E+03    0.14503E-05   -0.31854E-05  6690   0.383E-02    0.562E-02
DAV:  14    -0.969116333680E+03    0.68729E-05   -0.97420E-06  4830   0.353E-02    0.475E-02
DAV:  15    -0.969116319089E+03    0.14592E-04   -0.39348E-05  7290   0.641E-02    0.192E-02
DAV:  16    -0.969116318882E+03    0.20702E-06   -0.75969E-06  4740   0.298E-02
```

For each point the next listing has VASP's last cycle, its energy in eV and its stress, and then the largest force. The stress is in kbar, in the order xx, yy, zz, xy, yz, zx, and is positive in compression. Below, stresses are multiplied by −0.1, to be in GPa and positive in tension, and are put in the order xx, yy, zz, yz, xz, xy.

```
point 1
DAV:  17    -0.969115438197E+03    0.11336E-05   -0.61810E-06  4432   0.349E-02
   1 F= -.96911544E+03 E0= -.96911544E+03  d E =-.652512E-31
  in kB      -3.15307    -2.74702    -2.75266    -0.03431     0.01610    -0.04263
  largest force 21.7 meV/Å
point 2
DAV:  24    -0.969116020530E+03   -0.25700E-05   -0.25172E-06  3560   0.231E-02
   1 F= -.96911602E+03 E0= -.96911602E+03  d E =-.788277E-26
  in kB      -2.53766    -2.54303    -2.50478     0.00065     0.00786     0.00047
  largest force 38.1 meV/Å
point 3
DAV:  27    -0.969115932603E+03    0.56891E-06   -0.45539E-06  3712   0.203E-02
   1 F= -.96911593E+03 E0= -.96911593E+03  d E =-.379941E-17
  in kB      -2.15510    -2.36743    -2.26821    -0.00919    -0.00852     0.01067
  largest force 30.3 meV/Å
point 4
DAV:  15    -0.969116295531E+03   -0.39964E-06   -0.25881E-05  6352   0.335E-02
   1 F= -.96911630E+03 E0= -.96911630E+03  d E =-.875309E-14
  in kB      -2.60728    -2.57441    -2.58392     0.00665    -0.00145     0.00172
  largest force 33.5 meV/Å
point 5
DAV:  36    -0.969114565949E+03    0.66707E-06   -0.31794E-06  3176   0.238E-02
   1 F= -.96911457E+03 E0= -.96911457E+03  d E =-.642574-125
  in kB      -1.82643    -1.80842    -1.88445    -0.07105    -0.05264    -0.07666
  largest force 138.0 meV/Å
point 6
DAV:  16    -0.969116247200E+03   -0.86101E-06   -0.48725E-06  4008   0.216E-02
   1 F= -.96911625E+03 E0= -.96911625E+03  d E =-.314742-123
  in kB      -2.29844    -2.31906    -2.32810     0.00883    -0.00054     0.00943
  largest force 22.8 meV/Å
point 7
DAV:  18    -0.969113644152E+03   -0.19769E-05   -0.20241E-05  5888   0.309E-02
   1 F= -.96911364E+03 E0= -.96911364E+03  d E =-.629632-121
  in kB      -2.89341    -3.03087    -2.88709    -0.04868     0.01626    -0.04380
  largest force 108.1 meV/Å
point 8
DAV:  16    -0.969116074977E+03   -0.25136E-05   -0.16437E-05  5632   0.342E-02
   1 F= -.96911607E+03 E0= -.96911607E+03  d E =-.180481-117
  in kB      -2.60853    -2.63946    -2.63343    -0.01583    -0.00180    -0.01039
  largest force 38.6 meV/Å
point 9
DAV:  14    -0.969116351410E+03   -0.47870E-06   -0.14491E-05  5336   0.259E-02
   1 F= -.96911635E+03 E0= -.96911635E+03  d E =-.372903-116
  in kB      -2.52908    -2.53854    -2.53914     0.00173     0.01262    -0.00587
  largest force 51.1 meV/Å
point 10
DAV:  14    -0.969116015928E+03    0.49597E-06   -0.44784E-06  3912   0.246E-02
   1 F= -.96911602E+03 E0= -.96911602E+03  d E =-.328774-115
  in kB      -2.44636    -2.44616    -2.45481     0.00368    -0.01089     0.01121
  largest force 16.7 meV/Å
point 11
DAV:   5    -0.969116015936E+03   -0.13494E-06   -0.19229E-06  3136   0.159E-02
   1 F= -.96911602E+03 E0= -.96911602E+03  d E =-.820983-115
  in kB      -2.45228    -2.45354    -2.46124     0.00389    -0.01032     0.00986
  largest force 41.4 meV/Å
point 12
DAV:  37    -0.969113073596E+03   -0.20023E-05   -0.25384E-05  6768   0.380E-02
   1 F= -.96911307E+03 E0= -.96911307E+03  d E =-.359995-110
  in kB      -2.19634    -2.54429    -2.26796     0.00589    -0.02497    -0.30140
  largest force 66.4 meV/Å
point 13
DAV:  39    -0.969116378153E+03   -0.23898E-05   -0.29484E-05  5920   0.390E-02
   1 F= -.96911638E+03 E0= -.96911638E+03  d E =-.769483E-33
  in kB      -2.22641    -2.35786    -2.29580    -0.00343    -0.02255    -0.06250
  largest force 12.4 meV/Å
point 14
DAV:  13    -0.969116377038E+03    0.68001E-07   -0.67056E-06  4080   0.206E-02
   1 F= -.96911638E+03 E0= -.96911638E+03  d E =-.250234E-28
  in kB      -2.29674    -2.51365    -2.39698     0.02269    -0.01440    -0.16439
  largest force 23.0 meV/Å
point 15
DAV:  25    -0.969077385532E+03   -0.11959E-06   -0.25669E-05  5472   0.305E-02
   1 F= -.96907739E+03 E0= -.96907739E+03  d E =-.220912E-19
  in kB      -0.76403    -2.43389    -1.87074     0.15160    -0.15363    -1.85612
  largest force 220.5 meV/Å
point 16
DAV:  42    -0.969115105937E+03   -0.16171E-05   -0.29888E-05  6976   0.515E-02
   1 F= -.96911511E+03 E0= -.96911511E+03  d E =-.128954-124
  in kB      -2.74932    -3.23836    -2.85034     0.06118     0.04208    -0.44618
  largest force 33.7 meV/Å
point 17
DAV:  17    -0.969116166034E+03    0.27826E-05   -0.43227E-06  4032   0.286E-02
   1 F= -.96911617E+03 E0= -.96911617E+03  d E =-.280680-120
  in kB      -2.31422    -2.57852    -2.43415     0.05347    -0.02436    -0.26156
  largest force 22.5 meV/Å
point 18
DAV:  14    -0.969116360303E+03    0.40153E-06   -0.19087E-06  3448   0.259E-02
   1 F= -.96911636E+03 E0= -.96911636E+03  d E =-.525458-118
  in kB      -2.29954    -2.51198    -2.40404     0.02754    -0.01918    -0.16521
  largest force 50.9 meV/Å
point 19
DAV:  14    -0.969116315938E+03    0.24372E-06   -0.25562E-06  3392   0.232E-02
   1 F= -.96911632E+03 E0= -.96911632E+03  d E =-.271885-116
  in kB      -2.32253    -2.49844    -2.44777     0.01776    -0.04297    -0.15455
  largest force 11.7 meV/Å
point 20
DAV:  14    -0.969116230163E+03    0.12816E-05   -0.27333E-06  3512   0.256E-02
   1 F= -.96911623E+03 E0= -.96911623E+03  d E =-.266020-115
  in kB      -2.44255    -2.53784    -2.55645     0.01744    -0.06004    -0.11386
  largest force 13.8 meV/Å
point 21
DAV:  14    -0.969116180427E+03   -0.21185E-06   -0.21428E-06  3400   0.175E-02
   1 F= -.96911618E+03 E0= -.96911618E+03  d E =-.112734-114
  in kB      -2.43614    -2.55327    -2.45039     0.00702    -0.05033    -0.09611
  largest force 33.9 meV/Å
point 22
DAV:  14    -0.969116288404E+03   -0.18632E-06   -0.14784E-06  3216   0.116E-02
   1 F= -.96911629E+03 E0= -.96911629E+03  d E =-.145953-113
  in kB      -2.41502    -2.52761    -2.46546     0.01246    -0.04383    -0.11237
  largest force 19.2 meV/Å
point 23
DAV:  14    -0.969116314093E+03   -0.39893E-06   -0.41623E-06  3624   0.255E-02
   1 F= -.96911631E+03 E0= -.96911631E+03  d E =-.892239-113
  in kB      -2.34337    -2.47619    -2.36699     0.01048    -0.03863    -0.11726
  largest force 20.1 meV/Å
point 24
DAV:  14    -0.969116287004E+03   -0.12948E-06   -0.17521E-06  3328   0.199E-02
   1 F= -.96911629E+03 E0= -.96911629E+03  d E =-.123544-111
  in kB      -2.33337    -2.47842    -2.42099     0.01160    -0.04212    -0.12343
  largest force 19.5 meV/Å
point 25
DAV:  14    -0.969115723429E+03    0.14987E-05   -0.19816E-06  3624   0.287E-02
   1 F= -.96911572E+03 E0= -.96911572E+03  d E =-.480686-110
  in kB      -2.25458    -2.45348    -2.51908     0.01260    -0.05424    -0.13113
  largest force 47.8 meV/Å
point 26
DAV:  14    -0.969116268911E+03    0.86322E-06   -0.18112E-06  3584   0.288E-02
   1 F= -.96911627E+03 E0= -.96911627E+03  d E =-.436581-110
  in kB      -2.30387    -2.48058    -2.47881     0.01460    -0.05096    -0.11852
  largest force 36.6 meV/Å
point 27
DAV:  14    -0.969116264498E+03   -0.13296E-06   -0.25100E-06  3480   0.150E-02
   1 F= -.96911626E+03 E0= -.96911626E+03  d E =-.303740-109
  in kB      -2.32386    -2.50470    -2.53334     0.01306    -0.05717    -0.10331
  largest force 23.7 meV/Å
point 28
DAV:  14    -0.969116316576E+03    0.18065E-05   -0.41418E-06  4120   0.256E-02
   1 F= -.96911632E+03 E0= -.96911632E+03  d E =-.228626E-21
  in kB      -2.28753    -2.46191    -2.41948     0.01985    -0.04369    -0.15393
  largest force 15.5 meV/Å
point 29
DAV:  14    -0.969116290302E+03   -0.41361E-06   -0.10767E-05  5296   0.251E-02
   1 F= -.96911629E+03 E0= -.96911629E+03  d E =-.641802E-36
  in kB      -2.39235    -2.54795    -2.44705     0.00007     0.02229    -0.04197
  largest force 27.3 meV/Å
point 30
DAV:  14    -0.969116314701E+03    0.20659E-05   -0.12034E-05  5280   0.312E-02
   1 F= -.96911631E+03 E0= -.96911631E+03  d E =-.614593E-30
  in kB      -2.31360    -2.48907    -2.44862     0.01831    -0.04219    -0.16156
  largest force 31.9 meV/Å
point 31
DAV:  14    -0.969116317134E+03   -0.69529E-07   -0.72332E-07  3280   0.132E-02
   1 F= -.96911632E+03 E0= -.96911632E+03  d E =-.106111E-23
  in kB      -2.31480    -2.49104    -2.44785     0.01928    -0.04205    -0.15637
  largest force 22.9 meV/Å
point 32
DAV:  16    -0.969116318882E+03    0.20702E-06   -0.75969E-06  4740   0.298E-02
   1 F= -.96911632E+03 E0= -.96911632E+03  d E =-.223733E-48
  in kB      -2.57312    -2.74375    -2.69486     0.02367    -0.03827    -0.15496
  largest force 14.8 meV/Å
point 33
DAV:  14    -0.969116317199E+03   -0.73487E-07   -0.59896E-07  3600   0.109E-02
   1 F= -.96911632E+03 E0= -.96911632E+03  d E =-.102276E-20
  in kB      -2.32619    -2.50010    -2.45570     0.02050    -0.04156    -0.15575
  largest force 14.3 meV/Å
point 34
DAV:  14    -0.969116317621E+03   -0.13169E-07   -0.17148E-07  3360   0.522E-03
   1 F= -.96911632E+03 E0= -.96911632E+03  d E =-.559416E-41
  in kB      -2.31685    -2.49237    -2.44780     0.01986    -0.04225    -0.15590
  largest force 14.2 meV/Å
```

The last point's cell, and its atoms' positions in Å and forces in eV/Å, follow. The atoms are in the order 36 O, 4 K, 2 Ag, 12 Sb, 4 Hg and 2 Tl.

```
  volume of cell :      845.82
      direct lattice vectors                 reciprocal lattice vectors
    -7.374722600  0.000303300 -0.000911200    -0.135603948 -0.000253802  0.045458256
     0.019479700-10.384927900  0.000127800    -0.000009551 -0.096292860  0.045246644
     3.692712500  5.189284400 11.044494200    -0.000011188  0.000001093  0.090546079

 POSITION                                       TOTAL-FORCE (eV/Angst)
 -----------------------------------------------------------------------------------
     -3.52479     -2.02679     11.03513         0.001502     -0.000872     -0.001374
     -3.56397      2.10461     11.04061        -0.001402     -0.002573     -0.001276
     -5.76436     -5.14482      1.43553         0.000693     -0.000589      0.000256
      2.40868      0.00108      9.63962         0.000231     -0.001357     -0.000589
     -2.04287      0.09194      9.62656        -0.000059     -0.002180     -0.002033
     -1.29846     -5.18181      1.40559        -0.001274     -0.001601     -0.001008
     -3.53381     -5.79370      0.00047         0.001762     -0.000928     -0.000982
      0.19069     -4.60235     11.04393        -0.000545      0.001239     -0.000148
     -1.30798     -2.59237      9.61110         0.001975     -0.000670     -0.000440
     -2.07607     -7.77247      1.50150         0.000549     -0.000284     -0.000030
     -5.00183     -7.79156      1.44042         0.001320      0.000079     -0.001139
      1.60121     -2.57160      9.54429         0.001500     -0.000726     -0.001259
     -3.59969     -2.07223      3.69177         0.000017     -0.000000      0.001254
     -3.57778     -8.35351      3.68007        -0.000076     -0.000815      0.000561
     -2.16462      0.00185      5.12397        -0.000036      0.000340      0.000301
     -4.99842     -0.00409      2.23342         0.000280      0.000958      0.000179
     -2.19360     -0.05734      2.20835        -0.000378      0.000341      0.001187
     -5.05786      0.03463      5.10572         0.000653      0.000736      0.001088
      0.08423     -0.51127      3.52058         0.000108     -0.000046      0.001944
      0.02724     -4.60127      3.66890        -0.000053     -0.000794      0.001223
     -1.35055     -2.58688      2.22792        -0.001576     -0.001212      0.000484
      1.48609     -2.52469      5.13627        -0.000579     -0.000210      0.000286
     -1.33375     -2.56610      5.12918         0.000504      0.000508      0.000312
     -5.82688     -2.57545      2.24449        -0.002051     -0.000287      0.002937
      0.07989      3.12979      7.33770        -0.000937      0.000629     -0.001069
      0.08820     -3.15270      7.35702         0.000768     -0.000359     -0.000304
      1.53027     -5.20671      8.79436         0.000561     -0.001263     -0.000587
     -1.36499     -5.15161      5.92888        -0.000299      0.000331      0.000974
      1.53829     -5.19335      5.90599        -0.001066     -0.000828      0.000130
     -1.29640     -5.20023      8.81539         0.001779      0.000350     -0.001380
     -3.58216     -5.71696      7.51550        -0.002125     -0.001185     -0.002022
     -3.66117      0.57562      7.36844        -0.000722     -0.000145     -0.000739
     -5.02996      2.62560      5.90526        -0.000163      0.000065      0.000401
     -2.14389      2.60319      8.77327        -0.000992     -0.000689     -0.000976
      2.33799      2.60994      8.80254         0.000111     -0.003267     -0.003741
     -2.21093      2.67204      5.89356        -0.000745      0.000398     -0.000118
      0.00696      1.49088      5.23447        -0.001820      0.000612     -0.002122
     -5.81192     -6.68163      3.61584         0.001865      0.000057     -0.001329
     -3.67772     -3.67891      5.85743        -0.000974      0.001193      0.000961
     -2.10434     -1.47840      7.43711        -0.003941     -0.001051     -0.000662
     -3.69988     -3.73201      1.77987         0.009203     -0.003561     -0.002068
     -5.35076     -1.39418      0.05997         0.002411      0.008022     -0.001626
     -3.59315      1.33543      9.20716         0.004647      0.006754      0.011598
      0.11700     -3.87871      1.81854         0.003348      0.007358     -0.005116
     -1.66983     -6.53655      0.00140        -0.005004      0.003615      0.002812
     -5.39973     -6.50436      0.00775        -0.002602      0.002790      0.002208
     -3.55586     -9.04790      1.83887        -0.004740     -0.005597     -0.000908
     -3.60084      1.31604      5.52590         0.000006     -0.001585     -0.004707
     -5.42246     -1.28147      3.69138         0.000712     -0.002507     -0.005044
     -1.76741     -1.31099      3.69803        -0.005186     -0.003254     -0.004793
      0.10100     -3.87884      5.51859         0.002675      0.004701      0.000388
      0.13017     -3.86047      9.19757        -0.005193     -0.004691      0.000888
     -1.70920     -6.47327      7.34876         0.000897     -0.004826      0.006168
      1.92374     -6.50877      7.35068         0.004885      0.005473      0.011678
     -0.18364      1.62226      9.97579         0.000457      0.003832      0.001529
     -2.45479     -1.67327      0.13669         0.004271     -0.000256     -0.002868
      0.06389      0.39627      1.28297         0.001110      0.005907     -0.002779
     -3.63379     -4.86855      9.74484        -0.003677     -0.005892      0.005129
     -2.51756     -5.87280      3.55133        -0.002034      0.000556     -0.001268
      1.14987     -0.63366      7.55534        -0.000553     -0.000743     -0.000373
 -----------------------------------------------------------------------------------
    total drift:                               -0.001558      0.008449     -0.005268
```

This is the unstrained structure of polymorph F1. Reduced by its symmetry, with the conventional cell in Å and degrees and one atom of each site, it is:

```
P1; a 7.375, b 10.385, c 12.742, α 114.0, β 106.7, γ 90.1
K 0.237 0.381 0.474
K 0.373 0.520 0.327
K 0.764 0.911 0.530
K 0.050 0.195 0.673
Tl 0.817 0.595 0.322
Tl 0.496 0.281 0.684
Ag 0.578 0.721 0.161
Ag 0.277 0.868 0.005
Hg 0.425 0.608 0.903
Hg 0.673 0.845 0.012
Hg 0.067 0.096 0.116
Hg 0.945 0.973 0.882
Sb 0.928 0.546 0.834
Sb 0.097 0.709 0.165
Sb 0.772 0.371 0.000
Sb 0.267 0.374 0.001
Sb 0.598 0.212 0.167
Sb 0.761 0.377 0.500
Sb 0.431 0.044 0.334
Sb 0.927 0.041 0.335
Sb 0.262 0.876 0.500
Sb 0.431 0.045 0.833
Sb 0.098 0.710 0.665
Sb 0.591 0.706 0.666
O 0.019 0.305 0.999
O 0.015 0.703 0.000
O 0.282 0.570 0.130
O 0.761 0.437 0.873
O 0.157 0.445 0.872
O 0.886 0.565 0.127
O 0.519 0.442 0.000
O 0.523 0.057 0.000
O 0.255 0.186 0.870
O 0.784 0.320 0.136
O 0.385 0.315 0.130
O 0.647 0.185 0.864
O 0.678 0.968 0.334
O 0.679 0.362 0.333
O 0.938 0.232 0.464
O 0.423 0.101 0.202
O 0.802 0.095 0.200
O 0.544 0.235 0.462
O 0.170 0.110 0.319
O 0.168 0.723 0.332
O 0.917 0.852 0.202
O 0.432 0.990 0.465
O 0.050 0.985 0.464
O 0.310 0.854 0.203
O 0.342 0.634 0.664
O 0.343 0.030 0.666
O 0.603 0.897 0.796
O 0.081 0.773 0.537
O 0.474 0.767 0.535
O 0.220 0.899 0.798
O 0.852 0.790 0.681
O 0.836 0.389 0.667
O 0.585 0.520 0.535
O 0.106 0.648 0.794
O 0.715 0.650 0.797
O 0.967 0.524 0.534
K has 6 O at 2.57–2.79 Å; Tl has 5 or 6 O at 2.52–3.00 Å; Ag has 6 O at 2.47–2.83 Å; Hg has 3 or 6 O at 2.39–2.94 Å; Sb has 6 O at 1.95–2.04 Å.
```

Tensors and directions refer to the frame that has x along a and y along b. In it the conventional cell's vectors, in Å, are:

```
a = 7.3747 -0.0003 0.0009
b = -0.0195 10.3849 -0.0001
c = -3.6625 -5.1953 11.0437
```

### The strained cells

Hooke's law in Voigt's notation is σ = C ε, where the indices 1 to 6 stand for xx, yy, zz, yz, xz and xy, and a shear is the engineering strain, twice the tensor's entry. The symmetry of this cell leaves 21 independent constants. Each strain gives six stresses, and 6 strains fix them all. Each is taken with both signs, and half the difference of the two stresses is used, which cancels the stress at rest and the term of second order. In each run the first point has the atoms carried along by the strain, and the later ones relax them at a fixed cell. The last geometry is calculated again, from its own orbitals, since the stress settles later than the energy. The forces' change between such repeats is their noise, and can take them a little over the limit.

Strain 1 is ε₁ = 1%.

```
point 1
DAV:  12    -0.969044445245E+03   -0.14556E-05   -0.23395E-05  5896   0.538E-02
   1 F= -.96904445E+03 E0= -.96904445E+03  d E =-.805450E-31
  in kB     -29.75840   -12.79178    -9.27822    -0.02098    -0.15165    -0.32219
  largest force 167.9 meV/Å
point 2
DAV:  15    -0.969059821247E+03    0.10031E-05   -0.75462E-06  4776   0.301E-02
   1 F= -.96905982E+03 E0= -.96905982E+03  d E =-.260073E-42
  in kB     -24.03653   -11.50072    -9.67045    -0.01532    -0.17692    -0.30907
  largest force 14.6 meV/Å
point 3
DAV:  16    -0.969059735929E+03   -0.56153E-06   -0.58637E-06  4000   0.217E-02
   1 F= -.96905974E+03 E0= -.96905974E+03  d E =-.379746E-22
  in kB     -24.06225   -11.35769    -9.62578    -0.01745    -0.18975    -0.20654
  largest force 13.4 meV/Å
point 4
DAV:  12    -0.969059920612E+03    0.73372E-06   -0.98466E-06  4816   0.291E-02
   1 F= -.96905992E+03 E0= -.96905992E+03  d E =-.829649E-14
  in kB     -24.07006   -11.39694    -9.63308    -0.03045    -0.20910    -0.25707
  largest force 46.4 meV/Å
point 5
DAV:  25    -0.969044254313E+03    0.16650E-05   -0.21349E-06  3536   0.193E-02
   1 F= -.96904425E+03 E0= -.96904425E+03  d E =-.142170-112
  in kB     -24.04080   -11.50063    -9.57522    -0.19034    -0.35538    -0.91005
  largest force 100.2 meV/Å
point 6
DAV:  28    -0.969059307462E+03    0.13868E-05   -0.22428E-06  3448   0.196E-02
   1 F= -.96905931E+03 E0= -.96905931E+03  d E =-.273856-121
  in kB     -23.88739   -11.42949    -9.66130    -0.02813    -0.15232    -0.36338
  largest force 50.5 meV/Å
point 7
DAV:  16    -0.969059939392E+03   -0.58157E-06   -0.20660E-05  5432   0.290E-02
   1 F= -.96905994E+03 E0= -.96905994E+03  d E =-.228586-122
  in kB     -23.87526   -11.31058    -9.58612    -0.02806    -0.19689    -0.29581
  largest force 31.3 meV/Å
point 8
DAV:  14    -0.969059694429E+03    0.74389E-06   -0.95274E-06  5016   0.234E-02
   1 F= -.96905969E+03 E0= -.96905969E+03  d E =-.926964-121
  in kB     -23.81133   -11.40524    -9.59403    -0.04494    -0.13385    -0.31482
  largest force 26.1 meV/Å
point 9
DAV:  14    -0.969059910523E+03   -0.40360E-06   -0.41923E-06  3592   0.211E-02
   1 F= -.96905991E+03 E0= -.96905991E+03  d E =-.860858-120
  in kB     -23.90619   -11.36685    -9.63303    -0.03483    -0.18767    -0.29556
  largest force 34.7 meV/Å
point 10
DAV:  14    -0.969059819724E+03    0.41645E-06   -0.14342E-06  3304   0.223E-02
   1 F= -.96905982E+03 E0= -.96905982E+03  d E =-.653932-119
  in kB     -23.90066   -11.34717    -9.64737    -0.02402    -0.22977    -0.31526
  largest force 22.2 meV/Å
point 11
DAV:  14    -0.969059831890E+03    0.17574E-05   -0.67979E-06  4440   0.379E-02
   1 F= -.96905983E+03 E0= -.96905983E+03  d E =-.751765E-30
  in kB     -23.86055   -11.30674    -9.48762    -0.01629    -0.18585    -0.31369
  largest force 9.6 meV/Å
point 12
DAV:  14    -0.969059802257E+03   -0.23907E-06   -0.74535E-06  4824   0.267E-02
   1 F= -.96905980E+03 E0= -.96905980E+03  d E =-.771036E-33
  in kB     -23.92091   -11.26579    -9.62169    -0.05994    -0.14109    -0.22172
  largest force 66.4 meV/Å
point 13
DAV:  19    -0.969040646562E+03   -0.19228E-05   -0.11503E-05  5272   0.258E-02
   1 F= -.96904065E+03 E0= -.96904065E+03  d E =-.670321E-16
  in kB     -23.71083   -10.31953    -9.70208    -0.37531     0.00248     0.54966
  largest force 108.7 meV/Å
point 14
DAV:  33    -0.969058003392E+03    0.94743E-06   -0.14406E-05  5208   0.308E-02
   1 F= -.96905800E+03 E0= -.96905800E+03  d E =-.125428-116
  in kB     -23.95583   -11.03964    -9.72180    -0.16366    -0.17084     0.13995
  largest force 56.1 meV/Å
point 15
DAV:  17    -0.969059913024E+03   -0.20902E-05   -0.23546E-05  6808   0.376E-02
   1 F= -.96905991E+03 E0= -.96905991E+03  d E =-.181573-111
  in kB     -24.00495   -11.37443    -9.67493    -0.04129    -0.21057    -0.24654
  largest force 444.3 meV/Å
point 16
DAV:  14    -0.969058798094E+03   -0.35431E-06   -0.44633E-06  3960   0.213E-02
   1 F= -.96905880E+03 E0= -.96905880E+03  d E =-.261771-113
  in kB     -23.80339   -11.05710    -9.54795    -0.11789    -0.07485    -0.04815
  largest force 30.0 meV/Å
point 17
DAV:  15    -0.969059631393E+03    0.11909E-05   -0.17091E-05  5512   0.274E-02
   1 F= -.96905963E+03 E0= -.96905963E+03  d E =-.694459-112
  in kB     -23.58970   -10.90523    -9.30291    -0.07278    -0.15557    -0.20217
  largest force 34.4 meV/Å
point 18
DAV:  14    -0.969059634345E+03   -0.89960E-07   -0.91223E-07  3088   0.126E-02
   1 F= -.96905963E+03 E0= -.96905963E+03  d E =-.623923-111
  in kB     -23.84848   -11.16114    -9.57523    -0.07619    -0.14409    -0.17267
  largest force 37.1 meV/Å
point 19
DAV:  14    -0.969059645868E+03   -0.78275E-07   -0.75410E-07  2944   0.117E-02
   1 F= -.96905965E+03 E0= -.96905965E+03  d E =-.199576-110
  in kB     -23.86201   -11.17230    -9.57852    -0.07976    -0.14850    -0.17327
  largest force 28.8 meV/Å
point 20
DAV:  18    -0.969059819201E+03   -0.25708E-05   -0.11420E-05  5016   0.275E-02
   1 F= -.96905982E+03 E0= -.96905982E+03  d E =-.902092-109
  in kB     -23.91134   -11.35301    -9.52879    -0.01873    -0.17613    -0.30874
  largest force 37.3 meV/Å
point 21
DAV:  14    -0.969059823038E+03   -0.55443E-07   -0.54662E-07  3136   0.117E-02
   1 F= -.96905982E+03 E0= -.96905982E+03  d E =-.264960-108
  in kB     -23.90918   -11.35244    -9.52455    -0.01460    -0.17820    -0.31122
  largest force 13.1 meV/Å
```

The last point's cell, positions and forces are:

```
  volume of cell :      854.28
      direct lattice vectors                 reciprocal lattice vectors
    -7.448469800  0.000303300 -0.000911200    -0.134261335 -0.000253802  0.045458256
     0.019674500-10.384927900  0.000127800    -0.000009456 -0.096292860  0.045246644
     3.729639600  5.189284400 11.044494200    -0.000011077  0.000001093  0.090546079

 POSITION                                       TOTAL-FORCE (eV/Angst)
 -----------------------------------------------------------------------------------
     -3.56054     -2.02046     11.03763        -0.001702      0.004099     -0.001097
     -3.59660      2.10585     11.04029        -0.002484     -0.001133     -0.000424
     -5.82730     -5.14157      1.43382         0.000330      0.001212      0.005746
      2.44331      0.00030      9.63878        -0.001617      0.000520     -0.000282
     -2.07033      0.09283      9.62945         0.004366      0.003696     -0.003660
     -1.30294     -5.18201      1.40557        -0.002078      0.000246      0.001852
     -3.57032     -5.79317      0.00007        -0.001545      0.003509      0.000407
      0.18738     -4.60753     11.04372        -0.000695      0.007521     -0.000079
     -1.31327     -2.59108      9.61261        -0.001544     -0.003062     -0.001813
     -2.11108     -7.76966      1.49846         0.004370     -0.002227      0.001303
     -5.04310     -7.78916      1.44126        -0.001763     -0.002390      0.000065
      1.60449     -2.56857      9.54634         0.002274     -0.000522     -0.000882
     -3.63799     -2.06761      3.68466         0.001435     -0.004121      0.001883
     -3.61500     -8.34947      3.67940        -0.000548     -0.001271      0.003733
     -2.19455      0.00468      5.11563         0.001738      0.003044      0.004947
     -5.04523     -0.00382      2.23012         0.002887     -0.000700      0.003828
     -2.22375     -0.05869      2.20250         0.003974      0.003400      0.006668
     -5.10294      0.03821      5.10163         0.000902      0.002452      0.007524
      0.08257     -0.51388      3.51212        -0.000722      0.004463     -0.003855
      0.03131     -4.60282      3.66866        -0.002934     -0.000253      0.000932
     -1.35964     -2.58698      2.22258        -0.003922     -0.001846     -0.000847
      1.49545     -2.52477      5.13167         0.000274     -0.001492      0.004746
     -1.34222     -2.56530      5.12271        -0.003111     -0.003142      0.003090
     -5.89231     -2.57377      2.24299        -0.000319     -0.002541     -0.001360
      0.08063      3.13820      7.34067        -0.000272     -0.002960     -0.001698
      0.08745     -3.15040      7.35720        -0.000020     -0.000102     -0.002131
      1.54016     -5.20603      8.80008        -0.002676     -0.002426     -0.001512
     -1.37356     -5.14884      5.92998         0.001206      0.004390      0.000499
      1.54755     -5.18840      5.91282        -0.001270      0.001691     -0.003717
     -1.30393     -5.20038      8.81730         0.003506     -0.000964     -0.001805
     -3.61775     -5.71963      7.52410        -0.000042      0.003923      0.005942
     -3.69186      0.57450      7.36788        -0.002758     -0.000807     -0.001254
     -5.07491      2.62584      5.91261        -0.002677     -0.002773     -0.004788
     -2.16941      2.60387      8.77506        -0.001874     -0.005101      0.001915
      2.36931      2.61207      8.80706        -0.001615     -0.002154      0.003181
     -2.23717      2.67124      5.89732         0.001116     -0.003349     -0.002418
      0.00293      1.48587      5.24650         0.000067     -0.001443     -0.002264
     -5.85054     -6.67517      3.62064         0.000777      0.002557     -0.002617
     -3.71907     -3.67915      5.85221         0.001922     -0.000285      0.000051
     -2.09957     -1.46847      7.43388        -0.005485      0.003806     -0.003342
     -3.75249     -3.72570      1.78614         0.002419      0.005927     -0.011445
     -5.38938     -1.38339      0.06176         0.007870     -0.004168      0.002698
     -3.62788      1.33690      9.20770         0.006279      0.001405      0.000149
      0.11861     -3.87817      1.81727         0.003843      0.002331     -0.003522
     -1.68451     -6.53558      0.00115        -0.006394     -0.003646     -0.001029
     -5.45616     -6.50636      0.00941         0.002756     -0.000471     -0.000510
     -3.59406     -9.04852      1.83732        -0.002576     -0.002122     -0.008268
     -3.63729      1.31849      5.52508         0.002732      0.002144      0.000009
     -5.47681     -1.27926      3.68828        -0.001495      0.001117     -0.002859
     -1.79006     -1.31127      3.69133        -0.000953      0.002768     -0.000005
      0.10104     -3.87700      5.51811         0.001586     -0.000328      0.002582
      0.12950     -3.86078      9.19923         0.001803     -0.003273      0.004445
     -1.72346     -6.47202      7.35055         0.002300     -0.000484      0.006663
      1.93895     -6.50717      7.35652        -0.003619      0.000676     -0.001316
     -0.21015      1.61284      9.98406        -0.003195      0.001494     -0.001916
     -2.48336     -1.69297      0.12789         0.001707     -0.000716     -0.004308
      0.05427      0.36888      1.28362        -0.002893     -0.003860      0.005619
     -3.67098     -4.89719      9.74355         0.001161     -0.002066     -0.005052
     -2.53220     -5.86793      3.53906         0.002289     -0.002019     -0.002362
      1.17857     -0.63585      7.56358        -0.003091      0.001822      0.003957
 -----------------------------------------------------------------------------------
    total drift:                                0.013702      0.017913     -0.035086
```

Strain 1 reversed is ε₁ = −1%.

```
point 1
DAV:  22    -0.969037388836E+03    0.11067E-05   -0.26484E-06  3664   0.215E-02
   1 F= -.96903739E+03 E0= -.96903739E+03  d E =-.734745E-41
  in kB      26.80323     8.14495     4.24289     0.07555     0.08150     0.03222
  largest force 177.5 meV/Å
point 2
DAV:  16    -0.969054181513E+03    0.11374E-05   -0.17548E-05  6456   0.362E-02
   1 F= -.96905418E+03 E0= -.96905418E+03  d E =-.264734E-36
  in kB      20.49432     6.35620     4.66800     0.09311     0.20908     0.17969
  largest force 162.9 meV/Å
point 3
DAV:  18    -0.969054149827E+03   -0.51653E-06   -0.15237E-05  5440   0.320E-02
   1 F= -.96905415E+03 E0= -.96905415E+03  d E =-.403785-109
  in kB      20.91667     6.77210     5.19497     0.09872     0.18250     0.16945
  largest force 15.7 meV/Å
point 4
DAV:  24    -0.969053999511E+03   -0.27988E-05   -0.20054E-05  5720   0.286E-02
   1 F= -.96905400E+03 E0= -.96905400E+03  d E =-.163023E-31
  in kB      20.83539     6.71845     5.03140     0.12327     0.08146    -0.14187
  largest force 26.4 meV/Å
point 5
DAV:  35    -0.969031939753E+03   -0.21424E-05   -0.18275E-05  5620   0.278E-02
   1 F= -.96903194E+03 E0= -.96903194E+03  d E =-.295944E-38
  in kB      20.45028     6.35281     4.28841     0.16662    -0.25919    -1.24393
  largest force 255.3 meV/Å
point 6
DAV:  68    -0.969053643816E+03    0.47963E-06   -0.12654E-05  5250   0.247E-02
   1 F= -.96905364E+03 E0= -.96905364E+03  d E =-.938707E-33
  in kB      20.90747     6.83527     5.25129     0.12243     0.09600    -0.22443
  largest force 30.1 meV/Å
point 7
DAV:  14    -0.969053926765E+03    0.71700E-06   -0.15774E-05  5330   0.298E-02
   1 F= -.96905393E+03 E0= -.96905393E+03  d E =-.223427E-32
  in kB      20.82156     6.73544     5.10555     0.12842     0.04980    -0.17611
  largest force 40.8 meV/Å
point 8
DAV:  14    -0.969054008147E+03   -0.16116E-06   -0.13515E-06  3270   0.132E-02
   1 F= -.96905401E+03 E0= -.96905401E+03  d E =-.530481E-32
  in kB      20.84521     6.75642     5.11888     0.12585     0.06257    -0.14506
  largest force 37.3 meV/Å
point 9
DAV:  14    -0.969053988716E+03    0.10266E-05   -0.65718E-06  4030   0.269E-02
   1 F= -.96905399E+03 E0= -.96905399E+03  d E =-.107119E-31
  in kB      20.80361     6.80865     5.29314     0.14031     0.02149    -0.10277
  largest force 118.3 meV/Å
point 10
DAV:  18    -0.969054106895E+03    0.28865E-05   -0.29733E-06  3250   0.222E-02
   1 F= -.96905411E+03 E0= -.96905411E+03  d E =-.298013E-30
  in kB      20.90696     6.83792     5.27940     0.12843     0.03648    -0.15886
  largest force 67.2 meV/Å
point 11
DAV:  14    -0.969053992020E+03    0.82796E-06   -0.18031E-06  3440   0.213E-02
   1 F= -.96905399E+03 E0= -.96905399E+03  d E =-.146204E-30
  in kB      20.89239     6.78925     5.09733     0.14032     0.07579    -0.12803
  largest force 41.1 meV/Å
point 12
DAV:  14    -0.969054080376E+03    0.64231E-06   -0.16265E-06  3620   0.251E-02
   1 F= -.96905408E+03 E0= -.96905408E+03  d E =-.262329E-30
  in kB      20.92520     6.82008     5.14726     0.13077     0.06367    -0.14203
  largest force 24.2 meV/Å
point 13
DAV:  14    -0.969053490660E+03    0.97460E-06   -0.24454E-06  3840   0.263E-02
   1 F= -.96905349E+03 E0= -.96905349E+03  d E =-.272386E-30
  in kB      20.82470     6.85094     5.36969     0.12573     0.00226    -0.13625
  largest force 75.5 meV/Å
point 14
DAV:  14    -0.969054160086E+03    0.22337E-07   -0.17801E-06  3740   0.271E-02
   1 F= -.96905416E+03 E0= -.96905416E+03  d E =-.380958E-29
  in kB      20.89013     6.82673     5.21780     0.13140     0.02725    -0.15534
  largest force 19.6 meV/Å
point 15
DAV:  14    -0.969054139418E+03    0.20006E-06   -0.14148E-06  3450   0.228E-02
   1 F= -.96905414E+03 E0= -.96905414E+03  d E =-.265923E-28
  in kB      20.83352     6.79680     5.23537     0.11927     0.00596    -0.11919
  largest force 17.4 meV/Å
point 16
DAV:  14    -0.969054218484E+03    0.16084E-05   -0.48724E-06  3400   0.227E-02
   1 F= -.96905422E+03 E0= -.96905422E+03  d E =-.265098E-28
  in kB      20.81904     6.77149     5.17894     0.12994     0.05475    -0.11108
  largest force 18.5 meV/Å
point 17
DAV:  14    -0.969054188795E+03    0.12883E-06   -0.18142E-06  3360   0.187E-02
   1 F= -.96905419E+03 E0= -.96905419E+03  d E =-.866952E-28
  in kB      20.83264     6.77495     5.11913     0.14319     0.06214    -0.14051
  largest force 26.4 meV/Å
point 18
DAV:  16    -0.969053445234E+03    0.57301E-06   -0.44044E-06  3880   0.263E-02
   1 F= -.96905345E+03 E0= -.96905345E+03  d E =-.466027E-27
  in kB      20.58640     6.58163     4.76988     0.18031    -0.03621    -0.03725
  largest force 62.4 meV/Å
point 19
DAV:  14    -0.969054207567E+03    0.12248E-05   -0.88146E-06  4460   0.214E-02
   1 F= -.96905421E+03 E0= -.96905421E+03  d E =-.798692E-27
  in kB      20.56767     6.54748     4.91645     0.14094     0.02221    -0.08511
  largest force 21.1 meV/Å
point 20
DAV:  43    -0.969054145790E+03    0.13390E-05   -0.12701E-05  4540   0.237E-02
   1 F= -.96905415E+03 E0= -.96905415E+03  d E =-.369014E-27
  in kB      20.92175     6.77929     5.20022     0.10129     0.17997     0.15981
  largest force 22.3 meV/Å
point 21
DAV:  14    -0.969054147364E+03   -0.49971E-07   -0.51879E-07  3000   0.885E-03
   1 F= -.96905415E+03 E0= -.96905415E+03  d E =-.753398E-27
  in kB      20.87699     6.73192     5.15051     0.09693     0.18329     0.16731
  largest force 15.2 meV/Å
point 22
DAV:  18    -0.969054149827E+03   -0.51623E-06   -0.15237E-05  5440   0.320E-02
   1 F= -.96905415E+03 E0= -.96905415E+03  d E =-.403785-109
  in kB      20.91667     6.77210     5.19497     0.09872     0.18250     0.16945
  largest force 15.7 meV/Å
point 23
DAV:  24    -0.969053999508E+03   -0.28146E-05   -0.20063E-05  5720   0.285E-02
   1 F= -.96905400E+03 E0= -.96905400E+03  d E =-.163019E-31
  in kB      20.83518     6.71821     5.03118     0.12326     0.08146    -0.14188
  largest force 26.4 meV/Å
point 24
DAV:  30    -0.969032394363E+03   -0.26282E-05   -0.21936E-06  3530   0.211E-02
   1 F= -.96903239E+03 E0= -.96903239E+03  d E =-.201154E-40
  in kB      20.88779     6.83169     4.75431     0.18212    -0.24277    -1.17486
  largest force 450.4 meV/Å
point 25
DAV:  29    -0.969054352684E+03    0.20761E-05   -0.11540E-06  3420   0.189E-02
   1 F= -.96905435E+03 E0= -.96905435E+03  d E =-.187627E-36
  in kB      20.32722     6.20966     4.77803     0.04552     0.11674    -0.09192
  largest force 217.8 meV/Å
point 26
DAV:  18    -0.969045527228E+03   -0.15144E-05   -0.19433E-05  6080   0.317E-02
   1 F= -.96904553E+03 E0= -.96904553E+03  d E =-.705682E-33
  in kB      20.60911     6.67659     5.52677     0.07658     0.31745    -0.24132
  largest force 82.4 meV/Å
point 27
DAV:  34    -0.969053962131E+03   -0.52738E-06   -0.19120E-05  6540   0.484E-02
   1 F= -.96905396E+03 E0= -.96905396E+03  d E =-.241648E-32
  in kB      20.64796     6.56886     5.25207     0.14613     0.13747    -0.20980
  largest force 108.5 meV/Å
point 28
DAV:  14    -0.969053830003E+03   -0.14016E-06   -0.20085E-06  3720   0.194E-02
   1 F= -.96905383E+03 E0= -.96905383E+03  d E =-.436835E-32
  in kB      20.85614     6.75380     5.14257     0.11822     0.13199    -0.14438
  largest force 40.3 meV/Å
point 29
DAV:  14    -0.969053800547E+03   -0.13785E-06   -0.13557E-06  3120   0.109E-02
   1 F= -.96905380E+03 E0= -.96905380E+03  d E =-.223469E-31
  in kB      20.85144     6.74579     5.14557     0.11294     0.12768    -0.16018
  largest force 17.5 meV/Å
point 30
DAV:  14    -0.969053846291E+03   -0.78435E-07   -0.80942E-07  3120   0.115E-02
   1 F= -.96905385E+03 E0= -.96905385E+03  d E =-.775396E-31
  in kB      20.84768     6.73944     5.13026     0.11722     0.12285    -0.16058
  largest force 26.9 meV/Å
point 31
DAV:  14    -0.969053845400E+03    0.39117E-06   -0.12366E-06  3070   0.577E-02
   1 F= -.96905385E+03 E0= -.96905385E+03  d E =-.214655E-30
  in kB      20.83740     6.72204     5.10955     0.11436     0.12096    -0.16003
  largest force 37.4 meV/Å
point 32
DAV:  14    -0.969053667579E+03   -0.34197E-08   -0.13057E-06  3120   0.148E-02
   1 F= -.96905367E+03 E0= -.96905367E+03  d E =-.641299E-30
  in kB      20.80843     6.73977     5.15582     0.11380     0.12903    -0.17927
  largest force 35.6 meV/Å
point 33
DAV:  14    -0.969053668096E+03   -0.14043E-07   -0.21134E-07  2880   0.694E-03
   1 F= -.96905367E+03 E0= -.96905367E+03  d E =-.170473E-29
  in kB      20.82030     6.75261     5.17000     0.11296     0.12866    -0.17904
  largest force 19.1 meV/Å
point 34
DAV:  14    -0.969053703675E+03   -0.88330E-08   -0.94753E-06  5000   0.302E-02
   1 F= -.96905370E+03 E0= -.96905370E+03  d E =-.565739E-81
  in kB      20.18870     6.10446     4.53825     0.13148     0.13114    -0.16919
  largest force 24.5 meV/Å
point 35
DAV:  20    -0.969053756864E+03   -0.51502E-06   -0.70082E-06  4000   0.202E-02
   1 F= -.96905376E+03 E0= -.96905376E+03  d E =-.159747E-28
  in kB      20.96094     6.81939     5.36631     0.12437     0.20735     0.02745
  largest force 98.4 meV/Å
point 36
DAV:  15    -0.969053870539E+03    0.19507E-05   -0.85767E-06  5180   0.244E-02
   1 F= -.96905387E+03 E0= -.96905387E+03  d E =-.397547E-42
  in kB      20.64636     6.46837     5.00479     0.15902     0.00766    -0.26785
  largest force 175.6 meV/Å
point 37
DAV:  34    -0.969027248196E+03    0.11575E-06   -0.44233E-06  3820   0.210E-02
   1 F= -.96902725E+03 E0= -.96902725E+03  d E =-.151884E-27
  in kB      21.09640     6.78029     4.81390     0.18011    -0.62021    -1.08928
  largest force 228.0 meV/Å
point 38
DAV:  59    -0.969050206063E+03   -0.27355E-05   -0.16478E-05  3480   0.619E-02
   1 F= -.96905021E+03 E0= -.96905021E+03  d E =-.560409E-28
  in kB      21.17448     7.03252     5.56275     0.13865    -0.20480    -0.52147
  largest force 75.3 meV/Å
point 39
DAV:  17    -0.969053246345E+03   -0.11257E-05   -0.11938E-05  6080   0.292E-02
   1 F= -.96905325E+03 E0= -.96905325E+03  d E =-.208036E-20
  in kB      20.39227     6.20952     4.76791     0.13723    -0.02588    -0.28350
  largest force 61.7 meV/Å
point 40
DAV:  14    -0.969053466572E+03    0.67096E-06   -0.13463E-06  3360   0.242E-02
   1 F= -.96905347E+03 E0= -.96905347E+03  d E =-.108839E-17
  in kB      20.82858     6.65472     5.20144     0.14385     0.01458    -0.23918
  largest force 30.3 meV/Å
point 41
DAV:  14    -0.969053561294E+03   -0.81505E-07   -0.79710E-07  3120   0.115E-02
   1 F= -.96905356E+03 E0= -.96905356E+03  d E =-.468606E-16
  in kB      20.82800     6.65600     5.18054     0.14165     0.01832    -0.23787
  largest force 36.4 meV/Å
point 42
DAV:  14    -0.969053599789E+03   -0.51135E-07   -0.56193E-07  3120   0.126E-02
   1 F= -.96905360E+03 E0= -.96905360E+03  d E =-.190808E-42
  in kB      20.82402     6.65087     5.17824     0.13715     0.00774    -0.23398
  largest force 43.5 meV/Å
point 43
DAV:  14    -0.969053624314E+03   -0.83703E-07   -0.79151E-07  3120   0.129E-02
   1 F= -.96905362E+03 E0= -.96905362E+03  d E =-.218136E-41
  in kB      20.83699     6.66638     5.17982     0.14106     0.01408    -0.23319
  largest force 49.6 meV/Å
point 44
DAV:  15    -0.969053665677E+03    0.44292E-06   -0.18807E-05  5640   0.327E-02
   1 F= -.96905367E+03 E0= -.96905367E+03  d E =-.586178E-40
  in kB      20.77322     6.70179     5.11775     0.11466     0.12692    -0.17920
  largest force 50.9 meV/Å
point 45
DAV:  14    -0.969053667790E+03   -0.56316E-07   -0.52454E-07  3270   0.971E-03
   1 F= -.96905367E+03 E0= -.96905367E+03  d E =-.236837E-39
  in kB      20.81472     6.74580     5.16340     0.11327     0.12819    -0.17933
  largest force 24.6 meV/Å
point 46
DAV:  24    -0.969053796327E+03   -0.56622E-06   -0.31313E-06  4040   0.236E-02
   1 F= -.96905380E+03 E0= -.96905380E+03  d E =-.103255E-48
  in kB      19.34992     5.26145     3.70838     0.11690     0.12475    -0.16635
  largest force 32.4 meV/Å
point 47
DAV:  20    -0.969053579647E+03   -0.48021E-06   -0.15295E-05  5890   0.221E-02
   1 F= -.96905358E+03 E0= -.96905358E+03  d E =-.422711E-25
  in kB      20.91764     6.81076     5.30263     0.13771     0.22848     0.09984
  largest force 37.6 meV/Å
point 48
DAV:  15    -0.969054406249E+03   -0.75634E-06   -0.25487E-06  3990   0.259E-02
   1 F= -.96905441E+03 E0= -.96905441E+03  d E =-.106311E-16
  in kB      20.88226     6.78563     5.22413     0.11526     0.14837    -0.06186
  largest force 15.8 meV/Å
point 49
DAV:  16    -0.969054334188E+03   -0.19890E-06   -0.23334E-06  3620   0.193E-02
   1 F= -.96905433E+03 E0= -.96905433E+03  d E =-.308650E-36
  in kB      20.84313     6.77746     5.13991     0.09385     0.17067     0.15596
  largest force 18.6 meV/Å
point 50
DAV:  14    -0.969054549474E+03    0.26715E-05   -0.25960E-06  3670   0.231E-02
   1 F= -.96905455E+03 E0= -.96905455E+03  d E =-.168610E-32
  in kB      20.80690     6.70683     5.13657     0.11372     0.14634    -0.00527
  largest force 9.8 meV/Å
point 51
DAV:  14    -0.969054432295E+03    0.98225E-06   -0.16235E-05  5380   0.310E-02
   1 F= -.96905443E+03 E0= -.96905443E+03  d E =-.148930E-31
  in kB      20.86188     6.79945     5.19771     0.07312     0.21702     0.10069
  largest force 36.2 meV/Å
point 52
DAV:  14    -0.969054502007E+03    0.18140E-05   -0.30186E-06  3860   0.280E-02
   1 F= -.96905450E+03 E0= -.96905450E+03  d E =-.292036E-31
  in kB      20.83750     6.77271     5.15792     0.10292     0.14165     0.04315
  largest force 20.0 meV/Å
point 53
DAV:  15    -0.969054504869E+03    0.52697E-06   -0.35646E-06  3560   0.221E-02
   1 F= -.96905450E+03 E0= -.96905450E+03  d E =-.294650E-30
  in kB      20.82968     6.75142     5.17416     0.10716     0.17020     0.02399
  largest force 46.2 meV/Å
point 54
DAV:  15    -0.969054464326E+03    0.25325E-05   -0.94160E-06  4590   0.245E-02
   1 F= -.96905446E+03 E0= -.96905446E+03  d E =-.444054E-30
  in kB      20.90320     6.88674     5.18683     0.08956     0.17145     0.09259
  largest force 23.7 meV/Å
point 55
DAV:  15    -0.969054478719E+03    0.45114E-06   -0.42851E-06  3910   0.226E-02
   1 F= -.96905448E+03 E0= -.96905448E+03  d E =-.174170E-29
  in kB      20.85984     6.78697     5.15977     0.09992     0.15627     0.01924
  largest force 27.0 meV/Å
point 56
DAV:  14    -0.969054548142E+03    0.14350E-05   -0.18078E-06  3390   0.207E-02
   1 F= -.96905455E+03 E0= -.96905455E+03  d E =-.490517E-29
  in kB      20.85300     6.76044     5.18187     0.11281     0.14523     0.00490
  largest force 17.4 meV/Å
point 57
DAV:  14    -0.969054548812E+03   -0.32567E-07   -0.33498E-07  3030   0.774E-03
   1 F= -.96905455E+03 E0= -.96905455E+03  d E =-.122257E-28
  in kB      20.87860     6.78660     5.20693     0.11343     0.14666     0.00821
  largest force 18.5 meV/Å
```

The last point's cell, positions and forces are:

```
  volume of cell :      837.36
      direct lattice vectors                 reciprocal lattice vectors
    -7.300975400  0.000303300 -0.000911200    -0.136973684 -0.000253802  0.045458256
     0.019284900-10.384927900  0.000127800    -0.000009647 -0.096292860  0.045246644
     3.655785400  5.189284400 11.044494200    -0.000011301  0.000001093  0.090546079

 POSITION                                       TOTAL-FORCE (eV/Angst)
 -----------------------------------------------------------------------------------
     -3.48737     -2.03613     11.03413        -0.000511     -0.000183     -0.000666
     -3.53330      2.10375     11.04086        -0.000128     -0.000513     -0.000404
     -5.69945     -5.14633      1.43658        -0.000185     -0.000631     -0.000148
      2.37671     -0.00134      9.63910        -0.000428      0.000680     -0.000388
     -2.01567      0.09024      9.62357        -0.000017     -0.000160     -0.000500
     -1.29066     -5.18355      1.40578        -0.000426      0.000503     -0.000351
     -3.49575     -5.79232      0.00059        -0.000464     -0.000376      0.000045
     -3.46309     -9.78693     -0.00005        -0.006310     -0.002833      0.000719
     -1.30010     -2.59183      9.60999        -0.000893      0.000037     -0.000215
     -2.04019     -7.77652      1.50441         0.000389      0.000575     -0.000734
     -4.95789     -7.79164      1.44070        -0.000646     -0.000221     -0.000872
      1.59909     -2.57639      9.54253        -0.000021      0.000504     -0.000383
     -3.56332     -2.07879      3.69839         0.000244      0.000070     -0.000544
     -3.53950     -8.35760      3.68108        -0.000187     -0.000106     -0.000778
     -2.13695     -0.00293      5.13240         0.000018     -0.000158     -0.000671
     -4.95427     -0.00197      2.23718         0.001133     -0.000355     -0.000311
     -2.16596     -0.05853      2.21368         0.000706      0.000741     -0.001500
     -5.01384      0.03068      5.10939        -0.000307     -0.000294     -0.000741
      0.08385     -0.50830      3.52990        -0.000275     -0.000094     -0.000294
      0.02465     -4.59903      3.66915        -0.000231     -0.000198     -0.000630
     -1.34104     -2.58821      2.23428         0.000108     -0.000040     -0.000852
      1.47472     -2.52409      5.13999        -0.000046     -0.000017     -0.000029
     -1.32655     -2.56704      5.13655        -0.000085      0.000494     -0.001117
     -5.76223     -2.57450      2.24408        -0.000073     -0.000694      0.000211
      0.07853      3.11889      7.33591         0.000043      0.000398     -0.000885
      0.08988     -3.15546      7.35718        -0.000507      0.000191     -0.000920
      1.51860     -5.21056      8.79071         0.000242      0.001052     -0.000896
     -1.35688     -5.15543      5.92761        -0.000247     -0.000655     -0.000920
      1.52720     -5.19906      5.90054        -0.000014     -0.000031     -0.001023
     -1.28955     -5.19911      8.81248        -0.000541      0.000172     -0.000199
     -3.54748     -5.71489      7.50793         0.000520      0.000368     -0.000582
     -3.62887      0.57727      7.36926        -0.000501      0.000267     -0.000508
     -4.98571      2.62521      5.89843         0.000208      0.000798     -0.000504
     -2.11947      2.60464      8.77413         0.000189     -0.000873     -0.001420
      2.30672      2.60540      8.79672         0.000484      0.000944     -0.000096
     -2.18636      2.67289      5.89089         0.000158      0.000411     -0.000865
      0.00761      1.49752      5.21900         0.000158      0.000811     -0.001732
     -5.77209     -6.68727      3.61133         0.000314     -0.000250     -0.000821
     -3.64004     -3.67693      5.86764         0.000066     -0.001017     -0.002253
     -2.11290     -1.49147      7.44268        -0.002762     -0.001291      0.000041
     -3.64311     -3.72931      1.76476         0.005814     -0.010468      0.014051
     -5.30237     -1.39672      0.06055         0.008871      0.009742      0.005681
     -3.55763      1.33310      9.20767         0.000180     -0.001251     -0.000447
      0.11709     -3.87875      1.81941        -0.000510     -0.000843      0.001445
     -1.65387     -6.53851      0.00154         0.000763      0.001131     -0.000169
     -5.34266     -6.50164      0.00671         0.000634      0.000641      0.000539
     -3.51753     -9.04776      1.84096        -0.003576     -0.000552     -0.000410
     -3.56532      1.31299      5.52677        -0.000790     -0.000099     -0.001383
     -5.36957     -1.28350      3.69366        -0.001588      0.000249      0.000745
     -1.74690     -1.31225      3.70466        -0.002123     -0.000321     -0.001166
      0.09987     -3.88056      5.51914        -0.000355      0.000070     -0.000681
      0.13078     -3.86034      9.19638        -0.003130     -0.000969      0.000213
     -1.69472     -6.47548      7.34725        -0.002469      0.001525     -0.001583
      1.90764     -6.51122      7.34549        -0.000497      0.000519     -0.000007
     -0.15808      1.63549      9.96489        -0.004324     -0.002345      0.005900
     -2.41379     -1.65563      0.13848         0.005828      0.000068      0.003550
      0.07016      0.42846      1.28383         0.007442      0.008126      0.000341
     -3.59703     -4.85132      9.74975        -0.000098     -0.002861     -0.000665
     -2.50515     -5.87199      3.56114         0.000094     -0.000191      0.000001
      1.11903     -0.63213      7.54530         0.000660     -0.000199     -0.001219
 -----------------------------------------------------------------------------------
    total drift:                                0.015707      0.002975      0.025594
```

Strain 2 is ε₂ = 1%.

```
point 1
DAV:  14    -0.969052343202E+03   -0.69657E-06   -0.82786E-06  4528   0.309E-02
   1 F= -.96905234E+03 E0= -.96905234E+03  d E =-.569658E-43
  in kB     -12.61666   -26.60159   -12.72251    -0.04302    -0.16848    -0.21822
  largest force 87.5 meV/Å
point 2
DAV:  17    -0.969060430868E+03   -0.10478E-05   -0.92074E-06  5224   0.267E-02
   1 F= -.96906043E+03 E0= -.96906043E+03  d E =-.912799E-37
  in kB     -11.13468   -23.50346   -11.28666     0.08728    -0.14469     0.15952
  largest force 33.5 meV/Å
point 3
DAV:  19    -0.969055821082E+03    0.19586E-05   -0.93318E-06  4856   0.310E-02
   1 F= -.96905582E+03 E0= -.96905582E+03  d E =-.264244E-12
  in kB     -10.82828   -22.96908   -11.30171     0.14918    -0.47245    -0.54052
  largest force 54.3 meV/Å
point 4
DAV:  16    -0.969060705676E+03   -0.10766E-05   -0.28627E-05  5920   0.293E-02
   1 F= -.96906071E+03 E0= -.96906071E+03  d E =-.217945-122
  in kB     -11.62628   -24.06894   -11.86171     0.07668    -0.22383    -0.03822
  largest force 78.9 meV/Å
point 5
DAV:  15    -0.969060499370E+03   -0.13903E-05   -0.22914E-05  6280   0.307E-02
   1 F= -.96906050E+03 E0= -.96906050E+03  d E =-.495441-119
  in kB     -11.27336   -23.72866   -11.50418     0.02036    -0.16409     0.08569
  largest force 39.2 meV/Å
point 6
DAV:  15    -0.969060765894E+03    0.25234E-05   -0.21660E-05  5648   0.289E-02
   1 F= -.96906077E+03 E0= -.96906077E+03  d E =-.142858-115
  in kB     -11.24662   -23.72112   -11.49483     0.05786    -0.22557    -0.02062
  largest force 28.1 meV/Å
point 7
DAV:  14    -0.969060824963E+03   -0.99710E-07   -0.10935E-06  3328   0.204E-02
   1 F= -.96906082E+03 E0= -.96906082E+03  d E =-.180972-113
  in kB     -11.20232   -23.63037   -11.46873     0.03894    -0.23282     0.01752
  largest force 33.8 meV/Å
point 8
DAV:  14    -0.969060753317E+03   -0.19651E-06   -0.26178E-06  3528   0.238E-02
   1 F= -.96906075E+03 E0= -.96906075E+03  d E =-.769622-112
  in kB     -11.11932   -23.48616   -11.41594     0.02160    -0.25023     0.05546
  largest force 24.2 meV/Å
point 9
DAV:  16    -0.969060500291E+03    0.32077E-06   -0.59942E-06  4248   0.255E-02
   1 F= -.96906050E+03 E0= -.96906050E+03  d E =-.851613-111
  in kB     -11.11849   -23.28471   -11.46270     0.00576    -0.27680     0.14637
  largest force 40.7 meV/Å
point 10
DAV:  14    -0.969060850877E+03    0.11836E-05   -0.39134E-06  4080   0.218E-02
   1 F= -.96906085E+03 E0= -.96906085E+03  d E =-.651440-109
  in kB     -11.21619   -23.53156   -11.52125     0.02798    -0.25574     0.07822
  largest force 16.8 meV/Å
point 11
DAV:  14    -0.969060936333E+03   -0.32599E-06   -0.21109E-06  3456   0.251E-02
   1 F= -.96906094E+03 E0= -.96906094E+03  d E =-.618926-108
  in kB     -11.11693   -23.34975   -11.42447     0.02974    -0.25960     0.09140
  largest force 27.5 meV/Å
point 12
DAV:  14    -0.969060823924E+03   -0.45312E-06   -0.21958E-06  3736   0.195E-02
   1 F= -.96906082E+03 E0= -.96906082E+03  d E =-.518750-107
  in kB     -11.10428   -23.23950   -11.43088     0.03895    -0.25016     0.08909
  largest force 24.0 meV/Å
point 13
DAV:  15    -0.969060154609E+03    0.96161E-06   -0.78872E-06  4400   0.285E-02
   1 F= -.96906015E+03 E0= -.96906015E+03  d E =-.478518-106
  in kB     -11.03669   -23.08464   -11.42031     0.06319    -0.22632     0.06388
  largest force 40.9 meV/Å
point 14
DAV:  14    -0.969060724562E+03   -0.44529E-07   -0.85128E-06  4504   0.207E-02
   1 F= -.96906072E+03 E0= -.96906072E+03  d E =-.337525-105
  in kB     -11.07729   -23.19560   -11.42957     0.04897    -0.24618     0.07896
  largest force 28.1 meV/Å
point 15
DAV:  14    -0.969060815247E+03   -0.34779E-07   -0.10601E-06  3088   0.164E-02
   1 F= -.96906082E+03 E0= -.96906082E+03  d E =-.260145-104
  in kB     -11.07612   -23.22164   -11.42665     0.04227    -0.24472     0.08279
  largest force 17.0 meV/Å
point 16
DAV:  14    -0.969060832683E+03   -0.10092E-06   -0.14442E-06  3224   0.128E-02
   1 F= -.96906083E+03 E0= -.96906083E+03  d E =-.173684-103
  in kB     -11.05875   -23.22220   -11.43832     0.04344    -0.23701     0.07583
  largest force 28.9 meV/Å
point 17
DAV:  39    -0.969060863242E+03   -0.25354E-05   -0.17034E-05  6040   0.329E-02
   1 F= -.96906086E+03 E0= -.96906086E+03  d E =-.501042E-32
  in kB     -11.22379   -23.53650   -11.55311     0.02594    -0.24995     0.08417
  largest force 17.2 meV/Å
point 18
DAV:  14    -0.969060886019E+03    0.29433E-05   -0.51609E-06  4128   0.314E-02
   1 F= -.96906089E+03 E0= -.96906089E+03  d E =-.751266E-23
  in kB     -11.14640   -23.47317   -11.43683     0.02807    -0.24675     0.08976
  largest force 15.2 meV/Å
point 19
DAV:  14    -0.969060963061E+03   -0.29246E-06   -0.26404E-06  3592   0.220E-02
   1 F= -.96906096E+03 E0= -.96906096E+03  d E =-.134190E-17
  in kB     -11.12785   -23.43164   -11.42011     0.03312    -0.24722     0.04988
  largest force 35.8 meV/Å
point 20
DAV:  14    -0.969060724401E+03    0.19674E-05   -0.38891E-06  4192   0.276E-02
   1 F= -.96906072E+03 E0= -.96906072E+03  d E =-.798204E-14
  in kB     -11.12670   -23.56009   -11.49193     0.02853    -0.18666     0.04036
  largest force 53.5 meV/Å
point 21
DAV:  14    -0.969060957031E+03    0.28028E-05   -0.28151E-06  3792   0.314E-02
   1 F= -.96906096E+03 E0= -.96906096E+03  d E =-.267913E-11
  in kB     -11.12889   -23.46395   -11.45091     0.03145    -0.23178     0.05732
  largest force 12.8 meV/Å
point 22
DAV:  14    -0.969060903279E+03    0.29338E-06   -0.25017E-06  3224   0.200E-02
   1 F= -.96906090E+03 E0= -.96906090E+03  d E =-.153822-119
  in kB     -11.22319   -23.64880   -11.56442     0.03019    -0.21334     0.03357
  largest force 10.8 meV/Å
point 23
DAV:  14    -0.969060536629E+03   -0.39025E-06   -0.58888E-06  4032   0.255E-02
   1 F= -.96906054E+03 E0= -.96906054E+03  d E =-.465284-116
  in kB     -10.99225   -23.59351   -11.33397     0.02244    -0.20639     0.01097
  largest force 11.3 meV/Å
point 24
DAV:  14    -0.969060855077E+03   -0.52877E-06   -0.46071E-06  3864   0.197E-02
   1 F= -.96906086E+03 E0= -.96906086E+03  d E =-.396501-112
  in kB     -11.11847   -23.58704   -11.46860     0.02790    -0.21514     0.02931
  largest force 26.3 meV/Å
point 25
DAV:  14    -0.969060887618E+03   -0.24200E-07   -0.18626E-06  3184   0.230E-02
   1 F= -.96906089E+03 E0= -.96906089E+03  d E =-.200051-108
  in kB     -11.00910   -23.47021   -11.36702     0.02695    -0.22262     0.04534
  largest force 22.9 meV/Å
point 26
DAV:  18    -0.969061117481E+03   -0.23239E-07   -0.62890E-06  3784   0.224E-02
   1 F= -.96906112E+03 E0= -.96906112E+03  d E =-.343261-106
  in kB     -11.37210   -23.67785   -11.77042     0.03327    -0.21693     0.06474
  largest force 125.8 meV/Å
point 27
DAV:  14    -0.969060956761E+03   -0.18002E-06   -0.18771E-06  3328   0.206E-02
   1 F= -.96906096E+03 E0= -.96906096E+03  d E =-.263883-105
  in kB     -11.07937   -23.42994   -11.40686     0.03339    -0.23254     0.05752
  largest force 36.2 meV/Å
point 28
DAV:  14    -0.969060957810E+03   -0.34939E-07   -0.34383E-07  2968   0.971E-03
   1 F= -.96906096E+03 E0= -.96906096E+03  d E =-.259336-104
  in kB     -11.08132   -23.42986   -11.40685     0.03288    -0.23242     0.05634
  largest force 19.5 meV/Å
point 29
DAV:  15    -0.969060957250E+03    0.20196E-05   -0.11849E-05  5700   0.366E-02
   1 F= -.96906096E+03 E0= -.96906096E+03  d E =-.110568E-55
  in kB     -11.08878   -23.42911   -11.41411     0.03293    -0.22361     0.05758
  largest force 8.8 meV/Å
point 30
DAV:  14    -0.969060958029E+03   -0.99040E-07   -0.52451E-07  3600   0.115E-02
   1 F= -.96906096E+03 E0= -.96906096E+03  d E =-.824398E-25
  in kB     -11.08276   -23.42922   -11.40880     0.03211    -0.22923     0.05642
  largest force 9.1 meV/Å
```

The last point's cell, positions and forces are:

```
  volume of cell :      854.28
      direct lattice vectors                 reciprocal lattice vectors
    -7.374722600  0.000306300 -0.000911200    -0.135603948 -0.000251289  0.045458256
     0.019479700-10.488777200  0.000127800    -0.000009550 -0.095339465  0.045246644
     3.692712500  5.241177200 11.044494200    -0.000011188  0.000001082  0.090546079

 POSITION                                       TOTAL-FORCE (eV/Angst)
 -----------------------------------------------------------------------------------
     -3.51984     -2.03307     11.03394         0.001503     -0.000420      0.000689
     -3.56264      2.11669     11.03978         0.000794      0.001654      0.000425
     -5.75864     -5.19114      1.43550        -0.000204     -0.000083      0.000298
      2.41681      0.00040      9.63621         0.001014     -0.000427     -0.001164
     -2.03679      0.10292      9.62852         0.000988      0.000623     -0.000079
     -1.29195     -5.23402      1.40696         0.001177     -0.000277      0.001150
      0.16391     -0.60688     11.04372         0.001500      0.000821     -0.000433
      0.18818     -4.64584     11.04150         0.000522     -0.000298      0.000222
     -1.29909     -2.60908      9.61159         0.000643      0.001451     -0.000784
     -2.07845     -7.84917      1.49462         0.001313     -0.000530     -0.000043
     -4.99366     -7.86364      1.43766         0.000946      0.000413      0.000862
      1.59859     -2.59541      9.54805         0.000929     -0.000360     -0.000264
     -3.59821     -2.08371      3.68970        -0.000685      0.001038      0.001176
     -3.57729     -8.44404      3.67680         0.000198      0.000851      0.000769
     -2.16694      0.00209      5.11853         0.000166      0.000123      0.001031
     -4.99889     -0.00112      2.23430         0.000214      0.000518      0.001229
     -2.19421     -0.06025      2.20337         0.000509      0.000641      0.000657
     -5.05203      0.03251      5.10471        -0.000804      0.000712      0.001502
      0.08531     -0.52333      3.52434        -0.000209      0.001150      0.001915
      0.03486     -4.63589      3.66732         0.000459      0.000026      0.000498
     -1.34978     -2.61153      2.22704         0.000837      0.000166      0.002060
      1.48864     -2.55220      5.13301        -0.000134      0.000588      0.000901
     -1.33175     -2.59052      5.12678        -0.000822      0.000392      0.000568
     -5.82530     -2.59601      2.24101        -0.000807      0.002189     -0.000038
      0.08031      3.17402      7.33416        -0.000954     -0.000043     -0.000618
      0.08525     -3.19016      7.35607         0.000261      0.000720      0.000182
      1.53017     -5.25404      8.78961        -0.001437     -0.000398      0.000333
     -1.36158     -5.20435      5.92587        -0.000403      0.000301     -0.000096
      1.53617     -5.24479      5.90634         0.000139     -0.000010     -0.000719
     -1.29812     -5.24722      8.81081        -0.000189      0.001096      0.000096
     -3.58240     -5.78184      7.50870        -0.000750      0.000220      0.000037
     -3.65193      0.59484      7.36725         0.000111     -0.000344      0.000048
     -5.02820      2.65208      5.90475        -0.000530     -0.000126     -0.000499
     -2.14557      2.63729      8.77497        -0.000545      0.001254      0.000737
      2.33798      2.64165      8.80293         0.000154      0.000398     -0.000510
     -2.20886      2.69796      5.89228        -0.000187      0.000092     -0.000128
      0.01259      1.48158      5.26359        -0.000966      0.000515      0.001417
     -5.82962     -6.74895      3.61495        -0.002468     -0.002044      0.001027
     -3.67248     -3.73676      5.83552        -0.000712      0.001603      0.000969
     -2.12386     -1.49310      7.43754        -0.001612     -0.000783     -0.000885
     -3.69088     -3.77786      1.81277        -0.001629     -0.005365     -0.001060
     -5.37204     -1.39885      0.05308        -0.003569     -0.006754     -0.004973
     -3.59467      1.35526      9.20437        -0.000593      0.000179      0.000346
      0.12019     -3.91426      1.81793        -0.000772      0.000110     -0.000918
     -1.66632     -6.59622      0.00028         0.000072      0.000342     -0.000432
     -5.39360     -6.56373      0.00808         0.001074     -0.000264      0.000204
     -3.55592     -9.13914      1.83480        -0.000184      0.000526      0.000519
     -3.59991      1.33084      5.52386         0.000943     -0.000419      0.000356
     -5.42166     -1.29325      3.69172         0.000559     -0.000027      0.001407
     -1.76518     -1.32325      3.69745        -0.000250      0.001177      0.000358
      0.10174     -3.91638      5.51710         0.000501     -0.000154      0.000697
      0.12829     -3.89798      9.19727         0.000164     -0.000372     -0.001194
     -1.70861     -6.53609      7.34586         0.002114     -0.001164     -0.000215
      1.92437     -6.57269      7.34845        -0.000890      0.000293     -0.001191
     -0.20281      1.63522     10.00825         0.001428     -0.002813     -0.002561
     -2.48175     -1.68922      0.14554         0.003645     -0.000514     -0.001997
      0.06708      0.40428      1.28431        -0.003008      0.000519     -0.000708
     -3.64569     -4.92759      9.74338         0.000140     -0.000396     -0.001601
     -2.51583     -5.96186      3.54562         0.000037      0.001539     -0.001459
      1.15102     -0.67381      7.56361         0.000259      0.000145     -0.000114
 -----------------------------------------------------------------------------------
    total drift:                               -0.003818      0.009619     -0.023836
```

Strain 2 reversed is ε₂ = −1%.

```
point 1
DAV:  12    -0.969049025870E+03   -0.16291E-05   -0.16873E-05  4928   0.419E-02
   1 F= -.96904903E+03 E0= -.96904903E+03  d E =-.321389E-41
  in kB       8.86584    22.86328     8.71566     0.09284     0.08175    -0.09000
  largest force 85.7 meV/Å
point 2
DAV:  25    -0.969058449235E+03    0.28951E-05   -0.32383E-06  3680   0.226E-02
   1 F= -.96905845E+03 E0= -.96905845E+03  d E =-.164494E-30
  in kB       7.20107    19.32957     7.39753    -0.09888     0.11787    -0.39275
  largest force 94.0 meV/Å
point 3
DAV:  56    -0.969031329292E+03    0.11459E-05   -0.19097E-06  3632   0.196E-02
   1 F= -.96903133E+03 E0= -.96903133E+03  d E =-.167003E-13
  in kB       4.77810    14.30069     5.65075    -0.24239     0.09848    -1.27260
  largest force 241.1 meV/Å
point 4
DAV:  12    -0.969058433978E+03   -0.22074E-06   -0.21370E-05  5696   0.400E-02
   1 F= -.96905843E+03 E0= -.96905843E+03  d E =-.977221E-90
  in kB       6.87899    19.04479     7.03862    -0.11847     0.12837    -0.35862
  largest force 20.4 meV/Å
point 5
DAV:  12    -0.969058803963E+03    0.13758E-05   -0.10568E-05  4968   0.301E-02
   1 F= -.96905880E+03 E0= -.96905880E+03  d E =-.581990E-18
  in kB       6.98548    19.24334     7.20359    -0.05696     0.16311    -0.28266
  largest force 11.6 meV/Å
point 6
DAV:  17    -0.969056012104E+03   -0.14505E-05   -0.96764E-06  5128   0.247E-02
   1 F= -.96905601E+03 E0= -.96905601E+03  d E =-.343461E-22
  in kB       7.13018    19.73245     7.41285     0.00726     0.15077    -0.01691
  largest force 45.3 meV/Å
point 7
DAV:  23    -0.969058712157E+03    0.11682E-06   -0.18898E-05  5832   0.339E-02
   1 F= -.96905871E+03 E0= -.96905871E+03  d E =-.130871E-16
  in kB       6.73228    19.05979     6.99305    -0.06913     0.15247    -0.20358
  largest force 49.5 meV/Å
point 8
DAV:  14    -0.969058210046E+03   -0.18174E-05   -0.47551E-06  4496   0.209E-02
   1 F= -.96905821E+03 E0= -.96905821E+03  d E =-.586411E-15
  in kB       7.07377    19.46012     7.33480    -0.10988     0.13850    -0.04664
  largest force 46.3 meV/Å
point 9
DAV:  16    -0.969058635796E+03   -0.14347E-06   -0.48339E-06  3536   0.249E-02
   1 F= -.96905864E+03 E0= -.96905864E+03  d E =-.699041E-14
  in kB       7.03996    19.36200     7.29167    -0.07485     0.15138    -0.18487
  largest force 19.3 meV/Å
point 10
DAV:  14    -0.969058462664E+03   -0.21826E-06   -0.20642E-06  3328   0.171E-02
   1 F= -.96905846E+03 E0= -.96905846E+03  d E =-.281275E-13
  in kB       7.03606    19.39554     7.26706    -0.11257     0.15651    -0.11123
  largest force 29.7 meV/Å
point 11
DAV:  14    -0.969058599038E+03   -0.26301E-06   -0.21099E-06  3112   0.169E-02
   1 F= -.96905860E+03 E0= -.96905860E+03  d E =-.884654E-13
  in kB       7.05899    19.39706     7.30064    -0.08632     0.15405    -0.15720
  largest force 34.9 meV/Å
point 12
DAV:  14    -0.969058609371E+03   -0.18941E-06   -0.18699E-06  3328   0.181E-02
   1 F= -.96905861E+03 E0= -.96905861E+03  d E =-.140819E-12
  in kB       7.02842    19.36099     7.25000    -0.08336     0.16591    -0.17263
  largest force 33.5 meV/Å
point 13
DAV:  14    -0.969058637332E+03   -0.50684E-07   -0.13409E-06  3088   0.164E-02
   1 F= -.96905864E+03 E0= -.96905864E+03  d E =-.338628E-12
  in kB       7.03322    19.36970     7.24808    -0.08545     0.15306    -0.16283
  largest force 20.9 meV/Å
point 14
DAV:  14    -0.969058624961E+03   -0.16762E-06   -0.16521E-06  3160   0.171E-02
   1 F= -.96905862E+03 E0= -.96905862E+03  d E =-.567876E-12
  in kB       7.01156    19.37723     7.22237    -0.07570     0.14967    -0.14881
  largest force 22.4 meV/Å
point 15
DAV:  15    -0.969058473965E+03   -0.40205E-06   -0.44208E-06  3456   0.210E-02
   1 F= -.96905847E+03 E0= -.96905847E+03  d E =-.605579E-12
  in kB       6.95334    19.36107     7.16136    -0.05549     0.14611    -0.14085
  largest force 49.2 meV/Å
point 16
DAV:  14    -0.969058610011E+03    0.35916E-06   -0.13381E-06  2944   0.223E-02
   1 F= -.96905861E+03 E0= -.96905861E+03  d E =-.112144E-11
  in kB       7.02041    19.39289     7.23255    -0.06409     0.15218    -0.15257
  largest force 25.9 meV/Å
point 17
DAV:  14    -0.969058660028E+03   -0.85362E-07   -0.90557E-07  3064   0.154E-02
   1 F= -.96905866E+03 E0= -.96905866E+03  d E =-.132709E-11
  in kB       7.05286    19.39225     7.29505    -0.07331     0.15887    -0.16422
  largest force 26.3 meV/Å
point 18
DAV:  14    -0.969058598583E+03    0.91677E-09   -0.23909E-06  3280   0.234E-02
   1 F= -.96905860E+03 E0= -.96905860E+03  d E =-.160000E-11
  in kB       7.08596    19.37257     7.35953    -0.08989     0.15831    -0.15857
  largest force 41.5 meV/Å
point 19
DAV:  14    -0.969058645325E+03    0.10825E-06   -0.17634E-06  3416   0.191E-02
   1 F= -.96905865E+03 E0= -.96905865E+03  d E =-.150624E-11
  in kB       7.02712    19.35732     7.28981    -0.09060     0.16291    -0.15645
  largest force 25.5 meV/Å
point 20
DAV:  16    -0.969058802194E+03   -0.45614E-06   -0.97421E-06  5208   0.262E-02
   1 F= -.96905880E+03 E0= -.96905880E+03  d E =-.303894E-11
  in kB       7.02205    19.26965     7.24932    -0.05404     0.16206    -0.29923
  largest force 25.9 meV/Å
point 21
DAV:  14    -0.969058803095E+03   -0.41138E-07   -0.41153E-07  3088   0.918E-03
   1 F= -.96905880E+03 E0= -.96905880E+03  d E =-.333983E-11
  in kB       7.03848    19.29126     7.26518    -0.05228     0.16496    -0.29316
  largest force 10.1 meV/Å
```

The last point's cell, positions and forces are:

```
  volume of cell :      837.36
      direct lattice vectors                 reciprocal lattice vectors
    -7.374722600  0.000300300 -0.000911200    -0.135603948 -0.000256366  0.045458256
     0.019479700-10.281078600  0.000127800    -0.000009551 -0.097265515  0.045246645
     3.692712500  5.137391600 11.044494200    -0.000011188  0.000001104  0.090546079

 POSITION                                       TOTAL-FORCE (eV/Angst)
 -----------------------------------------------------------------------------------
     -3.53119     -2.02013     11.03903         0.000690     -0.001364     -0.003273
     -3.56666      2.09354     11.04091         0.002083     -0.003285      0.000188
     -5.76873     -5.09757      1.43443        -0.000374     -0.000275      0.000458
      2.39977     -0.00012      9.64161         0.000807     -0.000826      0.000476
     -2.04998      0.08008      9.62480        -0.000041     -0.001186      0.000611
     -1.30678     -5.12719      1.40258         0.000500     -0.001731     -0.000730
     -3.54017     -5.74105     -0.00023         0.000422      0.000777      0.002735
     -3.50060     -9.69637      0.00216        -0.000052      0.001068     -0.000576
     -1.31937     -2.57688      9.61019        -0.000830      0.000833     -0.000207
     -2.07456     -7.69511      1.50942         0.001013     -0.001262     -0.000189
     -5.01161     -7.72113      1.44328        -0.000254      0.000172     -0.000163
      1.60396     -2.55083      9.54163         0.000590      0.000316     -0.001382
     -3.60076     -2.06170      3.69472         0.000176     -0.000179      0.000990
     -3.57839     -8.26406      3.68318         0.000806     -0.000367      0.000791
     -2.16107      0.00249      5.12891         0.000684     -0.000812      0.000004
     -4.99792     -0.00830      2.23187         0.000283      0.001182      0.001062
     -2.19239     -0.05462      2.21305        -0.000845     -0.001250     -0.001157
     -5.06340      0.03516      5.10619        -0.001520      0.003085     -0.000433
      0.08376     -0.50023      3.51704        -0.000089     -0.000887      0.000129
      0.01872     -4.56753      3.67057         0.000074     -0.001124      0.000304
     -1.35064     -2.56294      2.22958        -0.001920     -0.000617      0.000444
      1.48366     -2.49853      5.13900        -0.000250      0.000408      0.001107
     -1.33590     -2.54160      5.13191        -0.000176      0.000347      0.000658
     -5.82646     -2.55639      2.24719        -0.001033     -0.000268      0.001295
      0.07878      3.08425      7.33962        -0.000017     -0.000385     -0.002541
      0.09133     -3.11594      7.35859         0.000684      0.000120     -0.000743
      1.52773     -5.16194      8.79946         0.001839      0.002571     -0.000840
     -1.36919     -5.09808      5.93425        -0.001124      0.000652     -0.000663
      1.54044     -5.14156      5.90651         0.000100      0.000255      0.000059
     -1.29491     -5.15636      8.82202         0.000375      0.001673     -0.002166
     -3.58313     -5.65381      7.52364         0.000260      0.000065     -0.000949
     -3.67120      0.55605      7.36911        -0.000241     -0.000923     -0.000360
     -5.03292      2.59805      5.90526         0.001516      0.000531     -0.001294
     -2.14275      2.56668      8.77099         0.000116      0.000575      0.000448
      2.33722      2.57630      8.80102         0.001493     -0.001944     -0.003165
     -2.21459      2.64704      5.89427        -0.000096     -0.000135     -0.000982
     -0.00015      1.50727      5.19548         0.000610      0.001919     -0.003038
     -5.78159     -6.60475      3.61740         0.003263      0.001396     -0.001480
     -3.68415     -3.61721      5.88656         0.000736      0.000285     -0.000811
     -2.08455     -1.46094      7.43629         0.000389     -0.001487      0.001481
     -3.70028     -3.68368      1.74666         0.000908     -0.009345      0.003534
     -5.32402     -1.38124      0.06520        -0.007182      0.001968     -0.001765
     -3.59255      1.31414      9.21060        -0.000296      0.003180      0.004472
      0.11506     -3.84307      1.81840        -0.000352      0.001789     -0.004169
     -1.67536     -6.47704      0.00242         0.001916     -0.000801      0.000027
     -5.40696     -6.44594      0.00756        -0.000344      0.000661      0.000419
     -3.55598     -8.95738      1.84300         0.000196     -0.000643     -0.002878
     -3.60225      1.30051      5.52736         0.000584      0.000053     -0.002485
     -5.42327     -1.27133      3.69028         0.000933     -0.000119     -0.003198
     -1.76968     -1.29875      3.69846         0.000164     -0.001021     -0.002650
      0.09982     -3.84127      5.52062         0.001281     -0.000043     -0.001146
      0.12976     -3.82359      9.19835         0.001724     -0.002797      0.000507
     -1.71043     -6.41182      7.35257         0.002666     -0.000301      0.003273
      1.92244     -6.44601      7.35264        -0.001377      0.000339      0.005437
     -0.16900      1.61283      9.94699        -0.001807      0.003002      0.003431
     -2.41910     -1.65939      0.12530        -0.007266     -0.000777      0.006907
      0.06416      0.39542      1.28334         0.000943      0.007704      0.002220
     -3.63088     -4.81809      9.74929        -0.002241     -0.007142      0.002159
     -2.51541     -5.78158      3.55970         0.000164      0.002509     -0.001224
      1.14731     -0.59326      7.54287        -0.001260      0.003861      0.001030
 -----------------------------------------------------------------------------------
    total drift:                               -0.007814     -0.006004      0.005462
```

Strain 3 is ε₃ = 1%.

```
point 1
DAV:  14    -0.969039765622E+03   -0.13688E-05   -0.13145E-05  5328   0.393E-02
   1 F= -.96903977E+03 E0= -.96903977E+03  d E =-.202310E-27
  in kB      -9.13702   -12.76439   -31.58833    -0.20818    -0.13397    -0.34847
  largest force 152.2 meV/Å
point 2
DAV:  15    -0.969054491399E+03   -0.34955E-06   -0.38355E-06  4248   0.286E-02
   1 F= -.96905449E+03 E0= -.96905449E+03  d E =-.326673E-37
  in kB      -9.64866   -11.60656   -25.75234    -0.07430    -0.04397    -0.21267
  largest force 24.8 meV/Å
point 3
DAV:  31    -0.969053285285E+03   -0.13086E-05   -0.66988E-06  3856   0.239E-02
   1 F= -.96905329E+03 E0= -.96905329E+03  d E =-.122047E-18
  in kB      -9.71085   -11.67953   -25.40171     0.01646    -0.04680    -0.51056
  largest force 69.1 meV/Å
point 4
DAV:  17    -0.969055074348E+03   -0.14632E-05   -0.77103E-06  4144   0.253E-02
   1 F= -.96905507E+03 E0= -.96905507E+03  d E =-.444138E-14
  in kB      -9.57305   -11.55100   -25.77170    -0.03298    -0.04192    -0.28131
  largest force 43.5 meV/Å
point 5
DAV:  18    -0.969054703784E+03    0.21464E-05   -0.43652E-06  3592   0.207E-02
   1 F= -.96905470E+03 E0= -.96905470E+03  d E =-.217941E-12
  in kB      -9.96185   -11.98409   -26.25019     0.01695    -0.04421    -0.38331
  largest force 55.7 meV/Å
point 6
DAV:  14    -0.969055141259E+03    0.13818E-05   -0.54498E-06  3976   0.259E-02
   1 F= -.96905514E+03 E0= -.96905514E+03  d E =-.273029E-11
  in kB      -9.54312   -11.61077   -25.93134    -0.03053    -0.04375    -0.29104
  largest force 10.0 meV/Å
point 7
DAV:  14    -0.969055292830E+03   -0.17106E-06   -0.16879E-06  3376   0.165E-02
   1 F= -.96905529E+03 E0= -.96905529E+03  d E =-.904710E-11
  in kB      -9.55551   -11.59453   -25.90419    -0.05971    -0.03581    -0.30892
  largest force 41.9 meV/Å
point 8
DAV:  14    -0.969055151504E+03   -0.83368E-07   -0.11708E-05  4576   0.228E-02
   1 F= -.96905515E+03 E0= -.96905515E+03  d E =-.171852-126
  in kB      -9.75468   -11.84958   -26.03967    -0.05763    -0.02583    -0.41358
  largest force 41.2 meV/Å
point 9
DAV:  14    -0.969054705945E+03   -0.22773E-05   -0.66881E-06  4208   0.269E-02
   1 F= -.96905471E+03 E0= -.96905471E+03  d E =-.201720-125
  in kB      -9.62624   -11.85282   -25.92364    -0.05343    -0.01092    -0.52106
  largest force 35.9 meV/Å
point 10
DAV:  14    -0.969055151741E+03    0.21288E-05   -0.92150E-06  4568   0.296E-02
   1 F= -.96905515E+03 E0= -.96905515E+03  d E =-.619252E-26
  in kB     -10.10994   -12.19086   -26.49897    -0.03046    -0.03311    -0.29300
  largest force 9.7 meV/Å
point 11
DAV:  14    -0.969055178906E+03   -0.19433E-06   -0.25361E-06  3784   0.221E-02
   1 F= -.96905518E+03 E0= -.96905518E+03  d E =-.151225E-32
  in kB      -9.57295   -11.65097   -25.91856    -0.08204    -0.02832    -0.31395
  largest force 25.9 meV/Å
point 12
DAV:  15    -0.969055160910E+03   -0.33308E-06   -0.41494E-06  4128   0.250E-02
   1 F= -.96905516E+03 E0= -.96905516E+03  d E =-.784978E-22
  in kB      -9.62218   -11.67340   -25.94682    -0.07617    -0.07415    -0.39669
  largest force 41.8 meV/Å
point 13
DAV:  21    -0.969053966756E+03   -0.28948E-05   -0.25590E-05  6768   0.350E-02
   1 F= -.96905397E+03 E0= -.96905397E+03  d E =-.156773E-14
  in kB      -9.44181   -11.29671   -25.76142    -0.11843     0.04229     0.00216
  largest force 76.3 meV/Å
point 14
DAV:  20    -0.969055246744E+03    0.12315E-05   -0.42714E-06  3792   0.263E-02
   1 F= -.96905525E+03 E0= -.96905525E+03  d E =-.205828-123
  in kB      -9.81596   -11.85837   -26.18046    -0.06798    -0.05601    -0.34110
  largest force 58.2 meV/Å
point 15
DAV:  14    -0.969055042362E+03   -0.29361E-05   -0.16958E-05  5880   0.309E-02
   1 F= -.96905504E+03 E0= -.96905504E+03  d E =-.260277-113
  in kB      -9.64852   -11.63447   -26.00862    -0.06185     0.00869    -0.22856
  largest force 27.2 meV/Å
point 16
DAV:  15    -0.969055279645E+03    0.23909E-06   -0.53877E-06  3864   0.245E-02
   1 F= -.96905528E+03 E0= -.96905528E+03  d E =-.282319-107
  in kB      -9.59145   -11.62699   -25.94090    -0.06471    -0.04707    -0.32656
  largest force 30.5 meV/Å
point 17
DAV:  14    -0.969055246540E+03    0.17140E-05   -0.15918E-06  3296   0.271E-02
   1 F= -.96905525E+03 E0= -.96905525E+03  d E =-.233627-106
  in kB      -9.63907   -11.61356   -25.96198    -0.08555    -0.03859    -0.28344
  largest force 7.8 meV/Å
point 18
DAV:  14    -0.969055063714E+03    0.35536E-07   -0.25515E-06  3696   0.229E-02
   1 F= -.96905506E+03 E0= -.96905506E+03  d E =-.779228-105
  in kB      -9.57386   -11.51517   -25.90173    -0.09584    -0.04968    -0.19935
  largest force 53.1 meV/Å
point 19
DAV:  14    -0.969055263453E+03    0.21969E-05   -0.23200E-06  3712   0.299E-02
   1 F= -.96905526E+03 E0= -.96905526E+03  d E =-.361299-105
  in kB      -9.57467   -11.58149   -25.90188    -0.07229    -0.03417    -0.27790
  largest force 18.9 meV/Å
point 20
DAV:  14    -0.969055245624E+03   -0.11659E-06   -0.11705E-06  3304   0.134E-02
   1 F= -.96905525E+03 E0= -.96905525E+03  d E =-.397819-105
  in kB      -9.58546   -11.56820   -25.90971    -0.08346    -0.03876    -0.28931
  largest force 23.8 meV/Å
point 21
DAV:  39    -0.969055224116E+03   -0.27367E-05   -0.41505E-06  4184   0.290E-02
   1 F= -.96905522E+03 E0= -.96905522E+03  d E =-.100079E-22
  in kB      -8.49223   -10.44378   -24.79412    -0.10401    -0.05362    -0.27817
  largest force 25.7 meV/Å
point 22
DAV:  14    -0.969055245795E+03   -0.54395E-07   -0.68904E-07  3376   0.106E-02
   1 F= -.96905525E+03 E0= -.96905525E+03  d E =-.281465E-15
  in kB      -9.58151   -11.56421   -25.90466    -0.08480    -0.03801    -0.29048
  largest force 8.2 meV/Å
point 23
DAV:  14    -0.969055246390E+03   -0.21464E-07   -0.17262E-07  3328   0.472E-03
   1 F= -.96905525E+03 E0= -.96905525E+03  d E =-.265384E-12
  in kB      -9.59421   -11.57674   -25.91779    -0.08437    -0.03856    -0.29003
  largest force 7.6 meV/Å
```

The last point's cell, positions and forces are:

```
  volume of cell :      854.28
      direct lattice vectors                 reciprocal lattice vectors
    -7.374722600  0.000303300 -0.000920300    -0.135603948 -0.000253802  0.045008174
     0.019479700-10.384927900  0.000129100    -0.000009551 -0.096292859  0.044798658
     3.692712500  5.189284400 11.154939100    -0.000011187  0.000001093  0.089649583

 POSITION                                       TOTAL-FORCE (eV/Angst)
 -----------------------------------------------------------------------------------
     -3.52603     -2.02940     11.14695        -0.002401      0.000016     -0.001235
     -3.56843      2.09925     11.15106        -0.000605     -0.001272      0.000118
     -5.76532     -5.14351      1.44245        -0.001686     -0.001296      0.000150
      2.41039     -0.00197      9.74067        -0.000622      0.000164     -0.000005
     -2.04280      0.09472      9.73133        -0.001011     -0.000086      0.000494
     -1.29849     -5.18357      1.41295        -0.000999      0.000595      0.000303
     -3.53498     -5.78864      0.00194        -0.002181      0.000036     -0.000426
     -3.51141     -9.79024      0.00019         0.000057     -0.000390      0.000205
     -1.30599     -2.58700      9.71079        -0.002039     -0.000918      0.000053
     -2.07837     -7.77604      1.50427        -0.001194     -0.000047     -0.000245
     -5.00102     -7.78684      1.45173        -0.000815     -0.000871     -0.000398
      1.59850     -2.57575      9.65165        -0.000611     -0.000059     -0.000025
     -3.60303     -2.07421      3.72382         0.000783      0.000006     -0.000365
     -3.56943     -8.36108      3.71571        -0.000737     -0.000335      0.000045
     -2.16778     -0.00199      5.16789         0.000211     -0.000075      0.000217
     -5.00612     -0.00066      2.26092         0.001088     -0.000781     -0.000284
     -2.19613     -0.06109      2.23184         0.001192      0.000024     -0.001078
     -5.05908      0.03307      5.14746         0.000293      0.000093     -0.000082
      0.07999     -0.51247      3.55241        -0.000588     -0.000348     -0.000586
      0.02452     -4.59848      3.70522        -0.000495     -0.000355     -0.000080
     -1.35633     -2.59175      2.25605         0.001093      0.000458      0.000898
      1.48413     -2.52987      5.17211         0.000099     -0.000588      0.000011
     -1.33582     -2.56637      5.17511        -0.000138     -0.000038      0.000056
     -5.82906     -2.57375      2.26698         0.000365     -0.000279      0.000410
      0.07712      3.12866      7.41145         0.000139     -0.000042      0.000440
      0.09471     -3.16053      7.43087        -0.000598     -0.000350      0.000212
      1.52877     -5.20996      8.87970        -0.001395      0.000808     -0.000373
     -1.36664     -5.15353      5.99567        -0.000501      0.000203      0.000399
      1.53515     -5.19632      5.97225        -0.000547      0.000227      0.000225
     -1.30281     -5.19733      8.89705        -0.000924      0.000733      0.000255
     -3.58576     -5.71848      7.59408         0.000286      0.000498     -0.000106
     -3.66310      0.57971      7.44157        -0.000462     -0.000157      0.000257
     -5.03121      2.62591      5.96835        -0.000056     -0.000516      0.000049
     -2.14511      2.60589      8.86233         0.000204     -0.001306     -0.000175
      2.33302      2.60503      8.88302        -0.000889      0.000047      0.000655
     -2.21281      2.66704      5.96689        -0.000519      0.000104     -0.000032
      0.00692      1.49752      5.27909        -0.000289     -0.001858      0.003153
     -5.76827     -6.65900      3.65329        -0.000388     -0.001105      0.000789
     -3.67776     -3.67723      5.91531        -0.000595      0.000811      0.001402
     -2.07347     -1.46331      7.51122         0.002855      0.001536     -0.000180
     -3.69778     -3.73366      1.79268         0.000911      0.006963     -0.000683
     -5.36559     -1.39076      0.06695         0.004697      0.005993      0.000575
     -3.59447      1.33619      9.29986        -0.002128      0.000858      0.000636
      0.11553     -3.87845      1.83570        -0.000691     -0.000055     -0.000898
     -1.67299     -6.53765      0.00037         0.004707     -0.005392     -0.000125
     -5.40081     -6.50536      0.00808         0.003689     -0.000093     -0.002282
     -3.55862     -9.04824      1.85782         0.000914      0.001543     -0.001577
     -3.60220      1.31499      5.57881        -0.000601      0.000209      0.000685
     -5.42666     -1.28163      3.72476        -0.000922      0.000001     -0.001528
     -1.76987     -1.31329      3.73368        -0.000732     -0.000858      0.000708
      0.09918     -3.87972      5.57570        -0.000196     -0.000454      0.002055
      0.12745     -3.86151      9.28896         0.000345     -0.000588     -0.001667
     -1.71251     -6.47395      7.42491         0.002021      0.001412      0.001118
      1.92173     -6.51120      7.42516         0.000506      0.000704     -0.001840
     -0.19154      1.63224     10.09054        -0.000487     -0.000791      0.000831
     -2.46038     -1.66587      0.14844        -0.002219      0.001210     -0.002068
      0.05652      0.38859      1.28748         0.001972      0.002060      0.001916
     -3.64475     -4.89200      9.84853         0.001300     -0.003899      0.000126
     -2.48112     -5.86469      3.58182         0.000825     -0.000874     -0.000111
      1.18124     -0.62519      7.63208         0.000710     -0.001236     -0.000993
 -----------------------------------------------------------------------------------
    total drift:                                0.005805      0.011461     -0.012557
```

Strain 3 reversed is ε₃ = −1%.

```
point 1
DAV:  21    -0.969033399951E+03    0.17751E-05   -0.96974E-06  5152   0.292E-02
   1 F= -.96903340E+03 E0= -.96903340E+03  d E =-.450361E-40
  in kB       5.79103     9.57126    29.93820     0.26911     0.13865     0.05161
  largest force 176.1 meV/Å
point 2
DAV:  13    -0.969049542942E+03   -0.57703E-06   -0.20913E-05  5416   0.448E-02
   1 F= -.96904954E+03 E0= -.96904954E+03  d E =-.303287E-17
  in kB       5.15250     7.02340    22.45878     0.09757    -0.00754     0.19270
  largest force 26.9 meV/Å
point 3
DAV:  24    -0.969049499809E+03    0.66037E-06   -0.84648E-06  3768   0.233E-02
   1 F= -.96904950E+03 E0= -.96904950E+03  d E =-.259195E-25
  in kB       5.04196     6.60366    22.06164     0.17071    -0.03711    -0.06025
  largest force 23.4 meV/Å
point 4
DAV:  15    -0.969050041659E+03    0.44347E-06   -0.61027E-06  4400   0.322E-02
   1 F= -.96905004E+03 E0= -.96905004E+03  d E =-.328785E-24
  in kB       5.18199     7.01166    22.54056     0.09530     0.13262     0.12230
  largest force 21.6 meV/Å
point 5
DAV:  16    -0.969050092606E+03   -0.11077E-05   -0.70211E-06  4536   0.256E-02
   1 F= -.96905009E+03 E0= -.96905009E+03  d E =-.534130E-23
  in kB       5.20910     7.10111    22.68223     0.07090    -0.03193    -0.08507
  largest force 76.0 meV/Å
point 6
DAV:  21    -0.969047500309E+03   -0.84382E-06   -0.23826E-06  3600   0.209E-02
   1 F= -.96904750E+03 E0= -.96904750E+03  d E =-.640069E-21
  in kB       5.21916     7.26831    22.47456     0.08347    -0.20751    -0.26853
  largest force 74.9 meV/Å
point 7
DAV:  21    -0.969050228345E+03   -0.63393E-06   -0.23417E-05  6456   0.460E-02
   1 F= -.96905023E+03 E0= -.96905023E+03  d E =-.324672E-18
  in kB       5.33688     7.07741    22.49261     0.08507    -0.01341    -0.08338
  largest force 28.2 meV/Å
point 8
DAV:  31    -0.969050238458E+03   -0.31968E-06   -0.38917E-06  4136   0.249E-02
   1 F= -.96905024E+03 E0= -.96905024E+03  d E =-.144766E-19
  in kB       5.12432     6.86877    22.28667     0.08050    -0.01063    -0.07783
  largest force 23.6 meV/Å
point 9
DAV:  15    -0.969050280375E+03   -0.11520E-05   -0.61161E-06  4424   0.305E-02
   1 F= -.96905028E+03 E0= -.96905028E+03  d E =-.123149E-37
  in kB       5.19791     7.08043    22.58729     0.12640     0.05277     0.19285
  largest force 13.5 meV/Å
point 10
DAV:  14    -0.969050445907E+03   -0.14955E-06   -0.26138E-06  3592   0.222E-02
   1 F= -.96905045E+03 E0= -.96905045E+03  d E =-.592877E-31
  in kB       5.23707     7.06083    22.57374     0.10201     0.04371     0.06851
  largest force 32.1 meV/Å
point 11
DAV:  14    -0.969050151134E+03    0.12800E-06   -0.21750E-06  3664   0.202E-02
   1 F= -.96905015E+03 E0= -.96905015E+03  d E =-.258323E-26
  in kB       5.18681     7.11636    22.51139     0.06152     0.12200     0.25480
  largest force 26.6 meV/Å
point 12
DAV:  15    -0.969050436331E+03    0.19141E-05   -0.15355E-05  4808   0.279E-02
   1 F= -.96905044E+03 E0= -.96905044E+03  d E =-.228094E-22
  in kB       5.21377     7.05829    22.56235     0.09414     0.04404     0.10913
  largest force 13.5 meV/Å
point 13
DAV:  14    -0.969050387585E+03    0.11107E-06   -0.17808E-06  3216   0.208E-02
   1 F= -.96905039E+03 E0= -.96905039E+03  d E =-.845281E-20
  in kB       5.20706     7.11634    22.53772     0.08072     0.06220     0.15598
  largest force 26.9 meV/Å
point 14
DAV:  15    -0.969050239989E+03   -0.10947E-06   -0.51202E-06  3488   0.202E-02
   1 F= -.96905024E+03 E0= -.96905024E+03  d E =-.225932E-17
  in kB       5.20128     7.16555    22.50847     0.07306     0.06432     0.17815
  largest force 16.6 meV/Å
point 15
DAV:  14    -0.969050359646E+03   -0.50016E-06   -0.51800E-06  3192   0.199E-02
   1 F= -.96905036E+03 E0= -.96905036E+03  d E =-.191664E-15
  in kB       5.19086     7.11962    22.50578     0.08104     0.05942     0.16252
  largest force 22.5 meV/Å
point 16
DAV:  14    -0.969050355573E+03   -0.28749E-06   -0.26660E-06  3264   0.187E-02
   1 F= -.96905036E+03 E0= -.96905036E+03  d E =-.151024E-13
  in kB       5.19008     7.10566    22.50850     0.09188     0.01357     0.13279
  largest force 18.6 meV/Å
point 17
DAV:  14    -0.969050336204E+03    0.32275E-06   -0.18914E-06  3328   0.194E-02
   1 F= -.96905034E+03 E0= -.96905034E+03  d E =-.326842E-12
  in kB       5.20460     7.10592    22.53559     0.10840    -0.03920     0.10642
  largest force 25.7 meV/Å
point 18
DAV:  14    -0.969049659868E+03    0.12292E-06   -0.19004E-06  3712   0.222E-02
   1 F= -.96904966E+03 E0= -.96904966E+03  d E =-.120673E-11
  in kB       5.30563     7.18209    22.69227     0.10747     0.01318     0.17960
  largest force 88.3 meV/Å
point 19
DAV:  14    -0.969050282170E+03   -0.14259E-05   -0.54219E-06  4240   0.342E-02
   1 F= -.96905028E+03 E0= -.96905028E+03  d E =-.477735E-39
  in kB       5.22033     7.10487    22.61107     0.12154     0.04948     0.19050
  largest force 14.9 meV/Å
point 20
DAV:  15    -0.969050284127E+03   -0.81514E-06   -0.34716E-06  4168   0.293E-02
   1 F= -.96905028E+03 E0= -.96905028E+03  d E =-.263254E-17
  in kB       5.24511     7.12399    22.45416     0.11037    -0.03178    -0.02229
  largest force 26.0 meV/Å
point 21
DAV:  14    -0.969050280053E+03   -0.17551E-05   -0.16938E-05  5592   0.245E-02
   1 F= -.96905028E+03 E0= -.96905028E+03  d E =-.102339E-30
  in kB       5.20698     7.08807    22.59622     0.12372     0.04780     0.19290
  largest force 28.1 meV/Å
point 22
DAV:  14    -0.969050282022E+03   -0.44864E-07   -0.43901E-07  3328   0.109E-02
   1 F= -.96905028E+03 E0= -.96905028E+03  d E =-.140725E-18
  in kB       5.22781     7.10918    22.61480     0.12376     0.04796     0.18945
  largest force 17.8 meV/Å
point 23
DAV:  14    -0.969050282917E+03    0.89782E-06   -0.12202E-05  5290   0.339E-02
   1 F= -.96905028E+03 E0= -.96905028E+03  d E =-.435403-115
  in kB       5.22306     7.10482    22.61194     0.12163     0.04810     0.18912
  largest force 15.9 meV/Å
point 24
DAV:  14    -0.969050282272E+03   -0.54191E-07   -0.54923E-07  3720   0.125E-02
   1 F= -.96905028E+03 E0= -.96905028E+03  d E =-.650660E-47
  in kB       5.22543     7.10741    22.61330     0.12373     0.04863     0.18810
  largest force 13.8 meV/Å
```

The last point's cell, positions and forces are:

```
  volume of cell :      837.36
      direct lattice vectors                 reciprocal lattice vectors
    -7.374722600  0.000303300 -0.000902100    -0.135603948 -0.000253802  0.045917430
     0.019479700-10.384927900  0.000126500    -0.000009551 -0.096292860  0.045703681
     3.692712500  5.189284400 10.934049300    -0.000011188  0.000001093  0.091460685

 POSITION                                       TOTAL-FORCE (eV/Angst)
 -----------------------------------------------------------------------------------
     -3.51982     -2.02347     10.92593         0.000762     -0.000896      0.000861
     -3.56266      2.11199     10.92962         0.001655     -0.000777     -0.001013
     -5.75867     -5.14250      1.42759         0.000117     -0.000940     -0.001534
      2.41106     -0.00084      9.53590         0.000736     -0.000430     -0.000008
     -2.03988      0.09171      9.52194         0.000940      0.000241     -0.001362
     -1.29409     -5.18173      1.39732        -0.000394     -0.000871     -0.001684
     -3.52885     -5.79819     -0.00020         0.000571     -0.000628     -0.000670
      0.19469     -4.60721     10.93284         0.000944      0.002488     -0.000422
     -1.30554     -2.59294      9.51076         0.001050     -0.001374      0.002116
     -2.06897     -7.77350      1.49704        -0.000455      0.000474     -0.000079
     -4.99908     -7.79443      1.42855        -0.001018     -0.000633     -0.000911
      1.60766     -2.57440      9.43976        -0.000094     -0.000222     -0.000284
     -3.59680     -2.06987      3.65874         0.000231      0.000675      0.000354
     -3.58330     -8.34559      3.64367        -0.001522     -0.000075      0.000132
     -2.16114      0.00590      5.07900        -0.000181      0.000091     -0.000123
     -4.99389     -0.00233      2.20918         0.001959     -0.002405     -0.002184
     -2.19115     -0.05674      2.18180        -0.000866      0.000937      0.000210
     -5.05692      0.03486      5.06471        -0.000048      0.001563     -0.000119
      0.08800     -0.51091      3.49094        -0.000937      0.000178      0.000772
      0.03140     -4.60563      3.63198        -0.000523      0.000992      0.001467
     -1.34547     -2.58589      2.20213         0.000256      0.000960     -0.000104
      1.48861     -2.52183      5.09848        -0.001325      0.000172     -0.000387
     -1.33277     -2.56678      5.08330         0.000916     -0.000908      0.000282
     -5.82385     -2.57450      2.21882        -0.000365     -0.001186      0.003835
      0.07977      3.12946      7.26386         0.000032      0.001077     -0.000122
      0.08357     -3.14388      7.28335        -0.001352      0.000425     -0.000006
      1.52636     -5.20849      8.70896         0.003992     -0.000096      0.002858
     -1.36485     -5.14908      5.86264        -0.000792      0.000098      0.000404
      1.53954     -5.19200      5.84027        -0.000556     -0.000673      0.001368
     -1.29532     -5.19866      8.73172         0.008232     -0.006262     -0.001189
     -3.58241     -5.71844      7.43789        -0.002785     -0.002400      0.000127
     -3.65671      0.57112      7.29493        -0.001586      0.000314      0.000410
     -5.03096      2.62322      5.84063        -0.000108      0.000030      0.000667
     -2.14475      2.60312      8.68654        -0.000022     -0.000188     -0.000109
      2.34018      2.60930      8.71925         0.001261      0.000385      0.000002
     -2.21119      2.67792      5.82105         0.000425     -0.000068     -0.000650
      0.00425      1.48966      5.18213        -0.000901     -0.000029     -0.002277
     -5.84692     -6.69930      3.57673        -0.001965      0.002544      0.001844
     -3.67986     -3.68248      5.80163        -0.001339      0.002603     -0.005294
     -2.14485     -1.49947      7.36512        -0.002250      0.001908     -0.002004
     -3.69559     -3.73559      1.76749        -0.000253      0.001755      0.001849
     -5.33807     -1.38933      0.05124        -0.002270     -0.000042      0.002070
     -3.59114      1.33397      9.11505        -0.001013      0.001422      0.000068
      0.12111     -3.87787      1.80026        -0.003539     -0.001374      0.000773
     -1.66471     -6.53699      0.00151        -0.000195      0.000226      0.004415
     -5.39558     -6.50100      0.00708         0.001975      0.000575      0.003737
     -3.55176     -9.04838      1.81971         0.000228      0.002285      0.001113
     -3.59975      1.31645      5.47198         0.001345     -0.001188      0.001940
     -5.41892     -1.28173      3.65742        -0.001268      0.001000      0.001270
     -1.76492     -1.30921      3.66205         0.001241     -0.001002     -0.001280
      0.10239     -3.87782      5.46197         0.002614     -0.001542      0.001223
      0.13110     -3.85994      9.10630        -0.007577      0.000209     -0.002071
     -1.70786     -6.47210      7.27358        -0.002100     -0.000380     -0.000044
      1.92330     -6.50962      7.27568         0.000275      0.000632     -0.003499
     -0.17704      1.61983      9.86247         0.000876      0.000128     -0.002092
     -2.44603     -1.68137      0.13180         0.000553     -0.001454      0.001403
      0.07841      0.42652      1.28265         0.000029     -0.007298     -0.009846
     -3.64018     -4.86244      9.64649         0.007794      0.010847      0.003330
     -2.54848     -5.87681      3.52000         0.002079     -0.002340      0.001599
      1.11508     -0.63916      7.47704        -0.003487      0.000446     -0.001131
 -----------------------------------------------------------------------------------
    total drift:                               -0.002081      0.003568     -0.002234
```

Strain 4 is ε₄ = 1.5%.

```
point 1
DAV:  15    -0.969048052970E+03   -0.35226E-06   -0.29180E-05  6504   0.391E-02
   1 F= -.96904805E+03 E0= -.96904805E+03  d E =-.210962E-41
  in kB      -2.28170    -2.23237    -2.04273     0.10400   -17.25258     0.04003
  largest force 273.3 meV/Å
point 2
DAV:  35    -0.969066857828E+03    0.41543E-06   -0.50504E-06  4168   0.262E-02
   1 F= -.96906686E+03 E0= -.96906686E+03  d E =-.120927E-36
  in kB      -2.23215    -2.46391    -2.31715     0.04855   -11.88780     0.36000
  largest force 63.8 meV/Å
point 3
DAV:   5    -0.969062205300E+03    0.12828E-05   -0.53201E-06  3904   0.369E-02
   1 F= -.96906221E+03 E0= -.96906221E+03  d E =-.369075E-36
  in kB      -2.30848    -2.63102    -2.37845     0.14786   -11.05372    -0.55425
  largest force 78.4 meV/Å
point 4
DAV:  28    -0.969067410644E+03   -0.40514E-06   -0.12457E-06  3904   0.202E-02
   1 F= -.96906741E+03 E0= -.96906741E+03  d E =-.130003E-19
  in kB       0.47518     0.30959     0.46961     0.03658   -11.93947     0.36537
  largest force 50.2 meV/Å
point 5
DAV:  19    -0.969064961199E+03   -0.47716E-06   -0.33042E-06  3976   0.189E-02
   1 F= -.96906496E+03 E0= -.96906496E+03  d E =-.728181E-26
  in kB      -2.62100    -2.69797    -2.80702     0.18533   -12.40552    -0.01977
  largest force 70.1 meV/Å
point 6
DAV:  20    -0.969068175109E+03    0.68118E-07   -0.95488E-06  4840   0.354E-02
   1 F= -.96906818E+03 E0= -.96906818E+03  d E =-.165736E-16
  in kB      -2.58852    -2.70406    -2.55356     0.05462   -11.96859     0.24974
  largest force 81.3 meV/Å
point 7
DAV:  19    -0.969067040103E+03    0.17054E-05   -0.25256E-06  3464   0.284E-02
   1 F= -.96906704E+03 E0= -.96906704E+03  d E =-.205143E-13
  in kB      -3.17364    -3.20060    -2.97486     0.05302   -12.03351     0.12424
  largest force 219.2 meV/Å
point 8
DAV:  15    -0.969067981594E+03   -0.17176E-05   -0.24049E-05  6688   0.340E-02
   1 F= -.96906798E+03 E0= -.96906798E+03  d E =-.494400E-12
  in kB      -2.31696    -2.33373    -2.16919     0.11626   -11.95424     0.24466
  largest force 51.5 meV/Å
point 9
DAV:  14    -0.969068222787E+03   -0.42462E-07   -0.14062E-06  3520   0.164E-02
   1 F= -.96906822E+03 E0= -.96906822E+03  d E =-.802885E-11
  in kB      -2.46853    -2.56371    -2.42225     0.07415   -11.97112     0.26549
  largest force 19.1 meV/Å
point 10
DAV:  14    -0.969068365335E+03   -0.16726E-06   -0.16767E-06  3136   0.179E-02
   1 F= -.96906837E+03 E0= -.96906837E+03  d E =-.403170-125
  in kB      -2.49681    -2.54933    -2.38553     0.09090   -11.96966     0.27699
  largest force 32.8 meV/Å
point 11
DAV:  16    -0.969068405587E+03    0.69941E-06   -0.19857E-06  3280   0.198E-02
   1 F= -.96906841E+03 E0= -.96906841E+03  d E =-.293743-122
  in kB      -2.49832    -2.51748    -2.35568     0.11510   -11.96664     0.28147
  largest force 21.5 meV/Å
point 12
DAV:  14    -0.969068355404E+03    0.96654E-07   -0.11816E-06  3424   0.170E-02
   1 F= -.96906836E+03 E0= -.96906836E+03  d E =-.452464-119
  in kB      -2.55023    -2.50039    -2.41589     0.09247   -11.99340     0.30823
  largest force 19.8 meV/Å
point 13
DAV:  17    -0.969068600079E+03   -0.33184E-06   -0.26918E-06  3904   0.270E-02
   1 F= -.96906860E+03 E0= -.96906860E+03  d E =-.160296E-50
  in kB      -0.16398    -0.19186    -0.26885     0.06895   -12.00897     0.26916
  largest force 31.4 meV/Å
point 14
DAV:  44    -0.969068072975E+03   -0.24710E-05   -0.13411E-05  5152   0.300E-02
   1 F= -.96906807E+03 E0= -.96906807E+03  d E =-.299089E-22
  in kB      -2.92108    -2.87021    -2.80925     0.20639   -12.25063     0.02945
  largest force 305.1 meV/Å
point 15
DAV:  23    -0.969068399627E+03    0.11329E-05   -0.16992E-05  4936   0.384E-02
   1 F= -.96906840E+03 E0= -.96906840E+03  d E =-.219576E-11
  in kB      -2.65174    -2.56484    -2.47588     0.11722   -12.12531     0.23133
  largest force 37.7 meV/Å
point 16
DAV:  76    -0.969068479274E+03    0.81811E-06   -0.54025E-06  4152   0.496E-02
   1 F= -.96906848E+03 E0= -.96906848E+03  d E =-.222150E-25
  in kB      -2.22819    -2.16721    -2.09999     0.10472   -12.02259     0.28578
  largest force 19.0 meV/Å
point 17
DAV:  35    -0.969068193567E+03   -0.11559E-05   -0.16867E-05  4872   0.259E-02
   1 F= -.96906819E+03 E0= -.96906819E+03  d E =-.389513E-15
  in kB      -2.27906    -2.45859    -2.24974     0.14392   -12.13790    -0.04473
  largest force 79.6 meV/Å
point 18
DAV:  22    -0.969068565520E+03    0.41624E-06   -0.24043E-05  6840   0.410E-02
   1 F= -.96906857E+03 E0= -.96906857E+03  d E =-.476352E-12
  in kB      -2.47920    -2.53232    -2.37730     0.08316   -11.98031     0.25644
  largest force 20.7 meV/Å
point 19
DAV:  14    -0.969068494780E+03    0.26084E-05   -0.60705E-06  3968   0.252E-02
   1 F= -.96906849E+03 E0= -.96906849E+03  d E =-.142754E-11
  in kB      -2.42371    -2.53838    -2.36353     0.08918   -12.01681     0.23535
  largest force 16.4 meV/Å
point 20
DAV:  14    -0.969068518904E+03   -0.47803E-07   -0.22381E-06  3520   0.197E-02
   1 F= -.96906852E+03 E0= -.96906852E+03  d E =-.107024E-10
  in kB      -2.41262    -2.46996    -2.38515     0.12149   -12.08880     0.20309
  largest force 37.6 meV/Å
point 21
DAV:  15    -0.969068613942E+03    0.10354E-05   -0.64916E-06  4056   0.267E-02
   1 F= -.96906861E+03 E0= -.96906861E+03  d E =-.125873-122
  in kB      -2.48208    -2.58346    -2.43599     0.09990   -12.03506     0.19028
  largest force 28.2 meV/Å
point 22
DAV:  74    -0.969068534543E+03    0.34658E-06   -0.53727E-05  4544   0.812E-02
   1 F= -.96906853E+03 E0= -.96906853E+03  d E =-.365597E-13
  in kB      -2.73419    -2.90682    -2.73272     0.07371   -12.01833     0.24256
  largest force 29.9 meV/Å
point 23
DAV:  15    -0.969068389590E+03   -0.75431E-06   -0.16500E-05  5752   0.284E-02
   1 F= -.96906839E+03 E0= -.96906839E+03  d E =-.451961E-12
  in kB      -2.39089    -2.55911    -2.36840     0.08067   -11.98126     0.03090
  largest force 30.9 meV/Å
point 24
DAV:  14    -0.969068555448E+03    0.22408E-05   -0.15632E-05  5216   0.293E-02
   1 F= -.96906856E+03 E0= -.96906856E+03  d E =-.160388E-11
  in kB      -2.43214    -2.52936    -2.40732     0.09237   -12.00427     0.21302
  largest force 23.3 meV/Å
point 25
DAV:  25    -0.969068459162E+03   -0.71812E-06   -0.67459E-06  4560   0.246E-02
   1 F= -.96906846E+03 E0= -.96906846E+03  d E =-.495251E-11
  in kB      -2.34391    -2.52893    -2.34449     0.15786   -12.10419     0.04281
  largest force 110.7 meV/Å
point 26
DAV:  15    -0.969067512053E+03   -0.23589E-05   -0.25504E-05  6232   0.334E-02
   1 F= -.96906751E+03 E0= -.96906751E+03  d E =-.249748-126
  in kB      -2.57611    -2.70714    -2.48209     0.09596   -11.96099     0.14198
  largest force 32.8 meV/Å
point 27
DAV:  15    -0.969068636430E+03   -0.21058E-05   -0.27160E-05  6960   0.384E-02
   1 F= -.96906864E+03 E0= -.96906864E+03  d E =-.911204E-11
  in kB      -2.48455    -2.63938    -2.46871     0.14455   -12.07732     0.08927
  largest force 19.2 meV/Å
point 28
DAV:  16    -0.969068526793E+03   -0.61837E-06   -0.96746E-06  4952   0.272E-02
   1 F= -.96906853E+03 E0= -.96906853E+03  d E =-.533693-126
  in kB      -2.44005    -2.65938    -2.38976     0.11247   -12.04265     0.08488
  largest force 27.8 meV/Å
point 29
DAV:  15    -0.969068797648E+03    0.13712E-05   -0.18733E-05  5376   0.266E-02
   1 F= -.96906880E+03 E0= -.96906880E+03  d E =-.375717-126
  in kB      -2.44502    -2.61396    -2.40421     0.13013   -12.04575     0.06925
  largest force 25.7 meV/Å
point 30
DAV:  40    -0.969069138439E+03   -0.17504E-05   -0.13008E-05  5536   0.283E-02
   1 F= -.96906914E+03 E0= -.96906914E+03  d E =-.275865E-32
  in kB      -3.39803    -3.55614    -3.47237     0.07757   -12.03880     0.08945
  largest force 44.0 meV/Å
point 31
DAV:  14    -0.969067815272E+03    0.36671E-08   -0.52454E-06  4488   0.313E-02
   1 F= -.96906782E+03 E0= -.96906782E+03  d E =-.204783E-23
  in kB      -2.38224    -2.59642    -2.39943     0.12728   -12.04714     0.05914
  largest force 32.5 meV/Å
point 32
DAV:  14    -0.969068667317E+03   -0.19783E-05   -0.18498E-05  6144   0.320E-02
   1 F= -.96906867E+03 E0= -.96906867E+03  d E =-.111822E-17
  in kB      -2.45775    -2.63767    -2.47238     0.13171   -12.07235     0.06665
  largest force 24.3 meV/Å
point 33
DAV:  14    -0.969068688955E+03   -0.19443E-06   -0.18598E-06  3208   0.184E-02
   1 F= -.96906869E+03 E0= -.96906869E+03  d E =-.482527E-12
  in kB      -2.37061    -2.53010    -2.37885     0.12484   -12.08570     0.07606
  largest force 26.8 meV/Å
point 34
DAV:  14    -0.969068706769E+03   -0.60230E-07   -0.69710E-07  3136   0.112E-02
   1 F= -.96906871E+03 E0= -.96906871E+03  d E =-.632669-117
  in kB      -2.39470    -2.56102    -2.40646     0.12176   -12.09156     0.07512
  largest force 14.9 meV/Å
point 35
DAV:  14    -0.969068732337E+03   -0.75932E-07   -0.10672E-06  3088   0.126E-02
   1 F= -.96906873E+03 E0= -.96906873E+03  d E =-.355232-107
  in kB      -2.40929    -2.56756    -2.39785     0.13761   -12.08010     0.07655
  largest force 34.5 meV/Å
point 36
DAV:  14    -0.969068738301E+03   -0.76834E-08   -0.92680E-07  3064   0.170E-02
   1 F= -.96906874E+03 E0= -.96906874E+03  d E =-.226291-105
  in kB      -2.38802    -2.54750    -2.37839     0.12395   -12.07679     0.07566
  largest force 14.9 meV/Å
point 37
DAV:  14    -0.969068731704E+03   -0.96567E-07   -0.88206E-07  2992   0.110E-02
   1 F= -.96906873E+03 E0= -.96906873E+03  d E =-.111096-104
  in kB      -2.37359    -2.54717    -2.36798     0.12638   -12.07170     0.07720
  largest force 20.2 meV/Å
point 38
DAV:  14    -0.969068714033E+03   -0.10733E-06   -0.12206E-06  2944   0.220E-02
   1 F= -.96906871E+03 E0= -.96906871E+03  d E =-.432067-104
  in kB      -2.38040    -2.54305    -2.36791     0.12056   -12.07359     0.07917
  largest force 24.0 meV/Å
point 39
DAV:  14    -0.969068724679E+03   -0.59386E-07   -0.10156E-06  2944   0.139E-02
   1 F= -.96906872E+03 E0= -.96906872E+03  d E =-.140682-103
  in kB      -2.36908    -2.55143    -2.36098     0.12505   -12.07683     0.07072
  largest force 26.8 meV/Å
point 40
DAV:  20    -0.969068639256E+03    0.15312E-05   -0.95390E-06  3312   0.368E-02
   1 F= -.96906864E+03 E0= -.96906864E+03  d E =-.259079-103
  in kB      -2.49215    -2.65857    -2.47543     0.13735   -12.07510     0.08230
  largest force 20.5 meV/Å
point 41
DAV:  14    -0.969068638498E+03   -0.57276E-07   -0.55454E-07  2944   0.756E-03
   1 F= -.96906864E+03 E0= -.96906864E+03  d E =-.475263-103
  in kB      -2.39184    -2.54591    -2.37584     0.14766   -12.07676     0.08829
  largest force 17.7 meV/Å
point 42
DAV:  14    -0.969068639710E+03   -0.36535E-06   -0.54887E-06  4216   0.330E-02
   1 F= -.96906864E+03 E0= -.96906864E+03  d E =-.134339E-34
  in kB      -2.44893    -2.60098    -2.42307     0.14890   -12.07628     0.08751
  largest force 18.2 meV/Å
point 43
DAV:  14    -0.969068638768E+03   -0.51266E-07   -0.51057E-07  3520   0.134E-02
   1 F= -.96906864E+03 E0= -.96906864E+03  d E =-.135819E-16
  in kB      -2.39755    -2.55324    -2.38110     0.14736   -12.07753     0.08697
  largest force 18.5 meV/Å
point 44
DAV:  18    -0.969068731917E+03    0.58427E-06   -0.54121E-06  4890   0.222E-02
   1 F= -.96906873E+03 E0= -.96906873E+03  d E =-.329620-124
  in kB      -3.55920    -3.70561    -3.55822     0.12992   -12.05391     0.07979
  largest force 19.7 meV/Å
point 45
DAV:  14    -0.969068638544E+03   -0.51121E-07   -0.43162E-07  3600   0.896E-03
   1 F= -.96906864E+03 E0= -.96906864E+03  d E =-.876313E-64
  in kB      -2.41937    -2.57511    -2.40464     0.14678   -12.07706     0.08781
  largest force 18.7 meV/Å
point 46
DAV:  14    -0.969068638705E+03   -0.11918E-07   -0.11186E-07  3420   0.504E-03
   1 F= -.96906864E+03 E0= -.96906864E+03  d E =-.105595E-29
  in kB      -2.40137    -2.55623    -2.38504     0.14722   -12.07704     0.08760
  largest force 18.6 meV/Å
point 47
DAV:  18    -0.969068731917E+03    0.58493E-06   -0.54121E-06  4890   0.222E-02
   1 F= -.96906873E+03 E0= -.96906873E+03  d E =-.329620-124
  in kB      -3.55920    -3.70561    -3.55822     0.12992   -12.05391     0.07979
  largest force 19.7 meV/Å
point 48
DAV:  14    -0.969068638545E+03   -0.51994E-07   -0.43155E-07  3600   0.897E-03
   1 F= -.96906864E+03 E0= -.96906864E+03  d E =-.876317E-64
  in kB      -2.41937    -2.57511    -2.40464     0.14678   -12.07706     0.08781
  largest force 18.7 meV/Å
point 49
DAV:  14    -0.969068638705E+03   -0.11103E-07   -0.11179E-07  3420   0.504E-03
   1 F= -.96906864E+03 E0= -.96906864E+03  d E =-.105595E-29
  in kB      -2.40138    -2.55624    -2.38506     0.14723   -12.07704     0.08760
  largest force 18.6 meV/Å
point 50
DAV:  14    -0.969068691531E+03   -0.18762E-05   -0.18333E-05  6170   0.379E-02
   1 F= -.96906869E+03 E0= -.96906869E+03  d E =-.414926-109
  in kB      -0.82980    -0.97131    -0.82313     0.13349   -12.08976     0.07718
  largest force 19.3 meV/Å
point 51
DAV:  14    -0.969068638192E+03   -0.38366E-06   -0.53004E-07  3660   0.114E-02
   1 F= -.96906864E+03 E0= -.96906864E+03  d E =-.893808E-29
  in kB      -2.43179    -2.58820    -2.41654     0.14686   -12.07707     0.08776
  largest force 18.4 meV/Å
point 52
DAV:  14    -0.969068638639E+03   -0.13606E-07   -0.12127E-07  3480   0.542E-03
   1 F= -.96906864E+03 E0= -.96906864E+03  d E =-.772596E-38
  in kB      -2.40115    -2.55623    -2.38533     0.14682   -12.07738     0.08778
  largest force 18.4 meV/Å
point 53
DAV:  18    -0.969068731917E+03    0.58512E-06   -0.54121E-06  4890   0.222E-02
   1 F= -.96906873E+03 E0= -.96906873E+03  d E =-.329618-124
  in kB      -3.55920    -3.70561    -3.55823     0.12992   -12.05391     0.07979
  largest force 19.7 meV/Å
point 54
DAV:  14    -0.969068638546E+03   -0.51834E-07   -0.43165E-07  3600   0.896E-03
   1 F= -.96906864E+03 E0= -.96906864E+03  d E =-.876308E-64
  in kB      -2.41936    -2.57511    -2.40463     0.14677   -12.07706     0.08781
  largest force 18.7 meV/Å
point 55
DAV:  14    -0.969068638706E+03   -0.12078E-07   -0.11174E-07  3420   0.504E-03
   1 F= -.96906864E+03 E0= -.96906864E+03  d E =-.105596E-29
  in kB      -2.40138    -2.55624    -2.38505     0.14723   -12.07704     0.08760
  largest force 18.6 meV/Å
```

The last point's cell, positions and forces are:

```
  volume of cell :      845.78
      direct lattice vectors                 reciprocal lattice vectors
    -7.374722600  0.000296500 -0.000908900    -0.135603948 -0.000594772  0.045462717
     0.019479700-10.384926900 -0.077759200    -0.000009551 -0.096637646  0.045971427
     3.692712500  5.272118100 11.083413800    -0.000011187 -0.000678041  0.090551164

 POSITION                                       TOTAL-FORCE (eV/Angst)
 -----------------------------------------------------------------------------------
     -7.21580     -7.21776     -0.04577        -0.000431      0.001019     -0.000447
     -3.56491      2.18793     11.04607        -0.000085     -0.001211      0.000422
     -5.76100     -5.12684      1.38641        -0.000222     -0.001082      0.000334
      2.40673      0.07345      9.63755        -0.001292      0.000884     -0.000638
     -2.04255      0.15910      9.61742        -0.000475      0.000340     -0.000373
     -1.29368     -5.17530      1.36466        -0.000826     -0.000012      0.000600
      0.16096     -0.52073     11.02795        -0.000844      0.000100      0.001427
     -3.49489     -9.79009     -0.06538        -0.017535     -0.006054      0.001482
     -1.30263     -2.52165      9.60181         0.000546      0.001865     -0.001259
     -2.07343     -7.76444      1.44922         0.001783      0.000622     -0.000072
     -5.00358     -7.77831      1.39003        -0.000022     -0.001404      0.000108
      1.60095     -2.49839      9.52864        -0.000507     -0.001372      0.001178
     -3.60075     -2.04033      3.67349         0.001045      0.001605      0.000389
     -3.57999     -8.32240      3.61278         0.002146      0.000957      0.000067
     -2.16820      0.03664      5.12025        -0.000009      0.001274     -0.000780
     -5.00233      0.02032      2.22651         0.003350      0.000507      0.004434
     -2.18989     -0.02945      2.20756         0.004285     -0.000442     -0.006210
     -5.05437      0.06691      5.10322         0.000227      0.000841      0.000158
      0.08423     -0.47650      3.51504         0.002677      0.001281      0.000609
      0.02345     -4.57223      3.63997         0.000337     -0.000536      0.000302
     -1.34725     -2.55999      2.20956         0.000065     -0.001529      0.001953
      1.48662     -2.49097      5.11825         0.000462     -0.001072      0.001328
     -1.33614     -2.52916      5.11362         0.000407      0.001488     -0.001633
     -5.83442     -2.54969      2.22888        -0.000241      0.000783      0.001650
      0.07804      3.17704      7.36231         0.000032     -0.000096      0.000501
      0.08779     -3.10096      7.32773         0.000080     -0.001050      0.000499
      1.52500     -5.15196      8.74968         0.000247      0.000749      0.000346
     -1.37064     -5.10172      5.88884        -0.000332     -0.000341     -0.000068
      1.53903     -5.14871      5.86205        -0.000413     -0.000068     -0.000314
     -1.29417     -5.14288      8.77365         0.000034     -0.000497      0.000931
     -3.58452     -5.67227      7.47133         0.000217     -0.000234      0.000616
     -3.65729      0.62899      7.37911        -0.000194      0.000417     -0.000152
     -5.03147      2.66805      5.92826         0.000316      0.000810     -0.000534
     -2.13812      2.66103      8.79786         0.000517     -0.000331     -0.000009
      2.33195      2.66004      8.82207        -0.000694      0.000685      0.000493
     -2.21389      2.72046      5.91508         0.000348      0.000891      0.000000
      0.00158      1.53027      5.24140         0.001749     -0.000279      0.002436
     -5.80196     -6.64439      3.56531        -0.000766     -0.002281     -0.000748
     -3.67751     -3.63292      5.83275         0.001665      0.000652      0.001349
     -2.11521     -1.43373      7.42797         0.000021      0.000847     -0.000599
     -3.71445     -3.70669      1.75783        -0.005409     -0.001942      0.004846
     -5.34368     -1.39629      0.04667        -0.003767      0.001050      0.000942
     -3.58921      1.39822      9.21702        -0.000800      0.001555      0.000328
      0.11599     -3.86244      1.78683         0.002354     -0.000883      0.000734
     -1.66864     -6.53815     -0.04553        -0.003609      0.005186     -0.000586
     -5.39855     -6.50174     -0.04434        -0.002098     -0.000230     -0.000478
     -3.55561     -9.03118      1.77375         0.003709      0.001000      0.002295
     -3.60161      1.35638      5.53594         0.001236     -0.000144     -0.000379
     -5.42446     -1.24910      3.68102         0.000083     -0.003593      0.001793
     -1.76743     -1.27739      3.68702         0.000893      0.003101      0.000193
      0.09990     -3.83760      5.48937         0.000210     -0.000428     -0.000671
      0.13006     -3.79474      9.17004        -0.004267     -0.000457     -0.001550
     -1.70942     -6.42280      7.30035         0.000652      0.000770      0.000911
      1.92150     -6.46191      7.29964         0.000056     -0.000218     -0.001317
     -0.16247      1.70954      9.99367         0.000663     -0.001079     -0.007191
     -2.45226     -1.66541      0.14091         0.008173      0.004072     -0.007500
      0.07635      0.43377      1.27115         0.002054      0.002359     -0.000760
     -3.64843     -4.82737      9.69857         0.004294     -0.003042      0.002265
     -2.51644     -5.83732      3.50948        -0.001019     -0.000556     -0.001375
      1.14618     -0.58335      7.55636        -0.001077     -0.005245     -0.002274
 -----------------------------------------------------------------------------------
    total drift:                               -0.000652     -0.009043     -0.006884
```

Strain 4 reversed is ε₄ = −1.5%.

```
point 1
DAV:  13    -0.969048721080E+03    0.92972E-07   -0.10455E-05  4632   0.354E-02
   1 F= -.96904872E+03 E0= -.96904872E+03  d E =-.184283E-35
  in kB      -1.92559    -1.83519    -1.74183    -0.06194    17.17424    -0.34532
  largest force 273.1 meV/Å
point 2
DAV:  30    -0.969068263307E+03   -0.11106E-05   -0.11220E-05  5328   0.274E-02
   1 F= -.96906826E+03 E0= -.96906826E+03  d E =-.549139E-28
  in kB      -2.04840    -2.20594    -2.59809    -0.06262    11.92420    -0.52123
  largest force 42.7 meV/Å
point 3
DAV:  46    -0.969063731437E+03    0.27484E-05   -0.80070E-06  3664   0.236E-02
   1 F= -.96906373E+03 E0= -.96906373E+03  d E =-.343901E-16
  in kB      -2.04251    -2.00513    -2.35849    -0.22710    11.67027     0.21063
  largest force 65.7 meV/Å
point 4
DAV:  15    -0.969068233136E+03    0.70984E-06   -0.34485E-06  4064   0.238E-02
   1 F= -.96906823E+03 E0= -.96906823E+03  d E =-.273702E-36
  in kB      -1.97636    -2.10345    -2.51505    -0.06142    11.91530    -0.51548
  largest force 44.4 meV/Å
point 5
DAV:  23    -0.969067818204E+03    0.14038E-05   -0.20189E-06  3496   0.205E-02
   1 F= -.96906782E+03 E0= -.96906782E+03  d E =-.225269E-30
  in kB      -3.56616    -3.67630    -4.02811    -0.22785    12.26189     0.04987
  largest force 205.0 meV/Å
point 6
DAV:  23    -0.969069104063E+03   -0.24699E-05   -0.31811E-06  3568   0.222E-02
   1 F= -.96906910E+03 E0= -.96906910E+03  d E =-.249482E-22
  in kB      -1.43057    -1.51970    -1.90934    -0.09792    12.00055    -0.33584
  largest force 168.7 meV/Å
point 7
DAV:  16    -0.969068260710E+03   -0.14604E-05   -0.88502E-06  4832   0.437E-02
   1 F= -.96906826E+03 E0= -.96906826E+03  d E =-.185167E-18
  in kB      -1.83473    -1.86335    -2.29883    -0.13374    12.03698    -0.15293
  largest force 63.4 meV/Å
point 8
DAV:  15    -0.969068960394E+03    0.11772E-07   -0.20802E-06  3520   0.289E-02
   1 F= -.96906896E+03 E0= -.96906896E+03  d E =-.163043E-15
  in kB      -1.86067    -1.96392    -2.34438    -0.10834    11.97819    -0.34721
  largest force 21.4 meV/Å
point 9
DAV:  14    -0.969068686475E+03   -0.23459E-06   -0.23913E-06  3808   0.230E-02
   1 F= -.96906869E+03 E0= -.96906869E+03  d E =-.692140E-14
  in kB      -1.81004    -1.93817    -2.23111    -0.07474    12.19916    -0.36406
  largest force 37.1 meV/Å
point 10
DAV:  14    -0.969069033847E+03   -0.29925E-06   -0.33762E-06  3688   0.263E-02
   1 F= -.96906903E+03 E0= -.96906903E+03  d E =-.418310E-12
  in kB      -1.88917    -1.96712    -2.35157    -0.09339    12.01325    -0.34433
  largest force 49.4 meV/Å
point 11
DAV:  14    -0.969068694625E+03   -0.70359E-07   -0.16256E-06  3520   0.184E-02
   1 F= -.96906869E+03 E0= -.96906869E+03  d E =-.626104E-11
  in kB      -1.93804    -1.97031    -2.38022    -0.06777    12.14971    -0.40074
  largest force 37.1 meV/Å
point 12
DAV:  14    -0.969069024975E+03   -0.10782E-06   -0.14662E-06  3352   0.170E-02
   1 F= -.96906902E+03 E0= -.96906902E+03  d E =-.130533-124
  in kB      -1.86427    -1.95925    -2.32897    -0.10178    12.06346    -0.36154
  largest force 17.2 meV/Å
point 13
DAV:  14    -0.969069004463E+03   -0.15972E-06   -0.14962E-06  3256   0.189E-02
   1 F= -.96906900E+03 E0= -.96906900E+03  d E =-.117823-121
  in kB      -1.89535    -1.98032    -2.35758    -0.07790    12.05704    -0.37067
  largest force 39.8 meV/Å
point 14
DAV:  15    -0.969069025095E+03    0.39650E-06   -0.17772E-05  5672   0.653E-02
   1 F= -.96906903E+03 E0= -.96906903E+03  d E =-.142823E-43
  in kB      -1.81414    -1.91328    -2.29217    -0.09926    12.06420    -0.36401
  largest force 10.7 meV/Å
point 15
DAV:  14    -0.969068903040E+03    0.25122E-06   -0.41036E-06  4152   0.256E-02
   1 F= -.96906890E+03 E0= -.96906890E+03  d E =-.185056E-41
  in kB      -1.92304    -2.07122    -2.33975    -0.06879    12.05454    -0.33749
  largest force 43.7 meV/Å
point 16
DAV:  14    -0.969069026491E+03   -0.36656E-06   -0.47060E-06  4320   0.276E-02
   1 F= -.96906903E+03 E0= -.96906903E+03  d E =-.291438E-64
  in kB      -1.87891    -1.97745    -2.34625    -0.10129    12.06067    -0.36205
  largest force 9.6 meV/Å
point 17
DAV:  14    -0.969069024641E+03   -0.37285E-06   -0.35366E-06  3830   0.193E-02
   1 F= -.96906902E+03 E0= -.96906902E+03  d E =-.113297E-31
  in kB      -1.87982    -1.98365    -2.33960    -0.11288    12.07681    -0.26087
  largest force 14.6 meV/Å
point 18
DAV:  14    -0.969069024922E+03    0.20418E-06   -0.47195E-06  3830   0.183E-02
   1 F= -.96906902E+03 E0= -.96906902E+03  d E =-.238645E-18
  in kB      -1.88749    -2.01268    -2.37460    -0.08754    12.03042    -0.33704
  largest force 9.6 meV/Å
point 19
DAV:  14    -0.969069042166E+03    0.39113E-06   -0.15833E-06  3390   0.180E-02
   1 F= -.96906904E+03 E0= -.96906904E+03  d E =-.308988E-37
  in kB      -1.87496    -1.95603    -2.34076    -0.10494    12.06392    -0.30416
  largest force 21.2 meV/Å
point 20
DAV:  14    -0.969068983499E+03    0.23675E-06   -0.16940E-06  3510   0.170E-02
   1 F= -.96906898E+03 E0= -.96906898E+03  d E =-.113748E-30
  in kB      -1.90137    -1.95814    -2.35411    -0.08641    12.08847    -0.30291
  largest force 29.1 meV/Å
point 21
DAV:  14    -0.969068932250E+03   -0.19434E-05   -0.57092E-06  4440   0.249E-02
   1 F= -.96906893E+03 E0= -.96906893E+03  d E =-.309808E-26
  in kB      -1.89314    -1.96823    -2.39106    -0.07115    12.00160    -0.37200
  largest force 27.7 meV/Å
point 22
DAV:  14    -0.969069025083E+03   -0.80254E-07   -0.14491E-06  3540   0.181E-02
   1 F= -.96906903E+03 E0= -.96906903E+03  d E =-.104491E-23
  in kB      -1.86885    -1.97155    -2.34102    -0.10005    12.06934    -0.36416
  largest force 15.5 meV/Å
point 23
DAV:  14    -0.969069025977E+03   -0.29337E-07   -0.28276E-07  3120   0.742E-03
   1 F= -.96906903E+03 E0= -.96906903E+03  d E =-.882770E-22
  in kB      -1.87004    -1.96672    -2.33680    -0.10209    12.06497    -0.36284
  largest force 12.2 meV/Å
```

The last point's cell, positions and forces are:

```
  volume of cell :      845.78
      direct lattice vectors                 reciprocal lattice vectors
    -7.374722600  0.000310100 -0.000913500    -0.135603948  0.000087140  0.045458909
     0.019479700-10.384928900  0.078014800    -0.000009550 -0.095958907  0.044526952
     3.692712500  5.106450700 11.005574600    -0.000011188  0.000680228  0.090551180

 POSITION                                       TOTAL-FORCE (eV/Angst)
 -----------------------------------------------------------------------------------
     -3.52342     -2.11015     11.03367        -0.000472     -0.000669     -0.001263
     -7.25877     -3.08459      0.02930         0.000974      0.001979     -0.000854
     -5.76428     -5.16018      1.48358         0.000072      0.000880     -0.000968
      2.41394     -0.07566      9.63973         0.000094     -0.001008     -0.002534
     -2.04209      0.02420      9.63471        -0.001145     -0.001470     -0.000896
     -1.29850     -5.19157      1.44627        -0.001750      0.003361     -0.001131
     -3.53275     -5.79545      0.05524        -0.000663      0.001166     -0.001938
      0.18883     -4.68563     11.07019         0.001471     -0.000108     -0.004619
     -1.31028     -2.66279      9.62155        -0.002575     -0.003975     -0.004631
     -2.07643     -7.78255      1.55449        -0.000160      0.001975     -0.001287
     -4.99795     -7.80304      1.49203         0.002220      0.002708     -0.004275
      1.60503     -2.64789      9.55874         0.001115     -0.001035     -0.001390
     -3.60061     -2.10433      3.71070         0.003188      0.000754      0.001089
     -3.57498     -8.38535      3.74767         0.000928      0.000305      0.001488
     -2.16184     -0.03410      5.12919         0.001509      0.001680      0.001223
     -4.99689     -0.02743      2.23845        -0.000518      0.000767     -0.000680
     -2.19924     -0.08684      2.21080         0.002811      0.001097      0.001685
     -5.06376      0.00303      5.10703         0.002431      0.000448      0.003873
      0.08227     -0.54753      3.52648        -0.000399     -0.001115     -0.002375
      0.03150     -4.63010      3.69803        -0.000432     -0.000691     -0.002807
     -1.35536     -2.61659      2.24828         0.002532      0.002290     -0.002898
      1.48384     -2.55814      5.15358         0.001609      0.000759     -0.000864
     -1.33404     -2.60467      5.14648         0.001328      0.001242     -0.000324
     -5.81907     -2.60010      2.25811        -0.001299     -0.000294     -0.001437
      0.08067      3.08118      7.31258        -0.000720      0.000068      0.000383
      0.08916     -3.20329      7.38670        -0.000389      0.000316      0.000803
      1.53430     -5.26484      8.84026        -0.001127      0.001861     -0.000112
     -1.36021     -5.20140      5.97040        -0.000149      0.000763      0.001515
      1.53621     -5.23802      5.95181         0.000327     -0.000245     -0.001082
     -1.29841     -5.25778      8.85803        -0.001742      0.002806      0.001862
     -3.58109     -5.76402      7.56138         0.003233      0.003244     -0.001457
     -3.66571      0.52228      7.35780         0.000460      0.000060     -0.003188
     -5.02980      2.58276      5.88153         0.001290     -0.001834     -0.000574
     -2.15041      2.54591      8.75127         0.000986      0.001082     -0.000685
      2.34210      2.55598      8.78209        -0.000375     -0.001949     -0.001767
     -2.20976      2.62355      5.87294        -0.000293      0.000382     -0.000929
      0.00918      1.45942      5.21492        -0.002285     -0.001393     -0.002420
     -5.81047     -6.71084      3.66692        -0.002807      0.000475     -0.000566
     -3.68099     -3.72730      5.88256        -0.001056      0.003028     -0.001175
     -2.10430     -1.52974      7.44899         0.000092     -0.000653      0.000542
     -3.67899     -3.75284      1.80013         0.004463     -0.004361     -0.003457
     -5.35592     -1.38368      0.07015        -0.006026     -0.000738     -0.001651
     -3.59692      1.27173      9.19808         0.000686     -0.002802      0.003592
      0.11963     -3.89437      1.84932        -0.000224      0.000951      0.003840
      2.02385     -1.43095     11.05284        -0.001561      0.003044      0.009194
     -5.39824     -6.50632      0.06005        -0.003551      0.000180      0.011667
     -3.55621     -9.06495      1.90447        -0.008441     -0.001541      0.003879
     -3.60116      1.27480      5.51598         0.000235      0.000339     -0.000200
     -5.42227     -1.31358      3.70063         0.002779      0.002541     -0.003098
     -1.76886     -1.34610      3.71077        -0.004883     -0.004956      0.003860
      0.10127     -3.91982      5.54862         0.000699      0.000134      0.000391
      0.13101     -3.92660      9.22470         0.005812     -0.006112      0.005782
     -1.70952     -6.52473      7.39824        -0.002798     -0.004986     -0.003255
      1.92526     -6.55764      7.40218         0.001294      0.004643      0.007036
     -0.20499      1.53975      9.96020         0.000417     -0.004853      0.000070
     -2.45476     -1.67941      0.13450         0.000898     -0.002508     -0.001925
      0.04838      0.36383      1.29490         0.002070      0.005468     -0.004436
     -3.62405     -4.91466      9.79407        -0.005504     -0.003890      0.003386
     -2.51400     -5.90593      3.59042         0.002713      0.003389      0.001031
      1.14661     -0.67883      7.55215         0.002606     -0.002998      0.000955
 -----------------------------------------------------------------------------------
    total drift:                               -0.008246     -0.000055      0.002207
```

Strain 5 is ε₅ = 1.5%.

```
point 1
DAV:  17    -0.969072424611E+03   -0.24264E-05   -0.23983E-05  6592   0.437E-02
   1 F= -.96907242E+03 E0= -.96907242E+03  d E =-.717022E-36
  in kB      -2.52931    -2.42716    -2.67703    -0.12752     0.14868   -11.00691
  largest force 67.4 meV/Å
point 2
DAV:  88    -0.969074697218E+03    0.15088E-05   -0.94792E-06  4192   0.314E-02
   1 F= -.96907470E+03 E0= -.96907470E+03  d E =-.831422-118
  in kB      -2.44149    -1.81586    -2.55520    -0.36495     0.41499    -8.76932
  largest force 125.3 meV/Å
point 3
DAV:  21    -0.969079987358E+03    0.36997E-06   -0.15898E-06  3520   0.182E-02
   1 F= -.96907999E+03 E0= -.96907999E+03  d E =-.463295-120
  in kB      -4.93814    -4.40177    -4.83449    -0.32004     0.15325    -9.07141
  largest force 238.5 meV/Å
point 4
DAV:  54    -0.969061749811E+03   -0.43618E-06   -0.53760E-06  4072   0.218E-02
   1 F= -.96906175E+03 E0= -.96906175E+03  d E =-.876844-116
  in kB      -2.72843    -2.16415    -2.88991    -0.16966    -0.38640    -9.79216
  largest force 163.0 meV/Å
point 5
DAV:  66    -0.969079090297E+03   -0.59604E-05   -0.43644E-05  4816   0.863E-02
   1 F= -.96907909E+03 E0= -.96907909E+03  d E =-.148874E-28
  in kB      -2.40687    -1.55741    -2.03394    -0.21519     0.11784    -9.51040
  largest force 183.0 meV/Å
point 6
DAV:  36    -0.969079574400E+03   -0.61889E-06   -0.47649E-06  4168   0.211E-02
   1 F= -.96907957E+03 E0= -.96907957E+03  d E =-.609814E-36
  in kB      -3.00800    -2.41044    -2.95538    -0.29268     0.14473    -9.02830
  largest force 40.7 meV/Å
point 7
DAV:  19    -0.969079602156E+03   -0.11116E-05   -0.12062E-05  5104   0.241E-02
   1 F= -.96907960E+03 E0= -.96907960E+03  d E =-.241735E-24
  in kB      -2.67378    -2.06030    -2.67034    -0.34944     0.25115    -9.04725
  largest force 23.2 meV/Å
point 8
DAV:  15    -0.969079893084E+03   -0.16811E-05   -0.10419E-05  4896   0.343E-02
   1 F= -.96907989E+03 E0= -.96907989E+03  d E =-.349761E-19
  in kB      -2.59368    -1.98748    -2.67438    -0.32196     0.15459    -9.16853
  largest force 19.6 meV/Å
point 9
DAV:  14    -0.969080017046E+03   -0.85491E-06   -0.30069E-06  3880   0.369E-02
   1 F= -.96908002E+03 E0= -.96908002E+03  d E =-.741712E-15
  in kB      -2.68446    -2.03415    -2.66806    -0.33253     0.20567    -9.10326
  largest force 39.6 meV/Å
point 10
DAV:  64    -0.969008669923E+03    0.53324E-06   -0.21521E-06  3136   0.204E-02
   1 F= -.96900867E+03 E0= -.96900867E+03  d E =-.329367-101
  in kB      -3.98458    -2.89022    -2.99745    -0.44088     0.51144    -8.11707
  largest force 286.6 meV/Å
point 11
DAV:  28    -0.969079898323E+03   -0.88000E-06   -0.12876E-05  5272   0.325E-02
   1 F= -.96907990E+03 E0= -.96907990E+03  d E =-.887495E-36
  in kB      -2.57790    -1.98038    -2.66915    -0.32069     0.15724    -9.16956
  largest force 12.0 meV/Å
point 12
DAV:  14    -0.969079917756E+03   -0.48050E-06   -0.21569E-06  3904   0.355E-02
   1 F= -.96907992E+03 E0= -.96907992E+03  d E =-.329246E-25
  in kB      -2.65781    -2.02282    -2.67202    -0.33882     0.17880    -9.11205
  largest force 24.0 meV/Å
point 13
DAV:  31    -0.969017820843E+03   -0.18372E-05   -0.28426E-05  6920   0.325E-02
   1 F= -.96901782E+03 E0= -.96901782E+03  d E =-.455163E-11
  in kB      -3.79460    -2.97618    -3.17166    -0.45430     0.24845    -8.67379
  largest force 325.6 meV/Å
point 14
DAV:  40    -0.969079684662E+03   -0.20061E-05   -0.65614E-06  3896   0.258E-02
   1 F= -.96907968E+03 E0= -.96907968E+03  d E =-.993312E-12
  in kB      -2.55782    -2.02970    -2.55280    -0.31715     0.14340    -9.14083
  largest force 139.2 meV/Å
point 15
DAV:  14    -0.969079865970E+03    0.78583E-06   -0.24687E-06  3616   0.224E-02
   1 F= -.96907987E+03 E0= -.96907987E+03  d E =-.354027E-11
  in kB      -2.72384    -2.08007    -2.70518    -0.34130     0.19113    -9.08171
  largest force 18.2 meV/Å
point 16
DAV:  14    -0.969079920472E+03   -0.20918E-06   -0.19962E-06  3304   0.214E-02
   1 F= -.96907992E+03 E0= -.96907992E+03  d E =-.138411-126
  in kB      -2.73313    -2.13713    -2.68965    -0.31424     0.17623    -9.11804
  largest force 40.5 meV/Å
point 17
DAV:  14    -0.969079874810E+03   -0.92870E-06   -0.10450E-05  4312   0.228E-02
   1 F= -.96907987E+03 E0= -.96907987E+03  d E =-.328254-124
  in kB      -2.69919    -2.17590    -2.63741    -0.28447     0.15702    -9.18485
  largest force 19.7 meV/Å
point 18
DAV:  15    -0.969079619005E+03    0.34575E-07   -0.21587E-05  5272   0.267E-02
   1 F= -.96907962E+03 E0= -.96907962E+03  d E =-.249010-122
  in kB      -2.58587    -2.20341    -2.59147    -0.27767     0.15592    -9.34742
  largest force 58.0 meV/Å
point 19
DAV:  15    -0.969079877457E+03    0.25170E-06   -0.26574E-06  3360   0.231E-02
   1 F= -.96907988E+03 E0= -.96907988E+03  d E =-.173734-120
  in kB      -2.68299    -2.19410    -2.67809    -0.29520     0.14918    -9.22029
  largest force 37.4 meV/Å
point 20
DAV:  15    -0.969079937654E+03    0.17560E-06   -0.72409E-06  4512   0.329E-02
   1 F= -.96907994E+03 E0= -.96907994E+03  d E =-.717678E-41
  in kB      -2.49815    -1.90496    -2.57998    -0.30866     0.15467    -9.16760
  largest force 17.0 meV/Å
point 21
DAV:  14    -0.969079880733E+03    0.17759E-06   -0.16520E-06  3880   0.233E-02
   1 F= -.96907988E+03 E0= -.96907988E+03  d E =-.863545E-16
  in kB      -2.65578    -1.96447    -2.67947    -0.35659     0.19818    -9.08116
  largest force 25.3 meV/Å
point 22
DAV:  14    -0.969079891547E+03    0.26838E-06   -0.33363E-06  3912   0.232E-02
   1 F= -.96907989E+03 E0= -.96907989E+03  d E =-.245239E-33
  in kB      -2.58811    -1.97674    -2.66568    -0.32608     0.15521    -9.16636
  largest force 38.8 meV/Å
point 23
DAV:  14    -0.969079893659E+03   -0.65804E-07   -0.64536E-07  3328   0.123E-02
   1 F= -.96907989E+03 E0= -.96907989E+03  d E =-.628008E-27
  in kB      -2.56823    -1.96078    -2.64873    -0.32225     0.15490    -9.16789
  largest force 31.5 meV/Å
point 24
DAV:  32    -0.969079955461E+03   -0.26077E-05   -0.54253E-06  4560   0.259E-02
   1 F= -.96907996E+03 E0= -.96907996E+03  d E =-.400744E-35
  in kB      -3.32545    -2.76188    -3.46784    -0.28761     0.19352    -9.17695
  largest force 27.0 meV/Å
point 25
DAV:  14    -0.969079894007E+03   -0.70548E-07   -0.71083E-07  3540   0.965E-03
   1 F= -.96907989E+03 E0= -.96907989E+03  d E =-.386121E-22
  in kB      -2.56031    -1.95457    -2.64140    -0.32012     0.15553    -9.16924
  largest force 13.1 meV/Å
point 26
DAV:  14    -0.969079894266E+03   -0.16240E-07   -0.16614E-07  3360   0.594E-03
   1 F= -.96907989E+03 E0= -.96907989E+03  d E =-.831994E-42
  in kB      -2.56574    -1.96023    -2.64750    -0.31993     0.15561    -9.16892
  largest force 14.8 meV/Å
```

The last point's cell, positions and forces are:

```
  volume of cell :      845.78
      direct lattice vectors                 reciprocal lattice vectors
    -7.374729400  0.000303300 -0.056221600    -0.135952533 -0.000253802  0.046477900
     0.019480700-10.384927900  0.000273900    -0.000348920 -0.096292860  0.045249261
     3.775546200  5.189284400 11.072189500    -0.000690322  0.000001093  0.090551256

 POSITION                                       TOTAL-FORCE (eV/Angst)
 -----------------------------------------------------------------------------------
     -3.43838     -2.02555     11.00437         0.000795      0.001084     -0.001424
     -3.48140      2.10308     11.01040        -0.000920     -0.001046     -0.000353
     -5.75609     -5.15196      1.39228        -0.002243     -0.001082     -0.001286
      2.49195     -0.00432      9.65596         0.001955     -0.001889      0.000131
     -1.95929      0.10265      9.61217         0.004061     -0.001721     -0.000356
     -1.28978     -5.18054      1.39653        -0.002339     -0.000885      0.002707
     -3.53017     -5.79395     -0.02297        -0.000975      0.003296     -0.000518
      0.27487     -4.60021     11.03809        -0.007975     -0.005814      0.000242
     -1.22578     -2.58080      9.59546         0.001233      0.002966     -0.000893
     -2.06168     -7.77801      1.47769        -0.002167      0.001030     -0.000761
     -4.99540     -7.79824      1.39885        -0.002262     -0.002122      0.000928
      1.67936     -2.57253      9.55044         0.001607     -0.001164     -0.001742
     -3.56843     -2.07582      3.65956        -0.000979     -0.000881      0.000086
     -3.54768     -8.35599      3.64715         0.000535      0.001175      0.000908
     -2.12469      0.00307      5.09851        -0.000659      0.001056     -0.000181
     -4.97717     -0.00319      2.19220         0.001706      0.003588      0.003755
     -2.17664     -0.06801      2.17564         0.003411      0.000850     -0.000946
     -5.01332      0.02677      5.06538        -0.000713     -0.000819      0.004296
      0.11417     -0.50937      3.51813        -0.003232      0.000300      0.000057
      0.05474     -4.60251      3.66615        -0.000072     -0.001302     -0.000824
     -1.32593     -2.58788      2.21724         0.000652     -0.002694      0.002382
      1.52399     -2.52830      5.13535        -0.000321     -0.000890      0.001513
     -1.29488     -2.56353      5.11767        -0.001987      0.001609      0.000665
     -5.80056     -2.57765      2.18773         0.002675     -0.000857     -0.002617
      0.13290      3.13409      7.33357         0.000796      0.000550     -0.001098
      0.14907     -3.15041      7.35245         0.000571      0.000202      0.000556
      1.59424     -5.20237      8.79327        -0.003231     -0.001389     -0.000540
     -1.32358     -5.14385      5.91994        -0.000331      0.001651      0.002560
      1.58414     -5.19459      5.91058         0.000615     -0.000060     -0.001963
     -1.23542     -5.19568      8.80374         0.000802     -0.003150      0.000319
     -3.52930     -5.71983      7.48450         0.001654     -0.001458     -0.000528
     -3.59917      0.57817      7.33778        -0.000692     -0.000802     -0.000767
     -4.98496      2.62096      5.86380         0.000024     -0.000965     -0.000203
     -2.08013      2.60622      8.75107        -0.002471      0.000875     -0.000121
      2.39676      2.60748      8.81830        -0.001489     -0.000927     -0.000175
     -2.16473      2.67665      5.86813         0.001394     -0.001377     -0.002540
      0.05611      1.46531      5.26492         0.003043     -0.000046     -0.003950
     -5.78828     -6.68607      3.57879         0.001127      0.003573      0.003446
     -3.64613     -3.65391      5.85879        -0.002164      0.001252      0.000276
     -2.04051     -1.47334      7.42654        -0.005192     -0.003231      0.002823
     -3.67731     -3.78476      1.78713         0.003764      0.006477     -0.005925
     -5.38635     -1.36261     -0.00739         0.008730      0.003498     -0.000892
     -3.52459      1.34011      9.17686         0.001637      0.003703      0.006268
      0.13414     -3.87947      1.81578         0.000994      0.004938     -0.002394
     -1.66715     -6.53617     -0.01240         0.000149      0.002761     -0.003806
     -5.39634     -6.50390     -0.03395         0.000023      0.006482      0.009189
     -3.53918     -9.04863      1.80546        -0.004633     -0.003033      0.000122
     -3.55742      1.31398      5.49321         0.000943      0.003728     -0.002518
     -5.39161     -1.28457      3.64158        -0.001548      0.003831     -0.008834
     -1.73617     -1.31278      3.67990        -0.001446     -0.005622     -0.004128
      0.14349     -3.87775      5.51440        -0.003842     -0.005050     -0.002311
      0.19746     -3.85924      9.19250         0.007347     -0.009773      0.005376
     -1.65610     -6.46905      7.33324        -0.002450     -0.003236     -0.000003
      1.97814     -6.51116      7.36025         0.003398      0.003345      0.003762
     -0.12829      1.63724      9.99524        -0.002269      0.003283      0.000691
     -2.48221     -1.68610      0.16226        -0.001080     -0.001846      0.002393
      0.10110      0.43714      1.29117         0.005328     -0.002007     -0.013638
     -3.61517     -4.88191      9.72701        -0.001411      0.002277      0.007750
     -2.48546     -5.87946      3.56913        -0.001222     -0.002542      0.003678
      1.21045     -0.63238      7.59110         0.001345      0.000301      0.001354
 -----------------------------------------------------------------------------------
    total drift:                               -0.005032      0.003938     -0.006448
```

Strain 5 reversed is ε₅ = −1.5%.

```
point 1
DAV:  23    -0.969074900979E+03    0.28944E-05   -0.44398E-06  4464   0.316E-02
   1 F= -.96907490E+03 E0= -.96907490E+03  d E =-.117705E-48
  in kB      -2.11207    -2.35323    -2.18971     0.19576    -0.23609    10.69976
  largest force 71.3 meV/Å
point 2
DAV:  19    -0.969079067589E+03   -0.24076E-05   -0.19090E-05  5880   0.346E-02
   1 F= -.96907907E+03 E0= -.96907907E+03  d E =-.297320E-38
  in kB      -3.01000    -3.57577    -3.24119     0.26061    -0.38110     8.48247
  largest force 111.6 meV/Å
point 3
DAV:  38    -0.969030415539E+03    0.20530E-05   -0.24064E-05  6672   0.332E-02
   1 F= -.96903042E+03 E0= -.96903042E+03  d E =-.600715E-18
  in kB      -2.00895    -2.80215    -2.18925     0.07018    -0.53342     5.42657
  largest force 442.5 meV/Å
point 4
DAV:   5    -0.969077235041E+03    0.80156E-06   -0.51756E-06  4048   0.321E-02
   1 F= -.96907724E+03 E0= -.96907724E+03  d E =-.748615E-31
  in kB      -2.42202    -2.73678    -2.10091     0.33671    -0.49827     7.82270
  largest force 59.0 meV/Å
point 5
DAV:  18    -0.969078973717E+03   -0.29539E-06   -0.23645E-06  3904   0.242E-02
   1 F= -.96907897E+03 E0= -.96907897E+03  d E =-.190968E-27
  in kB      -2.00209    -2.54835    -2.24746     0.25912    -0.38072     8.52571
  largest force 84.6 meV/Å
point 6
DAV:  30    -0.969074472093E+03    0.19529E-06   -0.23187E-06  3664   0.191E-02
   1 F= -.96907447E+03 E0= -.96907447E+03  d E =-.464006E-31
  in kB      -2.70589    -3.25015    -2.88712     0.21722     0.12432     9.46161
  largest force 131.9 meV/Å
point 7
DAV:  25    -0.969082286453E+03   -0.20748E-05   -0.34721E-06  3896   0.230E-02
   1 F= -.96908229E+03 E0= -.96908229E+03  d E =-.603282E-20
  in kB      -4.58858    -5.02901    -4.52986     0.22924    -0.29693     8.74103
  largest force 231.5 meV/Å
point 8
DAV:  83    -0.969065690244E+03   -0.14949E-04   -0.54323E-05  4016   0.756E-02
   1 F= -.96906569E+03 E0= -.96906569E+03  d E =-.731344E-23
  in kB      -2.72603    -2.18666    -1.34847     0.32206    -0.65034     8.47038
  largest force 397.1 meV/Å
point 9
DAV:  14    -0.969081760783E+03    0.21334E-05   -0.40445E-06  4264   0.324E-02
   1 F= -.96908176E+03 E0= -.96908176E+03  d E =-.185657E-42
  in kB      -2.13560    -2.52614    -2.08667     0.27032    -0.28336     8.78672
  largest force 17.6 meV/Å
point 10
DAV:  16    -0.969081329115E+03    0.15375E-05   -0.57802E-06  4752   0.272E-02
   1 F= -.96908133E+03 E0= -.96908133E+03  d E =-.454015E-18
  in kB      -2.58128    -3.01826    -2.60041     0.22691    -0.13529     9.04656
  largest force 118.9 meV/Å
point 11
DAV:  26    -0.969081896957E+03   -0.25226E-05   -0.61722E-06  4392   0.220E-02
   1 F= -.96908190E+03 E0= -.96908190E+03  d E =-.193790E-13
  in kB      -1.91905    -2.31014    -1.96347     0.25784    -0.21872     8.94056
  largest force 112.8 meV/Å
point 12
DAV:  14    -0.969080670832E+03    0.17017E-05   -0.23546E-06  3928   0.282E-02
   1 F= -.96908067E+03 E0= -.96908067E+03  d E =-.548080E-12
  in kB      -2.19443    -2.59647    -2.47337     0.25317    -0.11256     9.07006
  largest force 72.2 meV/Å
point 13
DAV:  14    -0.969081867425E+03   -0.12550E-06   -0.42188E-06  4208   0.276E-02
   1 F= -.96908187E+03 E0= -.96908187E+03  d E =-.892138E-11
  in kB      -2.17586    -2.60276    -2.27695     0.26178    -0.20912     8.93628
  largest force 30.3 meV/Å
point 14
DAV:  14    -0.969081918583E+03   -0.15862E-08   -0.11992E-06  3448   0.177E-02
   1 F= -.96908192E+03 E0= -.96908192E+03  d E =-.364808-124
  in kB      -2.12906    -2.55100    -2.18929     0.25985    -0.21037     8.88830
  largest force 21.4 meV/Å
point 15
DAV:  14    -0.969081443065E+03    0.25836E-05   -0.59074E-06  4328   0.218E-02
   1 F= -.96908144E+03 E0= -.96908144E+03  d E =-.233371-121
  in kB      -2.16710    -2.57040    -2.01763     0.26831    -0.22022     8.76407
  largest force 34.1 meV/Å
point 16
DAV:  14    -0.969081936471E+03    0.21747E-05   -0.23759E-06  3720   0.248E-02
   1 F= -.96908194E+03 E0= -.96908194E+03  d E =-.118710-118
  in kB      -2.19004    -2.57743    -2.13148     0.27157    -0.21456     8.86729
  largest force 22.0 meV/Å
point 17
DAV:  14    -0.969081888840E+03    0.11620E-06   -0.10516E-06  3352   0.168E-02
   1 F= -.96908189E+03 E0= -.96908189E+03  d E =-.486963-116
  in kB      -2.19578    -2.58968    -2.11689     0.26001    -0.20714     8.88628
  largest force 28.4 meV/Å
point 18
DAV:  14    -0.969081727484E+03   -0.23383E-06   -0.26899E-06  3616   0.255E-02
   1 F= -.96908173E+03 E0= -.96908173E+03  d E =-.464918-114
  in kB      -2.05909    -2.54007    -2.26199     0.25490    -0.18173     8.89429
  largest force 63.8 meV/Å
point 19
DAV:  14    -0.969081959851E+03   -0.14708E-06   -0.20876E-06  3544   0.245E-02
   1 F= -.96908196E+03 E0= -.96908196E+03  d E =-.118299-112
  in kB      -2.13562    -2.55762    -2.14970     0.26513    -0.21691     8.89932
  largest force 33.5 meV/Å
point 20
DAV:  14    -0.969081838643E+03   -0.67215E-07   -0.13267E-06  3280   0.158E-02
   1 F= -.96908184E+03 E0= -.96908184E+03  d E =-.855655-112
  in kB      -2.03729    -2.52208    -2.18684     0.25922    -0.20784     8.90127
  largest force 45.1 meV/Å
point 21
DAV:  14    -0.969081919241E+03    0.31714E-06   -0.19339E-06  3280   0.214E-02
   1 F= -.96908192E+03 E0= -.96908192E+03  d E =-.502698-111
  in kB      -2.15480    -2.57835    -2.21402     0.26375    -0.20978     8.89016
  largest force 22.2 meV/Å
point 22
DAV:  14    -0.969081919390E+03    0.71658E-06   -0.56670E-06  4288   0.300E-02
   1 F= -.96908192E+03 E0= -.96908192E+03  d E =-.698064E-17
  in kB      -2.09598    -2.51294    -2.15339     0.26243    -0.21046     8.88858
  largest force 16.0 meV/Å
point 23
DAV:  14    -0.969081959569E+03    0.30945E-06   -0.16920E-06  3568   0.175E-02
   1 F= -.96908196E+03 E0= -.96908196E+03  d E =-.132791E-25
  in kB      -2.12268    -2.54678    -2.14827     0.26337    -0.21481     8.87751
  largest force 19.8 meV/Å
point 24
DAV:  14    -0.969081927042E+03    0.11456E-05   -0.19087E-06  3536   0.219E-02
   1 F= -.96908193E+03 E0= -.96908193E+03  d E =-.788909E-23
  in kB      -2.15548    -2.58674    -2.13195     0.26651    -0.19566     8.89730
  largest force 21.9 meV/Å
point 25
DAV:  14    -0.969081929152E+03    0.52236E-06   -0.13441E-06  3352   0.212E-02
   1 F= -.96908193E+03 E0= -.96908193E+03  d E =-.230142E-21
  in kB      -2.17013    -2.59754    -2.16871     0.27502    -0.24605     8.83498
  largest force 9.1 meV/Å
point 26
DAV:  14    -0.969081919197E+03   -0.10904E-06   -0.12629E-06  3352   0.174E-02
   1 F= -.96908192E+03 E0= -.96908192E+03  d E =-.114431E-20
  in kB      -2.15663    -2.62436    -2.13992     0.27563    -0.22785     8.84867
  largest force 15.6 meV/Å
point 27
DAV:  14    -0.969081791678E+03    0.29954E-05   -0.45635E-06  3840   0.250E-02
   1 F= -.96908179E+03 E0= -.96908179E+03  d E =-.419121E-20
  in kB      -2.13744    -2.66027    -2.14279     0.26441    -0.17885     8.94050
  largest force 28.3 meV/Å
point 28
DAV:  14    -0.969081944232E+03    0.22711E-05   -0.35856E-06  3608   0.243E-02
   1 F= -.96908194E+03 E0= -.96908194E+03  d E =-.132313E-19
  in kB      -2.14674    -2.65454    -2.15546     0.26188    -0.21861     8.84971
  largest force 33.0 meV/Å
point 29
DAV:  15    -0.969081868964E+03    0.12732E-05   -0.84181E-06  4416   0.240E-02
   1 F= -.96908187E+03 E0= -.96908187E+03  d E =-.249591E-19
  in kB      -2.25172    -2.52406    -2.19071     0.28317    -0.20757     8.91647
  largest force 43.5 meV/Å
point 30
DAV:  15    -0.969081912645E+03   -0.42998E-06   -0.46492E-06  4024   0.217E-02
   1 F= -.96908191E+03 E0= -.96908191E+03  d E =-.161563E-18
  in kB      -2.14756    -2.64042    -2.13029     0.26397    -0.17815     8.89404
  largest force 30.3 meV/Å
point 31
DAV:  14    -0.969081934829E+03    0.84205E-06   -0.21782E-06  3488   0.196E-02
   1 F= -.96908193E+03 E0= -.96908193E+03  d E =-.730540E-18
  in kB      -2.19255    -2.67315    -2.18922     0.26023    -0.21132     8.87596
  largest force 31.7 meV/Å
point 32
DAV:  14    -0.969081928915E+03   -0.12515E-06   -0.10134E-05  4432   0.321E-02
   1 F= -.96908193E+03 E0= -.96908193E+03  d E =-.221061E-29
  in kB      -2.20877    -2.63242    -2.20220     0.27079    -0.24802     8.84212
  largest force 9.3 meV/Å
point 33
DAV:  14    -0.969081928647E+03   -0.61729E-07   -0.67258E-07  3520   0.116E-02
   1 F= -.96908193E+03 E0= -.96908193E+03  d E =-.113007E-36
  in kB      -2.17254    -2.59660    -2.16577     0.27318    -0.24653     8.84180
  largest force 10.8 meV/Å
```

The last point's cell, positions and forces are:

```
  volume of cell :      845.78
      direct lattice vectors                 reciprocal lattice vectors
    -7.374715800  0.000303300  0.054399200    -0.135270619 -0.000253801  0.044443726
     0.019478700-10.384927900 -0.000018300     0.000329817 -0.096292860  0.045249118
     3.609878800  5.189284400 11.016798900     0.000667945  0.000001093  0.090551088

 POSITION                                       TOTAL-FORCE (eV/Angst)
 -----------------------------------------------------------------------------------
     -3.61109     -2.02832     11.06695        -0.000043      0.000025      0.000785
     -7.25591     -3.08269      0.05387        -0.000814      0.000514     -0.000474
     -5.77117     -5.13719      1.47840         0.000209      0.000192     -0.000531
      2.32599      0.00644      9.62348         0.000022      0.000062     -0.000648
     -2.12608      0.08109      9.64067        -0.000036     -0.000183     -0.000811
     -1.30612     -5.18286      1.41441        -0.000589      0.000845     -0.000760
      0.07278     -0.60544     11.04109         0.000268      0.000003     -0.000794
     -3.50099     -9.79203      0.03201        -0.001303      0.000449     -0.000495
     -1.39147     -2.60365      9.62609        -0.000149     -0.000631     -0.000839
     -2.08858     -7.76864      1.52546        -0.000713      0.000703     -0.000344
     -5.00760     -7.78455      1.48117        -0.000069     -0.000348     -0.000526
      1.52256     -2.57020      9.53778        -0.000132      0.000198     -0.000210
     -3.63091     -2.06863      3.72425         0.000094      0.000094     -0.000260
     -3.60814     -8.35193      3.71219        -0.000569      0.000134      0.000168
     -2.20531      0.00060      5.14927         0.000393      0.000291      0.000119
     -5.02071     -0.00595      2.27128         0.000224     -0.000600     -0.000666
     -2.21150     -0.04725      2.24103         0.000447     -0.000270     -0.000144
     -5.10350      0.04335      5.14360        -0.000062     -0.000208      0.000058
      0.05413     -0.51339      3.52344        -0.000090      0.000147     -0.000408
      0.00041     -4.59966      3.67156        -0.000534      0.000489      0.000300
     -1.37518     -2.58627      2.23840         0.000674      0.000343     -0.000224
      1.44839     -2.52055      5.13686         0.000384     -0.000055      0.000023
     -1.37289     -2.56877      5.14053         0.000030     -0.000317      0.000200
     -5.85145     -2.57422      2.30084         0.000006      0.000273     -0.000027
      0.02659      3.12625      7.34139         0.000266     -0.000374     -0.000543
      0.02723     -3.15471      7.36124         0.000237      0.000268     -0.000276
      1.46562     -5.21068      8.79466         0.000025     -0.000386      0.000239
     -1.40626     -5.15918      5.93827        -0.000305      0.000436      0.000194
      1.49257     -5.19146      5.90133         0.000420     -0.000363      0.000131
     -1.35776     -5.20437      8.82746        -0.000441      0.000421      0.000422
     -3.63563     -5.71515      7.54683         0.000274      0.000274     -0.000276
     -3.72347      0.57381      7.39892         0.000466     -0.000245     -0.000704
     -5.07661      2.63006      5.94581         0.000303     -0.000190     -0.000406
     -2.20680      2.59998      8.79618        -0.000526     -0.000423     -0.001404
      2.27953      2.61183      8.78545        -0.000807      0.000691      0.000981
     -2.25878      2.66817      5.91895        -0.000303      0.000503     -0.000808
     -0.04619      1.51714      5.20383         0.000002      0.000487     -0.000071
     -5.83527     -6.67820      3.65135        -0.000694     -0.000353      0.001402
     -3.71078     -3.70273      5.85889        -0.001406      0.000209     -0.000259
     -2.16989     -1.48318      7.44672        -0.001576     -0.000559     -0.001182
     -3.71428     -3.68503      1.77831        -0.005513      0.003530      0.004034
     -5.31106     -1.42270      0.12533        -0.008811      0.005798      0.002338
     -3.66132      1.33119      9.23798        -0.002218      0.000444     -0.000909
      0.10141     -3.87718      1.82100         0.001523     -0.001098     -0.001365
     -1.67255     -6.53688      0.01574        -0.000320     -0.001876     -0.001502
     -5.40354     -6.50443      0.04892        -0.000462     -0.000735     -0.000457
     -3.57283     -9.04796      1.87153         0.000557     -0.000331     -0.000033
     -3.64570      1.31776      5.55802         0.002262     -0.001480     -0.000394
     -5.45354     -1.27886      3.73955         0.000882     -0.000456     -0.001189
     -1.79877     -1.30927      3.71599         0.000150     -0.001680      0.001004
      0.05873     -3.87925      5.52255         0.004422     -0.000561     -0.000561
      0.06140     -3.86088      9.20216         0.002182     -0.001072     -0.001086
     -1.76244     -6.47740      7.36510        -0.000616     -0.001786      0.000057
      1.86927     -6.50626      7.34057         0.001720     -0.000745      0.001513
     -0.23927      1.60714      9.96092         0.001076      0.000910     -0.000896
     -2.42346     -1.66166      0.10850         0.003197     -0.000567      0.001465
      0.02383      0.36521      1.27646         0.003007      0.001934      0.000498
     -3.65825     -4.86356      9.76860         0.002291     -0.004341      0.002815
     -2.54841     -5.86633      3.53574         0.000585      0.001764      0.002226
      1.08843     -0.63525      7.51885         0.000503     -0.000200      0.001510
 -----------------------------------------------------------------------------------
    total drift:                                0.007869      0.011114      0.003776
```

Strain 6 is ε₆ = 1.5%.

```
point 1
DAV:  21    -0.969049138648E+03   -0.35063E-06   -0.10164E-05  5200   0.263E-02
   1 F= -.96904914E+03 E0= -.96904914E+03  d E =-.435290E-17
  in kB      -2.25214    -2.53600    -2.99193   -16.94365     0.04979    -0.31547
  largest force 310.3 meV/Å
point 2
DAV:  13    -0.969067895701E+03   -0.57096E-06   -0.82586E-06  4840   0.285E-02
   1 F= -.96906790E+03 E0= -.96906790E+03  d E =-.153896E-31
  in kB      -2.36289    -2.00369    -2.36691   -12.10586     0.09193    -0.33736
  largest force 15.8 meV/Å
point 3
DAV:  14    -0.969067826526E+03    0.14136E-05   -0.12978E-05  5112   0.305E-02
   1 F= -.96906783E+03 E0= -.96906783E+03  d E =-.100321E-19
  in kB      -2.38528    -2.21029    -2.37826   -12.16857     0.06560    -0.41575
  largest force 33.2 meV/Å
point 4
DAV:  13    -0.969068111255E+03   -0.11399E-06   -0.29210E-05  5624   0.309E-02
   1 F= -.96906811E+03 E0= -.96906811E+03  d E =-.468228E-18
  in kB      -2.47647    -2.17651    -2.39480   -12.21595     0.10150    -0.34667
  largest force 9.1 meV/Å
point 5
DAV:  18    -0.969067522668E+03   -0.10042E-05   -0.12122E-05  5168   0.248E-02
   1 F= -.96906752E+03 E0= -.96906752E+03  d E =-.987151E-16
  in kB      -2.49526    -2.19407    -2.39485   -12.20547     0.16319    -0.25123
  largest force 27.8 meV/Å
point 6
DAV:  15    -0.969068109465E+03   -0.77057E-06   -0.23322E-06  3552   0.219E-02
   1 F= -.96906811E+03 E0= -.96906811E+03  d E =-.246453E-14
  in kB      -2.50844    -2.23815    -2.42512   -12.16679     0.10473    -0.36904
  largest force 24.3 meV/Å
point 7
DAV:  14    -0.969067871762E+03    0.16246E-05   -0.22425E-06  3776   0.254E-02
   1 F= -.96906787E+03 E0= -.96906787E+03  d E =-.445395E-13
  in kB      -2.47864    -2.23861    -2.40192   -12.07385     0.03449    -0.46348
  largest force 13.2 meV/Å
point 8
DAV:  14    -0.969068130723E+03   -0.83554E-06   -0.31696E-06  3912   0.222E-02
   1 F= -.96906813E+03 E0= -.96906813E+03  d E =-.312706E-12
  in kB      -2.45147    -2.18084    -2.36780   -12.15945     0.09750    -0.38054
  largest force 27.7 meV/Å
point 9
DAV:  14    -0.969068109199E+03   -0.13538E-06   -0.14500E-06  3136   0.175E-02
   1 F= -.96906811E+03 E0= -.96906811E+03  d E =-.197955E-11
  in kB      -2.47158    -2.19342    -2.34075   -12.13393     0.08668    -0.40646
  largest force 23.4 meV/Å
point 10
DAV:  14    -0.969068001384E+03   -0.75405E-06   -0.19098E-06  3312   0.164E-02
   1 F= -.96906800E+03 E0= -.96906800E+03  d E =-.853083E-11
  in kB      -2.44551    -2.16908    -2.28191   -12.10368     0.05986    -0.44941
  largest force 42.6 meV/Å
point 11
DAV:  14    -0.969067913744E+03   -0.14112E-06   -0.16317E-06  3376   0.185E-02
   1 F= -.96906791E+03 E0= -.96906791E+03  d E =-.194776-126
  in kB      -2.40220    -2.12462    -2.36895   -12.15029     0.00338    -0.40477
  largest force 46.2 meV/Å
point 12
DAV:  14    -0.969068094431E+03   -0.12906E-06   -0.12822E-06  3328   0.185E-02
   1 F= -.96906809E+03 E0= -.96906809E+03  d E =-.561550-124
  in kB      -2.45571    -2.19270    -2.33047   -12.13303     0.05489    -0.43530
  largest force 13.5 meV/Å
point 13
DAV:  14    -0.969068115144E+03   -0.10937E-06   -0.15384E-06  3160   0.198E-02
   1 F= -.96906812E+03 E0= -.96906812E+03  d E =-.404722-122
  in kB      -2.51222    -2.25922    -2.40831   -12.16161     0.06465    -0.42136
  largest force 18.8 meV/Å
point 14
DAV:  14    -0.969067927431E+03    0.36563E-06   -0.36598E-06  3440   0.237E-02
   1 F= -.96906793E+03 E0= -.96906793E+03  d E =-.285473-120
  in kB      -2.51498    -2.29761    -2.45835   -12.20026     0.09211    -0.39526
  largest force 34.0 meV/Å
point 15
DAV:  14    -0.969068095548E+03   -0.38926E-07   -0.24993E-06  2992   0.250E-02
   1 F= -.96906810E+03 E0= -.96906810E+03  d E =-.129087-119
  in kB      -2.47572    -2.24517    -2.40125   -12.16722     0.09258    -0.41137
  largest force 32.3 meV/Å
point 16
DAV:  14    -0.969068005683E+03    0.11545E-06   -0.11684E-06  2968   0.163E-02
   1 F= -.96906801E+03 E0= -.96906801E+03  d E =-.246652-118
  in kB      -2.44372    -2.23551    -2.42260   -12.17774     0.12764    -0.39459
  largest force 22.8 meV/Å
point 17
DAV:  14    -0.969068109347E+03   -0.24723E-05   -0.24443E-05  6080   0.358E-02
   1 F= -.96906811E+03 E0= -.96906811E+03  d E =-.482726E-53
  in kB      -2.38554    -2.09400    -2.30281   -12.21383     0.10069    -0.35260
  largest force 6.7 meV/Å
point 18
DAV:  15    -0.969068133350E+03   -0.15220E-06   -0.13996E-05  4528   0.234E-02
   1 F= -.96906813E+03 E0= -.96906813E+03  d E =-.773428E-19
  in kB      -2.46174    -2.23059    -2.40549   -12.16033     0.08261    -0.44535
  largest force 27.4 meV/Å
point 19
DAV:  14    -0.969068125002E+03    0.23997E-05   -0.16354E-06  3496   0.297E-02
   1 F= -.96906813E+03 E0= -.96906813E+03  d E =-.289303E-36
  in kB      -2.51711    -2.23351    -2.46342   -12.16590     0.10326    -0.34776
  largest force 22.4 meV/Å
point 20
DAV:  14    -0.969068122886E+03    0.19283E-05   -0.83107E-06  3912   0.314E-02
   1 F= -.96906812E+03 E0= -.96906812E+03  d E =-.686005E-28
  in kB      -2.32376    -2.02748    -2.24018   -12.20779     0.09472    -0.35329
  largest force 67.0 meV/Å
point 21
DAV:  14    -0.969068109682E+03   -0.34313E-07   -0.37885E-07  3160   0.101E-02
   1 F= -.96906811E+03 E0= -.96906811E+03  d E =-.103421E-20
  in kB      -2.43551    -2.14514    -2.35818   -12.21587     0.10013    -0.35639
  largest force 20.1 meV/Å
point 22
DAV:  14    -0.969068109866E+03   -0.68831E-08   -0.69019E-08  3136   0.405E-03
   1 F= -.96906811E+03 E0= -.96906811E+03  d E =-.903758E-15
  in kB      -2.43740    -2.14697    -2.36010   -12.21519     0.10014    -0.35653
  largest force 8.6 meV/Å
```

The last point's cell, positions and forces are:

```
  volume of cell :      845.78
      direct lattice vectors                 reciprocal lattice vectors
    -7.374720300 -0.055007100 -0.000911200    -0.135609673  0.000763271  0.045458255
    -0.058407300-10.384781800  0.000127800     0.000712686 -0.096298205  0.045246644
     3.731632100  5.216979700 11.044494200    -0.000011196  0.000001177  0.090546079

 POSITION                                       TOTAL-FORCE (eV/Angst)
 -----------------------------------------------------------------------------------
     -3.53117     -2.05243     11.03892        -0.001087      0.000365      0.000474
     -3.55831      2.07830     11.04046        -0.001418      0.000311      0.000054
     -5.79871     -5.18954      1.43781        -0.000426     -0.000526     -0.000203
      2.41099      0.02158      9.63869        -0.000384     -0.000458      0.000113
     -2.04242      0.07051      9.62345        -0.000074     -0.000459     -0.001163
     -1.33538     -5.18705      1.40554        -0.000382      0.000411     -0.000533
      0.14983     -0.60113     11.04308         0.000250     -0.001259     -0.001229
     -3.57253     -9.82148     -0.00009         0.001414     -0.000082     -0.000375
     -1.32731     -2.59426      9.61055         0.001027     -0.000334     -0.000773
     -2.13456     -7.79739      1.49646         0.000143      0.000075     -0.001201
     -5.05845     -7.81960      1.44116         0.000727      0.000491      0.000695
      1.58189     -2.56897      9.54951         0.000671     -0.000182      0.000591
     -3.60884     -2.09833      3.69060        -0.000768      0.000670      0.000236
     -3.64122     -8.38076      3.68041        -0.000347     -0.000461     -0.000047
     -2.15357     -0.01467      5.12826         0.000755      0.001278      0.000694
     -5.00231     -0.03129      2.23789        -0.000177      0.000663      0.000666
     -2.19405     -0.07835      2.20727        -0.000955     -0.001432     -0.000796
     -5.04722     -0.00521      5.10618         0.000736     -0.001084      0.000148
      0.07204     -0.51015      3.52177         0.000883     -0.000317      0.000557
     -0.00224     -4.59607      3.66858         0.000437      0.000304     -0.000101
     -1.37188     -2.59039      2.22461         0.001659      0.001198     -0.001134
      1.45678     -2.51289      5.13154        -0.000251      0.000721     -0.000306
     -1.36327     -2.57776      5.13198        -0.000176     -0.001039      0.000370
     -5.84767     -2.62215      2.24491        -0.000139     -0.000895      0.000401
      0.11173      3.12998      7.33833        -0.000549      0.000464     -0.000684
      0.06480     -3.15298      7.35753        -0.000011      0.000161      0.000028
      1.49008     -5.20465      8.80030         0.000057     -0.000940      0.001349
     -1.39263     -5.16416      5.92913         0.000378     -0.000853      0.000135
      1.51075     -5.18090      5.90419         0.001185      0.001375     -0.000502
     -1.33740     -5.20095      8.81041         0.000261      0.000502     -0.000973
     -3.63132     -5.74400      7.51622         0.000941      0.000003     -0.000356
     -3.65289      0.55312      7.36894         0.000415      0.000375     -0.000088
     -5.01901      2.58719      5.90270        -0.000566     -0.001289     -0.000124
     -2.12453      2.58126      8.77308         0.000081     -0.001257     -0.001770
      2.35725      2.63462      8.80624         0.001200      0.001346      0.001016
     -2.20027      2.65570      5.89835        -0.000512      0.000212      0.000735
      0.01759      1.49296      5.23041         0.000286      0.001312     -0.001285
     -5.86110     -6.72924      3.61747        -0.000534     -0.001091      0.000585
     -3.70664     -3.70494      5.85942        -0.001330     -0.000028      0.000502
     -2.12075     -1.50234      7.43507        -0.001843     -0.002889     -0.000559
     -3.71693     -3.75453      1.77163         0.002851      0.005657     -0.005803
     -5.36836     -1.43527      0.07111         0.001085      0.001369     -0.001133
     -3.58210      1.30638      9.20784        -0.000060      0.000161      0.003771
      0.08803     -3.87653      1.81891        -0.001311     -0.000600      0.000480
     -1.71756     -6.54881      0.00145        -0.000853      0.000932      0.001742
     -5.44871     -6.53962      0.00766        -0.003773      0.000547     -0.000464
     -3.62439     -9.07591      1.83912        -0.001194     -0.001924      0.001407
     -3.58979      1.28865      5.52640        -0.000972     -0.000920      0.000498
     -5.43373     -1.32058      3.69046         0.000377     -0.000717     -0.001426
     -1.77821     -1.32391      3.69837        -0.000752     -0.000121      0.001487
      0.07242     -3.87769      5.51815         0.003040      0.000447      0.000942
      0.10053     -3.86075      9.19849         0.000883      0.000179      0.000951
     -1.75749     -6.48636      7.35013         0.000082     -0.000803      0.002663
      1.87555     -6.49357      7.34993         0.000798      0.001525     -0.000024
     -0.17277      1.62040      9.97128        -0.000855     -0.001351     -0.000938
     -2.47209     -1.70099      0.12220        -0.001178     -0.002096      0.000859
      0.05463      0.41000      1.28466        -0.001662      0.003225      0.001769
     -3.66995     -4.89408      9.74578         0.000186     -0.001523     -0.000862
     -2.55467     -5.90052      3.55183         0.000119      0.000659     -0.000728
      1.14795     -0.63391      7.55688         0.001612     -0.000008     -0.000338
 -----------------------------------------------------------------------------------
    total drift:                                0.001666      0.009424     -0.004177
```

Strain 6 reversed is ε₆ = −1.5%.

```
point 1
DAV:  14    -0.969048864452E+03   -0.14597E-05   -0.14847E-05  5120   0.370E-02
   1 F= -.96904886E+03 E0= -.96904886E+03  d E =-.194442E-31
  in kB      -1.72534    -1.92989    -1.86223    17.01654    -0.11253     0.02045
  largest force 307.5 meV/Å
point 2
DAV:  15    -0.969067562697E+03   -0.16494E-05   -0.17052E-05  5728   0.406E-02
   1 F= -.96906756E+03 E0= -.96906756E+03  d E =-.174242E-17
  in kB      -2.14850    -2.37462    -2.04559    12.12676    -0.07060     0.29434
  largest force 25.8 meV/Å
point 3
DAV:  28    -0.969065302128E+03    0.63592E-08   -0.10825E-05  4632   0.317E-02
   1 F= -.96906530E+03 E0= -.96906530E+03  d E =-.594212E-21
  in kB      -2.21340    -2.30164    -2.07026    11.89453    -0.32169    -0.25035
  largest force 84.4 meV/Å
point 4
DAV:  25    -0.969067785619E+03   -0.11341E-05   -0.10443E-05  5128   0.278E-02
   1 F= -.96906779E+03 E0= -.96906779E+03  d E =-.291528E-16
  in kB      -2.24774    -2.28525    -2.04521    12.25441    -0.11263     0.22410
  largest force 24.3 meV/Å
point 5
DAV:  16    -0.969067751625E+03    0.88767E-08   -0.54590E-06  4072   0.257E-02
   1 F= -.96906775E+03 E0= -.96906775E+03  d E =-.592402E-14
  in kB      -2.21450    -2.22160    -2.01112    12.27086    -0.16494     0.26555
  largest force 19.7 meV/Å
point 6
DAV:  14    -0.969067937410E+03   -0.85148E-06   -0.51239E-06  4272   0.224E-02
   1 F= -.96906794E+03 E0= -.96906794E+03  d E =-.406877E-12
  in kB      -2.32508    -2.37934    -2.14547    12.22599    -0.12195     0.27364
  largest force 56.4 meV/Å
point 7
DAV:  14    -0.969067908880E+03   -0.92693E-06   -0.21707E-06  3488   0.218E-02
   1 F= -.96906791E+03 E0= -.96906791E+03  d E =-.900765E-11
  in kB      -2.43085    -2.49111    -2.31656    12.17966    -0.15287     0.22623
  largest force 20.6 meV/Å
point 8
DAV:  19    -0.969065820482E+03   -0.17379E-06   -0.12401E-05  5200   0.388E-02
   1 F= -.96906582E+03 E0= -.96906582E+03  d E =-.476532-121
  in kB      -2.43205    -2.59645    -2.36271    12.13787    -0.10234     0.02184
  largest force 89.8 meV/Å
point 9
DAV:  16    -0.969067742515E+03   -0.15667E-05   -0.22545E-05  6368   0.332E-02
   1 F= -.96906774E+03 E0= -.96906774E+03  d E =-.129256-116
  in kB      -2.25211    -2.33650    -2.10519    12.21449    -0.13761     0.13518
  largest force 19.2 meV/Å
point 10
DAV:  14    -0.969067880925E+03    0.14054E-05   -0.16203E-06  3400   0.222E-02
   1 F= -.96906788E+03 E0= -.96906788E+03  d E =-.246893-112
  in kB      -2.29302    -2.36160    -2.15769    12.18440    -0.14328     0.20732
  largest force 14.1 meV/Å
point 11
DAV:  14    -0.969067899281E+03    0.84459E-07   -0.15803E-06  3136   0.234E-02
   1 F= -.96906790E+03 E0= -.96906790E+03  d E =-.908206-109
  in kB      -2.26007    -2.34973    -2.09394    12.20878    -0.15869     0.15479
  largest force 16.7 meV/Å
point 12
DAV:  14    -0.969067816514E+03    0.10036E-05   -0.23359E-06  3368   0.235E-02
   1 F= -.96906782E+03 E0= -.96906782E+03  d E =-.971567-106
  in kB      -2.24572    -2.32067    -2.01010    12.25077    -0.15344     0.14537
  largest force 65.9 meV/Å
point 13
DAV:  14    -0.969067921617E+03    0.87850E-06   -0.13074E-06  3256   0.259E-02
   1 F= -.96906792E+03 E0= -.96906792E+03  d E =-.130198-102
  in kB      -2.27735    -2.38421    -2.11696    12.22109    -0.13505     0.18518
  largest force 10.4 meV/Å
point 14
DAV:  14    -0.969067846239E+03   -0.85434E-07   -0.20909E-06  3520   0.192E-02
   1 F= -.96906785E+03 E0= -.96906785E+03  d E =-.483458-100
  in kB      -2.32319    -2.29182    -2.17998    12.19483    -0.13055     0.24160
  largest force 45.0 meV/Å
point 15
DAV:  14    -0.969067806845E+03   -0.14137E-06   -0.14248E-06  3592   0.268E-02
   1 F= -.96906781E+03 E0= -.96906781E+03  d E =-.109561E-98
  in kB      -2.29347    -2.34538    -2.25680    12.18999    -0.10739     0.17389
  largest force 25.3 meV/Å
point 16
DAV:  16    -0.969067705539E+03   -0.43267E-06   -0.64659E-06  4088   0.241E-02
   1 F= -.96906771E+03 E0= -.96906771E+03  d E =-.546539-100
  in kB      -2.22046    -2.44075    -2.13011    12.23622    -0.08964     0.02828
  largest force 25.7 meV/Å
point 17
DAV:  14    -0.969067901688E+03    0.19318E-05   -0.21465E-06  3800   0.333E-02
   1 F= -.96906790E+03 E0= -.96906790E+03  d E =-.241920E-98
  in kB      -2.30849    -2.36976    -2.21602    12.19397    -0.12355     0.15110
  largest force 9.4 meV/Å
point 18
DAV:  16    -0.969067928948E+03   -0.83870E-06   -0.29460E-06  4096   0.214E-02
   1 F= -.96906793E+03 E0= -.96906793E+03  d E =-.484931E-30
  in kB      -2.50135    -2.58764    -2.46802    12.16663    -0.10744     0.14026
  largest force 9.8 meV/Å
point 19
DAV:  14    -0.969067875311E+03    0.95511E-06   -0.34673E-06  3680   0.259E-02
   1 F= -.96906788E+03 E0= -.96906788E+03  d E =-.224809E-16
  in kB      -2.27904    -2.41849    -2.08190    12.19356    -0.09623     0.19009
  largest force 33.8 meV/Å
point 20
DAV:  14    -0.969067900810E+03    0.84823E-06   -0.77106E-06  4192   0.251E-02
   1 F= -.96906790E+03 E0= -.96906790E+03  d E =-.211980E-28
  in kB      -2.28712    -2.35433    -2.20162    12.19395    -0.12200     0.14541
  largest force 37.2 meV/Å
point 21
DAV:  14    -0.969067902519E+03   -0.49316E-07   -0.49772E-07  3328   0.108E-02
   1 F= -.96906790E+03 E0= -.96906790E+03  d E =-.183005E-15
  in kB      -2.26687    -2.33762    -2.18027    12.19587    -0.12304     0.14567
  largest force 18.8 meV/Å
point 22
DAV:  14    -0.969067901267E+03   -0.13168E-06   -0.76714E-07  3600   0.127E-02
   1 F= -.96906790E+03 E0= -.96906790E+03  d E =-.607804E-24
  in kB      -2.27519    -2.34624    -2.18673    12.19630    -0.12386     0.14578
  largest force 7.8 meV/Å
point 23
DAV:  14    -0.969067902393E+03   -0.35070E-07   -0.30735E-07  3390   0.800E-03
   1 F= -.96906790E+03 E0= -.96906790E+03  d E =-.133791E-17
  in kB      -2.27212    -2.34275    -2.18429    12.19610    -0.12382     0.14561
  largest force 7.9 meV/Å
```

The last point's cell, positions and forces are:

```
  volume of cell :      845.78
      direct lattice vectors                 reciprocal lattice vectors
    -7.374724900  0.055613700 -0.000911200    -0.135613479 -0.001270904  0.045458256
     0.097366700-10.385074000  0.000127800    -0.000731788 -0.096298348  0.045246645
     3.653792900  5.161589100 11.044494200    -0.000011180  0.000001009  0.090546079

 POSITION                                       TOTAL-FORCE (eV/Angst)
 -----------------------------------------------------------------------------------
     -3.51676     -2.00101     11.03091         0.000757      0.000253      0.000320
     -3.57000      2.13090     11.04046        -0.000782     -0.000119      0.000015
     -5.72809     -5.09943      1.43367         0.000575      0.000005     -0.001195
      2.40756     -0.02110      9.63902         0.001022      0.000121     -0.000447
     -2.04173      0.11352      9.62865         0.000272     -0.000008      0.000291
     -1.25993     -5.17666      1.40535         0.000180     -0.000125     -0.000332
     -3.48408     -5.76864      0.00276        -0.001094     -0.000012     -0.000317
      0.22171     -4.59958     11.04339        -0.001309     -0.001340     -0.000439
     -1.28728     -2.58901      9.61129        -0.000181      0.000641     -0.000265
     -2.01532     -7.74817      1.50662        -0.000301     -0.000948      0.000076
     -4.94466     -7.76375      1.43905         0.000827      0.001203     -0.000278
      1.62169     -2.57529      9.53880         0.000017     -0.000876     -0.000416
     -3.59048     -2.04596      3.69199         0.001046     -0.000211      0.000252
     -3.51346     -8.32652      3.67934         0.000661     -0.000646      0.000013
     -2.17648      0.01773      5.11995         0.000414     -0.000609      0.000145
     -4.99449      0.02411      2.22954         0.000061      0.000208      0.000060
     -2.19168     -0.03634      2.20849         0.000214     -0.000294     -0.000140
     -5.06923      0.07463      5.10579         0.000657      0.000517      0.000883
      0.09669     -0.51147      3.51955        -0.001093     -0.000610     -0.000085
      0.05714     -4.60546      3.66905         0.000165      0.000404      0.000096
     -1.32957     -2.58464      2.23221        -0.000235     -0.000669      0.000726
      1.51603     -2.53673      5.14121        -0.000035     -0.000835      0.000367
     -1.30441     -2.55339      5.12691        -0.000077     -0.000072     -0.000522
     -5.80515     -2.52759      2.24360        -0.000349      0.000223     -0.000485
      0.04753      3.12907      7.33876         0.000922      0.000039     -0.000170
      0.11178     -3.15256      7.35658         0.000594      0.000085      0.000002
      1.57019     -5.20925      8.78828        -0.000348     -0.000733      0.000084
     -1.33848     -5.13813      5.92904         0.000189      0.000741     -0.000532
      1.56403     -5.20704      5.90748         0.000290      0.000275      0.000268
     -1.25597     -5.19922      8.82024        -0.000255      0.001428     -0.000849
     -3.53383     -5.69031      7.51607        -0.000970      0.000309     -0.000199
     -3.66864      0.59985      7.36768         0.000159     -0.000127      0.000158
     -5.04126      2.66496      5.90676        -0.000134     -0.000443      0.000380
     -2.16332      2.62596      8.77422        -0.000432      0.000345      0.001000
      2.31754      2.58282      8.79746        -0.000545     -0.000008     -0.000577
     -2.22177      2.68930      5.88825        -0.000187     -0.000776     -0.000578
     -0.00475      1.48672      5.24197         0.000086      0.000469     -0.001111
     -5.76772     -6.63664      3.61274         0.003533      0.002300     -0.000218
     -3.64966     -3.65701      5.85061        -0.000311      0.001038     -0.000361
     -2.10343     -1.46220      7.44108         0.002234      0.001145     -0.000747
     -3.67840     -3.70855      1.78800         0.005919     -0.004920      0.000256
     -5.32957     -1.34913      0.04773        -0.000137      0.003439      0.002361
     -3.60380      1.36443      9.20651         0.000091     -0.000708      0.000166
      0.14766     -3.87990      1.81788        -0.000454     -0.000776      0.000124
     -1.62101     -6.52427      0.00096        -0.002508      0.001114     -0.001322
     -5.34915     -6.46783      0.00768         0.000077      0.000216      0.000191
     -3.48646     -9.02020      1.83841        -0.001107     -0.001752     -0.000647
     -3.61219      1.34356      5.52524        -0.001172      0.000173      0.000498
     -5.41119     -1.24215      3.69258        -0.001108      0.000027      0.001126
     -1.75650     -1.29764      3.69738        -0.000259     -0.000139      0.000234
      0.12928     -3.87948      5.51884        -0.000769      0.000850      0.001038
      0.15910     -3.86050      9.19660         0.001746     -0.001279      0.000171
     -1.66112     -6.46006      7.34747         0.002020     -0.002051     -0.001569
      1.97169     -6.52435      7.35169        -0.000283     -0.000312      0.001999
     -0.19416      1.62920      9.98017         0.000240      0.001340     -0.001290
     -2.43127     -1.64620      0.15337        -0.000352      0.001461     -0.003132
      0.07932      0.39280      1.28264        -0.001765     -0.000562      0.001625
     -3.60186     -4.84786      9.74670        -0.006754     -0.003951      0.001075
     -2.48165     -5.84589      3.54896         0.000757      0.003094      0.001570
      1.14407     -0.63694      7.55598        -0.000422      0.002448      0.000655
 -----------------------------------------------------------------------------------
    total drift:                               -0.007616      0.011082     -0.004954
```

### From the stresses to their changes

With a finite basis, VASP's normal stresses carry an offset, which its energies don't, and which falls as one over the volume. It can be read from any strain that changes the volume, provided that both its cells settled and stayed in the same state. Between the two signs, Simpson's rule gives the work per volume as (σ₊ + 4σ₀ + σ₋)·ε/3, and the excess of that over the rise in energy per volume, divided by the change in relative volume, is the offset.

| strain | work (MPa) | rise in energy (MPa) | change in relative volume | offset (GPa) |
| --- | --- | --- | --- | --- |
| 1 | 4.10 | -1.00 | 0.020 | 0.255 |
| 2 | 4.70 | -0.41 | 0.020 | 0.256 |
| 3 | 4.37 | -0.94 | 0.020 | 0.265 |

Their median, 0.256 GPa, times the unstrained volume over the cell's own, is taken off every normal stress from here on. The values span 0.010 GPa. That leaves the unstrained cell with a stress of -0.024 -0.006 -0.011 0.004 0.016 -0.002 GPa.

Strain 1. Less the offset, the relaxed stress is 2.138 0.882 0.699 0.018 0.031 0.001 GPa, and the opposite strain's -2.346 -0.937 -0.779 -0.015 -0.001 -0.011. Half their difference is 2.242 0.910 0.739 0.016 0.016 0.006 GPa. From the first points, with the atoms clamped, it is 2.831 1.049 0.679 0.012 0.018 0.005 GPa. The atoms relaxed away from where the strain put them. Taking half the difference between the two signs, the root mean square and the largest shift of each element are, in mÅ: O 8.0 and 15.4; K 20.2 and 30.3; Ag 17.0 and 20.8; Sb 3.9 and 7.7; Hg 26.4 and 31.0; Tl 18.5 and 20.5.

Strain 2. Less the offset, the relaxed stress is 0.855 2.090 0.888 0.023 -0.006 -0.003 GPa, and the opposite strain's -0.962 -2.187 -0.985 -0.016 0.029 0.005. Half their difference is 0.909 2.139 0.936 0.020 -0.017 -0.004 GPa. From the first points, with the atoms clamped, it is 1.077 2.476 1.074 0.013 0.006 0.007 GPa. The atoms relaxed away from where the strain put them. Taking half the difference between the two signs, the root mean square and the largest shift of each element are, in mÅ: O 8.7 and 16.7; K 32.3 and 44.4; Ag 30.4 and 34.8; Sb 4.9 and 9.1; Hg 24.7 and 35.3; Tl 33.9 and 35.5.

Strain 3. Less the offset, the relaxed stress is 0.706 0.905 2.339 0.004 0.029 0.008 GPa, and the opposite strain's -0.781 -0.969 -2.519 -0.005 -0.019 -0.012. Half their difference is 0.744 0.937 2.429 0.004 0.024 0.010 GPa. From the first points, with the atoms clamped, it is 0.749 1.119 3.079 0.014 0.020 0.024 GPa. The atoms relaxed away from where the strain put them. Taking half the difference between the two signs, the root mean square and the largest shift of each element are, in mÅ: O 7.6 and 15.3; K 30.0 and 44.2; Ag 11.7 and 15.6; Sb 3.2 and 5.1; Hg 17.9 and 24.2; Tl 34.2 and 34.5.

Strain 4. Less the offset, the relaxed stress is -0.015 0.000 -0.017 1.208 -0.009 -0.015 GPa, and the opposite strain's -0.069 -0.059 -0.022 -1.206 0.036 0.010. Half their difference is 0.027 0.029 0.002 1.207 -0.023 -0.012 GPa. From the first points, with the atoms clamped, it is 0.018 0.020 0.015 1.721 -0.019 -0.008 GPa. The atoms relaxed away from where the strain put them. Taking half the difference between the two signs, the root mean square and the largest shift of each element are, in mÅ: O 9.3 and 17.2; K 7.1 and 9.5; Ag 16.4 and 21.3; Sb 4.7 and 7.9; Hg 27.7 and 33.8; Tl 10.0 and 11.3.

Strain 5. Less the offset, the relaxed stress is 0.001 -0.060 0.009 -0.016 0.917 0.032 GPa, and the opposite strain's -0.038 0.004 -0.039 0.025 -0.884 -0.027. Half their difference is 0.020 -0.032 0.024 -0.020 0.901 0.030 GPa. From the first points, with the atoms clamped, it is 0.021 0.004 0.024 -0.019 1.085 0.016 GPa. The atoms relaxed away from where the strain put them. Taking half the difference between the two signs, the root mean square and the largest shift of each element are, in mÅ: O 9.3 and 19.3; K 29.4 and 41.7; Ag 57.4 and 59.6; Sb 5.9 and 9.4; Hg 47.5 and 55.9; Tl 32.5 and 36.5.

Strain 6. Less the offset, the relaxed stress is -0.012 -0.041 -0.020 -0.010 0.036 1.222 GPa, and the opposite strain's -0.028 -0.021 -0.037 0.012 -0.015 -1.220. Half their difference is 0.008 -0.010 0.009 -0.011 0.025 1.221 GPa. From the first points, with the atoms clamped, it is 0.026 0.030 0.056 -0.008 0.017 1.698 GPa. The atoms relaxed away from where the strain put them. Taking half the difference between the two signs, the root mean square and the largest shift of each element are, in mÅ: O 8.5 and 12.5; K 5.8 and 6.5; Ag 14.0 and 15.0; Sb 2.0 and 4.7; Hg 13.6 and 19.6; Tl 10.6 and 11.4.

### Checks

The energies give a second estimate of each strain's stiffness, ε·Cε/|ε|², which owes nothing to the stresses. It can be much noisier, since the number of plane waves changes in steps with the cell, and so is only a check against gross errors. The sag is the work done on a cell, by the trapezoid rule, less its rise in energy, as a mean over the two signs. It is near zero if the response is linear, and large if the atoms or electrons fell into another state.

| strain | stiffness from the stresses (GPa) | from the energies (GPa) | mean sag (meV/atom) | largest shift of an atom (mÅ) | largest stress that the fit misses (GPa) |
| --- | --- | --- | --- | --- | --- |
| 1 | 224.2 | 224.0 | 0.001 | 32.9 | 0.002 |
| 2 | 213.9 | 213.8 | 0.000 | 50.5 | 0.003 |
| 3 | 242.9 | 240.8 | 0.009 | 49.2 | 0.005 |
| 4 | 80.5 | 80.0 | 0.005 | 36.4 | 0.001 |
| 5 | 60.0 | 59.6 | 0.004 | 64.0 | 0.004 |
| 6 | 81.4 | 81.3 | 0.000 | 21.8 | 0.002 |

### The tensor

A least-squares fit of a tensor with the crystal's symmetry to all these stresses has 15 to spare. It leaves at most 0.54 GPa unexplained in a constant, and a standard deviation of 0.24 GPa. With the atoms relaxed it is, in GPa:

```
   224.2     90.9     74.1      1.7      1.4      0.6
    90.9    213.9     93.7      2.0     -2.0     -0.6
    74.1     93.7    242.9      0.2      1.8      0.7
     1.7      2.0      0.2     80.5     -1.4     -0.8
     1.4     -2.0      1.8     -1.4     60.0      1.8
     0.6     -0.6      0.7     -0.8      1.8     81.4
```

With the atoms clamped it is:

```
   283.1    106.3     71.4      1.2      1.5      1.4
   106.3    247.6    109.7      1.3      0.4      1.6
    71.4    109.7    307.9      1.1      1.7      3.3
     1.2      1.3      1.1    114.8     -1.3     -0.5
     1.5      0.4      1.7     -1.3     72.4      1.1
     1.4      1.6      3.3     -0.5      1.1    113.2
```

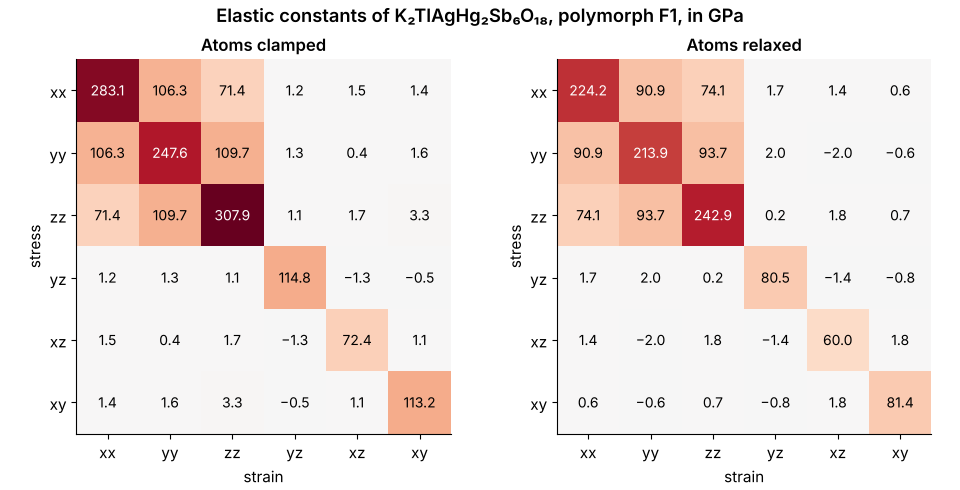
The elastic constants of polymorph F1 in GPa, with the atoms carried along by the strain (left) and after they relax (right). The atoms' own relaxation lowers the six diagonal constants by 14 to 30%.

The error bar of a constant is taken as the root of the summed squares of the fit's scatter, which is √(0.24²) = 0.24 GPa. It covers those alone, as far as the runs here test them. It leaves out the k-mesh, which wasn't tested, the cutoff, the Fourier grids, the limit on forces, the stress left in the unstrained cell, the functional's error and the effect of temperature.

A crystal is mechanically stable if every strain costs energy, which needs all six eigenvalues to be positive in Kelvin's form, where each shear's row and column is multiplied by √2. They are 116.5, 124.6, 158.2, 160.9, 164.5 and 399.8 GPa. It is mechanically stable, since the tensor's least eigenvalue is 116.5 GPa, for a strain in the proportions ε₁ = −0.25, ε₂ = 0.44, ε₃ = −0.19, ε₅ = 1, ε₆ = −0.05. This tests uniform strains only. The atoms relax within each strained cell's own size and symmetry, so an unstable vibration need not show.

The run at half the strain did not settle, so the strain's size wasn't tested, and the error bars lack that part.

In 13 of the 15 cells, the unstrained one among them, the relaxation stopped above the limit on forces, at up to 19 meV/Å.

### A polycrystal's moduli

The compliance is the tensor's inverse. In 1/TPa it is:

```
    5.57    -1.95    -0.94    -0.07    -0.17    -0.04
   -1.95     6.32    -1.84    -0.10     0.31     0.07
   -0.94    -1.84     5.12     0.05    -0.19    -0.05
   -0.07    -0.10     0.05    12.44     0.29     0.11
   -0.17     0.31    -0.19     0.29    16.69    -0.37
   -0.04     0.07    -0.05     0.11    -0.37    12.30
```

Voigt's bound gives every grain the same strain. With A = C₁₁ + C₂₂ + C₃₃ = 681.0, B = C₁₂ + C₁₃ + C₂₃ = 258.7 and D = C₄₄ + C₅₅ + C₆₆ = 221.9 GPa, the bulk modulus is (A + 2B)/9 = 133.1 GPa and the shear modulus (A − B + 3D)/15 = 72.5 GPa. Reuss's bound gives every grain the same stress. The same sums of the compliance are A′ = 17.00, B′ = -4.74 and D′ = 41.43 per TPa, so the bulk modulus is 1/(A′ + 2B′) = 133.0 GPa and the shear modulus 15/(4A′ − 4B′ + 3D′) = 71.0 GPa.

Hill's means of the two bounds are K = 133.1 GPa and G = 71.8 GPa. Young's modulus is then 9KG/(3K + G) = 182.5 GPa, and Poisson's ratio (3K − 2G)/(6K + 2G) = 0.271. The universal index of anisotropy comes from the ratios of the bounds, as 5 × 72.528/71.005 + 133.149/132.962 − 6 = 0.11, where an isotropic solid has 0.

Pugh's ratio K/G is 1.85. The larger it is, the more easily the crystal shears for its resistance to compression.

### How it depends on direction

Written with four indices, C_ijkl is the entry of Voigt's matrix, and S_ijkl is that of the compliance above, halved for each of its two pairs of indices that is a shear. Along a unit vector n, Young's modulus is 1/(S_ijkl n_i n_j n_k n_l), and the linear compressibility, by which a pressure shortens that direction, is S_ijkk n_i n_j. The shear modulus and Poisson's ratio also depend on a second direction at right angles, so the table has their ranges. The squares of the three sound speeds are the eigenvalues of C_ijkl n_j n_l over the density. The directions are those of the conventional cell.

| direction | Young's modulus (GPa) | linear compressibility (1/TPa) | shear modulus (GPa) | Poisson's ratio | sound speeds (km/s) |
| --- | --- | --- | --- | --- | --- |
| [1 0 0] | 179.6 | 2.67 | 59.8 to 81.5 | 0.17 to 0.35 | 2.90, 3.39, 5.62 |
| [0 1 0] | 158.3 | 2.52 | 80.0 to 81.7 | 0.27 to 0.33 | 3.35, 3.39, 5.49 |
| [0 0 1] | 187.7 | 2.45 | 64.4 to 73.1 | 0.23 to 0.32 | 3.03, 3.23, 5.77 |
| [1 1 0] | 188.0 | 2.56 | 64.9 to 71.1 | 0.22 to 0.29 | 3.04, 3.19, 5.72 |
| [1 −1 0] | 190.3 | 2.58 | 64.5 to 73.6 | 0.22 to 0.29 | 3.03, 3.25, 5.73 |
| [1 0 1] | 193.9 | 2.43 | 65.2 to 72.5 | 0.25 to 0.28 | 3.04, 3.22, 5.81 |
| [1 0 −1] | 160.6 | 2.55 | 72.1 to 80.0 | 0.26 to 0.33 | 3.21, 3.36, 5.52 |
| [0 1 1] | 191.7 | 2.36 | 63.4 to 76.6 | 0.23 to 0.32 | 3.00, 3.30, 5.82 |
| [0 1 −1] | 186.3 | 2.53 | 62.8 to 75.8 | 0.20 to 0.33 | 3.00, 3.28, 5.72 |
| [1 1 1] | 191.7 | 2.33 | 68.0 to 73.1 | 0.23 to 0.32 | 3.11, 3.24, 5.82 |
| [1 1 −1] | 184.5 | 2.56 | 58.9 to 80.4 | 0.16 to 0.37 | 2.88, 3.36, 5.70 |
| [1 −1 1] | 185.8 | 2.52 | 65.6 to 75.0 | 0.20 to 0.33 | 3.05, 3.28, 5.72 |
| [1 −1 −1] | 167.0 | 2.50 | 71.0 to 79.6 | 0.27 to 0.31 | 3.18, 3.35, 5.60 |

Over all directions, given as Cartesian unit vectors, Young's modulus runs from 152.2 GPa along (0.74, 0.04, -0.67) to 204.0 GPa along (0.04, -0.50, 0.87), and the linear compressibility runs from 2.31 per TPa along (0.08, 0.29, 0.95) to 2.67 per TPa along (1.00, -0.04, -0.07). The shear modulus runs from 58.8 to 82.1 GPa, and Poisson's ratio from 0.16 to 0.38.

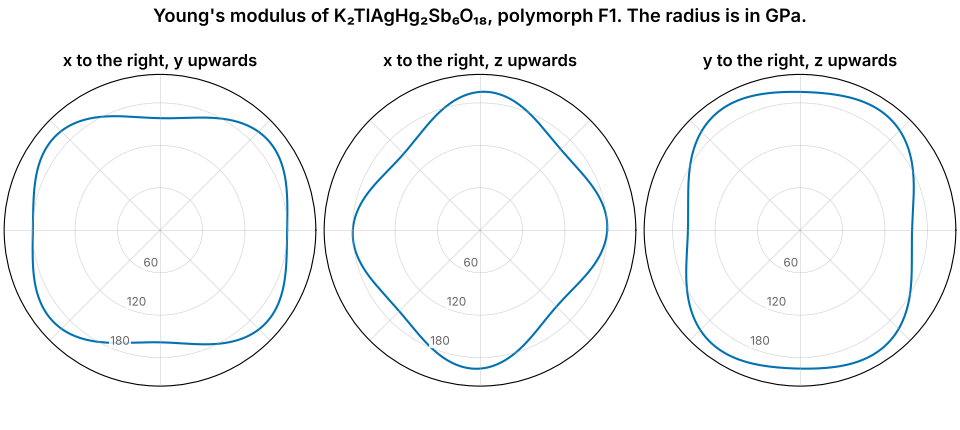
Young's modulus of polymorph F1 along each direction in the three Cartesian planes. An isotropic solid would give three equal circles. Over all directions, in these planes or not, it runs from 152.2 to 204.0 GPa.

### Sound and the Debye temperature

With the standard atomic masses, the cell's 3620.34 u in 845.82 Å³ make a density ρ of 7.108 g/cm³. In a polycrystal the longitudinal speed is √((K + 4G/3)/ρ) = 5.673 km/s and the transverse √(G/ρ) = 3.178 km/s. With these as v_l and v_t, Debye's mean speed is v = [(2/v_t³ + 1/v_l³)/3]^(−1/3) = 3.537 km/s. Averaging the single crystal's own 1/v³ over directions gives 3.531 km/s instead. With 60 atoms in the cell, Debye's wave number is k_D = (6π² N/V)^(1/3) = 1.6135 per Å, and the Debye temperature is ħ k_D v/k_B = 436 K. It governs the lattice's heat capacity at low temperatures, and ignores the optical branches.

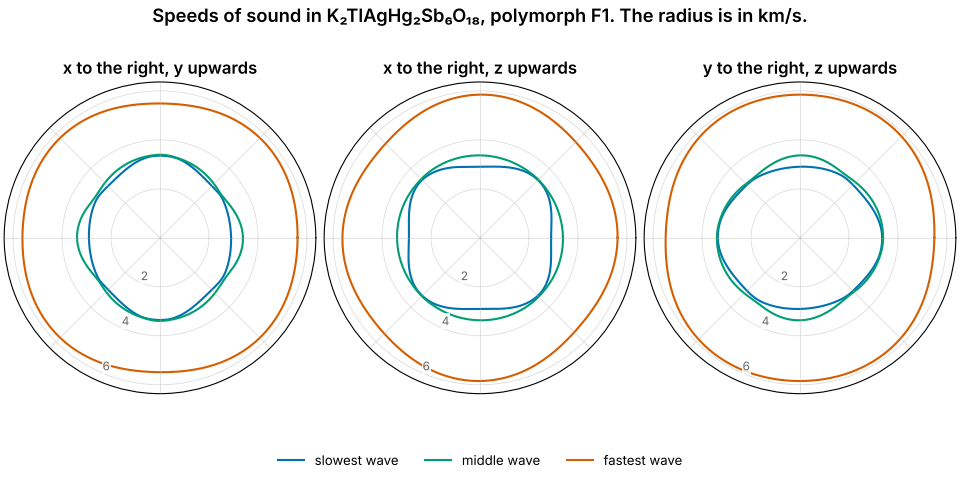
The phase speeds of the three sound waves of polymorph F1 along each direction in the three Cartesian planes. In these planes the slowest falls to 2.90 km/s, and the fastest reaches 5.89 km/s.

For error bars, the working above was repeated on 1,000 tensors. In each, every independent constant was shifted by a Gaussian draw with a standard deviation of 0.24 GPa. Half the range that holds the middle 68% of the results gives K = 133.1 ± 0.1 GPa, G = 71.8 ± 0.1 GPa, a Young's modulus of 182.5 ± 0.2 GPa, a Poisson's ratio of 0.2714 ± 0.0003, a longitudinal speed of 5.673 ± 0.002 km/s, a transverse speed of 3.178 ± 0.002 km/s and a Debye temperature of 435.9 ± 0.3 K. These leave out the uncertainty of Hill's mean itself, which the bounds put within ±0.1 GPa for K and ±0.8 GPa for G.

### Films

A film that is held to a substrate has an equal strain e in its plane and no stress on its faces. Its energy per volume is M e², where M is the plane's biaxial modulus, and its strain along the normal is proportional to e. The tensor gives these for the low-index planes:

| plane | biaxial modulus (GPa) | normal strain over e | energy at a misfit of 2% (meV/atom) |
| --- | --- | --- | --- |
| (1 0 0) | 248.7 | -0.78 | 8.8 |
| (0 1 0) | 242.4 | -0.77 | 8.5 |
| (0 0 1) | 251.9 | -0.69 | 8.9 |
| (1 1 0) | 252.5 | -0.73 | 8.9 |
| (1 0 1) | 228.5 | -0.85 | 8.0 |
| (1 0 −1) | 244.9 | -0.81 | 8.6 |
| (1 −1 0) | 273.9 | -0.66 | 9.6 |
| (0 1 1) | 257.5 | -0.67 | 9.1 |
| (0 1 −1) | 244.6 | -0.79 | 8.6 |
| (1 1 1) | 240.3 | -0.77 | 8.5 |
| (1 1 −1) | 272.7 | -0.66 | 9.6 |
| (1 −1 1) | 253.0 | -0.75 | 8.9 |
| (1 −1 −1) | 256.6 | -0.72 | 9.0 |

### How far to trust it

These are the constants of a perfect crystal at 0 K without vibrations. Warming usually softens a crystal, and pores soften a polycrystal much more. No error bar here covers the functional's own error. The cell has no centre of inversion, so a strain may polarise it. These constants are at zero electric field, and the sound speeds leave out the stiffening that such a polarisation would bring.

## Compression and biaxial strain of K2TlAgHg2Sb6O18, polymorph F1

The elastic constants hold for small strains. These calculations go further, to see how the crystal stiffens under pressure, which of its bonds give way, and what it would cost to hold it to a substrate. They also follow its gap.

This polymorph has several orderings, and the values are for one of them: F1-1, 60 atoms in P1, standing for 70% of the weight at 300 K.

### The set-up

The settings and the unstrained structure are those of the elastic constants: VASP with plane waves up to 600 eV and r²SCAN+rVV10, in a cell of 60 atoms with a 3×2×2 k-mesh. There is no spin polarisation or spin–orbit coupling. Normal stresses first have the finite basis's offset taken off, which the strained cells put at 0.256 GPa, with tension positive, times the unstrained volume over the cell's own. The unstrained cell keeps a stress of -0.024 -0.006 -0.011 0.004 0.016 -0.002 GPa, with tension positive and in the order xx, yy, zz, yz, xz, xy. All pressures, stresses and energies here are counted from the unstrained cell's. A gap is the least over the k-mesh and the two k-points at which an earlier k-mesh had its band edges, so an edge that moved elsewhere, or to another k-point that was equivalent before the strain, would be missed. The k-points are in the calculated cell's reciprocal vectors. A relaxation starts from a guess in the open learned potential PET-OMat, as far as that stays near the start, and DFT takes it to forces under 10 meV/Å, or 20 after eight points. One that doesn't get there may end by repeating its best geometry. For each point the listings have VASP's last cycle, its energy in eV and its stress, and then the largest force. The stress is in kbar, in the order xx, yy, zz, xy, yz, zx, and is positive in compression, so a tenth of the mean of the first three is a pressure in GPa. The unstrained cell's last point was:

```
DAV:  14    -0.969116317621E+03   -0.13169E-07   -0.17148E-07  3360   0.522E-03
   1 F= -.96911632E+03 E0= -.96911632E+03  d E =-.559416E-41
  in kB      -2.31685    -2.49237    -2.44780     0.01986    -0.04225    -0.15590
```

The levels, in eV, are:

```
on the mesh  k = 0.3333 0.5000 0.0000  highest filled 4.2783  lowest empty 6.4032
on the mesh  k = 0.0000 0.0000 0.0000  highest filled 3.9101  lowest empty 5.9873
at an edge   k = 0.5000 0.3333 0.5000  highest filled 4.3538  lowest empty 6.3583
at an edge   k = 0.0000 0.0000 0.0000  highest filled 3.9103  lowest empty 5.9873
```

The gap is 5.9873 − 4.3538 = 1.6335 eV.

### Under pressure

At each pressure the cell and the atoms relax to the least enthalpy, E + PV. The cell keeps its atoms and whatever symmetry it has, so a transition that needs a larger or less symmetric one would not show. Space groups are those found within 0.01 Å.

At a target of 1.50 GPa the points were:

```
point 1
DAV:  13    -0.969075478711E+03   -0.19977E-05   -0.12548E-05  4992   0.532E-02
   1 F= -.96907548E+03 E0= -.96907548E+03  d E =-.216647E-54
  in kB      11.85010    11.64386    11.63739     0.03799    -0.02715    -0.16035
  largest force 17.0 meV/Å
point 2
DAV:  14    -0.969072346347E+03   -0.23091E-05   -0.20968E-05  6016   0.325E-02
   1 F= -.96907235E+03 E0= -.96907235E+03  d E =-.269332E-26
  in kB      12.75138    12.53949    12.61462     0.02168    -0.04134    -0.15256
  largest force 50.0 meV/Å
point 3
DAV:  14    -0.969072131887E+03    0.37954E-06   -0.45292E-06  4136   0.297E-02
   1 F= -.96907213E+03 E0= -.96907213E+03  d E =-.676124E-42
  in kB      12.68195    12.52094    12.58306     0.03621    -0.02474    -0.14615
  largest force 37.3 meV/Å
point 4
DAV:  13    -0.969065849816E+03   -0.71770E-06   -0.46136E-06  4248   0.261E-02
   1 F= -.96906585E+03 E0= -.96906585E+03  d E =-.287450E-31
  in kB      13.90195    13.78165    13.96151     0.04409    -0.01864    -0.12033
  largest force 24.4 meV/Å
point 5
DAV:  11    -0.969068624786E+03   -0.12845E-05   -0.18216E-05  5840   0.404E-02
   1 F= -.96906862E+03 E0= -.96906862E+03  d E =-.869547E-26
  in kB      13.42012    13.25996    13.37961     0.03294    -0.02655    -0.13954
  largest force 18.2 meV/Å
point 6
DAV:  16    -0.969074543531E+03   -0.28906E-06   -0.69481E-06  4296   0.246E-02
   1 F= -.96907454E+03 E0= -.96907454E+03  d E =-.497782E-21
  in kB      11.79916    11.55840    11.51945    -0.00347    -0.05265    -0.19298
  largest force 39.8 meV/Å
point 7
DAV:  14    -0.969074204802E+03    0.27151E-05   -0.12469E-05  5080   0.335E-02
   1 F= -.96907420E+03 E0= -.96907420E+03  d E =-.773657E-21
  in kB      12.13517    11.96097    11.97703     0.00277    -0.07409    -0.20170
  largest force 30.7 meV/Å
point 8
DAV:  12    -0.969071144300E+03   -0.16222E-05   -0.87374E-06  4336   0.267E-02
   1 F= -.96907114E+03 E0= -.96907114E+03  d E =-.136652E-20
  in kB      12.74459    12.55848    12.62312     0.01995    -0.04483    -0.16101
  largest force 20.6 meV/Å
point 9
DAV:  11    -0.969073954298E+03    0.20675E-05   -0.26731E-05  5936   0.320E-02
   1 F= -.96907395E+03 E0= -.96907395E+03  d E =-.165785E-19
  in kB      12.24436    12.05341    12.04085     0.00325    -0.07766    -0.19638
  largest force 36.1 meV/Å
point 10
DAV:  11    -0.969071783629E+03   -0.13739E-05   -0.78270E-06  4392   0.292E-02
   1 F= -.96907178E+03 E0= -.96907178E+03  d E =-.251798E-19
  in kB      12.68155    12.51111    12.54509     0.01410    -0.04999    -0.15271
  largest force 20.4 meV/Å
point 11
DAV:  11    -0.969072714722E+03   -0.46194E-06   -0.59317E-06  3832   0.261E-02
   1 F= -.96907271E+03 E0= -.96907271E+03  d E =-.997913E-19
  in kB      12.50010    12.35226    12.34872     0.00960    -0.04818    -0.15473
  largest force 28.0 meV/Å
point 12
DAV:  12    -0.969073228801E+03    0.54861E-08   -0.98841E-06  4768   0.256E-02
   1 F= -.96907323E+03 E0= -.96907323E+03  d E =-.336984E-18
  in kB      12.43427    12.24677    12.27333     0.00590    -0.04719    -0.16258
  largest force 20.9 meV/Å
point 13
DAV:  12    -0.969072356579E+03   -0.24917E-05   -0.27707E-05  6816   0.433E-02
   1 F= -.96907236E+03 E0= -.96907236E+03  d E =-.500730E-18
  in kB      12.65824    12.46355    12.51965     0.01979    -0.04062    -0.15805
  largest force 26.2 meV/Å
point 14
DAV:  13    -0.969071549664E+03   -0.17038E-05   -0.15017E-05  5880   0.254E-02
   1 F= -.96907155E+03 E0= -.96907155E+03  d E =-.194715E-17
  in kB      12.64373    12.43789    12.50894     0.02310    -0.04817    -0.15335
  largest force 45.3 meV/Å
point 15
DAV:  12    -0.969072113246E+03   -0.11250E-05   -0.79371E-06  4624   0.259E-02
   1 F= -.96907211E+03 E0= -.96907211E+03  d E =-.529339E-17
  in kB      12.67730    12.48721    12.54155     0.01219    -0.04985    -0.15308
  largest force 61.7 meV/Å
point 16
DAV:   9    -0.969072303826E+03   -0.15718E-06   -0.52753E-06  3992   0.229E-02
   1 F= -.96907230E+03 E0= -.96907230E+03  d E =-.131919E-16
  in kB      12.65909    12.45529    12.51858     0.00432    -0.05106    -0.15690
  largest force 41.0 meV/Å
point 17
DAV:   9    -0.969072319707E+03    0.45804E-06   -0.88334E-06  4280   0.285E-02
   1 F= -.96907232E+03 E0= -.96907232E+03  d E =-.358769E-16
  in kB      12.65949    12.43308    12.50761    -0.02281    -0.05772    -0.14486
  largest force 22.4 meV/Å
point 18
DAV:  11    -0.969073004219E+03   -0.16605E-05   -0.11928E-05  5320   0.331E-02
   1 F= -.96907300E+03 E0= -.96907300E+03  d E =-.123252E-15
  in kB      12.42622    12.25637    12.30986     0.01634    -0.05984    -0.16373
  largest force 30.5 meV/Å
point 19
DAV:  15    -0.969073090500E+03   -0.20012E-05   -0.15603E-05  5208   0.362E-02
   1 F= -.96907309E+03 E0= -.96907309E+03  d E =-.186436E-34
  in kB      11.66841    11.46774    11.54349     0.02925    -0.06365    -0.15092
  largest force 20.0 meV/Å
point 20
DAV:  13    -0.969068009710E+03   -0.14138E-05   -0.14858E-05  5752   0.354E-02
   1 F= -.96906801E+03 E0= -.96906801E+03  d E =-.219188E-18
  in kB      13.44716    13.32545    13.34991     0.00931    -0.03343    -0.18263
  largest force 22.4 meV/Å
point 21
DAV:  15    -0.969069396252E+03   -0.22966E-06   -0.17863E-06  3496   0.243E-02
   1 F= -.96906940E+03 E0= -.96906940E+03  d E =-.108995E-33
  in kB      13.13042    12.98221    13.01861     0.02439    -0.03108    -0.17534
  largest force 12.2 meV/Å
```

The last point's cell, positions and forces are:

```
  volume of cell :      836.24
      direct lattice vectors                 reciprocal lattice vectors
    -7.345142968  0.000215967 -0.001556026    -0.136154063 -0.000256585  0.045630197
     0.019280196-10.344899736 -0.000641537    -0.000012463 -0.096668832  0.045413012
     3.678932720  5.170145508 11.006488178    -0.000019249 -0.000005671  0.090864599

 POSITION                                       TOTAL-FORCE (eV/Angst)
 -----------------------------------------------------------------------------------
     -3.50865     -2.02583     10.99531        -0.000172     -0.000334      0.001791
     -3.55032      2.10278     11.00198        -0.000426     -0.000452      0.001132
     -5.73750     -5.12643      1.43219         0.000039     -0.000009      0.001223
      2.39414     -0.00016      9.60453        -0.000386     -0.000756     -0.000304
     -2.03188      0.08755      9.58776         0.000171     -0.000376      0.000470
     -1.29539     -5.16224      1.40130        -0.000985     -0.000200      0.001344
     -3.51846     -5.77465     -0.00037         0.000004      0.000011      0.001093
     -3.48490     -9.75463     -0.00011         0.000038      0.000149      0.001202
     -1.30683     -2.58557      9.57527        -0.000612      0.000347     -0.000244
     -2.05836     -7.74468      1.50361         0.000224     -0.000250      0.001066
     -4.98678     -7.76527      1.43676        -0.000756     -0.000022      0.001915
      1.60529     -2.56619      9.50607        -0.000068      0.000879      0.000179
     -3.58429     -2.07011      3.68364        -0.000305     -0.000237      0.001264
     -3.56429     -8.31766      3.66834        -0.000079      0.001253      0.000936
     -2.15094      0.00156      5.11328         0.000702      0.000357      0.001759
     -4.97806     -0.00464      2.22554        -0.000747      0.000284      0.001402
     -2.18129     -0.05698      2.20278        -0.000571      0.000201      0.001127
     -5.04215      0.03404      5.09245        -0.000557      0.000245      0.001780
      0.08532     -0.50608      3.51176        -0.000288      0.000252      0.001628
      0.02499     -4.58845      3.65665        -0.000645     -0.000929      0.001001
     -1.34505     -2.57809      2.22179        -0.000624     -0.000256      0.001059
      1.48171     -2.51314      5.12550         0.000361      0.000771      0.002329
     -1.33084     -2.55712      5.11701        -0.000957      0.000120      0.001800
     -5.79968     -2.56680      2.23557         0.000374     -0.000602      0.001111
      0.07930      3.10906      7.31297         0.000324     -0.001082     -0.000766
      0.08906     -3.13628      7.33189        -0.000044      0.001271      0.000491
      1.52473     -5.19079      8.76592         0.000514     -0.000102      0.000394
     -1.36316     -5.13111      5.90678        -0.000421     -0.000192     -0.000251
      1.53541     -5.17491      5.88142         0.000538      0.000000     -0.000113
     -1.29164     -5.18180      8.78731        -0.000156      0.000194     -0.000026
     -3.56826     -5.69098      7.48764         0.000282      0.000025      0.000411
     -3.65033      0.56763      7.34346        -0.000151     -0.001101      0.000221
     -5.01331      2.61430      5.88068        -0.000067      0.000395     -0.000897
     -2.13351      2.59053      8.74260         0.000070      0.000007     -0.000028
      2.32661      2.59543      8.77163         0.000282     -0.000290     -0.000205
     -2.20218      2.66488      5.86815         0.000660      0.000273     -0.000788
      0.00350      1.50023      5.19434         0.001071     -0.000901      0.000929
     -5.79552     -6.66038      3.60070        -0.000570     -0.000715     -0.000090
     -3.66535     -3.65655      5.84964         0.000681     -0.000379      0.000020
     -2.11446     -1.48471      7.41368         0.001805      0.000524      0.000408
     -3.67744     -3.71248      1.75484         0.003194     -0.004710      0.006063
     -5.31915     -1.38736      0.05429        -0.000271     -0.003807      0.011580
     -3.57711      1.32636      9.17659        -0.001533      0.000108     -0.005829
      0.11821     -3.86445      1.81246        -0.004139     -0.000100     -0.002319
     -1.66299     -6.51495      0.00155        -0.008055      0.003047     -0.004403
     -5.37735     -6.47939      0.00649        -0.007192     -0.002999     -0.001523
     -3.53907     -9.01293      1.83403         0.002426     -0.001493     -0.004072
     -3.58649      1.30934      5.50812         0.004249      0.001847     -0.002427
     -5.39987     -1.27828      3.67963        -0.000300      0.001222     -0.001662
     -1.75915     -1.30639      3.68819         0.002730      0.004275     -0.004207
      0.10102     -3.86463      5.49974        -0.000347      0.002586     -0.000573
      0.13164     -3.84553      9.16555         0.000884      0.003632     -0.007079
     -1.70353     -6.44919      7.32286         0.006540     -0.002795     -0.004334
      1.91736     -6.48518      7.32388         0.000650      0.000067     -0.006825
     -0.16468      1.62375      9.91967         0.000413     -0.004450     -0.003567
     -2.42458     -1.66403      0.13200         0.004734      0.004467     -0.000744
      0.07183      0.41122      1.28196        -0.003323      0.000844      0.004202
     -3.61864     -4.82907      9.71163         0.001923      0.001807     -0.003244
     -2.52174     -5.83793      3.54478        -0.000284     -0.001693      0.002469
      1.12476     -0.61787      7.51972        -0.000852     -0.000228      0.000724
 -----------------------------------------------------------------------------------
    total drift:                               -0.006956     -0.000513     -0.031424
```

The levels, in eV, are:

```
on the mesh  k = 0.3333 0.5000 0.0000  highest filled 4.4352  lowest empty 6.5611
on the mesh  k = 0.0000 0.0000 0.0000  highest filled 4.0588  lowest empty 6.2290
at an edge   k = 0.5000 0.3333 0.5000  highest filled 4.5115  lowest empty 6.5189
at an edge   k = 0.0000 0.0000 0.0000  highest filled 4.0588  lowest empty 6.2290
```

The gap is 6.2290 − 4.5115 = 1.7175 eV.

At a target of 4.00 GPa the points were:

```
point 1
DAV:  26    -0.968842054527E+03   -0.11327E-05   -0.44141E-06  3992   0.319E-02
   1 F= -.96884205E+03 E0= -.96884205E+03  d E =-.275296E-47
  in kB      35.63670    35.46182    35.18757     0.07314     0.04441    -0.16024
  largest force 35.5 meV/Å
point 2
DAV:  14    -0.968830787788E+03   -0.14959E-05   -0.17365E-05  5872   0.393E-02
   1 F= -.96883079E+03 E0= -.96883079E+03  d E =-.229674E-36
  in kB      37.21301    37.20552    37.17307     0.00316    -0.10117    -0.10110
  largest force 31.7 meV/Å
point 3
DAV:  12    -0.968825798119E+03   -0.21557E-06   -0.17568E-05  5856   0.352E-02
   1 F= -.96882580E+03 E0= -.96882580E+03  d E =-.646067E-30
  in kB      37.76240    37.53825    37.60831     0.04502    -0.01857    -0.15686
  largest force 17.3 meV/Å
point 4
DAV:  20    -0.968825254430E+03    0.21279E-05   -0.24712E-05  5528   0.481E-02
   1 F= -.96882525E+03 E0= -.96882525E+03  d E =-.205660E-17
  in kB      37.44155    37.23090    37.27215     0.00491    -0.04214    -0.19076
  largest force 76.7 meV/Å
point 5
DAV:  15    -0.968826410403E+03   -0.26556E-06   -0.51331E-06  4224   0.254E-02
   1 F= -.96882641E+03 E0= -.96882641E+03  d E =-.243984E-33
  in kB      37.57845    37.39558    37.41792     0.01421    -0.03521    -0.14782
  largest force 18.8 meV/Å
point 6
DAV:  13    -0.968825813117E+03    0.20865E-05   -0.13105E-05  5144   0.234E-02
   1 F= -.96882581E+03 E0= -.96882581E+03  d E =-.320347E-25
  in kB      37.61726    37.45763    37.45608    -0.00302    -0.04836    -0.15108
  largest force 12.6 meV/Å
point 7
DAV:  12    -0.968825559249E+03   -0.25424E-05   -0.26541E-05  6168   0.335E-02
   1 F= -.96882556E+03 E0= -.96882556E+03  d E =-.535723E-21
  in kB      37.64365    37.46585    37.52552     0.02470    -0.04340    -0.15611
  largest force 15.1 meV/Å
point 8
DAV:  10    -0.968826559208E+03    0.28338E-05   -0.27673E-05  5992   0.398E-02
   1 F= -.96882656E+03 E0= -.96882656E+03  d E =-.263271E-20
  in kB      37.56685    37.41022    37.43522     0.02650    -0.05543    -0.15478
  largest force 23.7 meV/Å
point 9
DAV:  14    -0.968827897397E+03    0.70533E-06   -0.72234E-06  4288   0.265E-02
   1 F= -.96882790E+03 E0= -.96882790E+03  d E =-.150123E-19
  in kB      37.49259    37.30069    37.36808     0.02910    -0.03460    -0.17382
  largest force 38.3 meV/Å
point 10
DAV:  14    -0.968826573443E+03    0.17579E-05   -0.56293E-06  4328   0.240E-02
   1 F= -.96882657E+03 E0= -.96882657E+03  d E =-.207362E-19
  in kB      37.63977    37.44142    37.48753     0.01808    -0.03203    -0.16596
  largest force 33.2 meV/Å
point 11
DAV:  21    -0.968826608584E+03   -0.89315E-06   -0.51028E-06  4152   0.275E-02
   1 F= -.96882661E+03 E0= -.96882661E+03  d E =-.387774E-47
  in kB      38.15771    37.98295    38.00807     0.00138    -0.02985    -0.17487
  largest force 12.4 meV/Å
```

The last point's cell, positions and forces are:

```
  volume of cell :      822.26
      direct lattice vectors                 reciprocal lattice vectors
    -7.301545800  0.000258100 -0.001672500    -0.136967817 -0.000264670  0.045871866
     0.019226400-10.286375300 -0.001942400    -0.000013896 -0.097224623  0.045663484
     3.657254800  5.142263600 10.949788000    -0.000020923 -0.000017287  0.091341076

 POSITION                                       TOTAL-FORCE (eV/Angst)
 -----------------------------------------------------------------------------------
     -3.49096     -2.02439     10.93984        -0.000161      0.000849     -0.001973
     -3.52852      2.10090     10.94502        -0.000543     -0.000876     -0.000445
     -5.70253     -5.10205      1.42824         0.000221     -0.000827     -0.000951
      2.36743      0.00338      9.55407        -0.000156     -0.000153      0.000955
     -2.02041      0.07854      9.53053         0.000352      0.000294      0.001257
     -1.29792     -5.12997      1.39490        -0.000454     -0.000626     -0.000494
     -3.50056     -5.74767     -0.00067        -0.000885     -0.000483      0.000046
     -3.45375     -9.69829     -0.00022        -0.000441      0.000479     -0.000155
     -1.31096     -2.57979      9.52293        -0.001134      0.000047      0.001090
     -2.03577     -7.70013      1.50821        -0.000085      0.000322     -0.000787
     -4.96926     -7.72996      1.43140         0.001200      0.000497     -0.000518
      1.60573     -2.55083      9.44598         0.000517     -0.000525      0.000898
     -3.56109     -2.06542      3.67256         0.000746     -0.001123     -0.000268
     -3.54771     -8.26471      3.65043         0.000264      0.001276     -0.000323
     -2.12973      0.00239      5.09877         0.001787      0.000244      0.001585
     -4.94646     -0.00930      2.21067        -0.000537     -0.000600     -0.000263
     -2.16210     -0.05241      2.19673         0.001086     -0.000219     -0.000838
     -5.01904      0.03537      5.07225        -0.001952      0.000061      0.001088
      0.08770     -0.49664      3.49835         0.000374      0.000889     -0.002185
      0.01811     -4.56995      3.63821         0.000045     -0.001458     -0.000409
     -1.33670     -2.56155      2.21126         0.000050      0.001115     -0.000643
      1.47517     -2.49319      5.11202         0.001349      0.000082      0.000963
     -1.32624     -2.54254      5.09840        -0.001771      0.000441      0.000871
     -5.76053     -2.55827      2.22804        -0.000299      0.000906     -0.001185
      0.08052      3.07891      7.27250        -0.000272     -0.000912      0.001064
      0.08662     -3.11101      7.29358        -0.000230      0.001786      0.002069
      1.51908     -5.16255      8.71907        -0.000493      0.000001      0.000815
     -1.35962     -5.10057      5.87331        -0.001578     -0.000096     -0.000137
      1.53341     -5.14574      5.84157         0.000823      0.000334     -0.000636
     -1.28116     -5.15870      8.74672        -0.001491      0.000675      0.001766
     -3.54509     -5.65257      7.44591         0.000364      0.000531      0.001074
     -3.63736      0.55536      7.30635         0.000038     -0.001486      0.000999
     -4.98691      2.60025      5.84312        -0.001227     -0.000297     -0.000724
     -2.11576      2.56844      8.69370        -0.000566     -0.000064      0.001466
      2.31215      2.57946      8.72558         0.000035      0.000022      0.001318
     -2.18775      2.65540      5.82759         0.001073      0.000421     -0.000811
      0.00113      1.50970      5.14127         0.000106      0.001059     -0.001156
     -5.77873     -6.63192      3.57773         0.000756      0.000417      0.000549
     -3.64517     -3.62207      5.83820        -0.000029     -0.001598      0.002502
     -2.12331     -1.48969      7.37825        -0.003142     -0.001359      0.000072
     -3.64893     -3.68365      1.72215         0.004623     -0.002619      0.002750
     -5.26581     -1.39036      0.05779        -0.002146     -0.000944      0.000067
     -3.55460      1.31419      9.13022         0.000333     -0.001812      0.001276
      0.11656     -3.84453      1.80355        -0.001690     -0.001905      0.000315
     -1.65615     -6.48129      0.00195        -0.002382      0.000659     -0.001919
     -5.34853     -6.44534      0.00486        -0.002244     -0.000592     -0.000894
     -3.51525     -8.96105      1.82618         0.001579      0.000998      0.001780
     -3.56474      1.30049      5.48201        -0.001553      0.002308     -0.001028
     -5.36640     -1.27252      3.66328        -0.002582     -0.000026      0.001387
     -1.74614     -1.29753      3.67363        -0.001795     -0.000488     -0.001313
      0.10135     -3.84285      5.47063        -0.003190      0.001897      0.002765
      0.13373     -3.82245      9.11655        -0.000268      0.000471     -0.002979
     -1.69278     -6.41428      7.28299         0.005419     -0.006942      0.002426
      1.90877     -6.44834      7.28115         0.002095      0.002683     -0.000434
     -0.13606      1.61956      9.84096         0.001428     -0.004882     -0.011285
     -2.37918     -1.64764      0.12340         0.004187      0.003512     -0.001174
      0.08006      0.43500      1.27991        -0.000405      0.006630      0.008189
     -3.58822     -4.78291      9.66166         0.002766     -0.000032     -0.006765
     -2.53277     -5.79099      3.53857        -0.000817      0.001995      0.000559
      1.08907     -0.59709      7.46765         0.002901     -0.000960     -0.001265
 -----------------------------------------------------------------------------------
    total drift:                                0.008942     -0.004130     -0.008213
```

The levels, in eV, are:

```
on the mesh  k = 0.3333 0.5000 0.0000  highest filled 4.6674  lowest empty 6.7940
on the mesh  k = 0.0000 0.0000 0.0000  highest filled 4.2811  lowest empty 6.5910
at an edge   k = 0.5000 0.3333 0.5000  highest filled 4.7455  lowest empty 6.7552
at an edge   k = 0.0000 0.0000 0.0000  highest filled 4.2815  lowest empty 6.5910
```

The gap is 6.5910 − 4.7455 = 1.8455 eV.

At a target of 7.00 GPa the points were:

```
point 1
DAV:  16    -0.968285142966E+03   -0.87467E-06   -0.95404E-06  4952   0.355E-02
   1 F= -.96828514E+03 E0= -.96828514E+03  d E =-.642290E-62
  in kB      64.04042    63.95764    63.45267     0.25948    -0.01920    -0.24133
  largest force 91.6 meV/Å
point 2
DAV:  16    -0.968326155849E+03    0.19979E-05   -0.19255E-05  5592   0.340E-02
   1 F= -.96832616E+03 E0= -.96832616E+03  d E =-.180015E-38
  in kB      65.70721    65.50181    65.58650    -0.18912     0.18063    -0.02895
  largest force 136.9 meV/Å
point 3
DAV:  13    -0.968286087862E+03    0.10936E-05   -0.12220E-05  5208   0.302E-02
   1 F= -.96828609E+03 E0= -.96828609E+03  d E =-.535347E-35
  in kB      67.77095    67.68724    67.66588     0.07812    -0.10838    -0.15434
  largest force 23.5 meV/Å
point 4
DAV:  14    -0.968288997382E+03    0.12386E-05   -0.69717E-06  4376   0.316E-02
   1 F= -.96828900E+03 E0= -.96828900E+03  d E =-.861308E-26
  in kB      67.65196    67.49150    67.47008     0.02247    -0.00561    -0.15022
  largest force 34.6 meV/Å
point 5
DAV:  13    -0.968290201068E+03    0.24953E-05   -0.77015E-06  4584   0.323E-02
   1 F= -.96829020E+03 E0= -.96829020E+03  d E =-.585341E-21
  in kB      67.60522    67.43200    67.37731     0.03199    -0.07107    -0.15696
  largest force 18.2 meV/Å
point 6
DAV:  10    -0.968293471924E+03    0.21765E-05   -0.22506E-05  7112   0.368E-02
   1 F= -.96829347E+03 E0= -.96829347E+03  d E =-.812668E-18
  in kB      67.38198    67.15609    67.09275     0.01544    -0.05293    -0.18175
  largest force 21.8 meV/Å
point 7
DAV:  13    -0.968292951516E+03    0.14043E-06   -0.43760E-06  4096   0.186E-02
   1 F= -.96829295E+03 E0= -.96829295E+03  d E =-.778442E-16
  in kB      67.47451    67.23250    67.24187     0.00383    -0.03553    -0.19747
  largest force 20.2 meV/Å
point 8
DAV:  13    -0.968288573544E+03    0.44091E-06   -0.69715E-06  4520   0.283E-02
   1 F= -.96828857E+03 E0= -.96828857E+03  d E =-.595069E-43
  in kB      67.75790    67.58021    67.70956     0.02333    -0.04882    -0.18052
  largest force 24.0 meV/Å
point 9
DAV:  15    -0.968291256119E+03   -0.63286E-06   -0.49788E-06  4240   0.230E-02
   1 F= -.96829126E+03 E0= -.96829126E+03  d E =-.150464E-40
  in kB      67.55410    67.36070    67.43031     0.03257    -0.02987    -0.14249
  largest force 58.2 meV/Å
point 10
DAV:  14    -0.968291986806E+03    0.98300E-06   -0.12434E-05  5168   0.276E-02
   1 F= -.96829199E+03 E0= -.96829199E+03  d E =-.450241E-39
  in kB      67.53925    67.32458    67.36237     0.01847    -0.03160    -0.15307
  largest force 13.8 meV/Å
```

The last point's cell, positions and forces are:

```
  volume of cell :      806.68
      direct lattice vectors                 reciprocal lattice vectors
    -7.252938850  0.000675168 -0.000528756    -0.137878534 -0.000274966  0.046124112
     0.019684308-10.219746468 -0.002082132    -0.000012459 -0.097859169  0.045937414
     3.630918045  5.108904137 10.884338069    -0.000006700 -0.000018733  0.091886161

 POSITION                                       TOTAL-FORCE (eV/Angst)
 -----------------------------------------------------------------------------------
     -3.47676     -2.02505     10.87512         0.000935      0.001353     -0.001316
     -3.50328      2.09730     10.88134         0.001099      0.000148     -0.000559
     -5.66383     -5.07466      1.42508        -0.000916      0.000033     -0.001110
      2.33211      0.00810      9.49748         0.000732      0.000879      0.001192
     -2.01202      0.06393      9.46668         0.001319      0.000988     -0.000165
     -1.30296     -5.09215      1.38710         0.001805     -0.000433     -0.000959
     -3.48393     -5.71991     -0.00029         0.000996      0.000637      0.000452
     -3.41428     -9.63186      0.00203         0.000699      0.001719      0.000753
     -1.32250     -2.58001      9.46566        -0.000505      0.000387      0.000453
     -2.01299     -7.64690      1.51649         0.001469     -0.000055     -0.000667
     -4.95367     -7.69306      1.42778         0.001153      0.002275     -0.000066
      1.60384     -2.53294      9.37572         0.000678      0.000825      0.000767
     -3.53544     -2.06233      3.66530         0.000077      0.001280     -0.001181
     -3.53093     -8.20366      3.63266         0.001159      0.001006     -0.000253
     -2.10479      0.00332      5.08418        -0.000753      0.001048      0.000244
     -4.90880     -0.02038      2.19204         0.000546      0.001035      0.001278
     -2.14202     -0.04637      2.19388         0.001405      0.002566      0.000601
     -4.99462      0.03870      5.04841         0.001057      0.001460     -0.001001
      0.09019     -0.48826      3.48157         0.000595      0.001049     -0.000363
      0.00698     -4.55114      3.61839         0.000407      0.001874      0.000193
     -1.32730     -2.54178      2.19893        -0.000302      0.000203      0.001696
      1.46660     -2.47003      5.09896         0.000130      0.001041     -0.000411
     -1.32207     -2.52714      5.07867         0.000136      0.000331     -0.000908
     -5.71597     -2.55262      2.22443        -0.000073      0.002153      0.000495
      0.08365      3.04248      7.22440        -0.000066      0.002126     -0.000149
      0.08028     -3.08293      7.25133        -0.001322     -0.000487      0.001094
      1.51380     -5.12989      8.66729        -0.000778      0.000382     -0.000464
     -1.35560     -5.06682      5.83877         0.000340      0.000401     -0.000069
      1.53245     -5.11148      5.79792        -0.000517      0.001359      0.000280
     -1.26592     -5.13931      8.70514        -0.000429      0.001192      0.000532
     -3.51678     -5.60991      7.40192        -0.000086      0.001605     -0.000247
     -3.62753      0.53980      7.26493        -0.000567     -0.000386      0.001247
     -4.95683      2.58464      5.80222         0.000630      0.001346      0.000344
     -2.09594      2.53742      8.63646        -0.000256      0.000303     -0.000290
      2.29683      2.56271      8.67456         0.001060      0.002327      0.000270
     -2.17111      2.64350      5.78134        -0.000021      0.000817      0.000738
     -0.00236      1.52623      5.07013        -0.000431      0.001003     -0.000483
     -5.75040     -6.59267      3.55457         0.002774      0.002600      0.001701
     -3.62335     -3.58288      5.83220        -0.000644     -0.000325      0.000463
     -2.13113     -1.49262      7.33917         0.000469     -0.000687     -0.000335
     -3.61100     -3.63499      1.68508         0.001730     -0.004002      0.004401
     -5.21078     -1.39457      0.06155        -0.010993      0.008253     -0.001485
     -3.53235      1.29847      9.07902        -0.002982     -0.003490     -0.002905
      0.11410     -3.82292      1.79403        -0.001168      0.000549      0.002566
     -1.65114     -6.44307      0.00313         0.004230     -0.009006     -0.002620
     -5.31966     -6.40960      0.00614        -0.000588     -0.002509      0.000188
     -3.48987     -8.90161      1.82054        -0.000403     -0.007911     -0.001380
     -3.54026      1.29060      5.45306        -0.004574     -0.002906     -0.000285
     -5.32898     -1.26687      3.64664        -0.000775     -0.000970     -0.001490
     -1.73265     -1.28872      3.65891        -0.003006     -0.007351     -0.002932
      0.10085     -3.81895      5.43891         0.000022     -0.001012      0.004781
      0.13468     -3.79690      9.06160         0.005149     -0.002285      0.000030
     -1.67841     -6.37826      7.23969         0.001687     -0.003155      0.000482
      1.90060     -6.40597      7.23417        -0.002232     -0.005640      0.001046
     -0.11271      1.60617      9.75763         0.000534      0.000168      0.002149
     -2.33321     -1.62357      0.10135        -0.000270      0.000895     -0.000102
      0.07957      0.44335      1.27603        -0.000692      0.002304     -0.001782
     -3.54756     -4.72489      9.60400         0.002394      0.000944     -0.001872
     -2.54438     -5.73068      3.52995        -0.001557      0.000529     -0.002764
      1.04997     -0.57086      7.40333        -0.000511     -0.000783      0.000176
 -----------------------------------------------------------------------------------
    total drift:                               -0.017515     -0.006903      0.002188
```

The levels, in eV, are:

```
on the mesh  k = 0.3333 0.5000 0.0000  highest filled 4.9384  lowest empty 7.0661
on the mesh  k = 0.0000 0.5000 0.0000  highest filled 4.7354  lowest empty 6.9351
at an edge   k = 0.5000 0.3333 0.5000  highest filled 5.0178  lowest empty 7.0295
at an edge   k = 0.0000 0.0000 0.0000  highest filled 4.5426  lowest empty 7.0081
```

The gap is 6.9351 − 5.0178 = 1.9173 eV.

Together, the points are:

| pressure (GPa) | volume (Å³/atom) | energy (meV/atom) | a, b, c (Å) | space group | gap (eV) | Ag–O (Å) | Hg–O (Å) | K–O (Å) | Sb–O (Å) | Tl–O (Å) |
| --- | --- | --- | --- | --- | --- | --- | --- | --- | --- | --- |
| 0.000 | 14.097 | 0.00 | 7.3747, 10.3849, 12.7424 | P1 | 1.633 | 2.6233 | 2.5684 | 2.6655 | 1.9841 | 2.7618 |
| 1.549 | 13.937 | 0.78 | 7.3451, 10.3449, 12.6953 | P1 | 1.718 | 2.6131 | 2.5595 | 2.6543 | 1.9782 | 2.7557 |
| 4.054 | 13.704 | 4.83 | 7.3015, 10.2864, 12.6261 | P1 | 1.845 | 2.5991 | 2.5464 | 2.6372 | 1.9697 | 2.7447 |
| 6.995 | 13.445 | 13.74 | 7.2529, 10.2198, 12.5500 | P1 | 1.917 | 2.5840 | 2.5309 | 2.6177 | 1.9602 | 2.7328 |

By 7.00 GPa the crystal's lengths have changed by -1.57% on average, and its mean bond lengths by -1.50% for Ag–O, -1.46% for Hg–O, -1.79% for K–O, -1.21% for Sb–O and -1.05% for Tl–O. The columns of bonds follow the same pairs of atoms at every pressure, those that at rest are within 1.2 times an atom's nearest distance and under 1 Å longer than the sum of the covalent radii, or else under 1.1 times that sum, counting only a cation's distances to anions.

The Birch–Murnaghan equation of third order is P = (3K/2)(x⁷ − x⁵)[1 + (3/4)(K′ − 4)(x² − 1)], with x = (V₀/V)^(1/3). With V₀ held at 14.097 Å³/atom, a fit to 4 points gives K = 135.7 ± 2.5 GPa and K′ = 3.61 ± 0.84, where the error bars are the standard errors of the fit. It returns the pressures 0.000 1.578 4.033 7.001 GPa, and misses none by more than 0.029. A single crystal under pressure has the same stress everywhere, so K should equal Reuss's bound from the elastic tensor, which is 133.0 GPa.

The parabola through the three points nearest to zero pressure gives the gap a slope of +55.4 ± 11.2 meV/GPa. Against the logarithm of the volume the slope, which is the gap's deformation potential, is -7.28 ± 2.02 eV. The error bar is the largest change as further points join the fit.

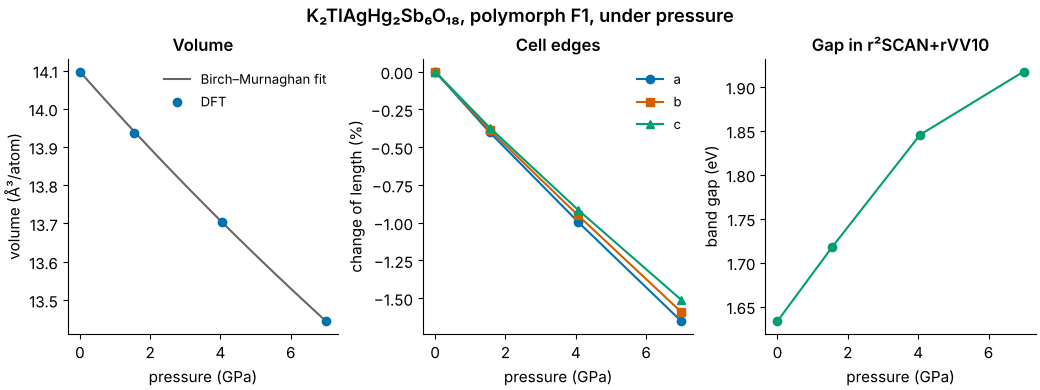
The volume of polymorph F1 against pressure (left), and the change in its cell's edges (middle) and its gap in DFT (right). That is the conventional P1 cell of these runs, whose a, b and c at rest are 7.37, 10.38 and 12.74 Å. At 7.00 GPa the volume is 4.6% smaller than at rest.

### As a strained film

The (0 0 1) planes are the lattice's most widely spaced, with the normal (0.00, 0.00, 1.00), and are the one orientation tried for a film. That plane is stretched or squeezed equally in all directions, as a substrate would hold it, with a positive misfit for a stretch, while the atoms, the thickness and the tilt of the cell's third axis relax. The cell is bulk crystal, with no surface or interface.

At a misfit of -2.0% the points were:

```
point 1
DAV:  13    -0.968516978668E+03    0.82195E-06   -0.24200E-05  5544   0.481E-02
   1 F= -.96851698E+03 E0= -.96851698E+03  d E =-.370494E-62
  in kB      48.58322    43.71222    -5.29256     0.34580    -0.06238    -0.27290
  largest force 102.7 meV/Å
point 2
DAV:  16    -0.968561671334E+03    0.89023E-06   -0.12834E-05  5080   0.353E-02
   1 F= -.96856167E+03 E0= -.96856167E+03  d E =-.546650E-25
  in kB      52.46444    46.23401    -2.73223     0.13712     0.03812    -0.11187
  largest force 86.0 meV/Å
point 3
DAV:  13    -0.968566498649E+03    0.22115E-06   -0.95639E-06  4984   0.361E-02
   1 F= -.96856650E+03 E0= -.96856650E+03  d E =-.109879E-20
  in kB      53.44439    46.78956    -2.29538     0.12110    -0.00566    -0.14504
  largest force 42.6 meV/Å
point 4
DAV:  13    -0.968566028100E+03    0.12655E-05   -0.96701E-06  4960   0.290E-02
   1 F= -.96856603E+03 E0= -.96856603E+03  d E =-.328000E-18
  in kB      53.81135    46.97739    -2.38956     0.09389    -0.07730    -0.17607
  largest force 55.9 meV/Å
point 5
DAV:  12    -0.968567299891E+03    0.17723E-05   -0.16578E-05  6152   0.325E-02
   1 F= -.96856730E+03 E0= -.96856730E+03  d E =-.298978E-43
  in kB      53.47730    46.78992    -2.47768     0.06536    -0.02657    -0.15997
  largest force 23.2 meV/Å
point 6
DAV:  13    -0.968567404069E+03   -0.49574E-06   -0.63295E-06  4288   0.231E-02
   1 F= -.96856740E+03 E0= -.96856740E+03  d E =-.132925E-41
  in kB      53.53349    46.76519    -2.68077     0.03139    -0.05901    -0.18280
  largest force 38.8 meV/Å
point 7
DAV:  12    -0.968567773381E+03    0.46671E-06   -0.59757E-06  4432   0.278E-02
   1 F= -.96856777E+03 E0= -.96856777E+03  d E =-.601505E-40
  in kB      53.42644    46.67796    -2.63417     0.00374    -0.04835    -0.15104
  largest force 32.2 meV/Å
point 8
DAV:  10    -0.968567613058E+03   -0.10566E-05   -0.19308E-05  6080   0.437E-02
   1 F= -.96856761E+03 E0= -.96856761E+03  d E =-.415518E-39
  in kB      53.44477    46.72044    -2.63793     0.03598    -0.06708    -0.18013
  largest force 16.2 meV/Å
point 9
DAV:   9    -0.968567740945E+03   -0.39894E-06   -0.10667E-05  4896   0.304E-02
   1 F= -.96856774E+03 E0= -.96856774E+03  d E =-.157705E-38
  in kB      53.46212    46.75397    -2.46982     0.04160    -0.05821    -0.16765
  largest force 21.9 meV/Å
point 10
DAV:   9    -0.968567809898E+03    0.66058E-06   -0.15887E-05  5288   0.317E-02
   1 F= -.96856781E+03 E0= -.96856781E+03  d E =-.504871E-38
  in kB      53.48905    46.76123    -2.33673     0.06251    -0.04511    -0.16821
  largest force 73.8 meV/Å
point 11
DAV:  11    -0.968567872105E+03    0.32487E-06   -0.25534E-05  6792   0.730E-02
   1 F= -.96856787E+03 E0= -.96856787E+03  d E =-.924855E-38
  in kB      53.47747    46.68617    -2.39132     0.09032    -0.03831    -0.17916
  largest force 79.9 meV/Å
point 12
DAV:  15    -0.968567566861E+03   -0.12997E-05   -0.57943E-06  3856   0.229E-02
   1 F= -.96856757E+03 E0= -.96856757E+03  d E =-.820010E-38
  in kB      53.57780    46.69064    -2.38677     0.11903    -0.03689    -0.21351
  largest force 34.2 meV/Å
point 13
DAV:  27    -0.968567560841E+03   -0.27415E-05   -0.21998E-05  6408   0.413E-02
   1 F= -.96856756E+03 E0= -.96856756E+03  d E =-.190768E-46
  in kB      54.12495    47.23196    -1.82455     0.11066    -0.04380    -0.20131
  largest force 32.3 meV/Å
point 14
DAV:  11    -0.968568355428E+03   -0.69536E-06   -0.26982E-05  6464   0.374E-02
   1 F= -.96856836E+03 E0= -.96856836E+03  d E =-.116927E-38
  in kB      53.31272    46.30913    -3.05904    -0.02764    -0.02914    -0.13989
  largest force 20.1 meV/Å
point 15
DAV:  15    -0.968560457787E+03   -0.22174E-06   -0.14660E-05  5720   0.382E-02
   1 F= -.96856046E+03 E0= -.96856046E+03  d E =-.516253E-30
  in kB      52.92155    46.19202    -3.72574    -0.52425    -0.07907    -0.08804
  largest force 93.8 meV/Å
point 16
DAV:  14    -0.968568254071E+03   -0.70575E-06   -0.15198E-05  5560   0.354E-02
   1 F= -.96856825E+03 E0= -.96856825E+03  d E =-.127928E-28
  in kB      53.47187    46.62423    -2.84047    -0.10768    -0.03250    -0.15953
  largest force 20.3 meV/Å
point 17
DAV:  15    -0.968567612745E+03    0.72258E-06   -0.59729E-06  4536   0.288E-02
   1 F= -.96856761E+03 E0= -.96856761E+03  d E =-.230627E-24
  in kB      53.50302    46.79178    -2.60790    -0.15295    -0.03773    -0.12302
  largest force 72.1 meV/Å
point 18
DAV:  15    -0.968568235418E+03    0.38646E-06   -0.74810E-06  4280   0.269E-02
   1 F= -.96856824E+03 E0= -.96856824E+03  d E =-.239153E-20
  in kB      53.49815    46.66315    -2.67549    -0.10294    -0.03827    -0.14185
  largest force 40.2 meV/Å
point 19
DAV:  11    -0.968567884532E+03    0.77586E-06   -0.28169E-05  6040   0.323E-02
   1 F= -.96856788E+03 E0= -.96856788E+03  d E =-.676562E-18
  in kB      53.96267    47.16051    -1.88437    -0.08991    -0.04540    -0.08678
  largest force 36.2 meV/Å
point 20
DAV:  14    -0.968567735148E+03    0.15114E-05   -0.37337E-06  3720   0.250E-02
   1 F= -.96856774E+03 E0= -.96856774E+03  d E =-.658921E-42
  in kB      53.50095    46.73873    -2.55312    -0.11351    -0.03705    -0.15002
  largest force 33.8 meV/Å
point 21
DAV:  14    -0.968567890579E+03    0.17382E-05   -0.78349E-06  4392   0.389E-02
   1 F= -.96856789E+03 E0= -.96856789E+03  d E =-.115575E-48
  in kB      53.82339    47.03409    -1.97473    -0.08580    -0.04609    -0.08890
  largest force 31.8 meV/Å
point 22
DAV:  28    -0.968568205692E+03    0.22560E-05   -0.24358E-05  5752   0.957E-02
   1 F= -.96856821E+03 E0= -.96856821E+03  d E =-.222592E-18
  in kB      53.18891    46.31787    -2.89150    -0.02376    -0.01530    -0.11626
  largest force 19.6 meV/Å
```

The last point's cell, positions and forces are:

```
  volume of cell :      824.50
      direct lattice vectors                 reciprocal lattice vectors
    -7.227228237  0.000297439  0.002032086    -0.138353066 -0.000273786  0.044730016
     0.019092873-10.177228971 -0.003237868     0.000008499 -0.098272750  0.044610319
     3.614238380  5.089133909 11.210241949     0.000025082 -0.000028335  0.089208917

 POSITION                                       TOTAL-FORCE (eV/Angst)
 -----------------------------------------------------------------------------------
     -3.46964     -2.03663     11.20564         0.000011     -0.001765     -0.001940
     -3.51647      2.07701     11.21023         0.000788     -0.000873      0.000988
     -5.64967     -5.05286      1.44558         0.001999     -0.001084      0.003244
      2.32068     -0.00208      9.79739         0.001369     -0.000500     -0.001694
     -2.00945      0.06882      9.77680         0.002597      0.001943     -0.001195
     -1.30222     -5.08366      1.41314        -0.000132     -0.000312      0.002998
     -3.47387     -5.67978      0.00252        -0.001875     -0.001023      0.002382
     -3.44313     -9.59047      0.00563         0.002959      0.002133      0.000972
     -1.31831     -2.55359      9.75596        -0.001641      0.000536     -0.001269
     -2.00557     -7.63445      1.52362         0.000953      0.001257      0.002122
     -4.93535     -7.64296      1.46768         0.002855     -0.001218     -0.000051
      1.59444     -2.54000      9.69449         0.002782      0.000003     -0.001556
     -3.53884     -2.06899      3.76829         0.000895      0.000145      0.001389
     -3.48798     -8.19166      3.74014        -0.002432      0.000256      0.000819
     -2.10797     -0.01029      5.21811        -0.001690     -0.000713      0.000416
     -4.92270     -0.00479      2.28291         0.001754     -0.001651      0.001756
     -2.14581     -0.06372      2.26587         0.001893     -0.000539     -0.001443
     -4.98894      0.03324      5.17759        -0.000440     -0.000994     -0.000016
      0.07165     -0.48419      3.57753        -0.000592     -0.002604      0.001631
     -0.00094     -4.52442      3.72802        -0.000783     -0.001829      0.001505
     -1.34698     -2.55113      2.28771         0.000571     -0.002275      0.003135
      1.45033     -2.47291      5.20667        -0.001503     -0.000787      0.000252
     -1.33072     -2.51883      5.21992        -0.000717      0.000173     -0.000312
     -5.70699     -2.53328      2.29068         0.000017     -0.000386      0.001314
      0.06997      3.01689      7.44135         0.000165      0.000094      0.000193
      0.10755     -3.09551      7.47051        -0.002431      0.000363     -0.001397
      1.49923     -5.12856      8.92486        -0.000984      0.003290     -0.003455
     -1.36379     -5.05356      6.03303        -0.001044     -0.000382     -0.002401
      1.51816     -5.09995      5.99121        -0.001003     -0.000116     -0.001387
     -1.29039     -5.10384      8.93961        -0.005123      0.002304      0.002042
     -3.52024     -5.58473      7.63231        -0.000886      0.002800     -0.001147
     -3.62272      0.54624      7.48218        -0.000425     -0.001471     -0.002706
     -4.94982      2.57417      5.98813        -0.001885     -0.001655      0.000142
     -2.09568      2.53835      8.90353         0.000526     -0.002503     -0.003066
      2.26407      2.53035      8.90652        -0.001611     -0.001863     -0.001137
     -2.17234      2.61646      6.00077        -0.001237      0.000280      0.000145
     -0.01104      1.55696      5.18052         0.000430     -0.001132     -0.000105
     -5.61743     -6.50668      3.66554         0.000232      0.000376     -0.002206
     -3.61998     -3.52972      6.04846         0.001337     -0.000706     -0.002692
     -2.01379     -1.42936      7.55772         0.001648      0.002636      0.001640
     -3.60586     -3.61131      1.69471        -0.000620     -0.000473     -0.004430
     -5.20114     -1.38806      0.09510         0.002202     -0.001714      0.001276
     -3.52671      1.29236      9.35494        -0.004836      0.005876     -0.004112
      0.10460     -3.80994      1.84633        -0.003758      0.004082     -0.009927
     -1.65229     -6.42541      0.00195        -0.002469      0.006013     -0.002381
     -5.30233     -6.38770      0.00660        -0.003122     -0.000623     -0.000675
     -3.48596     -8.86666      1.87931        -0.003919      0.000030      0.001210
     -3.53622      1.28061      5.61022         0.004669      0.002683      0.002089
     -5.32767     -1.26324      3.74972        -0.000791      0.000695      0.000081
     -1.73906     -1.29306      3.76776         0.000053     -0.000541      0.001400
      0.09082     -3.80722      5.60982         0.002275      0.000422     -0.000461
      0.12663     -3.78584      9.33224         0.000536     -0.000345     -0.001060
     -1.68855     -6.35467      7.46276         0.001636      0.000038     -0.001469
      1.88340     -6.38704      7.45027         0.002199      0.001458      0.003401
     -0.11337      1.63767     10.06827         0.001147      0.000088      0.000743
     -2.29803     -1.59784      0.12215        -0.003063     -0.003871     -0.002792
      0.05730      0.41149      1.28604         0.000668      0.011780      0.007439
     -3.54437     -4.75492      9.91006        -0.002604     -0.015833      0.011300
     -2.45366     -5.66028      3.63296         0.004021      0.001349     -0.001212
      1.12833     -0.52095      7.62059         0.008428     -0.001320      0.001673
 -----------------------------------------------------------------------------------
    total drift:                               -0.010971      0.011288     -0.013487
```

The levels, in eV, are:

```
on the mesh  k = 0.3333 0.5000 0.0000  highest filled 4.6402  lowest empty 6.7299
on the mesh  k = 0.0000 0.0000 0.5000  highest filled 4.2990  lowest empty 6.4968
at an edge   k = 0.5000 0.3333 0.5000  highest filled 4.7269  lowest empty 6.6927
at an edge   k = 0.0000 0.0000 0.0000  highest filled 4.2407  lowest empty 6.5221
```

The gap is 6.4968 − 4.7269 = 1.7699 eV.

At a misfit of +2.0% the points were:

```
point 1
DAV:  22    -0.968599789541E+03    0.25855E-05   -0.11423E-05  5000   0.239E-02
   1 F= -.96859979E+03 E0= -.96859979E+03  d E =-.557706E-32
  in kB     -49.12863   -46.96489     0.63231     0.14506    -0.08868    -0.10433
  largest force 57.3 meV/Å
point 2
DAV:  16    -0.968604176817E+03    0.12667E-05   -0.90677E-06  4664   0.314E-02
   1 F= -.96860418E+03 E0= -.96860418E+03  d E =-.967581E-12
  in kB     -51.74432   -48.81158    -3.28903     0.05463    -0.11508    -0.26202
  largest force 49.6 meV/Å
point 3
DAV:  17    -0.968604116713E+03   -0.21197E-05   -0.12672E-05  5224   0.405E-02
   1 F= -.96860412E+03 E0= -.96860412E+03  d E =-.112117-115
  in kB     -51.74058   -48.97782    -3.19265     0.08850     0.03513    -0.12452
  largest force 52.0 meV/Å
point 4
DAV:  16    -0.968604509800E+03   -0.64416E-06   -0.50899E-06  4160   0.305E-02
   1 F= -.96860451E+03 E0= -.96860451E+03  d E =-.934628-113
  in kB     -51.35198   -48.45596    -2.43297     0.07695    -0.04065    -0.20836
  largest force 25.4 meV/Å
point 5
DAV:  13    -0.968604744219E+03    0.60063E-06   -0.25134E-05  5552   0.297E-02
   1 F= -.96860474E+03 E0= -.96860474E+03  d E =-.637104-108
  in kB     -51.02940   -48.25328    -1.83943     0.08754    -0.00094    -0.18339
  largest force 15.6 meV/Å
point 6
DAV:  14    -0.968604457250E+03    0.29483E-05   -0.12674E-05  5248   0.292E-02
   1 F= -.96860446E+03 E0= -.96860446E+03  d E =-.226536-103
  in kB     -51.12564   -48.34791    -2.17670     0.08237    -0.02171    -0.16126
  largest force 18.8 meV/Å
point 7
DAV:  12    -0.968604804705E+03    0.27274E-05   -0.10869E-05  5248   0.359E-02
   1 F= -.96860480E+03 E0= -.96860480E+03  d E =-.781128-101
  in kB     -51.34509   -48.55281    -2.48897     0.07280    -0.04590    -0.16556
  largest force 44.0 meV/Å
point 8
DAV:  12    -0.968604595168E+03   -0.94548E-06   -0.59208E-06  4248   0.279E-02
   1 F= -.96860460E+03 E0= -.96860460E+03  d E =-.119752E-97
  in kB     -51.42510   -48.58302    -2.90177     0.05109    -0.12197    -0.16581
  largest force 34.9 meV/Å
point 9
DAV:  13    -0.968604816546E+03   -0.27257E-06   -0.50221E-06  3744   0.203E-02
   1 F= -.96860482E+03 E0= -.96860482E+03  d E =-.480466E-96
  in kB     -51.33515   -48.55468    -2.51317     0.06847    -0.05440    -0.16930
  largest force 10.0 meV/Å
```

The last point's cell, positions and forces are:

```
  volume of cell :      868.73
      direct lattice vectors                 reciprocal lattice vectors
    -7.522216662  0.000309352 -0.001690954    -0.132949901 -0.000228043  0.046061503
     0.019869836-10.592626495  0.004908942    -0.000014175 -0.094384098  0.045790465
     3.767691142  5.288094924 10.901078943    -0.000020617  0.000042467  0.091720564

 POSITION                                       TOTAL-FORCE (eV/Angst)
 -----------------------------------------------------------------------------------
     -3.57729     -2.02592     10.89244        -0.000466      0.000287     -0.001717
     -3.62259      2.13635     10.89660        -0.002495      0.001061      0.000465
     -5.87513     -5.23077      1.42523        -0.000717      0.000306     -0.000696
      2.49476     -0.00259      9.50150        -0.000322     -0.000014     -0.000096
     -2.08026      0.11078      9.50168         0.000150      0.000323      0.000182
     -1.29116     -5.28706      1.40197         0.000434     -0.000204     -0.000064
      0.17681     -0.61792     10.90021        -0.000253     -0.000947     -0.000796
      0.19126     -4.70534     10.89907        -0.001983     -0.000916     -0.000149
     -1.29767     -2.63203      9.48630        -0.000818     -0.001114      0.000071
     -2.14246     -7.91648      1.48195        -0.000979     -0.000149     -0.000357
     -5.06497     -7.93400      1.42614         0.000700      0.000213      0.000073
      1.61403     -2.61474      9.42005         0.000342     -0.000049      0.000054
     -3.66976     -2.08714      3.63850        -0.000830     -0.000619      0.000215
     -3.65943     -8.51763      3.63066        -0.000734      0.000102      0.000063
     -2.22320      0.01153      5.04538        -0.000636     -0.000084     -0.000085
     -5.08176     -0.00219      2.19783        -0.000239     -0.000331      0.000030
     -2.25112     -0.06141      2.16252         0.000825      0.000523      0.000477
     -5.13683      0.03888      5.04719        -0.000634      0.000121     -0.000109
      0.08826     -0.54098      3.47225        -0.001037     -0.000763     -0.000049
      0.05481     -4.67857      3.62118         0.000160     -0.000269      0.000107
     -1.36221     -2.63150      2.18301         0.000405     -0.000058     -0.000628
      1.51178     -2.57356      5.07845        -0.000789     -0.000390     -0.000556
     -1.34608     -2.61573      5.05596        -0.001092     -0.000836      0.000172
     -5.95362     -2.61407      2.20820         0.001154      0.000066     -0.001367
      0.08507      3.23166      7.23351        -0.000306      0.000938      0.001340
      0.07651     -3.21375      7.26376        -0.001163      0.000021      0.000524
      1.55126     -5.30352      8.68932        -0.000940     -0.000568      0.000424
     -1.37429     -5.24959      5.84130        -0.000440      0.000312      0.000192
      1.55667     -5.28520      5.83484        -0.000434     -0.000230     -0.000062
     -1.30447     -5.30086      8.70597        -0.000370      0.000808      0.000102
     -3.64973     -5.85073      7.42026        -0.000233     -0.000113     -0.000177
     -3.70107      0.60419      7.27025        -0.000334     -0.000675      0.000748
     -5.11617      2.67701      5.83262        -0.000359      0.000331      0.000399
     -2.19759      2.66878      8.66426         0.000235     -0.000027      0.000634
      2.40597      2.67968      8.70611        -0.000519      0.000353      0.001512
     -2.25749      2.72775      5.80261        -0.000015     -0.000691      0.000366
      0.00699      1.46154      5.24257        -0.000354     -0.000357     -0.000540
     -5.98705     -6.83321      3.57300        -0.001815     -0.000175      0.000320
     -3.75222     -3.80158      5.73098         0.000125     -0.001120     -0.001069
     -2.18909     -1.51574      7.34004        -0.000817     -0.000245      0.000627
     -3.80662     -3.81538      1.84170        -0.000596      0.002274     -0.000798
     -5.43662     -1.40011      0.04200         0.006402      0.004554     -0.000044
     -3.66267      1.37423      9.08233        -0.000072     -0.001143     -0.003297
      0.12793     -3.94962      1.79546        -0.002002     -0.003893     -0.000369
      2.08533     -1.36662     10.90336         0.003807      0.000867     -0.000227
     -5.49295     -6.62478      0.01306         0.002398     -0.000354     -0.000552
     -3.62712     -9.23119      1.80794         0.003214      0.002646      0.000780
     -3.66995      1.35106      5.45126         0.000175     -0.000468      0.000631
     -5.52285     -1.30056      3.64742         0.001756     -0.002655      0.000199
     -1.80670     -1.33423      3.64264         0.000089     -0.000925      0.001961
      0.10480     -3.95039      5.44569         0.003391      0.000152      0.000182
      0.13322     -3.93921      9.08482         0.008683      0.004284     -0.002668
     -1.73156     -6.59707      7.25024        -0.000774     -0.002146     -0.000553
      1.95618     -6.63322      7.26245        -0.001397     -0.000875      0.001006
     -0.26189      1.61146      9.90434         0.000826      0.000590      0.000999
     -2.54732     -1.76672      0.12800        -0.004867      0.001696      0.000082
      0.06030      0.33653      1.27868        -0.003249      0.001714      0.002137
     -3.71161     -5.01782      9.60542         0.000498      0.000771      0.001353
     -2.59598     -6.04863      3.47236        -0.001001     -0.001775     -0.000269
      1.15464     -0.71870      7.49381         0.000312     -0.000136     -0.001133
 -----------------------------------------------------------------------------------
    total drift:                                0.025905      0.025192     -0.025519
```

The levels, in eV, are:

```
on the mesh  k = 0.3333 0.5000 0.0000  highest filled 3.9389  lowest empty 6.0518
on the mesh  k = 0.0000 0.0000 0.0000  highest filled 3.5957  lowest empty 5.4319
at an edge   k = 0.5000 0.3333 0.5000  highest filled 4.0072  lowest empty 5.9903
at an edge   k = 0.0000 0.0000 0.0000  highest filled 3.5957  lowest empty 5.4318
```

The gap is 5.4318 − 4.0072 = 1.4246 eV.

The stress that the unstrained cell keeps does work on any strain, which would favour one sign. So the strain energy is the energy less V₀ σ₀:ε, where ε is the whole strain of the relaxed cell. Together, the points are:

| misfit (%) | energy (meV/atom) | strain energy (meV/atom) | from the elastic tensor (meV/atom) | mean tension in the plane (GPa) | strain along the normal (%) | space group | gap (eV) |
| --- | --- | --- | --- | --- | --- | --- | --- |
| -2.0 | 9.14 | 9.10 | 8.86 | -5.222 | 1.50 | P1 | 1.770 |
| 0.0 | 0.00 | 0.00 | 0.00 | 0.000 | 0.00 | P1 | 1.633 |
| 2.0 | 8.53 | 8.57 | 8.86 | 4.761 | -1.28 | P1 | 1.425 |

The elastic tensor gives this plane a biaxial modulus M of 251.9 GPa, an energy of M e² per volume, and a strain along the normal of -0.69 e. The strain energies depart from that as the response stops being linear.

A strain can split a band edge or change which band it is, so the gap's slope is given for each side, from the unstrained point and the nearest other. For each 1% by which the misfit rises it is -68 meV when squeezed and -104 meV when stretched.

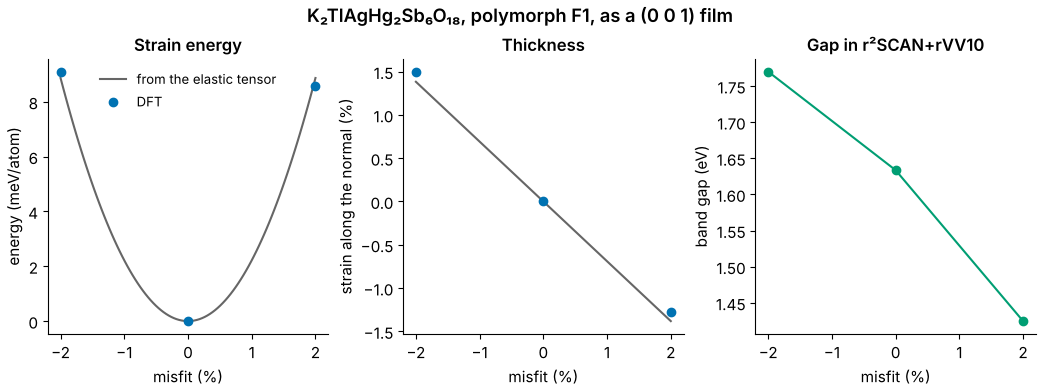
The strain energy of polymorph F1 when its (0 0 1) plane is stretched or squeezed equally in all directions (left), and its strain along the normal (middle) and its gap in DFT (right). The grey lines are what the elastic tensor predicts.

### How far to trust it

The error bars are those of the fits, and leave out the functional's error and the effect of temperature. These runs follow this polymorph alone, in its own cell and symmetry, so they would miss most transitions. These gaps are those of r²SCAN+rVV10, which are usually too small, so their changes mean more than their sizes.

## Vibrations at the zone centre, in DFT: polymorph F1 of K2TlAgHg2Sb6O18

Polymorph F1 of K2TlAgHg2Sb6O18 has several orderings, and each that is calculated stands for those nearest to it. At 300 K, ordering F1-1 (P1) stands for 70% and ordering F1-26 (Cc) stands for 29% of the polymorph. Orderings that stand for the other 1% weren't taken further.

### Ordering F1-1 (P1)

#### The relaxed cell

Frequencies are curvatures of the energy at its minimum, and a low one moves a lot with a small error in the structure. So the cell and the atoms were relaxed again with the settings that give the forces: r²SCAN+rVV10 in our DFT code, with projector-augmented waves up to 500 eV and a mesh of 4×3×3 k-points through Γ. All the runs here are without spin polarisation or spin–orbit coupling. Our DFT code's steps follow, between which the energy can also shift slightly as the basis follows the cell. The aim was forces under 0.004 eV/Å and stresses under 0.01 GPa.

| Step | Energy above the lowest (meV/atom) | Largest force component (eV/Å) | Pressure (GPa) |
| --- | --- | --- | --- |
| 1 | 0.182 | 0.0651 | -0.636 |
| 2 | 0.015 | 0.0277 | -0.033 |
| 3 | 0.002 | 0.0127 | 0.013 |
| 4 | 0.001 | 0.0068 | -0.003 |
| 5 | 0.000 | 0.0025 | 0.001 |
| 6 | 0.026 | 0.0025 | 0.002 |

The volume went from 14.102 to 14.049 Å³ per atom. The total energy at rest is -3299.9617 eV per atom, which compares only with runs of the same build and settings. The space group is P1 and the point group 1. The gap on this mesh is 1.67 eV. The primitive cell that it returned, averaged over that symmetry, has these vectors, as rows in Å. They fix the Cartesian axes x, y and z of every tensor below:

```
 7.3670  -0.0005  -0.0002
-0.0197  10.3715   0.0003
-3.6602  -5.1880  11.0324
```

| Atom | Fractional coordinates in the primitive cell |
| --- | --- |
| O1 | 0.01921 0.30508 0.99934 |
| O2 | 0.01489 0.70263 0.99973 |
| O3 | 0.28172 0.56972 0.12984 |
| O4 | 0.76143 0.43673 0.87288 |
| O5 | 0.15677 0.44484 0.87172 |
| O6 | 0.88635 0.56457 0.12714 |
| O7 | 0.51942 0.44191 -0.00004 |
| O8 | 0.52264 0.05731 0.00004 |
| O9 | 0.25575 0.18580 0.87049 |
| O10 | 0.78401 0.31952 0.13586 |
| O11 | 0.38504 0.31494 0.13030 |
| O12 | 0.64671 0.18474 0.86432 |
| O13 | 0.67758 0.96789 0.33417 |
| O14 | 0.67873 0.36216 0.33329 |
| O15 | 0.93697 0.23215 0.46391 |
| O16 | 0.42305 0.10112 0.20257 |
| O17 | 0.80218 0.09485 0.20026 |
| O18 | 0.54444 0.23458 0.46233 |
| O19 | 0.16996 0.11020 0.31894 |
| O20 | 0.16788 0.72337 0.33221 |
| O21 | 0.91693 0.85193 0.20187 |
| O22 | 0.43199 0.98940 0.46488 |
| O23 | 0.04968 0.98510 0.46423 |
| O24 | 0.31009 0.85397 0.20349 |
| O25 | 0.34256 0.63401 0.66468 |
| O26 | 0.34292 0.02949 0.66620 |
| O27 | 0.60243 0.89689 0.79624 |
| O28 | 0.08116 0.77244 0.53697 |
| O29 | 0.47315 0.76752 0.53500 |
| O30 | 0.22039 0.89849 0.79800 |
| O31 | 0.85165 0.78974 0.68059 |
| O32 | 0.83574 0.38948 0.66728 |
| O33 | 0.58513 0.52049 0.53500 |
| O34 | 0.10516 0.64802 0.79431 |
| O35 | 0.71481 0.64999 0.79691 |
| O36 | 0.96641 0.52433 0.53394 |
| K1 | 0.23707 0.38077 0.47389 |
| K2 | 0.37326 0.52035 0.32744 |
| K3 | 0.76424 0.91082 0.53021 |
| K4 | 0.04867 0.19410 0.67348 |
| Ag1 | 0.57750 0.72164 0.16039 |
| Ag2 | 0.27862 0.86868 0.00586 |
| Sb1 | 0.92832 0.54564 0.83379 |
| Sb2 | 0.09699 0.70895 0.16468 |
| Sb3 | 0.77195 0.37061 0.00013 |
| Sb4 | 0.26661 0.37408 0.00075 |
| Sb5 | 0.59851 0.21203 0.16659 |
| Sb6 | 0.76109 0.37706 0.50043 |
| Sb7 | 0.43070 0.04392 0.33439 |
| Sb8 | 0.92658 0.04130 0.33485 |
| Sb9 | 0.26136 0.87653 0.49973 |
| Sb10 | 0.43139 0.04486 0.83285 |
| Sb11 | 0.09791 0.70947 0.66543 |
| Sb12 | 0.59058 0.70626 0.66563 |
| Hg1 | 0.42517 0.60816 0.90275 |
| Hg2 | 0.67441 0.84477 0.01192 |
| Hg3 | 0.06678 0.09659 0.11629 |
| Hg4 | 0.94586 0.97196 0.88255 |
| Tl1 | 0.81689 0.59543 0.32096 |
| Tl2 | 0.49617 0.28143 0.68443 |

#### Displaced cells and force constants

Each atom that symmetry doesn't relate to an earlier one was moved by 0.015 Å, in as many directions as its site's symmetry needs, and in both senses unless symmetry turns one into the other. That takes 360 cells, where there would be 360 without symmetry. Our DFT code returned these energies in eV (at zero smearing) and forces along x, y and z in eV/Å, with the shifts in Å:

```
at rest; energy -197997.699424
O1 0.00001 0.00064 -0.00084
O2 0.00017 -0.00048 0.00147
O3 -0.00158 -0.00038 -0.00079
O4 0.00030 -0.00060 0.00052
O5 -0.00047 0.00060 -0.00003
O6 -0.00253 -0.00045 0.00120
O7 0.00041 -0.00024 0.00015
O8 0.00079 -0.00062 0.00141
O9 0.00046 0.00063 0.00058
O10 -0.00039 0.00051 0.00083
O11 0.00080 0.00022 0.00024
O12 -0.00042 -0.00151 -0.00002
O13 -0.00026 0.00151 -0.00012
O14 0.00066 0.00001 -0.00022
O15 0.00025 0.00021 -0.00070
O16 0.00010 0.00044 -0.00002
O17 -0.00015 -0.00102 -0.00067
O18 0.00058 0.00043 0.00115
O19 -0.00099 -0.00113 -0.00015
O20 -0.00004 0.00007 0.00023
O21 0.00192 0.00049 0.00148
O22 0.00057 0.00068 0.00001
O23 0.00123 -0.00148 0.00092
O24 0.00157 0.00030 -0.00113
O25 -0.00069 0.00016 0.00017
O26 0.00048 0.00078 0.00019
O27 -0.00011 -0.00011 0.00060
O28 -0.00019 0.00029 -0.00140
O29 -0.00039 -0.00008 0.00043
O30 0.00000 0.00027 -0.00034
O31 0.00006 -0.00157 -0.00143
O32 0.00087 0.00076 -0.00044
O33 0.00027 -0.00094 -0.00080
O34 0.00012 0.00118 0.00164
O35 -0.00023 0.00008 -0.00193
O36 0.00004 -0.00005 0.00041
K1 -0.00006 0.00065 -0.00064
K2 0.00014 0.00036 -0.00043
K3 0.00002 0.00000 0.00020
K4 -0.00080 -0.00040 0.00009
Ag1 -0.00026 -0.00029 -0.00004
Ag2 -0.00130 -0.00043 -0.00114
Sb1 0.00056 -0.00052 0.00005
Sb2 0.00138 0.00114 -0.00175
Sb3 0.00066 -0.00072 -0.00066
Sb4 -0.00118 0.00009 0.00094
Sb5 -0.00179 0.00214 -0.00160
Sb6 -0.00122 0.00013 0.00122
Sb7 0.00134 -0.00176 0.00007
Sb8 -0.00053 -0.00191 0.00169
Sb9 -0.00121 -0.00020 -0.00034
Sb10 -0.00082 0.00017 -0.00079
Sb11 -0.00071 0.00094 0.00109
Sb12 0.00175 -0.00032 0.00014
Hg1 0.00068 -0.00028 -0.00030
Hg2 -0.00100 0.00112 0.00045
Hg3 0.00081 0.00092 -0.00013
Hg4 -0.00061 0.00095 0.00006
Tl1 0.00092 -0.00094 0.00029
Tl2 0.00004 -0.00044 -0.00109

O1 moved by 0.01500 0.00000 0.00000; energy -197997.695719
O1 -0.49418 -0.00063 -0.00274
O2 -0.00306 -0.00055 0.00118
O3 -0.00298 0.01956 0.01176
O4 -0.00052 -0.02157 0.01483
O5 0.00038 0.01975 -0.01067
O6 -0.00374 -0.02112 -0.01296
O7 0.01890 -0.00063 0.00019
O8 0.00514 -0.00114 0.00151
O9 0.04051 -0.01942 -0.02086
O10 0.03478 0.01695 -0.01722
O11 0.03912 -0.01891 0.02074
O12 0.03543 0.01503 0.01818
O13 0.00100 0.00149 0.00007
O14 0.00442 0.00033 0.00041
O15 0.00035 0.00028 -0.00080
O16 -0.00069 -0.00238 0.00131
O17 -0.00053 0.00134 -0.00116
O18 0.00041 0.00065 0.00177
O19 -0.00231 -0.00103 -0.00007
O20 -0.00230 0.00001 0.00007
O21 0.00188 -0.00220 0.00049
O22 0.00061 0.00093 0.00036
O23 0.00135 -0.00156 0.00078
O24 0.00108 0.00355 0.00035
O25 0.00057 0.00006 -0.00001
O26 0.00423 0.00118 -0.00068
O27 -0.00055 0.00238 0.00135
O28 -0.00044 0.00041 -0.00188
O29 -0.00022 -0.00012 0.00069
O30 -0.00084 -0.00274 -0.00179
O31 -0.00137 -0.00152 -0.00146
O32 -0.00122 0.00055 0.00025
O33 0.00047 -0.00115 -0.00059
O34 -0.00053 0.00434 0.00010
O35 -0.00031 -0.00262 -0.00087
O36 0.00000 0.00009 0.00009
K1 0.00005 0.00083 -0.00074
K2 0.00060 0.00017 -0.00316
K3 0.00016 0.00015 0.00023
K4 -0.00029 -0.00080 0.00272
Ag1 -0.00403 -0.00101 -0.00028
Ag2 -0.00118 -0.00044 -0.00102
Sb1 0.02220 0.00185 -0.00028
Sb2 0.02445 0.00159 -0.00135
Sb3 0.16546 -0.05338 -0.00136
Sb4 0.17581 0.06187 0.00324
Sb5 -0.02842 0.00275 -0.00336
Sb6 -0.00084 0.00016 0.00108
Sb7 0.00139 -0.00209 -0.00307
Sb8 -0.00069 -0.00192 0.00348
Sb9 -0.00088 -0.00027 -0.00056
Sb10 -0.02796 0.00101 0.00107
Sb11 -0.00063 0.00081 0.00422
Sb12 0.00154 -0.00017 -0.00188
Hg1 -0.00468 -0.00204 -0.00061
Hg2 -0.00178 0.00097 -0.00002
Hg3 0.00458 0.00075 0.00012
Hg4 0.00274 0.00077 -0.00018
Tl1 -0.00058 -0.00074 0.00438
Tl2 -0.00181 -0.00041 -0.00545

O1 moved by -0.01500 0.00000 0.00000; energy -197997.695717
O1 0.49459 -0.01237 0.00080
O2 0.00340 -0.00039 0.00176
O3 -0.00037 -0.02016 -0.01322
O4 0.00134 0.02055 -0.01392
O5 -0.00151 -0.01839 0.01048
O6 -0.00112 0.02041 0.01550
O7 -0.01810 0.00016 0.00012
O8 -0.00356 -0.00022 0.00131
O9 -0.03891 0.02028 0.02133
O10 -0.03613 -0.01623 0.01955
O11 -0.03688 0.01898 -0.01960
O12 -0.03687 -0.01836 -0.01888
O13 -0.00151 0.00153 -0.00032
O14 -0.00310 -0.00033 -0.00068
O15 0.00016 0.00013 -0.00060
O16 0.00086 0.00318 -0.00133
O17 0.00028 -0.00345 -0.00016
O18 0.00074 0.00020 0.00053
O19 0.00032 -0.00123 -0.00026
O20 0.00222 0.00013 0.00039
O21 0.00197 0.00318 0.00244
O22 0.00055 0.00044 -0.00035
O23 0.00110 -0.00140 0.00104
O24 0.00206 -0.00296 -0.00264
O25 -0.00196 0.00026 0.00035
O26 -0.00328 0.00037 0.00088
O27 0.00038 -0.00267 -0.00016
O28 0.00005 0.00015 -0.00092
O29 -0.00055 -0.00006 0.00016
O30 0.00080 0.00320 0.00108
O31 0.00150 -0.00163 -0.00137
O32 0.00298 0.00097 -0.00113
O33 0.00006 -0.00073 -0.00098
O34 0.00076 -0.00199 0.00320
O35 -0.00015 0.00279 -0.00296
O36 0.00009 -0.00018 0.00074
K1 -0.00017 0.00046 -0.00054
K2 -0.00029 0.00054 0.00232
K3 -0.00012 -0.00016 0.00016
K4 -0.00129 0.00000 -0.00256
Ag1 0.00351 0.00042 0.00020
Ag2 -0.00139 -0.00042 -0.00126
Sb1 -0.02107 -0.00281 0.00031
Sb2 -0.02170 0.00078 -0.00206
Sb3 -0.18282 0.05931 0.00013
Sb4 -0.16008 -0.05411 -0.00120
Sb5 0.02485 0.00171 0.00013
Sb6 -0.00159 0.00012 0.00130
Sb7 0.00132 -0.00140 0.00324
Sb8 -0.00039 -0.00187 -0.00008
Sb9 -0.00153 -0.00012 -0.00007
Sb10 0.02633 -0.00049 -0.00263
Sb11 -0.00076 0.00109 -0.00206
Sb12 0.00192 -0.00044 0.00214
Hg1 0.00605 0.00147 0.00000
Hg2 -0.00025 0.00131 0.00093
Hg3 -0.00297 0.00103 -0.00031
Hg4 -0.00397 0.00111 0.00022
Tl1 0.00240 -0.00117 -0.00383
Tl2 0.00186 -0.00051 0.00327

O1 moved by -0.00003 0.01500 0.00000; energy -197997.698514
O1 0.00677 -0.12180 -0.00294
O2 0.00043 0.00465 0.00124
O3 0.00934 0.00904 0.00780
O4 -0.01255 0.01019 -0.01111
O5 0.01125 0.01013 -0.00690
O6 -0.01487 0.00948 0.01212
O7 0.00070 -0.00151 -0.00009
O8 0.00048 0.00127 0.00135
O9 -0.00971 0.00037 0.00642
O10 0.00935 -0.00002 -0.00535
O11 -0.00925 -0.00017 -0.00545
O12 0.00900 -0.00232 0.00595
O13 -0.00016 0.00256 0.00007
O14 0.00065 -0.00040 -0.00394
O15 0.00058 0.00007 -0.00173
O16 0.00007 0.00147 -0.00128
O17 0.00016 0.00023 -0.00182
O18 0.00042 0.00043 -0.00007
O19 -0.00103 0.00049 -0.00273
O20 -0.00016 0.00092 0.00389
O21 0.00152 0.00432 0.00279
O22 0.00054 0.00082 0.00031
O23 0.00126 -0.00118 0.00135
O24 0.00182 0.00462 -0.00003
O25 -0.00061 0.00091 0.00028
O26 0.00049 0.00038 0.00389
O27 0.00025 0.00101 0.00175
O28 -0.00033 0.00023 -0.00001
O29 -0.00004 -0.00032 0.00159
O30 -0.00007 0.00123 0.00093
O31 -0.00001 -0.00001 0.00123
O32 0.00087 0.00156 -0.00378
O33 0.00030 -0.00066 -0.00112
O34 0.00042 0.00542 0.00043
O35 -0.00080 0.00388 -0.00327
O36 0.00000 0.00004 0.00027
K1 -0.00006 0.00075 -0.00016
K2 -0.00021 0.00196 -0.00092
K3 0.00002 0.00012 -0.00038
K4 -0.00114 0.00110 0.00043
Ag1 -0.00098 -0.00241 -0.00070
Ag2 -0.00067 -0.00272 -0.00098
Sb1 -0.00011 -0.01393 0.00618
Sb2 0.00183 -0.01325 -0.00780
Sb3 -0.05841 0.05153 -0.00031
Sb4 0.05649 0.05253 0.00238
Sb5 -0.00199 -0.00185 0.00030
Sb6 -0.00121 -0.00076 0.00473
Sb7 0.00225 -0.00476 0.00085
Sb8 -0.00148 -0.00482 0.00238
Sb9 -0.00125 -0.00110 -0.00416
Sb10 -0.00102 -0.00354 -0.00255
Sb11 0.00000 -0.00191 0.00010
Sb12 0.00095 -0.00311 -0.00075
Hg1 -0.00119 -0.00397 -0.00087
Hg2 -0.00250 -0.00250 0.00077
Hg3 0.00065 0.00051 0.00374
Hg4 -0.00089 0.00109 -0.00366
Tl1 0.00234 0.00157 -0.00151
Tl2 0.00154 0.00212 0.00082

O1 moved by 0.00003 -0.01500 0.00000; energy -197997.698488
O1 -0.00682 0.12447 0.00124
O2 -0.00009 -0.00563 0.00170
O3 -0.01226 -0.00972 -0.00922
O4 0.01288 -0.01132 0.01195
O5 -0.01198 -0.00886 0.00670
O6 0.00954 -0.01031 -0.00953
O7 0.00011 0.00100 0.00039
O8 0.00109 -0.00248 0.00147
O9 0.01061 0.00094 -0.00530
O10 -0.01015 0.00111 0.00709
O11 0.01084 0.00067 0.00597
O12 -0.00985 -0.00065 -0.00607
O13 -0.00035 0.00047 -0.00031
O14 0.00066 0.00043 0.00350
O15 -0.00009 0.00036 0.00033
O16 0.00014 -0.00058 0.00123
O17 -0.00045 -0.00225 0.00047
O18 0.00074 0.00043 0.00237
O19 -0.00095 -0.00276 0.00246
O20 0.00008 -0.00080 -0.00344
O21 0.00232 -0.00337 0.00016
O22 0.00061 0.00053 -0.00028
O23 0.00120 -0.00179 0.00050
O24 0.00132 -0.00404 -0.00224
O25 -0.00078 -0.00059 0.00005
O26 0.00046 0.00119 -0.00352
O27 -0.00046 -0.00121 -0.00053
O28 -0.00004 0.00034 -0.00279
O29 -0.00074 0.00015 -0.00074
O30 0.00008 -0.00067 -0.00160
O31 0.00014 -0.00315 -0.00413
O32 0.00088 -0.00006 0.00291
O33 0.00024 -0.00123 -0.00048
O34 -0.00019 -0.00307 0.00285
O35 0.00034 -0.00373 -0.00059
O36 0.00008 -0.00015 0.00054
K1 -0.00005 0.00054 -0.00112
K2 0.00050 -0.00124 0.00009
K3 0.00002 -0.00013 0.00077
K4 -0.00046 -0.00188 -0.00028
Ag1 0.00045 0.00183 0.00062
Ag2 -0.00195 0.00185 -0.00130
Sb1 0.00124 0.01293 -0.00604
Sb2 0.00093 0.01557 0.00428
Sb3 0.05818 -0.05385 -0.00100
Sb4 -0.05712 -0.05307 -0.00048
Sb5 -0.00157 0.00604 -0.00344
Sb6 -0.00123 0.00104 -0.00229
Sb7 0.00042 0.00124 -0.00070
Sb8 0.00044 0.00100 0.00100
Sb9 -0.00116 0.00070 0.00348
Sb10 -0.00060 0.00378 0.00090
Sb11 -0.00145 0.00379 0.00207
Sb12 0.00256 0.00248 0.00103
Hg1 0.00254 0.00342 0.00025
Hg2 0.00054 0.00475 0.00013
Hg3 0.00097 0.00122 -0.00389
Hg4 -0.00033 0.00072 0.00368
Tl1 -0.00051 -0.00343 0.00210
Tl2 -0.00147 -0.00298 -0.00302

O1 moved by -0.00431 -0.00611 0.01300; energy -197997.698683
O1 0.13654 0.04727 -0.04524
O2 0.00085 -0.00247 -0.00204
O3 0.00150 0.00007 -0.00626
O4 0.01380 -0.01056 0.00401
O5 -0.01309 -0.01798 0.00625
O6 -0.00501 0.01230 0.00334
O7 -0.00495 0.00046 -0.00277
O8 -0.00032 -0.00145 -0.00326
O9 -0.02032 0.01151 0.00597
O10 -0.02664 -0.00845 0.01038
O11 0.00714 0.00088 -0.00168
O12 -0.00298 -0.00169 -0.00619
O13 -0.00060 0.00142 0.00029
O14 -0.00043 -0.00120 0.00452
O15 0.00014 0.00001 0.00078
O16 -0.00039 -0.00006 0.00004
O17 0.00053 -0.00302 -0.00042
O18 0.00043 0.00015 0.00268
O19 -0.00068 -0.00157 0.00099
O20 0.00063 0.00081 0.00109
O21 0.00157 0.00126 0.00150
O22 0.00049 0.00069 0.00100
O23 0.00121 -0.00141 0.00199
O24 0.00172 -0.00074 -0.00143
O25 -0.00106 -0.00024 0.00057
O26 -0.00060 0.00214 0.00229
O27 -0.00098 -0.00045 -0.00023
O28 0.00022 0.00053 -0.00056
O29 -0.00061 0.00028 0.00094
O30 0.00111 0.00173 -0.00044
O31 0.00050 -0.00245 -0.00239
O32 0.00140 -0.00057 0.00295
O33 0.00017 -0.00116 0.00054
O34 -0.00001 -0.00300 0.00319
O35 0.00040 -0.00217 -0.00102
O36 0.00015 -0.00031 0.00179
K1 -0.00011 0.00095 -0.00158
K2 -0.00085 -0.00051 -0.00249
K3 -0.00001 -0.00051 -0.00040
K4 0.00023 -0.00051 -0.00385
Ag1 0.00066 -0.00025 0.00032
Ag2 -0.00168 0.00050 -0.00036
Sb1 -0.00423 0.01245 -0.00256
Sb2 -0.00534 -0.00197 0.00027
Sb3 -0.02618 -0.00582 0.02205
Sb4 -0.07013 -0.03681 0.02263
Sb5 0.00574 0.01290 -0.00175
Sb6 -0.00122 0.00235 -0.00434
Sb7 0.00087 -0.00083 -0.00144
Sb8 -0.00004 -0.00101 -0.00091
Sb9 -0.00137 -0.00168 -0.00293
Sb10 0.00729 -0.00791 -0.00092
Sb11 -0.00084 0.00240 -0.00154
Sb12 0.00192 0.00107 -0.00098
Hg1 0.00420 0.00313 0.00114
Hg2 0.00031 0.00285 0.00150
Hg3 -0.00011 0.00484 -0.00142
Hg4 -0.00152 -0.00269 0.00220
Tl1 0.00148 -0.00241 -0.00269
Tl2 -0.00086 -0.00111 -0.00321

O1 moved by 0.00431 0.00611 -0.01300; energy -197997.698711
O1 -0.13967 -0.04612 0.04285
O2 -0.00052 0.00149 0.00501
O3 -0.00476 -0.00089 0.00467
O4 -0.01339 0.00940 -0.00294
O5 0.01246 0.01966 -0.00651
O6 0.00000 -0.01318 -0.00102
O7 0.00578 -0.00098 0.00308
O8 0.00190 0.00020 0.00607
O9 0.02164 -0.01049 -0.00499
O10 0.02526 0.00933 -0.00840
O11 -0.00556 -0.00044 0.00218
O12 0.00229 -0.00126 0.00615
O13 0.00009 0.00160 -0.00054
O14 0.00174 0.00123 -0.00493
O15 0.00036 0.00042 -0.00218
O16 0.00059 0.00093 -0.00008
O17 -0.00080 0.00097 -0.00091
O18 0.00073 0.00071 -0.00038
O19 -0.00131 -0.00070 -0.00130
O20 -0.00071 -0.00069 -0.00066
O21 0.00228 -0.00031 0.00144
O22 0.00066 0.00066 -0.00098
O23 0.00125 -0.00156 -0.00016
O24 0.00142 0.00131 -0.00084
O25 -0.00032 0.00057 -0.00024
O26 0.00157 -0.00056 -0.00193
O27 0.00076 0.00024 0.00144
O28 -0.00060 0.00005 -0.00225
O29 -0.00018 -0.00044 -0.00009
O30 -0.00110 -0.00120 -0.00026
O31 -0.00038 -0.00070 -0.00049
O32 0.00034 0.00208 -0.00383
O33 0.00037 -0.00072 -0.00213
O34 0.00023 0.00539 0.00008
O35 -0.00086 0.00231 -0.00283
O36 -0.00008 0.00021 -0.00098
K1 -0.00001 0.00034 0.00030
K2 0.00113 0.00121 0.00164
K3 0.00005 0.00050 0.00080
K4 -0.00185 -0.00028 0.00407
Ag1 -0.00117 -0.00032 -0.00040
Ag2 -0.00092 -0.00136 -0.00193
Sb1 0.00549 -0.01350 0.00265
Sb2 0.00810 0.00438 -0.00373
Sb3 0.02815 0.00409 -0.02369
Sb4 0.07023 0.03730 -0.01963
Sb5 -0.00927 -0.00860 -0.00145
Sb6 -0.00121 -0.00207 0.00678
Sb7 0.00181 -0.00267 0.00160
Sb8 -0.00101 -0.00280 0.00430
Sb9 -0.00104 0.00128 0.00226
Sb10 -0.00902 0.00820 -0.00066
Sb11 -0.00059 -0.00052 0.00373
Sb12 0.00157 -0.00170 0.00125
Hg1 -0.00289 -0.00371 -0.00177
Hg2 -0.00231 -0.00060 -0.00061
Hg3 0.00172 -0.00298 0.00120
Hg4 0.00032 0.00456 -0.00211
Tl1 0.00035 0.00051 0.00327
Tl2 0.00093 0.00023 0.00100

O2 moved by 0.01500 0.00000 0.00000; energy -197997.698922
O1 -0.00322 0.00091 -0.00100
O2 -0.06726 -0.00879 -0.00135
O3 0.00242 -0.01123 0.00590
O4 0.00470 0.01073 0.00810
O5 0.00564 -0.00986 -0.00734
O6 0.00140 0.01108 -0.00660
O7 0.00426 0.00030 0.00010
O8 0.00098 -0.00113 0.00144
O9 0.00127 -0.00042 0.00051
O10 0.00043 0.00225 0.00067
O11 0.00173 -0.00094 0.00026
O12 0.00044 0.00020 0.00007
O13 0.00306 0.00144 -0.00006
O14 0.00084 0.00028 0.00003
O15 0.00022 0.00022 -0.00061
O16 0.00080 0.00147 0.00007
O17 0.00004 -0.00178 -0.00017
O18 0.00057 0.00069 0.00157
O19 -0.00303 -0.00119 0.00014
O20 -0.00124 -0.00015 0.00015
O21 0.00750 -0.00551 -0.01406
O22 0.00016 0.00040 0.00187
O23 0.00093 -0.00122 -0.00053
O24 0.00582 0.00445 0.01729
O25 0.00228 -0.00007 0.00031
O26 0.00060 0.00108 0.00009
O27 0.00003 -0.00082 -0.00006
O28 -0.00028 0.00039 -0.00163
O29 -0.00036 -0.00023 0.00049
O30 0.00051 0.00103 -0.00063
O31 -0.00170 -0.00188 -0.00166
O32 -0.00013 0.00070 0.00010
O33 -0.00001 -0.00065 0.00079
O34 0.00523 0.00494 -0.01409
O35 0.00520 -0.00578 0.01277
O36 -0.00033 -0.00021 -0.00101
K1 -0.00021 0.00069 -0.00075
K2 0.00014 0.00061 -0.00111
K3 -0.00015 0.00007 0.00023
K4 -0.00077 -0.00018 0.00067
Ag1 -0.00402 -0.00057 0.00029
Ag2 0.00176 0.00286 -0.00096
Sb1 0.02293 0.00139 0.00170
Sb2 0.02523 0.00225 -0.00126
Sb3 -0.00120 -0.00903 -0.00059
Sb4 -0.00343 0.00791 0.00171
Sb5 -0.00429 0.00179 -0.00168
Sb6 -0.00014 0.00001 0.00089
Sb7 -0.00013 -0.00652 -0.00484
Sb8 -0.00164 0.00273 0.00531
Sb9 0.00004 -0.00011 -0.00049
Sb10 -0.00305 -0.00031 -0.00064
Sb11 -0.00183 -0.00285 0.00510
Sb12 0.00067 0.00442 -0.00335
Hg1 -0.00473 -0.00193 -0.00164
Hg2 -0.00534 0.00650 0.00026
Hg3 0.00144 0.00121 -0.00032
Hg4 -0.00003 0.00144 0.00040
Tl1 0.00018 -0.00174 0.00205
Tl2 -0.00090 -0.00131 -0.00296

O2 moved by -0.01500 0.00000 0.00000; energy -197997.698918
O1 0.00324 0.00039 -0.00068
O2 0.06725 0.00647 0.00425
O3 -0.00558 0.01033 -0.00742
O4 -0.00409 -0.01206 -0.00712
O5 -0.00660 0.01088 0.00720
O6 -0.00645 -0.01209 0.00907
O7 -0.00344 -0.00077 0.00021
O8 0.00058 -0.00014 0.00138
O9 -0.00035 0.00168 0.00067
O10 -0.00121 -0.00121 0.00099
O11 -0.00013 0.00140 0.00021
O12 -0.00128 -0.00321 -0.00010
O13 -0.00357 0.00159 -0.00018
O14 0.00048 -0.00026 -0.00048
O15 0.00027 0.00020 -0.00079
O16 -0.00059 -0.00059 -0.00011
O17 -0.00034 -0.00025 -0.00117
O18 0.00060 0.00017 0.00073
O19 0.00104 -0.00107 -0.00044
O20 0.00116 0.00029 0.00024
O21 -0.00373 0.00654 0.01727
O22 0.00098 0.00095 -0.00183
O23 0.00153 -0.00175 0.00239
O24 -0.00262 -0.00381 -0.01927
O25 -0.00366 0.00039 0.00002
O26 0.00035 0.00049 0.00029
O27 -0.00025 0.00061 0.00127
O28 -0.00010 0.00019 -0.00117
O29 -0.00042 0.00007 0.00036
O30 -0.00050 -0.00047 -0.00006
O31 0.00183 -0.00126 -0.00121
O32 0.00189 0.00083 -0.00093
O33 0.00055 -0.00124 -0.00239
O34 -0.00495 -0.00253 0.01712
O35 -0.00574 0.00599 -0.01684
O36 0.00040 0.00010 0.00182
K1 0.00009 0.00060 -0.00053
K2 0.00014 0.00010 0.00026
K3 0.00019 -0.00008 0.00017
K4 -0.00083 -0.00061 -0.00050
Ag1 0.00350 -0.00001 -0.00037
Ag2 -0.00393 -0.00324 -0.00131
Sb1 -0.02175 -0.00182 -0.00086
Sb2 -0.02248 0.00068 -0.00297
Sb3 0.00249 0.00752 -0.00074
Sb4 0.00109 -0.00779 0.00016
Sb5 0.00072 0.00247 -0.00149
Sb6 -0.00229 0.00026 0.00155
Sb7 0.00281 0.00300 0.00498
Sb8 0.00060 -0.00655 -0.00193
Sb9 -0.00246 -0.00029 -0.00019
Sb10 0.00140 0.00063 -0.00097
Sb11 0.00040 0.00473 -0.00292
Sb12 0.00283 -0.00505 0.00362
Hg1 0.00608 0.00139 0.00102
Hg2 0.00325 -0.00423 0.00062
Hg3 0.00018 0.00062 0.00007
Hg4 -0.00118 0.00047 -0.00029
Tl1 0.00165 -0.00013 -0.00146
Tl2 0.00096 0.00043 0.00075

O2 moved by -0.00003 0.01500 0.00000; energy -197997.698435
O1 -0.00006 0.00579 -0.00073
O2 -0.00753 -0.13150 0.00298
O3 -0.01124 0.00820 -0.01075
O4 0.01082 0.01030 0.01269
O5 -0.01245 0.00780 0.01034
O6 0.00788 0.01063 -0.01067
O7 0.00050 -0.00010 0.00052
O8 0.00097 0.00092 0.00129
O9 -0.00041 0.00445 0.00164
O10 0.00058 0.00494 -0.00017
O11 -0.00015 0.00434 -0.00079
O12 0.00069 0.00282 0.00097
O13 -0.00021 0.00166 0.00089
O14 0.00071 0.00119 -0.00082
O15 -0.00015 0.00080 0.00033
O16 0.00093 0.00203 0.00046
O17 -0.00091 -0.00021 -0.00058
O18 0.00062 0.00091 0.00257
O19 -0.00107 -0.00110 0.00082
O20 -0.00010 -0.00100 -0.00449
O21 -0.00465 -0.00063 0.01194
O22 -0.00010 0.00001 0.00188
O23 0.00185 -0.00237 0.00255
O24 0.00748 -0.00214 0.01218
O25 -0.00064 0.00056 -0.00106
O26 0.00054 0.00191 0.00076
O27 -0.00084 0.00067 0.00070
O28 -0.00017 0.00079 -0.00294
O29 -0.00079 0.00054 -0.00067
O30 0.00084 0.00189 -0.00096
O31 -0.00002 -0.00144 -0.00236
O32 0.00067 -0.00026 0.00374
O33 0.00086 -0.00177 -0.00250
O34 0.00559 -0.00082 -0.01086
O35 -0.00622 -0.00070 -0.01222
O36 -0.00061 -0.00059 -0.00151
K1 -0.00013 0.00070 -0.00074
K2 0.00023 -0.00048 0.00098
K3 -0.00004 0.00003 0.00033
K4 -0.00077 -0.00115 -0.00117
Ag1 0.00019 0.00339 0.00101
Ag2 0.00279 0.00069 -0.00139
Sb1 0.00231 0.05367 0.04190
Sb2 0.00164 0.05777 -0.04494
Sb3 -0.00380 -0.01592 -0.00088
Sb4 0.00272 -0.01401 -0.00026
Sb5 -0.00202 -0.00336 -0.00080
Sb6 -0.00111 0.00109 0.00054
Sb7 0.00075 -0.00422 -0.00402
Sb8 -0.00005 -0.00389 -0.00146
Sb9 -0.00106 0.00091 0.00055
Sb10 -0.00125 -0.00522 -0.00163
Sb11 -0.00115 -0.00170 0.00531
Sb12 0.00211 -0.00259 0.00334
Hg1 0.00202 0.00689 -0.00082
Hg2 0.00389 -0.00053 -0.00015
Hg3 0.00084 0.00124 -0.00123
Hg4 -0.00040 0.00158 0.00117
Tl1 0.00002 -0.00201 0.00387
Tl2 -0.00092 -0.00142 -0.00475

O2 moved by 0.00003 -0.01500 0.00000; energy -197997.698453
O1 0.00008 -0.00449 -0.00095
O2 0.00750 0.12994 -0.00024
O3 0.00828 -0.00906 0.00939
O4 -0.01044 -0.01163 -0.01193
O5 0.01170 -0.00669 -0.01064
O6 -0.01316 -0.01165 0.01335
O7 0.00032 -0.00038 -0.00022
O8 0.00059 -0.00220 0.00152
O9 0.00134 -0.00320 -0.00047
O10 -0.00137 -0.00391 0.00184
O11 0.00175 -0.00389 0.00126
O12 -0.00154 -0.00584 -0.00101
O13 -0.00031 0.00136 -0.00113
O14 0.00061 -0.00117 0.00037
O15 0.00064 -0.00037 -0.00173
O16 -0.00072 -0.00116 -0.00049
O17 0.00062 -0.00184 -0.00075
O18 0.00054 -0.00004 -0.00027
O19 -0.00092 -0.00118 -0.00113
O20 0.00003 0.00115 0.00492
O21 0.00846 0.00151 -0.00899
O22 0.00125 0.00134 -0.00185
O23 0.00062 -0.00060 -0.00071
O24 -0.00430 0.00264 -0.01445
O25 -0.00075 -0.00025 0.00141
O26 0.00041 -0.00034 -0.00038
O27 0.00064 -0.00090 0.00051
O28 -0.00020 -0.00022 0.00015
O29 0.00001 -0.00071 0.00152
O30 -0.00083 -0.00135 0.00026
O31 0.00015 -0.00172 -0.00050
O32 0.00108 0.00180 -0.00458
O33 -0.00032 -0.00011 0.00091
O34 -0.00535 0.00309 0.01414
O35 0.00573 0.00078 0.00838
O36 0.00069 0.00049 0.00233
K1 0.00001 0.00059 -0.00054
K2 0.00005 0.00119 -0.00184
K3 0.00008 -0.00004 0.00006
K4 -0.00084 0.00036 0.00135
Ag1 -0.00071 -0.00398 -0.00110
Ag2 -0.00497 -0.00131 -0.00088
Sb1 -0.00122 -0.05423 -0.04353
Sb2 0.00111 -0.05507 0.04336
Sb3 0.00515 0.01450 -0.00043
Sb4 -0.00511 0.01420 0.00215
Sb5 -0.00155 0.00764 -0.00238
Sb6 -0.00132 -0.00083 0.00189
Sb7 0.00195 0.00074 0.00421
Sb8 -0.00102 0.00010 0.00488
Sb9 -0.00135 -0.00132 -0.00123
Sb10 -0.00040 0.00556 0.00003
Sb11 -0.00027 0.00362 -0.00318
Sb12 0.00137 0.00200 -0.00310
Hg1 -0.00067 -0.00746 0.00023
Hg2 -0.00583 0.00281 0.00102
Hg3 0.00077 0.00065 0.00098
Hg4 -0.00081 0.00038 -0.00107
Tl1 0.00182 0.00014 -0.00331
Tl2 0.00099 0.00055 0.00258

O2 moved by -0.00431 -0.00611 0.01300; energy -197997.696856
O1 0.00072 -0.00173 -0.00456
O2 0.02003 0.06109 -0.36365
O3 0.01188 -0.01664 -0.00285
O4 0.00618 0.00914 -0.01006
O5 -0.00946 0.01610 -0.00624
O6 -0.01936 -0.02569 0.00500
O7 -0.00091 -0.00036 -0.00487
O8 0.00077 -0.00165 -0.00255
O9 -0.00018 0.00086 -0.00097
O10 -0.00227 -0.00403 0.00005
O11 0.00198 -0.00305 -0.00053
O12 0.00010 -0.00174 -0.00165
O13 -0.00096 0.00475 0.00258
O14 0.00043 -0.00076 0.00312
O15 -0.00052 0.00290 0.00205
O16 0.00064 0.00321 -0.00185
O17 -0.00090 0.00236 -0.00317
O18 0.00110 0.00295 0.00412
O19 -0.00056 0.00255 0.00022
O20 -0.00021 -0.00257 0.01039
O21 -0.01617 0.01726 0.02723
O22 0.00002 0.00028 0.00420
O23 0.00193 -0.00212 0.00569
O24 0.01543 0.01434 0.01549
O25 -0.00143 -0.00285 0.00340
O26 0.00057 0.00033 0.00329
O27 0.00096 -0.00382 -0.00104
O28 -0.00064 -0.00264 0.00314
O29 0.00076 -0.00325 0.00416
O30 -0.00136 -0.00398 -0.00133
O31 0.00026 -0.00509 0.00001
O32 0.00150 0.00477 0.00613
O33 -0.00078 0.00036 0.00485
O34 -0.02138 -0.01239 0.03675
O35 0.01770 -0.01195 0.02432
O36 0.00128 0.00075 0.00706
K1 -0.00002 -0.00006 -0.00225
K2 -0.00016 0.00192 -0.00269
K3 0.00011 0.00064 -0.00158
K4 -0.00058 -0.00139 -0.00133
Ag1 -0.00067 -0.00104 0.00159
Ag2 -0.00379 -0.00211 0.00526
Sb1 -0.00521 0.01215 0.09680
Sb2 -0.00343 -0.06533 0.14192
Sb3 0.00319 0.00806 0.02123
Sb4 -0.00267 0.00404 0.02237
Sb5 -0.00119 0.00386 -0.00005
Sb6 -0.00097 -0.00406 -0.00757
Sb7 0.00117 -0.01347 -0.00886
Sb8 0.00029 -0.01577 -0.00916
Sb9 -0.00202 0.00319 -0.00977
Sb10 -0.00022 0.00351 0.00061
Sb11 0.00076 0.01662 -0.01357
Sb12 0.00061 0.01307 -0.01225
Hg1 0.00562 -0.00296 0.00504
Hg2 0.00004 -0.00014 0.00902
Hg3 0.00053 -0.00103 0.00312
Hg4 -0.00055 0.00263 0.00230
Tl1 0.00296 0.00208 -0.00541
Tl2 -0.00093 -0.00213 -0.00275

O2 moved by 0.00431 0.00611 -0.01300; energy -197997.696871
O1 -0.00069 0.00301 0.00284
O2 -0.01994 -0.05277 0.35760
O3 -0.01473 0.01560 0.00113
O4 -0.00540 -0.01006 0.01121
O5 0.00839 -0.01484 0.00629
O6 0.01379 0.02408 -0.00251
O7 0.00171 -0.00009 0.00510
O8 0.00079 0.00039 0.00534
O9 0.00110 0.00042 0.00214
O10 0.00147 0.00501 0.00159
O11 -0.00038 0.00348 0.00098
O12 -0.00092 -0.00124 0.00161
O13 0.00041 -0.00169 -0.00278
O14 0.00088 0.00077 -0.00357
O15 0.00101 -0.00246 -0.00343
O16 -0.00042 -0.00230 0.00177
O17 0.00058 -0.00433 0.00179
O18 0.00006 -0.00208 -0.00180
O19 -0.00140 -0.00478 -0.00052
O20 0.00013 0.00272 -0.00999
O21 0.01937 -0.01579 -0.02359
O22 0.00112 0.00107 -0.00413
O23 0.00055 -0.00086 -0.00377
O24 -0.01187 -0.01343 -0.01756
O25 0.00009 0.00319 -0.00308
O26 0.00039 0.00125 -0.00287
O27 -0.00117 0.00363 0.00228
O28 0.00026 0.00321 -0.00592
O29 -0.00154 0.00308 -0.00328
O30 0.00138 0.00456 0.00068
O31 -0.00016 0.00197 -0.00286
O32 0.00024 -0.00325 -0.00689
O33 0.00133 -0.00226 -0.00644
O34 0.02235 0.01502 -0.03444
O35 -0.01858 0.01215 -0.02844
O36 -0.00122 -0.00088 -0.00629
K1 -0.00010 0.00136 0.00097
K2 0.00044 -0.00120 0.00184
K3 -0.00006 -0.00065 0.00197
K4 -0.00103 0.00059 0.00149
Ag1 0.00016 0.00046 -0.00165
Ag2 0.00137 0.00142 -0.00746
Sb1 0.00584 -0.01682 -0.10341
Sb2 0.00683 0.06135 -0.12989
Sb3 -0.00189 -0.00952 -0.02219
Sb4 0.00033 -0.00393 -0.02030
Sb5 -0.00236 0.00042 -0.00309
Sb6 -0.00144 0.00436 0.00997
Sb7 0.00153 0.00989 0.00896
Sb8 -0.00135 0.01182 0.01244
Sb9 -0.00041 -0.00360 0.00901
Sb10 -0.00144 -0.00320 -0.00223
Sb11 -0.00217 -0.01482 0.01575
Sb12 0.00286 -0.01369 0.01247
Hg1 -0.00426 0.00243 -0.00570
Hg2 -0.00209 0.00245 -0.00802
Hg3 0.00107 0.00284 -0.00333
Hg4 -0.00066 -0.00076 -0.00222
Tl1 -0.00110 -0.00393 0.00594
Tl2 0.00099 0.00123 0.00048

O3 moved by 0.01500 0.00000 0.00000; energy -197997.698045
O1 -0.00114 0.01141 0.00741
O2 0.00419 -0.01014 0.01343
O3 -0.18145 0.10487 0.04555
O4 0.00413 0.00155 0.00185
O5 -0.00844 0.00450 -0.00315
O6 0.02954 0.00508 0.00499
O7 0.03657 -0.01121 -0.01658
O8 0.00143 -0.00120 0.00036
O9 -0.00064 -0.00053 -0.00127
O10 0.00311 0.00186 0.00138
O11 0.00604 -0.01787 0.00260
O12 0.00155 -0.00370 -0.00175
O13 0.00023 0.00184 0.00032
O14 0.00096 -0.00013 0.00147
O15 0.00073 -0.00041 -0.00076
O16 -0.00135 -0.00320 0.00165
O17 0.00070 -0.00166 -0.00001
O18 0.00032 -0.00002 0.00106
O19 -0.00136 -0.00183 0.00001
O20 0.00439 -0.00558 -0.01712
O21 0.00681 -0.00531 0.00026
O22 -0.00047 -0.00077 -0.00056
O23 0.00253 -0.00337 0.00016
O24 -0.00801 -0.00091 -0.00322
O25 -0.00053 0.00047 -0.00024
O26 0.00046 0.00052 -0.00116
O27 0.00035 -0.00068 -0.00055
O28 0.00149 0.00202 -0.00296
O29 -0.00128 0.00101 -0.00128
O30 -0.00038 -0.00030 -0.00107
O31 0.00006 -0.00154 -0.00178
O32 0.00064 0.00115 -0.00119
O33 -0.00011 -0.00027 -0.00051
O34 -0.00102 0.00124 0.00301
O35 0.00164 -0.00076 -0.00047
O36 0.00027 0.00031 0.00123
K1 -0.00008 0.00061 -0.00061
K2 0.00244 -0.00143 -0.00134
K3 0.00003 0.00004 0.00012
K4 -0.00073 -0.00017 0.00054
Ag1 0.00453 0.00085 0.00003
Ag2 0.00019 0.00109 -0.00109
Sb1 0.00293 -0.00661 -0.01054
Sb2 0.09089 -0.04985 -0.01348
Sb3 -0.02176 -0.00698 -0.01392
Sb4 0.03302 -0.01327 -0.00760
Sb5 -0.00850 0.00703 -0.00427
Sb6 -0.00109 0.00012 0.00057
Sb7 0.00296 0.00132 0.00045
Sb8 -0.00246 0.00094 0.00178
Sb9 -0.00013 0.00304 0.00941
Sb10 -0.00066 0.00181 0.00194
Sb11 -0.00046 0.00038 0.00170
Sb12 0.00146 -0.00051 0.00096
Hg1 0.00143 -0.00431 0.00199
Hg2 -0.00397 0.00183 -0.00002
Hg3 0.00147 0.00127 0.00008
Hg4 -0.00071 0.00090 -0.00015
Tl1 -0.00250 -0.00399 0.00262
Tl2 -0.00023 -0.00054 -0.00032

O3 moved by -0.01500 0.00000 0.00000; energy -197997.698065
O1 0.00148 -0.01018 -0.00910
O2 -0.00382 0.00936 -0.01076
O3 0.18369 -0.11268 -0.04936
O4 -0.00346 -0.00275 -0.00085
O5 0.00750 -0.00340 0.00338
O6 -0.03562 -0.00613 -0.00265
O7 -0.03519 0.01045 0.01633
O8 0.00012 -0.00002 0.00247
O9 0.00153 0.00183 0.00250
O10 -0.00391 -0.00090 0.00028
O11 -0.00467 0.01835 -0.00215
O12 -0.00235 0.00066 0.00171
O13 -0.00072 0.00120 -0.00057
O14 0.00034 0.00014 -0.00194
O15 -0.00023 0.00085 -0.00064
O16 0.00156 0.00411 -0.00170
O17 -0.00100 -0.00037 -0.00132
O18 0.00085 0.00089 0.00125
O19 -0.00062 -0.00043 -0.00032
O20 -0.00457 0.00577 0.01805
O21 -0.00299 0.00628 0.00267
O22 0.00163 0.00215 0.00059
O23 -0.00009 0.00044 0.00169
O24 0.01127 0.00158 0.00096
O25 -0.00085 -0.00015 0.00058
O26 0.00049 0.00106 0.00156
O27 -0.00056 0.00047 0.00177
O28 -0.00189 -0.00146 0.00022
O29 0.00053 -0.00120 0.00216
O30 0.00039 0.00084 0.00040
O31 0.00007 -0.00161 -0.00107
O32 0.00113 0.00035 0.00034
O33 0.00065 -0.00162 -0.00110
O34 0.00126 0.00109 0.00028
O35 -0.00210 0.00092 -0.00340
O36 -0.00020 -0.00044 -0.00040
K1 -0.00005 0.00068 -0.00066
K2 -0.00216 0.00224 0.00042
K3 0.00002 -0.00005 0.00026
K4 -0.00088 -0.00064 -0.00039
Ag1 -0.00434 -0.00094 0.00005
Ag2 -0.00279 -0.00196 -0.00119
Sb1 -0.00197 0.00570 0.01068
Sb2 -0.09395 0.05866 0.01223
Sb3 0.02288 0.00583 0.01277
Sb4 -0.03536 0.01338 0.00940
Sb5 0.00504 -0.00282 0.00111
Sb6 -0.00132 0.00016 0.00186
Sb7 -0.00027 -0.00488 -0.00029
Sb8 0.00141 -0.00480 0.00160
Sb9 -0.00230 -0.00350 -0.01019
Sb10 -0.00097 -0.00150 -0.00355
Sb11 -0.00096 0.00153 0.00042
Sb12 0.00203 -0.00011 -0.00069
Hg1 -0.00001 0.00376 -0.00258
Hg2 0.00200 0.00042 0.00092
Hg3 0.00013 0.00055 -0.00033
Hg4 -0.00051 0.00100 0.00025
Tl1 0.00439 0.00216 -0.00211
Tl2 0.00030 -0.00034 -0.00187

O3 moved by -0.00003 0.01500 0.00000; energy -197997.697634
O1 0.01967 0.00994 0.01059
O2 -0.01074 0.00822 -0.01684
O3 0.10926 -0.23813 -0.10333
O4 -0.00168 -0.00673 0.00260
O5 0.00298 -0.01032 0.00356
O6 -0.00532 -0.01350 -0.00482
O7 -0.01826 -0.00237 0.00522
O8 -0.00086 0.00421 0.00339
O9 -0.00148 0.00504 0.00655
O10 -0.00132 0.00090 -0.00145
O11 -0.01858 0.03342 -0.00306
O12 0.00222 0.00133 0.00354
O13 0.00264 0.00417 0.00153
O14 -0.00081 0.00105 -0.00479
O15 -0.00050 0.00216 0.00022
O16 0.00399 0.01119 -0.00421
O17 -0.00102 0.00186 -0.00223
O18 0.00100 0.00231 0.00211
O19 -0.00383 0.00288 0.00033
O20 -0.00602 -0.00116 0.01420
O21 -0.00349 0.00362 0.00190
O22 0.00024 0.00049 0.00400
O23 0.00075 -0.00061 0.00256
O24 0.00156 0.04122 0.01959
O25 -0.00074 0.00043 -0.00027
O26 0.00041 0.00131 0.00399
O27 -0.00071 0.00164 0.00187
O28 -0.00138 -0.00113 0.00097
O29 0.00061 -0.00199 0.00157
O30 0.00055 0.00184 0.00088
O31 0.00002 -0.00135 -0.00078
O32 0.00111 -0.00012 0.00113
O33 0.00025 -0.00121 -0.00307
O34 0.00107 0.00058 0.00020
O35 -0.00113 0.00100 -0.00534
O36 -0.00072 -0.00102 -0.00029
K1 -0.00047 0.00007 -0.00030
K2 0.00011 0.00886 -0.00356
K3 -0.00015 0.00030 -0.00072
K4 -0.00071 -0.00057 -0.00156
Ag1 0.00186 0.00625 0.00303
Ag2 -0.00332 -0.00408 0.00150
Sb1 -0.00261 0.01226 0.01154
Sb2 -0.05698 0.08205 0.01841
Sb3 -0.00655 0.00888 0.00278
Sb4 -0.01072 0.07058 0.04506
Sb5 0.00948 -0.01365 0.00476
Sb6 -0.00050 -0.00169 0.00248
Sb7 -0.00301 -0.01663 -0.01179
Sb8 -0.00014 -0.00671 0.00092
Sb9 -0.00155 -0.00105 -0.01039
Sb10 -0.00058 -0.00549 -0.00555
Sb11 -0.00031 0.00097 0.00017
Sb12 0.00149 -0.00100 0.00106
Hg1 0.00104 0.00389 -0.00067
Hg2 0.00106 -0.00242 0.00116
Hg3 0.00022 -0.00330 0.00193
Hg4 -0.00054 -0.00108 -0.00088
Tl1 0.00320 0.00247 0.00161
Tl2 -0.00004 -0.00010 -0.00306

O3 moved by 0.00003 -0.01500 0.00000; energy -197997.697643
O1 -0.02006 -0.00885 -0.01252
O2 0.01085 -0.00904 0.01946
O3 -0.10894 0.23775 0.10516
O4 0.00230 0.00554 -0.00155
O5 -0.00393 0.01158 -0.00343
O6 0.00046 0.01261 0.00725
O7 0.01923 0.00210 -0.00493
O8 0.00247 -0.00550 -0.00065
O9 0.00238 -0.00373 -0.00534
O10 0.00058 0.00018 0.00312
O11 0.02063 -0.03399 0.00366
O12 -0.00309 -0.00434 -0.00360
O13 -0.00309 -0.00116 -0.00176
O14 0.00215 -0.00101 0.00441
O15 0.00100 -0.00173 -0.00160
O16 -0.00377 -0.01031 0.00418
O17 0.00073 -0.00391 0.00089
O18 0.00017 -0.00144 0.00021
O19 0.00176 -0.00512 -0.00061
O20 0.00591 0.00113 -0.01375
O21 0.00735 -0.00272 0.00101
O22 0.00089 0.00083 -0.00392
O23 0.00173 -0.00239 -0.00072
O24 0.00165 -0.03939 -0.02128
O25 -0.00065 -0.00011 0.00061
O26 0.00054 0.00026 -0.00362
O27 0.00049 -0.00186 -0.00067
O28 0.00099 0.00170 -0.00379
O29 -0.00139 0.00182 -0.00072
O30 -0.00055 -0.00131 -0.00158
O31 0.00011 -0.00180 -0.00209
O32 0.00065 0.00163 -0.00199
O33 0.00028 -0.00067 0.00148
O34 -0.00083 0.00176 0.00309
O35 0.00066 -0.00084 0.00148
O36 0.00080 0.00093 0.00110
K1 0.00036 0.00122 -0.00099
K2 0.00021 -0.00835 0.00303
K3 0.00018 -0.00030 0.00112
K4 -0.00089 -0.00024 0.00174
Ag1 -0.00202 -0.00662 -0.00302
Ag2 0.00072 0.00322 -0.00375
Sb1 0.00364 -0.01319 -0.01145
Sb2 0.05401 -0.07599 -0.02017
Sb3 0.00793 -0.01051 -0.00419
Sb4 0.01005 -0.07487 -0.04898
Sb5 -0.01320 0.01797 -0.00798
Sb6 -0.00194 0.00195 -0.00009
Sb7 0.00565 0.01307 0.01180
Sb8 -0.00090 0.00293 0.00246
Sb9 -0.00083 0.00069 0.00977
Sb10 -0.00106 0.00582 0.00399
Sb11 -0.00111 0.00092 0.00201
Sb12 0.00201 0.00037 -0.00077
Hg1 0.00035 -0.00440 0.00003
Hg2 -0.00304 0.00471 -0.00027
Hg3 0.00142 0.00514 -0.00217
Hg4 -0.00068 0.00300 0.00101
Tl1 -0.00139 -0.00438 -0.00102
Tl2 0.00011 -0.00078 0.00086

O3 moved by -0.00431 -0.00611 0.01300; energy -197997.698553
O1 0.00313 0.00113 -0.00629
O2 0.00914 -0.00985 0.00125
O3 0.04718 -0.02355 -0.12949
O4 0.00128 -0.00007 0.00028
O5 0.00101 -0.00081 0.02423
O6 -0.01441 -0.00193 -0.00714
O7 -0.01815 0.00775 0.00421
O8 0.00125 -0.00190 -0.00026
O9 -0.00019 0.00356 0.00237
O10 -0.00027 0.00086 -0.00168
O11 0.00497 -0.00569 -0.00445
O12 -0.00048 0.00050 0.00119
O13 0.00009 0.00204 -0.00037
O14 0.00172 -0.00143 -0.00034
O15 -0.00015 0.00061 0.00017
O16 0.00025 0.00067 -0.00083
O17 -0.00009 -0.00112 -0.00172
O18 0.00076 0.00058 0.00237
O19 -0.00131 -0.00074 -0.00071
O20 -0.01141 0.01037 0.02229
O21 0.00055 0.00231 -0.00085
O22 0.00183 0.00317 0.00071
O23 -0.00065 0.00169 0.00173
O24 0.00557 0.00463 -0.00458
O25 -0.00105 -0.00087 0.00191
O26 0.00044 0.00178 0.00275
O27 -0.00029 -0.00010 0.00189
O28 -0.00188 -0.00163 0.00270
O29 0.00060 -0.00085 0.00439
O30 0.00005 0.00023 0.00088
O31 0.00028 -0.00217 0.00007
O32 0.00208 -0.00029 0.00424
O33 0.00159 -0.00247 0.00253
O34 -0.00060 -0.00230 0.00389
O35 0.00045 -0.00140 0.00079
O36 -0.00012 -0.00075 0.00189
K1 0.00051 0.00171 -0.00159
K2 -0.00317 -0.00735 0.01101
K3 -0.00019 -0.00052 -0.00057
K4 -0.00058 -0.00154 -0.00167
Ag1 -0.00491 -0.00228 0.00077
Ag2 -0.00064 0.00050 -0.00015
Sb1 -0.00891 0.00628 -0.00707
Sb2 -0.00762 -0.00538 0.02658
Sb3 0.00719 -0.00023 0.00871
Sb4 -0.01508 0.02202 0.05958
Sb5 -0.00376 0.00414 0.00081
Sb6 -0.00196 0.00277 -0.00296
Sb7 0.00084 -0.00410 -0.00008
Sb8 0.00016 -0.00401 0.00336
Sb9 -0.00205 -0.00639 -0.01353
Sb10 -0.00081 -0.00189 -0.00264
Sb11 -0.00002 0.00429 -0.00440
Sb12 0.00129 0.00214 -0.00590
Hg1 0.00452 0.00418 -0.00095
Hg2 -0.00078 0.00267 0.00228
Hg3 0.00108 0.00108 0.00104
Hg4 -0.00066 0.00080 -0.00027
Tl1 0.00258 0.00009 0.00056
Tl2 -0.00018 -0.00097 -0.00298

O3 moved by 0.00431 0.00611 -0.01300; energy -197997.698560
O1 -0.00308 0.00023 0.00469
O2 -0.00890 0.00899 0.00177
O3 -0.05137 0.02561 0.12793
O4 -0.00066 -0.00114 0.00079
O5 -0.00204 0.00202 -0.02505
O6 0.00939 0.00107 0.00948
O7 0.01936 -0.00832 -0.00399
O8 0.00032 0.00066 0.00309
O9 0.00110 -0.00227 -0.00115
O10 -0.00050 0.00018 0.00335
O11 -0.00339 0.00613 0.00495
O12 -0.00035 -0.00353 -0.00123
O13 -0.00061 0.00097 0.00010
O14 -0.00039 0.00144 -0.00013
O15 0.00064 -0.00020 -0.00158
O16 -0.00005 0.00019 0.00079
O17 -0.00020 -0.00092 0.00038
O18 0.00040 0.00027 -0.00008
O19 -0.00066 -0.00154 0.00039
O20 0.01105 -0.01009 -0.02137
O21 0.00333 -0.00138 0.00377
O22 -0.00066 -0.00179 -0.00071
O23 0.00309 -0.00463 0.00010
O24 -0.00238 -0.00415 0.00219
O25 -0.00034 0.00119 -0.00156
O26 0.00051 -0.00021 -0.00237
O27 0.00008 -0.00012 -0.00067
O28 0.00147 0.00219 -0.00548
O29 -0.00138 0.00069 -0.00351
O30 -0.00004 0.00032 -0.00155
O31 -0.00016 -0.00097 -0.00292
O32 -0.00035 0.00181 -0.00514
O33 -0.00103 0.00057 -0.00408
O34 0.00083 0.00468 -0.00059
O35 -0.00090 0.00155 -0.00462
O36 0.00020 0.00065 -0.00108
K1 -0.00062 -0.00040 0.00031
K2 0.00343 0.00728 -0.01079
K3 0.00023 0.00050 0.00097
K4 -0.00103 0.00075 0.00186
Ag1 0.00448 0.00173 -0.00076
Ag2 -0.00194 -0.00135 -0.00215
Sb1 0.01012 -0.00741 0.00709
Sb2 0.01093 0.00740 -0.03017
Sb3 -0.00601 -0.00122 -0.01010
Sb4 0.01305 -0.02367 -0.05837
Sb5 0.00022 0.00012 -0.00398
Sb6 -0.00049 -0.00248 0.00542
Sb7 0.00187 0.00063 0.00032
Sb8 -0.00120 0.00019 0.00006
Sb9 -0.00036 0.00594 0.01282
Sb10 -0.00084 0.00222 0.00103
Sb11 -0.00140 -0.00241 0.00655
Sb12 0.00219 -0.00278 0.00613
Hg1 -0.00320 -0.00477 0.00032
Hg2 -0.00123 -0.00042 -0.00140
Hg3 0.00053 0.00075 -0.00129
Hg4 -0.00056 0.00110 0.00037
Tl1 -0.00074 -0.00197 0.00004
Tl2 0.00025 0.00010 0.00078

O4 moved by 0.01500 0.00000 0.00000; energy -197997.698037
O1 -0.00106 -0.01211 0.00856
O2 0.00455 0.01024 0.01474
O3 0.00218 -0.00236 0.00067
O4 -0.18614 -0.14768 0.05182
O5 0.03166 0.00031 0.00491
O6 -0.01002 -0.00470 -0.00080
O7 0.03626 0.00643 -0.01175
O8 0.00175 -0.00010 0.00020
O9 0.00408 -0.00103 0.00084
O10 -0.00127 0.00108 -0.00067
O11 0.00264 0.00199 -0.00097
O12 0.00621 0.01713 0.00228
O13 -0.00062 0.00157 0.00015
O14 0.00049 -0.00016 -0.00100
O15 0.00200 -0.00152 -0.00298
O16 0.00045 0.00100 -0.00018
O17 -0.00052 -0.00081 -0.00137
O18 -0.00336 -0.00213 0.00139
O19 -0.00068 -0.00123 0.00051
O20 -0.00021 -0.00008 -0.00003
O21 0.00043 0.00102 0.00321
O22 -0.00021 0.00199 0.00273
O23 0.00230 -0.00180 0.00176
O24 0.00319 0.00131 0.00161
O25 -0.00070 0.00078 -0.00035
O26 0.00189 0.00362 0.00094
O27 -0.00192 0.00416 0.00223
O28 0.00050 0.00158 -0.00170
O29 -0.00100 0.00126 0.00013
O30 0.00110 0.00169 -0.00009
O31 -0.00028 -0.00040 -0.00157
O32 0.00455 0.00821 -0.02344
O33 -0.00118 0.00024 -0.00203
O34 0.00473 0.00643 0.00023
O35 -0.00598 0.00368 -0.00479
O36 0.00147 0.00176 -0.00084
K1 -0.00055 0.00172 -0.00086
K2 0.00010 0.00034 -0.00036
K3 0.00036 -0.00017 0.00029
K4 -0.00364 0.00168 0.00253
Ag1 -0.00073 0.00067 0.00085
Ag2 -0.00356 -0.00183 -0.00134
Sb1 0.09902 0.07751 -0.02289
Sb2 0.00351 0.00682 -0.01394
Sb3 0.03147 0.02145 -0.01585
Sb4 -0.02151 0.00699 -0.01094
Sb5 -0.00158 0.00121 0.00030
Sb6 0.00025 -0.00176 0.01300
Sb7 0.00173 -0.00186 -0.00269
Sb8 -0.00094 -0.00152 0.00120
Sb9 -0.00227 -0.00280 -0.00192
Sb10 -0.00791 -0.00528 -0.00134
Sb11 -0.00236 -0.00309 0.00237
Sb12 0.00340 -0.00539 0.00222
Hg1 -0.00897 0.00100 -0.00325
Hg2 0.00136 -0.00047 -0.00029
Hg3 0.00086 0.00140 -0.00086
Hg4 0.00023 0.00031 0.00025
Tl1 0.00085 -0.00109 0.00107
Tl2 0.01361 0.00278 0.00810

O4 moved by -0.01500 0.00000 0.00000; energy -197997.698054
O1 0.00079 0.01333 -0.01024
O2 -0.00424 -0.01104 -0.01155
O3 -0.00541 0.00160 -0.00222
O4 0.18157 0.13966 -0.04776
O5 -0.03165 0.00086 -0.00490
O6 0.00493 0.00374 0.00288
O7 -0.03606 -0.00718 0.01259
O8 -0.00017 -0.00110 0.00261
O9 -0.00315 0.00224 0.00032
O10 0.00054 0.00000 0.00228
O11 -0.00109 -0.00156 0.00145
O12 -0.00685 -0.02020 -0.00234
O13 0.00011 0.00145 -0.00040
O14 0.00083 0.00020 0.00054
O15 -0.00148 0.00192 0.00155
O16 -0.00023 -0.00011 0.00014
O17 0.00022 -0.00121 0.00004
O18 0.00451 0.00298 0.00087
O19 -0.00131 -0.00104 -0.00082
O20 0.00010 0.00019 0.00045
O21 0.00341 -0.00008 -0.00025
O22 0.00135 -0.00066 -0.00271
O23 0.00017 -0.00118 0.00009
O24 -0.00005 -0.00072 -0.00386
O25 -0.00069 -0.00045 0.00069
O26 -0.00093 -0.00201 -0.00053
O27 0.00170 -0.00435 -0.00101
O28 -0.00088 -0.00100 -0.00111
O29 0.00021 -0.00142 0.00072
O30 -0.00109 -0.00114 -0.00060
O31 0.00040 -0.00274 -0.00129
O32 -0.00278 -0.00666 0.02211
O33 0.00170 -0.00210 0.00044
O34 -0.00454 -0.00410 0.00307
O35 0.00540 -0.00348 0.00093
O36 -0.00138 -0.00184 0.00165
K1 0.00043 -0.00043 -0.00042
K2 0.00019 0.00037 -0.00049
K3 -0.00032 0.00017 0.00011
K4 0.00201 -0.00245 -0.00234
Ag1 0.00018 -0.00125 -0.00095
Ag2 0.00097 0.00094 -0.00095
Sb1 -0.09275 -0.07133 0.02046
Sb2 -0.00059 -0.00438 0.01044
Sb3 -0.03007 -0.02307 0.01467
Sb4 0.01936 -0.00656 0.01271
Sb5 -0.00201 0.00303 -0.00348
Sb6 -0.00269 0.00199 -0.01051
Sb7 0.00096 -0.00164 0.00285
Sb8 -0.00012 -0.00229 0.00219
Sb9 -0.00014 0.00240 0.00123
Sb10 0.00618 0.00553 -0.00025
Sb11 0.00093 0.00493 -0.00018
Sb12 0.00008 0.00474 -0.00196
Hg1 0.01025 -0.00161 0.00263
Hg2 -0.00338 0.00272 0.00119
Hg3 0.00076 0.00041 0.00062
Hg4 -0.00144 0.00158 -0.00015
Tl1 0.00097 -0.00080 -0.00046
Tl2 -0.01369 -0.00385 -0.01084

O4 moved by -0.00003 0.01500 0.00000; energy -197997.697424
O1 -0.02084 0.01129 -0.01418
O2 0.01169 0.01061 0.02169
O3 0.00056 -0.00651 -0.00235
O4 -0.14551 -0.26646 0.13196
O5 0.00616 -0.01170 0.00569
O6 -0.00678 -0.01249 -0.00292
O7 0.01938 -0.00225 -0.00435
O8 0.00184 0.00520 -0.00129
O9 0.00139 0.00135 0.00226
O10 0.00148 0.00446 -0.00523
O11 -0.00219 0.00345 -0.00311
O12 0.02253 0.03509 0.00385
O13 -0.00021 0.00170 0.00025
O14 0.00079 0.00066 -0.00363
O15 0.00193 -0.00153 -0.00310
O16 0.00076 0.00231 -0.00094
O17 -0.00057 0.00081 -0.00147
O18 -0.00195 -0.00124 0.00015
O19 -0.00087 -0.00077 -0.00040
O20 -0.00046 -0.00099 -0.00141
O21 0.00095 0.00023 0.00384
O22 -0.00026 0.00026 0.00148
O23 0.00206 -0.00218 0.00221
O24 0.00308 0.00103 0.00262
O25 -0.00299 0.00137 -0.00083
O26 0.00115 0.00167 0.00486
O27 -0.00388 0.01055 0.00456
O28 0.00045 0.00194 -0.00240
O29 -0.00108 0.00153 -0.00022
O30 0.00107 0.00307 0.00077
O31 0.00276 0.00224 -0.00191
O32 0.00623 0.00014 -0.01960
O33 0.00003 -0.00112 -0.00445
O34 0.00534 0.00461 0.00001
O35 -0.00526 0.03540 -0.02148
O36 0.00083 0.00112 -0.00142
K1 -0.00023 0.00138 -0.00044
K2 0.00030 0.00040 0.00088
K3 0.00012 -0.00030 -0.00007
K4 -0.00064 0.00072 -0.00147
Ag1 -0.00044 0.00155 0.00010
Ag2 -0.00251 -0.00392 -0.00161
Sb1 0.07860 0.10077 -0.02814
Sb2 0.00425 0.01508 -0.01473
Sb3 0.01530 0.08285 -0.05778
Sb4 0.00600 0.01141 -0.00244
Sb5 -0.00174 -0.00373 0.00250
Sb6 -0.00121 -0.00179 0.01226
Sb7 0.00160 -0.00290 -0.00107
Sb8 -0.00101 -0.00204 0.00139
Sb9 -0.00121 -0.00177 -0.00185
Sb10 -0.01228 -0.01589 -0.00624
Sb11 -0.00226 -0.00369 0.00246
Sb12 0.00680 -0.01357 0.01144
Hg1 0.00259 0.00374 -0.00144
Hg2 0.00097 -0.00320 -0.00197
Hg3 0.00083 -0.00146 0.00081
Hg4 0.00009 -0.00316 -0.00171
Tl1 0.00057 -0.00080 0.00252
Tl2 0.00594 0.00546 -0.00297

O4 moved by 0.00003 -0.01500 0.00000; energy -197997.697445
O1 0.02128 -0.01019 0.01278
O2 -0.01108 -0.01133 -0.01831
O3 -0.00372 0.00574 0.00076
O4 0.14120 0.26477 -0.13471
O5 -0.00727 0.01277 -0.00576
O6 0.00172 0.01166 0.00509
O7 -0.01865 0.00196 0.00465
O8 -0.00030 -0.00649 0.00419
O9 -0.00050 -0.00005 -0.00109
O10 -0.00224 -0.00336 0.00686
O11 0.00381 -0.00299 0.00359
O12 -0.02394 -0.03930 -0.00403
O13 -0.00030 0.00133 -0.00049
O14 0.00053 -0.00064 0.00320
O15 -0.00142 0.00195 0.00171
O16 -0.00055 -0.00144 0.00093
O17 0.00028 -0.00286 0.00015
O18 0.00309 0.00209 0.00217
O19 -0.00112 -0.00150 0.00011
O20 0.00036 0.00112 0.00184
O21 0.00287 0.00074 -0.00088
O22 0.00140 0.00113 -0.00143
O23 0.00041 -0.00078 -0.00037
O24 0.00008 -0.00043 -0.00485
O25 0.00153 -0.00105 0.00115
O26 -0.00022 -0.00003 -0.00458
O27 0.00366 -0.01076 -0.00337
O28 -0.00083 -0.00136 -0.00043
O29 0.00029 -0.00168 0.00105
O30 -0.00106 -0.00253 -0.00146
O31 -0.00255 -0.00535 -0.00098
O32 -0.00447 0.00115 0.01865
O33 0.00053 -0.00081 0.00280
O34 -0.00515 -0.00234 0.00331
O35 0.00465 -0.03413 0.01712
O36 -0.00077 -0.00126 0.00222
K1 0.00012 -0.00007 -0.00084
K2 -0.00002 0.00031 -0.00174
K3 -0.00008 0.00028 0.00047
K4 -0.00098 -0.00154 0.00165
Ag1 -0.00009 -0.00212 -0.00018
Ag2 -0.00010 0.00305 -0.00067
Sb1 -0.07031 -0.09646 0.02575
Sb2 -0.00140 -0.01265 0.01120
Sb3 -0.01602 -0.08913 0.06289
Sb4 -0.00841 -0.01138 0.00436
Sb5 -0.00184 0.00799 -0.00574
Sb6 -0.00125 0.00211 -0.00985
Sb7 0.00109 -0.00061 0.00117
Sb8 -0.00004 -0.00178 0.00197
Sb9 -0.00121 0.00133 0.00121
Sb10 0.01079 0.01628 0.00471
Sb11 0.00082 0.00560 -0.00025
Sb12 -0.00327 0.01287 -0.01099
Hg1 -0.00126 -0.00420 0.00083
Hg2 -0.00293 0.00546 0.00282
Hg3 0.00078 0.00331 -0.00108
Hg4 -0.00134 0.00507 0.00180
Tl1 0.00125 -0.00109 -0.00193
Tl2 -0.00584 -0.00636 0.00080

O4 moved by -0.00431 -0.00611 0.01300; energy -197997.696653
O1 0.02153 -0.01012 0.00485
O2 0.00078 0.00257 -0.01399
O3 -0.00240 0.00452 0.00041
O4 0.15345 0.26750 -0.25219
O5 -0.01627 0.01017 -0.01295
O6 0.00291 0.00933 0.03530
O7 -0.03590 -0.00535 0.00732
O8 -0.00002 -0.00405 0.00183
O9 0.00040 -0.00102 -0.00407
O10 -0.00314 -0.00610 0.00784
O11 0.00336 -0.00490 0.00440
O12 -0.01435 -0.02519 -0.00917
O13 -0.00054 0.00275 0.00143
O14 0.00028 -0.00230 0.00580
O15 -0.00230 0.00374 0.00603
O16 -0.00070 -0.00142 0.00240
O17 0.00039 -0.00241 0.00178
O18 0.00266 0.00300 0.00627
O19 -0.00089 -0.00074 0.00235
O20 0.00166 0.00261 0.00773
O21 0.00153 0.00405 0.00225
O22 0.00121 0.00341 0.00163
O23 0.00052 0.00062 0.00194
O24 0.00152 0.00164 -0.00123
O25 0.00154 -0.00185 0.00022
O26 0.00020 0.00392 -0.00459
O27 0.00277 -0.00867 -0.00365
O28 -0.00041 -0.00126 0.00092
O29 0.00039 -0.00168 0.00201
O30 -0.00048 -0.00185 -0.00235
O31 -0.00231 -0.00512 -0.00168
O32 -0.01454 -0.01319 0.04297
O33 0.00190 -0.00395 0.00262
O34 -0.00557 -0.00260 -0.00012
O35 0.00580 -0.03119 0.01035
O36 -0.00237 -0.00520 0.00292
K1 -0.00007 0.00147 -0.00216
K2 -0.00014 0.00109 -0.00282
K3 0.00009 -0.00071 -0.00031
K4 0.00030 -0.00362 0.00099
Ag1 0.00100 -0.00361 -0.00135
Ag2 -0.00078 0.00077 -0.00041
Sb1 -0.07405 -0.08424 0.05312
Sb2 -0.01061 -0.01946 -0.00067
Sb3 -0.02559 -0.10029 0.11112
Sb4 -0.00216 -0.00822 0.01226
Sb5 -0.00154 0.00973 -0.00721
Sb6 -0.00194 0.00868 -0.02167
Sb7 0.00131 -0.00409 -0.00587
Sb8 0.00001 -0.00558 -0.00510
Sb9 -0.00178 -0.00293 -0.00440
Sb10 0.00698 0.01134 0.00711
Sb11 0.00066 0.00716 0.00190
Sb12 -0.00239 0.01314 -0.00802
Hg1 0.00350 -0.00450 0.00532
Hg2 -0.00205 0.00285 0.00310
Hg3 0.00073 0.00344 -0.00165
Hg4 -0.00084 0.00431 0.00269
Tl1 0.00296 0.00135 -0.00665
Tl2 0.00379 -0.00779 0.01307

O4 moved by 0.00431 0.00611 -0.01300; energy -197997.696682
O1 -0.02108 0.01124 -0.00655
O2 -0.00060 -0.00372 0.01674
O3 -0.00080 -0.00521 -0.00198
O4 -0.15580 -0.26335 0.24387
O5 0.01512 -0.00902 0.01290
O6 -0.00781 -0.00992 -0.03194
O7 0.03570 0.00484 -0.00679
O8 0.00159 0.00275 0.00100
O9 0.00053 0.00224 0.00520
O10 0.00238 0.00716 -0.00622
O11 -0.00175 0.00529 -0.00389
O12 0.01340 0.02177 0.00883
O13 0.00002 0.00027 -0.00168
O14 0.00103 0.00230 -0.00623
O15 0.00286 -0.00337 -0.00749
O16 0.00090 0.00227 -0.00243
O17 -0.00068 0.00036 -0.00313
O18 -0.00160 -0.00220 -0.00396
O19 -0.00108 -0.00153 -0.00265
O20 -0.00172 -0.00244 -0.00720
O21 0.00231 -0.00303 0.00068
O22 -0.00006 -0.00202 -0.00158
O23 0.00194 -0.00358 -0.00010
O24 0.00161 -0.00105 -0.00109
O25 -0.00295 0.00216 0.00013
O26 0.00075 -0.00233 0.00492
O27 -0.00298 0.00843 0.00487
O28 0.00003 0.00183 -0.00371
O29 -0.00117 0.00152 -0.00114
O30 0.00048 0.00238 0.00167
O31 0.00246 0.00198 -0.00118
O32 0.01693 0.01494 -0.04514
O33 -0.00140 0.00209 -0.00421
O34 0.00574 0.00489 0.00347
O35 -0.00639 0.03185 -0.01419
O36 0.00250 0.00517 -0.00210
K1 -0.00006 -0.00015 0.00086
K2 0.00042 -0.00037 0.00195
K3 -0.00004 0.00069 0.00070
K4 -0.00191 0.00283 -0.00082
Ag1 -0.00151 0.00298 0.00125
Ag2 -0.00180 -0.00159 -0.00187
Sb1 0.08200 0.08973 -0.05400
Sb2 0.01323 0.02148 -0.00262
Sb3 0.02368 0.08714 -0.10150
Sb4 -0.00008 0.00831 -0.01025
Sb5 -0.00204 -0.00538 0.00401
Sb6 -0.00044 -0.00842 0.02423
Sb7 0.00139 0.00060 0.00601
Sb8 -0.00107 0.00178 0.00850
Sb9 -0.00065 0.00247 0.00370
Sb10 -0.00858 -0.01094 -0.00870
Sb11 -0.00210 -0.00528 0.00021
Sb12 0.00588 -0.01376 0.00827
Hg1 -0.00220 0.00394 -0.00589
Hg2 0.00006 -0.00056 -0.00220
Hg3 0.00088 -0.00158 0.00140
Hg4 -0.00038 -0.00239 -0.00259
Tl1 -0.00110 -0.00321 0.00717
Tl2 -0.00394 0.00670 -0.01556

O5 moved by 0.01500 0.00000 0.00000; energy -197997.698163
O1 0.00112 0.01222 -0.00979
O2 0.00631 -0.01245 -0.01233
O3 -0.00952 0.00301 -0.00023
O4 0.03147 0.00609 -0.00387
O5 -0.16698 0.08164 -0.04541
O6 0.00182 0.00147 -0.00034
O7 0.03850 -0.01484 0.01739
O8 0.00098 0.00076 0.00222
O9 0.00346 -0.01416 -0.00173
O10 0.00222 -0.00159 0.00259
O11 -0.00088 -0.00070 0.00203
O12 0.00340 0.00013 -0.00114
O13 -0.00032 0.00196 0.00057
O14 0.00058 -0.00026 0.00139
O15 -0.00075 0.00143 0.00150
O16 -0.00037 -0.00012 0.00122
O17 0.00046 -0.00143 0.00076
O18 0.00223 0.00219 0.00346
O19 -0.00080 -0.00104 0.00049
O20 -0.00009 0.00030 0.00122
O21 0.00478 -0.00061 0.00118
O22 0.00082 0.00120 -0.00030
O23 0.00089 -0.00083 0.00119
O24 0.00034 -0.00002 -0.00254
O25 -0.00088 -0.00039 -0.00018
O26 0.00070 0.00116 -0.00130
O27 0.00080 -0.00032 -0.00073
O28 -0.00034 -0.00015 -0.00121
O29 -0.00002 -0.00070 0.00046
O30 -0.00145 -0.00289 -0.00229
O31 -0.00014 -0.00227 -0.00178
O32 0.00566 -0.00542 0.01749
O33 0.00156 -0.00303 -0.00015
O34 -0.00930 -0.00224 0.00340
O35 0.00600 -0.00627 -0.00215
O36 -0.00098 -0.00167 0.00111
K1 -0.00006 0.00073 -0.00083
K2 0.00026 0.00055 -0.00084
K3 0.00001 -0.00019 0.00006
K4 0.00172 -0.00243 0.00034
Ag1 0.00053 -0.00208 -0.00045
Ag2 0.00011 0.00188 -0.00122
Sb1 0.06890 -0.02787 0.00635
Sb2 0.00217 -0.00373 0.01022
Sb3 -0.02512 -0.00684 0.01382
Sb4 0.03792 -0.01250 0.01054
Sb5 -0.00137 0.00314 -0.00527
Sb6 -0.00005 0.00399 -0.00939
Sb7 0.00173 -0.00226 -0.00145
Sb8 -0.00067 -0.00266 -0.00056
Sb9 -0.00127 -0.00052 -0.00020
Sb10 -0.00627 0.00322 0.00305
Sb11 0.00027 0.00459 0.00076
Sb12 0.00042 0.00278 0.00108
Hg1 0.01010 0.00532 0.00884
Hg2 -0.00767 -0.00227 -0.00239
Hg3 0.00074 0.00057 0.00010
Hg4 -0.00024 0.00113 0.00001
Tl1 0.00067 -0.00085 -0.00072
Tl2 -0.00406 -0.00388 -0.00407

O5 moved by -0.01500 0.00000 0.00000; energy -197997.698155
O1 -0.00076 -0.01101 0.00812
O2 -0.00593 0.01168 0.01555
O3 0.00642 -0.00388 -0.00170
O4 -0.03184 -0.00747 0.00498
O5 0.17050 -0.08672 0.04678
O6 -0.00681 -0.00235 0.00280
O7 -0.03708 0.01394 -0.01648
O8 0.00057 -0.00194 0.00058
O9 -0.00283 0.01558 0.00295
O10 -0.00295 0.00259 -0.00090
O11 0.00243 0.00120 -0.00162
O12 -0.00426 -0.00323 0.00108
O13 -0.00020 0.00106 -0.00081
O14 0.00074 0.00028 -0.00186
O15 0.00126 -0.00103 -0.00292
O16 0.00058 0.00100 -0.00126
O17 -0.00075 -0.00060 -0.00210
O18 -0.00107 -0.00135 -0.00121
O19 -0.00118 -0.00122 -0.00080
O20 0.00003 -0.00018 -0.00080
O21 -0.00093 0.00158 0.00180
O22 0.00032 0.00014 0.00032
O23 0.00158 -0.00215 0.00067
O24 0.00281 0.00057 0.00028
O25 -0.00051 0.00073 0.00051
O26 0.00023 0.00041 0.00171
O27 -0.00101 0.00012 0.00194
O28 -0.00003 0.00074 -0.00160
O29 -0.00076 0.00054 0.00038
O30 0.00147 0.00349 0.00163
O31 0.00028 -0.00087 -0.00107
O32 -0.00399 0.00698 -0.01880
O33 -0.00104 0.00117 -0.00145
O34 0.00962 0.00465 -0.00013
O35 -0.00645 0.00642 -0.00170
O36 0.00107 0.00159 -0.00031
K1 -0.00005 0.00056 -0.00044
K2 0.00003 0.00015 0.00001
K3 0.00003 0.00018 0.00034
K4 -0.00334 0.00173 -0.00011
Ag1 -0.00100 0.00149 0.00037
Ag2 -0.00271 -0.00274 -0.00106
Sb1 -0.07307 0.03224 -0.00828
Sb2 0.00038 0.00618 -0.01373
Sb3 0.02620 0.00568 -0.01530
Sb4 -0.04015 0.01261 -0.00849
Sb5 -0.00219 0.00110 0.00209
Sb6 -0.00240 -0.00376 0.01193
Sb7 0.00097 -0.00123 0.00164
Sb8 -0.00039 -0.00114 0.00394
Sb9 -0.00113 0.00012 -0.00048
Sb10 0.00479 -0.00299 -0.00466
Sb11 -0.00168 -0.00275 0.00139
Sb12 0.00307 -0.00346 -0.00078
Hg1 -0.00771 -0.00496 -0.00919
Hg2 0.00565 0.00448 0.00326
Hg3 0.00087 0.00125 -0.00034
Hg4 -0.00099 0.00076 0.00009
Tl1 0.00116 -0.00102 0.00129
Tl2 0.00418 0.00304 0.00194

O5 moved by -0.00003 0.01500 0.00000; energy -197997.697755
O1 0.01887 0.01004 -0.01160
O2 -0.01033 0.00683 0.01946
O3 0.00238 -0.01128 -0.00634
O4 0.00008 -0.01282 0.00573
O5 0.08508 -0.22306 0.08463
O6 -0.00438 -0.00681 -0.00122
O7 -0.01891 -0.00240 -0.00539
O8 -0.00112 0.00577 -0.00074
O9 -0.01848 0.03316 0.00380
O10 0.00234 0.00382 -0.00274
O11 -0.00152 0.00544 -0.00597
O12 -0.00107 -0.00041 0.00205
O13 -0.00053 0.00176 0.00051
O14 0.00053 0.00058 -0.00372
O15 0.00102 -0.00140 -0.00131
O16 0.00058 0.00207 -0.00062
O17 -0.00063 0.00099 -0.00138
O18 -0.00055 -0.00079 -0.00027
O19 -0.00082 -0.00090 -0.00040
O20 0.00045 -0.00110 -0.00158
O21 0.00162 0.00080 0.00616
O22 -0.00016 -0.00011 0.00112
O23 0.00134 -0.00184 0.00351
O24 0.00263 -0.00055 0.00060
O25 0.00186 0.00193 -0.00108
O26 -0.00087 0.00239 0.00455
O27 -0.00099 0.00317 0.00153
O28 0.00033 0.00218 -0.00249
O29 -0.00126 0.00186 -0.00062
O30 0.00390 0.01093 0.00356
O31 -0.00279 0.00259 -0.00222
O32 -0.00422 -0.00193 -0.01111
O33 -0.00001 -0.00065 -0.00272
O34 0.00027 0.04516 -0.02165
O35 -0.00408 0.00257 -0.00435
O36 -0.00046 -0.00058 -0.00375
K1 -0.00027 0.00103 0.00006
K2 0.00028 0.00008 0.00128
K3 -0.00036 -0.00070 -0.00017
K4 -0.00070 0.00695 0.00196
Ag1 0.00098 0.00171 0.00092
Ag2 -0.00326 -0.00245 -0.00332
Sb1 -0.04174 0.07111 -0.01711
Sb2 -0.00342 0.01620 -0.01244
Sb3 -0.00657 0.00694 -0.00228
Sb4 -0.00562 0.05730 -0.02955
Sb5 -0.00128 -0.00442 0.00209
Sb6 -0.00120 0.00019 0.00953
Sb7 0.00174 -0.00168 -0.00012
Sb8 -0.00056 -0.00292 -0.00062
Sb9 -0.00067 -0.00214 -0.00171
Sb10 0.01061 -0.01696 -0.00602
Sb11 -0.00598 -0.01403 0.01394
Sb12 0.00290 -0.00505 0.00229
Hg1 0.00403 0.02011 0.00141
Hg2 -0.00180 -0.00587 -0.00211
Hg3 0.00083 -0.00153 0.00073
Hg4 -0.00107 -0.00300 -0.00183
Tl1 0.00079 -0.00065 0.00219
Tl2 0.00225 0.00235 -0.00311

O5 moved by 0.00003 -0.01500 0.00000; energy -197997.697735
O1 -0.01927 -0.00897 0.01017
O2 0.01043 -0.00767 -0.01622
O3 -0.00555 0.01061 0.00460
O4 0.00075 0.01167 -0.00473
O5 -0.08389 0.22451 -0.08799
O6 -0.00067 0.00594 0.00362
O7 0.01991 0.00213 0.00571
O8 0.00273 -0.00708 0.00363
O9 0.01984 -0.03289 -0.00276
O10 -0.00315 -0.00278 0.00442
O11 0.00311 -0.00494 0.00641
O12 0.00025 -0.00256 -0.00209
O13 0.00002 0.00127 -0.00075
O14 0.00078 -0.00057 0.00327
O15 -0.00053 0.00183 -0.00007
O16 -0.00037 -0.00121 0.00060
O17 0.00033 -0.00304 0.00006
O18 0.00171 0.00166 0.00260
O19 -0.00116 -0.00137 0.00011
O20 -0.00052 0.00123 0.00200
O21 0.00221 0.00018 -0.00320
O22 0.00131 0.00148 -0.00110
O23 0.00112 -0.00113 -0.00168
O24 0.00052 0.00113 -0.00287
O25 -0.00317 -0.00162 0.00140
O26 0.00184 -0.00080 -0.00425
O27 0.00078 -0.00339 -0.00031
O28 -0.00070 -0.00161 -0.00033
O29 0.00047 -0.00202 0.00146
O30 -0.00389 -0.01039 -0.00424
O31 0.00283 -0.00570 -0.00067
O32 0.00599 0.00329 0.01034
O33 0.00057 -0.00128 0.00113
O34 -0.00003 -0.04142 0.02425
O35 0.00365 -0.00247 0.00054
O36 0.00051 0.00042 0.00451
K1 0.00015 0.00027 -0.00134
K2 0.00001 0.00063 -0.00213
K3 0.00040 0.00068 0.00057
K4 -0.00089 -0.00794 -0.00206
Ag1 -0.00149 -0.00227 -0.00099
Ag2 0.00065 0.00161 0.00101
Sb1 0.03832 -0.06917 0.01579
Sb2 0.00609 -0.01382 0.00897
Sb3 0.00799 -0.00858 0.00104
Sb4 0.00462 -0.06133 0.03652
Sb5 -0.00230 0.00870 -0.00532
Sb6 -0.00118 0.00015 -0.00717
Sb7 0.00094 -0.00184 0.00026
Sb8 -0.00049 -0.00090 0.00400
Sb9 -0.00175 0.00172 0.00108
Sb10 -0.01242 0.01736 0.00445
Sb11 0.00450 0.01585 -0.01160
Sb12 0.00061 0.00446 -0.00201
Hg1 -0.00185 -0.02001 -0.00189
Hg2 -0.00015 0.00816 0.00302
Hg3 0.00078 0.00338 -0.00100
Hg4 -0.00011 0.00491 0.00192
Tl1 0.00105 -0.00123 -0.00161
Tl2 -0.00220 -0.00326 0.00090

O5 moved by -0.00431 -0.00611 0.01300; energy -197997.697918
O1 -0.01747 -0.01273 0.00684
O2 -0.00361 0.00908 -0.00603
O3 -0.00374 0.00624 0.02678
O4 -0.00431 0.00751 -0.00961
O5 -0.02736 0.14573 -0.17363
O6 -0.00435 0.00285 0.00341
O7 0.01456 -0.00014 -0.00068
O8 0.00157 -0.00446 0.00096
O9 0.00934 -0.01071 -0.00527
O10 -0.00356 -0.00281 0.00378
O11 0.00398 -0.00626 0.00582
O12 -0.00189 -0.00332 -0.00379
O13 0.00024 0.00232 0.00086
O14 0.00081 -0.00131 0.00427
O15 -0.00082 0.00173 0.00266
O16 -0.00009 -0.00053 0.00125
O17 0.00012 -0.00225 0.00046
O18 0.00213 0.00232 0.00545
O19 -0.00139 -0.00079 0.00127
O20 -0.00161 0.00195 0.00598
O21 0.00013 0.00207 0.00084
O22 0.00121 0.00184 0.00097
O23 0.00014 -0.00007 0.00201
O24 0.00205 0.00425 0.00041
O25 -0.00328 -0.00155 0.00079
O26 0.00041 0.00106 -0.00241
O27 0.00004 -0.00222 -0.00066
O28 -0.00064 -0.00109 0.00065
O29 0.00046 -0.00163 0.00210
O30 -0.00254 -0.00658 -0.00326
O31 0.00296 -0.00486 -0.00117
O32 0.01308 -0.00370 0.01926
O33 0.00160 -0.00326 0.00108
O34 0.00112 -0.03750 0.01574
O35 0.00233 -0.00068 -0.00313
O36 -0.00017 -0.00133 0.00422
K1 0.00034 0.00090 -0.00207
K2 -0.00027 0.00161 -0.00334
K3 -0.00020 -0.00046 -0.00039
K4 0.00089 0.00050 0.00704
Ag1 -0.00287 -0.00316 -0.00062
Ag2 -0.00122 -0.00008 0.00149
Sb1 -0.00370 -0.02618 0.03500
Sb2 0.01398 -0.01544 -0.00602
Sb3 0.01220 -0.00400 0.00283
Sb4 -0.00236 -0.06314 0.08133
Sb5 -0.00241 0.00846 -0.00464
Sb6 -0.00102 0.00449 -0.01300
Sb7 0.00034 -0.00480 -0.00466
Sb8 -0.00005 -0.00336 -0.00156
Sb9 -0.00105 -0.00128 -0.00379
Sb10 -0.00451 0.00915 0.00403
Sb11 0.00343 0.01356 -0.00940
Sb12 0.00098 0.00373 0.00004
Hg1 0.00353 -0.00866 0.00603
Hg2 0.00172 0.00466 0.00248
Hg3 0.00089 0.00319 -0.00128
Hg4 -0.00076 0.00375 0.00276
Tl1 0.00140 -0.00053 -0.00267
Tl2 -0.00072 -0.00211 0.00218

O5 moved by 0.00431 0.00611 -0.01300; energy -197997.697962
O1 0.01695 0.01355 -0.00832
O2 0.00406 -0.01012 0.00864
O3 0.00056 -0.00675 -0.02750
O4 0.00517 -0.00851 0.01047
O5 0.02412 -0.13767 0.16696
O6 -0.00072 -0.00369 -0.00101
O7 -0.01338 -0.00026 0.00093
O8 0.00001 0.00318 0.00187
O9 -0.00828 0.01174 0.00628
O10 0.00274 0.00381 -0.00208
O11 -0.00238 0.00672 -0.00536
O12 0.00104 0.00031 0.00372
O13 -0.00075 0.00070 -0.00111
O14 0.00051 0.00131 -0.00469
O15 0.00131 -0.00130 -0.00404
O16 0.00030 0.00139 -0.00128
O17 -0.00041 0.00020 -0.00179
O18 -0.00097 -0.00146 -0.00314
O19 -0.00060 -0.00148 -0.00156
O20 0.00151 -0.00179 -0.00547
O21 0.00373 -0.00111 0.00206
O22 -0.00006 -0.00047 -0.00094
O23 0.00231 -0.00288 -0.00017
O24 0.00108 -0.00362 -0.00269
O25 0.00191 0.00187 -0.00044
O26 0.00055 0.00051 0.00275
O27 -0.00025 0.00199 0.00187
O28 0.00026 0.00165 -0.00344
O29 -0.00124 0.00145 -0.00124
O30 0.00255 0.00711 0.00258
O31 -0.00287 0.00172 -0.00170
O32 -0.01157 0.00516 -0.02022
O33 -0.00105 0.00137 -0.00266
O34 -0.00101 0.04049 -0.01249
O35 -0.00274 0.00077 -0.00068
O36 0.00023 0.00121 -0.00340
K1 -0.00046 0.00039 0.00079
K2 0.00055 -0.00089 0.00246
K3 0.00024 0.00044 0.00079
K4 -0.00253 -0.00148 -0.00700
Ag1 0.00230 0.00254 0.00053
Ag2 -0.00136 -0.00077 -0.00377
Sb1 0.00448 0.02537 -0.03485
Sb2 -0.01105 0.01745 0.00270
Sb3 -0.01074 0.00235 -0.00398
Sb4 0.00240 0.05628 -0.07321
Sb5 -0.00118 -0.00412 0.00143
Sb6 -0.00139 -0.00418 0.01535
Sb7 0.00234 0.00128 0.00479
Sb8 -0.00100 -0.00044 0.00496
Sb9 -0.00136 0.00085 0.00309
Sb10 0.00280 -0.00876 -0.00561
Sb11 -0.00486 -0.01163 0.01156
Sb12 0.00251 -0.00432 0.00020
Hg1 -0.00203 0.00816 -0.00660
Hg2 -0.00372 -0.00236 -0.00155
Hg3 0.00072 -0.00131 0.00101
Hg4 -0.00044 -0.00183 -0.00265
Tl1 0.00044 -0.00135 0.00324
Tl2 0.00077 0.00120 -0.00440

O6 moved by 0.01500 0.00000 0.00000; energy -197997.697963
O1 -0.00145 -0.01160 -0.00991
O2 0.00408 0.01014 -0.01153
O3 0.03150 -0.00325 -0.00508
O4 -0.00719 -0.00490 0.00238
O5 0.00380 -0.00124 -0.00159
O6 -0.19326 -0.14253 -0.05063
O7 0.03683 0.00781 0.01410
O8 0.00181 0.00008 0.00248
O9 0.00232 0.00257 0.00182
O10 0.00575 0.01892 -0.00146
O11 0.00451 -0.00172 -0.00006
O12 -0.00137 -0.00090 0.00142
O13 0.00014 0.00143 -0.00010
O14 0.00210 0.00255 -0.00092
O15 -0.00036 0.00139 -0.00045
O16 0.00115 0.00175 -0.00004
O17 -0.00176 0.00295 -0.00192
O18 0.00129 0.00154 0.00139
O19 -0.00155 -0.00019 -0.00002
O20 0.00350 0.00733 0.02265
O21 -0.00565 0.00294 0.00357
O22 0.00202 0.00251 0.00117
O23 -0.00027 -0.00017 0.00188
O24 0.00599 0.00605 0.00092
O25 -0.00113 0.00018 -0.00008
O26 0.00026 0.00065 0.00088
O27 -0.00043 0.00020 0.00119
O28 -0.00403 -0.00223 -0.00170
O29 0.00125 -0.00171 0.00267
O30 0.00030 0.00084 -0.00020
O31 0.00044 -0.00165 -0.00207
O32 0.00075 0.00056 -0.00024
O33 0.00135 -0.00134 -0.00160
O34 0.00177 0.00207 -0.00107
O35 -0.00150 0.00068 -0.00376
O36 -0.00070 0.00137 -0.00243
K1 0.00029 0.00052 -0.00072
K2 -0.00247 0.00244 -0.00301
K3 -0.00044 0.00089 0.00050
K4 -0.00085 -0.00042 0.00004
Ag1 -0.00480 -0.00012 0.00153
Ag2 -0.00315 -0.00224 -0.00079
Sb1 0.00253 0.00538 0.01208
Sb2 0.10365 0.07417 0.01861
Sb3 0.03197 0.02096 0.01432
Sb4 -0.02207 0.00790 0.01494
Sb5 -0.00902 -0.00288 -0.00126
Sb6 -0.00240 -0.00216 0.00269
Sb7 -0.00074 -0.00542 -0.00127
Sb8 0.00123 -0.00594 0.00025
Sb9 0.00037 -0.00229 -0.01183
Sb10 -0.00055 -0.00096 -0.00252
Sb11 -0.00037 0.00086 0.00382
Sb12 0.00143 0.00005 0.00063
Hg1 -0.00140 0.00238 -0.00160
Hg2 0.00115 -0.00013 0.00087
Hg3 0.00174 0.00049 -0.00043
Hg4 -0.00052 0.00125 0.00071
Tl1 0.01222 0.00266 -0.00743
Tl2 0.00000 -0.00049 -0.00183

O6 moved by -0.01500 0.00000 0.00000; energy -197997.698067
O1 0.00117 0.01281 0.00823
O2 -0.00377 -0.01092 0.01421
O3 -0.03366 0.00240 0.00343
O4 0.00775 0.00362 -0.00101
O5 -0.00483 0.00245 0.00147
O6 0.18254 0.13464 0.05009
O7 -0.03661 -0.00855 -0.01436
O8 -0.00022 -0.00130 0.00034
O9 -0.00144 -0.00134 -0.00066
O10 -0.00633 -0.01792 0.00313
O11 -0.00290 0.00212 0.00054
O12 0.00056 -0.00207 -0.00140
O13 -0.00066 0.00162 -0.00014
O14 -0.00078 -0.00250 0.00045
O15 0.00085 -0.00095 -0.00094
O16 -0.00094 -0.00087 0.00000
O17 0.00146 -0.00496 0.00057
O18 -0.00012 -0.00066 0.00092
O19 -0.00045 -0.00207 -0.00029
O20 -0.00355 -0.00715 -0.02172
O21 0.00939 -0.00189 -0.00062
O22 -0.00086 -0.00113 -0.00114
O23 0.00272 -0.00277 -0.00003
O24 -0.00286 -0.00548 -0.00321
O25 -0.00025 0.00014 0.00042
O26 0.00069 0.00093 -0.00048
O27 0.00022 -0.00041 0.00003
O28 0.00364 0.00279 -0.00104
O29 -0.00200 0.00152 -0.00178
O30 -0.00029 -0.00029 -0.00047
O31 -0.00031 -0.00149 -0.00078
O32 0.00098 0.00094 -0.00060
O33 -0.00081 -0.00056 0.00001
O34 -0.00153 0.00030 0.00434
O35 0.00104 -0.00055 -0.00010
O36 0.00077 -0.00150 0.00326
K1 -0.00040 0.00078 -0.00056
K2 0.00274 -0.00170 0.00214
K3 0.00048 -0.00090 -0.00011
K4 -0.00075 -0.00038 0.00013
Ag1 0.00409 -0.00042 -0.00160
Ag2 0.00055 0.00137 -0.00149
Sb1 -0.00125 -0.00627 -0.01196
Sb2 -0.09531 -0.06469 -0.01960
Sb3 -0.03054 -0.02251 -0.01571
Sb4 0.01989 -0.00745 -0.01290
Sb5 0.00536 0.00708 -0.00192
Sb6 -0.00003 0.00244 -0.00025
Sb7 0.00343 0.00186 0.00141
Sb8 -0.00230 0.00208 0.00314
Sb9 -0.00278 0.00184 0.01106
Sb10 -0.00111 0.00127 0.00091
Sb11 -0.00105 0.00103 -0.00168
Sb12 0.00206 -0.00066 -0.00038
Hg1 0.00273 -0.00296 0.00100
Hg2 -0.00315 0.00238 0.00002
Hg3 -0.00012 0.00133 0.00019
Hg4 -0.00069 0.00065 -0.00061
Tl1 -0.01047 -0.00470 0.00843
Tl2 0.00005 -0.00041 -0.00041

O6 moved by -0.00003 0.01500 0.00000; energy -197997.697487
O1 -0.02054 0.01044 0.01149
O2 0.01188 0.01078 -0.01832
O3 0.00388 -0.01346 -0.00679
O4 -0.00391 -0.01265 0.00465
O5 0.00142 -0.00577 0.00138
O6 -0.14304 -0.25817 -0.12777
O7 0.01977 -0.00297 0.00506
O8 0.00189 0.00435 0.00364
O9 -0.00252 0.00379 0.00398
O10 0.02168 0.03651 -0.00325
O11 0.00181 0.00074 -0.00149
O12 0.00136 0.00212 0.00595
O13 -0.00259 0.00331 0.00132
O14 0.00126 0.00068 -0.00499
O15 -0.00039 0.00185 0.00001
O16 0.00108 0.00317 -0.00134
O17 -0.00389 0.00969 -0.00440
O18 0.00117 0.00210 0.00211
O19 0.00152 0.00257 0.00028
O20 0.00539 -0.00030 0.01893
O21 -0.00296 0.03778 0.02051
O22 0.00129 0.00182 0.00175
O23 0.00106 -0.00159 0.00437
O24 0.00653 0.00367 -0.00003
O25 -0.00059 0.00052 -0.00024
O26 0.00060 0.00137 0.00368
O27 -0.00060 0.00154 0.00179
O28 -0.00266 -0.00131 -0.00027
O29 0.00128 -0.00181 0.00287
O30 0.00069 0.00213 0.00082
O31 0.00007 -0.00115 -0.00105
O32 0.00040 -0.00027 0.00119
O33 0.00107 -0.00158 -0.00197
O34 0.00107 0.00217 -0.00199
O35 -0.00125 0.00012 -0.00387
O36 -0.00083 -0.00045 -0.00090
K1 0.00000 0.00041 -0.00042
K2 0.00036 0.00153 0.00104
K3 -0.00014 0.00070 -0.00015
K4 -0.00067 -0.00030 -0.00123
Ag1 0.00193 0.00167 0.00054
Ag2 -0.00289 -0.00357 -0.00082
Sb1 0.00387 0.01280 0.01284
Sb2 0.07620 0.09471 0.02305
Sb3 0.01448 0.08396 0.05705
Sb4 0.00585 0.01170 0.00506
Sb5 -0.01310 -0.01332 0.00430
Sb6 -0.00115 -0.00145 0.00260
Sb7 0.00036 -0.00653 -0.00105
Sb8 0.00380 -0.01470 -0.00921
Sb9 -0.00121 -0.00202 -0.01127
Sb10 -0.00081 -0.00536 -0.00523
Sb11 -0.00044 -0.00052 0.00193
Sb12 0.00117 -0.00064 0.00000
Hg1 0.00040 0.00383 -0.00088
Hg2 0.00273 -0.00394 0.00392
Hg3 0.00161 -0.00338 0.00176
Hg4 -0.00058 -0.00102 -0.00082
Tl1 0.00620 0.00400 0.00324
Tl2 -0.00032 -0.00026 -0.00341

O6 moved by 0.00003 -0.01500 0.00000; energy -197997.697499
O1 0.02098 -0.00933 -0.01344
O2 -0.01127 -0.01151 0.02086
O3 -0.00721 0.01262 0.00522
O4 0.00451 0.01150 -0.00338
O5 -0.00238 0.00696 -0.00144
O6 0.13348 0.25738 0.13420
O7 -0.01905 0.00270 -0.00475
O8 -0.00034 -0.00565 -0.00091
O9 0.00347 -0.00253 -0.00282
O10 -0.02301 -0.03667 0.00506
O11 -0.00025 -0.00025 0.00196
O12 -0.00219 -0.00507 -0.00596
O13 0.00201 -0.00030 -0.00154
O14 0.00004 -0.00060 0.00464
O15 0.00088 -0.00141 -0.00139
O16 -0.00087 -0.00230 0.00131
O17 0.00358 -0.01172 0.00308
O18 0.00000 -0.00123 0.00021
O19 -0.00342 -0.00480 -0.00055
O20 -0.00547 0.00022 -0.01841
O21 0.00665 -0.03564 -0.01704
O22 -0.00015 -0.00050 -0.00171
O23 0.00143 -0.00142 -0.00247
O24 -0.00343 -0.00316 -0.00227
O25 -0.00080 -0.00019 0.00057
O26 0.00035 0.00020 -0.00332
O27 0.00039 -0.00176 -0.00060
O28 0.00226 0.00187 -0.00256
O29 -0.00205 0.00164 -0.00203
O30 -0.00069 -0.00159 -0.00153
O31 0.00006 -0.00200 -0.00184
O32 0.00134 0.00178 -0.00205
O33 -0.00053 -0.00029 0.00038
O34 -0.00083 0.00020 0.00524
O35 0.00078 0.00004 0.00001
O36 0.00090 0.00038 0.00169
K1 -0.00012 0.00087 -0.00087
K2 -0.00008 -0.00085 -0.00189
K3 0.00018 -0.00069 0.00055
K4 -0.00094 -0.00049 0.00141
Ag1 -0.00250 -0.00218 -0.00058
Ag2 0.00028 0.00270 -0.00147
Sb1 -0.00266 -0.01368 -0.01271
Sb2 -0.06668 -0.08764 -0.02432
Sb3 -0.01516 -0.09033 -0.06484
Sb4 -0.00826 -0.01170 -0.00326
Sb5 0.00969 0.01765 -0.00755
Sb6 -0.00129 0.00168 -0.00020
Sb7 0.00232 0.00304 0.00117
Sb8 -0.00481 0.01083 0.01242
Sb9 -0.00122 0.00167 0.01062
Sb10 -0.00083 0.00568 0.00370
Sb11 -0.00099 0.00240 0.00030
Sb12 0.00232 0.00001 0.00031
Hg1 0.00094 -0.00436 0.00026
Hg2 -0.00469 0.00619 -0.00296
Hg3 -0.00003 0.00522 -0.00200
Hg4 -0.00063 0.00294 0.00095
Tl1 -0.00436 -0.00592 -0.00268
Tl2 0.00038 -0.00064 0.00119

O6 moved by -0.00431 -0.00611 0.01300; energy -197997.698515
O1 -0.00352 0.00950 -0.00076
O2 -0.01233 -0.01825 0.00970
O3 -0.00996 0.00050 -0.00676
O4 0.00251 0.00200 0.02952
O5 -0.00385 0.00161 0.00063
O6 0.06486 0.03144 -0.10636
O7 0.00004 0.00245 -0.00383
O8 0.00015 -0.00234 -0.00096
O9 -0.00072 0.00200 0.00132
O10 -0.00898 -0.01714 -0.00334
O11 -0.00191 0.00223 -0.00265
O12 0.00135 0.00154 0.00121
O13 -0.00064 0.00240 -0.00079
O14 -0.00033 -0.00492 -0.00078
O15 0.00038 -0.00019 0.00016
O16 -0.00082 -0.00040 -0.00098
O17 0.00090 -0.00355 -0.00105
O18 -0.00004 0.00006 0.00245
O19 -0.00067 -0.00120 -0.00085
O20 0.00932 0.00983 0.01530
O21 0.00319 0.00164 -0.00401
O22 0.00153 0.00364 0.00031
O23 0.00063 0.00081 0.00070
O24 -0.00042 -0.00167 -0.00461
O25 -0.00022 -0.00099 0.00195
O26 0.00081 0.00264 0.00293
O27 -0.00013 -0.00014 0.00187
O28 0.00202 0.00060 0.00281
O29 -0.00014 -0.00119 0.00372
O30 0.00008 0.00027 0.00113
O31 -0.00034 -0.00222 0.00117
O32 -0.00041 -0.00081 0.00551
O33 -0.00032 -0.00224 0.00168
O34 -0.00177 -0.00139 0.00625
O35 0.00174 -0.00358 0.00187
O36 0.00058 -0.00334 0.00485
K1 -0.00039 0.00159 -0.00125
K2 0.00036 0.00134 0.00062
K3 0.00041 -0.00185 -0.00119
K4 -0.00063 -0.00111 -0.00112
Ag1 0.00034 0.00033 0.00113
Ag2 0.00040 0.00189 -0.00049
Sb1 0.00878 0.00534 -0.01640
Sb2 -0.03632 -0.03298 0.01895
Sb3 -0.00601 0.00958 0.04737
Sb4 0.00567 -0.00464 0.00203
Sb5 0.00383 0.00689 0.00137
Sb6 0.00000 0.00540 -0.00468
Sb7 0.00221 -0.00222 0.00248
Sb8 -0.00160 -0.00171 0.00394
Sb9 -0.00125 -0.00574 -0.00722
Sb10 -0.00114 -0.00214 -0.00205
Sb11 -0.00089 0.00413 -0.00712
Sb12 0.00158 0.00319 -0.00691
Hg1 0.00023 0.00097 -0.00042
Hg2 -0.00264 0.00376 0.00177
Hg3 0.00001 0.00117 0.00116
Hg4 -0.00059 0.00034 -0.00100
Tl1 -0.01299 -0.00044 0.01545
Tl2 -0.00193 -0.00271 -0.00574

O6 moved by 0.00431 0.00611 -0.01300; energy -197997.698471
O1 0.00346 -0.00820 -0.00081
O2 0.01296 0.01776 -0.00688
O3 0.00672 -0.00131 0.00522
O4 -0.00205 -0.00335 -0.02914
O5 0.00291 -0.00045 -0.00065
O6 -0.06883 -0.03146 0.10632
O7 0.00086 -0.00284 0.00418
O8 0.00142 0.00109 0.00377
O9 0.00162 -0.00072 -0.00012
O10 0.00814 0.01790 0.00495
O11 0.00349 -0.00175 0.00309
O12 -0.00219 -0.00452 -0.00120
O13 0.00014 0.00063 0.00053
O14 0.00167 0.00494 0.00029
O15 0.00012 0.00060 -0.00157
O16 0.00103 0.00128 0.00094
O17 -0.00118 0.00149 -0.00029
O18 0.00120 0.00080 -0.00016
O19 -0.00132 -0.00107 0.00053
O20 -0.00923 -0.00959 -0.01467
O21 0.00063 -0.00077 0.00687
O22 -0.00038 -0.00227 -0.00029
O23 0.00183 -0.00376 0.00112
O24 0.00352 0.00222 0.00232
O25 -0.00116 0.00131 -0.00160
O26 0.00014 -0.00106 -0.00252
O27 -0.00009 -0.00006 -0.00064
O28 -0.00238 -0.00002 -0.00564
O29 -0.00065 0.00102 -0.00284
O30 -0.00007 0.00028 -0.00180
O31 0.00047 -0.00092 -0.00400
O32 0.00216 0.00232 -0.00638
O33 0.00085 0.00033 -0.00326
O34 0.00201 0.00374 -0.00295
O35 -0.00221 0.00373 -0.00571
O36 -0.00048 0.00320 -0.00400
K1 0.00027 -0.00030 -0.00002
K2 -0.00006 -0.00063 -0.00143
K3 -0.00037 0.00182 0.00157
K4 -0.00098 0.00031 0.00129
Ag1 -0.00087 -0.00090 -0.00119
Ag2 -0.00301 -0.00277 -0.00180
Sb1 -0.00770 -0.00637 0.01653
Sb2 0.03927 0.03545 -0.02133
Sb3 0.00683 -0.01180 -0.04835
Sb4 -0.00799 0.00478 -0.00022
Sb5 -0.00742 -0.00266 -0.00453
Sb6 -0.00243 -0.00507 0.00713
Sb7 0.00048 -0.00130 -0.00229
Sb8 0.00053 -0.00206 -0.00047
Sb9 -0.00112 0.00532 0.00658
Sb10 -0.00049 0.00244 0.00042
Sb11 -0.00056 -0.00226 0.00924
Sb12 0.00193 -0.00381 0.00713
Hg1 0.00112 -0.00151 -0.00021
Hg2 0.00065 -0.00151 -0.00089
Hg3 0.00160 0.00066 -0.00141
Hg4 -0.00063 0.00154 0.00110
Tl1 0.01385 -0.00176 -0.01344
Tl2 0.00201 0.00184 0.00356

O7 moved by 0.01500 0.00000 0.00000; energy -197997.696502
O1 0.01852 0.00097 -0.00074
O2 0.00401 -0.00032 0.00128
O3 0.03400 -0.01885 -0.01900
O4 0.03680 0.01869 -0.02014
O5 0.03701 -0.01849 0.01919
O6 0.03452 0.01925 0.02242
O7 -0.38997 0.00416 -0.00048
O8 -0.00268 -0.00097 0.00135
O9 -0.00249 0.02034 0.01341
O10 -0.00278 -0.01798 0.01383
O11 -0.00223 0.01870 -0.01181
O12 -0.00310 -0.02134 -0.01387
O13 -0.00156 0.00146 -0.00041
O14 -0.00196 -0.00034 -0.00025
O15 0.00029 -0.00006 -0.00065
O16 -0.00001 0.00304 -0.00144
O17 -0.00035 -0.00373 0.00000
O18 0.00080 0.00034 0.00060
O19 0.00034 -0.00124 -0.00039
O20 0.00329 0.00032 0.00080
O21 0.00161 0.00300 0.00222
O22 0.00071 0.00073 -0.00049
O23 0.00110 -0.00148 0.00105
O24 0.00164 -0.00287 -0.00280
O25 -0.00208 0.00009 0.00073
O26 -0.00223 0.00038 0.00034
O27 -0.00027 -0.00335 -0.00035
O28 0.00005 0.00018 -0.00088
O29 -0.00038 -0.00036 0.00035
O30 -0.00007 0.00297 0.00118
O31 0.00147 -0.00169 -0.00119
O32 0.00411 0.00119 -0.00121
O33 0.00008 -0.00083 -0.00088
O34 -0.00047 -0.00219 0.00312
O35 -0.00088 0.00249 -0.00257
O36 0.00023 0.00005 0.00090
K1 -0.00020 0.00046 -0.00061
K2 -0.00032 0.00030 0.00175
K3 -0.00017 -0.00014 0.00018
K4 -0.00133 -0.00040 -0.00221
Ag1 0.00400 0.00030 -0.00052
Ag2 -0.00113 -0.00060 -0.00121
Sb1 -0.02526 -0.00198 0.00012
Sb2 -0.02417 0.00024 -0.00193
Sb3 0.11405 -0.04010 -0.00136
Sb4 0.11477 0.03433 0.00137
Sb5 0.02170 0.00256 -0.00041
Sb6 -0.00102 0.00015 0.00090
Sb7 0.00124 -0.00143 0.00344
Sb8 -0.00054 -0.00169 -0.00006
Sb9 -0.00094 -0.00008 0.00002
Sb10 0.02405 0.00073 -0.00208
Sb11 -0.00100 0.00129 -0.00253
Sb12 0.00185 0.00008 0.00183
Hg1 0.00801 0.00099 -0.00119
Hg2 0.00008 0.00173 0.00162
Hg3 -0.00206 0.00119 0.00002
Hg4 -0.00336 0.00128 -0.00009
Tl1 0.00263 -0.00102 -0.00466
Tl2 0.00206 -0.00048 0.00434

O7 moved by -0.01500 0.00000 0.00000; energy -197997.696485
O1 -0.01848 0.00032 -0.00094
O2 -0.00369 -0.00051 0.00167
O3 -0.03775 0.01852 0.01805
O4 -0.03552 -0.01949 0.02052
O5 -0.03856 0.02019 -0.01994
O6 -0.03892 -0.01971 -0.01933
O7 0.39180 0.00609 0.00076
O8 0.00428 -0.00037 0.00146
O9 0.00359 -0.01932 -0.01241
O10 0.00186 0.01877 -0.01198
O11 0.00398 -0.01847 0.01243
O12 0.00208 0.01808 0.01365
O13 0.00105 0.00157 0.00016
O14 0.00329 0.00036 -0.00018
O15 0.00022 0.00047 -0.00078
O16 0.00023 -0.00216 0.00138
O17 0.00005 0.00168 -0.00137
O18 0.00035 0.00051 0.00169
O19 -0.00234 -0.00102 0.00007
O20 -0.00339 -0.00016 -0.00015
O21 0.00215 -0.00195 0.00071
O22 0.00045 0.00064 0.00052
O23 0.00135 -0.00148 0.00079
O24 0.00154 0.00354 0.00056
O25 0.00069 0.00024 -0.00037
O26 0.00318 0.00118 0.00003
O27 0.00004 0.00312 0.00160
O28 -0.00045 0.00037 -0.00190
O29 -0.00039 0.00018 0.00053
O30 0.00008 -0.00243 -0.00184
O31 -0.00134 -0.00144 -0.00166
O32 -0.00238 0.00036 0.00014
O33 0.00045 -0.00104 -0.00071
O34 0.00073 0.00465 0.00013
O35 0.00037 -0.00224 -0.00129
O36 -0.00014 -0.00014 -0.00009
K1 0.00008 0.00083 -0.00067
K2 0.00059 0.00043 -0.00261
K3 0.00021 0.00013 0.00021
K4 -0.00029 -0.00038 0.00239
Ag1 -0.00455 -0.00087 0.00042
Ag2 -0.00151 -0.00028 -0.00106
Sb1 0.02639 0.00074 0.00002
Sb2 0.02695 0.00181 -0.00160
Sb3 -0.09923 0.03295 0.00006
Sb4 -0.13169 -0.03998 0.00060
Sb5 -0.02527 0.00172 -0.00270
Sb6 -0.00141 0.00010 0.00161
Sb7 0.00143 -0.00211 -0.00327
Sb8 -0.00050 -0.00215 0.00348
Sb9 -0.00147 -0.00034 -0.00077
Sb10 -0.02569 -0.00039 0.00040
Sb11 -0.00045 0.00056 0.00469
Sb12 0.00166 -0.00075 -0.00159
Hg1 -0.00683 -0.00155 0.00052
Hg2 -0.00199 0.00050 -0.00070
Hg3 0.00368 0.00066 -0.00027
Hg4 0.00215 0.00063 0.00019
Tl1 -0.00076 -0.00083 0.00522
Tl2 -0.00195 -0.00036 -0.00650

O7 moved by -0.00003 0.01500 0.00000; energy -197997.698399
O1 -0.00043 -0.00060 -0.00073
O2 0.00070 -0.00036 0.00156
O3 -0.01249 -0.00266 0.00388
O4 0.00703 -0.00277 -0.00405
O5 -0.01501 -0.00175 -0.00588
O6 0.00557 -0.00336 0.00561
O7 0.00025 -0.13676 0.00483
O8 -0.00076 0.01031 0.00129
O9 0.01214 0.01363 0.01245
O10 -0.01138 0.01284 -0.01123
O11 0.01222 0.01353 -0.01134
O12 -0.01162 0.01060 0.01230
O13 -0.00043 0.00269 0.00064
O14 0.00050 0.00057 -0.00494
O15 0.00022 0.00061 -0.00085
O16 0.00081 0.00479 -0.00099
O17 -0.00050 0.00428 -0.00043
O18 0.00052 0.00089 0.00072
O19 -0.00067 0.00008 -0.00026
O20 -0.00009 -0.00027 0.00326
O21 0.00303 0.00122 0.00426
O22 0.00029 0.00040 0.00118
O23 0.00150 -0.00174 0.00239
O24 0.00196 0.00193 0.00015
O25 -0.00059 0.00101 -0.00100
O26 0.00051 0.00155 0.00492
O27 -0.00036 0.00501 0.00078
O28 -0.00015 0.00078 -0.00079
O29 -0.00040 0.00023 0.00076
O30 0.00061 0.00481 0.00048
O31 0.00012 -0.00056 -0.00117
O32 0.00058 0.00045 -0.00362
O33 0.00045 -0.00114 -0.00207
O34 0.00059 0.00229 0.00039
O35 -0.00024 0.00017 -0.00407
O36 -0.00025 -0.00043 -0.00046
K1 -0.00012 0.00065 -0.00015
K2 -0.00047 0.00190 0.00067
K3 0.00002 -0.00002 -0.00049
K4 -0.00150 0.00119 -0.00090
Ag1 0.00019 0.00123 0.00511
Ag2 0.00010 -0.00268 -0.00186
Sb1 0.00306 -0.00408 0.00268
Sb2 0.00191 -0.00030 -0.00354
Sb3 -0.02463 0.04613 -0.00127
Sb4 0.02622 0.05043 -0.00073
Sb5 -0.00082 -0.01740 0.00433
Sb6 -0.00114 -0.00091 0.00524
Sb7 0.00149 -0.00466 -0.00071
Sb8 -0.00059 -0.00482 -0.00023
Sb9 -0.00138 -0.00119 -0.00466
Sb10 -0.00030 -0.01940 -0.00650
Sb11 -0.00023 -0.00170 0.00179
Sb12 0.00138 -0.00288 0.00147
Hg1 0.00353 0.01742 -0.00579
Hg2 -0.00445 -0.00259 -0.00141
Hg3 0.00083 -0.00211 -0.00005
Hg4 -0.00050 -0.00163 0.00003
Tl1 0.00198 0.00246 0.00195
Tl2 0.00120 0.00269 -0.00301

O7 moved by 0.00003 -0.01500 0.00000; energy -197997.698417
O1 0.00044 0.00191 -0.00095
O2 -0.00035 -0.00064 0.00138
O3 0.00931 0.00178 -0.00543
O4 -0.00644 0.00148 0.00507
O5 0.01390 0.00277 0.00576
O6 -0.01065 0.00236 -0.00319
O7 0.00071 0.13426 -0.00396
O8 0.00231 -0.01148 0.00153
O9 -0.01150 -0.01245 -0.01148
O10 0.01086 -0.01188 0.01311
O11 -0.01091 -0.01315 0.01201
O12 0.01104 -0.01369 -0.01257
O13 -0.00009 0.00031 -0.00091
O14 0.00081 -0.00055 0.00449
O15 0.00027 -0.00018 -0.00054
O16 -0.00060 -0.00391 0.00097
O17 0.00021 -0.00628 -0.00087
O18 0.00064 -0.00002 0.00159
O19 -0.00131 -0.00235 -0.00003
O20 0.00000 0.00040 -0.00280
O21 0.00084 -0.00026 -0.00129
O22 0.00085 0.00095 -0.00115
O23 0.00096 -0.00124 -0.00054
O24 0.00119 -0.00135 -0.00242
O25 -0.00080 -0.00070 0.00135
O26 0.00043 0.00003 -0.00453
O27 0.00015 -0.00520 0.00041
O28 -0.00023 -0.00021 -0.00202
O29 -0.00038 -0.00039 0.00009
O30 -0.00061 -0.00426 -0.00118
O31 0.00002 -0.00260 -0.00170
O32 0.00116 0.00107 0.00273
O33 0.00009 -0.00074 0.00048
O34 -0.00028 0.00005 0.00293
O35 -0.00023 -0.00004 0.00022
O36 0.00033 0.00033 0.00128
K1 0.00001 0.00064 -0.00113
K2 0.00075 -0.00120 -0.00151
K3 0.00002 0.00001 0.00088
K4 -0.00011 -0.00199 0.00107
Ag1 -0.00073 -0.00161 -0.00486
Ag2 -0.00267 0.00184 -0.00043
Sb1 -0.00193 0.00307 -0.00260
Sb2 0.00084 0.00270 0.00009
Sb3 0.02749 -0.04716 -0.00007
Sb4 -0.02994 -0.04967 0.00256
Sb5 -0.00274 0.02163 -0.00758
Sb6 -0.00129 0.00117 -0.00281
Sb7 0.00118 0.00116 0.00086
Sb8 -0.00045 0.00101 0.00359
Sb9 -0.00103 0.00079 0.00397
Sb10 -0.00134 0.01970 0.00497
Sb11 -0.00119 0.00361 0.00038
Sb12 0.00212 0.00227 -0.00118
Hg1 -0.00236 -0.01668 0.00431
Hg2 0.00246 0.00493 0.00231
Hg3 0.00078 0.00395 -0.00020
Hg4 -0.00072 0.00355 0.00009
Tl1 -0.00014 -0.00433 -0.00134
Tl2 -0.00111 -0.00357 0.00077

O7 moved by -0.00431 -0.00611 0.01300; energy -197997.698640
O1 -0.00513 0.00087 -0.00392
O2 -0.00120 -0.00024 -0.00335
O3 -0.02190 0.01039 0.00416
O4 -0.02310 -0.00909 0.00981
O5 0.00916 0.00228 -0.00149
O6 -0.00420 -0.00068 -0.00453
O7 0.11393 0.05882 -0.05527
O8 0.00256 -0.00641 -0.00244
O9 0.00389 0.00023 -0.00625
O10 0.01197 -0.01009 0.00515
O11 -0.01044 -0.02260 0.01123
O12 -0.00226 0.00914 0.00113
O13 0.00018 0.00132 0.00014
O14 0.00120 -0.00159 0.00422
O15 0.00019 0.00008 0.00046
O16 -0.00056 -0.00384 0.00112
O17 0.00034 -0.00417 -0.00125
O18 -0.00016 0.00004 0.00368
O19 -0.00155 -0.00141 0.00032
O20 -0.00054 0.00172 0.00223
O21 0.00111 0.00117 -0.00045
O22 0.00069 0.00144 0.00106
O23 0.00119 -0.00086 0.00128
O24 0.00155 0.00234 -0.00095
O25 -0.00020 -0.00012 0.00099
O26 0.00146 0.00173 0.00071
O27 -0.00058 0.00010 0.00147
O28 0.00045 0.00039 0.00068
O29 -0.00023 -0.00015 0.00165
O30 0.00037 -0.00093 -0.00015
O31 -0.00047 -0.00194 -0.00104
O32 -0.00043 -0.00062 0.00425
O33 0.00018 -0.00133 0.00092
O34 -0.00070 0.00079 0.00223
O35 0.00049 -0.00132 -0.00069
O36 0.00006 -0.00063 0.00223
K1 -0.00019 0.00121 -0.00160
K2 0.00091 0.00006 -0.00322
K3 0.00025 -0.00044 -0.00037
K4 -0.00076 -0.00132 -0.00050
Ag1 -0.00158 -0.00281 -0.00203
Ag2 -0.00256 0.00089 0.00039
Sb1 0.00567 0.01042 -0.00100
Sb2 0.00951 -0.00812 -0.00050
Sb3 -0.02192 -0.00880 0.02403
Sb4 -0.04746 -0.03115 0.02688
Sb5 -0.00957 0.02049 -0.00431
Sb6 -0.00048 0.00314 -0.00481
Sb7 0.00151 -0.00173 -0.00332
Sb8 -0.00078 -0.00154 0.00133
Sb9 -0.00197 -0.00233 -0.00324
Sb10 -0.00784 -0.00034 0.00079
Sb11 -0.00101 0.00232 -0.00142
Sb12 0.00202 0.00084 -0.00327
Hg1 -0.00391 -0.00893 0.00213
Hg2 0.00177 0.00287 0.00246
Hg3 0.00157 0.00350 0.00059
Hg4 0.00023 0.00081 0.00077
Tl1 -0.00042 -0.00272 -0.00310
Tl2 -0.00029 -0.00117 -0.00606

O7 moved by 0.00431 0.00611 -0.01300; energy -197997.698637
O1 0.00513 0.00045 0.00225
O2 0.00154 -0.00071 0.00631
O3 0.01842 -0.01094 -0.00558
O4 0.02434 0.00803 -0.00905
O5 -0.01019 -0.00115 0.00142
O6 -0.00108 -0.00032 0.00690
O7 -0.11039 -0.05984 0.05624
O8 -0.00098 0.00522 0.00522
O9 -0.00285 0.00110 0.00746
O10 -0.01255 0.01108 -0.00350
O11 0.01168 0.02245 -0.01046
O12 0.00136 -0.01217 -0.00107
O13 -0.00068 0.00169 -0.00038
O14 0.00014 0.00162 -0.00467
O15 0.00031 0.00034 -0.00187
O16 0.00077 0.00468 -0.00115
O17 -0.00063 0.00216 -0.00008
O18 0.00133 0.00082 -0.00139
O19 -0.00045 -0.00086 -0.00063
O20 0.00044 -0.00159 -0.00178
O21 0.00274 -0.00021 0.00340
O22 0.00045 -0.00010 -0.00103
O23 0.00128 -0.00211 0.00057
O24 0.00160 -0.00174 -0.00131
O25 -0.00119 0.00044 -0.00064
O26 -0.00051 -0.00015 -0.00029
O27 0.00036 -0.00028 -0.00027
O28 -0.00083 0.00019 -0.00347
O29 -0.00055 -0.00002 -0.00079
O30 -0.00036 0.00150 -0.00053
O31 0.00060 -0.00120 -0.00182
O32 0.00219 0.00215 -0.00517
O33 0.00036 -0.00055 -0.00251
O34 0.00098 0.00157 0.00107
O35 -0.00097 0.00150 -0.00317
O36 0.00002 0.00054 -0.00141
K1 0.00008 0.00007 0.00032
K2 -0.00062 0.00065 0.00235
K3 -0.00021 0.00043 0.00076
K4 -0.00085 0.00054 0.00067
Ag1 0.00104 0.00224 0.00194
Ag2 -0.00002 -0.00177 -0.00267
Sb1 -0.00459 -0.01151 0.00111
Sb2 -0.00667 0.01047 -0.00298
Sb3 0.02291 0.00769 -0.02523
Sb4 0.04292 0.03109 -0.02583
Sb5 0.00581 -0.01620 0.00112
Sb6 -0.00196 -0.00289 0.00727
Sb7 0.00118 -0.00177 0.00347
Sb8 -0.00027 -0.00228 0.00206
Sb9 -0.00044 0.00193 0.00253
Sb10 0.00619 0.00051 -0.00242
Sb11 -0.00042 -0.00044 0.00357
Sb12 0.00148 -0.00149 0.00355
Hg1 0.00515 0.00909 -0.00295
Hg2 -0.00377 -0.00059 -0.00155
Hg3 0.00007 -0.00165 -0.00083
Hg4 -0.00145 0.00107 -0.00065
Tl1 0.00223 0.00084 0.00368
Tl2 0.00037 0.00032 0.00388

O8 moved by 0.01500 0.00000 0.00000; energy -197997.698965
O1 0.00436 0.00034 -0.00082
O2 0.00037 -0.00028 0.00162
O3 -0.00092 -0.00206 -0.00083
O4 0.00126 0.00046 0.00042
O5 -0.00027 -0.00134 0.00003
O6 -0.00152 0.00066 0.00133
O7 -0.00307 -0.00180 0.00032
O8 -0.06205 0.01027 0.00007
O9 0.00466 -0.01183 0.00806
O10 0.00213 0.01129 0.00881
O11 0.00501 -0.01215 -0.00740
O12 0.00177 0.00911 -0.00788
O13 -0.00224 0.00161 -0.00005
O14 -0.00056 -0.00011 -0.00079
O15 -0.00014 0.00053 0.00084
O16 0.00558 0.00545 -0.01544
O17 0.00588 -0.00690 0.01674
O18 0.00035 0.00009 -0.00063
O19 0.00238 -0.00109 -0.00013
O20 0.00017 0.00007 0.00026
O21 0.00236 0.00014 0.00067
O22 0.00052 0.00074 -0.00011
O23 0.00124 -0.00162 0.00108
O24 0.00207 0.00135 -0.00120
O25 -0.00250 0.00046 0.00004
O26 -0.00066 0.00056 0.00080
O27 0.00532 -0.00574 -0.01418
O28 -0.00035 0.00003 0.00029
O29 -0.00079 0.00025 -0.00101
O30 0.00559 0.00563 0.01484
O31 0.00323 -0.00144 -0.00146
O32 0.00100 0.00073 -0.00060
O33 0.00024 -0.00102 -0.00096
O34 0.00007 0.00224 0.00138
O35 0.00013 -0.00007 -0.00137
O36 0.00000 0.00004 0.00045
K1 -0.00034 0.00058 -0.00056
K2 -0.00009 0.00079 0.00035
K3 -0.00024 -0.00007 0.00013
K4 -0.00105 0.00009 -0.00065
Ag1 0.00057 -0.00011 -0.00051
Ag2 -0.00179 -0.00085 -0.00120
Sb1 -0.00149 -0.00097 0.00006
Sb2 -0.00122 0.00072 -0.00193
Sb3 -0.00235 -0.00774 -0.00061
Sb4 -0.00395 0.01120 0.00070
Sb5 0.02132 -0.00082 -0.00235
Sb6 -0.00001 0.00005 0.00142
Sb7 0.00023 -0.00607 0.00433
Sb8 -0.00194 0.00242 -0.00211
Sb9 -0.00016 -0.00026 -0.00048
Sb10 0.02167 -0.00258 0.00021
Sb11 -0.00188 -0.00365 -0.00284
Sb12 0.00063 0.00334 0.00338
Hg1 0.00233 0.00035 0.00115
Hg2 -0.00283 -0.00002 -0.00075
Hg3 -0.00426 0.00072 -0.00019
Hg4 -0.00528 0.00086 0.00006
Tl1 0.00116 -0.00156 -0.00106
Tl2 0.00035 -0.00104 0.00021

O8 moved by -0.01500 0.00000 0.00000; energy -197997.698942
O1 -0.00434 0.00093 -0.00086
O2 -0.00003 -0.00067 0.00133
O3 -0.00224 0.00127 -0.00077
O4 -0.00066 -0.00168 0.00063
O5 -0.00068 0.00251 -0.00009
O6 -0.00355 -0.00157 0.00107
O7 0.00389 0.00129 -0.00001
O8 0.06359 -0.01032 0.00273
O9 -0.00375 0.01324 -0.00699
O10 -0.00293 -0.01014 -0.00708
O11 -0.00343 0.01276 0.00796
O12 -0.00264 -0.01202 0.00778
O13 0.00173 0.00141 -0.00019
O14 0.00188 0.00011 0.00027
O15 0.00063 -0.00010 -0.00222
O16 -0.00543 -0.00462 0.01564
O17 -0.00609 0.00479 -0.01782
O18 0.00081 0.00078 0.00294
O19 -0.00436 -0.00118 -0.00016
O20 -0.00025 0.00006 0.00019
O21 0.00147 0.00082 0.00227
O22 0.00062 0.00061 0.00014
O23 0.00122 -0.00136 0.00077
O24 0.00107 -0.00076 -0.00107
O25 0.00112 -0.00014 0.00030
O26 0.00161 0.00100 -0.00036
O27 -0.00546 0.00545 0.01518
O28 -0.00003 0.00055 -0.00310
O29 0.00000 -0.00041 0.00185
O30 -0.00564 -0.00513 -0.01574
O31 -0.00310 -0.00171 -0.00141
O32 0.00075 0.00079 -0.00028
O33 0.00030 -0.00086 -0.00063
O34 0.00015 0.00011 0.00190
O35 -0.00059 0.00022 -0.00248
O36 0.00007 -0.00014 0.00036
K1 0.00022 0.00071 -0.00072
K2 0.00038 -0.00008 -0.00120
K3 0.00028 0.00005 0.00027
K4 -0.00056 -0.00088 0.00082
Ag1 -0.00110 -0.00047 0.00042
Ag2 -0.00091 -0.00019 -0.00107
Sb1 0.00261 -0.00004 0.00003
Sb2 0.00398 0.00159 -0.00155
Sb3 0.00370 0.00638 -0.00071
Sb4 0.00157 -0.01096 0.00117
Sb5 -0.02481 0.00447 -0.00171
Sb6 -0.00242 0.00021 0.00102
Sb7 0.00245 0.00255 -0.00419
Sb8 0.00089 -0.00624 0.00549
Sb9 -0.00225 -0.00015 -0.00021
Sb10 -0.02323 0.00231 -0.00098
Sb11 0.00046 0.00553 0.00502
Sb12 0.00286 -0.00398 -0.00310
Hg1 -0.00097 -0.00091 -0.00176
Hg2 0.00077 0.00213 0.00164
Hg3 0.00588 0.00111 -0.00008
Hg4 0.00408 0.00105 0.00006
Tl1 0.00067 -0.00031 0.00165
Tl2 -0.00028 0.00018 -0.00241

O8 moved by -0.00003 0.01500 0.00000; energy -197997.698391
O1 -0.00046 0.00251 -0.00106
O2 -0.00031 0.00110 0.00087
O3 -0.00218 0.00447 -0.00018
O4 0.00080 0.00523 -0.00048
O5 0.00085 0.00701 -0.00097
O6 -0.00184 0.00455 0.00181
O7 0.00012 0.01063 -0.00152
O8 0.01102 -0.13681 0.00006
O9 -0.01043 0.01361 -0.01092
O10 0.00938 0.01242 0.01345
O11 -0.00997 0.01270 0.01182
O12 0.00924 0.01098 -0.01270
O13 -0.00005 0.00175 -0.00077
O14 0.00075 -0.00067 0.00530
O15 0.00079 -0.00049 -0.00220
O16 0.00469 -0.00155 -0.00985
O17 -0.00644 -0.00207 -0.01453
O18 0.00023 -0.00033 0.00001
O19 -0.00148 -0.00091 -0.00094
O20 0.00008 0.00099 0.00073
O21 0.00205 0.00070 0.00187
O22 0.00103 0.00134 -0.00098
O23 0.00088 -0.00088 -0.00017
O24 0.00207 0.00134 -0.00158
O25 -0.00076 -0.00036 0.00161
O26 0.00045 0.00049 -0.00519
O27 -0.00535 -0.00107 0.01055
O28 -0.00052 -0.00079 0.00019
O29 0.00019 -0.00107 0.00194
O30 0.00443 -0.00189 0.00868
O31 0.00001 -0.00190 -0.00057
O32 0.00108 0.00180 -0.00027
O33 -0.00008 -0.00039 0.00058
O34 0.00197 0.00137 0.00301
O35 -0.00090 -0.00047 -0.00155
O36 0.00053 0.00052 0.00184
K1 0.00005 0.00078 -0.00094
K2 0.00036 -0.00032 -0.00215
K3 0.00010 0.00016 0.00040
K4 -0.00053 -0.00129 0.00161
Ag1 -0.00106 -0.00173 0.00130
Ag2 0.00452 0.00157 -0.00099
Sb1 -0.00035 -0.00502 0.00010
Sb2 0.00133 -0.00379 -0.00102
Sb3 -0.00240 -0.01977 -0.00019
Sb4 0.00261 -0.02166 0.00202
Sb5 -0.00554 0.05281 0.03249
Sb6 -0.00145 0.00109 -0.00082
Sb7 0.00127 -0.00319 0.00256
Sb8 -0.00003 -0.00481 0.00481
Sb9 -0.00138 0.00073 0.00103
Sb10 -0.00390 0.04903 -0.03246
Sb11 -0.00082 0.00117 -0.00224
Sb12 0.00205 -0.00093 -0.00266
Hg1 -0.00307 -0.00446 -0.00270
Hg2 -0.00423 0.01486 0.00295
Hg3 0.00087 0.00409 -0.00098
Hg4 -0.00092 0.00356 0.00097
Tl1 0.00080 -0.00342 -0.00245
Tl2 -0.00014 -0.00333 0.00146

O8 moved by 0.00003 -0.01500 0.00000; energy -197997.698400
O1 0.00048 -0.00124 -0.00061
O2 0.00067 -0.00202 0.00208
O3 -0.00099 -0.00525 -0.00140
O4 -0.00019 -0.00646 0.00153
O5 -0.00185 -0.00586 0.00091
O6 -0.00322 -0.00545 0.00060
O7 0.00070 -0.01117 0.00184
O8 -0.00980 0.13747 0.00262
O9 0.01115 -0.01229 0.01183
O10 -0.00997 -0.01132 -0.01151
O11 0.01135 -0.01218 -0.01108
O12 -0.00990 -0.01393 0.01239
O13 -0.00047 0.00129 0.00051
O14 0.00056 0.00067 -0.00580
O15 -0.00030 0.00091 0.00080
O16 -0.00450 0.00253 0.00980
O17 0.00619 0.00017 0.01328
O18 0.00093 0.00119 0.00227
O19 -0.00049 -0.00135 0.00063
O20 -0.00016 -0.00085 -0.00026
O21 0.00175 0.00029 0.00103
O22 0.00012 0.00002 0.00101
O23 0.00158 -0.00209 0.00201
O24 0.00108 -0.00074 -0.00069
O25 -0.00063 0.00071 -0.00126
O26 0.00049 0.00105 0.00561
O27 0.00517 0.00095 -0.00935
O28 0.00014 0.00136 -0.00297
O29 -0.00097 0.00091 -0.00107
O30 -0.00444 0.00254 -0.00934
O31 0.00013 -0.00123 -0.00228
O32 0.00067 -0.00028 -0.00063
O33 0.00062 -0.00149 -0.00217
O34 -0.00175 0.00103 0.00026
O35 0.00042 0.00067 -0.00228
O36 -0.00046 -0.00062 -0.00103
K1 -0.00017 0.00051 -0.00034
K2 -0.00008 0.00103 0.00129
K3 -0.00006 -0.00017 0.00000
K4 -0.00108 0.00051 -0.00143
Ag1 0.00054 0.00111 -0.00141
Ag2 -0.00750 -0.00267 -0.00128
Sb1 0.00149 0.00395 -0.00001
Sb2 0.00143 0.00605 -0.00247
Sb3 0.00366 0.01836 -0.00114
Sb4 -0.00493 0.02188 -0.00016
Sb5 0.00197 -0.04906 -0.03403
Sb6 -0.00098 -0.00082 0.00328
Sb7 0.00140 -0.00037 -0.00235
Sb8 -0.00101 0.00098 -0.00137
Sb9 -0.00103 -0.00113 -0.00172
Sb10 0.00225 -0.04918 0.02925
Sb11 -0.00063 0.00065 0.00437
Sb12 0.00145 0.00025 0.00288
Hg1 0.00445 0.00382 0.00208
Hg2 0.00302 -0.01381 -0.00199
Hg3 0.00075 -0.00224 0.00073
Hg4 -0.00028 -0.00164 -0.00087
Tl1 0.00104 0.00155 0.00301
Tl2 0.00022 0.00246 -0.00364

O8 moved by -0.00431 -0.00611 0.01300; energy -197997.696899
O1 -0.00096 -0.00009 -0.00538
O2 0.00035 -0.00127 -0.00230
O3 -0.00243 -0.00015 -0.00219
O4 -0.00122 -0.00564 -0.00008
O5 -0.00036 -0.00334 -0.00076
O6 -0.00219 -0.00085 -0.00021
O7 0.00148 -0.00430 -0.00309
O8 0.01384 0.04696 -0.36146
O9 0.01441 -0.01803 -0.00154
O10 0.00553 0.00972 -0.00931
O11 -0.00682 0.01542 -0.00701
O12 -0.01544 -0.02700 0.00479
O13 -0.00013 -0.00147 0.00184
O14 0.00091 0.00381 0.00584
O15 -0.00065 0.00168 0.00463
O16 -0.02102 -0.01438 0.03240
O17 0.02110 -0.01606 0.03008
O18 0.00106 0.00205 0.00754
O19 -0.00127 -0.00380 0.00249
O20 -0.00001 -0.00087 0.00317
O21 0.00291 -0.00329 -0.00078
O22 -0.00070 -0.00233 0.00367
O23 0.00248 -0.00428 0.00444
O24 -0.00023 -0.00393 -0.00225
O25 0.00013 0.00314 0.00137
O26 0.00100 -0.00251 0.01068
O27 -0.01830 0.01759 0.02839
O28 -0.00018 -0.00032 0.00292
O29 0.00031 -0.00099 0.00540
O30 0.01375 0.01366 0.01509
O31 -0.00130 0.00137 0.00072
O32 0.00059 0.00083 0.00266
O33 -0.00068 0.00146 0.00180
O34 0.00037 0.00433 -0.00053
O35 -0.00126 0.00394 -0.00435
O36 0.00093 0.00237 0.00299
K1 -0.00019 -0.00036 -0.00239
K2 0.00060 -0.00068 -0.00188
K3 0.00024 0.00092 -0.00177
K4 -0.00134 0.00107 -0.00227
Ag1 -0.00044 0.00051 0.00089
Ag2 -0.00390 -0.00125 0.00377
Sb1 0.00175 0.00062 0.00161
Sb2 0.00207 0.00449 -0.00049
Sb3 0.00301 0.00945 0.02209
Sb4 -0.00213 0.00612 0.02378
Sb5 -0.00936 0.02325 0.11049
Sb6 -0.00092 -0.00438 -0.00658
Sb7 0.00326 0.01164 -0.01338
Sb8 -0.00218 0.01055 -0.01027
Sb9 -0.00199 0.00351 -0.00960
Sb10 -0.00401 -0.05349 0.11904
Sb11 -0.00187 -0.00968 -0.00762
Sb12 0.00358 -0.01401 -0.01104
Hg1 0.00292 0.00137 0.00187
Hg2 0.00041 -0.00362 0.00821
Hg3 0.00148 -0.00041 0.00553
Hg4 0.00220 -0.00032 0.00535
Tl1 0.00027 -0.00216 -0.00141
Tl2 0.00057 0.00341 -0.00564

O8 moved by 0.00431 0.00611 -0.01300; energy -197997.696812
O1 0.00100 0.00137 0.00377
O2 0.00000 0.00031 0.00526
O3 -0.00070 -0.00065 0.00060
O4 0.00184 0.00449 0.00115
O5 -0.00056 0.00457 0.00072
O6 -0.00290 -0.00008 0.00261
O7 -0.00068 0.00390 0.00343
O8 -0.01152 -0.05675 0.37196
O9 -0.01383 0.01962 0.00283
O10 -0.00645 -0.00893 0.01083
O11 0.00850 -0.01505 0.00736
O12 0.01509 0.02471 -0.00496
O13 -0.00036 0.00447 -0.00209
O14 0.00042 -0.00380 -0.00643
O15 0.00112 -0.00123 -0.00601
O16 0.02054 0.01496 -0.03154
O17 -0.02084 0.01385 -0.03095
O18 0.00013 -0.00116 -0.00518
O19 -0.00076 0.00151 -0.00276
O20 -0.00008 0.00099 -0.00275
O21 0.00094 0.00422 0.00370
O22 0.00185 0.00368 -0.00366
O23 -0.00002 0.00131 -0.00261
O24 0.00336 0.00447 -0.00006
O25 -0.00155 -0.00286 -0.00103
O26 -0.00005 0.00407 -0.01024
O27 0.01869 -0.01836 -0.02791
O28 -0.00020 0.00089 -0.00576
O29 -0.00111 0.00084 -0.00462
O30 -0.01410 -0.01340 -0.01593
O31 0.00148 -0.00455 -0.00363
O32 0.00117 0.00069 -0.00352
O33 0.00123 -0.00335 -0.00340
O34 -0.00013 -0.00202 0.00387
O35 0.00082 -0.00386 0.00054
O36 -0.00086 -0.00248 -0.00219
K1 0.00008 0.00164 0.00111
K2 -0.00032 0.00140 0.00105
K3 -0.00021 -0.00093 0.00218
K4 -0.00027 -0.00187 0.00244
Ag1 -0.00009 -0.00109 -0.00094
Ag2 0.00119 0.00025 -0.00608
Sb1 -0.00067 -0.00164 -0.00156
Sb2 0.00070 -0.00215 -0.00294
Sb3 -0.00165 -0.01090 -0.02377
Sb4 -0.00028 -0.00591 -0.02211
Sb5 0.00597 -0.01516 -0.10632
Sb6 -0.00153 0.00461 0.00905
Sb7 -0.00059 -0.01505 0.01351
Sb8 0.00116 -0.01433 0.01369
Sb9 -0.00040 -0.00391 0.00898
Sb10 0.00119 0.05934 -0.13555
Sb11 0.00043 0.01163 0.00982
Sb12 -0.00009 0.01352 0.01141
Hg1 -0.00161 -0.00195 -0.00255
Hg2 -0.00224 0.00571 -0.00730
Hg3 0.00017 0.00219 -0.00572
Hg4 -0.00347 0.00224 -0.00532
Tl1 0.00157 0.00031 0.00205
Tl2 -0.00050 -0.00432 0.00346

O9 moved by 0.01500 0.00000 0.00000; energy -197997.697924
O1 0.03942 -0.00934 -0.01635
O2 0.00099 -0.00136 0.00059
O3 -0.00265 -0.00235 -0.00284
O4 0.00392 0.00038 0.00209
O5 0.00276 -0.01856 0.00216
O6 -0.00067 -0.00343 -0.00092
O7 -0.00279 0.01158 0.00858
O8 0.00498 -0.01150 0.01417
O9 -0.20170 0.14991 0.06197
O10 0.00341 0.00291 0.00165
O11 -0.00691 0.00468 -0.00429
O12 0.02956 0.00423 0.00508
O13 -0.00005 0.00157 -0.00036
O14 0.00038 0.00055 -0.00173
O15 0.00001 0.00017 0.00059
O16 -0.00084 0.00060 0.00075
O17 0.00163 -0.00170 0.00129
O18 0.00145 0.00103 0.00092
O19 -0.00110 -0.00081 -0.00086
O20 -0.00014 -0.00023 -0.00130
O21 0.00236 -0.00014 0.00055
O22 0.00172 0.00211 -0.00249
O23 -0.00032 0.00007 -0.00021
O24 0.00122 -0.00029 -0.00202
O25 -0.00121 -0.00039 0.00011
O26 0.00358 -0.00521 -0.01816
O27 0.00477 -0.00550 -0.00039
O28 -0.00153 -0.00098 -0.00219
O29 0.00082 -0.00184 -0.00046
O30 -0.00570 -0.00205 -0.00245
O31 0.00029 -0.00184 -0.00125
O32 0.00234 -0.00009 0.00112
O33 0.00085 -0.00158 -0.00104
O34 -0.00112 -0.00271 0.00352
O35 0.00078 -0.00055 -0.00128
O36 -0.00039 -0.00069 0.00025
K1 0.00015 0.00063 -0.00037
K2 0.00015 0.00062 0.00053
K3 -0.00068 -0.00036 -0.00019
K4 0.00333 -0.00562 0.00672
Ag1 0.00005 -0.00034 -0.00034
Ag2 -0.00020 0.00048 -0.00122
Sb1 -0.00637 0.00416 -0.00204
Sb2 0.00143 0.00320 0.00072
Sb3 -0.02130 -0.00675 -0.01558
Sb4 0.03056 -0.01688 -0.01364
Sb5 0.00156 -0.00461 -0.01077
Sb6 -0.00212 0.00051 0.00081
Sb7 0.00142 -0.00245 0.00161
Sb8 -0.00073 -0.00222 0.00164
Sb9 0.00047 0.00278 0.00919
Sb10 0.11658 -0.08256 -0.02648
Sb11 0.00098 0.00432 0.00180
Sb12 -0.00004 0.00251 0.00029
Hg1 0.00406 0.00026 0.00036
Hg2 -0.00328 0.00409 0.00014
Hg3 0.00038 -0.00024 0.00154
Hg4 -0.00518 -0.00290 -0.00183
Tl1 0.00089 -0.00080 0.00097
Tl2 -0.00220 -0.00449 0.00131

O9 moved by -0.01500 0.00000 0.00000; energy -197997.697943
O1 -0.04000 0.01083 0.01520
O2 -0.00063 0.00038 0.00235
O3 -0.00047 0.00151 0.00120
O4 -0.00331 -0.00152 -0.00105
O5 -0.00352 0.01975 -0.00224
O6 -0.00443 0.00256 0.00333
O7 0.00330 -0.01203 -0.00828
O8 -0.00343 0.01006 -0.01106
O9 0.19586 -0.14118 -0.05791
O10 -0.00427 -0.00190 0.00007
O11 0.00847 -0.00416 0.00447
O12 -0.02943 -0.00711 -0.00506
O13 -0.00047 0.00145 0.00011
O14 0.00092 -0.00052 0.00124
O15 0.00048 0.00026 -0.00198
O16 0.00106 0.00031 -0.00079
O17 -0.00192 -0.00034 -0.00260
O18 -0.00027 -0.00015 0.00138
O19 -0.00088 -0.00145 0.00057
O20 0.00005 0.00035 0.00173
O21 0.00148 0.00111 0.00239
O22 -0.00054 -0.00073 0.00248
O23 0.00276 -0.00302 0.00203
O24 0.00192 0.00087 -0.00025
O25 -0.00019 0.00070 0.00024
O26 -0.00256 0.00673 0.01804
O27 -0.00500 0.00529 0.00162
O28 0.00113 0.00153 -0.00061
O29 -0.00158 0.00164 0.00131
O30 0.00556 0.00252 0.00175
O31 -0.00016 -0.00133 -0.00162
O32 -0.00057 0.00160 -0.00199
O33 -0.00031 -0.00032 -0.00056
O34 0.00136 0.00503 -0.00022
O35 -0.00123 0.00070 -0.00257
O36 0.00047 0.00057 0.00056
K1 -0.00027 0.00066 -0.00091
K2 0.00012 0.00010 -0.00137
K3 0.00071 0.00035 0.00060
K4 -0.00485 0.00488 -0.00667
Ag1 -0.00057 -0.00023 0.00026
Ag2 -0.00240 -0.00135 -0.00107
Sb1 0.00738 -0.00514 0.00212
Sb2 0.00130 -0.00088 -0.00419
Sb3 0.02275 0.00506 0.01406
Sb4 -0.03273 0.01727 0.01562
Sb5 -0.00495 0.00873 0.00757
Sb6 -0.00031 -0.00024 0.00165
Sb7 0.00126 -0.00108 -0.00143
Sb8 -0.00032 -0.00160 0.00175
Sb9 -0.00287 -0.00314 -0.00978
Sb10 -0.11191 0.07523 0.02210
Sb11 -0.00242 -0.00240 0.00036
Sb12 0.00353 -0.00310 0.00000
Hg1 -0.00270 -0.00077 -0.00099
Hg2 0.00129 -0.00181 0.00076
Hg3 0.00121 0.00206 -0.00180
Hg4 0.00394 0.00487 0.00193
Tl1 0.00095 -0.00106 -0.00038
Tl2 0.00228 0.00357 -0.00347

O9 moved by -0.00003 0.01500 0.00000; energy -197997.697514
O1 -0.01996 0.00023 0.00514
O2 -0.00090 0.00336 0.00320
O3 -0.00275 0.00396 0.00421
O4 -0.00135 0.00007 -0.00158
O5 -0.01555 0.03411 -0.00246
O6 -0.00057 0.00271 0.00491
O7 0.02046 0.01290 0.01250
O8 -0.01164 0.01224 -0.01823
O9 0.14405 -0.25497 -0.13373
O10 -0.00279 -0.00495 0.00248
O11 0.00519 -0.01073 0.00366
O12 -0.00633 -0.01429 -0.00617
O13 -0.00027 0.00185 0.00013
O14 0.00099 -0.00098 0.00140
O15 0.00101 -0.00014 -0.00273
O16 0.00056 0.00026 -0.00192
O17 -0.00074 0.00042 -0.00464
O18 0.00012 -0.00022 -0.00063
O19 -0.00119 -0.00042 -0.00116
O20 -0.00004 0.00060 0.00379
O21 0.00153 0.00231 0.00320
O22 -0.00079 -0.00138 0.00246
O23 0.00273 -0.00335 0.00230
O24 0.00204 0.00224 0.00018
O25 -0.00299 0.00337 0.00160
O26 -0.00576 0.00042 0.01793
O27 -0.00442 0.00339 0.00116
O28 0.00027 0.00036 0.00282
O29 -0.00112 0.00096 0.00215
O30 0.00469 0.03616 0.01822
O31 0.00250 0.00069 0.00001
O32 0.00019 0.00300 -0.00405
O33 -0.00071 0.00095 0.00006
O34 0.00374 0.01204 -0.00265
O35 -0.00132 0.00294 -0.00357
O36 0.00084 0.00162 0.00126
K1 -0.00010 0.00031 -0.00067
K2 0.00028 0.00028 -0.00189
K3 0.00009 0.00083 -0.00055
K4 -0.00548 0.00670 -0.00691
Ag1 -0.00029 -0.00283 -0.00120
Ag2 -0.00266 -0.00380 0.00070
Sb1 0.01100 -0.01398 0.00525
Sb2 0.00165 -0.00406 -0.00619
Sb3 -0.00154 0.00799 0.00382
Sb4 -0.02420 0.08906 0.07570
Sb5 -0.00515 0.01506 0.00981
Sb6 -0.00105 -0.00199 0.00280
Sb7 0.00214 -0.00181 -0.00008
Sb8 -0.00097 -0.00314 0.00257
Sb9 -0.00164 -0.00183 -0.01131
Sb10 -0.07241 0.08971 0.02405
Sb11 -0.00561 -0.01253 -0.01012
Sb12 0.00305 -0.00526 -0.00095
Hg1 -0.00258 -0.00839 0.00105
Hg2 0.00022 -0.00495 0.00097
Hg3 0.00128 0.00247 0.00114
Hg4 -0.00616 0.00017 0.00152
Tl1 0.00085 -0.00107 -0.00227
Tl2 -0.00044 0.00129 0.00147

O9 moved by 0.00003 -0.01500 0.00000; energy -197997.697494
O1 0.01988 0.00084 -0.00682
O2 0.00121 -0.00429 -0.00020
O3 -0.00039 -0.00481 -0.00586
O4 0.00192 -0.00133 0.00262
O5 0.01421 -0.03196 0.00229
O6 -0.00447 -0.00363 -0.00251
O7 -0.01922 -0.01321 -0.01192
O8 0.01345 -0.01365 0.02141
O9 -0.14777 0.25654 0.13089
O10 0.00200 0.00597 -0.00082
O11 -0.00361 0.01111 -0.00341
O12 0.00527 0.01131 0.00612
O13 -0.00025 0.00117 -0.00037
O14 0.00031 0.00101 -0.00190
O15 -0.00052 0.00056 0.00133
O16 -0.00036 0.00063 0.00188
O17 0.00046 -0.00245 0.00332
O18 0.00104 0.00108 0.00292
O19 -0.00080 -0.00185 0.00086
O20 -0.00004 -0.00046 -0.00333
O21 0.00231 -0.00133 -0.00023
O22 0.00194 0.00273 -0.00243
O23 -0.00027 0.00039 -0.00045
O24 0.00111 -0.00164 -0.00243
O25 0.00168 -0.00308 -0.00129
O26 0.00673 0.00133 -0.01759
O27 0.00414 -0.00352 0.00009
O28 -0.00064 0.00025 -0.00566
O29 0.00033 -0.00111 -0.00130
O30 -0.00481 -0.03672 -0.01940
O31 -0.00244 -0.00382 -0.00289
O32 0.00155 -0.00151 0.00311
O33 0.00126 -0.00284 -0.00167
O34 -0.00352 -0.00967 0.00592
O35 0.00085 -0.00278 -0.00028
O36 -0.00077 -0.00173 -0.00046
K1 -0.00002 0.00099 -0.00060
K2 0.00000 0.00044 0.00104
K3 -0.00005 -0.00085 0.00093
K4 0.00378 -0.00748 0.00689
Ag1 -0.00023 0.00224 0.00111
Ag2 0.00007 0.00293 -0.00301
Sb1 -0.00973 0.01293 -0.00512
Sb2 0.00110 0.00637 0.00267
Sb3 0.00282 -0.00923 -0.00503
Sb4 0.01970 -0.08436 -0.06710
Sb5 0.00169 -0.01094 -0.01297
Sb6 -0.00139 0.00226 -0.00031
Sb7 0.00054 -0.00172 0.00023
Sb8 -0.00008 -0.00068 0.00080
Sb9 -0.00080 0.00139 0.01057
Sb10 0.07776 -0.09402 -0.02797
Sb11 0.00422 0.01446 0.01243
Sb12 0.00043 0.00461 0.00124
Hg1 0.00388 0.00780 -0.00168
Hg2 -0.00222 0.00721 -0.00007
Hg3 0.00033 -0.00065 -0.00138
Hg4 0.00495 0.00165 -0.00144
Tl1 0.00099 -0.00079 0.00285
Tl2 0.00052 -0.00212 -0.00368

O9 moved by -0.00431 -0.00611 0.01300; energy -197997.698457
O1 -0.02181 0.00877 0.00311
O2 0.00030 -0.00087 -0.00012
O3 -0.00241 0.00351 0.00135
O4 0.00015 0.00029 -0.00295
O5 0.00265 -0.00448 -0.00483
O6 -0.00280 0.00208 0.00276
O7 0.00439 0.00138 -0.00557
O8 0.01127 -0.01270 0.00116
O9 0.05112 -0.05332 -0.15701
O10 0.00037 0.00088 0.00084
O11 0.00505 0.00002 0.02531
O12 -0.01230 -0.00310 -0.00864
O13 -0.00009 0.00102 0.00147
O14 0.00207 -0.00123 0.00550
O15 0.00062 -0.00150 0.00217
O16 -0.00093 -0.00289 0.00231
O17 0.00063 -0.00260 0.00191
O18 0.00003 -0.00038 0.00341
O19 -0.00119 -0.00230 0.00188
O20 -0.00008 0.00103 0.00298
O21 0.00179 0.00066 0.00261
O22 -0.00109 -0.00147 0.00421
O23 0.00195 -0.00244 0.00506
O24 0.00152 0.00046 0.00018
O25 -0.00076 0.00043 -0.00020
O26 -0.01153 0.01182 0.02632
O27 -0.00201 0.00145 -0.00165
O28 0.00159 0.00290 -0.00040
O29 -0.00229 0.00333 0.00127
O30 0.00266 0.00470 -0.00349
O31 0.00050 -0.00118 -0.00243
O32 0.00113 -0.00167 -0.00092
O33 -0.00010 -0.00069 0.00024
O34 0.00000 0.00144 0.00072
O35 -0.00013 -0.00015 -0.00291
O36 0.00047 0.00017 0.00141
K1 0.00002 0.00107 -0.00157
K2 0.00065 -0.00071 -0.00256
K3 -0.00038 -0.00097 -0.00089
K4 0.00458 -0.00779 0.01812
Ag1 -0.00042 -0.00092 -0.00043
Ag2 -0.00099 0.00076 -0.00052
Sb1 -0.00047 0.00114 0.00310
Sb2 0.00175 -0.00140 -0.00336
Sb3 0.00734 -0.00085 0.00934
Sb4 -0.01887 0.03591 0.07681
Sb5 -0.01264 0.01195 -0.00983
Sb6 -0.00147 0.00322 -0.00378
Sb7 0.00156 0.00118 -0.00571
Sb8 -0.00056 0.00066 -0.00422
Sb9 -0.00206 -0.00616 -0.01361
Sb10 -0.01710 0.00263 0.02820
Sb11 -0.00151 -0.00143 0.00117
Sb12 0.00264 -0.00205 0.00189
Hg1 0.00157 0.00025 0.00149
Hg2 -0.00180 0.00375 0.00069
Hg3 0.00200 0.00294 -0.00143
Hg4 0.00098 0.00174 0.00364
Tl1 0.00031 -0.00205 -0.00177
Tl2 0.00413 0.00372 -0.00188

O9 moved by 0.00431 0.00611 -0.01300; energy -197997.698451
O1 0.02141 -0.00739 -0.00469
O2 0.00005 -0.00009 0.00305
O3 -0.00073 -0.00432 -0.00298
O4 0.00045 -0.00150 0.00400
O5 -0.00360 0.00572 0.00473
O6 -0.00228 -0.00296 -0.00036
O7 -0.00357 -0.00195 0.00577
O8 -0.00958 0.01134 0.00157
O9 -0.04840 0.05112 0.15762
O10 -0.00115 0.00015 0.00080
O11 -0.00336 0.00044 -0.02411
O12 0.01141 0.00005 0.00865
O13 -0.00042 0.00200 -0.00172
O14 -0.00074 0.00124 -0.00592
O15 -0.00012 0.00193 -0.00359
O16 0.00114 0.00375 -0.00236
O17 -0.00094 0.00057 -0.00327
O18 0.00113 0.00125 -0.00112
O19 -0.00080 0.00004 -0.00219
O20 0.00000 -0.00089 -0.00253
O21 0.00204 0.00032 0.00033
O22 0.00226 0.00284 -0.00421
O23 0.00051 -0.00053 -0.00325
O24 0.00162 0.00013 -0.00245
O25 -0.00064 -0.00009 0.00056
O26 0.01277 -0.01045 -0.02652
O27 0.00173 -0.00161 0.00289
O28 -0.00199 -0.00235 -0.00238
O29 0.00154 -0.00354 -0.00041
O30 -0.00267 -0.00404 0.00292
O31 -0.00036 -0.00195 -0.00042
O32 0.00062 0.00321 0.00006
O33 0.00063 -0.00119 -0.00182
O34 0.00025 0.00094 0.00257
O35 -0.00033 0.00032 -0.00094
O36 -0.00038 -0.00026 -0.00059
K1 -0.00014 0.00021 0.00029
K2 -0.00036 0.00142 0.00170
K3 0.00042 0.00097 0.00129
K4 -0.00676 0.00755 -0.01907
Ag1 -0.00011 0.00034 0.00036
Ag2 -0.00161 -0.00164 -0.00175
Sb1 0.00156 -0.00218 -0.00303
Sb2 0.00101 0.00368 -0.00011
Sb3 -0.00591 -0.00057 -0.01058
Sb4 0.01605 -0.03306 -0.07374
Sb5 0.00894 -0.00755 0.00670
Sb6 -0.00096 -0.00298 0.00621
Sb7 0.00113 -0.00470 0.00589
Sb8 -0.00049 -0.00449 0.00765
Sb9 -0.00034 0.00578 0.01293
Sb10 0.01481 -0.00202 -0.02952
Sb11 0.00006 0.00327 0.00091
Sb12 0.00086 0.00141 -0.00166
Hg1 -0.00023 -0.00080 -0.00211
Hg2 -0.00019 -0.00151 0.00022
Hg3 -0.00037 -0.00109 0.00119
Hg4 -0.00224 0.00014 -0.00351
Tl1 0.00152 0.00017 0.00234
Tl2 -0.00410 -0.00461 -0.00033

O10 moved by 0.01500 0.00000 0.00000; energy -197997.698017
O1 0.03571 0.01056 -0.01464
O2 0.00098 0.00049 0.00004
O3 0.00193 -0.00130 0.00006
O4 -0.00062 0.00123 -0.00206
O5 0.00214 0.00336 -0.00151
O6 0.00341 0.02192 0.00383
O7 -0.00177 -0.01135 0.00830
O8 0.00334 0.00897 0.01358
O9 0.00434 -0.00177 0.00159
O10 -0.18618 -0.12638 0.05941
O11 0.02898 -0.00503 0.00649
O12 -0.00656 -0.00502 -0.00352
O13 -0.00059 0.00235 -0.00003
O14 0.00446 0.00579 -0.01884
O15 -0.00096 0.00158 -0.00125
O16 0.00531 0.00625 -0.00111
O17 -0.00535 0.00164 -0.00254
O18 0.00202 0.00231 0.00020
O19 -0.00082 -0.00108 0.00022
O20 -0.00002 0.00044 0.00265
O21 0.00028 0.00410 0.00326
O22 0.00106 0.00131 -0.00009
O23 0.00080 -0.00102 0.00087
O24 0.00240 0.00104 -0.00049
O25 -0.00065 0.00005 -0.00007
O26 0.00011 0.00028 -0.00115
O27 -0.00141 -0.00006 0.00156
O28 -0.00096 -0.00034 -0.00192
O29 -0.00011 -0.00072 0.00068
O30 0.00176 0.00082 0.00054
O31 0.00007 -0.00204 -0.00244
O32 0.00093 0.00109 -0.00196
O33 0.00148 -0.00245 -0.00323
O34 0.00059 0.00181 0.00064
O35 -0.00080 0.00053 -0.00280
O36 -0.00114 -0.00127 -0.00134
K1 -0.00039 0.00084 -0.00123
K2 -0.00244 0.00151 -0.00010
K3 -0.00007 -0.00002 0.00037
K4 -0.00093 -0.00052 0.00069
Ag1 0.00022 -0.00040 -0.00015
Ag2 -0.00293 -0.00140 -0.00125
Sb1 0.00040 -0.00194 0.00289
Sb2 -0.00574 -0.00498 -0.00497
Sb3 0.03236 0.01435 -0.01264
Sb4 -0.02222 0.00730 -0.01306
Sb5 0.10162 0.06631 -0.01573
Sb6 -0.00013 -0.00324 0.01087
Sb7 -0.00054 -0.00476 0.00014
Sb8 0.00120 -0.00514 0.00218
Sb9 -0.00102 0.00004 -0.00096
Sb10 0.00149 0.00618 -0.01001
Sb11 -0.00128 0.00124 0.00226
Sb12 0.00209 0.00067 0.00144
Hg1 -0.00047 0.00053 -0.00121
Hg2 0.00126 -0.00133 0.00052
Hg3 -0.00389 0.00637 -0.00201
Hg4 -0.00048 0.00136 0.00191
Tl1 0.00764 -0.00020 -0.00292
Tl2 0.00015 -0.00086 0.00002

O10 moved by -0.01500 0.00000 0.00000; energy -197997.697995
O1 -0.03520 -0.00908 0.01248
O2 -0.00065 -0.00147 0.00290
O3 -0.00509 0.00059 -0.00165
O4 0.00119 -0.00249 0.00316
O5 -0.00304 -0.00215 0.00144
O6 -0.00867 -0.02278 -0.00144
O7 0.00287 0.01090 -0.00799
O8 -0.00172 -0.01038 -0.01102
O9 -0.00334 0.00301 -0.00048
O10 0.19203 0.13438 -0.05987
O11 -0.02834 0.00560 -0.00614
O12 0.00575 0.00204 0.00369
O13 0.00008 0.00065 -0.00021
O14 -0.00323 -0.00584 0.01893
O15 0.00147 -0.00118 -0.00014
O16 -0.00509 -0.00538 0.00106
O17 0.00517 -0.00376 0.00122
O18 -0.00088 -0.00147 0.00211
O19 -0.00116 -0.00121 -0.00050
O20 -0.00008 -0.00031 -0.00220
O21 0.00355 -0.00315 -0.00032
O22 0.00008 0.00003 0.00013
O23 0.00166 -0.00197 0.00098
O24 0.00074 -0.00046 -0.00177
O25 -0.00073 0.00028 0.00042
O26 0.00086 0.00130 0.00156
O27 0.00119 -0.00013 -0.00036
O28 0.00056 0.00092 -0.00090
O29 -0.00067 0.00057 0.00017
O30 -0.00175 -0.00028 -0.00125
O31 0.00006 -0.00110 -0.00044
O32 0.00082 0.00043 0.00110
O33 -0.00096 0.00058 0.00168
O34 -0.00035 0.00054 0.00265
O35 0.00033 -0.00038 -0.00104
O36 0.00123 0.00120 0.00219
K1 0.00028 0.00045 -0.00007
K2 0.00272 -0.00083 -0.00079
K3 0.00011 0.00002 0.00003
K4 -0.00068 -0.00027 -0.00051
Ag1 -0.00076 -0.00016 0.00007
Ag2 0.00033 0.00055 -0.00102
Sb1 0.00073 0.00093 -0.00280
Sb2 0.00859 0.00733 0.00151
Sb3 -0.03120 -0.01561 0.01121
Sb4 0.01975 -0.00739 0.01514
Sb5 -0.11137 -0.06913 0.01468
Sb6 -0.00231 0.00355 -0.00853
Sb7 0.00322 0.00129 -0.00001
Sb8 -0.00223 0.00137 0.00121
Sb9 -0.00137 -0.00044 0.00025
Sb10 -0.00329 -0.00597 0.00844
Sb11 -0.00016 0.00062 -0.00008
Sb12 0.00142 -0.00132 -0.00118
Hg1 0.00181 -0.00106 0.00059
Hg2 -0.00326 0.00360 0.00038
Hg3 0.00555 -0.00445 0.00176
Hg4 -0.00071 0.00053 -0.00178
Tl1 -0.00578 -0.00168 0.00359
Tl2 -0.00008 0.00001 -0.00225

O10 moved by -0.00003 0.01500 0.00000; energy -197997.697680
O1 0.01655 -0.00001 -0.00581
O2 0.00192 0.00396 -0.00112
O3 -0.00018 -0.00005 0.00022
O4 0.00083 0.00326 -0.00508
O5 -0.00258 0.00387 -0.00299
O6 0.01613 0.03670 0.00435
O7 -0.01812 0.01218 -0.01249
O8 0.01138 0.01117 0.02110
O9 0.00286 -0.00482 -0.00075
O10 -0.12830 -0.23334 0.12362
O11 0.00616 -0.01204 0.00587
O12 -0.00404 -0.01028 -0.00222
O13 0.00167 0.00553 -0.00119
O14 0.00739 -0.00041 -0.01761
O15 0.00024 0.00057 -0.00382
O16 0.00430 0.00407 -0.00163
O17 -0.00308 0.03347 -0.01553
O18 0.00157 0.00179 -0.00080
O19 -0.00299 0.00132 -0.00161
O20 0.00147 0.00204 0.00440
O21 -0.00153 0.01088 0.00522
O22 0.00138 0.00264 -0.00079
O23 0.00069 0.00072 0.00032
O24 0.00242 0.00382 -0.00021
O25 -0.00042 0.00004 0.00034
O26 0.00024 0.00007 -0.00043
O27 -0.00050 0.00030 0.00298
O28 0.00109 -0.00042 0.00275
O29 0.00034 -0.00126 0.00208
O30 0.00041 0.00124 0.00367
O31 0.00006 -0.00102 0.00035
O32 0.00105 0.00130 -0.00348
O33 0.00145 -0.00283 -0.00315
O34 0.00097 0.00313 0.00061
O35 -0.00087 0.00149 -0.00321
O36 -0.00095 -0.00250 -0.00072
K1 0.00028 0.00121 0.00030
K2 -0.00057 0.00235 -0.00112
K3 0.00044 -0.00082 -0.00046
K4 -0.00080 -0.00047 0.00103
Ag1 0.00094 -0.00377 -0.00108
Ag2 -0.00214 -0.00359 -0.00153
Sb1 0.00060 -0.00532 0.00458
Sb2 -0.00945 -0.01424 -0.00678
Sb3 0.02221 0.07876 -0.06619
Sb4 0.00050 0.00926 -0.00266
Sb5 0.05837 0.07966 -0.01745
Sb6 -0.00114 -0.00141 0.01182
Sb7 0.00083 -0.00741 0.00186
Sb8 0.00334 -0.01545 0.01210
Sb9 -0.00237 -0.00276 -0.00245
Sb10 0.00113 0.01246 -0.01299
Sb11 -0.00020 0.00113 -0.00141
Sb12 0.00124 -0.00019 -0.00052
Hg1 0.00072 -0.00604 0.00156
Hg2 0.00009 -0.00573 -0.00184
Hg3 0.00752 -0.00018 -0.00112
Hg4 -0.00105 0.00227 -0.00188
Tl1 0.00036 0.00445 -0.00829
Tl2 0.00018 -0.00077 0.00128

O10 moved by 0.00003 -0.01500 0.00000; energy -197997.697663
O1 -0.01650 0.00110 0.00414
O2 -0.00155 -0.00488 0.00399
O3 -0.00293 -0.00078 -0.00182
O4 -0.00025 -0.00455 0.00617
O5 0.00161 -0.00271 0.00293
O6 -0.02070 -0.03646 -0.00188
O7 0.01862 -0.01251 0.01257
O8 -0.01005 -0.01257 -0.01867
O9 -0.00193 0.00608 0.00194
O10 0.13175 0.23457 -0.11813
O11 -0.00439 0.01256 -0.00540
O12 0.00322 0.00722 0.00236
O13 -0.00225 -0.00253 0.00097
O14 -0.00610 0.00060 0.01723
O15 0.00024 -0.00011 0.00246
O16 -0.00404 -0.00312 0.00156
O17 0.00284 -0.03659 0.01462
O18 -0.00040 -0.00090 0.00310
O19 0.00106 -0.00358 0.00132
O20 -0.00154 -0.00192 -0.00387
O21 0.00538 -0.00990 -0.00227
O22 -0.00024 -0.00129 0.00084
O23 0.00178 -0.00370 0.00154
O24 0.00073 -0.00322 -0.00206
O25 -0.00096 0.00029 0.00000
O26 0.00073 0.00151 0.00086
O27 0.00029 -0.00049 -0.00177
O28 -0.00146 0.00099 -0.00554
O29 -0.00112 0.00109 -0.00121
O30 -0.00041 -0.00069 -0.00437
O31 0.00006 -0.00213 -0.00321
O32 0.00069 0.00021 0.00260
O33 -0.00092 0.00095 0.00155
O34 -0.00073 -0.00076 0.00266
O35 0.00040 -0.00133 -0.00065
O36 0.00103 0.00240 0.00153
K1 -0.00040 0.00008 -0.00157
K2 0.00085 -0.00162 0.00028
K3 -0.00039 0.00081 0.00085
K4 -0.00081 -0.00032 -0.00087
Ag1 -0.00144 0.00319 0.00101
Ag2 -0.00046 0.00272 -0.00075
Sb1 0.00052 0.00431 -0.00444
Sb2 0.01207 0.01650 0.00327
Sb3 -0.01907 -0.07661 0.05908
Sb4 -0.00283 -0.00890 0.00445
Sb5 -0.06809 -0.07944 0.01596
Sb6 -0.00126 0.00166 -0.00934
Sb7 0.00186 0.00387 -0.00171
Sb8 -0.00443 0.01167 -0.00887
Sb9 -0.00004 0.00235 0.00171
Sb10 -0.00288 -0.01229 0.01140
Sb11 -0.00123 0.00075 0.00358
Sb12 0.00225 -0.00045 0.00079
Hg1 0.00064 0.00547 -0.00216
Hg2 -0.00208 0.00800 0.00280
Hg3 -0.00591 0.00190 0.00089
Hg4 -0.00015 -0.00038 0.00197
Tl1 0.00145 -0.00606 0.00902
Tl2 -0.00010 -0.00008 -0.00349

O10 moved by -0.00431 -0.00611 0.01300; energy -197997.696913
O1 -0.03238 -0.00734 0.00653
O2 -0.00090 -0.00342 0.00169
O3 -0.00266 -0.00223 -0.00472
O4 -0.00095 -0.00798 0.00772
O5 0.00115 -0.00460 0.00356
O6 -0.01369 -0.02515 -0.00718
O7 0.01953 -0.01248 0.00599
O8 0.00265 0.00268 -0.01280
O9 -0.00091 0.00493 0.00175
O10 0.15976 0.23510 -0.22131
O11 -0.01369 0.01169 -0.01311
O12 0.00618 0.00448 0.02106
O13 -0.00222 -0.00076 0.00042
O14 -0.01875 -0.01062 0.04036
O15 0.00171 -0.00232 0.00243
O16 -0.00508 -0.00373 -0.00164
O17 0.00474 -0.03311 0.00685
O18 -0.00276 -0.00380 0.00404
O19 0.00115 -0.00307 -0.00019
O20 0.00031 -0.00036 -0.00384
O21 0.00534 -0.00755 -0.00296
O22 -0.00067 -0.00104 0.00159
O23 0.00255 -0.00301 0.00241
O24 0.00066 -0.00214 -0.00302
O25 -0.00056 0.00053 0.00171
O26 0.00224 0.00281 0.00668
O27 -0.00080 0.00275 0.00129
O28 0.00159 0.00157 0.00001
O29 -0.00137 0.00133 0.00105
O30 0.00050 0.00126 -0.00031
O31 -0.00025 -0.00096 -0.00004
O32 0.00040 -0.00047 0.00497
O33 -0.00256 0.00233 0.00537
O34 -0.00055 -0.00067 0.00395
O35 0.00032 -0.00122 0.00044
O36 0.00204 0.00279 0.00498
K1 -0.00087 0.00091 -0.00250
K2 0.00190 -0.00186 0.00033
K3 0.00047 -0.00035 -0.00110
K4 -0.00093 -0.00004 -0.00212
Ag1 -0.00062 0.00212 0.00221
Ag2 -0.00084 0.00066 -0.00006
Sb1 0.00061 0.00579 -0.00535
Sb2 0.00823 0.01230 0.00566
Sb3 -0.02962 -0.08368 0.11552
Sb4 0.00348 -0.00647 0.01329
Sb5 -0.07045 -0.06439 0.04375
Sb6 -0.00174 0.00746 -0.02119
Sb7 0.00343 0.00359 0.00065
Sb8 -0.00501 0.00952 -0.00552
Sb9 -0.00180 -0.00117 -0.00343
Sb10 -0.01178 -0.01790 -0.00007
Sb11 -0.00108 -0.00067 -0.00394
Sb12 0.00247 -0.00317 -0.00559
Hg1 0.00064 0.00533 -0.00218
Hg2 -0.00104 0.00412 0.00443
Hg3 -0.00266 0.00024 0.00489
Hg4 0.00074 -0.00179 0.00001
Tl1 -0.00568 -0.00912 0.00337
Tl2 0.00010 0.00234 -0.00683

O10 moved by 0.00431 0.00611 -0.01300; energy -197997.696833
O1 0.03340 0.00871 -0.00846
O2 0.00126 0.00249 0.00124
O3 -0.00047 0.00149 0.00318
O4 0.00153 0.00676 -0.00665
O5 -0.00209 0.00586 -0.00366
O6 0.00878 0.02476 0.00988
O7 -0.01915 0.01222 -0.00570
O8 -0.00093 -0.00372 0.01589
O9 0.00188 -0.00375 -0.00059
O10 -0.15873 -0.24073 0.23459
O11 0.01553 -0.01127 0.01359
O12 -0.00721 -0.00775 -0.02177
O13 0.00170 0.00378 -0.00067
O14 0.01939 0.01043 -0.03975
O15 -0.00118 0.00271 -0.00384
O16 0.00535 0.00467 0.00155
O17 -0.00495 0.03063 -0.00827
O18 0.00387 0.00460 -0.00175
O19 -0.00313 0.00082 -0.00013
O20 -0.00039 0.00049 0.00435
O21 -0.00151 0.00855 0.00592
O22 0.00183 0.00239 -0.00158
O23 -0.00009 0.00003 -0.00058
O24 0.00249 0.00275 0.00076
O25 -0.00084 -0.00020 -0.00136
O26 -0.00132 -0.00127 -0.00637
O27 0.00058 -0.00300 -0.00006
O28 -0.00200 -0.00101 -0.00284
O29 0.00059 -0.00150 -0.00020
O30 -0.00049 -0.00071 -0.00033
O31 0.00039 -0.00217 -0.00281
O32 0.00135 0.00200 -0.00586
O33 0.00306 -0.00416 -0.00691
O34 0.00080 0.00306 -0.00066
O35 -0.00079 0.00139 -0.00429
O36 -0.00193 -0.00285 -0.00414
K1 0.00075 0.00038 0.00123
K2 -0.00161 0.00258 -0.00116
K3 -0.00044 0.00035 0.00151
K4 -0.00068 -0.00074 0.00231
Ag1 0.00010 -0.00272 -0.00230
Ag2 -0.00176 -0.00156 -0.00222
Sb1 0.00050 -0.00689 0.00547
Sb2 -0.00553 -0.01008 -0.00917
Sb3 0.03457 0.09347 -0.12939
Sb4 -0.00601 0.00676 -0.01161
Sb5 0.06108 0.06378 -0.04653
Sb6 -0.00072 -0.00716 0.02355
Sb7 -0.00074 -0.00710 -0.00043
Sb8 0.00396 -0.01335 0.00895
Sb9 -0.00060 0.00080 0.00275
Sb10 0.01029 0.01851 -0.00170
Sb11 -0.00035 0.00250 0.00609
Sb12 0.00102 0.00250 0.00585
Hg1 0.00069 -0.00595 0.00157
Hg2 -0.00093 -0.00193 -0.00350
Hg3 0.00434 0.00150 -0.00513
Hg4 -0.00198 0.00375 0.00007
Tl1 0.00753 0.00734 -0.00266
Tl2 -0.00002 -0.00324 0.00467

O11 moved by 0.01500 0.00000 0.00000; energy -197997.697899
O1 0.03773 -0.00923 0.01414
O2 0.00111 -0.00144 0.00269
O3 0.00387 -0.01997 -0.00340
O4 0.00215 -0.00358 0.00268
O5 -0.00211 -0.00176 0.00203
O6 0.00118 0.00062 -0.00019
O7 -0.00284 0.01133 -0.00819
O8 0.00499 -0.01137 -0.01118
O9 -0.00725 0.00505 0.00509
O10 0.02874 0.00592 -0.00404
O11 -0.20540 0.15577 -0.06193
O12 0.00323 0.00081 -0.00089
O13 -0.00085 0.00085 -0.00019
O14 0.00403 -0.00597 0.01863
O15 0.00151 -0.00167 0.00014
O16 -0.00579 -0.00174 0.00205
O17 0.00481 -0.00674 0.00033
O18 -0.00075 -0.00088 0.00183
O19 -0.00073 -0.00136 -0.00039
O20 0.00146 -0.00086 -0.00164
O21 0.00304 -0.00028 0.00100
O22 0.00013 0.00000 0.00011
O23 0.00183 -0.00218 0.00114
O24 0.00032 -0.00361 -0.00300
O25 -0.00044 0.00036 0.00027
O26 0.00020 0.00126 0.00162
O27 0.00174 -0.00075 -0.00108
O28 0.00070 0.00094 -0.00125
O29 -0.00064 -0.00011 -0.00093
O30 -0.00102 0.00045 -0.00113
O31 -0.00009 -0.00120 -0.00069
O32 0.00077 0.00046 0.00097
O33 -0.00131 0.00065 0.00030
O34 -0.00033 0.00063 0.00246
O35 0.00031 -0.00049 -0.00113
O36 0.00122 0.00148 0.00290
K1 -0.00072 0.00030 -0.00025
K2 0.00433 -0.00492 -0.00682
K3 0.00022 -0.00002 -0.00005
K4 -0.00081 -0.00009 -0.00082
Ag1 0.00137 0.00010 0.00011
Ag2 -0.00009 0.00052 -0.00115
Sb1 0.00077 0.00118 -0.00250
Sb2 -0.00635 0.00689 0.00041
Sb3 -0.02081 -0.00694 0.01368
Sb4 0.03080 -0.01754 0.01511
Sb5 0.12144 -0.08394 0.02420
Sb6 0.00055 0.00316 -0.00843
Sb7 0.00297 0.00170 -0.00042
Sb8 -0.00231 0.00104 0.00149
Sb9 -0.00211 0.00027 0.00031
Sb10 0.00252 -0.00664 0.00873
Sb11 -0.00056 0.00007 -0.00032
Sb12 0.00151 -0.00091 0.00022
Hg1 0.00216 -0.00075 0.00050
Hg2 -0.00359 0.00389 0.00042
Hg3 -0.00440 -0.00363 0.00195
Hg4 -0.00097 0.00026 -0.00172
Tl1 -0.00143 -0.00505 -0.00212
Tl2 -0.00001 -0.00031 -0.00171

O11 moved by -0.01500 0.00000 0.00000; energy -197997.697911
O1 -0.03827 0.01072 -0.01635
O2 -0.00076 0.00046 0.00025
O3 -0.00684 0.01921 0.00182
O4 -0.00158 0.00240 -0.00164
O5 0.00120 0.00288 -0.00204
O6 -0.00623 -0.00145 0.00260
O7 0.00336 -0.01179 0.00851
O8 -0.00344 0.00993 0.01371
O9 0.00813 -0.00372 -0.00363
O10 -0.02857 -0.00475 0.00565
O11 0.19984 -0.14753 0.05946
O12 -0.00415 -0.00384 0.00079
O13 0.00033 0.00217 -0.00005
O14 -0.00264 0.00594 -0.01858
O15 -0.00100 0.00206 -0.00152
O16 0.00586 0.00255 -0.00207
O17 -0.00512 0.00471 -0.00169
O18 0.00190 0.00172 0.00048
O19 -0.00127 -0.00092 0.00010
O20 -0.00153 0.00098 0.00208
O21 0.00080 0.00125 0.00194
O22 0.00101 0.00134 -0.00008
O23 0.00063 -0.00080 0.00071
O24 0.00282 0.00417 0.00072
O25 -0.00095 -0.00004 0.00008
O26 0.00073 0.00032 -0.00120
O27 -0.00197 0.00053 0.00227
O28 -0.00107 -0.00035 -0.00155
O29 -0.00015 -0.00005 0.00177
O30 0.00103 0.00013 0.00044
O31 0.00022 -0.00195 -0.00219
O32 0.00098 0.00105 -0.00183
O33 0.00182 -0.00252 -0.00187
O34 0.00057 0.00172 0.00084
O35 -0.00077 0.00064 -0.00271
O36 -0.00112 -0.00155 -0.00205
K1 0.00060 0.00099 -0.00104
K2 -0.00396 0.00569 0.00610
K3 -0.00018 0.00000 0.00044
K4 -0.00081 -0.00070 0.00098
Ag1 -0.00188 -0.00066 -0.00018
Ag2 -0.00250 -0.00139 -0.00113
Sb1 0.00032 -0.00218 0.00259
Sb2 0.00901 -0.00454 -0.00387
Sb3 0.02226 0.00525 -0.01480
Sb4 -0.03297 0.01791 -0.01331
Sb5 -0.11834 0.08025 -0.02458
Sb6 -0.00296 -0.00285 0.01078
Sb7 -0.00030 -0.00519 0.00058
Sb8 0.00126 -0.00481 0.00188
Sb9 -0.00030 -0.00067 -0.00101
Sb10 -0.00398 0.00682 -0.01032
Sb11 -0.00087 0.00180 0.00247
Sb12 0.00199 0.00027 0.00005
Hg1 -0.00081 0.00023 -0.00113
Hg2 0.00160 -0.00162 0.00049
Hg3 0.00598 0.00554 -0.00219
Hg4 -0.00027 0.00163 0.00184
Tl1 0.00327 0.00312 0.00267
Tl2 0.00009 -0.00056 -0.00050

O11 moved by -0.00003 0.01500 0.00000; energy -197997.697458
O1 -0.01905 0.00011 -0.00660
O2 -0.00101 0.00365 -0.00079
O3 -0.01992 0.03382 0.00228
O4 0.00209 0.00262 -0.00326
O5 -0.00142 0.00575 -0.00537
O6 -0.00448 0.00001 0.00309
O7 0.01919 0.01321 -0.01349
O8 -0.01155 0.01174 0.02054
O9 0.00489 -0.01033 -0.00323
O10 -0.00586 -0.01178 0.00654
O11 0.15047 -0.26206 0.13540
O12 -0.00268 -0.00687 -0.00170
O13 -0.00245 0.00514 -0.00114
O14 -0.00570 -0.00070 -0.01761
O15 -0.00046 0.00133 -0.00231
O16 0.00458 0.03722 -0.01859
O17 -0.00428 0.00288 -0.00148
O18 0.00091 0.00046 -0.00290
O19 0.00138 0.00114 -0.00148
O20 -0.00088 0.00239 0.00439
O21 0.00100 0.00353 0.00306
O22 0.00138 0.00242 -0.00069
O23 0.00025 0.00044 0.00015
O24 0.00527 0.01134 0.00299
O25 -0.00070 0.00022 0.00020
O26 0.00088 -0.00016 -0.00137
O27 -0.00047 0.00106 0.00430
O28 -0.00064 -0.00042 0.00058
O29 0.00041 -0.00050 0.00259
O30 0.00038 -0.00002 0.00154
O31 -0.00014 -0.00099 -0.00034
O32 0.00086 0.00131 -0.00376
O33 0.00171 -0.00278 -0.00198
O34 0.00081 0.00305 0.00042
O35 -0.00094 0.00169 -0.00341
O36 -0.00130 -0.00215 -0.00181
K1 0.00000 0.00145 0.00001
K2 -0.00453 0.00742 0.00610
K3 0.00000 -0.00030 0.00016
K4 -0.00065 -0.00054 0.00151
Ag1 -0.00229 -0.00458 -0.00177
Ag2 -0.00276 -0.00409 -0.00308
Sb1 0.00100 -0.00570 0.00476
Sb2 0.01256 -0.01387 -0.00691
Sb3 -0.00113 0.00781 -0.00444
Sb4 -0.02464 0.09061 -0.07378
Sb5 -0.07792 0.09453 -0.02652
Sb6 -0.00158 -0.00136 0.01179
Sb7 -0.00338 -0.01541 0.01099
Sb8 0.00058 -0.00715 0.00279
Sb9 -0.00112 -0.00240 -0.00229
Sb10 -0.00453 0.01351 -0.01214
Sb11 -0.00001 0.00115 0.00090
Sb12 0.00135 -0.00124 -0.00105
Hg1 0.00075 -0.00627 0.00167
Hg2 0.00025 -0.00478 0.00031
Hg3 -0.00506 0.00061 -0.00133
Hg4 -0.00011 0.00235 -0.00150
Tl1 0.00076 0.00111 -0.00235
Tl2 -0.00002 -0.00066 0.00139

O11 moved by 0.00003 -0.01500 0.00000; energy -197997.697451
O1 0.01897 0.00098 0.00492
O2 0.00133 -0.00458 0.00366
O3 0.01632 -0.03360 -0.00375
O4 -0.00146 -0.00384 0.00429
O5 0.00048 -0.00464 0.00536
O6 -0.00063 -0.00097 -0.00070
O7 -0.01798 -0.01351 0.01353
O8 0.01336 -0.01314 -0.01809
O9 -0.00398 0.01151 0.00461
O10 0.00488 0.01286 -0.00487
O11 -0.15357 0.26267 -0.13077
O12 0.00182 0.00384 0.00166
O13 0.00202 -0.00214 0.00093
O14 0.00704 0.00090 0.01720
O15 0.00094 -0.00088 0.00092
O16 -0.00449 -0.03748 0.01906
O17 0.00393 -0.00483 0.00011
O18 0.00027 0.00045 0.00525
O19 -0.00344 -0.00339 0.00119
O20 0.00078 -0.00227 -0.00386
O21 0.00283 -0.00255 -0.00011
O22 -0.00024 -0.00108 0.00074
O23 0.00222 -0.00341 0.00172
O24 -0.00214 -0.01074 -0.00525
O25 -0.00069 0.00010 0.00014
O26 0.00006 0.00174 0.00180
O27 0.00027 -0.00128 -0.00311
O28 0.00026 0.00099 -0.00337
O29 -0.00119 0.00032 -0.00174
O30 -0.00038 0.00058 -0.00222
O31 0.00027 -0.00215 -0.00253
O32 0.00090 0.00021 0.00288
O33 -0.00117 0.00090 0.00038
O34 -0.00057 -0.00069 0.00285
O35 0.00048 -0.00153 -0.00046
O36 0.00138 0.00204 0.00262
K1 -0.00011 -0.00017 -0.00128
K2 0.00472 -0.00669 -0.00676
K3 0.00004 0.00029 0.00022
K4 -0.00096 -0.00024 -0.00135
Ag1 0.00174 0.00399 0.00169
Ag2 0.00017 0.00322 0.00083
Sb1 0.00012 0.00468 -0.00462
Sb2 -0.00966 0.01613 0.00340
Sb3 0.00241 -0.00906 0.00302
Sb4 0.02011 -0.08579 0.06885
Sb5 0.08147 -0.09485 0.02561
Sb6 -0.00088 0.00160 -0.00930
Sb7 0.00611 0.01193 -0.01098
Sb8 -0.00165 0.00331 0.00058
Sb9 -0.00129 0.00200 0.00154
Sb10 0.00300 -0.01333 0.01052
Sb11 -0.00142 0.00073 0.00128
Sb12 0.00214 0.00060 0.00134
Hg1 0.00061 0.00568 -0.00227
Hg2 -0.00225 0.00704 0.00059
Hg3 0.00667 0.00112 0.00110
Hg4 -0.00111 -0.00046 0.00160
Tl1 0.00109 -0.00293 0.00294
Tl2 0.00010 -0.00021 -0.00359

O11 moved by -0.00431 -0.00611 0.01300; energy -197997.697528
O1 0.01409 -0.00126 -0.00131
O2 0.00040 -0.00277 0.00085
O3 0.00627 -0.01126 -0.00657
O4 -0.00200 -0.00395 0.00385
O5 0.00198 -0.00622 0.00517
O6 -0.00308 -0.00246 -0.00281
O7 -0.01650 -0.01886 0.01053
O8 -0.00207 0.00736 -0.00744
O9 -0.00290 0.00675 0.02542
O10 -0.00116 0.00881 -0.00925
O11 -0.05334 0.17383 -0.22553
O12 -0.00157 0.00103 0.00183
O13 0.00207 -0.00121 0.00055
O14 0.01666 -0.00699 0.02987
O15 0.00205 -0.00307 0.00093
O16 -0.00284 -0.03327 0.01075
O17 0.00207 -0.00245 -0.00338
O18 -0.00065 -0.00137 0.00500
O19 -0.00364 -0.00313 0.00005
O20 -0.00054 0.00102 -0.00248
O21 0.00191 -0.00123 -0.00056
O22 -0.00027 -0.00062 0.00156
O23 0.00206 -0.00295 0.00247
O24 -0.00093 -0.00652 -0.00414
O25 -0.00101 0.00059 0.00170
O26 -0.00107 0.00254 0.00638
O27 -0.00165 0.00091 0.00106
O28 0.00022 0.00131 -0.00078
O29 -0.00123 0.00200 0.00235
O30 0.00131 0.00368 0.00095
O31 0.00051 -0.00113 -0.00066
O32 0.00099 -0.00046 0.00418
O33 -0.00070 0.00060 0.00372
O34 -0.00001 -0.00024 0.00356
O35 0.00015 -0.00109 0.00004
O36 0.00214 0.00299 0.00501
K1 0.00066 0.00112 -0.00248
K2 -0.00434 0.00548 0.01653
K3 -0.00017 -0.00014 -0.00056
K4 -0.00145 0.00064 -0.00265
Ag1 0.00010 0.00250 0.00201
Ag2 -0.00110 0.00075 0.00141
Sb1 -0.00029 0.00502 -0.00379
Sb2 -0.00191 0.00830 0.00414
Sb3 0.00809 -0.00373 0.00409
Sb4 0.01401 -0.09179 0.12175
Sb5 0.01036 -0.02992 0.03400
Sb6 -0.00104 0.00553 -0.01516
Sb7 0.00506 0.00946 -0.00851
Sb8 -0.00133 0.00220 0.00284
Sb9 -0.00045 -0.00174 -0.00414
Sb10 0.01096 -0.01643 -0.00548
Sb11 -0.00149 -0.00164 -0.00386
Sb12 0.00215 -0.00182 -0.00491
Hg1 -0.00012 0.00553 -0.00282
Hg2 0.00037 0.00193 0.00211
Hg3 0.00690 0.00290 0.00349
Hg4 -0.00176 -0.00143 0.00111
Tl1 -0.00156 -0.00442 0.00277
Tl2 0.00067 0.00078 -0.00475

O11 moved by 0.00431 0.00611 -0.01300; energy -197997.697479
O1 -0.01445 0.00246 -0.00033
O2 -0.00006 0.00182 0.00208
O3 -0.00953 0.01073 0.00515
O4 0.00263 0.00277 -0.00283
O5 -0.00292 0.00740 -0.00522
O6 -0.00199 0.00154 0.00525
O7 0.01788 0.01897 -0.01048
O8 0.00352 -0.00846 0.01059
O9 0.00387 -0.00574 -0.02504
O10 0.00003 -0.00795 0.01107
O11 0.05898 -0.18316 0.23486
O12 0.00072 -0.00410 -0.00185
O13 -0.00256 0.00424 -0.00079
O14 -0.01499 0.00701 -0.03001
O15 -0.00155 0.00349 -0.00235
O16 0.00312 0.03364 -0.01079
O17 -0.00243 0.00050 0.00200
O18 0.00181 0.00224 -0.00271
O19 0.00164 0.00087 -0.00036
O20 0.00044 -0.00089 0.00296
O21 0.00192 0.00222 0.00352
O22 0.00142 0.00199 -0.00154
O23 0.00039 -0.00002 -0.00063
O24 0.00408 0.00713 0.00188
O25 -0.00037 -0.00026 -0.00135
O26 0.00204 -0.00098 -0.00605
O27 0.00142 -0.00111 0.00021
O28 -0.00062 -0.00075 -0.00202
O29 0.00046 -0.00218 -0.00147
O30 -0.00130 -0.00317 -0.00162
O31 -0.00039 -0.00201 -0.00220
O32 0.00076 0.00199 -0.00508
O33 0.00124 -0.00248 -0.00531
O34 0.00025 0.00261 -0.00028
O35 -0.00062 0.00127 -0.00390
O36 -0.00206 -0.00308 -0.00419
K1 -0.00077 0.00017 0.00120
K2 0.00438 -0.00425 -0.01676
K3 0.00021 0.00014 0.00096
K4 -0.00015 -0.00144 0.00285
Ag1 -0.00063 -0.00311 -0.00210
Ag2 -0.00151 -0.00165 -0.00369
Sb1 0.00142 -0.00611 0.00392
Sb2 0.00473 -0.00605 -0.00763
Sb3 -0.00683 0.00251 -0.00563
Sb4 -0.02052 0.10120 -0.12886
Sb5 -0.01355 0.03401 -0.03748
Sb6 -0.00139 -0.00529 0.01769
Sb7 -0.00238 -0.01302 0.00869
Sb8 0.00029 -0.00606 0.00058
Sb9 -0.00195 0.00134 0.00346
Sb10 -0.01278 0.01703 0.00372
Sb11 0.00006 0.00351 0.00604
Sb12 0.00135 0.00117 0.00516
Hg1 0.00148 -0.00617 0.00223
Hg2 -0.00234 0.00025 -0.00120
Hg3 -0.00528 -0.00107 -0.00371
Hg4 0.00057 0.00335 -0.00102
Tl1 0.00343 0.00260 -0.00215
Tl2 -0.00061 -0.00166 0.00257

O12 moved by 0.01500 0.00000 0.00000; energy -197997.698030
O1 0.03641 0.01023 0.01281
O2 0.00103 0.00063 0.00286
O3 0.00039 0.00228 0.00103
O4 0.00674 0.02267 -0.00239
O5 0.00336 -0.00003 -0.00076
O6 -0.00351 0.00130 0.00373
O7 -0.00203 -0.01155 -0.00812
O8 0.00302 0.00887 -0.01084
O9 0.02946 -0.00505 -0.00594
O10 -0.00653 -0.00310 0.00469
O11 0.00453 -0.00203 -0.00088
O12 -0.18441 -0.12636 -0.05862
O13 -0.00018 0.00152 0.00022
O14 0.00026 -0.00055 0.00116
O15 0.00055 -0.00041 -0.00096
O16 0.00173 0.00100 -0.00096
O17 -0.00141 -0.00095 -0.00185
O18 -0.00019 -0.00014 0.00162
O19 -0.00102 -0.00156 0.00076
O20 -0.00001 0.00040 0.00183
O21 0.00144 0.00100 0.00239
O22 -0.00056 -0.00046 0.00172
O23 0.00241 -0.00292 0.00332
O24 0.00202 0.00098 -0.00009
O25 -0.00105 0.00082 0.00024
O26 0.00410 0.00646 0.01796
O27 -0.00560 0.00254 0.00260
O28 0.00124 0.00210 -0.00035
O29 -0.00153 0.00117 0.00103
O30 0.00502 0.00584 0.00072
O31 0.00020 -0.00140 -0.00170
O32 0.00088 0.00115 -0.00288
O33 -0.00017 -0.00049 -0.00072
O34 0.00101 0.00190 0.00102
O35 -0.00191 0.00361 -0.00389
O36 0.00053 0.00057 0.00057
K1 -0.00016 0.00065 -0.00083
K2 0.00001 0.00028 -0.00106
K3 -0.00033 0.00023 0.00082
K4 -0.00342 0.00074 -0.00030
Ag1 -0.00051 -0.00015 0.00021
Ag2 -0.00277 -0.00146 -0.00106
Sb1 -0.00682 -0.00660 0.00342
Sb2 0.00147 -0.00067 -0.00459
Sb3 0.03269 0.01503 0.01250
Sb4 -0.02238 0.00741 0.01553
Sb5 0.00077 0.00813 0.00724
Sb6 -0.00103 0.00037 0.00179
Sb7 0.00089 -0.00164 -0.00108
Sb8 -0.00027 -0.00116 0.00046
Sb9 -0.00010 -0.00349 -0.00979
Sb10 0.09890 0.06255 0.01346
Sb11 -0.00256 -0.00192 0.00089
Sb12 0.00341 -0.00360 -0.00040
Hg1 0.00051 0.00000 -0.00085
Hg2 0.00111 -0.00118 0.00078
Hg3 0.00069 0.00173 -0.00181
Hg4 -0.00434 0.00601 0.00178
Tl1 0.00100 -0.00137 -0.00090
Tl2 0.00707 0.00004 0.00245

O12 moved by -0.01500 0.00000 0.00000; energy -197997.698011
O1 -0.03589 -0.00876 -0.01402
O2 -0.00070 -0.00160 0.00008
O3 -0.00351 -0.00303 -0.00261
O4 -0.00632 -0.02381 0.00344
O5 -0.00430 0.00128 0.00069
O6 -0.00158 -0.00225 -0.00138
O7 0.00315 0.01111 0.00843
O8 -0.00139 -0.01028 0.01390
O9 -0.02952 0.00643 0.00724
O10 0.00578 0.00418 -0.00323
O11 -0.00286 0.00246 0.00141
O12 0.18991 0.13002 0.06064
O13 -0.00033 0.00150 -0.00047
O14 0.00108 0.00058 -0.00163
O15 -0.00006 0.00085 -0.00043
O16 -0.00152 -0.00013 0.00094
O17 0.00112 -0.00107 0.00053
O18 0.00134 0.00101 0.00070
O19 -0.00097 -0.00071 -0.00104
O20 -0.00007 -0.00027 -0.00139
O21 0.00240 -0.00003 0.00055
O22 0.00173 0.00184 -0.00172
O23 0.00003 -0.00003 -0.00151
O24 0.00112 -0.00040 -0.00218
O25 -0.00033 -0.00052 0.00010
O26 -0.00324 -0.00495 -0.01810
O27 0.00551 -0.00284 -0.00140
O28 -0.00164 -0.00156 -0.00246
O29 0.00077 -0.00136 -0.00018
O30 -0.00501 -0.00530 -0.00139
O31 -0.00006 -0.00177 -0.00118
O32 0.00085 0.00037 0.00200
O33 0.00071 -0.00142 -0.00088
O34 -0.00078 0.00045 0.00226
O35 0.00145 -0.00348 0.00005
O36 -0.00046 -0.00069 0.00024
K1 0.00004 0.00065 -0.00046
K2 0.00027 0.00043 0.00020
K3 0.00037 -0.00024 -0.00041
K4 0.00182 -0.00157 0.00052
Ag1 -0.00002 -0.00042 -0.00029
Ag2 0.00017 0.00061 -0.00123
Sb1 0.00802 0.00564 -0.00334
Sb2 0.00130 0.00298 0.00112
Sb3 -0.03154 -0.01625 -0.01365
Sb4 0.01990 -0.00750 -0.01386
Sb5 -0.00450 -0.00398 -0.01045
Sb6 -0.00139 -0.00010 0.00067
Sb7 0.00179 -0.00189 0.00123
Sb8 -0.00077 -0.00267 0.00294
Sb9 -0.00233 0.00312 0.00920
Sb10 -0.10642 -0.06911 -0.01716
Sb11 0.00113 0.00385 0.00130
Sb12 0.00010 0.00301 0.00068
Hg1 0.00081 -0.00052 0.00023
Hg2 -0.00311 0.00345 0.00012
Hg3 0.00095 0.00009 0.00154
Hg4 0.00316 -0.00402 -0.00167
Tl1 0.00084 -0.00047 0.00151
Tl2 -0.00698 -0.00093 -0.00474

O12 moved by -0.00003 0.01500 0.00000; energy -197997.697639
O1 0.01665 -0.00028 0.00404
O2 0.00189 0.00387 0.00382
O3 -0.00377 0.00243 0.00213
O4 0.01922 0.03716 -0.00291
O5 0.00122 0.00165 -0.00106
O6 -0.00196 0.00310 0.00656
O7 -0.01947 0.01196 0.01174
O8 0.01123 0.01175 -0.01883
O9 0.00616 -0.01212 -0.00536
O10 -0.00390 -0.00825 0.00250
O11 0.00312 -0.00512 0.00144
O12 -0.12621 -0.23674 -0.12457
O13 0.00003 0.00166 -0.00004
O14 0.00041 -0.00069 0.00038
O15 0.00096 -0.00088 -0.00228
O16 0.00061 0.00157 -0.00408
O17 -0.00072 -0.00029 -0.00328
O18 0.00174 -0.00027 -0.00285
O19 -0.00100 -0.00044 -0.00186
O20 0.00014 0.00053 0.00349
O21 0.00160 0.00205 0.00294
O22 -0.00042 -0.00174 0.00132
O23 0.00241 -0.00338 0.00334
O24 0.00214 0.00234 0.00001
O25 0.00145 0.00391 0.00172
O26 0.00694 0.00037 0.01704
O27 -0.00368 0.03547 0.01781
O28 0.00084 0.00153 0.00075
O29 -0.00029 0.00003 0.00395
O30 0.00437 0.00384 0.00090
O31 -0.00228 0.00088 0.00025
O32 0.00254 0.00284 -0.00447
O33 -0.00029 0.00137 -0.00012
O34 0.00125 0.00457 0.00063
O35 -0.00398 0.01024 -0.00584
O36 0.00088 0.00197 0.00140
K1 0.00041 -0.00026 0.00002
K2 0.00014 0.00033 -0.00141
K3 0.00040 0.00065 -0.00086
K4 -0.00148 0.00162 0.00066
Ag1 -0.00037 -0.00259 -0.00110
Ag2 -0.00218 -0.00350 -0.00056
Sb1 -0.01017 -0.01598 0.00529
Sb2 0.00140 -0.00346 -0.00610
Sb3 0.02334 0.07985 0.06627
Sb4 0.00135 0.00975 0.00515
Sb5 -0.00001 0.01381 0.01066
Sb6 -0.00237 -0.00260 0.00331
Sb7 0.00194 -0.00183 0.00230
Sb8 -0.00105 -0.00211 0.00221
Sb9 -0.00132 -0.00138 -0.01106
Sb10 0.05629 0.07649 0.01506
Sb11 -0.00139 -0.00445 -0.00092
Sb12 0.00587 -0.01477 -0.01087
Hg1 0.00195 -0.00671 0.00063
Hg2 0.00000 -0.00500 0.00232
Hg3 0.00053 0.00229 0.00153
Hg4 0.00633 -0.00067 0.00153
Tl1 0.00102 -0.00112 -0.00206
Tl2 -0.00042 0.00470 0.00733

O12 moved by 0.00003 -0.01500 0.00000; energy -197997.697683
O1 -0.01660 0.00137 -0.00574
O2 -0.00152 -0.00479 -0.00080
O3 0.00060 -0.00323 -0.00372
O4 -0.01810 -0.03721 0.00388
O5 -0.00213 -0.00051 0.00101
O6 -0.00313 -0.00408 -0.00420
O7 0.01994 -0.01230 -0.01119
O8 -0.00989 -0.01317 0.02203
O9 -0.00506 0.01344 0.00652
O10 0.00314 0.00925 -0.00102
O11 -0.00152 0.00558 -0.00099
O12 0.12950 0.23404 0.12080
O13 -0.00053 0.00136 -0.00021
O14 0.00093 0.00072 -0.00088
O15 -0.00046 0.00130 0.00087
O16 -0.00041 -0.00069 0.00406
O17 0.00044 -0.00172 0.00195
O18 -0.00057 0.00113 0.00514
O19 -0.00099 -0.00183 0.00156
O20 -0.00022 -0.00040 -0.00304
O21 0.00224 -0.00108 0.00002
O22 0.00157 0.00309 -0.00129
O23 0.00004 0.00042 -0.00149
O24 0.00101 -0.00174 -0.00226
O25 -0.00291 -0.00362 -0.00141
O26 -0.00602 0.00137 -0.01673
O27 0.00355 -0.03679 -0.01707
O28 -0.00121 -0.00094 -0.00356
O29 -0.00050 -0.00016 -0.00314
O30 -0.00432 -0.00322 -0.00155
O31 0.00247 -0.00402 -0.00313
O32 -0.00077 -0.00133 0.00352
O33 0.00084 -0.00326 -0.00149
O34 -0.00101 -0.00221 0.00266
O35 0.00353 -0.01007 0.00198
O36 -0.00081 -0.00207 -0.00061
K1 -0.00052 0.00155 -0.00129
K2 0.00014 0.00039 0.00056
K3 -0.00036 -0.00067 0.00124
K4 -0.00013 -0.00239 -0.00051
Ag1 -0.00015 0.00200 0.00101
Ag2 -0.00041 0.00263 -0.00173
Sb1 0.01116 0.01491 -0.00516
Sb2 0.00136 0.00578 0.00258
Sb3 -0.02015 -0.07775 -0.06180
Sb4 -0.00368 -0.00938 -0.00317
Sb5 -0.00367 -0.00970 -0.01384
Sb6 -0.00007 0.00286 -0.00081
Sb7 0.00074 -0.00168 -0.00215
Sb8 0.00001 -0.00171 0.00117
Sb9 -0.00107 0.00094 0.01033
Sb10 -0.06405 -0.08030 -0.01839
Sb11 -0.00003 0.00631 0.00310
Sb12 -0.00242 0.01419 0.01130
Hg1 -0.00058 0.00614 -0.00125
Hg2 -0.00199 0.00727 -0.00146
Hg3 0.00110 -0.00048 -0.00177
Hg4 -0.00757 0.00248 -0.00144
Tl1 0.00081 -0.00072 0.00266
Tl2 0.00046 -0.00529 -0.00969

O12 moved by -0.00431 -0.00611 0.01300; energy -197997.698619
O1 -0.00116 0.00344 -0.00510
O2 -0.00069 -0.00171 -0.00107
O3 -0.00274 0.00077 -0.00036
O4 -0.00716 -0.01893 -0.00395
O5 -0.00322 0.00212 -0.00262
O6 -0.00127 0.00272 0.00229
O7 -0.00270 0.00884 0.00002
O8 -0.01109 -0.01960 0.01088
O9 -0.00589 0.00218 -0.00482
O10 -0.00027 0.00319 0.01862
O11 -0.00195 0.00161 0.00097
O12 0.05395 0.02448 -0.09500
O13 -0.00064 0.00139 0.00137
O14 -0.00072 -0.00109 0.00501
O15 0.00049 0.00011 0.00140
O16 -0.00166 -0.00169 0.00383
O17 0.00156 -0.00421 0.00254
O18 -0.00165 0.00010 0.00556
O19 -0.00070 -0.00196 0.00207
O20 0.00024 0.00069 0.00224
O21 0.00213 0.00035 0.00216
O22 0.00013 0.00059 0.00268
O23 0.00233 -0.00230 0.00364
O24 0.00136 0.00017 -0.00034
O25 0.00002 -0.00108 -0.00054
O26 0.01140 0.00843 0.01448
O27 0.00034 0.00199 -0.00463
O28 0.00150 0.00237 -0.00060
O29 -0.00110 0.00140 0.00066
O30 -0.00110 -0.00163 -0.00364
O31 -0.00061 -0.00159 -0.00251
O32 -0.00092 -0.00082 0.00016
O33 -0.00037 -0.00159 0.00017
O34 -0.00066 0.00061 0.00068
O35 0.00019 -0.00226 -0.00224
O36 0.00033 -0.00041 0.00120
K1 -0.00084 0.00170 -0.00243
K2 0.00033 0.00014 -0.00153
K3 0.00080 -0.00093 -0.00130
K4 -0.00053 -0.00050 0.00053
Ag1 -0.00015 -0.00115 -0.00054
Ag2 -0.00022 0.00163 -0.00081
Sb1 0.00714 0.00452 0.00157
Sb2 0.00136 -0.00049 -0.00192
Sb3 -0.00139 0.01662 0.06454
Sb4 0.00491 -0.00463 0.00166
Sb5 0.00626 0.00687 -0.01592
Sb6 0.00032 0.00316 -0.00403
Sb7 0.00168 -0.00039 -0.00623
Sb8 -0.00111 0.00025 -0.00373
Sb9 -0.00141 -0.00441 -0.00840
Sb10 -0.04646 -0.03893 0.02164
Sb11 -0.00127 0.00159 0.00337
Sb12 0.00202 0.00107 0.00151
Hg1 0.00048 -0.00021 0.00289
Hg2 -0.00284 0.00518 0.00086
Hg3 -0.00030 0.00245 -0.00080
Hg4 -0.00001 -0.00037 0.00308
Tl1 0.00061 -0.00310 -0.00292
Tl2 0.00295 0.00323 -0.00633

O12 moved by 0.00431 0.00611 -0.01300; energy -197997.698591
O1 0.00112 -0.00224 0.00338
O2 0.00104 0.00075 0.00402
O3 -0.00040 -0.00157 -0.00125
O4 0.00780 0.01794 0.00506
O5 0.00228 -0.00097 0.00259
O6 -0.00380 -0.00365 0.00007
O7 0.00359 -0.00932 0.00018
O8 0.01236 0.01786 -0.00792
O9 0.00690 -0.00091 0.00592
O10 -0.00044 -0.00206 -0.01654
O11 0.00352 -0.00113 -0.00054
O12 -0.05476 -0.02851 0.09603
O13 0.00012 0.00163 -0.00163
O14 0.00203 0.00111 -0.00547
O15 0.00000 0.00031 -0.00281
O16 0.00186 0.00257 -0.00387
O17 -0.00185 0.00217 -0.00388
O18 0.00283 0.00075 -0.00328
O19 -0.00129 -0.00031 -0.00239
O20 -0.00032 -0.00056 -0.00180
O21 0.00172 0.00063 0.00078
O22 0.00102 0.00075 -0.00265
O23 0.00013 -0.00068 -0.00181
O24 0.00178 0.00041 -0.00193
O25 -0.00140 0.00144 0.00090
O26 -0.01060 -0.00691 -0.01423
O27 -0.00055 -0.00209 0.00594
O28 -0.00188 -0.00181 -0.00219
O29 0.00032 -0.00157 0.00021
O30 0.00114 0.00222 0.00297
O31 0.00074 -0.00155 -0.00034
O32 0.00267 0.00234 -0.00103
O33 0.00091 -0.00027 -0.00176
O34 0.00089 0.00176 0.00261
O35 -0.00065 0.00246 -0.00161
O36 -0.00026 0.00032 -0.00038
K1 0.00073 -0.00042 0.00117
K2 -0.00005 0.00057 0.00068
K3 -0.00077 0.00093 0.00170
K4 -0.00109 -0.00027 -0.00037
Ag1 -0.00037 0.00058 0.00046
Ag2 -0.00236 -0.00249 -0.00146
Sb1 -0.00602 -0.00553 -0.00150
Sb2 0.00138 0.00281 -0.00155
Sb3 0.00338 -0.01681 -0.06581
Sb4 -0.00729 0.00486 0.00029
Sb5 -0.00977 -0.00258 0.01268
Sb6 -0.00276 -0.00291 0.00648
Sb7 0.00101 -0.00311 0.00642
Sb8 0.00006 -0.00406 0.00714
Sb9 -0.00101 0.00401 0.00768
Sb10 0.04438 0.03889 -0.02437
Sb11 -0.00015 0.00027 -0.00123
Sb12 0.00148 -0.00178 -0.00131
Hg1 0.00088 -0.00034 -0.00354
Hg2 0.00083 -0.00292 0.00005
Hg3 0.00190 -0.00062 0.00057
Hg4 -0.00118 0.00225 -0.00298
Tl1 0.00123 0.00121 0.00349
Tl2 -0.00299 -0.00387 0.00392

O13 moved by 0.01500 0.00000 0.00000; energy -197997.696303
O1 0.00127 0.00074 -0.00077
O2 0.00348 -0.00043 0.00172
O3 -0.00108 0.00246 0.00111
O4 -0.00007 -0.00056 0.00009
O5 -0.00053 0.00032 0.00039
O6 -0.00215 -0.00277 -0.00021
O7 -0.00090 -0.00041 0.00013
O8 -0.00120 -0.00042 0.00097
O9 0.00067 0.00062 0.00085
O10 -0.00073 0.00247 -0.00061
O11 0.00022 -0.00202 0.00167
O12 -0.00035 -0.00123 -0.00029
O13 -0.41617 -0.00572 -0.00273
O14 -0.00298 -0.00043 -0.00053
O15 -0.00285 0.01835 0.01007
O16 -0.00027 -0.01712 0.01229
O17 -0.00006 0.01694 -0.01419
O18 -0.00201 -0.01683 -0.00972
O19 0.01738 -0.00102 -0.00040
O20 0.00448 -0.00003 -0.00012
O21 0.03726 -0.01562 -0.02012
O22 0.03663 0.01756 -0.01870
O23 0.03926 -0.01897 0.02043
O24 0.03873 0.01700 0.02057
O25 0.00080 0.00017 0.00011
O26 0.00402 0.00104 0.00041
O27 0.00024 -0.00024 0.00055
O28 -0.00012 -0.00206 0.00000
O29 -0.00022 0.00208 -0.00117
O30 0.00028 0.00048 -0.00029
O31 -0.00130 -0.00143 -0.00149
O32 -0.00142 0.00082 -0.00038
O33 -0.00022 -0.00326 -0.00224
O34 -0.00024 0.00124 0.00165
O35 -0.00024 0.00011 -0.00188
O36 -0.00034 0.00223 0.00182
K1 -0.00292 0.00055 -0.00069
K2 -0.00003 0.00025 -0.00039
K3 0.00528 -0.00016 0.00015
K4 -0.00045 -0.00043 -0.00226
Ag1 0.00597 -0.00077 -0.00007
Ag2 -0.00117 0.00011 -0.00464
Sb1 0.00133 -0.00050 -0.00049
Sb2 -0.02423 0.00044 -0.00227
Sb3 0.00055 -0.00066 0.00214
Sb4 -0.00114 -0.00024 -0.00211
Sb5 0.01828 0.00213 -0.00145
Sb6 0.02171 -0.00033 0.00125
Sb7 0.12119 -0.04336 -0.00139
Sb8 0.13904 0.04654 0.00491
Sb9 -0.02836 -0.00017 -0.00033
Sb10 -0.00104 -0.00009 -0.00055
Sb11 -0.00093 0.00081 -0.00152
Sb12 0.00162 -0.00055 0.00266
Hg1 0.00074 0.00039 -0.00011
Hg2 0.00066 0.00073 0.00563
Hg3 -0.00624 0.00076 -0.00004
Hg4 -0.00020 0.00097 -0.00001
Tl1 0.00143 -0.00001 0.00053
Tl2 -0.00036 -0.00047 0.00203

O13 moved by -0.01500 0.00000 0.00000; energy -197997.696313
O1 -0.00124 0.00054 -0.00091
O2 -0.00314 -0.00054 0.00105
O3 -0.00203 -0.00327 -0.00271
O4 0.00066 -0.00065 0.00095
O5 -0.00041 0.00087 -0.00046
O6 -0.00296 0.00183 0.00260
O7 0.00172 -0.00006 0.00017
O8 0.00278 -0.00083 0.00183
O9 0.00025 0.00064 0.00034
O10 -0.00006 -0.00144 0.00229
O11 0.00139 0.00246 -0.00119
O12 -0.00049 -0.00179 0.00027
O13 0.41517 -0.00422 0.00264
O14 0.00431 0.00046 0.00009
O15 0.00318 -0.01775 -0.01133
O16 0.00064 0.01815 -0.01244
O17 -0.00040 -0.01881 0.01272
O18 0.00332 0.01785 0.01216
O19 -0.01937 -0.00125 0.00007
O20 -0.00458 0.00008 0.00057
O21 -0.03283 0.01625 0.02238
O22 -0.03614 -0.01649 0.01936
O23 -0.03610 0.01568 -0.01794
O24 -0.03624 -0.01680 -0.02357
O25 -0.00219 0.00015 0.00024
O26 -0.00307 0.00051 0.00014
O27 -0.00044 0.00001 0.00068
O28 -0.00031 0.00256 -0.00278
O29 -0.00052 -0.00230 0.00206
O30 -0.00029 0.00005 -0.00038
O31 0.00142 -0.00170 -0.00139
O32 0.00318 0.00070 -0.00050
O33 0.00077 0.00136 0.00064
O34 0.00049 0.00113 0.00162
O35 -0.00024 0.00006 -0.00198
O36 0.00041 -0.00234 -0.00102
K1 0.00280 0.00073 -0.00059
K2 0.00030 0.00047 -0.00047
K3 -0.00524 0.00023 0.00013
K4 -0.00114 -0.00037 0.00244
Ag1 -0.00651 0.00017 -0.00006
Ag2 -0.00144 -0.00100 0.00237
Sb1 -0.00021 -0.00052 0.00065
Sb2 0.02698 0.00200 -0.00118
Sb3 0.00079 -0.00076 -0.00347
Sb4 -0.00123 0.00043 0.00398
Sb5 -0.02186 0.00220 -0.00180
Sb6 -0.02414 0.00065 0.00125
Sb7 -0.13301 0.04661 0.00159
Sb8 -0.12507 -0.04367 -0.00142
Sb9 0.02594 -0.00003 -0.00040
Sb10 -0.00061 0.00046 -0.00109
Sb11 -0.00047 0.00109 0.00369
Sb12 0.00185 -0.00007 -0.00240
Hg1 0.00060 -0.00096 -0.00052
Hg2 -0.00262 0.00150 -0.00471
Hg3 0.00785 0.00106 -0.00019
Hg4 -0.00101 0.00094 0.00011
Tl1 0.00042 -0.00185 0.00004
Tl2 0.00042 -0.00043 -0.00424

O13 moved by -0.00003 0.01500 0.00000; energy -197997.698394
O1 -0.00001 0.00169 -0.00046
O2 0.00009 -0.00033 0.00523
O3 -0.00127 0.00227 0.00117
O4 0.00036 -0.00042 0.00206
O5 -0.00003 0.00084 0.00117
O6 -0.00262 0.00137 0.00304
O7 0.00036 0.00096 0.00049
O8 0.00089 -0.00039 -0.00187
O9 0.00052 0.00097 0.00020
O10 0.00046 0.00454 0.00039
O11 0.00014 0.00386 -0.00142
O12 -0.00042 -0.00137 -0.00009
O13 -0.00010 -0.13873 0.00468
O14 0.00155 0.00580 -0.00126
O15 0.01067 0.01059 0.00854
O16 -0.01132 0.01026 -0.01125
O17 0.01170 0.00799 -0.01297
O18 -0.00968 0.00998 0.01018
O19 -0.00123 -0.00344 -0.00043
O20 -0.00017 0.00091 -0.00047
O21 -0.01024 -0.00246 0.00803
O22 0.00860 -0.00195 -0.00558
O23 -0.00807 -0.00345 -0.00511
O24 0.01499 -0.00333 0.00541
O25 -0.00083 0.00089 0.00046
O26 0.00034 0.00064 -0.00308
O27 -0.00057 -0.00043 -0.00059
O28 -0.00039 0.00187 -0.00314
O29 -0.00035 0.00210 -0.00102
O30 0.00032 0.00009 -0.00163
O31 0.00010 -0.00011 -0.00297
O32 0.00077 0.00171 0.00397
O33 -0.00035 0.00278 0.00103
O34 0.00042 0.00111 0.00263
O35 -0.00047 0.00022 -0.00077
O36 0.00086 0.00435 0.00131
K1 -0.00008 -0.00078 -0.00116
K2 0.00025 -0.00159 -0.00027
K3 0.00016 0.00418 -0.00504
K4 -0.00106 0.00132 -0.00047
Ag1 -0.00024 0.00146 0.00086
Ag2 -0.00049 0.00171 -0.00094
Sb1 0.00020 -0.00191 -0.00453
Sb2 0.00119 -0.00397 -0.00474
Sb3 0.00032 -0.00368 -0.00230
Sb4 -0.00050 -0.00379 0.00004
Sb5 -0.00305 -0.01042 0.00404
Sb6 -0.00098 -0.01546 -0.00515
Sb7 -0.04987 0.05884 0.00294
Sb8 0.05026 0.05708 0.00542
Sb9 -0.00096 -0.00336 0.00288
Sb10 -0.00080 -0.00076 0.00239
Sb11 -0.00090 -0.00160 0.00159
Sb12 0.00207 -0.00314 0.00013
Hg1 0.00049 -0.00014 -0.00184
Hg2 -0.00182 0.00511 0.00071
Hg3 0.00082 0.00088 0.00135
Hg4 -0.00056 0.00109 0.00150
Tl1 -0.00022 -0.00381 -0.00027
Tl2 0.00075 0.00136 -0.00302

O13 moved by 0.00003 -0.01500 0.00000; energy -197997.698344
O1 0.00003 -0.00041 -0.00122
O2 0.00025 -0.00062 -0.00229
O3 -0.00191 -0.00304 -0.00277
O4 0.00024 -0.00079 -0.00102
O5 -0.00092 0.00035 -0.00123
O6 -0.00242 -0.00225 -0.00064
O7 0.00045 -0.00142 -0.00017
O8 0.00068 -0.00085 0.00470
O9 0.00040 0.00029 0.00097
O10 -0.00124 -0.00352 0.00127
O11 0.00146 -0.00342 0.00189
O12 -0.00044 -0.00166 0.00004
O13 -0.00016 0.14267 -0.00495
O14 -0.00024 -0.00581 0.00081
O15 -0.00992 -0.01005 -0.00972
O16 0.01126 -0.00927 0.01100
O17 -0.01172 -0.00993 0.01143
O18 0.01059 -0.00901 -0.00768
O19 -0.00076 0.00114 0.00016
O20 0.00009 -0.00074 0.00095
O21 0.01411 0.00353 -0.00511
O22 -0.00741 0.00337 0.00566
O23 0.01049 0.00056 0.00701
O24 -0.01186 0.00402 -0.00770
O25 -0.00056 -0.00056 -0.00012
O26 0.00061 0.00094 0.00343
O27 0.00035 0.00021 0.00179
O28 0.00002 -0.00128 0.00034
O29 -0.00044 -0.00225 0.00187
O30 -0.00031 0.00045 0.00095
O31 0.00003 -0.00304 0.00010
O32 0.00098 -0.00020 -0.00485
O33 0.00089 -0.00467 -0.00262
O34 -0.00019 0.00125 0.00065
O35 0.00001 -0.00006 -0.00309
O36 -0.00078 -0.00446 -0.00049
K1 -0.00004 0.00208 -0.00012
K2 0.00003 0.00230 -0.00059
K3 -0.00013 -0.00440 0.00588
K4 -0.00055 -0.00211 0.00066
Ag1 -0.00030 -0.00232 -0.00134
Ag2 -0.00211 -0.00257 -0.00135
Sb1 0.00092 0.00088 0.00464
Sb2 0.00156 0.00618 0.00121
Sb3 0.00101 0.00224 0.00099
Sb4 -0.00187 0.00398 0.00184
Sb5 -0.00053 0.01470 -0.00720
Sb6 -0.00145 0.01571 0.00755
Sb7 0.05066 -0.06280 -0.00282
Sb8 -0.04964 -0.06144 -0.00208
Sb9 -0.00144 0.00284 -0.00353
Sb10 -0.00085 0.00109 -0.00397
Sb11 -0.00054 0.00348 0.00058
Sb12 0.00143 0.00251 0.00016
Hg1 0.00086 -0.00042 0.00123
Hg2 -0.00019 -0.00287 0.00018
Hg3 0.00080 0.00097 -0.00160
Hg4 -0.00066 0.00082 -0.00139
Tl1 0.00206 0.00193 0.00086
Tl2 -0.00067 -0.00223 0.00083

O13 moved by -0.00431 -0.00611 0.01300; energy -197997.698504
O1 -0.00017 0.00035 -0.00047
O2 -0.00069 0.00032 0.00295
O3 -0.00145 -0.00086 -0.00157
O4 0.00062 -0.00037 0.00180
O5 -0.00004 0.00112 0.00080
O6 -0.00259 0.00072 0.00078
O7 0.00055 0.00001 0.00052
O8 0.00137 -0.00133 0.00460
O9 0.00017 0.00071 0.00230
O10 -0.00056 -0.00261 0.00156
O11 0.00118 -0.00152 0.00073
O12 -0.00015 -0.00157 0.00172
O13 0.11563 0.06359 -0.07266
O14 0.00146 -0.00121 -0.00390
O15 0.00361 0.00217 -0.00541
O16 0.01151 -0.00754 0.00281
O17 -0.01199 -0.01915 0.01062
O18 -0.00128 0.01184 0.00277
O19 -0.00606 0.00010 -0.00365
O20 -0.00136 -0.00066 -0.00497
O21 -0.01617 0.00856 0.00661
O22 -0.02548 -0.00764 0.00957
O23 0.00705 -0.00066 -0.00036
O24 0.00083 -0.00077 -0.00846
O25 -0.00118 -0.00043 0.00134
O26 -0.00037 -0.00016 0.00563
O27 0.00020 -0.00028 0.00284
O28 -0.00005 -0.00154 -0.00104
O29 -0.00120 -0.00331 0.00210
O30 -0.00044 0.00001 0.00164
O31 0.00059 -0.00352 0.00171
O32 0.00148 0.00159 0.00121
O33 0.00059 -0.00019 -0.00015
O34 0.00072 0.00073 0.00317
O35 -0.00065 -0.00012 -0.00028
O36 -0.00004 -0.00058 0.00024
K1 0.00072 0.00058 -0.00018
K2 0.00012 0.00105 0.00052
K3 -0.00180 -0.00450 0.01021
K4 -0.00174 -0.00149 -0.00214
Ag1 -0.00187 0.00273 0.00450
Ag2 -0.00155 -0.00118 -0.00193
Sb1 0.00007 -0.00188 -0.00275
Sb2 0.00819 -0.00483 0.00055
Sb3 0.00102 -0.00018 -0.00322
Sb4 -0.00150 0.00055 -0.00028
Sb5 -0.00688 0.01327 -0.00294
Sb6 -0.00754 -0.00379 0.00250
Sb7 -0.00822 -0.01415 0.02567
Sb8 -0.06342 -0.03880 0.02600
Sb9 0.00675 0.01042 -0.00137
Sb10 -0.00082 0.00231 -0.00659
Sb11 -0.00112 0.00305 -0.00178
Sb12 0.00218 0.00199 -0.00441
Hg1 0.00008 -0.00138 -0.00134
Hg2 -0.00143 -0.00007 -0.00364
Hg3 0.00289 0.00113 -0.00082
Hg4 -0.00081 0.00088 -0.00217
Tl1 0.00101 0.00006 0.00270
Tl2 0.00003 -0.00159 -0.00423

O13 moved by 0.00431 0.00611 -0.01300; energy -197997.698527
O1 0.00020 0.00094 -0.00121
O2 0.00105 -0.00128 -0.00001
O3 -0.00170 0.00011 0.00000
O4 -0.00002 -0.00083 -0.00076
O5 -0.00091 0.00007 -0.00086
O6 -0.00247 -0.00162 0.00162
O7 0.00025 -0.00047 -0.00021
O8 0.00019 0.00008 -0.00178
O9 0.00075 0.00055 -0.00112
O10 -0.00022 0.00367 0.00010
O11 0.00042 0.00195 -0.00025
O12 -0.00070 -0.00144 -0.00176
O13 -0.11920 -0.05992 0.07088
O14 -0.00015 0.00121 0.00348
O15 -0.00320 -0.00179 0.00400
O16 -0.01148 0.00847 -0.00283
O17 0.01205 0.01766 -0.01228
O18 0.00248 -0.01096 -0.00053
O19 0.00410 -0.00241 0.00338
O20 0.00128 0.00079 0.00542
O21 0.02037 -0.00778 -0.00386
O22 0.02611 0.00887 -0.00927
O23 -0.00463 -0.00231 0.00223
O24 0.00249 0.00144 0.00623
O25 -0.00021 0.00074 -0.00100
O26 0.00132 0.00173 -0.00522
O27 -0.00042 0.00006 -0.00162
O28 -0.00032 0.00210 -0.00177
O29 0.00041 0.00312 -0.00124
O30 0.00044 0.00052 -0.00233
O31 -0.00046 0.00033 -0.00456
O32 0.00027 -0.00008 -0.00212
O33 -0.00005 -0.00173 -0.00146
O34 -0.00049 0.00163 0.00011
O35 0.00019 0.00027 -0.00358
O36 0.00011 0.00045 0.00055
K1 -0.00084 0.00072 -0.00110
K2 0.00016 -0.00033 -0.00137
K3 0.00182 0.00378 -0.00888
K4 0.00012 0.00067 0.00231
Ag1 0.00133 -0.00348 -0.00464
Ag2 -0.00105 0.00032 -0.00037
Sb1 0.00105 0.00086 0.00286
Sb2 -0.00552 0.00708 -0.00404
Sb3 0.00030 -0.00127 0.00191
Sb4 -0.00087 -0.00039 0.00213
Sb5 0.00344 -0.00901 -0.00028
Sb6 0.00510 0.00418 -0.00001
Sb7 0.01156 0.01023 -0.02563
Sb8 0.06464 0.03534 -0.02167
Sb9 -0.00912 -0.01086 0.00071
Sb10 -0.00082 -0.00198 0.00499
Sb11 -0.00032 -0.00112 0.00396
Sb12 0.00132 -0.00257 0.00469
Hg1 0.00128 0.00082 0.00072
Hg2 -0.00055 0.00233 0.00456
Hg3 -0.00134 0.00072 0.00057
Hg4 -0.00040 0.00103 0.00226
Tl1 0.00082 -0.00191 -0.00212
Tl2 0.00004 0.00070 0.00205

O14 moved by 0.01500 0.00000 0.00000; energy -197997.698937
O1 0.00377 0.00064 -0.00085
O2 0.00035 -0.00043 0.00130
O3 -0.00127 -0.00186 -0.00018
O4 0.00013 -0.00047 0.00009
O5 -0.00056 0.00047 0.00006
O6 -0.00110 0.00017 0.00082
O7 -0.00222 -0.00039 -0.00018
O8 -0.00044 -0.00052 0.00136
O9 0.00019 0.00096 0.00227
O10 0.00350 0.00731 -0.01684
O11 0.00409 -0.00610 0.01652
O12 -0.00084 -0.00177 -0.00187
O13 -0.00390 0.00241 0.00001
O14 -0.06550 0.00019 0.00093
O15 0.00297 -0.01203 0.00722
O16 0.00460 0.01339 0.00920
O17 0.00304 -0.01195 -0.00916
O18 0.00461 0.01437 -0.00776
O19 0.00359 -0.00088 -0.00015
O20 0.00222 -0.00148 0.00043
O21 0.00328 -0.00060 0.00144
O22 0.00168 0.00245 -0.00007
O23 0.00269 -0.00304 0.00110
O24 0.00231 0.00189 -0.00104
O25 0.00288 0.00005 -0.00002
O26 0.00076 0.00085 0.00021
O27 0.00001 -0.00026 0.00049
O28 0.00098 0.00087 -0.00124
O29 0.00036 -0.00156 -0.00015
O30 0.00011 0.00039 -0.00033
O31 -0.00214 -0.00160 -0.00141
O32 -0.00039 0.00074 -0.00080
O33 0.00397 -0.00738 -0.01684
O34 -0.00019 0.00071 0.00328
O35 -0.00057 0.00055 -0.00385
O36 0.00310 0.00660 0.01679
K1 -0.00577 0.00048 -0.00086
K2 0.00341 0.00076 -0.00036
K3 0.00072 -0.00008 -0.00016
K4 -0.00083 -0.00014 -0.00062
Ag1 0.00052 -0.00059 0.00022
Ag2 -0.00164 -0.00090 -0.00236
Sb1 0.00183 -0.00052 0.00032
Sb2 -0.00186 0.00149 -0.00232
Sb3 -0.00074 -0.00509 0.00435
Sb4 -0.00233 0.00482 -0.00390
Sb5 0.02202 0.00087 -0.00583
Sb6 0.02383 -0.00117 0.00383
Sb7 -0.00096 -0.01198 -0.00111
Sb8 -0.00338 0.00585 0.00294
Sb9 -0.00477 0.00043 -0.00009
Sb10 0.00014 0.00017 -0.00068
Sb11 -0.00242 -0.00290 -0.00294
Sb12 0.00054 0.00403 0.00526
Hg1 0.00062 -0.00006 0.00002
Hg2 -0.00099 0.00159 0.00241
Hg3 -0.00383 0.00090 -0.00020
Hg4 -0.00051 0.00098 0.00003
Tl1 0.00063 -0.00045 0.00055
Tl2 -0.00027 -0.00119 0.00066

O14 moved by -0.01500 0.00000 0.00000; energy -197997.698915
O1 -0.00375 0.00064 -0.00084
O2 -0.00001 -0.00053 0.00164
O3 -0.00189 0.00110 -0.00142
O4 0.00048 -0.00073 0.00095
O5 -0.00039 0.00072 -0.00012
O6 -0.00397 -0.00106 0.00159
O7 0.00303 -0.00007 0.00048
O8 0.00201 -0.00070 0.00152
O9 0.00073 0.00028 -0.00111
O10 -0.00419 -0.00620 0.01825
O11 -0.00257 0.00662 -0.01621
O12 -0.00001 -0.00126 0.00181
O13 0.00339 0.00063 -0.00026
O14 0.06735 -0.00151 -0.00144
O15 -0.00247 0.01230 -0.00853
O16 -0.00438 -0.01267 -0.00933
O17 -0.00334 0.00978 0.00775
O18 -0.00346 -0.01370 0.01017
O19 -0.00557 -0.00139 -0.00016
O20 -0.00233 0.00164 0.00003
O21 0.00056 0.00159 0.00152
O22 -0.00052 -0.00109 0.00009
O23 -0.00023 0.00009 0.00074
O24 0.00083 -0.00128 -0.00122
O25 -0.00427 0.00027 0.00037
O26 0.00019 0.00072 0.00017
O27 -0.00022 0.00004 0.00072
O28 -0.00137 -0.00029 -0.00157
O29 -0.00115 0.00140 0.00102
O30 -0.00010 0.00015 -0.00036
O31 0.00227 -0.00154 -0.00145
O32 0.00214 0.00080 -0.00014
O33 -0.00351 0.00558 0.01542
O34 0.00042 0.00165 0.00001
O35 0.00011 -0.00040 0.00000
O36 -0.00297 -0.00662 -0.01576
K1 0.00565 0.00083 -0.00047
K2 -0.00353 0.00029 -0.00051
K3 -0.00068 0.00007 0.00056
K4 -0.00078 -0.00066 0.00081
Ag1 -0.00104 0.00000 -0.00031
Ag2 -0.00095 0.00003 0.00008
Sb1 -0.00071 -0.00050 -0.00021
Sb2 0.00463 0.00077 -0.00116
Sb3 0.00206 0.00365 -0.00567
Sb4 -0.00004 -0.00462 0.00577
Sb5 -0.02565 0.00400 0.00366
Sb6 -0.02629 0.00199 -0.00232
Sb7 0.00361 0.00842 0.00127
Sb8 0.00236 -0.00972 0.00044
Sb9 0.00237 -0.00086 -0.00061
Sb10 -0.00179 0.00017 -0.00092
Sb11 0.00099 0.00479 0.00512
Sb12 0.00295 -0.00465 -0.00498
Hg1 0.00074 -0.00051 -0.00062
Hg2 -0.00101 0.00065 -0.00151
Hg3 0.00545 0.00095 -0.00005
Hg4 -0.00071 0.00092 0.00008
Tl1 0.00119 -0.00137 0.00001
Tl2 0.00034 0.00032 -0.00285

O14 moved by -0.00003 0.01500 0.00000; energy -197997.698383
O1 0.00034 0.00022 -0.00233
O2 0.00044 0.00071 0.00122
O3 -0.00171 0.00063 -0.00202
O4 0.00012 0.00005 -0.00189
O5 -0.00074 0.00117 -0.00136
O6 -0.00001 0.00018 -0.00336
O7 0.00006 0.00031 -0.00155
O8 0.00068 -0.00128 0.00548
O9 0.00100 -0.00037 -0.00113
O10 0.00544 -0.00003 -0.00957
O11 -0.00519 -0.00061 -0.01021
O12 -0.00099 -0.00222 -0.00181
O13 -0.00070 0.00734 0.00107
O14 0.00163 -0.13912 -0.00160
O15 -0.00988 0.01150 -0.01183
O16 0.01128 0.01165 0.01328
O17 -0.00934 0.00922 0.01232
O18 0.01177 0.01186 -0.01097
O19 -0.00073 0.00089 0.00025
O20 0.00378 0.00471 0.00099
O21 0.00105 0.00606 0.00238
O22 0.00237 0.00561 -0.00089
O23 -0.00011 0.00405 0.00038
O24 0.00306 0.00527 0.00003
O25 -0.00038 0.00003 0.00118
O26 0.00056 0.00189 0.00001
O27 0.00017 0.00054 0.00190
O28 0.00103 0.00095 0.00145
O29 -0.00047 0.00095 0.00160
O30 -0.00011 0.00084 0.00125
O31 -0.00017 -0.00083 0.00028
O32 0.00094 -0.00013 -0.00537
O33 -0.00557 -0.00132 0.00934
O34 -0.00029 0.00039 0.00312
O35 0.00031 -0.00074 -0.00075
O36 0.00587 0.00018 0.01121
K1 0.00019 0.00378 0.00015
K2 -0.00304 0.00360 -0.00071
K3 0.00060 -0.00183 -0.00060
K4 -0.00064 -0.00132 0.00160
Ag1 0.00067 -0.00295 0.00030
Ag2 -0.00182 -0.00166 -0.00292
Sb1 0.00059 0.00049 0.00219
Sb2 -0.00044 -0.00622 -0.00024
Sb3 0.00131 -0.00110 0.00474
Sb4 -0.00147 -0.00118 0.00520
Sb5 -0.00206 0.05282 0.04498
Sb6 -0.00208 0.05299 -0.04096
Sb7 -0.00300 -0.01834 -0.00172
Sb8 0.00401 -0.01918 -0.00153
Sb9 -0.00242 -0.00742 -0.00264
Sb10 -0.00105 0.00128 -0.00180
Sb11 -0.00034 -0.00017 -0.00300
Sb12 0.00155 -0.00200 -0.00351
Hg1 0.00041 -0.00106 0.00018
Hg2 -0.00101 -0.00127 -0.00187
Hg3 0.00058 0.00335 -0.00266
Hg4 -0.00062 0.00068 -0.00143
Tl1 -0.00531 0.00748 0.00188
Tl2 -0.00011 -0.00131 0.00221

O14 moved by 0.00003 -0.01500 0.00000; energy -197997.698392
O1 -0.00031 0.00105 0.00065
O2 -0.00010 -0.00166 0.00170
O3 -0.00144 -0.00143 0.00042
O4 0.00048 -0.00125 0.00292
O5 -0.00021 0.00002 0.00129
O6 -0.00505 -0.00112 0.00573
O7 0.00075 -0.00081 0.00186
O8 0.00089 0.00006 -0.00261
O9 -0.00007 0.00162 0.00231
O10 -0.00617 0.00098 0.01126
O11 0.00673 0.00099 0.01072
O12 0.00014 -0.00080 0.00177
O13 0.00018 -0.00427 -0.00130
O14 -0.00028 0.13728 0.00105
O15 0.01058 -0.01117 0.01070
O16 -0.01128 -0.01085 -0.01359
O17 0.00922 -0.01134 -0.01390
O18 -0.01082 -0.01107 0.01354
O19 -0.00125 -0.00314 -0.00054
O20 -0.00381 -0.00455 -0.00052
O21 0.00280 -0.00504 0.00057
O22 -0.00121 -0.00423 0.00092
O23 0.00257 -0.00699 0.00148
O24 0.00009 -0.00465 -0.00229
O25 -0.00099 0.00029 -0.00085
O26 0.00039 -0.00032 0.00037
O27 -0.00038 -0.00076 -0.00070
O28 -0.00143 -0.00041 -0.00424
O29 -0.00030 -0.00114 -0.00073
O30 0.00012 -0.00030 -0.00194
O31 0.00030 -0.00234 -0.00316
O32 0.00081 0.00167 0.00443
O33 0.00607 -0.00063 -0.01097
O34 0.00052 0.00197 0.00015
O35 -0.00077 0.00090 -0.00312
O36 -0.00575 -0.00034 -0.01042
K1 -0.00030 -0.00250 -0.00142
K2 0.00296 -0.00269 -0.00016
K3 -0.00055 0.00182 0.00098
K4 -0.00096 0.00052 -0.00142
Ag1 -0.00117 0.00234 -0.00034
Ag2 -0.00078 0.00079 0.00065
Sb1 0.00053 -0.00153 -0.00206
Sb2 0.00318 0.00850 -0.00321
Sb3 0.00003 -0.00028 -0.00612
Sb4 -0.00092 0.00143 -0.00338
Sb5 -0.00148 -0.04779 -0.04962
Sb6 -0.00034 -0.05210 0.04495
Sb7 0.00573 0.01477 0.00186
Sb8 -0.00510 0.01530 0.00491
Sb9 -0.00001 0.00701 0.00190
Sb10 -0.00060 -0.00095 0.00020
Sb11 -0.00106 0.00211 0.00525
Sb12 0.00191 0.00143 0.00385
Hg1 0.00094 0.00050 -0.00077
Hg2 -0.00099 0.00351 0.00277
Hg3 0.00103 -0.00153 0.00239
Hg4 -0.00060 0.00123 0.00154
Tl1 0.00737 -0.00855 -0.00135
Tl2 0.00018 0.00044 -0.00440

O14 moved by -0.00431 -0.00611 0.01300; energy -197997.696632
O1 -0.00071 -0.00241 0.00312
O2 0.00023 -0.00149 0.00482
O3 -0.00013 -0.00435 -0.00195
O4 -0.00024 -0.00387 0.00604
O5 0.00107 -0.00263 0.00401
O6 -0.00458 -0.00504 0.00052
O7 0.00126 -0.00449 0.00345
O8 0.00072 0.00444 0.00809
O9 -0.00096 0.00235 0.00675
O10 -0.01986 -0.01621 0.03716
O11 0.01816 -0.01264 0.02782
O12 0.00113 -0.00061 0.00712
O13 0.00071 -0.00201 -0.00487
O14 0.02020 0.05962 -0.39648
O15 0.01524 -0.01994 -0.00269
O16 0.00688 0.01072 -0.01180
O17 -0.00825 0.01509 -0.00633
O18 -0.01817 -0.02792 0.00521
O19 -0.00206 -0.00130 -0.00647
O20 -0.00259 -0.00176 -0.00504
O21 0.00112 0.00043 -0.00010
O22 -0.00206 -0.00440 -0.00068
O23 0.00292 -0.00612 -0.00007
O24 0.00170 -0.00036 -0.00301
O25 -0.00202 0.00329 0.00400
O26 0.00033 0.00053 0.00438
O27 -0.00066 0.00270 0.00423
O28 -0.00015 0.00392 -0.00502
O29 -0.00249 0.00400 -0.00103
O30 0.00053 0.00292 0.00297
O31 0.00076 0.00237 0.00284
O32 0.00073 -0.00253 0.01163
O33 -0.01492 0.01694 0.02819
O34 0.00035 -0.00003 0.00748
O35 0.00029 -0.00088 0.00461
O36 0.01382 0.01572 0.02090
K1 0.00105 0.00007 0.00086
K2 0.00032 -0.00095 0.00623
K3 -0.00058 0.00083 0.00086
K4 -0.00121 0.00133 -0.00274
Ag1 -0.00061 0.00178 0.00022
Ag2 -0.00160 -0.00141 -0.00225
Sb1 -0.00054 0.00238 -0.01080
Sb2 0.00258 0.00593 -0.00032
Sb3 0.00172 0.01502 -0.01789
Sb4 -0.00186 0.01425 -0.01276
Sb5 -0.00957 0.01620 0.11649
Sb6 -0.00715 -0.06067 0.15008
Sb7 0.00456 0.00957 0.02525
Sb8 -0.00280 0.00560 0.02628
Sb9 0.00072 0.00152 0.00213
Sb10 -0.00066 -0.00400 -0.00951
Sb11 -0.00189 -0.01225 -0.01120
Sb12 0.00348 -0.01561 -0.01487
Hg1 -0.00004 0.00157 -0.00360
Hg2 -0.00044 -0.00107 -0.00187
Hg3 0.00218 -0.00249 0.00109
Hg4 -0.00074 -0.00070 -0.00336
Tl1 0.00380 -0.00355 0.00942
Tl2 0.00104 0.00255 -0.00760

O14 moved by 0.00431 0.00611 -0.01300; energy -197997.696697
O1 0.00079 0.00370 -0.00483
O2 0.00011 0.00054 -0.00184
O3 -0.00302 0.00361 0.00040
O4 0.00084 0.00266 -0.00497
O5 -0.00201 0.00383 -0.00406
O6 -0.00051 0.00420 0.00198
O7 -0.00048 0.00405 -0.00315
O8 0.00084 -0.00567 -0.00515
O9 0.00190 -0.00112 -0.00559
O10 0.01983 0.01754 -0.03646
O11 -0.01702 0.01315 -0.02769
O12 -0.00199 -0.00244 -0.00721
O13 -0.00121 0.00502 0.00457
O14 -0.01932 -0.05034 0.38799
O15 -0.01441 0.02005 0.00114
O16 -0.00646 -0.00953 0.01192
O17 0.00785 -0.01702 0.00515
O18 0.01877 0.02804 -0.00281
O19 0.00007 -0.00095 0.00610
O20 0.00249 0.00187 0.00546
O21 0.00270 0.00057 0.00305
O22 0.00319 0.00571 0.00069
O23 -0.00046 0.00313 0.00190
O24 0.00147 0.00100 0.00074
O25 0.00060 -0.00295 -0.00361
O26 0.00062 0.00104 -0.00399
O27 0.00046 -0.00291 -0.00299
O28 -0.00021 -0.00330 0.00218
O29 0.00168 -0.00410 0.00185
O30 -0.00053 -0.00237 -0.00363
O31 -0.00061 -0.00547 -0.00566
O32 0.00103 0.00405 -0.01256
O33 0.01492 -0.01834 -0.02909
O34 -0.00011 0.00238 -0.00415
O35 -0.00074 0.00102 -0.00838
O36 -0.01337 -0.01552 -0.01988
K1 -0.00113 0.00122 -0.00210
K2 0.00000 0.00164 -0.00705
K3 0.00062 -0.00084 -0.00046
K4 -0.00040 -0.00212 0.00292
Ag1 0.00008 -0.00237 -0.00032
Ag2 -0.00101 0.00053 -0.00008
Sb1 0.00164 -0.00341 0.01082
Sb2 0.00017 -0.00365 -0.00320
Sb3 -0.00040 -0.01657 0.01659
Sb4 -0.00052 -0.01409 0.01460
Sb5 0.00564 -0.01610 -0.12820
Sb6 0.00532 0.05522 -0.13122
Sb7 -0.00191 -0.01311 -0.02473
Sb8 0.00179 -0.00948 -0.02270
Sb9 -0.00311 -0.00193 -0.00275
Sb10 -0.00097 0.00437 0.00788
Sb11 0.00048 0.01407 0.01330
Sb12 0.00002 0.01484 0.01502
Hg1 0.00139 -0.00215 0.00297
Hg2 -0.00156 0.00329 0.00272
Hg3 -0.00059 0.00436 -0.00137
Hg4 -0.00047 0.00261 0.00343
Tl1 -0.00179 0.00192 -0.00887
Tl2 -0.00095 -0.00341 0.00537

O15 moved by 0.01500 0.00000 0.00000; energy -197997.698003
O1 0.00011 0.00098 -0.00078
O2 0.00015 -0.00087 0.00041
O3 -0.00110 -0.00113 -0.00144
O4 0.00203 0.00107 -0.00106
O5 -0.00147 0.00136 -0.00122
O6 -0.00314 -0.00108 0.00086
O7 0.00044 -0.00026 0.00009
O8 0.00041 -0.00008 0.00054
O9 0.00023 0.00139 0.00129
O10 -0.00160 0.00050 0.00210
O11 0.00205 -0.00048 0.00239
O12 -0.00012 -0.00081 0.00070
O13 -0.00314 0.01179 0.00765
O14 0.00341 -0.01014 0.01285
O15 -0.18894 0.11078 0.04876
O16 0.00436 0.00269 0.00148
O17 -0.00711 0.00262 -0.00479
O18 0.03204 0.00458 0.00659
O19 0.02882 -0.00748 -0.01482
O20 0.00069 -0.00158 -0.00173
O21 0.00096 -0.00110 -0.00105
O22 0.00458 0.00290 0.00021
O23 0.00864 -0.02497 0.00311
O24 0.00348 -0.00200 -0.00263
O25 -0.00056 0.00037 0.00098
O26 0.00122 0.00064 0.00240
O27 0.00008 -0.00080 0.00036
O28 -0.00170 -0.00394 0.00020
O29 0.00033 -0.00090 0.00058
O30 -0.00010 -0.00021 -0.00048
O31 -0.00023 -0.00249 -0.00196
O32 0.00446 -0.00524 -0.01805
O33 0.00643 -0.00535 -0.00195
O34 -0.00122 -0.00013 0.00084
O35 0.00115 -0.00187 -0.00279
O36 -0.00489 -0.00353 -0.00238
K1 0.01123 0.00876 -0.00284
K2 -0.00126 0.00070 -0.00005
K3 0.00085 -0.00075 0.00049
K4 0.00175 -0.00190 -0.00132
Ag1 -0.00031 -0.00048 -0.00057
Ag2 -0.00135 -0.00028 -0.00090
Sb1 0.00190 0.00311 0.00911
Sb2 0.00125 0.00299 0.00067
Sb3 0.00069 -0.00161 -0.00033
Sb4 -0.00144 0.00003 0.00059
Sb5 0.00147 -0.00528 -0.01210
Sb6 0.09160 -0.05933 -0.01366
Sb7 -0.01860 -0.00917 -0.01447
Sb8 0.03160 -0.01617 -0.00643
Sb9 -0.01016 0.00665 -0.00266
Sb10 -0.00089 -0.00010 -0.00181
Sb11 0.00144 0.00464 0.00255
Sb12 -0.00008 0.00227 0.00046
Hg1 0.00093 0.00017 -0.00022
Hg2 -0.00079 0.00180 0.00155
Hg3 0.00036 -0.00124 0.00383
Hg4 -0.00054 0.00121 0.00104
Tl1 0.00299 0.00129 0.00029
Tl2 -0.00335 -0.00256 -0.00052

O15 moved by -0.01500 0.00000 0.00000; energy -197997.697970
O1 -0.00008 0.00030 -0.00090
O2 0.00020 -0.00008 0.00255
O3 -0.00206 0.00037 -0.00014
O4 -0.00144 -0.00229 0.00215
O5 0.00054 -0.00019 0.00117
O6 -0.00192 0.00019 0.00156
O7 0.00037 -0.00021 0.00022
O8 0.00118 -0.00117 0.00232
O9 0.00069 -0.00014 -0.00014
O10 0.00082 0.00051 -0.00043
O11 -0.00046 0.00092 -0.00193
O12 -0.00073 -0.00223 -0.00073
O13 0.00289 -0.00879 -0.00789
O14 -0.00203 0.01031 -0.01355
O15 0.19445 -0.11777 -0.05257
O16 -0.00409 -0.00181 -0.00156
O17 0.00682 -0.00470 0.00373
O18 -0.03187 -0.00385 -0.00438
O19 -0.03040 0.00512 0.01409
O20 -0.00078 0.00174 0.00218
O21 0.00285 0.00214 0.00406
O22 -0.00345 -0.00160 -0.00018
O23 -0.00637 0.02192 -0.00125
O24 -0.00030 0.00258 0.00036
O25 -0.00083 -0.00003 -0.00062
O26 -0.00029 0.00094 -0.00204
O27 -0.00030 0.00059 0.00086
O28 0.00132 0.00454 -0.00301
O29 -0.00111 0.00075 0.00027
O30 0.00011 0.00076 -0.00020
O31 0.00037 -0.00064 -0.00089
O32 -0.00279 0.00681 0.01762
O33 -0.00584 0.00345 0.00036
O34 0.00147 0.00250 0.00245
O35 -0.00163 0.00206 -0.00105
O36 0.00508 0.00351 0.00320
K1 -0.01047 -0.00677 0.00158
K2 0.00154 0.00000 -0.00079
K3 -0.00082 0.00072 -0.00008
K4 -0.00336 0.00115 0.00148
Ag1 -0.00021 -0.00013 0.00046
Ag2 -0.00124 -0.00060 -0.00139
Sb1 -0.00081 -0.00418 -0.00909
Sb2 0.00152 -0.00074 -0.00418
Sb3 0.00064 0.00019 -0.00102
Sb4 -0.00093 0.00017 0.00129
Sb5 -0.00518 0.00967 0.00892
Sb6 -0.09935 0.06625 0.01842
Sb7 0.02116 0.00594 0.01482
Sb8 -0.03278 0.01225 0.00980
Sb9 0.00784 -0.00712 0.00201
Sb10 -0.00074 0.00044 0.00020
Sb11 -0.00285 -0.00279 -0.00039
Sb12 0.00358 -0.00296 -0.00022
Hg1 0.00042 -0.00074 -0.00040
Hg2 -0.00121 0.00042 -0.00070
Hg3 0.00131 0.00307 -0.00406
Hg4 -0.00068 0.00069 -0.00094
Tl1 -0.00116 -0.00318 0.00028
Tl2 0.00343 0.00172 -0.00174

O15 moved by -0.00003 0.01500 0.00000; energy -197997.697520
O1 0.00009 0.00049 -0.00112
O2 0.00018 0.00010 0.00484
O3 -0.00221 0.00156 0.00037
O4 -0.00143 -0.00235 0.00323
O5 0.00076 -0.00102 0.00137
O6 -0.00136 0.00118 0.00190
O7 0.00014 0.00016 0.00010
O8 0.00111 -0.00133 0.00288
O9 0.00042 0.00028 -0.00157
O10 0.00100 0.00085 -0.00145
O11 -0.00107 0.00133 -0.00366
O12 -0.00106 -0.00260 -0.00086
O13 0.01762 0.01176 0.01288
O14 -0.01164 0.01143 -0.02224
O15 0.11666 -0.25381 -0.11800
O16 -0.00269 -0.00518 0.00120
O17 0.00353 -0.01163 0.00389
O18 -0.00433 -0.01319 -0.00501
O19 -0.01550 -0.00394 0.00632
O20 -0.00114 0.00459 0.00324
O21 0.00077 0.00424 0.00844
O22 -0.00118 -0.00018 -0.00137
O23 -0.02112 0.03706 -0.00208
O24 0.00420 0.00264 0.00255
O25 0.00146 0.00246 0.00213
O26 -0.00099 0.00192 -0.00454
O27 -0.00075 0.00177 0.00165
O28 0.00389 0.01163 -0.00561
O29 -0.00124 0.00355 -0.00079
O30 0.00039 0.00206 0.00062
O31 -0.00179 0.00239 0.00119
O32 -0.00564 0.00031 0.01660
O33 -0.00369 0.00356 0.00136
O34 0.00078 0.00098 0.00623
O35 -0.00116 0.00123 0.00039
O36 0.00304 0.03305 0.01896
K1 0.00635 0.01010 0.00034
K2 0.00112 -0.00179 0.00038
K3 -0.00167 -0.00394 0.00201
K4 -0.00142 0.00586 -0.00045
Ag1 -0.00011 -0.00311 -0.00267
Ag2 -0.00129 -0.00047 -0.00247
Sb1 -0.00019 -0.00290 -0.01121
Sb2 0.00126 -0.00381 -0.00675
Sb3 0.00070 -0.00046 -0.00092
Sb4 -0.00103 -0.00050 0.00210
Sb5 -0.00448 0.01571 0.01363
Sb6 -0.06088 0.08367 0.02071
Sb7 -0.00428 0.01025 0.00417
Sb8 -0.01772 0.08362 0.05993
Sb9 0.01128 -0.01762 0.00639
Sb10 -0.00019 -0.00134 0.00092
Sb11 -0.00557 -0.01364 -0.01171
Sb12 0.00279 -0.00680 -0.00246
Hg1 -0.00005 -0.00028 -0.00169
Hg2 -0.00142 0.00079 -0.00203
Hg3 0.00116 0.00320 -0.00260
Hg4 -0.00078 0.00019 -0.00166
Tl1 -0.00187 -0.00684 0.00247
Tl2 0.00228 0.00279 -0.00049

O15 moved by 0.00003 -0.01500 0.00000; energy -197997.697512
O1 -0.00007 0.00079 -0.00056
O2 0.00016 -0.00106 -0.00190
O3 -0.00094 -0.00233 -0.00197
O4 0.00202 0.00114 -0.00220
O5 -0.00171 0.00220 -0.00143
O6 -0.00371 -0.00208 0.00049
O7 0.00068 -0.00063 0.00020
O8 0.00048 0.00007 -0.00003
O9 0.00051 0.00098 0.00274
O10 -0.00177 0.00017 0.00311
O11 0.00266 -0.00088 0.00411
O12 0.00021 -0.00042 0.00082
O13 -0.01850 -0.00891 -0.01338
O14 0.01271 -0.01124 0.02137
O15 -0.11262 0.25468 0.12083
O16 0.00290 0.00605 -0.00122
O17 -0.00383 0.00968 -0.00501
O18 0.00567 0.01398 0.00731
O19 0.01355 0.00185 -0.00662
O20 0.00107 -0.00448 -0.00286
O21 0.00304 -0.00318 -0.00545
O22 0.00238 0.00160 0.00139
O23 0.02413 -0.04119 0.00406
O24 -0.00108 -0.00202 -0.00482
O25 -0.00279 -0.00215 -0.00177
O26 0.00196 -0.00033 0.00500
O27 0.00054 -0.00198 -0.00042
O28 -0.00427 -0.01106 0.00283
O29 0.00047 -0.00372 0.00165
O30 -0.00038 -0.00152 -0.00129
O31 0.00186 -0.00550 -0.00400
O32 0.00734 0.00104 -0.01739
O33 0.00428 -0.00552 -0.00298
O34 -0.00055 0.00135 -0.00290
O35 0.00071 -0.00109 -0.00423
O36 -0.00285 -0.03221 -0.01775
K1 -0.00610 -0.00861 -0.00156
K2 -0.00084 0.00252 -0.00124
K3 0.00173 0.00394 -0.00163
K4 -0.00015 -0.00678 0.00086
Ag1 -0.00042 0.00253 0.00260
Ag2 -0.00131 -0.00040 0.00018
Sb1 0.00133 0.00190 0.01134
Sb2 0.00149 0.00606 0.00330
Sb3 0.00063 -0.00098 -0.00038
Sb4 -0.00134 0.00069 -0.00021
Sb5 0.00082 -0.01128 -0.01681
Sb6 0.05223 -0.07892 -0.01623
Sb7 0.00700 -0.01396 -0.00410
Sb8 0.01876 -0.09218 -0.06319
Sb9 -0.01382 0.01725 -0.00710
Sb10 -0.00146 0.00168 -0.00256
Sb11 0.00411 0.01549 0.01374
Sb12 0.00071 0.00618 0.00272
Hg1 0.00140 -0.00028 0.00107
Hg2 -0.00057 0.00142 0.00290
Hg3 0.00048 -0.00135 0.00232
Hg4 -0.00044 0.00171 0.00174
Tl1 0.00371 0.00496 -0.00187
Tl2 -0.00221 -0.00368 -0.00167

O15 moved by -0.00431 -0.00611 0.01300; energy -197997.698557
O1 -0.00014 -0.00029 0.00029
O2 0.00025 0.00029 0.00360
O3 -0.00151 -0.00017 0.00015
O4 -0.00147 -0.00247 0.00501
O5 0.00124 0.00050 0.00348
O6 -0.00263 -0.00032 0.00224
O7 0.00057 -0.00052 0.00132
O8 0.00209 -0.00178 0.00621
O9 0.00167 -0.00122 0.00370
O10 -0.00110 -0.00234 0.00310
O11 0.00192 -0.00143 0.00243
O12 -0.00048 -0.00264 0.00150
O13 0.00252 0.00230 -0.00557
O14 0.01159 -0.01135 0.00067
O15 0.05211 -0.03100 -0.12999
O16 0.00058 0.00094 -0.00029
O17 0.00143 0.00164 0.02278
O18 -0.01182 -0.00052 -0.00771
O19 -0.01755 0.00596 0.00360
O20 0.00007 -0.00041 -0.00149
O21 0.00112 0.00399 0.00367
O22 0.00058 0.00118 -0.00219
O23 0.00605 -0.00784 -0.00411
O24 0.00135 0.00252 0.00000
O25 -0.00030 0.00036 -0.00003
O26 0.00137 -0.00064 0.00033
O27 0.00011 0.00049 0.00184
O28 0.00001 0.00058 -0.00186
O29 -0.00043 -0.00029 0.00010
O30 -0.00029 0.00055 0.00102
O31 -0.00007 -0.00094 -0.00047
O32 -0.01072 0.01192 0.02414
O33 -0.00159 0.00022 -0.00248
O34 0.00207 0.00354 0.00277
O35 -0.00249 0.00339 -0.00083
O36 0.00228 0.00515 -0.00192
K1 -0.00613 -0.00373 0.00232
K2 -0.00008 0.00121 -0.00011
K3 0.00084 0.00218 0.00090
K4 -0.00348 -0.00362 0.00606
Ag1 -0.00034 -0.00069 -0.00051
Ag2 -0.00144 -0.00117 -0.00210
Sb1 -0.00080 -0.00722 -0.01320
Sb2 0.00155 -0.00104 -0.00296
Sb3 0.00147 0.00257 -0.00562
Sb4 -0.00156 0.00218 -0.00393
Sb5 -0.01002 0.00922 -0.01018
Sb6 -0.01120 -0.00475 0.03104
Sb7 0.00793 -0.00175 0.01044
Sb8 -0.01707 0.02548 0.06710
Sb9 -0.00241 0.00117 0.00137
Sb10 -0.00154 0.00332 -0.00458
Sb11 -0.00152 -0.00171 -0.00055
Sb12 0.00250 -0.00241 0.00058
Hg1 -0.00034 -0.00152 -0.00165
Hg2 -0.00084 -0.00175 -0.00326
Hg3 0.00353 0.00207 -0.00342
Hg4 -0.00075 0.00090 -0.00182
Tl1 0.00176 0.00089 0.00118
Tl2 0.00157 0.00082 -0.00212

O15 moved by 0.00431 0.00611 -0.01300; energy -197997.698583
O1 0.00016 0.00157 -0.00196
O2 0.00009 -0.00125 -0.00065
O3 -0.00165 -0.00060 -0.00172
O4 0.00205 0.00125 -0.00395
O5 -0.00217 0.00070 -0.00353
O6 -0.00244 -0.00057 0.00018
O7 0.00025 0.00005 -0.00101
O8 -0.00053 0.00055 -0.00342
O9 -0.00073 0.00246 -0.00249
O10 0.00030 0.00338 -0.00141
O11 -0.00031 0.00187 -0.00193
O12 -0.00037 -0.00038 -0.00154
O13 -0.00304 0.00080 0.00541
O14 -0.01041 0.01149 -0.00103
O15 -0.05277 0.03434 0.12885
O16 -0.00035 -0.00006 0.00028
O17 -0.00179 -0.00374 -0.02477
O18 0.01305 0.00141 0.00995
O19 0.01596 -0.00831 -0.00401
O20 -0.00016 0.00055 0.00196
O21 0.00271 -0.00298 -0.00066
O22 0.00058 0.00018 0.00222
O23 -0.00360 0.00484 0.00602
O24 0.00182 -0.00194 -0.00226
O25 -0.00110 -0.00004 0.00036
O26 -0.00041 0.00220 0.00003
O27 -0.00032 -0.00071 -0.00064
O28 -0.00040 -0.00002 -0.00094
O29 -0.00035 0.00011 0.00075
O30 0.00029 -0.00002 -0.00172
O31 0.00021 -0.00222 -0.00242
O32 0.01220 -0.01025 -0.02454
O33 0.00218 -0.00216 0.00086
O34 -0.00182 -0.00115 0.00048
O35 0.00201 -0.00319 -0.00304
O36 -0.00218 -0.00535 0.00261
K1 0.00619 0.00510 -0.00351
K2 0.00035 -0.00049 -0.00075
K3 -0.00079 -0.00218 -0.00049
K4 0.00188 0.00231 -0.00508
Ag1 -0.00018 0.00009 0.00041
Ag2 -0.00116 0.00031 -0.00018
Sb1 0.00191 0.00616 0.01330
Sb2 0.00120 0.00333 -0.00055
Sb3 -0.00014 -0.00401 0.00429
Sb4 -0.00080 -0.00200 0.00577
Sb5 0.00653 -0.00505 0.00690
Sb6 0.00929 0.00475 -0.02869
Sb7 -0.00537 -0.00178 -0.01038
Sb8 0.01645 -0.03153 -0.06463
Sb9 0.00002 -0.00159 -0.00202
Sb10 -0.00012 -0.00297 0.00302
Sb11 0.00011 0.00364 0.00282
Sb12 0.00100 0.00179 -0.00027
Hg1 0.00169 0.00095 0.00105
Hg2 -0.00116 0.00403 0.00419
Hg3 -0.00195 -0.00024 0.00318
Hg4 -0.00046 0.00102 0.00194
Tl1 0.00008 -0.00275 -0.00063
Tl2 -0.00150 -0.00170 -0.00005

O16 moved by 0.01500 0.00000 0.00000; energy -197997.697990
O1 -0.00076 0.00061 -0.00167
O2 0.00087 0.00035 0.00271
O3 -0.00303 0.00351 0.00074
O4 0.00064 0.00006 0.00002
O5 -0.00095 0.00107 -0.00019
O6 -0.00148 0.00053 0.00094
O7 0.00028 0.00047 -0.00032
O8 0.00631 0.00400 -0.01878
O9 -0.00049 0.00110 -0.00070
O10 0.00479 0.00468 -0.00148
O11 -0.00509 0.00476 -0.00299
O12 0.00120 -0.00098 -0.00128
O13 -0.00086 -0.00978 0.00768
O14 0.00512 0.01138 0.01440
O15 0.00442 -0.00256 -0.00004
O16 -0.19211 -0.12824 0.05236
O17 0.04104 -0.00807 0.00125
O18 -0.00730 -0.00365 -0.00134
O19 0.04143 0.01272 -0.01753
O20 0.00129 0.00157 -0.00037
O21 0.00540 -0.00033 0.00261
O22 -0.00023 0.00182 -0.00176
O23 0.00319 0.00092 -0.00053
O24 0.00765 0.02031 0.00156
O25 -0.00036 0.00054 0.00036
O26 0.00060 0.00063 -0.00045
O27 0.00428 -0.00101 0.00047
O28 0.00023 0.00100 -0.00130
O29 -0.00051 0.00035 0.00058
O30 -0.00166 -0.00048 -0.00127
O31 -0.00029 -0.00047 0.00049
O32 0.00056 0.00031 -0.00113
O33 -0.00104 -0.00024 0.00117
O34 -0.00027 0.00126 0.00217
O35 0.00033 0.00037 -0.00156
O36 0.00151 0.00136 0.00333
K1 -0.00082 0.00213 0.00058
K2 0.00121 0.00009 -0.00061
K3 0.00019 0.00020 -0.00038
K4 -0.00087 -0.00030 0.00026
Ag1 0.00113 -0.00038 0.00055
Ag2 -0.00190 0.00461 0.00094
Sb1 0.00068 -0.00145 -0.00044
Sb2 -0.00534 -0.00434 -0.00378
Sb3 -0.00072 -0.00236 0.00139
Sb4 0.00049 -0.00429 0.00395
Sb5 0.07785 0.06157 -0.01381
Sb6 0.00127 0.00684 -0.01120
Sb7 0.03836 0.02258 -0.02204
Sb8 -0.02501 0.00202 -0.01046
Sb9 -0.00124 -0.00232 0.00090
Sb10 -0.00090 -0.00105 0.00932
Sb11 -0.00009 -0.00043 -0.00021
Sb12 0.00136 -0.00200 -0.00133
Hg1 0.00137 -0.00059 0.00003
Hg2 -0.00435 0.00403 0.00403
Hg3 0.00172 -0.00126 0.00784
Hg4 0.00198 0.00093 -0.00362
Tl1 -0.00115 -0.00363 0.00022
Tl2 0.00010 -0.00047 -0.00028

O16 moved by -0.01500 0.00000 0.00000; energy -197997.698007
O1 0.00079 0.00068 0.00000
O2 -0.00052 -0.00130 0.00026
O3 -0.00013 -0.00425 -0.00230
O4 -0.00004 -0.00125 0.00101
O5 0.00000 0.00013 0.00013
O6 -0.00358 -0.00142 0.00147
O7 0.00052 -0.00094 0.00063
O8 -0.00469 -0.00522 0.02119
O9 0.00141 0.00018 0.00187
O10 -0.00561 -0.00367 0.00317
O11 0.00656 -0.00428 0.00349
O12 -0.00205 -0.00200 0.00123
O13 0.00005 0.01280 -0.00794
O14 -0.00386 -0.01120 -0.01459
O15 -0.00403 0.00302 -0.00129
O16 0.18827 0.12305 -0.05002
O17 -0.04007 0.00590 -0.00264
O18 0.00842 0.00443 0.00331
O19 -0.04428 -0.01540 0.01805
O20 -0.00136 -0.00142 0.00082
O21 -0.00156 0.00123 0.00032
O22 0.00143 -0.00042 0.00174
O23 -0.00078 -0.00393 0.00239
O24 -0.00429 -0.01970 -0.00383
O25 -0.00102 -0.00022 -0.00002
O26 0.00036 0.00095 0.00081
O27 -0.00451 0.00077 0.00069
O28 -0.00061 -0.00042 -0.00151
O29 -0.00027 -0.00051 0.00025
O30 0.00166 0.00100 0.00056
O31 0.00043 -0.00271 -0.00340
O32 0.00117 0.00120 0.00020
O33 0.00157 -0.00169 -0.00278
O34 0.00050 0.00109 0.00112
O35 -0.00079 -0.00023 -0.00229
O36 -0.00144 -0.00147 -0.00251
K1 0.00068 -0.00084 -0.00188
K2 -0.00093 0.00063 -0.00025
K3 -0.00015 -0.00023 0.00079
K4 -0.00073 -0.00050 -0.00008
Ag1 -0.00164 -0.00024 -0.00066
Ag2 -0.00065 -0.00546 -0.00328
Sb1 0.00044 0.00044 0.00055
Sb2 0.00798 0.00655 0.00026
Sb3 0.00204 0.00087 -0.00271
Sb4 -0.00287 0.00445 -0.00211
Sb5 -0.07659 -0.05099 0.00848
Sb6 -0.00350 -0.00642 0.01365
Sb7 -0.03567 -0.02635 0.02243
Sb8 0.02428 -0.00558 0.01374
Sb9 -0.00120 0.00190 -0.00156
Sb10 -0.00073 0.00134 -0.01085
Sb11 -0.00135 0.00234 0.00240
Sb12 0.00214 0.00141 0.00166
Hg1 -0.00001 0.00003 -0.00063
Hg2 0.00237 -0.00171 -0.00311
Hg3 -0.00127 0.00330 -0.00866
Hg4 -0.00324 0.00099 0.00372
Tl1 0.00299 0.00175 0.00034
Tl2 -0.00004 -0.00043 -0.00187

O16 moved by -0.00003 0.01500 0.00000; energy -197997.697617
O1 -0.00281 0.00165 -0.00187
O2 0.00119 0.00113 0.00570
O3 -0.00524 0.01035 0.00331
O4 0.00085 0.00128 -0.00055
O5 -0.00104 0.00224 -0.00057
O6 -0.00122 0.00229 0.00196
O7 0.00305 0.00414 -0.00188
O8 0.00583 -0.00275 -0.01480
O9 0.00062 0.00042 -0.00332
O10 0.00540 0.00408 -0.00038
O11 -0.00138 0.03814 -0.02179
O12 0.00013 -0.00039 -0.00176
O13 -0.01769 0.01117 -0.01051
O14 0.01382 0.01137 0.02127
O15 0.00249 -0.00540 -0.00202
O16 -0.12713 -0.24175 0.12227
O17 0.00527 -0.01351 0.00606
O18 -0.00346 -0.01103 -0.00158
O19 0.01688 -0.00370 -0.00319
O20 0.00200 0.00417 -0.00179
O21 0.00347 0.00010 0.00377
O22 0.00227 0.00406 -0.00557
O23 -0.00124 0.00077 -0.00189
O24 0.02243 0.03835 0.00149
O25 -0.00053 -0.00006 0.00041
O26 0.00059 0.00141 -0.00325
O27 0.00085 -0.00180 -0.00206
O28 0.00065 0.00196 -0.00248
O29 -0.00090 0.00172 -0.00066
O30 -0.00075 -0.00120 -0.00189
O31 0.00008 -0.00163 -0.00228
O32 0.00053 -0.00001 -0.00188
O33 -0.00100 -0.00106 0.00144
O34 -0.00023 0.00027 0.00300
O35 -0.00003 -0.00089 -0.00037
O36 0.00187 0.00130 0.00379
K1 0.00024 0.00178 -0.00132
K2 0.00179 -0.00325 -0.00251
K3 0.00010 -0.00165 0.00174
K4 -0.00067 -0.00051 0.00129
Ag1 0.00199 -0.00426 -0.00303
Ag2 -0.00030 0.00499 -0.00127
Sb1 0.00065 -0.00197 -0.00155
Sb2 -0.01023 -0.01354 -0.00796
Sb3 -0.00063 -0.00532 0.00088
Sb4 0.00422 -0.01499 0.01335
Sb5 0.05428 0.08483 -0.02071
Sb6 0.00166 0.01310 -0.01268
Sb7 0.01934 0.07853 -0.06003
Sb8 0.00537 0.00703 -0.00182
Sb9 -0.00152 -0.00541 0.00445
Sb10 -0.00076 -0.00138 0.00873
Sb11 -0.00118 0.00058 0.00066
Sb12 0.00199 0.00018 0.00042
Hg1 0.00069 -0.00179 -0.00015
Hg2 -0.00183 0.00491 -0.00090
Hg3 0.00229 0.00669 -0.00506
Hg4 -0.00114 0.00067 0.00050
Tl1 -0.00198 -0.00566 -0.00005
Tl2 0.00001 -0.00076 0.00084

O16 moved by 0.00003 -0.01500 0.00000; energy -197997.697605
O1 0.00275 -0.00039 0.00015
O2 -0.00087 -0.00207 -0.00285
O3 0.00207 -0.01112 -0.00493
O4 -0.00025 -0.00247 0.00157
O5 0.00009 -0.00104 0.00048
O6 -0.00385 -0.00318 0.00044
O7 -0.00215 -0.00456 0.00213
O8 -0.00421 0.00133 0.01753
O9 0.00033 0.00079 0.00442
O10 -0.00622 -0.00312 0.00206
O11 0.00289 -0.03653 0.02171
O12 -0.00099 -0.00266 0.00171
O13 0.01758 -0.00833 0.01053
O14 -0.01222 -0.01115 -0.02128
O15 -0.00199 0.00582 0.00062
O16 0.12350 0.24242 -0.12588
O17 -0.00574 0.01143 -0.00740
O18 0.00461 0.01194 0.00369
O19 -0.01888 0.00170 0.00280
O20 -0.00213 -0.00406 0.00234
O21 0.00032 0.00094 -0.00081
O22 -0.00109 -0.00262 0.00556
O23 0.00372 -0.00372 0.00374
O24 -0.01988 -0.03899 -0.00386
O25 -0.00085 0.00038 -0.00006
O26 0.00036 0.00016 0.00363
O27 -0.00103 0.00158 0.00329
O28 -0.00104 -0.00140 -0.00029
O29 0.00013 -0.00189 0.00154
O30 0.00073 0.00173 0.00122
O31 0.00004 -0.00150 -0.00055
O32 0.00121 0.00152 0.00095
O33 0.00153 -0.00083 -0.00302
O34 0.00047 0.00211 0.00028
O35 -0.00043 0.00107 -0.00350
O36 -0.00178 -0.00139 -0.00294
K1 -0.00037 -0.00047 0.00004
K2 -0.00149 0.00394 0.00162
K3 -0.00006 0.00164 -0.00135
K4 -0.00094 -0.00028 -0.00111
Ag1 -0.00256 0.00368 0.00296
Ag2 -0.00238 -0.00595 -0.00122
Sb1 0.00047 0.00092 0.00172
Sb2 0.01317 0.01587 0.00453
Sb3 0.00195 0.00391 -0.00216
Sb4 -0.00654 0.01510 -0.01127
Sb5 -0.05190 -0.07618 0.01560
Sb6 -0.00399 -0.01268 0.01509
Sb7 -0.01857 -0.08606 0.06610
Sb8 -0.00655 -0.01102 0.00525
Sb9 -0.00089 0.00498 -0.00521
Sb10 -0.00093 0.00178 -0.01032
Sb11 -0.00023 0.00129 0.00148
Sb12 0.00149 -0.00083 -0.00017
Hg1 0.00066 0.00119 -0.00045
Hg2 -0.00017 -0.00271 0.00179
Hg3 -0.00066 -0.00489 0.00484
Hg4 -0.00006 0.00124 -0.00044
Tl1 0.00381 0.00378 0.00061
Tl2 0.00006 -0.00013 -0.00300

O16 moved by -0.00431 -0.00611 0.01300; energy -197997.696822
O1 0.00250 -0.00087 -0.00027
O2 -0.00037 -0.00095 -0.00224
O3 0.00178 -0.00952 -0.00495
O4 -0.00016 -0.00237 0.00309
O5 0.00097 -0.00073 0.00160
O6 -0.00339 -0.00300 -0.00054
O7 -0.00183 -0.00306 0.00143
O8 -0.01601 -0.00957 0.03672
O9 0.00133 -0.00107 0.00432
O10 -0.00522 -0.00358 -0.00054
O11 0.00507 -0.03234 0.01373
O12 -0.00192 -0.00563 0.00297
O13 0.01800 -0.00893 0.00377
O14 0.00200 0.00373 -0.01690
O15 -0.00058 0.00439 0.00032
O16 0.14980 0.24628 -0.23697
O17 -0.01722 0.01203 -0.01545
O18 0.00705 0.00975 0.03089
O19 -0.04062 -0.00873 0.00598
O20 -0.00129 -0.00309 0.00003
O21 0.00088 -0.00065 -0.00363
O22 -0.00237 -0.00623 0.00679
O23 0.00358 -0.00604 0.00472
O24 -0.01106 -0.02427 -0.01186
O25 -0.00095 0.00116 0.00179
O26 0.00040 -0.00080 0.00579
O27 -0.00154 0.00315 0.00675
O28 -0.00097 -0.00158 0.00063
O29 -0.00003 -0.00182 0.00263
O30 0.00163 0.00230 0.00379
O31 0.00008 -0.00037 0.00160
O32 0.00243 0.00292 0.00700
O33 0.00049 0.00304 0.00059
O34 0.00128 0.00261 0.00234
O35 -0.00121 0.00175 -0.00112
O36 -0.00038 0.00133 0.00038
K1 0.00161 -0.00205 -0.00195
K2 -0.00057 0.00089 0.00177
K3 -0.00006 0.00222 -0.00183
K4 -0.00112 0.00033 -0.00221
Ag1 -0.00152 0.00305 0.00342
Ag2 -0.00465 -0.00196 0.00446
Sb1 0.00005 -0.00174 -0.00328
Sb2 0.00875 0.01248 0.00545
Sb3 0.00252 0.00522 -0.00103
Sb4 -0.00582 0.01357 -0.00882
Sb5 -0.05635 -0.06355 0.04319
Sb6 -0.01419 -0.02059 0.00240
Sb7 -0.03096 -0.09801 0.12238
Sb8 0.00088 -0.00765 0.01310
Sb9 -0.00088 0.00749 -0.00607
Sb10 -0.00259 0.00694 -0.02047
Sb11 -0.00040 -0.00145 -0.00377
Sb12 0.00190 -0.00421 -0.00620
Hg1 0.00032 -0.00076 -0.00173
Hg2 0.00143 -0.00558 0.00233
Hg3 0.00651 -0.00707 0.00997
Hg4 0.00022 0.00040 -0.00080
Tl1 0.00202 0.00116 0.00195
Tl2 0.00079 0.00160 -0.00745

O16 moved by 0.00431 0.00611 -0.01300; energy -197997.696887
O1 -0.00250 0.00212 -0.00142
O2 0.00071 0.00001 0.00512
O3 -0.00494 0.00873 0.00336
O4 0.00076 0.00117 -0.00203
O5 -0.00191 0.00193 -0.00166
O6 -0.00168 0.00209 0.00294
O7 0.00267 0.00260 -0.00113
O8 0.01820 0.00851 -0.03494
O9 -0.00043 0.00233 -0.00315
O10 0.00439 0.00453 0.00224
O11 -0.00359 0.03332 -0.01325
O12 0.00112 0.00264 -0.00301
O13 -0.01807 0.01175 -0.00400
O14 -0.00086 -0.00390 0.01623
O15 0.00104 -0.00389 -0.00169
O16 -0.15085 -0.23897 0.22607
O17 0.01668 -0.01404 0.01413
O18 -0.00572 -0.00857 -0.02772
O19 0.03753 0.00649 -0.00620
O20 0.00119 0.00319 0.00045
O21 0.00295 0.00160 0.00651
O22 0.00354 0.00763 -0.00681
O23 -0.00110 0.00301 -0.00284
O24 0.01406 0.02442 0.00925
O25 -0.00045 -0.00084 -0.00144
O26 0.00055 0.00235 -0.00538
O27 0.00143 -0.00340 -0.00555
O28 0.00058 0.00213 -0.00342
O29 -0.00075 0.00164 -0.00176
O30 -0.00168 -0.00178 -0.00447
O31 0.00006 -0.00276 -0.00442
O32 -0.00065 -0.00137 -0.00781
O33 0.00006 -0.00488 -0.00218
O34 -0.00104 -0.00022 0.00095
O35 0.00075 -0.00157 -0.00273
O36 0.00044 -0.00143 0.00040
K1 -0.00171 0.00331 0.00067
K2 0.00084 -0.00015 -0.00262
K3 0.00010 -0.00221 0.00221
K4 -0.00049 -0.00111 0.00238
Ag1 0.00098 -0.00362 -0.00349
Ag2 0.00198 0.00095 -0.00686
Sb1 0.00106 0.00066 0.00337
Sb2 -0.00594 -0.01014 -0.00892
Sb3 -0.00121 -0.00663 -0.00032
Sb4 0.00346 -0.01338 0.01071
Sb5 0.05842 0.07301 -0.04709
Sb6 0.01161 0.02058 0.00023
Sb7 0.03002 0.08300 -0.11035
Sb8 -0.00188 0.00376 -0.00958
Sb9 -0.00153 -0.00783 0.00534
Sb10 0.00097 -0.00659 0.01898
Sb11 -0.00101 0.00334 0.00593
Sb12 0.00158 0.00356 0.00644
Hg1 0.00104 0.00017 0.00111
Hg2 -0.00345 0.00782 -0.00144
Hg3 -0.00502 0.00882 -0.01003
Hg4 -0.00141 0.00151 0.00083
Tl1 -0.00015 -0.00298 -0.00139
Tl2 -0.00070 -0.00246 0.00521

O17 moved by 0.01500 0.00000 0.00000; energy -197997.697978
O1 -0.00039 0.00095 -0.00006
O2 0.00036 -0.00124 0.00034
O3 -0.00073 -0.00126 -0.00086
O4 -0.00007 -0.00102 0.00082
O5 0.00013 0.00012 0.00025
O6 -0.00414 -0.00417 0.00012
O7 0.00021 -0.00058 0.00048
O8 0.00676 -0.00692 0.02439
O9 0.00223 0.00005 0.00179
O10 -0.00561 -0.00245 0.00330
O11 0.00579 -0.00388 0.00256
O12 -0.00169 -0.00208 0.00125
O13 0.00005 0.01320 -0.00843
O14 0.00388 -0.00920 -0.01270
O15 -0.00669 0.00384 0.00045
O16 0.04002 0.00599 -0.00351
O17 -0.19218 0.11820 -0.05281
O18 0.00481 0.00302 0.00037
O19 0.04268 -0.01480 0.01947
O20 0.00045 -0.00151 0.00104
O21 0.00799 -0.02070 -0.00137
O22 0.00251 -0.00173 0.00158
O23 0.00020 -0.00257 0.00249
O24 0.00505 0.00085 -0.00212
O25 -0.00042 -0.00033 0.00005
O26 0.00057 0.00107 0.00075
O27 -0.00244 0.00077 0.00160
O28 -0.00043 -0.00007 -0.00187
O29 -0.00020 -0.00073 0.00048
O30 0.00421 0.00128 -0.00038
O31 -0.00035 -0.00309 -0.00399
O32 0.00065 0.00115 0.00014
O33 0.00156 -0.00223 -0.00333
O34 0.00065 0.00058 0.00116
O35 -0.00115 -0.00016 -0.00170
O36 -0.00117 -0.00102 -0.00159
K1 -0.00049 -0.00081 -0.00184
K2 -0.00092 0.00122 -0.00017
K3 0.00000 -0.00032 0.00085
K4 -0.00074 -0.00049 -0.00014
Ag1 0.00038 -0.00029 -0.00064
Ag2 -0.00349 -0.00091 -0.00276
Sb1 0.00077 0.00044 0.00051
Sb2 -0.00496 0.00650 0.00032
Sb3 0.00237 0.00263 -0.00328
Sb4 -0.00285 0.00179 -0.00071
Sb5 0.07022 -0.05241 0.00836
Sb6 0.00057 -0.00557 0.01260
Sb7 -0.02382 -0.00624 0.01236
Sb8 0.03508 -0.02488 0.02296
Sb9 -0.00092 0.00169 -0.00151
Sb10 -0.00143 0.00147 -0.01166
Sb11 -0.00145 0.00276 0.00261
Sb12 0.00261 0.00146 0.00103
Hg1 -0.00023 -0.00020 -0.00092
Hg2 0.00363 -0.00222 0.00089
Hg3 0.00714 0.00281 -0.01126
Hg4 0.00280 0.00117 0.00339
Tl1 0.00288 0.00161 0.00047
Tl2 -0.00017 -0.00056 -0.00164

O17 moved by -0.01500 0.00000 0.00000; energy -197997.697967
O1 0.00041 0.00034 -0.00162
O2 -0.00003 0.00029 0.00263
O3 -0.00243 0.00050 -0.00073
O4 0.00067 -0.00017 0.00022
O5 -0.00108 0.00108 -0.00032
O6 -0.00092 0.00330 0.00230
O7 0.00061 0.00013 -0.00017
O8 -0.00521 0.00570 -0.02203
O9 -0.00132 0.00124 -0.00063
O10 0.00492 0.00350 -0.00160
O11 -0.00415 0.00430 -0.00208
O12 0.00085 -0.00091 -0.00129
O13 -0.00029 -0.01021 0.00818
O14 -0.00250 0.00935 0.01248
O15 0.00723 -0.00349 -0.00209
O16 -0.04108 -0.00518 0.00345
O17 0.19498 -0.12618 0.05382
O18 -0.00354 -0.00213 0.00199
O19 -0.04378 0.01213 -0.01891
O20 -0.00055 0.00166 -0.00059
O21 -0.00437 0.02164 0.00432
O22 -0.00131 0.00304 -0.00153
O23 0.00221 -0.00036 -0.00070
O24 -0.00191 -0.00033 -0.00017
O25 -0.00096 0.00064 0.00029
O26 0.00037 0.00051 -0.00040
O27 0.00223 -0.00102 -0.00043
O28 0.00006 0.00065 -0.00095
O29 -0.00058 0.00057 0.00036
O30 -0.00420 -0.00077 -0.00035
O31 0.00048 -0.00009 0.00107
O32 0.00112 0.00036 -0.00106
O33 -0.00102 0.00033 0.00173
O34 -0.00040 0.00176 0.00213
O35 0.00069 0.00030 -0.00214
O36 0.00125 0.00088 0.00239
K1 0.00041 0.00209 0.00054
K2 0.00120 -0.00052 -0.00069
K3 0.00004 0.00029 -0.00044
K4 -0.00087 -0.00032 0.00034
Ag1 -0.00092 -0.00032 0.00053
Ag2 0.00090 0.00009 0.00049
Sb1 0.00034 -0.00147 -0.00039
Sb2 0.00782 -0.00428 -0.00383
Sb3 -0.00103 -0.00410 0.00192
Sb4 0.00048 -0.00167 0.00260
Sb5 -0.07799 0.06275 -0.01343
Sb6 -0.00318 0.00597 -0.01015
Sb7 0.02619 0.00298 -0.01231
Sb8 -0.03615 0.02088 -0.01939
Sb9 -0.00146 -0.00210 0.00086
Sb10 -0.00022 -0.00117 0.01011
Sb11 0.00002 -0.00083 -0.00040
Sb12 0.00090 -0.00205 -0.00073
Hg1 0.00155 -0.00039 0.00030
Hg2 -0.00559 0.00452 -0.00010
Hg3 -0.00410 -0.00069 0.01030
Hg4 -0.00396 0.00076 -0.00330
Tl1 -0.00105 -0.00349 0.00011
Tl2 0.00024 -0.00032 -0.00055

O17 moved by -0.00003 0.01500 0.00000; energy -197997.697575
O1 0.00244 0.00188 -0.00178
O2 -0.00058 0.00035 0.00542
O3 -0.00222 0.00250 0.00023
O4 0.00050 0.00124 -0.00016
O5 -0.00089 0.00261 -0.00065
O6 0.00143 0.01027 0.00463
O7 -0.00234 0.00507 -0.00194
O8 -0.00509 -0.00184 -0.01843
O9 -0.00022 0.00204 -0.00081
O10 0.00238 0.03611 -0.01881
O11 -0.00491 0.00404 -0.00155
O12 -0.00037 -0.00082 -0.00338
O13 0.01743 0.01041 -0.01104
O14 -0.01034 0.01038 0.01978
O15 0.00394 -0.01045 -0.00149
O16 -0.00689 -0.01210 0.00684
O17 0.12457 -0.24542 0.12319
O18 -0.00160 -0.00487 0.00018
O19 -0.01799 -0.00492 -0.00299
O20 -0.00108 0.00423 -0.00250
O21 -0.02041 0.04109 0.00499
O22 0.00301 0.00257 -0.00281
O23 -0.00016 0.00179 -0.00442
O24 0.00037 -0.00054 0.00074
O25 -0.00087 -0.00038 0.00083
O26 0.00032 0.00147 -0.00315
O27 0.00071 -0.00199 -0.00173
O28 0.00073 0.00175 -0.00237
O29 -0.00112 0.00168 -0.00091
O30 -0.00089 -0.00165 -0.00326
O31 0.00002 -0.00206 -0.00242
O32 0.00123 0.00013 -0.00115
O33 -0.00153 0.00017 0.00274
O34 0.00071 -0.00031 0.00349
O35 -0.00072 -0.00120 0.00005
O36 0.00148 0.00039 0.00271
K1 -0.00056 0.00155 -0.00161
K2 0.00123 -0.00136 -0.00079
K3 0.00011 -0.00166 0.00169
K4 -0.00071 -0.00064 0.00128
Ag1 -0.00201 -0.00304 -0.00280
Ag2 -0.00059 0.00190 -0.00124
Sb1 0.00030 -0.00201 -0.00130
Sb2 0.01312 -0.01338 -0.00806
Sb3 -0.00371 -0.01486 0.01183
Sb4 -0.00017 -0.00576 0.00235
Sb5 -0.05798 0.08705 -0.01795
Sb6 -0.00341 0.01207 -0.01343
Sb7 -0.00444 0.00890 -0.00379
Sb8 -0.01837 0.07639 -0.05562
Sb9 -0.00104 -0.00499 0.00473
Sb10 -0.00064 -0.00245 0.00904
Sb11 -0.00113 0.00231 0.00108
Sb12 0.00248 0.00010 -0.00049
Hg1 -0.00129 -0.00383 -0.00129
Hg2 -0.00012 0.01058 -0.00565
Hg3 -0.00016 0.00684 -0.00538
Hg4 -0.00040 0.00070 0.00071
Tl1 -0.00160 -0.00721 -0.00163
Tl2 0.00007 -0.00082 0.00019

O17 moved by 0.00003 -0.01500 0.00000; energy -197997.697610
O1 -0.00235 -0.00061 0.00007
O2 0.00094 -0.00128 -0.00257
O3 -0.00093 -0.00327 -0.00183
O4 0.00010 -0.00243 0.00117
O5 -0.00007 -0.00142 0.00056
O6 -0.00648 -0.01117 -0.00225
O7 0.00307 -0.00548 0.00220
O8 0.00662 0.00040 0.02111
O9 0.00115 -0.00083 0.00196
O10 -0.00304 -0.03397 0.02000
O11 0.00655 -0.00367 0.00204
O12 -0.00049 -0.00225 0.00328
O13 -0.01831 -0.00753 0.01107
O14 0.01141 -0.01017 -0.01977
O15 -0.00340 0.01087 -0.00010
O16 0.00724 0.01289 -0.00687
O17 -0.12057 0.24263 -0.12771
O18 0.00275 0.00571 0.00211
O19 0.01590 0.00293 0.00256
O20 0.00103 -0.00413 0.00307
O21 0.02492 -0.04147 -0.00211
O22 -0.00187 -0.00117 0.00283
O23 0.00260 -0.00468 0.00622
O24 0.00282 0.00121 -0.00299
O25 -0.00051 0.00071 -0.00049
O26 0.00062 0.00009 0.00354
O27 -0.00090 0.00177 0.00295
O28 -0.00112 -0.00118 -0.00039
O29 0.00035 -0.00185 0.00179
O30 0.00085 0.00219 0.00260
O31 0.00011 -0.00107 -0.00041
O32 0.00054 0.00138 0.00022
O33 0.00205 -0.00205 -0.00430
O34 -0.00048 0.00269 -0.00022
O35 0.00026 0.00137 -0.00390
O36 -0.00139 -0.00051 -0.00187
K1 0.00045 -0.00024 0.00033
K2 -0.00095 0.00208 -0.00007
K3 -0.00007 0.00165 -0.00131
K4 -0.00089 -0.00016 -0.00109
Ag1 0.00152 0.00244 0.00273
Ag2 -0.00201 -0.00280 -0.00105
Sb1 0.00082 0.00096 0.00148
Sb2 -0.01056 0.01571 0.00463
Sb3 0.00500 0.01336 -0.01294
Sb4 -0.00220 0.00597 -0.00043
Sb5 0.04825 -0.07780 0.01286
Sb6 0.00087 -0.01161 0.01580
Sb7 0.00727 -0.01261 0.00398
Sb8 0.01909 -0.08387 0.06457
Sb9 -0.00138 0.00455 -0.00548
Sb10 -0.00097 0.00283 -0.01064
Sb11 -0.00029 -0.00045 0.00105
Sb12 0.00099 -0.00075 0.00075
Hg1 0.00264 0.00324 0.00068
Hg2 -0.00188 -0.00860 0.00627
Hg3 0.00174 -0.00503 0.00518
Hg4 -0.00084 0.00120 -0.00065
Tl1 0.00344 0.00531 0.00214
Tl2 0.00000 -0.00006 -0.00236

O17 moved by -0.00431 -0.00611 0.01300; energy -197997.697658
O1 -0.00128 -0.00097 -0.00105
O2 0.00086 -0.00051 -0.00214
O3 -0.00099 -0.00267 -0.00269
O4 -0.00029 -0.00193 0.00264
O5 0.00076 -0.00072 0.00138
O6 -0.00476 -0.00700 -0.00215
O7 0.00216 -0.00210 0.00061
O8 0.01620 -0.01031 0.03238
O9 0.00191 -0.00322 0.00234
O10 -0.00164 -0.02580 0.00896
O11 0.00261 -0.00088 -0.00241
O12 -0.00110 -0.00391 0.00278
O13 -0.01957 -0.01642 0.00951
O14 -0.00310 0.00981 -0.00766
O15 -0.00296 0.00749 0.02396
O16 -0.00684 0.00986 -0.01340
O17 -0.04239 0.17555 -0.20488
O18 -0.00153 0.00300 0.00326
O19 0.01474 -0.00075 -0.00457
O20 0.00027 -0.00225 -0.00010
O21 0.01145 -0.01388 -0.00765
O22 -0.00306 -0.00258 0.00343
O23 0.00456 -0.00812 0.00675
O24 0.00006 -0.00168 -0.00560
O25 -0.00070 0.00139 0.00211
O26 0.00059 -0.00069 0.00570
O27 -0.00082 0.00220 0.00424
O28 -0.00072 -0.00114 0.00104
O29 0.00006 -0.00166 0.00271
O30 -0.00053 0.00290 0.00597
O31 0.00034 0.00053 0.00332
O32 -0.00079 0.00259 0.00661
O33 -0.00034 0.00144 0.00096
O34 0.00126 0.00309 0.00300
O35 -0.00104 0.00166 -0.00133
O36 0.00053 0.00460 0.00327
K1 -0.00177 -0.00142 -0.00151
K2 0.00028 0.00029 0.00045
K3 0.00005 0.00253 -0.00225
K4 -0.00129 0.00115 -0.00337
Ag1 0.00008 0.00311 0.00375
Ag2 -0.00115 -0.00394 0.00103
Sb1 -0.00008 -0.00227 -0.00341
Sb2 -0.00269 0.00993 0.00426
Sb3 0.00422 0.00910 -0.00746
Sb4 -0.00257 0.00512 0.00281
Sb5 0.01337 -0.03595 0.03857
Sb6 0.01123 -0.01724 -0.00539
Sb7 0.01451 -0.00554 0.00374
Sb8 0.00874 -0.07472 0.10575
Sb9 -0.00163 0.00655 -0.00587
Sb10 0.00117 0.00662 -0.01614
Sb11 -0.00053 -0.00403 -0.00685
Sb12 0.00095 -0.00389 -0.00547
Hg1 -0.00052 -0.00166 -0.00186
Hg2 0.00432 -0.00370 0.00505
Hg3 -0.00824 -0.00815 0.01664
Hg4 -0.00333 0.00045 -0.00243
Tl1 0.00067 0.00026 0.00326
Tl2 0.00032 0.00047 -0.00460

O17 moved by 0.00431 0.00611 -0.01300; energy -197997.697705
O1 0.00130 0.00221 -0.00062
O2 -0.00051 -0.00044 0.00505
O3 -0.00216 0.00188 0.00110
O4 0.00089 0.00072 -0.00158
O5 -0.00170 0.00190 -0.00143
O6 -0.00031 0.00607 0.00455
O7 -0.00135 0.00162 -0.00030
O8 -0.01509 0.00919 -0.03000
O9 -0.00100 0.00450 -0.00115
O10 0.00080 0.02718 -0.00720
O11 -0.00095 0.00126 0.00291
O12 0.00027 0.00088 -0.00280
O13 0.01842 0.01884 -0.00949
O14 0.00452 -0.00985 0.00686
O15 0.00340 -0.00678 -0.02460
O16 0.00740 -0.00878 0.01314
O17 0.03835 -0.17026 0.19566
O18 0.00268 -0.00209 -0.00098
O19 -0.01643 -0.00138 0.00414
O20 -0.00036 0.00237 0.00055
O21 -0.00749 0.01466 0.01037
O22 0.00416 0.00392 -0.00338
O23 -0.00210 0.00519 -0.00495
O24 0.00306 0.00230 0.00330
O25 -0.00067 -0.00107 -0.00177
O26 0.00037 0.00226 -0.00530
O27 0.00062 -0.00242 -0.00300
O28 0.00034 0.00170 -0.00383
O29 -0.00084 0.00148 -0.00185
O30 0.00052 -0.00238 -0.00667
O31 -0.00022 -0.00370 -0.00620
O32 0.00251 -0.00105 -0.00744
O33 0.00090 -0.00334 -0.00260
O34 -0.00102 -0.00072 0.00028
O35 0.00056 -0.00149 -0.00252
O36 -0.00047 -0.00468 -0.00248
K1 0.00164 0.00270 0.00024
K2 -0.00001 0.00045 -0.00130
K3 -0.00001 -0.00252 0.00263
K4 -0.00032 -0.00194 0.00353
Ag1 -0.00061 -0.00367 -0.00380
Ag2 -0.00146 0.00307 -0.00333
Sb1 0.00121 0.00123 0.00350
Sb2 0.00542 -0.00761 -0.00774
Sb3 -0.00290 -0.01047 0.00608
Sb4 0.00022 -0.00491 -0.00097
Sb5 -0.01761 0.04060 -0.04159
Sb6 -0.01348 0.01722 0.00801
Sb7 -0.01161 0.00178 -0.00339
Sb8 -0.00625 0.06323 -0.09422
Sb9 -0.00080 -0.00691 0.00517
Sb10 -0.00286 -0.00627 0.01451
Sb11 -0.00091 0.00593 0.00901
Sb12 0.00255 0.00328 0.00575
Hg1 0.00186 0.00108 0.00125
Hg2 -0.00629 0.00583 -0.00425
Hg3 0.01077 0.01014 -0.01704
Hg4 0.00214 0.00145 0.00245
Tl1 0.00119 -0.00208 -0.00269
Tl2 -0.00025 -0.00134 0.00239

O18 moved by 0.01500 0.00000 0.00000; energy -197997.697974
O1 -0.00015 0.00048 -0.00114
O2 0.00016 -0.00044 0.00210
O3 -0.00184 0.00004 -0.00047
O4 -0.00364 -0.00314 0.00051
O5 0.00119 -0.00054 0.00179
O6 -0.00182 0.00014 0.00100
O7 0.00063 -0.00030 -0.00066
O8 0.00055 -0.00098 0.00172
O9 0.00133 0.00016 0.00002
O10 0.00106 0.00150 -0.00205
O11 -0.00053 0.00053 -0.00148
O12 -0.00120 -0.00037 -0.00231
O13 -0.00305 -0.00865 -0.00794
O14 0.00467 0.01140 -0.01501
O15 0.03270 -0.00481 -0.00682
O16 -0.00777 -0.00365 0.00299
O17 0.00399 -0.00318 -0.00276
O18 -0.19487 -0.12733 -0.05356
O19 0.02903 0.00563 0.01368
O20 0.00158 0.00151 0.00166
O21 0.00394 0.00248 0.00257
O22 0.00812 0.02291 -0.00292
O23 0.00543 -0.00423 0.00083
O24 0.00065 0.00148 0.00059
O25 -0.00064 0.00011 -0.00011
O26 0.00164 0.00193 -0.00100
O27 -0.00036 0.00081 0.00094
O28 0.00084 0.00127 -0.00112
O29 -0.00189 0.00414 -0.00132
O30 0.00040 0.00112 0.00007
O31 -0.00028 -0.00059 -0.00068
O32 0.00455 0.00767 0.02030
O33 -0.00494 0.00315 0.00213
O34 0.00169 0.00288 0.00289
O35 -0.00162 0.00146 -0.00074
O36 0.00613 0.00496 0.00188
K1 0.00464 -0.00271 0.00091
K2 0.00131 0.00055 -0.00064
K3 0.00115 0.00084 -0.00015
K4 -0.00289 0.00148 -0.00213
Ag1 0.00008 0.00003 0.00075
Ag2 -0.00146 -0.00064 -0.00174
Sb1 0.00166 -0.00319 -0.01075
Sb2 0.00098 -0.00038 -0.00338
Sb3 0.00102 -0.00063 0.00179
Sb4 -0.00151 0.00045 0.00137
Sb5 0.00119 0.00935 0.01051
Sb6 0.10007 0.06483 0.01991
Sb7 0.03352 0.01705 0.01423
Sb8 -0.02042 0.00621 0.01766
Sb9 -0.01013 -0.00624 0.00096
Sb10 -0.00177 -0.00116 0.00016
Sb11 -0.00241 -0.00191 -0.00022
Sb12 0.00387 -0.00499 -0.00206
Hg1 -0.00021 0.00039 0.00030
Hg2 -0.00099 0.00096 0.00044
Hg3 0.00038 0.00286 -0.00357
Hg4 -0.00046 0.00055 -0.00095
Tl1 -0.00118 -0.00340 0.00073
Tl2 0.00793 0.00012 0.00028

O18 moved by -0.01500 0.00000 0.00000; energy -197997.697985
O1 0.00018 0.00080 -0.00053
O2 0.00019 -0.00052 0.00086
O3 -0.00132 -0.00080 -0.00111
O4 0.00423 0.00192 0.00058
O5 -0.00211 0.00171 -0.00182
O6 -0.00323 -0.00103 0.00141
O7 0.00018 -0.00017 0.00097
O8 0.00101 -0.00027 0.00113
O9 -0.00039 0.00108 0.00115
O10 -0.00184 -0.00047 0.00371
O11 0.00212 -0.00011 0.00195
O12 0.00034 -0.00267 0.00227
O13 0.00228 0.01163 0.00770
O14 -0.00340 -0.01120 0.01429
O15 -0.03121 0.00507 0.00532
O16 0.00795 0.00445 -0.00272
O17 -0.00435 0.00115 0.00137
O18 0.19043 0.12080 0.05295
O19 -0.03144 -0.00800 -0.01442
O20 -0.00165 -0.00136 -0.00120
O21 -0.00013 -0.00152 0.00038
O22 -0.00676 -0.02159 0.00295
O23 -0.00295 0.00120 0.00101
O24 0.00253 -0.00082 -0.00279
O25 -0.00074 0.00023 0.00047
O26 -0.00068 -0.00034 0.00136
O27 0.00014 -0.00102 0.00027
O28 -0.00122 -0.00069 -0.00168
O29 0.00111 -0.00428 0.00216
O30 -0.00039 -0.00057 -0.00075
O31 0.00041 -0.00254 -0.00217
O32 -0.00275 -0.00611 -0.02073
O33 0.00535 -0.00498 -0.00372
O34 -0.00143 -0.00049 0.00041
O35 0.00115 -0.00128 -0.00310
O36 -0.00610 -0.00507 -0.00106
K1 -0.00543 0.00446 -0.00219
K2 -0.00103 0.00017 -0.00021
K3 -0.00110 -0.00087 0.00056
K4 0.00127 -0.00225 0.00229
Ag1 -0.00061 -0.00064 -0.00086
Ag2 -0.00114 -0.00025 -0.00057
Sb1 -0.00054 0.00212 0.01078
Sb2 0.00176 0.00264 -0.00014
Sb3 0.00031 -0.00079 -0.00312
Sb4 -0.00086 -0.00025 0.00048
Sb5 -0.00462 -0.00495 -0.01368
Sb6 -0.09683 -0.05780 -0.01501
Sb7 -0.03059 -0.02048 -0.01391
Sb8 0.01948 -0.00974 -0.01407
Sb9 0.00763 0.00576 -0.00162
Sb10 0.00012 0.00150 -0.00175
Sb11 0.00098 0.00373 0.00236
Sb12 -0.00039 0.00432 0.00233
Hg1 0.00156 -0.00096 -0.00092
Hg2 -0.00101 0.00128 0.00046
Hg3 0.00118 -0.00104 0.00334
Hg4 -0.00075 0.00136 0.00105
Tl1 0.00301 0.00151 -0.00015
Tl2 -0.00788 -0.00102 -0.00235

O18 moved by -0.00003 0.01500 0.00000; energy -197997.697511
O1 0.00023 0.00064 -0.00109
O2 0.00043 -0.00001 0.00467
O3 -0.00203 0.00148 0.00011
O4 -0.00226 -0.00227 0.00187
O5 0.00130 -0.00063 0.00215
O6 -0.00144 0.00122 0.00191
O7 0.00032 0.00022 -0.00012
O8 0.00044 -0.00138 0.00281
O9 0.00105 -0.00001 -0.00046
O10 0.00150 0.00186 -0.00276
O11 -0.00050 0.00022 -0.00227
O12 -0.00100 -0.00220 -0.00092
O13 -0.01740 0.01090 0.01162
O14 0.01483 0.01157 -0.02261
O15 0.00430 -0.01338 -0.00677
O16 -0.00392 -0.01101 0.00389
O17 0.00242 -0.00630 0.00064
O18 -0.12486 -0.25560 -0.13458
O19 0.01348 -0.00357 0.00617
O20 0.00207 0.00455 0.00278
O21 0.00001 0.00264 0.00514
O22 0.02345 0.03958 -0.00347
O23 0.00311 -0.00210 -0.00027
O24 0.00318 0.00401 0.00523
O25 -0.00315 0.00207 0.00212
O26 0.00114 0.00159 -0.00456
O27 -0.00044 0.00152 0.00158
O28 0.00075 0.00341 -0.00245
O29 -0.00460 0.01135 -0.00393
O30 0.00066 0.00200 0.00074
O31 0.00219 0.00235 0.00128
O32 0.00639 -0.00018 0.01708
O33 -0.00285 0.03599 0.02127
O34 0.00123 0.00186 0.00407
O35 -0.00053 -0.00019 0.00264
O36 0.00396 0.00478 0.00226
K1 -0.00244 0.00655 0.00023
K2 0.00163 -0.00338 0.00177
K3 0.00182 -0.00396 0.00211
K4 -0.00070 0.00093 0.00123
Ag1 -0.00012 -0.00296 -0.00249
Ag2 -0.00139 -0.00042 -0.00279
Sb1 0.00006 -0.00253 -0.01082
Sb2 0.00075 -0.00370 -0.00640
Sb3 0.00072 -0.00162 0.00008
Sb4 -0.00128 -0.00038 0.00112
Sb5 0.00099 0.01541 0.01314
Sb6 0.06040 0.08133 0.02168
Sb7 0.02012 0.09393 0.07081
Sb8 0.00476 0.00905 0.00570
Sb9 -0.01331 -0.01742 0.00665
Sb10 -0.00081 -0.00115 0.00070
Sb11 -0.00179 -0.00474 -0.00160
Sb12 0.00696 -0.01504 -0.01293
Hg1 -0.00001 -0.00002 -0.00109
Hg2 -0.00120 0.00107 -0.00139
Hg3 0.00045 0.00310 -0.00251
Hg4 -0.00054 0.00024 -0.00173
Tl1 -0.00209 -0.00578 0.00132
Tl2 0.00356 0.00445 0.00142

O18 moved by 0.00003 -0.01500 0.00000; energy -197997.697493
O1 -0.00021 0.00064 -0.00060
O2 -0.00009 -0.00096 -0.00174
O3 -0.00112 -0.00226 -0.00172
O4 0.00284 0.00106 -0.00086
O5 -0.00224 0.00182 -0.00222
O6 -0.00363 -0.00212 0.00047
O7 0.00049 -0.00069 0.00040
O8 0.00112 0.00013 0.00004
O9 -0.00013 0.00128 0.00163
O10 -0.00227 -0.00083 0.00439
O11 0.00209 0.00021 0.00273
O12 0.00014 -0.00080 0.00086
O13 0.01727 -0.00807 -0.01212
O14 -0.01323 -0.01137 0.02176
O15 -0.00400 0.01376 0.00540
O16 0.00413 0.01196 -0.00374
O17 -0.00272 0.00427 -0.00197
O18 0.12261 0.25755 0.14181
O19 -0.01554 0.00148 -0.00649
O20 -0.00219 -0.00445 -0.00241
O21 0.00385 -0.00164 -0.00221
O22 -0.02290 -0.03945 0.00363
O23 -0.00071 -0.00081 0.00211
O24 -0.00001 -0.00334 -0.00746
O25 0.00169 -0.00176 -0.00175
O26 -0.00020 0.00001 0.00504
O27 0.00022 -0.00173 -0.00034
O28 -0.00114 -0.00284 -0.00034
O29 0.00381 -0.01152 0.00481
O30 -0.00066 -0.00146 -0.00141
O31 -0.00199 -0.00546 -0.00409
O32 -0.00463 0.00151 -0.01792
O33 0.00327 -0.03680 -0.02236
O34 -0.00101 0.00047 -0.00078
O35 0.00008 0.00030 -0.00643
O36 -0.00394 -0.00497 -0.00148
K1 0.00211 -0.00513 -0.00146
K2 -0.00134 0.00408 -0.00260
K3 -0.00181 0.00397 -0.00173
K4 -0.00091 -0.00174 -0.00104
Ag1 -0.00040 0.00238 0.00243
Ag2 -0.00121 -0.00046 0.00050
Sb1 0.00104 0.00155 0.01097
Sb2 0.00201 0.00597 0.00297
Sb3 0.00061 0.00018 -0.00136
Sb4 -0.00109 0.00055 0.00078
Sb5 -0.00448 -0.01100 -0.01632
Sb6 -0.05682 -0.07701 -0.01724
Sb7 -0.01954 -0.10252 -0.07779
Sb8 -0.00585 -0.01308 -0.00239
Sb9 0.01107 0.01708 -0.00739
Sb10 -0.00084 0.00146 -0.00235
Sb11 0.00036 0.00665 0.00374
Sb12 -0.00344 0.01438 0.01306
Hg1 0.00136 -0.00053 0.00049
Hg2 -0.00079 0.00116 0.00229
Hg3 0.00113 -0.00126 0.00225
Hg4 -0.00068 0.00165 0.00181
Tl1 0.00392 0.00390 -0.00074
Tl2 -0.00347 -0.00538 -0.00356

O18 moved by -0.00431 -0.00611 0.01300; energy -197997.698591
O1 0.00051 -0.00037 0.00056
O2 0.00044 0.00055 0.00365
O3 -0.00140 -0.00044 0.00033
O4 0.00271 -0.00007 0.00474
O5 0.00035 0.00018 0.00295
O6 -0.00298 -0.00047 0.00273
O7 -0.00010 -0.00078 0.00271
O8 -0.00055 -0.00120 0.00615
O9 -0.00023 -0.00053 0.00265
O10 -0.00240 -0.00201 0.00495
O11 0.00229 -0.00340 0.00414
O12 0.00044 -0.00504 0.00394
O13 -0.00193 0.00831 -0.00052
O14 -0.01382 -0.01831 0.00940
O15 -0.00594 0.00182 -0.00619
O16 0.00194 0.00393 0.02487
O17 -0.00309 0.00091 0.00091
O18 0.06060 0.02133 -0.09906
O19 -0.00012 0.00282 -0.00378
O20 -0.00131 -0.00127 -0.00212
O21 0.00121 0.00170 0.00267
O22 -0.00894 -0.01831 -0.00371
O23 -0.00137 0.00063 -0.00143
O24 0.00307 0.00352 0.00005
O25 -0.00109 0.00062 -0.00009
O26 -0.00024 -0.00208 0.00019
O27 0.00062 -0.00018 0.00178
O28 -0.00110 -0.00043 -0.00216
O29 0.00030 -0.00233 0.00104
O30 -0.00050 0.00018 0.00058
O31 0.00043 -0.00143 -0.00112
O32 0.01015 0.00954 0.01456
O33 0.00083 0.00073 -0.00570
O34 0.00172 0.00361 0.00196
O35 -0.00123 0.00227 -0.00198
O36 -0.00171 -0.00187 -0.00249
K1 -0.00100 0.00110 0.00167
K2 -0.00107 0.00276 -0.00011
K3 -0.00120 0.00142 0.00097
K4 -0.00104 0.00055 0.00059
Ag1 -0.00028 -0.00107 -0.00127
Ag2 -0.00204 -0.00204 -0.00356
Sb1 0.00021 -0.00604 -0.00637
Sb2 0.00118 -0.00035 -0.00255
Sb3 0.00025 0.00239 -0.00797
Sb4 -0.00102 0.00357 -0.00511
Sb5 0.00666 0.00628 -0.01786
Sb6 -0.04025 -0.03331 0.02263
Sb7 -0.00175 0.01660 0.05833
Sb8 0.00429 -0.00701 0.00239
Sb9 0.00496 0.00423 0.00075
Sb10 0.00003 0.00483 -0.00500
Sb11 -0.00009 0.00045 0.00273
Sb12 0.00095 -0.00030 0.00079
Hg1 0.00097 -0.00264 -0.00268
Hg2 -0.00124 -0.00050 -0.00113
Hg3 -0.00190 0.00098 -0.00181
Hg4 -0.00071 0.00112 -0.00124
Tl1 0.00335 0.00231 0.00040
Tl2 -0.00681 0.00251 -0.00175

O18 moved by 0.00431 0.00611 -0.01300; energy -197997.698580
O1 -0.00048 0.00165 -0.00224
O2 -0.00010 -0.00150 -0.00070
O3 -0.00176 -0.00032 -0.00191
O4 -0.00209 -0.00113 -0.00373
O5 -0.00131 0.00101 -0.00299
O6 -0.00208 -0.00041 -0.00031
O7 0.00091 0.00031 -0.00237
O8 0.00213 -0.00004 -0.00332
O9 0.00114 0.00176 -0.00147
O10 0.00163 0.00303 -0.00328
O11 -0.00070 0.00384 -0.00366
O12 -0.00127 0.00198 -0.00396
O13 0.00137 -0.00525 0.00038
O14 0.01549 0.01883 -0.01000
O15 0.00636 -0.00143 0.00486
O16 -0.00184 -0.00319 -0.02548
O17 0.00281 -0.00297 -0.00220
O18 -0.05895 -0.01971 0.09995
O19 -0.00184 -0.00503 0.00352
O20 0.00122 0.00140 0.00258
O21 0.00262 -0.00070 0.00032
O22 0.01002 0.01941 0.00370
O23 0.00380 -0.00356 0.00325
O24 0.00009 -0.00288 -0.00226
O25 -0.00029 -0.00031 0.00041
O26 0.00121 0.00366 0.00015
O27 -0.00083 -0.00005 -0.00058
O28 0.00072 0.00100 -0.00064
O29 -0.00106 0.00214 -0.00017
O30 0.00050 0.00035 -0.00128
O31 -0.00031 -0.00172 -0.00177
O32 -0.00824 -0.00794 -0.01528
O33 -0.00032 -0.00269 0.00402
O34 -0.00148 -0.00123 0.00131
O35 0.00077 -0.00209 -0.00191
O36 0.00176 0.00172 0.00328
K1 0.00089 0.00021 -0.00296
K2 0.00135 -0.00204 -0.00076
K3 0.00124 -0.00144 -0.00056
K4 -0.00056 -0.00135 -0.00038
Ag1 -0.00025 0.00046 0.00116
Ag2 -0.00055 0.00118 0.00129
Sb1 0.00094 0.00499 0.00653
Sb2 0.00158 0.00260 -0.00097
Sb3 0.00104 -0.00383 0.00661
Sb4 -0.00132 -0.00338 0.00695
Sb5 -0.01027 -0.00199 0.01469
Sb6 0.03799 0.03377 -0.01914
Sb7 0.00384 -0.02108 -0.05787
Sb8 -0.00530 0.00314 0.00090
Sb9 -0.00739 -0.00469 -0.00143
Sb10 -0.00168 -0.00445 0.00344
Sb11 -0.00133 0.00144 -0.00052
Sb12 0.00252 -0.00028 -0.00043
Hg1 0.00040 0.00203 0.00204
Hg2 -0.00078 0.00275 0.00201
Hg3 0.00354 0.00087 0.00153
Hg4 -0.00050 0.00080 0.00136
Tl1 -0.00153 -0.00420 0.00016
Tl2 0.00654 -0.00346 0.00007

O19 moved by 0.01500 0.00000 0.00000; energy -197997.696810
O1 -0.00131 0.00058 -0.00094
O2 -0.00186 -0.00055 0.00122
O3 -0.00195 -0.00319 -0.00261
O4 0.00061 -0.00048 0.00080
O5 -0.00028 0.00076 -0.00033
O6 -0.00308 0.00202 0.00255
O7 0.00175 0.00009 0.00011
O8 0.00416 -0.00110 0.00190
O9 0.00034 0.00043 0.00023
O10 -0.00020 -0.00149 0.00239
O11 0.00105 0.00266 -0.00160
O12 -0.00044 -0.00152 0.00031
O13 0.01812 0.00132 0.00001
O14 0.00524 0.00032 0.00020
O15 0.02961 -0.01413 -0.01676
O16 0.04338 0.01863 -0.02283
O17 0.04267 -0.01768 0.02329
O18 0.03107 0.01513 0.01929
O19 -0.34772 0.00266 -0.00225
O20 -0.00343 0.00011 0.00035
O21 0.00226 0.02006 0.01439
O22 -0.00333 -0.01419 0.00984
O23 -0.00245 0.01223 -0.00785
O24 0.00175 -0.02033 -0.01377
O25 -0.00209 0.00005 0.00021
O26 -0.00174 0.00059 0.00032
O27 -0.00057 -0.00021 0.00046
O28 -0.00061 0.00232 -0.00258
O29 -0.00067 -0.00206 0.00173
O30 -0.00034 0.00021 -0.00022
O31 0.00134 -0.00162 -0.00140
O32 0.00406 0.00073 -0.00020
O33 0.00032 0.00123 0.00075
O34 0.00067 0.00129 0.00166
O35 -0.00020 -0.00015 -0.00189
O36 0.00015 -0.00206 -0.00086
K1 0.00430 0.00044 -0.00087
K2 0.00034 -0.00014 -0.00056
K3 -0.00252 0.00008 0.00012
K4 -0.00105 -0.00060 0.00192
Ag1 -0.00430 0.00014 0.00005
Ag2 -0.00112 -0.00028 0.00242
Sb1 0.00035 -0.00057 0.00050
Sb2 0.02343 0.00166 -0.00127
Sb3 0.00074 -0.00083 -0.00344
Sb4 -0.00128 0.00008 0.00419
Sb5 -0.02846 0.00220 -0.00147
Sb6 -0.02624 0.00075 0.00094
Sb7 0.09930 -0.03179 0.00541
Sb8 0.08666 0.02448 -0.00420
Sb9 0.01909 0.00008 -0.00035
Sb10 0.00002 0.00044 -0.00112
Sb11 -0.00065 0.00112 0.00326
Sb12 0.00184 -0.00014 -0.00221
Hg1 0.00040 -0.00106 -0.00057
Hg2 -0.00205 0.00071 -0.00485
Hg3 0.01545 0.00114 -0.00010
Hg4 -0.00156 0.00089 0.00013
Tl1 0.00044 -0.00126 0.00032
Tl2 0.00061 -0.00022 -0.00418

O19 moved by -0.01500 0.00000 0.00000; energy -197997.696841
O1 0.00133 0.00067 -0.00075
O2 0.00221 -0.00039 0.00169
O3 -0.00121 0.00241 0.00102
O4 -0.00001 -0.00073 0.00026
O5 -0.00066 0.00042 0.00029
O6 -0.00198 -0.00292 -0.00015
O7 -0.00093 -0.00056 0.00019
O8 -0.00258 -0.00012 0.00071
O9 0.00056 0.00082 0.00093
O10 -0.00054 0.00256 -0.00075
O11 0.00051 -0.00216 0.00204
O12 -0.00039 -0.00151 -0.00035
O13 -0.01863 0.00171 -0.00028
O14 -0.00392 -0.00022 -0.00064
O15 -0.02961 0.01482 0.01588
O16 -0.04233 -0.01731 0.02200
O17 -0.04379 0.01606 -0.02550
O18 -0.02941 -0.01400 -0.01646
O19 0.34555 0.00537 0.00040
O20 0.00335 0.00001 0.00011
O21 0.00172 -0.01930 -0.01161
O22 0.00437 0.01538 -0.00967
O23 0.00502 -0.01538 0.00983
O24 0.00127 0.02068 0.01133
O25 0.00071 0.00028 0.00012
O26 0.00269 0.00096 0.00009
O27 0.00042 -0.00001 0.00078
O28 0.00023 -0.00175 -0.00020
O29 -0.00011 0.00188 -0.00086
O30 0.00029 0.00033 -0.00045
O31 -0.00121 -0.00150 -0.00143
O32 -0.00232 0.00082 -0.00053
O33 0.00018 -0.00305 -0.00230
O34 -0.00043 0.00110 0.00163
O35 -0.00027 0.00034 -0.00196
O36 -0.00003 0.00202 0.00171
K1 -0.00441 0.00066 -0.00054
K2 -0.00004 0.00085 -0.00030
K3 0.00256 -0.00007 0.00026
K4 -0.00057 -0.00017 -0.00176
Ag1 0.00378 -0.00072 -0.00013
Ag2 -0.00148 -0.00057 -0.00467
Sb1 0.00077 -0.00051 -0.00044
Sb2 -0.02067 0.00059 -0.00223
Sb3 0.00055 -0.00059 0.00213
Sb4 -0.00106 0.00010 -0.00229
Sb5 0.02487 0.00190 -0.00167
Sb6 0.02382 -0.00068 0.00144
Sb7 -0.08473 0.02305 -0.00402
Sb8 -0.09945 -0.03373 0.00888
Sb9 -0.02151 -0.00048 -0.00034
Sb10 -0.00167 -0.00006 -0.00040
Sb11 -0.00079 0.00071 -0.00114
Sb12 0.00167 -0.00055 0.00244
Hg1 0.00095 0.00048 -0.00003
Hg2 0.00002 0.00156 0.00580
Hg3 -0.01384 0.00077 -0.00017
Hg4 0.00035 0.00100 -0.00017
Tl1 0.00138 -0.00063 0.00025
Tl2 -0.00052 -0.00064 0.00196

O19 moved by -0.00003 0.01500 0.00000; energy -197997.698384
O1 0.00011 0.00227 -0.00054
O2 0.00011 -0.00044 0.00570
O3 -0.00228 0.00362 0.00132
O4 0.00020 -0.00024 0.00111
O5 -0.00039 0.00083 0.00051
O6 -0.00159 0.00323 0.00317
O7 0.00029 0.00098 0.00036
O8 0.00082 -0.00041 -0.00154
O9 0.00078 0.00134 -0.00032
O10 -0.00033 0.00297 -0.00024
O11 0.00059 0.00248 -0.00108
O12 -0.00085 -0.00082 -0.00079
O13 -0.00018 -0.00075 0.00030
O14 0.00091 0.00201 0.00061
O15 -0.00608 -0.00270 0.00413
O16 0.01408 -0.00233 -0.00535
O17 -0.01368 -0.00500 -0.00668
O18 0.00731 -0.00215 0.00673
O19 -0.00162 -0.13774 -0.00193
O20 0.00027 0.00386 0.00051
O21 0.01562 0.01225 0.01443
O22 -0.00783 0.00966 -0.00943
O23 0.00927 0.00672 -0.00740
O24 -0.01159 0.01220 0.01081
O25 -0.00063 0.00176 0.00155
O26 0.00041 0.00170 -0.00498
O27 -0.00175 -0.00032 -0.00154
O28 0.00074 0.00429 -0.00393
O29 -0.00132 0.00400 -0.00204
O30 0.00130 0.00025 -0.00233
O31 0.00008 -0.00122 -0.00260
O32 0.00084 0.00067 0.00192
O33 0.00073 0.00060 0.00037
O34 0.00017 0.00031 0.00277
O35 -0.00019 -0.00068 -0.00085
O36 -0.00063 0.00182 0.00135
K1 -0.00043 0.01311 0.00927
K2 -0.00020 -0.00252 -0.00026
K3 0.00009 -0.00100 0.00120
K4 -0.00127 0.00070 0.00109
Ag1 0.00020 -0.00167 -0.00122
Ag2 -0.00039 0.00211 -0.00202
Sb1 0.00041 -0.00060 -0.00331
Sb2 0.00122 -0.01161 -0.00940
Sb3 0.00030 -0.00479 -0.00116
Sb4 -0.00079 -0.00414 0.00053
Sb5 -0.00217 -0.00518 0.00088
Sb6 -0.00101 -0.00164 -0.00113
Sb7 -0.02987 0.05202 -0.00918
Sb8 0.03184 0.05310 -0.00771
Sb9 -0.00117 -0.01500 0.00766
Sb10 -0.00059 -0.00265 0.00332
Sb11 -0.00070 -0.00118 0.00241
Sb12 0.00175 -0.00227 0.00148
Hg1 0.00051 -0.00007 -0.00062
Hg2 -0.00227 0.00544 -0.00104
Hg3 0.00102 0.00446 -0.00065
Hg4 -0.00059 0.00088 0.00596
Tl1 -0.00021 -0.00392 0.00038
Tl2 0.00065 0.00139 -0.00058

O19 moved by 0.00003 -0.01500 0.00000; energy -197997.698421
O1 -0.00009 -0.00099 -0.00114
O2 0.00023 -0.00053 -0.00276
O3 -0.00088 -0.00439 -0.00290
O4 0.00040 -0.00096 -0.00008
O5 -0.00057 0.00036 -0.00057
O6 -0.00347 -0.00412 -0.00076
O7 0.00052 -0.00145 -0.00006
O8 0.00075 -0.00084 0.00436
O9 0.00014 -0.00009 0.00149
O10 -0.00047 -0.00194 0.00190
O11 0.00103 -0.00204 0.00155
O12 0.00000 -0.00220 0.00075
O13 -0.00034 0.00382 -0.00053
O14 0.00041 -0.00202 -0.00105
O15 0.00663 0.00306 -0.00549
O16 -0.01387 0.00309 0.00532
O17 0.01340 0.00284 0.00534
O18 -0.00620 0.00293 -0.00441
O19 -0.00020 0.13479 0.00077
O20 -0.00035 -0.00372 -0.00005
O21 -0.01212 -0.01142 -0.01172
O22 0.00919 -0.00840 0.00966
O23 -0.00701 -0.00979 0.00943
O24 0.01507 -0.01175 -0.01330
O25 -0.00075 -0.00142 -0.00119
O26 0.00054 -0.00013 0.00536
O27 0.00153 0.00011 0.00275
O28 -0.00112 -0.00371 0.00113
O29 0.00055 -0.00416 0.00289
O30 -0.00129 0.00029 0.00164
O31 0.00005 -0.00192 -0.00027
O32 0.00091 0.00083 -0.00283
O33 -0.00017 -0.00250 -0.00197
O34 0.00006 0.00205 0.00051
O35 -0.00027 0.00083 -0.00300
O36 0.00069 -0.00194 -0.00054
K1 0.00028 -0.01113 -0.00980
K2 0.00047 0.00321 -0.00060
K3 -0.00005 0.00098 -0.00080
K4 -0.00034 -0.00150 -0.00091
Ag1 -0.00072 0.00109 0.00113
Ag2 -0.00221 -0.00299 -0.00026
Sb1 0.00072 -0.00042 0.00343
Sb2 0.00154 0.01390 0.00593
Sb3 0.00102 0.00334 -0.00015
Sb4 -0.00158 0.00431 0.00135
Sb5 -0.00141 0.00956 -0.00411
Sb6 -0.00141 0.00204 0.00360
Sb7 0.03397 -0.05523 0.00944
Sb8 -0.03445 -0.05665 0.01124
Sb9 -0.00124 0.01461 -0.00838
Sb10 -0.00106 0.00299 -0.00491
Sb11 -0.00071 0.00306 -0.00024
Sb12 0.00173 0.00164 -0.00119
Hg1 0.00084 -0.00049 0.00001
Hg2 0.00028 -0.00320 0.00194
Hg3 0.00060 -0.00250 0.00030
Hg4 -0.00063 0.00101 -0.00585
Tl1 0.00206 0.00205 0.00019
Tl2 -0.00058 -0.00227 -0.00160

O19 moved by -0.00431 -0.00611 0.01300; energy -197997.698486
O1 0.00043 -0.00225 -0.00082
O2 0.00104 0.00037 0.00068
O3 -0.00105 -0.00077 -0.00143
O4 0.00083 -0.00100 0.00279
O5 -0.00001 0.00024 0.00133
O6 -0.00264 -0.00228 -0.00046
O7 -0.00013 -0.00092 0.00044
O8 -0.00018 -0.00126 0.00474
O9 -0.00025 -0.00048 0.00247
O10 -0.00016 -0.00116 0.00029
O11 0.00060 -0.00254 0.00088
O12 0.00053 -0.00326 0.00198
O13 -0.00581 0.00225 -0.00403
O14 -0.00076 -0.00055 -0.00679
O15 -0.01838 0.01124 0.00440
O16 -0.03294 -0.00623 0.00827
O17 0.00950 0.00303 -0.00518
O18 0.00114 0.00269 -0.00336
O19 0.09963 0.05358 -0.08647
O20 0.00075 -0.00258 -0.00433
O21 0.00255 -0.00112 -0.00776
O22 0.01180 -0.01094 0.00572
O23 -0.00736 -0.02060 0.01095
O24 0.00096 0.00999 -0.00273
O25 -0.00030 0.00096 0.00229
O26 0.00116 -0.00108 0.00719
O27 0.00305 0.00081 0.00511
O28 -0.00110 -0.00434 0.00161
O29 0.00053 -0.00343 0.00295
O30 -0.00234 0.00095 0.00366
O31 -0.00025 -0.00074 0.00167
O32 0.00008 0.00223 0.00374
O33 0.00059 -0.00018 -0.00040
O34 0.00032 0.00229 0.00287
O35 -0.00039 0.00146 -0.00086
O36 -0.00041 0.00200 0.00164
K1 -0.00139 0.00178 0.00189
K2 -0.00005 0.00144 0.00084
K3 0.00068 0.00159 -0.00082
K4 -0.00014 -0.00033 -0.00332
Ag1 0.00088 -0.00002 0.00082
Ag2 -0.00246 -0.00236 -0.00233
Sb1 -0.00003 -0.00303 -0.00326
Sb2 -0.00529 0.00160 0.00364
Sb3 0.00007 0.00333 -0.00133
Sb4 -0.00047 0.00366 -0.00111
Sb5 0.00622 0.01488 -0.00065
Sb6 0.00640 -0.00997 0.00207
Sb7 -0.01976 -0.01962 0.03200
Sb8 -0.03469 -0.03685 0.03723
Sb9 -0.00710 0.01846 -0.00703
Sb10 -0.00118 0.00497 -0.00722
Sb11 0.00054 -0.00057 -0.00601
Sb12 0.00050 -0.00212 -0.00560
Hg1 0.00075 -0.00099 -0.00134
Hg2 -0.00096 -0.00245 0.00149
Hg3 -0.00355 0.00145 0.02140
Hg4 -0.00054 -0.00070 -0.01106
Tl1 0.00172 0.00052 0.00198
Tl2 -0.00112 -0.00109 -0.00539

O19 moved by 0.00431 0.00611 -0.01300; energy -197997.698459
O1 -0.00041 0.00356 -0.00086
O2 -0.00069 -0.00133 0.00230
O3 -0.00211 0.00006 -0.00014
O4 -0.00022 -0.00019 -0.00175
O5 -0.00094 0.00097 -0.00140
O6 -0.00242 0.00142 0.00288
O7 0.00094 0.00046 -0.00013
O8 0.00176 0.00001 -0.00195
O9 0.00119 0.00175 -0.00130
O10 -0.00063 0.00221 0.00138
O11 0.00100 0.00301 -0.00042
O12 -0.00139 0.00026 -0.00203
O13 0.00526 0.00079 0.00379
O14 0.00207 0.00057 0.00638
O15 0.01857 -0.01063 -0.00564
O16 0.03400 0.00718 -0.00848
O17 -0.00987 -0.00514 0.00389
O18 -0.00028 -0.00200 0.00552
O19 -0.09839 -0.05599 0.08917
O20 -0.00082 0.00273 0.00475
O21 0.00143 0.00219 0.01071
O22 -0.01042 0.01229 -0.00572
O23 0.00957 0.01712 -0.00881
O24 0.00210 -0.00930 0.00062
O25 -0.00107 -0.00066 -0.00197
O26 -0.00019 0.00266 -0.00683
O27 -0.00330 -0.00105 -0.00394
O28 0.00072 0.00488 -0.00441
O29 -0.00131 0.00328 -0.00212
O30 0.00237 -0.00042 -0.00437
O31 0.00037 -0.00243 -0.00456
O32 0.00166 -0.00072 -0.00466
O33 -0.00005 -0.00175 -0.00122
O34 -0.00009 0.00005 0.00042
O35 -0.00007 -0.00132 -0.00299
O36 0.00049 -0.00210 -0.00082
K1 0.00126 -0.00049 -0.00323
K2 0.00034 -0.00074 -0.00171
K3 -0.00062 -0.00160 0.00123
K4 -0.00146 -0.00048 0.00349
Ag1 -0.00139 -0.00058 -0.00092
Ag2 -0.00010 0.00151 0.00001
Sb1 0.00115 0.00201 0.00337
Sb2 0.00801 0.00052 -0.00718
Sb3 0.00125 -0.00482 0.00000
Sb4 -0.00189 -0.00354 0.00297
Sb5 -0.00984 -0.01063 -0.00257
Sb6 -0.00869 0.01035 0.00036
Sb7 0.02209 0.01646 -0.03207
Sb8 0.03075 0.03226 -0.03437
Sb9 0.00448 -0.01883 0.00637
Sb10 -0.00046 -0.00466 0.00565
Sb11 -0.00199 0.00250 0.00820
Sb12 0.00301 0.00153 0.00593
Hg1 0.00060 0.00043 0.00073
Hg2 -0.00104 0.00474 -0.00062
Hg3 0.00514 0.00117 -0.02404
Hg4 -0.00068 0.00266 0.01125
Tl1 0.00011 -0.00240 -0.00140
Tl2 0.00117 0.00020 0.00322

O20 moved by 0.01500 0.00000 0.00000; energy -197997.698869
O1 -0.00225 0.00052 -0.00088
O2 -0.00103 -0.00056 0.00088
O3 0.00293 -0.00637 -0.01515
O4 0.00015 -0.00101 0.00223
O5 -0.00054 0.00109 -0.00163
O6 0.00096 0.00496 0.01554
O7 0.00374 -0.00027 0.00067
O8 0.00100 -0.00050 0.00158
O9 0.00037 0.00063 0.00050
O10 -0.00036 0.00201 0.00195
O11 0.00230 -0.00061 -0.00023
O12 -0.00040 -0.00133 0.00039
O13 0.00428 0.00139 -0.00020
O14 0.00293 0.00377 -0.00061
O15 0.00099 -0.00090 -0.00084
O16 0.00142 0.00250 -0.00004
O17 0.00036 -0.00209 -0.00063
O18 0.00219 0.00255 0.00123
O19 -0.00438 -0.00084 -0.00022
O20 -0.07397 0.01238 0.00104
O21 0.00578 -0.01117 0.01085
O22 0.00374 0.01274 0.00762
O23 0.00380 -0.01361 -0.00650
O24 0.00667 0.01267 -0.01001
O25 -0.00307 -0.00001 0.00036
O26 -0.00080 0.00085 0.00080
O27 -0.00032 0.00031 0.00241
O28 0.00345 0.00581 -0.01560
O29 0.00325 -0.00669 0.01549
O30 -0.00032 -0.00008 -0.00176
O31 0.00319 -0.00163 -0.00158
O32 0.00121 0.00072 -0.00041
O33 0.00176 -0.00213 -0.00048
O34 0.00031 0.00130 0.00152
O35 -0.00016 -0.00005 -0.00189
O36 0.00036 0.00115 -0.00032
K1 0.00078 0.00084 -0.00081
K2 0.00675 -0.00979 -0.00030
K3 -0.00321 0.00029 0.00010
K4 -0.00096 -0.00016 0.00070
Ag1 -0.00430 0.00039 0.00001
Ag2 -0.00167 -0.00103 0.00036
Sb1 0.00122 -0.00037 0.00031
Sb2 0.02536 0.00348 0.00038
Sb3 0.00034 -0.00435 -0.00535
Sb4 -0.00262 0.00440 0.00516
Sb5 -0.00503 0.00092 -0.00298
Sb6 -0.00469 -0.00056 0.00263
Sb7 -0.00251 -0.01215 0.00074
Sb8 -0.00258 0.00557 0.00042
Sb9 0.02438 0.00104 -0.00292
Sb10 0.00030 0.00010 -0.00124
Sb11 -0.00105 -0.00288 0.00551
Sb12 0.00027 0.00420 -0.00443
Hg1 0.00028 -0.00057 -0.00055
Hg2 -0.00184 0.00194 -0.00164
Hg3 0.00173 0.00081 0.00003
Hg4 -0.00100 0.00094 0.00008
Tl1 0.00063 -0.00959 0.00007
Tl2 -0.00006 -0.00099 -0.00236

O20 moved by -0.01500 0.00000 0.00000; energy -197997.698867
O1 0.00227 0.00077 -0.00081
O2 0.00137 -0.00042 0.00213
O3 -0.00603 0.00554 0.01341
O4 0.00046 -0.00019 -0.00119
O5 -0.00042 0.00011 0.00156
O6 -0.00610 -0.00592 -0.01331
O7 -0.00293 -0.00019 -0.00038
O8 0.00058 -0.00074 0.00123
O9 0.00056 0.00062 0.00066
O10 -0.00042 -0.00100 -0.00030
O11 -0.00070 0.00105 0.00069
O12 -0.00045 -0.00169 -0.00044
O13 -0.00479 0.00163 -0.00004
O14 -0.00161 -0.00382 0.00018
O15 -0.00048 0.00130 -0.00056
O16 -0.00123 -0.00164 0.00001
O17 -0.00064 0.00003 -0.00070
O18 -0.00104 -0.00172 0.00107
O19 0.00239 -0.00145 -0.00007
O20 0.07441 -0.01074 -0.00048
O21 -0.00193 0.01227 -0.00796
O22 -0.00261 -0.01127 -0.00751
O23 -0.00131 0.01078 0.00841
O24 -0.00352 -0.01192 0.00765
O25 0.00168 0.00033 -0.00002
O26 0.00175 0.00070 -0.00049
O27 0.00010 -0.00053 -0.00120
O28 -0.00392 -0.00532 0.01300
O29 -0.00399 0.00646 -0.01449
O30 0.00033 0.00063 0.00108
O31 -0.00306 -0.00151 -0.00128
O32 0.00054 0.00080 -0.00047
O33 -0.00123 0.00024 -0.00110
O34 -0.00008 0.00106 0.00176
O35 -0.00030 0.00021 -0.00196
O36 -0.00028 -0.00126 0.00114
K1 -0.00089 0.00046 -0.00048
K2 -0.00621 0.00994 -0.00057
K3 0.00324 -0.00032 0.00027
K4 -0.00065 -0.00063 -0.00051
Ag1 0.00376 -0.00100 -0.00010
Ag2 -0.00093 0.00016 -0.00264
Sb1 -0.00010 -0.00067 -0.00021
Sb2 -0.02274 -0.00169 -0.00316
Sb3 0.00097 0.00289 0.00403
Sb4 0.00027 -0.00425 -0.00327
Sb5 0.00145 0.00341 -0.00019
Sb6 0.00226 0.00086 -0.00021
Sb7 0.00523 0.00869 -0.00061
Sb8 0.00149 -0.00930 0.00295
Sb9 -0.02692 -0.00196 0.00150
Sb10 -0.00195 0.00023 -0.00032
Sb11 -0.00038 0.00474 -0.00333
Sb12 0.00323 -0.00487 0.00472
Hg1 0.00107 0.00000 -0.00005
Hg2 -0.00016 0.00031 0.00253
Hg3 -0.00011 0.00103 -0.00029
Hg4 -0.00022 0.00097 0.00003
Tl1 0.00081 0.00765 0.00048
Tl2 0.00013 0.00012 0.00018

O20 moved by -0.00003 0.01500 0.00000; energy -197997.698354
O1 -0.00005 0.00151 0.00041
O2 -0.00005 -0.00156 -0.00214
O3 -0.00724 -0.00150 0.00863
O4 0.00017 -0.00165 0.00289
O5 -0.00023 -0.00057 0.00167
O6 0.00467 -0.00067 0.01465
O7 0.00064 -0.00057 0.00198
O8 0.00079 0.00029 0.00076
O9 0.00017 0.00116 0.00184
O10 -0.00002 0.00250 0.00139
O11 -0.00012 0.00255 0.00211
O12 -0.00009 -0.00105 0.00103
O13 -0.00032 0.00234 -0.00059
O14 -0.00089 0.00463 -0.00066
O15 -0.00141 0.00474 0.00033
O16 0.00160 0.00455 -0.00121
O17 -0.00173 0.00316 -0.00189
O18 0.00201 0.00493 0.00220
O19 -0.00094 0.00265 -0.00142
O20 0.01119 -0.14242 -0.00192
O21 -0.00951 0.01111 -0.01374
O22 0.00941 0.00966 0.01033
O23 -0.00899 0.00911 0.01283
O24 0.01122 0.00865 -0.01297
O25 -0.00056 0.00110 -0.00125
O26 0.00040 -0.00018 0.00430
O27 0.00026 -0.00096 -0.00118
O28 0.00675 -0.00032 -0.01330
O29 -0.00637 -0.00039 -0.01014
O30 -0.00040 -0.00045 -0.00218
O31 0.00000 -0.00158 -0.00307
O32 0.00081 0.00178 0.00023
O33 -0.00069 0.00129 -0.00245
O34 0.00001 0.00182 0.00037
O35 -0.00036 0.00078 -0.00308
O36 0.00049 0.00168 -0.00004
K1 -0.00043 -0.00210 -0.00014
K2 -0.01214 0.01638 -0.00038
K3 -0.00002 0.00290 -0.00055
K4 -0.00060 -0.00068 -0.00143
Ag1 -0.00058 0.00301 0.00145
Ag2 -0.00166 -0.00132 0.00091
Sb1 0.00079 0.00036 0.00055
Sb2 0.00585 0.05476 -0.04827
Sb3 -0.00018 -0.00383 -0.00597
Sb4 -0.00078 -0.00157 -0.00430
Sb5 -0.00115 -0.00511 -0.00179
Sb6 -0.00052 -0.00721 0.00164
Sb7 -0.00369 -0.01557 0.00170
Sb8 0.00468 -0.01595 0.00410
Sb9 0.00177 0.05615 0.04591
Sb10 -0.00079 0.00094 -0.00172
Sb11 -0.00152 -0.00227 0.00601
Sb12 0.00224 -0.00272 0.00534
Hg1 0.00108 0.00099 -0.00049
Hg2 0.00047 -0.00036 0.00384
Hg3 0.00073 -0.00132 0.00148
Hg4 -0.00051 0.00112 0.00107
Tl1 -0.00323 -0.00315 -0.00032
Tl2 -0.00041 -0.00153 -0.00340

O20 moved by 0.00003 -0.01500 0.00000; energy -197997.698343
O1 0.00007 -0.00022 -0.00209
O2 0.00039 0.00059 0.00512
O3 0.00413 0.00079 -0.01019
O4 0.00044 0.00045 -0.00184
O5 -0.00072 0.00176 -0.00172
O6 -0.00980 -0.00016 -0.01228
O7 0.00017 0.00010 -0.00168
O8 0.00078 -0.00154 0.00205
O9 0.00075 0.00009 -0.00068
O10 -0.00077 -0.00146 0.00027
O11 0.00172 -0.00211 -0.00167
O12 -0.00076 -0.00198 -0.00107
O13 -0.00019 0.00069 0.00035
O14 0.00224 -0.00461 0.00021
O15 0.00191 -0.00433 -0.00173
O16 -0.00139 -0.00368 0.00117
O17 0.00144 -0.00520 0.00056
O18 -0.00085 -0.00407 0.00010
O19 -0.00105 -0.00493 0.00111
O20 -0.01221 0.14442 0.00239
O21 0.01313 -0.01001 0.01639
O22 -0.00808 -0.00820 -0.01007
O23 0.01123 -0.01195 -0.01071
O24 -0.00789 -0.00797 0.01046
O25 -0.00082 -0.00077 0.00158
O26 0.00056 0.00173 -0.00396
O27 -0.00048 0.00074 0.00238
O28 -0.00719 0.00095 0.01053
O29 0.00564 0.00028 0.01097
O30 0.00041 0.00099 0.00150
O31 0.00013 -0.00156 0.00021
O32 0.00094 -0.00026 -0.00111
O33 0.00123 -0.00317 0.00088
O34 0.00022 0.00054 0.00291
O35 -0.00011 -0.00062 -0.00077
O36 -0.00041 -0.00177 0.00086
K1 0.00032 0.00341 -0.00115
K2 0.01335 -0.01668 -0.00051
K3 0.00006 -0.00291 0.00095
K4 -0.00101 -0.00011 0.00161
Ag1 0.00006 -0.00359 -0.00153
Ag2 -0.00093 0.00045 -0.00318
Sb1 0.00033 -0.00139 -0.00045
Sb2 -0.00304 -0.05313 0.04335
Sb3 0.00149 0.00236 0.00462
Sb4 -0.00156 0.00170 0.00616
Sb5 -0.00243 0.00941 -0.00139
Sb6 -0.00192 0.00749 0.00079
Sb7 0.00635 0.01205 -0.00154
Sb8 -0.00570 0.01212 -0.00070
Sb9 -0.00416 -0.05720 -0.04517
Sb10 -0.00086 -0.00059 0.00015
Sb11 0.00008 0.00412 -0.00381
Sb12 0.00127 0.00204 -0.00504
Hg1 0.00028 -0.00156 -0.00011
Hg2 -0.00246 0.00260 -0.00292
Hg3 0.00088 0.00316 -0.00173
Hg4 -0.00070 0.00079 -0.00096
Tl1 0.00504 0.00123 0.00089
Tl2 0.00049 0.00066 0.00121

O20 moved by -0.00431 -0.00611 0.01300; energy -197997.696932
O1 0.00054 0.00349 0.00098
O2 0.00056 -0.00410 0.01141
O3 -0.01553 0.01368 0.02165
O4 0.00019 -0.00146 0.00577
O5 0.00031 -0.00061 0.00499
O6 0.01252 0.01413 0.02041
O7 -0.00022 0.00253 0.00261
O8 0.00076 -0.00060 0.00480
O9 -0.00070 0.00348 0.00385
O10 0.00154 0.00284 -0.00141
O11 -0.00086 0.00306 -0.00195
O12 0.00082 0.00107 0.00324
O13 -0.00183 0.00059 -0.00545
O14 0.00081 -0.00229 -0.00480
O15 -0.00097 0.00130 -0.00213
O16 -0.00139 -0.00360 -0.00074
O17 0.00106 -0.00482 -0.00139
O18 0.00076 0.00020 -0.00018
O19 0.00006 -0.00253 -0.00397
O20 0.01695 0.04889 -0.35297
O21 0.01823 -0.01961 0.00271
O22 0.00636 0.01055 -0.01111
O23 -0.00719 0.01725 -0.00560
O24 -0.01431 -0.02293 0.00161
O25 -0.00030 -0.00389 0.00412
O26 0.00101 0.00548 0.00817
O27 -0.00057 0.00138 0.00730
O28 -0.02237 -0.01668 0.03583
O29 0.01666 -0.01291 0.02633
O30 0.00071 0.00185 0.00717
O31 -0.00094 -0.00376 0.00452
O32 0.00083 -0.00024 0.00339
O33 0.00235 -0.00551 -0.00144
O34 -0.00028 -0.00239 0.00642
O35 0.00062 -0.00307 0.00265
O36 -0.00242 -0.00462 -0.00064
K1 -0.00017 0.00253 0.00002
K2 0.00316 -0.00317 0.00519
K3 0.00075 -0.00204 0.00111
K4 -0.00036 -0.00169 -0.00187
Ag1 0.00197 0.00020 0.00015
Ag2 -0.00021 0.00178 -0.00472
Sb1 -0.00033 0.00254 -0.00937
Sb2 -0.01236 -0.04932 0.12607
Sb3 -0.00097 -0.01259 -0.01049
Sb4 0.00080 -0.01361 -0.01021
Sb5 -0.00131 0.00337 0.00109
Sb6 -0.00060 0.00475 0.00233
Sb7 0.00344 0.00618 0.02261
Sb8 -0.00088 0.00005 0.02571
Sb9 -0.00553 0.01055 0.10132
Sb10 -0.00124 -0.00405 -0.01022
Sb11 0.00211 0.01803 -0.01686
Sb12 -0.00041 0.01351 -0.01561
Hg1 0.00050 0.00128 -0.00298
Hg2 -0.00250 0.00422 -0.00361
Hg3 0.00062 0.00165 -0.00071
Hg4 -0.00074 -0.00039 -0.00402
Tl1 0.00145 0.00183 0.01262
Tl2 -0.00091 -0.00179 -0.00376

O20 moved by 0.00431 0.00611 -0.01300; energy -197997.696868
O1 -0.00054 -0.00224 -0.00268
O2 -0.00023 0.00314 -0.00842
O3 0.01290 -0.01486 -0.02383
O4 0.00041 0.00026 -0.00478
O5 -0.00127 0.00182 -0.00512
O6 -0.01801 -0.01538 -0.01828
O7 0.00107 -0.00302 -0.00235
O8 0.00082 -0.00064 -0.00198
O9 0.00164 -0.00224 -0.00270
O10 -0.00234 -0.00185 0.00312
O11 0.00248 -0.00266 0.00247
O12 -0.00168 -0.00411 -0.00330
O13 0.00133 0.00242 0.00529
O14 0.00050 0.00236 0.00439
O15 0.00148 -0.00092 0.00073
O16 0.00162 0.00453 0.00073
O17 -0.00136 0.00280 0.00007
O18 0.00038 0.00060 0.00247
O19 -0.00206 0.00025 0.00373
O20 -0.01756 -0.05773 0.36247
O21 -0.01477 0.02093 0.00034
O22 -0.00539 -0.00949 0.01105
O23 0.00978 -0.02034 0.00729
O24 0.01798 0.02421 -0.00395
O25 -0.00105 0.00419 -0.00378
O26 -0.00005 -0.00392 -0.00794
O27 0.00035 -0.00158 -0.00609
O28 0.02130 0.01696 -0.03764
O29 -0.01706 0.01271 -0.02527
O30 -0.00069 -0.00129 -0.00780
O31 0.00101 0.00062 -0.00737
O32 0.00092 0.00174 -0.00431
O33 -0.00181 0.00360 -0.00020
O34 0.00052 0.00476 -0.00315
O35 -0.00109 0.00324 -0.00652
O36 0.00247 0.00446 0.00142
K1 0.00004 -0.00123 -0.00129
K2 -0.00296 0.00405 -0.00613
K3 -0.00069 0.00201 -0.00068
K4 -0.00125 0.00090 0.00208
Ag1 -0.00253 -0.00080 -0.00025
Ag2 -0.00239 -0.00267 0.00247
Sb1 0.00146 -0.00358 0.00955
Sb2 0.01537 0.05727 -0.14563
Sb3 0.00229 0.01122 0.00923
Sb4 -0.00318 0.01392 0.01220
Sb5 -0.00228 0.00090 -0.00435
Sb6 -0.00180 -0.00444 0.00017
Sb7 -0.00071 -0.00963 -0.02285
Sb8 -0.00022 -0.00374 -0.02257
Sb9 0.00376 -0.00741 -0.09472
Sb10 -0.00042 0.00436 0.00868
Sb11 -0.00353 -0.01606 0.01900
Sb12 0.00392 -0.01416 0.01595
Hg1 0.00084 -0.00186 0.00238
Hg2 0.00052 -0.00198 0.00451
Hg3 0.00100 0.00018 0.00044
Hg4 -0.00047 0.00230 0.00412
Tl1 0.00027 -0.00381 -0.01208
Tl2 0.00099 0.00094 0.00163

O21 moved by 0.01500 0.00000 0.00000; energy -197997.698064
O1 -0.00004 0.00024 -0.00145
O2 0.00582 -0.00704 -0.02049
O3 0.00333 -0.00577 -0.00331
O4 -0.00120 -0.00157 -0.00088
O5 0.00239 0.00030 -0.00130
O6 -0.01010 -0.00530 -0.00208
O7 0.00013 0.00085 -0.00037
O8 0.00123 -0.00048 0.00277
O9 0.00090 0.00023 0.00040
O10 -0.00203 -0.00296 0.00262
O11 0.00193 -0.00069 0.00017
O12 -0.00091 -0.00184 -0.00010
O13 0.03449 -0.01045 -0.01497
O14 0.00202 -0.00087 -0.00110
O15 -0.00068 -0.00096 -0.00250
O16 0.00358 0.00205 0.00068
O17 0.00613 -0.02365 0.00167
O18 0.00260 -0.00147 0.00011
O19 -0.00086 0.01276 0.00712
O20 0.00378 -0.01134 0.01538
O21 -0.18421 0.12743 0.05351
O22 0.00460 0.00345 0.00128
O23 -0.00607 0.00292 -0.00026
O24 0.03493 0.00571 0.00360
O25 -0.00087 -0.00052 0.00129
O26 0.00023 0.00134 -0.00006
O27 -0.00095 -0.00044 0.00167
O28 -0.00182 -0.00065 0.00056
O29 0.00112 -0.00137 0.00328
O30 0.00050 0.00022 0.00031
O31 0.00030 -0.00180 -0.00124
O32 0.00100 0.00072 -0.00102
O33 0.00079 -0.00184 -0.00109
O34 0.00370 0.00190 0.00055
O35 -0.00230 0.00111 -0.00357
O36 -0.00022 -0.00045 -0.00010
K1 0.00022 0.00065 -0.00100
K2 -0.00088 0.00159 -0.00052
K3 -0.00031 -0.00103 0.00113
K4 -0.00074 -0.00044 0.00052
Ag1 0.00069 0.00302 -0.00233
Ag2 -0.00364 -0.00255 0.00130
Sb1 0.00058 0.00286 0.01099
Sb2 0.08635 -0.05489 -0.01495
Sb3 0.00322 0.00325 0.00170
Sb4 -0.00346 0.00214 0.00335
Sb5 -0.00916 0.00717 -0.00399
Sb6 -0.00162 0.00192 0.00305
Sb7 -0.02084 -0.00759 -0.01360
Sb8 0.03552 -0.02555 -0.01792
Sb9 0.00060 -0.00681 -0.01346
Sb10 -0.00090 0.00084 -0.00146
Sb11 -0.00079 0.00215 0.00023
Sb12 0.00210 0.00063 -0.00115
Hg1 -0.00102 -0.00313 -0.00033
Hg2 0.00509 -0.00328 0.00615
Hg3 0.00291 -0.00144 0.00133
Hg4 -0.00053 0.00097 0.00075
Tl1 0.00322 0.00035 -0.00013
Tl2 0.00015 -0.00060 -0.00077

O21 moved by -0.01500 0.00000 0.00000; energy -197997.698032
O1 0.00005 0.00104 -0.00023
O2 -0.00541 0.00605 0.02295
O3 -0.00647 0.00505 0.00173
O4 0.00178 0.00035 0.00191
O5 -0.00332 0.00087 0.00123
O6 0.00494 0.00434 0.00449
O7 0.00067 -0.00134 0.00066
O8 0.00034 -0.00078 0.00006
O9 0.00002 0.00101 0.00076
O10 0.00124 0.00396 -0.00095
O11 -0.00032 0.00113 0.00030
O12 0.00005 -0.00120 0.00005
O13 -0.03559 0.01377 0.01534
O14 -0.00069 0.00087 0.00065
O15 0.00121 0.00133 0.00104
O16 -0.00337 -0.00112 -0.00073
O17 -0.00622 0.02165 -0.00298
O18 -0.00147 0.00237 0.00220
O19 -0.00140 -0.01497 -0.00739
O20 -0.00392 0.01129 -0.01461
O21 0.18291 -0.12034 -0.04827
O22 -0.00353 -0.00212 -0.00120
O23 0.00846 -0.00582 0.00184
O24 -0.03077 -0.00500 -0.00582
O25 -0.00052 0.00085 -0.00095
O26 0.00070 0.00024 0.00040
O27 0.00073 0.00023 -0.00045
O28 0.00144 0.00126 -0.00335
O29 -0.00190 0.00120 -0.00241
O30 -0.00049 0.00032 -0.00099
O31 -0.00017 -0.00134 -0.00162
O32 0.00075 0.00079 0.00012
O33 -0.00025 -0.00005 -0.00051
O34 -0.00344 0.00049 0.00270
O35 0.00182 -0.00093 -0.00032
O36 0.00030 0.00034 0.00092
K1 -0.00034 0.00065 -0.00026
K2 0.00116 -0.00087 -0.00034
K3 0.00033 0.00102 -0.00074
K4 -0.00088 -0.00034 -0.00032
Ag1 -0.00178 -0.00389 0.00219
Ag2 0.00101 0.00165 -0.00355
Sb1 0.00054 -0.00386 -0.01080
Sb2 -0.07832 0.05091 0.00928
Sb3 -0.00191 -0.00465 -0.00302
Sb4 0.00110 -0.00192 -0.00146
Sb5 0.00550 -0.00281 0.00078
Sb6 -0.00084 -0.00163 -0.00059
Sb7 0.02370 0.00381 0.01363
Sb8 -0.03645 0.02197 0.02148
Sb9 -0.00283 0.00626 0.01274
Sb10 -0.00074 -0.00050 -0.00011
Sb11 -0.00064 -0.00029 0.00196
Sb12 0.00140 -0.00128 0.00144
Hg1 0.00237 0.00253 -0.00032
Hg2 -0.00709 0.00571 -0.00558
Hg3 -0.00126 0.00330 -0.00164
Hg4 -0.00068 0.00093 -0.00065
Tl1 -0.00138 -0.00224 0.00069
Tl2 -0.00007 -0.00027 -0.00141

O21 moved by -0.00003 0.01500 0.00000; energy -197997.697656
O1 -0.00264 0.00447 0.00096
O2 -0.00586 -0.00145 0.01805
O3 -0.00740 0.00282 0.00091
O4 0.00086 -0.00083 0.00465
O5 -0.00157 0.00093 0.00158
O6 -0.00013 0.03570 0.02041
O7 0.00284 0.00053 0.00211
O8 0.00043 -0.00042 -0.00299
O9 -0.00016 0.00244 0.00142
O10 0.00323 0.01093 -0.00238
O11 0.00003 0.00327 -0.00058
O12 0.00009 0.00005 0.00071
O13 -0.01627 -0.00160 0.00261
O14 -0.00046 0.00558 0.00199
O15 -0.00135 0.00388 0.00451
O16 -0.00071 -0.00002 -0.00177
O17 -0.02164 0.04094 -0.00483
O18 0.00259 0.00257 0.00421
O19 0.01891 0.01082 0.01019
O20 -0.01163 0.01052 -0.02188
O21 0.12444 -0.23602 -0.12035
O22 -0.00197 -0.00467 0.00121
O23 0.00550 -0.01223 0.00321
O24 -0.00426 -0.01194 -0.00684
O25 -0.00067 0.00047 -0.00002
O26 0.00087 0.00006 0.00110
O27 -0.00022 -0.00105 -0.00085
O28 0.00108 0.00020 -0.00459
O29 -0.00235 0.00124 -0.00338
O30 0.00025 -0.00045 -0.00210
O31 -0.00014 -0.00213 -0.00271
O32 0.00072 0.00129 0.00250
O33 -0.00024 0.00080 0.00006
O34 -0.00175 -0.00047 0.00362
O35 0.00103 -0.00127 0.00005
O36 0.00039 0.00197 0.00071
K1 -0.00012 -0.00136 -0.00193
K2 0.00110 -0.00205 -0.00013
K3 0.00015 0.00129 0.00029
K4 -0.00072 -0.00047 -0.00100
Ag1 -0.00060 0.00303 0.00182
Ag2 -0.00008 0.00193 -0.00092
Sb1 0.00070 -0.00251 -0.00978
Sb2 -0.04895 0.07333 0.01407
Sb3 -0.00427 -0.01441 -0.01280
Sb4 0.00050 -0.00467 -0.00124
Sb5 0.00892 -0.01369 0.00382
Sb6 -0.00075 -0.00518 -0.00271
Sb7 -0.00352 0.00863 0.00296
Sb8 -0.02079 0.07968 0.06487
Sb9 -0.00346 0.01312 0.01422
Sb10 -0.00098 -0.00184 0.00051
Sb11 -0.00095 0.00093 0.00248
Sb12 0.00203 -0.00081 0.00148
Hg1 0.00155 0.00256 -0.00027
Hg2 -0.00410 0.00467 0.00354
Hg3 -0.00333 -0.00352 0.00593
Hg4 -0.00028 0.00127 0.00221
Tl1 -0.00356 -0.00623 0.00405
Tl2 -0.00033 -0.00064 -0.00303

O21 moved by 0.00003 -0.01500 0.00000; energy -197997.697643
O1 0.00274 -0.00321 -0.00268
O2 0.00621 0.00069 -0.01514
O3 0.00420 -0.00351 -0.00248
O4 -0.00025 -0.00033 -0.00366
O5 0.00063 0.00031 -0.00165
O6 -0.00500 -0.03774 -0.01852
O7 -0.00210 -0.00096 -0.00183
O8 0.00111 -0.00083 0.00571
O9 0.00109 -0.00119 -0.00027
O10 -0.00403 -0.00988 0.00402
O11 0.00156 -0.00282 0.00104
O12 -0.00094 -0.00308 -0.00078
O13 0.01573 0.00441 -0.00288
O14 0.00174 -0.00552 -0.00234
O15 0.00187 -0.00354 -0.00595
O16 0.00087 0.00083 0.00175
O17 0.02073 -0.04163 0.00338
O18 -0.00140 -0.00173 -0.00190
O19 -0.02045 -0.01287 -0.01020
O20 0.01182 -0.01060 0.02282
O21 -0.12401 0.23678 0.11957
O22 0.00312 0.00603 -0.00119
O23 -0.00306 0.00923 -0.00154
O24 0.00725 0.01258 0.00457
O25 -0.00072 -0.00015 0.00037
O26 0.00006 0.00152 -0.00077
O27 0.00000 0.00082 0.00205
O28 -0.00147 0.00039 0.00181
O29 0.00158 -0.00142 0.00426
O30 -0.00024 0.00097 0.00140
O31 0.00027 -0.00102 -0.00016
O32 0.00104 0.00023 -0.00337
O33 0.00077 -0.00268 -0.00163
O34 0.00202 0.00282 -0.00031
O35 -0.00150 0.00143 -0.00391
O36 -0.00031 -0.00207 0.00012
K1 0.00000 0.00264 0.00064
K2 -0.00082 0.00276 -0.00073
K3 -0.00012 -0.00132 0.00011
K4 -0.00090 -0.00031 0.00119
Ag1 0.00000 -0.00366 -0.00196
Ag2 -0.00252 -0.00277 -0.00137
Sb1 0.00037 0.00144 0.00984
Sb2 0.05729 -0.07487 -0.01937
Sb3 0.00565 0.01302 0.01166
Sb4 -0.00288 0.00480 0.00316
Sb5 -0.01232 0.01790 -0.00697
Sb6 -0.00168 0.00547 0.00509
Sb7 0.00612 -0.01195 -0.00276
Sb8 0.01784 -0.07966 -0.05573
Sb9 0.00116 -0.01370 -0.01494
Sb10 -0.00066 0.00218 -0.00203
Sb11 -0.00048 0.00097 -0.00034
Sb12 0.00148 0.00019 -0.00122
Hg1 -0.00020 -0.00317 -0.00034
Hg2 0.00199 -0.00238 -0.00272
Hg3 0.00488 0.00537 -0.00614
Hg4 -0.00094 0.00065 -0.00209
Tl1 0.00543 0.00436 -0.00354
Tl2 0.00041 -0.00023 0.00085

O21 moved by -0.00431 -0.00611 0.01300; energy -197997.698598
O1 0.00027 0.00034 -0.00111
O2 -0.01235 0.01075 0.02583
O3 -0.00170 0.00029 -0.00322
O4 0.00199 0.00181 0.00149
O5 -0.00112 0.00458 0.00088
O6 0.00045 0.00234 -0.00289
O7 0.00014 0.00155 -0.00107
O8 0.00011 -0.00040 0.00050
O9 -0.00020 0.00148 0.00187
O10 0.00016 0.00053 -0.00078
O11 0.00038 0.00062 -0.00094
O12 0.00030 -0.00079 0.00125
O13 -0.02248 0.01194 0.00496
O14 0.00068 -0.00122 -0.00208
O15 -0.00103 0.00502 0.00192
O16 0.00040 0.00214 -0.00331
O17 0.00424 -0.00821 -0.00803
O18 0.00012 0.00330 0.00319
O19 0.00216 0.00134 -0.00659
O20 0.01186 -0.01409 0.00272
O21 0.04896 -0.04401 -0.13225
O22 0.00154 0.00142 0.00034
O23 0.00530 -0.00152 0.02579
O24 -0.00868 -0.00138 -0.01001
O25 -0.00087 -0.00117 0.00264
O26 0.00200 -0.00006 0.00662
O27 0.00012 -0.00112 0.00182
O28 -0.00140 -0.00370 0.00185
O29 0.00088 -0.00265 0.00333
O30 -0.00064 -0.00111 0.00160
O31 0.00028 -0.00260 0.00063
O32 0.00096 0.00173 0.00310
O33 0.00023 -0.00059 0.00064
O34 0.00052 -0.00130 0.00718
O35 0.00100 -0.00171 0.00007
O36 -0.00002 0.00008 0.00253
K1 -0.00012 0.00020 -0.00112
K2 -0.00019 0.00116 0.00029
K3 0.00146 0.00145 -0.00164
K4 -0.00028 -0.00156 -0.00251
Ag1 0.00208 0.00233 0.00139
Ag2 -0.00078 0.00146 -0.00023
Sb1 -0.00292 -0.00595 -0.01208
Sb2 -0.01722 0.00605 0.03220
Sb3 0.00053 -0.00230 0.00037
Sb4 -0.00050 -0.00258 0.00312
Sb5 -0.00341 0.00253 0.00060
Sb6 -0.00074 -0.00313 -0.00168
Sb7 0.00900 -0.00473 0.00865
Sb8 -0.01508 0.01683 0.06497
Sb9 -0.01239 0.01016 -0.01203
Sb10 -0.00038 0.00216 -0.00492
Sb11 -0.00012 0.00560 -0.00644
Sb12 0.00166 0.00296 -0.00525
Hg1 0.00106 -0.00383 -0.00092
Hg2 0.00083 0.00408 0.00785
Hg3 0.00176 0.00179 0.00192
Hg4 -0.00107 0.00098 -0.00134
Tl1 0.00296 0.00240 0.00191
Tl2 -0.00070 -0.00171 -0.00364

O21 moved by 0.00431 0.00611 -0.01300; energy -197997.698582
O1 -0.00027 0.00096 -0.00055
O2 0.01311 -0.01198 -0.02349
O3 -0.00152 -0.00101 0.00166
O4 -0.00141 -0.00305 -0.00042
O5 0.00018 -0.00344 -0.00093
O6 -0.00553 -0.00305 0.00546
O7 0.00069 -0.00203 0.00140
O8 0.00147 -0.00088 0.00233
O9 0.00113 -0.00023 -0.00069
O10 -0.00093 0.00052 0.00244
O11 0.00122 -0.00017 0.00142
O12 -0.00115 -0.00223 -0.00129
O13 0.02152 -0.00881 -0.00511
O14 0.00064 0.00123 0.00162
O15 0.00153 -0.00464 -0.00336
O16 -0.00022 -0.00127 0.00328
O17 -0.00453 0.00623 0.00673
O18 0.00102 -0.00243 -0.00090
O19 -0.00417 -0.00372 0.00621
O20 -0.01178 0.01407 -0.00236
O21 -0.04378 0.04239 0.13432
O22 -0.00040 -0.00007 -0.00033
O23 -0.00272 -0.00143 -0.02326
O24 0.01172 0.00193 0.00780
O25 -0.00050 0.00150 -0.00231
O26 -0.00103 0.00162 -0.00622
O27 -0.00034 0.00089 -0.00059
O28 0.00103 0.00426 -0.00468
O29 -0.00167 0.00249 -0.00250
O30 0.00064 0.00165 -0.00228
O31 -0.00017 -0.00054 -0.00350
O32 0.00078 -0.00021 -0.00399
O33 0.00031 -0.00130 -0.00224
O34 -0.00028 0.00370 -0.00395
O35 -0.00150 0.00189 -0.00392
O36 0.00009 -0.00019 -0.00173
K1 0.00000 0.00110 -0.00015
K2 0.00048 -0.00046 -0.00115
K3 -0.00140 -0.00145 0.00203
K4 -0.00133 0.00077 0.00268
Ag1 -0.00260 -0.00290 -0.00150
Ag2 -0.00182 -0.00234 -0.00209
Sb1 0.00409 0.00494 0.01224
Sb2 0.01954 -0.00360 -0.03567
Sb3 0.00076 0.00081 -0.00181
Sb4 -0.00187 0.00277 -0.00129
Sb5 -0.00019 0.00177 -0.00381
Sb6 -0.00168 0.00339 0.00414
Sb7 -0.00617 0.00124 -0.00839
Sb8 0.01349 -0.01829 -0.06039
Sb9 0.00987 -0.01043 0.01143
Sb10 -0.00128 -0.00182 0.00332
Sb11 -0.00131 -0.00374 0.00865
Sb12 0.00184 -0.00362 0.00555
Hg1 0.00026 0.00328 0.00028
Hg2 -0.00321 -0.00166 -0.00752
Hg3 -0.00013 0.00007 -0.00221
Hg4 -0.00013 0.00093 0.00145
Tl1 -0.00114 -0.00427 -0.00131
Tl2 0.00077 0.00084 0.00145

O22 moved by 0.01500 0.00000 0.00000; energy -197997.697871
O1 0.00004 0.00061 -0.00095
O2 -0.00023 -0.00115 0.00040
O3 -0.00263 -0.00070 0.00014
O4 -0.00048 -0.00143 0.00060
O5 -0.00023 -0.00013 0.00044
O6 -0.00109 0.00027 0.00311
O7 0.00053 -0.00051 0.00020
O8 0.00074 -0.00017 0.00014
O9 0.00158 -0.00073 -0.00160
O10 0.00010 0.00132 -0.00006
O11 0.00036 0.00103 -0.00050
O12 -0.00156 -0.00249 -0.00137
O13 0.03641 0.00965 -0.01424
O14 0.00175 0.00179 -0.00205
O15 0.00425 -0.00153 -0.00019
O16 -0.00074 0.00209 -0.00289
O17 0.00178 0.00144 -0.00306
O18 0.00793 0.02366 0.00358
O19 -0.00474 -0.00966 0.00740
O20 0.00315 0.00875 0.01205
O21 0.00602 -0.00206 0.00271
O22 -0.20687 -0.12884 0.06271
O23 0.03828 -0.00636 0.00687
O24 -0.00586 -0.00416 -0.00561
O25 -0.00105 0.00093 0.00006
O26 0.00342 0.00659 -0.01862
O27 -0.00145 0.00120 -0.00010
O28 0.00590 0.00419 -0.00317
O29 -0.00532 0.00263 -0.00175
O30 0.00147 0.00207 -0.00115
O31 0.00014 -0.00227 -0.00056
O32 0.00124 0.00127 0.00209
O33 -0.00103 0.00326 0.00113
O34 0.00057 0.00172 0.00163
O35 -0.00056 0.00044 -0.00186
O36 0.00070 0.00095 0.00074
K1 0.00071 0.00066 -0.00060
K2 0.00113 -0.00051 -0.00031
K3 0.01629 -0.00759 0.00459
K4 -0.00319 0.00042 0.00047
Ag1 -0.00076 0.00170 0.00202
Ag2 -0.00141 -0.00070 -0.00028
Sb1 0.00061 -0.00023 -0.00111
Sb2 0.00512 0.00849 -0.01157
Sb3 0.00026 -0.00106 -0.00061
Sb4 -0.00112 0.00092 0.00169
Sb5 -0.00195 0.00018 0.00096
Sb6 -0.00983 -0.00687 -0.00154
Sb7 0.03428 0.02211 -0.01840
Sb8 -0.02195 0.00615 -0.01297
Sb9 0.09505 0.06979 -0.01574
Sb10 0.00055 -0.00337 0.00792
Sb11 -0.00255 -0.00137 0.00137
Sb12 0.00375 -0.00384 0.00122
Hg1 0.00075 -0.00008 -0.00018
Hg2 -0.00119 0.00112 0.00096
Hg3 0.00098 0.00110 -0.00097
Hg4 -0.00067 0.00084 -0.00018
Tl1 -0.00145 -0.00240 0.00044
Tl2 0.00409 0.00083 -0.00349

O22 moved by -0.01500 0.00000 0.00000; energy -197997.697831
O1 -0.00002 0.00068 -0.00073
O2 0.00059 0.00020 0.00257
O3 -0.00053 -0.00004 -0.00172
O4 0.00107 0.00023 0.00043
O5 -0.00072 0.00134 -0.00050
O6 -0.00397 -0.00117 -0.00073
O7 0.00028 0.00005 0.00010
O8 0.00083 -0.00108 0.00269
O9 -0.00068 0.00200 0.00280
O10 -0.00088 -0.00030 0.00173
O11 0.00124 -0.00059 0.00098
O12 0.00073 -0.00051 0.00135
O13 -0.03636 -0.00650 0.01354
O14 -0.00045 -0.00179 0.00159
O15 -0.00378 0.00202 -0.00119
O16 0.00092 -0.00127 0.00291
O17 -0.00203 -0.00345 0.00171
O18 -0.00695 -0.02271 -0.00129
O19 0.00296 0.00738 -0.00766
O20 -0.00319 -0.00875 -0.01184
O21 -0.00211 0.00302 0.00016
O22 0.21273 0.13756 -0.06528
O23 -0.03699 0.00351 -0.00513
O24 0.00902 0.00481 0.00361
O25 -0.00033 -0.00063 0.00029
O26 -0.00252 -0.00506 0.01947
O27 0.00125 -0.00144 0.00132
O28 -0.00623 -0.00362 0.00036
O29 0.00464 -0.00285 0.00261
O30 -0.00149 -0.00156 0.00048
O31 -0.00002 -0.00090 -0.00227
O32 0.00050 0.00025 -0.00298
O33 0.00156 -0.00517 -0.00273
O34 -0.00034 0.00063 0.00167
O35 0.00010 -0.00029 -0.00198
O36 -0.00063 -0.00106 0.00007
K1 -0.00084 0.00065 -0.00067
K2 -0.00085 0.00123 -0.00054
K3 -0.01512 0.00692 -0.00378
K4 0.00158 -0.00124 -0.00032
Ag1 0.00027 -0.00229 -0.00209
Ag2 -0.00117 -0.00015 -0.00204
Sb1 0.00052 -0.00080 0.00119
Sb2 -0.00252 -0.00632 0.00810
Sb3 0.00106 -0.00039 -0.00071
Sb4 -0.00124 -0.00077 0.00017
Sb5 -0.00161 0.00412 -0.00416
Sb6 0.00749 0.00718 0.00400
Sb7 -0.03192 -0.02529 0.01834
Sb8 0.02080 -0.01024 0.01659
Sb9 -0.10251 -0.07716 0.01729
Sb10 -0.00221 0.00374 -0.00959
Sb11 0.00112 0.00331 0.00077
Sb12 -0.00024 0.00324 -0.00095
Hg1 0.00060 -0.00048 -0.00042
Hg2 -0.00080 0.00112 -0.00006
Hg3 0.00063 0.00076 0.00067
Hg4 -0.00055 0.00107 0.00027
Tl1 0.00330 0.00055 0.00016
Tl2 -0.00400 -0.00172 0.00135

O22 moved by -0.00003 0.01500 0.00000; energy -197997.697501
O1 0.00025 0.00079 -0.00067
O2 -0.00010 -0.00113 0.00064
O3 -0.00303 -0.00055 0.00150
O4 0.00162 -0.00103 0.00389
O5 0.00006 -0.00020 0.00111
O6 -0.00072 0.00072 0.00574
O7 0.00045 -0.00051 0.00092
O8 0.00085 0.00004 -0.00172
O9 0.00187 -0.00142 -0.00239
O10 0.00025 0.00248 -0.00002
O11 0.00013 0.00197 -0.00068
O12 -0.00157 -0.00392 -0.00163
O13 0.01669 -0.00123 -0.00519
O14 0.00244 0.00495 -0.00319
O15 0.00252 -0.00071 0.00019
O16 0.00121 0.00373 -0.00603
O17 -0.00254 0.00083 -0.00432
O18 0.02311 0.04054 0.00543
O19 -0.01592 0.00794 -0.01436
O20 0.01184 0.00892 0.01976
O21 0.00469 -0.00485 0.00075
O22 -0.13029 -0.25730 0.14458
O23 0.00734 -0.01567 0.00759
O24 -0.00291 -0.01118 -0.00377
O25 0.00172 0.00420 -0.00172
O26 0.00685 0.00099 -0.01936
O27 -0.00121 -0.00006 -0.00444
O28 0.00497 0.00504 -0.00301
O29 -0.00375 0.03205 -0.01956
O30 0.00147 0.00157 -0.00298
O31 -0.00191 0.00032 -0.00387
O32 0.00209 0.00254 0.00386
O33 -0.00393 0.01070 0.00345
O34 0.00096 0.00309 0.00062
O35 -0.00083 0.00210 -0.00281
O36 0.00107 0.00336 0.00158
K1 0.00116 -0.00304 -0.00183
K2 0.00122 -0.00343 -0.00201
K3 -0.00629 0.00713 -0.00361
K4 -0.00144 0.00184 -0.00024
Ag1 -0.00027 0.00134 0.00071
Ag2 -0.00138 -0.00044 0.00035
Sb1 -0.00029 -0.00290 -0.00149
Sb2 0.00461 0.01396 -0.01694
Sb3 0.00047 -0.00087 -0.00262
Sb4 -0.00105 0.00053 0.00084
Sb5 -0.00228 -0.00288 0.00301
Sb6 -0.01374 -0.01659 -0.00507
Sb7 0.03011 0.09236 -0.07701
Sb8 0.00143 0.00864 -0.00352
Sb9 0.05957 0.08875 -0.01892
Sb10 -0.00022 -0.00216 0.01131
Sb11 -0.00267 -0.00502 0.00373
Sb12 0.00695 -0.01571 0.01327
Hg1 0.00116 -0.00078 -0.00046
Hg2 -0.00100 0.00135 0.00179
Hg3 0.00067 -0.00165 0.00528
Hg4 -0.00022 0.00136 0.00309
Tl1 -0.00191 -0.00428 -0.00123
Tl2 -0.00032 0.00337 -0.00837

O22 moved by 0.00003 -0.01500 0.00000; energy -197997.697478
O1 -0.00023 0.00050 -0.00101
O2 0.00046 0.00019 0.00235
O3 -0.00012 -0.00020 -0.00309
O4 -0.00102 -0.00017 -0.00285
O5 -0.00100 0.00139 -0.00116
O6 -0.00435 -0.00161 -0.00337
O7 0.00036 0.00004 -0.00062
O8 0.00072 -0.00128 0.00454
O9 -0.00096 0.00268 0.00356
O10 -0.00103 -0.00145 0.00167
O11 0.00147 -0.00152 0.00113
O12 0.00073 0.00091 0.00159
O13 -0.01721 0.00405 0.00498
O14 -0.00109 -0.00490 0.00266
O15 -0.00197 0.00106 -0.00161
O16 -0.00103 -0.00295 0.00606
O17 0.00223 -0.00290 0.00299
O18 -0.02138 -0.03849 -0.00301
O19 0.01364 -0.01009 0.01382
O20 -0.01217 -0.00895 -0.01971
O21 -0.00086 0.00584 0.00222
O22 0.13540 0.25927 -0.14046
O23 -0.00468 0.01281 -0.00575
O24 0.00606 0.01176 0.00175
O25 -0.00318 -0.00391 0.00210
O26 -0.00593 0.00075 0.01986
O27 0.00099 -0.00012 0.00570
O28 -0.00531 -0.00439 0.00018
O29 0.00312 -0.03318 0.02087
O30 -0.00146 -0.00101 0.00230
O31 0.00210 -0.00344 0.00103
O32 -0.00033 -0.00104 -0.00467
O33 0.00448 -0.01260 -0.00503
O34 -0.00073 -0.00074 0.00268
O35 0.00037 -0.00195 -0.00102
O36 -0.00099 -0.00346 -0.00076
K1 -0.00125 0.00433 0.00055
K2 -0.00094 0.00415 0.00118
K3 0.00652 -0.00719 0.00411
K4 -0.00017 -0.00262 0.00044
Ag1 -0.00023 -0.00195 -0.00082
Ag2 -0.00121 -0.00042 -0.00266
Sb1 0.00140 0.00187 0.00153
Sb2 -0.00197 -0.01186 0.01348
Sb3 0.00086 -0.00058 0.00131
Sb4 -0.00131 -0.00036 0.00105
Sb5 -0.00130 0.00719 -0.00617
Sb6 0.01116 0.01684 0.00748
Sb7 -0.02499 -0.09153 0.07041
Sb8 -0.00244 -0.01227 0.00682
Sb9 -0.06885 -0.09443 0.02045
Sb10 -0.00141 0.00248 -0.01288
Sb11 0.00126 0.00689 -0.00157
Sb12 -0.00349 0.01514 -0.01315
Hg1 0.00019 0.00021 -0.00016
Hg2 -0.00100 0.00091 -0.00090
Hg3 0.00094 0.00349 -0.00552
Hg4 -0.00100 0.00055 -0.00299
Tl1 0.00375 0.00240 0.00180
Tl2 0.00040 -0.00413 0.00625

O22 moved by -0.00431 -0.00611 0.01300; energy -197997.696648
O1 0.00021 0.00086 0.00034
O2 0.00199 0.00159 0.00756
O3 -0.00119 0.00319 0.00017
O4 0.00233 0.00108 0.00209
O5 -0.00103 0.00209 0.00068
O6 -0.00267 0.00038 0.00016
O7 -0.00007 0.00097 0.00120
O8 0.00067 -0.00188 0.00626
O9 -0.00261 0.00400 0.00694
O10 -0.00088 -0.00122 0.00266
O11 0.00128 -0.00134 0.00211
O12 0.00188 0.00091 0.00473
O13 -0.03366 -0.00463 0.00749
O14 -0.00044 -0.00328 0.00041
O15 -0.00164 -0.00011 -0.00390
O16 -0.00164 -0.00626 0.00733
O17 0.00162 -0.00490 0.00419
O18 -0.01309 -0.02519 -0.00711
O19 0.01438 -0.01053 0.00804
O20 0.00080 0.00286 -0.01587
O21 0.00071 0.00441 0.00259
O22 0.17127 0.26446 -0.24289
O23 -0.01717 0.01143 -0.01399
O24 0.00711 0.00929 0.02635
O25 -0.00300 -0.00290 0.00190
O26 -0.01727 -0.01048 0.04326
O27 0.00274 -0.00230 0.00575
O28 -0.00539 -0.00458 -0.00209
O29 0.00488 -0.03060 0.01383
O30 -0.00363 -0.00379 0.00303
O31 0.00209 -0.00317 0.00055
O32 0.00092 0.00034 -0.00418
O33 0.00416 -0.01059 -0.00485
O34 -0.00064 -0.00080 0.00361
O35 0.00060 -0.00149 0.00018
O36 -0.00085 -0.00268 -0.00121
K1 -0.00059 0.00286 0.00152
K2 -0.00045 0.00189 0.00142
K3 0.00282 -0.00494 0.00452
K4 0.00100 -0.00285 0.00020
Ag1 0.00205 -0.00354 -0.00291
Ag2 -0.00032 0.00112 -0.00547
Sb1 -0.00015 -0.00188 -0.00256
Sb2 -0.01134 -0.01761 0.00100
Sb3 0.00045 -0.00208 -0.00484
Sb4 -0.00039 -0.00340 -0.00444
Sb5 -0.00110 0.00856 -0.00671
Sb6 0.00720 0.01286 0.00859
Sb7 -0.03979 -0.10513 0.12982
Sb8 0.00456 -0.00998 0.01528
Sb9 -0.06863 -0.07797 0.04564
Sb10 -0.00237 0.00841 -0.02343
Sb11 0.00199 0.00729 -0.00037
Sb12 -0.00323 0.01349 -0.01136
Hg1 0.00059 -0.00117 -0.00199
Hg2 -0.00160 0.00157 -0.00231
Hg3 0.00068 0.00392 -0.00584
Hg4 -0.00114 0.00093 -0.00366
Tl1 0.00207 0.00031 0.00226
Tl2 -0.00502 -0.00778 -0.00170

O22 moved by 0.00431 0.00611 -0.01300; energy -197997.696593
O1 -0.00020 0.00044 -0.00202
O2 -0.00168 -0.00258 -0.00468
O3 -0.00199 -0.00400 -0.00174
O4 -0.00176 -0.00229 -0.00107
O5 0.00009 -0.00090 -0.00075
O6 -0.00237 -0.00126 0.00231
O7 0.00090 -0.00143 -0.00089
O8 0.00091 0.00064 -0.00347
O9 0.00350 -0.00270 -0.00573
O10 0.00011 0.00227 -0.00099
O11 0.00032 0.00180 -0.00163
O12 -0.00270 -0.00390 -0.00475
O13 0.03413 0.00767 -0.00796
O14 0.00177 0.00333 -0.00087
O15 0.00216 0.00054 0.00254
O16 0.00182 0.00708 -0.00732
O17 -0.00193 0.00290 -0.00557
O18 0.01442 0.02655 0.00974
O19 -0.01679 0.00842 -0.00839
O20 -0.00070 -0.00251 0.01658
O21 0.00318 -0.00350 0.00035
O22 -0.16905 -0.27041 0.25554
O23 0.01992 -0.01441 0.01582
O24 -0.00412 -0.00901 -0.02943
O25 0.00160 0.00322 -0.00156
O26 0.01760 0.01183 -0.04179
O27 -0.00292 0.00205 -0.00455
O28 0.00507 0.00525 -0.00077
O29 -0.00554 0.03002 -0.01302
O30 0.00359 0.00427 -0.00372
O31 -0.00194 0.00005 -0.00344
O32 0.00083 0.00117 0.00335
O33 -0.00364 0.00874 0.00327
O34 0.00088 0.00317 -0.00034
O35 -0.00107 0.00166 -0.00405
O36 0.00094 0.00260 0.00203
K1 0.00048 -0.00157 -0.00281
K2 0.00075 -0.00122 -0.00228
K3 -0.00286 0.00500 -0.00421
K4 -0.00260 0.00207 0.00001
Ag1 -0.00260 0.00299 0.00285
Ag2 -0.00228 -0.00201 0.00322
Sb1 0.00128 0.00087 0.00268
Sb2 0.01424 0.02015 -0.00474
Sb3 0.00087 0.00060 0.00350
Sb4 -0.00197 0.00355 0.00631
Sb5 -0.00249 -0.00434 0.00353
Sb6 -0.00969 -0.01266 -0.00617
Sb7 0.04725 0.11464 -0.14330
Sb8 -0.00576 0.00631 -0.01212
Sb9 0.05999 0.07154 -0.04552
Sb10 0.00070 -0.00804 0.02179
Sb11 -0.00342 -0.00544 0.00261
Sb12 0.00674 -0.01415 0.01168
Hg1 0.00075 0.00062 0.00140
Hg2 -0.00039 0.00069 0.00322
Hg3 0.00094 -0.00210 0.00561
Hg4 -0.00007 0.00098 0.00378
Tl1 -0.00028 -0.00223 -0.00170
Tl2 0.00511 0.00695 -0.00038

O23 moved by 0.01500 0.00000 0.00000; energy -197997.697880
O1 0.00014 0.00067 -0.00081
O2 -0.00014 0.00014 0.00246
O3 -0.00027 -0.00088 -0.00275
O4 0.00138 0.00023 0.00045
O5 -0.00082 0.00071 -0.00135
O6 -0.00403 -0.00062 -0.00008
O7 0.00028 0.00004 0.00018
O8 0.00080 -0.00097 0.00270
O9 -0.00109 0.00213 0.00162
O10 -0.00082 -0.00004 0.00196
O11 0.00140 -0.00076 0.00094
O12 0.00078 -0.00032 0.00222
O13 0.03713 -0.00762 0.01455
O14 0.00213 -0.00134 0.00159
O15 0.00786 -0.02237 -0.00327
O16 0.00207 -0.00202 0.00217
O17 -0.00114 -0.00243 0.00222
O18 0.00478 0.00239 0.00046
O19 -0.00484 0.00699 -0.00731
O20 0.00248 -0.01011 -0.01360
O21 -0.00536 0.00479 0.00584
O22 0.03880 0.00685 -0.00609
O23 -0.20802 0.13973 -0.05701
O24 0.00589 0.00289 -0.00219
O25 -0.00122 -0.00054 0.00030
O26 0.00422 -0.00515 0.01933
O27 0.00136 -0.00184 0.00157
O28 -0.00537 -0.00284 0.00095
O29 0.00568 -0.00411 0.00245
O30 -0.00133 -0.00105 0.00040
O31 0.00013 -0.00119 -0.00205
O32 0.00236 -0.00019 -0.00286
O33 0.00120 -0.00210 -0.00104
O34 -0.00020 0.00062 0.00158
O35 0.00028 -0.00049 -0.00181
O36 -0.00124 -0.00424 -0.00169
K1 0.00109 0.00065 -0.00059
K2 -0.00076 0.00151 -0.00041
K3 0.00742 0.00282 -0.00145
K4 0.00284 -0.00362 -0.00249
Ag1 -0.00101 -0.00228 -0.00208
Ag2 -0.00134 -0.00041 -0.00148
Sb1 -0.00025 -0.00030 0.00146
Sb2 0.00411 -0.00645 0.00895
Sb3 0.00081 -0.00087 -0.00161
Sb4 -0.00131 -0.00003 0.00150
Sb5 -0.00201 0.00387 -0.00443
Sb6 -0.01058 0.00726 0.00380
Sb7 -0.02039 -0.00948 0.01493
Sb8 0.03376 -0.02586 0.02005
Sb9 0.10017 -0.07050 0.01596
Sb10 0.00031 0.00351 -0.00983
Sb11 0.00124 0.00495 0.00017
Sb12 -0.00001 0.00211 -0.00041
Hg1 0.00087 -0.00062 -0.00064
Hg2 -0.00125 0.00145 -0.00087
Hg3 0.00108 0.00073 0.00067
Hg4 -0.00085 0.00100 0.00017
Tl1 0.00284 -0.00103 -0.00038
Tl2 -0.00202 -0.00337 -0.00307

O23 moved by -0.01500 0.00000 0.00000; energy -197997.697871
O1 -0.00011 0.00061 -0.00087
O2 0.00046 -0.00109 0.00050
O3 -0.00289 0.00010 0.00115
O4 -0.00076 -0.00142 0.00060
O5 -0.00013 0.00049 0.00128
O6 -0.00104 -0.00025 0.00247
O7 0.00053 -0.00050 0.00012
O8 0.00078 -0.00027 0.00014
O9 0.00199 -0.00086 -0.00043
O10 0.00004 0.00105 -0.00028
O11 0.00020 0.00120 -0.00046
O12 -0.00161 -0.00269 -0.00223
O13 -0.03823 0.01079 -0.01527
O14 -0.00080 0.00134 -0.00203
O15 -0.00715 0.02284 0.00188
O16 -0.00190 0.00293 -0.00222
O17 0.00087 0.00033 -0.00350
O18 -0.00360 -0.00145 0.00185
O19 0.00263 -0.00927 0.00705
O20 -0.00263 0.01010 0.01380
O21 0.00918 -0.00375 -0.00261
O22 -0.03647 -0.00532 0.00602
O23 0.20501 -0.13554 0.05620
O24 -0.00281 -0.00231 -0.00014
O25 -0.00017 0.00085 0.00005
O26 -0.00320 0.00667 -0.01850
O27 -0.00156 0.00160 -0.00034
O28 0.00487 0.00338 -0.00375
O29 -0.00651 0.00394 -0.00160
O30 0.00132 0.00157 -0.00107
O31 0.00000 -0.00198 -0.00079
O32 -0.00060 0.00170 0.00196
O33 -0.00065 0.00020 -0.00055
O34 0.00043 0.00173 0.00172
O35 -0.00074 0.00064 -0.00203
O36 0.00131 0.00411 0.00249
K1 -0.00120 0.00066 -0.00068
K2 0.00104 -0.00078 -0.00044
K3 -0.00822 -0.00325 0.00212
K4 -0.00440 0.00285 0.00274
Ag1 0.00046 0.00170 0.00200
Ag2 -0.00126 -0.00046 -0.00080
Sb1 0.00135 -0.00073 -0.00137
Sb2 -0.00122 0.00863 -0.01242
Sb3 0.00051 -0.00058 0.00027
Sb4 -0.00105 0.00019 0.00038
Sb5 -0.00158 0.00043 0.00121
Sb6 0.00804 -0.00693 -0.00133
Sb7 0.02317 0.00569 -0.01455
Sb8 -0.03445 0.02218 -0.01675
Sb9 -0.09710 0.06322 -0.01435
Sb10 -0.00195 -0.00313 0.00816
Sb11 -0.00268 -0.00303 0.00200
Sb12 0.00350 -0.00268 0.00065
Hg1 0.00048 0.00004 0.00003
Hg2 -0.00077 0.00082 0.00172
Hg3 0.00054 0.00113 -0.00097
Hg4 -0.00037 0.00091 -0.00009
Tl1 -0.00101 -0.00084 0.00096
Tl2 0.00209 0.00246 0.00085

O23 moved by -0.00003 0.01500 0.00000; energy -197997.697441
O1 -0.00007 0.00095 -0.00064
O2 0.00043 -0.00136 0.00043
O3 -0.00348 0.00050 0.00263
O4 -0.00001 -0.00130 0.00252
O5 0.00019 0.00024 0.00164
O6 -0.00123 -0.00052 0.00423
O7 0.00041 -0.00048 0.00075
O8 0.00066 -0.00002 -0.00158
O9 0.00201 -0.00124 -0.00089
O10 0.00009 0.00273 0.00027
O11 0.00011 0.00215 -0.00079
O12 -0.00187 -0.00342 -0.00233
O13 -0.01766 -0.00062 -0.00589
O14 -0.00092 0.00555 -0.00353
O15 -0.02350 0.03991 0.00266
O16 0.00254 0.00268 -0.00338
O17 -0.00124 0.00217 -0.00717
O18 -0.00217 -0.00026 0.00235
O19 0.01297 0.00720 -0.01354
O20 -0.01211 0.01050 0.02261
O21 0.00630 -0.01027 -0.00207
O22 -0.00454 -0.01356 0.00660
O23 0.13747 -0.26278 0.13922
O24 -0.00134 -0.00521 -0.00231
O25 -0.00297 0.00377 -0.00155
O26 -0.00597 0.00057 -0.01796
O27 -0.00157 0.00087 -0.00205
O28 0.00380 0.03632 -0.02128
O29 -0.00487 0.00449 -0.00154
O30 0.00083 0.00026 -0.00487
O31 0.00212 0.00008 -0.00371
O32 -0.00035 0.00294 0.00420
O33 -0.00089 0.00236 0.00026
O34 0.00067 0.00287 0.00084
O35 -0.00114 0.00195 -0.00279
O36 0.00416 0.01144 0.00460
K1 -0.00160 -0.00329 -0.00196
K2 0.00121 -0.00212 -0.00087
K3 0.00301 0.00542 -0.00208
K4 -0.00358 0.00559 0.00260
Ag1 -0.00015 0.00165 0.00099
Ag2 -0.00129 -0.00033 -0.00001
Sb1 0.00065 -0.00256 -0.00218
Sb2 -0.00078 0.01472 -0.01664
Sb3 0.00077 -0.00076 -0.00155
Sb4 -0.00116 -0.00059 -0.00021
Sb5 -0.00187 -0.00322 0.00313
Sb6 0.01215 -0.01737 -0.00476
Sb7 -0.00018 0.00770 -0.00461
Sb8 -0.02945 0.09795 -0.08043
Sb9 -0.05998 0.08103 -0.01712
Sb10 -0.00072 -0.00207 0.01018
Sb11 -0.00565 -0.01339 0.01294
Sb12 0.00378 -0.00579 0.00278
Hg1 0.00074 -0.00019 0.00000
Hg2 -0.00064 0.00127 0.00247
Hg3 0.00100 -0.00173 0.00528
Hg4 -0.00070 0.00139 0.00289
Tl1 -0.00268 -0.00655 -0.00384
Tl2 0.00032 0.00172 -0.00299

O23 moved by 0.00003 -0.01500 0.00000; energy -197997.697486
O1 0.00009 0.00034 -0.00104
O2 -0.00010 0.00041 0.00255
O3 0.00034 -0.00127 -0.00424
O4 0.00061 0.00010 -0.00147
O5 -0.00113 0.00095 -0.00171
O6 -0.00384 -0.00036 -0.00184
O7 0.00041 0.00002 -0.00046
O8 0.00092 -0.00123 0.00440
O9 -0.00109 0.00250 0.00205
O10 -0.00087 -0.00169 0.00138
O11 0.00148 -0.00170 0.00124
O12 0.00102 0.00039 0.00229
O13 0.01712 0.00343 0.00567
O14 0.00221 -0.00549 0.00300
O15 0.02342 -0.03833 -0.00392
O16 -0.00231 -0.00183 0.00335
O17 0.00097 -0.00430 0.00589
O18 0.00327 0.00105 -0.00007
O19 -0.01465 -0.00933 0.01301
O20 0.01229 -0.01054 -0.02260
O21 -0.00246 0.01119 0.00523
O22 0.00546 0.01497 -0.00656
O23 -0.13858 0.25969 -0.13265
O24 0.00449 0.00582 0.00006
O25 0.00166 -0.00348 0.00193
O26 0.00695 0.00116 0.01841
O27 0.00135 -0.00107 0.00326
O28 -0.00432 -0.03681 0.01896
O29 0.00405 -0.00457 0.00236
O30 -0.00081 0.00031 0.00423
O31 -0.00205 -0.00321 0.00086
O32 0.00208 -0.00144 -0.00500
O33 0.00142 -0.00425 -0.00185
O34 -0.00043 -0.00051 0.00247
O35 0.00068 -0.00179 -0.00104
O36 -0.00409 -0.01154 -0.00377
K1 0.00146 0.00457 0.00068
K2 -0.00093 0.00283 0.00002
K3 -0.00308 -0.00548 0.00255
K4 0.00191 -0.00635 -0.00230
Ag1 -0.00039 -0.00226 -0.00109
Ag2 -0.00130 -0.00053 -0.00227
Sb1 0.00046 0.00153 0.00223
Sb2 0.00363 -0.01260 0.01316
Sb3 0.00055 -0.00068 0.00023
Sb4 -0.00120 0.00076 0.00211
Sb5 -0.00171 0.00752 -0.00628
Sb6 -0.01442 0.01761 0.00717
Sb7 0.00282 -0.01101 0.00466
Sb8 0.02601 -0.09712 0.07661
Sb9 0.06404 -0.08599 0.01848
Sb10 -0.00094 0.00238 -0.01173
Sb11 0.00425 0.01530 -0.01090
Sb12 -0.00030 0.00513 -0.00251
Hg1 0.00061 -0.00038 -0.00062
Hg2 -0.00138 0.00101 -0.00160
Hg3 0.00062 0.00357 -0.00551
Hg4 -0.00051 0.00051 -0.00279
Tl1 0.00453 0.00468 0.00446
Tl2 -0.00024 -0.00257 0.00081

O23 moved by -0.00431 -0.00611 0.01300; energy -197997.697502
O1 -0.00010 0.00088 0.00028
O2 -0.00110 0.00111 0.00658
O3 -0.00186 0.00082 -0.00033
O4 0.00084 0.00056 0.00151
O5 -0.00041 0.00295 0.00190
O6 -0.00179 0.00260 0.00181
O7 0.00056 0.00106 0.00089
O8 0.00097 -0.00171 0.00537
O9 -0.00069 0.00214 0.00528
O10 -0.00051 -0.00075 0.00197
O11 0.00109 -0.00095 0.00174
O12 0.00192 0.00103 0.00469
O13 0.01241 -0.00028 -0.00029
O14 0.00103 -0.00232 -0.00058
O15 0.00946 -0.01175 -0.00687
O16 -0.00270 -0.00221 0.00292
O17 0.00198 -0.00656 0.00532
O18 0.00040 -0.00090 -0.00198
O19 -0.01296 -0.01394 0.01109
O20 -0.00233 0.00894 -0.00864
O21 0.00132 0.00557 0.02656
O22 -0.00322 0.01043 -0.01128
O23 -0.04197 0.17831 -0.22508
O24 0.00099 0.00282 0.00031
O25 0.00157 -0.00281 0.00194
O26 0.01610 -0.00627 0.03072
O27 0.00258 -0.00292 0.00348
O28 -0.00296 -0.03297 0.01083
O29 0.00066 -0.00273 -0.00052
O30 -0.00176 -0.00138 0.00400
O31 -0.00197 -0.00355 0.00095
O32 0.00069 0.00161 -0.00271
O33 0.00070 -0.00287 -0.00212
O34 0.00019 -0.00035 0.00381
O35 0.00032 -0.00146 -0.00013
O36 -0.00290 -0.00705 -0.00244
K1 0.00022 0.00281 0.00132
K2 0.00006 0.00107 0.00044
K3 -0.00586 -0.00534 0.00532
K4 -0.00298 0.00094 0.01057
Ag1 -0.00134 -0.00210 -0.00156
Ag2 -0.00113 0.00009 -0.00293
Sb1 0.00055 -0.00212 -0.00343
Sb2 0.01031 -0.01246 -0.00415
Sb3 0.00030 -0.00326 -0.00489
Sb4 -0.00087 -0.00217 -0.00360
Sb5 -0.00191 0.00742 -0.00517
Sb6 -0.00530 0.00846 0.00707
Sb7 0.00787 -0.00464 0.00544
Sb8 0.02241 -0.10444 0.13123
Sb9 0.00296 -0.02662 0.03334
Sb10 -0.00120 0.00631 -0.01710
Sb11 0.00280 0.01303 -0.00942
Sb12 0.00047 0.00459 -0.00147
Hg1 0.00008 -0.00137 -0.00158
Hg2 -0.00323 0.00341 -0.00469
Hg3 0.00076 0.00398 -0.00611
Hg4 -0.00054 0.00093 -0.00360
Tl1 0.00122 0.00027 0.00462
Tl2 -0.00213 -0.00388 -0.00067

O23 moved by 0.00431 0.00611 -0.01300; energy -197997.697419
O1 0.00013 0.00041 -0.00196
O2 0.00147 -0.00209 -0.00367
O3 -0.00133 -0.00158 -0.00120
O4 -0.00025 -0.00177 -0.00048
O5 -0.00053 -0.00177 -0.00195
O6 -0.00324 -0.00351 0.00063
O7 0.00026 -0.00153 -0.00058
O8 0.00060 0.00047 -0.00257
O9 0.00162 -0.00089 -0.00411
O10 -0.00027 0.00180 -0.00030
O11 0.00051 0.00142 -0.00127
O12 -0.00276 -0.00404 -0.00473
O13 -0.01329 0.00321 0.00008
O14 0.00028 0.00237 0.00012
O15 -0.00911 0.01241 0.00570
O16 0.00296 0.00310 -0.00298
O17 -0.00226 0.00449 -0.00663
O18 0.00075 0.00173 0.00431
O19 0.01147 0.01211 -0.01168
O20 0.00212 -0.00868 0.00948
O21 0.00251 -0.00483 -0.02437
O22 0.00399 -0.00927 0.01151
O23 0.04962 -0.19081 0.23600
O24 0.00213 -0.00228 -0.00255
O25 -0.00293 0.00314 -0.00160
O26 -0.01482 0.00784 -0.03004
O27 -0.00279 0.00269 -0.00229
O28 0.00259 0.03310 -0.01366
O29 -0.00151 0.00264 0.00133
O30 0.00177 0.00193 -0.00470
O31 0.00208 0.00042 -0.00384
O32 0.00103 -0.00009 0.00186
O33 -0.00017 0.00100 0.00052
O34 0.00004 0.00272 -0.00054
O35 -0.00078 0.00163 -0.00373
O36 0.00297 0.00698 0.00325
K1 -0.00034 -0.00153 -0.00261
K2 0.00023 -0.00039 -0.00130
K3 0.00540 0.00510 -0.00484
K4 0.00120 -0.00137 -0.00986
Ag1 0.00084 0.00153 0.00147
Ag2 -0.00147 -0.00095 0.00065
Sb1 0.00058 0.00110 0.00354
Sb2 -0.00766 0.01499 0.00042
Sb3 0.00102 0.00180 0.00356
Sb4 -0.00149 0.00233 0.00545
Sb5 -0.00167 -0.00321 0.00200
Sb6 0.00293 -0.00823 -0.00463
Sb7 -0.00527 0.00136 -0.00554
Sb8 -0.02817 0.11029 -0.13742
Sb9 -0.00485 0.02591 -0.03407
Sb10 -0.00044 -0.00599 0.01561
Sb11 -0.00425 -0.01122 0.01165
Sb12 0.00304 -0.00526 0.00179
Hg1 0.00127 0.00082 0.00097
Hg2 0.00127 -0.00119 0.00564
Hg3 0.00086 -0.00217 0.00593
Hg4 -0.00068 0.00098 0.00373
Tl1 0.00057 -0.00220 -0.00407
Tl2 0.00223 0.00304 -0.00148

O24 moved by 0.01500 0.00000 0.00000; energy -197997.697992
O1 -0.00048 0.00089 -0.00071
O2 0.00437 0.00542 0.02115
O3 -0.01119 -0.00049 0.00057
O4 0.00191 0.00088 0.00171
O5 -0.00170 0.00164 0.00061
O6 0.00189 0.00457 0.00275
O7 0.00046 0.00015 0.00032
O8 0.00128 -0.00013 -0.00025
O9 0.00012 0.00109 0.00063
O10 0.00044 0.00136 0.00045
O11 -0.00045 0.00391 -0.00132
O12 0.00003 -0.00095 0.00015
O13 0.03757 0.01517 0.01804
O14 0.00139 0.00148 0.00085
O15 0.00215 0.00288 0.00090
O16 0.00598 0.02161 -0.00258
O17 0.00333 -0.00221 -0.00183
O18 -0.00037 0.00199 0.00327
O19 -0.00063 -0.01442 -0.00697
O20 0.00505 0.00954 -0.01205
O21 0.03425 -0.00514 -0.00207
O22 -0.00683 -0.00379 0.00177
O23 0.00562 -0.00440 0.00037
O24 -0.19183 -0.12002 -0.05947
O25 -0.00074 0.00039 -0.00014
O26 0.00025 0.00022 0.00087
O27 0.00023 -0.00038 -0.00029
O28 0.00138 0.00119 -0.00359
O29 -0.00160 0.00023 -0.00114
O30 -0.00027 -0.00025 -0.00091
O31 0.00028 -0.00177 -0.00159
O32 0.00094 0.00103 0.00071
O33 -0.00014 -0.00020 -0.00039
O34 -0.00079 0.00024 0.00357
O35 0.00189 -0.00133 -0.00065
O36 0.00047 0.00077 0.00128
K1 -0.00004 0.00052 -0.00045
K2 0.00120 -0.00061 -0.00057
K3 -0.00022 0.00122 -0.00112
K4 -0.00093 -0.00041 -0.00041
Ag1 0.01264 -0.00633 -0.00128
Ag2 -0.00075 0.00418 -0.00237
Sb1 0.00083 -0.00396 -0.00928
Sb2 0.09070 0.06310 0.01486
Sb3 -0.00077 -0.00329 -0.00166
Sb4 -0.00019 -0.00283 0.00033
Sb5 -0.00882 -0.00320 0.00046
Sb6 -0.00098 -0.00239 -0.00113
Sb7 0.03550 0.01969 0.01834
Sb8 -0.02353 0.00217 0.01447
Sb9 0.00106 0.00673 0.01095
Sb10 -0.00067 -0.00006 0.00003
Sb11 -0.00083 0.00067 0.00116
Sb12 0.00188 -0.00027 0.00037
Hg1 0.00249 -0.00022 -0.00070
Hg2 -0.00334 0.00334 -0.00280
Hg3 0.00291 0.00272 -0.00148
Hg4 -0.00058 0.00091 -0.00013
Tl1 -0.00166 -0.00231 0.00029
Tl2 -0.00011 -0.00056 -0.00192

O24 moved by -0.01500 0.00000 0.00000; energy -197997.697922
O1 0.00051 0.00039 -0.00097
O2 -0.00406 -0.00638 -0.01870
O3 0.00810 -0.00036 -0.00215
O4 -0.00133 -0.00212 -0.00068
O5 0.00077 -0.00047 -0.00068
O6 -0.00696 -0.00541 -0.00033
O7 0.00037 -0.00062 -0.00001
O8 0.00029 -0.00112 0.00309
O9 0.00081 0.00015 0.00053
O10 -0.00122 -0.00034 0.00122
O11 0.00205 -0.00349 0.00181
O12 -0.00088 -0.00208 -0.00020
O13 -0.03740 -0.01182 -0.01761
O14 -0.00009 -0.00149 -0.00130
O15 -0.00162 -0.00241 -0.00229
O16 -0.00596 -0.02071 0.00253
O17 -0.00362 0.00024 0.00048
O18 0.00151 -0.00118 -0.00103
O19 -0.00111 0.01223 0.00672
O20 -0.00513 -0.00959 0.01282
O21 -0.03145 0.00624 0.00502
O22 0.00805 0.00521 -0.00201
O23 -0.00308 0.00141 0.00153
O24 0.19953 0.12776 0.05977
O25 -0.00064 -0.00006 0.00048
O26 0.00073 0.00136 -0.00054
O27 -0.00045 0.00017 0.00150
O28 -0.00176 -0.00062 0.00081
O29 0.00082 -0.00037 0.00200
O30 0.00028 0.00081 0.00023
O31 -0.00016 -0.00137 -0.00127
O32 0.00080 0.00048 -0.00161
O33 0.00068 -0.00170 -0.00121
O34 0.00104 0.00215 -0.00032
O35 -0.00237 0.00151 -0.00324
O36 -0.00039 -0.00088 -0.00047
K1 -0.00008 0.00078 -0.00082
K2 -0.00091 0.00133 -0.00029
K3 0.00029 -0.00123 0.00150
K4 -0.00068 -0.00038 0.00058
Ag1 -0.01199 0.00504 0.00090
Ag2 -0.00192 -0.00506 0.00007
Sb1 0.00029 0.00296 0.00945
Sb2 -0.09316 -0.06753 -0.02076
Sb3 0.00210 0.00189 0.00034
Sb4 -0.00217 0.00305 0.00155
Sb5 0.00533 0.00755 -0.00367
Sb6 -0.00143 0.00268 0.00358
Sb7 -0.03297 -0.02309 -0.01813
Sb8 0.02230 -0.00625 -0.01120
Sb9 -0.00366 -0.00730 -0.01168
Sb10 -0.00097 0.00039 -0.00160
Sb11 -0.00060 0.00119 0.00102
Sb12 0.00162 -0.00038 -0.00006
Hg1 -0.00114 -0.00035 0.00008
Hg2 0.00140 -0.00112 0.00374
Hg3 -0.00133 -0.00087 0.00117
Hg4 -0.00064 0.00099 0.00023
Tl1 0.00351 0.00045 0.00028
Tl2 0.00019 -0.00030 -0.00023

O24 moved by -0.00003 0.01500 0.00000; energy -197997.697514
O1 0.00323 0.00496 0.00108
O2 0.00429 -0.00276 0.01769
O3 -0.00273 0.03929 0.02250
O4 0.00132 0.00014 0.00274
O5 -0.00077 -0.00022 0.00398
O6 0.00325 0.00301 0.00250
O7 -0.00276 0.00141 0.00219
O8 0.00185 0.00041 -0.00263
O9 -0.00011 0.00256 0.00148
O10 0.00036 0.00403 -0.00008
O11 -0.00308 0.01125 -0.00375
O12 0.00026 0.00053 0.00102
O13 0.01658 -0.00227 0.00245
O14 0.00226 0.00499 0.00189
O15 -0.00206 0.00252 0.00221
O16 0.02039 0.03972 -0.00332
O17 0.00045 -0.00192 -0.00317
O18 0.00172 0.00407 0.00692
O19 -0.02174 0.01095 0.00995
O20 0.01211 0.00830 -0.01875
O21 0.00729 -0.01173 -0.00441
O22 -0.00389 -0.01082 0.00359
O23 0.00382 -0.00699 0.00213
O24 -0.12010 -0.25517 -0.13592
O25 -0.00077 0.00023 0.00046
O26 -0.00001 0.00003 0.00164
O27 -0.00073 -0.00128 -0.00103
O28 0.00145 0.00110 -0.00549
O29 -0.00178 -0.00007 -0.00204
O30 0.00002 -0.00061 -0.00169
O31 0.00030 -0.00230 -0.00251
O32 0.00103 0.00133 0.00288
O33 -0.00024 0.00069 0.00009
O34 -0.00076 -0.00060 0.00345
O35 0.00095 -0.00164 0.00077
O36 0.00059 0.00190 0.00125
K1 -0.00005 -0.00142 -0.00201
K2 0.00116 -0.00338 0.00118
K3 -0.00009 0.00130 0.00035
K4 -0.00079 -0.00048 -0.00097
Ag1 -0.00450 0.00653 0.00399
Ag2 0.00251 0.00459 -0.00309
Sb1 0.00009 -0.00234 -0.00938
Sb2 0.06026 0.08575 0.01901
Sb3 -0.00084 -0.00588 -0.00264
Sb4 0.00393 -0.01583 -0.01251
Sb5 -0.01296 -0.01353 0.00421
Sb6 -0.00132 -0.00506 -0.00331
Sb7 0.02194 0.08330 0.06771
Sb8 0.00455 0.00845 0.00492
Sb9 0.00236 0.01350 0.01384
Sb10 -0.00054 -0.00187 0.00029
Sb11 -0.00133 0.00062 0.00218
Sb12 0.00214 0.00044 0.00035
Hg1 0.00145 0.00171 -0.00115
Hg2 -0.00183 0.00503 0.00092
Hg3 0.00456 -0.00287 0.00595
Hg4 -0.00067 0.00126 0.00226
Tl1 -0.00181 -0.00407 0.00125
Tl2 -0.00021 -0.00077 -0.00346

O24 moved by 0.00003 -0.01500 0.00000; energy -197997.697505
O1 -0.00329 -0.00372 -0.00280
O2 -0.00395 0.00202 -0.01477
O3 -0.00029 -0.04131 -0.02471
O4 -0.00071 -0.00131 -0.00171
O5 -0.00019 0.00147 -0.00411
O6 -0.00827 -0.00382 -0.00006
O7 0.00366 -0.00186 -0.00192
O8 -0.00026 -0.00167 0.00537
O9 0.00105 -0.00132 -0.00033
O10 -0.00114 -0.00300 0.00175
O11 0.00470 -0.01080 0.00420
O12 -0.00112 -0.00356 -0.00108
O13 -0.01707 0.00506 -0.00272
O14 -0.00091 -0.00493 -0.00225
O15 0.00253 -0.00212 -0.00360
O16 -0.01961 -0.03762 0.00317
O17 -0.00071 -0.00018 0.00184
O18 -0.00058 -0.00329 -0.00467
O19 0.01927 -0.01298 -0.00996
O20 -0.01246 -0.00833 0.01960
O21 -0.00329 0.01274 0.00736
O22 0.00505 0.01212 -0.00374
O23 -0.00136 0.00402 -0.00029
O24 0.12701 0.25588 0.13016
O25 -0.00062 0.00009 -0.00011
O26 0.00097 0.00155 -0.00130
O27 0.00051 0.00105 0.00222
O28 -0.00184 -0.00054 0.00271
O29 0.00101 -0.00009 0.00291
O30 -0.00002 0.00114 0.00100
O31 -0.00017 -0.00085 -0.00035
O32 0.00072 0.00019 -0.00376
O33 0.00077 -0.00258 -0.00166
O34 0.00100 0.00297 -0.00015
O35 -0.00142 0.00180 -0.00460
O36 -0.00051 -0.00200 -0.00042
K1 -0.00007 0.00271 0.00071
K2 -0.00088 0.00410 -0.00206
K3 0.00014 -0.00132 0.00005
K4 -0.00082 -0.00031 0.00116
Ag1 0.00425 -0.00719 -0.00418
Ag2 -0.00501 -0.00539 0.00057
Sb1 0.00106 0.00126 0.00944
Sb2 -0.06374 -0.08784 -0.02463
Sb3 0.00218 0.00441 0.00134
Sb4 -0.00635 0.01606 0.01458
Sb5 0.00921 0.01777 -0.00737
Sb6 -0.00112 0.00535 0.00570
Sb7 -0.01729 -0.08258 -0.06141
Sb8 -0.00550 -0.01208 -0.00148
Sb9 -0.00487 -0.01406 -0.01455
Sb10 -0.00111 0.00222 -0.00181
Sb11 -0.00010 0.00126 -0.00003
Sb12 0.00135 -0.00107 -0.00009
Hg1 -0.00013 -0.00231 0.00055
Hg2 -0.00018 -0.00273 -0.00004
Hg3 -0.00290 0.00473 -0.00616
Hg4 -0.00055 0.00067 -0.00214
Tl1 0.00365 0.00218 -0.00067
Tl2 0.00028 -0.00009 0.00128

O24 moved by -0.00431 -0.00611 0.01300; energy -197997.698568
O1 0.00013 -0.00023 -0.00108
O2 0.01297 0.01029 0.01624
O3 -0.00008 0.00098 -0.00642
O4 0.00179 0.00191 0.00151
O5 -0.00122 0.00213 -0.00001
O6 -0.00435 -0.00228 -0.00217
O7 0.00024 0.00011 -0.00051
O8 0.00016 -0.00158 0.00222
O9 0.00003 0.00083 0.00179
O10 -0.00038 -0.00036 -0.00001
O11 0.00113 -0.00176 0.00044
O12 0.00007 -0.00152 0.00106
O13 0.00118 0.00478 -0.00467
O14 -0.00012 -0.00144 -0.00275
O15 -0.00065 0.00169 -0.00015
O16 -0.00739 -0.01893 -0.00657
O17 -0.00223 0.00129 -0.00327
O18 0.00184 0.00396 0.00237
O19 -0.00355 0.00825 -0.00266
O20 -0.01435 -0.01648 0.00717
O21 -0.00560 0.00219 -0.00500
O22 0.00059 0.00432 0.02372
O23 -0.00198 0.00059 0.00123
O24 0.05642 0.02410 -0.09950
O25 -0.00079 -0.00082 0.00200
O26 -0.00068 0.00007 0.00593
O27 0.00066 -0.00065 0.00298
O28 -0.00239 -0.00237 0.00236
O29 0.00120 -0.00405 0.00442
O30 -0.00040 -0.00024 0.00129
O31 -0.00002 -0.00219 0.00064
O32 0.00092 0.00145 0.00182
O33 0.00067 -0.00119 0.00034
O34 -0.00076 0.00049 0.00382
O35 0.00000 -0.00105 0.00181
O36 -0.00029 -0.00025 0.00120
K1 -0.00006 0.00036 -0.00097
K2 -0.00081 0.00256 0.00036
K3 -0.00151 0.00082 -0.00106
K4 -0.00062 -0.00086 -0.00101
Ag1 -0.00513 0.00382 0.00082
Ag2 -0.00264 -0.00550 0.00808
Sb1 0.00156 -0.00481 -0.00802
Sb2 -0.03428 -0.03176 0.01956
Sb3 0.00060 -0.00048 0.00125
Sb4 -0.00137 0.00092 0.00186
Sb5 0.00411 0.00607 -0.00071
Sb6 -0.00135 -0.00164 0.00064
Sb7 -0.00215 0.00990 0.05482
Sb8 0.00436 -0.00714 0.00347
Sb9 0.00806 0.00623 -0.01703
Sb10 -0.00115 0.00231 -0.00601
Sb11 0.00013 0.00417 -0.00411
Sb12 0.00067 0.00325 -0.00612
Hg1 -0.00026 -0.00144 0.00032
Hg2 -0.00150 0.00111 0.00382
Hg3 -0.00158 0.00028 0.00256
Hg4 -0.00086 0.00092 -0.00159
Tl1 0.00370 0.00122 0.00181
Tl2 -0.00069 -0.00237 -0.00438

O24 moved by 0.00431 0.00611 -0.01300; energy -197997.698603
O1 -0.00010 0.00153 -0.00059
O2 -0.01292 -0.01140 -0.01349
O3 -0.00302 -0.00162 0.00492
O4 -0.00119 -0.00313 -0.00047
O5 0.00028 -0.00095 -0.00004
O6 -0.00068 0.00143 0.00459
O7 0.00056 -0.00057 0.00082
O8 0.00142 0.00033 0.00059
O9 0.00089 0.00042 -0.00062
O10 -0.00041 0.00139 0.00168
O11 0.00046 0.00223 0.00002
O12 -0.00092 -0.00150 -0.00110
O13 -0.00174 -0.00186 0.00435
O14 0.00145 0.00145 0.00231
O15 0.00116 -0.00128 -0.00127
O16 0.00768 0.02014 0.00669
O17 0.00195 -0.00336 0.00196
O18 -0.00068 -0.00313 -0.00011
O19 0.00162 -0.01054 0.00226
O20 0.01392 0.01615 -0.00655
O21 0.00949 -0.00119 0.00789
O22 0.00063 -0.00283 -0.02307
O23 0.00442 -0.00352 0.00058
O24 -0.05372 -0.02490 0.09915
O25 -0.00060 0.00115 -0.00166
O26 0.00162 0.00149 -0.00554
O27 -0.00089 0.00043 -0.00177
O28 0.00199 0.00294 -0.00514
O29 -0.00197 0.00387 -0.00355
O30 0.00040 0.00074 -0.00192
O31 0.00016 -0.00096 -0.00351
O32 0.00083 0.00007 -0.00271
O33 -0.00013 -0.00071 -0.00193
O34 0.00102 0.00189 -0.00054
O35 -0.00047 0.00122 -0.00568
O36 0.00036 0.00013 -0.00039
K1 -0.00005 0.00094 -0.00030
K2 0.00109 -0.00184 -0.00121
K3 0.00154 -0.00084 0.00146
K4 -0.00099 0.00006 0.00120
Ag1 0.00459 -0.00446 -0.00083
Ag2 0.00030 0.00527 -0.01153
Sb1 -0.00047 0.00379 0.00814
Sb2 0.03699 0.03404 -0.02403
Sb3 0.00072 -0.00096 -0.00259
Sb4 -0.00098 -0.00081 -0.00005
Sb5 -0.00771 -0.00177 -0.00249
Sb6 -0.00110 0.00193 0.00181
Sb7 0.00534 -0.01251 -0.05498
Sb8 -0.00540 0.00334 -0.00001
Sb9 -0.01040 -0.00662 0.01626
Sb10 -0.00047 -0.00195 0.00442
Sb11 -0.00156 -0.00230 0.00627
Sb12 0.00282 -0.00388 0.00640
Hg1 0.00163 0.00086 -0.00097
Hg2 -0.00047 0.00114 -0.00296
Hg3 0.00320 0.00160 -0.00285
Hg4 -0.00038 0.00100 0.00169
Tl1 -0.00184 -0.00309 -0.00123
Tl2 0.00076 0.00149 0.00218

O25 moved by 0.01500 0.00000 0.00000; energy -197997.696082
O1 0.00128 0.00073 -0.00080
O2 0.00314 -0.00042 0.00169
O3 -0.00141 -0.00043 -0.00117
O4 0.00028 -0.00290 0.00206
O5 -0.00064 0.00308 -0.00188
O6 -0.00298 -0.00034 0.00165
O7 -0.00098 -0.00013 0.00031
O8 -0.00102 -0.00070 0.00175
O9 -0.00004 -0.00172 -0.00076
O10 -0.00035 0.00079 0.00113
O11 0.00105 0.00022 -0.00006
O12 -0.00079 0.00066 0.00170
O13 0.00124 0.00138 -0.00025
O14 0.00424 0.00031 -0.00049
O15 0.00041 0.00231 0.00079
O16 0.00043 0.00059 -0.00013
O17 0.00013 -0.00121 -0.00069
O18 0.00061 -0.00202 -0.00045
O19 -0.00239 -0.00106 -0.00014
O20 -0.00242 0.00019 -0.00007
O21 0.00173 0.00053 0.00122
O22 0.00021 0.00312 -0.00161
O23 0.00071 -0.00381 0.00226
O24 0.00153 0.00023 -0.00129
O25 -0.44510 -0.00500 0.00219
O26 -0.00330 0.00034 0.00045
O27 0.00003 0.01794 0.01400
O28 -0.00256 -0.01762 0.00999
O29 -0.00336 0.01912 -0.01112
O30 -0.00051 -0.01753 -0.01295
O31 0.01842 -0.00126 -0.00135
O32 0.00546 0.00041 -0.00032
O33 0.03843 -0.01894 -0.02065
O34 0.03682 0.01863 -0.02098
O35 0.03525 -0.01637 0.01897
O36 0.03628 0.01713 0.01923
K1 0.00530 0.00059 -0.00045
K2 0.00051 0.00031 0.00209
K3 -0.00292 -0.00014 0.00031
K4 -0.00100 -0.00053 0.00006
Ag1 -0.00042 -0.00004 -0.00015
Ag2 -0.00108 -0.00038 0.00158
Sb1 -0.02513 -0.00024 0.00006
Sb2 0.00210 0.00105 -0.00129
Sb3 0.00064 -0.00087 -0.00373
Sb4 -0.00136 -0.00024 0.00359
Sb5 -0.00200 0.00197 -0.00167
Sb6 -0.02847 0.00028 0.00163
Sb7 0.00111 -0.00173 0.00307
Sb8 -0.00058 -0.00196 -0.00052
Sb9 0.02245 -0.00093 -0.00012
Sb10 0.01991 0.00044 -0.00161
Sb11 0.13539 -0.04908 0.00264
Sb12 0.15520 0.05404 -0.00192
Hg1 0.00662 -0.00163 0.00196
Hg2 -0.00002 0.00124 -0.00292
Hg3 0.00124 0.00094 -0.00014
Hg4 -0.00822 0.00067 -0.00035
Tl1 0.00031 -0.00098 -0.00322
Tl2 0.00062 0.00095 -0.00118

O25 moved by -0.01500 0.00000 0.00000; energy -197997.696105
O1 -0.00125 0.00055 -0.00087
O2 -0.00280 -0.00054 0.00142
O3 -0.00173 -0.00034 -0.00042
O4 0.00029 0.00163 -0.00099
O5 -0.00027 -0.00195 0.00185
O6 -0.00209 -0.00056 0.00076
O7 0.00179 -0.00034 0.00000
O8 0.00260 -0.00056 0.00108
O9 0.00098 0.00295 0.00192
O10 -0.00042 0.00024 0.00052
O11 0.00054 0.00023 0.00051
O12 -0.00007 -0.00370 -0.00175
O13 -0.00175 0.00164 0.00000
O14 -0.00291 -0.00031 -0.00014
O15 0.00013 -0.00194 -0.00222
O16 -0.00023 0.00027 0.00008
O17 -0.00041 -0.00085 -0.00067
O18 0.00051 0.00282 0.00272
O19 0.00040 -0.00118 -0.00015
O20 0.00233 -0.00006 0.00052
O21 0.00208 0.00047 0.00173
O22 0.00094 -0.00177 0.00164
O23 0.00176 0.00083 -0.00041
O24 0.00163 0.00038 -0.00096
O25 0.44344 -0.00864 -0.00231
O26 0.00426 0.00123 -0.00008
O27 -0.00042 -0.01799 -0.01266
O28 0.00235 0.01835 -0.01292
O29 0.00240 -0.01912 0.01183
O30 0.00069 0.01822 0.01238
O31 -0.01829 -0.00188 -0.00149
O32 -0.00373 0.00102 -0.00056
O33 -0.03720 0.01673 0.01841
O34 -0.03726 -0.01664 0.02498
O35 -0.03510 0.01621 -0.02218
O36 -0.03685 -0.01752 -0.01905
K1 -0.00541 0.00079 -0.00069
K2 -0.00021 0.00039 -0.00295
K3 0.00296 0.00013 0.00008
K4 -0.00062 -0.00025 0.00012
Ag1 -0.00011 -0.00056 0.00008
Ag2 -0.00153 -0.00051 -0.00387
Sb1 0.02625 -0.00065 -0.00001
Sb2 0.00066 0.00124 -0.00226
Sb3 0.00070 -0.00053 0.00240
Sb4 -0.00102 0.00044 -0.00172
Sb5 -0.00158 0.00234 -0.00147
Sb6 0.02602 0.00018 0.00087
Sb7 0.00161 -0.00177 -0.00290
Sb8 -0.00050 -0.00184 0.00393
Sb9 -0.02486 0.00060 -0.00063
Sb10 -0.02156 -0.00002 0.00007
Sb11 -0.15263 0.05835 -0.00039
Sb12 -0.13556 -0.04758 0.00229
Hg1 -0.00533 0.00098 -0.00245
Hg2 -0.00194 0.00100 0.00379
Hg3 0.00037 0.00089 -0.00011
Hg4 0.00700 0.00122 0.00044
Tl1 0.00151 -0.00092 0.00381
Tl2 -0.00052 -0.00181 -0.00100

O25 moved by -0.00003 0.01500 0.00000; energy -197997.698378
O1 -0.00009 0.00139 -0.00099
O2 -0.00007 -0.00007 -0.00190
O3 -0.00127 -0.00011 -0.00175
O4 0.00092 0.00062 -0.00102
O5 -0.00104 0.00237 -0.00135
O6 -0.00251 -0.00009 0.00005
O7 0.00034 0.00062 0.00021
O8 0.00109 -0.00115 0.00472
O9 -0.00008 0.00385 0.00222
O10 -0.00051 0.00039 0.00116
O11 0.00100 0.00028 0.00082
O12 0.00025 0.00225 0.00052
O13 -0.00025 0.00224 -0.00045
O14 0.00054 -0.00012 0.00329
O15 0.00044 0.00252 0.00068
O16 0.00049 0.00022 0.00116
O17 -0.00063 -0.00156 0.00034
O18 0.00052 0.00236 0.00257
O19 -0.00110 0.00045 0.00150
O20 -0.00020 0.00100 -0.00405
O21 0.00124 0.00080 -0.00015
O22 0.00136 0.00472 -0.00135
O23 0.00053 0.00214 -0.00104
O24 0.00180 0.00037 -0.00216
O25 0.00213 -0.13952 -0.01328
O26 0.00109 0.00600 0.00102
O27 0.01149 0.00859 0.01139
O28 -0.01055 0.00900 -0.01029
O29 0.01019 0.00962 -0.00875
O30 -0.01135 0.00969 0.01057
O31 -0.00021 -0.00369 -0.00169
O32 0.00090 0.00182 -0.00042
O33 -0.00981 -0.00225 0.00543
O34 0.01091 0.00021 -0.00618
O35 -0.01021 -0.00095 -0.00852
O36 0.00874 -0.00223 0.00612
K1 0.00014 0.00565 0.00588
K2 -0.00007 0.00214 -0.00006
K3 -0.00006 -0.00135 0.00077
K4 -0.00070 -0.00228 0.00012
Ag1 -0.00032 -0.00057 0.00099
Ag2 -0.00090 0.00135 -0.00160
Sb1 0.00045 -0.00563 0.00292
Sb2 0.00138 -0.00068 0.00226
Sb3 0.00033 -0.00298 0.00003
Sb4 -0.00066 -0.00299 0.00103
Sb5 -0.00188 0.00163 -0.00469
Sb6 -0.00108 -0.00387 -0.00166
Sb7 0.00117 -0.00453 -0.00011
Sb8 -0.00034 -0.00475 0.00201
Sb9 -0.00068 -0.01497 0.00628
Sb10 -0.00189 -0.01181 -0.00719
Sb11 -0.06189 0.06369 0.00045
Sb12 0.06000 0.06000 -0.00133
Hg1 0.00027 -0.00333 0.00653
Hg2 -0.00053 0.00411 -0.00021
Hg3 0.00084 0.00111 -0.00149
Hg4 -0.00096 0.00132 -0.00164
Tl1 0.00179 0.00110 0.00209
Tl2 -0.00047 -0.00409 0.00017

O25 moved by 0.00003 -0.01500 0.00000; energy -197997.698368
O1 0.00011 -0.00011 -0.00069
O2 0.00041 -0.00088 0.00484
O3 -0.00189 -0.00066 0.00016
O4 -0.00031 -0.00181 0.00206
O5 0.00008 -0.00117 0.00129
O6 -0.00256 -0.00080 0.00235
O7 0.00048 -0.00108 0.00009
O8 0.00048 -0.00008 -0.00191
O9 0.00101 -0.00260 -0.00105
O10 -0.00028 0.00064 0.00051
O11 0.00060 0.00017 -0.00034
O12 -0.00110 -0.00528 -0.00055
O13 -0.00026 0.00079 0.00021
O14 0.00078 0.00014 -0.00372
O15 0.00004 -0.00208 -0.00207
O16 -0.00027 0.00066 -0.00119
O17 0.00034 -0.00047 -0.00167
O18 0.00065 -0.00148 -0.00026
O19 -0.00088 -0.00272 -0.00179
O20 0.00012 -0.00087 0.00452
O21 0.00260 0.00018 0.00310
O22 -0.00021 -0.00338 0.00138
O23 0.00193 -0.00511 0.00289
O24 0.00134 0.00023 -0.00010
O25 -0.00317 0.14079 0.01418
O26 -0.00015 -0.00445 -0.00065
O27 -0.01145 -0.00872 -0.01000
O28 0.00993 -0.00834 0.00731
O29 -0.01071 -0.00970 0.00940
O30 0.01109 -0.00905 -0.01105
O31 0.00034 0.00052 -0.00121
O32 0.00085 -0.00027 -0.00048
O33 0.01032 0.00043 -0.00708
O34 -0.01071 0.00222 0.00950
O35 0.00975 0.00117 0.00470
O36 -0.00864 0.00219 -0.00536
K1 -0.00028 -0.00463 -0.00769
K2 0.00035 -0.00142 -0.00081
K3 0.00010 0.00135 -0.00037
K4 -0.00090 0.00149 0.00007
Ag1 -0.00021 -0.00002 -0.00109
Ag2 -0.00169 -0.00222 -0.00068
Sb1 0.00068 0.00453 -0.00278
Sb2 0.00137 0.00297 -0.00576
Sb3 0.00099 0.00154 -0.00135
Sb4 -0.00171 0.00318 0.00084
Sb5 -0.00169 0.00264 0.00148
Sb6 -0.00135 0.00403 0.00406
Sb7 0.00151 0.00101 0.00025
Sb8 -0.00071 0.00093 0.00136
Sb9 -0.00173 0.01457 -0.00694
Sb10 0.00024 0.01215 0.00558
Sb11 0.05839 -0.06234 0.00177
Sb12 -0.05477 -0.06127 0.00167
Hg1 0.00112 0.00275 -0.00721
Hg2 -0.00148 -0.00187 0.00113
Hg3 0.00078 0.00073 0.00124
Hg4 -0.00025 0.00060 0.00176
Tl1 0.00005 -0.00296 -0.00153
Tl2 0.00053 0.00322 -0.00238

O25 moved by -0.00431 -0.00611 0.01300; energy -197997.698636
O1 -0.00047 0.00041 -0.00039
O2 -0.00047 -0.00173 0.00560
O3 -0.00211 -0.00087 0.00114
O4 -0.00040 -0.00131 0.00020
O5 -0.00049 -0.00194 0.00106
O6 -0.00264 -0.00098 0.00308
O7 0.00131 -0.00163 0.00057
O8 0.00107 0.00086 0.00169
O9 0.00078 0.00122 0.00049
O10 -0.00057 0.00063 0.00215
O11 0.00073 0.00022 0.00164
O12 -0.00053 -0.00233 -0.00081
O13 -0.00074 0.00151 0.00132
O14 -0.00048 0.00085 0.00256
O15 0.00082 0.00036 -0.00086
O16 0.00002 0.00069 0.00129
O17 -0.00013 -0.00017 0.00111
O18 0.00034 0.00202 0.00148
O19 -0.00051 -0.00060 0.00188
O20 0.00086 -0.00158 0.00549
O21 0.00322 0.00019 0.00494
O22 0.00026 -0.00332 0.00195
O23 0.00177 -0.00381 0.00245
O24 0.00122 0.00054 0.00120
O25 0.12667 0.04482 -0.05839
O26 0.00135 -0.00172 -0.00445
O27 0.00230 0.00033 -0.00528
O28 0.01153 -0.00794 0.00069
O29 -0.01062 -0.02054 0.00915
O30 -0.00238 0.01118 0.00126
O31 -0.00512 -0.00146 -0.00500
O32 -0.00049 0.00067 -0.00569
O33 -0.01864 0.00924 0.00360
O34 -0.02764 -0.00775 0.01422
O35 0.00433 0.00149 -0.00349
O36 -0.00238 -0.00009 -0.00588
K1 -0.00144 0.00226 0.00485
K2 0.00110 0.00006 -0.00453
K3 0.00098 0.00113 0.00019
K4 -0.00081 0.00037 0.00103
Ag1 -0.00005 0.00013 -0.00205
Ag2 -0.00128 -0.00136 -0.00330
Sb1 0.00878 0.00923 0.00041
Sb2 0.00110 0.00418 -0.00802
Sb3 0.00042 0.00033 -0.00177
Sb4 -0.00104 0.00218 -0.00200
Sb5 -0.00148 0.00038 -0.00499
Sb6 0.00640 -0.00696 0.00216
Sb7 0.00209 -0.00145 -0.00452
Sb8 -0.00105 -0.00189 -0.00223
Sb9 -0.00879 0.01595 -0.00445
Sb10 -0.00668 -0.00187 0.00347
Sb11 -0.02237 -0.00794 0.02602
Sb12 -0.05747 -0.03825 0.02702
Hg1 -0.00075 0.00600 -0.00631
Hg2 -0.00240 -0.00088 -0.00027
Hg3 0.00067 0.00087 -0.00116
Hg4 0.00157 0.00088 0.00082
Tl1 0.00041 -0.00121 -0.00267
Tl2 0.00032 0.00035 0.00027

O25 moved by 0.00431 0.00611 -0.01300; energy -197997.698626
O1 0.00049 0.00087 -0.00129
O2 0.00080 0.00077 -0.00263
O3 -0.00105 0.00009 -0.00273
O4 0.00100 0.00010 0.00084
O5 -0.00045 0.00311 -0.00111
O6 -0.00243 0.00008 -0.00067
O7 -0.00049 0.00116 -0.00028
O8 0.00050 -0.00210 0.00109
O9 0.00015 0.00001 0.00067
O10 -0.00021 0.00040 -0.00048
O11 0.00087 0.00022 -0.00118
O12 -0.00032 -0.00072 0.00075
O13 0.00024 0.00152 -0.00156
O14 0.00181 -0.00083 -0.00301
O15 -0.00032 0.00008 -0.00053
O16 0.00019 0.00020 -0.00133
O17 -0.00016 -0.00186 -0.00244
O18 0.00082 -0.00116 0.00081
O19 -0.00148 -0.00165 -0.00218
O20 -0.00097 0.00171 -0.00503
O21 0.00062 0.00079 -0.00197
O22 0.00089 0.00470 -0.00193
O23 0.00069 0.00082 -0.00058
O24 0.00192 0.00006 -0.00345
O25 -0.13104 -0.04462 0.05805
O26 -0.00041 0.00328 0.00485
O27 -0.00262 -0.00062 0.00646
O28 -0.01208 0.00853 -0.00345
O29 0.01015 0.02094 -0.00856
O30 0.00245 -0.01065 -0.00203
O31 0.00527 -0.00171 0.00213
O32 0.00224 0.00084 0.00479
O33 0.01954 -0.01133 -0.00536
O34 0.02715 0.00998 -0.01063
O35 -0.00482 -0.00131 -0.00035
O36 0.00262 0.00007 0.00672
K1 0.00132 -0.00115 -0.00623
K2 -0.00084 0.00066 0.00371
K3 -0.00096 -0.00114 0.00020
K4 -0.00080 -0.00115 -0.00085
Ag1 -0.00047 -0.00071 0.00194
Ag2 -0.00132 0.00047 0.00103
Sb1 -0.00759 -0.01025 -0.00029
Sb2 0.00166 -0.00189 0.00452
Sb3 0.00091 -0.00175 0.00046
Sb4 -0.00133 -0.00197 0.00388
Sb5 -0.00210 0.00389 0.00180
Sb6 -0.00892 0.00716 0.00028
Sb7 0.00060 -0.00208 0.00468
Sb8 0.00000 -0.00195 0.00558
Sb9 0.00656 -0.01640 0.00374
Sb10 0.00505 0.00233 -0.00501
Sb11 0.02153 0.00946 -0.02403
Sb12 0.06336 0.03803 -0.02575
Hg1 0.00211 -0.00658 0.00573
Hg2 0.00040 0.00311 0.00121
Hg3 0.00094 0.00097 0.00091
Hg4 -0.00278 0.00103 -0.00069
Tl1 0.00143 -0.00065 0.00322
Tl2 -0.00025 -0.00123 -0.00247

O26 moved by 0.01500 0.00000 0.00000; energy -197997.698925
O1 0.00377 0.00066 -0.00084
O2 0.00029 -0.00041 0.00164
O3 -0.00160 -0.00045 -0.00087
O4 0.00171 0.00009 0.00099
O5 -0.00024 -0.00075 -0.00067
O6 -0.00274 -0.00032 0.00158
O7 -0.00230 -0.00020 0.00041
O8 -0.00035 -0.00063 0.00160
O9 0.00349 -0.00558 -0.01527
O10 -0.00077 0.00026 0.00265
O11 0.00054 0.00063 -0.00145
O12 0.00329 0.00502 0.01706
O13 0.00329 0.00138 0.00002
O14 0.00095 0.00010 -0.00025
O15 0.00100 -0.00126 -0.00012
O16 0.00022 0.00055 -0.00001
O17 -0.00005 -0.00117 -0.00058
O18 0.00174 0.00111 0.00102
O19 -0.00321 -0.00120 -0.00014
O20 -0.00131 -0.00001 0.00041
O21 0.00168 0.00089 0.00333
O22 0.00357 0.00712 -0.01621
O23 0.00490 -0.00789 0.01687
O24 0.00133 -0.00020 -0.00278
O25 -0.00447 0.00078 0.00022
O26 -0.06694 0.00471 -0.00236
O27 0.00418 -0.01194 0.00907
O28 0.00375 0.01427 0.00770
O29 0.00222 -0.01193 -0.00729
O30 0.00412 0.01298 -0.00926
O31 0.00474 -0.00141 -0.00151
O32 0.00318 -0.00084 -0.00058
O33 0.00171 -0.00251 -0.00095
O34 0.00090 0.00255 0.00150
O35 0.00102 -0.00107 -0.00167
O36 0.00112 0.00164 0.00048
K1 0.00064 0.00059 -0.00028
K2 0.00012 0.00062 0.00031
K3 -0.00595 -0.00017 0.00042
K4 0.00349 -0.00087 -0.00009
Ag1 -0.00050 -0.00018 -0.00023
Ag2 -0.00150 -0.00091 -0.00006
Sb1 -0.00263 -0.00024 0.00060
Sb2 0.00258 0.00125 -0.00187
Sb3 -0.00072 -0.00509 -0.00564
Sb4 -0.00233 0.00455 0.00558
Sb5 -0.00084 0.00209 -0.00172
Sb6 -0.00477 0.00078 0.00095
Sb7 -0.00035 -0.00565 0.00415
Sb8 -0.00164 0.00234 -0.00328
Sb9 0.02411 -0.00187 -0.00339
Sb10 0.02368 -0.00184 0.00418
Sb11 -0.00297 -0.00908 0.00208
Sb12 -0.00104 0.00811 -0.00066
Hg1 0.00164 -0.00055 -0.00072
Hg2 -0.00112 0.00153 -0.00086
Hg3 0.00090 0.00093 -0.00013
Hg4 -0.00556 0.00086 -0.00004
Tl1 0.00051 -0.00175 -0.00158
Tl2 -0.00045 -0.00041 -0.00148

O26 moved by -0.01500 0.00000 0.00000; energy -197997.698908
O1 -0.00374 0.00062 -0.00084
O2 0.00005 -0.00055 0.00130
O3 -0.00156 -0.00032 -0.00071
O4 -0.00111 -0.00129 0.00004
O5 -0.00071 0.00196 0.00062
O6 -0.00232 -0.00057 0.00083
O7 0.00311 -0.00027 -0.00010
O8 0.00192 -0.00059 0.00116
O9 -0.00264 0.00690 0.01660
O10 -0.00002 0.00076 -0.00098
O11 0.00106 -0.00019 0.00193
O12 -0.00405 -0.00796 -0.01686
O13 -0.00380 0.00164 -0.00027
O14 0.00037 -0.00008 -0.00019
O15 -0.00051 0.00169 -0.00129
O16 -0.00001 0.00032 -0.00002
O17 -0.00025 -0.00087 -0.00076
O18 -0.00058 -0.00024 0.00129
O19 0.00122 -0.00106 -0.00017
O20 0.00123 0.00016 0.00011
O21 0.00216 0.00008 -0.00039
O22 -0.00237 -0.00568 0.01603
O23 -0.00252 0.00501 -0.01520
O24 0.00181 0.00079 0.00051
O25 0.00309 -0.00044 0.00012
O26 0.06856 -0.00450 0.00271
O27 -0.00439 0.01157 -0.00777
O28 -0.00415 -0.01388 -0.01060
O29 -0.00300 0.01160 0.00806
O30 -0.00411 -0.01258 0.00866
O31 -0.00461 -0.00173 -0.00135
O32 -0.00145 0.00238 -0.00030
O33 -0.00117 0.00064 -0.00064
O34 -0.00066 -0.00018 0.00177
O35 -0.00149 0.00125 -0.00218
O36 -0.00104 -0.00173 0.00034
K1 -0.00076 0.00069 -0.00100
K2 0.00016 0.00009 -0.00117
K3 0.00599 0.00018 0.00001
K4 -0.00554 0.00047 0.00029
Ag1 -0.00002 -0.00040 0.00014
Ag2 -0.00110 0.00004 -0.00222
Sb1 0.00376 -0.00081 -0.00051
Sb2 0.00018 0.00104 -0.00163
Sb3 0.00204 0.00365 0.00432
Sb4 -0.00003 -0.00435 -0.00369
Sb5 -0.00274 0.00220 -0.00147
Sb6 0.00235 -0.00054 0.00150
Sb7 0.00304 0.00214 -0.00400
Sb8 0.00058 -0.00615 0.00666
Sb9 -0.02659 0.00204 0.00366
Sb10 -0.02542 0.00275 -0.00675
Sb11 0.00151 0.01093 0.00009
Sb12 0.00456 -0.00878 0.00095
Hg1 -0.00029 -0.00002 0.00011
Hg2 -0.00087 0.00071 0.00176
Hg3 0.00072 0.00091 -0.00012
Hg4 0.00435 0.00106 0.00015
Tl1 0.00132 -0.00013 0.00215
Tl2 0.00051 -0.00042 -0.00070

O26 moved by -0.00003 0.01500 0.00000; energy -197997.698380
O1 0.00041 0.00023 0.00066
O2 0.00046 0.00065 0.00157
O3 -0.00185 0.00014 0.00051
O4 0.00312 0.00023 0.00548
O5 -0.00009 0.00218 0.00116
O6 -0.00267 0.00014 0.00357
O7 0.00001 0.00051 0.00145
O8 0.00057 -0.00089 -0.00262
O9 -0.00554 0.00014 0.01125
O10 -0.00091 -0.00021 0.00267
O11 0.00127 -0.00073 0.00197
O12 0.00530 -0.00205 0.01045
O13 0.00001 0.00136 -0.00119
O14 0.00072 0.00112 0.00003
O15 0.00010 0.00133 -0.00186
O16 -0.00006 0.00106 -0.00159
O17 0.00014 -0.00033 -0.00195
O18 0.00170 0.00120 -0.00142
O19 -0.00118 -0.00023 -0.00193
O20 0.00004 -0.00088 0.00526
O21 0.00248 -0.00024 0.00035
O22 0.00641 0.00077 -0.01081
O23 -0.00470 -0.00181 -0.00933
O24 0.00100 -0.00046 -0.00249
O25 -0.00113 0.00540 -0.00040
O26 0.00524 -0.14033 0.00009
O27 -0.01064 0.00966 -0.01204
O28 0.01085 0.01154 0.01108
O29 -0.00994 0.01021 0.01119
O30 0.01081 0.01104 -0.01345
O31 0.00023 0.00053 -0.00154
O32 0.00454 0.00546 -0.00123
O33 -0.00108 0.00459 -0.00021
O34 0.00174 0.00592 0.00031
O35 -0.00126 0.00560 -0.00299
O36 0.00183 0.00485 0.00142
K1 0.00052 -0.00124 0.00019
K2 0.00029 -0.00053 -0.00196
K3 0.00025 0.00323 -0.00055
K4 -0.00471 0.00341 0.00041
Ag1 -0.00037 -0.00021 -0.00001
Ag2 -0.00163 -0.00157 0.00059
Sb1 -0.00172 -0.00794 -0.00146
Sb2 0.00142 0.00224 -0.00378
Sb3 0.00120 -0.00118 -0.00626
Sb4 -0.00129 -0.00153 -0.00318
Sb5 -0.00197 0.00313 -0.00088
Sb6 -0.00234 -0.00715 0.00354
Sb7 0.00160 -0.00315 0.00411
Sb8 -0.00064 -0.00372 0.00538
Sb9 -0.00260 0.05444 0.04458
Sb10 -0.00202 0.05220 -0.04717
Sb11 -0.00522 -0.01529 0.00258
Sb12 0.00639 -0.01767 0.00279
Hg1 0.00172 -0.00330 -0.00166
Hg2 -0.00134 -0.00059 0.00219
Hg3 0.00084 0.00070 0.00126
Hg4 -0.00029 0.00306 0.00275
Tl1 0.00063 -0.00193 -0.00327
Tl2 -0.00664 0.00688 -0.00363

O26 moved by 0.00003 -0.01500 0.00000; energy -197997.698365
O1 -0.00038 0.00104 -0.00234
O2 -0.00012 -0.00160 0.00138
O3 -0.00131 -0.00091 -0.00210
O4 -0.00251 -0.00147 -0.00440
O5 -0.00085 -0.00101 -0.00122
O6 -0.00239 -0.00103 -0.00115
O7 0.00080 -0.00101 -0.00116
O8 0.00100 -0.00032 0.00539
O9 0.00640 0.00105 -0.01012
O10 0.00012 0.00123 -0.00101
O11 0.00033 0.00118 -0.00151
O12 -0.00610 -0.00104 -0.01051
O13 -0.00051 0.00166 0.00095
O14 0.00060 -0.00110 -0.00048
O15 0.00040 -0.00092 0.00046
O16 0.00027 -0.00019 0.00156
O17 -0.00043 -0.00171 0.00062
O18 -0.00056 -0.00038 0.00371
O19 -0.00081 -0.00206 0.00165
O20 -0.00012 0.00103 -0.00474
O21 0.00137 0.00122 0.00262
O22 -0.00522 0.00053 0.01087
O23 0.00712 -0.00123 0.01121
O24 0.00214 0.00106 0.00024
O25 -0.00027 -0.00504 0.00074
O26 -0.00420 0.14012 0.00037
O27 0.01062 -0.00995 0.01349
O28 -0.01145 -0.01104 -0.01415
O29 0.00936 -0.01046 -0.01058
O30 -0.01101 -0.01058 0.01304
O31 -0.00010 -0.00366 -0.00133
O32 -0.00273 -0.00392 0.00034
O33 0.00162 -0.00645 -0.00139
O34 -0.00149 -0.00354 0.00297
O35 0.00080 -0.00540 -0.00086
O36 -0.00175 -0.00493 -0.00061
K1 -0.00062 0.00253 -0.00145
K2 -0.00001 0.00124 0.00110
K3 -0.00020 -0.00324 0.00093
K4 0.00271 -0.00399 -0.00022
Ag1 -0.00016 -0.00038 -0.00008
Ag2 -0.00096 0.00070 -0.00287
Sb1 0.00281 0.00689 0.00153
Sb2 0.00134 0.00004 0.00027
Sb3 0.00014 -0.00020 0.00499
Sb4 -0.00111 0.00177 0.00511
Sb5 -0.00161 0.00114 -0.00231
Sb6 -0.00011 0.00742 -0.00105
Sb7 0.00111 -0.00031 -0.00404
Sb8 -0.00044 -0.00004 -0.00206
Sb9 0.00021 -0.05424 -0.04691
Sb10 0.00043 -0.05115 0.04711
Sb11 0.00383 0.01712 -0.00040
Sb12 -0.00293 0.01698 -0.00251
Hg1 -0.00034 0.00272 0.00101
Hg2 -0.00066 0.00283 -0.00130
Hg3 0.00078 0.00114 -0.00151
Hg4 -0.00093 -0.00117 -0.00263
Tl1 0.00120 0.00006 0.00384
Tl2 0.00691 -0.00705 0.00147

O26 moved by -0.00431 -0.00611 0.01300; energy -197997.696670
O1 -0.00193 0.00402 0.00196
O2 -0.00008 -0.00047 0.00466
O3 -0.00264 0.00273 0.00242
O4 -0.00061 0.00297 -0.00428
O5 -0.00201 0.00418 -0.00158
O6 -0.00183 0.00232 0.00449
O7 0.00150 0.00356 0.00202
O8 0.00171 -0.00518 0.01137
O9 -0.01396 0.01823 0.02964
O10 -0.00125 0.00032 0.00545
O11 0.00192 -0.00089 0.00603
O12 0.01200 0.01162 0.01733
O13 -0.00124 -0.00121 0.00440
O14 0.00057 -0.00062 0.00382
O15 0.00201 -0.00393 -0.00153
O16 -0.00041 -0.00284 0.00463
O17 0.00020 -0.00416 0.00414
O18 -0.00123 -0.00421 0.00000
O19 -0.00019 -0.00595 0.00552
O20 0.00085 0.00406 0.00814
O21 0.00157 0.00147 0.00813
O22 -0.01882 -0.01807 0.03762
O23 0.01875 -0.01519 0.02874
O24 0.00248 0.00201 0.00640
O25 0.00081 -0.00142 -0.00387
O26 0.01544 0.06113 -0.39187
O27 0.01521 -0.01818 -0.00051
O28 0.00694 0.01126 -0.01240
O29 -0.00842 0.01751 -0.00618
O30 -0.01838 -0.02653 0.00409
O31 -0.00140 -0.00328 -0.00782
O32 -0.00082 -0.00031 -0.00492
O33 -0.00113 -0.00001 -0.00225
O34 -0.00165 -0.00290 0.00089
O35 0.00070 -0.00362 -0.00285
O36 0.00057 -0.00011 -0.00117
K1 -0.00033 0.00142 -0.00079
K2 0.00042 -0.00079 -0.00243
K3 0.00211 -0.00193 0.00233
K4 -0.00054 -0.00182 0.00655
Ag1 -0.00004 -0.00185 -0.00215
Ag2 -0.00050 0.00178 -0.00459
Sb1 0.00273 0.00076 0.00223
Sb2 0.00120 -0.00264 -0.01067
Sb3 -0.00020 -0.01338 -0.01040
Sb4 0.00050 -0.01566 -0.01244
Sb5 -0.00226 0.00537 -0.01096
Sb6 -0.00007 0.00409 0.00215
Sb7 0.00340 0.01493 -0.01743
Sb8 -0.00151 0.01217 -0.01341
Sb9 -0.00999 0.01499 0.10435
Sb10 -0.00479 -0.05906 0.16035
Sb11 0.00079 0.00891 0.02441
Sb12 0.00212 0.00234 0.02336
Hg1 -0.00043 -0.00021 0.00098
Hg2 -0.00189 0.00429 -0.00320
Hg3 0.00081 0.00296 -0.00455
Hg4 0.00029 0.00225 -0.00112
Tl1 0.00013 -0.00277 -0.00245
Tl2 0.00284 -0.00445 0.00917

O26 moved by 0.00431 0.00611 -0.01300; energy -197997.696736
O1 0.00190 -0.00272 -0.00361
O2 0.00041 -0.00050 -0.00173
O3 -0.00052 -0.00349 -0.00400
O4 0.00122 -0.00413 0.00526
O5 0.00104 -0.00293 0.00147
O6 -0.00324 -0.00320 -0.00206
O7 -0.00065 -0.00399 -0.00170
O8 -0.00013 0.00393 -0.00862
O9 0.01432 -0.01648 -0.02772
O10 0.00046 0.00071 -0.00375
O11 -0.00030 0.00131 -0.00548
O12 -0.01250 -0.01438 -0.01722
O13 0.00078 0.00424 -0.00466
O14 0.00075 0.00065 -0.00423
O15 -0.00152 0.00439 0.00018
O16 0.00062 0.00371 -0.00465
O17 -0.00050 0.00212 -0.00546
O18 0.00240 0.00514 0.00238
O19 -0.00182 0.00371 -0.00581
O20 -0.00094 -0.00392 -0.00754
O21 0.00228 -0.00051 -0.00519
O22 0.02066 0.01978 -0.03859
O23 -0.01672 0.01231 -0.02723
O24 0.00065 -0.00145 -0.00873
O25 -0.00218 0.00174 0.00416
O26 -0.01529 -0.05038 0.38309
O27 -0.01510 0.01768 0.00161
O28 -0.00714 -0.01038 0.00976
O29 0.00755 -0.01759 0.00718
O30 0.01784 0.02634 -0.00465
O31 0.00151 0.00013 0.00486
O32 0.00254 0.00180 0.00401
O33 0.00165 -0.00184 0.00067
O34 0.00187 0.00522 0.00237
O35 -0.00117 0.00376 -0.00103
O36 -0.00046 0.00005 0.00199
K1 0.00020 -0.00014 -0.00051
K2 -0.00014 0.00149 0.00154
K3 -0.00209 0.00195 -0.00197
K4 -0.00100 0.00099 -0.00633
Ag1 -0.00049 0.00127 0.00206
Ag2 -0.00209 -0.00264 0.00229
Sb1 -0.00158 -0.00178 -0.00205
Sb2 0.00157 0.00496 0.00715
Sb3 0.00154 0.01187 0.00903
Sb4 -0.00286 0.01569 0.01420
Sb5 -0.00134 -0.00109 0.00770
Sb6 -0.00236 -0.00386 0.00023
Sb7 -0.00073 -0.01854 0.01759
Sb8 0.00045 -0.01599 0.01675
Sb9 0.00718 -0.01932 -0.11288
Sb10 0.00426 0.05364 -0.14514
Sb11 -0.00227 -0.00709 -0.02188
Sb12 0.00144 -0.00306 -0.02287
Hg1 0.00177 -0.00036 -0.00156
Hg2 -0.00011 -0.00202 0.00410
Hg3 0.00080 -0.00112 0.00429
Hg4 -0.00146 -0.00034 0.00123
Tl1 0.00170 0.00088 0.00295
Tl2 -0.00262 0.00373 -0.01129

O27 moved by 0.01500 0.00000 0.00000; energy -197997.697903
O1 -0.00045 0.00100 -0.00183
O2 0.00031 -0.00121 0.00239
O3 -0.00112 -0.00098 -0.00113
O4 -0.00151 -0.00436 0.00145
O5 0.00043 -0.00028 0.00002
O6 -0.00286 -0.00094 0.00084
O7 0.00026 -0.00048 -0.00056
O8 0.00617 -0.00586 -0.02039
O9 0.00538 -0.00366 -0.00197
O10 -0.00169 0.00013 -0.00058
O11 0.00265 -0.00013 -0.00109
O12 -0.00593 -0.00512 -0.00307
O13 0.00009 0.00105 0.00014
O14 0.00077 0.00029 -0.00069
O15 0.00044 -0.00043 -0.00068
O16 0.00450 0.00137 0.00020
O17 -0.00248 -0.00023 -0.00188
O18 0.00033 0.00010 0.00176
O19 -0.00149 -0.00279 0.00260
O20 -0.00024 0.00043 -0.00017
O21 0.00107 0.00037 0.00141
O22 -0.00078 -0.00045 0.00231
O23 0.00269 -0.00295 0.00382
O24 0.00191 -0.00033 -0.00042
O25 -0.00032 0.01161 0.00848
O26 0.00479 -0.00975 0.01396
O27 -0.20222 0.12561 0.05052
O28 0.00440 0.00308 -0.00051
O29 -0.00802 0.00359 -0.00033
O30 0.03922 0.00678 0.00289
O31 0.04611 -0.01703 -0.02293
O32 0.00132 -0.00088 -0.00112
O33 -0.00093 -0.00189 -0.00225
O34 0.00382 0.00141 0.00277
O35 0.00570 -0.01950 0.00088
O36 0.00211 -0.00263 -0.00129
K1 -0.00009 0.00030 -0.00139
K2 0.00022 0.00023 -0.00029
K3 -0.00047 -0.00162 0.00156
K4 -0.00199 0.00054 -0.00018
Ag1 -0.00048 -0.00016 0.00038
Ag2 -0.00375 -0.00070 0.00018
Sb1 -0.00561 0.00507 -0.00192
Sb2 0.00167 0.00221 -0.00210
Sb3 0.00256 0.00271 0.00267
Sb4 -0.00296 0.00179 0.00311
Sb5 -0.00258 0.00332 0.00886
Sb6 -0.00087 0.00213 0.00220
Sb7 0.00062 0.00014 -0.00189
Sb8 0.00041 -0.00016 0.00060
Sb9 0.00046 -0.00615 -0.01324
Sb10 0.07911 -0.05914 -0.01222
Sb11 -0.02749 -0.00338 -0.01141
Sb12 0.03880 -0.02483 -0.02125
Hg1 0.00053 -0.00019 -0.00003
Hg2 0.00201 -0.00183 0.00170
Hg3 0.00421 0.00081 -0.00321
Hg4 0.00852 0.00288 0.01464
Tl1 0.00068 -0.00114 0.00083
Tl2 0.00210 0.00220 -0.00116

O27 moved by -0.01500 0.00000 0.00000; energy -197997.697890
O1 0.00047 0.00029 0.00014
O2 0.00003 0.00027 0.00052
O3 -0.00204 0.00022 -0.00045
O4 0.00211 0.00319 -0.00043
O5 -0.00138 0.00148 -0.00009
O6 -0.00220 0.00006 0.00157
O7 0.00057 0.00003 0.00085
O8 -0.00461 0.00464 0.02364
O9 -0.00440 0.00488 0.00312
O10 0.00092 0.00092 0.00225
O11 -0.00106 0.00061 0.00157
O12 0.00518 0.00213 0.00300
O13 -0.00060 0.00196 -0.00038
O14 0.00055 -0.00026 0.00027
O15 0.00005 0.00086 -0.00070
O16 -0.00428 -0.00052 -0.00018
O17 0.00220 -0.00184 0.00058
O18 0.00083 0.00077 0.00056
O19 -0.00050 0.00049 -0.00285
O20 0.00018 -0.00031 0.00068
O21 0.00276 0.00059 0.00154
O22 0.00193 0.00176 -0.00227
O23 -0.00023 -0.00003 -0.00197
O24 0.00123 0.00091 -0.00185
O25 -0.00077 -0.01132 -0.00813
O26 -0.00378 0.01149 -0.01385
O27 0.20520 -0.13228 -0.05231
O28 -0.00467 -0.00248 -0.00235
O29 0.00730 -0.00385 0.00150
O30 -0.04045 -0.00634 -0.00353
O31 -0.04506 0.01343 0.01915
O32 0.00041 0.00241 0.00025
O33 0.00142 0.00006 0.00071
O34 -0.00358 0.00088 0.00054
O35 -0.00638 0.01965 -0.00475
O36 -0.00198 0.00248 0.00208
K1 -0.00003 0.00096 0.00009
K2 0.00007 0.00046 -0.00060
K3 0.00055 0.00161 -0.00116
K4 0.00039 -0.00134 0.00037
Ag1 -0.00005 -0.00044 -0.00045
Ag2 0.00115 -0.00012 -0.00247
Sb1 0.00683 -0.00617 0.00205
Sb2 0.00109 0.00009 -0.00140
Sb3 -0.00122 -0.00418 -0.00396
Sb4 0.00060 -0.00168 -0.00124
Sb5 -0.00101 0.00091 -0.01210
Sb6 -0.00153 -0.00188 0.00021
Sb7 0.00206 -0.00360 0.00199
Sb8 -0.00144 -0.00362 0.00277
Sb9 -0.00308 0.00590 0.01255
Sb10 -0.08557 0.06605 0.01287
Sb11 0.02574 0.00553 0.01369
Sb12 -0.03532 0.02404 0.02146
Hg1 0.00080 -0.00039 -0.00057
Hg2 -0.00401 0.00410 -0.00072
Hg3 -0.00254 0.00105 0.00298
Hg4 -0.00794 -0.00070 -0.01355
Tl1 0.00115 -0.00074 -0.00026
Tl2 -0.00204 -0.00309 -0.00103

O27 moved by -0.00003 0.01500 0.00000; energy -197997.697543
O1 0.00257 0.00174 0.00014
O2 -0.00053 0.00032 -0.00265
O3 -0.00216 0.00137 -0.00014
O4 0.00457 0.01007 -0.00291
O5 -0.00069 0.00388 -0.00099
O6 -0.00222 0.00121 0.00205
O7 -0.00287 0.00488 0.00171
O8 -0.00483 -0.00172 0.01991
O9 -0.00492 0.00404 0.00217
O10 -0.00036 0.00089 0.00438
O11 0.00015 0.00137 0.00174
O12 0.00235 0.03519 0.02048
O13 -0.00038 0.00120 -0.00051
O14 0.00051 0.00065 0.00326
O15 -0.00044 0.00208 0.00063
O16 -0.00082 -0.00126 0.00265
O17 0.00077 -0.00290 0.00141
O18 0.00149 0.00206 0.00213
O19 -0.00109 -0.00134 0.00077
O20 0.00039 -0.00079 0.00170
O21 0.00158 -0.00044 -0.00023
O22 0.00190 0.00071 -0.00206
O23 -0.00050 -0.00051 -0.00245
O24 0.00130 -0.00086 -0.00239
O25 0.01708 0.00874 0.01063
O26 -0.01142 0.01067 -0.02004
O27 0.13143 -0.25053 -0.13360
O28 -0.00237 -0.00535 0.00001
O29 0.00378 -0.01161 0.00319
O30 -0.00635 -0.01239 -0.00752
O31 -0.01969 -0.00416 0.00220
O32 0.00000 0.00504 0.00206
O33 -0.00128 0.00284 0.00474
O34 -0.00105 0.00108 -0.00064
O35 -0.02094 0.03693 -0.00664
O36 0.00253 0.00224 0.00359
K1 0.00005 -0.00116 -0.00214
K2 0.00025 0.00009 -0.00185
K3 -0.00052 0.00114 0.00120
K4 0.00029 -0.00206 0.00047
Ag1 -0.00063 -0.00117 0.00087
Ag2 -0.00125 0.00188 -0.00086
Sb1 0.01120 -0.01463 0.00644
Sb2 0.00147 -0.00001 -0.00070
Sb3 -0.00408 -0.01436 -0.01341
Sb4 0.00015 -0.00535 -0.00020
Sb5 -0.00164 -0.00015 -0.01130
Sb6 -0.00107 -0.00519 -0.00381
Sb7 0.00098 -0.00107 -0.00039
Sb8 0.00008 -0.00200 0.00211
Sb9 -0.00419 0.01313 0.01381
Sb10 -0.06442 0.09018 0.02049
Sb11 -0.00621 0.01078 0.00490
Sb12 -0.01570 0.08221 0.06298
Hg1 -0.00021 -0.00417 0.00177
Hg2 -0.00135 0.00603 0.00544
Hg3 0.00091 0.00067 -0.00035
Hg4 -0.00022 0.00769 0.00601
Tl1 0.00097 -0.00121 -0.00131
Tl2 -0.00230 -0.00661 0.00101

O27 moved by 0.00003 -0.01500 0.00000; energy -197997.697548
O1 -0.00248 -0.00048 -0.00178
O2 0.00090 -0.00125 0.00568
O3 -0.00100 -0.00213 -0.00143
O4 -0.00395 -0.01127 0.00397
O5 -0.00025 -0.00268 0.00093
O6 -0.00284 -0.00209 0.00038
O7 0.00360 -0.00531 -0.00137
O8 0.00637 0.00030 -0.01698
O9 0.00589 -0.00286 -0.00103
O10 -0.00043 0.00010 -0.00266
O11 0.00145 -0.00096 -0.00126
O12 -0.00307 -0.03709 -0.02002
O13 -0.00013 0.00184 0.00026
O14 0.00081 -0.00064 -0.00372
O15 0.00095 -0.00167 -0.00205
O16 0.00098 0.00213 -0.00271
O17 -0.00103 0.00087 -0.00275
O18 -0.00034 -0.00120 0.00014
O19 -0.00090 -0.00091 -0.00111
O20 -0.00045 0.00091 -0.00120
O21 0.00225 0.00143 0.00319
O22 -0.00075 0.00064 0.00207
O23 0.00295 -0.00245 0.00426
O24 0.00185 0.00147 0.00014
O25 -0.01885 -0.00859 -0.01053
O26 0.01211 -0.00893 0.01999
O27 -0.12724 0.25007 0.13866
O28 0.00199 0.00591 -0.00280
O29 -0.00453 0.01149 -0.00215
O30 0.00651 0.01287 0.00683
O31 0.01982 0.00131 -0.00494
O32 0.00178 -0.00355 -0.00305
O33 0.00180 -0.00464 -0.00628
O34 0.00133 0.00135 0.00391
O35 0.02105 -0.03798 0.00289
O36 -0.00248 -0.00231 -0.00278
K1 -0.00016 0.00245 0.00087
K2 0.00004 0.00062 0.00098
K3 0.00057 -0.00112 -0.00081
K4 -0.00190 0.00128 -0.00028
Ag1 0.00010 0.00058 -0.00096
Ag2 -0.00135 -0.00278 -0.00141
Sb1 -0.01025 0.01363 -0.00638
Sb2 0.00128 0.00228 -0.00286
Sb3 0.00536 0.01287 0.01189
Sb4 -0.00250 0.00556 0.00204
Sb5 -0.00190 0.00447 0.00812
Sb6 -0.00138 0.00543 0.00631
Sb7 0.00172 -0.00246 0.00057
Sb8 -0.00114 -0.00184 0.00129
Sb9 0.00168 -0.01338 -0.01445
Sb10 0.05636 -0.08506 -0.01996
Sb11 0.00491 -0.00907 -0.00278
Sb12 0.02109 -0.08720 -0.06894
Hg1 0.00159 0.00358 -0.00240
Hg2 -0.00064 -0.00389 -0.00446
Hg3 0.00067 0.00116 0.00014
Hg4 -0.00104 -0.00585 -0.00599
Tl1 0.00087 -0.00066 0.00187
Tl2 0.00238 0.00572 -0.00315

O27 moved by -0.00431 -0.00611 0.01300; energy -197997.698680
O1 -0.00024 0.00108 -0.00110
O2 -0.00016 -0.00050 0.00109
O3 -0.00248 0.00017 0.00050
O4 0.00049 -0.00044 -0.00052
O5 -0.00182 0.00030 -0.00093
O6 -0.00206 0.00006 0.00288
O7 0.00094 -0.00210 0.00039
O8 -0.01141 0.01007 0.02854
O9 0.00041 0.00089 -0.00169
O10 0.00081 0.00254 0.00171
O11 -0.00094 0.00308 0.00146
O12 0.00181 -0.00016 -0.00508
O13 -0.00036 0.00075 0.00169
O14 0.00059 0.00079 0.00260
O15 0.00026 0.00053 0.00034
O16 -0.00091 -0.00147 0.00388
O17 0.00106 -0.00252 0.00180
O18 0.00057 0.00069 0.00224
O19 -0.00096 -0.00243 0.00228
O20 0.00140 -0.00123 0.00624
O21 0.00321 -0.00035 0.00311
O22 -0.00019 -0.00341 0.00308
O23 0.00235 -0.00376 0.00355
O24 0.00080 -0.00046 0.00063
O25 0.00347 0.00265 -0.00416
O26 0.01127 -0.01114 0.00055
O27 0.05013 -0.05172 -0.12288
O28 0.00131 0.00072 -0.00086
O29 0.00386 0.00022 0.02457
O30 -0.01133 -0.00220 -0.00913
O31 -0.02581 0.00887 0.00230
O32 0.00095 0.00070 -0.00253
O33 -0.00126 0.00313 0.00151
O34 -0.00063 0.00360 -0.00210
O35 0.00356 -0.00501 -0.00708
O36 0.00041 0.00266 0.00207
K1 -0.00016 -0.00026 -0.00136
K2 0.00049 -0.00093 -0.00283
K3 0.00249 0.00206 -0.00212
K4 -0.00115 0.00053 0.00086
Ag1 0.00023 0.00047 -0.00155
Ag2 -0.00016 0.00113 -0.00104
Sb1 0.00023 -0.00145 0.00195
Sb2 0.00177 0.00284 -0.00601
Sb3 -0.00030 -0.00165 -0.00019
Sb4 0.00006 -0.00120 0.00173
Sb5 -0.00333 -0.00254 -0.01367
Sb6 -0.00096 -0.00335 -0.00050
Sb7 0.00182 0.00187 -0.00580
Sb8 -0.00068 0.00086 -0.00315
Sb9 -0.01259 0.01016 -0.01078
Sb10 -0.01583 0.00590 0.02909
Sb11 0.00503 -0.00123 0.00912
Sb12 -0.01138 0.02219 0.06208
Hg1 0.00172 0.00045 0.00250
Hg2 -0.00498 0.00433 -0.00352
Hg3 0.00141 0.00156 -0.00023
Hg4 0.00556 0.00369 0.00622
Tl1 0.00060 -0.00153 -0.00231
Tl2 0.00103 0.00150 0.00054

O27 moved by 0.00431 0.00611 -0.01300; energy -197997.698661
O1 0.00024 0.00020 -0.00059
O2 0.00049 -0.00046 0.00185
O3 -0.00068 -0.00094 -0.00209
O4 0.00010 -0.00080 0.00156
O5 0.00084 0.00087 0.00086
O6 -0.00300 -0.00096 -0.00048
O7 -0.00010 0.00158 -0.00010
O8 0.01258 -0.01098 -0.02506
O9 0.00056 0.00031 0.00283
O10 -0.00157 -0.00149 -0.00006
O11 0.00251 -0.00260 -0.00099
O12 -0.00265 -0.00302 0.00488
O13 -0.00015 0.00228 -0.00193
O14 0.00073 -0.00078 -0.00305
O15 0.00024 -0.00011 -0.00174
O16 0.00108 0.00233 -0.00389
O17 -0.00132 0.00046 -0.00313
O18 0.00059 0.00017 0.00007
O19 -0.00104 0.00017 -0.00259
O20 -0.00150 0.00137 -0.00581
O21 0.00062 0.00134 -0.00017
O22 0.00133 0.00478 -0.00304
O23 0.00012 0.00079 -0.00168
O24 0.00233 0.00106 -0.00289
O25 -0.00486 -0.00226 0.00459
O26 -0.01044 0.01282 -0.00008
O27 -0.05102 0.05428 0.12531
O28 -0.00168 -0.00014 -0.00191
O29 -0.00475 -0.00041 -0.02440
O30 0.01143 0.00276 0.00840
O31 0.02641 -0.01211 -0.00519
O32 0.00079 0.00082 0.00165
O33 0.00179 -0.00498 -0.00305
O34 0.00087 -0.00122 0.00537
O35 -0.00402 0.00512 0.00322
O36 -0.00031 -0.00278 -0.00126
K1 0.00005 0.00155 0.00007
K2 -0.00021 0.00165 0.00198
K3 -0.00248 -0.00209 0.00253
K4 -0.00047 -0.00132 -0.00068
Ag1 -0.00074 -0.00104 0.00144
Ag2 -0.00243 -0.00201 -0.00122
Sb1 0.00094 0.00039 -0.00181
Sb2 0.00100 -0.00057 0.00253
Sb3 0.00164 0.00028 -0.00103
Sb4 -0.00242 0.00139 0.00018
Sb5 -0.00027 0.00681 0.01040
Sb6 -0.00147 0.00362 0.00292
Sb7 0.00087 -0.00539 0.00594
Sb8 -0.00038 -0.00467 0.00652
Sb9 0.01029 -0.01069 0.01001
Sb10 0.01473 -0.00591 -0.03078
Sb11 -0.00657 0.00308 -0.00702
Sb12 0.01524 -0.02515 -0.06278
Hg1 -0.00037 -0.00103 -0.00307
Hg2 0.00296 -0.00219 0.00454
Hg3 0.00020 0.00029 0.00001
Hg4 -0.00690 -0.00180 -0.00628
Tl1 0.00123 -0.00034 0.00288
Tl2 -0.00094 -0.00236 -0.00274

O28 moved by 0.01500 0.00000 0.00000; energy -197997.697956
O1 -0.00023 0.00049 -0.00052
O2 0.00008 -0.00046 0.00091
O3 0.00013 -0.00158 -0.00274
O4 0.00099 0.00004 0.00079
O5 -0.00063 0.00112 -0.00037
O6 -0.00638 -0.00292 0.00128
O7 0.00065 -0.00019 0.00099
O8 0.00062 -0.00095 0.00120
O9 -0.00087 0.00107 0.00242
O10 -0.00115 0.00178 0.00325
O11 0.00169 -0.00023 0.00080
O12 0.00102 -0.00048 0.00290
O13 -0.00016 0.00132 -0.00004
O14 0.00184 0.00125 0.00079
O15 -0.00126 0.00430 0.00096
O16 0.00053 0.00129 -0.00038
O17 -0.00039 -0.00009 -0.00093
O18 0.00161 0.00139 0.00089
O19 -0.00142 -0.00019 -0.00091
O20 0.00367 0.00707 -0.02068
O21 0.00028 0.00177 0.00012
O22 0.00662 0.00583 -0.00158
O23 -0.00395 0.00259 -0.00208
O24 0.00315 0.00196 -0.00237
O25 -0.00329 -0.01011 0.00816
O26 0.00440 0.01203 0.01501
O27 0.00440 -0.00228 0.00284
O28 -0.19655 -0.12613 0.05044
O29 0.03134 -0.00487 0.00631
O30 -0.00767 -0.00366 -0.00283
O31 0.02992 0.00529 -0.01575
O32 0.00243 0.00214 -0.00174
O33 0.00445 -0.00378 -0.00074
O34 -0.00080 0.00219 0.00008
O35 0.00160 0.00214 -0.00282
O36 0.00739 0.02151 0.00329
K1 0.00105 0.00152 -0.00023
K2 -0.00191 0.00227 0.00191
K3 0.00427 -0.00332 -0.00157
K4 0.00043 -0.00028 0.00029
Ag1 -0.00089 0.00056 -0.00039
Ag2 -0.00141 -0.00068 -0.00058
Sb1 0.00033 -0.00201 0.00156
Sb2 0.00255 -0.00150 0.00915
Sb3 0.00098 -0.00071 -0.00321
Sb4 -0.00149 0.00036 0.00053
Sb5 -0.00282 0.00068 -0.00255
Sb6 -0.00988 -0.00553 0.00011
Sb7 -0.00044 -0.00460 0.00145
Sb8 0.00157 -0.00632 0.00405
Sb9 0.10222 0.06496 -0.01840
Sb10 0.00189 0.00733 -0.01304
Sb11 0.03103 0.01782 -0.01148
Sb12 -0.01823 0.00776 -0.01589
Hg1 0.00107 -0.00023 -0.00121
Hg2 -0.00093 0.00091 0.00059
Hg3 0.00101 0.00056 0.00082
Hg4 -0.00118 0.00279 0.00355
Tl1 0.00883 -0.00033 -0.00072
Tl2 -0.00203 -0.00270 -0.00170

O28 moved by -0.01500 0.00000 0.00000; energy -197997.697990
O1 0.00026 0.00079 -0.00116
O2 0.00026 -0.00049 0.00200
O3 -0.00326 0.00079 0.00112
O4 -0.00038 -0.00124 0.00024
O5 -0.00032 0.00009 0.00029
O6 0.00130 0.00202 0.00108
O7 0.00016 -0.00028 -0.00069
O8 0.00094 -0.00030 0.00158
O9 0.00179 0.00016 -0.00125
O10 0.00037 -0.00077 -0.00158
O11 -0.00009 0.00067 -0.00033
O12 -0.00186 -0.00254 -0.00293
O13 -0.00035 0.00172 -0.00023
O14 -0.00051 -0.00121 -0.00122
O15 0.00175 -0.00385 -0.00235
O16 -0.00031 -0.00040 0.00034
O17 0.00010 -0.00194 -0.00041
O18 -0.00044 -0.00051 0.00141
O19 -0.00058 -0.00206 0.00060
O20 -0.00371 -0.00689 0.02069
O21 0.00354 -0.00077 0.00281
O22 -0.00552 -0.00447 0.00161
O23 0.00629 -0.00550 0.00392
O24 0.00001 -0.00134 0.00009
O25 0.00162 0.01038 -0.00782
O26 -0.00350 -0.01028 -0.01435
O27 -0.00467 0.00207 -0.00158
O28 0.19047 0.11919 -0.05030
O29 -0.03114 0.00453 -0.00535
O30 0.00764 0.00413 0.00186
O31 -0.03021 -0.00854 0.01334
O32 -0.00066 -0.00060 0.00086
O33 -0.00389 0.00183 -0.00085
O34 0.00107 0.00023 0.00314
O35 -0.00209 -0.00199 -0.00103
O36 -0.00711 -0.02166 -0.00248
K1 -0.00115 -0.00025 -0.00106
K2 0.00218 -0.00153 -0.00274
K3 -0.00488 0.00375 0.00198
K4 -0.00204 -0.00052 -0.00012
Ag1 0.00037 -0.00115 0.00032
Ag2 -0.00120 -0.00020 -0.00167
Sb1 0.00077 0.00095 -0.00143
Sb2 0.00021 0.00374 -0.01256
Sb3 0.00035 -0.00071 0.00191
Sb4 -0.00088 -0.00017 0.00138
Sb5 -0.00076 0.00360 -0.00064
Sb6 0.00736 0.00572 0.00230
Sb7 0.00312 0.00103 -0.00126
Sb8 -0.00263 0.00246 -0.00066
Sb9 -0.09880 -0.05852 0.01527
Sb10 -0.00338 -0.00687 0.01142
Sb11 -0.03224 -0.01579 0.01343
Sb12 0.02185 -0.00810 0.01596
Hg1 0.00029 -0.00035 0.00062
Hg2 -0.00106 0.00133 0.00032
Hg3 0.00061 0.00127 -0.00107
Hg4 -0.00009 -0.00089 -0.00345
Tl1 -0.00702 -0.00158 0.00116
Tl2 0.00210 0.00181 -0.00050

O28 moved by -0.00003 0.01500 0.00000; energy -197997.697516
O1 0.00014 0.00059 -0.00054
O2 0.00027 0.00002 -0.00162
O3 0.00016 -0.00179 -0.00307
O4 0.00159 0.00105 -0.00004
O5 -0.00091 0.00248 -0.00086
O6 -0.00505 -0.00205 -0.00002
O7 0.00031 0.00026 0.00047
O8 0.00052 -0.00170 0.00010
O9 -0.00079 0.00068 0.00323
O10 -0.00102 -0.00018 0.00179
O11 0.00144 -0.00048 0.00130
O12 0.00141 -0.00027 0.00359
O13 -0.00260 0.00307 -0.00226
O14 0.00123 0.00071 0.00440
O15 -0.00400 0.01154 0.00356
O16 0.00081 0.00212 -0.00115
O17 -0.00051 0.00045 -0.00175
O18 0.00155 0.00356 0.00212
O19 0.00108 0.00289 -0.00294
O20 0.00552 -0.00066 -0.01759
O21 0.00098 0.00037 -0.00350
O22 0.00444 0.00535 -0.00212
O23 -0.00193 0.03560 -0.02129
O24 0.00246 0.00110 -0.00351
O25 -0.01848 0.00873 -0.01113
O26 0.01469 0.01217 0.02284
O27 0.00266 -0.00573 -0.00063
O28 -0.12428 -0.25485 0.13204
O29 0.00348 -0.01369 0.00646
O30 -0.00380 -0.01099 -0.00380
O31 0.01428 -0.00378 -0.00798
O32 0.00291 0.00526 -0.00289
O33 0.00201 -0.00145 0.00052
O34 0.00131 0.00532 -0.00489
O35 -0.00241 0.00267 -0.00526
O36 0.02264 0.03804 0.00394
K1 0.00163 -0.00332 -0.00254
K2 0.00026 0.00166 -0.00160
K3 -0.00213 0.00576 -0.00050
K4 0.00071 -0.00411 -0.00205
Ag1 -0.00052 0.00027 0.00087
Ag2 -0.00148 -0.00050 0.00034
Sb1 0.00021 -0.00546 0.00452
Sb2 0.00127 -0.00111 0.00909
Sb3 0.00068 -0.00154 -0.00165
Sb4 -0.00127 -0.00033 0.00068
Sb5 -0.00189 0.00094 -0.00286
Sb6 -0.01287 -0.01683 -0.00557
Sb7 0.00002 -0.00746 0.00288
Sb8 0.00467 -0.01614 0.01507
Sb9 0.06116 0.08073 -0.01979
Sb10 0.00158 0.01377 -0.01591
Sb11 0.01553 0.09503 -0.06819
Sb12 0.00803 0.01115 -0.00403
Hg1 0.00107 -0.00257 0.00192
Hg2 -0.00052 0.00105 0.00214
Hg3 0.00092 0.00026 0.00156
Hg4 -0.00097 0.00301 0.00254
Tl1 0.00469 0.00439 -0.00239
Tl2 -0.00287 -0.00506 -0.00207

O28 moved by 0.00003 -0.01500 0.00000; energy -197997.697502
O1 -0.00012 0.00070 -0.00113
O2 0.00007 -0.00099 0.00457
O3 -0.00331 0.00102 0.00149
O4 -0.00099 -0.00226 0.00111
O5 -0.00003 -0.00130 0.00081
O6 -0.00004 0.00114 0.00244
O7 0.00050 -0.00073 -0.00016
O8 0.00104 0.00045 0.00268
O9 0.00171 0.00057 -0.00205
O10 0.00023 0.00124 -0.00010
O11 0.00016 0.00094 -0.00083
O12 -0.00224 -0.00275 -0.00360
O13 0.00202 -0.00007 0.00199
O14 0.00007 -0.00065 -0.00496
O15 0.00448 -0.01112 -0.00498
O16 -0.00060 -0.00124 0.00109
O17 0.00021 -0.00248 0.00039
O18 -0.00040 -0.00270 0.00017
O19 -0.00300 -0.00512 0.00258
O20 -0.00559 0.00061 0.01802
O21 0.00287 0.00057 0.00640
O22 -0.00334 -0.00407 0.00218
O23 0.00427 -0.03750 0.02263
O24 0.00067 -0.00053 0.00124
O25 0.01748 -0.00858 0.01172
O26 -0.01345 -0.01042 -0.02205
O27 -0.00288 0.00551 0.00183
O28 0.12035 0.25651 -0.13974
O29 -0.00445 0.01349 -0.00563
O30 0.00380 0.01160 0.00294
O31 -0.01424 0.00081 0.00514
O32 -0.00119 -0.00378 0.00210
O33 -0.00152 -0.00037 -0.00210
O34 -0.00104 -0.00289 0.00814
O35 0.00197 -0.00250 0.00142
O36 -0.02316 -0.03937 -0.00325
K1 -0.00178 0.00463 0.00128
K2 0.00003 -0.00097 0.00074
K3 0.00197 -0.00564 0.00086
K4 -0.00231 0.00331 0.00220
Ag1 -0.00001 -0.00084 -0.00096
Ag2 -0.00113 -0.00038 -0.00261
Sb1 0.00091 0.00441 -0.00448
Sb2 0.00147 0.00344 -0.01262
Sb3 0.00065 0.00010 0.00028
Sb4 -0.00110 0.00051 0.00117
Sb5 -0.00170 0.00331 -0.00028
Sb6 0.01061 0.01716 0.00807
Sb7 0.00267 0.00397 -0.00270
Sb8 -0.00569 0.01229 -0.01153
Sb9 -0.05757 -0.07717 0.01717
Sb10 -0.00313 -0.01329 0.01431
Sb11 -0.01892 -0.09815 0.07738
Sb12 -0.00457 -0.01199 0.00438
Hg1 0.00028 0.00201 -0.00255
Hg2 -0.00147 0.00119 -0.00123
Hg3 0.00070 0.00156 -0.00179
Hg4 -0.00028 -0.00109 -0.00242
Tl1 -0.00284 -0.00632 0.00291
Tl2 0.00294 0.00418 -0.00014

O28 moved by -0.00431 -0.00611 0.01300; energy -197997.696705
O1 -0.00040 0.00191 0.00022
O2 -0.00004 -0.00204 0.00674
O3 -0.00413 0.00257 0.00527
O4 -0.00068 -0.00232 0.00250
O5 -0.00008 -0.00127 0.00206
O6 -0.00074 0.00188 0.00628
O7 0.00082 0.00008 0.00225
O8 0.00242 0.00129 0.00749
O9 0.00068 0.00416 0.00146
O10 -0.00035 0.00405 0.00273
O11 0.00041 0.00236 0.00110
O12 -0.00068 -0.00045 -0.00038
O13 0.00185 -0.00059 0.00078
O14 0.00022 0.00185 -0.00484
O15 0.00380 -0.00924 -0.00463
O16 -0.00021 -0.00144 0.00216
O17 -0.00033 -0.00274 0.00175
O18 0.00013 -0.00204 -0.00028
O19 -0.00273 -0.00523 0.00283
O20 -0.01547 -0.01193 0.04067
O21 0.00445 -0.00259 0.00640
O22 -0.00431 -0.00416 -0.00043
O23 0.00595 -0.03471 0.01546
O24 -0.00113 -0.00404 0.00163
O25 0.01746 -0.00808 0.00429
O26 0.00143 0.00379 -0.01663
O27 -0.00178 0.00407 0.00183
O28 0.14777 0.26158 -0.24721
O29 -0.01558 0.01213 -0.01347
O30 0.00578 0.00842 0.02865
O31 -0.03038 -0.00780 0.00883
O32 -0.00044 -0.00246 0.00006
O33 -0.00089 -0.00114 -0.00441
O34 -0.00156 -0.00613 0.00926
O35 0.00140 -0.00467 0.00244
O36 -0.01352 -0.02587 -0.00792
K1 -0.00091 0.00213 0.00156
K2 0.00142 -0.00276 -0.00020
K3 -0.00004 -0.00316 0.00412
K4 -0.00148 0.00008 0.00200
Ag1 -0.00018 0.00055 -0.00169
Ag2 -0.00042 0.00127 -0.00511
Sb1 0.00089 0.00608 -0.00554
Sb2 0.00074 0.00996 -0.02303
Sb3 0.00076 -0.00335 -0.00590
Sb4 -0.00087 -0.00366 -0.00512
Sb5 -0.00198 -0.00084 -0.00449
Sb6 0.00725 0.01312 0.00879
Sb7 0.00254 0.00532 -0.00100
Sb8 -0.00480 0.01230 -0.00968
Sb9 -0.06495 -0.06418 0.04576
Sb10 -0.01287 -0.01939 0.00202
Sb11 -0.03056 -0.11148 0.13093
Sb12 0.00322 -0.00922 0.01360
Hg1 0.00001 0.00274 -0.00340
Hg2 -0.00168 0.00277 -0.00283
Hg3 0.00064 0.00142 -0.00323
Hg4 0.00259 -0.00171 -0.00592
Tl1 0.00033 -0.00876 0.00351
Tl2 0.00121 0.00158 -0.00012

O28 moved by 0.00431 0.00611 -0.01300; energy -197997.696802
O1 0.00041 -0.00063 -0.00190
O2 0.00038 0.00106 -0.00378
O3 0.00102 -0.00338 -0.00691
O4 0.00127 0.00110 -0.00147
O5 -0.00087 0.00245 -0.00213
O6 -0.00442 -0.00283 -0.00386
O7 0.00001 -0.00056 -0.00194
O8 -0.00082 -0.00252 -0.00462
O9 0.00026 -0.00288 -0.00032
O10 -0.00043 -0.00298 -0.00105
O11 0.00119 -0.00190 -0.00064
O12 -0.00019 -0.00259 0.00028
O13 -0.00239 0.00359 -0.00101
O14 0.00108 -0.00182 0.00434
O15 -0.00330 0.00965 0.00323
O16 0.00042 0.00231 -0.00218
O17 0.00003 0.00070 -0.00307
O18 0.00103 0.00289 0.00258
O19 0.00076 0.00296 -0.00312
O20 0.01598 0.01227 -0.04129
O21 -0.00065 0.00359 -0.00345
O22 0.00542 0.00542 0.00053
O23 -0.00360 0.03228 -0.01361
O24 0.00432 0.00469 -0.00390
O25 -0.01846 0.00828 -0.00398
O26 -0.00069 -0.00246 0.01674
O27 0.00150 -0.00421 -0.00062
O28 -0.15090 -0.25351 0.23346
O29 0.01458 -0.01228 0.01434
O30 -0.00558 -0.00762 -0.02851
O31 0.02958 0.00459 -0.01138
O32 0.00217 0.00396 -0.00093
O33 0.00141 -0.00075 0.00278
O34 0.00183 0.00854 -0.00603
O35 -0.00186 0.00478 -0.00625
O36 0.01348 0.02533 0.00841
K1 0.00079 -0.00086 -0.00284
K2 -0.00114 0.00346 -0.00068
K3 0.00015 0.00309 -0.00372
K4 -0.00014 -0.00083 -0.00181
Ag1 -0.00035 -0.00113 0.00160
Ag2 -0.00217 -0.00212 0.00281
Sb1 0.00025 -0.00706 0.00563
Sb2 0.00206 -0.00769 0.01964
Sb3 0.00057 0.00193 0.00459
Sb4 -0.00151 0.00385 0.00701
Sb5 -0.00161 0.00508 0.00129
Sb6 -0.00962 -0.01280 -0.00636
Sb7 0.00013 -0.00881 0.00109
Sb8 0.00376 -0.01609 0.01305
Sb9 0.06883 0.06921 -0.04738
Sb10 0.01110 0.01947 -0.00334
Sb11 0.02594 0.10064 -0.11644
Sb12 0.00045 0.00847 -0.01312
Hg1 0.00133 -0.00328 0.00279
Hg2 -0.00031 -0.00052 0.00372
Hg3 0.00098 0.00041 0.00297
Hg4 -0.00377 0.00359 0.00598
Tl1 0.00146 0.00680 -0.00320
Tl2 -0.00110 -0.00240 -0.00207

O29 moved by 0.01500 0.00000 0.00000; energy -197997.698004
O1 0.00018 0.00099 -0.00087
O2 0.00020 -0.00087 0.00261
O3 -0.00247 0.00060 0.00051
O4 -0.00030 -0.00128 0.00089
O5 -0.00011 -0.00026 0.00066
O6 -0.00091 0.00121 0.00280
O7 0.00041 -0.00024 0.00032
O8 0.00040 -0.00004 0.00235
O9 0.00166 -0.00010 -0.00156
O10 -0.00012 0.00124 0.00014
O11 0.00055 0.00102 -0.00044
O12 -0.00157 -0.00142 -0.00118
O13 -0.00011 0.00156 -0.00099
O14 0.00141 -0.00008 -0.00241
O15 0.00097 -0.00063 -0.00090
O16 -0.00002 -0.00007 0.00011
O17 0.00004 -0.00175 -0.00044
O18 -0.00092 -0.00376 -0.00053
O19 -0.00127 -0.00206 0.00037
O20 0.00353 -0.00590 0.01784
O21 0.00342 -0.00146 0.00251
O22 -0.00435 -0.00273 0.00275
O23 0.00735 -0.00594 0.00210
O24 0.00037 -0.00109 -0.00037
O25 -0.00344 0.01059 -0.00785
O26 0.00312 -0.00879 -0.01256
O27 -0.00777 0.00400 0.00483
O28 0.03056 0.00425 -0.00650
O29 -0.18816 0.10692 -0.04564
O30 0.00416 0.00250 -0.00188
O31 0.02875 -0.00760 0.01292
O32 0.00163 -0.00089 0.00142
O33 0.00763 -0.02426 -0.00302
O34 0.00204 -0.00100 0.00306
O35 -0.00084 -0.00148 0.00036
O36 0.00400 0.00217 0.00019
K1 0.00077 -0.00009 -0.00095
K2 0.00263 -0.00114 0.00105
K3 0.01103 0.00817 0.00272
K4 -0.00225 -0.00003 -0.00029
Ag1 -0.00020 -0.00011 -0.00001
Ag2 -0.00128 -0.00023 -0.00144
Sb1 0.00022 0.00137 -0.00245
Sb2 0.00265 0.00469 -0.01086
Sb3 0.00069 -0.00163 -0.00112
Sb4 -0.00142 -0.00001 0.00109
Sb5 -0.00181 0.00188 -0.00072
Sb6 -0.01007 0.00683 0.00359
Sb7 0.00340 0.00200 -0.00122
Sb8 -0.00223 0.00061 0.00129
Sb9 0.09330 -0.06073 0.01423
Sb10 0.00291 -0.00748 0.00954
Sb11 -0.02034 -0.00635 0.01543
Sb12 0.03334 -0.01128 0.00530
Hg1 0.00036 -0.00005 0.00019
Hg2 -0.00100 0.00175 -0.00055
Hg3 0.00082 0.00108 -0.00105
Hg4 -0.00093 -0.00097 -0.00395
Tl1 -0.00265 -0.00326 -0.00051
Tl2 0.00205 0.00160 -0.00098

O29 moved by -0.01500 0.00000 0.00000; energy -197997.697991
O1 -0.00016 0.00029 -0.00081
O2 0.00014 -0.00008 0.00031
O3 -0.00066 -0.00140 -0.00212
O4 0.00091 0.00009 0.00014
O5 -0.00084 0.00146 -0.00073
O6 -0.00416 -0.00212 -0.00044
O7 0.00040 -0.00023 -0.00003
O8 0.00119 -0.00121 0.00043
O9 -0.00074 0.00135 0.00274
O10 -0.00067 -0.00023 0.00152
O11 0.00105 -0.00057 0.00092
O12 0.00073 -0.00162 0.00114
O13 -0.00040 0.00148 0.00072
O14 -0.00010 0.00009 0.00197
O15 -0.00048 0.00107 -0.00049
O16 0.00023 0.00096 -0.00015
O17 -0.00034 -0.00028 -0.00091
O18 0.00208 0.00465 0.00284
O19 -0.00071 -0.00019 -0.00068
O20 -0.00370 0.00609 -0.01783
O21 0.00040 0.00247 0.00041
O22 0.00562 0.00416 -0.00273
O23 -0.00484 0.00296 -0.00026
O24 0.00279 0.00171 -0.00191
O25 0.00232 -0.01030 0.00819
O26 -0.00210 0.01050 0.01320
O27 0.00755 -0.00428 -0.00391
O28 -0.03192 -0.00381 0.00379
O29 0.19243 -0.11460 0.04889
O30 -0.00410 -0.00196 0.00124
O31 -0.02823 0.00437 -0.01538
O32 0.00011 0.00243 -0.00230
O33 -0.00728 0.02229 0.00142
O34 -0.00177 0.00335 0.00022
O35 0.00034 0.00170 -0.00428
O36 -0.00394 -0.00233 0.00062
K1 -0.00090 0.00136 -0.00035
K2 -0.00235 0.00191 -0.00189
K3 -0.01012 -0.00748 -0.00231
K4 0.00064 -0.00078 0.00045
Ag1 -0.00032 -0.00048 -0.00007
Ag2 -0.00132 -0.00064 -0.00084
Sb1 0.00091 -0.00243 0.00258
Sb2 0.00008 -0.00245 0.00745
Sb3 0.00064 0.00021 -0.00017
Sb4 -0.00094 0.00021 0.00079
Sb5 -0.00175 0.00240 -0.00246
Sb6 0.00772 -0.00663 -0.00118
Sb7 -0.00070 -0.00556 0.00138
Sb8 0.00118 -0.00449 0.00213
Sb9 -0.10115 0.06708 -0.01719
Sb10 -0.00470 0.00794 -0.01113
Sb11 0.01878 0.00851 -0.01345
Sb12 -0.02989 0.01054 -0.00501
Hg1 0.00099 -0.00054 -0.00078
Hg2 -0.00099 0.00047 0.00148
Hg3 0.00079 0.00075 0.00080
Hg4 -0.00022 0.00287 0.00405
Tl1 0.00450 0.00143 0.00115
Tl2 -0.00199 -0.00248 -0.00121

O29 moved by -0.00003 0.01500 0.00000; energy -197997.697555
O1 -0.00002 0.00041 -0.00054
O2 0.00002 0.00014 -0.00194
O3 -0.00047 -0.00229 -0.00222
O4 0.00164 0.00101 -0.00012
O5 -0.00109 0.00254 -0.00109
O6 -0.00416 -0.00218 -0.00142
O7 0.00014 0.00007 0.00014
O8 0.00112 -0.00162 -0.00002
O9 -0.00128 0.00166 0.00447
O10 -0.00104 -0.00066 0.00170
O11 0.00076 -0.00019 0.00244
O12 0.00085 -0.00142 0.00217
O13 0.00196 0.00369 -0.00209
O14 -0.00081 0.00106 0.00441
O15 -0.00058 0.00384 0.00050
O16 0.00053 0.00225 -0.00104
O17 -0.00079 0.00075 -0.00188
O18 0.00480 0.01188 0.00535
O19 -0.00299 0.00296 -0.00279
O20 -0.00664 -0.00035 -0.01697
O21 0.00064 0.00181 -0.00130
O22 0.00338 0.03378 -0.01892
O23 -0.00278 0.00301 -0.00137
O24 0.00186 0.00029 -0.00562
O25 0.01825 0.00975 -0.01271
O26 -0.01141 0.01120 0.02162
O27 0.00363 -0.01163 -0.00335
O28 -0.00486 -0.01336 0.00473
O29 0.11264 -0.24890 0.11025
O30 -0.00268 -0.00548 -0.00164
O31 -0.01414 -0.00410 -0.00785
O32 -0.00019 0.00538 -0.00334
O33 -0.02184 0.03738 0.00234
O34 0.00235 0.00396 -0.00238
O35 -0.00175 0.00406 -0.00842
O36 -0.00157 -0.00087 0.00197
K1 -0.00170 -0.00341 -0.00246
K2 -0.00043 0.00709 0.00062
K3 0.00634 0.00967 -0.00059
K4 0.00019 -0.00255 -0.00070
Ag1 -0.00059 0.00010 0.00112
Ag2 -0.00145 -0.00063 0.00022
Sb1 0.00067 -0.00563 0.00505
Sb2 0.00092 -0.00117 0.00957
Sb3 0.00064 -0.00024 -0.00045
Sb4 -0.00100 -0.00032 -0.00019
Sb5 -0.00128 0.00072 -0.00309
Sb6 0.01094 -0.01720 -0.00539
Sb7 -0.00361 -0.01665 0.01289
Sb8 0.00052 -0.00825 0.00460
Sb9 -0.06173 0.08514 -0.01962
Sb10 -0.00392 0.01395 -0.01595
Sb11 -0.00766 0.01320 -0.00280
Sb12 -0.01173 0.07837 -0.05130
Hg1 0.00109 -0.00277 0.00224
Hg2 -0.00070 0.00088 0.00249
Hg3 0.00068 0.00018 0.00150
Hg4 -0.00022 0.00306 0.00261
Tl1 0.00321 0.00248 -0.00050
Tl2 -0.00265 -0.00587 -0.00299

O29 moved by 0.00003 -0.01500 0.00000; energy -197997.697558
O1 0.00004 0.00087 -0.00113
O2 0.00032 -0.00110 0.00488
O3 -0.00269 0.00152 0.00063
O4 -0.00104 -0.00221 0.00118
O5 0.00015 -0.00135 0.00104
O6 -0.00092 0.00128 0.00383
O7 0.00068 -0.00054 0.00017
O8 0.00046 0.00037 0.00280
O9 0.00220 -0.00041 -0.00328
O10 0.00026 0.00170 -0.00003
O11 0.00083 0.00064 -0.00197
O12 -0.00169 -0.00162 -0.00220
O13 -0.00241 -0.00067 0.00183
O14 0.00215 -0.00103 -0.00494
O15 0.00108 -0.00342 -0.00191
O16 -0.00033 -0.00137 0.00098
O17 0.00050 -0.00278 0.00052
O18 -0.00363 -0.01102 -0.00306
O19 0.00095 -0.00519 0.00244
O20 0.00651 0.00032 0.01734
O21 0.00321 -0.00085 0.00424
O22 -0.00212 -0.03147 0.01854
O23 0.00529 -0.00606 0.00324
O24 0.00127 0.00027 0.00331
O25 -0.02000 -0.00959 0.01331
O26 0.01212 -0.00946 -0.02083
O27 -0.00384 0.01147 0.00432
O28 0.00466 0.01386 -0.00753
O29 -0.10960 0.24880 -0.11320
O30 0.00268 0.00601 0.00094
O31 0.01431 0.00112 0.00499
O32 0.00197 -0.00389 0.00255
O33 0.02290 -0.04041 -0.00407
O34 -0.00213 -0.00158 0.00567
O35 0.00125 -0.00382 0.00452
O36 0.00169 0.00083 -0.00115
K1 0.00161 0.00471 0.00119
K2 0.00075 -0.00652 -0.00173
K3 -0.00593 -0.00947 0.00093
K4 -0.00179 0.00177 0.00088
Ag1 0.00006 -0.00068 -0.00121
Ag2 -0.00115 -0.00025 -0.00249
Sb1 0.00044 0.00457 -0.00499
Sb2 0.00186 0.00349 -0.01309
Sb3 0.00069 -0.00119 -0.00088
Sb4 -0.00136 0.00050 0.00206
Sb5 -0.00230 0.00355 -0.00005
Sb6 -0.01350 0.01749 0.00786
Sb7 0.00626 0.01309 -0.01259
Sb8 -0.00157 0.00445 -0.00120
Sb9 0.05301 -0.08099 0.01693
Sb10 0.00218 -0.01345 0.01436
Sb11 0.00626 -0.01151 0.00504
Sb12 0.01714 -0.08347 0.05782
Hg1 0.00026 0.00221 -0.00287
Hg2 -0.00129 0.00135 -0.00157
Hg3 0.00094 0.00164 -0.00172
Hg4 -0.00096 -0.00114 -0.00247
Tl1 -0.00138 -0.00437 0.00104
Tl2 0.00272 0.00499 0.00077

O29 moved by -0.00431 -0.00611 0.01300; energy -197997.697713
O1 0.00021 0.00164 0.00011
O2 0.00028 -0.00157 0.00583
O3 -0.00326 0.00109 0.00333
O4 -0.00033 -0.00162 0.00191
O5 -0.00029 -0.00086 0.00146
O6 -0.00042 0.00190 0.00673
O7 0.00043 -0.00008 0.00144
O8 -0.00048 0.00093 0.00694
O9 0.00007 0.00189 0.00088
O10 0.00001 0.00222 0.00205
O11 -0.00029 0.00205 0.00193
O12 -0.00010 0.00150 0.00125
O13 -0.00258 -0.00065 0.00155
O14 0.00054 0.00062 -0.00265
O15 0.00051 -0.00209 -0.00191
O16 0.00011 -0.00111 0.00216
O17 0.00011 -0.00270 0.00150
O18 -0.00222 -0.00682 -0.00176
O19 0.00101 -0.00467 0.00267
O20 0.01443 -0.00720 0.02778
O21 0.00447 -0.00279 0.00449
O22 -0.00101 -0.02896 0.01144
O23 0.00291 -0.00378 0.00041
O24 0.00044 -0.00145 0.00300
O25 -0.01789 -0.01493 0.00975
O26 -0.00207 0.00871 -0.00939
O27 -0.00021 0.00583 0.02661
O28 -0.00203 0.01001 -0.01226
O29 -0.03352 0.17037 -0.19679
O30 -0.00087 0.00319 0.00136
O31 0.01139 -0.00286 -0.00083
O32 0.00121 -0.00160 -0.00084
O33 0.00963 -0.01315 -0.00719
O34 -0.00252 -0.00212 0.00531
O35 0.00221 -0.00566 0.00413
O36 -0.00098 -0.00117 -0.00300
K1 0.00002 0.00228 0.00179
K2 0.00190 -0.00069 0.00420
K3 -0.00458 -0.00750 0.00258
K4 -0.00058 0.00027 0.00125
Ag1 0.00028 -0.00014 -0.00162
Ag2 -0.00096 0.00037 -0.00319
Sb1 0.00038 0.00469 -0.00390
Sb2 0.00201 0.00769 -0.01888
Sb3 -0.00019 -0.00403 -0.00568
Sb4 -0.00069 -0.00188 -0.00352
Sb5 -0.00137 0.00027 -0.00469
Sb6 -0.00488 0.00909 0.00702
Sb7 0.00491 0.01109 -0.01104
Sb8 -0.00095 0.00386 -0.00009
Sb9 -0.00064 -0.02585 0.03593
Sb10 0.00887 -0.01452 -0.00316
Sb11 0.01009 -0.00493 0.00631
Sb12 0.01201 -0.08792 0.10860
Hg1 0.00045 0.00240 -0.00325
Hg2 -0.00165 0.00312 -0.00375
Hg3 0.00095 0.00136 -0.00267
Hg4 -0.00412 -0.00056 -0.00326
Tl1 -0.00046 -0.00369 0.00048
Tl2 0.00031 0.00109 0.00110

O29 moved by 0.00431 0.00611 -0.01300; energy -197997.697744
O1 -0.00018 -0.00036 -0.00179
O2 0.00006 0.00060 -0.00287
O3 0.00010 -0.00187 -0.00491
O4 0.00093 0.00040 -0.00087
O5 -0.00065 0.00203 -0.00152
O6 -0.00466 -0.00281 -0.00432
O7 0.00038 -0.00040 -0.00114
O8 0.00204 -0.00215 -0.00408
O9 0.00088 -0.00066 0.00022
O10 -0.00079 -0.00117 -0.00038
O11 0.00188 -0.00158 -0.00147
O12 -0.00077 -0.00450 -0.00132
O13 0.00208 0.00366 -0.00178
O14 0.00078 -0.00060 0.00217
O15 -0.00001 0.00250 0.00051
O16 0.00010 0.00198 -0.00218
O17 -0.00041 0.00065 -0.00283
O18 0.00337 0.00766 0.00405
O19 -0.00301 0.00239 -0.00297
O20 -0.01484 0.00732 -0.02757
O21 -0.00064 0.00377 -0.00152
O22 0.00214 0.03069 -0.01135
O23 -0.00038 0.00073 0.00148
O24 0.00270 0.00204 -0.00525
O25 0.01593 0.01475 -0.00918
O26 0.00314 -0.00727 0.00940
O27 0.00000 -0.00581 -0.02462
O28 0.00199 -0.00926 0.00929
O29 0.02929 -0.16219 0.18949
O30 0.00089 -0.00258 -0.00206
O31 -0.01089 -0.00023 -0.00202
O32 0.00054 0.00309 -0.00003
O33 -0.00895 0.01102 0.00538
O34 0.00272 0.00445 -0.00199
O35 -0.00268 0.00584 -0.00799
O36 0.00106 0.00110 0.00378
K1 -0.00013 -0.00100 -0.00306
K2 -0.00164 0.00120 -0.00527
K3 0.00488 0.00767 -0.00210
K4 -0.00105 -0.00104 -0.00106
Ag1 -0.00081 -0.00044 0.00153
Ag2 -0.00164 -0.00124 0.00090
Sb1 0.00073 -0.00566 0.00398
Sb2 0.00075 -0.00537 0.01531
Sb3 0.00151 0.00260 0.00435
Sb4 -0.00168 0.00208 0.00542
Sb5 -0.00221 0.00399 0.00149
Sb6 0.00239 -0.00878 -0.00457
Sb7 -0.00221 -0.01454 0.01114
Sb8 -0.00011 -0.00764 0.00343
Sb9 -0.00223 0.02574 -0.03660
Sb10 -0.01038 0.01460 0.00181
Sb11 -0.01143 0.00656 -0.00391
Sb12 -0.00501 0.07898 -0.10034
Hg1 0.00090 -0.00293 0.00261
Hg2 -0.00035 -0.00086 0.00462
Hg3 0.00067 0.00047 0.00241
Hg4 0.00286 0.00246 0.00335
Tl1 0.00228 0.00180 0.00005
Tl2 -0.00020 -0.00191 -0.00329

O30 moved by 0.01500 0.00000 0.00000; energy -197997.697996
O1 -0.00080 0.00057 0.00013
O2 0.00068 0.00036 0.00044
O3 -0.00197 0.00017 -0.00061
O4 0.00140 0.00047 0.00083
O5 -0.00193 0.00450 -0.00163
O6 -0.00223 0.00025 0.00172
O7 0.00032 0.00038 0.00083
O8 0.00643 0.00383 0.02164
O9 -0.00523 0.00538 0.00401
O10 0.00136 0.00094 0.00219
O11 -0.00023 0.00062 0.00158
O12 0.00457 0.00283 0.00239
O13 0.00003 0.00182 -0.00038
O14 0.00077 -0.00010 0.00038
O15 0.00014 0.00060 -0.00088
O16 -0.00156 -0.00032 0.00101
O17 0.00405 -0.00190 -0.00026
O18 0.00098 0.00109 0.00102
O19 -0.00131 0.00015 -0.00233
O20 -0.00038 -0.00034 0.00076
O21 0.00242 0.00072 0.00102
O22 0.00205 0.00214 -0.00297
O23 -0.00010 -0.00069 -0.00116
O24 0.00129 0.00031 -0.00168
O25 -0.00145 -0.01106 -0.00807
O26 0.00456 0.01178 -0.01432
O27 0.04033 -0.00651 -0.00228
O28 -0.00786 -0.00357 0.00098
O29 0.00369 -0.00274 -0.00050
O30 -0.19113 -0.12685 -0.05198
O31 0.04303 0.01228 0.01675
O32 0.00216 0.00226 0.00010
O33 0.00226 0.00141 0.00065
O34 0.00581 0.02073 -0.00131
O35 0.00304 -0.00031 -0.00285
O36 -0.00084 0.00103 0.00208
K1 0.00012 0.00087 -0.00002
K2 0.00007 0.00045 -0.00055
K3 -0.00084 0.00152 -0.00099
K4 0.00031 -0.00068 0.00028
Ag1 -0.00019 -0.00047 -0.00031
Ag2 -0.00149 0.00329 -0.00282
Sb1 -0.00565 -0.00591 0.00204
Sb2 0.00150 0.00016 -0.00129
Sb3 -0.00080 -0.00249 -0.00294
Sb4 0.00061 -0.00435 -0.00239
Sb5 -0.00183 0.00084 -0.01143
Sb6 -0.00123 -0.00193 0.00007
Sb7 0.00206 -0.00304 0.00144
Sb8 -0.00105 -0.00341 0.00316
Sb9 0.00125 0.00629 0.01230
Sb10 0.08016 0.06004 0.01025
Sb11 0.03637 0.02410 0.02256
Sb12 -0.02340 0.00436 0.01214
Hg1 0.00285 -0.00101 -0.00015
Hg2 -0.00429 0.00312 -0.00183
Hg3 0.00360 0.00107 0.00277
Hg4 -0.00149 -0.00119 -0.00789
Tl1 0.00098 -0.00094 -0.00055
Tl2 -0.00196 -0.00292 -0.00112

O30 moved by -0.01500 0.00000 0.00000; energy -197997.698016
O1 0.00083 0.00072 -0.00181
O2 -0.00033 -0.00131 0.00248
O3 -0.00120 -0.00093 -0.00097
O4 -0.00079 -0.00166 0.00021
O5 0.00098 -0.00328 0.00155
O6 -0.00283 -0.00113 0.00070
O7 0.00048 -0.00084 -0.00053
O8 -0.00480 -0.00506 -0.01840
O9 0.00603 -0.00409 -0.00286
O10 -0.00214 0.00012 -0.00051
O11 0.00182 -0.00014 -0.00111
O12 -0.00546 -0.00588 -0.00245
O13 -0.00054 0.00119 0.00015
O14 0.00055 0.00013 -0.00081
O15 0.00035 -0.00017 -0.00050
O16 0.00176 0.00117 -0.00101
O17 -0.00436 -0.00017 -0.00103
O18 0.00019 -0.00023 0.00129
O19 -0.00067 -0.00245 0.00208
O20 0.00027 0.00046 -0.00025
O21 0.00142 0.00023 0.00193
O22 -0.00090 -0.00079 0.00300
O23 0.00256 -0.00232 0.00302
O24 0.00185 0.00026 -0.00059
O25 -0.00025 0.01137 0.00844
O26 -0.00367 -0.01006 0.01445
O27 -0.03933 0.00619 0.00353
O28 0.00745 0.00406 -0.00345
O29 -0.00457 0.00260 0.00130
O30 0.18711 0.12127 0.04893
O31 -0.04376 -0.01584 -0.02046
O32 -0.00039 -0.00073 -0.00098
O33 -0.00177 -0.00334 -0.00226
O34 -0.00537 -0.01837 0.00458
O35 -0.00350 0.00040 -0.00098
O36 0.00097 -0.00109 -0.00121
K1 -0.00023 0.00040 -0.00128
K2 0.00022 0.00025 -0.00031
K3 0.00085 -0.00153 0.00140
K4 -0.00192 -0.00010 -0.00010
Ag1 -0.00033 -0.00011 0.00023
Ag2 -0.00107 -0.00416 0.00061
Sb1 0.00667 0.00481 -0.00191
Sb2 0.00125 0.00214 -0.00220
Sb3 0.00212 0.00100 0.00160
Sb4 -0.00299 0.00450 0.00430
Sb5 -0.00173 0.00339 0.00819
Sb6 -0.00123 0.00219 0.00235
Sb7 0.00061 -0.00044 -0.00130
Sb8 0.00000 -0.00037 0.00018
Sb9 -0.00347 -0.00655 -0.01301
Sb10 -0.07689 -0.05332 -0.00973
Sb11 -0.03782 -0.02245 -0.02058
Sb12 0.02723 -0.00472 -0.01176
Hg1 -0.00148 0.00042 -0.00042
Hg2 0.00232 -0.00081 0.00271
Hg3 -0.00203 0.00078 -0.00300
Hg4 -0.00090 0.00327 0.00854
Tl1 0.00084 -0.00095 0.00107
Tl2 0.00204 0.00203 -0.00106

O30 moved by -0.00003 0.01500 0.00000; energy -197997.697639
O1 -0.00300 0.00158 0.00033
O2 0.00091 0.00115 -0.00240
O3 -0.00215 0.00120 -0.00028
O4 0.00171 0.00220 -0.00014
O5 -0.00366 0.01124 -0.00396
O6 -0.00197 0.00142 0.00227
O7 0.00315 0.00432 0.00179
O8 0.00618 -0.00292 0.01778
O9 -0.00185 0.03761 0.02227
O10 0.00015 0.00146 0.00261
O11 0.00097 -0.00010 0.00413
O12 0.00512 0.00198 0.00126
O13 -0.00004 0.00133 -0.00043
O14 0.00078 0.00058 0.00314
O15 -0.00023 0.00200 0.00030
O16 -0.00064 -0.00103 0.00139
O17 0.00089 -0.00293 0.00181
O18 0.00142 0.00216 0.00214
O19 -0.00106 -0.00115 0.00060
O20 -0.00040 -0.00066 0.00160
O21 0.00187 -0.00022 -0.00046
O22 0.00239 0.00197 -0.00344
O23 -0.00008 -0.00151 -0.00144
O24 0.00104 -0.00057 -0.00228
O25 -0.01837 0.00942 0.01111
O26 0.01338 0.01170 -0.02116
O27 0.00629 -0.01274 -0.00601
O28 -0.00408 -0.01098 0.00134
O29 0.00183 -0.00582 0.00180
O30 -0.12574 -0.23864 -0.12400
O31 0.01862 -0.00381 0.00191
O32 0.00280 0.00478 0.00140
O33 -0.00227 0.00147 0.00216
O34 0.01892 0.03766 -0.00261
O35 0.00078 0.00020 -0.00377
O36 0.00183 0.00334 0.00585
K1 0.00000 -0.00106 -0.00215
K2 0.00028 0.00028 -0.00165
K3 0.00036 0.00114 0.00094
K4 0.00088 -0.00404 0.00217
Ag1 -0.00036 -0.00081 0.00034
Ag2 -0.00058 0.00288 0.00040
Sb1 -0.01008 -0.01413 0.00594
Sb2 0.00170 -0.00047 -0.00026
Sb3 -0.00061 -0.00517 -0.00236
Sb4 0.00404 -0.01477 -0.01153
Sb5 -0.00191 0.00085 -0.01095
Sb6 -0.00143 -0.00512 -0.00329
Sb7 0.00086 -0.00235 0.00065
Sb8 -0.00032 -0.00156 0.00177
Sb9 0.00146 0.01278 0.01369
Sb10 0.05600 0.08377 0.01733
Sb11 0.01575 0.07980 0.06157
Sb12 0.00795 0.00907 0.00359
Hg1 0.00356 -0.00522 0.00407
Hg2 -0.00143 0.00513 0.00114
Hg3 0.00054 0.00082 -0.00031
Hg4 -0.00022 0.00657 0.00468
Tl1 0.00086 -0.00120 -0.00170
Tl2 -0.00276 -0.00490 -0.00070

O30 moved by 0.00003 -0.01500 0.00000; energy -197997.697633
O1 0.00294 -0.00031 -0.00197
O2 -0.00059 -0.00209 0.00541
O3 -0.00101 -0.00195 -0.00129
O4 -0.00111 -0.00340 0.00118
O5 0.00271 -0.01005 0.00392
O6 -0.00309 -0.00230 0.00016
O7 -0.00225 -0.00475 -0.00145
O8 -0.00456 0.00150 -0.01486
O9 0.00269 -0.03524 -0.02057
O10 -0.00094 -0.00047 -0.00093
O11 0.00064 0.00050 -0.00360
O12 -0.00600 -0.00508 -0.00132
O13 -0.00047 0.00170 0.00018
O14 0.00055 -0.00056 -0.00359
O15 0.00074 -0.00158 -0.00172
O16 0.00083 0.00189 -0.00144
O17 -0.00114 0.00090 -0.00316
O18 -0.00026 -0.00130 0.00014
O19 -0.00093 -0.00110 -0.00093
O20 0.00031 0.00079 -0.00110
O21 0.00197 0.00121 0.00342
O22 -0.00123 -0.00061 0.00343
O23 0.00253 -0.00146 0.00327
O24 0.00210 0.00118 0.00002
O25 0.01738 -0.00928 -0.01102
O26 -0.01216 -0.00993 0.02110
O27 -0.00667 0.01247 0.00722
O28 0.00368 0.01160 -0.00395
O29 -0.00261 0.00565 -0.00094
O30 0.12174 0.23883 0.12705
O31 -0.01851 0.00094 -0.00467
O32 -0.00108 -0.00329 -0.00237
O33 0.00283 -0.00333 -0.00375
O34 -0.01922 -0.03649 0.00599
O35 -0.00129 0.00003 -0.00010
O36 -0.00172 -0.00337 -0.00499
K1 -0.00012 0.00235 0.00089
K2 0.00001 0.00043 0.00079
K3 -0.00033 -0.00113 -0.00055
K4 -0.00247 0.00323 -0.00195
Ag1 -0.00017 0.00021 -0.00043
Ag2 -0.00207 -0.00381 -0.00255
Sb1 0.01136 0.01312 -0.00588
Sb2 0.00106 0.00275 -0.00329
Sb3 0.00193 0.00375 0.00100
Sb4 -0.00637 0.01488 0.01322
Sb5 -0.00171 0.00348 0.00776
Sb6 -0.00100 0.00537 0.00579
Sb7 0.00184 -0.00118 -0.00047
Sb8 -0.00074 -0.00227 0.00164
Sb9 -0.00378 -0.01304 -0.01435
Sb10 -0.05164 -0.07903 -0.01702
Sb11 -0.01904 -0.08185 -0.06532
Sb12 -0.00457 -0.00987 -0.00336
Hg1 -0.00226 0.00464 -0.00473
Hg2 -0.00057 -0.00292 -0.00023
Hg3 0.00110 0.00102 0.00009
Hg4 -0.00097 -0.00471 -0.00461
Tl1 0.00097 -0.00069 0.00224
Tl2 0.00282 0.00401 -0.00148

O30 moved by -0.00431 -0.00611 0.01300; energy -197997.698578
O1 0.00022 0.00137 -0.00158
O2 -0.00053 -0.00192 0.00202
O3 -0.00188 -0.00012 0.00045
O4 -0.00036 -0.00108 -0.00078
O5 -0.00045 -0.00150 0.00014
O6 -0.00273 -0.00039 0.00260
O7 0.00063 -0.00155 0.00025
O8 0.01033 0.00688 0.01264
O9 0.00118 0.00066 -0.00533
O10 -0.00034 0.00349 0.00163
O11 0.00035 0.00187 0.00009
O12 -0.00325 -0.00316 -0.00375
O13 -0.00039 0.00037 0.00155
O14 0.00060 0.00119 0.00220
O15 0.00035 0.00020 0.00067
O16 0.00009 -0.00010 0.00235
O17 -0.00180 -0.00253 0.00334
O18 0.00048 0.00047 0.00227
O19 -0.00077 -0.00323 0.00343
O20 -0.00103 -0.00112 0.00586
O21 0.00236 -0.00081 0.00381
O22 -0.00129 -0.00256 0.00434
O23 0.00278 -0.00565 0.00519
O24 0.00138 -0.00050 0.00036
O25 -0.00424 0.00892 0.00049
O26 -0.01352 -0.01800 0.00925
O27 -0.01148 0.00063 -0.00658
O28 0.00150 0.00301 0.02312
O29 -0.00383 0.00189 0.00088
O30 0.06141 0.02486 -0.09792
O31 -0.00070 0.00004 -0.00876
O32 -0.00021 -0.00020 -0.00262
O33 -0.00125 0.00029 -0.00021
O34 -0.00724 -0.01586 -0.00366
O35 -0.00221 0.00223 -0.00467
O36 0.00219 0.00338 0.00184
K1 -0.00015 -0.00037 -0.00177
K2 0.00038 -0.00035 -0.00165
K3 -0.00139 0.00083 -0.00093
K4 -0.00207 0.00217 0.00052
Ag1 -0.00030 0.00019 -0.00073
Ag2 0.00102 -0.00278 0.00113
Sb1 0.00620 0.00251 0.00124
Sb2 0.00136 0.00392 -0.00665
Sb3 0.00062 -0.00180 0.00138
Sb4 -0.00178 0.00125 0.00245
Sb5 -0.00008 -0.00238 -0.00757
Sb6 -0.00129 -0.00204 0.00016
Sb7 0.00101 0.00212 -0.00553
Sb8 -0.00050 0.00257 -0.00510
Sb9 0.00753 0.00559 -0.01765
Sb10 -0.03291 -0.03026 0.02378
Sb11 -0.00786 0.01088 0.05415
Sb12 0.01059 -0.00440 0.00140
Hg1 -0.00033 0.00106 0.00082
Hg2 -0.00062 0.00317 0.00085
Hg3 -0.00123 0.00162 -0.00223
Hg4 -0.00687 0.00536 0.01074
Tl1 -0.00007 -0.00287 -0.00416
Tl2 0.00240 0.00251 0.00042

O30 moved by 0.00431 0.00611 -0.01300; energy -197997.698598
O1 -0.00018 -0.00009 -0.00011
O2 0.00087 0.00094 0.00092
O3 -0.00128 -0.00065 -0.00204
O4 0.00097 -0.00012 0.00182
O5 -0.00049 0.00267 -0.00020
O6 -0.00233 -0.00051 -0.00020
O7 0.00017 0.00106 0.00004
O8 -0.00856 -0.00802 -0.00970
O9 -0.00027 0.00049 0.00640
O10 -0.00044 -0.00245 0.00004
O11 0.00125 -0.00141 0.00036
O12 0.00236 0.00010 0.00370
O13 -0.00013 0.00265 -0.00179
O14 0.00072 -0.00117 -0.00263
O15 0.00014 0.00023 -0.00206
O16 0.00012 0.00098 -0.00237
O17 0.00149 0.00049 -0.00466
O18 0.00069 0.00040 0.00003
O19 -0.00121 0.00095 -0.00371
O20 0.00096 0.00125 -0.00540
O21 0.00148 0.00178 -0.00086
O22 0.00245 0.00391 -0.00432
O23 -0.00032 0.00269 -0.00335
O24 0.00178 0.00112 -0.00268
O25 0.00280 -0.00861 -0.00005
O26 0.01481 0.02010 -0.00905
O27 0.01120 -0.00088 0.00788
O28 -0.00201 -0.00255 -0.02651
O29 0.00307 -0.00209 0.00001
O30 -0.06096 -0.02360 0.09604
O31 0.00094 -0.00310 0.00592
O32 0.00195 0.00172 0.00173
O33 0.00177 -0.00216 -0.00136
O34 0.00741 0.01796 0.00682
O35 0.00173 -0.00202 0.00078
O36 -0.00210 -0.00344 -0.00098
K1 0.00003 0.00165 0.00048
K2 -0.00010 0.00106 0.00079
K3 0.00144 -0.00084 0.00132
K4 0.00046 -0.00297 -0.00035
Ag1 -0.00022 -0.00078 0.00065
Ag2 -0.00364 0.00160 -0.00293
Sb1 -0.00507 -0.00359 -0.00111
Sb2 0.00137 -0.00164 0.00315
Sb3 0.00070 0.00037 -0.00268
Sb4 -0.00060 -0.00101 -0.00050
Sb5 -0.00348 0.00665 0.00439
Sb6 -0.00113 0.00227 0.00226
Sb7 0.00167 -0.00562 0.00568
Sb8 -0.00054 -0.00639 0.00847
Sb9 -0.01000 -0.00599 0.01703
Sb10 0.03158 0.03089 -0.02436
Sb11 0.00588 -0.01002 -0.05184
Sb12 -0.00709 0.00373 -0.00121
Hg1 0.00169 -0.00164 -0.00142
Hg2 -0.00135 -0.00093 0.00008
Hg3 0.00282 0.00024 0.00204
Hg4 0.00519 -0.00327 -0.01059
Tl1 0.00192 0.00102 0.00475
Tl2 -0.00234 -0.00341 -0.00262

O31 moved by 0.01500 0.00000 0.00000; energy -197997.696875
O1 -0.00142 0.00054 -0.00085
O2 -0.00160 -0.00056 0.00110
O3 -0.00158 -0.00043 -0.00057
O4 -0.00004 0.00205 -0.00109
O5 -0.00069 -0.00221 0.00194
O6 -0.00216 -0.00045 0.00085
O7 0.00181 -0.00018 0.00002
O8 0.00395 -0.00067 0.00094
O9 0.00067 0.00312 0.00233
O10 -0.00037 0.00051 0.00047
O11 0.00064 0.00002 0.00061
O12 -0.00027 -0.00386 -0.00186
O13 -0.00161 0.00155 0.00005
O14 -0.00155 -0.00024 -0.00030
O15 -0.00005 -0.00162 -0.00183
O16 -0.00028 0.00046 -0.00012
O17 -0.00054 -0.00106 -0.00051
O18 0.00024 0.00252 0.00244
O19 0.00028 -0.00111 -0.00010
O20 0.00308 0.00002 0.00004
O21 0.00214 0.00030 0.00171
O22 0.00068 -0.00130 0.00140
O23 0.00128 0.00064 -0.00043
O24 0.00180 0.00055 -0.00105
O25 0.01766 -0.00007 0.00017
O26 0.00515 0.00100 0.00014
O27 0.04505 -0.01954 -0.02321
O28 0.03013 0.01475 -0.01955
O29 0.02787 -0.01413 0.01583
O30 0.04380 0.01915 0.02229
O31 -0.34019 0.00523 0.00354
O32 -0.00252 0.00111 -0.00020
O33 -0.00333 0.01270 0.00823
O34 0.00079 -0.02014 0.01534
O35 -0.00099 0.02168 -0.01544
O36 -0.00391 -0.01495 -0.00949
K1 -0.00258 0.00071 -0.00062
K2 -0.00014 0.00021 -0.00227
K3 0.00435 -0.00039 0.00051
K4 -0.00059 -0.00089 0.00023
Ag1 -0.00017 -0.00057 0.00014
Ag2 -0.00136 0.00009 -0.00386
Sb1 0.02345 -0.00168 0.00042
Sb2 0.00118 0.00115 -0.00189
Sb3 0.00065 -0.00062 0.00255
Sb4 -0.00114 0.00019 -0.00199
Sb5 -0.00101 0.00237 -0.00144
Sb6 0.01889 0.00031 0.00066
Sb7 0.00137 -0.00180 -0.00234
Sb8 -0.00045 -0.00200 0.00366
Sb9 -0.02578 0.00020 -0.00043
Sb10 -0.02874 0.00039 0.00002
Sb11 0.09820 -0.02717 -0.00428
Sb12 0.07979 0.02218 0.00340
Hg1 -0.00403 0.00069 -0.00187
Hg2 -0.00170 0.00060 0.00390
Hg3 -0.00021 0.00085 0.00005
Hg4 0.01498 0.00144 0.00027
Tl1 0.00168 -0.00064 0.00364
Tl2 -0.00053 -0.00096 -0.00131

O31 moved by -0.01500 0.00000 0.00000; energy -197997.696877
O1 0.00144 0.00071 -0.00082
O2 0.00194 -0.00039 0.00186
O3 -0.00157 -0.00034 -0.00103
O4 0.00064 -0.00326 0.00214
O5 -0.00026 0.00340 -0.00200
O6 -0.00291 -0.00045 0.00154
O7 -0.00099 -0.00028 0.00028
O8 -0.00237 -0.00057 0.00209
O9 0.00022 -0.00182 -0.00113
O10 -0.00038 0.00051 0.00120
O11 0.00094 0.00042 -0.00014
O12 -0.00053 0.00089 0.00185
O13 0.00110 0.00148 -0.00029
O14 0.00287 0.00024 -0.00019
O15 0.00055 0.00204 0.00041
O16 0.00044 0.00041 0.00007
O17 0.00030 -0.00098 -0.00085
O18 0.00092 -0.00166 -0.00015
O19 -0.00227 -0.00114 -0.00024
O20 -0.00317 0.00014 0.00026
O21 0.00168 0.00071 0.00123
O22 0.00051 0.00272 -0.00141
O23 0.00115 -0.00354 0.00224
O24 0.00136 0.00007 -0.00122
O25 -0.01905 0.00041 0.00020
O26 -0.00420 0.00065 0.00023
O27 -0.04611 0.01981 0.02530
O28 -0.03001 -0.01390 0.01621
O29 -0.02912 0.01422 -0.01546
O30 -0.04299 -0.01816 -0.02216
O31 0.33957 0.00145 -0.00507
O32 0.00427 0.00040 -0.00069
O33 0.00398 -0.01476 -0.00996
O34 -0.00068 0.02226 -0.01187
O35 0.00067 -0.02174 0.01177
O36 0.00388 0.01466 0.01017
K1 0.00247 0.00060 -0.00064
K2 0.00041 0.00052 0.00144
K3 -0.00431 0.00017 0.00002
K4 -0.00100 0.00010 -0.00005
Ag1 -0.00035 -0.00002 -0.00022
Ag2 -0.00123 -0.00095 0.00156
Sb1 -0.02232 0.00059 -0.00029
Sb2 0.00158 0.00109 -0.00154
Sb3 0.00064 -0.00080 -0.00389
Sb4 -0.00120 0.00000 0.00386
Sb5 -0.00257 0.00194 -0.00180
Sb6 -0.02132 -0.00003 0.00178
Sb7 0.00130 -0.00175 0.00254
Sb8 -0.00059 -0.00186 -0.00023
Sb9 0.02338 -0.00080 -0.00019
Sb10 0.02708 -0.00020 -0.00166
Sb11 -0.08762 0.02389 0.00522
Sb12 -0.08754 -0.02786 -0.00428
Hg1 0.00538 -0.00126 0.00125
Hg2 -0.00032 0.00166 -0.00303
Hg3 0.00183 0.00099 -0.00015
Hg4 -0.01624 0.00050 -0.00018
Tl1 0.00018 -0.00121 -0.00304
Tl2 0.00059 0.00007 -0.00089

O31 moved by -0.00003 0.01500 0.00000; energy -197997.698374
O1 0.00007 0.00221 -0.00109
O2 -0.00014 -0.00034 -0.00264
O3 -0.00155 -0.00016 -0.00137
O4 0.00148 0.00319 -0.00140
O5 -0.00118 0.00474 -0.00212
O6 -0.00261 -0.00002 0.00063
O7 0.00028 0.00079 0.00017
O8 0.00091 -0.00096 0.00471
O9 0.00022 0.00287 0.00200
O10 -0.00086 0.00107 0.00163
O11 0.00117 0.00081 0.00114
O12 -0.00025 0.00094 0.00117
O13 -0.00012 0.00299 -0.00161
O14 0.00063 0.00077 0.00465
O15 -0.00067 0.00416 0.00159
O16 0.00123 0.00037 0.00171
O17 -0.00165 -0.00152 0.00104
O18 0.00156 0.00433 0.00348
O19 -0.00106 -0.00079 0.00097
O20 -0.00011 0.00005 -0.00231
O21 0.00169 -0.00007 -0.00005
O22 -0.00012 0.00256 -0.00119
O23 0.00163 0.00015 -0.00046
O24 0.00137 -0.00043 -0.00225
O25 -0.00042 -0.00193 -0.00058
O26 0.00063 0.00287 -0.00075
O27 -0.01542 -0.00290 0.00640
O28 0.00664 -0.00206 -0.00730
O29 -0.00640 -0.00271 -0.00434
O30 0.01397 -0.00217 0.00499
O31 0.00266 -0.13854 -0.00007
O32 0.00108 0.00464 -0.00050
O33 0.00820 0.00699 0.00749
O34 -0.01448 0.01379 -0.01092
O35 0.01317 0.01352 -0.01459
O36 -0.00855 0.00881 0.01022
K1 0.00003 -0.00029 -0.00151
K2 -0.00032 0.00144 -0.00135
K3 -0.00042 0.01337 -0.00984
K4 -0.00112 -0.00324 -0.00009
Ag1 -0.00037 -0.00013 0.00062
Ag2 -0.00063 0.00158 -0.00094
Sb1 0.00186 -0.01367 0.00775
Sb2 0.00152 0.00079 0.00168
Sb3 0.00017 -0.00465 -0.00032
Sb4 -0.00068 -0.00403 0.00125
Sb5 -0.00169 -0.00014 -0.00553
Sb6 -0.00126 -0.01423 -0.00652
Sb7 0.00122 -0.00411 -0.00079
Sb8 -0.00048 -0.00396 0.00099
Sb9 -0.00095 -0.00209 0.00237
Sb10 -0.00082 -0.00799 -0.00427
Sb11 -0.03165 0.05310 0.01053
Sb12 0.02981 0.05316 0.00823
Hg1 0.00239 -0.00242 0.00237
Hg2 -0.00096 0.00473 0.00135
Hg3 0.00053 0.00020 -0.00547
Hg4 0.00043 0.00674 0.00242
Tl1 0.00159 0.00115 -0.00030
Tl2 -0.00117 -0.00334 -0.00114

O31 moved by 0.00003 -0.01500 0.00000; energy -197997.698425
O1 -0.00005 -0.00093 -0.00059
O2 0.00048 -0.00062 0.00558
O3 -0.00161 -0.00061 -0.00022
O4 -0.00087 -0.00439 0.00244
O5 0.00022 -0.00355 0.00206
O6 -0.00245 -0.00087 0.00178
O7 0.00053 -0.00125 0.00014
O8 0.00066 -0.00029 -0.00190
O9 0.00072 -0.00162 -0.00083
O10 0.00008 -0.00004 0.00003
O11 0.00043 -0.00036 -0.00067
O12 -0.00061 -0.00397 -0.00121
O13 -0.00039 0.00005 0.00135
O14 0.00069 -0.00074 -0.00510
O15 0.00117 -0.00373 -0.00298
O16 -0.00101 0.00050 -0.00174
O17 0.00135 -0.00052 -0.00237
O18 -0.00040 -0.00347 -0.00118
O19 -0.00093 -0.00148 -0.00126
O20 0.00003 0.00008 0.00279
O21 0.00215 0.00104 0.00300
O22 0.00125 -0.00121 0.00122
O23 0.00084 -0.00313 0.00231
O24 0.00177 0.00102 -0.00001
O25 -0.00097 0.00229 0.00091
O26 0.00032 -0.00132 0.00111
O27 0.01521 0.00256 -0.00518
O28 -0.00708 0.00256 0.00448
O29 0.00567 0.00247 0.00517
O30 -0.01398 0.00260 -0.00567
O31 -0.00238 0.13461 -0.00195
O32 0.00067 -0.00311 -0.00038
O33 -0.00785 -0.00897 -0.00925
O34 0.01507 -0.01158 0.01443
O35 -0.01399 -0.01352 0.01099
O36 0.00883 -0.00901 -0.00961
K1 -0.00014 0.00157 0.00023
K2 0.00060 -0.00073 0.00049
K3 0.00042 -0.01264 0.00946
K4 -0.00050 0.00242 0.00027
Ag1 -0.00016 -0.00046 -0.00070
Ag2 -0.00197 -0.00245 -0.00134
Sb1 -0.00074 0.01264 -0.00766
Sb2 0.00124 0.00151 -0.00519
Sb3 0.00115 0.00321 -0.00100
Sb4 -0.00168 0.00420 0.00062
Sb5 -0.00189 0.00441 0.00235
Sb6 -0.00118 0.01452 0.00899
Sb7 0.00148 0.00059 0.00094
Sb8 -0.00058 0.00014 0.00239
Sb9 -0.00145 0.00180 -0.00309
Sb10 -0.00083 0.00843 0.00272
Sb11 0.03156 -0.05085 -0.00848
Sb12 -0.02774 -0.05351 -0.00809
Hg1 -0.00104 0.00187 -0.00299
Hg2 -0.00103 -0.00249 -0.00045
Hg3 0.00108 0.00161 0.00523
Hg4 -0.00164 -0.00471 -0.00222
Tl1 0.00024 -0.00303 0.00085
Tl2 0.00125 0.00246 -0.00105

O31 moved by -0.00431 -0.00611 0.01300; energy -197997.698417
O1 0.00037 0.00235 -0.00060
O2 0.00062 -0.00131 0.00424
O3 -0.00190 0.00010 0.00103
O4 -0.00020 -0.00332 0.00128
O5 -0.00044 -0.00095 0.00009
O6 -0.00316 -0.00028 0.00409
O7 0.00025 -0.00043 0.00075
O8 -0.00020 0.00027 0.00275
O9 0.00066 0.00025 -0.00085
O10 -0.00107 0.00183 0.00244
O11 0.00134 0.00100 0.00120
O12 -0.00076 -0.00036 -0.00044
O13 0.00003 -0.00042 0.00291
O14 0.00132 0.00126 0.00278
O15 0.00025 0.00140 0.00057
O16 0.00144 -0.00029 0.00253
O17 -0.00161 -0.00168 0.00221
O18 0.00093 0.00059 0.00147
O19 -0.00132 -0.00229 0.00202
O20 -0.00104 -0.00134 0.00652
O21 0.00211 -0.00033 0.00363
O22 0.00156 -0.00163 0.00134
O23 0.00051 -0.00473 0.00314
O24 0.00145 -0.00041 0.00089
O25 -0.00604 0.00090 -0.00316
O26 -0.00101 -0.00021 -0.00582
O27 -0.02548 0.00984 0.00444
O28 -0.02400 -0.00853 0.00924
O29 0.00616 -0.00051 -0.00007
O30 -0.00216 -0.00129 -0.00956
O31 0.10153 0.05367 -0.09539
O32 0.00189 0.00012 -0.00497
O33 0.00439 0.00345 -0.00286
O34 0.01222 -0.00645 0.00261
O35 -0.01214 -0.02147 0.00696
O36 -0.00205 0.01313 0.00444
K1 0.00070 -0.00017 -0.00087
K2 0.00001 -0.00048 -0.00198
K3 -0.00089 -0.01095 0.00994
K4 -0.00043 0.00109 0.00145
Ag1 -0.00034 -0.00007 -0.00115
Ag2 -0.00078 -0.00056 -0.00134
Sb1 -0.00655 0.00965 -0.00079
Sb2 0.00189 0.00378 -0.00765
Sb3 0.00161 -0.00168 -0.00351
Sb4 -0.00227 -0.00028 0.00002
Sb5 -0.00201 -0.00052 -0.00521
Sb6 -0.00716 -0.00688 0.00122
Sb7 0.00015 0.00161 -0.00460
Sb8 0.00067 0.00137 -0.00443
Sb9 0.00543 0.01112 -0.00120
Sb10 0.00732 -0.00726 0.00182
Sb11 -0.00620 -0.00879 0.02864
Sb12 -0.04441 -0.02583 0.02589
Hg1 0.00089 0.00137 -0.00104
Hg2 -0.00022 0.00166 -0.00241
Hg3 0.00091 0.00214 -0.00686
Hg4 -0.00434 -0.00100 0.02727
Tl1 0.00105 -0.00194 -0.00583
Tl2 0.00052 0.00067 0.00071

O31 moved by 0.00431 0.00611 -0.01300; energy -197997.698437
O1 -0.00033 -0.00106 -0.00108
O2 -0.00027 0.00036 -0.00131
O3 -0.00126 -0.00088 -0.00262
O4 0.00081 0.00211 -0.00024
O5 -0.00051 0.00217 -0.00017
O6 -0.00190 -0.00061 -0.00169
O7 0.00055 -0.00003 -0.00045
O8 0.00177 -0.00151 0.00008
O9 0.00026 0.00099 0.00202
O10 0.00028 -0.00080 -0.00077
O11 0.00026 -0.00055 -0.00072
O12 -0.00009 -0.00265 0.00041
O13 -0.00055 0.00346 -0.00318
O14 -0.00001 -0.00124 -0.00319
O15 0.00024 -0.00094 -0.00196
O16 -0.00123 0.00116 -0.00256
O17 0.00131 -0.00035 -0.00354
O18 0.00024 0.00032 0.00085
O19 -0.00066 0.00002 -0.00231
O20 0.00097 0.00147 -0.00608
O21 0.00172 0.00131 -0.00069
O22 -0.00043 0.00299 -0.00131
O23 0.00196 0.00178 -0.00132
O24 0.00169 0.00101 -0.00316
O25 0.00464 -0.00054 0.00350
O26 0.00196 0.00178 0.00621
O27 0.02478 -0.00984 -0.00309
O28 0.02415 0.00927 -0.01234
O29 -0.00686 0.00029 0.00096
O30 0.00201 0.00176 0.00887
O31 -0.09968 -0.05824 0.09207
O32 -0.00013 0.00142 0.00406
O33 -0.00380 -0.00526 0.00134
O34 -0.01186 0.00876 0.00064
O35 0.01132 0.02105 -0.01059
O36 0.00209 -0.01331 -0.00359
K1 -0.00082 0.00145 -0.00042
K2 0.00027 0.00121 0.00111
K3 0.00085 0.01194 -0.01022
K4 -0.00118 -0.00190 -0.00128
Ag1 -0.00018 -0.00052 0.00107
Ag2 -0.00180 -0.00031 -0.00090
Sb1 0.00755 -0.01071 0.00093
Sb2 0.00087 -0.00150 0.00417
Sb3 -0.00029 0.00024 0.00218
Sb4 -0.00010 0.00045 0.00187
Sb5 -0.00157 0.00479 0.00199
Sb6 0.00478 0.00701 0.00117
Sb7 0.00255 -0.00516 0.00474
Sb8 -0.00172 -0.00523 0.00783
Sb9 -0.00792 -0.01149 0.00050
Sb10 -0.00890 0.00764 -0.00340
Sb11 0.00465 0.01083 -0.02625
Sb12 0.04666 0.02515 -0.02620
Hg1 0.00050 -0.00194 0.00043
Hg2 -0.00177 0.00059 0.00331
Hg3 0.00071 -0.00027 0.00661
Hg4 0.00311 0.00351 -0.02587
Tl1 0.00078 0.00010 0.00644
Tl2 -0.00045 -0.00155 -0.00290

O32 moved by 0.01500 0.00000 0.00000; energy -197997.698876
O1 -0.00209 0.00063 -0.00093
O2 -0.00084 -0.00070 0.00173
O3 -0.00183 -0.00015 0.00064
O4 0.00392 0.00472 -0.01380
O5 0.00438 -0.00453 0.01347
O6 -0.00265 -0.00091 -0.00054
O7 0.00365 -0.00052 -0.00041
O8 0.00091 -0.00041 0.00121
O9 0.00192 -0.00006 0.00106
O10 -0.00034 0.00069 0.00039
O11 0.00070 0.00020 0.00032
O12 -0.00040 0.00014 -0.00130
O13 -0.00256 0.00140 -0.00024
O14 -0.00060 0.00006 -0.00075
O15 0.00389 -0.00630 -0.01584
O16 -0.00020 0.00010 0.00150
O17 -0.00038 -0.00067 -0.00249
O18 0.00419 0.00591 0.01547
O19 0.00219 -0.00116 -0.00002
O20 0.00029 0.00000 0.00026
O21 0.00205 0.00033 0.00155
O22 0.00095 0.00189 0.00075
O23 0.00271 -0.00270 0.00064
O24 0.00164 0.00045 -0.00098
O25 0.00391 0.00019 0.00013
O26 0.00279 0.00439 0.00073
O27 0.00035 -0.00101 0.00043
O28 0.00135 0.00232 -0.00142
O29 0.00038 -0.00118 0.00056
O30 0.00127 0.00220 -0.00026
O31 -0.00333 -0.00139 -0.00131
O32 -0.07391 0.01476 0.00032
O33 0.00264 -0.01261 0.00647
O34 0.00538 0.01390 0.01098
O35 0.00293 -0.01218 -0.01089
O36 0.00294 0.01176 -0.00707
K1 -0.00340 0.00092 -0.00054
K2 -0.00003 0.00061 -0.00105
K3 0.00088 0.00019 0.00033
K4 0.00631 -0.01139 -0.00010
Ag1 -0.00035 -0.00037 0.00013
Ag2 -0.00174 -0.00069 -0.00230
Sb1 0.02481 0.00089 -0.00357
Sb2 0.00204 0.00132 -0.00191
Sb3 0.00022 -0.00418 0.00422
Sb4 -0.00233 0.00424 -0.00269
Sb5 -0.00073 0.00203 -0.00117
Sb6 0.02463 0.00071 0.00463
Sb7 0.00090 -0.00564 -0.00446
Sb8 -0.00205 0.00248 0.00614
Sb9 -0.00465 -0.00084 -0.00180
Sb10 -0.00395 -0.00129 0.00053
Sb11 -0.00433 -0.00928 0.00052
Sb12 -0.00073 0.00754 0.00092
Hg1 -0.00383 0.00039 -0.00075
Hg2 -0.00143 0.00134 0.00182
Hg3 0.00045 0.00088 -0.00013
Hg4 0.00035 0.00092 -0.00003
Tl1 0.00088 -0.00156 0.00169
Tl2 -0.00011 -0.00879 -0.00082

O32 moved by -0.01500 0.00000 0.00000; energy -197997.698848
O1 0.00211 0.00065 -0.00075
O2 0.00118 -0.00028 0.00115
O3 -0.00133 -0.00061 -0.00222
O4 -0.00340 -0.00599 0.01503
O5 -0.00527 0.00567 -0.01338
O6 -0.00241 0.00003 0.00295
O7 -0.00284 0.00005 0.00073
O8 0.00066 -0.00083 0.00161
O9 -0.00100 0.00130 0.00013
O10 -0.00045 0.00033 0.00129
O11 0.00090 0.00024 0.00016
O12 -0.00043 -0.00318 0.00128
O13 0.00205 0.00162 -0.00001
O14 0.00192 -0.00006 0.00038
O15 -0.00336 0.00667 0.01431
O16 0.00041 0.00078 -0.00154
O17 0.00009 -0.00136 0.00115
O18 -0.00311 -0.00513 -0.01336
O19 -0.00419 -0.00110 -0.00028
O20 -0.00038 0.00013 0.00020
O21 0.00179 0.00065 0.00140
O22 0.00021 -0.00054 -0.00073
O23 -0.00025 -0.00027 0.00119
O24 0.00150 0.00014 -0.00128
O25 -0.00528 0.00012 0.00021
O26 -0.00184 -0.00289 -0.00036
O27 -0.00055 0.00077 0.00077
O28 -0.00174 -0.00178 -0.00138
O29 -0.00114 0.00098 0.00030
O30 -0.00128 -0.00168 -0.00044
O31 0.00345 -0.00178 -0.00157
O32 0.07609 -0.01165 -0.00132
O33 -0.00208 0.01086 -0.00813
O34 -0.00514 -0.01137 -0.00760
O35 -0.00337 0.01246 0.00710
O36 -0.00289 -0.01175 0.00781
K1 0.00328 0.00035 -0.00071
K2 0.00031 0.00011 0.00018
K3 -0.00084 -0.00019 0.00006
K4 -0.00765 0.01001 0.00030
Ag1 -0.00018 -0.00022 -0.00021
Ag2 -0.00085 -0.00018 0.00002
Sb1 -0.02378 -0.00245 0.00297
Sb2 0.00072 0.00096 -0.00157
Sb3 0.00108 0.00272 -0.00554
Sb4 -0.00003 -0.00409 0.00455
Sb5 -0.00285 0.00225 -0.00204
Sb6 -0.02717 -0.00097 -0.00144
Sb7 0.00178 0.00210 0.00461
Sb8 0.00101 -0.00634 -0.00277
Sb9 0.00224 0.00047 0.00114
Sb10 0.00230 0.00168 -0.00214
Sb11 0.00294 0.01122 0.00167
Sb12 0.00418 -0.00807 -0.00064
Hg1 0.00518 -0.00098 0.00013
Hg2 -0.00057 0.00091 -0.00092
Hg3 0.00117 0.00096 -0.00012
Hg4 -0.00156 0.00100 0.00015
Tl1 0.00096 -0.00031 -0.00112
Tl2 -0.00024 0.00784 -0.00135

O32 moved by -0.00003 0.01500 0.00000; energy -197997.698325
O1 -0.00020 0.00146 -0.00206
O2 0.00011 -0.00151 0.00557
O3 -0.00118 -0.00126 -0.00229
O4 0.00769 -0.00107 -0.01342
O5 -0.00667 -0.00199 -0.00847
O6 -0.00272 -0.00147 -0.00115
O7 0.00081 -0.00054 -0.00145
O8 0.00076 0.00042 0.00197
O9 -0.00038 0.00288 -0.00144
O10 -0.00006 0.00106 -0.00022
O11 0.00051 0.00078 -0.00102
O12 -0.00003 0.00057 -0.00073
O13 -0.00019 0.00248 0.00131
O14 0.00063 -0.00090 -0.00443
O15 -0.00576 -0.00013 0.00996
O16 -0.00034 -0.00033 0.00195
O17 0.00025 -0.00164 0.00127
O18 0.00744 -0.00038 0.01310
O19 -0.00105 -0.00121 0.00150
O20 -0.00008 0.00108 -0.00045
O21 0.00189 0.00102 0.00283
O22 0.00109 0.00247 0.00054
O23 0.00028 0.00071 0.00261
O24 0.00184 0.00087 0.00002
O25 -0.00100 0.00120 0.00046
O26 -0.00112 0.00546 0.00064
O27 -0.00175 0.00418 0.00201
O28 0.00118 0.00480 -0.00252
O29 -0.00205 0.00454 -0.00065
O30 0.00149 0.00430 0.00094
O31 0.00043 0.00230 -0.00024
O32 0.01374 -0.14707 -0.00091
O33 -0.00937 0.00898 -0.01256
O34 0.01049 0.00949 0.01375
O35 -0.01091 0.01130 0.01221
O36 0.00843 0.00866 -0.00977
K1 -0.00005 0.00361 0.00007
K2 0.00036 0.00005 0.00111
K3 -0.00034 -0.00290 -0.00034
K4 -0.01379 0.01612 0.00002
Ag1 -0.00014 -0.00008 -0.00053
Ag2 -0.00157 -0.00106 -0.00284
Sb1 0.00376 0.05597 0.04867
Sb2 0.00145 0.00209 -0.00241
Sb3 0.00004 -0.00386 0.00476
Sb4 -0.00114 -0.00097 0.00554
Sb5 -0.00164 0.00284 -0.00069
Sb6 0.00109 0.05813 -0.04688
Sb7 0.00060 -0.00475 -0.00485
Sb8 -0.00001 -0.00428 -0.00368
Sb9 -0.00056 -0.00764 -0.00082
Sb10 -0.00018 -0.00724 -0.00050
Sb11 -0.00539 -0.01254 -0.00042
Sb12 0.00711 -0.01531 -0.00102
Hg1 -0.00001 0.00486 -0.00172
Hg2 -0.00025 0.00006 -0.00206
Hg3 0.00083 0.00107 -0.00111
Hg4 -0.00074 -0.00130 -0.00166
Tl1 0.00050 -0.00221 0.00283
Tl2 -0.00407 -0.00217 -0.00038

O32 moved by 0.00003 -0.01500 0.00000; energy -197997.698293
O1 0.00022 -0.00016 0.00038
O2 0.00023 0.00054 -0.00267
O3 -0.00198 0.00049 0.00069
O4 -0.00716 -0.00007 0.01450
O5 0.00575 0.00324 0.00837
O6 -0.00234 0.00058 0.00355
O7 0.00000 0.00008 0.00176
O8 0.00082 -0.00166 0.00085
O9 0.00131 -0.00163 0.00263
O10 -0.00072 -0.00003 0.00189
O11 0.00109 -0.00033 0.00149
O12 -0.00082 -0.00359 0.00069
O13 -0.00032 0.00056 -0.00156
O14 0.00069 0.00090 0.00402
O15 0.00631 0.00061 -0.01132
O16 0.00055 0.00120 -0.00198
O17 -0.00054 -0.00039 -0.00260
O18 -0.00633 0.00130 -0.01081
O19 -0.00094 -0.00105 -0.00180
O20 0.00000 -0.00095 0.00091
O21 0.00195 -0.00004 0.00012
O22 0.00006 -0.00110 -0.00052
O23 0.00218 -0.00367 -0.00078
O24 0.00130 -0.00027 -0.00229
O25 -0.00038 -0.00088 -0.00012
O26 0.00210 -0.00390 -0.00027
O27 0.00154 -0.00441 -0.00080
O28 -0.00156 -0.00424 -0.00028
O29 0.00127 -0.00472 0.00151
O30 -0.00149 -0.00377 -0.00163
O31 -0.00030 -0.00546 -0.00262
O32 -0.01294 0.15031 -0.00015
O33 0.00970 -0.01073 0.01069
O34 -0.01006 -0.00704 -0.01022
O35 0.01022 -0.01101 -0.01575
O36 -0.00819 -0.00867 0.01036
K1 -0.00006 -0.00232 -0.00135
K2 -0.00008 0.00067 -0.00197
K3 0.00039 0.00291 0.00075
K4 0.01314 -0.01792 0.00020
Ag1 -0.00039 -0.00051 0.00044
Ag2 -0.00103 0.00019 0.00056
Sb1 -0.00259 -0.05758 -0.04690
Sb2 0.00131 0.00020 -0.00107
Sb3 0.00128 0.00239 -0.00605
Sb4 -0.00121 0.00110 -0.00364
Sb5 -0.00194 0.00144 -0.00252
Sb6 -0.00351 -0.05847 0.04777
Sb7 0.00207 0.00120 0.00497
Sb8 -0.00102 0.00041 0.00703
Sb9 -0.00186 0.00725 0.00014
Sb10 -0.00148 0.00761 -0.00109
Sb11 0.00394 0.01443 0.00259
Sb12 -0.00358 0.01468 0.00128
Hg1 0.00137 -0.00542 0.00110
Hg2 -0.00175 0.00218 0.00295
Hg3 0.00079 0.00076 0.00085
Hg4 -0.00047 0.00321 0.00176
Tl1 0.00134 0.00034 -0.00225
Tl2 0.00412 0.00124 -0.00182

O32 moved by -0.00431 -0.00611 0.01300; energy -197997.696933
O1 0.00132 -0.00260 0.00191
O2 0.00094 0.00360 0.00799
O3 -0.00233 0.00126 0.00450
O4 -0.02391 -0.01873 0.04062
O5 0.01655 -0.00613 0.02019
O6 -0.00226 0.00153 0.00935
O7 -0.00132 -0.00278 0.00419
O8 0.00062 -0.00095 0.00433
O9 0.00173 -0.00320 -0.00025
O10 -0.00186 -0.00240 0.00512
O11 0.00216 -0.00287 0.00439
O12 -0.00272 -0.00633 -0.00112
O13 0.00042 0.00496 0.00279
O14 0.00075 -0.00389 0.01168
O15 -0.01353 0.01670 0.02511
O16 -0.00020 -0.00038 0.00536
O17 0.00027 -0.00145 0.00594
O18 0.01431 0.01422 0.01996
O19 -0.00173 0.00096 0.00432
O20 -0.00009 0.00025 0.00462
O21 0.00140 0.00286 0.00546
O22 0.00245 0.00328 -0.00169
O23 -0.00088 0.00192 -0.00077
O24 0.00244 0.00289 0.00230
O25 -0.00178 -0.00026 -0.00510
O26 0.00034 -0.00283 -0.00496
O27 -0.00016 0.00059 -0.00116
O28 -0.00231 -0.00429 -0.00183
O29 0.00168 -0.00420 -0.00023
O30 -0.00051 -0.00032 -0.00215
O31 0.00110 -0.00326 -0.00640
O32 0.01773 0.05276 -0.34939
O33 0.01482 -0.02057 -0.00224
O34 0.00537 0.01028 -0.01040
O35 -0.00888 0.01876 -0.00928
O36 -0.01399 -0.02347 0.00230
K1 0.00109 0.00009 -0.00036
K2 -0.00039 0.00174 -0.00328
K3 -0.00003 0.00025 0.00121
K4 0.00310 -0.00477 0.00542
Ag1 -0.00028 -0.00188 -0.00208
Ag2 -0.00169 -0.00158 -0.00237
Sb1 -0.00526 0.01108 0.09895
Sb2 0.00103 -0.00255 -0.01051
Sb3 0.00295 0.01572 -0.01771
Sb4 -0.00200 0.01124 -0.01069
Sb5 -0.00172 0.00533 -0.01205
Sb6 -0.01255 -0.05495 0.12771
Sb7 -0.00044 -0.01368 -0.01122
Sb8 0.00206 -0.01630 -0.01260
Sb9 -0.00056 0.00149 0.00196
Sb10 0.00025 0.00553 0.00129
Sb11 0.00291 0.01016 0.02484
Sb12 -0.00013 0.00445 0.02600
Hg1 -0.00042 -0.00558 0.00006
Hg2 -0.00138 -0.00132 -0.00272
Hg3 0.00094 0.00236 -0.00323
Hg4 -0.00104 0.00172 0.00075
Tl1 0.00220 0.00201 -0.00527
Tl2 0.00346 0.00348 0.01040

O32 moved by 0.00431 0.00611 -0.01300; energy -197997.696902
O1 -0.00125 0.00386 -0.00359
O2 -0.00059 -0.00457 -0.00519
O3 -0.00083 -0.00202 -0.00610
O4 0.02374 0.01718 -0.03845
O5 -0.01718 0.00734 -0.02013
O6 -0.00279 -0.00239 -0.00689
O7 0.00206 0.00231 -0.00388
O8 0.00095 -0.00030 -0.00155
O9 -0.00081 0.00445 0.00137
O10 0.00108 0.00343 -0.00347
O11 -0.00056 0.00332 -0.00394
O12 0.00184 0.00326 0.00103
O13 -0.00096 -0.00197 -0.00307
O14 0.00056 0.00391 -0.01209
O15 0.01456 -0.01675 -0.02716
O16 0.00041 0.00126 -0.00544
O17 -0.00058 -0.00058 -0.00736
O18 -0.01354 -0.01368 -0.01792
O19 -0.00022 -0.00324 -0.00469
O20 0.00001 -0.00012 -0.00417
O21 0.00243 -0.00189 -0.00254
O22 -0.00132 -0.00197 0.00175
O23 0.00337 -0.00496 0.00266
O24 0.00070 -0.00231 -0.00459
O25 0.00040 0.00056 0.00551
O26 0.00060 0.00445 0.00538
O27 -0.00005 -0.00085 0.00237
O28 0.00196 0.00491 -0.00095
O29 -0.00246 0.00405 0.00110
O30 0.00050 0.00082 0.00146
O31 -0.00098 0.00011 0.00359
O32 -0.01602 -0.06029 0.35792
O33 -0.01464 0.01903 0.00078
O34 -0.00534 -0.00821 0.01358
O35 0.00855 -0.01875 0.00527
O36 0.01452 0.02405 -0.00154
K1 -0.00123 0.00120 -0.00094
K2 0.00067 -0.00103 0.00243
K3 0.00007 -0.00027 -0.00084
K4 -0.00477 0.00411 -0.00534
Ag1 -0.00024 0.00129 0.00202
Ag2 -0.00090 0.00072 0.00013
Sb1 0.00700 -0.00855 -0.09203
Sb2 0.00170 0.00481 0.00707
Sb3 -0.00162 -0.01708 0.01637
Sb4 -0.00036 -0.01110 0.01265
Sb5 -0.00185 -0.00106 0.00894
Sb6 0.01010 0.06108 -0.14131
Sb7 0.00312 0.01023 0.01144
Sb8 -0.00313 0.01262 0.01613
Sb9 -0.00187 -0.00190 -0.00272
Sb10 -0.00187 -0.00518 -0.00284
Sb11 -0.00434 -0.00825 -0.02305
Sb12 0.00358 -0.00498 -0.02597
Hg1 0.00181 0.00496 -0.00062
Hg2 -0.00062 0.00360 0.00367
Hg3 0.00067 -0.00053 0.00301
Hg4 -0.00017 0.00021 -0.00063
Tl1 -0.00037 -0.00391 0.00587
Tl2 -0.00354 -0.00447 -0.01255

O33 moved by 0.01500 0.00000 0.00000; energy -197997.697829
O1 0.00022 0.00067 -0.00087
O2 -0.00012 0.00011 0.00042
O3 -0.00196 -0.00040 0.00059
O4 -0.00114 -0.00084 0.00183
O5 0.00083 0.00031 0.00180
O6 -0.00145 0.00036 0.00126
O7 0.00023 -0.00005 0.00007
O8 0.00076 -0.00098 0.00012
O9 0.00104 -0.00036 -0.00011
O10 0.00084 0.00171 -0.00146
O11 -0.00078 0.00167 -0.00074
O12 -0.00087 -0.00208 -0.00117
O13 -0.00076 0.00089 -0.00021
O14 0.00443 -0.00583 -0.01916
O15 0.00635 -0.00376 -0.00270
O16 -0.00121 -0.00084 -0.00081
O17 0.00115 -0.00282 -0.00181
O18 -0.00462 -0.00266 -0.00134
O19 -0.00092 -0.00069 0.00045
O20 0.00146 -0.00090 0.00268
O21 0.00245 -0.00002 0.00136
O22 -0.00072 -0.00354 0.00211
O23 0.00216 -0.00265 0.00119
O24 0.00116 -0.00022 -0.00105
O25 0.03684 -0.00976 -0.01377
O26 0.00192 -0.00057 -0.00157
O27 -0.00126 -0.00168 -0.00230
O28 0.00400 0.00210 -0.00052
O29 0.00717 -0.02241 0.00311
O30 0.00200 -0.00226 -0.00261
O31 -0.00370 0.00644 0.00583
O32 0.00320 -0.00884 0.01299
O33 -0.21390 0.14215 0.05601
O34 0.00421 0.00385 0.00259
O35 -0.00807 0.00471 -0.00624
O36 0.03851 0.00636 0.00620
K1 0.00798 0.00391 0.00088
K2 0.00386 -0.00304 0.00259
K3 0.00115 0.00006 0.00015
K4 -0.00172 0.00075 0.00006
Ag1 -0.00004 -0.00045 0.00026
Ag2 -0.00135 -0.00033 -0.00081
Sb1 0.00340 -0.00824 -0.01041
Sb2 0.00057 0.00139 -0.00314
Sb3 0.00077 -0.00076 0.00029
Sb4 -0.00121 -0.00008 0.00042
Sb5 -0.00052 0.00545 0.00738
Sb6 0.10509 -0.07513 -0.01615
Sb7 0.00335 0.00211 0.00104
Sb8 -0.00234 0.00034 0.00223
Sb9 -0.01040 0.00694 -0.00290
Sb10 -0.00102 0.00197 0.00202
Sb11 -0.02251 -0.00659 -0.01370
Sb12 0.03548 -0.02195 -0.01649
Hg1 -0.00007 -0.00173 0.00128
Hg2 -0.00107 0.00147 0.00146
Hg3 0.00062 0.00094 -0.00028
Hg4 -0.00017 0.00082 -0.00067
Tl1 -0.00124 -0.00429 0.00255
Tl2 0.00200 -0.00072 -0.00026

O33 moved by -0.01500 0.00000 0.00000; energy -197997.697849
O1 -0.00020 0.00061 -0.00081
O2 0.00044 -0.00106 0.00248
O3 -0.00121 -0.00037 -0.00217
O4 0.00174 -0.00033 -0.00078
O5 -0.00177 0.00088 -0.00185
O6 -0.00361 -0.00125 0.00114
O7 0.00059 -0.00041 0.00023
O8 0.00082 -0.00027 0.00267
O9 -0.00011 0.00161 0.00127
O10 -0.00160 -0.00066 0.00309
O11 0.00235 -0.00121 0.00118
O12 0.00001 -0.00095 0.00112
O13 0.00024 0.00213 -0.00004
O14 -0.00304 0.00580 0.01825
O15 -0.00591 0.00418 0.00131
O16 0.00140 0.00170 0.00076
O17 -0.00143 0.00076 0.00045
O18 0.00566 0.00348 0.00364
O19 -0.00106 -0.00159 -0.00077
O20 -0.00153 0.00102 -0.00221
O21 0.00140 0.00099 0.00158
O22 0.00187 0.00487 -0.00207
O23 0.00031 -0.00034 0.00066
O24 0.00198 0.00080 -0.00123
O25 -0.03880 0.01023 0.01459
O26 -0.00096 0.00212 0.00195
O27 0.00108 0.00140 0.00345
O28 -0.00435 -0.00145 -0.00229
O29 -0.00774 0.02229 -0.00226
O30 -0.00203 0.00283 0.00194
O31 0.00361 -0.00959 -0.00873
O32 -0.00152 0.01022 -0.01361
O33 0.20886 -0.13663 -0.05491
O34 -0.00404 -0.00151 0.00076
O35 0.00756 -0.00448 0.00210
O36 -0.03725 -0.00628 -0.00530
K1 -0.00898 -0.00308 -0.00242
K2 -0.00352 0.00378 -0.00354
K3 -0.00110 -0.00004 0.00024
K4 0.00011 -0.00153 0.00011
Ag1 -0.00048 -0.00013 -0.00034
Ag2 -0.00125 -0.00054 -0.00147
Sb1 -0.00212 0.00707 0.01050
Sb2 0.00218 0.00090 -0.00034
Sb3 0.00054 -0.00069 -0.00158
Sb4 -0.00115 0.00025 0.00146
Sb5 -0.00304 -0.00114 -0.01049
Sb6 -0.10182 0.06824 0.01624
Sb7 -0.00067 -0.00560 -0.00089
Sb8 0.00129 -0.00411 0.00119
Sb9 0.00789 -0.00728 0.00219
Sb10 -0.00065 -0.00160 -0.00359
Sb11 0.02118 0.00822 0.01564
Sb12 -0.03167 0.02153 0.01691
Hg1 0.00140 0.00117 -0.00190
Hg2 -0.00094 0.00079 -0.00053
Hg3 0.00099 0.00090 0.00005
Hg4 -0.00104 0.00112 0.00083
Tl1 0.00307 0.00237 -0.00195
Tl2 -0.00193 -0.00015 -0.00194

O33 moved by -0.00003 0.01500 0.00000; energy -197997.697469
O1 -0.00020 0.00093 -0.00103
O2 0.00046 -0.00130 0.00267
O3 -0.00090 -0.00066 -0.00245
O4 0.00147 -0.00075 -0.00265
O5 -0.00257 0.00091 -0.00325
O6 -0.00293 -0.00110 -0.00072
O7 0.00051 -0.00043 -0.00035
O8 0.00071 -0.00007 0.00442
O9 -0.00017 0.00252 0.00157
O10 -0.00191 -0.00138 0.00319
O11 0.00238 -0.00161 0.00168
O12 0.00004 0.00081 0.00047
O13 -0.00253 0.00522 0.00173
O14 -0.00581 -0.00026 0.01780
O15 -0.00418 0.00479 0.00136
O16 0.00084 0.00034 0.00471
O17 -0.00143 0.00010 0.00219
O18 0.00459 0.03631 0.02135
O19 0.00111 0.00043 0.00218
O20 -0.00124 0.00228 -0.00442
O21 0.00102 0.00222 0.00239
O22 0.00479 0.01235 -0.00427
O23 0.00007 0.00182 -0.00014
O24 0.00232 0.00193 -0.00040
O25 -0.01862 -0.00130 0.00549
O26 -0.00112 0.00632 0.00336
O27 -0.00106 0.00359 0.00669
O28 -0.00303 -0.00030 -0.00280
O29 -0.02397 0.03938 -0.00305
O30 0.00238 0.00266 0.00299
O31 0.01395 0.00648 0.01201
O32 -0.01074 0.01052 -0.02235
O33 0.13809 -0.25943 -0.13414
O34 -0.00260 -0.00438 0.00292
O35 0.00477 -0.01155 0.00166
O36 -0.00495 -0.01433 -0.00612
K1 0.00328 0.00641 0.00170
K2 -0.00286 0.00637 -0.00333
K3 -0.00145 -0.00390 0.00146
K4 0.00025 -0.00286 0.00058
Ag1 -0.00030 -0.00069 -0.00063
Ag2 -0.00130 -0.00046 -0.00233
Sb1 -0.00189 0.01347 0.01471
Sb2 0.00143 -0.00092 0.00038
Sb3 0.00087 -0.00081 0.00026
Sb4 -0.00137 -0.00034 0.00190
Sb5 -0.00169 -0.00002 -0.01251
Sb6 -0.06444 0.08610 0.01904
Sb7 -0.00368 -0.01608 -0.01203
Sb8 0.00142 -0.00736 -0.00109
Sb9 0.01188 -0.01767 0.00557
Sb10 -0.00085 -0.00544 -0.00563
Sb11 -0.00155 0.01004 0.00598
Sb12 -0.02561 0.09253 0.07650
Hg1 0.00096 0.00189 -0.00094
Hg2 -0.00080 0.00098 -0.00129
Hg3 0.00056 0.00136 -0.00278
Hg4 -0.00036 -0.00141 -0.00554
Tl1 0.00123 0.00139 0.00230
Tl2 -0.00329 -0.00567 0.00299

O33 moved by 0.00003 -0.01500 0.00000; energy -197997.697495
O1 0.00022 0.00036 -0.00065
O2 -0.00013 0.00036 0.00023
O3 -0.00225 -0.00012 0.00087
O4 -0.00087 -0.00044 0.00370
O5 0.00164 0.00029 0.00320
O6 -0.00214 0.00020 0.00312
O7 0.00030 -0.00003 0.00066
O8 0.00087 -0.00117 -0.00160
O9 0.00109 -0.00126 -0.00038
O10 0.00113 0.00241 -0.00152
O11 -0.00079 0.00207 -0.00120
O12 -0.00089 -0.00383 -0.00050
O13 0.00209 -0.00222 -0.00201
O14 0.00716 0.00044 -0.01832
O15 0.00464 -0.00428 -0.00272
O16 -0.00062 0.00057 -0.00480
O17 0.00113 -0.00212 -0.00353
O18 -0.00357 -0.03651 -0.01954
O19 -0.00316 -0.00268 -0.00251
O20 0.00113 -0.00217 0.00480
O21 0.00282 -0.00125 0.00054
O22 -0.00365 -0.01099 0.00428
O23 0.00238 -0.00479 0.00198
O24 0.00082 -0.00134 -0.00189
O25 0.01719 0.00141 -0.00516
O26 0.00204 -0.00472 -0.00290
O27 0.00088 -0.00389 -0.00555
O28 0.00260 0.00080 0.00002
O29 0.02262 -0.03841 0.00376
O30 -0.00236 -0.00215 -0.00368
O31 -0.01353 -0.00950 -0.01465
O32 0.01275 -0.00918 0.02192
O33 -0.14148 0.25793 0.12827
O34 0.00283 0.00675 0.00034
O35 -0.00526 0.01166 -0.00573
O36 0.00480 0.01428 0.00692
K1 -0.00352 -0.00517 -0.00305
K2 0.00308 -0.00564 0.00235
K3 0.00147 0.00389 -0.00107
K4 -0.00186 0.00207 -0.00041
Ag1 -0.00022 0.00011 0.00055
Ag2 -0.00130 -0.00040 0.00006
Sb1 0.00312 -0.01469 -0.01461
Sb2 0.00132 0.00321 -0.00381
Sb3 0.00045 -0.00063 -0.00159
Sb4 -0.00099 0.00051 -0.00004
Sb5 -0.00191 0.00427 0.00928
Sb6 0.06875 -0.09058 -0.01868
Sb7 0.00639 0.01259 0.01232
Sb8 -0.00248 0.00351 0.00448
Sb9 -0.01414 0.01724 -0.00623
Sb10 -0.00080 0.00581 0.00400
Sb11 0.00008 -0.00795 -0.00371
Sb12 0.02680 -0.08879 -0.06940
Hg1 0.00038 -0.00248 0.00034
Hg2 -0.00120 0.00128 0.00222
Hg3 0.00106 0.00047 0.00254
Hg4 -0.00084 0.00332 0.00563
Tl1 0.00062 -0.00323 -0.00174
Tl2 0.00337 0.00480 -0.00522

O33 moved by -0.00431 -0.00611 0.01300; energy -197997.698468
O1 0.00020 0.00024 0.00050
O2 0.00152 -0.00179 0.00669
O3 -0.00149 -0.00223 0.00194
O4 -0.00083 -0.00362 0.00301
O5 0.00057 -0.00112 0.00202
O6 -0.00338 -0.00143 0.00372
O7 0.00034 -0.00131 0.00155
O8 0.00069 0.00045 0.00367
O9 0.00035 0.00089 0.00170
O10 -0.00225 -0.00109 0.00499
O11 0.00154 -0.00047 0.00426
O12 -0.00042 -0.00171 0.00137
O13 -0.00042 0.00176 0.00013
O14 -0.01161 0.01050 0.02567
O15 -0.00075 0.00142 -0.00206
O16 0.00189 0.00277 0.00115
O17 -0.00218 0.00208 0.00099
O18 0.00293 0.00545 -0.00153
O19 -0.00056 -0.00087 0.00006
O20 0.00028 -0.00200 0.00020
O21 0.00188 0.00067 0.00284
O22 0.00091 0.00083 -0.00062
O23 0.00122 -0.00158 0.00032
O24 0.00174 0.00054 0.00016
O25 -0.02144 0.00903 0.00353
O26 0.00057 -0.00057 -0.00185
O27 -0.00065 0.00357 0.00301
O28 -0.00020 0.00113 -0.00413
O29 0.00503 -0.00670 -0.00460
O30 -0.00029 0.00259 0.00115
O31 0.00342 0.00010 -0.00508
O32 0.01138 -0.01064 0.00057
O33 0.05310 -0.05106 -0.15303
O34 0.00114 0.00151 0.00156
O35 0.00307 0.00046 0.02349
O36 -0.01416 -0.00185 -0.00909
K1 -0.00174 -0.00042 0.00146
K2 0.00277 -0.00394 0.01062
K3 0.00032 0.00092 0.00113
K4 -0.00108 0.00023 0.00058
Ag1 -0.00018 0.00027 -0.00091
Ag2 -0.00133 -0.00109 -0.00227
Sb1 -0.00953 0.00763 -0.00879
Sb2 0.00128 0.00452 -0.00628
Sb3 0.00086 0.00176 -0.00629
Sb4 -0.00133 0.00257 -0.00449
Sb5 -0.00216 -0.00421 -0.01433
Sb6 -0.01220 -0.00250 0.02973
Sb7 0.00066 -0.00412 -0.00120
Sb8 0.00023 -0.00350 0.00176
Sb9 -0.00261 0.00149 0.00227
Sb10 -0.00055 -0.00180 -0.00200
Sb11 0.00635 0.00071 0.01133
Sb12 -0.01970 0.03863 0.08006
Hg1 0.00137 0.00122 -0.00221
Hg2 -0.00021 -0.00077 -0.00313
Hg3 0.00080 0.00052 -0.00134
Hg4 -0.00098 0.00000 -0.00125
Tl1 0.00421 0.00277 -0.00193
Tl2 0.00163 0.00314 -0.00080

O33 moved by 0.00431 0.00611 -0.01300; energy -197997.698478
O1 -0.00018 0.00104 -0.00219
O2 -0.00116 0.00083 -0.00373
O3 -0.00167 0.00148 -0.00354
O4 0.00144 0.00240 -0.00199
O5 -0.00152 0.00231 -0.00210
O6 -0.00168 0.00054 -0.00133
O7 0.00047 0.00084 -0.00126
O8 0.00089 -0.00170 -0.00085
O9 0.00058 0.00036 -0.00054
O10 0.00148 0.00213 -0.00334
O11 0.00005 0.00091 -0.00381
O12 -0.00043 -0.00132 -0.00142
O13 -0.00010 0.00128 -0.00035
O14 0.01322 -0.01068 -0.02664
O15 0.00120 -0.00093 0.00069
O16 -0.00170 -0.00192 -0.00116
O17 0.00191 -0.00415 -0.00231
O18 -0.00178 -0.00447 0.00396
O19 -0.00142 -0.00138 -0.00034
O20 -0.00036 0.00215 0.00028
O21 0.00195 0.00032 0.00013
O22 0.00026 0.00055 0.00065
O23 0.00124 -0.00138 0.00153
O24 0.00140 0.00007 -0.00241
O25 0.01962 -0.00861 -0.00310
O26 0.00039 0.00213 0.00222
O27 0.00045 -0.00382 -0.00185
O28 -0.00019 -0.00056 0.00133
O29 -0.00581 0.00656 0.00540
O30 0.00028 -0.00204 -0.00184
O31 -0.00325 -0.00329 0.00212
O32 -0.00949 0.01201 -0.00153
O33 -0.05095 0.04557 0.15054
O34 -0.00092 0.00084 0.00170
O35 -0.00346 -0.00028 -0.02662
O36 0.01417 0.00170 0.00996
K1 0.00164 0.00174 -0.00275
K2 -0.00288 0.00504 -0.01235
K3 -0.00028 -0.00094 -0.00075
K4 -0.00052 -0.00103 -0.00040
Ag1 -0.00035 -0.00086 0.00082
Ag2 -0.00127 0.00021 -0.00001
Sb1 0.01055 -0.00856 0.00897
Sb2 0.00149 -0.00225 0.00278
Sb3 0.00046 -0.00320 0.00498
Sb4 -0.00104 -0.00240 0.00640
Sb5 -0.00141 0.00851 0.01113
Sb6 0.00913 0.00312 -0.02713
Sb7 0.00200 0.00055 0.00126
Sb8 -0.00128 -0.00034 0.00159
Sb9 0.00016 -0.00189 -0.00299
Sb10 -0.00109 0.00214 0.00043
Sb11 -0.00768 0.00122 -0.00906
Sb12 0.02263 -0.03639 -0.07842
Hg1 0.00000 -0.00177 0.00160
Hg2 -0.00177 0.00300 0.00400
Hg3 0.00081 0.00132 0.00108
Hg4 -0.00024 0.00191 0.00139
Tl1 -0.00240 -0.00465 0.00250
Tl2 -0.00156 -0.00400 -0.00137

O34 moved by 0.01500 0.00000 0.00000; energy -197997.697918
O1 -0.00063 0.00094 -0.00105
O2 0.00525 0.00500 -0.01926
O3 -0.00271 0.00055 -0.00155
O4 0.00494 0.00467 -0.00201
O5 -0.00991 0.00069 -0.00189
O6 -0.00089 0.00049 0.00002
O7 -0.00019 0.00022 -0.00082
O8 0.00074 0.00124 0.00254
O9 -0.00077 0.00423 0.00173
O10 0.00008 0.00136 0.00062
O11 0.00035 0.00091 0.00026
O12 0.00047 -0.00038 -0.00008
O13 -0.00062 0.00182 0.00060
O14 0.00037 -0.00038 -0.00023
O15 -0.00109 0.00089 0.00142
O16 -0.00028 0.00009 0.00102
O17 0.00038 -0.00041 0.00111
O18 0.00214 0.00155 0.00403
O19 -0.00044 -0.00107 0.00030
O20 0.00015 -0.00004 -0.00020
O21 0.00548 -0.00139 0.00227
O22 0.00103 0.00152 -0.00031
O23 0.00092 -0.00094 0.00117
O24 0.00067 -0.00057 -0.00286
O25 0.03666 0.01117 -0.01433
O26 0.00125 0.00239 -0.00082
O27 0.00359 -0.00126 0.00041
O28 -0.00114 0.00143 -0.00308
O29 0.00153 0.00218 -0.00091
O30 0.00549 0.01934 0.00203
O31 0.00095 -0.01631 0.00573
O32 0.00614 0.01095 0.01217
O33 0.00443 -0.00366 0.00046
O34 -0.20006 -0.12681 0.05866
O35 0.03207 -0.00657 0.00181
O36 -0.00732 -0.00430 -0.00051
K1 -0.00037 0.00171 0.00032
K2 0.00001 0.00040 -0.00015
K3 0.00007 -0.00003 -0.00020
K4 0.00022 -0.00149 0.00026
Ag1 0.00062 0.00026 -0.00159
Ag2 -0.00142 0.00477 0.00096
Sb1 0.09630 0.06106 -0.01579
Sb2 0.00065 -0.00118 0.00790
Sb3 -0.00014 -0.00321 0.00111
Sb4 -0.00095 -0.00303 0.00166
Sb5 -0.00129 0.00100 -0.00309
Sb6 0.00111 0.00625 -0.01155
Sb7 0.00125 -0.00225 -0.00114
Sb8 -0.00015 -0.00269 -0.00049
Sb9 -0.00119 -0.00217 0.00097
Sb10 -0.00727 -0.00495 -0.00123
Sb11 0.03407 0.02723 -0.02154
Sb12 -0.02072 0.00691 -0.01413
Hg1 0.01449 0.00058 0.00442
Hg2 -0.00427 0.00007 0.00316
Hg3 0.00067 0.00080 0.00021
Hg4 0.00100 0.00365 0.00233
Tl1 0.00085 -0.00078 0.00060
Tl2 -0.00256 -0.00247 -0.00149

O34 moved by -0.01500 0.00000 0.00000; energy -197997.697888
O1 0.00066 0.00033 -0.00063
O2 -0.00493 -0.00596 0.02266
O3 -0.00043 -0.00134 -0.00004
O4 -0.00433 -0.00584 0.00304
O5 0.00901 0.00044 0.00181
O6 -0.00419 -0.00141 0.00239
O7 0.00101 -0.00064 0.00111
O8 0.00082 -0.00248 0.00025
O9 0.00170 -0.00301 -0.00058
O10 -0.00086 -0.00034 0.00105
O11 0.00125 -0.00047 0.00022
O12 -0.00132 -0.00265 0.00004
O13 0.00011 0.00121 -0.00083
O14 0.00098 0.00042 -0.00017
O15 0.00159 -0.00043 -0.00281
O16 0.00049 0.00080 -0.00106
O17 -0.00067 -0.00160 -0.00242
O18 -0.00098 -0.00069 -0.00175
O19 -0.00154 -0.00119 -0.00060
O20 -0.00024 0.00017 0.00069
O21 -0.00165 0.00237 0.00074
O22 0.00012 -0.00017 0.00035
O23 0.00154 -0.00204 0.00069
O24 0.00250 0.00119 0.00063
O25 -0.03742 -0.01059 0.01408
O26 -0.00031 -0.00084 0.00121
O27 -0.00380 0.00110 0.00080
O28 0.00073 -0.00092 0.00035
O29 -0.00228 -0.00232 0.00176
O30 -0.00568 -0.01881 -0.00272
O31 -0.00053 0.01323 -0.00864
O32 -0.00438 -0.00962 -0.01336
O33 -0.00381 0.00175 -0.00211
O34 0.20572 0.13633 -0.05842
O35 -0.03362 0.00688 -0.00569
O36 0.00747 0.00427 0.00164
K1 0.00028 -0.00043 -0.00159
K2 0.00027 0.00032 -0.00071
K3 -0.00003 0.00004 0.00058
K4 -0.00183 0.00070 -0.00008
Ag1 -0.00113 -0.00083 0.00149
Ag2 -0.00123 -0.00564 -0.00320
Sb1 -0.10099 -0.06919 0.01856
Sb2 0.00209 0.00351 -0.01145
Sb3 0.00149 0.00181 -0.00245
Sb4 -0.00143 0.00324 0.00022
Sb5 -0.00228 0.00326 -0.00013
Sb6 -0.00374 -0.00615 0.01403
Sb7 0.00143 -0.00128 0.00128
Sb8 -0.00090 -0.00116 0.00383
Sb9 -0.00120 0.00179 -0.00168
Sb10 0.00572 0.00537 -0.00032
Sb11 -0.03566 -0.02511 0.02355
Sb12 0.02406 -0.00779 0.01454
Hg1 -0.01227 -0.00164 -0.00451
Hg2 0.00234 0.00217 -0.00225
Hg3 0.00094 0.00104 -0.00046
Hg4 -0.00226 -0.00173 -0.00215
Tl1 0.00099 -0.00106 -0.00007
Tl2 0.00265 0.00161 -0.00070

O34 moved by -0.00003 0.01500 0.00000; energy -197997.697518
O1 0.00313 0.00487 -0.00261
O2 0.00389 -0.00233 -0.01398
O3 -0.00151 -0.00095 -0.00504
O4 0.00559 0.00292 -0.00043
O5 -0.00381 0.04318 -0.02547
O6 -0.00164 0.00056 -0.00099
O7 -0.00296 0.00088 -0.00089
O8 0.00186 -0.00047 0.00555
O9 -0.00339 0.01146 0.00470
O10 0.00024 0.00245 -0.00018
O11 0.00026 0.00209 -0.00070
O12 0.00030 0.00188 0.00115
O13 -0.00020 0.00144 -0.00066
O14 0.00019 -0.00078 -0.00213
O15 -0.00106 0.00003 0.00147
O16 0.00019 -0.00049 0.00120
O17 -0.00074 -0.00254 0.00062
O18 0.00226 0.00113 0.00481
O19 -0.00090 -0.00201 0.00076
O20 0.00008 0.00071 -0.00355
O21 0.00260 -0.00115 -0.00197
O22 0.00113 0.00260 -0.00120
O23 0.00067 0.00021 -0.00026
O24 0.00062 -0.00149 -0.00310
O25 0.01690 -0.00094 -0.00463
O26 0.00186 0.00553 -0.00186
O27 0.00017 -0.00027 0.00341
O28 0.00078 0.00435 -0.00759
O29 -0.00258 0.00267 -0.00279
O30 0.01982 0.03794 0.00415
O31 -0.02140 0.01123 -0.01146
O32 0.01337 0.00896 0.01811
O33 0.00294 -0.00650 -0.00213
O34 -0.12917 -0.25565 0.14769
O35 0.00448 -0.01273 0.00534
O36 -0.00455 -0.01163 -0.00439
K1 -0.00011 0.00211 -0.00063
K2 0.00015 0.00021 0.00081
K3 0.00000 -0.00215 0.00165
K4 0.00022 -0.00416 -0.00152
Ag1 -0.00023 0.00033 0.00076
Ag2 0.00091 0.00257 -0.00251
Sb1 0.06520 0.08581 -0.02388
Sb2 0.00130 -0.00082 0.00767
Sb3 -0.00089 -0.00601 0.00082
Sb4 0.00377 -0.01617 0.01393
Sb5 -0.00172 0.00063 -0.00210
Sb6 0.00234 0.01426 -0.01213
Sb7 0.00063 -0.00189 -0.00038
Sb8 -0.00015 -0.00082 0.00241
Sb9 -0.00111 -0.00568 0.00470
Sb10 -0.01135 -0.01538 -0.00750
Sb11 0.02189 0.08720 -0.06897
Sb12 0.00543 0.00953 -0.00346
Hg1 0.00289 0.00363 -0.00319
Hg2 -0.00070 0.00590 0.00007
Hg3 0.00069 0.00102 -0.00214
Hg4 0.00330 -0.00268 -0.00658
Tl1 0.00072 -0.00147 0.00310
Tl2 -0.00256 -0.00313 -0.00196

O34 moved by 0.00003 -0.01500 0.00000; energy -197997.697484
O1 -0.00320 -0.00363 0.00097
O2 -0.00356 0.00159 0.01691
O3 -0.00167 0.00024 0.00352
O4 -0.00492 -0.00403 0.00143
O5 0.00304 -0.04338 0.02610
O6 -0.00341 -0.00140 0.00341
O7 0.00388 -0.00134 0.00123
O8 -0.00026 -0.00081 -0.00265
O9 0.00434 -0.01022 -0.00351
O10 -0.00103 -0.00143 0.00187
O11 0.00135 -0.00165 0.00119
O12 -0.00115 -0.00490 -0.00119
O13 -0.00031 0.00158 0.00041
O14 0.00114 0.00080 0.00172
O15 0.00156 0.00041 -0.00288
O16 0.00002 0.00135 -0.00124
O17 0.00044 0.00047 -0.00196
O18 -0.00110 -0.00027 -0.00254
O19 -0.00109 -0.00026 -0.00107
O20 -0.00017 -0.00057 0.00401
O21 0.00121 0.00213 0.00488
O22 0.00003 -0.00123 0.00121
O23 0.00179 -0.00317 0.00207
O24 0.00252 0.00209 0.00082
O25 -0.01821 0.00105 0.00498
O26 -0.00087 -0.00392 0.00215
O27 -0.00035 0.00000 -0.00220
O28 -0.00118 -0.00386 0.00483
O29 0.00177 -0.00285 0.00363
O30 -0.01927 -0.03621 -0.00470
O31 0.02100 -0.01411 0.00830
O32 -0.01188 -0.00758 -0.01935
O33 -0.00240 0.00461 0.00055
O34 0.13324 0.25778 -0.14073
O35 -0.00473 0.01291 -0.00915
O36 0.00463 0.01144 0.00537
K1 0.00001 -0.00083 -0.00065
K2 0.00013 0.00051 -0.00168
K3 0.00004 0.00213 -0.00124
K4 -0.00182 0.00338 0.00173
Ag1 -0.00031 -0.00093 -0.00083
Ag2 -0.00344 -0.00342 0.00033
Sb1 -0.07037 -0.09094 0.02617
Sb2 0.00151 0.00303 -0.01111
Sb3 0.00222 0.00453 -0.00217
Sb4 -0.00618 0.01642 -0.01226
Sb5 -0.00187 0.00367 -0.00115
Sb6 -0.00486 -0.01413 0.01458
Sb7 0.00205 -0.00162 0.00055
Sb8 -0.00090 -0.00299 0.00101
Sb9 -0.00130 0.00529 -0.00533
Sb10 0.00952 0.01568 0.00586
Sb11 -0.02123 -0.08086 0.06481
Sb12 -0.00184 -0.00995 0.00366
Hg1 -0.00148 -0.00427 0.00274
Hg2 -0.00129 -0.00359 0.00083
Hg3 0.00092 0.00083 0.00188
Hg4 -0.00446 0.00460 0.00664
Tl1 0.00112 -0.00039 -0.00255
Tl2 0.00263 0.00224 -0.00023

O34 moved by -0.00431 -0.00611 0.01300; energy -197997.696696
O1 -0.00245 -0.00224 0.00056
O2 -0.01667 -0.01220 0.04037
O3 -0.00008 -0.00167 0.00321
O4 -0.00437 -0.00492 -0.00127
O5 0.00529 -0.03730 0.01630
O6 -0.00573 -0.00428 0.00478
O7 0.00329 -0.00190 0.00136
O8 0.00015 -0.00006 -0.00228
O9 0.00402 -0.00855 -0.00355
O10 -0.00165 -0.00142 0.00290
O11 0.00185 -0.00179 0.00226
O12 -0.00151 -0.00410 -0.00204
O13 -0.00016 0.00231 0.00182
O14 0.00234 0.00172 0.00742
O15 0.00047 0.00404 0.00058
O16 0.00063 0.00209 0.00058
O17 -0.00048 0.00102 0.00026
O18 0.00053 0.00193 0.00051
O19 -0.00118 0.00019 0.00103
O20 -0.00025 -0.00125 0.00612
O21 -0.00037 0.00343 0.00871
O22 0.00021 -0.00123 0.00215
O23 0.00149 -0.00303 0.00315
O24 0.00393 0.00286 0.00365
O25 -0.03791 -0.00937 0.00869
O26 -0.00042 -0.00275 -0.00002
O27 -0.00031 -0.00167 -0.00478
O28 -0.00166 -0.00739 0.00620
O29 0.00118 -0.00531 0.00452
O30 -0.01207 -0.02386 -0.01051
O31 0.02007 -0.01335 0.00029
O32 0.00236 0.00491 -0.01608
O33 -0.00119 0.00318 0.00009
O34 0.16399 0.26588 -0.23941
O35 -0.01417 0.01271 -0.01714
O36 0.00820 0.00776 0.02918
K1 0.00177 -0.00209 -0.00281
K2 0.00004 0.00090 -0.00282
K3 0.00001 0.00209 -0.00118
K4 -0.00131 0.00094 0.00216
Ag1 -0.00032 -0.00060 -0.00083
Ag2 -0.00437 -0.00155 0.00393
Sb1 -0.08021 -0.08397 0.05273
Sb2 0.00008 0.00886 -0.02248
Sb3 0.00265 0.00510 -0.00102
Sb4 -0.00553 0.01440 -0.00974
Sb5 -0.00170 0.00139 -0.00577
Sb6 -0.01480 -0.02151 0.00204
Sb7 0.00121 -0.00431 -0.00451
Sb8 0.00013 -0.00610 -0.00484
Sb9 -0.00118 0.00754 -0.00624
Sb10 0.00634 0.01262 0.00685
Sb11 -0.03296 -0.08673 0.11236
Sb12 0.00705 -0.00637 0.01254
Hg1 0.00376 -0.00699 0.00684
Hg2 0.00073 -0.00446 0.00037
Hg3 0.00109 0.00086 -0.00016
Hg4 -0.00268 0.00341 0.00757
Tl1 0.00178 0.00168 -0.00607
Tl2 0.00113 0.00050 0.00147

O34 moved by 0.00431 0.00611 -0.01300; energy -197997.696614
O1 0.00245 0.00351 -0.00224
O2 0.01636 0.01108 -0.03631
O3 -0.00304 0.00089 -0.00480
O4 0.00505 0.00380 0.00227
O5 -0.00602 0.03782 -0.01633
O6 0.00063 0.00334 -0.00239
O7 -0.00244 0.00145 -0.00105
O8 0.00144 -0.00123 0.00516
O9 -0.00309 0.00980 0.00473
O10 0.00087 0.00244 -0.00125
O11 -0.00026 0.00223 -0.00181
O12 0.00067 0.00108 0.00200
O13 -0.00035 0.00072 -0.00207
O14 -0.00105 -0.00174 -0.00795
O15 0.00002 -0.00365 -0.00198
O16 -0.00043 -0.00123 -0.00063
O17 0.00018 -0.00308 -0.00163
O18 0.00065 -0.00106 0.00183
O19 -0.00081 -0.00245 -0.00134
O20 0.00017 0.00141 -0.00569
O21 0.00412 -0.00239 -0.00576
O22 0.00095 0.00261 -0.00212
O23 0.00097 0.00008 -0.00131
O24 -0.00075 -0.00223 -0.00590
O25 0.03760 0.00976 -0.00863
O26 0.00138 0.00435 0.00040
O27 0.00011 0.00148 0.00607
O28 0.00126 0.00792 -0.00895
O29 -0.00196 0.00520 -0.00371
O30 0.01220 0.02482 0.01015
O31 -0.02038 0.01038 -0.00310
O32 -0.00042 -0.00322 0.01540
O33 0.00178 -0.00514 -0.00170
O34 -0.16153 -0.26965 0.25303
O35 0.01393 -0.01257 0.01331
O36 -0.00835 -0.00815 -0.02921
K1 -0.00190 0.00342 0.00155
K2 0.00024 -0.00019 0.00198
K3 0.00004 -0.00212 0.00158
K4 -0.00028 -0.00176 -0.00198
Ag1 -0.00021 -0.00001 0.00078
Ag2 0.00183 0.00081 -0.00605
Sb1 0.07463 0.07721 -0.05168
Sb2 0.00267 -0.00656 0.01890
Sb3 -0.00132 -0.00655 -0.00026
Sb4 0.00317 -0.01424 0.01161
Sb5 -0.00188 0.00293 0.00261
Sb6 0.01252 0.02206 0.00021
Sb7 0.00146 0.00076 0.00467
Sb8 -0.00118 0.00227 0.00826
Sb9 -0.00124 -0.00802 0.00558
Sb10 -0.00804 -0.01234 -0.00848
Sb11 0.03522 0.10059 -0.12196
Sb12 -0.00370 0.00583 -0.01245
Hg1 -0.00220 0.00625 -0.00737
Hg2 -0.00268 0.00676 0.00054
Hg3 0.00053 0.00098 -0.00008
Hg4 0.00148 -0.00149 -0.00751
Tl1 0.00006 -0.00357 0.00668
Tl2 -0.00109 -0.00141 -0.00366

O35 moved by 0.01500 0.00000 0.00000; energy -197997.697941
O1 -0.00007 0.00006 -0.00041
O2 0.00568 -0.00646 0.02164
O3 0.00030 -0.00129 0.00020
O4 -0.00546 -0.00561 0.00334
O5 0.00574 -0.00325 0.00315
O6 -0.00381 -0.00147 0.00259
O7 -0.00022 -0.00024 0.00078
O8 0.00115 -0.00128 0.00000
O9 0.00147 -0.00046 0.00052
O10 -0.00096 -0.00013 0.00099
O11 0.00134 -0.00049 0.00053
O12 -0.00211 -0.00528 -0.00187
O13 -0.00026 0.00128 -0.00071
O14 0.00031 0.00056 0.00053
O15 0.00164 -0.00072 -0.00327
O16 0.00067 0.00064 -0.00087
O17 -0.00107 -0.00150 -0.00212
O18 -0.00081 0.00014 -0.00061
O19 -0.00095 -0.00108 -0.00031
O20 0.00003 -0.00006 0.00120
O21 -0.00014 0.00175 0.00285
O22 0.00024 0.00007 0.00059
O23 0.00174 -0.00240 0.00130
O24 0.00372 0.00150 0.00042
O25 0.03420 -0.00965 0.01221
O26 0.00173 -0.00025 0.00120
O27 0.00602 -0.02107 -0.00289
O28 0.00164 -0.00189 0.00007
O29 -0.00096 -0.00162 0.00238
O30 0.00327 0.00133 -0.00104
O31 -0.00091 0.01201 -0.00887
O32 0.00399 -0.00988 -0.01456
O33 -0.00756 0.00409 0.00287
O34 0.03349 0.00590 -0.00149
O35 -0.19864 0.14512 -0.06638
O36 0.00384 0.00283 -0.00057
K1 -0.00055 -0.00050 -0.00161
K2 0.00015 0.00046 -0.00109
K3 0.00029 0.00016 0.00042
K4 -0.00174 0.00087 0.00017
Ag1 -0.00054 -0.00133 0.00148
Ag2 -0.00434 -0.00145 -0.00257
Sb1 0.10538 -0.07632 0.02022
Sb2 0.00179 0.00428 -0.01178
Sb3 0.00267 0.00400 -0.00293
Sb4 -0.00281 0.00235 -0.00051
Sb5 -0.00208 0.00292 -0.00087
Sb6 0.00155 -0.00748 0.01332
Sb7 0.00131 -0.00154 0.00038
Sb8 -0.00043 -0.00156 0.00285
Sb9 -0.00154 0.00201 -0.00257
Sb10 -0.00772 0.00535 0.00142
Sb11 -0.02136 -0.00539 0.01441
Sb12 0.03548 -0.02409 0.02296
Hg1 -0.00347 -0.00093 -0.00322
Hg2 0.00400 -0.00133 -0.00152
Hg3 0.00083 0.00097 -0.00066
Hg4 0.00167 -0.00162 -0.00103
Tl1 0.00107 -0.00102 -0.00015
Tl2 0.00218 -0.00004 -0.00053

O35 moved by -0.01500 0.00000 0.00000; energy -197997.697979
O1 0.00009 0.00121 -0.00128
O2 -0.00526 0.00547 -0.01824
O3 -0.00345 0.00049 -0.00177
O4 0.00592 0.00432 -0.00229
O5 -0.00672 0.00445 -0.00322
O6 -0.00127 0.00056 -0.00018
O7 0.00103 -0.00023 -0.00048
O8 0.00043 0.00004 0.00279
O9 -0.00054 0.00171 0.00064
O10 0.00017 0.00114 0.00069
O11 0.00026 0.00093 -0.00004
O12 0.00125 0.00223 0.00181
O13 -0.00026 0.00176 0.00048
O14 0.00099 -0.00053 -0.00093
O15 -0.00114 0.00115 0.00187
O16 -0.00045 0.00024 0.00084
O17 0.00077 -0.00051 0.00080
O18 0.00197 0.00076 0.00291
O19 -0.00103 -0.00117 0.00001
O20 -0.00011 0.00019 -0.00071
O21 0.00397 -0.00076 0.00015
O22 0.00091 0.00128 -0.00055
O23 0.00073 -0.00058 0.00056
O24 -0.00055 -0.00088 -0.00265
O25 -0.03615 0.01018 -0.01237
O26 -0.00077 0.00180 -0.00082
O27 -0.00606 0.02090 0.00409
O28 -0.00205 0.00249 -0.00287
O29 0.00022 0.00139 -0.00147
O30 -0.00327 -0.00075 0.00036
O31 0.00074 -0.01514 0.00597
O32 -0.00231 0.01124 0.01340
O33 0.00806 -0.00592 -0.00418
O34 -0.03220 -0.00344 0.00475
O35 0.19183 -0.13792 0.05997
O36 -0.00384 -0.00295 0.00134
K1 0.00041 0.00178 0.00033
K2 0.00013 0.00027 0.00021
K3 -0.00025 -0.00015 -0.00004
K4 0.00014 -0.00165 0.00002
Ag1 0.00001 0.00075 -0.00158
Ag2 0.00172 0.00055 0.00028
Sb1 -0.09818 0.06785 -0.01746
Sb2 0.00097 -0.00195 0.00821
Sb3 -0.00136 -0.00541 0.00162
Sb4 0.00043 -0.00212 0.00238
Sb5 -0.00149 0.00135 -0.00234
Sb6 -0.00380 0.00759 -0.01088
Sb7 0.00138 -0.00200 -0.00026
Sb8 -0.00061 -0.00229 0.00051
Sb9 -0.00090 -0.00239 0.00186
Sb10 0.00600 -0.00493 -0.00297
Sb11 0.02011 0.00704 -0.01213
Sb12 -0.03184 0.02386 -0.02299
Hg1 0.00464 0.00031 0.00256
Hg2 -0.00598 0.00366 0.00261
Hg3 0.00078 0.00086 0.00041
Hg4 -0.00284 0.00357 0.00122
Tl1 0.00078 -0.00084 0.00070
Tl2 -0.00211 -0.00085 -0.00166

O35 moved by -0.00003 0.01500 0.00000; energy -197997.697543
O1 -0.00266 0.00443 -0.00252
O2 -0.00571 -0.00112 -0.01475
O3 -0.00243 0.00055 -0.00234
O4 0.00386 0.03364 -0.01807
O5 -0.00684 0.00316 -0.00181
O6 -0.00191 -0.00038 -0.00277
O7 0.00274 -0.00011 -0.00063
O8 0.00063 -0.00120 0.00564
O9 -0.00017 0.00349 0.00146
O10 0.00006 0.00192 0.00015
O11 0.00024 0.00183 -0.00055
O12 0.00311 0.00866 0.00322
O13 -0.00023 0.00166 -0.00028
O14 0.00113 -0.00081 -0.00153
O15 -0.00171 0.00137 0.00298
O16 0.00041 -0.00055 0.00155
O17 -0.00038 -0.00231 0.00047
O18 0.00195 0.00020 0.00400
O19 -0.00124 -0.00189 0.00102
O20 -0.00017 0.00077 -0.00313
O21 0.00294 -0.00086 -0.00091
O22 0.00095 0.00271 -0.00074
O23 0.00066 0.00039 -0.00018
O24 0.00015 -0.00143 -0.00373
O25 -0.01707 -0.00101 -0.00415
O26 -0.00070 0.00630 -0.00191
O27 -0.01997 0.03794 0.00592
O28 0.00188 0.00287 -0.00496
O29 -0.00197 0.00382 -0.00486
O30 -0.00038 0.00032 0.00203
O31 0.02202 0.01207 -0.01252
O32 -0.01131 0.01181 0.02214
O33 0.00487 -0.01257 -0.00420
O34 -0.00677 -0.01163 0.00796
O35 0.13944 -0.25066 0.13568
O36 -0.00265 -0.00571 -0.00113
K1 0.00006 0.00212 -0.00061
K2 0.00024 0.00022 0.00083
K3 -0.00004 -0.00218 0.00163
K4 0.00019 -0.00279 -0.00009
Ag1 -0.00001 0.00037 0.00005
Ag2 -0.00030 0.00202 -0.00163
Sb1 -0.06636 0.08659 -0.02055
Sb2 0.00135 -0.00148 0.00807
Sb3 -0.00448 -0.01400 0.01086
Sb4 0.00065 -0.00444 0.00229
Sb5 -0.00193 0.00089 -0.00232
Sb6 -0.00384 0.01444 -0.01359
Sb7 0.00104 -0.00139 -0.00042
Sb8 -0.00012 -0.00221 0.00099
Sb9 -0.00068 -0.00603 0.00399
Sb10 0.00928 -0.01491 -0.00710
Sb11 -0.00534 0.01109 -0.00176
Sb12 -0.02134 0.08713 -0.07250
Hg1 -0.00136 0.00239 0.00040
Hg2 -0.00134 0.00506 -0.00322
Hg3 0.00100 0.00114 -0.00227
Hg4 -0.00525 -0.00395 -0.00693
Tl1 0.00059 -0.00119 0.00246
Tl2 -0.00476 -0.00658 -0.00515

O35 moved by 0.00003 -0.01500 0.00000; energy -197997.697540
O1 0.00276 -0.00317 0.00087
O2 0.00607 0.00037 0.01774
O3 -0.00074 -0.00129 0.00076
O4 -0.00332 -0.03592 0.01960
O5 0.00587 -0.00187 0.00173
O6 -0.00314 -0.00047 0.00523
O7 -0.00200 -0.00033 0.00096
O8 0.00092 -0.00007 -0.00274
O9 0.00109 -0.00223 -0.00028
O10 -0.00085 -0.00090 0.00154
O11 0.00137 -0.00139 0.00104
O12 -0.00398 -0.01168 -0.00324
O13 -0.00028 0.00137 0.00002
O14 0.00018 0.00084 0.00113
O15 0.00222 -0.00095 -0.00441
O16 -0.00020 0.00141 -0.00158
O17 0.00008 0.00026 -0.00181
O18 -0.00080 0.00068 -0.00172
O19 -0.00075 -0.00038 -0.00132
O20 0.00009 -0.00063 0.00359
O21 0.00089 0.00184 0.00385
O22 0.00021 -0.00135 0.00075
O23 0.00180 -0.00335 0.00201
O24 0.00300 0.00202 0.00145
O25 0.01563 0.00113 0.00449
O26 0.00162 -0.00470 0.00220
O27 0.01922 -0.03697 -0.00461
O28 -0.00224 -0.00232 0.00215
O29 0.00121 -0.00407 0.00576
O30 0.00035 0.00016 -0.00271
O31 -0.02140 -0.01499 0.00934
O32 0.01335 -0.01050 -0.02350
O33 -0.00434 0.01064 0.00282
O34 0.00680 0.01405 -0.00469
O35 -0.14431 0.25090 -0.13550
O36 0.00272 0.00561 0.00195
K1 -0.00019 -0.00085 -0.00067
K2 0.00004 0.00050 -0.00170
K3 0.00007 0.00217 -0.00123
K4 -0.00180 0.00199 0.00028
Ag1 -0.00051 -0.00097 -0.00012
Ag2 -0.00230 -0.00286 -0.00064
Sb1 0.07408 -0.09205 0.02282
Sb2 0.00137 0.00373 -0.01152
Sb3 0.00585 0.01262 -0.01236
Sb4 -0.00302 0.00457 -0.00043
Sb5 -0.00164 0.00339 -0.00093
Sb6 0.00152 -0.01436 0.01605
Sb7 0.00164 -0.00212 0.00060
Sb8 -0.00093 -0.00161 0.00242
Sb9 -0.00173 0.00565 -0.00462
Sb10 -0.01077 0.01520 0.00546
Sb11 0.00384 -0.00901 0.00388
Sb12 0.02265 -0.08358 0.06651
Hg1 0.00274 -0.00303 -0.00099
Hg2 -0.00068 -0.00276 0.00416
Hg3 0.00062 0.00070 0.00201
Hg4 0.00397 0.00587 0.00700
Tl1 0.00126 -0.00067 -0.00190
Tl2 0.00487 0.00573 0.00303

O35 moved by -0.00431 -0.00611 0.01300; energy -197997.697660
O1 0.00205 -0.00190 0.00039
O2 0.01401 -0.00737 0.02893
O3 -0.00050 -0.00346 0.00128
O4 -0.00196 -0.03030 0.01096
O5 0.00009 -0.00141 -0.00254
O6 -0.00401 -0.00185 0.00489
O7 -0.00093 -0.00212 0.00047
O8 0.00122 0.00011 -0.00201
O9 0.00099 -0.00164 -0.00122
O10 -0.00117 -0.00098 0.00266
O11 0.00156 -0.00151 0.00207
O12 -0.00309 -0.00795 -0.00328
O13 -0.00022 0.00253 0.00224
O14 -0.00109 0.00121 0.00651
O15 -0.00012 0.00202 0.00036
O16 0.00013 0.00213 0.00114
O17 0.00041 0.00135 0.00075
O18 0.00146 0.00454 0.00266
O19 -0.00088 0.00009 0.00093
O20 0.00002 -0.00118 0.00544
O21 0.00067 0.00239 0.00437
O22 0.00057 -0.00074 0.00192
O23 0.00141 -0.00273 0.00273
O24 0.00267 0.00300 0.00470
O25 0.01349 -0.00229 0.00007
O26 0.00081 -0.00207 -0.00054
O27 0.00852 -0.01335 -0.00671
O28 -0.00232 -0.00302 0.00233
O29 0.00244 -0.00687 0.00615
O30 -0.00159 -0.00167 -0.00484
O31 -0.02003 -0.02180 0.00472
O32 -0.00287 0.01141 -0.00968
O33 -0.00294 0.00541 0.02459
O34 -0.00352 0.01127 -0.01115
O35 -0.05468 0.17469 -0.20366
O36 -0.00115 0.00191 0.00213
K1 -0.00143 -0.00128 -0.00188
K2 -0.00045 0.00148 -0.00354
K3 0.00000 0.00201 -0.00142
K4 -0.00078 0.00017 0.00109
Ag1 -0.00042 0.00041 -0.00212
Ag2 -0.00091 -0.00397 0.00009
Sb1 0.02195 -0.03922 0.03945
Sb2 0.00365 0.00644 -0.01658
Sb3 0.00403 0.00930 -0.00869
Sb4 -0.00250 0.00526 0.00111
Sb5 -0.00172 0.00098 -0.00551
Sb6 0.01089 -0.01729 -0.00478
Sb7 0.00108 -0.00573 -0.00608
Sb8 -0.00073 -0.00441 -0.00329
Sb9 -0.00207 0.00617 -0.00491
Sb10 -0.00446 0.00980 0.00545
Sb11 0.00734 -0.00228 0.00515
Sb12 0.01515 -0.07687 0.10743
Hg1 0.00018 -0.00232 0.00580
Hg2 -0.00270 -0.00267 0.00493
Hg3 0.00094 0.00080 0.00032
Hg4 0.00092 0.00461 0.00822
Tl1 0.00176 0.00055 -0.00374
Tl2 0.00087 0.00020 0.00371

O35 moved by 0.00431 0.00611 -0.01300; energy -197997.697660
O1 -0.00201 0.00318 -0.00207
O2 -0.01330 0.00640 -0.02571
O3 -0.00265 0.00268 -0.00289
O4 0.00264 0.02865 -0.00993
O5 -0.00111 0.00266 0.00243
O6 -0.00106 0.00097 -0.00251
O7 0.00174 0.00169 -0.00018
O8 0.00035 -0.00136 0.00486
O9 -0.00007 0.00291 0.00239
O10 0.00039 0.00202 -0.00100
O11 0.00004 0.00196 -0.00161
O12 0.00225 0.00495 0.00324
O13 -0.00029 0.00050 -0.00249
O14 0.00243 -0.00121 -0.00700
O15 0.00059 -0.00158 -0.00170
O16 0.00007 -0.00126 -0.00117
O17 -0.00069 -0.00341 -0.00208
O18 -0.00027 -0.00370 -0.00033
O19 -0.00112 -0.00236 -0.00123
O20 -0.00011 0.00132 -0.00500
O21 0.00314 -0.00141 -0.00146
O22 0.00058 0.00212 -0.00189
O23 0.00105 -0.00021 -0.00090
O24 0.00049 -0.00239 -0.00695
O25 -0.01523 0.00252 0.00030
O26 0.00014 0.00367 0.00091
O27 -0.00885 0.01333 0.00813
O28 0.00197 0.00362 -0.00517
O29 -0.00322 0.00668 -0.00526
O30 0.00162 0.00219 0.00418
O31 0.02079 0.01928 -0.00774
O32 0.00448 -0.00978 0.00920
O33 0.00353 -0.00756 -0.02696
O34 0.00338 -0.00907 0.01458
O35 0.05793 -0.18304 0.20834
O36 0.00122 -0.00208 -0.00130
K1 0.00133 0.00259 0.00060
K2 0.00074 -0.00077 0.00270
K3 0.00004 -0.00204 0.00182
K4 -0.00081 -0.00099 -0.00090
Ag1 -0.00011 -0.00100 0.00205
Ag2 -0.00167 0.00311 -0.00235
Sb1 -0.02015 0.03786 -0.03947
Sb2 -0.00086 -0.00419 0.01314
Sb3 -0.00271 -0.01080 0.00740
Sb4 0.00013 -0.00513 0.00081
Sb5 -0.00187 0.00331 0.00232
Sb6 -0.01348 0.01786 0.00701
Sb7 0.00160 0.00221 0.00623
Sb8 -0.00032 0.00057 0.00666
Sb9 -0.00033 -0.00664 0.00424
Sb10 0.00284 -0.00950 -0.00705
Sb11 -0.00887 0.00438 -0.00315
Sb12 -0.01576 0.08470 -0.11571
Hg1 0.00102 0.00163 -0.00638
Hg2 0.00064 0.00514 -0.00372
Hg3 0.00068 0.00104 -0.00058
Hg4 -0.00213 -0.00268 -0.00817
Tl1 0.00007 -0.00243 0.00433
Tl2 -0.00085 -0.00114 -0.00591

O36 moved by 0.01500 0.00000 0.00000; energy -197997.697861
O1 -0.00003 0.00060 -0.00075
O2 -0.00018 -0.00113 0.00247
O3 -0.00134 -0.00114 -0.00126
O4 0.00173 0.00020 -0.00143
O5 -0.00149 0.00012 -0.00083
O6 -0.00327 -0.00131 0.00116
O7 0.00059 -0.00052 0.00010
O8 0.00075 -0.00013 0.00265
O9 0.00003 0.00143 0.00131
O10 -0.00157 -0.00046 0.00225
O11 0.00196 -0.00110 0.00240
O12 0.00007 -0.00067 0.00088
O13 -0.00063 0.00232 0.00005
O14 0.00367 0.00580 0.01896
O15 -0.00468 0.00312 0.00160
O16 0.00157 0.00225 0.00085
O17 -0.00135 0.00041 0.00017
O18 0.00672 0.00439 0.00305
O19 -0.00091 -0.00180 -0.00096
O20 0.00027 0.00052 -0.00227
O21 0.00166 0.00083 0.00148
O22 0.00124 0.00171 -0.00031
O23 -0.00004 0.00263 -0.00095
O24 0.00200 0.00084 -0.00111
O25 0.03614 0.00898 0.01376
O26 0.00155 0.00257 0.00199
O27 0.00196 0.00241 0.00289
O28 0.00698 0.02324 -0.00379
O29 0.00357 -0.00167 -0.00020
O30 -0.00092 0.00201 0.00264
O31 -0.00372 -0.01027 -0.00922
O32 0.00381 0.00901 -0.01189
O33 0.03756 -0.00569 -0.00678
O34 -0.00727 -0.00339 0.00643
O35 0.00364 -0.00260 -0.00324
O36 -0.20767 -0.12611 -0.06115
K1 0.01622 -0.00722 -0.00451
K2 -0.00224 0.00117 -0.00078
K3 0.00077 -0.00006 0.00015
K4 0.00020 -0.00124 -0.00002
Ag1 -0.00028 -0.00016 -0.00025
Ag2 -0.00140 -0.00067 -0.00187
Sb1 0.00438 0.00658 0.00982
Sb2 0.00142 0.00151 -0.00058
Sb3 0.00026 -0.00112 -0.00068
Sb4 -0.00116 0.00099 0.00015
Sb5 -0.00052 -0.00142 -0.01030
Sb6 0.09466 0.06892 0.01534
Sb7 -0.00047 -0.00406 -0.00027
Sb8 0.00147 -0.00537 0.00049
Sb9 -0.00966 -0.00720 0.00244
Sb10 -0.00097 -0.00183 -0.00334
Sb11 0.03262 0.02319 0.01773
Sb12 -0.01997 0.00788 0.01482
Hg1 0.00028 0.00129 -0.00217
Hg2 -0.00118 0.00084 0.00010
Hg3 0.00069 0.00080 0.00014
Hg4 -0.00057 0.00113 0.00086
Tl1 0.00544 0.00040 0.00313
Tl2 -0.00238 -0.00180 -0.00137

O36 moved by -0.01500 0.00000 0.00000; energy -197997.697837
O1 0.00006 0.00068 -0.00094
O2 0.00054 0.00018 0.00044
O3 -0.00182 0.00038 -0.00033
O4 -0.00112 -0.00140 0.00249
O5 0.00055 0.00110 0.00077
O6 -0.00180 0.00043 0.00125
O7 0.00022 0.00006 0.00021
O8 0.00082 -0.00112 0.00015
O9 0.00089 -0.00018 -0.00015
O10 0.00080 0.00151 -0.00061
O11 -0.00038 0.00157 -0.00197
O12 -0.00092 -0.00236 -0.00092
O13 0.00013 0.00068 -0.00030
O14 -0.00240 -0.00583 -0.01989
O15 0.00529 -0.00275 -0.00300
O16 -0.00138 -0.00140 -0.00090
O17 0.00107 -0.00247 -0.00153
O18 -0.00551 -0.00353 -0.00074
O19 -0.00109 -0.00049 0.00063
O20 -0.00037 -0.00038 0.00273
O21 0.00218 0.00013 0.00145
O22 -0.00010 -0.00036 0.00034
O23 0.00250 -0.00561 0.00280
O24 0.00114 -0.00026 -0.00116
O25 -0.03698 -0.00853 -0.01297
O26 -0.00061 -0.00101 -0.00161
O27 -0.00213 -0.00260 -0.00166
O28 -0.00753 -0.02256 0.00100
O29 -0.00437 0.00157 0.00104
O30 0.00089 -0.00153 -0.00338
O31 0.00406 0.00712 0.00631
O32 -0.00202 -0.00762 0.01125
O33 -0.03820 0.00391 0.00529
O34 0.00752 0.00582 -0.00342
O35 -0.00404 0.00274 -0.00054
O36 0.21242 0.13329 0.06440
K1 -0.01520 0.00783 0.00284
K2 0.00252 -0.00048 -0.00004
K3 -0.00074 0.00006 0.00023
K4 -0.00181 0.00045 0.00019
Ag1 -0.00025 -0.00043 0.00017
Ag2 -0.00118 -0.00019 -0.00038
Sb1 -0.00341 -0.00773 -0.00974
Sb2 0.00134 0.00077 -0.00288
Sb3 0.00106 -0.00034 -0.00064
Sb4 -0.00120 -0.00084 0.00175
Sb5 -0.00308 0.00573 0.00719
Sb6 -0.10218 -0.07559 -0.01505
Sb7 0.00315 0.00061 0.00047
Sb8 -0.00250 0.00159 0.00291
Sb9 0.00733 0.00683 -0.00315
Sb10 -0.00066 0.00219 0.00177
Sb11 -0.03431 -0.02091 -0.01526
Sb12 0.02337 -0.00877 -0.01478
Hg1 0.00111 -0.00187 0.00156
Hg2 -0.00082 0.00141 0.00080
Hg3 0.00093 0.00103 -0.00037
Hg4 -0.00065 0.00080 -0.00071
Tl1 -0.00358 -0.00228 -0.00262
Tl2 0.00246 0.00094 -0.00084

O36 moved by -0.00003 0.01500 0.00000; energy -197997.697541
O1 0.00015 0.00074 -0.00105
O2 0.00002 -0.00101 0.00208
O3 -0.00120 -0.00136 -0.00194
O4 0.00209 0.00059 -0.00429
O5 -0.00210 0.00011 -0.00228
O6 -0.00110 -0.00085 -0.00229
O7 0.00050 -0.00061 -0.00067
O8 0.00088 -0.00005 0.00450
O9 -0.00016 0.00230 0.00142
O10 -0.00162 -0.00193 0.00252
O11 0.00231 -0.00186 0.00325
O12 0.00021 0.00051 0.00072
O13 0.00200 0.00590 0.00209
O14 0.00725 0.00036 0.02002
O15 -0.00319 0.03235 0.01930
O16 0.00153 0.00179 0.00267
O17 -0.00110 -0.00056 0.00455
O18 0.00561 0.00535 0.00305
O19 -0.00300 0.00075 0.00241
O20 0.00117 0.00179 -0.00383
O21 0.00152 0.00250 0.00243
O22 0.00158 0.00409 -0.00109
O23 -0.00294 0.00998 -0.00316
O24 0.00239 0.00225 -0.00017
O25 0.01654 -0.00214 0.00476
O26 0.00218 0.00569 0.00299
O27 -0.00267 0.00214 0.00395
O28 0.02167 0.03957 -0.00560
O29 0.00188 -0.00096 -0.00052
O30 0.00105 0.00358 0.00548
O31 -0.01487 0.00738 0.01322
O32 0.01250 0.00935 -0.01964
O33 0.00661 -0.01517 -0.00745
O34 -0.00415 -0.01035 0.00383
O35 0.00265 -0.00556 -0.00133
O36 -0.12733 -0.25121 -0.13697
K1 -0.00650 0.00796 0.00300
K2 -0.00052 0.00260 -0.00020
K3 0.00118 -0.00360 0.00131
K4 0.00028 -0.00421 0.00170
Ag1 0.00007 -0.00110 -0.00044
Ag2 -0.00136 -0.00046 -0.00244
Sb1 0.00339 0.01193 0.01542
Sb2 0.00049 -0.00125 -0.00026
Sb3 0.00051 -0.00076 0.00148
Sb4 -0.00118 0.00083 0.00103
Sb5 -0.00112 -0.00026 -0.01373
Sb6 0.05821 0.08733 0.01809
Sb7 -0.00030 -0.00794 -0.00280
Sb8 0.00448 -0.01732 -0.01169
Sb9 -0.01337 -0.01655 0.00575
Sb10 -0.00117 -0.00502 -0.00544
Sb11 0.02736 0.08985 0.07197
Sb12 0.00296 0.01030 0.00580
Hg1 0.00045 0.00159 -0.00070
Hg2 -0.00095 0.00074 -0.00085
Hg3 0.00098 0.00132 -0.00296
Hg4 -0.00071 -0.00129 -0.00556
Tl1 0.00070 0.00347 0.00807
Tl2 -0.00272 -0.00361 0.00044

O36 moved by 0.00003 -0.01500 0.00000; energy -197997.697538
O1 -0.00012 0.00055 -0.00063
O2 0.00033 0.00007 0.00081
O3 -0.00195 0.00058 0.00035
O4 -0.00150 -0.00179 0.00536
O5 0.00116 0.00111 0.00222
O6 -0.00397 -0.00003 0.00469
O7 0.00031 0.00015 0.00097
O8 0.00070 -0.00120 -0.00169
O9 0.00109 -0.00105 -0.00023
O10 0.00084 0.00297 -0.00086
O11 -0.00072 0.00232 -0.00278
O12 -0.00105 -0.00353 -0.00075
O13 -0.00258 -0.00292 -0.00238
O14 -0.00596 -0.00016 -0.02060
O15 0.00383 -0.03288 -0.02116
O16 -0.00131 -0.00090 -0.00271
O17 0.00079 -0.00145 -0.00594
O18 -0.00440 -0.00441 -0.00072
O19 0.00108 -0.00300 -0.00273
O20 -0.00124 -0.00167 0.00421
O21 0.00231 -0.00153 0.00048
O22 -0.00043 -0.00274 0.00112
O23 0.00541 -0.01296 0.00499
O24 0.00074 -0.00166 -0.00212
O25 -0.01795 0.00225 -0.00444
O26 -0.00119 -0.00409 -0.00253
O27 0.00244 -0.00239 -0.00275
O28 -0.02149 -0.03782 0.00270
O29 -0.00261 0.00072 0.00140
O30 -0.00108 -0.00312 -0.00623
O31 0.01472 -0.01041 -0.01585
O32 -0.01100 -0.00799 0.01917
O33 -0.00588 0.01340 0.00588
O34 0.00440 0.01271 -0.00081
O35 -0.00312 0.00574 -0.00254
O36 0.13137 0.25191 0.13403
K1 0.00659 -0.00673 -0.00439
K2 0.00080 -0.00187 -0.00068
K3 -0.00112 0.00359 -0.00092
K4 -0.00189 0.00343 -0.00155
Ag1 -0.00060 0.00051 0.00037
Ag2 -0.00122 -0.00039 0.00018
Sb1 -0.00238 -0.01315 -0.01534
Sb2 0.00227 0.00353 -0.00317
Sb3 0.00081 -0.00068 -0.00281
Sb4 -0.00118 -0.00067 0.00085
Sb5 -0.00244 0.00452 0.01052
Sb6 -0.06745 -0.09231 -0.01775
Sb7 0.00300 0.00441 0.00297
Sb8 -0.00556 0.01356 0.01524
Sb9 0.01081 0.01613 -0.00641
Sb10 -0.00048 0.00539 0.00381
Sb11 -0.02643 -0.08389 -0.06344
Sb12 0.00057 -0.01074 -0.00544
Hg1 0.00093 -0.00219 0.00012
Hg2 -0.00105 0.00152 0.00177
Hg3 0.00063 0.00051 0.00272
Hg4 -0.00051 0.00321 0.00566
Tl1 0.00115 -0.00520 -0.00760
Tl2 0.00280 0.00272 -0.00264

O36 moved by -0.00431 -0.00611 0.01300; energy -197997.698619
O1 -0.00031 0.00050 0.00045
O2 -0.00089 -0.00173 0.00640
O3 -0.00110 -0.00037 0.00124
O4 -0.00192 -0.00290 0.00445
O5 0.00110 -0.00264 0.00344
O6 -0.00535 -0.00116 0.00570
O7 0.00074 -0.00075 0.00210
O8 0.00080 0.00024 0.00296
O9 0.00071 0.00045 0.00134
O10 -0.00108 0.00081 0.00333
O11 0.00199 -0.00046 0.00279
O12 -0.00068 -0.00171 0.00066
O13 0.00016 0.00028 -0.00045
O14 0.01111 0.00759 0.01531
O15 0.00071 0.00200 -0.00516
O16 0.00163 0.00228 0.00084
O17 -0.00114 0.00037 0.00019
O18 -0.00193 -0.00105 -0.00186
O19 -0.00130 -0.00088 0.00028
O20 -0.00126 -0.00116 0.00118
O21 0.00172 -0.00017 0.00318
O22 0.00026 0.00000 -0.00049
O23 0.00148 -0.00372 0.00138
O24 0.00187 0.00008 -0.00014
O25 -0.00171 0.00350 -0.00402
O26 -0.00046 -0.00085 -0.00260
O27 -0.00111 0.00099 0.00105
O28 -0.00855 -0.01884 -0.00486
O29 -0.00262 0.00205 -0.00180
O30 0.00125 0.00307 0.00047
O31 -0.00129 0.00589 0.00006
O32 -0.01135 -0.01411 0.00653
O33 -0.00817 0.00064 -0.00691
O34 0.00313 0.00303 0.02645
O35 -0.00336 0.00184 -0.00099
O36 0.05876 0.02204 -0.09421
K1 -0.00639 0.00395 0.00268
K2 0.00028 0.00043 -0.00026
K3 -0.00083 0.00068 0.00147
K4 -0.00168 0.00169 0.00063
Ag1 -0.00061 0.00047 -0.00089
Ag2 -0.00198 -0.00134 -0.00342
Sb1 0.00815 0.00341 -0.01554
Sb2 0.00231 0.00449 -0.00605
Sb3 0.00124 0.00058 -0.00655
Sb4 -0.00200 0.00220 -0.00427
Sb5 -0.00145 -0.00226 -0.00932
Sb6 -0.04576 -0.04145 0.02202
Sb7 0.00107 -0.00135 0.00116
Sb8 -0.00067 -0.00070 0.00165
Sb9 0.00534 0.00448 0.00049
Sb10 -0.00086 -0.00125 -0.00052
Sb11 0.00057 0.01943 0.06359
Sb12 0.00777 -0.00565 0.00103
Hg1 -0.00237 0.00145 -0.00309
Hg2 -0.00099 0.00042 -0.00123
Hg3 0.00095 0.00064 -0.00141
Hg4 -0.00049 -0.00008 -0.00194
Tl1 0.00395 0.00281 -0.00807
Tl2 0.00263 0.00177 -0.00050

O36 moved by 0.00431 0.00611 -0.01300; energy -197997.698601
O1 0.00034 0.00078 -0.00213
O2 0.00122 0.00078 -0.00347
O3 -0.00207 -0.00040 -0.00284
O4 0.00252 0.00170 -0.00342
O5 -0.00205 0.00383 -0.00351
O6 0.00032 0.00026 -0.00332
O7 0.00007 0.00028 -0.00182
O8 0.00078 -0.00149 -0.00016
O9 0.00022 0.00079 -0.00018
O10 0.00029 0.00020 -0.00166
O11 -0.00040 0.00090 -0.00232
O12 -0.00017 -0.00132 -0.00071
O13 -0.00066 0.00278 0.00023
O14 -0.00996 -0.00764 -0.01592
O15 -0.00019 -0.00152 0.00384
O16 -0.00143 -0.00141 -0.00087
O17 0.00085 -0.00241 -0.00151
O18 0.00313 0.00196 0.00417
O19 -0.00069 -0.00137 -0.00057
O20 0.00118 0.00130 -0.00069
O21 0.00213 0.00117 -0.00022
O22 0.00089 0.00135 0.00052
O23 0.00097 0.00077 0.00046
O24 0.00127 0.00053 -0.00211
O25 0.00027 -0.00325 0.00433
O26 0.00142 0.00241 0.00298
O27 0.00091 -0.00123 0.00013
O28 0.00822 0.01967 0.00211
O29 0.00186 -0.00227 0.00269
O30 -0.00126 -0.00257 -0.00121
O31 0.00144 -0.00903 -0.00302
O32 0.01281 0.01523 -0.00731
O33 0.00879 -0.00249 0.00523
O34 -0.00275 -0.00055 -0.02260
O35 0.00287 -0.00164 -0.00290
O36 -0.05888 -0.02279 0.09616
K1 0.00634 -0.00277 -0.00391
K2 -0.00001 0.00029 -0.00062
K3 0.00087 -0.00068 -0.00109
K4 0.00007 -0.00247 -0.00044
Ag1 0.00010 -0.00108 0.00082
Ag2 -0.00062 0.00046 0.00113
Sb1 -0.00699 -0.00446 0.01560
Sb2 0.00044 -0.00224 0.00256
Sb3 0.00008 -0.00199 0.00526
Sb4 -0.00037 -0.00200 0.00616
Sb5 -0.00213 0.00655 0.00608
Sb6 0.04301 0.04136 -0.02076
Sb7 0.00162 -0.00219 -0.00104
Sb8 -0.00037 -0.00319 0.00167
Sb9 -0.00775 -0.00485 -0.00121
Sb10 -0.00080 0.00163 -0.00104
Sb11 -0.00138 -0.01650 -0.06169
Sb12 -0.00427 0.00508 -0.00066
Hg1 0.00370 -0.00202 0.00249
Hg2 -0.00101 0.00181 0.00214
Hg3 0.00067 0.00120 0.00116
Hg4 -0.00072 0.00201 0.00209
Tl1 -0.00218 -0.00460 0.00858
Tl2 -0.00254 -0.00264 -0.00168

K1 moved by 0.01500 0.00000 0.00000; energy -197997.698808
O1 0.00012 0.00064 -0.00086
O2 0.00002 -0.00055 0.00143
O3 -0.00159 -0.00080 -0.00035
O4 -0.00018 -0.00077 0.00027
O5 -0.00048 0.00038 0.00033
O6 -0.00219 -0.00038 0.00096
O7 0.00026 -0.00030 -0.00008
O8 0.00051 -0.00052 0.00122
O9 0.00067 0.00059 0.00073
O10 -0.00073 0.00085 -0.00005
O11 0.00015 0.00027 0.00087
O12 -0.00053 -0.00105 -0.00074
O13 -0.00311 0.00149 -0.00018
O14 -0.00505 0.00024 -0.00072
O15 0.01063 0.00614 -0.00128
O16 -0.00064 0.00075 0.00181
O17 -0.00061 -0.00152 -0.00301
O18 0.00595 -0.00204 0.00065
O19 0.00336 -0.00145 -0.00037
O20 0.00079 -0.00030 0.00021
O21 0.00220 0.00043 0.00147
O22 0.00135 0.00189 0.00022
O23 0.00237 -0.00301 0.00091
O24 0.00159 0.00030 -0.00113
O25 0.00466 0.00035 0.00042
O26 0.00117 0.00135 0.00038
O27 -0.00013 0.00000 0.00053
O28 0.00090 0.00199 -0.00122
O29 0.00046 -0.00174 0.00002
O30 0.00018 0.00033 -0.00036
O31 -0.00246 -0.00149 -0.00135
O32 -0.00246 0.00076 -0.00024
O33 0.00920 0.00268 0.00182
O34 -0.00021 0.00112 0.00362
O35 -0.00070 0.00021 -0.00363
O36 0.01515 -0.00624 -0.00458
K1 -0.08203 -0.00226 0.00245
K2 0.00150 0.00717 -0.00565
K3 0.00060 0.00002 0.00013
K4 -0.00049 0.00097 -0.00120
Ag1 -0.00012 -0.00028 0.00004
Ag2 -0.00142 -0.00054 -0.00143
Sb1 0.00277 -0.00044 -0.00050
Sb2 0.00074 0.00140 -0.00189
Sb3 0.00057 -0.00096 0.00057
Sb4 -0.00134 0.00048 0.00022
Sb5 0.00198 0.00222 -0.00066
Sb6 0.03897 -0.00013 0.00044
Sb7 0.00261 -0.01047 -0.00612
Sb8 -0.00060 0.00795 0.00872
Sb9 -0.00469 -0.00002 -0.00057
Sb10 -0.00128 -0.00026 -0.00050
Sb11 -0.00083 -0.00763 -0.00731
Sb12 0.00246 0.00739 0.00813
Hg1 0.00011 -0.00003 -0.00033
Hg2 -0.00107 0.00130 0.00102
Hg3 -0.00047 0.00091 -0.00015
Hg4 -0.00048 0.00092 0.00004
Tl1 0.00162 -0.00279 0.00205
Tl2 0.00030 -0.00551 0.00477

K1 moved by -0.01500 0.00000 0.00000; energy -197997.698806
O1 -0.00010 0.00065 -0.00082
O2 0.00032 -0.00041 0.00151
O3 -0.00156 0.00003 -0.00124
O4 0.00080 -0.00042 0.00077
O5 -0.00047 0.00081 -0.00040
O6 -0.00288 -0.00051 0.00144
O7 0.00055 -0.00017 0.00038
O8 0.00107 -0.00073 0.00161
O9 0.00025 0.00066 0.00044
O10 -0.00007 0.00017 0.00173
O11 0.00147 0.00016 -0.00039
O12 -0.00032 -0.00198 0.00071
O13 0.00260 0.00154 -0.00006
O14 0.00637 -0.00023 0.00033
O15 -0.01108 -0.00637 -0.00014
O16 0.00087 0.00014 -0.00181
O17 0.00029 -0.00050 0.00170
O18 -0.00411 0.00251 0.00163
O19 -0.00535 -0.00074 0.00013
O20 -0.00088 0.00044 0.00025
O21 0.00163 0.00054 0.00148
O22 -0.00019 -0.00053 -0.00019
O23 0.00008 0.00005 0.00094
O24 0.00155 0.00029 -0.00114
O25 -0.00605 -0.00009 -0.00015
O26 -0.00022 0.00021 -0.00001
O27 -0.00008 -0.00021 0.00069
O28 -0.00130 -0.00143 -0.00158
O29 -0.00122 0.00157 0.00084
O30 -0.00018 0.00021 -0.00032
O31 0.00259 -0.00165 -0.00151
O32 0.00422 0.00077 -0.00069
O33 -0.00776 -0.00416 -0.00312
O34 0.00043 0.00124 -0.00035
O35 0.00025 -0.00005 -0.00024
O36 -0.01629 0.00680 0.00582
K1 0.08268 0.00349 -0.00449
K2 -0.00127 -0.00639 0.00475
K3 -0.00056 -0.00002 0.00027
K4 -0.00111 -0.00177 0.00138
Ag1 -0.00041 -0.00031 -0.00013
Ag2 -0.00117 -0.00033 -0.00085
Sb1 -0.00165 -0.00059 0.00065
Sb2 0.00201 0.00089 -0.00159
Sb3 0.00075 -0.00047 -0.00189
Sb4 -0.00103 -0.00030 0.00166
Sb5 -0.00556 0.00204 -0.00262
Sb6 -0.04151 0.00035 0.00211
Sb7 0.00000 0.00689 0.00623
Sb8 -0.00037 -0.01182 -0.00536
Sb9 0.00228 -0.00039 -0.00012
Sb10 -0.00036 0.00059 -0.00110
Sb11 -0.00054 0.00956 0.00952
Sb12 0.00098 -0.00796 -0.00780
Hg1 0.00125 -0.00053 -0.00029
Hg2 -0.00093 0.00094 -0.00012
Hg3 0.00208 0.00092 -0.00008
Hg4 -0.00073 0.00099 0.00008
Tl1 0.00023 0.00095 -0.00150
Tl2 -0.00029 0.00461 -0.00696

K1 moved by -0.00003 0.01500 0.00000; energy -197997.698931
O1 0.00020 0.00075 -0.00038
O2 0.00021 -0.00043 0.00069
O3 -0.00162 -0.00096 0.00014
O4 0.00138 0.00012 0.00216
O5 -0.00039 0.00097 0.00047
O6 -0.00266 -0.00068 0.00214
O7 0.00022 -0.00023 0.00075
O8 0.00072 -0.00049 0.00030
O9 0.00045 0.00029 0.00091
O10 -0.00020 0.00108 0.00147
O11 0.00045 0.00104 0.00105
O12 -0.00043 -0.00242 0.00078
O13 -0.00034 0.00008 -0.00090
O14 0.00049 0.00315 0.00053
O15 0.00777 0.00945 0.00116
O16 0.00159 0.00155 -0.00209
O17 -0.00159 -0.00013 -0.00310
O18 -0.00290 0.00620 0.00320
O19 -0.00110 0.01065 0.00649
O20 0.00015 -0.00269 0.00118
O21 0.00192 -0.00151 0.00002
O22 0.00056 -0.00300 0.00084
O23 0.00123 -0.00540 0.00159
O24 0.00144 -0.00177 -0.00248
O25 -0.00080 0.00542 0.00474
O26 0.00042 -0.00111 0.00017
O27 -0.00044 -0.00191 -0.00140
O28 0.00071 -0.00370 -0.00126
O29 -0.00113 -0.00415 0.00016
O30 0.00024 -0.00143 -0.00223
O31 0.00012 -0.00249 -0.00278
O32 0.00117 0.00372 0.00041
O33 0.00382 0.00488 0.00188
O34 0.00119 0.00266 -0.00049
O35 -0.00137 0.00157 -0.00384
O36 -0.00765 0.00732 0.00531
K1 -0.00275 -0.06630 -0.02715
K2 0.00650 0.00605 -0.00807
K3 0.00004 0.00131 0.00000
K4 0.00007 0.00095 -0.00154
Ag1 -0.00029 0.00023 0.00037
Ag2 -0.00125 -0.00027 -0.00041
Sb1 0.00007 -0.00366 0.00040
Sb2 0.00129 0.00412 -0.00235
Sb3 0.00059 -0.00063 -0.00260
Sb4 -0.00105 -0.00007 -0.00052
Sb5 -0.00168 -0.00167 -0.00098
Sb6 -0.00071 -0.01601 -0.00257
Sb7 -0.00671 0.00753 0.00635
Sb8 0.00798 0.00913 0.00937
Sb9 -0.00144 0.00975 -0.00134
Sb10 -0.00050 0.00256 0.00004
Sb11 -0.00975 0.00840 0.01102
Sb12 0.01034 0.00589 0.00896
Hg1 0.00092 -0.00139 0.00048
Hg2 -0.00089 0.00152 0.00147
Hg3 0.00078 -0.00070 0.00330
Hg4 -0.00058 0.00151 0.00149
Tl1 -0.00018 0.00055 -0.00217
Tl2 -0.00461 0.00479 -0.01118

K1 moved by 0.00003 -0.01500 0.00000; energy -197997.698907
O1 -0.00017 0.00054 -0.00130
O2 0.00013 -0.00053 0.00225
O3 -0.00154 0.00019 -0.00172
O4 -0.00078 -0.00132 -0.00111
O5 -0.00056 0.00021 -0.00053
O6 -0.00240 -0.00021 0.00027
O7 0.00059 -0.00024 -0.00045
O8 0.00085 -0.00076 0.00252
O9 0.00048 0.00096 0.00025
O10 -0.00059 -0.00005 0.00019
O11 0.00115 -0.00059 -0.00058
O12 -0.00043 -0.00062 -0.00082
O13 -0.00017 0.00293 0.00066
O14 0.00082 -0.00313 -0.00098
O15 -0.00771 -0.00926 -0.00262
O16 -0.00139 -0.00069 0.00206
O17 0.00131 -0.00192 0.00176
O18 0.00429 -0.00548 -0.00094
O19 -0.00086 -0.01359 -0.00748
O20 -0.00023 0.00281 -0.00069
O21 0.00192 0.00249 0.00294
O22 0.00056 0.00437 -0.00081
O23 0.00125 0.00245 0.00027
O24 0.00170 0.00236 0.00023
O25 -0.00058 -0.00485 -0.00397
O26 0.00052 0.00266 0.00018
O27 0.00022 0.00169 0.00260
O28 -0.00106 0.00425 -0.00157
O29 0.00032 0.00396 0.00067
O30 -0.00023 0.00198 0.00154
O31 0.00001 -0.00063 -0.00008
O32 0.00059 -0.00221 -0.00129
O33 -0.00313 -0.00671 -0.00339
O34 -0.00095 -0.00029 0.00378
O35 0.00091 -0.00140 -0.00001
O36 0.00745 -0.00736 -0.00437
K1 0.00270 0.06841 0.02604
K2 -0.00606 -0.00525 0.00705
K3 0.00000 -0.00131 0.00040
K4 -0.00169 -0.00175 0.00174
Ag1 -0.00024 -0.00082 -0.00046
Ag2 -0.00134 -0.00060 -0.00187
Sb1 0.00105 0.00262 -0.00031
Sb2 0.00147 -0.00184 -0.00118
Sb3 0.00073 -0.00081 0.00127
Sb4 -0.00131 0.00024 0.00240
Sb5 -0.00190 0.00596 -0.00220
Sb6 -0.00170 0.01631 0.00500
Sb7 0.00954 -0.01109 -0.00630
Sb8 -0.00920 -0.01302 -0.00612
Sb9 -0.00097 -0.01014 0.00067
Sb10 -0.00114 -0.00222 -0.00161
Sb11 0.00821 -0.00653 -0.00873
Sb12 -0.00675 -0.00655 -0.00859
Hg1 0.00043 0.00083 -0.00109
Hg2 -0.00111 0.00073 -0.00057
Hg3 0.00083 0.00255 -0.00356
Hg4 -0.00063 0.00040 -0.00138
Tl1 0.00200 -0.00243 0.00272
Tl2 0.00480 -0.00573 0.00918

K1 moved by -0.00431 -0.00611 0.01300; energy -197997.699166
O1 -0.00018 0.00102 -0.00179
O2 0.00011 -0.00057 0.00012
O3 -0.00154 0.00027 -0.00210
O4 -0.00018 -0.00067 -0.00156
O5 -0.00067 0.00111 -0.00154
O6 -0.00264 -0.00018 0.00034
O7 0.00054 0.00020 -0.00077
O8 0.00096 -0.00097 0.00007
O9 0.00064 0.00075 -0.00046
O10 -0.00087 0.00100 -0.00082
O11 0.00147 0.00044 -0.00173
O12 -0.00055 -0.00071 -0.00171
O13 0.00056 0.00165 0.00045
O14 0.00219 -0.00065 0.00136
O15 -0.00806 -0.00463 0.00131
O16 0.00078 -0.00069 -0.00092
O17 -0.00046 -0.00208 -0.00062
O18 0.00190 -0.00054 0.00356
O19 -0.00235 0.00228 0.00350
O20 -0.00050 0.00172 0.00066
O21 0.00152 0.00020 0.00095
O22 0.00038 0.00080 0.00131
O23 0.00094 -0.00059 0.00210
O24 0.00178 -0.00005 -0.00143
O25 -0.00208 0.00398 0.00670
O26 0.00061 0.00210 0.00043
O27 -0.00060 -0.00071 -0.00009
O28 -0.00051 -0.00024 0.00003
O29 -0.00059 0.00047 0.00225
O30 0.00040 -0.00037 -0.00113
O31 0.00078 -0.00196 -0.00147
O32 0.00181 0.00016 -0.00024
O33 -0.00218 -0.00224 0.00097
O34 0.00060 0.00060 0.00004
O35 -0.00047 -0.00054 -0.00217
O36 -0.00459 0.00206 0.00364
K1 0.02778 0.00577 -0.02688
K2 -0.00645 -0.00972 0.00507
K3 -0.00010 -0.00038 -0.00012
K4 -0.00185 -0.00249 0.00123
Ag1 -0.00039 -0.00042 0.00014
Ag2 -0.00126 -0.00008 -0.00044
Sb1 0.00006 0.00005 0.00275
Sb2 0.00175 0.00013 -0.00016
Sb3 0.00075 -0.00201 0.00287
Sb4 -0.00122 -0.00134 0.00443
Sb5 -0.00272 0.00332 0.00039
Sb6 -0.01325 0.00238 -0.00583
Sb7 -0.00095 0.00329 -0.00138
Sb8 0.00143 -0.00202 -0.00362
Sb9 -0.00024 -0.00242 -0.00275
Sb10 -0.00108 -0.00051 0.00071
Sb11 -0.00423 0.00861 0.00297
Sb12 0.00499 0.00214 -0.00276
Hg1 0.00099 -0.00036 0.00164
Hg2 -0.00077 0.00167 0.00114
Hg3 0.00104 0.00200 0.00272
Hg4 -0.00055 0.00098 0.00106
Tl1 0.00156 -0.00216 -0.00006
Tl2 0.00580 -0.00886 0.00763

K1 moved by 0.00431 0.00611 -0.01300; energy -197997.699190
O1 0.00021 0.00027 0.00012
O2 0.00024 -0.00039 0.00282
O3 -0.00162 -0.00104 0.00051
O4 0.00080 -0.00052 0.00262
O5 -0.00027 0.00008 0.00147
O6 -0.00241 -0.00072 0.00206
O7 0.00026 -0.00068 0.00108
O8 0.00061 -0.00027 0.00275
O9 0.00028 0.00051 0.00163
O10 0.00010 0.00003 0.00250
O11 0.00012 0.00001 0.00222
O12 -0.00029 -0.00232 0.00169
O13 -0.00107 0.00137 -0.00070
O14 -0.00090 0.00068 -0.00183
O15 0.00833 0.00495 -0.00282
O16 -0.00058 0.00158 0.00089
O17 0.00016 0.00004 -0.00073
O18 -0.00082 0.00144 -0.00125
O19 0.00035 -0.00456 -0.00375
O20 0.00042 -0.00160 -0.00021
O21 0.00232 0.00077 0.00199
O22 0.00077 0.00055 -0.00128
O23 0.00152 -0.00238 -0.00025
O24 0.00136 0.00064 -0.00084
O25 0.00071 -0.00346 -0.00625
O26 0.00034 -0.00053 -0.00006
O27 0.00040 0.00049 0.00131
O28 0.00012 0.00082 -0.00283
O29 -0.00019 -0.00063 -0.00140
O30 -0.00040 0.00091 0.00045
O31 -0.00065 -0.00118 -0.00138
O32 -0.00003 0.00135 -0.00062
O33 0.00268 0.00033 -0.00256
O34 -0.00036 0.00174 0.00324
O35 0.00001 0.00069 -0.00168
O36 0.00467 -0.00211 -0.00290
K1 -0.02791 -0.00473 0.02557
K2 0.00697 0.01077 -0.00608
K3 0.00013 0.00037 0.00052
K4 0.00023 0.00166 -0.00104
Ag1 -0.00014 -0.00017 -0.00022
Ag2 -0.00134 -0.00079 -0.00184
Sb1 0.00103 -0.00109 -0.00263
Sb2 0.00100 0.00217 -0.00333
Sb3 0.00056 0.00058 -0.00421
Sb4 -0.00114 0.00152 -0.00257
Sb5 -0.00083 0.00094 -0.00358
Sb6 0.01078 -0.00210 0.00823
Sb7 0.00361 -0.00678 0.00159
Sb8 -0.00245 -0.00173 0.00704
Sb9 -0.00217 0.00201 0.00208
Sb10 -0.00056 0.00085 -0.00230
Sb11 0.00283 -0.00669 -0.00085
Sb12 -0.00154 -0.00281 0.00299
Hg1 0.00038 -0.00020 -0.00224
Hg2 -0.00122 0.00058 -0.00024
Hg3 0.00056 -0.00019 -0.00300
Hg4 -0.00067 0.00093 -0.00096
Tl1 0.00027 0.00029 0.00065
Tl2 -0.00554 0.00774 -0.00963

K2 moved by 0.01500 0.00000 0.00000; energy -197997.699116
O1 0.00044 0.00029 -0.00200
O2 0.00017 -0.00039 0.00116
O3 0.00071 -0.00045 -0.00382
O4 0.00026 -0.00044 0.00026
O5 -0.00036 0.00073 -0.00041
O6 -0.00514 -0.00024 0.00069
O7 -0.00004 -0.00085 0.00060
O8 0.00056 -0.00040 0.00196
O9 0.00048 0.00076 0.00124
O10 -0.00297 -0.00020 0.00168
O11 0.00492 -0.00443 -0.00562
O12 -0.00056 -0.00151 0.00015
O13 -0.00042 0.00162 -0.00015
O14 0.00434 -0.00317 -0.00029
O15 -0.00116 0.00119 -0.00096
O16 0.00118 0.00208 0.00030
O17 -0.00121 0.00008 -0.00034
O18 0.00176 0.00192 0.00084
O19 -0.00081 -0.00147 -0.00047
O20 0.00632 -0.01236 -0.00006
O21 0.00090 0.00145 0.00120
O22 0.00157 0.00176 0.00016
O23 0.00033 -0.00042 0.00103
O24 0.00263 0.00133 -0.00139
O25 -0.00034 -0.00005 0.00131
O26 0.00045 0.00093 0.00058
O27 -0.00003 0.00000 0.00109
O28 -0.00223 0.00039 -0.00056
O29 0.00209 -0.00069 0.00300
O30 -0.00007 0.00040 -0.00003
O31 -0.00020 -0.00203 -0.00189
O32 0.00071 0.00098 -0.00101
O33 0.00395 -0.00393 0.00231
O34 -0.00001 0.00119 0.00149
O35 -0.00022 0.00018 -0.00256
O36 -0.00234 -0.00071 -0.00054
K1 0.00135 0.00688 -0.00494
K2 -0.04136 0.02674 0.00817
K3 0.00032 0.00079 0.00082
K4 -0.00073 -0.00046 0.00009
Ag1 -0.00024 0.00021 -0.00040
Ag2 -0.00144 -0.00058 -0.00121
Sb1 0.00075 -0.00068 0.00081
Sb2 0.00220 -0.00601 0.00454
Sb3 0.00278 -0.00005 0.00051
Sb4 -0.00491 0.00244 -0.00122
Sb5 0.00327 -0.00461 -0.00909
Sb6 0.00294 -0.00593 0.00834
Sb7 -0.00020 -0.00365 0.00018
Sb8 0.00084 -0.00314 0.00182
Sb9 -0.00047 -0.00653 -0.00633
Sb10 -0.00058 -0.00003 -0.00162
Sb11 0.00117 0.00173 0.00017
Sb12 -0.00150 0.00201 0.00169
Hg1 0.00056 -0.00016 -0.00051
Hg2 -0.00080 0.00095 0.00043
Hg3 0.00051 0.00148 0.00024
Hg4 -0.00064 0.00102 0.00027
Tl1 0.02070 0.00466 -0.00066
Tl2 -0.00011 -0.00063 -0.00106

K2 moved by -0.01500 0.00000 0.00000; energy -197997.699115
O1 -0.00044 0.00100 0.00032
O2 0.00017 -0.00057 0.00178
O3 -0.00389 -0.00036 0.00231
O4 0.00035 -0.00076 0.00079
O5 -0.00058 0.00046 0.00034
O6 0.00008 -0.00067 0.00173
O7 0.00087 0.00037 -0.00029
O8 0.00103 -0.00084 0.00086
O9 0.00045 0.00049 -0.00007
O10 0.00219 0.00123 0.00001
O11 -0.00337 0.00481 0.00603
O12 -0.00029 -0.00151 -0.00019
O13 -0.00008 0.00140 -0.00010
O14 -0.00260 0.00282 -0.00015
O15 0.00165 -0.00076 -0.00044
O16 -0.00096 -0.00121 -0.00033
O17 0.00091 -0.00211 -0.00100
O18 -0.00058 -0.00106 0.00146
O19 -0.00119 -0.00080 0.00017
O20 -0.00664 0.01310 0.00054
O21 0.00293 -0.00047 0.00175
O22 -0.00042 -0.00040 -0.00013
O23 0.00213 -0.00255 0.00082
O24 0.00052 -0.00072 -0.00087
O25 -0.00106 0.00037 -0.00097
O26 0.00049 0.00064 -0.00020
O27 -0.00018 -0.00021 0.00013
O28 0.00185 0.00017 -0.00225
O29 -0.00289 0.00049 -0.00219
O30 0.00007 0.00014 -0.00066
O31 0.00035 -0.00111 -0.00098
O32 0.00105 0.00054 0.00012
O33 -0.00343 0.00200 -0.00386
O34 0.00024 0.00117 0.00179
O35 -0.00024 -0.00002 -0.00129
O36 0.00242 0.00062 0.00133
K1 -0.00143 -0.00568 0.00371
K2 0.04102 -0.02605 -0.00909
K3 -0.00029 -0.00079 -0.00042
K4 -0.00087 -0.00033 0.00009
Ag1 -0.00029 -0.00079 0.00031
Ag2 -0.00116 -0.00029 -0.00107
Sb1 0.00036 -0.00036 -0.00070
Sb2 0.00063 0.00832 -0.00804
Sb3 -0.00145 -0.00138 -0.00188
Sb4 0.00252 -0.00226 0.00318
Sb5 -0.00687 0.00880 0.00583
Sb6 -0.00539 0.00612 -0.00584
Sb7 0.00288 0.00014 -0.00003
Sb8 -0.00188 -0.00069 0.00156
Sb9 -0.00187 0.00614 0.00565
Sb10 -0.00106 0.00036 0.00003
Sb11 -0.00259 0.00015 0.00205
Sb12 0.00497 -0.00264 -0.00148
Hg1 0.00080 -0.00040 -0.00010
Hg2 -0.00120 0.00130 0.00047
Hg3 0.00112 0.00036 -0.00049
Hg4 -0.00057 0.00089 -0.00015
Tl1 -0.01841 -0.00638 0.00122
Tl2 0.00019 -0.00025 -0.00113

K2 moved by -0.00003 0.01500 0.00000; energy -197997.698952
O1 -0.00017 0.00224 -0.00115
O2 0.00043 -0.00130 0.00297
O3 -0.00344 0.00834 -0.00598
O4 0.00029 -0.00056 0.00138
O5 -0.00027 0.00032 0.00135
O6 -0.00045 0.00076 0.00359
O7 0.00034 0.00132 0.00052
O8 0.00123 -0.00130 0.00004
O9 0.00072 0.00054 -0.00060
O10 0.00078 0.00250 -0.00041
O11 -0.00445 0.00726 0.00729
O12 -0.00050 -0.00154 -0.00031
O13 -0.00038 -0.00043 -0.00028
O14 0.00101 0.00307 -0.00016
O15 0.00060 -0.00195 -0.00061
O16 -0.00018 -0.00315 -0.00118
O17 0.00072 -0.00275 -0.00128
O18 0.00076 -0.00329 0.00221
O19 -0.00148 -0.00399 -0.00040
O20 -0.01035 0.01711 0.00057
O21 0.00315 -0.00191 0.00169
O22 -0.00029 -0.00312 -0.00028
O23 0.00238 -0.00395 0.00098
O24 0.00060 -0.00345 -0.00066
O25 -0.00074 0.00194 0.00065
O26 0.00074 -0.00010 -0.00146
O27 -0.00022 -0.00037 -0.00104
O28 0.00172 0.00162 -0.00374
O29 -0.00194 0.00681 0.00216
O30 0.00010 0.00019 -0.00116
O31 -0.00009 -0.00048 -0.00194
O32 0.00113 0.00044 0.00109
O33 -0.00311 0.00504 -0.00421
O34 0.00016 0.00103 0.00222
O35 -0.00014 -0.00006 -0.00066
O36 0.00087 0.00218 0.00182
K1 0.00664 0.00626 -0.00745
K2 0.02698 -0.06348 0.00413
K3 0.00129 0.00125 0.00141
K4 -0.00086 0.00000 0.00008
Ag1 0.00107 0.00080 -0.00040
Ag2 -0.00105 0.00030 -0.00111
Sb1 -0.00002 -0.00036 -0.00217
Sb2 -0.00547 0.01305 -0.01309
Sb3 0.00033 -0.00391 -0.00150
Sb4 0.00053 -0.00836 0.00022
Sb5 -0.00967 0.00822 0.00680
Sb6 -0.00727 0.00488 -0.00700
Sb7 0.00177 0.00733 0.00013
Sb8 -0.00006 0.00321 0.00192
Sb9 -0.00765 0.01049 0.01051
Sb10 -0.00130 0.00038 0.00136
Sb11 -0.00124 -0.00211 0.00170
Sb12 0.00364 -0.00779 0.00134
Hg1 0.00083 0.00001 -0.00073
Hg2 -0.00109 0.00214 0.00030
Hg3 0.00208 0.00260 0.00132
Hg4 -0.00049 0.00098 0.00089
Tl1 0.00119 -0.00525 0.00000
Tl2 0.00032 0.00036 -0.00168

K2 moved by 0.00003 -0.01500 0.00000; energy -197997.698948
O1 0.00020 -0.00096 -0.00055
O2 -0.00009 0.00036 -0.00002
O3 0.00025 -0.00886 0.00400
O4 0.00031 -0.00064 -0.00034
O5 -0.00067 0.00087 -0.00141
O6 -0.00460 -0.00163 -0.00119
O7 0.00047 -0.00178 -0.00022
O8 0.00035 0.00005 0.00278
O9 0.00021 0.00070 0.00176
O10 -0.00156 -0.00148 0.00207
O11 0.00618 -0.00685 -0.00707
O12 -0.00035 -0.00148 0.00026
O13 -0.00015 0.00346 0.00004
O14 0.00055 -0.00322 -0.00029
O15 -0.00011 0.00236 -0.00079
O16 0.00037 0.00405 0.00118
O17 -0.00102 0.00070 -0.00005
O18 0.00038 0.00418 0.00005
O19 -0.00049 0.00174 0.00011
O20 0.00942 -0.01596 -0.00008
O21 0.00069 0.00290 0.00126
O22 0.00145 0.00446 0.00028
O23 0.00008 0.00100 0.00087
O24 0.00254 0.00403 -0.00158
O25 -0.00065 -0.00162 -0.00029
O26 0.00022 0.00168 0.00183
O27 0.00001 0.00016 0.00226
O28 -0.00209 -0.00103 0.00094
O29 0.00112 -0.00680 -0.00104
O30 -0.00010 0.00035 0.00047
O31 0.00022 -0.00265 -0.00091
O32 0.00062 0.00106 -0.00198
O33 0.00373 -0.00697 0.00279
O34 0.00007 0.00133 0.00107
O35 -0.00032 0.00022 -0.00318
O36 -0.00079 -0.00230 -0.00100
K1 -0.00692 -0.00505 0.00634
K2 -0.02596 0.06293 -0.00493
K3 -0.00123 -0.00126 -0.00100
K4 -0.00074 -0.00079 0.00010
Ag1 -0.00157 -0.00139 0.00030
Ag2 -0.00154 -0.00117 -0.00118
Sb1 0.00114 -0.00067 0.00227
Sb2 0.00809 -0.01069 0.00942
Sb3 0.00100 0.00247 0.00021
Sb4 -0.00290 0.00852 0.00176
Sb5 0.00619 -0.00391 -0.01009
Sb6 0.00491 -0.00456 0.00953
Sb7 0.00092 -0.01086 0.00002
Sb8 -0.00099 -0.00704 0.00147
Sb9 0.00512 -0.01084 -0.01105
Sb10 -0.00035 -0.00004 -0.00294
Sb11 -0.00018 0.00398 0.00046
Sb12 -0.00015 0.00714 -0.00115
Hg1 0.00052 -0.00058 0.00012
Hg2 -0.00091 0.00010 0.00059
Hg3 -0.00049 -0.00077 -0.00160
Hg4 -0.00072 0.00093 -0.00078
Tl1 0.00060 0.00332 0.00057
Tl2 -0.00024 -0.00123 -0.00050

K2 moved by -0.00431 -0.00611 0.01300; energy -197997.698836
O1 -0.00240 -0.00034 -0.00344
O2 -0.00053 0.00106 -0.00094
O3 -0.00226 -0.00635 0.01085
O4 0.00038 0.00047 -0.00159
O5 -0.00096 0.00214 -0.00281
O6 -0.00485 0.00028 0.00124
O7 0.00244 0.00026 -0.00183
O8 0.00135 -0.00190 -0.00014
O9 0.00118 -0.00064 -0.00158
O10 0.00017 -0.00070 0.00165
O11 -0.00371 0.00402 0.01605
O12 -0.00090 -0.00235 -0.00164
O13 -0.00013 0.00242 0.00097
O14 -0.00039 -0.00063 0.00633
O15 0.00083 0.00152 0.00010
O16 -0.00025 -0.00037 0.00167
O17 0.00003 -0.00094 0.00029
O18 -0.00002 0.00343 0.00195
O19 -0.00096 0.00028 0.00136
O20 0.00225 -0.00298 0.00592
O21 0.00163 0.00145 0.00228
O22 0.00074 0.00054 0.00132
O23 0.00103 -0.00116 0.00157
O24 0.00155 0.00293 0.00016
O25 0.00141 -0.00018 -0.00361
O26 0.00102 -0.00022 -0.00164
O27 0.00005 -0.00126 -0.00180
O28 0.00164 -0.00130 -0.00025
O29 0.00081 -0.00161 0.00477
O30 -0.00012 -0.00080 -0.00186
O31 -0.00140 -0.00269 -0.00355
O32 0.00029 0.00216 -0.00331
O33 0.00346 -0.00518 0.01140
O34 0.00038 0.00232 -0.00036
O35 -0.00084 0.00121 -0.00505
O36 0.00007 -0.00057 0.00027
K1 -0.00784 -0.01019 0.00448
K2 0.00841 0.02256 -0.07634
K3 0.00049 0.00061 -0.00039
K4 -0.00080 -0.00054 0.00073
Ag1 -0.00207 -0.00240 -0.00022
Ag2 -0.00146 -0.00065 -0.00062
Sb1 0.00180 -0.00255 0.00480
Sb2 0.00993 -0.01129 -0.00084
Sb3 0.00202 -0.00019 0.00256
Sb4 -0.00362 0.00144 0.02081
Sb5 -0.00691 0.00972 -0.00515
Sb6 0.00643 -0.00777 0.00085
Sb7 0.00168 -0.00506 -0.00433
Sb8 -0.00108 -0.00392 -0.00066
Sb9 -0.00510 0.00719 -0.00422
Sb10 -0.00162 0.00234 0.00270
Sb11 -0.00273 0.00262 0.00495
Sb12 0.00411 0.00284 0.01700
Hg1 0.00053 -0.00182 0.00136
Hg2 -0.00112 0.00089 0.00091
Hg3 0.00140 0.00217 -0.00087
Hg4 -0.00042 0.00171 0.00149
Tl1 -0.00493 -0.00093 -0.00428
Tl2 -0.00006 -0.00108 0.00048

K2 moved by 0.00431 0.00611 -0.01300; energy -197997.698849
O1 0.00245 0.00164 0.00177
O2 0.00087 -0.00201 0.00388
O3 -0.00091 0.00636 -0.01359
O4 0.00022 -0.00168 0.00262
O5 0.00001 -0.00096 0.00275
O6 -0.00019 -0.00116 0.00113
O7 -0.00165 -0.00073 0.00215
O8 0.00023 0.00065 0.00295
O9 -0.00025 0.00190 0.00274
O10 -0.00097 0.00173 0.00000
O11 0.00555 -0.00402 -0.01626
O12 0.00006 -0.00067 0.00160
O13 -0.00039 0.00061 -0.00121
O14 0.00167 0.00068 -0.00676
O15 -0.00033 -0.00109 -0.00149
O16 0.00046 0.00123 -0.00171
O17 -0.00032 -0.00110 -0.00162
O18 0.00118 -0.00254 0.00036
O19 -0.00103 -0.00255 -0.00165
O20 -0.00229 0.00304 -0.00545
O21 0.00220 -0.00046 0.00066
O22 0.00041 0.00084 -0.00129
O23 0.00142 -0.00180 0.00028
O24 0.00161 -0.00234 -0.00243
O25 -0.00278 0.00049 0.00390
O26 -0.00007 0.00179 0.00202
O27 -0.00027 0.00104 0.00301
O28 -0.00201 0.00186 -0.00253
O29 -0.00155 0.00156 -0.00370
O30 0.00013 0.00133 0.00116
O31 0.00153 -0.00047 0.00068
O32 0.00146 -0.00064 0.00243
O33 -0.00252 0.00293 -0.01209
O34 -0.00014 0.00004 0.00364
O35 0.00037 -0.00105 0.00119
O36 0.00002 0.00046 0.00055
K1 0.00750 0.01116 -0.00563
K2 -0.00871 -0.02164 0.07621
K3 -0.00045 -0.00063 0.00078
K4 -0.00081 -0.00026 -0.00056
Ag1 0.00157 0.00184 0.00013
Ag2 -0.00113 -0.00022 -0.00166
Sb1 -0.00068 0.00152 -0.00469
Sb2 -0.00728 0.01365 -0.00261
Sb3 -0.00069 -0.00125 -0.00385
Sb4 0.00128 -0.00131 -0.01925
Sb5 0.00331 -0.00544 0.00200
Sb6 -0.00880 0.00801 0.00156
Sb7 0.00100 0.00154 0.00448
Sb8 0.00003 0.00008 0.00404
Sb9 0.00272 -0.00762 0.00343
Sb10 -0.00002 -0.00201 -0.00429
Sb11 0.00127 -0.00071 -0.00277
Sb12 -0.00055 -0.00340 -0.01654
Hg1 0.00083 0.00126 -0.00196
Hg2 -0.00087 0.00136 -0.00001
Hg3 0.00022 -0.00033 0.00062
Hg4 -0.00079 0.00020 -0.00137
Tl1 0.00681 -0.00096 0.00490
Tl2 0.00013 0.00019 -0.00267

K3 moved by 0.01500 0.00000 0.00000; energy -197997.698824
O1 0.00015 0.00064 -0.00083
O2 0.00000 -0.00054 0.00148
O3 -0.00158 -0.00055 -0.00111
O4 0.00064 -0.00050 0.00075
O5 -0.00048 0.00021 -0.00047
O6 -0.00299 -0.00060 0.00142
O7 0.00021 -0.00023 0.00036
O8 0.00052 -0.00054 0.00161
O9 -0.00023 0.00069 -0.00008
O10 -0.00048 0.00093 0.00152
O11 0.00100 0.00020 0.00007
O12 -0.00078 -0.00113 0.00094
O13 0.00500 0.00164 -0.00037
O14 0.00136 0.00058 -0.00041
O15 0.00109 -0.00149 -0.00028
O16 0.00027 0.00052 -0.00002
O17 -0.00016 -0.00092 -0.00060
O18 0.00170 0.00224 0.00097
O19 -0.00354 -0.00107 -0.00021
O20 -0.00326 0.00003 -0.00001
O21 0.00161 0.00062 0.00309
O22 0.01568 -0.00538 0.00528
O23 0.00948 0.00177 -0.00169
O24 0.00131 0.00018 -0.00302
O25 -0.00363 0.00008 0.00028
O26 -0.00549 0.00099 0.00069
O27 -0.00063 -0.00064 0.00304
O28 0.00471 -0.00195 -0.00095
O29 0.00972 0.00575 0.00137
O30 -0.00084 0.00062 -0.00211
O31 0.00439 -0.00195 -0.00122
O32 0.00173 0.00040 -0.00038
O33 0.00138 -0.00240 -0.00076
O34 0.00017 0.00116 0.00163
O35 0.00004 0.00002 -0.00188
O36 0.00080 0.00110 0.00022
K1 0.00052 0.00067 -0.00057
K2 0.00045 0.00161 0.00081
K3 -0.07994 -0.00350 -0.00446
K4 0.00087 0.00678 0.00545
Ag1 -0.00086 -0.00011 -0.00007
Ag2 -0.00138 -0.00058 -0.00083
Sb1 -0.00008 -0.00031 0.00021
Sb2 0.00338 0.00130 -0.00113
Sb3 0.00054 -0.00103 -0.00188
Sb4 -0.00134 0.00046 0.00168
Sb5 -0.00223 0.00173 -0.00189
Sb6 -0.00471 0.00029 0.00142
Sb7 0.00114 -0.01002 0.00845
Sb8 0.00021 0.00542 -0.00617
Sb9 0.03869 -0.00033 0.00060
Sb10 0.00326 0.00019 -0.00185
Sb11 0.00074 -0.00778 0.00704
Sb12 0.00162 0.00972 -0.00673
Hg1 0.00087 -0.00029 -0.00045
Hg2 -0.00113 0.00133 -0.00005
Hg3 0.00092 0.00087 -0.00009
Hg4 -0.00202 0.00098 0.00006
Tl1 0.00098 -0.00574 -0.00522
Tl2 0.00066 -0.00214 -0.00268

K3 moved by -0.01500 0.00000 0.00000; energy -197997.698820
O1 -0.00013 0.00064 -0.00085
O2 0.00034 -0.00042 0.00146
O3 -0.00159 -0.00022 -0.00047
O4 -0.00004 -0.00071 0.00028
O5 -0.00046 0.00098 0.00041
O6 -0.00206 -0.00028 0.00098
O7 0.00060 -0.00024 -0.00006
O8 0.00105 -0.00070 0.00120
O9 0.00117 0.00055 0.00123
O10 -0.00030 0.00010 0.00014
O11 0.00060 0.00025 0.00040
O12 -0.00009 -0.00190 -0.00100
O13 -0.00552 0.00133 0.00019
O14 -0.00004 -0.00057 -0.00003
O15 -0.00058 0.00190 -0.00112
O16 -0.00007 0.00036 -0.00002
O17 -0.00013 -0.00111 -0.00074
O18 -0.00055 -0.00139 0.00133
O19 0.00155 -0.00120 -0.00009
O20 0.00319 0.00012 0.00052
O21 0.00224 0.00036 -0.00012
O22 -0.01574 0.00738 -0.00571
O23 -0.00616 -0.00436 0.00324
O24 0.00182 0.00041 0.00078
O25 0.00224 0.00025 0.00006
O26 0.00645 0.00057 -0.00038
O27 0.00039 0.00044 -0.00185
O28 -0.00444 0.00214 -0.00185
O29 -0.01143 -0.00657 -0.00052
O30 0.00086 -0.00006 0.00140
O31 -0.00427 -0.00112 -0.00169
O32 0.00002 0.00112 -0.00050
O33 -0.00086 0.00052 -0.00083
O34 0.00007 0.00120 0.00165
O35 -0.00051 0.00013 -0.00197
O36 -0.00071 -0.00120 0.00060
K1 -0.00064 0.00062 -0.00071
K2 -0.00016 -0.00091 -0.00167
K3 0.08079 0.00346 0.00572
K4 -0.00253 -0.00749 -0.00522
Ag1 0.00034 -0.00047 0.00000
Ag2 -0.00121 -0.00029 -0.00145
Sb1 0.00120 -0.00072 -0.00011
Sb2 -0.00062 0.00099 -0.00241
Sb3 0.00078 -0.00040 0.00056
Sb4 -0.00103 -0.00028 0.00020
Sb5 -0.00135 0.00254 -0.00130
Sb6 0.00228 -0.00003 0.00103
Sb7 0.00160 0.00655 -0.00833
Sb8 -0.00131 -0.00918 0.00951
Sb9 -0.04123 -0.00015 -0.00140
Sb10 -0.00490 0.00013 0.00036
Sb11 -0.00224 0.00960 -0.00483
Sb12 0.00196 -0.01040 0.00704
Hg1 0.00048 -0.00027 -0.00015
Hg2 -0.00087 0.00091 0.00095
Hg3 0.00069 0.00096 -0.00017
Hg4 0.00081 0.00093 0.00001
Tl1 0.00080 0.00385 0.00579
Tl2 -0.00057 0.00129 0.00050

K3 moved by -0.00003 0.01500 0.00000; energy -197997.698933
O1 0.00016 0.00077 -0.00131
O2 0.00025 -0.00044 0.00225
O3 -0.00154 -0.00008 -0.00123
O4 0.00013 -0.00089 -0.00048
O5 -0.00066 -0.00009 -0.00094
O6 -0.00163 0.00025 -0.00029
O7 0.00027 -0.00025 -0.00041
O8 0.00073 -0.00046 0.00253
O9 0.00011 0.00147 -0.00025
O10 -0.00041 -0.00030 0.00004
O11 0.00079 -0.00007 -0.00007
O12 -0.00019 -0.00085 -0.00071
O13 -0.00046 0.00591 -0.00312
O14 0.00058 -0.00183 -0.00013
O15 -0.00050 -0.00373 -0.00027
O16 0.00031 -0.00120 0.00184
O17 -0.00045 -0.00268 0.00137
O18 0.00145 -0.00355 0.00123
O19 -0.00091 -0.00211 0.00125
O20 0.00027 0.00297 -0.00064
O21 0.00089 0.00180 0.00341
O22 -0.00683 0.00786 -0.00483
O23 0.00432 0.00399 -0.00157
O24 0.00280 0.00161 0.00085
O25 -0.00082 -0.00120 0.00080
O26 0.00031 0.00402 -0.00059
O27 -0.00171 0.00101 0.00298
O28 -0.00361 0.00591 -0.00348
O29 0.00719 0.00937 -0.00119
O30 0.00152 0.00140 0.00166
O31 -0.00020 0.01107 -0.00826
O32 0.00106 -0.00215 -0.00146
O33 0.00033 -0.00483 -0.00154
O34 0.00009 -0.00096 0.00305
O35 -0.00007 -0.00210 -0.00056
O36 -0.00003 -0.00364 -0.00052
K1 -0.00004 0.00196 -0.00045
K2 0.00092 0.00161 0.00112
K3 -0.00328 -0.06543 0.02524
K4 0.00597 0.00547 0.00780
Ag1 -0.00010 -0.00171 -0.00113
Ag2 -0.00124 -0.00025 -0.00191
Sb1 0.00043 0.00256 0.00077
Sb2 0.00085 -0.00184 -0.00211
Sb3 0.00064 -0.00071 0.00125
Sb4 -0.00116 0.00001 0.00234
Sb5 -0.00142 0.00437 -0.00246
Sb6 -0.00142 0.01000 0.00211
Sb7 -0.00710 0.00533 -0.00975
Sb8 0.00756 0.00393 -0.00706
Sb9 -0.00066 -0.01625 0.00348
Sb10 -0.00059 -0.00394 -0.00147
Sb11 -0.00857 0.01025 -0.00477
Sb12 0.01013 0.01091 -0.00713
Hg1 0.00056 0.00036 -0.00045
Hg2 -0.00099 0.00139 -0.00063
Hg3 0.00076 0.00147 -0.00151
Hg4 -0.00061 -0.00052 -0.00361
Tl1 -0.00317 0.00407 0.00967
Tl2 -0.00098 0.00097 0.00120

K3 moved by 0.00003 -0.01500 0.00000; energy -197997.698928
O1 -0.00014 0.00052 -0.00037
O2 0.00009 -0.00052 0.00068
O3 -0.00162 -0.00069 -0.00036
O4 0.00047 -0.00031 0.00151
O5 -0.00030 0.00129 0.00087
O6 -0.00343 -0.00114 0.00269
O7 0.00054 -0.00022 0.00071
O8 0.00085 -0.00079 0.00028
O9 0.00082 -0.00021 0.00143
O10 -0.00038 0.00132 0.00163
O11 0.00081 0.00052 0.00055
O12 -0.00066 -0.00217 0.00067
O13 -0.00005 -0.00267 0.00251
O14 0.00073 0.00183 -0.00029
O15 0.00097 0.00414 -0.00110
O16 -0.00011 0.00208 -0.00187
O17 0.00016 0.00064 -0.00270
O18 -0.00026 0.00439 0.00109
O19 -0.00107 -0.00013 -0.00155
O20 -0.00035 -0.00284 0.00110
O21 0.00294 -0.00081 -0.00047
O22 0.00772 -0.00645 0.00474
O23 -0.00172 -0.00691 0.00333
O24 0.00035 -0.00101 -0.00312
O25 -0.00056 0.00150 -0.00045
O26 0.00064 -0.00245 0.00097
O27 0.00151 -0.00124 -0.00178
O28 0.00346 -0.00549 0.00072
O29 -0.00842 -0.00978 0.00211
O30 -0.00153 -0.00088 -0.00235
O31 0.00037 -0.01495 0.00611
O32 0.00069 0.00366 0.00055
O33 0.00023 0.00296 -0.00006
O34 0.00015 0.00332 0.00023
O35 -0.00039 0.00225 -0.00330
O36 0.00009 0.00355 0.00133
K1 -0.00008 -0.00066 -0.00083
K2 -0.00066 -0.00090 -0.00200
K3 0.00338 0.06639 -0.02515
K4 -0.00741 -0.00617 -0.00745
Ag1 -0.00042 0.00113 0.00105
Ag2 -0.00135 -0.00062 -0.00037
Sb1 0.00069 -0.00359 -0.00063
Sb2 0.00190 0.00412 -0.00136
Sb3 0.00068 -0.00074 -0.00257
Sb4 -0.00121 0.00016 -0.00046
Sb5 -0.00215 -0.00009 -0.00075
Sb6 -0.00101 -0.00971 0.00032
Sb7 0.00969 -0.00887 0.00978
Sb8 -0.00852 -0.00778 0.01036
Sb9 -0.00173 0.01587 -0.00415
Sb10 -0.00105 0.00429 -0.00014
Sb11 0.00729 -0.00841 0.00704
Sb12 -0.00681 -0.01162 0.00754
Hg1 0.00079 -0.00092 -0.00016
Hg2 -0.00101 0.00086 0.00153
Hg3 0.00086 0.00037 0.00126
Hg4 -0.00061 0.00244 0.00373
Tl1 0.00511 -0.00599 -0.00927
Tl2 0.00103 -0.00186 -0.00337

K3 moved by -0.00431 -0.00611 0.01300; energy -197997.698950
O1 -0.00006 0.00009 -0.00147
O2 0.00021 -0.00035 -0.00056
O3 -0.00166 -0.00125 -0.00169
O4 0.00035 -0.00075 0.00028
O5 -0.00052 0.00067 -0.00031
O6 -0.00250 -0.00098 0.00030
O7 0.00051 -0.00082 -0.00053
O8 0.00083 -0.00054 -0.00103
O9 0.00047 -0.00038 -0.00039
O10 -0.00021 0.00015 -0.00057
O11 0.00054 0.00032 -0.00044
O12 0.00012 -0.00281 -0.00177
O13 -0.00166 -0.00464 0.00796
O14 0.00018 -0.00010 0.00003
O15 0.00055 0.00387 0.00052
O16 -0.00054 0.00242 -0.00233
O17 0.00055 0.00093 -0.00316
O18 -0.00039 0.00319 0.00261
O19 -0.00036 0.00012 -0.00135
O20 0.00068 -0.00175 0.00122
O21 0.00323 0.00000 -0.00129
O22 0.00266 -0.00374 0.00439
O23 -0.00359 -0.00648 0.00618
O24 0.00002 -0.00007 -0.00298
O25 0.00031 0.00123 0.00015
O26 0.00245 -0.00124 0.00227
O27 0.00190 0.00047 -0.00261
O28 -0.00164 -0.00203 0.00246
O29 -0.00456 -0.00653 0.00357
O30 -0.00142 0.00035 -0.00182
O31 -0.00081 -0.01566 0.00800
O32 0.00067 0.00158 0.00079
O33 -0.00011 0.00216 0.00094
O34 -0.00022 0.00331 0.00017
O35 -0.00018 0.00223 -0.00347
O36 -0.00019 0.00204 0.00256
K1 -0.00030 -0.00007 -0.00116
K2 0.00027 0.00053 -0.00133
K3 0.01997 0.04992 -0.04295
K4 -0.00011 0.00123 -0.00367
Ag1 -0.00017 0.00110 0.00251
Ag2 -0.00136 -0.00091 0.00008
Sb1 0.00086 -0.00219 0.00109
Sb2 0.00120 0.00296 0.00078
Sb3 0.00063 0.00094 0.00212
Sb4 -0.00111 0.00164 0.00293
Sb5 -0.00160 0.00117 0.00087
Sb6 0.00002 -0.00580 -0.00206
Sb7 0.01175 -0.01034 0.00517
Sb8 -0.01072 -0.01332 0.01053
Sb9 -0.01253 0.01076 -0.01094
Sb10 -0.00254 0.00238 0.00234
Sb11 0.00718 -0.00662 0.00081
Sb12 -0.00701 -0.01509 0.00446
Hg1 0.00096 -0.00066 0.00050
Hg2 -0.00092 0.00024 0.00250
Hg3 0.00077 0.00048 0.00194
Hg4 -0.00002 0.00086 0.00606
Tl1 -0.00064 0.00514 0.00306
Tl2 -0.00015 0.00061 -0.00232

K3 moved by 0.00431 0.00611 -0.01300; energy -197997.698944
O1 0.00008 0.00119 -0.00021
O2 0.00013 -0.00060 0.00351
O3 -0.00150 0.00049 0.00010
O4 0.00025 -0.00046 0.00077
O5 -0.00043 0.00053 0.00026
O6 -0.00256 0.00010 0.00208
O7 0.00031 0.00035 0.00083
O8 0.00075 -0.00071 0.00384
O9 0.00046 0.00163 0.00156
O10 -0.00057 0.00087 0.00223
O11 0.00106 0.00012 0.00091
O12 -0.00096 -0.00023 0.00172
O13 0.00119 0.00842 -0.00914
O14 0.00114 0.00011 -0.00048
O15 -0.00006 -0.00347 -0.00193
O16 0.00074 -0.00155 0.00230
O17 -0.00083 -0.00297 0.00182
O18 0.00157 -0.00233 -0.00033
O19 -0.00164 -0.00238 0.00103
O20 -0.00078 0.00189 -0.00078
O21 0.00059 0.00098 0.00426
O22 -0.00147 0.00509 -0.00434
O23 0.00648 0.00375 -0.00448
O24 0.00314 0.00067 0.00071
O25 -0.00169 -0.00091 0.00020
O26 -0.00148 0.00281 -0.00187
O27 -0.00207 -0.00067 0.00379
O28 0.00119 0.00262 -0.00525
O29 0.00354 0.00614 -0.00274
O30 0.00141 0.00019 0.00113
O31 0.00103 0.01144 -0.01015
O32 0.00108 -0.00005 -0.00167
O33 0.00065 -0.00405 -0.00253
O34 0.00046 -0.00095 0.00312
O35 -0.00029 -0.00206 -0.00038
O36 0.00026 -0.00215 -0.00174
K1 0.00018 0.00136 -0.00012
K2 0.00002 0.00019 0.00049
K3 -0.02026 -0.04949 0.04385
K4 -0.00155 -0.00210 0.00379
Ag1 -0.00036 -0.00171 -0.00263
Ag2 -0.00124 0.00004 -0.00236
Sb1 0.00026 0.00114 -0.00100
Sb2 0.00156 -0.00071 -0.00426
Sb3 0.00069 -0.00237 -0.00344
Sb4 -0.00125 -0.00146 -0.00106
Sb5 -0.00198 0.00313 -0.00406
Sb6 -0.00246 0.00607 0.00452
Sb7 -0.00919 0.00687 -0.00500
Sb8 0.00984 0.00968 -0.00725
Sb9 0.01020 -0.01116 0.01026
Sb10 0.00086 -0.00200 -0.00393
Sb11 -0.00855 0.00848 0.00132
Sb12 0.01038 0.01425 -0.00419
Hg1 0.00039 0.00009 -0.00111
Hg2 -0.00108 0.00201 -0.00161
Hg3 0.00085 0.00136 -0.00218
Hg4 -0.00118 0.00103 -0.00588
Tl1 0.00248 -0.00707 -0.00246
Tl2 0.00022 -0.00150 0.00011

K4 moved by 0.01500 0.00000 0.00000; energy -197997.699082
O1 0.00050 0.00030 0.00036
O2 0.00020 -0.00044 0.00176
O3 -0.00151 -0.00029 -0.00047
O4 -0.00252 -0.00045 0.00093
O5 0.00205 0.00068 0.00280
O6 -0.00258 -0.00031 0.00145
O7 -0.00010 -0.00093 -0.00030
O8 0.00054 -0.00035 0.00084
O9 0.00453 -0.00403 0.00633
O10 -0.00051 0.00052 0.00065
O11 0.00080 0.00038 -0.00044
O12 -0.00304 -0.00219 -0.00090
O13 0.00008 0.00126 -0.00120
O14 0.00063 0.00017 -0.00063
O15 0.00279 -0.00043 -0.00322
O16 0.00003 0.00057 -0.00033
O17 -0.00008 -0.00093 -0.00117
O18 -0.00149 0.00052 0.00024
O19 -0.00123 -0.00160 0.00032
O20 -0.00019 0.00028 0.00079
O21 0.00199 0.00058 0.00214
O22 -0.00181 0.00004 0.00101
O23 0.00484 -0.00425 -0.00159
O24 0.00145 0.00032 -0.00095
O25 -0.00088 0.00026 0.00015
O26 0.00522 -0.00312 0.00020
O27 -0.00130 0.00099 0.00033
O28 0.00105 0.00180 -0.00105
O29 -0.00184 0.00091 0.00068
O30 0.00113 0.00195 -0.00065
O31 0.00026 -0.00188 -0.00108
O32 0.00773 -0.01237 0.00009
O33 -0.00065 0.00011 -0.00093
O34 0.00114 0.00221 0.00187
O35 -0.00117 0.00107 -0.00175
O36 0.00104 0.00104 0.00024
K1 0.00025 0.00153 -0.00133
K2 0.00021 0.00030 -0.00043
K3 0.00173 0.00664 0.00471
K4 -0.04490 0.02680 -0.00983
Ag1 -0.00029 -0.00018 0.00008
Ag2 -0.00142 -0.00056 -0.00107
Sb1 0.00133 -0.00743 -0.00630
Sb2 0.00153 0.00100 -0.00248
Sb3 0.00281 -0.00004 -0.00177
Sb4 -0.00486 0.00230 0.00330
Sb5 -0.00154 0.00193 -0.00077
Sb6 -0.00036 -0.00619 0.00724
Sb7 0.00321 -0.00094 0.00091
Sb8 -0.00377 0.00042 0.00023
Sb9 0.00286 -0.00635 -0.00759
Sb10 0.00434 -0.00685 0.00680
Sb11 -0.00226 -0.00098 0.00099
Sb12 0.00312 -0.00163 0.00010
Hg1 0.00044 0.00013 0.00015
Hg2 -0.00088 0.00098 0.00042
Hg3 0.00077 0.00099 -0.00034
Hg4 -0.00083 0.00145 -0.00029
Tl1 0.00076 -0.00114 0.00025
Tl2 0.02069 0.00544 0.00048

K4 moved by -0.01500 0.00000 0.00000; energy -197997.699110
O1 -0.00050 0.00098 -0.00204
O2 0.00014 -0.00052 0.00118
O3 -0.00165 -0.00047 -0.00111
O4 0.00313 -0.00078 0.00009
O5 -0.00302 0.00048 -0.00292
O6 -0.00248 -0.00058 0.00095
O7 0.00094 0.00046 0.00059
O8 0.00104 -0.00090 0.00198
O9 -0.00365 0.00521 -0.00510
O10 -0.00027 0.00051 0.00101
O11 0.00080 0.00007 0.00092
O12 0.00220 -0.00082 0.00083
O13 -0.00061 0.00176 0.00096
O14 0.00068 -0.00015 0.00018
O15 -0.00231 0.00083 0.00187
O16 0.00017 0.00030 0.00031
O17 -0.00021 -0.00111 -0.00017
O18 0.00266 0.00032 0.00207
O19 -0.00075 -0.00067 -0.00061
O20 0.00012 -0.00014 -0.00033
O21 0.00185 0.00040 0.00080
O22 0.00296 0.00133 -0.00096
O23 -0.00240 0.00123 0.00341
O24 0.00170 0.00028 -0.00131
O25 -0.00050 0.00006 0.00019
O26 -0.00381 0.00429 0.00016
O27 0.00108 -0.00120 0.00088
O28 -0.00141 -0.00123 -0.00175
O29 0.00106 -0.00107 0.00017
O30 -0.00111 -0.00141 -0.00004
O31 -0.00014 -0.00126 -0.00178
O32 -0.00623 0.01452 -0.00099
O33 0.00118 -0.00199 -0.00067
O34 -0.00091 0.00016 0.00141
O35 0.00071 -0.00091 -0.00210
O36 -0.00096 -0.00114 0.00057
K1 -0.00038 -0.00023 0.00004
K2 0.00007 0.00042 -0.00043
K3 -0.00166 -0.00675 -0.00438
K4 0.04261 -0.02763 0.01007
Ag1 -0.00024 -0.00040 -0.00017
Ag2 -0.00118 -0.00031 -0.00121
Sb1 -0.00014 0.00643 0.00642
Sb2 0.00122 0.00128 -0.00101
Sb3 -0.00148 -0.00140 0.00050
Sb4 0.00247 -0.00212 -0.00151
Sb5 -0.00204 0.00235 -0.00242
Sb6 -0.00201 0.00648 -0.00481
Sb7 -0.00052 -0.00258 -0.00081
Sb8 0.00270 -0.00424 0.00322
Sb9 -0.00529 0.00587 0.00684
Sb10 -0.00601 0.00710 -0.00832
Sb11 0.00082 0.00286 0.00119
Sb12 0.00038 0.00100 0.00018
Hg1 0.00090 -0.00069 -0.00075
Hg2 -0.00111 0.00127 0.00048
Hg3 0.00084 0.00085 0.00008
Hg4 -0.00037 0.00046 0.00040
Tl1 0.00108 -0.00073 0.00033
Tl2 -0.02012 -0.00615 -0.00264

K4 moved by -0.00003 0.01500 0.00000; energy -197997.698942
O1 -0.00039 0.00213 -0.00040
O2 0.00039 -0.00123 0.00004
O3 -0.00134 -0.00055 -0.00211
O4 0.00238 0.00055 -0.00197
O5 -0.00257 0.00816 0.00410
O6 -0.00255 -0.00035 0.00042
O7 0.00040 0.00136 -0.00017
O8 0.00127 -0.00153 0.00284
O9 -0.00474 0.00770 -0.00655
O10 -0.00051 0.00044 0.00116
O11 0.00111 0.00007 0.00147
O12 0.00073 0.00049 0.00118
O13 -0.00029 0.00323 -0.00057
O14 0.00092 -0.00091 0.00142
O15 -0.00131 0.00661 -0.00176
O16 0.00020 0.00032 0.00079
O17 -0.00023 -0.00126 0.00097
O18 0.00245 0.00178 0.00349
O19 -0.00121 -0.00003 0.00038
O20 0.00019 -0.00022 -0.00132
O21 0.00187 0.00041 0.00007
O22 0.00141 0.00291 -0.00150
O23 -0.00197 0.00447 0.00390
O24 0.00155 0.00021 -0.00171
O25 -0.00084 -0.00173 0.00011
O26 -0.00006 0.00440 0.00009
O27 0.00084 -0.00178 0.00120
O28 -0.00008 -0.00342 -0.00256
O29 -0.00002 -0.00225 0.00029
O30 -0.00030 -0.00336 0.00080
O31 -0.00042 -0.00440 -0.00121
O32 -0.01028 0.01829 -0.00115
O33 0.00141 -0.00340 -0.00085
O34 -0.00098 -0.00260 0.00105
O35 0.00103 -0.00230 -0.00196
O36 -0.00081 -0.00389 0.00074
K1 0.00132 0.00199 -0.00195
K2 0.00008 0.00075 -0.00043
K3 0.00707 0.00577 0.00714
K4 0.02686 -0.06409 -0.00347
Ag1 -0.00020 -0.00018 0.00016
Ag2 -0.00111 0.00017 -0.00123
Sb1 -0.00629 0.01101 0.01124
Sb2 0.00092 0.00119 0.00041
Sb3 0.00045 -0.00385 0.00007
Sb4 0.00028 -0.00819 0.00121
Sb5 -0.00229 0.00248 -0.00368
Sb6 -0.00768 0.01068 -0.00948
Sb7 0.00079 -0.00486 -0.00050
Sb8 0.00137 -0.00935 0.00051
Sb9 -0.00714 0.00454 0.00810
Sb10 -0.00894 0.00645 -0.00949
Sb11 -0.00019 0.01004 0.00115
Sb12 0.00204 0.00485 -0.00005
Hg1 0.00250 0.00121 0.00099
Hg2 -0.00078 0.00201 0.00052
Hg3 0.00089 0.00100 -0.00088
Hg4 0.00055 0.00258 -0.00136
Tl1 0.00125 -0.00006 0.00085
Tl2 0.00101 -0.00446 -0.00057

K4 moved by 0.00003 -0.01500 0.00000; energy -197997.698960
O1 0.00041 -0.00085 -0.00127
O2 -0.00004 0.00028 0.00289
O3 -0.00182 -0.00022 0.00053
O4 -0.00176 -0.00173 0.00302
O5 0.00160 -0.00673 -0.00379
O6 -0.00251 -0.00054 0.00199
O7 0.00042 -0.00182 0.00048
O8 0.00030 0.00027 -0.00003
O9 0.00579 -0.00648 0.00798
O10 -0.00027 0.00059 0.00051
O11 0.00050 0.00037 -0.00099
O12 -0.00159 -0.00353 -0.00122
O13 -0.00022 -0.00021 0.00032
O14 0.00040 0.00093 -0.00187
O15 0.00176 -0.00603 0.00012
O16 0.00001 0.00055 -0.00083
O17 -0.00006 -0.00078 -0.00231
O18 -0.00128 -0.00090 -0.00120
O19 -0.00078 -0.00222 -0.00068
O20 -0.00027 0.00035 0.00178
O21 0.00197 0.00057 0.00287
O22 -0.00026 -0.00156 0.00153
O23 0.00451 -0.00747 -0.00222
O24 0.00159 0.00039 -0.00055
O25 -0.00056 0.00205 0.00023
O26 0.00129 -0.00302 0.00028
O27 -0.00105 0.00156 0.00000
O28 -0.00032 0.00401 -0.00020
O29 -0.00076 0.00207 0.00057
O30 0.00029 0.00392 -0.00152
O31 0.00057 0.00126 -0.00166
O32 0.01115 -0.01576 0.00022
O33 -0.00087 0.00153 -0.00074
O34 0.00121 0.00495 0.00220
O35 -0.00149 0.00248 -0.00190
O36 0.00089 0.00377 0.00010
K1 -0.00142 -0.00071 0.00065
K2 0.00021 -0.00004 -0.00043
K3 -0.00719 -0.00587 -0.00691
K4 -0.02774 0.06210 0.00362
Ag1 -0.00033 -0.00040 -0.00025
Ag2 -0.00148 -0.00104 -0.00104
Sb1 0.00727 -0.01196 -0.01096
Sb2 0.00183 0.00109 -0.00389
Sb3 0.00088 0.00241 -0.00142
Sb4 -0.00265 0.00835 0.00058
Sb5 -0.00130 0.00180 0.00048
Sb6 0.00513 -0.01036 0.01177
Sb7 0.00190 0.00134 0.00067
Sb8 -0.00243 0.00550 0.00296
Sb9 0.00481 -0.00490 -0.00887
Sb10 0.00740 -0.00607 0.00799
Sb11 -0.00123 -0.00817 0.00102
Sb12 0.00145 -0.00548 0.00033
Hg1 -0.00114 -0.00178 -0.00158
Hg2 -0.00122 0.00024 0.00039
Hg3 0.00073 0.00084 0.00063
Hg4 -0.00178 -0.00067 0.00149
Tl1 0.00059 -0.00181 -0.00029
Tl2 -0.00098 0.00352 -0.00162

K4 moved by -0.00431 -0.00611 0.01300; energy -197997.698982
O1 0.00233 0.00044 -0.00444
O2 0.00058 -0.00127 0.00022
O3 -0.00130 -0.00178 -0.00265
O4 0.00238 -0.00247 0.00240
O5 -0.00013 -0.00066 0.00553
O6 -0.00255 -0.00167 -0.00031
O7 -0.00144 -0.00155 -0.00123
O8 0.00003 0.00098 -0.00096
O9 0.00755 -0.00719 0.02020
O10 0.00021 0.00137 -0.00091
O11 -0.00011 0.00148 -0.00250
O12 -0.00049 -0.00163 0.00032
O13 -0.00237 0.00040 -0.00276
O14 -0.00006 0.00165 -0.00319
O15 -0.00109 -0.00251 0.00490
O16 0.00023 0.00149 -0.00201
O17 -0.00034 0.00008 -0.00423
O18 -0.00149 0.00084 0.00075
O19 0.00075 -0.00057 -0.00296
O20 0.00043 -0.00119 -0.00172
O21 0.00228 -0.00045 -0.00107
O22 0.00125 -0.00033 0.00041
O23 -0.00068 -0.00114 0.01058
O24 0.00119 -0.00059 -0.00263
O25 -0.00061 0.00092 0.00114
O26 -0.00074 0.00063 0.00675
O27 -0.00038 0.00058 0.00129
O28 -0.00041 -0.00048 0.00007
O29 -0.00045 -0.00018 0.00114
O30 -0.00004 0.00307 0.00061
O31 0.00033 -0.00049 -0.00029
O32 0.00306 -0.00241 0.00497
O33 0.00004 0.00019 -0.00006
O34 0.00042 0.00103 0.00327
O35 -0.00041 0.00062 -0.00102
O36 0.00001 0.00259 0.00149
K1 -0.00181 -0.00157 0.00018
K2 0.00014 0.00021 0.00021
K3 0.00127 0.00235 -0.00303
K4 -0.00842 0.01446 -0.06463
Ag1 -0.00015 0.00062 0.00084
Ag2 -0.00127 -0.00074 -0.00052
Sb1 -0.00256 0.00545 -0.00465
Sb2 0.00066 0.00315 0.00151
Sb3 -0.00151 0.00110 0.00243
Sb4 0.00173 0.00460 0.01876
Sb5 -0.00083 -0.00003 0.00314
Sb6 0.00733 -0.01205 0.00283
Sb7 0.00239 -0.00140 0.00387
Sb8 -0.00232 -0.00019 0.02029
Sb9 -0.00618 0.00734 -0.00331
Sb10 0.00792 -0.00850 -0.00184
Sb11 -0.00045 -0.00215 -0.00324
Sb12 0.00111 -0.00189 -0.00201
Hg1 0.00194 0.00140 -0.00092
Hg2 -0.00070 0.00084 0.00150
Hg3 0.00061 -0.00006 0.00199
Hg4 -0.00192 -0.00167 0.00068
Tl1 0.00088 -0.00091 0.00137
Tl2 -0.00584 -0.00015 -0.00659

K4 moved by 0.00431 0.00611 -0.01300; energy -197997.698966
O1 -0.00228 0.00083 0.00271
O2 -0.00024 0.00032 0.00273
O3 -0.00187 0.00100 0.00107
O4 -0.00178 0.00125 -0.00133
O5 -0.00076 0.00198 -0.00541
O6 -0.00251 0.00077 0.00271
O7 0.00225 0.00106 0.00153
O8 0.00155 -0.00222 0.00378
O9 -0.00600 0.00788 -0.01784
O10 -0.00099 -0.00034 0.00257
O11 0.00170 -0.00103 0.00297
O12 -0.00035 -0.00140 -0.00035
O13 0.00188 0.00264 0.00252
O14 0.00138 -0.00163 0.00274
O15 0.00155 0.00342 -0.00714
O16 -0.00003 -0.00061 0.00198
O17 0.00005 -0.00212 0.00290
O18 0.00267 0.00003 0.00152
O19 -0.00275 -0.00169 0.00267
O20 -0.00051 0.00132 0.00217
O21 0.00155 0.00143 0.00402
O22 -0.00013 0.00170 -0.00040
O23 0.00330 -0.00209 -0.00928
O24 0.00196 0.00119 0.00037
O25 -0.00078 -0.00060 -0.00080
O26 0.00164 0.00098 -0.00635
O27 0.00017 -0.00080 -0.00007
O28 0.00003 0.00104 -0.00288
O29 -0.00033 0.00000 -0.00028
O30 0.00003 -0.00251 -0.00128
O31 -0.00020 -0.00266 -0.00256
O32 -0.00129 0.00387 -0.00585
O33 0.00049 -0.00207 -0.00154
O34 -0.00017 0.00136 0.00002
O35 -0.00006 -0.00044 -0.00283
O36 0.00007 -0.00271 -0.00069
K1 0.00172 0.00289 -0.00147
K2 0.00014 0.00051 -0.00106
K3 -0.00118 -0.00228 0.00348
K4 0.00587 -0.01512 0.06478
Ag1 -0.00037 -0.00121 -0.00093
Ag2 -0.00132 -0.00013 -0.00177
Sb1 0.00372 -0.00654 0.00465
Sb2 0.00210 -0.00087 -0.00500
Sb3 0.00278 -0.00251 -0.00376
Sb4 -0.00399 -0.00432 -0.01666
Sb5 -0.00275 0.00430 -0.00634
Sb6 -0.00986 0.01240 -0.00033
Sb7 0.00030 -0.00213 -0.00370
Sb8 0.00128 -0.00367 -0.01716
Sb9 0.00377 -0.00777 0.00267
Sb10 -0.00951 0.00882 0.00023
Sb11 -0.00098 0.00403 0.00541
Sb12 0.00239 0.00125 0.00228
Hg1 -0.00059 -0.00197 0.00031
Hg2 -0.00131 0.00140 -0.00061
Hg3 0.00101 0.00189 -0.00224
Hg4 0.00069 0.00354 -0.00058
Tl1 0.00096 -0.00095 -0.00079
Tl2 0.00594 -0.00074 0.00444

Ag1 moved by 0.01500 0.00000 0.00000; energy -197997.699038
O1 -0.00377 -0.00007 -0.00137
O2 -0.00359 -0.00004 0.00000
O3 0.00240 0.00128 -0.00388
O4 -0.00014 -0.00078 0.00175
O5 0.00028 0.00183 -0.00216
O6 -0.00687 0.00174 0.00145
O7 0.00467 0.00024 0.00027
O8 0.00162 -0.00141 0.00111
O9 0.00077 0.00060 0.00050
O10 0.00011 0.00171 0.00114
O11 0.00241 -0.00178 0.00025
O12 -0.00066 -0.00162 -0.00003
O13 0.00598 0.00159 0.00013
O14 0.00143 0.00092 0.00006
O15 0.00021 0.00037 -0.00074
O16 0.00148 0.00271 0.00006
O17 0.00052 -0.00280 -0.00089
O18 0.00092 0.00058 0.00132
O19 -0.00504 -0.00070 0.00003
O20 -0.00406 -0.00025 0.00130
O21 0.00346 0.00029 0.00452
O22 0.00005 0.00065 0.00250
O23 0.00050 -0.00137 -0.00054
O24 0.01319 -0.00369 -0.00454
O25 -0.00085 0.00011 0.00033
O26 0.00023 0.00068 0.00032
O27 -0.00032 -0.00047 0.00092
O28 -0.00081 0.00004 -0.00163
O29 -0.00033 -0.00040 0.00091
O30 0.00007 0.00018 -0.00041
O31 0.00015 -0.00167 -0.00154
O32 0.00079 0.00088 -0.00043
O33 0.00049 -0.00098 -0.00064
O34 0.00098 0.00122 0.00189
O35 -0.00049 0.00032 -0.00209
O36 0.00003 0.00028 0.00016
K1 0.00008 0.00062 -0.00075
K2 0.00017 0.00167 -0.00189
K3 -0.00058 0.00016 0.00017
K4 -0.00083 -0.00033 0.00024
Ag1 -0.05099 -0.00226 0.00089
Ag2 -0.00219 -0.00306 0.00279
Sb1 0.00196 -0.00068 0.00133
Sb2 0.04574 0.00062 -0.00164
Sb3 0.00151 -0.00729 -0.00669
Sb4 -0.00462 0.01014 0.01147
Sb5 -0.00541 0.00222 -0.00178
Sb6 -0.00173 -0.00033 0.00141
Sb7 -0.00076 -0.01406 -0.01173
Sb8 0.00006 0.00718 0.01072
Sb9 0.00138 0.00017 -0.00170
Sb10 -0.00107 0.00061 -0.00098
Sb11 -0.00066 0.00115 0.00145
Sb12 0.00177 -0.00019 -0.00039
Hg1 -0.00368 -0.00169 0.00089
Hg2 0.00047 0.01265 -0.01049
Hg3 0.00205 0.00085 -0.00002
Hg4 -0.00041 0.00102 0.00033
Tl1 0.00201 -0.00870 0.00779
Tl2 -0.00006 -0.00066 -0.00148

Ag1 moved by -0.01500 0.00000 0.00000; energy -197997.699037
O1 0.00378 0.00137 -0.00030
O2 0.00394 -0.00093 0.00303
O3 -0.00647 -0.00262 0.00219
O4 0.00076 -0.00043 -0.00067
O5 -0.00125 -0.00065 0.00213
O6 0.00202 -0.00266 0.00093
O7 -0.00387 -0.00069 0.00002
O8 -0.00005 0.00018 0.00171
O9 0.00015 0.00065 0.00067
O10 -0.00087 -0.00067 0.00052
O11 -0.00084 0.00224 0.00022
O12 -0.00017 -0.00140 -0.00001
O13 -0.00650 0.00150 -0.00035
O14 -0.00013 -0.00092 -0.00053
O15 0.00031 0.00006 -0.00066
O16 -0.00129 -0.00185 -0.00011
O17 -0.00078 0.00073 -0.00046
O18 0.00023 0.00029 0.00099
O19 0.00304 -0.00160 -0.00034
O20 0.00400 0.00041 -0.00091
O21 0.00098 0.00088 -0.00142
O22 0.00108 0.00069 -0.00250
O23 0.00197 -0.00161 0.00235
O24 -0.01144 0.00503 0.00261
O25 -0.00054 0.00022 0.00000
O26 0.00072 0.00089 0.00005
O27 0.00011 0.00026 0.00029
O28 0.00045 0.00055 -0.00117
O29 -0.00046 0.00024 -0.00007
O30 -0.00007 0.00037 -0.00027
O31 -0.00002 -0.00147 -0.00132
O32 0.00096 0.00063 -0.00044
O33 0.00005 -0.00090 -0.00095
O34 -0.00077 0.00114 0.00140
O35 0.00006 -0.00017 -0.00177
O36 0.00005 -0.00039 0.00067
K1 -0.00020 0.00067 -0.00053
K2 0.00012 -0.00097 0.00105
K3 0.00062 -0.00016 0.00020
K4 -0.00078 -0.00046 -0.00006
Ag1 0.05227 0.00113 -0.00140
Ag2 -0.00038 0.00225 -0.00514
Sb1 -0.00084 -0.00034 -0.00132
Sb2 -0.04320 0.00161 -0.00184
Sb3 -0.00029 0.00574 0.00526
Sb4 0.00235 -0.01005 -0.00970
Sb5 0.00183 0.00205 -0.00141
Sb6 -0.00070 0.00060 0.00103
Sb7 0.00361 0.01066 0.01203
Sb8 -0.00127 -0.01085 -0.00716
Sb9 -0.00379 -0.00058 0.00109
Sb10 -0.00057 -0.00028 -0.00060
Sb11 -0.00076 0.00072 0.00072
Sb12 0.00172 -0.00045 0.00068
Hg1 0.00510 0.00111 -0.00134
Hg2 -0.00256 -0.01018 0.01113
Hg3 -0.00044 0.00099 -0.00024
Hg4 -0.00081 0.00088 -0.00023
Tl1 -0.00024 0.00669 -0.00707
Tl2 0.00013 -0.00021 -0.00071

Ag1 moved by -0.00003 0.01500 0.00000; energy -197997.699126
O1 -0.00070 -0.00148 -0.00204
O2 -0.00011 0.00320 0.00225
O3 -0.00087 0.00595 0.00017
O4 0.00126 0.00123 -0.00209
O5 -0.00226 0.00257 -0.00297
O6 -0.00235 0.00145 0.00285
O7 0.00099 0.00107 -0.00200
O8 0.00096 -0.00203 0.00173
O9 0.00041 -0.00190 -0.00134
O10 -0.00052 -0.00296 0.00194
O11 0.00118 -0.00405 0.00158
O12 -0.00029 -0.00380 -0.00205
O13 -0.00073 0.00358 0.00445
O14 0.00036 -0.00264 0.00082
O15 0.00008 -0.00261 -0.00253
O16 0.00004 -0.00354 0.00195
O17 -0.00014 -0.00374 0.00197
O18 0.00092 -0.00224 -0.00088
O19 -0.00055 -0.00250 -0.00032
O20 0.00066 0.00336 0.00259
O21 0.00543 0.00387 0.00724
O22 0.00257 0.00233 -0.00232
O23 -0.00076 0.00047 -0.00091
O24 -0.00430 0.00719 0.00506
O25 -0.00043 -0.00011 0.00061
O26 0.00059 0.00087 -0.00154
O27 0.00003 -0.00098 0.00111
O28 0.00066 0.00084 0.00011
O29 -0.00021 0.00031 0.00084
O30 -0.00018 -0.00024 -0.00008
O31 -0.00021 -0.00141 -0.00118
O32 0.00080 0.00097 -0.00219
O33 0.00011 -0.00134 -0.00039
O34 0.00065 0.00181 0.00177
O35 -0.00127 0.00075 -0.00115
O36 0.00017 -0.00086 0.00097
K1 -0.00005 0.00117 -0.00053
K2 0.00064 0.00144 -0.00218
K3 0.00020 -0.00143 0.00121
K4 -0.00069 -0.00029 0.00123
Ag1 -0.00188 -0.03960 -0.01094
Ag2 -0.00207 0.00101 -0.00426
Sb1 0.00161 -0.00470 0.00216
Sb2 0.00237 -0.02119 -0.00878
Sb3 -0.00605 0.00653 0.00450
Sb4 0.00578 0.01155 0.00935
Sb5 -0.00155 0.01000 -0.00346
Sb6 -0.00108 0.00378 0.00178
Sb7 -0.01043 0.00993 0.00817
Sb8 0.01094 0.00628 0.00639
Sb9 -0.00206 -0.00454 0.00013
Sb10 -0.00122 0.00371 0.00071
Sb11 -0.00075 0.00126 0.00004
Sb12 0.00182 -0.00022 -0.00078
Hg1 -0.00057 -0.01068 0.00168
Hg2 0.00627 0.01324 -0.01105
Hg3 0.00058 0.00255 -0.00114
Hg4 -0.00058 0.00145 -0.00015
Tl1 -0.00327 0.00578 -0.00902
Tl2 0.00006 -0.00045 0.00088

Ag1 moved by 0.00003 -0.01500 0.00000; energy -197997.699136
O1 0.00072 0.00276 0.00035
O2 0.00045 -0.00417 0.00069
O3 -0.00264 -0.00692 -0.00185
O4 -0.00067 -0.00245 0.00315
O5 0.00132 -0.00140 0.00292
O6 -0.00267 -0.00240 -0.00049
O7 -0.00016 -0.00177 0.00210
O8 0.00061 0.00081 0.00109
O9 0.00052 0.00317 0.00253
O10 -0.00027 0.00400 -0.00029
O11 0.00042 0.00452 -0.00112
O12 -0.00056 0.00079 0.00202
O13 0.00024 -0.00020 -0.00419
O14 0.00095 0.00265 -0.00128
O15 0.00042 0.00303 0.00113
O16 0.00018 0.00441 -0.00198
O17 -0.00017 0.00173 -0.00329
O18 0.00024 0.00310 0.00317
O19 -0.00143 0.00025 0.00003
O20 -0.00074 -0.00324 -0.00212
O21 -0.00146 -0.00283 -0.00421
O22 -0.00142 -0.00097 0.00236
O23 0.00321 -0.00343 0.00276
O24 0.00711 -0.00652 -0.00719
O25 -0.00095 0.00044 -0.00028
O26 0.00037 0.00070 0.00192
O27 -0.00025 0.00077 0.00011
O28 -0.00104 -0.00027 -0.00290
O29 -0.00057 -0.00047 0.00002
O30 0.00018 0.00078 -0.00060
O31 0.00034 -0.00174 -0.00168
O32 0.00095 0.00054 0.00131
O33 0.00043 -0.00054 -0.00121
O34 -0.00043 0.00055 0.00150
O35 0.00081 -0.00059 -0.00271
O36 -0.00010 0.00075 -0.00015
K1 -0.00007 0.00012 -0.00075
K2 -0.00037 -0.00074 0.00134
K3 -0.00016 0.00142 -0.00081
K4 -0.00091 -0.00051 -0.00105
Ag1 0.00132 0.03869 0.01041
Ag2 -0.00058 -0.00184 0.00192
Sb1 -0.00049 0.00370 -0.00205
Sb2 0.00040 0.02354 0.00531
Sb3 0.00751 -0.00804 -0.00587
Sb4 -0.00832 -0.01148 -0.00758
Sb5 -0.00201 -0.00574 0.00027
Sb6 -0.00135 -0.00351 0.00067
Sb7 0.01294 -0.01335 -0.00789
Sb8 -0.01185 -0.01005 -0.00294
Sb9 -0.00035 0.00413 -0.00083
Sb10 -0.00043 -0.00340 -0.00230
Sb11 -0.00067 0.00062 0.00214
Sb12 0.00167 -0.00042 0.00106
Hg1 0.00192 0.01015 -0.00213
Hg2 -0.00785 -0.01054 0.01143
Hg3 0.00103 -0.00073 0.00088
Hg4 -0.00064 0.00045 0.00027
Tl1 0.00531 -0.00793 0.00993
Tl2 0.00002 -0.00043 -0.00307

Ag1 moved by -0.00431 -0.00611 0.01300; energy -197997.699151
O1 0.00118 0.00114 -0.00017
O2 0.00165 -0.00119 0.00372
O3 -0.00322 -0.00094 0.00165
O4 0.00082 -0.00118 0.00024
O5 -0.00035 0.00025 0.00148
O6 0.00004 -0.00138 0.00229
O7 -0.00147 0.00334 0.00088
O8 0.00007 0.00136 0.00268
O9 0.00014 0.00066 0.00044
O10 -0.00058 0.00068 0.00210
O11 0.00030 0.00104 0.00108
O12 -0.00019 -0.00146 -0.00005
O13 -0.00185 0.00170 0.00306
O14 0.00079 0.00111 -0.00025
O15 -0.00012 -0.00097 -0.00162
O16 0.00026 -0.00119 0.00157
O17 -0.00085 -0.00178 0.00081
O18 0.00105 -0.00065 -0.00006
O19 0.00007 -0.00171 0.00029
O20 0.00089 0.00010 -0.00021
O21 -0.00179 0.00084 -0.00010
O22 0.00169 0.00067 -0.00172
O23 0.00048 -0.00142 0.00042
O24 -0.00059 0.00232 -0.00044
O25 -0.00085 0.00118 -0.00165
O26 0.00034 0.00081 -0.00129
O27 0.00025 0.00114 -0.00069
O28 -0.00067 0.00092 -0.00332
O29 -0.00045 0.00086 -0.00097
O30 -0.00018 0.00083 -0.00105
O31 0.00030 -0.00104 -0.00229
O32 0.00108 0.00022 -0.00193
O33 0.00053 -0.00128 -0.00202
O34 -0.00168 0.00160 0.00058
O35 0.00159 -0.00018 -0.00380
O36 -0.00019 -0.00016 -0.00083
K1 -0.00003 0.00079 -0.00028
K2 -0.00038 -0.00078 0.00030
K3 0.00009 -0.00042 0.00192
K4 -0.00073 -0.00028 0.00059
Ag1 0.01600 0.00653 -0.03339
Ag2 0.00033 -0.00122 -0.00241
Sb1 -0.00045 0.00149 -0.00043
Sb2 -0.01203 0.00271 -0.00576
Sb3 -0.00111 0.00230 -0.00118
Sb4 0.00195 -0.00252 -0.00464
Sb5 -0.00102 0.00163 -0.00446
Sb6 -0.00152 0.00119 0.00355
Sb7 -0.00443 0.00630 0.00277
Sb8 0.00537 -0.00030 -0.00142
Sb9 -0.00143 -0.00112 0.00243
Sb10 -0.00036 -0.00126 0.00028
Sb11 -0.00006 -0.00057 0.00425
Sb12 0.00110 -0.00167 0.00361
Hg1 0.00733 0.00252 0.02606
Hg2 -0.01176 -0.01732 0.00782
Hg3 0.00065 0.00103 -0.00109
Hg4 -0.00083 0.00078 -0.00007
Tl1 0.00472 -0.00606 0.00283
Tl2 0.00012 -0.00002 -0.00011

Ag1 moved by 0.00431 0.00611 -0.01300; energy -197997.699136
O1 -0.00116 0.00013 -0.00151
O2 -0.00132 0.00023 -0.00081
O3 0.00007 0.00018 -0.00327
O4 -0.00022 -0.00002 0.00078
O5 -0.00064 0.00092 -0.00156
O6 -0.00510 0.00048 0.00012
O7 0.00227 -0.00387 -0.00054
O8 0.00151 -0.00260 0.00011
O9 0.00079 0.00058 0.00072
O10 -0.00020 0.00034 -0.00042
O11 0.00130 -0.00061 -0.00060
O12 -0.00066 -0.00157 0.00000
O13 0.00136 0.00136 -0.00331
O14 0.00054 -0.00107 -0.00018
O15 0.00060 0.00140 0.00023
O16 -0.00005 0.00208 -0.00160
O17 0.00055 -0.00023 -0.00213
O18 0.00012 0.00152 0.00236
O19 -0.00206 -0.00054 -0.00058
O20 -0.00096 0.00002 0.00070
O21 0.00565 0.00013 0.00316
O22 -0.00054 0.00068 0.00177
O23 0.00198 -0.00156 0.00144
O24 0.00374 -0.00168 -0.00187
O25 -0.00053 -0.00088 0.00201
O26 0.00061 0.00076 0.00167
O27 -0.00047 -0.00138 0.00191
O28 0.00028 -0.00036 0.00052
O29 -0.00032 -0.00103 0.00183
O30 0.00019 -0.00030 0.00035
O31 -0.00018 -0.00211 -0.00058
O32 0.00067 0.00131 0.00104
O33 0.00000 -0.00060 0.00044
O34 0.00194 0.00077 0.00268
O35 -0.00208 0.00035 -0.00005
O36 0.00027 0.00007 0.00164
K1 -0.00008 0.00049 -0.00100
K2 0.00065 0.00148 -0.00115
K3 -0.00005 0.00041 -0.00150
K4 -0.00088 -0.00051 -0.00041
Ag1 -0.01703 -0.00788 0.03533
Ag2 -0.00298 0.00038 0.00015
Sb1 0.00160 -0.00255 0.00058
Sb2 0.01477 -0.00035 0.00226
Sb3 0.00241 -0.00370 -0.00011
Sb4 -0.00428 0.00273 0.00651
Sb5 -0.00255 0.00263 0.00126
Sb6 -0.00091 -0.00094 -0.00111
Sb7 0.00707 -0.00982 -0.00270
Sb8 -0.00640 -0.00356 0.00474
Sb9 -0.00098 0.00073 -0.00314
Sb10 -0.00130 0.00162 -0.00184
Sb11 -0.00139 0.00246 -0.00206
Sb12 0.00241 0.00104 -0.00334
Hg1 -0.00627 -0.00319 -0.02831
Hg2 0.01042 0.02064 -0.00751
Hg3 0.00097 0.00079 0.00085
Hg4 -0.00038 0.00113 0.00019
Tl1 -0.00269 0.00393 -0.00211
Tl2 -0.00005 -0.00086 -0.00208

Ag2 moved by 0.01500 0.00000 0.00000; energy -197997.699092
O1 0.00011 0.00128 -0.00095
O2 0.00280 0.00317 0.00125
O3 -0.00010 -0.00240 -0.00051
O4 -0.00196 -0.00181 -0.00021
O5 0.00091 -0.00136 -0.00040
O6 -0.00438 -0.00203 0.00180
O7 0.00060 0.00115 -0.00060
O8 0.00039 0.00555 0.00115
O9 0.00157 -0.00073 0.00067
O10 -0.00202 -0.00033 0.00042
O11 0.00201 -0.00123 0.00018
O12 -0.00189 -0.00241 0.00031
O13 -0.00011 0.00233 0.00003
O14 0.00032 -0.00051 -0.00092
O15 0.00019 0.00022 -0.00087
O16 -0.00051 0.00146 -0.00361
O17 -0.00234 -0.00030 -0.00088
O18 0.00042 0.00034 0.00020
O19 -0.00082 -0.00023 -0.00099
O20 -0.00042 -0.00030 0.00119
O21 -0.00040 0.00170 0.00186
O22 0.00045 0.00059 0.00107
O23 0.00119 -0.00148 0.00111
O24 0.00217 0.00404 -0.00089
O25 -0.00046 0.00055 0.00045
O26 0.00028 0.00045 0.00089
O27 -0.00255 -0.00006 0.00113
O28 -0.00029 0.00011 -0.00051
O29 -0.00037 -0.00024 0.00076
O30 -0.00019 0.00102 0.00264
O31 -0.00001 -0.00091 -0.00058
O32 0.00043 0.00049 -0.00117
O33 0.00022 -0.00094 -0.00084
O34 0.00002 0.00334 -0.00091
O35 -0.00326 0.00107 -0.00201
O36 -0.00007 -0.00012 -0.00044
K1 -0.00018 0.00069 -0.00062
K2 0.00000 0.00060 -0.00055
K3 -0.00007 0.00005 0.00012
K4 -0.00092 -0.00021 0.00017
Ag1 -0.00118 -0.00105 0.00123
Ag2 -0.04316 0.00024 0.00667
Sb1 0.00486 0.00612 0.01033
Sb2 0.00573 0.00898 -0.01221
Sb3 0.00299 0.00061 -0.00030
Sb4 -0.00394 0.00279 0.00104
Sb5 0.00140 0.00845 0.00495
Sb6 -0.00055 0.00040 0.00238
Sb7 -0.00142 -0.00712 -0.00021
Sb8 -0.00001 -0.00282 0.00149
Sb9 -0.00071 0.00013 -0.00175
Sb10 0.00141 0.00576 -0.00728
Sb11 -0.00311 -0.00343 0.00131
Sb12 0.00224 -0.00076 -0.00015
Hg1 0.00127 -0.01541 -0.00882
Hg2 0.02839 -0.00260 0.00364
Hg3 0.00799 -0.00716 -0.00944
Hg4 0.00559 -0.00473 0.00903
Tl1 0.00120 -0.00071 0.00010
Tl2 0.00025 -0.00033 -0.00099

Ag2 moved by -0.01500 0.00000 0.00000; energy -197997.699135
O1 -0.00010 0.00000 -0.00073
O2 -0.00289 -0.00461 0.00166
O3 -0.00308 0.00163 -0.00110
O4 0.00257 0.00062 0.00126
O5 -0.00190 0.00254 0.00035
O6 -0.00068 0.00115 0.00059
O7 0.00023 -0.00162 0.00089
O8 0.00127 -0.00646 0.00167
O9 -0.00064 0.00199 0.00051
O10 0.00124 0.00135 0.00123
O11 -0.00040 0.00169 0.00028
O12 0.00104 -0.00063 -0.00034
O13 -0.00039 0.00070 -0.00026
O14 0.00101 0.00054 0.00048
O15 0.00030 0.00021 -0.00052
O16 0.00074 -0.00061 0.00348
O17 0.00205 -0.00171 -0.00045
O18 0.00074 0.00052 0.00211
O19 -0.00118 -0.00206 0.00075
O20 0.00033 0.00043 -0.00074
O21 0.00425 -0.00073 0.00106
O22 0.00069 0.00076 -0.00103
O23 0.00127 -0.00149 0.00074
O24 0.00100 -0.00348 -0.00142
O25 -0.00091 -0.00024 -0.00012
O26 0.00068 0.00113 -0.00050
O27 0.00235 -0.00014 0.00009
O28 -0.00009 0.00046 -0.00230
O29 -0.00041 0.00007 0.00010
O30 0.00022 -0.00047 -0.00330
O31 0.00012 -0.00226 -0.00235
O32 0.00132 0.00103 0.00030
O33 0.00032 -0.00094 -0.00074
O34 0.00021 -0.00101 0.00426
O35 0.00280 -0.00092 -0.00181
O36 0.00015 0.00002 0.00126
K1 0.00006 0.00060 -0.00067
K2 0.00028 0.00011 -0.00031
K3 0.00011 -0.00006 0.00027
K4 -0.00068 -0.00058 0.00001
Ag1 0.00063 0.00044 -0.00128
Ag2 0.03974 -0.00084 -0.00882
Sb1 -0.00371 -0.00724 -0.01040
Sb2 -0.00295 -0.00678 0.00892
Sb3 -0.00168 -0.00205 -0.00102
Sb4 0.00158 -0.00261 0.00084
Sb5 -0.00502 -0.00415 -0.00804
Sb6 -0.00189 -0.00013 0.00005
Sb7 0.00410 0.00360 0.00026
Sb8 -0.00103 -0.00099 0.00190
Sb9 -0.00171 -0.00054 0.00106
Sb10 -0.00311 -0.00542 0.00560
Sb11 0.00167 0.00534 0.00094
Sb12 0.00126 0.00015 0.00041
Hg1 0.00011 0.01440 0.00796
Hg2 -0.02869 0.00466 -0.00263
Hg3 -0.00666 0.00941 0.00956
Hg4 -0.00704 0.00694 -0.00926
Tl1 0.00063 -0.00116 0.00048
Tl2 -0.00018 -0.00055 -0.00122

Ag2 moved by -0.00003 0.01500 0.00000; energy -197997.699065
O1 0.00000 -0.00165 -0.00084
O2 0.00300 0.00037 0.00091
O3 -0.00006 -0.00403 -0.00094
O4 -0.00108 -0.00408 -0.00021
O5 0.00181 -0.00144 0.00018
O6 -0.00433 -0.00358 0.00181
O7 0.00025 -0.00251 0.00057
O8 0.00058 0.00161 0.00142
O9 0.00138 -0.00275 0.00069
O10 -0.00137 -0.00265 0.00031
O11 0.00176 -0.00344 0.00022
O12 -0.00146 -0.00458 0.00057
O13 0.00030 0.00365 0.00021
O14 0.00019 -0.00122 -0.00208
O15 0.00041 0.00018 -0.00152
O16 0.00520 0.00597 0.00269
O17 -0.00065 0.00134 -0.00378
O18 0.00039 0.00045 -0.00076
O19 -0.00085 0.00142 -0.00113
O20 -0.00063 -0.00082 0.00218
O21 -0.00017 0.00283 0.00408
O22 0.00030 0.00067 0.00172
O23 0.00126 -0.00138 0.00158
O24 0.00613 0.00525 -0.00332
O25 -0.00063 0.00194 -0.00003
O26 0.00000 -0.00035 0.00205
O27 -0.00040 0.00223 0.00342
O28 -0.00043 0.00023 0.00044
O29 -0.00019 -0.00027 0.00133
O30 0.00377 0.00366 -0.00013
O31 0.00058 0.00044 -0.00047
O32 0.00062 0.00013 -0.00215
O33 0.00038 -0.00098 -0.00153
O34 0.00528 0.00416 0.00336
O35 -0.00122 0.00251 -0.00519
O36 -0.00020 -0.00009 -0.00073
K1 -0.00017 0.00081 -0.00019
K2 0.00000 0.00109 -0.00038
K3 -0.00013 0.00018 -0.00031
K4 -0.00092 0.00021 -0.00002
Ag1 -0.00288 0.00110 -0.00115
Ag2 -0.00056 -0.04737 -0.00974
Sb1 0.00480 0.00757 0.01222
Sb2 0.00909 0.01175 -0.01373
Sb3 0.00140 0.00616 -0.00088
Sb4 -0.00212 0.00810 0.00145
Sb5 0.00360 0.01173 0.00865
Sb6 -0.00070 0.00059 0.00407
Sb7 -0.00127 -0.01354 0.00013
Sb8 -0.00019 -0.00633 0.00221
Sb9 -0.00045 0.00036 -0.00349
Sb10 0.00385 0.00873 -0.01088
Sb11 -0.00237 -0.00809 -0.00023
Sb12 0.00207 -0.00458 -0.00005
Hg1 -0.01252 0.01774 0.00815
Hg2 0.00012 -0.01062 -0.00054
Hg3 -0.01169 0.00651 0.00880
Hg4 -0.01067 0.00403 -0.00828
Tl1 0.00133 0.00014 -0.00009
Tl2 0.00045 0.00050 -0.00071

Ag2 moved by 0.00003 -0.01500 0.00000; energy -197997.699075
O1 0.00002 0.00293 -0.00083
O2 -0.00308 -0.00163 0.00202
O3 -0.00311 0.00326 -0.00065
O4 0.00168 0.00288 0.00125
O5 -0.00280 0.00260 -0.00024
O6 -0.00073 0.00269 0.00059
O7 0.00057 0.00201 -0.00027
O8 0.00125 -0.00260 0.00139
O9 -0.00044 0.00398 0.00049
O10 0.00058 0.00366 0.00135
O11 -0.00015 0.00387 0.00025
O12 0.00061 0.00154 -0.00061
O13 -0.00081 -0.00063 -0.00045
O14 0.00113 0.00124 0.00162
O15 0.00009 0.00025 0.00012
O16 -0.00487 -0.00499 -0.00246
O17 0.00035 -0.00335 0.00243
O18 0.00078 0.00041 0.00306
O19 -0.00114 -0.00368 0.00084
O20 0.00055 0.00095 -0.00172
O21 0.00402 -0.00186 -0.00112
O22 0.00085 0.00069 -0.00169
O23 0.00120 -0.00159 0.00027
O24 -0.00310 -0.00473 0.00131
O25 -0.00076 -0.00162 0.00037
O26 0.00095 0.00192 -0.00167
O27 0.00018 -0.00243 -0.00220
O28 0.00005 0.00035 -0.00324
O29 -0.00059 0.00010 -0.00048
O30 -0.00368 -0.00305 -0.00070
O31 -0.00045 -0.00358 -0.00241
O32 0.00113 0.00138 0.00126
O33 0.00016 -0.00091 -0.00006
O34 -0.00513 -0.00184 -0.00020
O35 0.00076 -0.00236 0.00134
O36 0.00027 -0.00002 0.00154
K1 0.00005 0.00048 -0.00109
K2 0.00029 -0.00038 -0.00047
K3 0.00017 -0.00019 0.00070
K4 -0.00068 -0.00100 0.00019
Ag1 0.00242 -0.00173 0.00112
Ag2 -0.00178 0.04715 0.00767
Sb1 -0.00375 -0.00866 -0.01226
Sb2 -0.00646 -0.00953 0.01041
Sb3 -0.00008 -0.00758 -0.00044
Sb4 -0.00025 -0.00789 0.00041
Sb5 -0.00709 -0.00737 -0.01166
Sb6 -0.00173 -0.00032 -0.00162
Sb7 0.00396 0.01000 -0.00002
Sb8 -0.00086 0.00250 0.00117
Sb9 -0.00196 -0.00076 0.00279
Sb10 -0.00543 -0.00832 0.00913
Sb11 0.00094 0.00996 0.00244
Sb12 0.00143 0.00394 0.00034
Hg1 0.01463 -0.01913 -0.00935
Hg2 -0.00223 0.01287 0.00144
Hg3 0.01287 -0.00449 -0.00877
Hg4 0.00914 -0.00202 0.00816
Tl1 0.00050 -0.00200 0.00067
Tl2 -0.00038 -0.00137 -0.00148

Ag2 moved by -0.00431 -0.00611 0.01300; energy -197997.699064
O1 0.00009 0.00154 0.00008
O2 -0.00185 -0.00234 0.00808
O3 -0.00258 0.00398 0.00128
O4 0.00135 0.00075 0.00151
O5 -0.00188 0.00011 0.00171
O6 -0.00096 0.00157 0.00168
O7 0.00035 -0.00034 0.00142
O8 0.00104 -0.00302 0.00642
O9 -0.00029 0.00397 0.00185
O10 0.00037 0.00170 0.00206
O11 0.00005 0.00044 0.00201
O12 0.00049 0.00050 0.00022
O13 -0.00358 0.00057 -0.00201
O14 -0.00011 -0.00088 -0.00142
O15 0.00041 -0.00092 -0.00174
O16 0.00006 -0.00206 0.00634
O17 -0.00073 -0.00227 0.00234
O18 0.00020 -0.00098 -0.00106
O19 0.00197 -0.00322 0.00000
O20 0.00161 0.00232 -0.00317
O21 0.00557 -0.00062 0.00204
O22 0.00148 0.00201 -0.00447
O23 0.00094 -0.00055 -0.00082
O24 -0.00170 -0.00477 0.00911
O25 0.00156 -0.00106 -0.00140
O26 0.00166 0.00283 -0.00319
O27 0.00183 -0.00083 -0.00012
O28 0.00041 0.00164 -0.00559
O29 -0.00074 0.00121 -0.00161
O30 -0.00288 0.00011 0.00056
O31 -0.00245 -0.00241 -0.00301
O32 0.00010 -0.00038 -0.00182
O33 0.00052 -0.00196 -0.00201
O34 -0.00018 -0.00192 0.00658
O35 -0.00018 -0.00163 0.00002
O36 -0.00048 -0.00114 -0.00191
K1 -0.00023 0.00120 0.00008
K2 0.00018 0.00001 0.00010
K3 0.00038 -0.00076 0.00142
K4 -0.00066 -0.00077 0.00072
Ag1 0.00457 -0.00336 -0.00134
Ag2 0.01747 0.01136 -0.04412
Sb1 0.00549 0.00235 -0.01012
Sb2 -0.01356 -0.01568 0.00212
Sb3 -0.00052 -0.00389 -0.00261
Sb4 0.00025 -0.00400 -0.00406
Sb5 0.00310 0.00432 -0.01126
Sb6 -0.00024 0.00261 0.00447
Sb7 0.00294 0.00671 0.02003
Sb8 -0.00035 0.00053 0.00298
Sb9 -0.00318 -0.00335 0.00638
Sb10 -0.01017 -0.01260 0.00314
Sb11 0.00112 0.00532 0.01728
Sb12 0.00123 0.00146 0.00269
Hg1 -0.00360 0.00897 -0.00195
Hg2 -0.01034 0.00617 -0.00440
Hg3 -0.00704 0.00760 -0.00270
Hg4 0.01121 -0.00377 0.00033
Tl1 0.00071 -0.00161 0.00123
Tl2 -0.00018 -0.00075 -0.00038

Ag2 moved by 0.00431 0.00611 -0.01300; energy -197997.699084
O1 -0.00006 -0.00023 -0.00176
O2 0.00197 0.00116 -0.00511
O3 -0.00057 -0.00470 -0.00284
O4 -0.00074 -0.00197 -0.00048
O5 0.00094 0.00108 -0.00178
O6 -0.00410 -0.00247 0.00075
O7 0.00046 -0.00015 -0.00111
O8 0.00063 0.00191 -0.00365
O9 0.00122 -0.00277 -0.00071
O10 -0.00117 -0.00067 -0.00039
O11 0.00155 0.00001 -0.00154
O12 -0.00135 -0.00353 -0.00028
O13 0.00303 0.00243 0.00175
O14 0.00143 0.00091 0.00099
O15 0.00009 0.00134 0.00035
O16 0.00015 0.00304 -0.00613
O17 0.00041 0.00022 -0.00366
O18 0.00097 0.00184 0.00337
O19 -0.00394 0.00090 -0.00028
O20 -0.00168 -0.00217 0.00363
O21 -0.00169 0.00160 0.00094
O22 -0.00033 -0.00066 0.00448
O23 0.00152 -0.00243 0.00267
O24 0.00453 0.00466 -0.01004
O25 -0.00298 0.00141 0.00175
O26 -0.00072 -0.00129 0.00358
O27 -0.00211 0.00061 0.00131
O28 -0.00079 -0.00107 0.00283
O29 -0.00004 -0.00138 0.00247
O30 0.00301 0.00072 -0.00176
O31 0.00263 -0.00072 0.00014
O32 0.00166 0.00190 0.00093
O33 0.00001 0.00008 0.00042
O34 0.00040 0.00424 -0.00349
O35 -0.00027 0.00180 -0.00392
O36 0.00056 0.00105 0.00273
K1 0.00012 0.00009 -0.00137
K2 0.00010 0.00069 -0.00096
K3 -0.00034 0.00076 -0.00103
K4 -0.00095 -0.00001 -0.00053
Ag1 -0.00499 0.00271 0.00124
Ag2 -0.01935 -0.01184 0.04068
Sb1 -0.00438 -0.00336 0.01031
Sb2 0.01600 0.01765 -0.00562
Sb3 0.00185 0.00246 0.00129
Sb4 -0.00261 0.00418 0.00594
Sb5 -0.00670 -0.00010 0.00806
Sb6 -0.00220 -0.00235 -0.00204
Sb7 -0.00021 -0.01002 -0.01952
Sb8 -0.00069 -0.00432 0.00038
Sb9 0.00077 0.00295 -0.00707
Sb10 0.00876 0.01320 -0.00473
Sb11 -0.00262 -0.00358 -0.01540
Sb12 0.00229 -0.00212 -0.00239
Hg1 0.00493 -0.00949 0.00146
Hg2 0.00831 -0.00399 0.00535
Hg3 0.00864 -0.00567 0.00236
Hg4 -0.01270 0.00579 -0.00015
Tl1 0.00112 -0.00027 -0.00067
Tl2 0.00026 -0.00012 -0.00179

Sb1 moved by 0.01500 0.00000 0.00000; energy -197997.695536
O1 0.02166 0.00004 0.00040
O2 0.02248 0.00107 0.00268
O3 0.00089 -0.00351 -0.01244
O4 0.09336 0.07044 -0.02137
O5 0.07339 -0.04213 0.00100
O6 -0.00066 0.00282 0.01286
O7 -0.02540 0.00221 -0.00133
O8 -0.00126 -0.00158 0.00171
O9 -0.00641 0.01096 0.00199
O10 -0.00056 0.00055 0.00086
O11 0.00103 0.00066 -0.00047
O12 -0.00787 -0.01223 0.00006
O13 0.00052 0.00115 -0.00060
O14 0.00192 0.00004 -0.00105
O15 0.00163 -0.00057 -0.00220
O16 0.00023 0.00053 -0.00052
O17 0.00006 -0.00129 -0.00148
O18 0.00164 -0.00008 0.00084
O19 -0.00120 -0.00129 -0.00098
O20 0.00061 0.00030 -0.00047
O21 0.00189 0.00068 -0.00247
O22 0.00062 -0.00017 -0.00118
O23 0.00043 -0.00139 0.00069
O24 0.00188 -0.00017 -0.00006
O25 -0.02638 -0.00003 0.00100
O26 -0.00272 -0.00145 0.00053
O27 -0.00635 0.01065 0.00319
O28 -0.00041 -0.00006 -0.00126
O29 -0.00074 0.00003 0.00017
O30 -0.00615 -0.01042 -0.00092
O31 0.02295 -0.00027 -0.00132
O32 0.02521 0.00423 0.00266
O33 0.00302 -0.00343 -0.01262
O34 0.10190 0.07276 -0.02434
O35 0.09822 -0.06626 0.02198
O36 0.00395 0.00285 0.01181
K1 0.00215 0.00016 -0.00070
K2 0.00034 -0.00022 0.00079
K3 -0.00062 -0.00013 0.00027
K4 -0.00009 -0.00719 -0.00649
Ag1 0.00113 0.00075 -0.00025
Ag2 0.00297 0.00386 0.00801
Sb1 -0.51916 -0.04623 0.00142
Sb2 -0.00757 0.00042 -0.00051
Sb3 0.01389 0.03240 -0.03725
Sb4 0.00720 -0.03812 0.03716
Sb5 -0.00090 0.00227 -0.00048
Sb6 -0.01281 -0.00070 0.00339
Sb7 0.00107 -0.00142 0.00311
Sb8 -0.00044 -0.00058 0.00318
Sb9 0.00114 0.00062 0.00120
Sb10 0.01712 0.00118 -0.00333
Sb11 0.01075 0.03690 -0.03507
Sb12 0.01632 -0.03580 0.03379
Hg1 0.05842 0.00394 0.00966
Hg2 0.00624 -0.00217 -0.00970
Hg3 0.00074 0.00105 0.00017
Hg4 -0.00680 0.00018 -0.00084
Tl1 0.00144 -0.00014 -0.00129
Tl2 0.01407 0.01331 0.01632

Sb1 moved by -0.01500 0.00000 0.00000; energy -197997.695520
O1 -0.02161 0.00130 -0.00214
O2 -0.02219 -0.00253 -0.00105
O3 -0.00402 0.00273 0.01083
O4 -0.09841 -0.07883 0.02486
O5 -0.06858 0.03773 0.00079
O6 -0.00444 -0.00371 -0.01047
O7 0.02624 -0.00268 0.00168
O8 0.00284 0.00027 0.00115
O9 0.00734 -0.00974 -0.00085
O10 -0.00022 0.00047 0.00080
O11 0.00058 -0.00022 0.00093
O12 0.00698 0.00913 -0.00015
O13 -0.00103 0.00187 0.00035
O14 -0.00061 -0.00002 0.00059
O15 -0.00108 0.00095 0.00074
O16 -0.00001 0.00034 0.00047
O17 -0.00037 -0.00076 0.00011
O18 -0.00055 0.00090 0.00141
O19 -0.00079 -0.00098 0.00067
O20 -0.00070 -0.00016 0.00094
O21 0.00185 0.00035 0.00545
O22 0.00053 0.00153 0.00123
O23 0.00203 -0.00158 0.00116
O24 0.00133 0.00080 -0.00214
O25 0.02500 0.00030 -0.00069
O26 0.00368 0.00308 -0.00019
O27 0.00610 -0.01078 -0.00195
O28 0.00003 0.00064 -0.00152
O29 -0.00005 -0.00020 0.00070
O30 0.00618 0.01104 0.00026
O31 -0.02282 -0.00296 -0.00150
O32 -0.02337 -0.00219 -0.00229
O33 -0.00251 0.00157 0.01107
O34 -0.09540 -0.06322 0.02494
O35 -0.10534 0.07385 -0.02836
O36 -0.00384 -0.00294 -0.01097
K1 -0.00227 0.00113 -0.00060
K2 -0.00005 0.00093 -0.00165
K3 0.00066 0.00013 0.00012
K4 -0.00156 0.00636 0.00664
Ag1 -0.00167 -0.00135 0.00020
Ag2 -0.00561 -0.00470 -0.01024
Sb1 0.52004 0.04338 -0.00049
Sb2 0.01033 0.00192 -0.00320
Sb3 -0.01274 -0.03407 0.03606
Sb4 -0.00936 0.03806 -0.03510
Sb5 -0.00268 0.00203 -0.00269
Sb6 0.01038 0.00089 -0.00076
Sb7 0.00161 -0.00209 -0.00297
Sb8 -0.00061 -0.00323 0.00023
Sb9 -0.00356 -0.00104 -0.00190
Sb10 -0.01875 -0.00084 0.00173
Sb11 -0.01201 -0.03478 0.03710
Sb12 -0.01304 0.03550 -0.03372
Hg1 -0.05655 -0.00450 -0.01010
Hg2 -0.00810 0.00457 0.01065
Hg3 0.00088 0.00079 -0.00042
Hg4 0.00558 0.00172 0.00097
Tl1 0.00040 -0.00174 0.00186
Tl2 -0.01407 -0.01438 -0.01864

Sb1 moved by -0.00003 0.01500 0.00000; energy -197997.695560
O1 0.00231 -0.01274 0.00851
O2 0.00175 0.05340 0.04474
O3 -0.00775 0.01231 0.01105
O4 0.07105 0.09535 -0.02751
O5 -0.02859 0.06934 -0.00620
O6 0.00330 0.01277 0.01608
O7 -0.00091 -0.00385 0.01071
O8 0.00031 -0.00508 0.00044
O9 0.00510 -0.01285 -0.00230
O10 -0.00181 -0.00431 0.00540
O11 0.00246 -0.00496 0.00477
O12 -0.00651 -0.01698 -0.00354
O13 -0.00025 0.00012 -0.00235
O14 0.00065 0.00102 0.00358
O15 0.00391 -0.00220 -0.00835
O16 -0.00084 -0.00100 -0.00241
O17 0.00081 -0.00248 -0.00307
O18 -0.00210 -0.00163 -0.00708
O19 -0.00102 -0.00121 -0.00312
O20 0.00011 0.00094 0.00423
O21 0.00526 -0.00146 -0.00457
O22 0.00086 -0.00171 -0.00259
O23 0.00145 -0.00353 -0.00180
O24 -0.00186 -0.00148 -0.00806
O25 -0.00044 -0.00490 0.00904
O26 0.00076 -0.00662 -0.00174
O27 0.00554 -0.01421 -0.00523
O28 -0.00168 -0.00465 0.00338
O29 0.00152 -0.00518 0.00464
O30 -0.00536 -0.01332 -0.00500
O31 -0.00110 -0.01479 0.00379
O32 0.00247 0.05760 0.03745
O33 -0.00738 0.01314 0.01266
O34 0.06804 0.09155 -0.02905
O35 -0.07570 0.09158 -0.02939
O36 0.00719 0.01252 0.01322
K1 0.00001 -0.00249 -0.00143
K2 -0.00002 0.00051 -0.00276
K3 0.00022 0.00307 -0.00022
K4 -0.00766 0.01102 0.01002
Ag1 -0.00043 -0.00450 0.00025
Ag2 0.00541 0.00770 0.00823
Sb1 -0.04167 -0.51477 -0.00062
Sb2 0.00080 -0.02411 0.01125
Sb3 0.01866 0.03633 -0.04109
Sb4 -0.01605 0.03047 -0.03243
Sb5 -0.00193 0.01050 -0.00376
Sb6 -0.00149 -0.02745 0.01798
Sb7 0.00211 0.00299 0.00904
Sb8 -0.00122 0.00236 0.01043
Sb9 -0.00162 0.00910 -0.00097
Sb10 -0.00022 0.02546 0.00460
Sb11 0.01539 0.03342 -0.03394
Sb12 -0.01618 0.03367 -0.03658
Hg1 0.00046 -0.03487 0.01020
Hg2 -0.01123 0.00697 0.01006
Hg3 0.00057 0.00324 0.00231
Hg4 -0.00071 0.01379 0.00666
Tl1 0.00147 -0.00072 -0.00398
Tl2 0.01381 0.00780 0.01638

Sb1 moved by 0.00003 -0.01500 0.00000; energy -197997.695577
O1 -0.00227 0.01411 -0.01034
O2 -0.00138 -0.05450 -0.04040
O3 0.00457 -0.01313 -0.01267
O4 -0.07743 -0.10187 0.03086
O5 0.03173 -0.07098 0.00730
O6 -0.00835 -0.01371 -0.01372
O7 0.00172 0.00332 -0.01032
O8 0.00124 0.00388 0.00237
O9 -0.00423 0.01409 0.00343
O10 0.00106 0.00533 -0.00375
O11 -0.00089 0.00541 -0.00431
O12 0.00571 0.01390 0.00347
O13 -0.00026 0.00291 0.00212
O14 0.00067 -0.00100 -0.00404
O15 -0.00337 0.00258 0.00691
O16 0.00105 0.00189 0.00234
O17 -0.00110 0.00048 0.00172
O18 0.00321 0.00246 0.00933
O19 -0.00096 -0.00104 0.00279
O20 -0.00019 -0.00082 -0.00376
O21 -0.00146 0.00248 0.00761
O22 0.00028 0.00305 0.00264
O23 0.00101 0.00055 0.00369
O24 0.00506 0.00213 0.00586
O25 -0.00095 0.00526 -0.00878
O26 0.00018 0.00820 0.00212
O27 -0.00573 0.01407 0.00644
O28 0.00127 0.00523 -0.00616
O29 -0.00228 0.00502 -0.00377
O30 0.00534 0.01391 0.00434
O31 0.00125 0.01153 -0.00658
O32 -0.00079 -0.05596 -0.03962
O33 0.00793 -0.01500 -0.01422
O34 -0.06181 -0.08519 0.03039
O35 0.06880 -0.08706 0.02360
O36 -0.00712 -0.01258 -0.01237
K1 -0.00013 0.00378 0.00016
K2 0.00030 0.00020 0.00190
K3 -0.00019 -0.00308 0.00059
K4 0.00620 -0.01195 -0.01003
Ag1 -0.00008 0.00391 -0.00034
Ag2 -0.00794 -0.00853 -0.01041
Sb1 0.04610 0.51359 0.00121
Sb2 0.00195 0.02652 -0.01480
Sb3 -0.01790 -0.03794 0.04007
Sb4 0.01422 -0.03042 0.03462
Sb5 -0.00164 -0.00625 0.00058
Sb6 -0.00094 0.02762 -0.01552
Sb7 0.00058 -0.00653 -0.00889
Sb8 0.00017 -0.00620 -0.00708
Sb9 -0.00079 -0.00950 0.00025
Sb10 -0.00140 -0.02517 -0.00617
Sb11 -0.01630 -0.03139 0.03586
Sb12 0.01915 -0.03413 0.03660
Hg1 0.00088 0.03425 -0.01092
Hg2 0.00922 -0.00474 -0.00911
Hg3 0.00104 -0.00141 -0.00249
Hg4 -0.00051 -0.01179 -0.00650
Tl1 0.00036 -0.00115 0.00455
Tl2 -0.01385 -0.00866 -0.01867

Sb1 moved by -0.00431 -0.00611 0.01300; energy -197997.695554
O1 -0.00744 0.01164 -0.00525
O2 -0.00557 0.01575 0.10455
O3 -0.00902 0.00529 -0.00774
O4 -0.07959 -0.08873 0.05587
O5 -0.00245 -0.03056 0.03289
O6 0.00501 0.00434 -0.01611
O7 0.00845 0.00280 -0.00362
O8 0.00158 0.00153 0.00335
O9 -0.00126 0.00760 0.00592
O10 0.00272 0.00640 -0.00379
O11 -0.00216 0.00628 -0.00408
O12 0.00714 0.01236 0.00602
O13 -0.00097 -0.00179 -0.00390
O14 0.00054 0.00145 -0.01138
O15 0.00627 -0.00834 -0.01238
O16 0.00003 -0.00041 -0.00304
O17 -0.00021 -0.00153 -0.00334
O18 -0.00800 -0.00805 -0.00945
O19 -0.00052 -0.00397 -0.00326
O20 -0.00007 0.00006 -0.01039
O21 0.00998 -0.00726 -0.00789
O22 -0.00055 0.00057 -0.00214
O23 0.00260 -0.00260 -0.00186
O24 -0.00520 -0.00700 -0.01319
O25 0.00662 0.00475 -0.00224
O26 0.00176 0.00316 0.00254
O27 -0.00233 0.00814 0.00615
O28 0.00176 0.00628 -0.00671
O29 -0.00323 0.00630 -0.00384
O30 0.00567 0.01406 0.00587
O31 -0.00571 0.01002 -0.00121
O32 -0.00988 0.01651 0.09408
O33 -0.00642 0.00672 -0.00877
O34 -0.06657 -0.07352 0.05745
O35 0.01618 -0.03510 0.03795
O36 0.00445 0.00732 -0.01449
K1 -0.00121 0.00236 0.00236
K2 0.00081 -0.00147 0.00423
K3 0.00025 -0.00061 0.00171
K4 -0.00372 0.00649 -0.00405
Ag1 0.00056 0.00296 0.00064
Ag2 0.00372 0.00563 -0.00982
Sb1 0.16935 0.22147 -0.43527
Sb2 0.00313 0.00062 0.06177
Sb3 -0.02303 -0.04767 0.02855
Sb4 0.01441 -0.02222 0.00484
Sb5 -0.00184 -0.00336 0.00665
Sb6 0.00164 -0.00106 0.06856
Sb7 0.00405 0.00981 0.01281
Sb8 -0.00324 0.00935 0.01513
Sb9 -0.00168 -0.00546 0.00751
Sb10 -0.00634 -0.01468 -0.01056
Sb11 -0.02226 -0.04567 0.02609
Sb12 0.01776 -0.02839 0.00598
Hg1 -0.01173 0.02110 -0.01698
Hg2 -0.00785 0.00839 -0.00324
Hg3 0.00067 -0.00020 0.00054
Hg4 0.00077 -0.00649 -0.00824
Tl1 -0.00153 -0.00488 0.01029
Tl2 0.00375 0.00348 -0.02212

Sb1 moved by 0.00431 0.00611 -0.01300; energy -197997.695555
O1 0.00742 -0.01025 0.00356
O2 0.00632 -0.01336 -0.09545
O3 0.00577 -0.00603 0.00613
O4 0.07379 0.08147 -0.05391
O5 0.00127 0.03211 -0.03321
O6 -0.00998 -0.00516 0.01834
O7 -0.00760 -0.00329 0.00402
O8 -0.00001 -0.00276 -0.00050
O9 0.00218 -0.00638 -0.00475
O10 -0.00348 -0.00533 0.00546
O11 0.00374 -0.00581 0.00457
O12 -0.00798 -0.01545 -0.00606
O13 0.00047 0.00482 0.00367
O14 0.00079 -0.00140 0.01098
O15 -0.00575 0.00879 0.01099
O16 0.00019 0.00130 0.00301
O17 -0.00009 -0.00048 0.00203
O18 0.00913 0.00892 0.01170
O19 -0.00148 0.00171 0.00296
O20 -0.00002 0.00004 0.01082
O21 -0.00615 0.00820 0.01090
O22 0.00170 0.00076 0.00217
O23 -0.00014 -0.00039 0.00372
O24 0.00838 0.00760 0.01097
O25 -0.00805 -0.00442 0.00247
O26 -0.00081 -0.00160 -0.00220
O27 0.00211 -0.00831 -0.00497
O28 -0.00217 -0.00575 0.00390
O29 0.00247 -0.00649 0.00468
O30 -0.00567 -0.01348 -0.00658
O31 0.00591 -0.01329 -0.00169
O32 0.01108 -0.01823 -0.10114
O33 0.00705 -0.00863 0.00719
O34 0.07301 0.08115 -0.05509
O35 -0.01661 0.03484 -0.04124
O36 -0.00443 -0.00748 0.01547
K1 0.00112 -0.00109 -0.00365
K2 -0.00053 0.00218 -0.00509
K3 -0.00022 0.00062 -0.00132
K4 0.00209 -0.00728 0.00427
Ag1 -0.00108 -0.00352 -0.00072
Ag2 -0.00633 -0.00653 0.00751
Sb1 -0.16775 -0.22182 0.43512
Sb2 -0.00024 0.00202 -0.06449
Sb3 0.02381 0.04562 -0.02984
Sb4 -0.01647 0.02229 -0.00309
Sb5 -0.00174 0.00756 -0.00990
Sb6 -0.00426 0.00096 -0.06683
Sb7 -0.00137 -0.01332 -0.01266
Sb8 0.00220 -0.01319 -0.01178
Sb9 -0.00071 0.00513 -0.00815
Sb10 0.00471 0.01502 0.00898
Sb11 0.02144 0.04822 -0.02399
Sb12 -0.01459 0.02791 -0.00558
Hg1 0.01299 -0.02169 0.01628
Hg2 0.00591 -0.00614 0.00407
Hg3 0.00094 0.00202 -0.00079
Hg4 -0.00200 0.00839 0.00840
Tl1 0.00336 0.00301 -0.00971
Tl2 -0.00362 -0.00430 0.01999

Sb2 moved by 0.01500 0.00000 0.00000; energy -197997.695608
O1 0.02309 0.00116 -0.00068
O2 0.02403 -0.00043 0.00425
O3 0.09403 -0.05910 -0.00793
O4 0.00234 0.00222 -0.01120
O5 0.00043 -0.00416 0.01247
O6 0.09391 0.06756 0.02304
O7 -0.02514 0.00028 0.00123
O8 -0.00181 -0.00070 0.00129
O9 0.00053 0.00090 0.00116
O10 -0.00757 -0.01029 0.00135
O11 -0.00687 0.01129 -0.00091
O12 -0.00034 -0.00149 0.00001
O13 -0.02585 0.00123 -0.00082
O14 -0.00258 -0.00178 -0.00074
O15 0.00011 0.00010 -0.00060
O16 -0.00653 -0.01123 0.00072
O17 -0.00655 0.01085 -0.00192
O18 0.00020 -0.00020 0.00048
O19 0.02104 -0.00129 -0.00058
O20 0.02407 0.00479 -0.00632
O21 0.08135 -0.04935 -0.01625
O22 0.00441 0.00399 -0.01193
O23 0.00388 -0.00367 0.01111
O24 0.09638 0.06589 0.01868
O25 0.00003 0.00016 0.00009
O26 0.00167 0.00083 0.00039
O27 0.00018 -0.00002 0.00120
O28 0.00094 0.00016 -0.00180
O29 0.00092 -0.00058 0.00139
O30 0.00013 0.00059 -0.00015
O31 -0.00013 -0.00144 -0.00084
O32 0.00154 0.00083 -0.00058
O33 -0.00054 -0.00089 -0.00116
O34 -0.00056 0.00109 -0.00017
O35 0.00014 0.00009 0.00079
O36 0.00008 -0.00094 0.00106
K1 -0.00069 0.00055 -0.00046
K2 0.00091 -0.00644 0.00658
K3 0.00202 -0.00053 0.00042
K4 -0.00065 -0.00085 -0.00090
Ag1 0.04431 0.00080 -0.00024
Ag2 0.00302 0.00737 -0.01312
Sb1 -0.00839 -0.00107 -0.00115
Sb2 -0.51037 -0.03081 -0.00570
Sb3 0.01208 0.03367 0.03504
Sb4 0.01101 -0.03907 -0.03933
Sb5 0.01720 0.00232 -0.00014
Sb6 0.00113 0.00115 0.00076
Sb7 0.01392 0.03444 0.03737
Sb8 0.01147 -0.03443 -0.03188
Sb9 -0.01208 -0.00170 -0.00098
Sb10 0.00008 -0.00015 -0.00138
Sb11 -0.00097 0.00052 -0.00063
Sb12 0.00182 0.00021 -0.00004
Hg1 0.00592 0.00302 -0.00165
Hg2 0.00948 -0.00847 0.01655
Hg3 -0.00515 0.00078 0.00003
Hg4 -0.00073 0.00093 -0.00044
Tl1 0.01298 0.01072 -0.01571
Tl2 0.00077 0.00056 0.00085

Sb2 moved by -0.01500 0.00000 0.00000; energy -197997.695569
O1 -0.02306 0.00018 -0.00095
O2 -0.02367 -0.00105 0.00001
O3 -0.09081 0.05161 0.00422
O4 -0.00177 -0.00343 0.01227
O5 -0.00135 0.00535 -0.01252
O6 -0.10504 -0.07572 -0.02306
O7 0.02598 -0.00069 -0.00094
O8 0.00339 -0.00059 0.00149
O9 0.00040 0.00035 0.00001
O10 0.00676 0.01126 0.00036
O11 0.00849 -0.01090 0.00141
O12 -0.00051 -0.00153 -0.00004
O13 0.02536 0.00170 0.00057
O14 0.00391 0.00186 0.00034
O15 0.00038 0.00033 -0.00080
O16 0.00678 0.01219 -0.00079
O17 0.00623 -0.01281 0.00057
O18 0.00097 0.00106 0.00180
O19 -0.02305 -0.00106 0.00024
O20 -0.02402 -0.00418 0.00552
O21 -0.08332 0.05663 0.02138
O22 -0.00323 -0.00261 0.01195
O23 -0.00145 0.00073 -0.00931
O24 -0.08747 -0.05848 -0.01853
O25 -0.00142 0.00015 0.00025
O26 -0.00072 0.00074 -0.00002
O27 -0.00040 -0.00021 0.00003
O28 -0.00140 0.00036 -0.00096
O29 -0.00164 0.00037 -0.00048
O30 -0.00012 -0.00005 -0.00052
O31 0.00026 -0.00171 -0.00202
O32 0.00021 0.00069 -0.00031
O33 0.00108 -0.00100 -0.00044
O34 0.00087 0.00131 0.00340
O35 -0.00068 0.00011 -0.00469
O36 0.00000 0.00084 -0.00028
K1 0.00058 0.00074 -0.00082
K2 -0.00067 0.00712 -0.00742
K3 -0.00198 0.00052 0.00000
K4 -0.00096 0.00006 0.00108
Ag1 -0.04463 -0.00134 0.00016
Ag2 -0.00565 -0.00820 0.01078
Sb1 0.00951 0.00010 0.00146
Sb2 0.51264 0.03402 0.00212
Sb3 -0.01091 -0.03537 -0.03651
Sb4 -0.01320 0.03898 0.04105
Sb5 -0.02078 0.00195 -0.00306
Sb6 -0.00357 -0.00089 0.00170
Sb7 -0.01111 -0.03771 -0.03709
Sb8 -0.01268 0.03091 0.03544
Sb9 0.00968 0.00122 0.00010
Sb10 -0.00172 0.00049 -0.00021
Sb11 -0.00046 0.00138 0.00282
Sb12 0.00167 -0.00083 0.00030
Hg1 -0.00460 -0.00361 0.00099
Hg2 -0.01146 0.01086 -0.01571
Hg3 0.00677 0.00105 -0.00030
Hg4 -0.00049 0.00098 0.00055
Tl1 -0.01119 -0.01276 0.01641
Tl2 -0.00070 -0.00144 -0.00304

Sb2 moved by -0.00003 0.01500 0.00000; energy -197997.695581
O1 0.00038 -0.01373 -0.01108
O2 0.00091 0.05590 -0.04552
O3 -0.05326 0.07678 0.01027
O4 0.00590 0.01325 -0.01468
O5 -0.00545 0.01558 -0.01361
O6 0.06341 0.08835 0.02662
O7 -0.00032 -0.00176 -0.01158
O8 0.00035 -0.00554 0.00277
O9 0.00249 -0.00459 -0.00411
O10 -0.00651 -0.01487 0.00448
O11 0.00650 -0.01480 0.00338
O12 -0.00224 -0.00614 -0.00470
O13 -0.00098 -0.00355 -0.00960
O14 0.00102 -0.00734 0.00196
O15 0.00212 -0.00472 -0.00492
O16 -0.00533 -0.01422 0.00429
O17 0.00526 -0.01553 0.00440
O18 -0.00094 -0.00440 -0.00334
O19 -0.00050 -0.01394 -0.00539
O20 0.00247 0.05410 -0.03439
O21 -0.05382 0.07650 0.02519
O22 0.00797 0.01362 -0.01322
O23 -0.00631 0.01219 -0.01104
O24 0.06974 0.08926 0.02440
O25 -0.00079 -0.00166 0.00278
O26 0.00058 0.00188 -0.00364
O27 0.00095 -0.00124 0.00240
O28 -0.00284 -0.00202 0.00687
O29 0.00321 -0.00243 0.00808
O30 -0.00099 -0.00134 0.00179
O31 0.00009 -0.00193 0.00146
O32 0.00105 0.00170 -0.00419
O33 0.00051 -0.00301 0.00220
O34 -0.00221 -0.00072 0.00882
O35 0.00286 -0.00249 0.00398
O36 0.00041 -0.00245 0.00328
K1 0.00019 0.00363 -0.00032
K2 -0.00695 0.01216 -0.01154
K3 0.00017 -0.00298 0.00096
K4 -0.00095 -0.00034 0.00238
Ag1 -0.00086 -0.02268 -0.00896
Ag2 0.00662 0.01024 -0.01278
Sb1 -0.00017 -0.02579 -0.01287
Sb2 -0.02985 -0.51355 0.00434
Sb3 0.02137 0.03584 0.04023
Sb4 -0.02122 0.03516 0.04137
Sb5 -0.00157 0.02841 -0.00696
Sb6 -0.00158 0.00943 0.00165
Sb7 0.01785 0.03223 0.03705
Sb8 -0.01627 0.02871 0.03732
Sb9 -0.00241 -0.02714 -0.01710
Sb10 -0.00083 0.00876 0.00124
Sb11 -0.00005 0.00640 -0.00822
Sb12 0.00123 0.00446 -0.00860
Hg1 -0.00020 -0.01095 0.00238
Hg2 -0.01404 0.01030 -0.01392
Hg3 0.00059 0.01326 -0.00642
Hg4 -0.00112 0.00303 -0.00248
Tl1 0.01376 0.00711 -0.01635
Tl2 0.00063 -0.00040 0.00312

Sb2 moved by 0.00003 -0.01500 0.00000; energy -197997.695546
O1 -0.00035 0.01508 0.00954
O2 -0.00058 -0.05694 0.04685
O3 0.05554 -0.08126 -0.01331
O4 -0.00529 -0.01449 0.01576
O5 0.00447 -0.01444 0.01356
O6 -0.07506 -0.09399 -0.02624
O7 0.00115 0.00125 0.01180
O8 0.00121 0.00431 0.00003
O9 -0.00159 0.00583 0.00529
O10 0.00577 0.01585 -0.00279
O11 -0.00495 0.01522 -0.00287
O12 0.00141 0.00310 0.00467
O13 0.00049 0.00660 0.00943
O14 0.00028 0.00737 -0.00241
O15 -0.00161 0.00515 0.00351
O16 0.00553 0.01516 -0.00436
O17 -0.00554 0.01358 -0.00574
O18 0.00208 0.00527 0.00562
O19 -0.00149 0.01157 0.00501
O20 -0.00262 -0.05377 0.03591
O21 0.05225 -0.07170 -0.02059
O22 -0.00683 -0.01222 0.01323
O23 0.00877 -0.01511 0.01284
O24 -0.06054 -0.08434 -0.02467
O25 -0.00060 0.00199 -0.00244
O26 0.00038 -0.00031 0.00403
O27 -0.00116 0.00104 -0.00116
O28 0.00240 0.00254 -0.00961
O29 -0.00393 0.00221 -0.00717
O30 0.00099 0.00189 -0.00244
O31 0.00004 -0.00120 -0.00430
O32 0.00070 -0.00019 0.00330
O33 0.00002 0.00112 -0.00383
O34 0.00249 0.00314 -0.00560
O35 -0.00337 0.00270 -0.00789
O36 -0.00034 0.00232 -0.00248
K1 -0.00032 -0.00233 -0.00094
K2 0.00738 -0.01158 0.01086
K3 -0.00013 0.00297 -0.00058
K4 -0.00066 -0.00045 -0.00221
Ag1 0.00030 0.02207 0.00888
Ag2 -0.00913 -0.01104 0.01039
Sb1 0.00130 0.02485 0.01304
Sb2 0.03315 0.51606 -0.00749
Sb3 -0.02058 -0.03743 -0.04182
Sb4 0.01938 -0.03509 -0.03977
Sb5 -0.00199 -0.02417 0.00378
Sb6 -0.00084 -0.00916 0.00082
Sb7 -0.01469 -0.03562 -0.03667
Sb8 0.01474 -0.03237 -0.03371
Sb9 0.00000 0.02664 0.01636
Sb10 -0.00081 -0.00843 -0.00285
Sb11 -0.00137 -0.00453 0.01037
Sb12 0.00226 -0.00511 0.00888
Hg1 0.00154 0.01034 -0.00297
Hg2 0.01200 -0.00805 0.01478
Hg3 0.00102 -0.01135 0.00613
Hg4 -0.00010 -0.00113 0.00252
Tl1 -0.01200 -0.00896 0.01699
Tl2 -0.00056 -0.00047 -0.00531

Sb2 moved by -0.00431 -0.00611 0.01300; energy -197997.695510
O1 -0.00649 0.00110 0.00293
O2 -0.00655 -0.05867 0.12985
O3 -0.01755 0.00032 0.02886
O4 -0.01309 -0.01826 0.00229
O5 0.01161 -0.01335 -0.00335
O6 -0.04288 -0.03763 0.01878
O7 0.00792 -0.00134 0.00502
O8 0.00154 0.00201 0.00233
O9 0.00174 -0.00117 -0.00040
O10 0.00136 0.00549 0.00366
O11 0.00255 -0.00136 0.00372
O12 -0.00218 -0.00340 -0.00090
O13 0.00697 0.00108 0.00493
O14 0.00094 0.00486 0.00094
O15 0.00163 -0.00210 -0.00155
O16 0.00250 0.00442 0.00204
O17 0.00127 -0.00394 0.00163
O18 -0.00009 -0.00148 0.00001
O19 -0.00714 -0.00252 0.00453
O20 -0.00662 -0.06599 0.14222
O21 -0.01031 -0.00033 0.03465
O22 -0.01211 -0.01879 0.00268
O23 0.01283 -0.01937 -0.00246
O24 -0.03603 -0.03412 0.01962
O25 -0.00045 0.00438 -0.00537
O26 -0.00002 -0.00143 -0.00810
O27 -0.00093 0.00127 -0.00422
O28 0.00992 0.01065 -0.01840
O29 -0.01012 0.01079 -0.01808
O30 0.00077 0.00215 -0.00541
O31 -0.00004 0.00151 -0.00734
O32 0.00047 -0.00022 -0.00797
O33 -0.00081 0.00169 -0.00601
O34 0.00969 0.01017 -0.01487
O35 -0.01031 0.00962 -0.01890
O36 0.00087 0.00243 -0.00435
K1 -0.00011 -0.00106 0.00049
K2 0.00833 -0.01233 0.00023
K3 -0.00007 0.00104 0.00238
K4 -0.00143 0.00157 0.00336
Ag1 -0.01277 0.00240 -0.00319
Ag2 -0.01481 -0.01737 0.00290
Sb1 0.00457 0.02130 0.07404
Sb2 0.15871 0.22546 -0.44112
Sb3 0.00169 -0.00395 -0.02535
Sb4 -0.00923 0.01851 -0.00180
Sb5 -0.00701 -0.00453 -0.00842
Sb6 -0.00169 -0.00260 0.00913
Sb7 0.00337 -0.00147 -0.02472
Sb8 -0.00952 0.01764 -0.00439
Sb9 0.00243 0.02353 0.08102
Sb10 -0.00124 -0.00125 0.00669
Sb11 -0.00414 -0.01449 0.02234
Sb12 0.00537 -0.01598 0.02144
Hg1 -0.00540 0.00070 0.00068
Hg2 0.00870 -0.00751 -0.00647
Hg3 0.00280 -0.00145 -0.00315
Hg4 -0.00010 -0.00024 0.00298
Tl1 -0.02115 -0.01897 0.00375
Tl2 0.00185 0.00257 0.00414

Sb2 moved by 0.00431 0.00611 -0.01300; energy -197997.695584
O1 0.00650 0.00012 -0.00467
O2 0.00628 0.06422 -0.14291
O3 0.01364 -0.00051 -0.03009
O4 0.01378 0.01719 -0.00123
O5 -0.01268 0.01466 0.00332
O6 0.03776 0.03684 -0.01699
O7 -0.00713 0.00086 -0.00479
O8 0.00002 -0.00329 0.00045
O9 -0.00081 0.00242 0.00154
O10 -0.00217 -0.00452 -0.00195
O11 -0.00092 0.00173 -0.00321
O12 0.00133 0.00037 0.00084
O13 -0.00745 0.00196 -0.00509
O14 0.00037 -0.00476 -0.00135
O15 -0.00114 0.00253 0.00018
O16 -0.00226 -0.00347 -0.00211
O17 -0.00160 0.00200 -0.00298
O18 0.00126 0.00235 0.00231
O19 0.00515 0.00031 -0.00478
O20 0.00623 0.06014 -0.12523
O21 0.01491 0.00063 -0.03207
O22 0.01318 0.02004 -0.00265
O23 -0.01030 0.01628 0.00426
O24 0.03916 0.03458 -0.02131
O25 -0.00094 -0.00405 0.00570
O26 0.00097 0.00300 0.00843
O27 0.00071 -0.00147 0.00543
O28 -0.01036 -0.01011 0.01564
O29 0.00940 -0.01099 0.01891
O30 -0.00076 -0.00160 0.00473
O31 0.00017 -0.00466 0.00448
O32 0.00128 0.00175 0.00712
O33 0.00135 -0.00359 0.00439
O34 -0.00942 -0.00778 0.01812
O35 0.00979 -0.00945 0.01501
O36 -0.00080 -0.00254 0.00515
K1 -0.00001 0.00233 -0.00177
K2 -0.00796 0.01292 -0.00108
K3 0.00010 -0.00105 -0.00197
K4 -0.00018 -0.00237 -0.00317
Ag1 0.01222 -0.00301 0.00313
Ag2 0.01242 0.01675 -0.00525
Sb1 -0.00353 -0.02226 -0.07493
Sb2 -0.15492 -0.22356 0.43706
Sb3 -0.00035 0.00252 0.02420
Sb4 0.00684 -0.01835 0.00393
Sb5 0.00343 0.00878 0.00521
Sb6 -0.00074 0.00285 -0.00670
Sb7 -0.00069 -0.00205 0.02466
Sb8 0.00845 -0.02136 0.00754
Sb9 -0.00482 -0.02398 -0.08069
Sb10 -0.00040 0.00160 -0.00824
Sb11 0.00271 0.01637 -0.02016
Sb12 -0.00187 0.01533 -0.02113
Hg1 0.00679 -0.00126 -0.00129
Hg2 -0.01066 0.00978 0.00745
Hg3 -0.00120 0.00327 0.00294
Hg4 -0.00112 0.00214 -0.00287
Tl1 0.02275 0.01686 -0.00316
Tl2 -0.00178 -0.00345 -0.00634

Sb3 moved by 0.01500 0.00000 0.00000; energy -197997.695570
O1 0.18353 -0.06115 -0.00180
O2 -0.00164 -0.00495 0.00169
O3 -0.02396 -0.00773 -0.00403
O4 0.03085 0.01482 -0.01003
O5 -0.02622 -0.00680 0.00125
O6 0.02850 0.01412 0.01090
O7 0.10024 -0.02345 -0.00255
O8 -0.00228 -0.00364 0.00166
O9 -0.02152 -0.00153 -0.00009
O10 0.03165 0.02141 -0.01606
O11 -0.02069 -0.00152 0.00082
O12 0.03196 0.02047 0.01828
O13 -0.00039 0.00117 0.00009
O14 -0.00076 0.00065 0.00086
O15 0.00027 0.00024 0.00026
O16 -0.00128 -0.00084 0.00106
O17 0.00155 -0.00539 0.00197
O18 0.00093 0.00049 0.00083
O19 -0.00089 -0.00149 -0.00097
O20 -0.00034 -0.00076 -0.00212
O21 0.00448 -0.00444 -0.00012
O22 0.00018 0.00048 -0.00046
O23 0.00138 -0.00137 0.00061
O24 0.00014 -0.00123 -0.00240
O25 -0.00073 -0.00017 -0.00027
O26 -0.00093 0.00131 -0.00104
O27 0.00179 -0.00485 -0.00212
O28 0.00012 0.00030 -0.00117
O29 -0.00036 -0.00011 -0.00055
O30 -0.00146 -0.00099 -0.00146
O31 0.00008 -0.00206 -0.00056
O32 0.00046 0.00014 0.00173
O33 0.00038 -0.00073 -0.00043
O34 -0.00069 -0.00038 0.00294
O35 0.00178 -0.00505 0.00019
O36 -0.00036 -0.00020 0.00087
K1 -0.00015 0.00058 -0.00059
K2 0.00226 0.00003 0.00171
K3 -0.00010 -0.00002 0.00011
K4 0.00134 -0.00060 -0.00181
Ag1 0.00066 -0.00703 -0.00493
Ag2 0.00104 0.00031 -0.00138
Sb1 0.01376 0.01788 -0.01401
Sb2 0.01275 0.02225 0.01319
Sb3 -0.51562 0.00213 -0.00197
Sb4 0.15338 0.02806 -0.00090
Sb5 0.01260 0.01919 -0.01764
Sb6 -0.00136 0.00003 -0.00178
Sb7 0.00300 -0.00056 0.00036
Sb8 -0.00261 0.00014 0.00091
Sb9 -0.00132 0.00000 0.00284
Sb10 0.01354 0.01769 0.01522
Sb11 0.00112 0.00229 0.00090
Sb12 -0.00056 0.00215 0.00063
Hg1 0.00801 -0.01976 0.01131
Hg2 -0.00553 0.00250 -0.00027
Hg3 -0.00093 -0.00524 0.00522
Hg4 -0.00242 -0.00363 -0.00459
Tl1 -0.00363 -0.00642 -0.00362
Tl2 -0.00500 -0.00673 0.00331

Sb3 moved by -0.01500 0.00000 0.00000; energy -197997.695578
O1 -0.16477 0.05501 0.00002
O2 0.00205 0.00400 0.00126
O3 0.02069 0.00684 0.00241
O4 -0.03069 -0.01657 0.01153
O5 0.02510 0.00785 -0.00129
O6 -0.03401 -0.01558 -0.00897
O7 -0.11306 0.02846 0.00285
O8 0.00377 0.00243 0.00115
O9 0.02254 0.00291 0.00133
O10 -0.03191 -0.01994 0.01734
O11 0.02238 0.00211 -0.00041
O12 -0.03228 -0.02309 -0.01799
O13 -0.00015 0.00185 -0.00034
O14 0.00204 -0.00063 -0.00127
O15 0.00022 0.00018 -0.00165
O16 0.00148 0.00174 -0.00111
O17 -0.00184 0.00331 -0.00328
O18 0.00023 0.00037 0.00146
O19 -0.00108 -0.00078 0.00066
O20 0.00029 0.00090 0.00263
O21 -0.00065 0.00547 0.00310
O22 0.00097 0.00087 0.00048
O23 0.00108 -0.00160 0.00124
O24 0.00301 0.00180 0.00012
O25 -0.00067 0.00049 0.00062
O26 0.00184 0.00026 0.00138
O27 -0.00200 0.00458 0.00330
O28 -0.00051 0.00026 -0.00163
O29 -0.00042 -0.00006 0.00140
O30 0.00146 0.00155 0.00079
O31 0.00007 -0.00109 -0.00230
O32 0.00132 0.00138 -0.00267
O33 0.00015 -0.00115 -0.00116
O34 0.00094 0.00273 0.00036
O35 -0.00225 0.00527 -0.00407
O36 0.00044 0.00010 -0.00005
K1 0.00003 0.00071 -0.00069
K2 -0.00197 0.00069 -0.00250
K3 0.00014 0.00001 0.00028
K4 -0.00294 -0.00019 0.00192
Ag1 -0.00114 0.00652 0.00491
Ag2 -0.00363 -0.00118 -0.00090
Sb1 -0.01287 -0.01872 0.01398
Sb2 -0.01023 -0.01974 -0.01654
Sb3 0.51142 -0.00154 0.00087
Sb4 -0.15554 -0.02784 0.00275
Sb5 -0.01594 -0.01520 0.01463
Sb6 -0.00107 0.00024 0.00423
Sb7 -0.00032 -0.00296 -0.00017
Sb8 0.00156 -0.00396 0.00245
Sb9 -0.00109 -0.00040 -0.00353
Sb10 -0.01495 -0.01763 -0.01699
Sb11 -0.00255 -0.00042 0.00124
Sb12 0.00406 -0.00278 -0.00032
Hg1 -0.00664 0.01934 -0.01202
Hg2 0.00358 -0.00024 0.00118
Hg3 0.00249 0.00708 -0.00543
Hg4 0.00116 0.00555 0.00467
Tl1 0.00553 0.00455 0.00413
Tl2 0.00514 0.00585 -0.00543

Sb3 moved by -0.00003 0.01500 0.00000; energy -197997.695663
O1 -0.05604 0.05363 -0.00048
O2 -0.00815 -0.01573 0.00170
O3 -0.00799 0.00937 0.00224
O4 0.02346 0.08782 -0.06269
O5 -0.00673 0.00841 -0.00216
O6 0.02010 0.08917 0.06489
O7 -0.03677 0.04629 0.00047
O8 -0.00620 -0.01965 0.00183
O9 -0.00537 0.00918 0.00248
O10 0.01376 0.07644 -0.05691
O11 -0.00522 0.00860 -0.00140
O12 0.01437 0.07556 0.05877
O13 -0.00021 -0.00145 -0.00088
O14 -0.00373 -0.00042 0.01640
O15 -0.00065 0.00046 0.00290
O16 -0.00152 -0.00418 0.00408
O17 0.00322 -0.01514 0.00508
O18 0.00065 -0.00048 0.00433
O19 -0.00110 -0.00519 0.00258
O20 -0.00365 -0.00302 -0.01612
O21 0.00585 -0.01319 -0.00547
O22 0.00025 0.00055 -0.00172
O23 0.00108 -0.00151 -0.00208
O24 -0.00102 -0.00484 -0.00416
O25 -0.00087 -0.00210 0.00026
O26 -0.00391 0.00027 -0.01611
O27 0.00334 -0.01373 -0.00574
O28 -0.00020 -0.00055 -0.00483
O29 -0.00130 0.00038 -0.00347
O30 -0.00176 -0.00420 -0.00424
O31 0.00016 -0.00550 -0.00434
O32 -0.00256 -0.00236 0.01582
O33 0.00023 -0.00102 0.00203
O34 -0.00238 -0.00409 0.00507
O35 0.00447 -0.01319 0.00499
O36 -0.00034 -0.00008 0.00176
K1 -0.00030 0.00074 -0.00218
K2 0.00080 -0.00283 -0.00110
K3 -0.00030 0.00001 0.00201
K4 -0.00013 -0.00353 0.00093
Ag1 -0.00681 0.00700 0.00471
Ag2 0.00003 0.00644 -0.00112
Sb1 0.03389 0.03673 -0.02547
Sb2 0.03601 0.03788 0.02345
Sb3 0.00299 -0.50141 -0.00136
Sb4 -0.02876 -0.04554 -0.00005
Sb5 0.03464 0.03882 -0.02719
Sb6 -0.00139 0.00392 -0.01385
Sb7 0.00096 0.00596 -0.00154
Sb8 -0.00147 0.00921 0.00117
Sb9 -0.00113 0.00331 0.01509
Sb10 0.03543 0.03632 0.02434
Sb11 -0.00053 0.00837 0.00308
Sb12 0.00029 0.01078 0.00128
Hg1 -0.00819 0.01282 -0.00485
Hg2 -0.00318 0.01405 0.00010
Hg3 -0.00552 0.01138 -0.00490
Hg4 -0.00618 0.01043 0.00448
Tl1 -0.00643 -0.01774 0.00720
Tl2 -0.00798 -0.01768 -0.00916

Sb3 moved by 0.00003 -0.01500 0.00000; energy -197997.695701
O1 0.05707 -0.05176 -0.00121
O2 0.00840 0.01471 0.00124
O3 0.00474 -0.01003 -0.00377
O4 -0.02099 -0.08418 0.05759
O5 0.00569 -0.00711 0.00204
O6 -0.02332 -0.08514 -0.05628
O7 0.03649 -0.04696 -0.00016
O8 0.00790 0.01849 0.00098
O9 0.00636 -0.00803 -0.00136
O10 -0.01612 -0.07891 0.06412
O11 0.00689 -0.00826 0.00192
O12 -0.01684 -0.08202 -0.06435
O13 -0.00031 0.00447 0.00062
O14 0.00500 0.00042 -0.01675
O15 0.00116 -0.00006 -0.00433
O16 0.00171 0.00505 -0.00417
O17 -0.00350 0.01305 -0.00646
O18 0.00049 0.00132 -0.00206
O19 -0.00087 0.00294 -0.00292
O20 0.00359 0.00317 0.01666
O21 -0.00203 0.01422 0.00839
O22 0.00092 0.00083 0.00172
O23 0.00137 -0.00144 0.00389
O24 0.00416 0.00545 0.00185
O25 -0.00053 0.00242 0.00010
O26 0.00482 0.00127 0.01639
O27 -0.00354 0.01346 0.00699
O28 -0.00020 0.00109 0.00205
O29 0.00054 -0.00057 0.00435
O30 0.00174 0.00472 0.00361
O31 -0.00002 0.00236 0.00152
O32 0.00434 0.00390 -0.01678
O33 0.00029 -0.00084 -0.00359
O34 0.00264 0.00646 -0.00173
O35 -0.00494 0.01340 -0.00881
O36 0.00043 0.00000 -0.00091
K1 0.00018 0.00056 0.00090
K2 -0.00052 0.00355 0.00024
K3 0.00033 -0.00001 -0.00162
K4 -0.00148 0.00273 -0.00075
Ag1 0.00622 -0.00757 -0.00474
Ag2 -0.00262 -0.00731 -0.00115
Sb1 -0.03253 -0.03760 0.02507
Sb2 -0.03300 -0.03543 -0.02644
Sb3 -0.00197 0.49663 -0.00003
Sb4 0.02640 0.04571 0.00193
Sb5 -0.03847 -0.03461 0.02450
Sb6 -0.00105 -0.00365 0.01629
Sb7 0.00174 -0.00949 0.00179
Sb8 0.00040 -0.01304 0.00230
Sb9 -0.00128 -0.00372 -0.01577
Sb10 -0.03733 -0.03603 -0.02642
Sb11 -0.00088 -0.00649 -0.00101
Sb12 0.00318 -0.01142 -0.00108
Hg1 0.00943 -0.01339 0.00414
Hg2 0.00120 -0.01179 0.00082
Hg3 0.00718 -0.00956 0.00476
Hg4 0.00500 -0.00855 -0.00447
Tl1 0.00828 0.01581 -0.00669
Tl2 0.00806 0.01673 0.00702

Sb3 moved by -0.00431 -0.00611 0.01300; energy -197997.695510
O1 -0.02840 -0.00370 0.02218
O2 0.00411 0.00679 0.02291
O3 -0.00411 0.00080 0.00592
O4 -0.02920 -0.08665 0.09978
O5 0.02196 -0.00185 0.00733
O6 -0.00730 0.01269 0.05047
O7 -0.01549 -0.01246 0.02496
O8 0.00461 0.00849 0.02435
O9 -0.00364 0.00154 0.00746
O10 -0.02787 -0.09730 0.13032
O11 0.02192 -0.00593 0.00822
O12 -0.00486 0.01513 0.06462
O13 0.00218 0.00140 -0.00230
O14 0.00717 0.00472 -0.02082
O15 0.00091 -0.00013 -0.00741
O16 0.00295 0.00402 -0.00115
O17 -0.00426 0.01669 -0.00624
O18 0.00256 0.00140 -0.00633
O19 -0.00338 0.00018 -0.00270
O20 -0.00254 -0.00303 -0.00572
O21 0.00161 -0.00306 0.00157
O22 0.00087 -0.00090 -0.00410
O23 0.00042 -0.00227 -0.00262
O24 0.00218 0.00112 0.00128
O25 -0.00328 0.00177 -0.00145
O26 -0.00167 -0.00403 -0.00634
O27 0.00083 -0.00419 0.00019
O28 -0.00252 -0.00023 -0.00646
O29 -0.00043 -0.00009 -0.00276
O30 -0.00083 0.00099 0.00227
O31 0.00283 0.00047 -0.00228
O32 0.00663 0.00688 -0.02118
O33 0.00106 -0.00017 -0.00704
O34 0.00291 0.00507 0.00063
O35 -0.00471 0.01706 -0.00933
O36 0.00030 0.00187 -0.00531
K1 0.00113 -0.00104 0.00308
K2 0.00029 0.00102 0.00244
K3 -0.00088 0.00165 0.00269
K4 -0.00266 0.00157 0.00335
Ag1 -0.00304 0.00315 -0.00071
Ag2 -0.00220 -0.00364 -0.00301
Sb1 -0.04838 -0.05578 0.01624
Sb2 0.01499 0.01568 -0.01391
Sb3 0.14698 0.20202 -0.45836
Sb4 -0.03344 0.00966 -0.02384
Sb5 -0.05517 -0.05542 0.01603
Sb6 -0.00371 -0.00945 0.02636
Sb7 0.00021 -0.00348 0.00697
Sb8 0.00137 -0.00558 0.01300
Sb9 0.00132 0.00628 0.01052
Sb10 0.01454 0.01776 -0.01282
Sb11 -0.00099 -0.00362 0.00651
Sb12 0.00274 -0.00649 0.01094
Hg1 0.00618 -0.00475 -0.00563
Hg2 -0.00004 -0.00450 -0.00512
Hg3 0.00954 -0.00745 -0.00241
Hg4 -0.00329 0.00393 -0.00350
Tl1 -0.00138 0.01158 0.02758
Tl2 0.01236 0.00378 0.03064

Sb3 moved by 0.00431 0.00611 -0.01300; energy -197997.695532
O1 0.02706 0.00525 -0.02363
O2 -0.00382 -0.00780 -0.02005
O3 0.00097 -0.00149 -0.00744
O4 0.03318 0.09735 -0.11011
O5 -0.02314 0.00308 -0.00749
O6 0.00235 -0.01329 -0.04848
O7 0.01727 0.01169 -0.02471
O8 -0.00297 -0.00963 -0.02144
O9 0.00456 -0.00036 -0.00637
O10 0.02340 0.08680 -0.11562
O11 -0.02011 0.00632 -0.00767
O12 0.00368 -0.01904 -0.06482
O13 -0.00271 0.00163 0.00207
O14 -0.00588 -0.00468 0.02047
O15 -0.00041 0.00056 0.00602
O16 -0.00272 -0.00313 0.00112
O17 0.00397 -0.01877 0.00492
O18 -0.00143 -0.00056 0.00867
O19 0.00141 -0.00245 0.00242
O20 0.00246 0.00316 0.00630
O21 0.00222 0.00410 0.00142
O22 0.00028 0.00228 0.00414
O23 0.00203 -0.00069 0.00448
O24 0.00097 -0.00050 -0.00354
O25 0.00187 -0.00145 0.00178
O26 0.00261 0.00564 0.00661
O27 -0.00103 0.00392 0.00100
O28 0.00210 0.00079 0.00362
O29 -0.00034 -0.00009 0.00362
O30 0.00084 -0.00046 -0.00296
O31 -0.00268 -0.00362 -0.00061
O32 -0.00488 -0.00542 0.02024
O33 -0.00052 -0.00172 0.00545
O34 -0.00269 -0.00273 0.00266
O35 0.00423 -0.01686 0.00545
O36 -0.00021 -0.00196 0.00612
K1 -0.00125 0.00234 -0.00436
K2 -0.00002 -0.00029 -0.00330
K3 0.00091 -0.00166 -0.00229
K4 0.00108 -0.00239 -0.00319
Ag1 0.00253 -0.00378 0.00060
Ag2 -0.00040 0.00277 0.00073
Sb1 0.04991 0.05554 -0.01660
Sb2 -0.01228 -0.01356 0.01046
Sb3 -0.14449 -0.20336 0.45577
Sb4 0.03107 -0.00944 0.02573
Sb5 0.05110 0.05891 -0.01869
Sb6 0.00128 0.00974 -0.02393
Sb7 0.00246 -0.00006 -0.00686
Sb8 -0.00241 0.00173 -0.00966
Sb9 -0.00372 -0.00669 -0.01122
Sb10 -0.01616 -0.01730 0.01119
Sb11 -0.00044 0.00551 -0.00430
Sb12 0.00075 0.00590 -0.01062
Hg1 -0.00479 0.00413 0.00504
Hg2 -0.00195 0.00674 0.00603
Hg3 -0.00791 0.00931 0.00215
Hg4 0.00205 -0.00197 0.00361
Tl1 0.00322 -0.01331 -0.02669
Tl2 -0.01244 -0.00468 -0.03325

Sb4 moved by 0.01500 0.00000 0.00000; energy -197997.695518
O1 0.15893 0.05406 0.00063
O2 -0.00211 0.00342 0.00082
O3 0.03279 -0.01094 -0.01076
O4 -0.02004 0.00650 -0.00405
O5 0.03868 -0.00470 0.00800
O6 -0.02343 0.00651 0.00538
O7 0.13099 0.03095 0.00213
O8 -0.00194 0.00315 0.00120
O9 0.03180 -0.02101 -0.01912
O10 -0.02142 0.00221 0.00008
O11 0.03238 -0.02183 0.01995
O12 -0.02161 0.00103 0.00120
O13 -0.00020 0.00219 -0.00015
O14 -0.00047 -0.00026 -0.00148
O15 -0.00001 0.00037 -0.00115
O16 0.00178 0.00579 -0.00226
O17 -0.00181 0.00001 -0.00235
O18 0.00025 0.00033 0.00117
O19 -0.00111 -0.00074 0.00082
O20 -0.00150 0.00045 0.00225
O21 -0.00036 0.00216 0.00230
O22 0.00063 0.00081 0.00101
O23 0.00110 -0.00147 0.00124
O24 0.00256 0.00547 0.00141
O25 -0.00086 0.00068 0.00052
O26 -0.00066 0.00070 0.00168
O27 -0.00188 0.00123 0.00207
O28 -0.00050 0.00020 -0.00118
O29 -0.00063 0.00010 0.00100
O30 0.00180 0.00545 0.00201
O31 0.00008 -0.00107 -0.00244
O32 -0.00029 0.00078 -0.00177
O33 0.00024 -0.00113 -0.00106
O34 0.00036 0.00618 -0.00097
O35 -0.00185 0.00190 -0.00312
O36 0.00006 -0.00005 -0.00053
K1 -0.00021 0.00077 -0.00068
K2 -0.00356 0.00207 -0.00370
K3 -0.00013 0.00002 0.00024
K4 -0.00445 0.00106 0.00287
Ag1 -0.00378 0.00678 0.00573
Ag2 -0.00406 -0.00137 -0.00085
Sb1 0.00894 -0.01550 0.01343
Sb2 0.01360 -0.01901 -0.01646
Sb3 0.15500 -0.02802 0.00053
Sb4 -0.51912 -0.01353 0.00845
Sb5 0.01351 -0.01698 0.01503
Sb6 -0.00082 0.00030 0.00402
Sb7 -0.00091 -0.00474 -0.00049
Sb8 0.00089 -0.00296 0.00189
Sb9 -0.00081 -0.00058 -0.00371
Sb10 0.01427 -0.01934 -0.01744
Sb11 -0.00317 -0.00206 0.00143
Sb12 0.00333 -0.00145 0.00012
Hg1 -0.00954 0.02130 -0.01385
Hg2 0.00291 -0.00059 0.00095
Hg3 -0.00002 0.00696 -0.00531
Hg4 -0.00111 0.00547 0.00455
Tl1 0.00408 0.00059 0.00228
Tl2 0.00344 0.00136 -0.00354

Sb4 moved by -0.01500 0.00000 0.00000; energy -197997.695532
O1 -0.17698 -0.06041 -0.00247
O2 0.00240 -0.00440 0.00211
O3 -0.03559 0.00967 0.00871
O4 0.02084 -0.00783 0.00517
O5 -0.03940 0.00536 -0.00759
O6 0.01853 -0.00752 -0.00305
O7 -0.11550 -0.02586 -0.00189
O8 0.00357 -0.00438 0.00162
O9 -0.03149 0.02274 0.02074
O10 0.02055 -0.00104 0.00154
O11 -0.03140 0.02276 -0.01993
O12 0.02067 -0.00393 -0.00119
O13 -0.00029 0.00083 -0.00009
O14 0.00182 0.00029 0.00109
O15 0.00051 0.00006 -0.00024
O16 -0.00159 -0.00498 0.00226
O17 0.00152 -0.00202 0.00102
O18 0.00091 0.00053 0.00114
O19 -0.00089 -0.00153 -0.00111
O20 0.00138 -0.00032 -0.00176
O21 0.00420 -0.00121 0.00065
O22 0.00052 0.00055 -0.00098
O23 0.00136 -0.00150 0.00060
O24 0.00058 -0.00482 -0.00365
O25 -0.00051 -0.00036 -0.00018
O26 0.00164 0.00088 -0.00135
O27 0.00167 -0.00142 -0.00086
O28 0.00011 0.00037 -0.00163
O29 -0.00015 -0.00026 -0.00015
O30 -0.00181 -0.00498 -0.00272
O31 0.00003 -0.00208 -0.00043
O32 0.00201 0.00072 0.00086
O33 0.00030 -0.00076 -0.00053
O34 -0.00012 -0.00376 0.00423
O35 0.00139 -0.00176 -0.00073
O36 0.00001 -0.00005 0.00134
K1 0.00009 0.00052 -0.00060
K2 0.00387 -0.00135 0.00281
K3 0.00018 -0.00003 0.00016
K4 0.00288 -0.00185 -0.00266
Ag1 0.00319 -0.00731 -0.00576
Ag2 0.00146 0.00051 -0.00143
Sb1 -0.00762 0.01473 -0.01347
Sb2 -0.01062 0.02155 0.01312
Sb3 -0.15392 0.02654 -0.00186
Sb4 0.52098 0.01561 -0.00632
Sb5 -0.01733 0.02100 -0.01809
Sb6 -0.00161 -0.00003 -0.00159
Sb7 0.00359 0.00123 0.00061
Sb8 -0.00194 -0.00086 0.00151
Sb9 -0.00160 0.00017 0.00303
Sb10 -0.01615 0.01943 0.01572
Sb11 0.00175 0.00394 0.00078
Sb12 0.00016 0.00082 0.00015
Hg1 0.01077 -0.02173 0.01313
Hg2 -0.00488 0.00286 -0.00005
Hg3 0.00167 -0.00511 0.00509
Hg4 -0.00007 -0.00355 -0.00446
Tl1 -0.00226 -0.00246 -0.00162
Tl2 -0.00339 -0.00223 0.00125

Sb4 moved by -0.00003 0.01500 0.00000; energy -197997.695564
O1 0.05694 0.05366 0.00048
O2 0.00806 -0.01460 0.00204
O3 -0.01581 0.07460 0.05823
O4 0.00717 0.01085 -0.00143
O5 -0.01385 0.06206 -0.04775
O6 0.00522 0.01131 0.00385
O7 0.03771 0.04964 0.00012
O8 0.01181 -0.02236 0.00179
O9 -0.01572 0.08506 0.07228
O10 0.00696 0.00956 -0.00005
O11 -0.01602 0.08607 -0.07219
O12 0.00704 0.00802 0.00145
O13 -0.00058 -0.00238 -0.00153
O14 0.00539 -0.00129 0.01714
O15 0.00018 -0.00039 0.00140
O16 -0.00428 -0.01466 0.00699
O17 0.00159 -0.00689 0.00292
O18 0.00093 -0.00004 0.00505
O19 -0.00101 -0.00536 0.00199
O20 0.00428 -0.00155 -0.01494
O21 0.00395 -0.00424 -0.00318
O22 0.00143 0.00114 -0.00352
O23 0.00111 -0.00214 -0.00204
O24 -0.00136 -0.01563 -0.00863
O25 -0.00102 -0.00293 0.00101
O26 0.00493 -0.00086 -0.01725
O27 0.00164 -0.00557 -0.00286
O28 0.00007 -0.00014 -0.00583
O29 -0.00049 -0.00051 -0.00208
O30 -0.00444 -0.01460 -0.00747
O31 0.00015 -0.00568 -0.00374
O32 0.00504 -0.00026 0.01332
O33 0.00010 -0.00136 0.00183
O34 -0.00302 -0.01508 0.00946
O35 0.00199 -0.00442 0.00272
O36 0.00096 0.00071 0.00350
K1 0.00033 0.00049 -0.00223
K2 0.00250 -0.00808 -0.00206
K3 0.00039 -0.00008 0.00208
K4 0.00142 -0.00866 0.00211
Ag1 0.00988 0.01126 0.00573
Ag2 0.00141 0.00756 -0.00120
Sb1 -0.03763 0.02995 -0.02420
Sb2 -0.03777 0.03630 0.02330
Sb3 0.02830 -0.04624 -0.00180
Sb4 -0.01499 -0.51480 -0.00995
Sb5 -0.04223 0.04351 -0.03008
Sb6 -0.00105 0.00381 -0.01394
Sb7 0.00233 0.01133 0.00032
Sb8 0.00009 0.00661 0.00250
Sb9 -0.00086 0.00388 0.01591
Sb10 -0.04078 0.04132 0.02744
Sb11 0.00074 0.01379 0.00131
Sb12 0.00203 0.00772 -0.00013
Hg1 0.02304 0.02831 -0.00841
Hg2 -0.00130 0.01458 0.00111
Hg3 0.00683 0.01087 -0.00450
Hg4 0.00450 0.00954 0.00405
Tl1 -0.00182 -0.00680 0.00149
Tl2 -0.00238 -0.00589 -0.00197

Sb4 moved by 0.00003 -0.01500 0.00000; energy -197997.695562
O1 -0.05817 -0.05194 -0.00218
O2 -0.00764 0.01360 0.00089
O3 0.01100 -0.07084 -0.05413
O4 -0.00646 -0.01193 0.00240
O5 0.01144 -0.05654 0.04256
O6 -0.01020 -0.01209 -0.00138
O7 -0.03595 -0.05050 0.00020
O8 -0.01035 0.02116 0.00102
O9 0.01858 -0.08839 -0.07766
O10 -0.00780 -0.00862 0.00178
O11 0.01960 -0.09034 0.07930
O12 -0.00795 -0.01113 -0.00155
O13 0.00009 0.00540 0.00127
O14 -0.00405 0.00130 -0.01747
O15 0.00032 0.00080 -0.00282
O16 0.00447 0.01548 -0.00705
O17 -0.00187 0.00485 -0.00429
O18 0.00023 0.00089 -0.00277
O19 -0.00099 0.00310 -0.00233
O20 -0.00438 0.00170 0.01548
O21 -0.00012 0.00523 0.00609
O22 -0.00026 0.00024 0.00352
O23 0.00133 -0.00080 0.00386
O24 0.00453 0.01629 0.00634
O25 -0.00034 0.00325 -0.00065
O26 -0.00396 0.00242 0.01752
O27 -0.00183 0.00535 0.00411
O28 -0.00046 0.00069 0.00306
O29 -0.00027 0.00032 0.00295
O30 0.00442 0.01509 0.00682
O31 -0.00004 0.00254 0.00090
O32 -0.00330 0.00179 -0.01426
O33 0.00043 -0.00051 -0.00340
O34 0.00326 0.01754 -0.00618
O35 -0.00248 0.00459 -0.00652
O36 -0.00087 -0.00079 -0.00266
K1 -0.00045 0.00080 0.00095
K2 -0.00221 0.00880 0.00113
K3 -0.00035 0.00007 -0.00168
K4 -0.00302 0.00787 -0.00186
Ag1 -0.01032 -0.01178 -0.00573
Ag2 -0.00400 -0.00844 -0.00108
Sb1 0.03858 -0.03085 0.02392
Sb2 0.04032 -0.03389 -0.02636
Sb3 -0.02701 0.04480 0.00048
Sb4 0.01166 0.51487 0.01123
Sb5 0.03892 -0.03934 0.02738
Sb6 -0.00138 -0.00354 0.01637
Sb7 0.00036 -0.01486 -0.00011
Sb8 -0.00115 -0.01043 0.00095
Sb9 -0.00155 -0.00429 -0.01659
Sb10 0.03940 -0.04108 -0.02952
Sb11 -0.00217 -0.01192 0.00080
Sb12 0.00145 -0.00834 0.00034
Hg1 -0.02142 -0.02860 0.00757
Hg2 -0.00065 -0.01228 -0.00017
Hg3 -0.00526 -0.00905 0.00434
Hg4 -0.00575 -0.00763 -0.00403
Tl1 0.00364 0.00492 -0.00094
Tl2 0.00243 0.00500 -0.00020

Sb4 moved by -0.00431 -0.00611 0.01300; energy -197997.695608
O1 -0.07097 -0.03638 0.02008
O2 -0.00169 0.00309 0.02245
O3 -0.01342 0.01436 0.05519
O4 -0.00676 -0.01023 0.00903
O5 0.00054 -0.04719 0.07920
O6 0.01247 -0.00359 0.00580
O7 -0.04881 -0.03005 0.02570
O8 -0.00316 0.00811 0.02467
O9 -0.01420 0.03228 0.07532
O10 -0.00961 -0.00679 0.00840
O11 0.01317 -0.09589 0.13054
O12 0.01532 -0.00252 0.00560
O13 -0.00276 0.00212 -0.00199
O14 -0.00513 0.00434 -0.02019
O15 0.00005 0.00140 -0.00590
O16 0.00401 0.01567 -0.00608
O17 -0.00181 0.00229 0.00034
O18 0.00091 0.00080 -0.00627
O19 0.00184 0.00013 -0.00257
O20 0.00226 -0.00392 -0.00622
O21 0.00383 0.00004 0.00513
O22 0.00087 0.00037 -0.00403
O23 0.00179 -0.00222 -0.00280
O24 0.00196 -0.00638 -0.00354
O25 0.00181 0.00135 -0.00241
O26 0.00301 -0.00210 -0.00689
O27 0.00159 0.00077 0.00255
O28 -0.00058 0.00027 -0.00595
O29 -0.00014 -0.00095 -0.00361
O30 -0.00163 -0.00595 -0.00266
O31 -0.00253 0.00023 -0.00184
O32 -0.00363 0.00512 -0.01655
O33 -0.00011 0.00013 -0.00699
O34 0.00196 0.01778 -0.00594
O35 -0.00192 0.00256 -0.00319
O36 -0.00104 -0.00029 -0.00599
K1 -0.00080 -0.00060 0.00272
K2 -0.00165 0.00265 0.02043
K3 0.00056 0.00123 0.00220
K4 0.00140 0.00280 0.01688
Ag1 0.00578 0.00030 -0.00313
Ag2 -0.00152 -0.00297 -0.00596
Sb1 0.04488 -0.03735 0.00662
Sb2 -0.02100 0.02778 -0.00552
Sb3 -0.05674 0.02485 -0.02627
Sb4 0.15959 0.20659 -0.43885
Sb5 0.04620 -0.04783 0.00952
Sb6 -0.00056 -0.00827 0.02372
Sb7 0.00130 -0.00490 0.01207
Sb8 -0.00074 -0.00451 0.00575
Sb9 -0.00233 0.00535 0.01181
Sb10 -0.02408 0.02667 -0.00166
Sb11 -0.00078 -0.00423 0.01353
Sb12 0.00129 -0.00367 0.00616
Hg1 -0.02058 -0.03012 0.00174
Hg2 -0.00369 -0.00512 -0.00323
Hg3 -0.00651 -0.00982 0.00034
Hg4 0.00178 0.00047 -0.00588
Tl1 0.00314 0.00271 0.00412
Tl2 -0.00239 -0.00079 0.00448

Sb4 moved by 0.00431 0.00611 -0.01300; energy -197997.695588
O1 0.06884 0.03712 -0.02265
O2 0.00206 -0.00406 -0.01959
O3 0.01011 -0.01371 -0.05600
O4 0.00750 0.00912 -0.00811
O5 -0.00383 0.05554 -0.08623
O6 -0.01747 0.00273 -0.00331
O7 0.05151 0.02995 -0.02476
O8 0.00469 -0.00934 -0.02178
O9 0.01543 -0.03328 -0.07538
O10 0.00875 0.00777 -0.00664
O11 -0.00770 0.08684 -0.12038
O12 -0.01623 -0.00054 -0.00573
O13 0.00227 0.00091 0.00176
O14 0.00644 -0.00430 0.01983
O15 0.00045 -0.00099 0.00452
O16 -0.00383 -0.01486 0.00608
O17 0.00151 -0.00431 -0.00166
O18 0.00024 0.00007 0.00860
O19 -0.00385 -0.00239 0.00229
O20 -0.00235 0.00402 0.00678
O21 0.00001 0.00095 -0.00218
O22 0.00028 0.00099 0.00407
O23 0.00066 -0.00074 0.00466
O24 0.00120 0.00706 0.00131
O25 -0.00317 -0.00104 0.00274
O26 -0.00206 0.00369 0.00716
O27 -0.00179 -0.00099 -0.00134
O28 0.00020 0.00030 0.00315
O29 -0.00063 0.00076 0.00444
O30 0.00160 0.00641 0.00195
O31 0.00263 -0.00337 -0.00103
O32 0.00538 -0.00365 0.01563
O33 0.00063 -0.00201 0.00538
O34 -0.00171 -0.01535 0.00919
O35 0.00147 -0.00241 -0.00068
O36 0.00111 0.00017 0.00681
K1 0.00068 0.00188 -0.00399
K2 0.00193 -0.00190 -0.02092
K3 -0.00052 -0.00125 -0.00181
K4 -0.00307 -0.00365 -0.01696
Ag1 -0.00635 -0.00095 0.00301
Ag2 -0.00108 0.00210 0.00368
Sb1 -0.04403 0.03671 -0.00668
Sb2 0.02381 -0.02549 0.00203
Sb3 0.05803 -0.02627 0.02493
Sb4 -0.16356 -0.20338 0.43859
Sb5 -0.04941 0.05166 -0.01246
Sb6 -0.00185 0.00856 -0.02130
Sb7 0.00138 0.00134 -0.01198
Sb8 -0.00032 0.00068 -0.00240
Sb9 -0.00010 -0.00576 -0.01250
Sb10 0.02241 -0.02636 0.00006
Sb11 -0.00065 0.00613 -0.01131
Sb12 0.00221 0.00306 -0.00585
Hg1 0.02214 0.02991 -0.00238
Hg2 0.00174 0.00741 0.00415
Hg3 0.00809 0.01162 -0.00057
Hg4 -0.00297 0.00149 0.00596
Tl1 -0.00129 -0.00456 -0.00356
Tl2 0.00249 -0.00009 -0.00668

Sb5 moved by 0.01500 0.00000 0.00000; energy -197997.695600
O1 -0.02664 0.00035 -0.00115
O2 -0.00233 -0.00070 0.00119
O3 -0.00836 0.01097 0.00001
O4 0.00052 -0.00056 0.00091
O5 -0.00007 0.00110 -0.00036
O6 -0.00971 -0.01182 -0.00005
O7 0.02390 0.00072 -0.00043
O8 0.02381 -0.00409 -0.00085
O9 0.00370 -0.00279 -0.01238
O10 0.10943 0.06752 -0.01091
O11 0.11710 -0.07528 0.01518
O12 0.00223 0.00032 0.01097
O13 0.01982 0.00033 -0.00001
O14 0.02450 -0.00051 -0.00200
O15 0.00359 -0.00245 -0.01041
O16 0.07467 0.05057 -0.01458
O17 0.07626 -0.05697 0.01778
O18 0.00347 0.00316 0.01315
O19 -0.02767 -0.00152 0.00006
O20 -0.00328 0.00069 0.00004
O21 -0.00539 0.01106 0.00217
O22 0.00040 0.00019 0.00052
O23 0.00101 -0.00156 0.00067
O24 -0.00552 -0.01083 -0.00189
O25 -0.00090 0.00007 0.00042
O26 0.00143 0.00060 -0.00011
O27 -0.00084 0.00000 -0.00137
O28 -0.00122 0.00019 -0.00199
O29 -0.00042 0.00043 0.00114
O30 -0.00009 0.00016 0.00154
O31 0.00085 -0.00146 -0.00136
O32 0.00194 0.00091 0.00005
O33 0.00150 -0.00081 -0.00073
O34 0.00061 0.00126 0.00195
O35 -0.00052 -0.00006 -0.00200
O36 0.00135 0.00064 0.00156
K1 0.00371 0.00076 -0.00040
K2 0.00520 -0.00751 -0.00833
K3 -0.00042 0.00036 0.00044
K4 -0.00055 -0.00089 0.00105
Ag1 -0.00388 -0.00007 -0.00026
Ag2 0.00192 0.00489 0.00808
Sb1 0.00145 -0.00066 0.00023
Sb2 0.02037 0.00138 -0.00135
Sb3 0.01502 0.03604 -0.04012
Sb4 0.01415 -0.04028 0.04204
Sb5 -0.50798 0.02277 -0.00066
Sb6 -0.01220 -0.00029 0.00030
Sb7 0.01380 0.03258 -0.03529
Sb8 0.01100 -0.03233 0.03487
Sb9 0.00118 -0.00004 -0.00073
Sb10 -0.01103 0.00189 -0.00118
Sb11 -0.00054 0.00048 0.00173
Sb12 0.00172 -0.00012 -0.00099
Hg1 -0.00062 -0.00145 -0.00075
Hg2 -0.00116 -0.00676 -0.01258
Hg3 0.05177 0.00045 -0.00047
Hg4 -0.00046 0.00095 0.00025
Tl1 -0.00160 0.00731 0.01057
Tl2 0.00006 0.00067 -0.00321

Sb5 moved by -0.01500 0.00000 0.00000; energy -197997.695647
O1 0.02664 0.00087 -0.00054
O2 0.00268 -0.00022 0.00171
O3 0.00518 -0.01169 -0.00156
O4 0.00009 -0.00066 0.00014
O5 -0.00089 0.00008 0.00031
O6 0.00468 0.01099 0.00247
O7 -0.02307 -0.00129 0.00080
O8 -0.02233 0.00334 0.00505
O9 -0.00280 0.00403 0.01356
O10 -0.10355 -0.05939 0.01058
O11 -0.12269 0.08372 -0.01732
O12 -0.00304 -0.00335 -0.01100
O13 -0.02033 0.00277 -0.00028
O14 -0.02316 0.00000 0.00001
O15 -0.00305 0.00285 0.00897
O16 -0.07977 -0.05592 0.01655
O17 -0.07195 0.04899 -0.01739
O18 -0.00234 -0.00232 -0.01089
O19 0.02566 -0.00066 -0.00036
O20 0.00321 -0.00057 0.00047
O21 0.00927 -0.01015 0.00077
O22 0.00075 0.00117 -0.00050
O23 0.00145 -0.00140 0.00117
O24 0.00864 0.01137 -0.00040
O25 -0.00048 0.00026 -0.00008
O26 -0.00047 0.00096 0.00049
O27 0.00072 -0.00025 0.00255
O28 0.00084 0.00038 -0.00080
O29 -0.00036 -0.00060 -0.00029
O30 0.00000 0.00035 -0.00225
O31 -0.00072 -0.00166 -0.00147
O32 -0.00019 0.00060 -0.00094
O33 -0.00102 -0.00103 -0.00082
O34 -0.00039 0.00111 0.00134
O35 0.00007 0.00023 -0.00185
O36 -0.00122 -0.00070 -0.00069
K1 -0.00383 0.00053 -0.00083
K2 -0.00494 0.00834 0.00754
K3 0.00046 -0.00037 -0.00004
K4 -0.00105 0.00010 -0.00087
Ag1 0.00336 -0.00052 0.00017
Ag2 -0.00449 -0.00581 -0.01039
Sb1 -0.00033 -0.00038 -0.00012
Sb2 -0.01762 0.00090 -0.00213
Sb3 -0.01352 -0.03712 0.03861
Sb4 -0.01669 0.04082 -0.04037
Sb5 0.50576 -0.02145 -0.00139
Sb6 0.00978 0.00063 0.00198
Sb7 -0.01127 -0.03639 0.03561
Sb8 -0.01193 0.02822 -0.03133
Sb9 -0.00360 -0.00038 0.00003
Sb10 0.00939 -0.00159 -0.00023
Sb11 -0.00087 0.00137 0.00042
Sb12 0.00176 -0.00054 0.00125
Hg1 0.00198 0.00088 0.00013
Hg2 -0.00092 0.00904 0.01348
Hg3 -0.05009 0.00123 0.00019
Hg4 -0.00076 0.00098 -0.00026
Tl1 0.00337 -0.00920 -0.00999
Tl2 0.00001 -0.00154 0.00103

Sb5 moved by -0.00003 0.01500 0.00000; energy -197997.695469
O1 0.00057 -0.00328 0.00984
O2 -0.00017 -0.00598 0.00075
O3 0.00338 -0.01619 -0.00425
O4 -0.00062 -0.00646 0.00618
O5 0.00056 -0.00596 0.00449
O6 -0.00751 -0.01589 -0.00220
O7 0.00079 -0.01980 0.01235
O8 -0.00189 0.05046 0.04595
O9 -0.00620 0.01364 0.01576
O10 0.07009 0.08206 -0.01389
O11 -0.08492 0.09715 -0.02043
O12 0.00562 0.01028 0.01296
O13 -0.00033 -0.01100 0.00676
O14 -0.00096 0.05011 0.04201
O15 -0.00723 0.01367 0.01139
O16 0.05337 0.07875 -0.02130
O17 -0.05485 0.07888 -0.02435
O18 0.00773 0.01362 0.01447
O19 -0.00081 -0.00853 0.01121
O20 -0.00130 -0.00721 -0.00217
O21 0.00692 -0.01536 -0.00386
O22 -0.00138 -0.00437 0.00443
O23 0.00294 -0.00686 0.00510
O24 -0.00378 -0.01538 -0.00576
O25 -0.00088 -0.00035 -0.00214
O26 0.00042 0.00178 0.00435
O27 0.00111 -0.00244 -0.00552
O28 -0.00166 -0.00090 -0.00590
O29 -0.00066 -0.00149 -0.00249
O30 -0.00129 -0.00107 -0.00664
O31 0.00028 -0.00386 -0.00552
O32 0.00076 0.00146 0.00354
O33 0.00354 -0.00305 -0.00802
O34 -0.00101 -0.00036 -0.00032
O35 0.00055 -0.00118 -0.00357
O36 -0.00352 -0.00242 -0.00696
K1 0.00002 -0.00317 -0.00104
K2 -0.00663 0.00643 0.00899
K3 -0.00039 0.00222 -0.00001
K4 -0.00102 -0.00006 -0.00232
Ag1 -0.00017 0.00758 0.00311
Ag2 0.00496 0.00909 0.00793
Sb1 0.00068 0.00786 -0.00227
Sb2 0.00152 0.02744 0.00299
Sb3 0.01810 0.03602 -0.04369
Sb4 -0.02048 0.04162 -0.04351
Sb5 0.02154 -0.52929 -0.01465
Sb6 -0.00135 -0.02512 0.01771
Sb7 0.01583 0.03107 -0.03525
Sb8 -0.01472 0.03092 -0.03364
Sb9 -0.00032 0.00927 -0.00055
Sb10 0.00100 -0.02622 0.01033
Sb11 -0.00112 0.00438 0.01016
Sb12 0.00194 0.00406 0.00852
Hg1 0.00190 0.00952 -0.00125
Hg2 -0.00719 0.02128 0.01680
Hg3 -0.00030 -0.01721 0.01156
Hg4 -0.00048 -0.00044 0.00263
Tl1 0.00904 0.01975 0.01658
Tl2 0.00000 0.00051 -0.00542

Sb5 moved by 0.00003 -0.01500 0.00000; energy -197997.695399
O1 -0.00057 0.00461 -0.01160
O2 0.00051 0.00502 0.00218
O3 -0.00650 0.01546 0.00271
O4 0.00121 0.00527 -0.00513
O5 -0.00148 0.00716 -0.00454
O6 0.00242 0.01506 0.00465
O7 0.00004 0.01924 -0.01191
O8 0.00348 -0.05141 -0.04443
O9 0.00714 -0.01235 -0.01459
O10 -0.06491 -0.07706 0.01410
O11 0.07966 -0.09221 0.01896
O12 -0.00648 -0.01326 -0.01299
O13 -0.00018 0.01411 -0.00710
O14 0.00225 -0.05049 -0.04142
O15 0.00773 -0.01331 -0.01283
O16 -0.05889 -0.08227 0.02306
O17 0.06059 -0.08595 0.02486
O18 -0.00657 -0.01281 -0.01220
O19 -0.00120 0.00620 -0.01139
O20 0.00118 0.00732 0.00263
O21 -0.00309 0.01625 0.00680
O22 0.00255 0.00571 -0.00441
O23 -0.00050 0.00387 -0.00326
O24 0.00694 0.01590 0.00348
O25 -0.00051 0.00066 0.00250
O26 0.00053 -0.00021 -0.00400
O27 -0.00130 0.00217 0.00664
O28 0.00126 0.00148 0.00302
O29 -0.00013 0.00134 0.00331
O30 0.00127 0.00156 0.00588
O31 -0.00015 0.00069 0.00260
O32 0.00099 0.00006 -0.00442
O33 -0.00305 0.00122 0.00648
O34 0.00125 0.00269 0.00364
O35 -0.00103 0.00132 -0.00023
O36 0.00365 0.00238 0.00783
K1 -0.00014 0.00446 -0.00025
K2 0.00681 -0.00570 -0.00977
K3 0.00042 -0.00223 0.00043
K4 -0.00059 -0.00074 0.00250
Ag1 -0.00036 -0.00816 -0.00320
Ag2 -0.00764 -0.01002 -0.01031
Sb1 0.00044 -0.00889 0.00236
Sb2 0.00122 -0.02513 -0.00650
Sb3 -0.01624 -0.03734 0.04209
Sb4 0.01756 -0.04132 0.04510
Sb5 -0.02456 0.53471 0.01163
Sb6 -0.00109 0.02550 -0.01534
Sb7 -0.01365 -0.03473 0.03563
Sb8 0.01417 -0.03493 0.03725
Sb9 -0.00207 -0.00966 -0.00010
Sb10 -0.00264 0.02643 -0.01182
Sb11 -0.00033 -0.00249 -0.00796
Sb12 0.00157 -0.00466 -0.00823
Hg1 -0.00058 -0.01011 0.00058
Hg2 0.00537 -0.01916 -0.01610
Hg3 0.00194 0.01922 -0.01178
Hg4 -0.00074 0.00238 -0.00253
Tl1 -0.00704 -0.02145 -0.01584
Tl2 0.00007 -0.00139 0.00323

Sb5 moved by -0.00431 -0.00611 0.01300; energy -197997.695551
O1 0.00593 0.00395 -0.00505
O2 0.00094 0.00251 0.00364
O3 -0.00397 0.00834 0.00461
O4 0.00224 0.00533 -0.00529
O5 -0.00420 0.00631 -0.00437
O6 0.00185 0.01431 0.00842
O7 -0.00550 0.01252 -0.00457
O8 -0.00509 0.00681 0.10233
O9 -0.00565 0.00614 -0.00811
O10 -0.06911 -0.06250 0.04340
O11 0.02092 -0.03827 0.03605
O12 0.00398 0.00376 -0.01517
O13 -0.00589 0.01191 -0.00197
O14 -0.00951 0.02257 0.12724
O15 -0.00682 0.00867 -0.00823
O16 -0.05727 -0.06585 0.04840
O17 0.01140 -0.03251 0.04101
O18 0.00735 0.00708 -0.01462
O19 0.00672 0.00414 -0.00274
O20 0.00019 0.00267 0.00352
O21 -0.00007 0.00852 0.00717
O22 0.00366 0.00688 -0.00444
O23 -0.00186 0.00481 -0.00318
O24 0.00759 0.01487 0.00482
O25 -0.00064 -0.00228 -0.00364
O26 0.00012 0.00107 -0.01048
O27 0.00871 -0.00760 -0.00935
O28 -0.00012 -0.00031 -0.00310
O29 0.00048 -0.00096 -0.00205
O30 -0.00798 -0.00728 -0.01098
O31 -0.00010 -0.00409 -0.00496
O32 0.00098 0.00121 -0.01224
O33 0.00630 -0.00955 -0.01245
O34 -0.00086 0.00136 -0.00245
O35 0.00018 0.00002 -0.00522
O36 -0.00644 -0.00980 -0.01205
K1 -0.00034 0.00271 0.00198
K2 -0.00505 0.00749 -0.00426
K3 0.00005 -0.00177 0.00224
K4 -0.00007 -0.00220 0.00493
Ag1 0.00058 -0.00519 -0.00494
Ag2 0.00085 0.00296 -0.01116
Sb1 0.00122 -0.00573 0.00868
Sb2 -0.00290 -0.01429 -0.01237
Sb3 -0.02415 -0.04832 0.03031
Sb4 0.01633 -0.02992 0.01125
Sb5 0.13510 0.20120 -0.45470
Sb6 0.00021 -0.00055 0.06821
Sb7 -0.02102 -0.04723 0.02440
Sb8 0.01433 -0.02775 0.00407
Sb9 -0.00159 -0.00586 0.00762
Sb10 0.00175 0.00101 0.06126
Sb11 0.00191 0.01157 0.01462
Sb12 -0.00078 0.01017 0.01376
Hg1 0.00191 -0.00547 0.00288
Hg2 -0.00975 0.01507 -0.01069
Hg3 -0.01383 0.01489 -0.01423
Hg4 -0.00141 0.00342 -0.00026
Tl1 0.00918 0.00360 -0.01632
Tl2 -0.00099 -0.00458 0.00878

Sb5 moved by 0.00431 0.00611 -0.01300; energy -197997.695610
O1 -0.00595 -0.00266 0.00329
O2 -0.00061 -0.00348 -0.00073
O3 0.00081 -0.00907 -0.00620
O4 -0.00166 -0.00658 0.00632
O5 0.00324 -0.00515 0.00429
O6 -0.00691 -0.01516 -0.00602
O7 0.00637 -0.01314 0.00488
O8 0.00656 -0.01155 -0.10628
O9 0.00668 -0.00495 0.00930
O10 0.07365 0.06793 -0.04210
O11 -0.01923 0.03817 -0.03495
O12 -0.00490 -0.00686 0.01526
O13 0.00532 -0.00877 0.00174
O14 0.01112 -0.01864 -0.11985
O15 0.00722 -0.00821 0.00679
O16 0.05232 0.06198 -0.04771
O17 -0.01174 0.03076 -0.04280
O18 -0.00611 -0.00614 0.01675
O19 -0.00867 -0.00643 0.00259
O20 -0.00027 -0.00253 -0.00303
O21 0.00392 -0.00759 -0.00420
O22 -0.00248 -0.00548 0.00447
O23 0.00430 -0.00776 0.00504
O24 -0.00444 -0.01432 -0.00707
O25 -0.00074 0.00260 0.00397
O26 0.00084 0.00053 0.01089
O27 -0.00891 0.00740 0.01051
O28 -0.00025 0.00090 0.00030
O29 -0.00126 0.00081 0.00290
O30 0.00796 0.00783 0.01026
O31 0.00022 0.00093 0.00206
O32 0.00075 0.00028 0.01130
O33 -0.00579 0.00763 0.01085
O34 0.00107 0.00099 0.00573
O35 -0.00063 0.00012 0.00135
O36 0.00655 0.00968 0.01290
K1 0.00020 -0.00140 -0.00325
K2 0.00533 -0.00674 0.00337
K3 -0.00001 0.00174 -0.00185
K4 -0.00153 0.00140 -0.00475
Ag1 -0.00111 0.00459 0.00485
Ag2 -0.00343 -0.00380 0.00890
Sb1 -0.00008 0.00477 -0.00852
Sb2 0.00565 0.01658 0.00888
Sb3 0.02604 0.04753 -0.03170
Sb4 -0.01899 0.03026 -0.00922
Sb5 -0.13908 -0.19673 0.44986
Sb6 -0.00250 0.00117 -0.06501
Sb7 0.02312 0.04305 -0.02419
Sb8 -0.01505 0.02373 -0.00080
Sb9 -0.00083 0.00538 -0.00835
Sb10 -0.00350 -0.00102 -0.06360
Sb11 -0.00335 -0.00969 -0.01243
Sb12 0.00428 -0.01077 -0.01345
Hg1 -0.00055 0.00494 -0.00350
Hg2 0.00774 -0.01275 0.01167
Hg3 0.01544 -0.01300 0.01402
Hg4 0.00020 -0.00152 0.00035
Tl1 -0.00738 -0.00555 0.01684
Tl2 0.00106 0.00372 -0.01096

Sb6 moved by 0.01500 0.00000 0.00000; energy -197997.695445
O1 0.00039 0.00065 -0.00071
O2 0.00125 -0.00037 0.00215
O3 -0.00147 0.00033 -0.00126
O4 0.00173 -0.00061 0.00017
O5 0.00073 0.00057 0.00058
O6 -0.00371 -0.00038 0.00224
O7 0.00060 -0.00016 0.00111
O8 0.00199 -0.00086 0.00204
O9 -0.00044 0.00079 0.00007
O10 0.00072 0.00059 0.00061
O11 0.00253 -0.00011 0.00083
O12 -0.00025 -0.00265 0.00125
O13 0.02266 0.00182 0.00035
O14 0.02572 -0.00107 0.00120
O15 0.09866 -0.05945 -0.00843
O16 0.00247 0.00326 -0.01275
O17 0.00174 -0.00316 0.01321
O18 0.09592 0.05590 0.01513
O19 -0.02602 -0.00093 0.00033
O20 -0.00351 0.00075 0.00007
O21 0.00153 0.00096 0.00212
O22 -0.00809 -0.01181 0.00105
O23 -0.00806 0.01175 -0.00065
O24 0.00180 0.00020 -0.00124
O25 -0.02794 0.00019 -0.00001
O26 -0.00308 -0.00031 -0.00017
O27 0.00022 0.00004 0.00107
O28 -0.00879 -0.01143 -0.00006
O29 -0.00930 0.01215 -0.00099
O30 0.00001 0.00005 -0.00054
O31 0.02016 -0.00159 -0.00167
O32 0.02682 0.00335 -0.00447
O33 0.10063 -0.06383 -0.00895
O34 0.00256 0.00479 -0.01163
O35 0.00243 -0.00259 0.01175
O36 0.10125 0.06636 0.01243
K1 0.04024 0.00124 -0.00091
K2 0.00430 -0.00567 0.00684
K3 -0.00347 -0.00022 0.00037
K4 0.00000 -0.00682 0.00729
Ag1 -0.00077 -0.00017 -0.00050
Ag2 -0.00063 0.00008 0.00045
Sb1 -0.01104 -0.00085 -0.00062
Sb2 0.00372 0.00077 -0.00168
Sb3 0.00052 -0.00088 -0.00365
Sb4 -0.00079 0.00025 0.00190
Sb5 -0.01278 0.00203 -0.00369
Sb6 -0.52933 0.00167 0.00590
Sb7 0.01310 0.03542 0.03981
Sb8 0.01398 -0.04218 -0.04086
Sb9 0.02127 -0.00112 0.00044
Sb10 0.00154 0.00099 -0.00163
Sb11 0.01587 0.03737 0.04204
Sb12 0.01827 -0.03865 -0.04133
Hg1 0.00310 -0.00150 -0.00021
Hg2 -0.00065 0.00003 -0.00260
Hg3 0.00429 0.00114 -0.00052
Hg4 -0.00120 0.00082 -0.00010
Tl1 0.00011 0.00470 -0.00847
Tl2 0.00653 0.00834 -0.01448

Sb6 moved by -0.01500 0.00000 0.00000; energy -197997.695477
O1 -0.00037 0.00063 -0.00097
O2 -0.00091 -0.00059 0.00079
O3 -0.00170 -0.00110 -0.00031
O4 -0.00122 -0.00065 0.00090
O5 -0.00162 0.00059 -0.00061
O6 -0.00135 -0.00051 0.00016
O7 0.00021 -0.00031 -0.00081
O8 -0.00042 -0.00038 0.00077
O9 0.00137 0.00046 0.00109
O10 -0.00145 0.00047 0.00101
O11 -0.00098 0.00059 -0.00040
O12 -0.00061 -0.00035 -0.00134
O13 -0.02319 0.00126 -0.00054
O14 -0.02439 0.00058 -0.00022
O15 -0.09229 0.05334 0.00490
O16 -0.00230 -0.00240 0.01276
O17 -0.00201 0.00112 -0.01453
O18 -0.10098 -0.06171 -0.01517
O19 0.02404 -0.00123 -0.00062
O20 0.00344 -0.00064 0.00035
O21 0.00231 0.00003 0.00085
O22 0.00922 0.01312 -0.00098
O23 0.01056 -0.01479 0.00254
O24 0.00135 0.00041 -0.00101
O25 0.02655 0.00002 0.00031
O26 0.00404 0.00193 0.00060
O27 -0.00044 -0.00027 0.00012
O28 0.00845 0.01208 -0.00275
O29 0.00849 -0.01227 0.00181
O30 0.00000 0.00048 -0.00016
O31 -0.02004 -0.00159 -0.00123
O32 -0.02497 -0.00134 0.00230
O33 -0.10629 0.06900 0.00949
O34 -0.00229 -0.00242 0.01488
O35 -0.00292 0.00276 -0.01563
O36 -0.09559 -0.05967 -0.00967
K1 -0.04024 0.00009 -0.00043
K2 -0.00402 0.00649 -0.00777
K3 0.00352 0.00020 0.00002
K4 -0.00165 0.00598 -0.00707
Ag1 0.00025 -0.00043 0.00042
Ag2 -0.00197 -0.00095 -0.00273
Sb1 0.01215 -0.00026 0.00055
Sb2 -0.00098 0.00150 -0.00180
Sb3 0.00081 -0.00054 0.00236
Sb4 -0.00158 -0.00007 -0.00002
Sb5 0.00920 0.00232 0.00063
Sb6 0.52777 -0.00204 -0.00316
Sb7 -0.01058 -0.03930 -0.03987
Sb8 -0.01487 0.03801 0.04404
Sb9 -0.02370 0.00071 -0.00115
Sb10 -0.00319 -0.00066 0.00006
Sb11 -0.01717 -0.03511 -0.03968
Sb12 -0.01491 0.03838 0.04184
Hg1 -0.00175 0.00093 -0.00037
Hg2 -0.00135 0.00222 0.00350
Hg3 -0.00268 0.00070 0.00024
Hg4 -0.00001 0.00109 0.00022
Tl1 0.00167 -0.00659 0.00904
Tl2 -0.00645 -0.00932 0.01243

Sb6 moved by -0.00003 0.01500 0.00000; energy -197997.695353
O1 0.00003 -0.00026 0.00129
O2 0.00005 0.00048 -0.00297
O3 -0.00161 -0.00220 0.00138
O4 -0.00161 -0.00258 0.00888
O5 0.00343 0.00060 0.00629
O6 -0.00485 -0.00201 0.00578
O7 0.00043 -0.00128 0.00315
O8 0.00071 0.00033 -0.00337
O9 0.00084 -0.00150 0.00327
O10 -0.00376 -0.00099 0.00739
O11 0.00377 -0.00122 0.00675
O12 -0.00019 -0.00424 0.00227
O13 -0.00080 -0.01405 -0.01216
O14 -0.00097 0.05241 -0.04336
O15 -0.05969 0.07922 0.01031
O16 0.00673 0.01331 -0.01547
O17 -0.00592 0.01080 -0.01693
O18 0.05880 0.07756 0.01914
O19 -0.00022 -0.00297 -0.01254
O20 -0.00076 -0.00730 0.00183
O21 0.00369 -0.00484 -0.00419
O22 -0.00642 -0.01606 0.00456
O23 0.00833 -0.01902 0.00472
O24 -0.00096 -0.00492 -0.00647
O25 -0.00059 -0.00379 -0.00978
O26 0.00114 -0.00649 0.00157
O27 0.00190 -0.00541 -0.00526
O28 -0.00581 -0.01666 0.00366
O29 0.00637 -0.01742 0.00479
O30 -0.00206 -0.00498 -0.00599
O31 0.00020 -0.01598 -0.01620
O32 0.00164 0.05913 -0.03896
O33 -0.07482 0.08977 0.01464
O34 0.00632 0.01540 -0.01474
O35 -0.00777 0.01449 -0.01797
O36 0.07545 0.09244 0.01983
K1 -0.00040 -0.01552 -0.00573
K2 -0.00594 0.00509 -0.00937
K3 0.00018 0.00984 -0.00196
K4 -0.00708 0.01007 -0.01111
Ag1 -0.00073 0.00334 0.00274
Ag2 -0.00103 0.00002 0.00202
Sb1 -0.00021 -0.02810 -0.01434
Sb2 0.00240 0.01045 -0.00019
Sb3 0.00055 0.00306 -0.00999
Sb4 -0.00102 0.00376 -0.00699
Sb5 -0.00223 -0.02313 -0.01461
Sb6 0.00141 -0.54326 -0.00137
Sb7 0.02260 0.03635 0.04298
Sb8 -0.02242 0.03917 0.04754
Sb9 -0.00209 0.03124 -0.00695
Sb10 -0.00084 0.00985 0.00126
Sb11 0.01917 0.03963 0.04513
Sb12 -0.01914 0.04013 0.04613
Hg1 0.00153 -0.00457 0.00144
Hg2 -0.00128 0.00217 0.00474
Hg3 0.00083 -0.00278 0.00650
Hg4 -0.00065 0.00447 0.00755
Tl1 0.00791 0.01403 -0.01521
Tl2 0.00748 0.00490 -0.01539

Sb6 moved by 0.00003 -0.01500 0.00000; energy -197997.695355
O1 -0.00001 0.00155 -0.00297
O2 0.00029 -0.00144 0.00593
O3 -0.00156 0.00145 -0.00294
O4 0.00215 0.00132 -0.00777
O5 -0.00432 0.00055 -0.00630
O6 -0.00025 0.00112 -0.00330
O7 0.00038 0.00081 -0.00283
O8 0.00087 -0.00158 0.00617
O9 0.00009 0.00275 -0.00214
O10 0.00304 0.00209 -0.00577
O11 -0.00223 0.00173 -0.00634
O12 -0.00066 0.00121 -0.00233
O13 0.00028 0.01713 0.01203
O14 0.00228 -0.05267 0.04179
O15 0.06622 -0.08334 -0.01351
O16 -0.00652 -0.01248 0.01545
O17 0.00563 -0.01287 0.01559
O18 -0.06343 -0.08079 -0.01863
O19 -0.00176 0.00071 0.01216
O20 0.00065 0.00741 -0.00139
O21 0.00014 0.00581 0.00716
O22 0.00760 0.01735 -0.00449
O23 -0.00589 0.01599 -0.00282
O24 0.00412 0.00550 0.00423
O25 -0.00080 0.00411 0.01018
O26 -0.00019 0.00807 -0.00119
O27 -0.00211 0.00520 0.00645
O28 0.00542 0.01731 -0.00650
O29 -0.00712 0.01730 -0.00399
O30 0.00206 0.00552 0.00529
O31 -0.00007 0.01277 0.01322
O32 0.00006 -0.05747 0.03932
O33 0.06890 -0.08690 -0.01439
O34 -0.00608 -0.01301 0.01800
O35 0.00730 -0.01430 0.01411
O36 -0.06870 -0.08723 -0.01708
K1 0.00024 0.01679 0.00446
K2 0.00614 -0.00436 0.00843
K3 -0.00015 -0.00987 0.00236
K4 0.00559 -0.01097 0.01144
Ag1 0.00020 -0.00395 -0.00283
Ag2 -0.00156 -0.00089 -0.00430
Sb1 0.00133 0.02697 0.01440
Sb2 0.00037 -0.00815 -0.00332
Sb3 0.00076 -0.00452 0.00864
Sb4 -0.00134 -0.00359 0.00887
Sb5 -0.00135 0.02749 0.01149
Sb6 -0.00423 0.54220 0.00346
Sb7 -0.02040 -0.04002 -0.04310
Sb8 0.02185 -0.04313 -0.04441
Sb9 -0.00032 -0.03165 0.00628
Sb10 -0.00080 -0.00951 -0.00282
Sb11 -0.02014 -0.03756 -0.04272
Sb12 0.02216 -0.04060 -0.04558
Hg1 -0.00017 0.00400 -0.00207
Hg2 -0.00072 0.00008 -0.00385
Hg3 0.00078 0.00461 -0.00673
Hg4 -0.00056 -0.00254 -0.00740
Tl1 -0.00598 -0.01582 0.01563
Tl2 -0.00744 -0.00574 0.01325

Sb6 moved by -0.00431 -0.00611 0.01300; energy -197997.695483
O1 -0.00020 0.00405 -0.00591
O2 -0.00038 -0.00150 -0.00607
O3 -0.00216 0.00127 -0.00539
O4 0.01078 0.00976 -0.01779
O5 -0.01160 0.00779 -0.01662
O6 0.00001 0.00139 -0.00584
O7 0.00004 0.00366 -0.00584
O8 0.00065 -0.00271 -0.00541
O9 0.00021 0.00279 -0.00487
O10 0.00912 0.01032 -0.01705
O11 -0.00928 0.01007 -0.01752
O12 -0.00009 0.00173 -0.00560
O13 -0.00665 0.00225 0.00331
O14 -0.00345 -0.05548 0.13255
O15 -0.01591 -0.00037 0.02932
O16 -0.01401 -0.01763 0.00182
O17 0.01149 -0.01781 -0.00740
O18 -0.03757 -0.03183 0.02267
O19 0.00568 -0.00247 0.00452
O20 0.00247 0.00322 0.00126
O21 0.00288 -0.00085 -0.00038
O22 0.00351 0.00560 0.00192
O23 0.00326 -0.00339 0.00403
O24 0.00050 -0.00146 -0.00203
O25 0.00746 -0.00074 0.00421
O26 0.00099 0.00610 0.00158
O27 -0.00016 -0.00237 -0.00062
O28 0.00365 0.00472 0.00059
O29 0.00147 -0.00222 0.00281
O30 -0.00014 -0.00146 -0.00121
O31 -0.00627 -0.00241 0.00137
O32 -0.00427 -0.06789 0.14084
O33 -0.01382 -0.00191 0.02720
O34 -0.01423 -0.01730 0.00391
O35 0.01259 -0.01791 -0.00780
O36 -0.04438 -0.03918 0.02312
K1 -0.01223 0.00378 -0.00729
K2 0.00751 -0.00694 -0.00058
K3 0.00113 -0.00319 -0.00185
K4 0.00680 -0.01209 0.00161
Ag1 0.00024 -0.00133 0.00157
Ag2 -0.00059 0.00170 0.00186
Sb1 0.00604 0.02530 0.08169
Sb2 -0.00011 -0.00217 0.00557
Sb3 -0.00186 -0.01528 0.02213
Sb4 0.00107 -0.01459 0.02104
Sb5 0.00081 0.02684 0.07695
Sb6 0.15394 0.21897 -0.45413
Sb7 0.00298 -0.00429 -0.02406
Sb8 -0.00913 0.01608 0.00144
Sb9 -0.00797 -0.00707 -0.00756
Sb10 -0.00148 -0.00382 0.00596
Sb11 -0.00098 -0.00007 -0.02347
Sb12 -0.00832 0.02132 -0.00091
Hg1 0.00296 0.00185 0.00391
Hg2 -0.00139 0.00554 0.00657
Hg3 -0.00031 0.00239 0.00206
Hg4 -0.00024 0.00154 0.00214
Tl1 -0.01176 -0.02370 0.00637
Tl2 -0.01922 -0.01662 0.00526

Sb6 moved by 0.00431 0.00611 -0.01300; energy -197997.695442
O1 0.00022 -0.00276 0.00422
O2 0.00072 0.00052 0.00898
O3 -0.00100 -0.00203 0.00381
O4 -0.01027 -0.01102 0.01889
O5 0.01072 -0.00663 0.01655
O6 -0.00510 -0.00228 0.00829
O7 0.00078 -0.00413 0.00615
O8 0.00093 0.00149 0.00826
O9 0.00072 -0.00154 0.00601
O10 -0.00983 -0.00927 0.01872
O11 0.01082 -0.00958 0.01797
O12 -0.00076 -0.00474 0.00553
O13 0.00613 0.00070 -0.00363
O14 0.00430 0.06150 -0.14982
O15 0.01560 0.00147 -0.03035
O16 0.01430 0.01862 -0.00183
O17 -0.01185 0.01590 0.00610
O18 0.03871 0.03279 -0.02091
O19 -0.00770 0.00022 -0.00491
O20 -0.00257 -0.00312 -0.00085
O21 0.00096 0.00182 0.00330
O22 -0.00240 -0.00432 -0.00185
O23 -0.00076 0.00033 -0.00214
O24 0.00264 0.00205 -0.00026
O25 -0.00883 0.00105 -0.00379
O26 -0.00004 -0.00445 -0.00115
O27 -0.00006 0.00216 0.00185
O28 -0.00400 -0.00407 -0.00344
O29 -0.00229 0.00214 -0.00198
O30 0.00016 0.00201 0.00054
O31 0.00641 -0.00068 -0.00415
O32 0.00602 0.06320 -0.12521
O33 0.01531 -0.00077 -0.02918
O34 0.01440 0.01955 -0.00064
O35 -0.01299 0.01793 0.00391
O36 0.04473 0.03922 -0.02162
K1 0.01216 -0.00250 0.00605
K2 -0.00730 0.00771 -0.00026
K3 -0.00109 0.00317 0.00224
K4 -0.00833 0.01119 -0.00142
Ag1 -0.00076 0.00075 -0.00164
Ag2 -0.00201 -0.00257 -0.00414
Sb1 -0.00488 -0.02635 -0.08060
Sb2 0.00288 0.00448 -0.00902
Sb3 0.00319 0.01384 -0.02347
Sb4 -0.00344 0.01476 -0.01915
Sb5 -0.00445 -0.02252 -0.08115
Sb6 -0.15619 -0.21863 0.45672
Sb7 -0.00027 0.00079 0.02440
Sb8 0.00805 -0.01991 0.00221
Sb9 0.00557 0.00665 0.00686
Sb10 -0.00017 0.00412 -0.00756
Sb11 -0.00046 0.00195 0.02546
Sb12 0.01184 -0.02192 0.00089
Hg1 -0.00160 -0.00242 -0.00452
Hg2 -0.00060 -0.00329 -0.00567
Hg3 0.00193 -0.00057 -0.00230
Hg4 -0.00098 0.00036 -0.00206
Tl1 0.01371 0.02205 -0.00589
Tl2 0.01911 0.01555 -0.00737

Sb7 moved by 0.01500 0.00000 0.00000; energy -197997.695990
O1 0.00004 0.00155 -0.00094
O2 -0.00132 -0.00108 0.00046
O3 0.00004 -0.00474 -0.00290
O4 0.00069 -0.00035 0.00072
O5 -0.00009 0.00100 -0.00087
O6 -0.00462 -0.00142 0.00105
O7 0.00032 -0.00007 0.00039
O8 -0.00030 -0.00069 0.00321
O9 0.00054 0.00143 0.00123
O10 -0.00227 -0.00001 0.00238
O11 0.00244 -0.00449 0.00283
O12 -0.00087 -0.00091 0.00050
O13 0.13418 -0.05196 0.00707
O14 -0.00159 -0.00436 0.00070
O15 -0.01966 -0.00553 -0.00232
O16 0.03685 0.01924 -0.01374
O17 -0.02524 -0.00696 0.00336
O18 0.03236 0.02000 0.01764
O19 0.08499 -0.03044 -0.00919
O20 -0.00395 -0.00496 -0.00102
O21 -0.02029 -0.00433 0.00058
O22 0.03400 0.02837 -0.02623
O23 -0.02051 -0.00296 0.00053
O24 0.03609 0.02019 0.01536
O25 -0.00095 -0.00002 0.00086
O26 -0.00124 0.00103 0.00214
O27 -0.00083 -0.00048 0.00073
O28 -0.00197 -0.00103 -0.00123
O29 0.00167 -0.00505 0.00291
O30 0.00073 -0.00022 -0.00072
O31 0.00011 -0.00170 -0.00288
O32 0.00046 0.00002 -0.00297
O33 0.00227 -0.00595 -0.00326
O34 0.00003 0.00047 0.00113
O35 -0.00027 -0.00022 -0.00238
O36 -0.00177 -0.00172 -0.00129
K1 0.00126 -0.00743 -0.00664
K2 -0.00139 0.00078 -0.00035
K3 -0.00023 -0.00844 0.00829
K4 0.00106 -0.00095 0.00168
Ag1 -0.00248 -0.01202 -0.01294
Ag2 -0.00406 -0.00306 -0.00143
Sb1 0.00029 0.00025 0.00346
Sb2 0.01401 0.01735 0.01235
Sb3 0.00232 -0.00110 -0.00160
Sb4 -0.00343 0.00107 0.00063
Sb5 0.01064 0.01701 -0.01604
Sb6 0.01048 0.02176 0.01721
Sb7 -0.45989 -0.01425 -0.00461
Sb8 0.15429 0.03054 -0.00361
Sb9 0.01547 0.02026 -0.01483
Sb10 -0.00065 -0.00034 -0.00403
Sb11 0.00089 0.00276 0.00243
Sb12 -0.00038 0.00298 0.00055
Hg1 0.00026 -0.00026 -0.00145
Hg2 0.00133 0.00093 -0.00179
Hg3 0.00017 -0.01609 0.02701
Hg4 -0.00022 0.00171 0.00422
Tl1 0.00305 -0.00068 -0.00004
Tl2 -0.00281 -0.00437 -0.00233

Sb7 moved by -0.01500 0.00000 0.00000; energy -197997.695963
O1 -0.00004 -0.00028 -0.00074
O2 0.00162 0.00012 0.00242
O3 -0.00319 0.00391 0.00128
O4 -0.00009 -0.00086 0.00031
O5 -0.00086 0.00020 0.00080
O6 -0.00045 0.00055 0.00136
O7 0.00051 -0.00039 -0.00008
O8 0.00192 -0.00055 -0.00043
O9 0.00038 -0.00017 -0.00007
O10 0.00149 0.00102 -0.00070
O11 -0.00084 0.00499 -0.00238
O12 0.00003 -0.00210 -0.00054
O13 -0.12003 0.04830 -0.00728
O14 0.00298 0.00437 -0.00113
O15 0.02010 0.00582 0.00087
O16 -0.03719 -0.01877 0.01406
O17 0.02478 0.00485 -0.00463
O18 -0.03175 -0.01973 -0.01585
O19 -0.09905 0.03322 0.00797
O20 0.00379 0.00510 0.00149
O21 0.02425 0.00539 0.00242
O22 -0.03221 -0.02680 0.02612
O23 0.02305 0.00012 0.00128
O24 -0.03238 -0.01911 -0.01718
O25 -0.00046 0.00033 -0.00053
O26 0.00215 0.00055 -0.00173
O27 0.00061 0.00026 0.00047
O28 0.00158 0.00163 -0.00159
O29 -0.00243 0.00482 -0.00202
O30 -0.00072 0.00076 0.00002
O31 0.00004 -0.00145 -0.00002
O32 0.00133 0.00149 0.00212
O33 -0.00175 0.00411 0.00169
O34 0.00021 0.00190 0.00215
O35 -0.00020 0.00038 -0.00148
O36 0.00185 0.00158 0.00209
K1 -0.00135 0.00881 0.00540
K2 0.00168 -0.00006 -0.00051
K3 0.00023 0.00835 -0.00784
K4 -0.00267 0.00015 -0.00145
Ag1 0.00189 0.01136 0.01277
Ag2 0.00146 0.00218 -0.00076
Sb1 0.00083 -0.00128 -0.00333
Sb2 -0.01103 -0.01524 -0.01597
Sb3 -0.00100 -0.00034 0.00026
Sb4 0.00107 -0.00089 0.00129
Sb5 -0.01442 -0.01251 0.01268
Sb6 -0.01320 -0.02127 -0.01463
Sb7 0.45981 0.01263 0.00597
Sb8 -0.15525 -0.03445 0.00684
Sb9 -0.01760 -0.02088 0.01427
Sb10 -0.00099 0.00068 0.00246
Sb11 -0.00232 -0.00087 -0.00021
Sb12 0.00389 -0.00360 -0.00029
Hg1 0.00109 -0.00031 0.00083
Hg2 -0.00334 0.00132 0.00262
Hg3 0.00152 0.01814 -0.02747
Hg4 -0.00100 0.00020 -0.00416
Tl1 -0.00121 -0.00119 0.00060
Tl2 0.00292 0.00349 0.00008

Sb7 moved by -0.00003 0.01500 0.00000; energy -197997.695346
O1 -0.00034 -0.00236 -0.00130
O2 -0.00461 -0.00297 -0.01479
O3 0.00153 -0.01524 -0.00945
O4 0.00019 -0.00176 -0.00275
O5 -0.00099 0.00066 -0.00366
O6 -0.00616 -0.00524 -0.00277
O7 0.00075 -0.00315 -0.00107
O8 -0.00350 -0.00204 0.01466
O9 -0.00023 0.00058 0.00374
O10 -0.00342 -0.00513 0.00336
O11 0.00423 -0.01341 0.00795
O12 -0.00029 -0.00158 0.00157
O13 -0.04457 0.06237 -0.00051
O14 -0.00961 -0.01660 0.00169
O15 -0.00730 0.01235 0.00252
O16 0.02544 0.08473 -0.06029
O17 -0.00476 0.00978 -0.00140
O18 0.02025 0.10117 0.07879
O19 -0.02904 0.05251 -0.00487
O20 -0.01040 -0.01372 -0.00061
O21 -0.00370 0.01074 0.00095
O22 0.02318 0.09052 -0.07225
O23 -0.00628 0.00782 -0.00064
O24 0.02200 0.08114 0.05496
O25 -0.00068 -0.00261 -0.00078
O26 -0.00343 -0.00065 0.01758
O27 0.00177 0.00058 0.00572
O28 -0.00300 -0.00543 0.00311
O29 0.00341 -0.01495 0.00945
O30 -0.00131 -0.00033 0.00341
O31 0.00004 -0.00392 0.00134
O32 -0.00298 -0.00221 -0.01688
O33 0.00411 -0.01525 -0.00898
O34 -0.00036 0.00106 -0.00152
O35 -0.00001 0.00046 -0.00628
O36 -0.00229 -0.00624 -0.00281
K1 -0.00881 0.00999 0.00673
K2 -0.00176 0.00946 -0.00060
K3 -0.00822 0.00707 -0.00910
K4 0.00001 -0.00349 -0.00068
Ag1 -0.01256 0.01131 0.01059
Ag2 -0.00665 -0.01221 0.00123
Sb1 0.00089 0.00424 0.01574
Sb2 0.03732 0.03504 0.02626
Sb3 0.00186 0.00701 0.00136
Sb4 -0.00416 0.01318 0.00247
Sb5 0.03279 0.03514 -0.02697
Sb6 0.03627 0.03843 0.02892
Sb7 -0.01164 -0.54216 0.00317
Sb8 -0.03306 -0.05433 0.00448
Sb9 0.03556 0.03936 -0.03042
Sb10 -0.00160 0.00461 -0.01539
Sb11 0.00094 0.00796 -0.00013
Sb12 -0.00151 0.01122 -0.00099
Hg1 0.00082 -0.00043 0.00117
Hg2 0.00074 -0.00615 0.00155
Hg3 -0.01633 0.00589 -0.01687
Hg4 -0.00003 0.00039 -0.00415
Tl1 0.00594 0.00819 0.00015
Tl2 -0.00442 -0.01145 0.00425

Sb7 moved by 0.00003 -0.01500 0.00000; energy -197997.695402
O1 0.00035 0.00364 -0.00037
O2 0.00491 0.00200 0.01765
O3 -0.00466 0.01443 0.00791
O4 0.00041 0.00053 0.00381
O5 0.00005 0.00051 0.00362
O6 0.00110 0.00435 0.00522
O7 0.00007 0.00267 0.00140
O8 0.00511 0.00081 -0.01193
O9 0.00114 0.00068 -0.00254
O10 0.00262 0.00616 -0.00165
O11 -0.00265 0.01389 -0.00742
O12 -0.00055 -0.00143 -0.00159
O13 0.04568 -0.05930 0.00029
O14 0.01079 0.01653 -0.00213
O15 0.00773 -0.01185 -0.00388
O16 -0.02341 -0.07988 0.05456
O17 0.00436 -0.01174 0.00001
O18 -0.01722 -0.09528 -0.06962
O19 0.02598 -0.05476 0.00447
O20 0.01043 0.01393 0.00107
O21 0.00762 -0.00984 0.00196
O22 -0.02415 -0.09335 0.07867
O23 0.00880 -0.01086 0.00252
O24 -0.02071 -0.08475 -0.06319
O25 -0.00072 0.00293 0.00109
O26 0.00435 0.00220 -0.01711
O27 -0.00198 -0.00082 -0.00455
O28 0.00262 0.00600 -0.00595
O29 -0.00415 0.01477 -0.00865
O30 0.00130 0.00085 -0.00411
O31 0.00009 0.00077 -0.00425
O32 0.00476 0.00375 0.01607
O33 -0.00360 0.01339 0.00732
O34 0.00061 0.00133 0.00478
O35 -0.00047 -0.00028 0.00239
O36 0.00237 0.00612 0.00358
K1 0.00856 -0.00862 -0.00789
K2 0.00203 -0.00872 -0.00027
K3 0.00835 -0.00712 0.00963
K4 -0.00162 0.00271 0.00086
Ag1 0.01215 -0.01197 -0.01079
Ag2 0.00405 0.01134 -0.00344
Sb1 0.00022 -0.00528 -0.01563
Sb2 -0.03479 -0.03288 -0.03025
Sb3 -0.00054 -0.00845 -0.00276
Sb4 0.00180 -0.01300 -0.00067
Sb5 -0.03612 -0.03074 0.02326
Sb6 -0.03841 -0.03800 -0.02593
Sb7 0.01412 0.53800 -0.00456
Sb8 0.03201 0.05050 -0.00110
Sb9 -0.03825 -0.03989 0.03024
Sb10 -0.00004 -0.00426 0.01381
Sb11 -0.00237 -0.00608 0.00239
Sb12 0.00502 -0.01186 0.00136
Hg1 0.00053 -0.00014 -0.00180
Hg2 -0.00274 0.00841 -0.00065
Hg3 0.01786 -0.00412 0.01655
Hg4 -0.00119 0.00153 0.00424
Tl1 -0.00411 -0.01006 0.00041
Tl2 0.00450 0.01056 -0.00649

Sb7 moved by -0.00431 -0.00611 0.01300; energy -197997.695283
O1 -0.00261 0.00226 -0.00274
O2 -0.00173 -0.00287 -0.00369
O3 -0.00298 -0.00335 -0.00158
O4 -0.00219 -0.00119 -0.00542
O5 -0.00171 0.00028 -0.00356
O6 -0.00161 0.00082 0.00442
O7 0.00322 0.00023 -0.00216
O8 0.00656 0.00210 -0.01579
O9 0.00203 0.00029 -0.00631
O10 0.00144 0.00450 0.00066
O11 -0.00152 0.01670 -0.00791
O12 -0.00134 0.00028 -0.00658
O13 -0.02030 -0.00620 0.02444
O14 0.00441 0.00643 0.02259
O15 -0.00363 0.00050 0.00635
O16 -0.03785 -0.08751 0.10550
O17 0.01949 -0.00701 0.00396
O18 -0.00396 0.01930 0.05835
O19 -0.01171 -0.02211 0.03391
O20 0.00593 0.00858 0.02455
O21 -0.00116 0.00013 0.00767
O22 -0.03701 -0.11544 0.14662
O23 0.02346 -0.00886 0.00956
O24 -0.00132 0.01646 0.05669
O25 0.00195 0.00119 -0.00345
O26 0.00608 0.00485 -0.02206
O27 -0.00235 -0.00070 -0.00816
O28 0.00265 0.00543 -0.00282
O29 -0.00362 0.01842 -0.01024
O30 0.00151 0.00113 -0.00675
O31 -0.00204 -0.00133 -0.00789
O32 -0.00135 -0.00208 -0.00757
O33 -0.00105 -0.00417 -0.00266
O34 -0.00070 0.00105 -0.00205
O35 -0.00005 -0.00042 -0.00630
O36 0.00119 0.00045 0.00202
K1 -0.00224 0.00466 -0.00259
K2 0.00144 -0.00343 -0.00474
K3 0.01078 -0.00897 0.00524
K4 -0.00093 0.00053 0.00375
Ag1 -0.00491 0.00529 0.00192
Ag2 0.00146 0.00514 0.01760
Sb1 0.00315 0.00511 0.00994
Sb2 0.01538 0.01469 -0.01631
Sb3 -0.00008 -0.00520 0.00510
Sb4 0.00020 -0.00533 0.01237
Sb5 -0.04999 -0.04598 0.01217
Sb6 0.01466 0.01564 -0.00973
Sb7 0.13523 0.22688 -0.48669
Sb8 -0.02715 0.01304 -0.02647
Sb9 -0.05689 -0.06116 0.02183
Sb10 -0.00140 -0.00898 0.02309
Sb11 -0.00300 -0.00205 0.00924
Sb12 0.00447 -0.00539 0.01608
Hg1 0.00069 0.00226 0.00365
Hg2 -0.00255 0.00588 0.00327
Hg3 0.02693 -0.00442 0.00724
Hg4 -0.00069 0.00129 0.00634
Tl1 -0.00186 -0.00449 -0.00357
Tl2 0.00120 0.00683 0.01961

Sb7 moved by 0.00431 0.00611 -0.01300; energy -197997.695285
O1 0.00260 -0.00099 0.00105
O2 0.00205 0.00191 0.00653
O3 -0.00017 0.00251 -0.00005
O4 0.00274 -0.00003 0.00641
O5 0.00077 0.00091 0.00349
O6 -0.00346 -0.00173 -0.00202
O7 -0.00238 -0.00070 0.00245
O8 -0.00497 -0.00337 0.01853
O9 -0.00111 0.00097 0.00748
O10 -0.00224 -0.00350 0.00101
O11 0.00310 -0.01620 0.00838
O12 0.00050 -0.00329 0.00652
O13 0.01868 0.00956 -0.02454
O14 -0.00316 -0.00649 -0.02316
O15 0.00416 -0.00002 -0.00769
O16 0.04205 0.10017 -0.11783
O17 -0.02003 0.00505 -0.00539
O18 0.00537 -0.01791 -0.05638
O19 0.01070 0.01943 -0.03405
O20 -0.00596 -0.00839 -0.02403
O21 0.00498 0.00080 -0.00479
O22 0.03334 0.10352 -0.13243
O23 -0.02080 0.00586 -0.00764
O24 0.00419 -0.01647 -0.05872
O25 -0.00335 -0.00087 0.00381
O26 -0.00514 -0.00325 0.02254
O27 0.00214 0.00049 0.00936
O28 -0.00301 -0.00483 0.00002
O29 0.00290 -0.01862 0.01110
O30 -0.00151 -0.00061 0.00607
O31 0.00219 -0.00180 0.00501
O32 0.00310 0.00359 0.00681
O33 0.00158 0.00236 0.00110
O34 0.00095 0.00133 0.00534
O35 -0.00043 0.00059 0.00246
O36 -0.00111 -0.00053 -0.00120
K1 0.00214 -0.00338 0.00127
K2 -0.00116 0.00413 0.00388
K3 -0.01064 0.00887 -0.00480
K4 -0.00068 -0.00130 -0.00356
Ag1 0.00435 -0.00584 -0.00194
Ag2 -0.00409 -0.00609 -0.02015
Sb1 -0.00201 -0.00613 -0.00984
Sb2 -0.01255 -0.01224 0.01276
Sb3 0.00140 0.00377 -0.00639
Sb4 -0.00258 0.00554 -0.01045
Sb5 0.04678 0.05093 -0.01584
Sb6 -0.01715 -0.01554 0.01221
Sb7 -0.13125 -0.22867 0.48490
Sb8 0.02604 -0.01684 0.02984
Sb9 0.05402 0.05999 -0.02200
Sb10 -0.00025 0.00932 -0.02467
Sb11 0.00157 0.00390 -0.00708
Sb12 -0.00096 0.00470 -0.01583
Hg1 0.00066 -0.00285 -0.00427
Hg2 0.00058 -0.00366 -0.00238
Hg3 -0.02554 0.00634 -0.00748
Hg4 -0.00052 0.00062 -0.00628
Tl1 0.00370 0.00262 0.00414
Tl2 -0.00109 -0.00764 -0.02162

Sb8 moved by 0.01500 0.00000 0.00000; energy -197997.695935
O1 -0.00013 -0.00032 -0.00077
O2 -0.00093 0.00000 0.00225
O3 -0.00351 0.00000 -0.00047
O4 -0.00012 -0.00109 0.00077
O5 -0.00062 0.00056 0.00045
O6 -0.00077 0.00383 0.00257
O7 0.00038 -0.00031 -0.00018
O8 -0.00065 -0.00013 -0.00079
O9 0.00026 0.00018 0.00027
O10 0.00132 0.00443 -0.00196
O11 -0.00099 0.00133 -0.00076
O12 -0.00017 -0.00203 -0.00087
O13 0.12422 0.04850 -0.00663
O14 -0.00225 0.00456 -0.00169
O15 0.03266 -0.01816 -0.01808
O16 -0.02445 0.00631 -0.00379
O17 0.03573 -0.01988 0.01115
O18 -0.01935 0.00563 0.00251
O19 0.09805 0.03490 0.00809
O20 -0.00204 0.00525 0.00161
O21 0.03766 -0.01854 -0.01195
O22 -0.02084 0.00264 -0.00025
O23 0.03498 -0.02898 0.02818
O24 -0.02140 0.00532 -0.00074
O25 -0.00072 0.00034 -0.00037
O26 -0.00061 0.00069 -0.00134
O27 0.00081 0.00050 0.00102
O28 0.00190 0.00544 -0.00319
O29 -0.00209 0.00097 -0.00015
O30 -0.00052 0.00048 -0.00040
O31 0.00012 -0.00153 -0.00003
O32 -0.00068 0.00126 0.00229
O33 -0.00155 0.00099 0.00038
O34 0.00049 0.00156 0.00269
O35 -0.00015 0.00049 -0.00194
O36 0.00203 0.00500 0.00327
K1 -0.00019 0.00927 0.00562
K2 0.00150 0.00083 -0.00040
K3 0.00080 0.00800 -0.00760
K4 -0.00403 0.00150 -0.00218
Ag1 0.00042 0.01106 0.01229
Ag2 -0.00079 -0.00010 -0.00065
Sb1 0.00065 -0.00121 -0.00338
Sb2 0.01335 -0.01445 -0.01547
Sb3 -0.00142 -0.00166 0.00040
Sb4 0.00023 0.00071 0.00145
Sb5 0.00978 -0.01218 0.01230
Sb6 0.01336 -0.02188 -0.01424
Sb7 0.15605 -0.03400 0.00550
Sb8 -0.46425 0.00672 0.00559
Sb9 0.01451 -0.02127 0.01477
Sb10 -0.00089 0.00053 0.00245
Sb11 -0.00285 -0.00224 -0.00020
Sb12 0.00335 -0.00211 -0.00078
Hg1 0.00129 -0.00039 0.00096
Hg2 -0.00617 0.00562 0.00411
Hg3 -0.00082 0.01814 -0.02768
Hg4 -0.00037 0.00021 -0.00423
Tl1 -0.00154 -0.00219 0.00050
Tl2 0.00199 0.00087 -0.00034

Sb8 moved by -0.01500 0.00000 0.00000; energy -197997.695933
O1 0.00017 0.00159 -0.00091
O2 0.00131 -0.00096 0.00064
O3 0.00036 -0.00075 -0.00111
O4 0.00070 -0.00012 0.00025
O5 -0.00034 0.00063 -0.00051
O6 -0.00430 -0.00478 -0.00019
O7 0.00042 -0.00016 0.00048
O8 0.00219 -0.00111 0.00355
O9 0.00067 0.00107 0.00091
O10 -0.00211 -0.00335 0.00360
O11 0.00258 -0.00090 0.00125
O12 -0.00067 -0.00098 0.00081
O13 -0.13990 -0.05210 0.00639
O14 0.00350 -0.00455 0.00124
O15 -0.03172 0.01817 0.01632
O16 0.02484 -0.00552 0.00381
O17 -0.03551 0.01742 -0.01211
O18 0.02056 -0.00490 -0.00027
O19 -0.08807 -0.03190 -0.00939
O20 0.00203 -0.00512 -0.00115
O21 -0.03432 0.01993 0.01523
O22 0.02191 -0.00115 0.00023
O23 -0.03324 0.02632 -0.02664
O24 0.02444 -0.00465 -0.00148
O25 -0.00064 -0.00003 0.00070
O26 0.00160 0.00089 0.00175
O27 -0.00103 -0.00072 0.00018
O28 -0.00230 -0.00493 0.00042
O29 0.00132 -0.00111 0.00098
O30 0.00053 0.00006 -0.00030
O31 -0.00002 -0.00162 -0.00287
O32 0.00238 0.00025 -0.00315
O33 0.00208 -0.00290 -0.00199
O34 -0.00026 0.00081 0.00058
O35 -0.00032 -0.00032 -0.00192
O36 -0.00194 -0.00505 -0.00243
K1 0.00003 -0.00790 -0.00686
K2 -0.00122 -0.00011 -0.00046
K3 -0.00073 -0.00809 0.00805
K4 0.00244 -0.00229 0.00233
Ag1 -0.00091 -0.01174 -0.01245
Ag2 -0.00181 -0.00077 -0.00169
Sb1 0.00048 0.00018 0.00349
Sb2 -0.01080 0.01653 0.01182
Sb3 0.00275 0.00022 -0.00168
Sb4 -0.00260 -0.00054 0.00040
Sb5 -0.01315 0.01667 -0.01564
Sb6 -0.01549 0.02234 0.01681
Sb7 -0.15349 0.03047 -0.00549
Sb8 0.46676 -0.00916 -0.00083
Sb9 -0.01721 0.02064 -0.01532
Sb10 -0.00077 -0.00020 -0.00402
Sb11 0.00141 0.00412 0.00236
Sb12 0.00015 0.00148 0.00110
Hg1 0.00006 -0.00016 -0.00158
Hg2 0.00423 -0.00337 -0.00309
Hg3 0.00236 -0.01611 0.02724
Hg4 -0.00083 0.00170 0.00429
Tl1 0.00339 0.00033 0.00006
Tl2 -0.00192 -0.00175 -0.00178

Sb8 moved by -0.00003 0.01500 0.00000; energy -197997.695472
O1 -0.00002 -0.00227 -0.00118
O2 0.00483 -0.00247 -0.01387
O3 0.00129 -0.00520 -0.00451
O4 0.00068 -0.00075 -0.00365
O5 -0.00124 -0.00044 -0.00244
O6 -0.00655 -0.01325 -0.00591
O7 0.00064 -0.00317 -0.00070
O8 0.00510 -0.00350 0.01580
O9 0.00015 -0.00059 0.00288
O10 -0.00364 -0.01305 0.00662
O11 0.00374 -0.00500 0.00354
O12 0.00034 -0.00170 0.00263
O13 0.04381 0.06084 -0.00003
O14 0.00852 -0.01726 0.00295
O15 -0.01497 0.09047 0.07205
O16 0.00401 0.00950 -0.00111
O17 -0.02392 0.08086 -0.05278
O18 0.00862 0.01153 0.00316
O19 0.02846 0.05377 -0.00463
O20 0.00734 -0.01391 -0.00172
O21 -0.02107 0.07826 0.04861
O22 0.00878 0.01111 -0.00173
O23 -0.02179 0.09377 -0.08160
O24 0.00578 0.01052 -0.00097
O25 -0.00075 -0.00268 -0.00117
O26 0.00473 -0.00105 0.01702
O27 0.00163 -0.00020 0.00432
O28 -0.00460 -0.01396 0.00681
O29 0.00216 -0.00643 0.00491
O30 -0.00152 0.00061 0.00447
O31 -0.00001 -0.00362 0.00136
O32 0.00528 -0.00158 -0.01673
O33 0.00250 -0.00638 -0.00446
O34 -0.00065 0.00228 -0.00295
O35 0.00013 -0.00020 -0.00483
O36 -0.00343 -0.01549 -0.00661
K1 0.00990 0.01179 0.00776
K2 -0.00109 0.00548 -0.00074
K3 0.00728 0.00584 -0.00782
K4 0.00153 -0.00782 -0.00062
Ag1 0.00870 0.00784 0.00862
Ag2 -0.00221 -0.00485 -0.00073
Sb1 0.00189 0.00377 0.01553
Sb2 -0.03117 0.03157 0.02401
Sb3 0.00272 0.01042 0.00099
Sb4 -0.00224 0.00861 0.00156
Sb5 -0.03223 0.03510 -0.02618
Sb6 -0.04147 0.04132 0.02829
Sb7 0.03356 -0.05406 0.00346
Sb8 0.00836 -0.52512 0.02495
Sb9 -0.03899 0.03978 -0.03061
Sb10 -0.00094 0.00515 -0.01561
Sb11 0.00229 0.01194 0.00044
Sb12 -0.00006 0.00673 -0.00078
Hg1 0.00041 -0.00031 0.00068
Hg2 0.00770 -0.01847 0.00441
Hg3 0.01816 0.00691 -0.01762
Hg4 -0.00128 0.00038 -0.00415
Tl1 0.00696 0.01315 0.00046
Tl2 -0.00209 -0.00456 0.00014

Sb8 moved by 0.00003 -0.01500 0.00000; energy -197997.695530
O1 0.00004 0.00356 -0.00049
O2 -0.00445 0.00150 0.01675
O3 -0.00446 0.00443 0.00296
O4 -0.00009 -0.00048 0.00471
O5 0.00028 0.00159 0.00239
O6 0.00147 0.01232 0.00837
O7 0.00018 0.00267 0.00104
O8 -0.00356 0.00229 -0.01306
O9 0.00077 0.00186 -0.00170
O10 0.00287 0.01410 -0.00486
O11 -0.00212 0.00545 -0.00302
O12 -0.00117 -0.00131 -0.00265
O13 -0.04570 -0.05766 -0.00020
O14 -0.00706 0.01721 -0.00342
O15 0.01360 -0.08534 -0.06709
O16 -0.00368 -0.00854 0.00103
O17 0.02200 -0.07938 0.04619
O18 -0.00741 -0.01060 -0.00083
O19 -0.02924 -0.05597 0.00420
O20 -0.00755 0.01415 0.00215
O21 0.02661 -0.08107 -0.05117
O22 -0.00768 -0.00982 0.00179
O23 0.02643 -0.10132 0.09038
O24 -0.00273 -0.01000 -0.00134
O25 -0.00063 0.00300 0.00147
O26 -0.00376 0.00261 -0.01656
O27 -0.00183 -0.00004 -0.00313
O28 0.00419 0.01451 -0.00966
O29 -0.00295 0.00627 -0.00409
O30 0.00152 -0.00009 -0.00519
O31 0.00013 0.00048 -0.00427
O32 -0.00355 0.00310 0.01592
O33 -0.00196 0.00448 0.00281
O34 0.00088 0.00011 0.00619
O35 -0.00060 0.00039 0.00096
O36 0.00354 0.01542 0.00736
K1 -0.00987 -0.01038 -0.00888
K2 0.00137 -0.00477 -0.00013
K3 -0.00732 -0.00587 0.00832
K4 -0.00314 0.00703 0.00078
Ag1 -0.00933 -0.00847 -0.00878
Ag2 -0.00038 0.00398 -0.00156
Sb1 -0.00076 -0.00480 -0.01540
Sb2 0.03421 -0.02944 -0.02803
Sb3 -0.00139 -0.01184 -0.00240
Sb4 -0.00013 -0.00842 0.00024
Sb5 0.02836 -0.03069 0.02244
Sb6 0.03878 -0.04092 -0.02532
Sb7 -0.03084 0.05053 -0.00331
Sb8 -0.00976 0.52117 -0.02396
Sb9 0.03684 -0.04029 0.03042
Sb10 -0.00071 -0.00481 0.01405
Sb11 -0.00372 -0.01006 0.00185
Sb12 0.00356 -0.00736 0.00115
Hg1 0.00095 -0.00024 -0.00131
Hg2 -0.00965 0.02074 -0.00340
Hg3 -0.01642 -0.00513 0.01726
Hg4 0.00007 0.00154 0.00424
Tl1 -0.00514 -0.01507 0.00008
Tl2 0.00216 0.00368 -0.00232

Sb8 moved by -0.00431 -0.00611 0.01300; energy -197997.695239
O1 0.00162 0.00269 -0.00253
O2 0.00175 -0.00254 -0.00362
O3 -0.00211 0.00079 0.00199
O4 -0.00017 -0.00067 -0.00491
O5 -0.00208 -0.00100 -0.00405
O6 -0.00267 -0.00590 0.00107
O7 -0.00122 -0.00068 -0.00105
O8 -0.00388 0.00310 -0.01572
O9 0.00058 0.00203 -0.00586
O10 0.00088 0.01402 -0.00352
O11 -0.00005 0.00299 0.00070
O12 -0.00187 -0.00083 -0.00644
O13 -0.05482 -0.03419 0.02768
O14 -0.00059 0.00293 0.02239
O15 -0.01040 0.02388 0.06508
O16 -0.00478 -0.00798 0.00786
O17 0.01553 -0.07636 0.09342
O18 0.01683 -0.00206 0.00694
O19 -0.04376 -0.04084 0.02936
O20 -0.00360 0.00638 0.02540
O21 -0.01563 0.02472 0.06600
O22 -0.00947 -0.00866 0.00818
O23 0.01945 -0.10631 0.14085
O24 0.01753 -0.00255 0.00538
O25 -0.00258 0.00155 -0.00354
O26 -0.00525 0.00479 -0.02116
O27 -0.00200 0.00010 -0.00601
O28 0.00301 0.01611 -0.00948
O29 -0.00129 0.00473 -0.00194
O30 0.00205 0.00013 -0.00862
O31 0.00175 -0.00133 -0.00884
O32 0.00337 -0.00308 -0.00978
O33 0.00033 -0.00169 -0.00055
O34 -0.00155 0.00124 -0.00368
O35 0.00060 -0.00052 -0.00567
O36 -0.00016 -0.00683 -0.00339
K1 0.00203 0.00035 -0.00599
K2 0.00036 -0.00167 -0.00253
K3 -0.01005 -0.01238 0.00888
K4 -0.00212 0.00103 0.01896
Ag1 0.00364 -0.00282 -0.00572
Ag2 -0.00125 0.00171 0.00000
Sb1 0.00127 0.00553 0.01219
Sb2 -0.01798 0.02391 -0.00962
Sb3 -0.00024 -0.00545 0.00925
Sb4 -0.00099 -0.00287 0.00498
Sb5 0.03582 -0.03763 0.00171
Sb6 -0.02577 0.02952 0.00089
Sb7 -0.06094 0.03127 -0.03144
Sb8 0.13160 0.23120 -0.49447
Sb9 0.04564 -0.05069 0.01486
Sb10 -0.00004 -0.00918 0.02124
Sb11 -0.00172 -0.00281 0.01793
Sb12 0.00267 -0.00235 0.00951
Hg1 0.00281 0.00328 0.00288
Hg2 0.00321 0.00959 0.02536
Hg3 -0.02518 -0.01550 0.02323
Hg4 0.00035 0.00180 0.00830
Tl1 -0.00052 -0.00616 -0.00758
Tl2 0.00206 0.00217 0.00521

Sb8 moved by 0.00431 0.00611 -0.01300; energy -197997.695172
O1 -0.00158 -0.00144 0.00084
O2 -0.00138 0.00160 0.00645
O3 -0.00104 -0.00159 -0.00359
O4 0.00077 -0.00055 0.00595
O5 0.00113 0.00216 0.00397
O6 -0.00241 0.00491 0.00129
O7 0.00202 0.00020 0.00135
O8 0.00542 -0.00433 0.01842
O9 0.00031 -0.00076 0.00701
O10 -0.00163 -0.01297 0.00520
O11 0.00164 -0.00255 -0.00025
O12 0.00104 -0.00219 0.00640
O13 0.05223 0.03655 -0.02855
O14 0.00194 -0.00292 -0.02295
O15 0.01059 -0.02154 -0.06535
O16 0.00513 0.00895 -0.00802
O17 -0.01946 0.08239 -0.10342
O18 -0.01564 0.00293 -0.00456
O19 0.04467 0.03956 -0.02929
O20 0.00348 -0.00623 -0.02490
O21 0.01986 -0.02584 -0.06431
O22 0.01054 0.00998 -0.00805
O23 -0.01256 0.09342 -0.12870
O24 -0.01446 0.00311 -0.00774
O25 0.00121 -0.00122 0.00390
O26 0.00619 -0.00320 0.02164
O27 0.00182 -0.00032 0.00723
O28 -0.00345 -0.01557 0.00672
O29 0.00053 -0.00487 0.00280
O30 -0.00208 0.00041 0.00795
O31 -0.00164 -0.00177 0.00598
O32 -0.00163 0.00456 0.00901
O33 0.00021 -0.00018 -0.00103
O34 0.00179 0.00114 0.00697
O35 -0.00108 0.00071 0.00182
O36 0.00025 0.00681 0.00425
K1 -0.00218 0.00088 0.00469
K2 -0.00008 0.00238 0.00167
K3 0.00992 0.01216 -0.00837
K4 0.00051 -0.00179 -0.01850
Ag1 -0.00413 0.00230 0.00570
Ag2 -0.00135 -0.00260 -0.00227
Sb1 -0.00015 -0.00656 -0.01207
Sb2 0.02068 -0.02160 0.00611
Sb3 0.00156 0.00407 -0.01053
Sb4 -0.00136 0.00309 -0.00307
Sb5 -0.03964 0.04220 -0.00512
Sb6 0.02342 -0.02926 0.00156
Sb7 0.06361 -0.03477 0.03153
Sb8 -0.13460 -0.23334 0.49695
Sb9 -0.04774 0.04990 -0.01533
Sb10 -0.00159 0.00953 -0.02280
Sb11 0.00030 0.00461 -0.01582
Sb12 0.00080 0.00166 -0.00925
Hg1 -0.00146 -0.00387 -0.00352
Hg2 -0.00526 -0.00743 -0.02468
Hg3 0.02726 0.01768 -0.02381
Hg4 -0.00158 0.00011 -0.00828
Tl1 0.00236 0.00430 0.00813
Tl2 -0.00198 -0.00303 -0.00740

Sb9 moved by 0.01500 0.00000 0.00000; energy -197997.695450
O1 0.00034 0.00060 -0.00094
O2 0.00142 -0.00033 0.00103
O3 -0.00047 -0.00076 -0.00160
O4 -0.00076 -0.00060 -0.00049
O5 -0.00055 0.00114 0.00037
O6 -0.00100 -0.00046 0.00165
O7 0.00067 -0.00041 -0.00073
O8 0.00183 -0.00079 0.00076
O9 0.00211 0.00023 -0.00003
O10 -0.00022 -0.00064 -0.00033
O11 -0.00010 0.00030 0.00085
O12 0.00072 -0.00162 0.00008
O13 -0.02741 0.00165 0.00013
O14 -0.00290 -0.00117 0.00021
O15 -0.00877 0.01277 0.00083
O16 0.00009 0.00012 0.00021
O17 0.00012 -0.00085 -0.00097
O18 -0.00828 -0.01173 -0.00040
O19 0.01930 -0.00108 -0.00005
O20 0.02566 0.00332 0.00542
O21 0.00361 -0.00181 -0.01187
O22 0.10213 0.06847 -0.01215
O23 0.09688 -0.05996 0.00807
O24 0.00395 0.00391 0.01201
O25 0.02294 0.00076 -0.00059
O26 0.02584 -0.00084 -0.00268
O27 0.00168 -0.00304 -0.01340
O28 0.09713 0.05647 -0.01607
O29 0.09984 -0.06062 0.00780
O30 0.00235 0.00289 0.01177
O31 -0.02451 -0.00132 -0.00179
O32 -0.00256 0.00139 -0.00051
O33 -0.00886 0.01202 0.00066
O34 0.00012 0.00128 0.00171
O35 -0.00055 0.00061 -0.00280
O36 -0.00847 -0.01218 -0.00057
K1 -0.00354 0.00040 -0.00080
K2 0.00083 -0.00604 -0.00772
K3 0.04005 0.00063 0.00066
K4 0.00327 -0.00631 -0.00706
Ag1 0.00232 -0.00115 0.00015
Ag2 -0.00080 0.00032 -0.00290
Sb1 0.00290 -0.00093 0.00008
Sb2 -0.00950 -0.00012 -0.00167
Sb3 0.00055 -0.00063 0.00224
Sb4 -0.00079 0.00044 -0.00005
Sb5 0.00059 0.00301 -0.00084
Sb6 0.02126 -0.00071 0.00048
Sb7 0.01794 0.03536 -0.04114
Sb8 0.01526 -0.03962 0.04290
Sb9 -0.52872 -0.00449 -0.00156
Sb10 -0.01232 0.00048 0.00149
Sb11 0.01033 0.03823 -0.03820
Sb12 0.01581 -0.04110 0.04298
Hg1 0.00013 -0.00003 0.00038
Hg2 -0.00007 -0.00026 0.00342
Hg3 0.00025 0.00090 -0.00003
Hg4 0.00317 0.00113 0.00057
Tl1 0.00830 0.00857 0.01454
Tl2 -0.00054 0.00420 0.00646

Sb9 moved by -0.01500 0.00000 0.00000; energy -197997.695482
O1 -0.00032 0.00069 -0.00074
O2 -0.00108 -0.00062 0.00191
O3 -0.00264 -0.00004 -0.00003
O4 0.00137 -0.00060 0.00153
O5 -0.00040 0.00005 -0.00044
O6 -0.00415 -0.00049 0.00073
O7 0.00015 -0.00006 0.00103
O8 -0.00026 -0.00045 0.00206
O9 -0.00124 0.00106 0.00124
O10 -0.00057 0.00169 0.00203
O11 0.00171 0.00014 -0.00037
O12 -0.00151 -0.00137 -0.00008
O13 0.02689 0.00127 -0.00033
O14 0.00424 0.00124 -0.00071
O15 0.00923 -0.01230 -0.00218
O16 0.00013 0.00074 -0.00023
O17 -0.00042 -0.00119 -0.00035
O18 0.00949 0.01267 0.00272
O19 -0.02130 -0.00122 -0.00022
O20 -0.02563 -0.00270 -0.00366
O21 0.00019 0.00281 0.01484
O22 -0.09543 -0.06031 0.01015
O23 -0.10040 0.06373 -0.00832
O24 -0.00077 -0.00331 -0.01426
O25 -0.02436 -0.00038 0.00089
O26 -0.02485 0.00188 0.00162
O27 -0.00186 0.00282 0.01459
O28 -0.10389 -0.06267 0.01560
O29 -0.09462 0.05379 -0.00485
O30 -0.00238 -0.00236 -0.01250
O31 0.02465 -0.00172 -0.00108
O32 0.00432 0.00010 -0.00033
O33 0.00943 -0.01397 -0.00230
O34 0.00011 0.00110 0.00155
O35 0.00009 -0.00044 -0.00107
O36 0.00853 0.01203 0.00135
K1 0.00343 0.00089 -0.00048
K2 -0.00058 0.00671 0.00683
K3 -0.03987 -0.00060 -0.00020
K4 -0.00488 0.00563 0.00732
Ag1 -0.00285 0.00055 -0.00025
Ag2 -0.00180 -0.00119 0.00062
Sb1 -0.00179 -0.00011 0.00002
Sb2 0.01226 0.00233 -0.00165
Sb3 0.00078 -0.00079 -0.00358
Sb4 -0.00158 -0.00026 0.00193
Sb5 -0.00418 0.00126 -0.00237
Sb6 -0.02371 0.00098 0.00198
Sb7 -0.01513 -0.03851 0.04110
Sb8 -0.01645 0.03616 -0.03974
Sb9 0.52697 0.00396 0.00072
Sb10 0.01067 -0.00007 -0.00322
Sb11 -0.01193 -0.03670 0.04059
Sb12 -0.01215 0.04013 -0.04252
Hg1 0.00123 -0.00054 -0.00099
Hg2 -0.00192 0.00251 -0.00252
Hg3 0.00136 0.00095 -0.00024
Hg4 -0.00439 0.00078 -0.00043
Tl1 -0.00647 -0.01056 -0.01410
Tl2 0.00057 -0.00509 -0.00864

Sb9 moved by -0.00003 0.01500 0.00000; energy -197997.695362
O1 -0.00007 -0.00026 -0.00300
O2 0.00026 0.00063 0.00593
O3 0.00172 -0.00128 -0.00725
O4 -0.00232 -0.00216 -0.00423
O5 -0.00080 -0.00133 -0.00229
O6 -0.00463 -0.00233 -0.00677
O7 0.00054 -0.00122 -0.00273
O8 0.00073 0.00031 0.00611
O9 0.00339 -0.00095 -0.00605
O10 -0.00015 -0.00204 -0.00141
O11 0.00127 -0.00198 -0.00240
O12 -0.00370 -0.00264 -0.00650
O13 -0.00027 -0.00159 0.01064
O14 0.00130 -0.00719 -0.00141
O15 0.00716 -0.01720 -0.00499
O16 -0.00201 -0.00476 0.00568
O17 0.00175 -0.00578 0.00549
O18 -0.00541 -0.01677 -0.00379
O19 -0.00075 -0.01596 0.01455
O20 0.00139 0.05684 0.03714
O21 -0.00462 0.01390 0.01751
O22 0.07722 0.09495 -0.01972
O23 -0.06887 0.08430 -0.01328
O24 0.00858 0.01410 0.01507
O25 -0.00150 -0.01458 0.01158
O26 -0.00153 0.05500 0.04546
O27 -0.00614 0.01312 0.01689
O28 0.05845 0.07723 -0.01980
O29 -0.06139 0.08066 -0.01066
O30 0.00642 0.01316 0.01451
O31 0.00061 -0.00351 0.01091
O32 0.00022 -0.00670 -0.00219
O33 0.00738 -0.01844 -0.00471
O34 -0.00185 -0.00431 0.00737
O35 0.00197 -0.00576 0.00344
O36 -0.00695 -0.01641 -0.00424
K1 0.00013 0.01058 0.00153
K2 -0.00613 0.01097 0.01096
K3 -0.00017 -0.01608 0.00525
K4 -0.00697 0.00433 0.00905
Ag1 0.00011 -0.00463 -0.00302
Ag2 -0.00097 0.00013 -0.00439
Sb1 0.00140 0.00879 -0.00139
Sb2 -0.00006 -0.02580 0.01256
Sb3 0.00086 0.00279 0.00855
Sb4 -0.00156 0.00417 0.00915
Sb5 -0.00162 0.01160 -0.00358
Sb6 -0.00217 0.03158 0.00778
Sb7 0.02212 0.03793 -0.04439
Sb8 -0.02174 0.03824 -0.04470
Sb9 -0.00488 -0.54170 0.00182
Sb10 -0.00033 -0.02557 0.01245
Sb11 0.02161 0.03884 -0.04170
Sb12 -0.02083 0.04015 -0.04533
Hg1 -0.00013 0.00262 -0.00195
Hg2 -0.00184 0.00170 -0.00383
Hg3 0.00075 0.00468 -0.00729
Hg4 -0.00087 -0.00242 -0.00686
Tl1 0.00915 0.00531 0.01569
Tl2 0.00677 0.01273 0.01277

Sb9 moved by 0.00003 -0.01500 0.00000; energy -197997.695374
O1 0.00009 0.00155 0.00132
O2 0.00008 -0.00159 -0.00301
O3 -0.00482 0.00045 0.00562
O4 0.00289 0.00096 0.00519
O5 -0.00016 0.00253 0.00220
O6 -0.00050 0.00137 0.00911
O7 0.00028 0.00076 0.00302
O8 0.00084 -0.00155 -0.00329
O9 -0.00252 0.00226 0.00727
O10 -0.00064 0.00306 0.00310
O11 0.00033 0.00242 0.00291
O12 0.00291 -0.00031 0.00651
O13 -0.00024 0.00461 -0.01095
O14 0.00001 0.00722 0.00096
O15 -0.00664 0.01768 0.00364
O16 0.00221 0.00564 -0.00570
O17 -0.00204 0.00375 -0.00681
O18 0.00656 0.01771 0.00613
O19 -0.00123 0.01364 -0.01474
O20 -0.00152 -0.05651 -0.03778
O21 0.00845 -0.01289 -0.01455
O22 -0.06936 -0.08826 0.01773
O23 0.06518 -0.08270 0.01332
O24 -0.00544 -0.01348 -0.01732
O25 0.00011 0.01496 -0.01136
O26 0.00247 -0.05368 -0.04385
O27 0.00592 -0.01337 -0.01569
O28 -0.06462 -0.08068 0.01873
O29 0.06676 -0.08544 0.01329
O30 -0.00641 -0.01267 -0.01521
O31 -0.00048 0.00037 -0.01369
O32 0.00151 0.00819 0.00133
O33 -0.00687 0.01649 0.00308
O34 0.00210 0.00667 -0.00411
O35 -0.00244 0.00591 -0.00731
O36 0.00705 0.01625 0.00503
K1 -0.00026 -0.00931 -0.00282
K2 0.00654 -0.01037 -0.01198
K3 0.00017 0.01604 -0.00487
K4 0.00527 -0.00510 -0.00879
Ag1 -0.00063 0.00404 0.00295
Ag2 -0.00163 -0.00100 0.00211
Sb1 -0.00026 -0.00981 0.00153
Sb2 0.00282 0.02799 -0.01600
Sb3 0.00046 -0.00425 -0.00984
Sb4 -0.00081 -0.00400 -0.00727
Sb5 -0.00195 -0.00732 0.00037
Sb6 -0.00026 -0.03131 -0.00536
Sb7 -0.01897 -0.04126 0.04428
Sb8 0.02023 -0.04189 0.04781
Sb9 0.00166 0.54003 -0.00222
Sb10 -0.00131 0.02600 -0.01411
Sb11 -0.02354 -0.03710 0.04415
Sb12 0.02481 -0.04092 0.04587
Hg1 0.00148 -0.00319 0.00136
Hg2 -0.00016 0.00055 0.00473
Hg3 0.00086 -0.00282 0.00701
Hg4 -0.00035 0.00432 0.00694
Tl1 -0.00735 -0.00715 -0.01517
Tl2 -0.00660 -0.01354 -0.01482

Sb9 moved by -0.00431 -0.00611 0.01300; energy -197997.695441
O1 -0.00026 -0.00229 -0.00415
O2 -0.00035 -0.00019 -0.00927
O3 0.00528 -0.00864 -0.01241
O4 0.00031 -0.00129 -0.00240
O5 -0.00021 0.00003 -0.00320
O6 -0.01208 -0.00921 -0.01039
O7 0.00061 -0.00352 -0.00295
O8 0.00039 0.00023 -0.00911
O9 0.00697 -0.00808 -0.01151
O10 -0.00107 0.00007 -0.00202
O11 0.00144 -0.00057 -0.00325
O12 -0.00761 -0.01029 -0.01251
O13 0.00758 0.00549 -0.00434
O14 0.00165 0.00133 0.00169
O15 -0.00200 0.00958 0.00440
O16 0.00203 0.00682 -0.00579
O17 -0.00202 0.00529 -0.00688
O18 0.00670 0.01710 0.00795
O19 -0.00693 0.01180 -0.00958
O20 -0.01022 0.01396 0.09627
O21 -0.00723 0.00829 -0.01077
O22 -0.06922 -0.06956 0.04333
O23 0.01324 -0.03325 0.03502
O24 0.00780 0.00593 -0.01904
O25 -0.00699 0.01179 -0.00561
O26 -0.00891 0.02056 0.11245
O27 -0.00938 0.00758 -0.01037
O28 -0.07175 -0.06756 0.04560
O29 0.01126 -0.03310 0.03663
O30 0.00772 0.00646 -0.01795
O31 0.00685 0.00154 -0.00606
O32 0.00086 0.00319 0.00204
O33 -0.00220 0.00752 0.00467
O34 0.00208 0.00776 -0.00420
O35 -0.00296 0.00605 -0.00732
O36 0.00777 0.01534 0.00671
K1 0.00067 -0.00421 -0.00438
K2 -0.00268 0.00718 -0.00415
K3 -0.01059 0.00967 -0.01075
K4 -0.00574 0.00676 -0.00310
Ag1 -0.00235 0.00212 0.00370
Ag2 -0.00279 -0.00360 0.00573
Sb1 0.00088 -0.00475 0.00865
Sb2 0.00456 -0.00221 0.06598
Sb3 0.00337 0.01121 0.01283
Sb4 -0.00406 0.01241 0.01569
Sb5 -0.00287 -0.00213 0.00679
Sb6 -0.00662 -0.01817 -0.01091
Sb7 -0.02415 -0.05455 0.03535
Sb8 0.01636 -0.03369 0.01572
Sb9 0.15156 0.22262 -0.45811
Sb10 0.00305 -0.00304 0.06717
Sb11 -0.02738 -0.05016 0.03447
Sb12 0.02048 -0.02882 0.01119
Hg1 0.00130 -0.00191 0.00359
Hg2 0.00133 -0.00288 0.00843
Hg3 0.00101 -0.00246 0.00755
Hg4 -0.00080 0.00216 0.00785
Tl1 0.00936 0.00529 -0.01470
Tl2 0.00694 0.00698 -0.01028

Sb9 moved by 0.00431 0.00611 -0.01300; energy -197997.695439
O1 0.00029 0.00357 0.00248
O2 0.00070 -0.00075 0.01225
O3 -0.00841 0.00789 0.01081
O4 0.00031 0.00010 0.00344
O5 -0.00075 0.00118 0.00314
O6 0.00698 0.00830 0.01272
O7 0.00018 0.00305 0.00325
O8 0.00117 -0.00149 0.01189
O9 -0.00609 0.00931 0.01268
O10 0.00028 0.00093 0.00369
O11 0.00016 0.00100 0.00372
O12 0.00681 0.00726 0.01251
O13 -0.00815 -0.00249 0.00403
O14 -0.00033 -0.00131 -0.00219
O15 0.00248 -0.00910 -0.00580
O16 -0.00184 -0.00598 0.00574
O17 0.00174 -0.00734 0.00552
O18 -0.00553 -0.01617 -0.00564
O19 0.00497 -0.01412 0.00927
O20 0.00954 -0.01711 -0.10247
O21 0.01114 -0.00734 0.01373
O22 0.07609 0.07642 -0.04397
O23 -0.01071 0.02994 -0.03274
O24 -0.00474 -0.00540 0.01693
O25 0.00555 -0.01139 0.00597
O26 0.01016 -0.01529 -0.10488
O27 0.00908 -0.00776 0.01155
O28 0.06555 0.06323 -0.04760
O29 -0.01206 0.03323 -0.03618
O30 -0.00763 -0.00585 0.01711
O31 -0.00668 -0.00466 0.00329
O32 0.00090 -0.00167 -0.00288
O33 0.00275 -0.00945 -0.00625
O34 -0.00182 -0.00536 0.00749
O35 0.00249 -0.00586 0.00348
O36 -0.00769 -0.01550 -0.00589
K1 -0.00079 0.00550 0.00310
K2 0.00294 -0.00647 0.00333
K3 0.01058 -0.00968 0.01113
K4 0.00413 -0.00751 0.00325
Ag1 0.00185 -0.00273 -0.00378
Ag2 0.00020 0.00273 -0.00801
Sb1 0.00022 0.00365 -0.00858
Sb2 -0.00196 0.00417 -0.07015
Sb3 -0.00205 -0.01263 -0.01415
Sb4 0.00170 -0.01222 -0.01380
Sb5 -0.00070 0.00647 -0.00994
Sb6 0.00419 0.01844 0.01335
Sb7 0.02736 0.05165 -0.03522
Sb8 -0.01768 0.02997 -0.01215
Sb9 -0.15354 -0.22403 0.45666
Sb10 -0.00453 0.00372 -0.06805
Sb11 0.02540 0.05139 -0.03224
Sb12 -0.01671 0.02807 -0.01109
Hg1 0.00006 0.00131 -0.00421
Hg2 -0.00333 0.00512 -0.00752
Hg3 0.00060 0.00432 -0.00780
Hg4 -0.00044 -0.00025 -0.00776
Tl1 -0.00748 -0.00711 0.01535
Tl2 -0.00690 -0.00792 0.00804

Sb10 moved by 0.01500 0.00000 0.00000; energy -197997.695598
O1 -0.02715 0.00035 -0.00055
O2 -0.00205 -0.00089 0.00126
O3 -0.00142 -0.00015 -0.00061
O4 -0.00673 -0.01211 0.00172
O5 -0.00601 0.01213 -0.00069
O6 -0.00225 -0.00043 0.00092
O7 0.02529 0.00029 0.00055
O8 0.02319 -0.00342 0.00374
O9 0.11130 -0.07043 -0.01386
O10 0.00201 0.00252 -0.01016
O11 0.00403 -0.00354 0.01324
O12 0.10542 0.06231 0.01098
O13 -0.00047 0.00154 -0.00018
O14 0.00162 -0.00021 0.00017
O15 0.00017 0.00084 -0.00124
O16 -0.00003 0.00051 -0.00204
O17 -0.00070 -0.00087 0.00156
O18 -0.00036 0.00045 0.00183
O19 -0.00015 -0.00089 -0.00019
O20 0.00108 0.00011 0.00015
O21 0.00184 0.00034 0.00189
O22 0.00198 0.00130 -0.00105
O23 0.00233 -0.00135 0.00089
O24 0.00172 0.00059 -0.00135
O25 0.02004 -0.00083 -0.00017
O26 0.02506 -0.00066 0.00326
O27 0.08486 -0.06361 -0.01909
O28 0.00242 0.00264 -0.01323
O29 0.00343 -0.00314 0.01138
O30 0.07583 0.05109 0.01288
O31 -0.02785 -0.00158 -0.00136
O32 -0.00224 0.00139 0.00002
O33 0.00008 -0.00096 -0.00056
O34 -0.00639 -0.00929 0.00288
O35 -0.00707 0.01007 -0.00370
O36 -0.00011 -0.00039 0.00016
K1 -0.00051 0.00096 -0.00094
K2 0.00038 -0.00012 -0.00149
K3 0.00410 0.00024 -0.00032
K4 0.00436 -0.00850 0.00799
Ag1 -0.00051 -0.00069 0.00023
Ag2 0.00098 0.00419 -0.00911
Sb1 0.01849 0.00010 -0.00008
Sb2 0.00228 0.00113 -0.00194
Sb3 0.01499 0.03586 0.03900
Sb4 0.01394 -0.03980 -0.03957
Sb5 -0.01199 0.00392 -0.00120
Sb6 0.00115 0.00012 0.00125
Sb7 0.00152 -0.00255 -0.00088
Sb8 -0.00059 -0.00203 0.00252
Sb9 -0.01270 0.00030 0.00051
Sb10 -0.50934 0.02642 0.00184
Sb11 0.01204 0.03579 0.03658
Sb12 0.01330 -0.03415 -0.03382
Hg1 -0.00359 -0.00030 -0.00121
Hg2 -0.00145 -0.00399 0.00864
Hg3 0.00119 0.00103 -0.00017
Hg4 0.05104 0.00011 0.00155
Tl1 0.00109 0.00026 0.00237
Tl2 -0.00287 0.00800 -0.01122

Sb10 moved by -0.01500 0.00000 0.00000; energy -197997.695619
O1 0.02715 0.00087 -0.00112
O2 0.00240 -0.00003 0.00173
O3 -0.00174 -0.00063 -0.00098
O4 0.00737 0.01097 -0.00070
O5 0.00504 -0.01088 0.00059
O6 -0.00281 -0.00046 0.00148
O7 -0.02445 -0.00085 -0.00030
O8 -0.02171 0.00265 -0.00224
O9 -0.11720 0.07936 0.01762
O10 -0.00276 -0.00150 0.01182
O11 -0.00247 0.00397 -0.01278
O12 -0.09990 -0.05845 -0.00905
O13 -0.00004 0.00149 -0.00006
O14 -0.00031 0.00023 -0.00062
O15 0.00032 -0.00042 -0.00015
O16 0.00015 0.00033 0.00204
O17 0.00050 -0.00120 -0.00285
O18 0.00152 0.00042 0.00047
O19 -0.00184 -0.00136 -0.00014
O20 -0.00117 0.00003 0.00031
O21 0.00200 0.00065 0.00105
O22 -0.00078 0.00010 0.00102
O23 0.00007 -0.00157 0.00091
O24 0.00142 0.00002 -0.00093
O25 -0.02143 0.00122 0.00056
O26 -0.02404 0.00170 -0.00140
O27 -0.07983 0.05688 0.01821
O28 -0.00284 -0.00208 0.01047
O29 -0.00417 0.00295 -0.01049
O30 -0.08122 -0.05685 -0.01553
O31 0.02797 -0.00149 -0.00151
O32 0.00401 0.00011 -0.00095
O33 0.00046 -0.00092 -0.00103
O34 0.00660 0.01160 0.00042
O35 0.00665 -0.00996 -0.00014
O36 0.00019 0.00030 0.00066
K1 0.00040 0.00033 -0.00034
K2 -0.00010 0.00083 0.00064
K3 -0.00406 -0.00024 0.00066
K4 -0.00599 0.00782 -0.00788
Ag1 -0.00002 0.00010 -0.00032
Ag2 -0.00355 -0.00509 0.00686
Sb1 -0.01738 -0.00114 0.00017
Sb2 0.00048 0.00114 -0.00156
Sb3 -0.01350 -0.03694 -0.04012
Sb4 -0.01648 0.04033 0.04166
Sb5 0.00843 0.00032 -0.00217
Sb6 -0.00358 0.00015 0.00121
Sb7 0.00118 -0.00099 0.00106
Sb8 -0.00048 -0.00181 0.00088
Sb9 0.01029 -0.00064 -0.00104
Sb10 0.50831 -0.02788 -0.00416
Sb11 -0.01363 -0.03421 -0.03458
Sb12 -0.00966 0.03322 0.03394
Hg1 0.00495 -0.00026 0.00060
Hg2 -0.00062 0.00629 -0.00777
Hg3 0.00042 0.00082 0.00002
Hg4 -0.05215 0.00163 -0.00142
Tl1 0.00075 -0.00212 -0.00180
Tl2 0.00289 -0.00888 0.00902

Sb10 moved by -0.00003 0.01500 0.00000; energy -197997.695455
O1 0.00080 -0.00300 -0.01157
O2 -0.00029 -0.00587 0.00265
O3 0.00009 -0.00603 -0.00528
O4 -0.00510 -0.01664 0.00399
O5 0.00266 -0.01656 0.00325
O6 -0.00366 -0.00596 -0.00442
O7 0.00093 -0.01983 -0.00942
O8 -0.00168 0.04861 -0.04070
O9 -0.08197 0.09475 0.02130
O10 0.00567 0.01292 -0.01231
O11 -0.00593 0.01366 -0.01502
O12 0.06815 0.07892 0.01456
O13 -0.00053 0.00058 0.00182
O14 0.00066 0.00113 -0.00452
O15 -0.00003 -0.00129 0.00215
O16 -0.00110 -0.00117 0.00669
O17 0.00119 -0.00369 0.00600
O18 -0.00076 -0.00087 0.00549
O19 -0.00075 -0.00396 0.00419
O20 -0.00011 0.00083 -0.00429
O21 0.00258 -0.00153 0.00302
O22 -0.00295 -0.00162 0.00721
O23 0.00452 -0.00368 0.00805
O24 0.00135 -0.00176 0.00027
O25 -0.00050 -0.01177 -0.00776
O26 -0.00188 0.05229 -0.04174
O27 -0.05975 0.08509 0.02690
O28 0.00690 0.01380 -0.01505
O29 -0.00811 0.01358 -0.01249
O30 0.05363 0.07945 0.02060
O31 0.00041 -0.00982 -0.01386
O32 -0.00062 -0.00669 0.00175
O33 0.00204 -0.00657 -0.00512
O34 -0.00502 -0.01437 0.00703
O35 0.00492 -0.01502 0.00385
O36 -0.00196 -0.00527 -0.00436
K1 -0.00049 0.00303 -0.00046
K2 -0.00005 0.00056 0.00211
K3 0.00004 -0.00412 0.00081
K4 -0.00784 0.00588 -0.00933
Ag1 0.00018 0.00326 0.00012
Ag2 0.00425 0.00807 -0.01008
Sb1 0.00153 0.02481 -0.00483
Sb2 0.00106 0.00974 0.00056
Sb3 0.01856 0.03548 0.04251
Sb4 -0.02086 0.04139 0.04469
Sb5 -0.00003 -0.02425 -0.01228
Sb6 -0.00039 0.00982 0.00144
Sb7 0.00082 0.00268 -0.00858
Sb8 -0.00016 0.00308 -0.00664
Sb9 -0.00091 -0.02593 -0.01625
Sb10 0.02745 -0.52931 0.00281
Sb11 0.01416 0.03406 0.03711
Sb12 -0.01286 0.03422 0.03516
Hg1 0.00078 0.01357 -0.00277
Hg2 -0.00512 0.01610 -0.01208
Hg3 0.00081 -0.00131 -0.00237
Hg4 -0.00359 -0.01395 -0.01251
Tl1 0.00088 -0.00017 0.00484
Tl2 0.00803 0.02063 -0.01685

Sb10 moved by 0.00003 -0.01500 0.00000; energy -197997.695446
O1 -0.00081 0.00432 0.00996
O2 0.00063 0.00491 0.00029
O3 -0.00322 0.00527 0.00368
O4 0.00568 0.01551 -0.00300
O5 -0.00357 0.01779 -0.00335
O6 -0.00142 0.00508 0.00681
O7 -0.00010 0.01927 0.00958
O8 0.00329 -0.04960 0.04474
O9 0.07620 -0.08896 -0.01813
O10 -0.00646 -0.01185 0.01398
O11 0.00754 -0.01318 0.01549
O12 -0.06309 -0.07789 -0.01310
O13 0.00001 0.00243 -0.00207
O14 0.00066 -0.00110 0.00410
O15 0.00051 0.00173 -0.00351
O16 0.00128 0.00199 -0.00665
O17 -0.00145 0.00159 -0.00726
O18 0.00190 0.00175 -0.00311
O19 -0.00124 0.00167 -0.00444
O20 0.00003 -0.00070 0.00474
O21 0.00124 0.00249 -0.00013
O22 0.00415 0.00304 -0.00723
O23 -0.00211 0.00076 -0.00626
O24 0.00180 0.00233 -0.00257
O25 -0.00088 0.01218 0.00821
O26 0.00279 -0.05106 0.04102
O27 0.06573 -0.09014 -0.02764
O28 -0.00729 -0.01328 0.01229
O29 0.00733 -0.01380 0.01339
O30 -0.05942 -0.08335 -0.02302
O31 -0.00028 0.00660 0.01086
O32 0.00234 0.00817 -0.00263
O33 -0.00153 0.00467 0.00354
O34 0.00528 0.01667 -0.00372
O35 -0.00540 0.01511 -0.00769
O36 0.00206 0.00515 0.00519
K1 0.00036 -0.00174 -0.00085
K2 0.00034 0.00015 -0.00297
K3 0.00000 0.00411 -0.00040
K4 0.00613 -0.00665 0.00943
Ag1 -0.00071 -0.00385 -0.00018
Ag2 -0.00692 -0.00898 0.00790
Sb1 -0.00042 -0.02582 0.00496
Sb2 0.00170 -0.00745 -0.00403
Sb3 -0.01671 -0.03680 -0.04356
Sb4 0.01796 -0.04109 -0.04251
Sb5 -0.00354 0.02840 0.00899
Sb6 -0.00202 -0.00954 0.00095
Sb7 0.00184 -0.00619 0.00869
Sb8 -0.00088 -0.00688 0.01002
Sb9 -0.00150 0.02564 0.01562
Sb10 -0.02872 0.53036 -0.00432
Sb11 -0.01612 -0.03234 -0.03520
Sb12 0.01689 -0.03504 -0.03514
Hg1 0.00054 -0.01415 0.00214
Hg2 0.00325 -0.01389 0.01314
Hg3 0.00080 0.00318 0.00213
Hg4 0.00240 0.01602 0.01257
Tl1 0.00096 -0.00171 -0.00426
Tl2 -0.00780 -0.02132 0.01449

Sb10 moved by -0.00431 -0.00611 0.01300; energy -197997.695535
O1 0.00912 0.00071 0.00321
O2 0.00114 0.00113 0.00221
O3 0.00008 -0.00228 -0.00199
O4 0.00406 0.00456 0.00423
O5 0.00317 -0.00022 0.00259
O6 -0.00364 -0.00207 0.00003
O7 -0.00804 0.00263 0.00284
O8 -0.00363 -0.04940 0.14056
O9 -0.02080 0.00689 0.02927
O10 -0.01159 -0.01576 0.00254
O11 0.01091 -0.01405 -0.00379
O12 -0.04329 -0.03628 0.02600
O13 0.00015 0.00464 -0.00531
O14 0.00048 -0.00125 -0.00767
O15 -0.00049 0.00216 -0.00506
O16 0.00935 0.00933 -0.01508
O17 -0.00991 0.00851 -0.01842
O18 0.00222 0.00229 -0.00410
O19 -0.00164 0.00351 -0.00675
O20 -0.00073 -0.00106 -0.00784
O21 0.00109 0.00244 -0.00309
O22 0.00924 0.01196 -0.01778
O23 -0.00828 0.00889 -0.01648
O24 0.00233 0.00196 -0.00621
O25 -0.00748 -0.00022 0.00490
O26 -0.00138 -0.05784 0.14289
O27 -0.00957 -0.00053 0.02964
O28 -0.01440 -0.01897 0.00060
O29 0.01059 -0.01784 -0.00311
O30 -0.03710 -0.03357 0.02033
O31 0.00869 -0.00125 0.00497
O32 0.00352 0.00384 0.00108
O33 0.00202 -0.00282 -0.00148
O34 0.00368 0.00470 0.00392
O35 0.00156 -0.00215 0.00057
O36 -0.00131 -0.00185 0.00005
K1 0.00050 0.00030 0.00129
K2 -0.00057 0.00227 0.00298
K3 -0.00211 0.00102 0.00263
K4 0.00707 -0.00813 -0.00078
Ag1 -0.00054 -0.00033 0.00144
Ag2 -0.00988 -0.01401 0.00286
Sb1 -0.00719 -0.00634 -0.00621
Sb2 0.00074 -0.00059 0.00548
Sb3 0.00333 -0.00391 -0.02670
Sb4 -0.01202 0.01952 0.00070
Sb5 0.00009 0.02190 0.06990
Sb6 -0.00295 -0.00203 0.00847
Sb7 -0.00131 -0.01600 0.02086
Sb8 0.00214 -0.01674 0.02175
Sb9 0.00398 0.02171 0.07913
Sb10 0.13677 0.21130 -0.45284
Sb11 0.00192 0.00062 -0.02477
Sb12 -0.00781 0.01871 -0.00540
Hg1 0.00019 -0.00437 -0.00446
Hg2 0.01196 -0.02382 0.00291
Hg3 0.00116 -0.00022 0.00194
Hg4 -0.01519 0.00156 -0.00524
Tl1 0.00218 0.00201 0.00561
Tl2 -0.01256 -0.02517 0.00021

Sb10 moved by 0.00431 0.00611 -0.01300; energy -197997.695541
O1 -0.00909 0.00057 -0.00481
O2 -0.00080 -0.00208 0.00078
O3 -0.00324 0.00151 0.00043
O4 -0.00346 -0.00570 -0.00326
O5 -0.00416 0.00148 -0.00268
O6 -0.00142 0.00118 0.00239
O7 0.00887 -0.00304 -0.00248
O8 0.00619 0.04253 -0.12233
O9 0.02268 -0.00635 -0.02865
O10 0.01073 0.01667 -0.00089
O11 -0.00921 0.01433 0.00422
O12 0.04281 0.03337 -0.02542
O13 -0.00068 -0.00162 0.00507
O14 0.00083 0.00126 0.00718
O15 0.00098 -0.00172 0.00369
O16 -0.00916 -0.00846 0.01505
O17 0.00968 -0.01057 0.01716
O18 -0.00107 -0.00142 0.00644
O19 -0.00033 -0.00579 0.00647
O20 0.00066 0.00120 0.00835
O21 0.00276 -0.00149 0.00602
O22 -0.00803 -0.01059 0.01782
O23 0.01068 -0.01182 0.01831
O24 0.00082 -0.00137 0.00393
O25 0.00609 0.00050 -0.00461
O26 0.00134 0.06547 -0.15972
O27 0.00850 0.00119 -0.02801
O28 0.01410 0.01965 -0.00337
O29 -0.01142 0.01781 0.00402
O30 0.03689 0.03407 -0.02161
O31 -0.00858 -0.00192 -0.00793
O32 -0.00181 -0.00236 -0.00200
O33 -0.00149 0.00092 -0.00014
O34 -0.00347 -0.00240 -0.00061
O35 -0.00199 0.00222 -0.00440
O36 0.00139 0.00174 0.00074
K1 -0.00063 0.00099 -0.00257
K2 0.00085 -0.00156 -0.00383
K3 0.00218 -0.00103 -0.00225
K4 -0.00875 0.00739 0.00098
Ag1 0.00001 -0.00027 -0.00152
Ag2 0.00715 0.01297 -0.00509
Sb1 0.00833 0.00533 0.00633
Sb2 0.00201 0.00288 -0.00901
Sb3 -0.00201 0.00249 0.02522
Sb4 0.00967 -0.01927 0.00089
Sb5 -0.00356 -0.01772 -0.07210
Sb6 0.00054 0.00232 -0.00601
Sb7 0.00400 0.01249 -0.02073
Sb8 -0.00320 0.01295 -0.01839
Sb9 -0.00650 -0.02206 -0.08082
Sb10 -0.13865 -0.21156 0.45317
Sb11 -0.00335 0.00124 0.02713
Sb12 0.01131 -0.01943 0.00593
Hg1 0.00114 0.00376 0.00380
Hg2 -0.01383 0.02595 -0.00198
Hg3 0.00045 0.00204 -0.00219
Hg4 0.01387 0.00038 0.00526
Tl1 -0.00035 -0.00388 -0.00504
Tl2 0.01276 0.02457 -0.00239

Sb11 moved by 0.01500 0.00000 0.00000; energy -197997.695821
O1 0.00007 0.00136 -0.00062
O2 -0.00096 -0.00092 0.00261
O3 -0.00133 0.00001 0.00028
O4 -0.00135 -0.00214 0.00083
O5 0.00050 -0.00468 0.00263
O6 -0.00219 -0.00017 0.00126
O7 0.00014 0.00025 -0.00006
O8 -0.00037 -0.00072 -0.00033
O9 0.00216 -0.00426 -0.00205
O10 -0.00095 0.00103 0.00046
O11 0.00095 0.00093 -0.00027
O12 -0.00227 -0.00221 -0.00160
O13 -0.00049 0.00133 -0.00073
O14 -0.00107 0.00037 -0.00200
O15 0.00240 -0.00464 -0.00321
O16 0.00073 -0.00004 0.00033
O17 -0.00089 -0.00144 -0.00088
O18 -0.00112 -0.00063 0.00080
O19 -0.00092 -0.00113 0.00136
O20 -0.00036 -0.00074 0.00298
O21 0.00184 0.00025 0.00203
O22 -0.00126 -0.00131 0.00161
O23 0.00318 -0.00641 0.00331
O24 0.00146 -0.00032 -0.00048
O25 0.15127 -0.06351 -0.00563
O26 -0.00172 -0.00375 -0.00092
O27 -0.02681 -0.00576 -0.00420
O28 0.03120 0.01722 -0.01505
O29 -0.01998 -0.00715 0.00310
O30 0.03684 0.01748 0.01204
O31 0.08688 -0.03060 0.00872
O32 -0.00280 -0.00391 0.00033
O33 -0.02155 -0.00173 -0.00034
O34 0.03527 0.02302 -0.01611
O35 -0.02090 -0.00449 -0.00167
O36 0.03380 0.02695 0.02532
K1 -0.00023 -0.00838 -0.00901
K2 0.00202 -0.00017 -0.00239
K3 0.00152 -0.00789 0.00601
K4 -0.00234 0.00012 0.00013
Ag1 -0.00021 -0.00033 0.00073
Ag2 -0.00369 -0.00209 -0.00059
Sb1 0.01204 0.01524 -0.01384
Sb2 0.00112 0.00181 -0.00549
Sb3 0.00249 -0.00054 -0.00028
Sb4 -0.00364 0.00154 0.00071
Sb5 -0.00162 0.00174 0.00130
Sb6 0.01543 0.01970 0.01559
Sb7 0.00294 -0.00010 -0.00127
Sb8 -0.00265 0.00109 0.00123
Sb9 0.00978 0.02251 -0.01654
Sb10 0.01191 0.01545 0.01373
Sb11 -0.48054 -0.00248 0.01055
Sb12 0.15839 0.03066 0.00704
Hg1 -0.00517 -0.00563 0.00787
Hg2 0.00109 0.00098 0.00149
Hg3 0.00093 0.00128 -0.00433
Hg4 0.00082 -0.01605 -0.02831
Tl1 -0.00213 -0.00554 0.00190
Tl2 0.00234 -0.00047 -0.00007

Sb11 moved by -0.01500 0.00000 0.00000; energy -197997.695863
O1 -0.00006 -0.00009 -0.00106
O2 0.00127 -0.00004 0.00038
O3 -0.00183 -0.00079 -0.00186
O4 0.00195 0.00095 0.00020
O5 -0.00145 0.00580 -0.00265
O6 -0.00287 -0.00073 0.00116
O7 0.00069 -0.00070 0.00036
O8 0.00197 -0.00052 0.00319
O9 -0.00123 0.00556 0.00325
O10 0.00017 0.00000 0.00120
O11 0.00064 -0.00048 0.00075
O12 0.00142 -0.00084 0.00155
O13 -0.00004 0.00169 0.00051
O14 0.00235 -0.00035 0.00152
O15 -0.00189 0.00502 0.00179
O16 -0.00053 0.00091 -0.00035
O17 0.00058 -0.00060 -0.00044
O18 0.00228 0.00153 0.00151
O19 -0.00105 -0.00114 -0.00162
O20 0.00032 0.00086 -0.00254
O21 0.00200 0.00072 0.00093
O22 0.00242 0.00263 -0.00156
O23 -0.00073 0.00348 -0.00148
O24 0.00169 0.00092 -0.00177
O25 -0.13676 0.05645 0.00590
O26 0.00275 0.00531 0.00129
O27 0.02642 0.00546 0.00535
O28 -0.03208 -0.01730 0.01281
O29 0.01914 0.00684 -0.00218
O30 -0.03736 -0.01739 -0.01311
O31 -0.09895 0.03243 -0.01070
O32 0.00447 0.00543 -0.00122
O33 0.02215 -0.00002 -0.00122
O34 -0.03447 -0.02017 0.01898
O35 0.02057 0.00476 -0.00226
O36 -0.03314 -0.02690 -0.02444
K1 0.00007 0.00958 0.00768
K2 -0.00173 0.00089 0.00147
K3 -0.00146 0.00797 -0.00566
K4 0.00074 -0.00091 0.00005
Ag1 -0.00031 -0.00026 -0.00081
Ag2 0.00109 0.00122 -0.00175
Sb1 -0.01071 -0.01649 0.01411
Sb2 0.00163 0.00049 0.00197
Sb3 -0.00117 -0.00089 -0.00102
Sb4 0.00128 -0.00136 0.00113
Sb5 -0.00195 0.00253 -0.00450
Sb6 -0.01760 -0.01967 -0.01329
Sb7 -0.00026 -0.00341 0.00137
Sb8 0.00161 -0.00490 0.00216
Sb9 -0.01248 -0.02268 0.01570
Sb10 -0.01376 -0.01486 -0.01513
Sb11 0.47508 0.00713 -0.00943
Sb12 -0.15466 -0.03140 -0.00661
Hg1 0.00646 0.00504 -0.00852
Hg2 -0.00308 0.00127 -0.00052
Hg3 0.00068 0.00057 0.00414
Hg4 -0.00196 0.01818 0.02867
Tl1 0.00400 0.00367 -0.00126
Tl2 -0.00227 -0.00041 -0.00211

Sb11 moved by -0.00003 0.01500 0.00000; energy -197997.695439
O1 -0.00013 -0.00221 -0.00055
O2 -0.00363 -0.00315 0.01712
O3 -0.00215 -0.00037 0.00288
O4 -0.00371 -0.00525 0.00415
O5 0.00319 -0.01437 0.00867
O6 -0.00262 -0.00191 0.00416
O7 0.00078 -0.00289 0.00061
O8 -0.00379 -0.00036 -0.01225
O9 0.00381 -0.01284 -0.00738
O10 -0.00007 0.00071 -0.00081
O11 -0.00008 0.00044 -0.00294
O12 -0.00331 -0.00689 -0.00277
O13 -0.00040 -0.00103 0.00106
O14 -0.00320 -0.00115 -0.01726
O15 0.00397 -0.01434 -0.00936
O16 -0.00129 0.00007 -0.00340
O17 0.00165 0.00036 -0.00515
O18 -0.00223 -0.00526 -0.00302
O19 -0.00078 -0.00325 -0.00283
O20 -0.00383 -0.00312 0.01709
O21 0.00313 0.00048 0.00728
O22 -0.00176 -0.00528 0.00380
O23 0.00521 -0.01580 0.00952
O24 0.00132 -0.00001 0.00236
O25 -0.05371 0.06324 0.00194
O26 -0.00959 -0.01548 -0.00153
O27 -0.00457 0.00986 0.00133
O28 0.01745 0.09936 -0.07598
O29 -0.00781 0.01231 -0.00289
O30 0.02411 0.08307 0.06034
O31 -0.02605 0.05040 0.00326
O32 -0.00931 -0.01270 0.00043
O33 -0.00707 0.00801 0.00066
O34 0.02528 0.08298 -0.05497
O35 -0.00635 0.01009 -0.00309
O36 0.02104 0.08485 0.06635
K1 -0.00860 0.00808 0.00878
K2 0.00093 -0.00268 0.00032
K3 -0.00874 0.00937 -0.00709
K4 -0.00272 0.00871 0.00018
Ag1 -0.00004 0.00002 -0.00156
Ag2 -0.00568 -0.00946 -0.00174
Sb1 0.03625 0.03183 -0.02666
Sb2 0.00095 0.00660 -0.01712
Sb3 0.00201 0.00671 -0.00194
Sb4 -0.00418 0.01294 0.00004
Sb5 -0.00223 0.00558 0.01213
Sb6 0.03485 0.03870 0.02999
Sb7 0.00316 0.00527 0.00052
Sb8 -0.00370 0.00908 0.00148
Sb9 0.03639 0.03788 -0.02885
Sb10 0.03428 0.03348 0.02634
Sb11 -0.00499 -0.53237 0.00200
Sb12 -0.03056 -0.05175 -0.00266
Hg1 -0.01344 0.01022 -0.01587
Hg2 -0.00133 -0.00602 0.00034
Hg3 0.00149 0.00034 0.00366
Hg4 -0.01822 0.00464 0.01761
Tl1 -0.00420 -0.01364 -0.00522
Tl2 0.00487 0.00791 -0.00152

Sb11 moved by 0.00003 -0.01500 0.00000; energy -197997.695414
O1 0.00014 0.00349 -0.00115
O2 0.00395 0.00218 -0.01411
O3 -0.00100 -0.00041 -0.00449
O4 0.00431 0.00405 -0.00316
O5 -0.00415 0.01549 -0.00878
O6 -0.00245 0.00100 -0.00178
O7 0.00005 0.00242 -0.00032
O8 0.00539 -0.00087 0.01514
O9 -0.00290 0.01412 0.00849
O10 -0.00070 0.00033 0.00246
O11 0.00166 0.00002 0.00338
O12 0.00245 0.00387 0.00268
O13 -0.00012 0.00405 -0.00127
O14 0.00449 0.00115 0.01673
O15 -0.00345 0.01475 0.00803
O16 0.00148 0.00079 0.00339
O17 -0.00194 -0.00241 0.00385
O18 0.00340 0.00613 0.00535
O19 -0.00119 0.00099 0.00257
O20 0.00378 0.00328 -0.01670
O21 0.00069 0.00051 -0.00429
O22 0.00291 0.00663 -0.00373
O23 -0.00278 0.01285 -0.00762
O24 0.00184 0.00063 -0.00461
O25 0.05404 -0.06281 -0.00162
O26 0.01041 0.01695 0.00190
O27 0.00424 -0.00999 -0.00008
O28 -0.01610 -0.09382 0.06642
O29 0.00697 -0.01240 0.00371
O30 -0.02236 -0.07861 -0.05534
O31 0.02520 -0.05357 -0.00603
O32 0.01118 0.01429 -0.00131
O33 0.00766 -0.00996 -0.00229
O34 -0.02699 -0.08510 0.06438
O35 0.00600 -0.01001 -0.00072
O36 -0.02300 -0.08887 -0.07150
K1 0.00858 -0.00684 -0.01021
K2 -0.00064 0.00340 -0.00118
K3 0.00864 -0.00929 0.00736
K4 0.00111 -0.00948 0.00001
Ag1 -0.00048 -0.00062 0.00149
Ag2 0.00308 0.00860 -0.00059
Sb1 -0.03539 -0.03305 0.02729
Sb2 0.00180 -0.00433 0.01362
Sb3 -0.00069 -0.00815 0.00070
Sb4 0.00181 -0.01275 0.00190
Sb5 -0.00134 -0.00130 -0.01533
Sb6 -0.03758 -0.03856 -0.02805
Sb7 -0.00047 -0.00878 -0.00045
Sb8 0.00265 -0.01290 0.00181
Sb9 -0.03851 -0.03812 0.02762
Sb10 -0.03567 -0.03300 -0.02741
Sb11 0.00345 0.53370 0.00105
Sb12 0.03405 0.05112 0.00295
Hg1 0.01484 -0.01080 0.01535
Hg2 -0.00064 0.00830 0.00057
Hg3 0.00011 0.00151 -0.00390
Hg4 0.01692 -0.00281 -0.01743
Tl1 0.00604 0.01175 0.00585
Tl2 -0.00479 -0.00878 -0.00064

Sb11 moved by -0.00431 -0.00611 0.01300; energy -197997.695330
O1 0.00275 0.00074 -0.00315
O2 0.00551 0.00444 -0.01696
O3 -0.00086 -0.00130 -0.00827
O4 0.00352 0.00293 0.00071
O5 -0.00252 0.01922 -0.00970
O6 -0.00023 0.00077 -0.00706
O7 -0.00278 0.00133 -0.00323
O8 -0.00041 -0.00357 -0.00365
O9 -0.00077 -0.00220 0.00034
O10 0.00066 -0.00185 -0.00408
O11 -0.00010 -0.00022 -0.00376
O12 0.00111 -0.00086 0.00297
O13 -0.00240 0.00302 -0.00384
O14 -0.00078 -0.00320 -0.00794
O15 -0.00060 -0.00353 -0.00290
O16 -0.00065 0.00035 -0.00413
O17 0.00064 -0.00145 -0.00626
O18 0.00110 0.00074 0.00312
O19 0.00082 0.00088 -0.00541
O20 0.00544 0.00584 -0.02215
O21 0.00069 0.00178 -0.00826
O22 0.00231 0.00595 -0.00230
O23 -0.00177 0.01613 -0.00920
O24 0.00178 0.00156 -0.00747
O25 -0.01950 -0.00866 0.02636
O26 0.00603 0.00996 0.02520
O27 -0.00152 0.00081 0.00775
O28 -0.02535 -0.10081 0.11566
O29 0.02068 -0.00646 0.00865
O30 -0.00130 0.01762 0.05747
O31 -0.02011 -0.00553 0.02371
O32 0.00563 0.00633 0.02220
O33 -0.00316 -0.00021 0.00638
O34 -0.04215 -0.10354 0.12052
O35 0.01988 -0.00515 0.00535
O36 -0.00442 0.01513 0.06023
K1 -0.00381 0.00872 0.00142
K2 -0.00152 0.00227 0.00366
K3 0.00824 -0.00660 0.00052
K4 0.00033 -0.00420 -0.00428
Ag1 -0.00005 -0.00133 0.00319
Ag2 0.00135 0.00260 0.01488
Sb1 -0.04880 -0.04898 0.01573
Sb2 0.00014 -0.00933 0.02255
Sb3 -0.00056 -0.00205 0.00594
Sb4 0.00103 -0.00536 0.01397
Sb5 -0.00109 0.00870 0.00938
Sb6 0.01471 0.01693 -0.00959
Sb7 0.00129 -0.00617 0.00829
Sb8 0.00027 -0.00784 0.01813
Sb9 -0.05363 -0.05910 0.02007
Sb10 0.01202 0.01355 -0.01684
Sb11 0.14805 0.21985 -0.47839
Sb12 -0.03619 0.00803 -0.02933
Hg1 0.02065 -0.01329 0.01224
Hg2 -0.00024 0.00348 0.00458
Hg3 0.00054 0.00071 0.00504
Hg4 -0.01368 0.01246 0.00992
Tl1 0.00640 0.00355 0.02687
Tl2 -0.00265 -0.00365 -0.00493

Sb11 moved by 0.00431 0.00611 -0.01300; energy -197997.695305
O1 -0.00276 0.00053 0.00148
O2 -0.00517 -0.00536 0.01996
O3 -0.00229 0.00054 0.00668
O4 -0.00291 -0.00410 0.00034
O5 0.00158 -0.01810 0.00966
O6 -0.00487 -0.00168 0.00950
O7 0.00363 -0.00177 0.00354
O8 0.00200 0.00232 0.00657
O9 0.00169 0.00353 0.00086
O10 -0.00143 0.00291 0.00576
O11 0.00170 0.00069 0.00423
O12 -0.00195 -0.00215 -0.00300
O13 0.00187 -0.00002 0.00359
O14 0.00209 0.00324 0.00737
O15 0.00111 0.00388 0.00147
O16 0.00085 0.00050 0.00409
O17 -0.00093 -0.00060 0.00492
O18 0.00006 0.00010 -0.00083
O19 -0.00279 -0.00315 0.00510
O20 -0.00551 -0.00575 0.02254
O21 0.00314 -0.00081 0.01121
O22 -0.00118 -0.00463 0.00233
O23 0.00419 -0.01906 0.01104
O24 0.00138 -0.00096 0.00520
O25 0.01688 0.00935 -0.02589
O26 -0.00514 -0.00846 -0.02491
O27 0.00130 -0.00095 -0.00646
O28 0.02823 0.11433 -0.13128
O29 -0.02166 0.00633 -0.00787
O30 0.00162 -0.01638 -0.05827
O31 0.02068 0.00227 -0.02681
O32 -0.00382 -0.00475 -0.02298
O33 0.00368 -0.00173 -0.00803
O34 0.03844 0.09367 -0.10505
O35 -0.02011 0.00522 -0.00910
O36 0.00421 -0.01585 -0.05921
K1 0.00369 -0.00747 -0.00267
K2 0.00183 -0.00158 -0.00453
K3 -0.00826 0.00664 -0.00011
K4 -0.00194 0.00340 0.00447
Ag1 -0.00048 0.00073 -0.00326
Ag2 -0.00392 -0.00341 -0.01695
Sb1 0.04951 0.04723 -0.01513
Sb2 0.00263 0.01163 -0.02605
Sb3 0.00188 0.00057 -0.00730
Sb4 -0.00339 0.00550 -0.01214
Sb5 -0.00250 -0.00443 -0.01257
Sb6 -0.01708 -0.01650 0.01196
Sb7 0.00140 0.00269 -0.00813
Sb8 -0.00133 0.00408 -0.01471
Sb9 0.05162 0.05945 -0.02125
Sb10 -0.01374 -0.01339 0.01531
Sb11 -0.14807 -0.21910 0.48099
Sb12 0.03971 -0.00866 0.02965
Hg1 -0.01919 0.01259 -0.01280
Hg2 -0.00174 -0.00118 -0.00367
Hg3 0.00107 0.00112 -0.00527
Hg4 0.01241 -0.01042 -0.00987
Tl1 -0.00460 -0.00543 -0.02652
Tl2 0.00271 0.00278 0.00274

Sb12 moved by 0.01500 0.00000 0.00000; energy -197997.695921
O1 -0.00017 -0.00017 -0.00108
O2 -0.00089 -0.00012 0.00001
O3 -0.00186 -0.00065 -0.00153
O4 0.00196 0.00440 -0.00132
O5 -0.00180 0.00174 -0.00082
O6 -0.00285 -0.00103 0.00064
O7 0.00049 -0.00060 0.00032
O8 -0.00034 -0.00032 0.00333
O9 -0.00132 0.00193 0.00162
O10 -0.00006 0.00001 0.00155
O11 0.00056 -0.00017 0.00043
O12 0.00123 0.00267 0.00281
O13 -0.00036 0.00183 0.00049
O14 -0.00053 -0.00017 0.00127
O15 -0.00157 0.00127 0.00006
O16 -0.00028 0.00069 0.00016
O17 0.00071 -0.00027 -0.00095
O18 0.00270 0.00561 0.00338
O19 -0.00092 -0.00112 -0.00155
O20 -0.00154 0.00055 -0.00254
O21 0.00227 0.00077 0.00162
O22 0.00258 0.00593 -0.00263
O23 -0.00053 0.00054 -0.00017
O24 0.00170 0.00069 -0.00214
O25 0.13658 0.05438 0.00570
O26 -0.00236 0.00544 0.00184
O27 0.03723 -0.01870 -0.01131
O28 -0.02020 0.00648 -0.00347
O29 0.03140 -0.01466 0.01411
O30 -0.02523 0.00644 0.00435
O31 0.08946 0.02986 -0.01222
O32 -0.00154 0.00610 -0.00089
O33 0.03351 -0.02693 -0.02623
O34 -0.02234 0.00483 0.00207
O35 0.03314 -0.02164 0.01656
O36 -0.02167 0.00117 0.00074
K1 0.00069 0.00914 0.00736
K2 -0.00308 0.00225 0.00209
K3 -0.00018 0.00851 -0.00593
K4 0.00057 -0.00009 -0.00005
Ag1 -0.00024 -0.00022 -0.00075
Ag2 -0.00081 -0.00012 -0.00141
Sb1 0.01515 -0.01826 0.01537
Sb2 0.00146 0.00064 0.00221
Sb3 -0.00164 -0.00217 -0.00098
Sb4 0.00040 0.00038 0.00108
Sb5 -0.00182 0.00232 -0.00444
Sb6 0.01523 -0.02060 -0.01467
Sb7 -0.00080 -0.00502 0.00097
Sb8 0.00108 -0.00371 0.00243
Sb9 0.01292 -0.02289 0.01497
Sb10 0.01076 -0.01456 -0.01492
Sb11 0.15567 -0.03108 -0.00575
Sb12 -0.46813 0.01147 -0.01258
Hg1 0.00204 0.00572 -0.00956
Hg2 -0.00461 0.00307 -0.00073
Hg3 0.00127 0.00050 0.00417
Hg4 -0.00335 0.01896 0.02933
Tl1 0.00301 0.00063 -0.00040
Tl2 -0.00271 -0.00164 -0.00202

Sb12 moved by -0.01500 0.00000 0.00000; energy -197997.695841
O1 0.00021 0.00144 -0.00060
O2 0.00127 -0.00084 0.00299
O3 -0.00129 -0.00012 -0.00006
O4 -0.00137 -0.00567 0.00239
O5 0.00085 -0.00054 0.00075
O6 -0.00223 0.00013 0.00178
O7 0.00030 0.00014 -0.00002
O8 0.00188 -0.00092 -0.00046
O9 0.00225 -0.00070 -0.00047
O10 -0.00073 0.00103 0.00013
O11 0.00104 0.00062 0.00004
O12 -0.00208 -0.00564 -0.00282
O13 -0.00013 0.00118 -0.00073
O14 0.00189 0.00020 -0.00175
O15 0.00208 -0.00081 -0.00144
O16 0.00050 0.00018 -0.00019
O17 -0.00100 -0.00177 -0.00038
O18 -0.00155 -0.00480 -0.00111
O19 -0.00109 -0.00115 0.00128
O20 0.00142 -0.00042 0.00298
O21 0.00156 0.00021 0.00133
O22 -0.00141 -0.00452 0.00264
O23 0.00298 -0.00354 0.00204
O24 0.00144 -0.00010 -0.00012
O25 -0.15420 -0.06116 -0.00548
O26 0.00324 -0.00388 -0.00147
O27 -0.03689 0.01793 0.01204
O28 0.01988 -0.00604 0.00074
O29 -0.03184 0.01406 -0.01288
O30 0.02541 -0.00598 -0.00509
O31 -0.07788 -0.02816 0.01019
O32 0.00336 -0.00459 0.00000
O33 -0.03365 0.02532 0.02490
O34 0.02244 -0.00236 0.00114
O35 -0.03419 0.02219 -0.02068
O36 0.02167 -0.00114 0.00013
K1 -0.00078 -0.00794 -0.00870
K2 0.00338 -0.00153 -0.00292
K3 0.00017 -0.00843 0.00629
K4 -0.00217 -0.00069 0.00024
Ag1 -0.00029 -0.00036 0.00066
Ag2 -0.00179 -0.00076 -0.00083
Sb1 -0.01422 0.01702 -0.01511
Sb2 0.00131 0.00166 -0.00571
Sb3 0.00297 0.00073 -0.00039
Sb4 -0.00277 -0.00020 0.00081
Sb5 -0.00178 0.00195 0.00124
Sb6 -0.01795 0.02064 0.01698
Sb7 0.00347 0.00152 -0.00080
Sb8 -0.00212 -0.00010 0.00091
Sb9 -0.01504 0.02270 -0.01579
Sb10 -0.01220 0.01514 0.01349
Sb11 -0.15737 0.03292 0.00806
Sb12 0.47702 -0.00971 0.01189
Hg1 -0.00062 -0.00634 0.00895
Hg2 0.00265 -0.00081 0.00156
Hg3 0.00036 0.00134 -0.00437
Hg4 0.00205 -0.01684 -0.02898
Tl1 -0.00118 -0.00251 0.00089
Tl2 0.00279 0.00079 -0.00016

Sb12 moved by -0.00003 0.01500 0.00000; energy -197997.695448
O1 0.00014 -0.00215 -0.00052
O2 0.00492 -0.00277 0.01745
O3 -0.00177 -0.00107 0.00166
O4 -0.00478 -0.01387 0.00811
O5 0.00263 -0.00416 0.00340
O6 -0.00218 -0.00078 0.00519
O7 0.00082 -0.00282 0.00042
O8 0.00443 -0.00119 -0.01350
O9 0.00328 -0.00431 -0.00283
O10 0.00061 0.00066 -0.00206
O11 0.00020 -0.00068 -0.00212
O12 -0.00373 -0.01599 -0.00634
O13 -0.00049 -0.00132 0.00111
O14 0.00501 -0.00170 -0.01720
O15 0.00287 -0.00627 -0.00529
O16 -0.00160 0.00093 -0.00481
O17 0.00161 -0.00060 -0.00401
O18 -0.00410 -0.01431 -0.00732
O19 -0.00080 -0.00309 -0.00308
O20 0.00449 -0.00230 0.01655
O21 0.00287 0.00000 0.00536
O22 -0.00295 -0.01475 0.00756
O23 0.00363 -0.00695 0.00486
O24 0.00163 0.00106 0.00337
O25 0.04905 0.06090 0.00153
O26 0.00900 -0.01656 -0.00203
O27 -0.02553 0.08673 0.06265
O28 0.00780 0.01190 -0.00354
O29 -0.01221 0.08307 -0.06436
O30 0.00465 0.00979 0.00095
O31 0.02538 0.05178 0.00262
O32 0.00862 -0.01419 0.00056
O33 -0.02051 0.08756 0.07470
O34 0.00746 0.01089 0.00164
O35 -0.02334 0.08338 -0.05992
O36 0.00838 0.01045 0.00192
K1 0.00757 0.00685 0.00762
K2 0.00247 -0.00711 0.00045
K3 0.01016 0.01132 -0.00815
K4 -0.00212 0.00477 0.00027
Ag1 -0.00013 -0.00019 -0.00152
Ag2 -0.00176 -0.00470 -0.00123
Sb1 -0.03495 0.03325 -0.02811
Sb2 0.00190 0.00593 -0.01740
Sb3 0.00313 0.01039 -0.00173
Sb4 -0.00232 0.00812 0.00048
Sb5 -0.00158 0.00650 0.01260
Sb6 -0.03963 0.04042 0.03213
Sb7 0.00463 0.00980 0.00072
Sb8 -0.00232 0.00514 0.00205
Sb9 -0.04198 0.04037 -0.02790
Sb10 -0.03467 0.03484 0.02659
Sb11 0.03004 -0.05038 -0.00313
Sb12 0.01324 -0.52996 -0.02646
Hg1 0.00565 0.00499 -0.00860
Hg2 0.00246 -0.01183 -0.00204
Hg3 0.00025 0.00047 0.00374
Hg4 0.01969 0.00522 0.01939
Tl1 -0.00143 -0.00555 -0.00076
Tl2 0.00623 0.01406 -0.00175

Sb12 moved by 0.00003 -0.01500 0.00000; energy -197997.695461
O1 -0.00012 0.00344 -0.00117
O2 -0.00455 0.00180 -0.01443
O3 -0.00138 0.00029 -0.00325
O4 0.00536 0.01261 -0.00712
O5 -0.00361 0.00534 -0.00350
O6 -0.00290 -0.00013 -0.00281
O7 -0.00001 0.00233 -0.00013
O8 -0.00289 -0.00003 0.01639
O9 -0.00234 0.00555 0.00395
O10 -0.00138 0.00039 0.00370
O11 0.00138 0.00115 0.00258
O12 0.00289 0.01300 0.00621
O13 -0.00001 0.00433 -0.00133
O14 -0.00367 0.00171 0.01667
O15 -0.00238 0.00670 0.00393
O16 0.00180 -0.00007 0.00481
O17 -0.00189 -0.00146 0.00269
O18 0.00523 0.01514 0.00966
O19 -0.00120 0.00082 0.00282
O20 -0.00459 0.00244 -0.01616
O21 0.00095 0.00100 -0.00240
O22 0.00413 0.01614 -0.00747
O23 -0.00117 0.00397 -0.00297
O24 0.00152 -0.00045 -0.00560
O25 -0.05182 -0.06034 -0.00121
O26 -0.00791 0.01808 0.00243
O27 0.02352 -0.08266 -0.05549
O28 -0.00814 -0.01124 0.00070
O29 0.00975 -0.07879 0.05930
O30 -0.00453 -0.00916 -0.00158
O31 -0.02420 -0.05487 -0.00537
O32 -0.00699 0.01580 -0.00142
O33 0.02313 -0.09377 -0.08283
O34 -0.00733 -0.00860 0.00168
O35 0.02478 -0.08732 0.06214
O36 -0.00836 -0.01062 -0.00115
K1 -0.00778 -0.00559 -0.00901
K2 -0.00219 0.00782 -0.00128
K3 -0.00996 -0.01121 0.00839
K4 0.00051 -0.00555 -0.00008
Ag1 -0.00039 -0.00039 0.00142
Ag2 -0.00084 0.00383 -0.00105
Sb1 0.03640 -0.03448 0.02875
Sb2 0.00086 -0.00365 0.01389
Sb3 -0.00180 -0.01182 0.00049
Sb4 -0.00005 -0.00793 0.00145
Sb5 -0.00200 -0.00222 -0.01581
Sb6 0.03746 -0.04025 -0.03018
Sb7 -0.00195 -0.01330 -0.00067
Sb8 0.00127 -0.00895 0.00125
Sb9 0.03930 -0.04064 0.02669
Sb10 0.03274 -0.03435 -0.02763
Sb11 -0.03143 0.05224 0.00531
Sb12 -0.01020 0.52866 0.02711
Hg1 -0.00431 -0.00554 0.00801
Hg2 -0.00440 0.01412 0.00284
Hg3 0.00136 0.00138 -0.00398
Hg4 -0.02077 -0.00338 -0.01917
Tl1 0.00326 0.00367 0.00133
Tl2 -0.00617 -0.01500 -0.00041

Sb12 moved by -0.00431 -0.00611 0.01300; energy -197997.695557
O1 -0.00172 0.00124 -0.00295
O2 -0.00446 0.00314 -0.01661
O3 -0.00069 0.00076 -0.00698
O4 0.00369 0.01304 -0.00500
O5 -0.00055 0.00408 -0.00014
O6 -0.00216 -0.00028 -0.00719
O7 0.00168 0.00210 -0.00238
O8 0.00241 -0.00288 -0.00442
O9 -0.00005 0.00132 0.00304
O10 0.00024 0.00006 -0.00380
O11 0.00118 -0.00030 -0.00435
O12 -0.00001 -0.00637 -0.00152
O13 0.00208 0.00254 -0.00462
O14 0.00368 -0.00241 -0.00878
O15 0.00000 0.00030 0.00043
O16 -0.00037 0.00040 -0.00474
O17 -0.00036 -0.00196 -0.00483
O18 -0.00005 -0.00638 -0.00138
O19 -0.00313 0.00080 -0.00442
O20 -0.00544 0.00537 -0.02068
O21 0.00028 0.00178 -0.00538
O22 0.00241 0.01694 -0.00811
O23 0.00030 0.00243 -0.00106
O24 0.00171 0.00006 -0.00878
O25 -0.06602 -0.04276 0.02276
O26 -0.00284 0.00879 0.02456
O27 -0.01944 0.02873 0.06356
O28 -0.01143 -0.00987 0.00708
O29 -0.00213 -0.07197 0.10113
O30 0.01582 -0.00233 0.00399
O31 -0.03036 -0.02445 0.03082
O32 -0.00094 0.00435 0.02508
O33 -0.01477 0.03154 0.07788
O34 -0.00892 -0.00697 0.00848
O35 0.02183 -0.09303 0.11201
O36 0.01567 0.00021 0.00707
K1 0.00351 0.00327 -0.00332
K2 0.00147 0.00390 0.01612
K3 -0.00993 -0.01329 0.00466
K4 -0.00070 -0.00275 -0.00217
Ag1 -0.00079 -0.00116 0.00372
Ag2 -0.00150 0.00105 0.00137
Sb1 0.04027 -0.04108 0.00797
Sb2 0.00100 -0.00823 0.02116
Sb3 0.00074 -0.00383 0.01125
Sb4 -0.00120 -0.00350 0.00699
Sb5 -0.00284 0.00755 0.01013
Sb6 -0.02635 0.02932 -0.00113
Sb7 0.00097 -0.00650 0.01515
Sb8 -0.00106 -0.00507 0.01003
Sb9 0.04822 -0.04939 0.01111
Sb10 -0.01973 0.02074 -0.00884
Sb11 -0.05244 0.02866 -0.02387
Sb12 0.12263 0.18973 -0.46484
Hg1 -0.00740 -0.00967 0.00713
Hg2 -0.00398 0.00442 0.02104
Hg3 0.00035 0.00079 0.00239
Hg4 0.01451 0.00423 -0.00562
Tl1 -0.00032 -0.00094 0.00791
Tl2 -0.00253 -0.00632 -0.00812

Sb12 moved by 0.00431 0.00611 -0.01300; energy -197997.695565
O1 0.00176 0.00006 0.00128
O2 0.00482 -0.00409 0.01964
O3 -0.00245 -0.00154 0.00541
O4 -0.00311 -0.01430 0.00607
O5 -0.00038 -0.00287 0.00009
O6 -0.00293 -0.00062 0.00962
O7 -0.00089 -0.00252 0.00269
O8 -0.00086 0.00161 0.00734
O9 0.00097 -0.00005 -0.00186
O10 -0.00102 0.00101 0.00548
O11 0.00041 0.00078 0.00483
O12 -0.00082 0.00343 0.00152
O13 -0.00257 0.00045 0.00437
O14 -0.00235 0.00246 0.00822
O15 0.00049 0.00011 -0.00183
O16 0.00060 0.00045 0.00471
O17 0.00004 -0.00011 0.00349
O18 0.00119 0.00715 0.00364
O19 0.00112 -0.00309 0.00413
O20 0.00534 -0.00527 0.02103
O21 0.00351 -0.00080 0.00831
O22 -0.00121 -0.01555 0.00813
O23 0.00216 -0.00542 0.00290
O24 0.00146 0.00052 0.00651
O25 0.06248 0.04252 -0.02324
O26 0.00383 -0.00723 -0.02423
O27 0.01897 -0.02699 -0.06133
O28 0.01111 0.01051 -0.00998
O29 -0.00188 0.08037 -0.10894
O30 -0.01575 0.00290 -0.00459
O31 0.03138 0.02155 -0.03334
O32 0.00265 -0.00280 -0.02586
O33 0.01576 -0.03594 -0.08097
O34 0.00904 0.00926 -0.00509
O35 -0.01831 0.08441 -0.10674
O36 -0.01566 -0.00033 -0.00633
K1 -0.00361 -0.00197 0.00208
K2 -0.00124 -0.00325 -0.01720
K3 0.01010 0.01351 -0.00431
K4 -0.00091 0.00196 0.00236
Ag1 0.00026 0.00056 -0.00378
Ag2 -0.00111 -0.00190 -0.00364
Sb1 -0.03885 0.03967 -0.00760
Sb2 0.00176 0.01053 -0.02466
Sb3 0.00060 0.00233 -0.01263
Sb4 -0.00118 0.00362 -0.00513
Sb5 -0.00074 -0.00330 -0.01332
Sb6 0.02388 -0.02905 0.00354
Sb7 0.00170 0.00307 -0.01497
Sb8 0.00003 0.00131 -0.00663
Sb9 -0.05095 0.04938 -0.01203
Sb10 0.01815 -0.02043 0.00729
Sb11 0.05104 -0.02679 0.02604
Sb12 -0.11875 -0.18941 0.46561
Hg1 0.00866 0.00897 -0.00773
Hg2 0.00202 -0.00209 -0.01991
Hg3 0.00127 0.00105 -0.00264
Hg4 -0.01577 -0.00232 0.00558
Tl1 0.00217 -0.00094 -0.00736
Tl2 0.00260 0.00543 0.00592

Hg1 moved by 0.01500 0.00000 0.00000; energy -197997.698815
O1 -0.00537 -0.00122 0.00057
O2 -0.00521 0.00083 0.00593
O3 -0.00089 -0.00004 0.00404
O4 -0.00931 0.00136 0.00150
O5 0.00775 0.00305 0.00735
O6 -0.00458 -0.00071 -0.00015
O7 0.00786 0.00274 -0.00125
O8 0.00242 -0.00433 0.00279
O9 0.00383 -0.00259 0.00122
O10 -0.00152 0.00055 0.00045
O11 0.00227 0.00030 -0.00016
O12 -0.00055 -0.00023 0.00028
O13 -0.00019 0.00134 -0.00086
O14 0.00060 -0.00025 -0.00118
O15 0.00050 -0.00050 -0.00211
O16 0.00079 0.00046 -0.00019
O17 -0.00103 -0.00297 -0.00324
O18 -0.00030 -0.00025 0.00087
O19 -0.00126 -0.00129 -0.00023
O20 -0.00043 0.00046 0.00010
O21 0.00027 0.00134 0.00182
O22 0.00065 0.00116 0.00019
O23 0.00143 -0.00142 0.00034
O24 0.00337 0.00108 -0.00124
O25 0.00528 -0.00025 0.00031
O26 0.00144 0.00183 -0.00027
O27 -0.00023 -0.00103 0.00131
O28 0.00019 0.00068 -0.00184
O29 -0.00070 0.00032 0.00026
O30 0.00215 0.00316 0.00056
O31 -0.00465 0.00011 -0.00196
O32 -0.00363 0.00007 -0.00351
O33 -0.00046 -0.00065 -0.00009
O34 0.01295 0.00361 0.01019
O35 -0.00420 -0.00202 -0.00476
O36 -0.00038 -0.00030 -0.00332
K1 -0.00063 0.00089 -0.00037
K2 0.00002 0.00051 -0.00057
K3 0.00022 -0.00012 0.00053
K4 -0.00103 0.00142 0.00232
Ag1 -0.00466 -0.00154 0.00562
Ag2 -0.00073 -0.01378 -0.01211
Sb1 0.05784 -0.00069 0.00471
Sb2 0.00663 0.00030 -0.00734
Sb3 0.00790 -0.00963 0.00407
Sb4 -0.01125 0.02222 -0.01657
Sb5 -0.00308 0.00336 -0.00005
Sb6 0.00122 0.00098 0.00500
Sb7 0.00094 -0.00162 0.00000
Sb8 0.00009 -0.00219 0.00419
Sb9 -0.00176 -0.00101 -0.00021
Sb10 -0.00509 0.00027 -0.00266
Sb11 -0.00647 -0.01312 0.01541
Sb12 0.00302 0.00476 -0.00642
Hg1 -0.08153 -0.03953 -0.03343
Hg2 0.02622 0.04722 0.02916
Hg3 0.00167 0.00113 -0.00090
Hg4 0.00107 0.00055 -0.00050
Tl1 0.00093 -0.00136 0.00138
Tl2 -0.00034 -0.00340 -0.00504

Hg1 moved by -0.01500 0.00000 0.00000; energy -197997.698782
O1 0.00536 0.00253 -0.00228
O2 0.00559 -0.00184 -0.00315
O3 -0.00232 -0.00073 -0.00567
O4 0.00991 -0.00246 -0.00049
O5 -0.01007 -0.00287 -0.00774
O6 -0.00045 -0.00017 0.00249
O7 -0.00698 -0.00317 0.00150
O8 -0.00087 0.00318 0.00000
O9 -0.00293 0.00386 -0.00007
O10 0.00077 0.00048 0.00123
O11 -0.00070 0.00016 0.00064
O12 -0.00026 -0.00276 -0.00035
O13 -0.00033 0.00171 0.00065
O14 0.00072 0.00027 0.00077
O15 -0.00001 0.00095 0.00075
O16 -0.00059 0.00042 0.00017
O17 0.00075 0.00097 0.00195
O18 0.00147 0.00113 0.00146
O19 -0.00071 -0.00096 -0.00006
O20 0.00035 -0.00034 0.00038
O21 0.00366 -0.00040 0.00120
O22 0.00050 0.00019 -0.00014
O23 0.00104 -0.00155 0.00153
O24 -0.00026 -0.00050 -0.00102
O25 -0.00667 0.00058 0.00003
O26 -0.00049 -0.00025 0.00066
O27 0.00005 0.00078 -0.00015
O28 -0.00058 -0.00012 -0.00094
O29 -0.00007 -0.00050 0.00061
O30 -0.00217 -0.00266 -0.00128
O31 0.00475 -0.00331 -0.00090
O32 0.00538 0.00147 0.00271
O33 0.00100 -0.00123 -0.00145
O34 -0.01381 -0.00080 -0.00764
O35 0.00390 0.00210 0.00083
O36 0.00045 0.00018 0.00418
K1 0.00051 0.00040 -0.00092
K2 0.00026 0.00020 -0.00029
K3 -0.00017 0.00011 -0.00015
K4 -0.00057 -0.00223 -0.00216
Ag1 0.00411 0.00097 -0.00597
Ag2 -0.00188 0.01335 0.01011
Sb1 -0.05713 -0.00050 -0.00482
Sb2 -0.00390 0.00202 0.00404
Sb3 -0.00675 0.00797 -0.00519
Sb4 0.00906 -0.02219 0.01857
Sb5 -0.00048 0.00088 -0.00319
Sb6 -0.00364 -0.00073 -0.00268
Sb7 0.00176 -0.00191 0.00010
Sb8 -0.00114 -0.00166 -0.00089
Sb9 -0.00066 0.00061 -0.00052
Sb10 0.00345 0.00005 0.00116
Sb11 0.00515 0.01518 -0.01339
Sb12 0.00036 -0.00520 0.00654
Hg1 0.08547 0.03792 0.03331
Hg2 -0.02806 -0.04362 -0.02734
Hg3 -0.00006 0.00070 0.00065
Hg4 -0.00228 0.00138 0.00065
Tl1 0.00090 -0.00050 -0.00083
Tl2 0.00036 0.00245 0.00277

Hg1 moved by -0.00003 0.01500 0.00000; energy -197997.698544
O1 -0.00174 -0.00306 0.00078
O2 -0.00147 0.00667 0.00116
O3 -0.00558 0.00373 0.00495
O4 0.00160 0.00333 -0.00202
O5 0.00413 0.02027 0.00135
O6 0.00012 0.00363 0.00543
O7 0.00178 0.01610 -0.00143
O8 0.00139 -0.00467 0.00158
O9 0.00098 -0.00743 -0.00245
O10 0.00040 -0.00521 0.00489
O11 0.00030 -0.00571 0.00399
O12 -0.00017 -0.00791 -0.00287
O13 0.00041 0.00166 -0.00109
O14 0.00088 -0.00077 0.00163
O15 0.00070 0.00022 -0.00196
O16 -0.00021 -0.00104 -0.00135
O17 -0.00005 -0.00453 -0.00385
O18 0.00126 0.00069 -0.00119
O19 -0.00175 -0.00092 -0.00112
O20 -0.00032 0.00133 0.00255
O21 -0.00088 0.00333 -0.00218
O22 0.00077 0.00018 -0.00118
O23 0.00090 -0.00140 -0.00039
O24 0.00163 0.00230 -0.00149
O25 -0.00202 -0.00287 0.00558
O26 0.00021 -0.00223 -0.00122
O27 -0.00001 -0.00397 -0.00036
O28 -0.00013 -0.00201 0.00102
O29 -0.00015 -0.00258 0.00241
O30 -0.00072 -0.00468 -0.00136
O31 0.00106 -0.00372 -0.00021
O32 0.00157 0.00590 -0.00386
O33 -0.00118 0.00124 0.00147
O34 0.00123 0.00511 -0.00379
O35 -0.00084 0.00279 -0.00316
O36 0.00162 0.00185 0.00384
K1 0.00019 -0.00047 -0.00117
K2 0.00027 0.00065 -0.00202
K3 0.00001 0.00064 0.00006
K4 -0.00040 0.00109 0.00286
Ag1 -0.00165 -0.01067 -0.00217
Ag2 -0.01658 0.01841 0.01356
Sb1 0.00468 -0.03505 0.00991
Sb2 0.00466 -0.00943 -0.00449
Sb3 -0.01871 0.01225 -0.00609
Sb4 0.02005 0.02831 -0.01303
Sb5 -0.00294 0.01189 -0.00339
Sb6 -0.00243 -0.00416 0.00124
Sb7 0.00137 -0.00191 0.00295
Sb8 -0.00064 -0.00196 0.00572
Sb9 -0.00095 0.00271 -0.00077
Sb10 -0.00082 0.01399 0.00106
Sb11 -0.00608 0.01150 -0.01077
Sb12 0.00781 0.00496 -0.00613
Hg1 -0.03806 -0.11724 -0.03533
Hg2 0.04556 0.05289 0.04001
Hg3 0.00085 0.00260 0.00056
Hg4 -0.00113 0.00340 0.00058
Tl1 0.00093 -0.00104 -0.00268
Tl2 -0.00171 0.00099 0.00541

Hg1 moved by 0.00003 -0.01500 0.00000; energy -197997.698551
O1 0.00175 0.00434 -0.00245
O2 0.00184 -0.00767 0.00176
O3 0.00249 -0.00454 -0.00658
O4 -0.00105 -0.00462 0.00311
O5 -0.00612 -0.01987 -0.00151
O6 -0.00523 -0.00457 -0.00306
O7 -0.00074 -0.01800 0.00250
O8 0.00014 0.00360 0.00122
O9 -0.00003 0.00875 0.00363
O10 -0.00119 0.00630 -0.00325
O11 0.00130 0.00623 -0.00356
O12 -0.00069 0.00495 0.00285
O13 -0.00094 0.00138 0.00087
O14 0.00043 0.00080 -0.00208
O15 -0.00021 0.00022 0.00058
O16 0.00041 0.00193 0.00133
O17 -0.00023 0.00254 0.00256
O18 -0.00010 0.00018 0.00351
O19 -0.00022 -0.00134 0.00083
O20 0.00024 -0.00122 -0.00209
O21 0.00477 -0.00238 0.00520
O22 0.00037 0.00117 0.00122
O23 0.00156 -0.00159 0.00226
O24 0.00151 -0.00172 -0.00077
O25 0.00061 0.00321 -0.00521
O26 0.00074 0.00380 0.00162
O27 -0.00022 0.00378 0.00152
O28 -0.00025 0.00257 -0.00381
O29 -0.00064 0.00241 -0.00155
O30 0.00073 0.00520 0.00065
O31 -0.00091 0.00057 -0.00266
O32 0.00018 -0.00438 0.00300
O33 0.00172 -0.00312 -0.00306
O34 -0.00095 -0.00280 0.00706
O35 0.00038 -0.00263 -0.00075
O36 -0.00154 -0.00194 -0.00301
K1 -0.00031 0.00175 -0.00011
K2 0.00002 0.00006 0.00117
K3 0.00003 -0.00065 0.00033
K4 -0.00122 -0.00189 -0.00270
Ag1 0.00113 0.01016 0.00199
Ag2 0.01323 -0.01845 -0.01521
Sb1 -0.00353 0.03405 -0.00974
Sb2 -0.00195 0.01184 0.00103
Sb3 0.02043 -0.01392 0.00485
Sb4 -0.02303 -0.02860 0.01509
Sb5 -0.00061 -0.00773 0.00017
Sb6 0.00001 0.00441 0.00117
Sb7 0.00132 -0.00162 -0.00283
Sb8 -0.00041 -0.00188 -0.00240
Sb9 -0.00146 -0.00309 0.00006
Sb10 -0.00080 -0.01372 -0.00259
Sb11 0.00457 -0.00955 0.01282
Sb12 -0.00424 -0.00557 0.00639
Hg1 0.03910 0.11678 0.03166
Hg2 -0.04557 -0.04900 -0.03736
Hg3 0.00075 -0.00077 -0.00082
Hg4 -0.00010 -0.00149 -0.00045
Tl1 0.00090 -0.00083 0.00327
Tl2 0.00182 -0.00188 -0.00769

Hg1 moved by -0.00431 -0.00611 0.01300; energy -197997.699037
O1 0.00199 0.00219 -0.00075
O2 0.00125 -0.00425 0.00506
O3 0.00185 -0.00248 -0.00465
O4 -0.00003 -0.00377 0.00557
O5 0.00254 -0.00712 0.00682
O6 -0.00416 -0.00254 -0.00085
O7 -0.00293 -0.01284 0.00170
O8 0.00131 0.00012 0.00257
O9 -0.00012 0.00603 0.00419
O10 -0.00117 0.00447 -0.00208
O11 0.00128 0.00436 -0.00267
O12 -0.00096 0.00156 0.00448
O13 -0.00038 0.00017 -0.00110
O14 0.00086 0.00083 -0.00368
O15 0.00007 -0.00077 -0.00165
O16 0.00032 0.00118 -0.00067
O17 -0.00045 0.00016 -0.00071
O18 0.00109 -0.00015 -0.00031
O19 -0.00083 -0.00144 -0.00095
O20 -0.00003 -0.00075 -0.00350
O21 0.00358 -0.00091 0.00234
O22 0.00057 0.00060 -0.00126
O23 0.00102 -0.00128 0.00040
O24 0.00067 -0.00150 -0.00075
O25 0.00005 0.00744 -0.00467
O26 -0.00005 0.00056 0.00150
O27 0.00012 0.00351 0.00445
O28 -0.00111 0.00302 -0.00469
O29 0.00002 0.00300 -0.00206
O30 -0.00020 0.00524 0.00271
O31 -0.00035 0.00112 -0.00188
O32 0.00150 -0.00234 0.00147
O33 0.00243 -0.00245 -0.00360
O34 -0.00037 -0.00356 0.00841
O35 -0.00131 0.00020 0.00486
O36 -0.00208 -0.00110 -0.00340
K1 -0.00002 0.00169 0.00173
K2 -0.00005 -0.00018 0.00169
K3 -0.00016 -0.00035 0.00086
K4 -0.00052 -0.00041 -0.00164
Ag1 0.00266 0.00604 0.02822
Ag2 -0.00260 0.00349 -0.00442
Sb1 -0.00897 0.02266 -0.01473
Sb2 -0.00268 0.00810 0.00272
Sb3 0.01672 -0.00741 -0.00359
Sb4 -0.01888 -0.02503 0.00658
Sb5 -0.00131 -0.00306 0.00134
Sb6 -0.00134 0.00312 0.00504
Sb7 0.00046 -0.00045 0.00312
Sb8 0.00045 -0.00095 0.00324
Sb9 -0.00056 -0.00255 0.00318
Sb10 -0.00039 -0.00763 -0.00633
Sb11 0.01005 -0.01272 0.01027
Sb12 -0.00896 -0.01099 0.00588
Hg1 0.01171 0.03029 -0.04150
Hg2 -0.00257 0.00026 -0.01082
Hg3 0.00065 -0.00011 0.00007
Hg4 -0.00059 -0.00128 -0.00231
Tl1 0.00112 -0.00162 0.00395
Tl2 -0.00016 0.00254 -0.00322

Hg1 moved by 0.00431 0.00611 -0.01300; energy -197997.699057
O1 -0.00199 -0.00093 -0.00089
O2 -0.00091 0.00328 -0.00212
O3 -0.00499 0.00169 0.00308
O4 0.00061 0.00254 -0.00454
O5 -0.00379 0.00805 -0.00684
O6 -0.00091 0.00163 0.00327
O7 0.00386 0.01150 -0.00116
O8 0.00025 -0.00127 0.00021
O9 0.00107 -0.00480 -0.00303
O10 0.00038 -0.00342 0.00375
O11 0.00031 -0.00388 0.00315
O12 0.00010 -0.00457 -0.00454
O13 -0.00014 0.00284 0.00087
O14 0.00045 -0.00079 0.00327
O15 0.00043 0.00121 0.00027
O16 -0.00011 -0.00029 0.00067
O17 0.00017 -0.00215 -0.00055
O18 0.00008 0.00103 0.00263
O19 -0.00115 -0.00082 0.00067
O20 -0.00005 0.00085 0.00398
O21 0.00031 0.00186 0.00068
O22 0.00057 0.00074 0.00130
O23 0.00145 -0.00171 0.00147
O24 0.00244 0.00207 -0.00147
O25 -0.00140 -0.00719 0.00497
O26 0.00101 0.00101 -0.00114
O27 -0.00034 -0.00378 -0.00332
O28 0.00075 -0.00250 0.00192
O29 -0.00081 -0.00322 0.00295
O30 0.00023 -0.00474 -0.00347
O31 0.00044 -0.00428 -0.00100
O32 0.00023 0.00389 -0.00239
O33 -0.00194 0.00059 0.00205
O34 0.00050 0.00606 -0.00524
O35 0.00086 0.00002 -0.00883
O36 0.00220 0.00102 0.00422
K1 -0.00011 -0.00043 -0.00305
K2 0.00034 0.00089 -0.00256
K3 0.00020 0.00035 -0.00046
K4 -0.00109 -0.00037 0.00184
Ag1 -0.00294 -0.00648 -0.02669
Ag2 0.00013 -0.00445 0.00201
Sb1 0.01039 -0.02391 0.01497
Sb2 0.00534 -0.00569 -0.00620
Sb3 -0.01523 0.00595 0.00222
Sb4 0.01621 0.02487 -0.00484
Sb5 -0.00224 0.00725 -0.00458
Sb6 -0.00107 -0.00293 -0.00263
Sb7 0.00222 -0.00305 -0.00303
Sb8 -0.00149 -0.00286 0.00006
Sb9 -0.00186 0.00222 -0.00391
Sb10 -0.00129 0.00799 0.00485
Sb11 -0.01185 0.01473 -0.00808
Sb12 0.01277 0.01061 -0.00571
Hg1 -0.01003 -0.02925 0.03946
Hg2 0.00018 0.00156 0.01162
Hg3 0.00096 0.00193 -0.00034
Hg4 -0.00060 0.00320 0.00246
Tl1 0.00072 -0.00026 -0.00339
Tl2 0.00023 -0.00342 0.00108

Hg2 moved by 0.01500 0.00000 0.00000; energy -197997.698899
O1 -0.00076 -0.00090 -0.00030
O2 -0.00406 0.00437 0.00357
O3 -0.00459 0.00167 -0.00056
O4 0.00269 0.00136 0.00102
O5 -0.00720 -0.00027 0.00051
O6 -0.00037 0.00329 0.00176
O7 0.00145 -0.00374 0.00208
O8 -0.00099 -0.00421 0.00066
O9 -0.00182 0.00183 -0.00053
O10 0.00188 0.00160 0.00203
O11 -0.00180 0.00146 0.00153
O12 0.00169 -0.00053 -0.00096
O13 0.00137 0.00070 -0.00047
O14 0.00066 0.00001 0.00042
O15 0.00046 -0.00021 -0.00064
O16 -0.00327 -0.00040 0.00128
O17 0.00441 -0.00012 0.00743
O18 0.00059 0.00022 0.00078
O19 -0.00202 -0.00241 -0.00105
O20 -0.00088 0.00153 -0.00110
O21 0.00802 -0.00264 0.00449
O22 0.00038 0.00068 -0.00075
O23 0.00099 -0.00112 -0.00158
O24 -0.00082 -0.00053 -0.00291
O25 0.00026 0.00065 -0.00091
O26 0.00035 0.00044 -0.00104
O27 0.00289 -0.00044 -0.00316
O28 -0.00013 0.00076 -0.00194
O29 -0.00039 0.00022 -0.00019
O30 -0.00331 -0.00016 -0.00122
O31 -0.00063 -0.00153 -0.00074
O32 0.00044 0.00151 -0.00068
O33 0.00020 -0.00074 0.00018
O34 -0.00326 0.00148 0.00262
O35 0.00475 -0.00026 -0.00234
O36 -0.00015 0.00000 0.00038
K1 -0.00013 0.00075 -0.00035
K2 0.00034 0.00027 -0.00054
K3 -0.00011 0.00001 0.00025
K4 -0.00069 -0.00017 0.00059
Ag1 0.00127 0.00665 -0.00893
Ag2 0.02640 0.00089 -0.00189
Sb1 0.00779 -0.01082 -0.01044
Sb2 0.01187 -0.01196 0.00692
Sb3 -0.00393 -0.00291 -0.00211
Sb4 0.00274 -0.00019 -0.00107
Sb5 -0.00185 -0.00414 -0.01464
Sb6 -0.00086 -0.00014 0.00076
Sb7 0.00368 -0.00002 -0.00010
Sb8 -0.00576 0.00680 0.00890
Sb9 -0.00028 -0.00104 0.00227
Sb10 -0.00120 -0.00401 0.01195
Sb11 0.00137 0.00057 0.00247
Sb12 -0.00191 0.00313 -0.00291
Hg1 0.02764 0.04463 0.02817
Hg2 -0.06871 -0.03508 -0.02578
Hg3 0.00396 0.00318 0.00297
Hg4 0.00160 0.00216 -0.00373
Tl1 0.00021 -0.00153 0.00013
Tl2 -0.00044 -0.00059 -0.00058

Hg2 moved by -0.01500 0.00000 0.00000; energy -197997.698918
O1 0.00077 0.00214 -0.00137
O2 0.00452 -0.00533 -0.00061
O3 0.00138 -0.00242 -0.00102
O4 -0.00206 -0.00254 0.00004
O5 0.00612 0.00140 -0.00057
O6 -0.00466 -0.00415 0.00063
O7 -0.00062 0.00316 -0.00175
O8 0.00260 0.00302 0.00219
O9 0.00274 -0.00061 0.00169
O10 -0.00265 -0.00058 -0.00037
O11 0.00338 -0.00103 -0.00105
O12 -0.00253 -0.00252 0.00093
O13 -0.00191 0.00232 0.00022
O14 0.00064 0.00002 -0.00087
O15 0.00004 0.00064 -0.00075
O16 0.00345 0.00127 -0.00134
O17 -0.00482 -0.00190 -0.00870
O18 0.00057 0.00063 0.00150
O19 0.00006 0.00014 0.00074
O20 0.00080 -0.00140 0.00156
O21 -0.00416 0.00343 -0.00135
O22 0.00077 0.00068 0.00077
O23 0.00147 -0.00185 0.00342
O24 0.00392 0.00113 0.00064
O25 -0.00165 -0.00031 0.00124
O26 0.00060 0.00112 0.00141
O27 -0.00313 0.00025 0.00433
O28 -0.00025 -0.00019 -0.00085
O29 -0.00039 -0.00038 0.00104
O30 0.00330 0.00071 0.00055
O31 0.00075 -0.00160 -0.00210
O32 0.00130 0.00001 -0.00022
O33 0.00034 -0.00114 -0.00177
O34 0.00336 0.00092 0.00062
O35 -0.00523 0.00038 -0.00150
O36 0.00022 -0.00010 0.00043
K1 0.00001 0.00054 -0.00092
K2 -0.00006 0.00045 -0.00031
K3 0.00015 -0.00001 0.00014
K4 -0.00092 -0.00061 -0.00040
Ag1 -0.00176 -0.00746 0.00901
Ag2 -0.03068 -0.00158 -0.00045
Sb1 -0.00656 0.00960 0.01028
Sb2 -0.00907 0.01405 -0.01014
Sb3 0.00518 0.00149 0.00078
Sb4 -0.00505 0.00044 0.00291
Sb5 -0.00160 0.00842 0.01153
Sb6 -0.00155 0.00041 0.00169
Sb7 -0.00099 -0.00351 0.00033
Sb8 0.00465 -0.01054 -0.00557
Sb9 -0.00213 0.00063 -0.00294
Sb10 -0.00038 0.00436 -0.01360
Sb11 -0.00280 0.00125 -0.00032
Sb12 0.00535 -0.00372 0.00320
Hg1 -0.02664 -0.04658 -0.02956
Hg2 0.06887 0.03915 0.02711
Hg3 -0.00237 -0.00130 -0.00313
Hg4 -0.00283 -0.00023 0.00374
Tl1 0.00162 -0.00034 0.00044
Tl2 0.00051 -0.00028 -0.00161

Hg2 moved by -0.00003 0.01500 0.00000; energy -197997.698726
O1 -0.00017 -0.00299 -0.00061
O2 0.00552 -0.00216 0.00099
O3 -0.00088 -0.00395 -0.00045
O4 -0.00129 -0.00495 -0.00007
O5 -0.00387 -0.00645 -0.00041
O6 -0.00378 -0.00551 0.00144
O7 0.00103 -0.00408 0.00060
O8 -0.00063 0.01438 0.00237
O9 0.00344 -0.00549 0.00174
O10 -0.00287 -0.00639 0.00026
O11 0.00358 -0.00572 -0.00066
O12 -0.00275 -0.00769 0.00100
O13 -0.00064 0.00551 0.00024
O14 0.00113 -0.00238 -0.00372
O15 0.00094 -0.00011 -0.00396
O16 0.00301 0.00427 -0.00503
O17 -0.00355 0.00875 -0.00260
O18 0.00042 0.00038 -0.00081
O19 -0.00142 0.00320 -0.00241
O20 0.00077 -0.00141 0.00339
O21 -0.00259 0.00404 0.00491
O22 0.00057 0.00090 0.00063
O23 0.00155 -0.00136 0.00374
O24 0.00380 0.00419 0.00143
O25 -0.00057 0.00317 -0.00070
O26 0.00089 -0.00093 0.00317
O27 -0.00310 0.00491 0.00572
O28 -0.00040 0.00022 0.00040
O29 0.00025 -0.00031 0.00283
O30 0.00200 0.00432 0.00461
O31 -0.00048 0.00205 0.00071
O32 0.00109 -0.00030 -0.00372
O33 0.00061 -0.00109 -0.00294
O34 -0.00096 0.00594 -0.00298
O35 -0.00272 0.00399 -0.00543
O36 -0.00025 -0.00044 -0.00068
K1 0.00012 0.00104 0.00024
K2 -0.00003 0.00138 -0.00027
K3 0.00023 0.00026 -0.00063
K4 -0.00095 0.00049 0.00014
Ag1 0.01094 0.01137 -0.01227
Ag2 -0.00496 -0.01223 -0.00201
Sb1 -0.00277 0.00535 0.01004
Sb2 -0.00824 0.01030 -0.01060
Sb3 0.00202 0.01224 -0.00062
Sb4 -0.00289 0.01358 -0.00056
Sb5 -0.00975 0.02254 0.02162
Sb6 -0.00231 0.00118 0.00647
Sb7 0.00114 -0.00906 0.00210
Sb8 0.00396 -0.02153 0.00377
Sb9 -0.00259 0.00037 -0.00516
Sb10 -0.00602 0.01530 -0.02441
Sb11 -0.00086 -0.00627 0.00036
Sb12 0.00369 -0.01335 -0.00155
Hg1 0.04507 0.04986 0.03713
Hg2 -0.03646 -0.09424 -0.02511
Hg3 0.00690 0.00127 0.00246
Hg4 0.00385 0.00045 -0.00329
Tl1 0.00165 0.00164 -0.00045
Tl2 0.00064 0.00155 -0.00047

Hg2 moved by 0.00003 -0.01500 0.00000; energy -197997.698692
O1 0.00017 0.00426 -0.00106
O2 -0.00522 0.00117 0.00199
O3 -0.00230 0.00318 -0.00112
O4 0.00191 0.00372 0.00113
O5 0.00286 0.00759 0.00034
O6 -0.00127 0.00463 0.00096
O7 -0.00019 0.00343 -0.00026
O8 0.00154 -0.01430 0.00038
O9 -0.00248 0.00667 -0.00057
O10 0.00207 0.00735 0.00139
O11 -0.00195 0.00610 0.00113
O12 0.00188 0.00459 -0.00103
O13 0.00013 -0.00247 -0.00048
O14 0.00019 0.00239 0.00325
O15 -0.00044 0.00052 0.00255
O16 -0.00275 -0.00337 0.00494
O17 0.00321 -0.01041 0.00165
O18 0.00074 0.00047 0.00309
O19 -0.00058 -0.00545 0.00209
O20 -0.00086 0.00155 -0.00292
O21 0.00643 -0.00301 -0.00203
O22 0.00057 0.00045 -0.00060
O23 0.00091 -0.00161 -0.00191
O24 -0.00067 -0.00358 -0.00367
O25 -0.00081 -0.00281 0.00101
O26 0.00006 0.00248 -0.00278
O27 0.00283 -0.00500 -0.00452
O28 0.00002 0.00037 -0.00319
O29 -0.00103 0.00015 -0.00197
O30 -0.00195 -0.00374 -0.00523
O31 0.00059 -0.00517 -0.00356
O32 0.00066 0.00181 0.00280
O33 -0.00007 -0.00079 0.00134
O34 0.00113 -0.00354 0.00621
O35 0.00229 -0.00382 0.00157
O36 0.00032 0.00034 0.00148
K1 -0.00024 0.00025 -0.00151
K2 0.00031 -0.00066 -0.00058
K3 -0.00019 -0.00027 0.00102
K4 -0.00066 -0.00127 0.00005
Ag1 -0.01189 -0.01243 0.01271
Ag2 0.00240 0.01127 -0.00028
Sb1 0.00399 -0.00639 -0.01003
Sb2 0.01113 -0.00806 0.00718
Sb3 -0.00074 -0.01361 -0.00073
Sb4 0.00056 -0.01327 0.00240
Sb5 0.00605 -0.01790 -0.02430
Sb6 -0.00012 -0.00091 -0.00398
Sb7 0.00155 0.00550 -0.00192
Sb8 -0.00505 0.01769 -0.00040
Sb9 0.00018 -0.00078 0.00446
Sb10 0.00426 -0.01469 0.02238
Sb11 -0.00056 0.00805 0.00182
Sb12 -0.00020 0.01261 0.00184
Hg1 -0.04570 -0.05204 -0.03941
Hg2 0.03754 0.09658 0.02687
Hg3 -0.00519 0.00059 -0.00268
Hg4 -0.00498 0.00147 0.00336
Tl1 0.00019 -0.00350 0.00103
Tl2 -0.00056 -0.00240 -0.00172

Hg2 moved by -0.00431 -0.00611 0.01300; energy -197997.699098
O1 -0.00012 0.00283 -0.00003
O2 -0.00094 -0.00173 0.00931
O3 -0.00142 0.00110 0.00102
O4 -0.00037 -0.00147 0.00207
O5 0.00031 0.00143 0.00011
O6 -0.00226 0.00355 0.00382
O7 0.00088 0.00063 0.00102
O8 0.00067 -0.00323 0.00961
O9 -0.00036 0.00319 0.00077
O10 0.00003 0.00099 0.00377
O11 0.00038 0.00215 0.00183
O12 0.00020 0.00232 0.00108
O13 0.00393 0.00035 -0.00268
O14 0.00216 -0.00102 -0.00165
O15 0.00088 -0.00168 -0.00379
O16 0.00299 -0.00205 0.00401
O17 0.00035 -0.01036 0.00033
O18 0.00064 -0.00109 -0.00028
O19 -0.00514 -0.00384 -0.00006
O20 -0.00195 0.00318 -0.00395
O21 0.00732 0.00258 0.01023
O22 0.00107 0.00174 -0.00208
O23 0.00004 0.00012 -0.00422
O24 -0.00152 -0.00063 0.00102
O25 -0.00389 -0.00176 -0.00115
O26 -0.00078 0.00307 -0.00399
O27 0.00129 0.00231 -0.00217
O28 0.00000 0.00164 -0.00452
O29 -0.00153 0.00168 -0.00400
O30 -0.00180 -0.00065 -0.00210
O31 0.00344 -0.00226 -0.00398
O32 0.00208 -0.00118 -0.00288
O33 0.00101 -0.00245 -0.00418
O34 0.00379 -0.00113 0.00371
O35 -0.00241 -0.00462 0.00171
O36 -0.00009 -0.00104 -0.00147
K1 0.00038 0.00133 0.00019
K2 0.00014 -0.00016 -0.00007
K3 -0.00046 -0.00105 0.00199
K4 -0.00080 -0.00076 0.00101
Ag1 -0.01507 -0.01747 0.00789
Ag2 -0.00524 0.00316 -0.00499
Sb1 -0.00884 0.00825 -0.00365
Sb2 0.01637 -0.01132 -0.00882
Sb3 0.00075 -0.00565 -0.00620
Sb4 -0.00115 -0.00470 -0.00120
Sb5 -0.00981 0.00993 -0.01549
Sb6 -0.00350 0.00349 0.00621
Sb7 -0.00119 0.00168 0.00195
Sb8 0.00230 0.00708 0.02655
Sb9 0.00166 -0.00389 0.00794
Sb10 0.00837 -0.01551 0.00482
Sb11 -0.00039 0.00382 0.00537
Sb12 0.00103 0.00182 0.02065
Hg1 -0.00101 -0.00038 -0.01138
Hg2 0.01083 0.02839 -0.03370
Hg3 0.00449 0.00407 -0.00685
Hg4 -0.00850 -0.00158 -0.00015
Tl1 0.00050 -0.00266 0.00159
Tl2 0.00030 -0.00059 0.00005

Hg2 moved by 0.00431 0.00611 -0.01300; energy -197997.699098
O1 0.00012 -0.00156 -0.00164
O2 0.00127 0.00073 -0.00635
O3 -0.00174 -0.00187 -0.00256
O4 0.00098 0.00027 -0.00106
O5 -0.00137 -0.00032 -0.00019
O6 -0.00279 -0.00441 -0.00137
O7 -0.00004 -0.00121 -0.00069
O8 0.00082 0.00209 -0.00686
O9 0.00127 -0.00196 0.00036
O10 -0.00080 0.00004 -0.00208
O11 0.00120 -0.00171 -0.00133
O12 -0.00104 -0.00539 -0.00118
O13 -0.00440 0.00266 0.00243
O14 -0.00085 0.00105 0.00123
O15 -0.00039 0.00209 0.00240
O16 -0.00279 0.00290 -0.00402
O17 -0.00060 0.00830 -0.00148
O18 0.00053 0.00195 0.00257
O19 0.00315 0.00155 -0.00024
O20 0.00185 -0.00303 0.00443
O21 -0.00302 -0.00174 -0.00657
O22 0.00008 -0.00040 0.00211
O23 0.00241 -0.00309 0.00605
O24 0.00461 0.00123 -0.00321
O25 0.00258 0.00212 0.00149
O26 0.00175 -0.00154 0.00437
O27 -0.00150 -0.00244 0.00317
O28 -0.00037 -0.00106 0.00173
O29 0.00076 -0.00185 0.00490
O30 0.00184 0.00120 0.00138
O31 -0.00340 -0.00087 0.00113
O32 -0.00036 0.00272 0.00198
O33 -0.00048 0.00058 0.00262
O34 -0.00366 0.00355 -0.00053
O35 0.00200 0.00478 -0.00583
O36 0.00017 0.00095 0.00227
K1 -0.00050 -0.00005 -0.00147
K2 0.00015 0.00087 -0.00080
K3 0.00050 0.00104 -0.00160
K4 -0.00081 -0.00002 -0.00081
Ag1 0.01385 0.01583 -0.00739
Ag2 0.00276 -0.00401 0.00264
Sb1 0.01018 -0.00944 0.00392
Sb2 -0.01345 0.01349 0.00516
Sb3 0.00052 0.00424 0.00487
Sb4 -0.00117 0.00495 0.00302
Sb5 0.00627 -0.00568 0.01215
Sb6 0.00109 -0.00325 -0.00378
Sb7 0.00382 -0.00516 -0.00181
Sb8 -0.00327 -0.01069 -0.02287
Sb9 -0.00408 0.00351 -0.00864
Sb10 -0.01028 0.01614 -0.00622
Sb11 -0.00105 -0.00202 -0.00315
Sb12 0.00250 -0.00254 -0.02079
Hg1 0.00266 0.00031 0.01107
Hg2 -0.01315 -0.02568 0.03338
Hg3 -0.00292 -0.00224 0.00662
Hg4 0.00751 0.00357 0.00029
Tl1 0.00133 0.00078 -0.00104
Tl2 -0.00023 -0.00027 -0.00222

Hg3 moved by 0.01500 0.00000 0.00000; energy -197997.699048
O1 0.00379 0.00051 -0.00071
O2 0.00080 -0.00046 0.00140
O3 -0.00089 -0.00099 -0.00053
O4 0.00035 -0.00058 0.00046
O5 -0.00053 0.00062 0.00006
O6 -0.00161 0.00037 0.00099
O7 -0.00246 -0.00023 0.00009
O8 -0.00429 -0.00057 0.00061
O9 0.00007 0.00111 0.00206
O10 -0.00516 0.00717 -0.00158
O11 -0.00435 -0.00572 0.00281
O12 -0.00057 -0.00179 -0.00144
O13 -0.00730 0.00156 -0.00006
O14 -0.00398 -0.00026 -0.00034
O15 -0.00026 0.00056 0.00244
O16 0.00217 0.00189 0.00812
O17 0.00475 -0.00202 -0.00983
O18 0.00021 0.00010 -0.00232
O19 0.01365 -0.00103 -0.00003
O20 0.00087 -0.00001 0.00025
O21 0.00396 -0.00359 0.00132
O22 0.00077 0.00053 -0.00013
O23 0.00148 -0.00131 0.00105
O24 0.00374 0.00405 -0.00143
O25 -0.00026 0.00018 0.00017
O26 0.00057 0.00082 0.00023
O27 0.00321 0.00002 0.00247
O28 0.00001 0.00040 -0.00149
O29 -0.00038 -0.00021 0.00052
O30 0.00287 0.00000 -0.00188
O31 -0.00095 -0.00189 -0.00185
O32 0.00052 0.00077 -0.00041
O33 0.00009 -0.00121 -0.00100
O34 -0.00001 0.00104 0.00187
O35 -0.00021 0.00025 -0.00167
O36 -0.00009 0.00010 0.00059
K1 -0.00133 0.00061 -0.00081
K2 -0.00018 0.00165 0.00076
K3 0.00014 -0.00006 0.00018
K4 -0.00084 -0.00032 -0.00012
Ag1 0.00098 -0.00052 0.00007
Ag2 0.00615 -0.01295 -0.01376
Sb1 0.00049 -0.00073 -0.00024
Sb2 -0.00458 0.00093 -0.00153
Sb3 -0.00099 -0.00705 0.00578
Sb4 -0.00209 0.00617 -0.00499
Sb5 0.04913 0.00139 -0.00209
Sb6 0.00227 0.00018 0.00118
Sb7 0.00040 -0.01901 0.02232
Sb8 -0.00186 0.01523 -0.02073
Sb9 -0.00176 -0.00024 -0.00030
Sb10 -0.00044 0.00016 -0.00036
Sb11 -0.00062 0.00167 0.00117
Sb12 0.00223 -0.00083 -0.00047
Hg1 0.00153 -0.00023 -0.00019
Hg2 0.00218 0.00709 0.00851
Hg3 -0.05098 0.00760 0.00468
Hg4 -0.01160 0.00154 0.00171
Tl1 0.00126 -0.00173 -0.00095
Tl2 -0.00003 -0.00070 -0.00069

Hg3 moved by -0.01500 0.00000 0.00000; energy -197997.699023
O1 -0.00376 0.00082 -0.00096
O2 -0.00046 -0.00053 0.00157
O3 -0.00224 0.00020 -0.00105
O4 0.00024 -0.00063 0.00059
O5 -0.00040 0.00057 -0.00011
O6 -0.00348 -0.00128 0.00143
O7 0.00327 -0.00027 0.00024
O8 0.00586 -0.00067 0.00243
O9 0.00089 0.00016 -0.00085
O10 0.00428 -0.00625 0.00333
O11 0.00602 0.00604 -0.00226
O12 -0.00031 -0.00122 0.00145
O13 0.00678 0.00157 -0.00026
O14 0.00530 0.00020 -0.00025
O15 0.00069 -0.00012 -0.00390
O16 -0.00082 -0.00106 -0.00757
O17 -0.00649 -0.00015 0.00927
O18 0.00101 0.00078 0.00454
O19 -0.01564 -0.00151 0.00005
O20 -0.00096 0.00014 0.00016
O21 -0.00021 0.00460 0.00162
O22 0.00042 0.00079 0.00017
O23 0.00093 -0.00169 0.00080
O24 -0.00051 -0.00342 -0.00084
O25 -0.00113 0.00012 0.00016
O26 0.00038 0.00077 0.00014
O27 -0.00353 -0.00023 -0.00128
O28 -0.00039 0.00017 -0.00134
O29 -0.00041 0.00005 0.00031
O30 -0.00277 0.00055 0.00118
O31 0.00108 -0.00134 -0.00115
O32 0.00123 0.00074 -0.00049
O33 0.00046 -0.00071 -0.00063
O34 0.00027 0.00128 0.00142
O35 -0.00026 -0.00013 -0.00217
O36 0.00015 -0.00024 0.00018
K1 0.00122 0.00066 -0.00049
K2 0.00044 -0.00092 -0.00160
K3 -0.00010 0.00004 0.00024
K4 -0.00077 -0.00048 0.00030
Ag1 -0.00151 -0.00007 -0.00017
Ag2 -0.00849 0.01158 0.01102
Sb1 0.00062 -0.00026 0.00034
Sb2 0.00734 0.00139 -0.00198
Sb3 0.00243 0.00566 -0.00724
Sb4 -0.00040 -0.00592 0.00672
Sb5 -0.05273 0.00343 -0.00115
Sb6 -0.00470 0.00011 0.00143
Sb7 0.00176 0.01519 -0.02169
Sb8 0.00133 -0.01934 0.02458
Sb9 -0.00065 -0.00013 -0.00035
Sb10 -0.00120 0.00013 -0.00144
Sb11 -0.00087 0.00029 0.00106
Sb12 0.00132 0.00028 0.00080
Hg1 -0.00020 -0.00033 -0.00044
Hg2 -0.00415 -0.00501 -0.00783
Hg3 0.05269 -0.00453 -0.00754
Hg4 0.01043 0.00040 -0.00057
Tl1 0.00060 -0.00010 0.00155
Tl2 0.00009 -0.00019 -0.00150

Hg3 moved by -0.00003 0.01500 0.00000; energy -197997.699233
O1 -0.00014 0.00030 0.00348
O2 0.00046 -0.00023 -0.00052
O3 -0.00123 -0.00463 -0.00248
O4 0.00081 -0.00302 0.00249
O5 -0.00082 -0.00189 0.00132
O6 -0.00295 -0.00478 -0.00068
O7 0.00068 -0.00329 0.00179
O8 0.00060 0.00258 0.00132
O9 -0.00071 0.00221 0.00329
O10 0.00507 -0.00048 0.00141
O11 -0.00381 0.00002 0.00087
O12 0.00041 -0.00010 0.00271
O13 -0.00039 0.00144 0.00005
O14 0.00065 0.00248 -0.00305
O15 -0.00192 0.00250 0.00100
O16 -0.00216 0.00625 -0.00725
O17 0.00158 0.00495 -0.00784
O18 0.00254 0.00262 0.00291
O19 -0.00084 0.00221 0.00186
O20 -0.00016 -0.00218 -0.00004
O21 -0.00043 -0.00398 -0.00042
O22 0.00074 -0.00191 0.00234
O23 0.00103 -0.00416 0.00317
O24 0.00334 -0.00354 -0.00310
O25 -0.00067 0.00035 0.00021
O26 0.00049 0.00057 0.00246
O27 -0.00025 -0.00034 0.00118
O28 -0.00054 -0.00036 -0.00125
O29 -0.00023 -0.00081 0.00065
O30 0.00016 0.00018 0.00046
O31 0.00000 -0.00231 -0.00046
O32 0.00083 0.00091 0.00130
O33 0.00029 -0.00050 -0.00105
O34 0.00000 0.00126 0.00158
O35 -0.00017 0.00029 -0.00194
O36 -0.00007 0.00035 0.00023
K1 -0.00006 -0.00099 -0.00015
K2 0.00071 0.00204 0.00201
K3 -0.00003 0.00055 -0.00007
K4 -0.00073 -0.00032 -0.00099
Ag1 -0.00033 0.00136 0.00085
Ag2 -0.00941 0.00500 0.00626
Sb1 0.00069 0.00185 -0.00013
Sb2 0.00126 0.01343 0.00129
Sb3 -0.00562 0.00985 -0.00753
Sb4 0.00497 0.01014 -0.00478
Sb5 -0.00228 -0.01631 0.00588
Sb6 -0.00100 -0.00358 0.00126
Sb7 -0.01575 0.00335 -0.00948
Sb8 0.01658 0.00421 -0.00884
Sb9 -0.00123 0.00356 -0.00249
Sb10 -0.00072 -0.00213 -0.00314
Sb11 -0.00039 0.00036 0.00069
Sb12 0.00136 -0.00076 -0.00036
Hg1 0.00089 0.00143 -0.00062
Hg2 0.00123 0.00149 0.00497
Hg3 0.00678 -0.02632 0.00599
Hg4 0.00000 -0.00186 0.00182
Tl1 0.00112 0.00090 0.00245
Tl2 -0.00019 -0.00021 -0.00294

Hg3 moved by 0.00003 -0.01500 0.00000; energy -197997.699205
O1 0.00016 0.00101 -0.00512
O2 -0.00013 -0.00082 0.00349
O3 -0.00194 0.00381 0.00087
O4 -0.00019 0.00176 -0.00139
O5 -0.00015 0.00302 -0.00134
O6 -0.00210 0.00383 0.00305
O7 0.00014 0.00277 -0.00147
O8 0.00097 -0.00375 0.00147
O9 0.00159 -0.00091 -0.00206
O10 -0.00578 0.00160 0.00024
O11 0.00534 0.00052 -0.00041
O12 -0.00122 -0.00288 -0.00270
O13 -0.00012 0.00153 -0.00028
O14 0.00068 -0.00240 0.00257
O15 0.00239 -0.00205 -0.00236
O16 0.00239 -0.00532 0.00718
O17 -0.00189 -0.00692 0.00648
O18 -0.00136 -0.00174 -0.00057
O19 -0.00115 -0.00475 -0.00188
O20 0.00007 0.00230 0.00045
O21 0.00432 0.00490 0.00335
O22 0.00041 0.00322 -0.00230
O23 0.00143 0.00115 -0.00131
O24 -0.00024 0.00407 0.00081
O25 -0.00072 -0.00003 0.00013
O26 0.00047 0.00101 -0.00205
O27 0.00001 0.00015 0.00003
O28 0.00017 0.00094 -0.00157
O29 -0.00056 0.00065 0.00020
O30 -0.00013 0.00038 -0.00114
O31 0.00014 -0.00090 -0.00254
O32 0.00092 0.00060 -0.00215
O33 0.00025 -0.00139 -0.00055
O34 0.00024 0.00107 0.00171
O35 -0.00029 -0.00015 -0.00190
O36 0.00015 -0.00045 0.00057
K1 -0.00006 0.00226 -0.00115
K2 -0.00041 -0.00132 -0.00282
K3 0.00007 -0.00056 0.00047
K4 -0.00088 -0.00047 0.00114
Ag1 -0.00019 -0.00192 -0.00092
Ag2 0.00718 -0.00601 -0.00877
Sb1 0.00042 -0.00281 0.00016
Sb2 0.00150 -0.01119 -0.00475
Sb3 0.00670 -0.01109 0.00609
Sb4 -0.00710 -0.00978 0.00656
Sb5 -0.00131 0.02012 -0.00892
Sb6 -0.00143 0.00381 0.00116
Sb7 0.01847 -0.00667 0.00970
Sb8 -0.01767 -0.00783 0.01231
Sb9 -0.00118 -0.00393 0.00182
Sb10 -0.00093 0.00236 0.00152
Sb11 -0.00110 0.00154 0.00148
Sb12 0.00219 0.00015 0.00065
Hg1 0.00047 -0.00194 0.00001
Hg2 -0.00323 0.00082 -0.00410
Hg3 -0.00554 0.02840 -0.00709
Hg4 -0.00120 0.00365 -0.00099
Tl1 0.00071 -0.00276 -0.00183
Tl2 0.00026 -0.00066 0.00071

Hg3 moved by -0.00431 -0.00611 0.01300; energy -197997.698131
O1 -0.00082 0.00414 -0.00231
O2 -0.00030 -0.00158 0.00504
O3 -0.00174 0.00327 0.00187
O4 -0.00055 0.00117 -0.00159
O5 -0.00014 0.00232 -0.00132
O6 -0.00289 0.00270 0.00398
O7 0.00125 0.00105 0.00029
O8 0.00228 -0.00266 0.00698
O9 0.00249 0.00096 -0.00122
O10 -0.00287 -0.00187 0.00535
O11 0.00592 0.00097 0.00293
O12 -0.00217 -0.00055 -0.00119
O13 0.00191 0.00281 -0.00028
O14 0.00194 -0.00310 0.00112
O15 0.00470 -0.00294 -0.00548
O16 0.00775 -0.00662 0.01097
O17 -0.01232 -0.00787 0.01677
O18 -0.00311 -0.00244 -0.00222
O19 -0.00525 -0.00359 0.02301
O20 -0.00012 0.00240 0.00043
O21 0.00358 0.00875 0.00727
O22 -0.00026 0.00645 -0.00466
O23 0.00194 0.00423 -0.00363
O24 -0.00094 0.00603 0.00457
O25 -0.00084 -0.00112 -0.00145
O26 0.00044 0.00208 -0.00461
O27 -0.00375 -0.00027 -0.00132
O28 0.00072 0.00198 -0.00360
O29 -0.00127 0.00166 -0.00186
O30 0.00168 0.00022 -0.00164
O31 0.00047 -0.00586 -0.01067
O32 0.00099 -0.00016 -0.00469
O33 0.00017 -0.00337 -0.00300
O34 0.00049 -0.00058 0.00084
O35 -0.00072 -0.00194 -0.00257
O36 0.00034 -0.00274 -0.00197
K1 0.00028 0.00430 0.00347
K2 0.00032 0.00056 -0.00180
K3 0.00004 -0.00142 0.00183
K4 -0.00100 -0.00111 0.00233
Ag1 -0.00050 -0.00177 -0.00179
Ag2 -0.00824 0.00842 -0.00229
Sb1 0.00078 0.00072 0.00193
Sb2 0.00330 -0.00927 -0.00862
Sb3 0.00820 -0.00731 -0.00248
Sb4 -0.00784 -0.00949 0.00207
Sb5 -0.01659 0.01996 -0.01393
Sb6 -0.00264 0.00740 0.00602
Sb7 0.03234 -0.01337 0.00608
Sb8 -0.03115 -0.02473 0.02129
Sb9 -0.00094 -0.00795 0.00535
Sb10 -0.00104 -0.00092 0.00109
Sb11 -0.00457 0.00427 0.00673
Sb12 0.00550 0.00341 0.00588
Hg1 -0.00034 -0.00037 0.00005
Hg2 -0.00016 0.00149 -0.00860
Hg3 0.01942 0.01734 -0.18336
Hg4 0.00495 0.00784 0.12678
Tl1 0.00066 -0.00110 -0.00055
Tl2 0.00027 -0.00086 0.00234

Hg3 moved by 0.00431 0.00611 -0.01300; energy -197997.698148
O1 0.00086 -0.00285 0.00065
O2 0.00064 0.00060 -0.00207
O3 -0.00142 -0.00406 -0.00346
O4 0.00117 -0.00240 0.00266
O5 -0.00083 -0.00116 0.00127
O6 -0.00216 -0.00360 -0.00159
O7 -0.00044 -0.00154 0.00002
O8 -0.00071 0.00144 -0.00413
O9 -0.00158 0.00032 0.00243
O10 0.00209 0.00289 -0.00370
O11 -0.00439 -0.00053 -0.00250
O12 0.00133 -0.00244 0.00117
O13 -0.00240 0.00021 0.00005
O14 -0.00061 0.00313 -0.00156
O15 -0.00417 0.00336 0.00405
O16 -0.00753 0.00750 -0.01110
O17 0.01101 0.00562 -0.01774
O18 0.00424 0.00328 0.00450
O19 0.00325 0.00024 -0.02057
O20 0.00004 -0.00225 0.00001
O21 0.00028 -0.00770 -0.00426
O22 0.00140 -0.00507 0.00467
O23 0.00052 -0.00717 0.00544
O24 0.00404 -0.00541 -0.00678
O25 -0.00055 0.00142 0.00177
O26 0.00051 -0.00048 0.00497
O27 0.00345 0.00004 0.00246
O28 -0.00109 -0.00139 0.00077
O29 0.00048 -0.00180 0.00268
O30 -0.00159 0.00032 0.00090
O31 -0.00035 0.00267 0.00774
O32 0.00076 0.00167 0.00379
O33 0.00037 0.00146 0.00138
O34 -0.00026 0.00291 0.00244
O35 0.00027 0.00207 -0.00128
O36 -0.00026 0.00261 0.00276
K1 -0.00039 -0.00298 -0.00471
K2 -0.00004 0.00015 0.00095
K3 0.00000 0.00140 -0.00142
K4 -0.00061 0.00031 -0.00215
Ag1 -0.00003 0.00118 0.00170
Ag2 0.00568 -0.00935 0.00007
Sb1 0.00034 -0.00169 -0.00183
Sb2 -0.00052 0.01150 0.00508
Sb3 -0.00703 0.00591 0.00115
Sb4 0.00562 0.00980 -0.00024
Sb5 0.01295 -0.01571 0.01076
Sb6 0.00019 -0.00706 -0.00355
Sb7 -0.02922 0.00973 -0.00585
Sb8 0.02950 0.02046 -0.01739
Sb9 -0.00146 0.00748 -0.00598
Sb10 -0.00057 0.00115 -0.00274
Sb11 0.00313 -0.00235 -0.00450
Sb12 -0.00198 -0.00399 -0.00555
Hg1 0.00168 -0.00017 -0.00066
Hg2 -0.00180 0.00078 0.00943
Hg3 -0.01600 -0.01284 0.18604
Hg4 -0.00675 -0.00681 -0.13308
Tl1 0.00117 -0.00077 0.00113
Tl2 -0.00020 -0.00001 -0.00452

Hg4 moved by 0.01500 0.00000 0.00000; energy -197997.699016
O1 0.00337 0.00039 -0.00092
O2 0.00075 -0.00029 0.00181
O3 -0.00167 -0.00031 -0.00086
O4 0.00112 0.00011 0.00086
O5 -0.00008 0.00011 -0.00032
O6 -0.00245 -0.00042 0.00126
O7 -0.00235 -0.00014 0.00023
O8 -0.00390 -0.00094 0.00285
O9 -0.00407 -0.00500 -0.00173
O10 -0.00029 0.00008 0.00221
O11 0.00047 0.00073 -0.00101
O12 -0.00423 0.00538 0.00263
O13 0.00015 0.00155 -0.00019
O14 0.00076 0.00001 -0.00034
O15 0.00031 0.00004 -0.00091
O16 0.00277 -0.00010 0.00155
O17 0.00319 -0.00079 -0.00259
O18 0.00073 0.00050 0.00113
O19 -0.00195 -0.00116 -0.00031
O20 -0.00043 0.00016 0.00000
O21 0.00199 0.00080 0.00111
O22 0.00051 0.00105 -0.00041
O23 0.00100 -0.00160 0.00090
O24 0.00160 0.00022 -0.00143
O25 -0.00831 -0.00016 0.00002
O26 -0.00448 0.00106 -0.00023
O27 0.00724 0.00025 0.01026
O28 -0.00070 -0.00005 0.00197
O29 -0.00078 0.00030 -0.00350
O30 0.00027 0.00062 -0.00751
O31 0.01569 -0.00064 -0.00023
O32 0.00183 0.00062 -0.00067
O33 0.00068 -0.00072 -0.00097
O34 0.00179 0.00509 0.00161
O35 0.00197 -0.00451 -0.00159
O36 0.00010 -0.00017 0.00050
K1 0.00007 0.00066 -0.00053
K2 0.00011 0.00047 -0.00017
K3 -0.00139 -0.00002 0.00040
K4 -0.00105 0.00077 -0.00096
Ag1 -0.00006 -0.00026 -0.00021
Ag2 0.00512 -0.01053 0.01031
Sb1 -0.00564 -0.00061 -0.00044
Sb2 0.00126 0.00065 -0.00144
Sb3 -0.00107 -0.00629 -0.00689
Sb4 -0.00175 0.00525 0.00599
Sb5 -0.00164 0.00225 -0.00232
Sb6 -0.00181 0.00011 0.00141
Sb7 0.00171 -0.00114 0.00035
Sb8 -0.00027 -0.00255 0.00254
Sb9 0.00257 -0.00044 0.00050
Sb10 0.05075 -0.00244 -0.00176
Sb11 0.00040 -0.01679 -0.02203
Sb12 -0.00069 0.01974 0.02597
Hg1 0.00235 -0.00080 0.00003
Hg2 0.00125 0.00549 -0.00589
Hg3 -0.01022 0.00148 0.00272
Hg4 -0.05374 0.00537 -0.01274
Tl1 0.00084 -0.00117 -0.00012
Tl2 0.00034 -0.00126 0.00007

Hg4 moved by -0.01500 0.00000 0.00000; energy -197997.699032
O1 -0.00334 0.00093 -0.00078
O2 -0.00040 -0.00070 0.00110
O3 -0.00147 -0.00046 -0.00074
O4 -0.00055 -0.00133 0.00017
O5 -0.00084 0.00107 0.00025
O6 -0.00262 -0.00047 0.00113
O7 0.00316 -0.00035 0.00003
O8 0.00546 -0.00028 -0.00027
O9 0.00505 0.00612 0.00281
O10 -0.00053 0.00097 -0.00059
O11 0.00117 -0.00027 0.00144
O12 0.00328 -0.00851 -0.00276
O13 -0.00066 0.00145 -0.00004
O14 0.00056 0.00003 -0.00010
O15 0.00017 0.00038 -0.00046
O16 -0.00245 0.00097 -0.00156
O17 -0.00358 -0.00124 0.00126
O18 0.00043 0.00036 0.00120
O19 -0.00004 -0.00119 0.00015
O20 0.00035 -0.00003 0.00048
O21 0.00183 0.00014 0.00184
O22 0.00063 0.00026 0.00049
O23 0.00148 -0.00141 0.00099
O24 0.00155 0.00034 -0.00084
O25 0.00691 0.00058 0.00040
O26 0.00543 0.00043 0.00075
O27 -0.00923 -0.00062 -0.00999
O28 0.00039 0.00064 -0.00469
O29 -0.00006 -0.00044 0.00443
O30 0.00085 -0.00012 0.00627
O31 -0.01553 -0.00276 -0.00299
O32 -0.00008 0.00089 -0.00017
O33 -0.00019 -0.00120 -0.00063
O34 -0.00147 -0.00269 0.00168
O35 -0.00253 0.00470 -0.00226
O36 0.00002 0.00003 0.00030
K1 -0.00019 0.00061 -0.00078
K2 0.00018 0.00023 -0.00069
K3 0.00144 -0.00002 0.00001
K4 -0.00058 -0.00155 0.00112
Ag1 -0.00046 -0.00032 0.00014
Ag2 -0.00751 0.00925 -0.01217
Sb1 0.00675 -0.00038 0.00058
Sb2 0.00150 0.00167 -0.00205
Sb3 0.00250 0.00489 0.00570
Sb4 -0.00072 -0.00500 -0.00397
Sb5 -0.00194 0.00199 -0.00068
Sb6 -0.00062 0.00019 0.00100
Sb7 0.00092 -0.00230 -0.00026
Sb8 -0.00073 -0.00120 0.00080
Sb9 -0.00499 0.00006 -0.00135
Sb10 -0.05245 0.00336 0.00026
Sb11 -0.00237 0.01835 0.02368
Sb12 0.00472 -0.02070 -0.02619
Hg1 -0.00100 0.00023 -0.00062
Hg2 -0.00318 -0.00335 0.00695
Hg3 0.01181 0.00032 -0.00398
Hg4 0.05305 -0.00231 0.01576
Tl1 0.00099 -0.00072 0.00069
Tl2 -0.00025 0.00042 -0.00229

Hg4 moved by -0.00003 0.01500 0.00000; energy -197997.699237
O1 -0.00017 0.00083 -0.00501
O2 0.00064 0.00008 0.00385
O3 -0.00164 -0.00245 -0.00196
O4 -0.00033 -0.00474 0.00225
O5 -0.00030 -0.00338 0.00140
O6 -0.00222 -0.00246 -0.00035
O7 0.00074 -0.00285 -0.00112
O8 0.00070 0.00201 0.00114
O9 -0.00345 -0.00007 -0.00012
O10 0.00005 0.00186 -0.00163
O11 0.00009 0.00165 -0.00211
O12 0.00464 -0.00305 -0.00061
O13 -0.00024 0.00165 -0.00014
O14 0.00069 -0.00026 -0.00227
O15 0.00050 -0.00055 -0.00104
O16 0.00008 0.00016 -0.00080
O17 0.00004 -0.00126 -0.00130
O18 0.00018 -0.00027 0.00087
O19 -0.00105 -0.00123 -0.00208
O20 -0.00005 0.00024 -0.00127
O21 0.00194 0.00078 0.00165
O22 0.00046 0.00108 0.00014
O23 0.00127 -0.00104 0.00112
O24 0.00153 0.00058 -0.00106
O25 -0.00095 0.00050 0.00016
O26 0.00039 0.00293 0.00265
O27 0.00168 0.00671 0.00756
O28 0.00166 0.00235 -0.00291
O29 -0.00232 0.00202 -0.00098
O30 -0.00223 0.00594 0.00659
O31 0.00051 0.00403 -0.00136
O32 0.00083 -0.00150 -0.00062
O33 0.00012 -0.00333 -0.00307
O34 0.00278 -0.00250 0.00366
O35 -0.00280 -0.00485 -0.00087
O36 0.00021 -0.00233 -0.00181
K1 -0.00009 0.00120 -0.00036
K2 0.00021 0.00039 0.00049
K3 0.00004 -0.00150 -0.00058
K4 -0.00031 0.00123 -0.00201
Ag1 -0.00019 0.00022 0.00001
Ag2 -0.00702 0.00257 -0.00711
Sb1 -0.00018 0.01223 -0.00279
Sb2 0.00135 0.00326 -0.00211
Sb3 -0.00403 0.00887 0.00575
Sb4 0.00343 0.00875 0.00592
Sb5 -0.00181 0.00068 0.00060
Sb6 -0.00135 0.00366 0.00349
Sb7 0.00207 -0.00232 0.00044
Sb8 -0.00124 -0.00248 0.00215
Sb9 -0.00104 -0.00359 -0.00047
Sb10 -0.00168 -0.01505 -0.00750
Sb11 -0.01783 0.00478 0.01035
Sb12 0.01964 0.00411 0.01180
Hg1 0.00026 0.00218 -0.00187
Hg2 0.00020 0.00063 -0.00235
Hg3 0.00139 -0.00193 0.00687
Hg4 0.00319 -0.02584 -0.01825
Tl1 0.00074 -0.00077 0.00194
Tl2 0.00030 0.00147 -0.00300

Hg4 moved by 0.00003 -0.01500 0.00000; energy -197997.699208
O1 0.00018 0.00046 0.00329
O2 -0.00032 -0.00112 -0.00094
O3 -0.00154 0.00163 0.00033
O4 0.00095 0.00349 -0.00118
O5 -0.00067 0.00452 -0.00144
O6 -0.00283 0.00151 0.00270
O7 0.00008 0.00233 0.00140
O8 0.00087 -0.00319 0.00172
O9 0.00431 0.00140 0.00131
O10 -0.00079 -0.00080 0.00325
O11 0.00147 -0.00116 0.00253
O12 -0.00541 0.00011 0.00058
O13 -0.00027 0.00138 -0.00011
O14 0.00063 0.00029 0.00179
O15 -0.00002 0.00098 -0.00035
O16 0.00016 0.00073 0.00077
O17 -0.00035 -0.00076 -0.00004
O18 0.00099 0.00114 0.00144
O19 -0.00094 -0.00110 0.00189
O20 -0.00003 -0.00010 0.00169
O21 0.00190 0.00017 0.00128
O22 0.00069 0.00028 -0.00010
O23 0.00118 -0.00192 0.00073
O24 0.00161 -0.00001 -0.00122
O25 -0.00043 -0.00023 0.00017
O26 0.00056 -0.00129 -0.00225
O27 -0.00186 -0.00683 -0.00628
O28 -0.00202 -0.00176 0.00007
O29 0.00151 -0.00217 0.00179
O30 0.00222 -0.00532 -0.00722
O31 -0.00037 -0.00742 -0.00184
O32 0.00091 0.00301 -0.00021
O33 0.00042 0.00140 0.00147
O34 -0.00259 0.00479 -0.00036
O35 0.00239 0.00496 -0.00294
O36 -0.00013 0.00217 0.00260
K1 -0.00003 0.00009 -0.00093
K2 0.00008 0.00033 -0.00132
K3 0.00000 0.00146 0.00100
K4 -0.00129 -0.00202 0.00214
Ag1 -0.00033 -0.00078 -0.00009
Ag2 0.00467 -0.00349 0.00500
Sb1 0.00133 -0.01336 0.00286
Sb2 0.00140 -0.00091 -0.00130
Sb3 0.00515 -0.01012 -0.00696
Sb4 -0.00559 -0.00842 -0.00396
Sb5 -0.00177 0.00350 -0.00376
Sb6 -0.00108 -0.00335 -0.00107
Sb7 0.00057 -0.00118 -0.00029
Sb8 0.00024 -0.00133 0.00124
Sb9 -0.00137 0.00314 -0.00019
Sb10 0.00004 0.01491 0.00574
Sb11 0.01641 -0.00267 -0.00825
Sb12 -0.01618 -0.00448 -0.01162
Hg1 0.00110 -0.00271 0.00128
Hg2 -0.00218 0.00167 0.00325
Hg3 0.00021 0.00358 -0.00780
Hg4 -0.00469 0.02800 0.01925
Tl1 0.00109 -0.00109 -0.00133
Tl2 -0.00024 -0.00233 0.00076

Hg4 moved by -0.00431 -0.00611 0.01300; energy -197997.698265
O1 -0.00106 -0.00255 0.00147
O2 0.00011 0.00019 0.00319
O3 -0.00171 -0.00039 -0.00107
O4 0.00050 -0.00064 0.00170
O5 -0.00069 0.00072 0.00140
O6 -0.00211 -0.00041 0.00058
O7 0.00094 0.00076 0.00129
O8 0.00216 -0.00079 0.00677
O9 0.00173 0.00380 0.00515
O10 0.00100 -0.00156 0.00113
O11 -0.00036 -0.00184 0.00144
O12 0.00009 -0.00157 0.00358
O13 -0.00043 0.00268 -0.00173
O14 0.00060 -0.00116 -0.00336
O15 0.00097 -0.00090 -0.00277
O16 -0.00379 0.00110 -0.00182
O17 0.00164 -0.00039 -0.00102
O18 -0.00016 -0.00083 -0.00102
O19 -0.00056 0.00398 -0.00791
O20 0.00010 0.00085 -0.00274
O21 0.00250 0.00212 0.00119
O22 0.00045 0.00302 -0.00244
O23 0.00139 0.00081 -0.00160
O24 0.00143 0.00209 -0.00188
O25 0.00126 -0.00135 0.00018
O26 0.00185 0.00216 -0.00077
O27 0.00914 0.00220 0.00776
O28 0.00225 0.00171 -0.00566
O29 -0.00297 0.00115 -0.00128
O30 -0.00592 0.00180 0.00902
O31 -0.00441 -0.00261 0.02487
O32 0.00054 0.00024 -0.00031
O33 -0.00045 -0.00489 -0.00363
O34 0.00049 -0.00416 0.00633
O35 -0.00078 -0.00262 0.00259
O36 0.00064 -0.00397 -0.00279
K1 -0.00010 0.00165 0.00079
K2 0.00031 0.00103 0.00096
K3 0.00044 -0.00257 0.00491
K4 -0.00124 -0.00262 0.00118
Ag1 -0.00010 -0.00069 -0.00015
Ag2 0.00731 -0.00600 -0.00236
Sb1 0.00186 -0.00003 -0.00456
Sb2 0.00099 -0.00172 0.00012
Sb3 -0.00097 0.00088 -0.00450
Sb4 0.00102 -0.00137 -0.00545
Sb5 -0.00160 0.00489 -0.00139
Sb6 -0.00113 0.00518 0.00531
Sb7 0.00453 -0.00530 0.00564
Sb8 -0.00396 -0.00509 0.00659
Sb9 -0.00192 -0.00472 0.00456
Sb10 -0.01395 -0.00373 -0.00773
Sb11 -0.01877 0.01950 0.01260
Sb12 0.02047 0.00886 -0.00147
Hg1 -0.00013 -0.00069 -0.00209
Hg2 -0.00539 -0.00285 0.00082
Hg3 0.00502 0.00349 0.13006
Hg4 0.00004 -0.00512 -0.18149
Tl1 0.00100 -0.00048 0.00280
Tl2 -0.00007 -0.00130 -0.00102

Hg4 moved by 0.00431 0.00611 -0.01300; energy -197997.698293
O1 0.00109 0.00381 -0.00315
O2 0.00024 -0.00114 -0.00028
O3 -0.00146 -0.00037 -0.00052
O4 0.00011 -0.00054 -0.00066
O5 -0.00026 0.00047 -0.00147
O6 -0.00295 -0.00048 0.00182
O7 -0.00014 -0.00124 -0.00099
O8 -0.00061 -0.00045 -0.00399
O9 -0.00081 -0.00257 -0.00401
O10 -0.00179 0.00260 0.00052
O11 0.00196 0.00230 -0.00099
O12 -0.00097 -0.00143 -0.00362
O13 -0.00009 0.00032 0.00150
O14 0.00072 0.00119 0.00293
O15 -0.00049 0.00133 0.00139
O16 0.00405 -0.00024 0.00180
O17 -0.00205 -0.00166 -0.00025
O18 0.00133 0.00171 0.00334
O19 -0.00142 -0.00630 0.00774
O20 -0.00018 -0.00072 0.00321
O21 0.00134 -0.00117 0.00175
O22 0.00071 -0.00169 0.00249
O23 0.00107 -0.00381 0.00347
O24 0.00171 -0.00152 -0.00040
O25 -0.00266 0.00168 0.00017
O26 -0.00092 -0.00061 0.00116
O27 -0.00909 -0.00248 -0.00628
O28 -0.00264 -0.00113 0.00290
O29 0.00220 -0.00132 0.00215
O30 0.00632 -0.00142 -0.00970
O31 0.00456 -0.00136 -0.02930
O32 0.00121 0.00129 -0.00055
O33 0.00098 0.00301 0.00205
O34 -0.00027 0.00657 -0.00303
O35 0.00035 0.00281 -0.00643
O36 -0.00056 0.00387 0.00362
K1 -0.00001 -0.00037 -0.00209
K2 -0.00003 -0.00033 -0.00182
K3 -0.00041 0.00258 -0.00457
K4 -0.00037 0.00185 -0.00101
Ag1 -0.00042 0.00010 0.00007
Ag2 -0.00965 0.00499 0.00014
Sb1 -0.00075 -0.00107 0.00465
Sb2 0.00176 0.00402 -0.00356
Sb3 0.00229 -0.00234 0.00318
Sb4 -0.00340 0.00156 0.00739
Sb5 -0.00197 -0.00066 -0.00173
Sb6 -0.00130 -0.00494 -0.00291
Sb7 -0.00189 0.00183 -0.00551
Sb8 0.00295 0.00133 -0.00324
Sb9 -0.00048 0.00435 -0.00529
Sb10 0.01252 0.00411 0.00616
Sb11 0.01747 -0.01787 -0.01064
Sb12 -0.01703 -0.00950 0.00178
Hg1 0.00149 0.00011 0.00149
Hg2 0.00334 0.00505 0.00014
Hg3 -0.00285 -0.00088 -0.12370
Hg4 -0.00281 0.00773 0.17606
Tl1 0.00083 -0.00140 -0.00223
Tl2 0.00014 0.00043 -0.00117

Tl1 moved by 0.01500 0.00000 0.00000; energy -197997.699045
O1 -0.00146 0.00207 -0.00001
O2 -0.00056 -0.00138 0.00315
O3 -0.00503 0.00190 0.00109
O4 0.00024 -0.00094 0.00268
O5 -0.00072 0.00046 0.00039
O6 0.00890 0.00500 -0.00822
O7 0.00208 0.00084 -0.00031
O8 0.00102 -0.00075 0.00068
O9 0.00043 0.00056 -0.00015
O10 0.00630 -0.00006 -0.00489
O11 -0.00157 0.00008 -0.00348
O12 -0.00035 -0.00141 -0.00032
O13 0.00024 0.00037 -0.00038
O14 0.00032 -0.00635 -0.00007
O15 0.00233 -0.00259 -0.00036
O16 -0.00197 -0.00246 -0.00082
O17 0.00182 -0.00356 -0.00149
O18 -0.00151 -0.00259 0.00185
O19 -0.00146 -0.00228 0.00009
O20 0.00012 -0.00397 -0.00107
O21 0.00423 -0.00402 0.00251
O22 -0.00181 -0.00217 -0.00076
O23 0.00317 -0.00510 0.00023
O24 -0.00103 -0.00246 -0.00007
O25 -0.00127 0.00103 -0.00021
O26 0.00008 0.00050 -0.00099
O27 -0.00034 -0.00006 0.00018
O28 0.00780 0.00415 0.00247
O29 -0.00396 0.00221 -0.00130
O30 0.00007 0.00022 -0.00148
O31 0.00080 -0.00089 -0.00071
O32 0.00083 0.00033 0.00083
O33 -0.00190 -0.00062 0.00243
O34 0.00005 0.00098 0.00253
O35 -0.00009 -0.00025 -0.00107
O36 0.00452 -0.00030 0.00540
K1 0.00062 -0.00044 -0.00018
K2 0.01947 0.00059 -0.00055
K3 0.00013 -0.00413 -0.00350
K4 -0.00096 -0.00007 0.00015
Ag1 0.00089 -0.00453 0.00254
Ag2 -0.00101 -0.00002 -0.00109
Sb1 0.00108 0.00004 -0.00234
Sb2 0.01348 0.01414 -0.01716
Sb3 -0.00396 -0.00812 -0.00825
Sb4 0.00199 -0.00265 0.00322
Sb5 -0.00419 0.01020 0.01091
Sb6 -0.00193 0.00711 -0.01046
Sb7 0.00348 0.00330 -0.00006
Sb8 -0.00299 0.00417 0.00206
Sb9 0.00617 0.00812 0.01587
Sb10 -0.00065 0.00013 0.00071
Sb11 -0.00379 -0.00420 0.00395
Sb12 0.00384 -0.00267 -0.00167
Hg1 0.00069 -0.00026 -0.00007
Hg2 -0.00171 0.00186 0.00007
Hg3 0.00113 0.00113 -0.00022
Hg4 -0.00068 0.00078 0.00005
Tl1 -0.05156 -0.00100 0.00909
Tl2 0.00016 0.00001 -0.00145

Tl1 moved by -0.01500 0.00000 0.00000; energy -197997.699019
O1 0.00152 -0.00078 -0.00166
O2 0.00091 0.00042 -0.00020
O3 0.00187 -0.00268 -0.00261
O4 0.00036 -0.00026 -0.00165
O5 -0.00022 0.00073 -0.00043
O6 -0.01379 -0.00562 0.01020
O7 -0.00131 -0.00129 0.00062
O8 0.00054 -0.00051 0.00213
O9 0.00049 0.00070 0.00132
O10 -0.00713 0.00101 0.00639
O11 0.00313 0.00042 0.00400
O12 -0.00051 -0.00162 0.00025
O13 -0.00077 0.00264 0.00014
O14 0.00088 0.00634 -0.00037
O15 -0.00183 0.00298 -0.00105
O16 0.00217 0.00332 0.00078
O17 -0.00210 0.00148 0.00017
O18 0.00267 0.00343 0.00044
O19 -0.00052 -0.00001 -0.00039
O20 0.00030 0.00429 0.00152
O21 -0.00037 0.00496 0.00047
O22 0.00294 0.00349 0.00077
O23 -0.00068 0.00210 0.00159
O24 0.00415 0.00301 -0.00218
O25 -0.00007 -0.00070 0.00055
O26 0.00089 0.00107 0.00135
O27 0.00013 -0.00016 0.00101
O28 -0.00806 -0.00341 -0.00505
O29 0.00319 -0.00237 0.00208
O30 -0.00007 0.00032 0.00081
O31 -0.00070 -0.00224 -0.00216
O32 0.00090 0.00117 -0.00170
O33 0.00241 -0.00122 -0.00406
O34 0.00019 0.00137 0.00078
O35 -0.00038 0.00042 -0.00279
O36 -0.00450 0.00013 -0.00445
K1 -0.00077 0.00173 -0.00110
K2 -0.01963 -0.00008 -0.00029
K3 -0.00004 0.00415 0.00393
K4 -0.00065 -0.00072 0.00003
Ag1 -0.00136 0.00404 -0.00271
Ag2 -0.00158 -0.00085 -0.00120
Sb1 0.00004 -0.00107 0.00242
Sb2 -0.01069 -0.01166 0.01334
Sb3 0.00521 0.00660 0.00703
Sb4 -0.00435 0.00280 -0.00144
Sb5 0.00078 -0.00586 -0.01411
Sb6 -0.00037 -0.00678 0.01291
Sb7 -0.00079 -0.00675 0.00021
Sb8 0.00193 -0.00792 0.00133
Sb9 -0.00860 -0.00841 -0.01624
Sb10 -0.00099 0.00021 -0.00228
Sb11 0.00233 0.00604 -0.00189
Sb12 -0.00035 0.00201 0.00203
Hg1 0.00066 -0.00029 -0.00055
Hg2 -0.00029 0.00040 0.00082
Hg3 0.00046 0.00072 -0.00004
Hg4 -0.00053 0.00113 0.00006
Tl1 0.05302 -0.00149 -0.00822
Tl2 -0.00008 -0.00089 -0.00073

Tl1 moved by -0.00003 0.01500 0.00000; energy -197997.699074
O1 0.00024 0.00312 -0.00128
O2 -0.00063 -0.00153 0.00415
O3 -0.00464 0.00302 0.00096
O4 0.00016 -0.00045 0.00314
O5 -0.00039 0.00089 0.00060
O6 0.00117 0.00453 0.00548
O7 0.00030 0.00314 -0.00036
O8 0.00016 -0.00310 -0.00138
O9 0.00059 0.00049 -0.00071
O10 0.00033 0.00560 -0.00600
O11 -0.00326 0.00221 -0.00419
O12 -0.00087 -0.00172 -0.00275
O13 0.00067 -0.00133 -0.00002
O14 0.00095 0.00761 0.00056
O15 0.00247 -0.00565 -0.00064
O16 -0.00256 -0.00426 -0.00073
O17 0.00238 -0.00725 -0.00140
O18 -0.00185 -0.00438 0.00180
O19 -0.00132 -0.00411 0.00003
O20 -0.00863 -0.00205 -0.00041
O21 0.00320 -0.00477 0.00328
O22 -0.00089 -0.00264 -0.00058
O23 0.00111 -0.00708 -0.00035
O24 0.00020 -0.00280 -0.00057
O25 -0.00072 0.00218 0.00079
O26 -0.00033 -0.00020 -0.00264
O27 -0.00031 -0.00038 -0.00027
O28 0.00044 0.00565 -0.00760
O29 -0.00272 0.00332 -0.00190
O30 0.00001 0.00002 -0.00269
O31 0.00035 0.00051 -0.00153
O32 0.00025 -0.00052 0.00214
O33 -0.00304 0.00133 0.00343
O34 0.00026 0.00064 0.00445
O35 -0.00032 -0.00018 -0.00037
O36 0.00135 0.00419 0.00716
K1 -0.00192 0.00214 -0.00196
K2 0.00561 -0.00387 -0.00059
K3 -0.00481 0.00504 0.00810
K4 -0.00101 0.00047 0.00046
Ag1 -0.00808 0.00667 -0.00531
Ag2 -0.00107 0.00063 -0.00134
Sb1 0.00135 -0.00031 -0.00409
Sb2 0.01311 0.00908 -0.01474
Sb3 -0.00480 -0.01738 0.00405
Sb4 0.00033 -0.00572 0.00288
Sb5 0.00641 0.02258 0.01587
Sb6 0.00438 0.01495 -0.01605
Sb7 0.00158 0.00732 0.00034
Sb8 -0.00177 0.01219 0.00187
Sb9 0.00836 0.00595 0.01292
Sb10 0.00036 0.00094 0.00334
Sb11 -0.00530 -0.01168 -0.00127
Sb12 0.00331 -0.00489 -0.00150
Hg1 0.00025 -0.00039 -0.00128
Hg2 -0.00159 0.00368 -0.00053
Hg3 0.00000 0.00275 0.00027
Hg4 -0.00083 0.00111 0.00058
Tl1 0.00153 -0.04557 -0.00030
Tl2 0.00049 0.00022 -0.00137

Tl1 moved by 0.00003 -0.01500 0.00000; energy -197997.699097
O1 -0.00020 -0.00187 -0.00040
O2 0.00098 0.00061 -0.00123
O3 0.00149 -0.00381 -0.00258
O4 0.00045 -0.00074 -0.00215
O5 -0.00056 0.00031 -0.00067
O6 -0.00615 -0.00539 -0.00320
O7 0.00049 -0.00364 0.00063
O8 0.00141 0.00187 0.00423
O9 0.00033 0.00076 0.00189
O10 -0.00113 -0.00491 0.00753
O11 0.00491 -0.00182 0.00472
O12 0.00002 -0.00131 0.00272
O13 -0.00116 0.00441 -0.00020
O14 0.00002 -0.00845 -0.00097
O15 -0.00199 0.00613 -0.00078
O16 0.00281 0.00518 0.00072
O17 -0.00271 0.00526 0.00010
O18 0.00304 0.00529 0.00048
O19 -0.00068 0.00186 -0.00032
O20 0.00862 0.00235 0.00088
O21 0.00063 0.00579 -0.00028
O22 0.00205 0.00404 0.00060
O23 0.00130 0.00413 0.00215
O24 0.00295 0.00344 -0.00169
O25 -0.00066 -0.00188 -0.00045
O26 0.00129 0.00180 0.00304
O27 0.00009 0.00017 0.00149
O28 -0.00077 -0.00504 0.00492
O29 0.00196 -0.00350 0.00278
O30 0.00000 0.00052 0.00204
O31 -0.00023 -0.00367 -0.00132
O32 0.00150 0.00204 -0.00306
O33 0.00362 -0.00327 -0.00508
O34 -0.00002 0.00172 -0.00119
O35 -0.00015 0.00034 -0.00350
O36 -0.00132 -0.00449 -0.00634
K1 0.00183 -0.00084 0.00070
K2 -0.00536 0.00468 -0.00027
K3 0.00478 -0.00501 -0.00755
K4 -0.00060 -0.00127 -0.00027
Ag1 0.00732 -0.00703 0.00490
Ag2 -0.00153 -0.00151 -0.00094
Sb1 -0.00025 -0.00074 0.00425
Sb2 -0.01033 -0.00698 0.01116
Sb3 0.00616 0.01616 -0.00527
Sb4 -0.00270 0.00598 -0.00100
Sb5 -0.01012 -0.01863 -0.01951
Sb6 -0.00691 -0.01489 0.01889
Sb7 0.00108 -0.01091 -0.00020
Sb8 0.00074 -0.01601 0.00150
Sb9 -0.01075 -0.00651 -0.01356
Sb10 -0.00202 -0.00061 -0.00497
Sb11 0.00390 0.01371 0.00338
Sb12 0.00017 0.00432 0.00178
Hg1 0.00110 -0.00018 0.00068
Hg2 -0.00041 -0.00145 0.00141
Hg3 0.00163 -0.00091 -0.00054
Hg4 -0.00038 0.00079 -0.00048
Tl1 0.00083 0.04474 0.00119
Tl2 -0.00042 -0.00110 -0.00080

Tl1 moved by -0.00431 -0.00611 0.01300; energy -197997.699018
O1 0.00388 -0.00232 -0.00342
O2 0.00222 0.00332 -0.00381
O3 0.00266 -0.00129 -0.00060
O4 0.00104 0.00137 -0.00694
O5 -0.00131 0.00217 -0.00288
O6 -0.01367 -0.00127 0.01470
O7 -0.00428 -0.00050 -0.00366
O8 -0.00020 -0.00195 -0.00048
O9 0.00100 -0.00151 -0.00158
O10 -0.00541 -0.00897 0.00368
O11 0.00105 -0.00285 0.00380
O12 -0.00130 -0.00350 -0.00334
O13 -0.00057 0.00256 0.00217
O14 0.00074 -0.00021 0.00936
O15 -0.00126 0.00532 0.00098
O16 0.00174 0.00291 0.00202
O17 -0.00159 0.00062 0.00213
O18 0.00256 0.00417 0.00136
O19 -0.00070 0.00049 0.00144
O20 0.00335 0.00166 0.01284
O21 0.00040 0.00719 0.00346
O22 0.00198 0.00155 0.00188
O23 0.00015 -0.00174 0.00409
O24 0.00287 0.00319 0.00024
O25 -0.00356 0.00063 -0.00320
O26 -0.00069 -0.00180 -0.00299
O27 0.00052 -0.00139 -0.00200
O28 -0.00347 -0.00530 0.00224
O29 0.00088 -0.00282 0.00155
O30 -0.00073 -0.00132 -0.00453
O31 0.00263 -0.00313 -0.00703
O32 0.00236 0.00362 -0.00600
O33 0.00423 -0.00021 -0.00421
O34 0.00037 0.00391 -0.00490
O35 -0.00060 0.00217 -0.00609
O36 0.00069 0.00501 -0.00804
K1 0.00205 -0.00177 -0.00108
K2 -0.00853 0.00177 -0.00533
K3 -0.00281 0.00736 0.00308
K4 -0.00071 -0.00036 0.00122
Ag1 0.00884 -0.00989 0.00197
Ag2 -0.00164 -0.00132 -0.00033
Sb1 -0.00127 -0.00446 0.01025
Sb2 -0.02056 -0.02016 -0.00001
Sb3 0.00085 0.01407 0.02827
Sb4 -0.00102 0.00430 0.00441
Sb5 0.00447 0.00555 -0.01940
Sb6 -0.01096 -0.02150 0.00899
Sb7 0.00037 -0.00706 -0.00400
Sb8 0.00086 -0.00925 -0.00618
Sb9 0.00515 0.00826 -0.01501
Sb10 0.00045 0.00381 0.00486
Sb11 0.00349 0.00289 0.02622
Sb12 -0.00008 0.00136 0.00837
Hg1 0.00180 -0.00282 0.00281
Hg2 -0.00069 -0.00077 0.00193
Hg3 -0.00004 0.00197 -0.00059
Hg4 -0.00084 0.00236 0.00292
Tl1 0.02273 0.01660 -0.04718
Tl2 0.00015 -0.00071 0.00151

Tl1 moved by 0.00431 0.00611 -0.01300; energy -197997.698997
O1 -0.00391 0.00365 0.00176
O2 -0.00191 -0.00430 0.00676
O3 -0.00593 0.00052 -0.00105
O4 -0.00044 -0.00257 0.00803
O5 0.00036 -0.00097 0.00281
O6 0.00962 0.00074 -0.01381
O7 0.00518 0.00004 0.00395
O8 0.00178 0.00069 0.00328
O9 -0.00008 0.00278 0.00275
O10 0.00470 0.01003 -0.00218
O11 0.00052 0.00328 -0.00337
O12 0.00046 0.00049 0.00330
O13 0.00006 0.00054 -0.00241
O14 0.00049 -0.00013 -0.00969
O15 0.00175 -0.00485 -0.00234
O16 -0.00154 -0.00203 -0.00206
O17 0.00131 -0.00266 -0.00348
O18 -0.00141 -0.00329 0.00097
O19 -0.00129 -0.00275 -0.00175
O20 -0.00338 -0.00147 -0.01252
O21 0.00348 -0.00627 -0.00057
O22 -0.00083 -0.00018 -0.00185
O23 0.00233 -0.00119 -0.00224
O24 0.00025 -0.00259 -0.00253
O25 0.00216 -0.00034 0.00353
O26 0.00165 0.00338 0.00339
O27 -0.00072 0.00116 0.00321
O28 0.00322 0.00584 -0.00470
O29 -0.00166 0.00262 -0.00066
O30 0.00072 0.00185 0.00386
O31 -0.00249 -0.00006 0.00412
O32 -0.00060 -0.00207 0.00511
O33 -0.00363 -0.00167 0.00262
O34 -0.00014 -0.00154 0.00815
O35 0.00015 -0.00201 0.00223
O36 -0.00061 -0.00517 0.00891
K1 -0.00215 0.00305 -0.00023
K2 0.00884 -0.00102 0.00442
K3 0.00287 -0.00733 -0.00275
K4 -0.00090 -0.00045 -0.00105
Ag1 -0.00967 0.00963 -0.00218
Ag2 -0.00095 0.00046 -0.00194
Sb1 0.00240 0.00343 -0.01014
Sb2 0.02381 0.02278 -0.00342
Sb3 0.00045 -0.01587 -0.03003
Sb4 -0.00133 -0.00415 -0.00247
Sb5 -0.00805 -0.00116 0.01626
Sb6 0.00836 0.02143 -0.00663
Sb7 0.00236 0.00350 0.00415
Sb8 -0.00196 0.00539 0.00961
Sb9 -0.00763 -0.00869 0.01425
Sb10 -0.00210 -0.00347 -0.00646
Sb11 -0.00476 -0.00082 -0.02379
Sb12 0.00352 -0.00192 -0.00808
Hg1 -0.00045 0.00226 -0.00340
Hg2 -0.00132 0.00302 -0.00102
Hg3 0.00166 -0.00013 0.00034
Hg4 -0.00037 -0.00044 -0.00279
Tl1 -0.02215 -0.01881 0.04949
Tl2 -0.00009 -0.00018 -0.00372

Tl2 moved by 0.01500 0.00000 0.00000; energy -197997.699018
O1 -0.00180 0.00215 -0.00178
O2 -0.00075 -0.00143 -0.00040
O3 -0.00184 -0.00046 -0.00117
O4 0.01407 0.00547 0.01256
O5 -0.00459 0.00281 -0.00125
O6 -0.00255 -0.00079 -0.00124
O7 0.00239 0.00093 0.00098
O8 0.00110 -0.00081 0.00205
O9 -0.00179 0.00017 0.00434
O10 -0.00028 0.00065 0.00102
O11 0.00074 0.00017 0.00092
O12 0.00658 -0.00198 0.00562
O13 -0.00063 0.00222 0.00008
O14 0.00036 -0.00013 0.00076
O15 -0.00313 0.00245 0.00104
O16 0.00017 0.00041 0.00085
O17 -0.00035 -0.00099 -0.00038
O18 0.00855 0.00404 -0.00237
O19 -0.00045 -0.00051 -0.00099
O20 -0.00014 -0.00039 -0.00112
O21 0.00202 0.00012 0.00049
O22 0.00460 0.00029 -0.00472
O23 -0.00084 -0.00119 -0.00213
O24 0.00142 0.00005 -0.00214
O25 -0.00013 -0.00035 0.00045
O26 -0.00006 -0.00600 -0.00001
O27 0.00196 -0.00247 0.00132
O28 -0.00226 -0.00263 -0.00212
O29 0.00163 -0.00278 0.00014
O30 -0.00200 -0.00253 0.00041
O31 -0.00049 -0.00279 -0.00162
O32 0.00122 -0.00324 0.00169
O33 0.00225 -0.00428 0.00014
O34 -0.00250 -0.00144 0.00083
O35 0.00193 -0.00475 -0.00250
O36 -0.00239 -0.00284 0.00129
K1 0.00027 -0.00405 0.00377
K2 -0.00001 0.00064 -0.00045
K3 0.00062 -0.00100 -0.00028
K4 0.01936 0.00053 0.00054
Ag1 -0.00036 -0.00027 0.00003
Ag2 -0.00108 -0.00002 -0.00112
Sb1 0.01466 0.01345 0.01566
Sb2 0.00211 0.00174 0.00088
Sb3 -0.00445 -0.00879 0.00814
Sb4 0.00223 -0.00232 -0.00182
Sb5 -0.00176 0.00211 -0.00279
Sb6 0.00526 0.00767 -0.01538
Sb7 -0.00153 -0.00624 -0.00160
Sb8 0.00143 -0.00405 0.00363
Sb9 -0.00170 0.00650 0.01059
Sb10 -0.00362 0.00811 -0.01263
Sb11 0.00160 0.00581 0.00103
Sb12 -0.00101 0.00591 -0.00082
Hg1 0.00035 -0.00203 -0.00146
Hg2 -0.00147 0.00173 0.00088
Hg3 0.00075 0.00069 0.00001
Hg4 -0.00032 0.00123 0.00016
Tl1 0.00104 -0.00048 0.00067
Tl2 -0.05435 -0.00404 -0.01873

Tl2 moved by -0.01500 0.00000 0.00000; energy -197997.699019
O1 0.00187 -0.00085 0.00009
O2 0.00111 0.00048 0.00333
O3 -0.00131 -0.00031 -0.00044
O4 -0.01322 -0.00637 -0.01097
O5 0.00364 -0.00163 0.00112
O6 -0.00251 -0.00010 0.00365
O7 -0.00162 -0.00138 -0.00068
O8 0.00046 -0.00045 0.00078
O9 0.00269 0.00114 -0.00322
O10 -0.00051 0.00037 0.00068
O11 0.00085 0.00028 -0.00046
O12 -0.00747 -0.00113 -0.00549
O13 0.00016 0.00080 -0.00032
O14 0.00097 0.00016 -0.00119
O15 0.00364 -0.00203 -0.00236
O16 0.00004 0.00047 -0.00090
O17 0.00006 -0.00105 -0.00094
O18 -0.00726 -0.00303 0.00445
O19 -0.00157 -0.00175 0.00069
O20 0.00004 0.00051 0.00157
O21 0.00181 0.00086 0.00246
O22 -0.00350 0.00100 0.00462
O23 0.00328 -0.00174 0.00401
O24 0.00172 0.00054 -0.00015
O25 -0.00127 0.00065 -0.00011
O26 0.00090 0.00756 0.00038
O27 -0.00217 0.00221 -0.00013
O28 0.00187 0.00319 -0.00068
O29 -0.00241 0.00258 0.00073
O30 0.00200 0.00306 -0.00110
O31 0.00063 -0.00037 -0.00124
O32 0.00108 0.00494 -0.00257
O33 -0.00168 0.00237 -0.00171
O34 0.00271 0.00376 0.00244
O35 -0.00236 0.00487 -0.00138
O36 0.00245 0.00269 -0.00046
K1 -0.00033 0.00536 -0.00508
K2 0.00029 0.00008 -0.00041
K3 -0.00061 0.00100 0.00068
K4 -0.02145 -0.00154 -0.00038
Ag1 -0.00017 -0.00031 -0.00012
Ag2 -0.00151 -0.00085 -0.00115
Sb1 -0.01349 -0.01426 -0.01521
Sb2 0.00064 0.00054 -0.00435
Sb3 0.00570 0.00727 -0.00956
Sb4 -0.00460 0.00247 0.00380
Sb5 -0.00181 0.00217 -0.00042
Sb6 -0.00772 -0.00728 0.01751
Sb7 0.00420 0.00269 0.00185
Sb8 -0.00248 0.00019 -0.00033
Sb9 -0.00059 -0.00685 -0.01129
Sb10 0.00215 -0.00771 0.01105
Sb11 -0.00302 -0.00386 0.00114
Sb12 0.00449 -0.00648 0.00110
Hg1 0.00105 0.00150 0.00089
Hg2 -0.00052 0.00053 0.00002
Hg3 0.00087 0.00114 -0.00027
Hg4 -0.00092 0.00069 -0.00005
Tl1 0.00080 -0.00139 -0.00011
Tl2 0.05396 0.00258 0.01615

Tl2 moved by -0.00003 0.01500 0.00000; energy -197997.699145
O1 0.00007 0.00317 -0.00039
O2 -0.00069 -0.00144 -0.00121
O3 -0.00168 -0.00004 -0.00127
O4 0.00363 0.00532 -0.00392
O5 -0.00392 0.00339 -0.00175
O6 -0.00257 -0.00026 -0.00132
O7 0.00034 0.00287 0.00076
O8 0.00017 -0.00351 0.00428
O9 -0.00354 0.00230 0.00481
O10 -0.00082 0.00017 0.00374
O11 0.00092 0.00000 0.00157
O12 0.00005 0.00330 0.00666
O13 -0.00027 0.00329 -0.00061
O14 -0.00009 -0.00086 0.00254
O15 -0.00188 0.00343 0.00154
O16 0.00009 0.00013 0.00215
O17 -0.00026 -0.00140 0.00015
O18 0.00116 0.00536 0.00705
O19 -0.00079 0.00069 0.00003
O20 -0.00060 -0.00103 -0.00202
O21 0.00175 0.00029 -0.00013
O22 0.00182 0.00435 -0.00628
O23 -0.00166 0.00063 -0.00300
O24 0.00144 -0.00004 -0.00355
O25 0.00070 -0.00348 -0.00018
O26 0.00034 0.00739 -0.00127
O27 0.00252 -0.00624 0.00079
O28 -0.00243 -0.00431 -0.00201
O29 0.00164 -0.00548 0.00029
O30 -0.00245 -0.00416 0.00014
O31 -0.00046 -0.00446 -0.00169
O32 -0.00740 -0.00088 0.00056
O33 -0.00004 -0.00616 0.00079
O34 -0.00192 -0.00148 0.00080
O35 0.00015 -0.00605 -0.00394
O36 -0.00132 -0.00319 0.00101
K1 -0.00516 0.00592 -0.00952
K2 -0.00005 0.00115 -0.00086
K3 -0.00169 0.00141 0.00150
K4 0.00493 -0.00432 0.00048
Ag1 -0.00048 -0.00031 0.00036
Ag2 -0.00119 0.00049 -0.00103
Sb1 0.01440 0.00761 0.01304
Sb2 0.00237 0.00118 0.00205
Sb3 -0.00560 -0.01780 -0.00602
Sb4 0.00061 -0.00530 -0.00142
Sb5 -0.00069 0.00309 -0.00555
Sb6 0.00761 0.00538 -0.01189
Sb7 -0.00257 -0.01269 0.00197
Sb8 0.00077 -0.00599 0.00318
Sb9 0.00341 0.01283 0.01577
Sb10 0.00756 0.02099 -0.01658
Sb11 -0.00077 0.00924 0.00129
Sb12 0.00055 0.01421 -0.00021
Hg1 -0.00226 0.00113 0.00285
Hg2 -0.00116 0.00309 0.00115
Hg3 0.00055 0.00114 -0.00059
Hg4 -0.00144 0.00285 -0.00032
Tl1 0.00137 -0.00027 0.00043
Tl2 -0.00304 -0.03661 0.00476

Tl2 moved by 0.00003 -0.01500 0.00000; energy -197997.699152
O1 -0.00004 -0.00192 -0.00128
O2 0.00105 0.00053 0.00417
O3 -0.00148 -0.00073 -0.00030
O4 -0.00295 -0.00650 0.00508
O5 0.00299 -0.00221 0.00172
O6 -0.00249 -0.00063 0.00378
O7 0.00046 -0.00338 -0.00043
O8 0.00140 0.00228 -0.00150
O9 0.00451 -0.00110 -0.00371
O10 0.00004 0.00086 -0.00208
O11 0.00067 0.00044 -0.00111
O12 -0.00090 -0.00669 -0.00654
O13 -0.00023 -0.00029 0.00036
O14 0.00142 0.00090 -0.00300
O15 0.00239 -0.00302 -0.00297
O16 0.00012 0.00075 -0.00222
O17 -0.00003 -0.00064 -0.00150
O18 0.00004 -0.00446 -0.00485
O19 -0.00121 -0.00297 -0.00035
O20 0.00051 0.00116 0.00252
O21 0.00209 0.00069 0.00310
O22 -0.00072 -0.00315 0.00632
O23 0.00416 -0.00365 0.00490
O24 0.00170 0.00064 0.00131
O25 -0.00205 0.00382 0.00052
O26 0.00032 -0.00657 0.00162
O27 -0.00276 0.00607 0.00038
O28 0.00208 0.00492 -0.00076
O29 -0.00243 0.00536 0.00059
O30 0.00249 0.00474 -0.00086
O31 0.00057 0.00133 -0.00118
O32 0.00923 0.00256 -0.00146
O33 0.00053 0.00430 -0.00234
O34 0.00216 0.00389 0.00248
O35 -0.00065 0.00623 0.00003
O36 0.00141 0.00313 -0.00019
K1 0.00496 -0.00459 0.00807
K2 0.00033 -0.00044 -0.00001
K3 0.00175 -0.00141 -0.00112
K4 -0.00658 0.00364 -0.00030
Ag1 -0.00004 -0.00028 -0.00045
Ag2 -0.00141 -0.00137 -0.00125
Sb1 -0.01324 -0.00886 -0.01284
Sb2 0.00037 0.00110 -0.00559
Sb3 0.00696 0.01660 0.00461
Sb4 -0.00298 0.00557 0.00330
Sb5 -0.00290 0.00118 0.00239
Sb6 -0.01002 -0.00526 0.01430
Sb7 0.00529 0.00931 -0.00176
Sb8 -0.00184 0.00223 0.00019
Sb9 -0.00589 -0.01342 -0.01683
Sb10 -0.00934 -0.02098 0.01542
Sb11 -0.00070 -0.00743 0.00088
Sb12 0.00297 -0.01482 0.00049
Hg1 0.00359 -0.00173 -0.00343
Hg2 -0.00085 -0.00086 -0.00023
Hg3 0.00107 0.00069 0.00035
Hg4 0.00024 -0.00094 0.00045
Tl1 0.00047 -0.00160 0.00012
Tl2 0.00337 0.03698 -0.00703

Tl2 moved by -0.00431 -0.00611 0.01300; energy -197997.699060
O1 -0.00326 0.00080 -0.00333
O2 -0.00081 -0.00297 -0.00052
O3 -0.00078 -0.00221 -0.00294
O4 0.00344 -0.00628 0.01549
O5 -0.00049 -0.00294 0.00265
O6 -0.00313 -0.00242 -0.00283
O7 0.00457 -0.00350 -0.00451
O8 0.00208 0.00285 -0.00308
O9 0.00485 0.00231 -0.00127
O10 0.00073 0.00268 -0.00486
O11 0.00024 0.00249 -0.00332
O12 0.00051 0.00383 -0.00478
O13 0.00256 -0.00106 -0.00299
O14 0.00256 0.00325 -0.00625
O15 0.00259 -0.00123 -0.00274
O16 0.00078 0.00223 -0.00644
O17 -0.00051 0.00023 -0.00421
O18 -0.00065 -0.00036 -0.00006
O19 -0.00387 -0.00161 -0.00495
O20 -0.00089 -0.00135 -0.00246
O21 0.00223 -0.00099 -0.00081
O22 -0.00318 -0.00704 -0.00045
O23 0.00131 -0.00408 0.00246
O24 0.00094 -0.00154 -0.00433
O25 -0.00149 0.00291 0.00208
O26 0.00025 -0.00247 0.00992
O27 -0.00183 0.00489 0.00280
O28 0.00079 0.00216 -0.00053
O29 -0.00169 0.00126 0.00203
O30 0.00155 0.00323 0.00092
O31 0.00025 -0.00009 0.00045
O32 0.00451 0.00329 0.01029
O33 0.00054 0.00566 0.00047
O34 0.00135 0.00228 0.00431
O35 -0.00052 0.00045 0.00234
O36 0.00105 0.00336 0.00103
K1 0.00690 -0.00884 0.00777
K2 0.00029 -0.00055 0.00109
K3 -0.00083 0.00168 -0.00094
K4 -0.00765 0.00140 -0.00507
Ag1 -0.00048 0.00142 0.00144
Ag2 -0.00131 -0.00061 -0.00030
Sb1 0.00596 0.00729 -0.01852
Sb2 0.00244 0.00460 0.00344
Sb3 0.00860 0.00170 0.02902
Sb4 -0.00502 0.00226 0.00724
Sb5 -0.00408 -0.00199 0.00784
Sb6 -0.01814 -0.01648 0.00791
Sb7 0.00271 0.00853 0.02210
Sb8 -0.00099 0.00142 0.00753
Sb9 0.00358 0.00450 -0.01144
Sb10 -0.01229 -0.02442 0.00109
Sb11 -0.00046 -0.00423 -0.00269
Sb12 0.00221 -0.00859 -0.00696
Hg1 -0.00140 0.00531 -0.00190
Hg2 -0.00035 0.00067 0.00158
Hg3 0.00128 -0.00069 0.00281
Hg4 0.00068 -0.00153 -0.00017
Tl1 0.00040 -0.00157 0.00250
Tl2 0.00138 0.02069 -0.04498

Tl2 moved by 0.00431 0.00611 -0.01300; energy -197997.699082
O1 0.00328 0.00044 0.00165
O2 0.00116 0.00204 0.00350
O3 -0.00236 0.00143 0.00137
O4 -0.00244 0.00519 -0.01394
O5 -0.00047 0.00411 -0.00266
O6 -0.00194 0.00152 0.00527
O7 -0.00372 0.00297 0.00480
O8 -0.00051 -0.00405 0.00590
O9 -0.00387 -0.00106 0.00245
O10 -0.00152 -0.00166 0.00651
O11 0.00136 -0.00205 0.00380
O12 -0.00129 -0.00711 0.00504
O13 -0.00312 0.00413 0.00278
O14 -0.00128 -0.00328 0.00584
O15 -0.00216 0.00167 0.00132
O16 -0.00057 -0.00136 0.00648
O17 0.00022 -0.00226 0.00289
O18 0.00209 0.00136 0.00185
O19 0.00194 -0.00063 0.00469
O20 0.00081 0.00149 0.00292
O21 0.00161 0.00199 0.00379
O22 0.00439 0.00849 0.00040
O23 0.00114 0.00112 -0.00066
O24 0.00221 0.00215 0.00210
O25 0.00011 -0.00256 -0.00177
O26 0.00064 0.00372 -0.00953
O27 0.00163 -0.00508 -0.00156
O28 -0.00119 -0.00161 -0.00228
O29 0.00094 -0.00145 -0.00119
O30 -0.00157 -0.00269 -0.00158
O31 -0.00013 -0.00306 -0.00332
O32 -0.00270 -0.00172 -0.01135
O33 -0.00001 -0.00764 -0.00212
O34 -0.00112 0.00009 -0.00103
O35 0.00007 -0.00024 -0.00621
O36 -0.00099 -0.00348 -0.00025
K1 -0.00723 0.01036 -0.00919
K2 -0.00001 0.00128 -0.00195
K3 0.00088 -0.00169 0.00135
K4 0.00610 -0.00216 0.00522
Ag1 -0.00004 -0.00200 -0.00154
Ag2 -0.00129 -0.00028 -0.00199
Sb1 -0.00496 -0.00844 0.01867
Sb2 0.00030 -0.00232 -0.00697
Sb3 -0.00702 -0.00295 -0.03002
Sb4 0.00256 -0.00201 -0.00537
Sb5 0.00052 0.00627 -0.01108
Sb6 0.01613 0.01704 -0.00544
Sb7 -0.00006 -0.01233 -0.02230
Sb8 -0.00005 -0.00530 -0.00414
Sb9 -0.00603 -0.00488 0.01088
Sb10 0.01048 0.02444 -0.00278
Sb11 -0.00093 0.00611 0.00489
Sb12 0.00125 0.00798 0.00733
Hg1 0.00278 -0.00588 0.00119
Hg2 -0.00165 0.00154 -0.00070
Hg3 0.00033 0.00253 -0.00309
Hg4 -0.00188 0.00342 0.00027
Tl1 0.00145 -0.00028 -0.00193
Tl2 -0.00223 -0.02138 0.04276
```

The force constants are Φ(iα, jβ) = −ΔF(jβ)/Δu(iα), with the forces at rest taken off. In the first cell the force on O1 changes by -0.49419 eV/Å along its shift, so its spring that way is 0.49419/0.015 = 32.946 eV/Å² from this one sense. The two senses are averaged, and symmetry supplies the other atoms.

An exact Φ is symmetric, and each row sums to zero over the atoms, since moving the whole crystal costs nothing. The raw one is asymmetric by 0.00087 eV/Å² in root mean square and 0.032 at most, and its sums miss zero by up to 0.00015. Both faults were taken out. That repair, weighted by the masses and applied to a mode's eigenvector, measures the mode's noise, which is taken as no less than the root-mean-square asymmetry divided by the mode's mean mass, weighted by the squared displacements. For the lowest mode its size is 1.61e-05 eV/Å²/amu, which is worth 521.47 × √1.61e-05 = 2.1 cm⁻¹. A mode whose frequency is under its own noise can't be told from zero.

Each site's own block of Φ gives the springs that hold it when all other atoms stand still, and the frequencies at which it would rattle alone:

| Site | Atoms | Principal springs (eV/Å²) | Lone frequencies (cm⁻¹) |
| --- | --- | --- | --- |
| O1 | 1 | 3.49 8.21 32.97 | 243 373 749 |
| O2 | 1 | 4.42 8.78 27.75 | 274 386 687 |
| O3 | 1 | 5.53 8.98 25.62 | 307 391 660 |
| O4 | 1 | 3.82 9.84 30.12 | 255 409 716 |
| O5 | 1 | 6.62 8.26 22.69 | 335 375 621 |
| O6 | 1 | 3.99 9.66 29.48 | 260 405 708 |
| O7 | 1 | 4.15 9.05 26.06 | 265 392 666 |
| O8 | 1 | 4.09 9.23 28.28 | 264 396 693 |
| O9 | 1 | 4.27 10.27 30.66 | 269 418 722 |
| O10 | 1 | 4.18 8.54 27.92 | 266 381 689 |
| O11 | 1 | 4.23 10.35 31.28 | 268 420 729 |
| O12 | 1 | 4.24 8.53 27.93 | 269 381 689 |
| O13 | 1 | 5.40 9.41 27.71 | 303 400 686 |
| O14 | 1 | 4.43 9.21 30.19 | 274 396 716 |
| O15 | 1 | 5.46 9.31 27.51 | 305 398 684 |
| O16 | 1 | 4.37 9.32 27.93 | 272 398 689 |
| O17 | 1 | 4.62 9.23 27.96 | 280 396 689 |
| O18 | 1 | 4.44 9.46 29.23 | 275 401 705 |
| O19 | 1 | 6.82 9.09 23.11 | 341 393 627 |
| O20 | 1 | 4.82 9.68 27.57 | 286 406 685 |
| O21 | 1 | 4.33 9.20 27.34 | 271 395 682 |
| O22 | 1 | 4.49 9.43 30.58 | 276 400 721 |
| O23 | 1 | 4.79 10.50 30.61 | 285 422 721 |
| O24 | 1 | 4.92 9.13 29.18 | 289 394 704 |
| O25 | 1 | 4.68 9.52 29.62 | 282 402 710 |
| O26 | 1 | 4.50 9.37 29.87 | 276 399 712 |
| O27 | 1 | 4.07 9.75 29.10 | 263 407 703 |
| O28 | 1 | 4.49 9.66 28.93 | 276 405 701 |
| O29 | 1 | 5.64 9.40 26.63 | 310 400 673 |
| O30 | 1 | 4.16 9.20 27.70 | 266 395 686 |
| O31 | 1 | 7.08 9.11 22.67 | 347 393 621 |
| O32 | 1 | 4.85 10.06 27.20 | 287 414 680 |
| O33 | 1 | 4.84 10.66 30.38 | 287 426 719 |
| O34 | 1 | 4.11 9.48 30.19 | 264 401 716 |
| O35 | 1 | 3.89 8.80 30.02 | 257 387 714 |
| O36 | 1 | 4.65 9.36 29.75 | 281 399 711 |
| K1 | 1 | 1.64 5.50 5.62 | 107 196 198 |
| K2 | 1 | 1.47 5.37 5.65 | 101 193 198 |
| K3 | 1 | 1.59 5.39 5.43 | 105 194 194 |
| K4 | 1 | 1.51 5.27 5.65 | 103 191 198 |
| Ag1 | 1 | 2.04 3.45 3.51 | 72 93 94 |
| Ag2 | 1 | 2.35 2.93 4.00 | 77 86 100 |
| Sb1 | 1 | 31.46 33.49 37.46 | 265 273 289 |
| Sb2 | 1 | 31.92 33.80 36.38 | 267 275 285 |
| Sb3 | 1 | 33.25 34.24 35.22 | 273 277 280 |
| Sb4 | 1 | 32.84 34.58 35.48 | 271 278 282 |
| Sb5 | 1 | 32.85 34.87 36.72 | 271 279 286 |
| Sb6 | 1 | 34.80 35.40 36.23 | 279 281 284 |
| Sb7 | 1 | 30.48 36.12 37.42 | 261 284 289 |
| Sb8 | 1 | 30.93 34.15 38.12 | 263 276 292 |
| Sb9 | 1 | 35.01 35.23 36.15 | 280 280 284 |
| Sb10 | 1 | 32.64 34.71 36.56 | 270 278 286 |
| Sb11 | 1 | 31.74 35.56 36.76 | 266 282 287 |
| Sb12 | 1 | 31.13 34.50 38.06 | 264 278 292 |
| Hg1 | 1 | 2.99 4.22 11.07 | 64 76 122 |
| Hg2 | 1 | 2.44 3.25 9.24 | 58 66 112 |
| Hg3 | 1 | 1.71 3.54 13.90 | 48 69 137 |
| Hg4 | 1 | 1.61 3.55 14.85 | 47 69 142 |
| Tl1 | 1 | 2.93 3.01 4.10 | 62 63 74 |
| Tl2 | 1 | 2.01 2.87 4.76 | 52 62 80 |

#### The modes

Dividing Φ by the square roots of the two masses gives the dynamical matrix, whose eigenvalues are the squared frequencies. Three are the crystal's rigid translations, which leaves 177 optical modes. The matrix was first split by the point group's representations, so that each mode has a label however close two frequencies lie. By symmetry the optical modes are 177A, allowed in both Raman and infrared spectra.

For the highest mode the eigenvalue is 2.5571 eV/Å²/amu, and 521.47 × √2.5571 = 833.9 cm⁻¹. These are transverse frequencies, without the field of a long polar wave. The number of atoms that take part is the inverse of the sum of the squares of their shares of the kinetic energy.

| Mode | cm⁻¹ | THz | Symmetry | Allowed in | Atoms taking part | Kinetic energy and motion |
| --- | --- | --- | --- | --- | --- | --- |
| 1 | 24.2 | 0.73 | A | Raman and infrared | 6.5 | Hg 53%, Ag 27% |
| 2 | 29.8 | 0.89 | A | Raman and infrared | 8.9 | Hg 40%, Tl 33%, K 20% |
| 3 | 32.7 | 0.98 | A | Raman and infrared | 6.8 | Hg 56%, Ag 19% |
| 4 | 34.2 | 1.02 | A | Raman and infrared | 4.6 | Hg 69% |
| 5 | 38.0 | 1.14 | A | Raman and infrared | 5.0 | Tl 59%, K 30% |
| 6 | 39.2 | 1.18 | A | Raman and infrared | 4.2 | Hg 74% |
| 7 | 39.5 | 1.18 | A | Raman and infrared | 5.1 | Hg 68%, Ag 17% |
| 8 | 41.6 | 1.25 | A | Raman and infrared | 6.2 | Hg 67% |
| 9 | 45.5 | 1.37 | A | Raman and infrared | 3.0 | Tl 63% |
| 10 | 48.2 | 1.45 | A | Raman and infrared | 4.6 | Tl 63%, Hg 23% |
| 11 | 48.3 | 1.45 | A | Raman and infrared | 6.4 | Hg 49%, Tl 32% |
| 12 | 51.0 | 1.53 | A | Raman and infrared | 8.2 | Hg 40%, Tl 34% |
| 13 | 54.2 | 1.62 | A | Raman and infrared | 6.5 | Hg 54%, Tl 27% |
| 14 | 59.1 | 1.77 | A | Raman and infrared | 6.4 | Hg 59%, Tl 20% |
| 15 | 61.5 | 1.85 | A | Raman and infrared | 7.5 | Tl 47%, Hg 22% |
| 16 | 67.3 | 2.02 | A | Raman and infrared | 4.5 | Hg 68% |
| 17 | 67.7 | 2.03 | A | Raman and infrared | 21.3 | Sb 33%, O 28%, Hg 21% |
| 18 | 76.1 | 2.28 | A | Raman and infrared | 5.3 | Ag 52%, Tl 18% |
| 19 | 78.0 | 2.34 | A | Raman and infrared | 8.9 | K 49%, Tl 28% |
| 20 | 80.8 | 2.42 | A | Raman and infrared | 4.2 | Ag 62%, Sb 16% |
| 21 | 83.6 | 2.51 | A | Raman and infrared | 5.9 | Ag 52%, Hg 20% |
| 22 | 85.5 | 2.56 | A | Raman and infrared | 4.4 | Ag 57%, Hg 27% |
| 23 | 92.6 | 2.77 | A | Raman and infrared | 9.0 | K 53%, Tl 27% |
| 24 | 96.3 | 2.89 | A | Raman and infrared | 2.7 | Ag 59%, Hg 20% |
| 25 | 99.0 | 2.97 | A | Raman and infrared | 24.8 | Sb 31%, O 30%, Ag 19% |
| 26 | 101.6 | 3.05 | A | Raman and infrared | 5.0 | Ag 43%, Hg 20%, Sb 19% |
| 27 | 105.4 | 3.16 | A | Raman and infrared | 27.2 | Sb 42%, O 35% |
| 28 | 110.3 | 3.31 | A | Raman and infrared | 9.2 | K 59%, Sb 21%, O 16% |
| 29 | 115.1 | 3.45 | A | Raman and infrared | 29.9 | Sb 45%, O 36% |
| 30 | 117.8 | 3.53 | A | Raman and infrared | 16.2 | K 42%, Sb 27%, O 22% |
| 31 | 123.9 | 3.72 | A | Raman and infrared | 12.8 | K 42%, Sb 32%, O 22% |
| 32 | 127.0 | 3.81 | A | Raman and infrared | 28.2 | Sb 42%, O 38% |
| 33 | 129.2 | 3.87 | A | Raman and infrared | 16.7 | Sb 40%, K 29%, O 25% |
| 34 | 129.6 | 3.88 | A | Raman and infrared | 16.7 | Sb 37%, K 32%, O 24% |
| 35 | 136.9 | 4.10 | A | Raman and infrared | 20.2 | Sb 47%, O 26%, K 25% |
| 36 | 138.2 | 4.14 | A | Raman and infrared | 15.3 | Sb 53%, O 38% |
| 37 | 140.3 | 4.21 | A | Raman and infrared | 27.2 | Sb 48%, O 33% |
| 38 | 142.4 | 4.27 | A | Raman and infrared | 9.6 | Sb 56%, O 30% |
| 39 | 143.3 | 4.29 | A | Raman and infrared | 22.5 | Sb 53%, O 28%, K 16% |
| 40 | 144.0 | 4.32 | A | Raman and infrared | 23.2 | Sb 52%, O 29% |
| 41 | 148.2 | 4.44 | A | Raman and infrared | 25.9 | Sb 48%, O 37% |
| 42 | 149.9 | 4.49 | A | Raman and infrared | 6.9 | Hg 54%, Sb 21% |
| 43 | 153.5 | 4.60 | A | Raman and infrared | 16.0 | Sb 71%, O 22% |
| 44 | 159.9 | 4.79 | A | Raman and infrared | 19.9 | Sb 55%, O 27% |
| 45 | 160.4 | 4.81 | A | Raman and infrared | 18.5 | Sb 54%, O 19% |
| 46 | 164.6 | 4.94 | A | Raman and infrared | 25.0 | Sb 41%, O 36%, K 19% |
| 47 | 169.4 | 5.08 | A | Raman and infrared | 12.9 | Sb 38%, K 29%, O 23% |
| 48 | 171.4 | 5.14 | A | Raman and infrared | 15.7 | K 38%, Sb 30%, O 22% |
| 49 | 173.6 | 5.21 | A | Raman and infrared | 6.4 | Hg 59%, Sb 18% |
| 50 | 176.5 | 5.29 | A | Raman and infrared | 25.1 | O 46%, Sb 35%, K 17% |
| 51 | 183.0 | 5.49 | A | Raman and infrared | 8.0 | K 50%, O 31%, Sb 18% |
| 52 | 183.7 | 5.51 | A | Raman and infrared | 33.0 | O 48%, Sb 32%, K 16% |
| 53 | 184.7 | 5.54 | A | Raman and infrared | 19.5 | O 51%, Sb 23%, K 23% |
| 54 | 187.1 | 5.61 | A | Raman and infrared | 15.4 | O 50%, K 30%, Sb 19% |
| 55 | 188.3 | 5.64 | A | Raman and infrared | 18.7 | O 42%, Sb 32%, K 24% |
| 56 | 190.8 | 5.72 | A | Raman and infrared | 21.2 | O 42%, Sb 30%, K 24% |
| 57 | 192.2 | 5.76 | A | Raman and infrared | 21.1 | Sb 45%, O 36% |
| 58 | 194.1 | 5.82 | A | Raman and infrared | 25.4 | O 41%, Sb 39%, K 18% |
| 59 | 197.5 | 5.92 | A | Raman and infrared | 24.2 | O 43%, Sb 40% |
| 60 | 198.5 | 5.95 | A | Raman and infrared | 24.9 | Sb 51%, O 42% |
| 61 | 200.7 | 6.02 | A | Raman and infrared | 22.7 | O 46%, Sb 30%, K 22% |
| 62 | 206.9 | 6.20 | A | Raman and infrared | 24.6 | O 51%, Sb 37% |
| 63 | 209.3 | 6.27 | A | Raman and infrared | 23.6 | Sb 47%, O 41% |
| 64 | 212.8 | 6.38 | A | Raman and infrared | 28.8 | O 48%, Sb 42% |
| 65 | 214.0 | 6.41 | A | Raman and infrared | 29.2 | O 52%, Sb 40% |
| 66 | 215.6 | 6.46 | A | Raman and infrared | 25.7 | Sb 48%, O 46% |
| 67 | 216.2 | 6.48 | A | Raman and infrared | 27.0 | O 54%, Sb 37% |
| 68 | 220.2 | 6.60 | A | Raman and infrared | 26.1 | O 56%, Sb 39% |
| 69 | 222.9 | 6.68 | A | Raman and infrared | 26.7 | O 50%, Sb 42% |
| 70 | 223.6 | 6.70 | A | Raman and infrared | 28.1 | O 48%, Sb 39% |
| 71 | 229.2 | 6.87 | A | Raman and infrared | 26.4 | O 49%, Sb 31%, K 19% |
| 72 | 233.3 | 6.99 | A | Raman and infrared | 23.4 | O 41%, Sb 36%, K 21% |
| 73 | 238.0 | 7.14 | A | Raman and infrared | 31.1 | O 50%, Sb 29%, K 19% |
| 74 | 241.2 | 7.23 | A | Raman and infrared | 31.9 | O 62%, Sb 22%, K 16% |
| 75 | 242.4 | 7.27 | A | Raman and infrared | 15.4 | O 80%, Sb 16% |
| 76 | 245.4 | 7.36 | A | Raman and infrared | 24.1 | O 63%, Sb 26% |
| 77 | 248.7 | 7.46 | A | Raman and infrared | 22.0 | O 64%, Sb 30% |
| 78 | 252.5 | 7.57 | A | Raman and infrared | 28.5 | O 75%, Sb 18% |
| 79 | 253.0 | 7.58 | A | Raman and infrared | 18.2 | O 55%, Sb 40% |
| 80 | 254.3 | 7.62 | A | Raman and infrared | 22.0 | O 55%, Sb 39% |
| 81 | 264.1 | 7.92 | A | Raman and infrared | 22.6 | O 67%, Sb 26% |
| 82 | 267.4 | 8.02 | A | Raman and infrared | 17.3 | O 88% |
| 83 | 269.0 | 8.06 | A | Raman and infrared | 18.6 | O 78%, Sb 18% |
| 84 | 271.3 | 8.13 | A | Raman and infrared | 18.2 | O 74%, Sb 20% |
| 85 | 274.1 | 8.22 | A | Raman and infrared | 23.5 | O 83% |
| 86 | 275.9 | 8.27 | A | Raman and infrared | 26.2 | O 61%, Sb 34% |
| 87 | 279.0 | 8.36 | A | Raman and infrared | 19.8 | O 88% |
| 88 | 281.0 | 8.42 | A | Raman and infrared | 19.3 | O 88% |
| 89 | 283.7 | 8.50 | A | Raman and infrared | 15.9 | Sb 63%, O 36% |
| 90 | 285.7 | 8.57 | A | Raman and infrared | 22.2 | O 84% |
| 91 | 286.5 | 8.59 | A | Raman and infrared | 27.4 | O 83% |
| 92 | 288.9 | 8.66 | A | Raman and infrared | 24.3 | O 75%, Sb 22% |
| 93 | 295.7 | 8.87 | A | Raman and infrared | 22.3 | O 82% |
| 94 | 300.7 | 9.02 | A | Raman and infrared | 24.6 | O 75%, Sb 24% |
| 95 | 305.5 | 9.16 | A | Raman and infrared | 31.5 | O 70%, Sb 29% |
| 96 | 310.2 | 9.30 | A | Raman and infrared | 18.3 | O 78%, Sb 20% |
| 97 | 310.7 | 9.31 | A | Raman and infrared | 25.6 | O 74%, Sb 25% |
| 98 | 317.6 | 9.52 | A | Raman and infrared | 22.3 | O 71%, Sb 28% |
| 99 | 324.3 | 9.72 | A | Raman and infrared | 19.1 | O 60%, Sb 39% |
| 100 | 329.7 | 9.88 | A | Raman and infrared | 27.3 | Sb 50%, O 49% |
| 101 | 333.7 | 10.00 | A | Raman and infrared | 20.0 | O 69%, Sb 30% |
| 102 | 335.1 | 10.05 | A | Raman and infrared | 33.2 | O 73%, Sb 25% |
| 103 | 344.0 | 10.31 | A | Raman and infrared | 22.7 | O 85% |
| 104 | 347.3 | 10.41 | A | Raman and infrared | 31.5 | O 84%, Sb 15% |
| 105 | 351.2 | 10.53 | A | Raman and infrared | 27.0 | O 81%, Sb 18% |
| 106 | 353.1 | 10.59 | A | Raman and infrared | 9.3 | O 83%, Sb 16% |
| 107 | 355.4 | 10.66 | A | Raman and infrared | 11.7 | O 83%, Sb 16% |
| 108 | 382.6 | 11.47 | A | Raman and infrared | 18.1 | O 88% |
| 109 | 388.9 | 11.66 | A | Raman and infrared | 28.6 | O 85% |
| 110 | 394.5 | 11.83 | A | Raman and infrared | 22.4 | O 84%, Sb 15% |
| 111 | 396.8 | 11.90 | A | Raman and infrared | 24.9 | O 84%, Sb 16% |
| 112 | 397.5 | 11.92 | A | Raman and infrared | 25.2 | O 89% |
| 113 | 400.4 | 12.00 | A | Raman and infrared | 16.1 | O 82%, Sb 18% |
| 114 | 403.3 | 12.09 | A | Raman and infrared | 22.3 | O 88% |
| 115 | 406.3 | 12.18 | A | Raman and infrared | 18.0 | O 89% |
| 116 | 409.0 | 12.26 | A | Raman and infrared | 20.4 | O 87% |
| 117 | 410.2 | 12.30 | A | Raman and infrared | 20.3 | O 84%, Sb 16% |
| 118 | 412.0 | 12.35 | A | Raman and infrared | 22.3 | O 87% |
| 119 | 414.4 | 12.42 | A | Raman and infrared | 14.1 | O 86% |
| 120 | 417.7 | 12.52 | A | Raman and infrared | 23.4 | O 78%, Sb 22% |
| 121 | 418.7 | 12.55 | A | Raman and infrared | 25.7 | O 79%, Sb 21% |
| 122 | 419.5 | 12.58 | A | Raman and infrared | 24.3 | O 87% |
| 123 | 421.4 | 12.63 | A | Raman and infrared | 26.9 | O 76%, Sb 23% |
| 124 | 425.5 | 12.76 | A | Raman and infrared | 15.9 | O 90% |
| 125 | 430.1 | 12.89 | A | Raman and infrared | 20.8 | O 90% |
| 126 | 431.8 | 12.95 | A | Raman and infrared | 25.7 | O 89% |
| 127 | 436.8 | 13.10 | A | Raman and infrared | 17.5 | O 92% |
| 128 | 439.4 | 13.17 | A | Raman and infrared | 23.1 | O 90% |
| 129 | 444.2 | 13.32 | A | Raman and infrared | 13.5 | O 73%, Sb 26% |
| 130 | 447.1 | 13.40 | A | Raman and infrared | 23.2 | O 70%, Sb 29% |
| 131 | 451.6 | 13.54 | A | Raman and infrared | 17.0 | O 66%, Sb 34% |
| 132 | 461.3 | 13.83 | A | Raman and infrared | 28.2 | O 80%, Sb 19% |
| 133 | 466.0 | 13.97 | A | Raman and infrared | 18.1 | O 81%, Sb 18% |
| 134 | 478.4 | 14.34 | A | Raman and infrared | 23.8 | O 96% |
| 135 | 481.9 | 14.45 | A | Raman and infrared | 16.3 | O 91% |
| 136 | 485.6 | 14.56 | A | Raman and infrared | 21.0 | O 82%, Sb 17% |
| 137 | 487.6 | 14.62 | A | Raman and infrared | 17.6 | O 93% |
| 138 | 489.3 | 14.67 | A | Raman and infrared | 18.1 | O 96% |
| 139 | 493.2 | 14.79 | A | Raman and infrared | 17.6 | O 93% |
| 140 | 495.8 | 14.87 | A | Raman and infrared | 20.6 | O 98% |
| 141 | 502.0 | 15.05 | A | Raman and infrared | 25.5 | O 99% |
| 142 | 567.7 | 17.02 | A | Raman and infrared | 9.9 | O 99%; stretches Sb–O |
| 143 | 575.2 | 17.24 | A | Raman and infrared | 9.5 | O 99%; stretches Sb–O |
| 144 | 583.7 | 17.50 | A | Raman and infrared | 10.5 | O 99%; stretches Sb–O |
| 145 | 588.7 | 17.65 | A | Raman and infrared | 13.2 | O 98%; stretches Sb–O |
| 146 | 591.6 | 17.74 | A | Raman and infrared | 17.9 | O 99%; stretches Sb–O |
| 147 | 613.1 | 18.38 | A | Raman and infrared | 14.7 | O 97%; stretches Sb–O |
| 148 | 622.5 | 18.66 | A | Raman and infrared | 16.2 | O 98%; stretches Sb–O |
| 149 | 634.8 | 19.03 | A | Raman and infrared | 17.8 | O 95%; stretches Sb–O |
| 150 | 637.4 | 19.11 | A | Raman and infrared | 15.9 | O 95%; stretches Sb–O |
| 151 | 659.0 | 19.76 | A | Raman and infrared | 8.2 | O 97%; stretches Sb–O |
| 152 | 666.7 | 19.99 | A | Raman and infrared | 11.7 | O 96%; stretches Sb–O |
| 153 | 668.2 | 20.03 | A | Raman and infrared | 13.0 | O 97%; stretches Sb–O |
| 154 | 672.3 | 20.16 | A | Raman and infrared | 15.6 | O 96%; stretches Sb–O |
| 155 | 676.1 | 20.27 | A | Raman and infrared | 15.8 | O 96%; stretches Sb–O |
| 156 | 678.8 | 20.35 | A | Raman and infrared | 11.1 | O 96%; stretches Sb–O |
| 157 | 683.1 | 20.48 | A | Raman and infrared | 16.5 | O 95%; stretches Sb–O |
| 158 | 686.1 | 20.57 | A | Raman and infrared | 16.6 | O 95%; stretches Sb–O |
| 159 | 688.8 | 20.65 | A | Raman and infrared | 16.3 | O 97%; stretches Sb–O |
| 160 | 699.5 | 20.97 | A | Raman and infrared | 17.9 | O 96%; stretches Sb–O |
| 161 | 700.7 | 21.01 | A | Raman and infrared | 14.2 | O 96%; stretches Sb–O |
| 162 | 710.9 | 21.31 | A | Raman and infrared | 19.1 | O 96%; stretches Sb–O |
| 163 | 722.3 | 21.65 | A | Raman and infrared | 18.1 | O 95%; stretches Sb–O |
| 164 | 731.3 | 21.92 | A | Raman and infrared | 6.4 | O 95%; stretches Sb–O |
| 165 | 737.3 | 22.10 | A | Raman and infrared | 17.2 | O 95%; stretches Sb–O |
| 166 | 743.5 | 22.29 | A | Raman and infrared | 18.3 | O 95%; stretches Sb–O |
| 167 | 775.9 | 23.26 | A | Raman and infrared | 16.9 | O 94%; stretches Sb–O |
| 168 | 779.1 | 23.36 | A | Raman and infrared | 12.9 | O 94%; stretches Sb–O |
| 169 | 793.9 | 23.80 | A | Raman and infrared | 15.5 | O 96%; stretches Sb–O |
| 170 | 800.9 | 24.01 | A | Raman and infrared | 12.7 | O 98%; stretches Sb–O |
| 171 | 802.4 | 24.06 | A | Raman and infrared | 15.5 | O 98%; stretches Sb–O |
| 172 | 809.2 | 24.26 | A | Raman and infrared | 14.4 | O 98%; stretches Sb–O |
| 173 | 812.1 | 24.35 | A | Raman and infrared | 15.2 | O 98%; stretches Sb–O |
| 174 | 815.5 | 24.45 | A | Raman and infrared | 12.4 | O 97%; stretches Sb–O |
| 175 | 826.4 | 24.77 | A | Raman and infrared | 20.2 | O 97%; stretches Sb–O |
| 176 | 832.1 | 24.95 | A | Raman and infrared | 17.6 | O 96%; stretches Sb–O |
| 177 | 833.9 | 25.00 | A | Raman and infrared | 7.5 | O 97%; stretches Sb–O |

The eigenvectors of the lowest and highest modes follow, weighted by mass and of unit length, with one partner of any degenerate set:

| Atom | 24 cm⁻¹ (A) | 30 cm⁻¹ (A) | 33 cm⁻¹ (A) | 832 cm⁻¹ (A) | 834 cm⁻¹ (A) |
| --- | --- | --- | --- | --- | --- |
| O1 | -0.014 0.009 0.007 | -0.020 -0.019 -0.005 | 0.009 0.005 -0.011 | -0.277 0.006 -0.002 | -0.530 0.011 -0.003 |
| O2 | -0.005 0.016 0.013 | -0.007 -0.005 0.002 | 0.011 0.011 -0.012 | 0.002 -0.006 0.046 | 0.002 0.007 0.042 |
| O3 | -0.012 0.012 0.011 | -0.014 -0.010 -0.009 | 0.010 -0.001 -0.009 | -0.010 0.018 0.018 | -0.062 0.104 0.061 |
| O4 | -0.018 0.023 0.017 | -0.017 -0.001 0.012 | 0.016 0.007 -0.008 | -0.111 -0.173 0.112 | -0.107 -0.169 0.119 |
| O5 | -0.016 -0.004 0.005 | -0.018 -0.018 0.011 | 0.007 0.013 -0.005 | 0.006 -0.005 0.001 | -0.027 0.066 -0.033 |
| O6 | -0.014 0.015 0.011 | -0.016 -0.014 0.000 | 0.011 0.008 -0.004 | -0.084 -0.125 -0.080 | -0.079 -0.121 -0.087 |
| O7 | -0.014 0.012 0.007 | -0.022 -0.030 -0.001 | 0.008 0.004 -0.004 | 0.137 -0.002 0.001 | 0.226 0.005 -0.001 |
| O8 | 0.000 0.002 0.015 | -0.005 -0.010 0.000 | 0.016 -0.006 -0.018 | 0.000 0.005 0.035 | -0.005 0.009 0.043 |
| O9 | -0.013 -0.003 0.020 | -0.026 -0.032 0.004 | 0.011 0.004 -0.012 | 0.002 0.011 0.005 | 0.177 -0.220 -0.166 |
| O10 | -0.024 0.022 0.014 | -0.012 -0.021 -0.005 | 0.015 -0.005 -0.016 | 0.090 0.115 -0.076 | 0.032 0.027 -0.021 |
| O11 | -0.010 0.009 0.014 | -0.023 -0.021 0.008 | 0.013 0.005 -0.011 | 0.022 -0.017 0.018 | 0.218 -0.278 0.207 |
| O12 | -0.016 0.024 0.003 | -0.005 -0.009 -0.001 | 0.003 0.022 -0.013 | 0.111 0.146 0.100 | 0.060 0.064 0.049 |
| O13 | -0.016 0.008 0.011 | -0.012 -0.017 0.024 | 0.011 0.014 -0.018 | 0.027 0.003 -0.003 | 0.022 0.000 0.001 |
| O14 | -0.024 0.010 0.015 | -0.004 -0.005 0.001 | 0.007 -0.004 -0.016 | -0.004 0.009 0.237 | -0.004 -0.002 -0.249 |
| O15 | -0.019 0.000 0.025 | 0.003 -0.004 -0.003 | 0.005 0.000 -0.002 | -0.085 0.132 0.086 | 0.046 -0.071 -0.051 |
| O16 | -0.014 0.003 0.013 | -0.007 -0.024 -0.008 | 0.000 0.010 -0.019 | 0.004 0.006 0.000 | 0.058 0.094 -0.061 |
| O17 | -0.005 0.031 0.039 | -0.017 -0.013 0.012 | 0.008 0.008 -0.006 | 0.014 -0.024 0.021 | -0.031 0.043 -0.029 |
| O18 | -0.016 0.012 0.019 | -0.011 -0.001 -0.011 | 0.008 0.007 -0.014 | 0.111 0.173 0.119 | -0.049 -0.076 -0.050 |
| O19 | -0.014 0.005 0.016 | -0.013 -0.023 -0.011 | 0.005 0.013 -0.014 | -0.024 -0.001 0.000 | -0.015 0.003 0.000 |
| O20 | -0.012 0.014 0.012 | -0.017 -0.017 0.006 | 0.023 0.013 -0.014 | 0.000 -0.002 0.199 | 0.001 0.001 -0.037 |
| O21 | -0.010 0.019 0.006 | -0.020 -0.019 -0.002 | 0.018 0.015 -0.015 | -0.007 0.012 0.013 | -0.015 0.025 0.015 |
| O22 | -0.014 0.013 0.024 | -0.011 -0.004 -0.002 | 0.011 0.010 -0.017 | -0.152 -0.211 0.156 | 0.050 0.069 -0.051 |
| O23 | -0.015 0.008 0.013 | -0.009 -0.016 0.001 | 0.010 0.006 -0.013 | 0.141 -0.201 0.150 | -0.059 0.082 -0.066 |
| O24 | -0.017 0.011 0.025 | -0.007 -0.026 0.007 | 0.021 0.006 -0.018 | -0.017 -0.023 -0.009 | -0.006 -0.008 -0.008 |
| O25 | 0.000 0.008 0.023 | 0.003 -0.013 -0.024 | 0.013 0.018 -0.016 | 0.055 0.004 0.000 | 0.043 -0.002 0.000 |
| O26 | -0.018 0.003 0.016 | 0.002 -0.001 0.002 | 0.006 0.007 -0.013 | -0.005 0.006 -0.315 | -0.002 -0.005 0.162 |
| O27 | 0.003 0.012 0.020 | 0.001 -0.015 0.012 | 0.025 0.023 -0.021 | 0.056 -0.086 -0.064 | 0.003 -0.006 -0.002 |
| O28 | -0.007 0.002 0.006 | -0.001 -0.009 0.009 | 0.016 0.006 -0.022 | 0.112 0.175 -0.121 | -0.041 -0.064 0.040 |
| O29 | -0.013 0.010 0.010 | 0.013 0.008 0.012 | 0.012 0.007 -0.021 | -0.073 0.115 -0.077 | 0.044 -0.069 0.046 |
| O30 | 0.000 0.002 0.011 | 0.010 -0.020 -0.001 | 0.014 0.009 -0.021 | -0.022 -0.031 -0.027 | 0.027 0.049 0.033 |
| O31 | 0.001 0.016 0.012 | 0.006 -0.014 0.004 | 0.017 0.012 -0.027 | -0.039 -0.002 0.000 | -0.023 0.002 0.001 |
| O32 | -0.013 0.012 0.015 | -0.025 -0.019 0.000 | 0.009 0.013 -0.009 | 0.002 -0.002 -0.207 | 0.002 0.004 0.011 |
| O33 | -0.006 0.017 0.017 | 0.001 -0.008 0.006 | 0.015 0.011 -0.012 | 0.091 -0.130 -0.099 | -0.085 0.115 0.088 |
| O34 | -0.004 0.009 0.011 | 0.000 -0.026 -0.003 | 0.002 0.011 -0.021 | 0.016 0.026 -0.026 | 0.025 0.034 -0.020 |
| O35 | 0.011 0.024 0.014 | -0.005 -0.011 0.002 | 0.011 0.028 -0.003 | -0.060 0.089 -0.068 | -0.062 0.087 -0.057 |
| O36 | -0.004 0.002 0.012 | -0.003 -0.014 0.003 | 0.013 0.007 -0.026 | -0.112 -0.152 -0.114 | 0.063 0.087 0.063 |
| K1 | -0.015 -0.023 0.067 | -0.014 0.112 -0.208 | 0.030 -0.067 0.091 | 0.000 -0.002 -0.001 | 0.000 0.000 0.001 |
| K2 | -0.098 -0.032 0.011 | 0.179 0.113 0.020 | -0.077 -0.057 -0.024 | 0.001 -0.002 -0.008 | 0.000 0.002 -0.001 |
| K3 | -0.014 -0.029 -0.046 | -0.015 0.110 0.189 | 0.020 -0.031 -0.109 | 0.000 0.001 0.000 | 0.000 0.002 -0.001 |
| K4 | -0.093 -0.042 0.032 | 0.196 0.121 -0.016 | -0.073 -0.043 -0.010 | 0.000 0.000 0.007 | -0.001 0.003 0.002 |
| Ag1 | -0.019 0.278 -0.213 | 0.040 0.029 0.089 | 0.091 -0.176 0.262 | -0.002 0.002 0.000 | -0.003 -0.002 0.000 |
| Ag2 | 0.332 -0.100 0.166 | -0.020 -0.029 0.048 | 0.030 0.279 0.086 | 0.000 0.000 0.000 | -0.002 -0.003 -0.001 |
| Sb1 | 0.000 0.015 0.033 | -0.027 -0.029 0.018 | -0.005 0.047 -0.043 | 0.037 0.025 0.024 | 0.044 -0.006 -0.012 |
| Sb2 | -0.032 0.028 0.043 | -0.039 -0.040 -0.003 | 0.048 0.021 -0.028 | 0.030 0.037 -0.035 | 0.042 -0.001 0.002 |
| Sb3 | -0.034 0.035 0.032 | -0.051 -0.051 0.006 | 0.029 0.041 -0.017 | 0.020 -0.005 -0.012 | 0.055 0.016 -0.014 |
| Sb4 | -0.034 0.020 0.044 | -0.063 -0.082 0.018 | 0.030 0.000 -0.025 | 0.020 0.005 -0.009 | 0.021 0.064 -0.014 |
| Sb5 | -0.038 0.017 0.041 | -0.040 -0.031 0.011 | 0.013 -0.010 -0.057 | -0.028 -0.032 -0.043 | -0.061 0.030 0.024 |
| Sb6 | -0.033 0.028 0.043 | -0.007 -0.023 -0.016 | 0.016 0.005 -0.029 | -0.001 -0.003 -0.002 | 0.004 -0.020 0.032 |
| Sb7 | -0.035 0.033 0.063 | -0.029 -0.033 -0.015 | 0.014 0.035 -0.048 | 0.005 0.008 -0.066 | -0.006 -0.012 0.040 |
| Sb8 | -0.053 0.028 0.044 | -0.036 -0.054 0.002 | 0.032 0.027 -0.020 | -0.007 0.015 -0.067 | 0.004 -0.014 0.034 |
| Sb9 | -0.043 0.024 0.031 | -0.002 -0.016 0.025 | 0.039 0.027 -0.045 | -0.006 0.024 0.010 | 0.000 -0.006 -0.017 |
| Sb10 | -0.006 0.019 0.051 | 0.009 -0.011 -0.006 | 0.047 0.011 -0.035 | -0.031 -0.024 0.045 | -0.058 0.031 -0.024 |
| Sb11 | -0.008 0.011 0.012 | 0.012 -0.060 0.010 | 0.042 0.021 -0.060 | -0.001 -0.003 0.071 | -0.010 -0.015 -0.027 |
| Sb12 | -0.006 0.059 0.033 | 0.000 -0.018 0.015 | 0.034 0.043 -0.039 | -0.004 0.001 0.074 | 0.006 -0.022 -0.020 |
| Hg1 | 0.034 -0.020 -0.161 | -0.149 -0.211 0.229 | -0.433 0.110 0.319 | -0.003 0.002 0.000 | -0.005 -0.004 0.000 |
| Hg2 | 0.405 -0.032 -0.367 | -0.042 0.015 -0.290 | 0.218 -0.270 -0.069 | 0.000 0.001 0.000 | 0.001 -0.005 -0.001 |
| Hg3 | -0.158 -0.297 0.021 | -0.271 -0.228 -0.054 | -0.253 0.121 -0.099 | 0.001 -0.002 0.001 | 0.002 0.000 0.000 |
| Hg4 | 0.293 -0.040 0.036 | 0.214 0.126 -0.067 | 0.152 0.087 -0.124 | 0.001 -0.001 0.000 | 0.002 0.000 0.000 |
| Tl1 | -0.217 0.047 -0.143 | 0.176 0.205 0.203 | 0.017 -0.301 0.048 | -0.001 0.000 -0.002 | 0.000 0.002 0.005 |
| Tl2 | -0.128 -0.090 0.105 | 0.202 0.376 -0.180 | -0.123 -0.032 0.179 | 0.000 0.001 0.002 | 0.000 0.002 -0.004 |

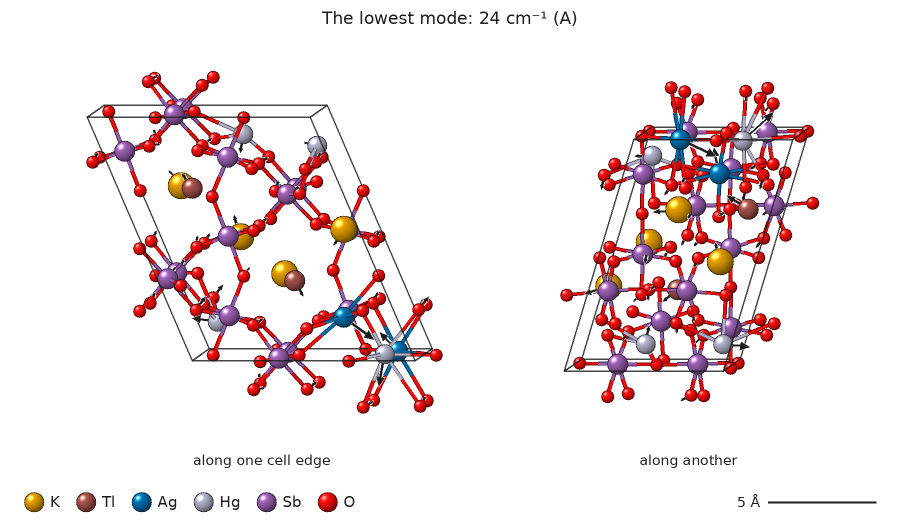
The lowest mode of ordering F1-1 (P1), at 24 cm⁻¹ (A). Its kinetic energy and motion: Hg 53%, Ag 27%. The arrows give the atoms' displacements, much enlarged and seen along two edges of the cell. Those under 15% of the largest are left out.

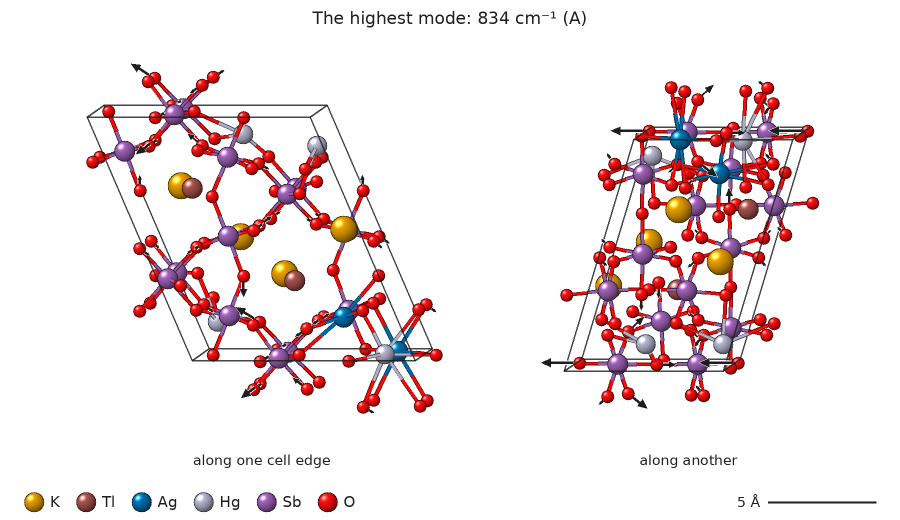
The highest mode of ordering F1-1 (P1), at 834 cm⁻¹ (A). Its kinetic energy and motion: O 97%; stretches Sb–O. The arrows give the atoms' displacements, much enlarged and seen along two edges of the cell. Those under 15% of the largest are left out.

#### Convergence and error bars

To test the settings, a mode was frozen in, by 0.03 Å for the atom that moves most, in both senses. The table has its normal coordinate Q in Å √amu, and the returned forces projected on it, in eV/(Å √amu). The frequency is 521.47 times the root of (F₋ − F₊)/2Q.

| Mode | k-mesh | Cutoff (eV) | Q | F₊ | F₋ | cm⁻¹ |
| --- | --- | --- | --- | --- | --- | --- |
| 24 cm⁻¹ (A) | 4×3×3 | 500 | 0.77682 | -0.001496 | 0.001880 | 24.31 |
| 24 cm⁻¹ (A) | 6×5×4 | 500 | 0.77682 | -0.001498 | 0.001879 | 24.31 |
| 24 cm⁻¹ (A) | 4×3×3 | 650 | 0.77682 | -0.001473 | 0.001888 | 24.25 |
| 834 cm⁻¹ (A) | 4×3×3 | 500 | 0.22614 | -0.579098 | 0.578573 | 834.29 |
| 834 cm⁻¹ (A) | 6×5×4 | 500 | 0.22614 | -0.579099 | 0.578572 | 834.29 |
| 834 cm⁻¹ (A) | 4×3×3 | 650 | 0.22614 | -0.578653 | 0.578010 | 833.93 |

So the mode at 24 cm⁻¹ (A) moves by 0.00 for the finer mesh, 0.06 for the higher cutoff, 0.07 for freezing the mode in place of single atoms and 0.09 for the noise in the force constants, which add in quadrature to ±0.2 cm⁻¹.

So the mode at 834 cm⁻¹ (A) moves by 0.00 for the finer mesh, 0.36 for the higher cutoff, 0.41 for freezing the mode in place of single atoms and 0.04 for the noise in the force constants, which add in quadrature to ±0.6 cm⁻¹.

The error bars are numerical, and rounded up. They leave out the functional's own error, which is usually the larger, and all effects of temperature.

#### Against the learned potential

The search for structures calculated the same modes in its learned interatomic potential, which is neither PET-MAD nor PET-OMat, and returned the frequencies in the last column.

| Place | DFT (cm⁻¹) | Potential (cm⁻¹) |
| --- | --- | --- |
| 1 | 24 | 19 |
| 2 | 30 | 29 |
| 3 | 33 | 31 |
| 4 | 34 | 35 |
| 5 | 38 | 39 |
| 6 | 39 | 40 |
| 7 | 40 | 42 |
| 8 | 42 | 43 |
| 9 | 46 | 46 |
| 10 | 48 | 48 |
| 11 | 48 | 49 |
| 12 | 51 | 53 |
| 13 | 54 | 55 |
| 14 | 59 | 61 |
| 15 | 62 | 62 |
| 16 | 67 | 70 |
| 17 | 68 | 72 |
| 18 | 76 | 76 |
| 19 | 78 | 79 |
| 20 | 81 | 83 |
| 21 | 84 | 84 |
| 22 | 86 | 86 |
| 23 | 93 | 95 |
| 24 | 96 | 99 |
| 25 | 99 | 102 |
| 26 | 102 | 107 |
| 27 | 105 | 109 |
| 28 | 110 | 113 |
| 29 | 115 | 119 |
| 30 | 118 | 121 |
| 31 | 124 | 127 |
| 32 | 127 | 131 |
| 33 | 129 | 132 |
| 34 | 130 | 133 |
| 35 | 137 | 141 |
| 36 | 138 | 142 |
| 37 | 140 | 143 |
| 38 | 142 | 146 |
| 39 | 143 | 146 |
| 40 | 144 | 149 |
| 41 | 148 | 152 |
| 42 | 150 | 154 |
| 43 | 154 | 158 |
| 44 | 160 | 164 |
| 45 | 160 | 165 |
| 46 | 165 | 170 |
| 47 | 169 | 173 |
| 48 | 171 | 176 |
| 49 | 174 | 179 |
| 50 | 177 | 182 |
| 51 | 183 | 187 |
| 52 | 184 | 189 |
| 53 | 185 | 190 |
| 54 | 187 | 193 |
| 55 | 188 | 193 |
| 56 | 191 | 195 |
| 57 | 192 | 198 |
| 58 | 194 | 200 |
| 59 | 197 | 203 |
| 60 | 199 | 204 |
| 61 | 201 | 206 |
| 62 | 207 | 211 |
| 63 | 209 | 214 |
| 64 | 213 | 218 |
| 65 | 214 | 219 |
| 66 | 216 | 220 |
| 67 | 216 | 221 |
| 68 | 220 | 225 |
| 69 | 223 | 228 |
| 70 | 224 | 229 |
| 71 | 229 | 235 |
| 72 | 233 | 238 |
| 73 | 238 | 244 |
| 74 | 241 | 248 |
| 75 | 242 | 249 |
| 76 | 245 | 252 |
| 77 | 249 | 255 |
| 78 | 252 | 258 |
| 79 | 253 | 259 |
| 80 | 254 | 260 |
| 81 | 264 | 271 |
| 82 | 267 | 275 |
| 83 | 269 | 276 |
| 84 | 271 | 278 |
| 85 | 274 | 282 |
| 86 | 276 | 284 |
| 87 | 279 | 286 |
| 88 | 281 | 289 |
| 89 | 284 | 291 |
| 90 | 286 | 294 |
| 91 | 287 | 295 |
| 92 | 289 | 296 |
| 93 | 296 | 305 |
| 94 | 301 | 308 |
| 95 | 305 | 314 |
| 96 | 310 | 319 |
| 97 | 311 | 322 |
| 98 | 318 | 327 |
| 99 | 324 | 333 |
| 100 | 330 | 339 |
| 101 | 334 | 345 |
| 102 | 335 | 350 |
| 103 | 344 | 353 |
| 104 | 347 | 358 |
| 105 | 351 | 364 |
| 106 | 353 | 368 |
| 107 | 355 | 371 |
| 108 | 383 | 393 |
| 109 | 389 | 398 |
| 110 | 395 | 405 |
| 111 | 397 | 406 |
| 112 | 398 | 408 |
| 113 | 400 | 410 |
| 114 | 403 | 414 |
| 115 | 406 | 418 |
| 116 | 409 | 419 |
| 117 | 410 | 420 |
| 118 | 412 | 424 |
| 119 | 414 | 424 |
| 120 | 418 | 428 |
| 121 | 419 | 429 |
| 122 | 419 | 431 |
| 123 | 421 | 433 |
| 124 | 425 | 440 |
| 125 | 430 | 442 |
| 126 | 432 | 444 |
| 127 | 437 | 450 |
| 128 | 439 | 452 |
| 129 | 444 | 456 |
| 130 | 447 | 458 |
| 131 | 452 | 463 |
| 132 | 461 | 478 |
| 133 | 466 | 479 |
| 134 | 478 | 498 |
| 135 | 482 | 500 |
| 136 | 486 | 502 |
| 137 | 488 | 506 |
| 138 | 489 | 507 |
| 139 | 493 | 511 |
| 140 | 496 | 514 |
| 141 | 502 | 523 |
| 142 | 568 | 581 |
| 143 | 575 | 591 |
| 144 | 584 | 599 |
| 145 | 589 | 604 |
| 146 | 592 | 609 |
| 147 | 613 | 633 |
| 148 | 622 | 643 |
| 149 | 635 | 654 |
| 150 | 637 | 659 |
| 151 | 659 | 682 |
| 152 | 667 | 690 |
| 153 | 668 | 691 |
| 154 | 672 | 696 |
| 155 | 676 | 699 |
| 156 | 679 | 703 |
| 157 | 683 | 706 |
| 158 | 686 | 710 |
| 159 | 689 | 713 |
| 160 | 700 | 724 |
| 161 | 701 | 725 |
| 162 | 711 | 737 |
| 163 | 722 | 748 |
| 164 | 731 | 756 |
| 165 | 737 | 766 |
| 166 | 744 | 770 |
| 167 | 776 | 804 |
| 168 | 779 | 805 |
| 169 | 794 | 821 |
| 170 | 801 | 828 |
| 171 | 802 | 830 |
| 172 | 809 | 837 |
| 173 | 812 | 840 |
| 174 | 816 | 843 |
| 175 | 826 | 854 |
| 176 | 832 | 860 |
| 177 | 834 | 863 |

Paired in order of frequency, the learned potential's 177 optical modes differ from DFT's by 13 cm⁻¹ in root mean square, and by 29 at most. Above 100 cm⁻¹ the potential is 2.8% higher at the median. Its lowest is 19 cm⁻¹ and its highest 863. Each method is on its own relaxed cell.

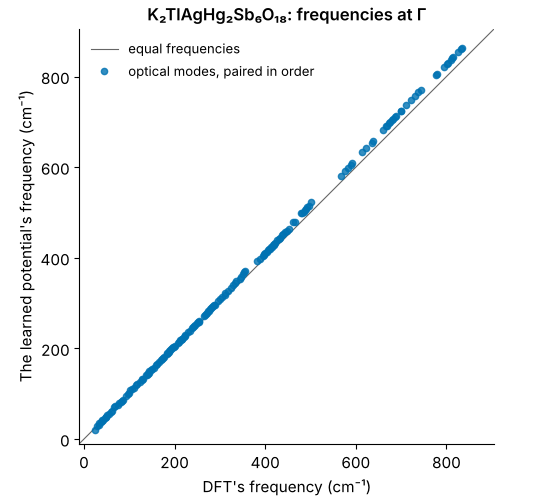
The optical frequencies at Γ of ordering F1-1 (P1), in the learned potential against DFT, paired in order of frequency and not by symmetry. An imaginary frequency is drawn as negative.

### Ordering F1-26 (Cc)

#### The relaxed cell

Frequencies are curvatures of the energy at its minimum, and a low one moves a lot with a small error in the structure. So the cell and the atoms were relaxed again with the settings that give the forces: r²SCAN+rVV10 in our DFT code, with projector-augmented waves up to 500 eV and a mesh of 4×3×3 k-points through Γ. All the runs here are without spin polarisation or spin–orbit coupling. Our DFT code's steps follow, between which the energy can also shift slightly as the basis follows the cell. The aim was forces under 0.004 eV/Å and stresses under 0.01 GPa.

| Step | Energy above the lowest (meV/atom) | Largest force component (eV/Å) | Pressure (GPa) |
| --- | --- | --- | --- |
| 1 | 0.194 | 0.0766 | -0.638 |
| 2 | 0.018 | 0.0383 | -0.035 |
| 3 | 0.009 | 0.0225 | 0.005 |
| 4 | 0.004 | 0.0083 | 0.009 |
| 5 | 0.003 | 0.0081 | 0.007 |
| 6 | 0.001 | 0.0069 | 0.005 |
| 7 | 0.000 | 0.0033 | 0.000 |
| 8 | 0.000 | 0.0032 | -0.001 |
| 9 | 0.024 | 0.0032 | 0.000 |

The volume went from 14.092 to 14.040 Å³ per atom. The total energy at rest is -3299.9606 eV per atom, which compares only with runs of the same build and settings. The space group is Cc and the point group m. The gap on this mesh is 1.56 eV. The primitive cell that it returned, averaged over that symmetry, has these vectors, as rows in Å. They fix the Cartesian axes x, y and z of every tensor below:

```
 7.3530  -0.0001   0.0002
 0.0002  10.3870   0.0006
 3.6579   5.1928  11.0301
```

The conventional cell, to whose axes a, b and c the modes' labels refer, is:

```
 -7.3157    0.0013  -22.0597
  0.0002   10.3870    0.0006
  7.3530   -0.0001    0.0002
```

| Atom | Fractional coordinates in the primitive cell |
| --- | --- |
| Hg1 | 0.43232 0.24053 0.11877 |
| Hg2 | 0.55115 0.36671 0.88024 |
| Hg3 | 0.93232 0.88998 0.11877 |
| Hg4 | 0.05115 0.00233 0.88024 |
| Ag1 | 0.23871 0.12731 0.00014 |
| Ag2 | 0.73871 0.12183 0.00014 |
| Sb1 | 0.06827 0.45690 0.83615 |
| Sb2 | 0.90340 0.29195 0.16693 |
| Sb3 | 0.23160 0.62564 0.00179 |
| Sb4 | 0.73160 0.62185 0.00179 |
| Sb5 | 0.40340 0.79040 0.16693 |
| Sb6 | 0.23941 0.62491 0.50146 |
| Sb7 | 0.57118 0.95489 0.33744 |
| Sb8 | 0.07118 0.95695 0.33744 |
| Sb9 | 0.73941 0.12291 0.50146 |
| Sb10 | 0.56827 0.95623 0.83615 |
| Sb11 | 0.90594 0.29042 0.66680 |
| Sb12 | 0.40594 0.29206 0.66680 |
| O1 | 0.98273 0.69248 0.99904 |
| O2 | 0.98319 0.29908 0.00125 |
| O3 | 0.71838 0.42950 0.13131 |
| O4 | 0.24425 0.56380 0.87154 |
| O5 | 0.85506 0.56794 0.86585 |
| O6 | 0.11777 0.43281 0.12912 |
| O7 | 0.48273 0.55776 0.99904 |
| O8 | 0.48319 0.94896 0.00125 |
| O9 | 0.74425 0.81394 0.87154 |
| O10 | 0.21838 0.68847 0.13131 |
| O11 | 0.61777 0.68735 0.12912 |
| O12 | 0.35506 0.81549 0.86585 |
| O13 | 0.32799 0.03768 0.32480 |
| O14 | 0.32519 0.63872 0.33449 |
| O15 | 0.06397 0.76950 0.46767 |
| O16 | 0.58073 0.89758 0.20500 |
| O17 | 0.19197 0.89816 0.20641 |
| O18 | 0.45349 0.76671 0.46598 |
| O19 | 0.82799 0.88681 0.32480 |
| O20 | 0.82519 0.27607 0.33449 |
| O21 | 0.08073 0.14670 0.20500 |
| O22 | 0.56397 0.01211 0.46767 |
| O23 | 0.95349 0.01659 0.46598 |
| O24 | 0.69197 0.14471 0.20641 |
| O25 | 0.65148 0.36237 0.67659 |
| O26 | 0.65754 0.97290 0.66879 |
| O27 | 0.39575 0.10272 0.79754 |
| O28 | 0.91459 0.23252 0.53737 |
| O29 | 0.53182 0.23635 0.53584 |
| O30 | 0.78320 0.10112 0.79848 |
| O31 | 0.15148 0.21032 0.67659 |
| O32 | 0.15754 0.60760 0.66879 |
| O33 | 0.41459 0.47939 0.53737 |
| O34 | 0.89575 0.34902 0.79754 |
| O35 | 0.28320 0.34968 0.79848 |
| O36 | 0.03182 0.47709 0.53584 |
| K1 | 0.75296 0.62134 0.48894 |
| K2 | 0.61974 0.48146 0.32774 |
| K3 | 0.11974 0.44008 0.32774 |
| K4 | 0.25296 0.13901 0.48894 |
| Tl1 | 0.04029 0.82604 0.69572 |
| Tl2 | 0.54029 0.72752 0.69572 |

#### Displaced cells and force constants

Each atom that symmetry doesn't relate to an earlier one was moved by 0.015 Å, in as many directions as its site's symmetry needs, and in both senses unless symmetry turns one into the other. That takes 180 cells, where there would be 360 without symmetry. Our DFT code returned these energies in eV (at zero smearing) and forces along x, y and z in eV/Å, with the shifts in Å:

```
at rest; energy -197997.637117
Hg1 0.00027 0.00010 -0.00009
Hg2 0.00059 -0.00045 -0.00065
Hg3 0.00027 -0.00010 -0.00009
Hg4 0.00059 0.00045 -0.00065
Ag1 0.00024 0.00010 -0.00057
Ag2 0.00024 -0.00010 -0.00057
Sb1 -0.00091 -0.00093 -0.00057
Sb2 -0.00296 0.00171 -0.00032
Sb3 -0.00028 0.00033 0.00123
Sb4 -0.00028 -0.00033 0.00123
Sb5 -0.00296 -0.00171 -0.00032
Sb6 -0.00038 0.00037 0.00100
Sb7 0.00050 0.00155 0.00214
Sb8 0.00050 -0.00155 0.00214
Sb9 -0.00038 -0.00037 0.00100
Sb10 -0.00091 0.00093 -0.00057
Sb11 0.00056 0.00026 0.00044
Sb12 0.00056 -0.00026 0.00044
O1 0.00004 -0.00011 -0.00124
O2 0.00000 -0.00012 0.00032
O3 0.00055 0.00022 0.00054
O4 -0.00065 0.00010 0.00055
O5 0.00044 0.00014 -0.00050
O6 0.00007 -0.00051 -0.00009
O7 0.00004 0.00011 -0.00124
O8 0.00000 0.00012 0.00032
O9 -0.00065 -0.00010 0.00055
O10 0.00055 -0.00022 0.00054
O11 0.00007 0.00051 -0.00009
O12 0.00044 -0.00014 -0.00050
O13 -0.00079 0.00026 -0.00067
O14 0.00006 0.00026 -0.00092
O15 0.00003 0.00037 -0.00057
O16 0.00100 0.00080 0.00010
O17 0.00114 0.00029 0.00018
O18 -0.00005 0.00001 -0.00054
O19 -0.00079 -0.00026 -0.00067
O20 0.00006 -0.00026 -0.00092
O21 0.00100 -0.00080 0.00010
O22 0.00003 -0.00037 -0.00057
O23 -0.00005 -0.00001 -0.00054
O24 0.00114 -0.00029 0.00018
O25 -0.00107 -0.00010 0.00029
O26 -0.00072 0.00002 -0.00040
O27 0.00050 -0.00073 0.00013
O28 -0.00013 -0.00033 -0.00004
O29 -0.00010 0.00001 -0.00006
O30 0.00103 0.00015 0.00048
O31 -0.00107 0.00010 0.00029
O32 -0.00072 -0.00002 -0.00040
O33 -0.00013 0.00033 -0.00004
O34 0.00050 0.00073 0.00013
O35 0.00103 -0.00015 0.00048
O36 -0.00010 -0.00001 -0.00006
K1 -0.00017 0.00024 0.00051
K2 -0.00011 0.00011 -0.00031
K3 -0.00011 -0.00011 -0.00031
K4 -0.00017 -0.00024 0.00051
Tl1 0.00129 0.00084 -0.00034
Tl2 0.00129 -0.00084 -0.00034

Hg1 moved by 0.01500 0.00000 0.00000; energy -197997.636717
Hg1 -0.05364 0.00081 -0.00311
Hg2 -0.01002 -0.00061 0.00014
Hg3 0.00298 -0.00006 -0.00014
Hg4 0.00146 0.00052 -0.00071
Ag1 0.00759 0.01322 0.01292
Ag2 0.00654 -0.01318 -0.01366
Sb1 0.00027 -0.00108 -0.00114
Sb2 0.05367 0.00214 -0.00025
Sb3 -0.00123 -0.00694 0.00796
Sb4 -0.00240 0.00820 -0.00718
Sb5 -0.00867 -0.00147 -0.00030
Sb6 -0.00103 0.00035 0.00108
Sb7 -0.00234 -0.01651 0.02343
Sb8 -0.00087 0.01556 -0.01829
Sb9 0.00354 -0.00033 0.00138
Sb10 -0.00140 0.00106 -0.00051
Sb11 0.00081 0.00096 0.00040
Sb12 0.00084 -0.00062 0.00084
O1 -0.00365 -0.00037 -0.00105
O2 -0.00526 0.00011 0.00097
O3 -0.00493 -0.00643 0.00433
O4 -0.00081 -0.00033 -0.00108
O5 0.00041 0.00069 0.00143
O6 -0.00629 0.00574 -0.00299
O7 0.00453 0.00022 -0.00122
O8 0.00106 -0.00002 0.00039
O9 -0.00065 -0.00011 0.00058
O10 0.00138 0.00074 0.00024
O11 0.00121 -0.00078 0.00017
O12 0.00035 -0.00017 -0.00049
O13 0.01249 -0.00008 -0.00035
O14 0.00102 0.00030 -0.00105
O15 0.00023 0.00042 -0.00043
O16 0.00290 0.00465 0.00009
O17 0.00278 -0.00355 0.00025
O18 0.00025 -0.00006 -0.00070
O19 -0.00838 -0.00009 -0.00075
O20 -0.00523 -0.00029 -0.00114
O21 0.00201 -0.00220 -0.00730
O22 -0.00061 -0.00076 -0.00429
O23 -0.00071 0.00052 0.00297
O24 0.00599 0.00078 0.00904
O25 -0.00159 -0.00019 0.00014
O26 -0.00107 0.00002 -0.00046
O27 0.00052 -0.00095 -0.00021
O28 -0.00036 -0.00019 0.00019
O29 -0.00024 -0.00028 -0.00050
O30 0.00109 0.00021 0.00078
O31 -0.00081 0.00004 0.00025
O32 -0.00074 -0.00001 -0.00044
O33 0.00000 0.00020 -0.00012
O34 0.00314 0.00014 -0.00120
O35 0.00313 0.00044 0.00166
O36 0.00001 0.00016 -0.00011
K1 -0.00002 0.00025 0.00055
K2 0.00009 0.00110 0.00073
K3 -0.00044 -0.00164 -0.00172
K4 -0.00142 -0.00024 0.00063
Tl1 0.00129 0.00106 -0.00067
Tl2 0.00122 -0.00105 0.00002

Hg1 moved by -0.01500 0.00000 0.00000; energy -197997.636710
Hg1 0.05397 0.00103 0.00093
Hg2 0.01120 -0.00034 -0.00055
Hg3 -0.00245 -0.00016 -0.00007
Hg4 -0.00027 0.00040 -0.00064
Ag1 -0.00735 -0.01354 -0.01455
Ag2 -0.00588 0.01249 0.01208
Sb1 -0.00209 -0.00083 -0.00022
Sb2 -0.05954 0.00173 -0.00041
Sb3 0.00081 0.00768 -0.00569
Sb4 0.00169 -0.00878 0.00945
Sb5 0.00275 -0.00193 -0.00035
Sb6 0.00028 0.00039 0.00097
Sb7 0.00288 0.01931 -0.01871
Sb8 0.00232 -0.01895 0.02301
Sb9 -0.00430 -0.00038 0.00081
Sb10 -0.00042 0.00083 -0.00064
Sb11 0.00027 -0.00036 0.00054
Sb12 0.00031 0.00019 0.00009
O1 0.00372 0.00013 -0.00140
O2 0.00526 -0.00033 -0.00009
O3 0.00619 0.00680 -0.00315
O4 -0.00054 0.00056 0.00223
O5 0.00052 -0.00037 -0.00238
O6 0.00634 -0.00689 0.00290
O7 -0.00447 0.00004 -0.00124
O8 -0.00106 0.00024 0.00029
O9 -0.00064 -0.00010 0.00052
O10 -0.00032 -0.00121 0.00084
O11 -0.00103 0.00178 -0.00034
O12 0.00051 -0.00010 -0.00050
O13 -0.01407 0.00038 -0.00075
O14 -0.00090 0.00022 -0.00084
O15 -0.00021 0.00031 -0.00071
O16 -0.00082 -0.00302 0.00010
O17 -0.00056 0.00418 0.00011
O18 -0.00031 0.00006 -0.00039
O19 0.00680 -0.00032 -0.00064
O20 0.00536 -0.00028 -0.00085
O21 -0.00118 0.00047 0.00809
O22 0.00072 0.00004 0.00306
O23 0.00057 -0.00051 -0.00413
O24 -0.00238 -0.00154 -0.00798
O25 -0.00055 -0.00009 0.00034
O26 -0.00035 0.00003 -0.00036
O27 0.00046 -0.00054 0.00047
O28 0.00008 -0.00050 -0.00033
O29 0.00006 0.00025 0.00034
O30 0.00099 0.00005 0.00020
O31 -0.00134 0.00013 0.00032
O32 -0.00069 -0.00001 -0.00039
O33 -0.00027 0.00046 0.00000
O34 -0.00203 0.00131 0.00143
O35 -0.00118 -0.00075 -0.00072
O36 -0.00019 -0.00018 -0.00004
K1 -0.00032 0.00022 0.00049
K2 -0.00033 -0.00084 -0.00133
K3 0.00024 0.00143 0.00112
K4 0.00108 -0.00026 0.00037
Tl1 0.00131 0.00060 -0.00001
Tl2 0.00137 -0.00066 -0.00069

Hg1 moved by 0.00000 0.01500 0.00000; energy -197997.636853
Hg1 0.00014 -0.03526 0.00101
Hg2 0.00052 -0.00785 -0.00508
Hg3 0.00022 0.00196 0.00101
Hg4 0.00055 0.00153 -0.00016
Ag1 0.00882 0.00681 0.00844
Ag2 -0.00780 0.00684 0.00833
Sb1 -0.00082 -0.00361 -0.00323
Sb2 -0.00150 -0.02155 0.00936
Sb3 -0.00618 0.01140 -0.00599
Sb4 0.00569 0.01236 -0.00760
Sb5 -0.00297 0.00957 0.00299
Sb6 -0.00037 0.00399 -0.00087
Sb7 -0.01514 0.00864 -0.00752
Sb8 0.01616 0.00499 -0.00706
Sb9 -0.00045 -0.00427 0.00122
Sb10 -0.00092 0.00411 -0.00154
Sb11 0.00102 -0.00046 0.00045
Sb12 0.00008 -0.00097 0.00042
O1 -0.00033 -0.00345 0.00094
O2 -0.00026 0.00372 0.00058
O3 -0.00524 0.00091 0.00202
O4 -0.00005 0.00201 0.00391
O5 -0.00035 0.00199 0.00292
O6 0.00473 0.00000 0.00071
O7 0.00025 0.00180 0.00424
O8 0.00003 0.00050 -0.00083
O9 -0.00119 -0.00280 0.00269
O10 0.00013 -0.00479 -0.00112
O11 0.00065 -0.00437 -0.00183
O12 0.00070 -0.00267 0.00156
O13 -0.00084 0.00149 0.00276
O14 0.00004 -0.00202 -0.00158
O15 -0.00013 -0.00226 0.00163
O16 0.00240 -0.00326 -0.00200
O17 -0.00032 -0.00371 -0.00191
O18 0.00023 -0.00262 0.00167
O19 -0.00074 -0.00050 -0.00043
O20 0.00003 0.00319 -0.00413
O21 0.00286 0.00538 -0.00736
O22 0.00215 0.00180 0.00131
O23 -0.00209 0.00223 0.00135
O24 -0.00071 0.00617 -0.00766
O25 -0.00106 0.00010 0.00121
O26 -0.00071 0.00012 0.00135
O27 0.00088 -0.00076 -0.00013
O28 -0.00024 0.00010 -0.00048
O29 0.00007 0.00039 -0.00045
O30 0.00062 0.00013 0.00025
O31 -0.00109 0.00046 0.00011
O32 -0.00074 -0.00010 0.00188
O33 0.00001 -0.00028 0.00010
O34 0.00051 0.00086 0.00090
O35 0.00097 0.00001 0.00129
O36 -0.00021 -0.00066 0.00003
K1 -0.00015 0.00087 0.00025
K2 0.00009 0.00154 0.00162
K3 -0.00074 0.00168 0.00259
K4 -0.00019 -0.00191 0.00056
Tl1 0.00152 0.00120 -0.00213
Tl2 0.00140 -0.00071 -0.00254

Hg1 moved by 0.00000 -0.01500 0.00000; energy -197997.636847
Hg1 0.00037 0.03603 -0.00146
Hg2 0.00067 0.00674 0.00431
Hg3 0.00032 -0.00213 -0.00118
Hg4 0.00063 -0.00060 -0.00116
Ag1 -0.00875 -0.00678 -0.00989
Ag2 0.00868 -0.00726 -0.00979
Sb1 -0.00100 0.00161 0.00204
Sb2 -0.00440 0.02449 -0.00983
Sb3 0.00537 -0.01057 0.00833
Sb4 -0.00599 -0.01280 0.00990
Sb5 -0.00295 -0.01297 -0.00359
Sb6 -0.00038 -0.00324 0.00291
Sb7 0.01622 -0.00538 0.01189
Sb8 -0.01523 -0.00792 0.01143
Sb9 -0.00031 0.00351 0.00077
Sb10 -0.00090 -0.00216 0.00034
Sb11 0.00004 0.00101 0.00044
Sb12 0.00109 0.00050 0.00047
O1 0.00041 0.00321 -0.00340
O2 0.00025 -0.00387 0.00006
O3 0.00630 -0.00033 -0.00095
O4 -0.00123 -0.00175 -0.00275
O5 0.00118 -0.00165 -0.00385
O6 -0.00454 -0.00091 -0.00092
O7 -0.00018 -0.00151 -0.00669
O8 -0.00003 -0.00035 0.00150
O9 -0.00013 0.00253 -0.00153
O10 0.00096 0.00427 0.00217
O11 -0.00051 0.00533 0.00161
O12 0.00018 0.00233 -0.00250
O13 -0.00074 -0.00122 -0.00385
O14 0.00009 0.00252 -0.00033
O15 0.00019 0.00298 -0.00277
O16 -0.00044 0.00481 0.00217
O17 0.00265 0.00425 0.00226
O18 -0.00033 0.00260 -0.00274
O19 -0.00084 -0.00008 -0.00091
O20 0.00010 -0.00364 0.00224
O21 -0.00091 -0.00694 0.00756
O22 -0.00207 -0.00253 -0.00241
O23 0.00197 -0.00222 -0.00239
O24 0.00305 -0.00671 0.00803
O25 -0.00108 -0.00038 -0.00073
O26 -0.00072 -0.00009 -0.00211
O27 0.00011 -0.00074 0.00040
O28 -0.00002 -0.00075 0.00038
O29 -0.00027 -0.00038 0.00032
O30 0.00145 0.00013 0.00073
O31 -0.00106 -0.00026 0.00048
O32 -0.00069 0.00008 -0.00266
O33 -0.00029 0.00094 -0.00021
O34 0.00055 0.00060 -0.00066
O35 0.00103 -0.00031 -0.00035
O36 0.00002 0.00064 -0.00017
K1 -0.00019 -0.00038 0.00078
K2 -0.00030 -0.00130 -0.00220
K3 0.00051 -0.00190 -0.00316
K4 -0.00015 0.00141 0.00044
Tl1 0.00108 0.00048 0.00141
Tl2 0.00119 -0.00097 0.00181

Hg1 moved by 0.00431 0.00612 0.01300; energy -197997.636101
Hg1 -0.01728 -0.01267 -0.14363
Hg2 -0.00263 -0.00490 0.10008
Hg3 0.00100 -0.00021 -0.00228
Hg4 0.00087 0.00144 -0.00080
Ag1 0.01490 0.01520 0.00660
Ag2 -0.00974 0.00765 -0.00108
Sb1 -0.00061 -0.00378 -0.00118
Sb2 0.01451 0.00373 -0.00685
Sb3 0.00206 -0.00089 -0.00235
Sb4 -0.00367 0.00324 -0.00739
Sb5 -0.00469 -0.00199 -0.00376
Sb6 -0.00041 -0.00350 0.00472
Sb7 0.01410 -0.01622 0.01282
Sb8 -0.01431 -0.00858 0.00038
Sb9 0.00076 0.00293 0.00669
Sb10 -0.00117 0.00318 0.00020
Sb11 -0.00220 0.00354 0.00520
Sb12 0.00341 0.00272 0.00533
O1 -0.00122 -0.00127 0.00025
O2 -0.00160 0.00080 0.00593
O3 -0.00131 -0.00248 0.00668
O4 -0.00157 0.00184 0.00098
O5 0.00173 0.00253 0.00096
O6 -0.00178 0.00036 0.00335
O7 0.00131 0.00332 0.00096
O8 0.00032 -0.00008 0.00216
O9 -0.00022 -0.00018 0.00033
O10 0.00052 -0.00021 0.00173
O11 0.00080 -0.00024 0.00112
O12 0.00022 -0.00001 -0.00048
O13 0.00301 0.00330 0.01368
O14 0.00029 0.00046 -0.00108
O15 0.00068 0.00360 -0.00300
O16 0.00082 0.00536 0.00363
O17 0.00237 0.00265 0.00379
O18 -0.00082 0.00308 -0.00318
O19 -0.00301 0.00157 -0.00051
O20 -0.00151 -0.00103 -0.00255
O21 -0.00402 -0.00272 0.00421
O22 -0.00242 -0.00114 -0.00439
O23 0.00187 -0.00070 -0.00222
O24 0.00923 -0.00192 0.00945
O25 -0.00120 -0.00441 -0.00614
O26 -0.00059 0.00029 -0.00295
O27 0.00015 -0.00229 -0.00044
O28 -0.00006 -0.00222 -0.00241
O29 -0.00031 -0.00210 -0.00260
O30 0.00140 -0.00134 0.00008
O31 -0.00098 -0.00098 -0.00108
O32 -0.00083 0.00096 -0.00299
O33 -0.00068 0.00120 -0.00197
O34 0.00405 -0.00003 -0.00117
O35 -0.00116 -0.00050 -0.00010
O36 0.00052 0.00090 -0.00203
K1 -0.00017 -0.00033 0.00150
K2 0.00024 0.00165 0.00068
K3 -0.00078 0.00165 0.00048
K4 -0.00054 0.00156 0.00460
Tl1 0.00121 0.00040 0.00106
Tl2 0.00117 -0.00219 0.00099

Hg1 moved by -0.00431 -0.00612 -0.01300; energy -197997.636074
Hg1 0.01721 0.01430 0.14903
Hg2 0.00421 0.00461 -0.10680
Hg3 -0.00046 -0.00001 0.00210
Hg4 0.00031 -0.00053 -0.00054
Ag1 -0.01534 -0.01582 -0.00820
Ag2 0.01055 -0.00807 -0.00014
Sb1 -0.00121 0.00186 -0.00005
Sb2 -0.02021 -0.00028 0.00619
Sb3 -0.00261 0.00151 0.00481
Sb4 0.00307 -0.00389 0.00977
Sb5 -0.00124 -0.00148 0.00314
Sb6 -0.00034 0.00420 -0.00267
Sb7 -0.01302 0.01911 -0.00837
Sb8 0.01526 0.00548 0.00390
Sb9 -0.00150 -0.00362 -0.00463
Sb10 -0.00064 -0.00131 -0.00139
Sb11 0.00328 -0.00296 -0.00430
Sb12 -0.00227 -0.00317 -0.00443
O1 0.00128 0.00106 -0.00273
O2 0.00157 -0.00104 -0.00524
O3 0.00243 0.00293 -0.00557
O4 0.00025 -0.00161 0.00013
O5 -0.00083 -0.00222 -0.00194
O6 0.00189 -0.00138 -0.00356
O7 -0.00123 -0.00316 -0.00343
O8 -0.00032 0.00032 -0.00149
O9 -0.00109 -0.00002 0.00078
O10 0.00058 -0.00022 -0.00065
O11 -0.00065 0.00127 -0.00130
O12 0.00066 -0.00026 -0.00051
O13 -0.00457 -0.00326 -0.01425
O14 -0.00016 0.00007 -0.00079
O15 -0.00062 -0.00284 0.00183
O16 0.00117 -0.00373 -0.00346
O17 -0.00006 -0.00204 -0.00343
O18 0.00073 -0.00306 0.00208
O19 0.00142 -0.00208 -0.00083
O20 0.00161 0.00050 0.00069
O21 0.00626 0.00109 -0.00424
O22 0.00247 0.00040 0.00321
O23 -0.00197 0.00069 0.00113
O24 -0.00654 0.00110 -0.00910
O25 -0.00095 0.00415 0.00662
O26 -0.00084 -0.00025 0.00214
O27 0.00085 0.00080 0.00072
O28 -0.00021 0.00154 0.00230
O29 0.00011 0.00208 0.00246
O30 0.00066 0.00160 0.00090
O31 -0.00116 0.00116 0.00166
O32 -0.00060 -0.00098 0.00216
O33 0.00041 -0.00054 0.00186
O34 -0.00298 0.00146 0.00139
O35 0.00311 0.00018 0.00102
O36 -0.00071 -0.00092 0.00189
K1 -0.00017 0.00081 -0.00047
K2 -0.00046 -0.00141 -0.00129
K3 0.00056 -0.00188 -0.00111
K4 0.00019 -0.00202 -0.00354
Tl1 0.00138 0.00127 -0.00174
Tl2 0.00142 0.00050 -0.00167

Hg2 moved by 0.01500 0.00000 0.00000; energy -197997.636725
Hg1 -0.01035 0.00004 -0.00090
Hg2 -0.05291 0.00110 0.00179
Hg3 0.00113 -0.00006 -0.00002
Hg4 0.00301 0.00052 -0.00055
Ag1 0.00528 0.01099 -0.01209
Ag2 0.00443 -0.01103 0.01069
Sb1 0.05607 -0.00032 -0.00033
Sb2 -0.00183 0.00169 0.00028
Sb3 -0.00096 -0.00672 -0.00533
Sb4 -0.00229 0.00788 0.00908
Sb5 -0.00332 -0.00163 -0.00038
Sb6 0.00335 0.00043 0.00048
Sb7 0.00087 0.00222 0.00218
Sb8 0.00068 -0.00197 0.00212
Sb9 -0.00092 -0.00067 0.00149
Sb10 -0.00626 0.00072 -0.00112
Sb11 -0.00217 -0.01833 -0.02083
Sb12 -0.00092 0.01700 0.02059
O1 -0.00347 -0.00039 -0.00144
O2 -0.00526 0.00003 -0.00036
O3 0.00061 0.00084 -0.00125
O4 -0.00569 0.00642 0.00192
O5 -0.00516 -0.00732 -0.00288
O6 -0.00023 -0.00099 0.00142
O7 0.00455 0.00014 -0.00123
O8 0.00097 0.00006 0.00030
O9 0.00047 -0.00124 0.00051
O10 0.00043 -0.00024 0.00057
O11 0.00010 0.00055 -0.00010
O12 0.00110 0.00087 -0.00013
O13 -0.00132 0.00023 -0.00058
O14 -0.00030 0.00022 -0.00088
O15 0.00005 0.00002 -0.00030
O16 0.00102 0.00084 -0.00014
O17 0.00114 0.00016 0.00042
O18 -0.00030 0.00017 -0.00063
O19 -0.00051 -0.00031 -0.00072
O20 0.00008 -0.00022 -0.00093
O21 0.00321 -0.00033 -0.00122
O22 -0.00006 -0.00021 -0.00059
O23 0.00019 -0.00007 -0.00071
O24 0.00377 -0.00067 0.00144
O25 0.01201 -0.00028 0.00008
O26 0.00020 0.00119 -0.00035
O27 0.00210 -0.00437 0.00010
O28 0.00028 -0.00026 0.00008
O29 -0.00001 0.00019 -0.00018
O30 0.00311 0.00416 0.00053
O31 -0.00846 0.00020 0.00038
O32 -0.00566 0.00007 -0.00010
O33 -0.00085 0.00080 -0.00340
O34 0.00659 0.00162 -0.00891
O35 0.00331 -0.00120 0.00804
O36 -0.00074 -0.00038 0.00361
K1 -0.00108 0.00034 0.00036
K2 -0.00016 0.00022 -0.00011
K3 -0.00015 -0.00023 -0.00053
K4 -0.00006 -0.00022 0.00044
Tl1 0.00213 0.00205 -0.00199
Tl2 -0.00085 -0.00432 0.00233

Hg2 moved by -0.01500 0.00000 0.00000; energy -197997.636708
Hg1 0.01088 0.00018 -0.00014
Hg2 0.05388 -0.00055 -0.00098
Hg3 -0.00060 -0.00014 -0.00012
Hg4 -0.00182 0.00038 -0.00072
Ag1 -0.00495 -0.01120 0.01135
Ag2 -0.00384 0.01044 -0.01146
Sb1 -0.05784 -0.00109 -0.00079
Sb2 -0.00409 0.00168 -0.00069
Sb3 0.00055 0.00747 0.00796
Sb4 0.00158 -0.00846 -0.00644
Sb5 -0.00260 -0.00175 -0.00025
Sb6 -0.00410 0.00034 0.00136
Sb7 0.00009 0.00096 0.00205
Sb8 0.00035 -0.00104 0.00210
Sb9 0.00016 -0.00006 0.00048
Sb10 0.00443 0.00114 -0.00001
Sb11 0.00284 0.01854 0.02128
Sb12 0.00248 -0.01782 -0.02014
O1 0.00355 0.00015 -0.00110
O2 0.00526 -0.00025 0.00077
O3 0.00054 -0.00037 0.00227
O4 0.00427 -0.00634 -0.00091
O5 0.00617 0.00751 0.00178
O6 0.00033 -0.00001 -0.00166
O7 -0.00449 0.00012 -0.00128
O8 -0.00097 0.00015 0.00030
O9 -0.00175 0.00101 0.00057
O10 0.00064 -0.00020 0.00050
O11 0.00006 0.00048 -0.00009
O12 -0.00026 -0.00116 -0.00087
O13 -0.00026 0.00022 -0.00064
O14 0.00042 0.00028 -0.00094
O15 0.00003 0.00069 -0.00080
O16 0.00099 0.00072 0.00032
O17 0.00114 0.00040 -0.00007
O18 0.00018 -0.00020 -0.00042
O19 -0.00107 -0.00024 -0.00062
O20 0.00005 -0.00027 -0.00089
O21 -0.00132 -0.00128 0.00145
O22 0.00013 -0.00053 -0.00054
O23 -0.00029 0.00006 -0.00034
O24 -0.00136 0.00008 -0.00104
O25 -0.01415 -0.00015 0.00029
O26 -0.00162 -0.00112 -0.00041
O27 -0.00118 0.00296 0.00017
O28 -0.00050 -0.00040 -0.00016
O29 -0.00023 -0.00020 0.00006
O30 -0.00098 -0.00382 0.00044
O31 0.00631 0.00011 0.00026
O32 0.00422 -0.00020 -0.00057
O33 0.00054 -0.00014 0.00339
O34 -0.00423 -0.00038 0.00849
O35 -0.00246 0.00073 -0.00767
O36 0.00058 0.00037 -0.00366
K1 0.00073 0.00013 0.00066
K2 -0.00006 0.00000 -0.00052
K3 -0.00007 -0.00001 -0.00010
K4 -0.00028 -0.00027 0.00055
Tl1 0.00045 -0.00032 0.00127
Tl2 0.00349 0.00266 -0.00306

Hg2 moved by 0.00000 0.01500 0.00000; energy -197997.636871
Hg1 0.00013 -0.00726 -0.00237
Hg2 0.00142 -0.03233 -0.00277
Hg3 0.00021 0.00098 -0.00069
Hg4 0.00052 0.00312 -0.00160
Ag1 0.00681 0.00604 -0.00830
Ag2 -0.00591 0.00606 -0.00825
Sb1 0.00005 -0.02475 -0.00876
Sb2 -0.00288 -0.00188 0.00165
Sb3 -0.00849 0.01000 0.00790
Sb4 0.00802 0.01082 0.00912
Sb5 -0.00297 0.00209 0.00087
Sb6 -0.00095 -0.00493 0.00145
Sb7 0.00052 0.00130 0.00041
Sb8 0.00050 -0.00192 0.00112
Sb9 -0.00008 0.00510 0.00117
Sb10 -0.00065 0.01341 -0.00215
Sb11 -0.01593 0.00949 0.01064
Sb12 0.01703 0.00848 0.01048
O1 -0.00018 -0.00298 -0.00295
O2 -0.00012 0.00372 0.00096
O3 -0.00035 0.00292 -0.00255
O4 0.00210 0.00154 0.00113
O5 -0.00485 0.00056 -0.00034
O6 0.00128 0.00195 -0.00310
O7 0.00029 0.00181 -0.00540
O8 -0.00002 -0.00019 0.00147
O9 -0.00066 -0.00479 0.00205
O10 0.00104 -0.00325 -0.00158
O11 -0.00041 -0.00250 -0.00220
O12 0.00047 -0.00513 0.00023
O13 -0.00062 -0.00034 -0.00045
O14 0.00013 0.00048 -0.00279
O15 0.00011 0.00090 -0.00004
O16 0.00062 0.00057 0.00053
O17 0.00149 0.00000 0.00048
O18 0.00074 0.00081 0.00092
O19 -0.00093 0.00014 -0.00010
O20 0.00000 -0.00046 -0.00295
O21 0.00054 -0.00079 -0.00006
O22 0.00019 -0.00147 0.00044
O23 -0.00016 -0.00058 0.00000
O24 0.00154 -0.00028 0.00014
O25 -0.00105 -0.00064 -0.00360
O26 -0.00145 -0.00530 0.00026
O27 -0.00043 -0.00564 0.00236
O28 -0.00008 -0.00389 -0.00230
O29 -0.00015 -0.00359 -0.00244
O30 0.00190 -0.00481 0.00260
O31 -0.00104 -0.00080 -0.00009
O32 -0.00036 0.00379 0.00195
O33 -0.00243 0.00291 -0.00228
O34 -0.00205 0.00698 0.00821
O35 0.00319 0.00573 0.00815
O36 0.00219 0.00242 -0.00229
K1 -0.00002 -0.00180 0.00111
K2 0.00002 0.00020 0.00095
K3 -0.00020 -0.00008 0.00091
K4 -0.00018 0.00050 0.00065
Tl1 0.00176 0.00271 -0.00285
Tl2 0.00082 0.00488 -0.00502

Hg2 moved by 0.00000 -0.01500 0.00000; energy -197997.636883
Hg1 0.00040 0.00734 0.00160
Hg2 -0.00022 0.03181 0.00190
Hg3 0.00033 -0.00116 0.00053
Hg4 0.00066 -0.00218 0.00028
Ag1 -0.00665 -0.00598 0.00742
Ag2 0.00671 -0.00644 0.00737
Sb1 -0.00186 0.02243 0.00751
Sb2 -0.00304 0.00513 -0.00223
Sb3 0.00765 -0.00919 -0.00533
Sb4 -0.00829 -0.01128 -0.00652
Sb5 -0.00294 -0.00540 -0.00145
Sb6 0.00019 0.00561 0.00057
Sb7 0.00042 0.00185 0.00382
Sb8 0.00055 -0.00111 0.00313
Sb9 -0.00066 -0.00579 0.00078
Sb10 -0.00117 -0.01151 0.00102
Sb11 0.01714 -0.00883 -0.00985
Sb12 -0.01601 -0.00886 -0.00968
O1 0.00025 0.00274 0.00045
O2 0.00012 -0.00387 -0.00031
O3 0.00140 -0.00240 0.00355
O4 -0.00341 -0.00121 0.00000
O5 0.00571 -0.00014 -0.00064
O6 -0.00109 -0.00291 0.00286
O7 -0.00022 -0.00147 0.00293
O8 0.00001 0.00034 -0.00085
O9 -0.00066 0.00451 -0.00092
O10 0.00006 0.00274 0.00260
O11 0.00054 0.00346 0.00196
O12 0.00042 0.00478 -0.00121
O13 -0.00096 0.00079 -0.00077
O14 0.00000 0.00003 0.00091
O15 -0.00005 -0.00015 -0.00109
O16 0.00138 0.00098 -0.00035
O17 0.00079 0.00055 -0.00012
O18 -0.00082 -0.00080 -0.00196
O19 -0.00065 -0.00067 -0.00123
O20 0.00013 -0.00003 0.00110
O21 0.00139 -0.00080 0.00029
O22 -0.00011 0.00073 -0.00155
O23 0.00005 0.00058 -0.00104
O24 0.00082 -0.00031 0.00027
O25 -0.00110 0.00017 0.00393
O26 0.00001 0.00529 -0.00102
O27 0.00147 0.00413 -0.00208
O28 -0.00018 0.00321 0.00220
O29 -0.00004 0.00357 0.00231
O30 0.00011 0.00505 -0.00162
O31 -0.00111 0.00094 0.00066
O32 -0.00107 -0.00377 -0.00273
O33 0.00215 -0.00223 0.00215
O34 0.00313 -0.00549 -0.00799
O35 -0.00120 -0.00600 -0.00722
O36 -0.00237 -0.00242 0.00213
K1 -0.00032 0.00227 -0.00008
K2 -0.00024 0.00003 -0.00155
K3 -0.00002 -0.00016 -0.00152
K4 -0.00016 -0.00098 0.00036
Tl1 0.00085 -0.00102 0.00213
Tl2 0.00175 -0.00647 0.00422

Hg2 moved by 0.00431 0.00612 0.01300; energy -197997.636121
Hg1 -0.00275 -0.00734 0.10686
Hg2 -0.01255 -0.01427 -0.14202
Hg3 0.00046 -0.00008 -0.00064
Hg4 0.00132 0.00238 -0.00382
Ag1 -0.00329 -0.00184 -0.00845
Ag2 0.00597 -0.00808 -0.00202
Sb1 0.01515 -0.02155 -0.01466
Sb2 -0.00242 0.00160 0.00176
Sb3 -0.00908 0.00714 -0.00148
Sb4 0.00818 0.01171 0.00323
Sb5 -0.00308 -0.00111 0.00204
Sb6 0.00051 -0.00719 0.00603
Sb7 0.00401 -0.00208 0.00711
Sb8 -0.00281 -0.00553 0.00711
Sb9 -0.00063 0.00713 0.00700
Sb10 -0.00250 0.00996 -0.00724
Sb11 -0.02698 0.01371 0.00557
Sb12 0.02689 0.02248 0.01686
O1 -0.00110 -0.00179 -0.00112
O2 -0.00162 0.00222 0.00608
O3 -0.00157 0.00033 -0.00137
O4 0.00129 0.00297 0.00531
O5 -0.00564 -0.00094 0.00341
O6 0.00208 -0.00072 -0.00107
O7 0.00175 -0.00199 -0.00265
O8 0.00032 0.00070 0.00342
O9 -0.00040 -0.00400 0.00359
O10 0.00107 -0.00281 -0.00123
O11 -0.00044 -0.00209 -0.00199
O12 0.00041 -0.00292 0.00307
O13 -0.00094 0.00476 -0.00826
O14 -0.00006 0.00099 -0.00525
O15 0.00017 0.00286 -0.00253
O16 0.00031 0.00241 -0.00037
O17 0.00182 0.00185 -0.00011
O18 -0.00008 0.00255 -0.00246
O19 -0.00073 0.00124 -0.00185
O20 0.00006 -0.00146 -0.00603
O21 0.00453 -0.00001 -0.00200
O22 -0.00075 -0.00188 -0.00275
O23 0.00087 -0.00161 -0.00267
O24 -0.00104 0.00030 -0.00121
O25 0.00253 -0.00256 0.01045
O26 -0.00026 -0.00120 -0.00006
O27 -0.00093 -0.00845 0.00562
O28 0.00086 -0.00591 -0.00425
O29 -0.00092 -0.00568 -0.00443
O30 0.00342 -0.00548 0.00603
O31 -0.00310 -0.00203 0.00051
O32 -0.00211 0.00410 0.00064
O33 -0.00426 0.00334 -0.00493
O34 -0.00591 0.00850 0.01051
O35 0.00839 0.00644 0.01477
O36 0.00362 0.00262 -0.00299
K1 -0.00040 -0.00257 0.00423
K2 0.00011 0.00065 0.00213
K3 -0.00036 0.00063 0.00204
K4 -0.00009 0.00113 0.00196
Tl1 0.00171 0.00135 -0.00253
Tl2 0.00093 -0.00286 -0.00288

Hg2 moved by -0.00431 -0.00612 -0.01300; energy -197997.636144
Hg1 0.00288 0.00682 -0.10181
Hg2 0.01505 0.01546 0.13785
Hg3 0.00007 -0.00011 0.00048
Hg4 -0.00015 -0.00146 0.00254
Ag1 0.00382 0.00211 0.00731
Ag2 -0.00547 0.00782 0.00084
Sb1 -0.01708 0.01967 0.01352
Sb2 -0.00347 0.00170 -0.00232
Sb3 0.00835 -0.00645 0.00396
Sb4 -0.00856 -0.01221 -0.00071
Sb5 -0.00283 -0.00223 -0.00266
Sb6 -0.00128 0.00801 -0.00406
Sb7 -0.00302 0.00524 -0.00289
Sb8 0.00381 0.00250 -0.00288
Sb9 -0.00012 -0.00795 -0.00506
Sb10 0.00071 -0.00814 0.00614
Sb11 0.02855 -0.01335 -0.00474
Sb12 -0.02634 -0.02346 -0.01640
O1 0.00117 0.00158 -0.00138
O2 0.00162 -0.00243 -0.00549
O3 0.00267 0.00017 0.00239
O4 -0.00258 -0.00278 -0.00421
O5 0.00644 0.00123 -0.00436
O6 -0.00193 -0.00025 0.00086
O7 -0.00165 0.00230 0.00015
O8 -0.00033 -0.00049 -0.00281
O9 -0.00092 0.00377 -0.00248
O10 0.00003 0.00232 0.00228
O11 0.00058 0.00308 0.00178
O12 0.00048 0.00263 -0.00407
O13 -0.00064 -0.00427 0.00698
O14 0.00018 -0.00050 0.00343
O15 -0.00011 -0.00214 0.00140
O16 0.00169 -0.00085 0.00056
O17 0.00048 -0.00130 0.00047
O18 -0.00002 -0.00257 0.00140
O19 -0.00085 -0.00179 0.00054
O20 0.00007 0.00098 0.00422
O21 -0.00261 -0.00161 0.00225
O22 0.00082 0.00116 0.00164
O23 -0.00098 0.00163 0.00163
O24 0.00343 -0.00091 0.00165
O25 -0.00473 0.00153 -0.01166
O26 -0.00117 0.00127 -0.00071
O27 0.00195 0.00708 -0.00542
O28 -0.00113 0.00531 0.00419
O29 0.00073 0.00574 0.00435
O30 -0.00141 0.00582 -0.00512
O31 0.00098 0.00223 0.00005
O32 0.00069 -0.00415 -0.00145
O33 0.00405 -0.00270 0.00489
O34 0.00690 -0.00705 -0.01018
O35 -0.00712 -0.00701 -0.01410
O36 -0.00386 -0.00266 0.00288
K1 0.00006 0.00309 -0.00325
K2 -0.00033 -0.00043 -0.00277
K3 0.00013 -0.00087 -0.00268
K4 -0.00025 -0.00162 -0.00096
Tl1 0.00088 0.00033 0.00183
Tl2 0.00166 0.00117 0.00219

Ag1 moved by 0.01500 0.00000 0.00000; energy -197997.636923
Hg1 0.00787 0.00910 0.01095
Hg2 0.00580 0.00644 -0.00978
Hg3 0.00637 0.00794 -0.00980
Hg4 0.00466 0.00662 0.00741
Ag1 -0.02620 -0.00320 -0.00084
Ag2 0.00566 0.00299 -0.00057
Sb1 0.00274 -0.00890 0.00966
Sb2 0.00067 -0.00588 -0.01036
Sb3 -0.00336 -0.00271 0.00126
Sb4 0.00235 -0.00206 0.00115
Sb5 0.00020 -0.00891 0.00961
Sb6 0.00021 -0.00003 0.00259
Sb7 0.00071 0.00300 0.00216
Sb8 -0.00172 0.00395 0.00207
Sb9 0.00030 -0.00077 -0.00057
Sb10 0.00249 -0.00667 -0.01065
Sb11 0.00089 0.00181 0.00041
Sb12 -0.00192 0.00548 0.00050
O1 -0.00003 -0.00120 -0.00120
O2 0.00125 -0.00242 0.00027
O3 -0.00192 0.00136 0.00110
O4 0.00104 0.00216 0.00006
O5 -0.00174 0.00133 -0.00106
O6 0.00168 0.00149 0.00021
O7 0.00028 -0.00100 -0.00129
O8 0.00152 -0.00283 0.00036
O9 -0.00282 0.00135 0.00124
O10 0.00231 0.00159 0.00021
O11 -0.00209 0.00190 -0.00067
O12 0.00201 0.00171 -0.00008
O13 -0.00055 -0.00077 0.00023
O14 -0.00024 0.00070 -0.00187
O15 -0.00014 0.00047 -0.00160
O16 -0.00156 0.00014 -0.00105
O17 0.00087 -0.00151 -0.00310
O18 0.00000 0.00004 -0.00082
O19 -0.00064 -0.00128 -0.00150
O20 -0.00026 0.00021 0.00000
O21 0.00072 -0.00278 0.00320
O22 0.00005 -0.00036 -0.00025
O23 -0.00025 0.00015 0.00051
O24 -0.00148 -0.00090 0.00127
O25 -0.00086 -0.00117 -0.00053
O26 -0.00105 0.00056 0.00056
O27 0.00010 -0.00279 0.00330
O28 -0.00012 -0.00028 0.00028
O29 -0.00028 0.00013 0.00099
O30 -0.00151 -0.00056 0.00172
O31 -0.00089 -0.00098 0.00105
O32 -0.00099 0.00050 -0.00134
O33 -0.00030 0.00048 -0.00115
O34 -0.00213 0.00006 -0.00105
O35 0.00066 -0.00239 -0.00248
O36 -0.00008 0.00002 -0.00038
K1 -0.00027 0.00014 0.00063
K2 0.00002 0.00005 -0.00033
K3 -0.00028 -0.00037 -0.00029
K4 -0.00030 -0.00034 0.00039
Tl1 0.00149 0.00053 -0.00039
Tl2 0.00104 -0.00134 -0.00034

Ag1 moved by -0.01500 0.00000 0.00000; energy -197997.636916
Hg1 -0.00707 -0.00846 -0.01071
Hg2 -0.00443 -0.00703 0.00815
Hg3 -0.00606 -0.00854 0.00999
Hg4 -0.00361 -0.00600 -0.00900
Ag1 0.02662 0.00332 -0.00050
Ag2 -0.00519 -0.00320 -0.00057
Sb1 -0.00453 0.00707 -0.01097
Sb2 -0.00655 0.00933 0.00989
Sb3 0.00280 0.00337 0.00119
Sb4 -0.00291 0.00140 0.00130
Sb5 -0.00615 0.00547 -0.01010
Sb6 -0.00096 0.00076 -0.00058
Sb7 0.00028 0.00009 0.00215
Sb8 0.00271 -0.00704 0.00214
Sb9 -0.00105 0.00004 0.00258
Sb10 -0.00434 0.00851 0.00936
Sb11 0.00022 -0.00129 0.00045
Sb12 0.00304 -0.00599 0.00046
O1 0.00009 0.00100 -0.00129
O2 -0.00154 0.00263 0.00038
O3 0.00301 -0.00093 -0.00004
O4 -0.00236 -0.00195 0.00104
O5 0.00261 -0.00105 0.00007
O6 -0.00154 -0.00251 -0.00041
O7 -0.00020 0.00120 -0.00119
O8 -0.00126 0.00264 0.00029
O9 0.00151 -0.00155 -0.00013
O10 -0.00121 -0.00205 0.00085
O11 0.00224 -0.00087 0.00047
O12 -0.00113 -0.00200 -0.00091
O13 -0.00101 0.00127 -0.00152
O14 0.00037 -0.00019 0.00001
O15 0.00021 0.00028 0.00046
O16 0.00355 0.00144 0.00123
O17 0.00143 0.00209 0.00340
O18 -0.00010 -0.00002 -0.00026
O19 -0.00096 0.00077 0.00020
O20 0.00038 -0.00071 -0.00185
O21 0.00127 0.00119 -0.00308
O22 0.00001 -0.00038 -0.00089
O23 0.00015 -0.00016 -0.00158
O24 0.00378 0.00033 -0.00092
O25 -0.00127 0.00095 0.00107
O26 -0.00038 -0.00053 -0.00135
O27 0.00090 0.00132 -0.00296
O28 -0.00015 -0.00037 -0.00038
O29 0.00008 -0.00012 -0.00112
O30 0.00357 0.00084 -0.00074
O31 -0.00128 0.00119 -0.00051
O32 -0.00044 -0.00053 0.00054
O33 0.00004 0.00018 0.00105
O34 0.00313 0.00141 0.00133
O35 0.00140 0.00210 0.00353
O36 -0.00011 -0.00004 0.00026
K1 -0.00007 0.00034 0.00039
K2 -0.00024 0.00018 -0.00028
K3 0.00006 0.00014 -0.00033
K4 -0.00004 -0.00014 0.00063
Tl1 0.00110 0.00115 -0.00031
Tl2 0.00155 -0.00034 -0.00035

Ag1 moved by 0.00000 0.01500 0.00000; energy -197997.636730
Hg1 0.01389 0.00701 0.01035
Hg2 0.01188 0.00566 -0.00960
Hg3 0.01286 0.00682 -0.00991
Hg4 0.01113 0.00660 0.00776
Ag1 -0.00302 -0.05173 -0.00055
Ag2 -0.00285 -0.00573 -0.00057
Sb1 -0.00656 0.00875 -0.01291
Sb2 -0.00827 0.01059 0.01156
Sb3 0.00060 0.00893 0.00123
Sb4 -0.00102 0.00750 0.00121
Sb5 -0.00795 0.00712 -0.01225
Sb6 -0.00105 0.00089 -0.00199
Sb7 0.00034 -0.00319 0.00203
Sb8 0.00213 -0.01163 0.00224
Sb9 -0.00101 0.00016 0.00401
Sb10 -0.00632 0.01051 0.01178
Sb11 0.00035 -0.00418 0.00049
Sb12 0.00238 -0.01051 0.00043
O1 0.00008 -0.00295 -0.00125
O2 -0.00232 0.00181 0.00042
O3 0.00157 -0.00329 0.00021
O4 -0.00211 -0.00372 0.00105
O5 0.00132 -0.00338 0.00026
O6 -0.00115 -0.00437 -0.00012
O7 0.00016 -0.00262 -0.00123
O8 -0.00214 0.00207 0.00023
O9 0.00075 -0.00357 -0.00025
O10 -0.00074 -0.00397 0.00059
O11 0.00127 -0.00304 0.00026
O12 -0.00063 -0.00402 -0.00105
O13 -0.00115 0.00257 -0.00136
O14 0.00042 -0.00050 0.00101
O15 0.00032 0.00039 0.00086
O16 0.00175 0.00338 0.00317
O17 -0.00385 0.00451 -0.00121
O18 -0.00013 0.00006 0.00030
O19 -0.00115 0.00207 0.00007
O20 0.00041 -0.00103 -0.00288
O21 -0.00435 0.00364 0.00212
O22 -0.00009 -0.00037 -0.00130
O23 0.00017 0.00006 -0.00212
O24 0.00185 0.00236 -0.00284
O25 -0.00145 0.00205 0.00097
O26 -0.00044 -0.00124 -0.00228
O27 -0.00486 0.00386 0.00244
O28 -0.00033 -0.00043 -0.00087
O29 0.00026 -0.00008 -0.00160
O30 0.00195 0.00261 -0.00258
O31 -0.00147 0.00228 -0.00043
O32 -0.00029 -0.00127 0.00148
O33 0.00021 0.00024 0.00155
O34 0.00134 0.00331 0.00316
O35 -0.00478 0.00465 -0.00253
O36 -0.00029 -0.00010 0.00074
K1 -0.00005 0.00041 0.00002
K2 -0.00025 0.00074 -0.00039
K3 0.00007 0.00064 -0.00023
K4 -0.00005 -0.00007 0.00100
Tl1 0.00094 0.00213 -0.00026
Tl2 0.00167 0.00061 -0.00039

Ag1 moved by 0.00000 -0.01500 0.00000; energy -197997.636726
Hg1 -0.01287 -0.00658 -0.01016
Hg2 -0.01031 -0.00637 0.00799
Hg3 -0.01281 -0.00728 0.01010
Hg4 -0.01033 -0.00591 -0.00937
Ag1 0.00349 0.05205 -0.00063
Ag2 0.00333 0.00552 -0.00057
Sb1 0.00465 -0.01055 0.01160
Sb2 0.00226 -0.00711 -0.01203
Sb3 -0.00116 -0.00827 0.00122
Sb4 0.00046 -0.00815 0.00125
Sb5 0.00213 -0.01060 0.01179
Sb6 0.00030 -0.00016 0.00400
Sb7 0.00066 0.00628 0.00226
Sb8 -0.00114 0.00854 0.00200
Sb9 0.00026 -0.00089 -0.00200
Sb10 0.00459 -0.00871 -0.01309
Sb11 0.00076 0.00470 0.00039
Sb12 -0.00126 0.00999 0.00049
O1 0.00000 0.00273 -0.00123
O2 0.00188 -0.00170 0.00023
O3 -0.00047 0.00373 0.00086
O4 0.00079 0.00392 0.00006
O5 -0.00044 0.00366 -0.00126
O6 0.00129 0.00334 -0.00008
O7 -0.00010 0.00284 -0.00125
O8 0.00261 -0.00223 0.00042
O9 -0.00207 0.00337 0.00135
O10 0.00184 0.00352 0.00047
O11 -0.00113 0.00407 -0.00045
O12 0.00151 0.00375 0.00007
O13 -0.00043 -0.00205 0.00004
O14 -0.00030 0.00101 -0.00287
O15 -0.00025 0.00036 -0.00200
O16 0.00025 -0.00180 -0.00299
O17 0.00624 -0.00399 0.00176
O18 0.00003 -0.00005 -0.00137
O19 -0.00043 -0.00258 -0.00139
O20 -0.00028 0.00052 0.00103
O21 0.00623 -0.00518 -0.00173
O22 0.00015 -0.00037 0.00016
O23 -0.00027 -0.00007 0.00105
O24 0.00045 -0.00294 0.00320
O25 -0.00070 -0.00226 -0.00040
O26 -0.00099 0.00127 0.00149
O27 0.00599 -0.00539 -0.00241
O28 0.00006 -0.00023 0.00078
O29 -0.00046 0.00009 0.00147
O30 0.00010 -0.00233 0.00355
O31 -0.00068 -0.00208 0.00100
O32 -0.00115 0.00123 -0.00228
O33 -0.00048 0.00042 -0.00165
O34 -0.00035 -0.00183 -0.00289
O35 0.00670 -0.00489 0.00326
O36 0.00009 0.00008 -0.00086
K1 -0.00029 0.00007 0.00100
K2 0.00003 -0.00051 -0.00023
K3 -0.00029 -0.00087 -0.00039
K4 -0.00029 -0.00042 0.00001
Tl1 0.00165 -0.00045 -0.00043
Tl2 0.00092 -0.00229 -0.00030

Ag1 moved by 0.00431 0.00612 0.01300; energy -197997.636723
Hg1 0.02026 0.01373 0.00712
Hg2 -0.00360 -0.00290 -0.00810
Hg3 -0.00382 -0.00268 -0.00751
Hg4 0.01541 0.01128 0.00364
Ag1 -0.00896 -0.02209 -0.04681
Ag2 0.00053 -0.00151 -0.00247
Sb1 0.00603 -0.00779 -0.00544
Sb2 -0.01210 0.01124 -0.00102
Sb3 -0.00076 0.00298 -0.00298
Sb4 0.00015 0.00239 -0.00065
Sb5 0.00324 -0.00786 -0.00505
Sb6 0.00116 -0.00231 0.00486
Sb7 0.00050 -0.00008 0.00412
Sb8 0.00067 -0.00456 0.01842
Sb9 -0.00209 0.00246 0.00650
Sb10 -0.00968 0.01067 -0.00134
Sb11 0.00058 -0.00102 0.00219
Sb12 0.00037 -0.00233 0.01723
O1 0.00008 -0.00154 -0.00041
O2 -0.00046 -0.00014 0.00590
O3 0.00030 -0.00132 0.00125
O4 -0.00061 0.00088 0.00208
O5 0.00006 -0.00051 0.00040
O6 0.00002 -0.00322 0.00153
O7 0.00014 -0.00138 -0.00043
O8 -0.00057 0.00023 0.00560
O9 -0.00052 -0.00147 0.00114
O10 0.00058 0.00030 0.00199
O11 -0.00013 -0.00019 0.00052
O12 0.00034 -0.00279 0.00087
O13 -0.00345 0.00072 -0.00158
O14 -0.00088 0.00152 -0.00263
O15 -0.00058 0.00168 -0.00316
O16 -0.00080 0.00202 0.00189
O17 0.00119 0.00205 0.00354
O18 0.00010 0.00106 -0.00171
O19 0.00166 0.00078 -0.00147
O20 0.00117 -0.00200 -0.00381
O21 -0.00396 0.00058 0.00751
O22 -0.00024 -0.00131 -0.00220
O23 0.00055 -0.00121 -0.00393
O24 0.00212 0.00032 0.00012
O25 0.00146 0.00072 -0.00054
O26 0.00028 -0.00171 -0.00298
O27 -0.00406 0.00035 0.00794
O28 -0.00042 -0.00139 -0.00170
O29 0.00067 -0.00133 -0.00322
O30 0.00218 0.00055 0.00059
O31 -0.00380 0.00025 -0.00064
O32 -0.00164 0.00129 -0.00207
O33 -0.00068 0.00165 -0.00266
O34 -0.00149 0.00198 0.00204
O35 0.00138 0.00069 0.00526
O36 0.00003 0.00095 -0.00121
K1 -0.00045 -0.00033 0.00124
K2 -0.00016 0.00031 0.00017
K3 -0.00001 0.00027 0.00029
K4 0.00013 0.00043 0.00158
Tl1 0.00135 0.00118 0.00009
Tl2 0.00121 -0.00053 0.00012

Ag1 moved by -0.00431 -0.00612 -0.01300; energy -197997.636736
Hg1 -0.01876 -0.01275 -0.00691
Hg2 0.00472 0.00194 0.00683
Hg3 0.00443 0.00254 0.00728
Hg4 -0.01493 -0.01099 -0.00522
Ag1 0.00917 0.02207 0.04569
Ag2 -0.00006 0.00131 0.00133
Sb1 -0.00787 0.00592 0.00441
Sb2 0.00602 -0.00771 0.00029
Sb3 0.00021 -0.00232 0.00543
Sb4 -0.00072 -0.00304 0.00310
Sb5 -0.00913 0.00444 0.00431
Sb6 -0.00191 0.00304 -0.00285
Sb7 0.00050 0.00315 0.00016
Sb8 0.00033 0.00137 -0.01383
Sb9 0.00134 -0.00319 -0.00448
Sb10 0.00801 -0.00891 0.00029
Sb11 0.00052 0.00156 -0.00129
Sb12 0.00075 0.00191 -0.01668
O1 0.00000 0.00132 -0.00208
O2 0.00045 -0.00009 -0.00523
O3 0.00079 0.00176 -0.00017
O4 -0.00070 -0.00066 -0.00100
O5 0.00081 0.00082 -0.00141
O6 0.00013 0.00216 -0.00169
O7 -0.00007 0.00160 -0.00205
O8 0.00057 0.00001 -0.00498
O9 -0.00078 0.00126 -0.00006
O10 0.00051 -0.00076 -0.00091
O11 0.00028 0.00120 -0.00070
O12 0.00053 0.00252 -0.00190
O13 0.00184 -0.00019 0.00027
O14 0.00100 -0.00100 0.00079
O15 0.00064 -0.00092 0.00201
O16 0.00278 -0.00041 -0.00167
O17 0.00110 -0.00154 -0.00295
O18 -0.00020 -0.00104 0.00064
O19 -0.00322 -0.00127 0.00015
O20 -0.00103 0.00147 0.00196
O21 0.00570 -0.00189 -0.00662
O22 0.00030 0.00057 0.00106
O23 -0.00065 0.00120 0.00284
O24 0.00018 -0.00090 0.00026
O25 -0.00363 -0.00096 0.00111
O26 -0.00172 0.00177 0.00218
O27 0.00533 -0.00213 -0.00840
O28 0.00016 0.00073 0.00161
O29 -0.00087 0.00134 0.00311
O30 -0.00013 -0.00026 0.00036
O31 0.00169 -0.00005 0.00120
O32 0.00021 -0.00134 0.00125
O33 0.00042 -0.00101 0.00258
O34 0.00251 -0.00053 -0.00181
O35 0.00068 -0.00083 -0.00461
O36 -0.00022 -0.00097 0.00108
K1 0.00011 0.00082 -0.00022
K2 -0.00006 -0.00007 -0.00080
K3 -0.00021 -0.00049 -0.00091
K4 -0.00047 -0.00091 -0.00056
Tl1 0.00124 0.00049 -0.00076
Tl2 0.00137 -0.00116 -0.00080

Sb1 moved by 0.01500 0.00000 0.00000; energy -197997.633334
Hg1 0.00145 0.00020 -0.00012
Hg2 0.05752 0.00044 -0.00138
Hg3 -0.00023 -0.00010 -0.00023
Hg4 -0.00475 0.00019 -0.00086
Ag1 0.00385 -0.00552 0.00890
Ag2 0.00367 0.00533 -0.00932
Sb1 -0.50364 -0.02486 -0.00713
Sb2 -0.01270 0.00099 -0.00096
Sb3 0.01185 0.03597 0.03779
Sb4 0.01278 -0.03596 -0.03590
Sb5 -0.00187 -0.00172 -0.00036
Sb6 -0.01082 0.00035 0.00110
Sb7 -0.00002 0.00144 0.00123
Sb8 0.00099 -0.00084 0.00210
Sb9 0.00129 0.00041 -0.00037
Sb10 0.01673 0.00155 0.00097
Sb11 0.01259 0.03452 0.03509
Sb12 0.01274 -0.03437 -0.03407
O1 0.02349 0.00021 -0.00123
O2 0.02311 0.00082 -0.00114
O3 0.00261 -0.00257 0.01121
O4 0.10588 0.07618 0.02254
O5 0.09449 -0.05431 -0.00980
O6 0.00269 0.00280 -0.01142
O7 -0.02478 0.00053 -0.00138
O8 -0.00272 0.00010 0.00023
O9 -0.00779 0.01072 -0.00094
O10 0.00075 -0.00032 0.00037
O11 0.00020 0.00068 0.00015
O12 -0.00629 -0.01074 0.00019
O13 -0.00027 0.00006 -0.00064
O14 0.00111 0.00030 -0.00080
O15 0.00069 0.00016 0.00063
O16 0.00110 0.00074 0.00003
O17 0.00123 0.00026 0.00038
O18 0.00100 -0.00031 -0.00156
O19 -0.00072 -0.00032 -0.00035
O20 0.00088 -0.00017 -0.00092
O21 0.00082 -0.00110 0.00238
O22 0.00056 -0.00072 -0.00022
O23 -0.00091 -0.00022 -0.00026
O24 0.00063 -0.00038 -0.00147
O25 -0.02820 -0.00011 0.00013
O26 -0.00317 -0.00293 -0.00040
O27 -0.00535 0.01006 -0.00101
O28 -0.00073 -0.00083 -0.00035
O29 -0.00008 0.00015 0.00037
O30 -0.00556 -0.01107 0.00150
O31 0.01967 0.00059 0.00025
O32 0.02133 0.00053 -0.00356
O33 0.00302 -0.00241 0.01095
O34 0.08236 0.06013 0.01969
O35 0.08329 -0.05837 -0.01793
O36 0.00340 0.00298 -0.01115
K1 0.00211 -0.00015 0.00073
K2 0.00002 -0.00041 -0.00125
K3 0.00013 0.00030 0.00059
K4 -0.00049 -0.00052 0.00074
Tl1 -0.00519 -0.00826 0.00992
Tl2 0.01422 0.00990 -0.01164

Sb1 moved by -0.01500 0.00000 0.00000; energy -197997.633363
Hg1 -0.00091 0.00002 0.00006
Hg2 -0.05638 -0.00147 0.00009
Hg3 0.00076 -0.00012 0.00005
Hg4 0.00594 0.00071 -0.00045
Ag1 -0.00342 0.00568 -0.01000
Ag2 -0.00316 -0.00558 0.00822
Sb1 0.50143 0.02179 0.00614
Sb2 0.00678 0.00238 0.00011
Sb3 -0.01223 -0.03502 -0.03518
Sb4 -0.01352 0.03561 0.03849
Sb5 -0.00405 -0.00170 -0.00027
Sb6 0.01006 0.00044 0.00109
Sb7 0.00102 0.00162 0.00308
Sb8 0.00000 -0.00229 0.00222
Sb9 -0.00204 -0.00113 0.00238
Sb10 -0.01853 0.00031 -0.00211
Sb11 -0.01164 -0.03426 -0.03436
Sb12 -0.01146 0.03360 0.03478
O1 -0.02342 -0.00049 -0.00131
O2 -0.02308 -0.00053 0.00045
O3 -0.00156 0.00301 -0.01015
O4 -0.10081 -0.06851 -0.01911
O5 -0.09972 0.06139 0.01061
O6 -0.00250 -0.00383 0.01120
O7 0.02485 -0.00036 -0.00107
O8 0.00271 0.00017 0.00046
O9 0.00644 -0.01085 0.00202
O10 0.00034 -0.00014 0.00069
O11 -0.00006 0.00034 -0.00034
O12 0.00719 0.01051 -0.00123
O13 -0.00130 0.00048 -0.00073
O14 -0.00098 0.00021 -0.00106
O15 -0.00069 0.00064 -0.00184
O16 0.00090 0.00087 0.00015
O17 0.00107 0.00033 -0.00003
O18 -0.00104 0.00038 0.00043
O19 -0.00086 -0.00018 -0.00100
O20 -0.00076 -0.00035 -0.00093
O21 0.00128 -0.00053 -0.00216
O22 -0.00049 -0.00003 -0.00092
O23 0.00080 0.00021 -0.00082
O24 0.00156 -0.00024 0.00187
O25 0.02605 -0.00005 0.00041
O26 0.00172 0.00290 -0.00044
O27 0.00637 -0.01159 0.00131
O28 0.00046 0.00018 0.00026
O29 -0.00011 -0.00014 -0.00049
O30 0.00759 0.01130 -0.00050
O31 -0.02180 -0.00031 0.00037
O32 -0.02284 -0.00108 0.00423
O33 -0.00325 0.00305 -0.01101
O34 -0.08686 -0.06532 -0.02175
O35 -0.07566 0.05174 0.01672
O36 -0.00362 -0.00302 0.01106
K1 -0.00245 0.00063 0.00027
K2 -0.00024 0.00064 0.00063
K3 -0.00035 -0.00052 -0.00121
K4 0.00014 0.00004 0.00028
Tl1 0.00787 0.00987 -0.01060
Tl2 -0.01157 -0.01143 0.01091

Sb1 moved by 0.00000 0.01500 0.00000; energy -197997.633144
Hg1 0.00014 -0.00249 -0.00206
Hg2 0.00098 -0.02397 -0.01350
Hg3 0.00016 0.00304 -0.00113
Hg4 0.00081 0.01290 -0.00529
Ag1 -0.00770 0.00972 -0.01032
Ag2 0.00779 0.00948 -0.00981
Sb1 -0.02432 -0.52887 0.01214
Sb2 -0.00335 -0.02495 -0.01333
Sb3 0.01917 0.03572 0.04162
Sb4 -0.01915 0.03286 0.04215
Sb5 -0.00294 0.00690 0.00202
Sb6 -0.00020 -0.02604 -0.01453
Sb7 0.00043 0.00660 -0.00722
Sb8 0.00060 0.00314 -0.00782
Sb9 -0.00113 0.00981 0.00043
Sb10 -0.00154 0.02676 -0.00475
Sb11 0.01406 0.03502 0.03545
Sb12 -0.01279 0.03298 0.03509
O1 -0.00008 -0.01560 -0.01149
O2 0.00090 0.05560 -0.04624
O3 -0.00506 0.01447 -0.01249
O4 0.07486 0.09443 0.02555
O5 -0.06642 0.08241 0.01396
O6 0.00610 0.01400 -0.01407
O7 -0.00025 -0.00262 -0.01152
O8 0.00006 -0.00558 0.00122
O9 0.00480 -0.01517 0.00304
O10 -0.00099 -0.00583 -0.00409
O11 0.00175 -0.00517 -0.00505
O12 -0.00501 -0.01496 0.00265
O13 -0.00092 -0.00233 0.00335
O14 0.00007 0.00130 -0.00507
O15 0.00340 -0.00171 0.00698
O16 0.00027 -0.00084 0.00173
O17 0.00178 -0.00135 0.00182
O18 -0.00293 -0.00201 0.00673
O19 -0.00063 -0.00072 0.00194
O20 0.00012 0.00062 -0.00439
O21 0.00290 -0.00309 0.00726
O22 0.00047 -0.00206 0.00265
O23 0.00086 -0.00151 0.00367
O24 -0.00089 -0.00271 0.00726
O25 -0.00155 -0.00766 -0.01102
O26 -0.00001 -0.00779 0.00192
O27 0.00542 -0.01585 0.00519
O28 -0.00161 -0.00586 -0.00406
O29 0.00155 -0.00537 -0.00424
O30 -0.00388 -0.01508 0.00528
O31 -0.00104 -0.01308 -0.00505
O32 0.00072 0.04796 -0.04072
O33 -0.00742 0.01330 -0.01259
O34 0.05979 0.08586 0.02677
O35 -0.05015 0.07615 0.02295
O36 0.00720 0.01282 -0.01272
K1 -0.00019 -0.00312 0.00146
K2 -0.00028 0.00029 0.00209
K3 0.00008 0.00001 0.00198
K4 0.00027 0.00233 0.00039
Tl1 -0.00565 0.02915 -0.01959
Tl2 0.01055 0.00773 -0.01257

Sb1 moved by 0.00000 -0.01500 0.00000; energy -197997.633174
Hg1 0.00040 0.00272 0.00190
Hg2 0.00021 0.02321 0.01213
Hg3 0.00038 -0.00323 0.00102
Hg4 0.00039 -0.01203 0.00400
Ag1 0.00826 -0.00957 0.00929
Ag2 -0.00739 -0.00975 0.00877
Sb1 0.02239 0.52664 -0.01331
Sb2 -0.00257 0.02822 0.01263
Sb3 -0.01918 -0.03491 -0.03889
Sb4 0.01806 -0.03338 -0.03942
Sb5 -0.00298 -0.01030 -0.00262
Sb6 -0.00054 0.02687 0.01660
Sb7 0.00055 -0.00348 0.01151
Sb8 0.00042 -0.00622 0.01207
Sb9 0.00035 -0.01054 0.00155
Sb10 -0.00029 -0.02486 0.00360
Sb11 -0.01348 -0.03466 -0.03483
Sb12 0.01443 -0.03364 -0.03446
O1 0.00015 0.01529 0.00887
O2 -0.00092 -0.05570 0.04847
O3 0.00617 -0.01398 0.01353
O4 -0.06948 -0.08952 -0.02255
O5 0.06129 -0.07789 -0.01351
O6 -0.00597 -0.01498 0.01385
O7 0.00034 0.00288 0.00911
O8 -0.00007 0.00582 -0.00057
O9 -0.00607 0.01501 -0.00199
O10 0.00206 0.00539 0.00515
O11 -0.00158 0.00620 0.00485
O12 0.00584 0.01473 -0.00367
O13 -0.00066 0.00282 -0.00464
O14 0.00005 -0.00079 0.00321
O15 -0.00339 0.00253 -0.00818
O16 0.00173 0.00241 -0.00158
O17 0.00050 0.00191 -0.00149
O18 0.00288 0.00207 -0.00786
O19 -0.00094 0.00019 -0.00330
O20 0.00001 -0.00113 0.00256
O21 -0.00088 0.00144 -0.00699
O22 -0.00040 0.00134 -0.00377
O23 -0.00094 0.00152 -0.00467
O24 0.00316 0.00206 -0.00682
O25 -0.00060 0.00738 0.01147
O26 -0.00139 0.00783 -0.00271
O27 -0.00445 0.01432 -0.00491
O28 0.00137 0.00519 0.00398
O29 -0.00177 0.00537 0.00412
O30 0.00596 0.01532 -0.00429
O31 -0.00111 0.01339 0.00571
O32 -0.00211 -0.04836 0.03892
O33 0.00716 -0.01270 0.01254
O34 -0.06489 -0.08895 -0.02853
O35 0.05777 -0.08053 -0.02376
O36 -0.00739 -0.01289 0.01263
K1 -0.00015 0.00361 -0.00043
K2 0.00005 -0.00006 -0.00271
K3 -0.00030 -0.00024 -0.00261
K4 -0.00060 -0.00281 0.00059
Tl1 0.00805 -0.02713 0.01861
Tl2 -0.00791 -0.00944 0.01185

Sb1 moved by 0.00431 0.00612 0.01300; energy -197997.633233
Hg1 0.00017 -0.00322 -0.00026
Hg2 0.01731 -0.01683 -0.01696
Hg3 0.00013 0.00200 0.00060
Hg4 -0.00134 0.00683 -0.00849
Ag1 0.00696 -0.00818 -0.00477
Ag2 -0.00434 -0.00537 -0.00991
Sb1 -0.16099 -0.21175 -0.44303
Sb2 -0.00596 0.00059 0.06556
Sb3 0.02456 0.04907 0.02992
Sb4 -0.01753 0.02570 0.00702
Sb5 -0.00248 0.00372 0.00818
Sb6 -0.00472 -0.00047 0.06441
Sb7 -0.00219 -0.00933 0.01343
Sb8 0.00331 -0.01250 0.01426
Sb9 0.00041 0.00663 0.00819
Sb10 0.00523 0.01526 -0.00872
Sb11 0.02165 0.04627 0.02397
Sb12 -0.01345 0.02500 0.00352
O1 0.00760 -0.01237 -0.00499
O2 0.00561 -0.01663 0.10349
O3 0.00842 -0.00519 -0.00720
O4 0.07706 0.07979 0.05049
O5 -0.00909 0.02794 0.03614
O6 -0.00607 -0.00463 -0.01506
O7 -0.00820 -0.00280 -0.00463
O8 -0.00088 -0.00301 0.00240
O9 -0.00056 -0.00772 0.00660
O10 -0.00235 -0.00673 -0.00393
O11 0.00296 -0.00592 -0.00439
O12 -0.00666 -0.01388 0.00505
O13 -0.00042 0.00289 -0.00377
O14 0.00042 0.00001 -0.01197
O15 -0.00608 0.00964 -0.01164
O16 0.00119 0.00158 -0.00300
O17 0.00098 0.00094 -0.00299
O18 0.00749 0.00865 -0.01100
O19 -0.00093 0.00237 -0.00358
O20 0.00023 -0.00037 -0.01166
O21 -0.00750 0.00620 -0.00960
O22 0.00123 -0.00013 -0.00207
O23 -0.00097 0.00054 -0.00216
O24 0.00930 0.00682 -0.01067
O25 -0.00948 -0.00523 -0.00273
O26 -0.00202 -0.00421 0.00198
O27 0.00222 -0.00867 0.00565
O28 -0.00323 -0.00694 -0.00422
O29 0.00279 -0.00648 -0.00403
O30 -0.00461 -0.01380 0.00668
O31 0.00531 -0.01038 0.00021
O32 0.00324 -0.01248 0.11131
O33 0.00668 -0.00717 -0.00674
O34 0.06063 0.07220 0.05271
O35 -0.00881 0.03395 0.04085
O36 -0.00466 -0.00636 -0.01353
K1 0.00106 -0.00183 0.00339
K2 -0.00096 0.00192 0.00447
K3 0.00089 0.00199 0.00505
K4 -0.00037 0.00142 0.00249
Tl1 0.00740 -0.01051 -0.01452
Tl2 0.00437 0.00115 -0.01577

Sb1 moved by -0.00431 -0.00612 -0.01300; energy -197997.633262
Hg1 0.00038 0.00342 0.00012
Hg2 -0.01614 0.01597 0.01559
Hg3 0.00040 -0.00219 -0.00076
Hg4 0.00252 -0.00594 0.00719
Ag1 -0.00649 0.00840 0.00358
Ag2 0.00484 0.00520 0.00875
Sb1 0.15843 0.21000 0.44335
Sb2 -0.00010 0.00244 -0.06545
Sb3 -0.02456 -0.04778 -0.02743
Sb4 0.01666 -0.02623 -0.00470
Sb5 -0.00342 -0.00706 -0.00885
Sb6 0.00414 0.00155 -0.06314
Sb7 0.00318 0.01245 -0.00914
Sb8 -0.00231 0.00943 -0.00998
Sb9 -0.00118 -0.00745 -0.00613
Sb10 -0.00706 -0.01340 0.00756
Sb11 -0.02114 -0.04643 -0.02318
Sb12 0.01490 -0.02567 -0.00253
O1 -0.00748 0.01204 0.00251
O2 -0.00601 0.01296 -0.09673
O3 -0.00723 0.00561 0.00824
O4 -0.07224 -0.07421 -0.04880
O5 0.01027 -0.02818 -0.03760
O6 0.00613 0.00355 0.01471
O7 0.00825 0.00302 0.00223
O8 0.00088 0.00325 -0.00172
O9 -0.00076 0.00755 -0.00549
O10 0.00342 0.00624 0.00501
O11 -0.00279 0.00693 0.00422
O12 0.00753 0.01365 -0.00603
O13 -0.00117 -0.00239 0.00247
O14 -0.00031 0.00047 0.01017
O15 0.00611 -0.00893 0.01049
O16 0.00080 -0.00001 0.00318
O17 0.00131 -0.00037 0.00336
O18 -0.00756 -0.00865 0.00989
O19 -0.00064 -0.00289 0.00224
O20 -0.00010 -0.00011 0.00977
O21 0.00951 -0.00778 0.00983
O22 -0.00116 -0.00059 0.00093
O23 0.00086 -0.00053 0.00108
O24 -0.00704 -0.00742 0.01109
O25 0.00738 0.00498 0.00316
O26 0.00059 0.00426 -0.00281
O27 -0.00123 0.00717 -0.00541
O28 0.00300 0.00633 0.00412
O29 -0.00301 0.00651 0.00389
O30 0.00668 0.01406 -0.00572
O31 -0.00751 0.01071 0.00034
O32 -0.00412 0.01599 -0.11935
O33 -0.00704 0.00786 0.00667
O34 -0.06538 -0.07600 -0.05331
O35 0.01083 -0.03392 -0.03945
O36 0.00453 0.00640 0.01357
K1 -0.00142 0.00234 -0.00238
K2 0.00073 -0.00169 -0.00509
K3 -0.00111 -0.00223 -0.00568
K4 0.00003 -0.00192 -0.00148
Tl1 -0.00480 0.01211 0.01393
Tl2 -0.00181 -0.00287 0.01512

Sb2 moved by 0.01500 0.00000 0.00000; energy -197997.633199
Hg1 0.05684 0.00149 0.00048
Hg2 0.00172 -0.00036 -0.00052
Hg3 -0.00544 -0.00009 -0.00018
Hg4 0.00023 0.00047 -0.00067
Ag1 0.00383 -0.00518 -0.00976
Ag2 0.00344 0.00492 0.00787
Sb1 -0.01065 -0.00135 -0.00042
Sb2 -0.51947 -0.02116 0.00351
Sb3 0.01357 0.03920 -0.03897
Sb4 0.01270 -0.03986 0.04182
Sb5 0.01599 -0.00190 -0.00080
Sb6 0.00229 0.00054 0.00125
Sb7 0.01200 0.03530 -0.03192
Sb8 0.01277 -0.03580 0.03655
Sb9 -0.01207 -0.00064 0.00171
Sb10 0.00018 0.00091 -0.00040
Sb11 0.00046 0.00009 0.00198
Sb12 0.00066 0.00036 -0.00045
O1 0.02453 -0.00001 -0.00098
O2 0.02384 0.00079 0.00196
O3 0.10107 -0.05899 0.00774
O4 0.00124 0.00310 0.01333
O5 0.00311 -0.00198 -0.01246
O6 0.11523 0.07701 -0.01617
O7 -0.02679 0.00073 -0.00141
O8 -0.00280 0.00014 0.00032
O9 -0.00039 0.00008 0.00018
O10 -0.00672 -0.01113 0.00017
O11 -0.00732 0.01186 0.00064
O12 0.00047 -0.00016 -0.00034
O13 -0.02837 0.00027 -0.00060
O14 -0.00346 -0.00012 -0.00070
O15 -0.00039 0.00072 -0.00091
O16 -0.00512 -0.00980 -0.00092
O17 -0.00500 0.01103 0.00123
O18 -0.00031 -0.00028 -0.00025
O19 0.02035 -0.00007 -0.00058
O20 0.02547 0.00129 0.00056
O21 0.08151 -0.05615 0.01792
O22 0.00389 0.00268 0.01054
O23 0.00290 -0.00275 -0.01189
O24 0.07998 0.05545 -0.01843
O25 -0.00030 -0.00024 0.00013
O26 0.00050 -0.00014 -0.00048
O27 0.00060 -0.00080 0.00004
O28 0.00108 -0.00019 -0.00020
O29 0.00141 -0.00067 -0.00056
O30 0.00113 0.00015 0.00045
O31 -0.00123 0.00010 0.00021
O32 0.00019 0.00005 -0.00044
O33 -0.00080 0.00066 0.00067
O34 0.00002 0.00084 0.00194
O35 0.00077 -0.00050 -0.00166
O36 -0.00045 -0.00064 -0.00095
K1 -0.00085 0.00011 0.00048
K2 0.00032 -0.00693 -0.00701
K3 0.00521 0.00807 0.00772
K4 0.00331 -0.00038 0.00026
Tl1 0.00102 -0.00023 0.00122
Tl2 0.00206 0.00008 -0.00183

Sb2 moved by -0.01500 0.00000 0.00000; energy -197997.633288
Hg1 -0.05636 -0.00142 -0.00067
Hg2 -0.00053 -0.00052 -0.00091
Hg3 0.00598 -0.00011 0.00001
Hg4 0.00096 0.00044 -0.00064
Ag1 -0.00340 0.00535 0.00858
Ag2 -0.00292 -0.00516 -0.00904
Sb1 0.00883 -0.00056 -0.00051
Sb2 0.51355 0.02249 -0.00354
Sb3 -0.01394 -0.03824 0.04125
Sb4 -0.01346 0.03952 -0.03955
Sb5 -0.02191 -0.00152 0.00019
Sb6 -0.00304 0.00019 0.00074
Sb7 -0.01116 -0.03246 0.03636
Sb8 -0.01160 0.03244 -0.03209
Sb9 0.01132 -0.00002 0.00010
Sb10 -0.00200 0.00095 -0.00075
Sb11 0.00066 0.00040 -0.00113
Sb12 0.00045 -0.00090 0.00129
O1 -0.02447 -0.00026 -0.00145
O2 -0.02382 -0.00051 -0.00005
O3 -0.10683 0.06653 -0.00897
O4 -0.00252 -0.00290 -0.01223
O5 -0.00227 0.00226 0.01146
O6 -0.10833 -0.07044 0.01342
O7 0.02686 -0.00057 -0.00111
O8 0.00280 0.00013 0.00028
O9 -0.00092 -0.00029 0.00092
O10 0.00783 0.01074 0.00094
O11 0.00745 -0.01078 -0.00080
O12 0.00040 -0.00012 -0.00065
O13 0.02679 0.00030 -0.00071
O14 0.00357 0.00062 -0.00111
O15 0.00045 0.00004 -0.00025
O16 0.00710 0.01133 0.00108
O17 0.00731 -0.01050 -0.00090
O18 0.00021 0.00029 -0.00083
O19 -0.02192 -0.00037 -0.00080
O20 -0.02540 -0.00232 -0.00375
O21 -0.07400 0.04833 -0.01557
O22 -0.00386 -0.00345 -0.01171
O23 -0.00297 0.00271 0.01078
O24 -0.08304 -0.06250 0.02108
O25 -0.00185 0.00005 0.00048
O26 -0.00193 0.00018 -0.00031
O27 0.00040 -0.00066 0.00023
O28 -0.00129 -0.00041 0.00017
O29 -0.00167 0.00073 0.00049
O30 0.00093 0.00016 0.00053
O31 -0.00091 0.00011 0.00037
O32 -0.00162 -0.00010 -0.00037
O33 0.00054 -0.00001 -0.00077
O34 0.00088 0.00058 -0.00171
O35 0.00138 0.00017 0.00260
O36 0.00026 0.00062 0.00082
K1 0.00051 0.00038 0.00054
K2 -0.00052 0.00720 0.00641
K3 -0.00542 -0.00819 -0.00827
K4 -0.00365 -0.00010 0.00079
Tl1 0.00156 0.00191 -0.00191
Tl2 0.00053 -0.00175 0.00115

Sb2 moved by 0.00000 0.01500 0.00000; energy -197997.633244
Hg1 0.00047 -0.02282 0.01303
Hg2 0.00060 -0.00394 0.00093
Hg3 0.00004 0.01115 0.00557
Hg4 0.00054 0.00421 0.00045
Ag1 -0.00732 0.00893 0.00866
Ag2 0.00739 0.00873 0.00827
Sb1 -0.00161 -0.02759 0.01115
Sb2 -0.02502 -0.51806 -0.00361
Sb3 0.02058 0.04025 -0.04334
Sb4 -0.02028 0.03746 -0.04213
Sb5 -0.00277 0.02414 0.00521
Sb6 -0.00054 0.00871 0.00094
Sb7 0.01358 0.03369 -0.03234
Sb8 -0.01246 0.02933 -0.03208
Sb9 -0.00060 -0.02590 0.01995
Sb10 -0.00090 0.00954 -0.00276
Sb11 0.00079 0.00562 0.00916
Sb12 0.00024 0.00495 0.00927
O1 0.00029 -0.01643 0.01083
O2 0.00084 0.05608 0.04568
O3 -0.06385 0.08330 -0.01238
O4 0.00466 0.01378 0.01600
O5 -0.00522 0.01267 0.01322
O6 0.07779 0.09431 -0.01968
O7 -0.00035 -0.00296 0.01044
O8 -0.00003 -0.00535 -0.00033
O9 0.00057 -0.00566 0.00591
O10 -0.00501 -0.01631 -0.00271
O11 0.00555 -0.01526 -0.00317
O12 -0.00121 -0.00531 0.00464
O13 -0.00133 -0.00731 0.01071
O14 0.00025 -0.00688 -0.00381
O15 0.00164 -0.00418 0.00357
O16 -0.00389 -0.01349 -0.00505
O17 0.00587 -0.01409 -0.00509
O18 -0.00145 -0.00464 0.00361
O19 -0.00049 -0.01218 0.00445
O20 0.00151 0.05483 0.03431
O21 -0.04949 0.07602 -0.02241
O22 0.00794 0.01296 0.01187
O23 -0.00781 0.01364 0.01184
O24 0.05783 0.08351 -0.02602
O25 -0.00119 -0.00251 -0.00309
O26 -0.00063 0.00077 0.00350
O27 0.00139 -0.00229 -0.00154
O28 -0.00375 -0.00317 -0.00790
O29 0.00377 -0.00296 -0.00806
O30 0.00009 -0.00148 -0.00113
O31 -0.00102 -0.00061 -0.00202
O32 -0.00077 0.00141 0.00359
O33 0.00015 -0.00137 -0.00316
O34 -0.00156 -0.00178 -0.00669
O35 0.00302 -0.00234 -0.00611
O36 0.00005 -0.00172 -0.00297
K1 -0.00003 0.00282 0.00037
K2 -0.00770 0.01217 0.01126
K3 0.00769 0.00674 0.00990
K4 -0.00018 -0.00377 -0.00005
Tl1 0.00151 0.00144 -0.00438
Tl2 0.00183 -0.00081 -0.00427

Sb2 moved by 0.00000 -0.01500 0.00000; energy -197997.633191
Hg1 0.00006 0.02322 -0.01314
Hg2 0.00058 0.00306 -0.00225
Hg3 0.00050 -0.01139 -0.00578
Hg4 0.00065 -0.00329 -0.00183
Ag1 0.00788 -0.00877 -0.00992
Ag2 -0.00699 -0.00899 -0.00951
Sb1 -0.00021 0.02559 -0.01223
Sb2 0.01869 0.52189 0.00319
Sb3 -0.02056 -0.03946 0.04546
Sb4 0.01914 -0.03800 0.04425
Sb5 -0.00315 -0.02750 -0.00582
Sb6 -0.00021 -0.00798 0.00111
Sb7 -0.01310 -0.03076 0.03690
Sb8 0.01397 -0.03258 0.03662
Sb9 -0.00015 0.02526 -0.01796
Sb10 -0.00092 -0.00766 0.00158
Sb11 0.00031 -0.00507 -0.00828
Sb12 0.00089 -0.00543 -0.00837
O1 -0.00021 0.01614 -0.01315
O2 -0.00086 -0.05620 -0.04656
O3 0.05927 -0.07918 0.01193
O4 -0.00599 -0.01352 -0.01488
O5 0.00612 -0.01233 -0.01420
O6 -0.07109 -0.09092 0.01756
O7 0.00043 0.00323 -0.01301
O8 0.00002 0.00558 0.00097
O9 -0.00185 0.00546 -0.00479
O10 0.00605 0.01588 0.00382
O11 -0.00535 0.01631 0.00302
O12 0.00206 0.00504 -0.00562
O13 -0.00025 0.00775 -0.01192
O14 -0.00012 0.00737 0.00194
O15 -0.00160 0.00492 -0.00473
O16 0.00590 0.01502 0.00522
O17 -0.00360 0.01461 0.00543
O18 0.00138 0.00465 -0.00470
O19 -0.00109 0.01177 -0.00587
O20 -0.00136 -0.05558 -0.03517
O21 0.05695 -0.08163 0.02436
O22 -0.00788 -0.01375 -0.01306
O23 0.00771 -0.01369 -0.01295
O24 -0.06145 -0.08855 0.02839
O25 -0.00095 0.00227 0.00363
O26 -0.00080 -0.00072 -0.00429
O27 -0.00040 0.00080 0.00183
O28 0.00354 0.00257 0.00786
O29 -0.00402 0.00304 0.00798
O30 0.00198 0.00175 0.00213
O31 -0.00112 0.00080 0.00262
O32 -0.00067 -0.00144 -0.00441
O33 -0.00042 0.00203 0.00302
O34 0.00254 0.00318 0.00688
O35 -0.00094 0.00198 0.00701
O36 -0.00023 0.00172 0.00281
K1 -0.00031 -0.00234 0.00067
K2 0.00732 -0.01181 -0.01171
K3 -0.00779 -0.00693 -0.01043
K4 -0.00016 0.00328 0.00105
Tl1 0.00108 0.00023 0.00368
Tl2 0.00076 -0.00088 0.00359

Sb2 moved by 0.00431 0.00612 0.01300; energy -197997.633190
Hg1 0.01664 -0.00053 -0.00499
Hg2 0.00134 -0.00018 0.00115
Hg3 -0.00144 0.00166 -0.00258
Hg4 0.00041 0.00098 0.00170
Ag1 -0.01056 0.01238 -0.00196
Ag2 0.01255 0.01527 0.00285
Sb1 -0.00443 -0.02318 0.07468
Sb2 -0.15730 -0.21978 -0.44864
Sb3 -0.00136 0.00396 -0.02277
Sb4 0.00882 -0.01892 0.00019
Sb5 0.00214 0.00401 -0.00620
Sb6 0.00009 0.00320 0.00802
Sb7 -0.00250 0.00032 -0.02251
Sb8 0.01024 -0.02214 -0.00323
Sb9 -0.00324 -0.02501 0.08735
Sb10 -0.00064 0.00242 0.00619
Sb11 0.00353 0.01559 0.02210
Sb12 -0.00262 0.01525 0.02172
O1 0.00684 -0.00060 0.00230
O2 0.00827 0.05525 0.12350
O3 0.01997 -0.00226 0.03110
O4 0.01240 0.01737 0.00243
O5 -0.00893 0.01534 -0.00576
O6 0.04323 0.03676 0.02073
O7 -0.00728 0.00036 0.00221
O8 -0.00078 -0.00106 0.00100
O9 -0.00178 0.00170 -0.00053
O10 -0.00137 -0.00485 0.00304
O11 -0.00166 0.00234 0.00299
O12 0.00226 0.00166 -0.00145
O13 -0.00863 -0.00010 0.00556
O14 -0.00056 -0.00349 0.00069
O15 -0.00160 0.00273 -0.00139
O16 -0.00121 -0.00273 0.00182
O17 -0.00009 0.00278 0.00236
O18 0.00110 0.00215 -0.00125
O19 0.00516 0.00122 0.00380
O20 0.00959 0.07110 0.14655
O21 0.01043 0.00076 0.03157
O22 0.01347 0.02027 0.00174
O23 -0.01285 0.01892 -0.00491
O24 0.03746 0.03325 0.02014
O25 -0.00113 -0.00507 -0.00637
O26 -0.00024 0.00267 -0.00891
O27 0.00135 -0.00236 -0.00506
O28 -0.00942 -0.01116 -0.01879
O29 0.00998 -0.01167 -0.01930
O30 0.00021 -0.00158 -0.00457
O31 -0.00095 -0.00273 -0.00545
O32 -0.00040 0.00112 -0.00759
O33 0.00106 -0.00244 -0.00481
O34 -0.00994 -0.00845 -0.01595
O35 0.01127 -0.00906 -0.01646
O36 -0.00128 -0.00294 -0.00499
K1 -0.00022 0.00167 0.00174
K2 -0.00895 0.01301 -0.00020
K3 0.01191 0.01359 0.00362
K4 0.00031 -0.00153 0.00288
Tl1 0.00157 -0.00294 0.00487
Tl2 -0.00028 -0.00429 0.00407

Sb2 moved by -0.00431 -0.00612 -0.01300; energy -197997.633209
Hg1 -0.01620 0.00078 0.00492
Hg2 -0.00016 -0.00073 -0.00247
Hg3 0.00198 -0.00185 0.00244
Hg4 0.00078 -0.00007 -0.00301
Ag1 0.01112 -0.01226 0.00084
Ag2 -0.01223 -0.01569 -0.00405
Sb1 0.00268 0.02124 -0.07680
Sb2 0.15103 0.22329 0.44653
Sb3 0.00078 -0.00331 0.02538
Sb4 -0.00936 0.01829 0.00252
Sb5 -0.00805 -0.00740 0.00556
Sb6 -0.00084 -0.00244 -0.00603
Sb7 0.00348 0.00277 0.02660
Sb8 -0.00922 0.01894 0.00729
Sb9 0.00241 0.02428 -0.08431
Sb10 -0.00119 -0.00056 -0.00730
Sb11 -0.00241 -0.01506 -0.02119
Sb12 0.00373 -0.01575 -0.02082
O1 -0.00676 0.00046 -0.00485
O2 -0.00794 -0.06173 -0.13854
O3 -0.01807 0.00210 -0.02960
O4 -0.01379 -0.01729 -0.00133
O5 0.00988 -0.01517 0.00479
O6 -0.04303 -0.03793 -0.02148
O7 0.00737 -0.00015 -0.00477
O8 0.00078 0.00132 -0.00039
O9 0.00047 -0.00190 0.00160
O10 0.00248 0.00445 -0.00192
O11 0.00177 -0.00124 -0.00313
O12 -0.00138 -0.00194 0.00042
O13 0.00702 0.00060 -0.00680
O14 0.00067 0.00396 -0.00250
O15 0.00166 -0.00199 0.00027
O16 0.00318 0.00425 -0.00166
O17 0.00241 -0.00228 -0.00202
O18 -0.00120 -0.00214 0.00019
O19 -0.00674 -0.00178 -0.00509
O20 -0.00959 -0.06556 -0.13142
O21 -0.00915 -0.00165 -0.03174
O22 -0.01336 -0.02092 -0.00289
O23 0.01270 -0.01880 0.00379
O24 -0.03515 -0.03367 -0.01923
O25 -0.00101 0.00485 0.00693
O26 -0.00119 -0.00262 0.00807
O27 -0.00035 0.00089 0.00533
O28 0.00922 0.01054 0.01867
O29 -0.01023 0.01173 0.01917
O30 0.00184 0.00187 0.00555
O31 -0.00120 0.00293 0.00603
O32 -0.00104 -0.00117 0.00682
O33 -0.00133 0.00310 0.00469
O34 0.01089 0.00988 0.01619
O35 -0.00915 0.00873 0.01741
O36 0.00109 0.00292 0.00483
K1 -0.00013 -0.00117 -0.00073
K2 0.00863 -0.01266 -0.00043
K3 -0.01194 -0.01359 -0.00417
K4 -0.00064 0.00104 -0.00185
Tl1 0.00102 0.00462 -0.00555
Tl2 0.00287 0.00261 -0.00475

Sb3 moved by 0.01500 0.00000 0.00000; energy -197997.633167
Hg1 -0.00078 -0.00568 0.00568
Hg2 -0.00018 -0.00852 -0.00668
Hg3 -0.00175 -0.00594 -0.00602
Hg4 -0.00132 -0.00769 0.00578
Ag1 -0.00284 0.00099 -0.00052
Ag2 0.00286 0.00064 -0.00059
Sb1 0.01124 0.01811 0.01467
Sb2 0.01092 0.02214 -0.01572
Sb3 -0.52637 0.00982 0.00337
Sb4 0.15648 0.02512 0.00129
Sb5 0.01000 0.01815 0.01521
Sb6 -0.00084 0.00071 0.00445
Sb7 0.00217 0.00289 0.00174
Sb8 -0.00187 0.00134 0.00265
Sb9 0.00042 -0.00017 -0.00245
Sb10 0.01214 0.01967 -0.01599
Sb11 0.00221 0.00107 0.00044
Sb12 -0.00175 0.00193 0.00034
O1 0.14660 -0.04345 -0.00112
O2 -0.00247 -0.00448 0.00031
O3 -0.02143 -0.00431 0.00262
O4 0.03115 0.01661 0.01215
O5 -0.02003 -0.00487 -0.00379
O6 0.03195 0.01577 -0.01446
O7 0.14731 -0.04670 -0.00126
O8 -0.00233 -0.00418 0.00017
O9 -0.02215 -0.00470 0.00364
O10 0.03371 0.01519 0.01434
O11 -0.02190 -0.00406 -0.00224
O12 0.03094 0.01466 -0.01123
O13 -0.00060 -0.00018 -0.00172
O14 -0.00091 -0.00018 -0.00233
O15 0.00011 -0.00004 -0.00165
O16 -0.00071 -0.00085 -0.00094
O17 0.00286 -0.00494 -0.00203
O18 0.00044 -0.00004 -0.00023
O19 -0.00105 -0.00076 0.00033
O20 -0.00099 -0.00085 0.00087
O21 0.00290 -0.00611 0.00230
O22 -0.00028 -0.00087 0.00014
O23 -0.00052 0.00010 -0.00053
O24 -0.00058 -0.00203 0.00123
O25 -0.00119 -0.00027 0.00101
O26 -0.00245 0.00039 0.00126
O27 0.00215 -0.00589 0.00243
O28 -0.00024 -0.00016 0.00037
O29 -0.00012 0.00012 0.00078
O30 -0.00053 -0.00139 0.00177
O31 -0.00103 -0.00021 -0.00037
O32 -0.00127 -0.00026 -0.00215
O33 -0.00003 0.00053 -0.00068
O34 -0.00107 -0.00105 -0.00109
O35 0.00297 -0.00515 -0.00197
O36 -0.00034 -0.00010 -0.00057
K1 -0.00008 0.00012 0.00044
K2 0.00236 -0.00041 -0.00168
K3 -0.00418 -0.00199 0.00218
K4 -0.00046 -0.00039 0.00051
Tl1 0.00482 -0.00063 0.00594
Tl2 -0.00213 -0.00658 -0.01038

Sb3 moved by -0.01500 0.00000 0.00000; energy -197997.633169
Hg1 0.00126 0.00587 -0.00581
Hg2 0.00133 0.00761 0.00532
Hg3 0.00234 0.00574 0.00590
Hg4 0.00255 0.00861 -0.00714
Ag1 0.00332 -0.00078 -0.00061
Ag2 -0.00239 -0.00084 -0.00055
Sb1 -0.01284 -0.02023 -0.01596
Sb2 -0.01659 -0.01900 0.01525
Sb3 0.52712 -0.00946 -0.00011
Sb4 -0.15704 -0.02582 0.00109
Sb5 -0.01616 -0.02127 -0.01566
Sb6 0.00008 0.00002 -0.00244
Sb7 -0.00117 0.00020 0.00257
Sb8 0.00286 -0.00443 0.00161
Sb9 -0.00116 -0.00056 0.00446
Sb10 -0.01416 -0.01754 0.01467
Sb11 -0.00109 -0.00055 0.00041
Sb12 0.00286 -0.00245 0.00057
O1 -0.16390 0.05001 -0.00166
O2 0.00240 0.00425 0.00033
O3 0.02264 0.00490 -0.00159
O4 -0.03202 -0.01587 -0.01060
O5 0.02103 0.00528 0.00285
O6 -0.03133 -0.01624 0.01375
O7 -0.13118 0.04027 -0.00149
O8 0.00239 0.00441 0.00047
O9 0.02068 0.00438 -0.00247
O10 -0.03309 -0.01616 -0.01374
O11 0.02193 0.00493 0.00200
O12 -0.03043 -0.01535 0.01058
O13 -0.00096 0.00069 0.00039
O14 0.00107 0.00068 0.00051
O15 -0.00004 0.00079 0.00051
O16 0.00271 0.00242 0.00112
O17 -0.00057 0.00559 0.00241
O18 -0.00054 0.00005 -0.00084
O19 -0.00055 0.00025 -0.00166
O20 0.00108 0.00034 -0.00267
O21 -0.00090 0.00445 -0.00208
O22 0.00034 0.00012 -0.00128
O23 0.00043 -0.00011 -0.00054
O24 0.00287 0.00147 -0.00087
O25 -0.00094 0.00006 -0.00042
O26 0.00105 -0.00034 -0.00210
O27 -0.00116 0.00449 -0.00219
O28 -0.00003 -0.00049 -0.00045
O29 -0.00008 -0.00010 -0.00091
O30 0.00259 0.00167 -0.00080
O31 -0.00113 0.00041 0.00095
O32 -0.00020 0.00022 0.00130
O33 -0.00023 0.00012 0.00058
O34 0.00207 0.00253 0.00136
O35 -0.00090 0.00479 0.00292
O36 0.00015 0.00007 0.00045
K1 -0.00026 0.00036 0.00058
K2 -0.00258 0.00064 0.00112
K3 0.00393 0.00176 -0.00283
K4 0.00012 -0.00009 0.00050
Tl1 -0.00221 0.00230 -0.00674
Tl2 0.00463 0.00491 0.00970

Sb3 moved by 0.00000 0.01500 0.00000; energy -197997.633385
Hg1 -0.00702 0.01108 -0.00417
Hg2 -0.00647 0.00913 0.00496
Hg3 -0.00825 0.01249 0.00460
Hg4 -0.00761 0.01152 -0.00660
Ag1 -0.00280 0.00870 -0.00055
Ag2 0.00197 0.00772 -0.00059
Sb1 0.03446 0.03431 0.02666
Sb2 0.03564 0.04148 -0.02748
Sb3 0.00912 -0.49766 -0.00708
Sb4 -0.02576 -0.04533 0.00087
Sb5 0.03684 0.03608 0.02600
Sb6 -0.00051 0.00418 0.01681
Sb7 -0.00031 0.01130 0.00277
Sb8 -0.00030 0.01268 0.00243
Sb9 -0.00049 0.00300 -0.01458
Sb10 0.03500 0.03410 -0.02704
Sb11 -0.00007 0.00781 0.00010
Sb12 -0.00022 0.01094 0.00022
O1 -0.04980 0.05066 -0.00210
O2 -0.00838 -0.01638 -0.00107
O3 -0.00723 0.00980 -0.00227
O4 0.01857 0.07864 0.05459
O5 -0.00628 0.01051 0.00073
O6 0.01515 0.08296 -0.06708
O7 -0.04819 0.05086 -0.00046
O8 -0.00843 -0.01536 0.00192
O9 -0.00810 0.01029 -0.00049
O10 0.01668 0.08229 0.06948
O11 -0.00753 0.01097 0.00295
O12 0.01279 0.07232 -0.05070
O13 -0.00078 -0.00419 0.00130
O14 -0.00429 -0.00180 -0.01733
O15 -0.00056 0.00025 -0.00398
O16 -0.00079 -0.00452 -0.00406
O17 0.00503 -0.01525 -0.00729
O18 -0.00013 -0.00124 -0.00314
O19 -0.00059 -0.00496 -0.00309
O20 -0.00396 -0.00294 0.01646
O21 0.00536 -0.01632 0.00740
O22 -0.00033 -0.00117 0.00141
O23 -0.00008 -0.00058 0.00287
O24 -0.00081 -0.00583 0.00414
O25 -0.00112 -0.00328 -0.00160
O26 -0.00509 0.00066 0.01542
O27 0.00397 -0.01423 0.00727
O28 0.00049 -0.00026 0.00290
O29 -0.00133 0.00087 0.00376
O30 -0.00040 -0.00438 0.00497
O31 -0.00096 -0.00349 0.00253
O32 -0.00514 -0.00104 -0.01685
O33 -0.00095 0.00084 -0.00363
O34 -0.00119 -0.00423 -0.00416
O35 0.00531 -0.01394 -0.00687
O36 0.00018 -0.00007 -0.00269
K1 -0.00040 0.00022 0.00206
K2 0.00103 -0.00347 0.00002
K3 -0.00273 -0.00890 -0.00191
K4 -0.00048 -0.00038 -0.00110
Tl1 0.00286 -0.00675 -0.00136
Tl2 -0.00463 -0.02071 0.00374

Sb3 moved by 0.00000 -0.01500 0.00000; energy -197997.633367
Hg1 0.00760 -0.01089 0.00410
Hg2 0.00772 -0.01005 -0.00638
Hg3 0.00873 -0.01267 -0.00465
Hg4 0.00873 -0.01058 0.00517
Ag1 0.00328 -0.00849 -0.00059
Ag2 -0.00149 -0.00793 -0.00055
Sb1 -0.03654 -0.03633 -0.02830
Sb2 -0.04181 -0.03823 0.02734
Sb3 -0.00952 0.49990 0.00783
Sb4 0.02520 0.04469 0.00158
Sb5 -0.04253 -0.03937 -0.02616
Sb6 -0.00024 -0.00344 -0.01480
Sb7 0.00130 -0.00821 0.00160
Sb8 0.00130 -0.01578 0.00193
Sb9 -0.00026 -0.00374 0.01659
Sb10 -0.03658 -0.03215 0.02543
Sb11 0.00118 -0.00730 0.00069
Sb12 0.00134 -0.01146 0.00059
O1 0.04894 -0.05138 -0.00040
O2 0.00847 0.01620 0.00170
O3 0.00840 -0.00946 0.00341
O4 -0.02158 -0.08285 -0.05935
O5 0.00725 -0.01032 -0.00179
O6 -0.01685 -0.08903 0.07336
O7 0.04940 -0.05032 -0.00204
O8 0.00833 0.01555 -0.00129
O9 0.00671 -0.01039 0.00153
O10 -0.01385 -0.07814 -0.06229
O11 0.00760 -0.00985 -0.00308
O12 -0.01045 -0.06915 0.04472
O13 -0.00077 0.00472 -0.00267
O14 0.00444 0.00232 0.01557
O15 0.00061 0.00052 0.00281
O16 0.00281 0.00612 0.00420
O17 -0.00276 0.01592 0.00764
O18 0.00004 0.00128 0.00203
O19 -0.00101 0.00444 0.00172
O20 0.00407 0.00242 -0.01821
O21 -0.00335 0.01465 -0.00723
O22 0.00037 0.00040 -0.00258
O23 0.00000 0.00056 -0.00398
O24 0.00308 0.00523 -0.00382
O25 -0.00100 0.00308 0.00220
O26 0.00369 -0.00059 -0.01632
O27 -0.00300 0.01283 -0.00698
O28 -0.00074 -0.00036 -0.00297
O29 0.00112 -0.00083 -0.00386
O30 0.00248 0.00469 -0.00395
O31 -0.00120 0.00369 -0.00192
O32 0.00369 0.00099 0.01596
O33 0.00070 -0.00021 0.00356
O34 0.00217 0.00567 0.00447
O35 -0.00324 0.01358 0.00787
O36 -0.00039 0.00002 0.00260
K1 0.00006 0.00026 -0.00104
K2 -0.00125 0.00369 -0.00065
K3 0.00251 0.00869 0.00122
K4 0.00014 -0.00010 0.00212
Tl1 -0.00026 0.00842 0.00071
Tl2 0.00720 0.01907 -0.00434

Sb3 moved by 0.00431 0.00612 0.01300; energy -197997.633286
Hg1 0.00289 -0.00325 -0.00274
Hg2 -0.00827 0.00688 -0.00357
Hg3 -0.01099 0.01092 -0.00253
Hg4 0.00345 -0.00418 -0.00465
Ag1 -0.00186 0.00387 -0.00477
Ag2 0.00164 0.00332 -0.00243
Sb1 0.04843 0.05346 0.01656
Sb2 -0.01795 -0.01453 -0.01036
Sb3 -0.14633 -0.20753 -0.44485
Sb4 0.03446 -0.01108 -0.02420
Sb5 0.05248 0.05721 0.01978
Sb6 0.00094 0.00954 0.02546
Sb7 0.00087 0.00564 0.00811
Sb8 -0.00079 0.00515 0.01496
Sb9 -0.00147 -0.00698 0.01182
Sb10 -0.01478 -0.01560 -0.01580
Sb11 0.00045 0.00364 0.00447
Sb12 -0.00017 0.00501 0.00991
O1 0.02813 0.00563 0.02232
O2 -0.00357 -0.00711 0.02143
O3 0.00378 0.00016 0.00690
O4 0.02757 0.08365 0.10261
O5 -0.01984 0.00583 0.00594
O6 0.00703 -0.01329 0.05387
O7 0.01654 0.00988 0.02267
O8 -0.00484 -0.00829 0.02248
O9 0.00274 -0.00055 0.00842
O10 0.02668 0.09198 0.12417
O11 -0.02203 0.00650 0.00761
O12 0.00652 -0.01042 0.05675
O13 -0.00328 -0.00164 -0.00191
O14 -0.00622 -0.00573 -0.02140
O15 -0.00034 -0.00025 -0.00753
O16 -0.00242 -0.00328 -0.00119
O17 0.00597 -0.01881 -0.00801
O18 -0.00128 -0.00137 -0.00620
O19 0.00173 -0.00227 -0.00337
O20 0.00230 0.00346 -0.00737
O21 0.00028 0.00238 -0.00081
O22 -0.00032 0.00051 -0.00408
O23 -0.00025 0.00047 -0.00492
O24 0.00193 -0.00169 0.00290
O25 0.00136 -0.00173 -0.00123
O26 0.00067 0.00554 -0.00566
O27 -0.00052 0.00290 0.00053
O28 0.00095 0.00111 -0.00362
O29 -0.00011 0.00050 -0.00271
O30 0.00225 -0.00082 0.00432
O31 -0.00349 -0.00153 -0.00002
O32 -0.00631 -0.00390 -0.01959
O33 -0.00114 0.00033 -0.00607
O34 -0.00243 -0.00285 -0.00040
O35 0.00608 -0.01727 -0.00648
O36 -0.00026 -0.00145 -0.00583
K1 -0.00105 0.00183 0.00396
K2 0.00003 -0.00092 0.00299
K3 -0.00027 -0.00538 0.01982
K4 0.00021 -0.00168 0.00241
Tl1 0.00718 -0.00438 0.00591
Tl2 -0.01298 -0.00753 0.02522

Sb3 moved by -0.00431 -0.00612 -0.01300; energy -197997.633254
Hg1 -0.00239 0.00351 0.00257
Hg2 0.00947 -0.00777 0.00227
Hg3 0.01152 -0.01116 0.00237
Hg4 -0.00222 0.00503 0.00335
Ag1 0.00233 -0.00366 0.00363
Ag2 -0.00116 -0.00353 0.00129
Sb1 -0.05069 -0.05614 -0.01820
Sb2 0.01206 0.01807 0.00978
Sb3 0.14560 0.20754 0.44729
Sb4 -0.03501 0.01039 0.02666
Sb5 -0.05794 -0.05976 -0.01991
Sb6 -0.00168 -0.00880 -0.02344
Sb7 0.00013 -0.00252 -0.00385
Sb8 0.00178 -0.00821 -0.01074
Sb9 0.00070 0.00626 -0.00983
Sb10 0.01292 0.01735 0.01461
Sb11 0.00066 -0.00314 -0.00356
Sb12 0.00129 -0.00556 -0.00900
O1 -0.02689 -0.00607 -0.02457
O2 0.00361 0.00694 -0.02088
O3 -0.00271 0.00022 -0.00576
O4 -0.03220 -0.09500 -0.11308
O5 0.02093 -0.00559 -0.00703
O6 -0.00700 0.01192 -0.05442
O7 -0.01771 -0.00933 -0.02522
O8 0.00478 0.00846 -0.02178
O9 -0.00403 0.00041 -0.00741
O10 -0.02232 -0.08069 -0.11122
O11 0.02195 -0.00543 -0.00771
O12 -0.00542 0.01082 -0.05780
O13 0.00173 0.00216 0.00060
O14 0.00634 0.00618 0.01961
O15 0.00040 0.00100 0.00640
O16 0.00441 0.00484 0.00138
O17 -0.00369 0.01948 0.00842
O18 0.00120 0.00138 0.00514
O19 -0.00333 0.00176 0.00206
O20 -0.00217 -0.00396 0.00564
O21 0.00173 -0.00404 0.00104
O22 0.00038 -0.00127 0.00295
O23 0.00017 -0.00049 0.00387
O24 0.00036 0.00108 -0.00253
O25 -0.00348 0.00152 0.00178
O26 -0.00208 -0.00554 0.00476
O27 0.00151 -0.00431 -0.00029
O28 -0.00120 -0.00174 0.00351
O29 -0.00009 -0.00048 0.00259
O30 -0.00019 0.00112 -0.00336
O31 0.00132 0.00174 0.00057
O32 0.00487 0.00389 0.01872
O33 0.00088 0.00033 0.00597
O34 0.00344 0.00433 0.00067
O35 -0.00402 0.01692 0.00742
O36 0.00005 0.00141 0.00569
K1 0.00071 -0.00135 -0.00294
K2 -0.00025 0.00114 -0.00361
K3 0.00004 0.00508 -0.02011
K4 -0.00054 0.00119 -0.00139
Tl1 -0.00467 0.00612 -0.00665
Tl2 0.01578 0.00594 -0.02624

Sb6 moved by 0.01500 0.00000 0.00000; energy -197997.633192
Hg1 -0.00038 0.00011 0.00008
Hg2 0.00432 -0.00102 -0.00058
Hg3 0.00419 -0.00004 -0.00007
Hg4 0.00005 0.00016 -0.00090
Ag1 0.00082 -0.00057 0.00132
Ag2 0.00091 0.00053 -0.00247
Sb1 -0.01135 -0.00073 -0.00237
Sb2 -0.00029 0.00155 -0.00059
Sb3 -0.00074 0.00019 0.00296
Sb4 0.00051 -0.00021 -0.00023
Sb5 -0.01465 -0.00153 0.00049
Sb6 -0.52318 0.00546 0.00196
Sb7 0.01490 0.03948 -0.03864
Sb8 0.01568 -0.03959 0.04358
Sb9 0.02286 -0.00018 0.00045
Sb10 0.00077 0.00167 0.00015
Sb11 0.01614 0.03859 -0.04205
Sb12 0.01494 -0.03837 0.04231
O1 0.00005 -0.00013 -0.00092
O2 0.00102 -0.00006 0.00041
O3 0.00015 0.00087 0.00138
O4 0.00076 0.00002 0.00231
O5 0.00091 0.00025 -0.00148
O6 -0.00064 -0.00099 -0.00091
O7 0.00064 0.00003 -0.00178
O8 0.00120 0.00011 0.00023
O9 -0.00163 -0.00040 0.00050
O10 0.00196 -0.00007 0.00050
O11 0.00158 0.00022 -0.00032
O12 0.00112 -0.00070 -0.00106
O13 0.01971 0.00041 -0.00094
O14 0.02646 -0.00077 -0.00173
O15 0.09924 -0.05983 0.00849
O16 0.00298 0.00389 0.01367
O17 0.00299 -0.00294 -0.01355
O18 0.10682 0.06802 -0.01463
O19 -0.02603 -0.00029 -0.00080
O20 -0.00388 0.00004 -0.00092
O21 0.00104 -0.00046 -0.00037
O22 -0.00906 -0.01311 -0.00213
O23 -0.00915 0.01286 0.00128
O24 0.00128 -0.00050 0.00055
O25 -0.02649 -0.00004 0.00051
O26 -0.00366 -0.00144 -0.00010
O27 0.00082 -0.00058 -0.00028
O28 -0.00985 -0.01364 -0.00131
O29 -0.00947 0.01294 0.00134
O30 0.00086 -0.00041 0.00099
O31 0.01979 0.00000 0.00051
O32 0.02252 -0.00013 0.00048
O33 0.09966 -0.06261 0.00869
O34 0.00197 0.00391 0.01359
O35 0.00311 -0.00346 -0.01271
O36 0.08830 0.05230 -0.00430
K1 0.04151 0.00017 0.00065
K2 0.00413 -0.00638 -0.00787
K3 0.00045 0.00588 0.00628
K4 -0.00380 -0.00024 0.00055
Tl1 -0.00073 -0.00289 -0.00683
Tl2 0.00585 0.00465 0.00664

Sb6 moved by -0.01500 0.00000 0.00000; energy -197997.633207
Hg1 0.00092 0.00010 -0.00027
Hg2 -0.00313 0.00011 -0.00070
Hg3 -0.00365 -0.00017 -0.00013
Hg4 0.00113 0.00074 -0.00041
Ag1 -0.00035 0.00078 -0.00247
Ag2 -0.00043 -0.00074 0.00133
Sb1 0.00953 -0.00107 0.00108
Sb2 -0.00562 0.00188 -0.00004
Sb3 0.00017 0.00046 -0.00049
Sb4 -0.00107 -0.00044 0.00268
Sb5 0.00874 -0.00197 -0.00097
Sb6 0.52165 -0.00560 0.00065
Sb7 -0.01374 -0.03600 0.04271
Sb8 -0.01484 0.03688 -0.03949
Sb9 -0.02360 -0.00055 0.00154
Sb10 -0.00256 0.00020 -0.00129
Sb11 -0.01516 -0.03843 0.04312
Sb12 -0.01369 0.03749 -0.04122
O1 0.00003 -0.00009 -0.00156
O2 -0.00102 -0.00017 0.00023
O3 0.00094 -0.00043 -0.00030
O4 -0.00199 0.00023 -0.00119
O5 -0.00009 0.00007 0.00053
O6 0.00078 -0.00004 0.00073
O7 -0.00057 0.00018 -0.00071
O8 -0.00121 0.00013 0.00042
O9 0.00030 0.00020 0.00059
O10 -0.00093 -0.00042 0.00053
O11 -0.00138 0.00077 0.00009
O12 -0.00023 0.00039 0.00002
O13 -0.02128 0.00007 -0.00036
O14 -0.02637 0.00182 0.00126
O15 -0.10513 0.06748 -0.01169
O16 -0.00094 -0.00228 -0.01343
O17 -0.00074 0.00353 0.01396
O18 -0.10054 -0.06102 0.01130
O19 0.02445 -0.00035 -0.00051
O20 0.00400 -0.00053 -0.00097
O21 0.00095 -0.00116 0.00058
O22 0.00914 0.01242 0.00102
O23 0.00901 -0.01280 -0.00232
O24 0.00101 -0.00011 -0.00017
O25 0.02435 -0.00006 0.00004
O26 0.00221 0.00143 -0.00065
O27 0.00018 -0.00088 0.00052
O28 0.00955 0.01293 0.00118
O29 0.00931 -0.01298 -0.00150
O30 0.00119 0.00072 -0.00004
O31 -0.02192 0.00025 0.00003
O32 -0.02399 -0.00042 -0.00278
O33 -0.09418 0.05668 -0.00673
O34 -0.00101 -0.00246 -0.01335
O35 -0.00101 0.00315 0.01366
O36 -0.09385 -0.05864 0.00605
K1 -0.04194 0.00030 0.00034
K2 -0.00435 0.00651 0.00716
K3 -0.00064 -0.00616 -0.00694
K4 0.00345 -0.00024 0.00047
Tl1 0.00338 0.00453 0.00613
Tl2 -0.00327 -0.00624 -0.00725

Sb6 moved by 0.00000 0.01500 0.00000; energy -197997.633047
Hg1 0.00025 0.00372 -0.00624
Hg2 0.00064 -0.00573 -0.00697
Hg3 0.00025 -0.00399 -0.00567
Hg4 0.00090 0.00589 -0.00688
Ag1 -0.00015 0.00063 -0.00377
Ag2 0.00065 0.00042 -0.00372
Sb1 -0.00095 -0.02734 0.01070
Sb2 -0.00279 0.01005 -0.00106
Sb3 0.00007 0.00413 0.00990
Sb4 -0.00048 0.00303 0.01052
Sb5 -0.00265 -0.02733 0.01599
Sb6 0.00531 -0.54301 0.00050
Sb7 0.02195 0.04059 -0.04076
Sb8 -0.02101 0.03810 -0.04161
Sb9 -0.00056 0.03159 0.00775
Sb10 -0.00169 0.01112 -0.00364
Sb11 0.02167 0.04139 -0.04727
Sb12 -0.02065 0.04088 -0.04691
O1 -0.00014 -0.00095 -0.00410
O2 -0.00003 0.00111 0.00493
O3 0.00060 -0.00138 -0.00196
O4 -0.00277 -0.00090 -0.00571
O5 0.00335 -0.00031 -0.00688
O6 -0.00043 -0.00206 -0.00305
O7 0.00023 -0.00086 -0.00413
O8 0.00009 0.00078 0.00457
O9 0.00185 -0.00252 -0.00319
O10 -0.00285 -0.00177 -0.00649
O11 0.00327 -0.00151 -0.00756
O12 0.00049 -0.00267 -0.00270
O13 -0.00105 -0.01439 0.01281
O14 -0.00102 0.05877 0.03858
O15 -0.07438 0.09088 -0.01748
O16 0.00773 0.01420 0.01530
O17 -0.00539 0.01401 0.01598
O18 0.07083 0.08678 -0.01859
O19 -0.00055 -0.00218 0.01089
O20 -0.00011 -0.00792 -0.00333
O21 0.00299 -0.00565 0.00531
O22 -0.00662 -0.01694 -0.00508
O23 0.00626 -0.01696 -0.00511
O24 -0.00089 -0.00516 0.00541
O25 -0.00114 -0.00231 0.01332
O26 -0.00024 -0.00685 -0.00070
O27 0.00248 -0.00627 0.00637
O28 -0.00713 -0.01856 -0.00387
O29 0.00711 -0.01786 -0.00403
O30 -0.00082 -0.00555 0.00662
O31 -0.00108 -0.01573 0.01514
O32 -0.00025 0.05100 0.04411
O33 -0.06185 0.08051 -0.01203
O34 0.00650 0.01443 0.01719
O35 -0.00521 0.01323 0.01729
O36 0.05905 0.08004 -0.01035
K1 -0.00015 -0.01612 0.00535
K2 -0.00664 0.00542 0.00957
K3 0.00622 0.00983 0.01102
K4 -0.00012 0.00958 0.00242
Tl1 -0.00403 0.01509 0.01481
Tl2 0.00508 0.00357 0.00848

Sb6 moved by 0.00000 -0.01500 0.00000; energy -197997.633033
Hg1 0.00029 -0.00350 0.00604
Hg2 0.00055 0.00482 0.00563
Hg3 0.00029 0.00379 0.00553
Hg4 0.00029 -0.00500 0.00560
Ag1 0.00063 -0.00042 0.00263
Ag2 -0.00017 -0.00063 0.00258
Sb1 -0.00086 0.02556 -0.01192
Sb2 -0.00314 -0.00665 0.00041
Sb3 -0.00062 -0.00348 -0.00745
Sb4 -0.00008 -0.00370 -0.00805
Sb5 -0.00327 0.02383 -0.01658
Sb6 -0.00572 0.54433 0.00179
Sb7 -0.02048 -0.03732 0.04477
Sb8 0.02153 -0.04101 0.04563
Sb9 -0.00019 -0.03234 -0.00575
Sb10 -0.00015 -0.00923 0.00251
Sb11 -0.02102 -0.04106 0.04841
Sb12 0.02223 -0.04158 0.04808
O1 0.00022 0.00074 0.00160
O2 0.00002 -0.00134 -0.00428
O3 0.00050 0.00182 0.00306
O4 0.00152 0.00116 0.00686
O5 -0.00253 0.00068 0.00593
O6 0.00058 0.00103 0.00290
O7 -0.00015 0.00107 0.00165
O8 -0.00009 -0.00055 -0.00394
O9 -0.00312 0.00231 0.00422
O10 0.00388 0.00126 0.00751
O11 -0.00307 0.00247 0.00731
O12 0.00039 0.00240 0.00168
O13 -0.00053 0.01486 -0.01404
O14 0.00116 -0.05808 -0.04160
O15 0.06793 -0.08520 0.01448
O16 -0.00572 -0.01257 -0.01509
O17 0.00768 -0.01339 -0.01560
O18 -0.06474 -0.08236 0.01572
O19 -0.00103 0.00165 -0.01232
O20 0.00023 0.00744 0.00147
O21 -0.00098 0.00406 -0.00509
O22 0.00665 0.01625 0.00397
O23 -0.00635 0.01702 0.00408
O24 0.00317 0.00458 -0.00503
O25 -0.00100 0.00212 -0.01267
O26 -0.00118 0.00689 -0.00008
O27 -0.00150 0.00481 -0.00613
O28 0.00689 0.01785 0.00372
O29 -0.00734 0.01782 0.00385
O30 0.00289 0.00584 -0.00568
O31 -0.00107 0.01598 -0.01467
O32 -0.00117 -0.05140 -0.04389
O33 0.06774 -0.08457 0.01377
O34 -0.00551 -0.01300 -0.01694
O35 0.00727 -0.01356 -0.01633
O36 -0.06544 -0.08507 0.01203
K1 -0.00016 0.01662 -0.00432
K2 0.00651 -0.00522 -0.01029
K3 -0.00655 -0.01016 -0.01180
K4 -0.00021 -0.01007 -0.00141
Tl1 0.00652 -0.01333 -0.01530
Tl2 -0.00248 -0.00528 -0.00915

Sb6 moved by 0.00431 0.00612 0.01300; energy -197997.633114
Hg1 0.00012 -0.00007 0.00192
Hg2 0.00130 -0.00240 0.00179
Hg3 0.00163 -0.00186 0.00313
Hg4 0.00100 0.00242 0.00251
Ag1 0.00162 -0.00247 0.00330
Ag2 -0.00076 -0.00231 0.00232
Sb1 -0.00396 -0.02515 0.07416
Sb2 -0.00191 0.00498 0.00631
Sb3 0.00271 0.01553 0.02226
Sb4 -0.00312 0.01458 0.02278
Sb5 -0.00545 -0.02851 0.08390
Sb6 -0.14762 -0.22037 -0.46457
Sb7 -0.00003 0.00114 -0.02043
Sb8 0.00922 -0.02316 0.00226
Sb9 0.00574 0.00688 -0.00530
Sb10 -0.00195 0.00580 0.00614
Sb11 0.00112 0.00461 -0.02575
Sb12 0.00909 -0.01890 -0.00068
O1 -0.00045 -0.00404 -0.00649
O2 0.00023 0.00121 -0.00580
O3 0.00095 -0.00216 -0.00404
O4 -0.01056 -0.00950 -0.01518
O5 0.01021 -0.00890 -0.01826
O6 -0.00099 -0.00321 -0.00543
O7 0.00062 -0.00367 -0.00666
O8 0.00047 0.00122 -0.00680
O9 0.00198 -0.00278 -0.00687
O10 -0.00942 -0.00960 -0.01766
O11 0.01082 -0.00978 -0.01909
O12 0.00055 -0.00295 -0.00571
O13 0.00479 0.00141 0.00163
O14 0.00650 0.06533 0.12608
O15 0.01410 0.00287 0.02774
O16 0.01640 0.02003 0.00121
O17 -0.01311 0.01796 -0.00599
O18 0.04397 0.03785 0.01953
O19 -0.00775 0.00177 0.00386
O20 -0.00134 -0.00410 -0.00040
O21 0.00085 0.00165 -0.00139
O22 -0.00298 -0.00471 0.00056
O23 -0.00158 0.00282 0.00194
O24 0.00132 0.00214 -0.00117
O25 -0.00833 0.00108 0.00557
O26 -0.00058 -0.00447 0.00106
O27 0.00063 0.00115 -0.00113
O28 -0.00407 -0.00678 0.00164
O29 -0.00177 0.00157 0.00223
O30 0.00127 0.00127 -0.00064
O31 0.00483 -0.00099 0.00352
O32 0.00753 0.05802 0.15703
O33 0.01495 0.00053 0.02828
O34 0.01460 0.01912 0.00308
O35 -0.01219 0.01582 -0.00454
O36 0.03903 0.03416 0.02652
K1 0.01185 -0.00325 -0.00647
K2 -0.00845 0.00886 0.00011
K3 0.00806 0.01506 0.00494
K4 -0.00093 0.00283 -0.00151
Tl1 -0.01104 0.02555 0.00606
Tl2 0.01021 0.00888 0.00260

Sb6 moved by -0.00431 -0.00612 -0.01300; energy -197997.633090
Hg1 0.00042 0.00026 -0.00206
Hg2 -0.00011 0.00148 -0.00310
Hg3 -0.00111 0.00166 -0.00329
Hg4 0.00019 -0.00151 -0.00386
Ag1 -0.00115 0.00268 -0.00443
Ag2 0.00124 0.00210 -0.00346
Sb1 0.00207 0.02332 -0.07431
Sb2 -0.00402 -0.00159 -0.00691
Sb3 -0.00328 -0.01489 -0.01983
Sb4 0.00257 -0.01524 -0.02031
Sb5 -0.00037 0.02509 -0.08553
Sb6 0.14677 0.22151 0.46579
Sb7 0.00100 0.00194 0.02490
Sb8 -0.00819 0.02012 0.00228
Sb9 -0.00651 -0.00761 0.00729
Sb10 0.00012 -0.00389 -0.00732
Sb11 0.00001 -0.00410 0.02645
Sb12 -0.00801 0.01834 0.00128
O1 0.00054 0.00382 0.00399
O2 -0.00023 -0.00142 0.00641
O3 0.00015 0.00260 0.00512
O4 0.00931 0.00973 0.01629
O5 -0.00941 0.00923 0.01728
O6 0.00114 0.00219 0.00527
O7 -0.00056 0.00389 0.00418
O8 -0.00048 -0.00100 0.00748
O9 -0.00327 0.00257 0.00791
O10 0.01045 0.00911 0.01876
O11 -0.01060 0.01074 0.01887
O12 0.00033 0.00266 0.00470
O13 -0.00637 -0.00082 -0.00305
O14 -0.00573 -0.07097 -0.14448
O15 -0.01311 -0.00295 -0.02848
O16 -0.01446 -0.01854 -0.00100
O17 0.01545 -0.01750 0.00641
O18 -0.04392 -0.03784 -0.02125
O19 0.00620 -0.00230 -0.00528
O20 0.00148 0.00363 -0.00149
O21 0.00114 -0.00325 0.00156
O22 0.00307 0.00404 -0.00166
O23 0.00145 -0.00273 -0.00298
O24 0.00098 -0.00272 0.00151
O25 0.00617 -0.00127 -0.00491
O26 -0.00085 0.00445 -0.00180
O27 0.00038 -0.00261 0.00142
O28 0.00377 0.00605 -0.00178
O29 0.00162 -0.00165 -0.00239
O30 0.00078 -0.00098 0.00163
O31 -0.00699 0.00114 -0.00287
O32 -0.00943 -0.05211 -0.14046
O33 -0.01611 0.00086 -0.02876
O34 -0.01352 -0.01754 -0.00285
O35 0.01416 -0.01597 0.00546
O36 -0.03946 -0.03430 -0.02608
K1 -0.01222 0.00375 0.00751
K2 0.00830 -0.00869 -0.00073
K3 -0.00840 -0.01552 -0.00566
K4 0.00060 -0.00332 0.00253
Tl1 0.01351 -0.02367 -0.00663
Tl2 -0.00754 -0.01045 -0.00327

Sb7 moved by 0.01500 0.00000 0.00000; energy -197997.633693
Hg1 -0.00229 -0.01550 0.02374
Hg2 0.00098 -0.00040 0.00323
Hg3 -0.00138 -0.01588 -0.02408
Hg4 0.00076 0.00048 -0.00454
Ag1 0.00046 -0.00006 -0.00059
Ag2 -0.00198 -0.00174 -0.00038
Sb1 -0.00143 -0.00101 -0.00346
Sb2 0.00852 0.01516 -0.01397
Sb3 0.00139 -0.00048 0.00147
Sb4 -0.00265 0.00047 0.00092
Sb5 0.00933 0.01140 0.01301
Sb6 0.01409 0.02145 -0.01425
Sb7 -0.45720 -0.00604 0.00445
Sb8 0.14935 0.03058 0.00183
Sb9 0.01474 0.02103 0.01608
Sb10 -0.00042 0.00085 0.00247
Sb11 0.00226 0.00212 0.00055
Sb12 -0.00169 0.00298 0.00052
O1 0.00024 0.00090 -0.00099
O2 -0.00098 -0.00032 0.00142
O3 0.00218 -0.00397 0.00290
O4 -0.00018 0.00076 0.00035
O5 0.00071 0.00060 0.00047
O6 -0.00154 -0.00129 0.00059
O7 -0.00031 0.00110 -0.00146
O8 -0.00125 -0.00011 -0.00074
O9 -0.00106 0.00082 0.00032
O10 -0.00126 -0.00087 -0.00018
O11 0.00139 -0.00381 -0.00234
O12 0.00006 0.00020 -0.00115
O13 0.10241 -0.03742 -0.00917
O14 -0.00271 -0.00419 -0.00232
O15 -0.01942 -0.00279 -0.00004
O16 0.03855 0.01874 0.01367
O17 -0.02351 -0.00481 -0.00166
O18 0.03252 0.02394 -0.02306
O19 0.11829 -0.04385 0.00639
O20 -0.00283 -0.00471 0.00066
O21 -0.02338 -0.00603 0.00210
O22 0.03138 0.02262 0.02130
O23 -0.01982 -0.00305 -0.00056
O24 0.03773 0.01859 -0.01409
O25 -0.00114 -0.00027 -0.00080
O26 -0.00223 0.00021 -0.00253
O27 0.00024 -0.00123 -0.00016
O28 -0.00184 -0.00174 -0.00079
O29 0.00198 -0.00486 -0.00231
O30 0.00149 -0.00051 0.00064
O31 -0.00109 -0.00009 0.00128
O32 -0.00168 -0.00003 0.00139
O33 0.00179 -0.00450 0.00219
O34 0.00102 -0.00005 -0.00013
O35 0.00078 -0.00056 0.00074
O36 -0.00194 -0.00140 0.00068
K1 0.00073 -0.00819 0.00715
K2 -0.00172 0.00051 -0.00037
K3 0.00131 -0.00062 -0.00031
K4 -0.00002 -0.00889 -0.00621
Tl1 0.00277 -0.00033 -0.00230
Tl2 -0.00053 -0.00391 0.00240

Sb7 moved by -0.01500 0.00000 0.00000; energy -197997.633680
Hg1 0.00292 0.01587 -0.02405
Hg2 0.00020 -0.00050 -0.00458
Hg3 0.00182 0.01550 0.02376
Hg4 0.00043 0.00043 0.00319
Ag1 0.00002 0.00027 -0.00060
Ag2 0.00245 0.00153 -0.00070
Sb1 -0.00039 -0.00088 0.00234
Sb2 -0.01464 -0.01152 0.01318
Sb3 -0.00194 0.00113 0.00097
Sb4 0.00208 -0.00113 0.00158
Sb5 -0.01505 -0.01504 -0.01381
Sb6 -0.01455 -0.02098 0.01640
Sb7 0.45787 0.00897 0.00213
Sb8 -0.14834 -0.03365 0.00224
Sb9 -0.01578 -0.02151 -0.01393
Sb10 -0.00141 0.00103 -0.00360
Sb11 -0.00115 -0.00161 0.00039
Sb12 0.00280 -0.00349 0.00036
O1 -0.00014 -0.00110 -0.00151
O2 0.00101 0.00010 -0.00082
O3 -0.00108 0.00448 -0.00186
O4 -0.00113 -0.00054 0.00073
O5 0.00017 -0.00029 -0.00149
O6 0.00169 0.00024 -0.00077
O7 0.00036 -0.00090 -0.00103
O8 0.00121 0.00034 0.00135
O9 -0.00024 -0.00103 0.00077
O10 0.00235 0.00044 0.00126
O11 -0.00125 0.00477 0.00212
O12 0.00081 -0.00049 0.00014
O13 -0.11706 0.04386 0.00693
O14 0.00275 0.00471 0.00049
O15 0.01952 0.00372 -0.00119
O16 -0.03603 -0.01668 -0.01306
O17 0.02599 0.00550 0.00210
O18 -0.03196 -0.02343 0.02155
O19 -0.10651 0.03748 -0.00863
O20 0.00303 0.00419 -0.00250
O21 0.02520 0.00433 -0.00183
O22 -0.03190 -0.02374 -0.02276
O23 0.01968 0.00288 -0.00059
O24 -0.03601 -0.01971 0.01492
O25 -0.00099 0.00006 0.00134
O26 0.00084 -0.00017 0.00174
O27 0.00077 -0.00023 0.00041
O28 0.00158 0.00105 0.00067
O29 -0.00219 0.00492 0.00221
O30 0.00057 0.00082 0.00032
O31 -0.00108 0.00029 -0.00073
O32 0.00021 0.00000 -0.00219
O33 -0.00204 0.00511 -0.00226
O34 -0.00002 0.00150 0.00037
O35 0.00126 0.00025 0.00022
O36 0.00173 0.00142 -0.00083
K1 -0.00110 0.00858 -0.00609
K2 0.00149 -0.00028 -0.00027
K3 -0.00153 0.00039 -0.00033
K4 -0.00028 0.00850 0.00728
Tl1 -0.00017 0.00201 0.00168
Tl2 0.00308 0.00223 -0.00311

Sb7 moved by 0.00000 0.01500 0.00000; energy -197997.633098
Hg1 -0.01769 0.00710 -0.01788
Hg2 0.00123 -0.00071 -0.00497
Hg3 -0.01694 0.00637 0.01675
Hg4 0.00106 0.00004 0.00362
Ag1 0.00169 -0.00463 -0.00069
Ag2 -0.00526 -0.01019 -0.00005
Sb1 -0.00100 0.00411 -0.01548
Sb2 0.03105 0.03401 -0.02840
Sb3 0.00107 0.01008 0.00087
Sb4 -0.00317 0.01390 0.00114
Sb5 0.03103 0.02917 0.02639
Sb6 0.03721 0.03924 -0.03005
Sb7 -0.00726 -0.53735 0.01310
Sb8 -0.03163 -0.05546 0.00255
Sb9 0.03801 0.03926 0.03219
Sb10 -0.00163 0.00561 0.01453
Sb11 0.00296 0.00617 0.00044
Sb12 -0.00326 0.00972 0.00062
O1 -0.00025 -0.00390 -0.00095
O2 -0.00416 -0.00219 0.01500
O3 0.00441 -0.01393 0.00906
O4 -0.00020 -0.00163 0.00304
O5 -0.00043 -0.00036 0.00275
O6 -0.00336 -0.00591 0.00383
O7 0.00013 -0.00372 -0.00134
O8 -0.00418 -0.00189 -0.01393
O9 -0.00114 -0.00078 -0.00299
O10 -0.00277 -0.00548 -0.00317
O11 0.00377 -0.01361 -0.00844
O12 0.00082 -0.00105 -0.00260
O13 -0.03819 0.05820 -0.00466
O14 -0.00927 -0.01350 -0.00257
O15 -0.00823 0.01169 -0.00255
O16 0.02371 0.07719 0.04993
O17 -0.00353 0.01025 0.00044
O18 0.02085 0.09664 -0.07734
O19 -0.03650 0.05697 0.00351
O20 -0.00939 -0.01411 0.00045
O21 -0.00397 0.00892 -0.00004
O22 0.01999 0.09426 0.07690
O23 -0.00845 0.01058 0.00080
O24 0.02751 0.08406 -0.05975
O25 -0.00113 -0.00156 0.00273
O26 -0.00483 -0.00133 -0.01810
O27 0.00227 0.00081 -0.00555
O28 -0.00274 -0.00632 -0.00478
O29 0.00368 -0.01472 -0.00898
O30 -0.00052 0.00057 -0.00372
O31 -0.00099 -0.00147 -0.00228
O32 -0.00506 -0.00186 0.01683
O33 0.00398 -0.01433 0.00900
O34 -0.00104 0.00122 0.00446
O35 0.00284 0.00123 0.00589
O36 -0.00261 -0.00630 0.00463
K1 -0.00908 0.00943 -0.00777
K2 -0.00233 0.00978 -0.00030
K3 0.00157 0.00550 -0.00040
K4 -0.01001 0.00999 0.00963
Tl1 0.00248 -0.00345 0.00008
Tl2 -0.00116 -0.01032 -0.00142

Sb7 moved by 0.00000 -0.01500 0.00000; energy -197997.633052
Hg1 0.01813 -0.00693 0.01761
Hg2 -0.00004 -0.00016 0.00363
Hg3 0.01756 -0.00654 -0.01700
Hg4 0.00013 0.00085 -0.00496
Ag1 -0.00122 0.00484 -0.00046
Ag2 0.00574 0.00999 -0.00103
Sb1 -0.00081 -0.00597 0.01434
Sb2 -0.03671 -0.03043 0.02725
Sb3 -0.00163 -0.00943 0.00152
Sb4 0.00260 -0.01456 0.00124
Sb5 -0.03720 -0.03273 -0.02754
Sb6 -0.03827 -0.03867 0.03260
Sb7 0.00834 0.54054 -0.01070
Sb8 0.03262 0.05236 0.00172
Sb9 -0.03846 -0.03984 -0.02965
Sb10 -0.00018 -0.00375 -0.01566
Sb11 -0.00185 -0.00565 0.00053
Sb12 0.00437 -0.01023 0.00036
O1 0.00034 0.00369 -0.00152
O2 0.00419 0.00196 -0.01442
O3 -0.00332 0.01442 -0.00793
O4 -0.00111 0.00186 -0.00193
O5 0.00130 0.00067 -0.00372
O6 0.00348 0.00488 -0.00397
O7 -0.00007 0.00393 -0.00113
O8 0.00415 0.00213 0.01450
O9 -0.00016 0.00056 0.00411
O10 0.00388 0.00504 0.00428
O11 -0.00362 0.01460 0.00831
O12 0.00004 0.00075 0.00161
O13 0.03522 -0.05764 0.00322
O14 0.00953 0.01412 0.00072
O15 0.00835 -0.01100 0.00144
O16 -0.02344 -0.07950 -0.05527
O17 0.00594 -0.00974 -0.00013
O18 -0.02295 -0.10151 0.08324
O19 0.03618 -0.05746 -0.00494
O20 0.00938 0.01351 -0.00229
O21 0.00585 -0.01044 0.00019
O22 -0.01797 -0.09057 -0.07157
O23 0.00830 -0.01052 -0.00185
O24 -0.02340 -0.08049 0.05429
O25 -0.00100 0.00134 -0.00219
O26 0.00343 0.00139 0.01738
O27 -0.00128 -0.00225 0.00577
O28 0.00247 0.00566 0.00465
O29 -0.00392 0.01475 0.00879
O30 0.00259 -0.00025 0.00467
O31 -0.00116 0.00168 0.00281
O32 0.00360 0.00180 -0.01756
O33 -0.00421 0.01496 -0.00916
O34 0.00202 0.00021 -0.00422
O35 -0.00077 -0.00155 -0.00495
O36 0.00242 0.00629 -0.00480
K1 0.00887 -0.00902 0.00892
K2 0.00212 -0.00957 -0.00033
K3 -0.00180 -0.00573 -0.00023
K4 0.00952 -0.01037 -0.00846
Tl1 0.00011 0.00512 -0.00077
Tl2 0.00374 0.00864 0.00069

Sb7 moved by 0.00431 0.00612 0.01300; energy -197997.633149
Hg1 0.01046 -0.00991 0.00808
Hg2 0.00102 -0.00203 0.00438
Hg3 -0.02502 0.00598 0.00788
Hg4 0.00084 0.00116 0.00536
Ag1 0.00089 -0.00196 0.00141
Ag2 -0.00265 -0.00476 0.01564
Sb1 -0.00190 -0.00702 0.00787
Sb2 -0.01543 -0.01139 -0.01622
Sb3 0.00038 0.00458 0.00704
Sb4 -0.00168 0.00547 0.01373
Sb5 0.04401 0.04415 0.01320
Sb6 -0.01608 -0.01462 -0.00967
Sb7 -0.13325 -0.21161 -0.47041
Sb8 0.03001 -0.01467 -0.02492
Sb9 0.05582 0.06007 0.02405
Sb10 -0.00111 0.01144 0.02265
Sb11 0.00219 0.00328 0.00920
Sb12 -0.00192 0.00478 0.01670
O1 0.00204 -0.00206 -0.00337
O2 0.00152 0.00218 -0.00469
O3 0.00182 0.00277 0.00011
O4 0.00110 0.00095 -0.00419
O5 0.00116 0.00121 -0.00502
O6 -0.00152 -0.00181 0.00283
O7 -0.00224 -0.00050 -0.00423
O8 -0.00557 -0.00383 -0.01695
O9 -0.00071 -0.00105 -0.00779
O10 -0.00148 -0.00381 -0.00013
O11 0.00241 -0.01612 -0.00858
O12 0.00217 -0.00261 -0.00709
O13 0.02222 0.00422 0.02397
O14 -0.00349 -0.00507 0.02223
O15 0.00405 -0.00051 0.00632
O16 0.03806 0.08391 0.09996
O17 -0.01872 0.00503 0.00482
O18 0.00338 -0.02079 0.05954
O19 0.00986 0.01980 0.03163
O20 -0.00532 -0.00879 0.02406
O21 0.00302 -0.00027 0.00563
O22 0.03077 0.11248 0.13937
O23 -0.02294 0.00790 0.00759
O24 0.00238 -0.01634 0.05573
O25 -0.00312 -0.00149 -0.00424
O26 -0.00611 -0.00347 -0.02285
O27 0.00275 0.00011 -0.00862
O28 -0.00221 -0.00539 -0.00310
O29 0.00310 -0.01814 -0.01064
O30 -0.00076 -0.00058 -0.00621
O31 0.00095 0.00032 -0.00579
O32 0.00110 0.00156 -0.00710
O33 0.00119 0.00344 -0.00207
O34 0.00112 0.00120 -0.00311
O35 0.00036 0.00007 -0.00351
O36 -0.00135 -0.00086 0.00112
K1 0.00243 -0.00469 -0.00063
K2 -0.00150 0.00421 -0.00463
K3 0.00101 0.00209 -0.00256
K4 -0.01061 0.00842 0.00288
Tl1 -0.00033 -0.00002 0.00607
Tl2 0.00138 -0.00655 0.01731

Sb7 moved by -0.00431 -0.00612 -0.01300; energy -197997.633082
Hg1 -0.00994 0.01020 -0.00818
Hg2 0.00016 0.00112 -0.00571
Hg3 0.02577 -0.00629 -0.00805
Hg4 0.00035 -0.00026 -0.00672
Ag1 -0.00042 0.00219 -0.00255
Ag2 0.00317 0.00462 -0.01701
Sb1 0.00008 0.00513 -0.00903
Sb2 0.00944 0.01464 0.01552
Sb3 -0.00095 -0.00393 -0.00456
Sb4 0.00114 -0.00616 -0.01123
Sb5 -0.05032 -0.04825 -0.01431
Sb6 0.01539 0.01552 0.01174
Sb7 0.13398 0.21259 0.47301
Sb8 -0.02896 0.01157 0.02916
Sb9 -0.05613 -0.06003 -0.02152
Sb10 -0.00070 -0.00956 -0.02380
Sb11 -0.00107 -0.00273 -0.00833
Sb12 0.00302 -0.00525 -0.01585
O1 -0.00194 0.00186 0.00088
O2 -0.00150 -0.00241 0.00524
O3 -0.00075 -0.00225 0.00093
O4 -0.00237 -0.00072 0.00526
O5 -0.00030 -0.00090 0.00401
O6 0.00167 0.00080 -0.00302
O7 0.00228 0.00070 0.00174
O8 0.00556 0.00411 0.01755
O9 -0.00059 0.00083 0.00888
O10 0.00258 0.00338 0.00120
O11 -0.00225 0.01710 0.00838
O12 -0.00129 0.00230 0.00608
O13 -0.02309 -0.00387 -0.02507
O14 0.00367 0.00566 -0.02421
O15 -0.00403 0.00122 -0.00741
O16 -0.03983 -0.09366 -0.11167
O17 0.02127 -0.00452 -0.00455
O18 -0.00376 0.02023 -0.06095
O19 -0.01258 -0.01986 -0.03284
O20 0.00539 0.00822 -0.02585
O21 -0.00102 -0.00127 -0.00551
O22 -0.02653 -0.10019 -0.12694
O23 0.02265 -0.00788 -0.00859
O24 0.00018 0.01634 -0.05511
O25 0.00100 0.00128 0.00483
O26 0.00470 0.00348 0.02216
O27 -0.00175 -0.00157 0.00888
O28 0.00194 0.00471 0.00300
O29 -0.00335 0.01819 0.01052
O30 0.00282 0.00089 0.00718
O31 -0.00312 -0.00013 0.00636
O32 -0.00254 -0.00159 0.00641
O33 -0.00145 -0.00286 0.00201
O34 -0.00013 0.00024 0.00338
O35 0.00170 -0.00037 0.00448
O36 0.00116 0.00082 -0.00125
K1 -0.00279 0.00518 0.00160
K2 0.00128 -0.00398 0.00400
K3 -0.00123 -0.00232 0.00193
K4 0.01019 -0.00883 -0.00186
Tl1 0.00292 0.00168 -0.00674
Tl2 0.00119 0.00484 -0.01786

Sb11 moved by 0.01500 0.00000 0.00000; energy -197997.633695
Hg1 0.00054 0.00060 -0.00355
Hg2 -0.00186 -0.01691 -0.02401
Hg3 0.00053 0.00040 0.00336
Hg4 -0.00115 -0.01615 0.02291
Ag1 0.00058 -0.00010 -0.00052
Ag2 -0.00224 -0.00193 -0.00085
Sb1 0.01110 0.01295 0.01369
Sb2 -0.00305 0.00194 0.00302
Sb3 0.00137 -0.00030 0.00086
Sb4 -0.00258 0.00046 0.00150
Sb5 -0.00286 -0.00137 -0.00386
Sb6 0.01512 0.02183 -0.01366
Sb7 0.00220 0.00395 0.00230
Sb8 -0.00175 0.00227 0.00184
Sb9 0.01410 0.02095 0.01615
Sb10 0.01129 0.01443 -0.01445
Sb11 -0.45699 -0.01223 -0.00169
Sb12 0.14990 0.03104 0.00085
O1 -0.00007 0.00077 -0.00149
O2 -0.00115 -0.00036 -0.00097
O3 0.00079 0.00099 -0.00036
O4 -0.00252 -0.00106 -0.00018
O5 0.00186 -0.00368 -0.00322
O6 -0.00005 0.00005 -0.00051
O7 -0.00002 0.00097 -0.00097
O8 -0.00121 -0.00017 0.00163
O9 0.00104 -0.00482 0.00260
O10 0.00024 0.00035 0.00123
O11 0.00014 0.00127 0.00070
O12 -0.00127 -0.00048 0.00102
O13 -0.00088 0.00000 0.00028
O14 -0.00137 -0.00023 0.00150
O15 0.00205 -0.00482 0.00214
O16 0.00139 0.00000 0.00001
O17 0.00100 -0.00024 0.00064
O18 -0.00190 -0.00180 0.00025
O19 -0.00076 -0.00054 -0.00154
O20 -0.00093 -0.00078 -0.00318
O21 0.00082 -0.00135 -0.00025
O22 -0.00171 -0.00189 -0.00176
O23 0.00213 -0.00534 -0.00285
O24 0.00155 -0.00106 0.00028
O25 0.10157 -0.03730 0.01002
O26 -0.00312 -0.00442 0.00112
O27 -0.02409 -0.00570 0.00197
O28 0.03266 0.02422 0.02339
O29 -0.02017 -0.00328 -0.00092
O30 0.03885 0.01931 -0.01396
O31 0.11724 -0.04305 -0.00806
O32 -0.00389 -0.00455 -0.00220
O33 -0.02049 -0.00274 0.00022
O34 0.03693 0.02035 0.01498
O35 -0.02320 -0.00542 -0.00179
O36 0.03263 0.02333 -0.02272
K1 0.00003 -0.00807 0.00790
K2 0.00190 -0.00054 0.00057
K3 -0.00342 -0.00213 -0.00203
K4 0.00074 -0.00829 -0.00668
Tl1 -0.00036 0.00156 0.00056
Tl2 0.00271 -0.00088 -0.00123

Sb11 moved by -0.01500 0.00000 0.00000; energy -197997.633680
Hg1 -0.00001 -0.00039 0.00341
Hg2 0.00314 0.01616 0.02284
Hg3 0.00001 -0.00061 -0.00350
Hg4 0.00225 0.01689 -0.02408
Ag1 -0.00010 0.00031 -0.00057
Ag2 0.00272 0.00172 -0.00035
Sb1 -0.01313 -0.01459 -0.01468
Sb2 -0.00286 0.00146 -0.00367
Sb3 -0.00193 0.00095 0.00162
Sb4 0.00202 -0.00111 0.00092
Sb5 -0.00307 -0.00203 0.00321
Sb6 -0.01618 -0.02086 0.01553
Sb7 -0.00121 -0.00086 0.00193
Sb8 0.00274 -0.00536 0.00245
Sb9 -0.01453 -0.02193 -0.01428
Sb10 -0.01291 -0.01279 0.01347
Sb11 0.45781 0.01261 0.00096
Sb12 -0.14878 -0.03154 0.00023
O1 0.00016 -0.00096 -0.00100
O2 0.00118 0.00014 0.00165
O3 0.00030 -0.00054 0.00144
O4 0.00122 0.00124 0.00126
O5 -0.00098 0.00404 0.00224
O6 0.00019 -0.00107 0.00032
O7 0.00008 -0.00077 -0.00151
O8 0.00117 0.00041 -0.00095
O9 -0.00236 0.00455 -0.00148
O10 0.00086 -0.00080 -0.00017
O11 0.00001 -0.00025 -0.00088
O12 0.00214 0.00021 -0.00203
O13 -0.00068 0.00052 -0.00158
O14 0.00154 0.00073 -0.00336
O15 -0.00200 0.00561 -0.00331
O16 0.00061 0.00160 0.00020
O17 0.00130 0.00083 -0.00026
O18 0.00181 0.00177 -0.00130
O19 -0.00084 0.00002 0.00024
O20 0.00101 0.00028 0.00132
O21 0.00117 -0.00025 0.00046
O22 0.00176 0.00119 0.00064
O23 -0.00222 0.00529 0.00175
O24 0.00074 0.00047 0.00010
O25 -0.11680 0.04301 -0.00875
O26 0.00162 0.00447 -0.00193
O27 0.02526 0.00435 -0.00179
O28 -0.03229 -0.02445 -0.02308
O29 0.02002 0.00348 0.00087
O30 -0.03625 -0.01855 0.01452
O31 -0.10606 0.03738 0.00930
O32 0.00253 0.00449 0.00138
O33 0.02019 0.00322 -0.00024
O34 -0.03654 -0.01944 -0.01522
O35 0.02508 0.00501 0.00268
O36 -0.03337 -0.02363 0.02281
K1 -0.00033 0.00864 -0.00694
K2 -0.00212 0.00077 -0.00127
K3 0.00318 0.00190 0.00143
K4 -0.00111 0.00771 0.00764
Tl1 0.00293 0.00013 -0.00122
Tl2 -0.00012 -0.00079 0.00056

Sb11 moved by 0.00000 0.01500 0.00000; energy -197997.633112
Hg1 0.00093 -0.00062 0.00380
Hg2 -0.01789 0.00869 0.01680
Hg3 0.00067 -0.00085 -0.00396
Hg4 -0.01677 0.00914 -0.01726
Ag1 0.00179 -0.00434 -0.00048
Ag2 -0.00550 -0.01035 -0.00108
Sb1 0.03360 0.03398 0.02536
Sb2 -0.00311 0.00706 0.01490
Sb3 0.00053 0.00788 0.00134
Sb4 -0.00247 0.01088 0.00116
Sb5 -0.00359 0.00348 -0.01556
Sb6 0.03826 0.04164 -0.02640
Sb7 0.00236 0.00746 0.00218
Sb8 -0.00274 0.00843 0.00208
Sb9 0.03742 0.04079 0.02908
Sb10 0.03297 0.03418 -0.02515
Sb11 -0.01210 -0.53432 -0.01368
Sb12 -0.03074 -0.05260 0.00007
O1 -0.00018 -0.00303 -0.00147
O2 -0.00429 -0.00251 -0.01424
O3 -0.00051 -0.00037 -0.00252
O4 -0.00416 -0.00472 -0.00210
O5 0.00366 -0.01431 -0.00647
O6 0.00078 -0.00188 -0.00242
O7 -0.00008 -0.00282 -0.00095
O8 -0.00439 -0.00221 0.01444
O9 0.00378 -0.01339 0.00661
O10 0.00123 -0.00145 0.00274
O11 -0.00089 0.00000 0.00309
O12 -0.00235 -0.00569 0.00197
O13 -0.00076 -0.00147 -0.00305
O14 -0.00384 -0.00254 0.01561
O15 0.00357 -0.01427 0.00731
O16 -0.00056 0.00081 0.00409
O17 0.00293 0.00132 0.00556
O18 -0.00267 -0.00568 0.00316
O19 -0.00076 -0.00213 0.00178
O20 -0.00396 -0.00329 -0.01774
O21 0.00285 0.00011 -0.00522
O22 -0.00238 -0.00646 -0.00444
O23 0.00425 -0.01428 -0.00832
O24 -0.00041 -0.00023 -0.00388
O25 -0.03816 0.05724 0.00298
O26 -0.01017 -0.01779 0.00205
O27 -0.00393 0.00826 0.00001
O28 0.01890 0.09267 0.07750
O29 -0.00839 0.01094 0.00252
O30 0.02518 0.07799 -0.05216
O31 -0.03705 0.05662 -0.00269
O32 -0.00919 -0.01851 -0.00270
O33 -0.00794 0.01038 -0.00245
O34 0.02768 0.08703 0.06371
O35 -0.00380 0.00850 0.00078
O36 0.01995 0.08961 -0.07539
K1 -0.00938 0.00849 -0.00864
K2 0.00108 -0.00298 -0.00062
K3 -0.00265 -0.00743 0.00059
K4 -0.00823 0.00682 0.00856
Tl1 -0.00274 0.01375 -0.00046
Tl2 0.00432 0.00835 -0.00029

Sb11 moved by 0.00000 -0.01500 0.00000; energy -197997.633103
Hg1 -0.00039 0.00084 -0.00395
Hg2 0.01898 -0.00963 -0.01802
Hg3 -0.00014 0.00063 0.00381
Hg4 0.01805 -0.00820 0.01604
Ag1 -0.00131 0.00454 -0.00065
Ag2 0.00597 0.01015 -0.00012
Sb1 -0.03518 -0.03571 -0.02599
Sb2 -0.00280 -0.00364 -0.01554
Sb3 -0.00109 -0.00723 0.00118
Sb4 0.00190 -0.01152 0.00136
Sb5 -0.00233 -0.00690 0.01492
Sb6 -0.03876 -0.04080 0.02791
Sb7 -0.00137 -0.00436 0.00204
Sb8 0.00373 -0.01152 0.00212
Sb9 -0.03843 -0.04165 -0.02757
Sb10 -0.03501 -0.03245 0.02449
Sb11 0.01333 0.53494 0.01563
Sb12 0.03185 0.05208 0.00081
O1 0.00026 0.00281 -0.00103
O2 0.00432 0.00230 0.01496
O3 0.00159 0.00083 0.00356
O4 0.00284 0.00493 0.00315
O5 -0.00278 0.01465 0.00541
O6 -0.00062 0.00087 0.00222
O7 0.00014 0.00303 -0.00155
O8 0.00436 0.00244 -0.01371
O9 -0.00508 0.01313 -0.00556
O10 -0.00015 0.00098 -0.00169
O11 0.00104 0.00100 -0.00330
O12 0.00324 0.00540 -0.00301
O13 -0.00081 0.00199 0.00176
O14 0.00399 0.00306 -0.01754
O15 -0.00354 0.01504 -0.00840
O16 0.00257 0.00080 -0.00388
O17 -0.00065 -0.00071 -0.00516
O18 0.00256 0.00568 -0.00420
O19 -0.00083 0.00161 -0.00307
O20 0.00406 0.00277 0.01581
O21 -0.00084 -0.00173 0.00544
O22 0.00245 0.00573 0.00333
O23 -0.00432 0.01425 0.00729
O24 0.00269 -0.00038 0.00426
O25 0.03459 -0.05740 -0.00232
O26 0.00886 0.01793 -0.00284
O27 0.00504 -0.00980 0.00030
O28 -0.02120 -0.09800 -0.08441
O29 0.00824 -0.01098 -0.00268
O30 -0.02494 -0.08172 0.05884
O31 0.03623 -0.05640 0.00333
O32 0.00763 0.01840 0.00192
O33 0.00764 -0.00967 0.00232
O34 -0.02485 -0.08131 -0.05741
O35 0.00574 -0.00872 0.00024
O36 -0.01815 -0.08538 0.06904
K1 0.00893 -0.00794 0.00952
K2 -0.00131 0.00321 -0.00001
K3 0.00243 0.00721 -0.00119
K4 0.00800 -0.00735 -0.00766
Tl1 0.00532 -0.01209 -0.00019
Tl2 -0.00174 -0.01004 -0.00036

Sb11 moved by 0.00431 0.00612 0.01300; energy -197997.632870
Hg1 0.00055 -0.00004 0.00528
Hg2 -0.02600 0.00746 0.00675
Hg3 0.00084 -0.00024 0.00411
Hg4 0.01065 -0.00952 0.00593
Ag1 0.00096 -0.00173 0.00120
Ag2 -0.00282 -0.00482 0.01625
Sb1 0.04688 0.04805 0.01348
Sb2 -0.00171 0.01151 0.02449
Sb3 0.00054 0.00299 0.00528
Sb4 -0.00194 0.00464 0.01082
Sb5 -0.00394 -0.00713 0.01037
Sb6 -0.01710 -0.01821 -0.00865
Sb7 0.00182 0.00459 0.01099
Sb8 -0.00139 0.00347 0.01826
Sb9 0.05519 0.06338 0.02310
Sb10 -0.01336 -0.01161 -0.01596
Sb11 -0.13709 -0.23367 -0.49855
Sb12 0.03094 -0.01230 -0.02828
O1 -0.00213 -0.00054 -0.00270
O2 -0.00580 -0.00428 -0.01669
O3 -0.00111 0.00013 -0.00576
O4 -0.00345 -0.00335 0.00132
O5 0.00241 -0.01654 -0.00655
O6 0.00043 -0.00215 -0.00661
O7 0.00207 -0.00147 -0.00243
O8 0.00159 0.00214 -0.00390
O9 0.00025 0.00254 0.00090
O10 -0.00011 0.00090 -0.00358
O11 0.00087 0.00041 -0.00355
O12 -0.00122 -0.00115 0.00294
O13 0.00123 0.00028 -0.00686
O14 0.00218 0.00395 -0.00943
O15 0.00115 0.00447 -0.00276
O16 0.00182 0.00130 -0.00346
O17 0.00024 0.00040 -0.00398
O18 -0.00079 0.00012 0.00062
O19 -0.00277 -0.00182 -0.00548
O20 -0.00617 -0.00648 -0.02423
O21 0.00328 -0.00048 -0.00868
O22 -0.00192 -0.00624 -0.00320
O23 0.00395 -0.01871 -0.01049
O24 -0.00065 -0.00110 -0.00659
O25 0.01114 0.01857 0.03336
O26 -0.00648 -0.01118 0.02504
O27 0.00277 -0.00112 0.00646
O28 0.02773 0.10298 0.13507
O29 -0.02248 0.00729 0.00869
O30 0.00208 -0.01622 0.05696
O31 0.02039 0.00453 0.02556
O32 -0.00463 -0.00597 0.02213
O33 0.00423 -0.00006 0.00715
O34 0.04456 0.10568 0.12215
O35 -0.01927 0.00437 0.00584
O36 0.00605 -0.01345 0.06067
K1 0.00340 -0.00715 0.00129
K2 0.00172 -0.00184 0.00434
K3 -0.00343 -0.00247 0.01760
K4 -0.00991 0.00778 0.00377
Tl1 0.00037 0.00586 -0.00588
Tl2 0.00334 0.00326 -0.00386

Sb11 moved by -0.00431 -0.00612 -0.01300; energy -197997.632839
Hg1 -0.00002 0.00026 -0.00541
Hg2 0.02697 -0.00826 -0.00805
Hg3 -0.00029 0.00003 -0.00426
Hg4 -0.00946 0.01037 -0.00732
Ag1 -0.00047 0.00192 -0.00233
Ag2 0.00326 0.00454 -0.01714
Sb1 -0.04833 -0.04920 -0.01414
Sb2 -0.00422 -0.00811 -0.02513
Sb3 -0.00109 -0.00231 -0.00284
Sb4 0.00137 -0.00527 -0.00840
Sb5 -0.00198 0.00373 -0.01100
Sb6 0.01629 0.01880 0.01059
Sb7 -0.00082 -0.00154 -0.00670
Sb8 0.00240 -0.00663 -0.01394
Sb9 -0.05637 -0.06490 -0.02157
Sb10 0.01161 0.01365 0.01487
Sb11 0.13838 0.23586 0.50124
Sb12 -0.02989 0.01178 0.02920
O1 0.00223 0.00034 0.00021
O2 0.00581 0.00402 0.01739
O3 0.00220 0.00031 0.00683
O4 0.00214 0.00353 -0.00023
O5 -0.00154 0.01689 0.00555
O6 -0.00027 0.00114 0.00644
O7 -0.00202 0.00166 -0.00005
O8 -0.00161 -0.00189 0.00465
O9 -0.00155 -0.00283 0.00022
O10 0.00118 -0.00138 0.00467
O11 -0.00071 0.00060 0.00336
O12 0.00208 0.00086 -0.00393
O13 -0.00279 0.00026 0.00554
O14 -0.00205 -0.00346 0.00747
O15 -0.00110 -0.00365 0.00159
O16 0.00019 0.00032 0.00365
O17 0.00204 0.00020 0.00434
O18 0.00069 -0.00009 -0.00169
O19 0.00117 0.00131 0.00414
O20 0.00630 0.00603 0.02232
O21 -0.00128 -0.00111 0.00888
O22 0.00199 0.00554 0.00206
O23 -0.00400 0.01867 0.00940
O24 0.00293 0.00050 0.00695
O25 -0.01219 -0.01921 -0.03287
O26 0.00511 0.01129 -0.02590
O27 -0.00178 -0.00040 -0.00612
O28 -0.03215 -0.11719 -0.14924
O29 0.02248 -0.00729 -0.00888
O30 -0.00030 0.01589 -0.05617
O31 -0.02330 -0.00414 -0.02522
O32 0.00314 0.00585 -0.02281
O33 -0.00446 0.00075 -0.00729
O34 -0.03970 -0.09203 -0.10939
O35 0.02107 -0.00459 -0.00478
O36 -0.00598 0.01402 -0.06064
K1 -0.00373 0.00767 -0.00023
K2 -0.00197 0.00209 -0.00498
K3 0.00327 0.00227 -0.01847
K4 0.00965 -0.00834 -0.00276
Tl1 0.00220 -0.00417 0.00521
Tl2 -0.00075 -0.00496 0.00318

O1 moved by 0.01500 0.00000 0.00000; energy -197997.633743
Hg1 -0.00342 -0.00027 -0.00014
Hg2 -0.00292 -0.00067 -0.00070
Hg3 0.00477 -0.00030 -0.00018
Hg4 0.00512 0.00023 -0.00035
Ag1 0.00020 0.00014 -0.00053
Ag2 0.00046 -0.00024 -0.00059
Sb1 0.02255 -0.00108 0.00036
Sb2 0.02155 0.00193 -0.00067
Sb3 0.16362 -0.05255 0.00498
Sb4 0.13091 0.04523 -0.00201
Sb5 -0.02979 -0.00142 0.00029
Sb6 -0.00037 0.00017 0.00048
Sb7 0.00067 0.00124 0.00452
Sb8 0.00018 -0.00166 -0.00040
Sb9 0.00022 -0.00056 0.00142
Sb10 -0.02573 0.00113 -0.00167
Sb11 0.00043 0.00002 -0.00195
Sb12 0.00052 -0.00016 0.00286
O1 -0.45031 0.01085 -0.00272
O2 -0.00340 -0.00004 0.00028
O3 -0.00173 0.01968 -0.01180
O4 -0.00206 -0.02121 -0.01414
O5 -0.00150 0.02040 0.01382
O6 -0.00260 -0.02077 0.01273
O7 0.01828 -0.00014 -0.00118
O8 0.00396 0.00003 0.00020
O9 0.03642 -0.01919 0.02128
O10 0.03747 0.01898 0.01953
O11 0.03756 -0.01927 -0.01953
O12 0.03583 0.01673 -0.01947
O13 0.00067 0.00036 -0.00062
O14 0.00365 0.00018 -0.00117
O15 0.00039 0.00028 -0.00032
O16 0.00012 -0.00198 -0.00100
O17 0.00046 0.00334 0.00141
O18 -0.00021 0.00020 -0.00063
O19 -0.00229 -0.00015 -0.00059
O20 -0.00248 -0.00027 -0.00070
O21 0.00097 -0.00374 0.00140
O22 -0.00020 -0.00025 -0.00072
O23 0.00017 0.00006 -0.00041
O24 0.00094 0.00290 -0.00113
O25 0.00013 -0.00017 0.00034
O26 0.00264 0.00074 -0.00023
O27 -0.00024 0.00176 -0.00075
O28 -0.00012 -0.00024 0.00029
O29 -0.00017 0.00003 -0.00045
O30 0.00021 -0.00230 0.00145
O31 -0.00226 0.00005 0.00016
O32 -0.00311 0.00060 -0.00034
O33 -0.00009 0.00026 -0.00032
O34 0.00046 0.00373 0.00125
O35 0.00102 -0.00291 -0.00078
O36 0.00008 0.00019 0.00025
K1 -0.00004 0.00039 0.00054
K2 0.00038 0.00006 0.00228
K3 -0.00072 0.00003 -0.00259
K4 -0.00035 -0.00010 0.00047
Tl1 0.00447 0.00054 -0.00503
Tl2 -0.00142 -0.00083 0.00321

O1 moved by -0.01500 0.00000 0.00000; energy -197997.633747
Hg1 0.00395 0.00047 -0.00003
Hg2 0.00410 -0.00023 -0.00062
Hg3 -0.00423 0.00012 0.00008
Hg4 -0.00392 0.00073 -0.00104
Ag1 0.00032 0.00006 -0.00062
Ag2 -0.00002 0.00002 -0.00055
Sb1 -0.02436 -0.00085 -0.00159
Sb2 -0.02746 0.00143 0.00012
Sb3 -0.14686 0.04642 -0.00221
Sb4 -0.14756 -0.05257 0.00474
Sb5 0.02386 -0.00220 -0.00096
Sb6 -0.00038 0.00053 0.00146
Sb7 0.00030 0.00183 -0.00022
Sb8 0.00085 -0.00146 0.00469
Sb9 -0.00098 -0.00017 0.00065
Sb10 0.02390 0.00054 0.00057
Sb11 0.00066 0.00047 0.00280
Sb12 0.00062 -0.00038 -0.00200
O1 0.44928 0.00166 -0.00031
O2 0.00340 -0.00022 0.00036
O3 0.00301 -0.01942 0.01301
O4 0.00056 0.02119 0.01508
O5 0.00257 -0.02030 -0.01496
O6 0.00255 0.01953 -0.01276
O7 -0.01820 0.00036 -0.00131
O8 -0.00397 0.00033 0.00044
O9 -0.03841 0.01939 -0.02088
O10 -0.03578 -0.01904 -0.01782
O11 -0.03803 0.02070 0.02000
O12 -0.03437 -0.01668 0.01782
O13 -0.00225 0.00018 -0.00073
O14 -0.00352 0.00037 -0.00049
O15 -0.00034 0.00050 -0.00082
O16 0.00193 0.00365 0.00121
O17 0.00178 -0.00267 -0.00103
O18 0.00012 -0.00016 -0.00044
O19 0.00071 -0.00037 -0.00078
O20 0.00261 -0.00025 -0.00114
O21 0.00102 0.00214 -0.00122
O22 0.00025 -0.00051 -0.00045
O23 -0.00025 -0.00009 -0.00068
O24 0.00136 -0.00348 0.00148
O25 -0.00227 -0.00003 0.00025
O26 -0.00406 -0.00068 -0.00076
O27 0.00120 -0.00315 0.00100
O28 -0.00013 -0.00040 -0.00038
O29 -0.00004 0.00000 0.00033
O30 0.00190 0.00267 -0.00050
O31 0.00011 0.00015 0.00044
O32 0.00167 -0.00063 -0.00047
O33 -0.00017 0.00038 0.00026
O34 0.00054 -0.00227 -0.00096
O35 0.00103 0.00261 0.00177
O36 -0.00029 -0.00023 -0.00035
K1 -0.00031 0.00009 0.00048
K2 -0.00063 0.00019 -0.00290
K3 0.00052 -0.00024 0.00195
K4 0.00001 -0.00038 0.00055
Tl1 -0.00193 0.00115 0.00432
Tl2 0.00402 -0.00079 -0.00385

O1 moved by 0.00000 0.01500 0.00000; energy -197997.636183
Hg1 0.00002 -0.00323 0.00022
Hg2 0.00032 -0.00332 -0.00117
Hg3 0.00018 0.00165 -0.00293
Hg4 0.00058 0.00219 0.00249
Ag1 -0.00088 -0.00274 -0.00052
Ag2 0.00135 -0.00284 -0.00050
Sb1 -0.00056 -0.01640 -0.00749
Sb2 -0.00284 -0.01460 0.00669
Sb3 -0.04615 0.05174 -0.00058
Sb4 0.04224 0.05056 -0.00041
Sb5 -0.00361 -0.00475 -0.00181
Sb6 -0.00040 -0.00048 -0.00313
Sb7 0.00151 -0.00225 0.00134
Sb8 -0.00052 -0.00538 0.00137
Sb9 -0.00030 -0.00133 0.00489
Sb10 -0.00136 -0.00178 0.00161
Sb11 0.00143 -0.00266 0.00101
Sb12 -0.00032 -0.00319 0.00116
O1 0.00469 -0.12461 -0.00090
O2 -0.00006 0.00597 0.00049
O3 0.01141 0.01033 -0.00866
O4 -0.01368 0.01098 0.01228
O5 0.01192 0.01056 0.01102
O6 -0.01134 0.01002 -0.00994
O7 0.00028 -0.00128 -0.00098
O8 0.00012 0.00089 -0.00006
O9 -0.01002 -0.00090 -0.00556
O10 0.01046 -0.00046 0.00609
O11 -0.00916 -0.00039 0.00509
O12 0.00973 -0.00123 -0.00654
O13 -0.00072 0.00168 -0.00103
O14 0.00018 0.00008 0.00283
O15 0.00035 0.00017 0.00060
O16 0.00063 0.00193 0.00159
O17 0.00165 0.00158 0.00184
O18 -0.00026 -0.00005 0.00075
O19 -0.00086 0.00180 0.00226
O20 -0.00001 0.00076 -0.00516
O21 0.00052 0.00380 -0.00133
O22 0.00005 0.00007 -0.00084
O23 -0.00012 0.00058 -0.00097
O24 0.00153 0.00434 -0.00128
O25 -0.00101 0.00095 0.00066
O26 -0.00074 -0.00083 -0.00388
O27 0.00085 0.00024 -0.00142
O28 -0.00053 -0.00063 -0.00124
O29 0.00034 -0.00033 -0.00128
O30 0.00088 0.00098 -0.00096
O31 -0.00113 0.00157 -0.00219
O32 -0.00075 0.00012 0.00386
O33 0.00006 0.00048 0.00048
O34 0.00085 0.00495 0.00153
O35 0.00055 0.00396 0.00188
O36 -0.00028 0.00013 0.00047
K1 -0.00017 0.00038 -0.00005
K2 -0.00066 0.00187 0.00048
K3 0.00055 0.00143 0.00063
K4 -0.00017 -0.00018 0.00102
Tl1 0.00068 0.00462 -0.00216
Tl2 0.00263 0.00247 -0.00164

O1 moved by 0.00000 -0.01500 0.00000; energy -197997.636193
Hg1 0.00052 0.00344 -0.00039
Hg2 0.00087 0.00241 -0.00015
Hg3 0.00036 -0.00166 0.00293
Hg4 0.00061 -0.00109 -0.00400
Ag1 0.00133 0.00294 -0.00062
Ag2 -0.00085 0.00263 -0.00064
Sb1 -0.00126 0.01449 0.00637
Sb2 -0.00309 0.01797 -0.00734
Sb3 0.04709 -0.05031 0.00304
Sb4 -0.04450 -0.05062 0.00288
Sb5 -0.00231 0.00143 0.00125
Sb6 -0.00036 0.00121 0.00513
Sb7 -0.00049 0.00534 0.00295
Sb8 0.00149 0.00227 0.00291
Sb9 -0.00046 0.00059 -0.00288
Sb10 -0.00047 0.00373 -0.00280
Sb11 -0.00030 0.00318 -0.00014
Sb12 0.00142 0.00267 -0.00028
O1 -0.00447 0.12307 -0.00154
O2 0.00005 -0.00616 0.00015
O3 -0.01055 -0.00995 0.00990
O4 0.01264 -0.01083 -0.01137
O5 -0.01130 -0.01033 -0.01222
O6 0.01173 -0.01111 0.00993
O7 -0.00021 0.00152 -0.00150
O8 -0.00012 -0.00069 0.00070
O9 0.00870 0.00063 0.00662
O10 -0.00935 -0.00006 -0.00495
O11 0.00932 0.00133 -0.00523
O12 -0.00883 0.00087 0.00548
O13 -0.00086 -0.00116 -0.00031
O14 -0.00006 0.00042 -0.00467
O15 -0.00029 0.00058 -0.00174
O16 0.00136 -0.00036 -0.00142
O17 0.00065 -0.00101 -0.00149
O18 0.00016 0.00006 -0.00182
O19 -0.00072 -0.00230 -0.00356
O20 0.00013 -0.00126 0.00330
O21 0.00148 -0.00538 0.00152
O22 0.00001 -0.00081 -0.00031
O23 0.00002 -0.00059 -0.00010
O24 0.00076 -0.00491 0.00165
O25 -0.00113 -0.00115 -0.00008
O26 -0.00068 0.00086 0.00307
O27 0.00014 -0.00171 0.00169
O28 0.00026 -0.00002 0.00114
O29 -0.00053 0.00034 0.00115
O30 0.00118 -0.00070 0.00194
O31 -0.00101 -0.00135 0.00275
O32 -0.00069 -0.00016 -0.00465
O33 -0.00032 0.00017 -0.00058
O34 0.00015 -0.00348 -0.00127
O35 0.00151 -0.00423 -0.00090
O36 0.00008 -0.00015 -0.00059
K1 -0.00017 0.00011 0.00106
K2 0.00043 -0.00164 -0.00108
K3 -0.00077 -0.00166 -0.00123
K4 -0.00017 -0.00030 0.00000
Tl1 0.00189 -0.00295 0.00141
Tl2 -0.00003 -0.00416 0.00094

O1 moved by 0.00431 0.00612 0.01300; energy -197997.636366
Hg1 -0.00074 0.00050 0.00058
Hg2 -0.00066 -0.00315 -0.00001
Hg3 0.00154 -0.00423 -0.00133
Hg4 0.00190 0.00467 0.00105
Ag1 -0.00019 -0.00105 0.00029
Ag2 0.00071 -0.00126 0.00027
Sb1 0.00592 -0.01608 -0.00275
Sb2 0.00434 0.00546 0.00107
Sb3 0.02526 0.00635 0.02510
Sb4 0.05639 0.03353 0.02365
Sb5 -0.01109 -0.01303 -0.00201
Sb6 -0.00011 -0.00250 -0.00500
Sb7 0.00118 0.00015 0.00019
Sb8 -0.00019 -0.00305 -0.00178
Sb9 -0.00063 0.00169 -0.00138
Sb10 -0.00831 0.00886 0.00082
Sb11 0.00067 -0.00119 -0.00130
Sb12 0.00042 -0.00168 0.00003
O1 -0.12692 -0.04893 -0.04908
O2 -0.00100 0.00211 -0.00335
O3 -0.00304 -0.00096 -0.00478
O4 -0.01443 0.00951 0.00340
O5 0.01214 0.02088 0.01066
O6 0.00227 -0.01361 0.00184
O7 0.00543 -0.00075 -0.00399
O8 0.00123 0.00082 -0.00413
O9 0.01787 -0.01057 0.00597
O10 0.02794 0.01085 0.01013
O11 -0.00598 0.00002 -0.00170
O12 0.00319 -0.00014 -0.00678
O13 -0.00042 0.00069 -0.00024
O14 0.00109 0.00163 0.00416
O15 0.00025 0.00098 0.00135
O16 0.00173 0.00143 0.00040
O17 0.00006 0.00271 0.00131
O18 -0.00011 0.00042 0.00101
O19 -0.00116 0.00034 0.00077
O20 -0.00063 -0.00123 0.00027
O21 0.00145 -0.00161 0.00074
O22 -0.00001 -0.00039 0.00043
O23 0.00067 -0.00017 0.00121
O24 0.00066 0.00071 -0.00009
O25 -0.00067 0.00045 0.00054
O26 0.00052 -0.00157 0.00094
O27 0.00141 -0.00024 -0.00119
O28 -0.00031 -0.00089 0.00040
O29 0.00009 -0.00053 0.00021
O30 -0.00027 -0.00087 -0.00031
O31 -0.00147 0.00100 -0.00095
O32 -0.00168 0.00161 0.00312
O33 -0.00011 0.00067 0.00119
O34 0.00123 0.00489 0.00128
O35 0.00015 0.00229 0.00097
O36 -0.00013 0.00039 0.00123
K1 -0.00017 -0.00012 -0.00036
K2 0.00082 0.00097 -0.00242
K3 -0.00068 0.00084 -0.00261
K4 -0.00006 0.00040 0.00001
Tl1 0.00097 0.00177 -0.00755
Tl2 0.00167 0.00021 -0.00149

O1 moved by -0.00431 -0.00612 -0.01300; energy -197997.636397
Hg1 0.00128 -0.00032 -0.00076
Hg2 0.00188 0.00226 -0.00131
Hg3 -0.00099 0.00402 0.00121
Hg4 -0.00073 -0.00373 -0.00239
Ag1 0.00066 0.00126 -0.00143
Ag2 -0.00024 0.00105 -0.00141
Sb1 -0.00791 0.01422 0.00157
Sb2 -0.01026 -0.00218 -0.00165
Sb3 -0.02625 -0.00544 -0.02292
Sb4 -0.05915 -0.03444 -0.02023
Sb5 0.00512 0.00958 0.00138
Sb6 -0.00065 0.00323 0.00700
Sb7 -0.00019 0.00292 0.00412
Sb8 0.00119 -0.00005 0.00608
Sb9 -0.00011 -0.00242 0.00341
Sb10 0.00658 -0.00695 -0.00198
Sb11 0.00045 0.00170 0.00218
Sb12 0.00069 0.00116 0.00083
O1 0.12972 0.04894 0.04612
O2 0.00101 -0.00232 0.00402
O3 0.00423 0.00145 0.00584
O4 0.01330 -0.00932 -0.00226
O5 -0.01163 -0.02120 -0.01198
O6 -0.00217 0.01255 -0.00211
O7 -0.00537 0.00099 0.00151
O8 -0.00123 -0.00057 0.00476
O9 -0.01953 0.01057 -0.00505
O10 -0.02618 -0.01111 -0.00875
O11 0.00614 0.00099 0.00153
O12 -0.00249 -0.00022 0.00578
O13 -0.00115 -0.00017 -0.00110
O14 -0.00096 -0.00112 -0.00598
O15 -0.00019 -0.00023 -0.00251
O16 0.00028 0.00017 -0.00022
O17 0.00220 -0.00210 -0.00095
O18 0.00001 -0.00040 -0.00209
O19 -0.00043 -0.00086 -0.00212
O20 0.00075 0.00073 -0.00215
O21 0.00054 0.00004 -0.00056
O22 0.00007 -0.00035 -0.00158
O23 -0.00078 0.00017 -0.00230
O24 0.00163 -0.00127 0.00045
O25 -0.00148 -0.00066 0.00004
O26 -0.00197 0.00160 -0.00174
O27 -0.00041 -0.00123 0.00145
O28 0.00004 0.00024 -0.00050
O29 -0.00028 0.00054 -0.00034
O30 0.00233 0.00118 0.00126
O31 -0.00066 -0.00078 0.00152
O32 0.00026 -0.00165 -0.00392
O33 -0.00015 -0.00003 -0.00127
O34 -0.00024 -0.00346 -0.00102
O35 0.00191 -0.00257 0.00001
O36 -0.00006 -0.00042 -0.00135
K1 -0.00017 0.00060 0.00138
K2 -0.00103 -0.00072 0.00180
K3 0.00046 -0.00105 0.00199
K4 -0.00029 -0.00089 0.00101
Tl1 0.00161 -0.00009 0.00692
Tl2 0.00093 -0.00188 0.00078

O2 moved by 0.01500 0.00000 0.00000; energy -197997.636600
Hg1 -0.00500 -0.00014 -0.00005
Hg2 -0.00467 -0.00057 -0.00072
Hg3 0.00133 -0.00013 -0.00008
Hg4 0.00157 0.00047 -0.00060
Ag1 0.00177 -0.00218 -0.00057
Ag2 0.00150 0.00208 -0.00057
Sb1 0.02217 -0.00035 -0.00150
Sb2 0.02085 0.00224 0.00035
Sb3 -0.00271 -0.00807 0.00186
Sb4 -0.00265 0.00808 0.00040
Sb5 -0.00576 -0.00168 -0.00026
Sb6 0.00065 0.00034 0.00094
Sb7 -0.00050 -0.00263 0.00618
Sb8 -0.00074 0.00262 -0.00191
Sb9 0.00083 -0.00046 0.00111
Sb10 -0.00363 0.00087 -0.00073
Sb11 -0.00061 -0.00405 -0.00385
Sb12 -0.00063 0.00412 0.00473
O1 -0.00336 -0.00017 -0.00125
O2 -0.06892 -0.00288 0.00083
O3 0.00451 -0.01112 -0.00670
O4 0.00336 0.01109 -0.00705
O5 0.00299 -0.00983 0.00665
O6 0.00367 0.01114 0.00698
O7 0.00400 -0.00003 -0.00119
O8 0.00016 0.00016 0.00033
O9 0.00010 -0.00145 0.00062
O10 0.00134 0.00121 0.00057
O11 0.00084 -0.00095 -0.00014
O12 0.00124 0.00125 -0.00055
O13 0.00253 0.00030 -0.00070
O14 0.00033 0.00027 -0.00096
O15 0.00015 0.00023 -0.00045
O16 0.00147 0.00193 -0.00012
O17 0.00163 -0.00082 0.00038
O18 -0.00007 0.00019 -0.00068
O19 -0.00272 -0.00026 -0.00070
O20 -0.00116 -0.00027 -0.00082
O21 0.00655 -0.00491 0.01638
O22 -0.00045 -0.00065 -0.00207
O23 -0.00029 0.00037 0.00097
O24 0.00636 0.00399 -0.01592
O25 0.00232 -0.00011 0.00034
O26 -0.00057 0.00032 -0.00039
O27 0.00099 -0.00190 -0.00006
O28 -0.00011 -0.00018 0.00020
O29 -0.00013 -0.00009 -0.00028
O30 0.00159 0.00138 0.00067
O31 -0.00303 0.00005 0.00029
O32 -0.00184 0.00005 -0.00043
O33 -0.00043 0.00061 -0.00169
O34 0.00591 0.00516 0.01728
O35 0.00673 -0.00432 -0.01647
O36 -0.00044 -0.00029 0.00157
K1 -0.00032 0.00031 0.00051
K2 -0.00005 0.00044 0.00032
K3 -0.00035 -0.00044 -0.00097
K4 -0.00043 -0.00019 0.00050
Tl1 0.00196 0.00154 -0.00151
Tl2 0.00018 -0.00172 0.00098

O2 moved by -0.01500 0.00000 0.00000; energy -197997.636600
Hg1 0.00553 0.00036 -0.00012
Hg2 0.00585 -0.00033 -0.00059
Hg3 -0.00079 -0.00007 -0.00009
Hg4 -0.00038 0.00044 -0.00072
Ag1 -0.00101 0.00202 -0.00057
Ag2 -0.00128 -0.00266 -0.00057
Sb1 -0.02403 -0.00217 0.00124
Sb2 -0.02681 0.00054 -0.00179
Sb3 0.00217 0.00878 0.00059
Sb4 0.00207 -0.00868 0.00205
Sb5 -0.00016 -0.00173 -0.00034
Sb6 -0.00140 0.00039 0.00106
Sb7 0.00150 0.00572 -0.00189
Sb8 0.00173 -0.00571 0.00620
Sb9 -0.00158 -0.00027 0.00090
Sb10 0.00181 0.00100 -0.00044
Sb11 0.00172 0.00457 0.00472
Sb12 0.00174 -0.00463 -0.00386
O1 0.00344 -0.00006 -0.00124
O2 0.06901 0.00427 -0.00024
O3 -0.00344 0.01172 0.00785
O4 -0.00466 -0.01075 0.00807
O5 -0.00213 0.01024 -0.00772
O6 -0.00351 -0.01201 -0.00709
O7 -0.00393 0.00022 -0.00129
O8 -0.00016 0.00013 0.00031
O9 -0.00141 0.00124 0.00048
O10 -0.00024 -0.00167 0.00050
O11 -0.00070 0.00196 -0.00005
O12 -0.00037 -0.00154 -0.00045
O13 -0.00411 0.00021 -0.00063
O14 -0.00021 0.00024 -0.00089
O15 -0.00008 0.00052 -0.00070
O16 0.00052 -0.00035 0.00030
O17 0.00067 0.00140 -0.00003
O18 -0.00003 -0.00018 -0.00039
O19 0.00114 -0.00027 -0.00064
O20 0.00128 -0.00026 -0.00108
O21 -0.00449 0.00326 -0.01593
O22 0.00051 -0.00009 0.00093
O23 0.00019 -0.00037 -0.00204
O24 -0.00413 -0.00464 0.01652
O25 -0.00446 -0.00010 0.00023
O26 -0.00086 -0.00028 -0.00040
O27 0.00002 0.00043 0.00032
O28 -0.00016 -0.00047 -0.00029
O29 -0.00007 0.00010 0.00016
O30 0.00046 -0.00110 0.00031
O31 0.00088 0.00015 0.00029
O32 0.00041 -0.00011 -0.00031
O33 0.00017 0.00004 0.00159
O34 -0.00499 -0.00377 -0.01727
O35 -0.00460 0.00396 0.01718
O36 0.00025 0.00027 -0.00170
K1 -0.00003 0.00017 0.00051
K2 -0.00017 -0.00020 -0.00094
K3 0.00013 0.00021 0.00035
K4 0.00009 -0.00029 0.00052
Tl1 0.00064 0.00015 0.00082
Tl2 0.00241 0.00005 -0.00167

O2 moved by 0.00000 0.01500 0.00000; energy -197997.636114
Hg1 0.00049 0.00391 -0.00088
Hg2 0.00073 0.00335 0.00020
Hg3 0.00040 0.00030 0.00031
Hg4 0.00064 0.00017 -0.00148
Ag1 -0.00211 0.00172 -0.00059
Ag2 0.00277 0.00189 -0.00059
Sb1 -0.00022 0.05449 -0.04494
Sb2 -0.00230 0.05763 0.04135
Sb3 -0.00466 -0.01597 0.00224
Sb4 0.00403 -0.01580 0.00218
Sb5 -0.00296 -0.00718 -0.00150
Sb6 -0.00032 0.00159 0.00193
Sb7 0.00028 -0.00054 0.00585
Sb8 0.00073 -0.00357 0.00573
Sb9 -0.00037 0.00030 0.00003
Sb10 -0.00087 -0.00477 0.00033
Sb11 0.00030 -0.00217 -0.00316
Sb12 0.00086 -0.00260 -0.00310
O1 0.00013 0.00596 -0.00157
O2 -0.00359 -0.13347 -0.00026
O3 -0.00969 0.01009 0.01161
O4 0.00975 0.01037 -0.01134
O5 -0.00732 0.00948 -0.01172
O6 0.01027 0.01011 0.01089
O7 0.00018 0.00089 -0.00172
O8 -0.00001 0.00131 0.00030
O9 -0.00150 0.00439 -0.00048
O10 0.00129 0.00448 0.00171
O11 -0.00079 0.00509 0.00109
O12 0.00133 0.00438 -0.00149
O13 -0.00076 0.00070 -0.00184
O14 0.00005 0.00126 -0.00022
O15 -0.00033 0.00090 -0.00168
O16 0.00176 0.00218 -0.00025
O17 0.00046 0.00165 -0.00007
O18 0.00012 0.00047 -0.00179
O19 -0.00080 -0.00017 -0.00153
O20 0.00013 -0.00129 0.00408
O21 -0.00474 -0.00270 -0.01140
O22 -0.00068 -0.00113 -0.00235
O23 0.00053 -0.00090 -0.00230
O24 0.00705 -0.00207 -0.01191
O25 -0.00100 0.00031 0.00142
O26 -0.00068 0.00151 -0.00103
O27 -0.00032 0.00073 0.00043
O28 0.00026 0.00038 0.00112
O29 -0.00056 0.00074 0.00110
O30 0.00189 0.00170 0.00085
O31 -0.00108 0.00042 0.00112
O32 -0.00067 -0.00076 -0.00528
O33 0.00040 -0.00053 0.00163
O34 0.00664 -0.00102 0.01278
O35 -0.00485 -0.00207 0.01230
O36 -0.00069 -0.00081 0.00163
K1 -0.00021 0.00038 0.00059
K2 0.00008 -0.00081 -0.00190
K3 -0.00035 -0.00066 -0.00196
K4 -0.00021 -0.00014 0.00044
Tl1 0.00093 -0.00154 0.00250
Tl2 0.00013 -0.00255 0.00260

O2 moved by 0.00000 -0.01500 0.00000; energy -197997.636113
Hg1 0.00004 -0.00368 0.00071
Hg2 0.00045 -0.00424 -0.00151
Hg3 0.00014 -0.00055 -0.00047
Hg4 0.00055 0.00070 0.00016
Ag1 0.00294 -0.00179 -0.00055
Ag2 -0.00269 -0.00242 -0.00055
Sb1 -0.00158 -0.05682 0.04196
Sb2 -0.00360 -0.05465 -0.04016
Sb3 0.00407 0.01661 0.00022
Sb4 -0.00455 0.01512 0.00027
Sb5 -0.00295 0.00375 0.00090
Sb6 -0.00043 -0.00085 0.00008
Sb7 0.00070 0.00360 -0.00153
Sb8 0.00028 0.00044 -0.00140
Sb9 -0.00039 -0.00103 0.00198
Sb10 -0.00094 0.00663 -0.00151
Sb11 0.00080 0.00264 0.00399
Sb12 0.00027 0.00204 0.00393
O1 -0.00005 -0.00618 -0.00092
O2 0.00356 0.13410 0.00088
O3 0.01056 -0.00954 -0.01029
O4 -0.01084 -0.01005 0.01217
O5 0.00802 -0.00908 0.01048
O6 -0.00989 -0.01102 -0.01082
O7 -0.00011 -0.00068 -0.00077
O8 0.00001 -0.00101 0.00034
O9 0.00018 -0.00460 0.00158
O10 -0.00019 -0.00493 -0.00064
O11 0.00093 -0.00407 -0.00128
O12 -0.00046 -0.00466 0.00049
O13 -0.00082 -0.00017 0.00050
O14 0.00007 -0.00075 -0.00162
O15 0.00039 -0.00015 0.00053
O16 0.00024 -0.00059 0.00044
O17 0.00183 -0.00105 0.00044
O18 -0.00022 -0.00046 0.00071
O19 -0.00078 -0.00033 0.00019
O20 -0.00001 0.00077 -0.00596
O21 0.00677 0.00119 0.01160
O22 0.00074 0.00039 0.00120
O23 -0.00063 0.00089 0.00122
O24 -0.00480 0.00157 0.01228
O25 -0.00115 -0.00051 -0.00084
O26 -0.00075 -0.00147 0.00023
O27 0.00131 -0.00219 -0.00018
O28 -0.00052 -0.00103 -0.00121
O29 0.00036 -0.00072 -0.00122
O30 0.00017 -0.00141 0.00011
O31 -0.00107 -0.00020 -0.00054
O32 -0.00076 0.00070 0.00451
O33 -0.00066 0.00118 -0.00171
O34 -0.00568 0.00257 -0.01253
O35 0.00694 0.00186 -0.01134
O36 0.00049 0.00079 -0.00174
K1 -0.00013 0.00011 0.00043
K2 -0.00031 0.00104 0.00128
K3 0.00013 0.00043 0.00134
K4 -0.00013 -0.00034 0.00058
Tl1 0.00166 0.00321 -0.00318
Tl2 0.00245 0.00087 -0.00328

O2 moved by 0.00431 0.00612 0.01300; energy -197997.634549
Hg1 -0.00071 0.00181 0.00497
Hg2 -0.00133 0.00159 0.00533
Hg3 0.00067 0.00109 0.00238
Hg4 0.00089 -0.00064 0.00165
Ag1 -0.00043 0.00029 0.00498
Ag2 0.00168 0.00144 0.00477
Sb1 0.00554 -0.01719 0.09763
Sb2 0.00479 0.06794 0.13611
Sb3 -0.00276 -0.00994 0.02374
Sb4 0.00064 -0.00559 0.02300
Sb5 -0.00376 -0.00337 0.00019
Sb6 0.00001 0.00483 -0.00667
Sb7 0.00109 0.01228 -0.00650
Sb8 -0.00067 0.01121 -0.00876
Sb9 -0.00010 -0.00380 -0.00825
Sb10 -0.00176 -0.00217 0.00147
Sb11 -0.00102 -0.01457 -0.01295
Sb12 0.00147 -0.01215 -0.01018
O1 -0.00094 0.00251 -0.00515
O2 -0.02069 -0.06084 -0.36214
O3 -0.01361 0.01732 -0.00087
O4 -0.00659 -0.00917 -0.00987
O5 0.00757 -0.01453 -0.00588
O6 0.01617 0.02428 0.00224
O7 0.00114 0.00072 -0.00571
O8 0.00005 0.00061 -0.00338
O9 0.00012 -0.00049 -0.00123
O10 0.00206 0.00430 0.00013
O11 -0.00101 0.00409 -0.00055
O12 0.00008 0.00018 -0.00224
O13 -0.00004 -0.00245 0.00147
O14 0.00013 0.00030 0.00254
O15 0.00084 -0.00204 0.00199
O16 0.00057 -0.00178 -0.00147
O17 0.00187 -0.00295 -0.00127
O18 -0.00072 -0.00228 0.00194
O19 -0.00126 -0.00343 0.00004
O20 -0.00012 0.00216 0.00954
O21 0.01888 -0.01651 0.02503
O22 0.00042 -0.00001 0.00332
O23 -0.00038 0.00065 0.00423
O24 -0.01378 -0.01423 0.01706
O25 0.00027 0.00276 0.00302
O26 -0.00070 0.00053 0.00220
O27 -0.00051 0.00300 -0.00141
O28 0.00096 0.00254 0.00353
O29 -0.00125 0.00289 0.00335
O30 0.00242 0.00459 -0.00091
O31 -0.00176 0.00323 0.00149
O32 -0.00114 -0.00385 0.00526
O33 0.00063 -0.00089 0.00485
O34 0.02355 0.01557 0.03666
O35 -0.01835 0.01134 0.02493
O36 -0.00119 -0.00130 0.00585
K1 -0.00028 0.00102 -0.00100
K2 0.00037 -0.00145 -0.00274
K3 -0.00082 -0.00171 -0.00322
K4 -0.00018 -0.00105 -0.00127
Tl1 0.00118 0.00280 -0.00196
Tl2 0.00177 0.00050 -0.00129

O2 moved by -0.00431 -0.00612 -0.01300; energy -197997.634598
Hg1 0.00121 -0.00159 -0.00505
Hg2 0.00256 -0.00255 -0.00670
Hg3 -0.00013 -0.00127 -0.00251
Hg4 0.00030 0.00158 -0.00299
Ag1 0.00092 -0.00009 -0.00608
Ag2 -0.00140 -0.00184 -0.00585
Sb1 -0.00688 0.01904 -0.10543
Sb2 -0.01114 -0.05844 -0.12158
Sb3 0.00222 0.01059 -0.02091
Sb4 -0.00124 0.00499 -0.02035
Sb5 -0.00218 -0.00005 -0.00077
Sb6 -0.00078 -0.00414 0.00864
Sb7 -0.00011 -0.00912 0.01074
Sb8 0.00167 -0.01418 0.01296
Sb9 -0.00064 0.00308 0.01018
Sb10 -0.00004 0.00408 -0.00264
Sb11 0.00212 0.01518 0.01384
Sb12 -0.00032 0.01163 0.01100
O1 0.00101 -0.00270 0.00261
O2 0.02086 0.05142 0.35418
O3 0.01437 -0.01658 0.00181
O4 0.00510 0.00910 0.01106
O5 -0.00661 0.01473 0.00500
O6 -0.01551 -0.02458 -0.00238
O7 -0.00105 -0.00051 0.00316
O8 -0.00005 -0.00037 0.00400
O9 -0.00142 0.00025 0.00232
O10 -0.00096 -0.00470 0.00093
O11 0.00116 -0.00305 0.00034
O12 0.00077 -0.00051 0.00124
O13 -0.00150 0.00293 -0.00277
O14 0.00000 0.00022 -0.00439
O15 -0.00077 0.00279 -0.00312
O16 0.00142 0.00333 0.00161
O17 0.00044 0.00348 0.00159
O18 0.00062 0.00229 -0.00299
O19 -0.00034 0.00288 -0.00137
O20 0.00024 -0.00269 -0.01143
O21 -0.01627 0.01442 -0.02421
O22 -0.00035 -0.00073 -0.00443
O23 0.00027 -0.00064 -0.00524
O24 0.01565 0.01332 -0.01647
O25 -0.00248 -0.00299 -0.00246
O26 -0.00074 -0.00051 -0.00296
O27 0.00149 -0.00448 0.00170
O28 -0.00122 -0.00319 -0.00360
O29 0.00105 -0.00288 -0.00345
O30 -0.00037 -0.00435 0.00191
O31 -0.00036 -0.00305 -0.00089
O32 -0.00028 0.00380 -0.00593
O33 -0.00091 0.00156 -0.00495
O34 -0.02332 -0.01442 -0.03743
O35 0.02084 -0.01170 -0.02420
O36 0.00102 0.00131 -0.00603
K1 -0.00006 -0.00055 0.00202
K2 -0.00058 0.00166 0.00211
K3 0.00059 0.00147 0.00258
K4 -0.00017 0.00057 0.00228
Tl1 0.00141 -0.00110 0.00123
Tl2 0.00084 -0.00215 0.00055

O3 moved by 0.01500 0.00000 0.00000; energy -197997.635733
Hg1 -0.00534 -0.00564 0.00232
Hg2 0.00061 -0.00134 -0.00270
Hg3 0.00112 0.00032 -0.00020
Hg4 0.00049 -0.00002 -0.00026
Ag1 -0.00222 0.00113 -0.00051
Ag2 0.00200 0.00119 -0.00050
Sb1 0.00125 -0.00663 0.01042
Sb2 0.10415 -0.06339 0.01740
Sb3 -0.02224 -0.00763 0.01606
Sb4 0.03315 -0.01551 0.01114
Sb5 -0.01028 0.00386 0.00250
Sb6 -0.00078 0.00041 0.00157
Sb7 0.00212 0.00543 0.00127
Sb8 -0.00130 0.00181 0.00196
Sb9 0.00108 0.00302 -0.00941
Sb10 -0.00072 0.00248 -0.00326
Sb11 0.00079 -0.00080 -0.00107
Sb12 0.00025 -0.00095 -0.00053
O1 -0.00250 0.01089 -0.00982
O2 0.00395 -0.01032 -0.01251
O3 -0.18616 0.12892 -0.05635
O4 0.00336 0.00228 -0.00098
O5 -0.00623 0.00365 0.00267
O6 0.02963 0.00483 -0.00593
O7 0.03641 -0.00969 0.01292
O8 0.00079 -0.00063 0.00146
O9 -0.00176 -0.00144 0.00277
O10 0.00434 0.00108 -0.00039
O11 0.00537 -0.01833 -0.00234
O12 0.00223 -0.00256 0.00135
O13 -0.00070 0.00003 -0.00089
O14 0.00081 -0.00024 -0.00293
O15 0.00056 -0.00040 -0.00040
O16 -0.00056 -0.00292 -0.00173
O17 0.00207 -0.00048 -0.00043
O18 -0.00035 -0.00063 -0.00033
O19 -0.00121 -0.00119 -0.00073
O20 0.00320 -0.00662 0.01692
O21 0.00648 -0.00683 0.00124
O22 -0.00119 -0.00192 0.00022
O23 0.00136 -0.00202 0.00041
O24 -0.00519 -0.00344 0.00261
O25 -0.00119 0.00052 0.00131
O26 -0.00084 -0.00038 0.00118
O27 0.00090 -0.00131 0.00112
O28 0.00113 0.00133 0.00272
O29 -0.00141 0.00152 0.00172
O30 0.00060 -0.00033 0.00141
O31 -0.00091 0.00023 0.00071
O32 -0.00096 0.00036 0.00077
O33 -0.00035 0.00086 -0.00041
O34 -0.00107 0.00064 -0.00095
O35 0.00342 -0.00074 -0.00070
O36 0.00034 0.00071 -0.00019
K1 -0.00002 0.00023 0.00042
K2 0.00232 -0.00196 0.00070
K3 -0.00294 -0.00150 -0.00105
K4 -0.00050 -0.00041 0.00079
Tl1 0.00151 0.00125 -0.00102
Tl2 0.00106 -0.00075 -0.00153

O3 moved by -0.01500 0.00000 0.00000; energy -197997.635750
Hg1 0.00578 0.00590 -0.00248
Hg2 0.00054 0.00041 0.00140
Hg3 -0.00057 -0.00050 0.00004
Hg4 0.00070 0.00095 -0.00107
Ag1 0.00271 -0.00090 -0.00062
Ag2 -0.00152 -0.00139 -0.00063
Sb1 -0.00291 0.00460 -0.01154
Sb2 -0.10375 0.05981 -0.01557
Sb3 0.02184 0.00800 -0.01341
Sb4 -0.03365 0.01499 -0.00879
Sb5 0.00426 -0.00719 -0.00309
Sb6 0.00001 0.00032 0.00043
Sb7 -0.00114 -0.00230 0.00302
Sb8 0.00231 -0.00485 0.00231
Sb9 -0.00181 -0.00371 0.01131
Sb10 -0.00112 -0.00057 0.00209
Sb11 0.00031 0.00131 0.00192
Sb12 0.00087 0.00043 0.00141
O1 0.00224 -0.01107 0.00734
O2 -0.00399 0.00992 0.01288
O3 0.18066 -0.12144 0.05511
O4 -0.00474 -0.00207 0.00202
O5 0.00705 -0.00330 -0.00340
O6 -0.02853 -0.00571 0.00563
O7 -0.03684 0.01013 -0.01591
O8 -0.00078 0.00085 -0.00080
O9 0.00048 0.00117 -0.00161
O10 -0.00324 -0.00148 0.00146
O11 -0.00501 0.01934 0.00214
O12 -0.00140 0.00230 -0.00235
O13 -0.00089 0.00047 -0.00044
O14 -0.00067 0.00074 0.00106
O15 -0.00049 0.00114 -0.00073
O16 0.00256 0.00447 0.00190
O17 0.00022 0.00105 0.00079
O18 0.00024 0.00063 -0.00074
O19 -0.00038 0.00066 -0.00061
O20 -0.00299 0.00605 -0.01828
O21 -0.00449 0.00523 -0.00107
O22 0.00123 0.00116 -0.00135
O23 -0.00144 0.00199 -0.00147
O24 0.00734 0.00277 -0.00222
O25 -0.00096 -0.00073 -0.00075
O26 -0.00059 0.00041 -0.00195
O27 0.00009 -0.00016 -0.00085
O28 -0.00137 -0.00196 -0.00277
O29 0.00119 -0.00147 -0.00182
O30 0.00146 0.00061 -0.00043
O31 -0.00124 -0.00002 -0.00013
O32 -0.00049 -0.00038 -0.00155
O33 0.00009 -0.00020 0.00030
O34 0.00207 0.00084 0.00120
O35 -0.00137 0.00044 0.00165
O36 -0.00052 -0.00072 0.00007
K1 -0.00031 0.00026 0.00059
K2 -0.00254 0.00210 -0.00137
K3 0.00271 0.00124 0.00040
K4 0.00015 -0.00007 0.00022
Tl1 0.00109 0.00046 0.00029
Tl2 0.00153 -0.00094 0.00085

O3 moved by 0.00000 0.01500 0.00000; energy -197997.635301
Hg1 -0.00638 0.00064 -0.00129
Hg2 0.00119 0.00220 -0.00203
Hg3 -0.00072 -0.00464 -0.00190
Hg4 0.00062 -0.00255 0.00089
Ag1 0.00138 -0.00341 -0.00108
Ag2 -0.00158 -0.00386 -0.00233
Sb1 -0.00366 0.01323 -0.01258
Sb2 -0.06268 0.08104 -0.01937
Sb3 -0.00490 0.01006 -0.00186
Sb4 -0.01692 0.08215 -0.05843
Sb5 0.00804 -0.01782 -0.00616
Sb6 0.00027 -0.00124 -0.00123
Sb7 -0.00370 -0.01261 0.01304
Sb8 0.00114 -0.00682 0.00360
Sb9 -0.00056 -0.00190 0.01118
Sb10 -0.00082 -0.00467 0.00426
Sb11 0.00132 -0.00034 0.00036
Sb12 -0.00002 -0.00147 -0.00126
O1 0.01978 0.01012 -0.01401
O2 -0.01130 0.00962 0.01888
O3 0.12378 -0.24251 0.11744
O4 -0.00272 -0.00641 -0.00141
O5 0.00428 -0.00985 -0.00467
O6 -0.00424 -0.01406 0.00578
O7 -0.01905 -0.00019 -0.00771
O8 -0.00146 0.00485 -0.00221
O9 -0.00169 0.00432 -0.00577
O10 -0.00075 0.00096 0.00216
O11 -0.01839 0.03387 0.00272
O12 0.00285 0.00290 -0.00435
O13 0.00166 0.00260 -0.00206
O14 -0.00125 0.00244 0.00385
O15 -0.00085 0.00215 -0.00136
O16 0.00469 0.01127 0.00424
O17 0.00024 0.00356 0.00155
O18 0.00057 0.00182 -0.00123
O19 -0.00323 0.00361 -0.00119
O20 -0.00558 -0.00100 -0.01580
O21 -0.00331 0.00236 -0.00124
O22 -0.00014 -0.00028 -0.00421
O23 -0.00090 0.00118 -0.00237
O24 0.00475 0.03724 -0.01883
O25 -0.00113 0.00070 0.00161
O26 -0.00081 0.00061 -0.00395
O27 -0.00006 0.00139 -0.00126
O28 -0.00135 -0.00182 -0.00237
O29 0.00109 -0.00186 -0.00110
O30 0.00155 0.00207 -0.00090
O31 -0.00119 0.00062 -0.00015
O32 -0.00031 -0.00136 -0.00172
O33 0.00012 -0.00022 0.00278
O34 0.00083 0.00081 0.00253
O35 0.00090 0.00088 0.00460
O36 -0.00109 -0.00115 0.00135
K1 -0.00050 -0.00020 0.00008
K2 -0.00057 0.00872 0.00279
K3 0.00077 0.00163 -0.00159
K4 -0.00036 0.00028 0.00129
Tl1 0.00099 0.00076 0.00239
Tl2 0.00133 -0.00041 0.00164

O3 moved by 0.00000 -0.01500 0.00000; energy -197997.635297
Hg1 0.00685 -0.00060 0.00114
Hg2 -0.00002 -0.00312 0.00069
Hg3 0.00122 0.00442 0.00174
Hg4 0.00057 0.00344 -0.00219
Ag1 -0.00091 0.00361 -0.00006
Ag2 0.00206 0.00364 0.00122
Sb1 0.00192 -0.01522 0.01142
Sb2 0.06277 -0.08144 0.02060
Sb3 0.00431 -0.00920 0.00421
Sb4 0.01447 -0.07830 0.05465
Sb5 -0.01382 0.01437 0.00552
Sb6 -0.00102 0.00197 0.00318
Sb7 0.00475 0.01574 -0.00889
Sb8 -0.00016 0.00369 0.00068
Sb9 -0.00022 0.00113 -0.00911
Sb10 -0.00100 0.00655 -0.00537
Sb11 -0.00020 0.00085 0.00051
Sb12 0.00113 0.00096 0.00213
O1 -0.01932 -0.01016 0.01128
O2 0.01154 -0.01001 -0.01858
O3 -0.12654 0.24244 -0.11246
O4 0.00139 0.00661 0.00252
O5 -0.00341 0.01006 0.00383
O6 0.00418 0.01306 -0.00594
O7 0.01897 0.00021 0.00521
O8 0.00142 -0.00456 0.00279
O9 0.00041 -0.00461 0.00691
O10 0.00181 -0.00146 -0.00110
O11 0.01812 -0.03188 -0.00280
O12 -0.00196 -0.00320 0.00334
O13 -0.00331 -0.00206 0.00074
O14 0.00135 -0.00194 -0.00563
O15 0.00092 -0.00139 0.00023
O16 -0.00269 -0.00967 -0.00405
O17 0.00204 -0.00297 -0.00119
O18 -0.00067 -0.00181 0.00017
O19 0.00173 -0.00416 -0.00012
O20 0.00572 0.00066 0.01395
O21 0.00526 -0.00388 0.00139
O22 0.00022 -0.00042 0.00311
O23 0.00079 -0.00116 0.00130
O24 -0.00253 -0.03901 0.01974
O25 -0.00101 -0.00091 -0.00103
O26 -0.00062 -0.00056 0.00315
O27 0.00105 -0.00285 0.00150
O28 0.00108 0.00116 0.00227
O29 -0.00129 0.00187 0.00097
O30 0.00051 -0.00177 0.00186
O31 -0.00096 -0.00041 0.00072
O32 -0.00114 0.00133 0.00095
O33 -0.00038 0.00087 -0.00286
O34 0.00016 0.00066 -0.00226
O35 0.00117 -0.00118 -0.00364
O36 0.00089 0.00112 -0.00147
K1 0.00015 0.00069 0.00093
K2 0.00031 -0.00828 -0.00308
K3 -0.00099 -0.00184 0.00099
K4 0.00003 -0.00077 -0.00026
Tl1 0.00160 0.00095 -0.00309
Tl2 0.00126 -0.00126 -0.00233

O3 moved by 0.00431 0.00612 0.01300; energy -197997.636257
Hg1 -0.00083 -0.00005 0.00455
Hg2 -0.00067 -0.00226 -0.00194
Hg3 -0.00014 -0.00041 0.00108
Hg4 0.00060 0.00091 -0.00083
Ag1 0.00050 -0.00131 -0.00008
Ag2 -0.00028 -0.00132 0.00023
Sb1 0.00776 -0.00797 -0.00784
Sb2 0.00825 0.00676 0.02912
Sb3 -0.00660 -0.00044 0.01106
Sb4 0.01490 -0.02796 0.06727
Sb5 -0.00094 -0.00385 0.00205
Sb6 0.00051 -0.00246 -0.00352
Sb7 0.00129 0.00421 0.00185
Sb8 -0.00038 0.00049 0.00377
Sb9 -0.00004 0.00607 -0.01319
Sb10 -0.00095 0.00309 -0.00192
Sb11 0.00015 -0.00292 -0.00483
Sb12 0.00084 -0.00287 -0.00579
O1 -0.00343 -0.00089 -0.00678
O2 -0.00976 0.01041 0.00064
O3 -0.04882 0.03531 -0.13382
O4 -0.00154 -0.00036 0.00030
O5 -0.00298 -0.00175 0.02013
O6 0.01141 0.00073 -0.00869
O7 0.01879 -0.00756 0.00204
O8 -0.00033 0.00081 -0.00126
O9 0.00000 -0.00337 0.00245
O10 0.00030 -0.00078 -0.00197
O11 -0.00384 0.00602 -0.00505
O12 0.00046 -0.00236 0.00070
O13 -0.00143 -0.00017 -0.00150
O14 -0.00111 0.00210 -0.00101
O15 0.00045 0.00002 0.00034
O16 0.00086 0.00060 -0.00071
O17 0.00096 0.00042 -0.00073
O18 -0.00034 -0.00013 0.00056
O19 -0.00041 -0.00069 -0.00113
O20 0.01186 -0.01181 0.02308
O21 0.00337 -0.00273 -0.00243
O22 -0.00138 -0.00316 0.00028
O23 0.00224 -0.00344 0.00042
O24 -0.00181 -0.00574 -0.00284
O25 -0.00079 0.00121 0.00248
O26 -0.00067 -0.00109 0.00219
O27 0.00062 -0.00078 0.00133
O28 0.00172 0.00179 0.00417
O29 -0.00108 0.00096 0.00429
O30 0.00097 0.00014 0.00158
O31 -0.00132 0.00054 0.00181
O32 -0.00207 0.00115 0.00458
O33 -0.00145 0.00194 0.00342
O34 0.00136 0.00357 0.00222
O35 0.00054 0.00133 0.00322
O36 0.00006 0.00072 0.00145
K1 -0.00066 -0.00071 -0.00047
K2 0.00299 0.00732 0.01071
K3 -0.00122 -0.00124 -0.00075
K4 0.00037 0.00057 -0.00074
Tl1 0.00175 0.00345 -0.00342
Tl2 0.00137 -0.00003 -0.00211

O3 moved by -0.00431 -0.00612 -0.01300; energy -197997.636239
Hg1 0.00128 0.00019 -0.00473
Hg2 0.00187 0.00136 0.00061
Hg3 0.00068 0.00020 -0.00125
Hg4 0.00059 0.00001 -0.00050
Ag1 -0.00001 0.00152 -0.00106
Ag2 0.00075 0.00110 -0.00139
Sb1 -0.00967 0.00620 0.00661
Sb2 -0.01475 -0.00312 -0.02988
Sb3 0.00617 0.00112 -0.00869
Sb4 -0.01583 0.02946 -0.06566
Sb5 -0.00501 0.00045 -0.00264
Sb6 -0.00125 0.00317 0.00554
Sb7 -0.00032 -0.00117 0.00253
Sb8 0.00138 -0.00358 0.00056
Sb9 -0.00071 -0.00676 0.01518
Sb10 -0.00086 -0.00121 0.00076
Sb11 0.00096 0.00344 0.00568
Sb12 0.00028 0.00236 0.00661
O1 0.00348 0.00060 0.00439
O2 0.00988 -0.01076 0.00008
O3 0.05101 -0.03790 0.13502
O4 0.00022 0.00057 0.00082
O5 0.00394 0.00208 -0.02173
O6 -0.01131 -0.00179 0.00844
O7 -0.01911 0.00787 -0.00462
O8 0.00033 -0.00057 0.00191
O9 -0.00129 0.00312 -0.00130
O10 0.00078 0.00032 0.00304
O11 0.00400 -0.00499 0.00490
O12 0.00039 0.00208 -0.00170
O13 -0.00014 0.00069 0.00015
O14 0.00122 -0.00157 -0.00086
O15 -0.00039 0.00074 -0.00149
O16 0.00115 0.00101 0.00089
O17 0.00133 0.00018 0.00109
O18 0.00025 0.00016 -0.00165
O19 -0.00119 0.00019 -0.00022
O20 -0.01146 0.01113 -0.02444
O21 -0.00142 0.00118 0.00260
O22 0.00142 0.00239 -0.00144
O23 -0.00232 0.00339 -0.00151
O24 0.00408 0.00526 0.00309
O25 -0.00135 -0.00142 -0.00190
O26 -0.00076 0.00113 -0.00298
O27 0.00037 -0.00069 -0.00106
O28 -0.00197 -0.00242 -0.00423
O29 0.00088 -0.00095 -0.00439
O30 0.00109 0.00015 -0.00060
O31 -0.00082 -0.00034 -0.00122
O32 0.00065 -0.00120 -0.00541
O33 0.00117 -0.00127 -0.00347
O34 -0.00037 -0.00212 -0.00193
O35 0.00151 -0.00162 -0.00223
O36 -0.00026 -0.00075 -0.00157
K1 0.00031 0.00118 0.00149
K2 -0.00322 -0.00633 -0.01029
K3 0.00099 0.00102 0.00014
K4 -0.00071 -0.00105 0.00176
Tl1 0.00083 -0.00179 0.00275
Tl2 0.00122 -0.00165 0.00142

O4 moved by 0.01500 0.00000 0.00000; energy -197997.635661
Hg1 0.00015 0.00068 -0.00138
Hg2 -0.00435 0.00231 0.00194
Hg3 0.00026 0.00044 0.00067
Hg4 0.00170 0.00047 -0.00073
Ag1 0.00194 -0.00134 -0.00040
Ag2 -0.00193 -0.00150 -0.00037
Sb1 0.09946 0.06751 0.01609
Sb2 -0.00118 0.00695 0.01167
Sb3 0.03127 0.02051 0.01582
Sb4 -0.02178 0.00695 0.01565
Sb5 -0.00268 -0.00290 -0.00226
Sb6 0.00100 -0.00175 -0.00988
Sb7 0.00097 0.00200 0.00379
Sb8 0.00009 -0.00107 0.00246
Sb9 -0.00135 -0.00286 0.00318
Sb10 -0.00798 -0.00446 -0.00067
Sb11 -0.00131 -0.00323 -0.00051
Sb12 0.00226 -0.00468 -0.00118
O1 -0.00111 -0.01324 -0.01061
O2 0.00402 0.01010 -0.01248
O3 0.00463 -0.00184 -0.00083
O4 -0.19255 -0.13579 -0.04907
O5 0.03169 -0.00553 -0.00436
O6 -0.00722 -0.00453 0.00157
O7 0.03775 0.00959 0.01261
O8 0.00075 0.00095 0.00135
O9 0.00337 -0.00187 -0.00013
O10 -0.00060 0.00079 0.00211
O11 0.00208 0.00276 0.00131
O12 0.00656 0.01869 -0.00258
O13 -0.00105 0.00008 -0.00037
O14 -0.00005 0.00018 -0.00001
O15 0.00202 -0.00132 0.00162
O16 0.00132 0.00127 0.00051
O17 0.00083 0.00067 0.00062
O18 -0.00270 -0.00191 0.00039
O19 -0.00050 -0.00039 -0.00124
O20 -0.00004 -0.00039 -0.00046
O21 -0.00039 -0.00044 -0.00144
O22 -0.00099 0.00045 -0.00268
O23 0.00143 -0.00015 -0.00109
O24 0.00328 0.00064 -0.00197
O25 -0.00105 0.00036 0.00069
O26 0.00074 0.00451 -0.00099
O27 -0.00138 0.00351 -0.00127
O28 0.00079 0.00092 0.00015
O29 -0.00085 0.00128 0.00013
O30 0.00237 0.00138 0.00023
O31 -0.00153 0.00085 0.00041
O32 0.00346 0.00584 0.02021
O33 -0.00149 0.00150 0.00093
O34 0.00587 0.00667 0.00162
O35 -0.00491 0.00309 0.00290
O36 0.00136 0.00169 0.00104
K1 -0.00046 0.00125 0.00065
K2 -0.00017 0.00010 -0.00045
K3 -0.00009 -0.00026 -0.00086
K4 0.00011 -0.00030 0.00024
Tl1 -0.00202 0.00649 -0.00472
Tl2 0.01014 -0.00171 -0.00757

O4 moved by -0.01500 0.00000 0.00000; energy -197997.635650
Hg1 0.00042 -0.00050 0.00120
Hg2 0.00562 -0.00319 -0.00325
Hg3 0.00027 -0.00062 -0.00083
Hg4 -0.00052 0.00047 -0.00059
Ag1 -0.00146 0.00155 -0.00074
Ag2 0.00240 0.00131 -0.00078
Sb1 -0.10723 -0.07685 -0.01973
Sb2 -0.00493 -0.00371 -0.01229
Sb3 -0.03189 -0.01960 -0.01322
Sb4 0.02105 -0.00786 -0.01334
Sb5 -0.00321 -0.00047 0.00166
Sb6 -0.00175 0.00253 0.01195
Sb7 0.00002 0.00109 0.00052
Sb8 0.00091 -0.00204 0.00186
Sb9 0.00059 0.00210 -0.00118
Sb10 0.00624 0.00641 -0.00050
Sb11 0.00243 0.00378 0.00140
Sb12 -0.00114 0.00418 0.00204
O1 0.00151 0.01308 0.00813
O2 -0.00399 -0.01049 0.01337
O3 -0.00346 0.00227 0.00194
O4 0.19724 0.14301 0.05304
O5 -0.03187 0.00596 0.00340
O6 0.00743 0.00358 -0.00208
O7 -0.03709 -0.00913 -0.01455
O8 -0.00076 -0.00073 -0.00071
O9 -0.00470 0.00170 0.00122
O10 0.00165 -0.00131 -0.00110
O11 -0.00189 -0.00172 -0.00150
O12 -0.00590 -0.01895 0.00159
O13 -0.00054 0.00044 -0.00096
O14 0.00017 0.00032 -0.00186
O15 -0.00198 0.00209 -0.00280
O16 0.00068 0.00032 -0.00033
O17 0.00146 -0.00009 -0.00027
O18 0.00261 0.00193 -0.00150
O19 -0.00107 -0.00013 -0.00012
O20 0.00019 -0.00010 -0.00143
O21 0.00238 -0.00112 0.00164
O22 0.00106 -0.00117 0.00153
O23 -0.00154 0.00015 0.00001
O24 -0.00098 -0.00123 0.00235
O25 -0.00108 -0.00058 -0.00011
O26 -0.00218 -0.00450 0.00023
O27 0.00238 -0.00500 0.00154
O28 -0.00106 -0.00158 -0.00025
O29 0.00066 -0.00127 -0.00026
O30 -0.00031 -0.00110 0.00074
O31 -0.00061 -0.00065 0.00018
O32 -0.00495 -0.00592 -0.02148
O33 0.00124 -0.00087 -0.00102
O34 -0.00486 -0.00519 -0.00133
O35 0.00708 -0.00345 -0.00194
O36 -0.00157 -0.00174 -0.00116
K1 0.00012 -0.00077 0.00036
K2 -0.00006 0.00014 -0.00017
K3 -0.00012 0.00005 0.00026
K4 -0.00045 -0.00019 0.00078
Tl1 0.00459 -0.00487 0.00404
Tl2 -0.00728 0.00021 0.00641

O4 moved by 0.00000 0.01500 0.00000; energy -197997.635247
Hg1 -0.00017 0.00197 0.00117
Hg2 0.00697 0.00086 -0.00012
Hg3 0.00027 -0.00277 -0.00126
Hg4 0.00174 -0.00420 0.00126
Ag1 0.00229 -0.00371 0.00141
Ag2 -0.00121 -0.00357 -0.00015
Sb1 0.06800 0.08864 0.01994
Sb2 -0.00001 0.01527 0.01225
Sb3 0.01694 0.08329 0.06387
Sb4 0.00428 0.01010 0.00520
Sb5 -0.00314 -0.00725 -0.00496
Sb6 -0.00046 -0.00069 -0.00960
Sb7 0.00114 -0.00020 0.00369
Sb8 -0.00043 -0.00222 0.00321
Sb9 -0.00008 -0.00276 0.00287
Sb10 -0.01177 -0.01416 0.00474
Sb11 -0.00059 -0.00457 -0.00087
Sb12 0.00522 -0.01348 -0.01037
O1 -0.02137 0.01088 0.01165
O2 0.01079 0.00999 -0.01844
O3 0.00273 -0.00629 0.00234
O4 -0.13772 -0.24941 -0.12960
O5 0.00645 -0.01324 -0.00613
O6 -0.00418 -0.01217 0.00274
O7 0.01936 -0.00076 0.00420
O8 0.00136 0.00463 0.00245
O9 0.00116 0.00034 -0.00139
O10 0.00184 0.00420 0.00593
O11 -0.00250 0.00389 0.00335
O12 0.02203 0.03622 -0.00431
O13 -0.00051 0.00119 -0.00195
O14 0.00022 0.00070 0.00251
O15 0.00175 -0.00167 0.00134
O16 0.00158 0.00283 0.00137
O17 0.00072 0.00215 0.00142
O18 -0.00181 -0.00149 0.00065
O19 -0.00089 0.00030 -0.00052
O20 -0.00035 -0.00120 0.00031
O21 0.00054 -0.00067 -0.00235
O22 -0.00099 -0.00081 -0.00239
O23 0.00041 -0.00043 -0.00273
O24 0.00160 0.00086 -0.00391
O25 -0.00341 0.00146 0.00160
O26 -0.00040 0.00119 -0.00479
O27 -0.00321 0.00980 -0.00389
O28 0.00067 0.00148 0.00069
O29 -0.00079 0.00168 0.00052
O30 0.00202 0.00310 -0.00081
O31 0.00125 0.00373 0.00086
O32 0.00569 -0.00092 0.01817
O33 -0.00028 0.00013 0.00345
O34 0.00512 0.00411 0.00167
O35 -0.00420 0.03546 0.01915
O36 0.00072 0.00096 0.00163
K1 -0.00015 0.00106 0.00017
K2 0.00002 0.00020 -0.00163
K3 -0.00027 -0.00007 -0.00167
K4 -0.00025 -0.00062 0.00066
Tl1 0.00236 0.00379 0.00283
Tl2 0.00387 0.00286 0.00262

O4 moved by 0.00000 -0.01500 0.00000; energy -197997.635242
Hg1 0.00072 -0.00178 -0.00134
Hg2 -0.00578 -0.00188 -0.00123
Hg3 0.00026 0.00255 0.00107
Hg4 -0.00052 0.00510 -0.00259
Ag1 -0.00182 0.00393 -0.00259
Ag2 0.00170 0.00337 -0.00099
Sb1 -0.07667 -0.09531 -0.02321
Sb2 -0.00602 -0.01203 -0.01290
Sb3 -0.01558 -0.07820 -0.05526
Sb4 -0.00480 -0.01058 -0.00265
Sb5 -0.00277 0.00386 0.00430
Sb6 -0.00026 0.00137 0.01156
Sb7 -0.00015 0.00329 0.00056
Sb8 0.00143 -0.00088 0.00106
Sb9 -0.00068 0.00206 -0.00083
Sb10 0.00979 0.01601 -0.00583
Sb11 0.00171 0.00507 0.00177
Sb12 -0.00415 0.01304 0.01142
O1 0.02103 -0.01093 -0.01387
O2 -0.01105 -0.01043 0.01949
O3 -0.00162 0.00674 -0.00127
O4 0.14111 0.25004 0.12688
O5 -0.00537 0.01360 0.00512
O6 0.00434 0.01111 -0.00315
O7 -0.01921 0.00077 -0.00669
O8 -0.00133 -0.00435 -0.00173
O9 -0.00241 -0.00061 0.00248
O10 -0.00077 -0.00473 -0.00491
O11 0.00262 -0.00289 -0.00353
O12 -0.02063 -0.03536 0.00319
O13 -0.00107 -0.00067 0.00062
O14 -0.00010 -0.00018 -0.00436
O15 -0.00170 0.00242 -0.00248
O16 0.00042 -0.00123 -0.00116
O17 0.00157 -0.00156 -0.00104
O18 0.00172 0.00151 -0.00172
O19 -0.00069 -0.00081 -0.00080
O20 0.00049 0.00070 -0.00219
O21 0.00147 -0.00091 0.00256
O22 0.00105 0.00005 0.00126
O23 -0.00051 0.00041 0.00165
O24 0.00068 -0.00146 0.00431
O25 0.00134 -0.00166 -0.00104
O26 -0.00102 -0.00123 0.00390
O27 0.00422 -0.01127 0.00414
O28 -0.00095 -0.00214 -0.00080
O29 0.00061 -0.00168 -0.00066
O30 0.00004 -0.00281 0.00178
O31 -0.00347 -0.00357 -0.00031
O32 -0.00715 0.00109 -0.01903
O33 -0.00001 0.00057 -0.00359
O34 -0.00407 -0.00256 -0.00137
O35 0.00639 -0.03693 -0.01871
O36 -0.00091 -0.00096 -0.00176
K1 -0.00020 -0.00059 0.00084
K2 -0.00024 0.00003 0.00101
K3 0.00006 -0.00015 0.00106
K4 -0.00009 0.00014 0.00036
Tl1 0.00023 -0.00205 -0.00353
Tl2 -0.00126 -0.00445 -0.00328

O4 moved by 0.00431 0.00612 0.01300; energy -197997.634435
Hg1 -0.00140 0.00396 -0.00039
Hg2 0.00302 0.00135 0.00443
Hg3 0.00030 -0.00288 -0.00144
Hg4 0.00136 -0.00274 0.00254
Ag1 0.00115 -0.00145 0.00178
Ag2 -0.00039 -0.00125 0.00039
Sb1 0.07308 0.07527 0.04691
Sb2 0.00996 0.02232 0.00025
Sb3 0.02691 0.09417 0.11662
Sb4 -0.00201 0.00694 0.01452
Sb5 -0.00328 -0.00899 -0.00592
Sb6 0.00148 -0.00611 -0.02007
Sb7 0.00073 0.00310 -0.00243
Sb8 -0.00019 0.00138 -0.00415
Sb9 -0.00057 0.00118 -0.00350
Sb10 -0.00866 -0.00899 0.00702
Sb11 -0.00107 -0.00499 0.00165
Sb12 0.00472 -0.01222 -0.00721
O1 -0.02187 0.01089 0.00346
O2 -0.00088 -0.00309 -0.01472
O3 0.00132 -0.00477 0.00186
O4 -0.15641 -0.25587 -0.24276
O5 0.01582 -0.01153 -0.01414
O6 -0.00714 -0.01060 0.02902
O7 0.03745 0.00780 0.00695
O8 0.00083 0.00310 0.00010
O9 0.00065 0.00127 -0.00528
O10 0.00264 0.00738 0.00702
O11 -0.00203 0.00606 0.00403
O12 0.01342 0.02277 -0.00918
O13 -0.00058 -0.00039 0.00063
O14 0.00026 0.00165 0.00482
O15 0.00239 -0.00309 0.00560
O16 0.00166 0.00246 0.00233
O17 0.00069 0.00181 0.00255
O18 -0.00229 -0.00255 0.00338
O19 -0.00081 -0.00050 0.00143
O20 -0.00152 -0.00250 0.00642
O21 0.00176 -0.00438 0.00097
O22 -0.00062 -0.00208 0.00031
O23 0.00084 -0.00161 0.00063
O24 0.00075 -0.00122 -0.00019
O25 -0.00321 0.00147 0.00017
O26 0.00003 -0.00326 -0.00462
O27 -0.00214 0.00739 -0.00400
O28 0.00076 0.00120 0.00163
O29 -0.00094 0.00151 0.00145
O30 0.00147 0.00194 -0.00168
O31 0.00083 0.00301 0.00011
O32 0.01603 0.01035 0.04010
O33 -0.00159 0.00254 0.00302
O34 0.00585 0.00464 -0.00155
O35 -0.00583 0.03163 0.01200
O36 0.00228 0.00426 0.00198
K1 -0.00032 -0.00013 -0.00075
K2 0.00028 -0.00050 -0.00273
K3 -0.00080 -0.00123 -0.00373
K4 -0.00013 -0.00007 -0.00035
Tl1 -0.00143 0.00802 0.00163
Tl2 -0.00264 0.00616 0.01114

O4 moved by -0.00431 -0.00612 -0.01300; energy -197997.634477
Hg1 0.00191 -0.00369 0.00024
Hg2 -0.00177 -0.00233 -0.00575
Hg3 0.00024 0.00265 0.00127
Hg4 -0.00015 0.00363 -0.00386
Ag1 -0.00065 0.00163 -0.00292
Ag2 0.00085 0.00100 -0.00153
Sb1 -0.08141 -0.08292 -0.04869
Sb2 -0.01572 -0.01863 -0.00071
Sb3 -0.02429 -0.08217 -0.10300
Sb4 0.00130 -0.00751 -0.01191
Sb5 -0.00264 0.00551 0.00527
Sb6 -0.00227 0.00685 0.02218
Sb7 0.00026 -0.00005 0.00672
Sb8 0.00119 -0.00450 0.00844
Sb9 -0.00018 -0.00185 0.00548
Sb10 0.00679 0.01081 -0.00814
Sb11 0.00219 0.00551 -0.00083
Sb12 -0.00361 0.01170 0.00807
O1 0.02151 -0.01093 -0.00597
O2 0.00101 0.00303 0.01518
O3 -0.00018 0.00513 -0.00076
O4 0.15789 0.25043 0.23365
O5 -0.01476 0.01181 0.01316
O6 0.00708 0.00924 -0.02836
O7 -0.03633 -0.00751 -0.00917
O8 -0.00082 -0.00283 0.00055
O9 -0.00195 -0.00145 0.00631
O10 -0.00157 -0.00786 -0.00599
O11 0.00217 -0.00497 -0.00417
O12 -0.01243 -0.02266 0.00789
O13 -0.00098 0.00093 -0.00198
O14 -0.00013 -0.00112 -0.00665
O15 -0.00239 0.00390 -0.00680
O16 0.00035 -0.00084 -0.00213
O17 0.00160 -0.00121 -0.00218
O18 0.00226 0.00261 -0.00447
O19 -0.00079 -0.00001 -0.00276
O20 0.00163 0.00196 -0.00820
O21 0.00024 0.00274 -0.00079
O22 0.00068 0.00130 -0.00143
O23 -0.00094 0.00159 -0.00169
O24 0.00153 0.00063 0.00050
O25 0.00109 -0.00166 0.00041
O26 -0.00145 0.00325 0.00375
O27 0.00314 -0.00885 0.00426
O28 -0.00103 -0.00186 -0.00171
O29 0.00075 -0.00150 -0.00156
O30 0.00059 -0.00163 0.00265
O31 -0.00299 -0.00281 0.00048
O32 -0.01811 -0.01061 -0.04209
O33 0.00136 -0.00191 -0.00310
O34 -0.00479 -0.00311 0.00187
O35 0.00802 -0.03245 -0.01102
O36 -0.00252 -0.00434 -0.00209
K1 -0.00001 0.00059 0.00176
K2 -0.00050 0.00073 0.00210
K3 0.00057 0.00099 0.00309
K4 -0.00022 -0.00040 0.00137
Tl1 0.00402 -0.00635 -0.00234
Tl2 0.00535 -0.00764 -0.01185

O5 moved by 0.01500 0.00000 0.00000; energy -197997.635754
Hg1 0.00020 -0.00067 0.00176
Hg2 -0.00511 -0.00571 -0.00326
Hg3 0.00019 -0.00036 -0.00043
Hg4 0.00128 0.00045 -0.00094
Ag1 -0.00193 0.00099 -0.00070
Ag2 0.00180 0.00097 -0.00069
Sb1 0.09901 -0.06821 -0.01490
Sb2 -0.00019 -0.00403 -0.00939
Sb3 -0.02071 -0.00656 -0.01238
Sb4 0.03039 -0.01181 -0.00741
Sb5 -0.00293 -0.00005 0.00255
Sb6 0.00013 0.00332 0.01082
Sb7 0.00076 0.00068 0.00332
Sb8 0.00013 -0.00194 0.00408
Sb9 0.00030 -0.00042 0.00089
Sb10 -0.00769 0.00639 -0.00399
Sb11 0.00197 0.00350 0.00072
Sb12 -0.00114 0.00256 0.00042
O1 -0.00215 0.01153 0.00767
O2 0.00254 -0.00785 0.01137
O3 -0.00611 0.00411 -0.00319
O4 0.03165 0.00608 0.00491
O5 -0.18317 0.12279 0.05311
O6 0.00376 0.00155 0.00094
O7 0.03488 -0.00907 -0.01374
O8 0.00081 -0.00078 -0.00076
O9 0.00567 -0.02141 0.00336
O10 0.00234 -0.00262 -0.00116
O11 -0.00078 -0.00114 -0.00222
O12 0.00373 0.00087 0.00032
O13 -0.00058 0.00076 -0.00182
O14 0.00014 0.00001 -0.00256
O15 -0.00091 0.00138 -0.00271
O16 0.00057 0.00039 -0.00068
O17 0.00158 -0.00029 -0.00088
O18 0.00172 0.00174 -0.00224
O19 -0.00093 -0.00014 -0.00115
O20 -0.00038 0.00015 -0.00253
O21 0.00305 -0.00118 0.00078
O22 0.00026 -0.00019 -0.00010
O23 -0.00107 0.00059 -0.00132
O24 -0.00022 -0.00009 0.00091
O25 -0.00108 -0.00045 0.00052
O26 -0.00093 -0.00003 0.00161
O27 0.00130 -0.00150 0.00087
O28 -0.00063 -0.00080 -0.00018
O29 0.00043 -0.00072 -0.00030
O30 -0.00057 -0.00338 0.00247
O31 -0.00139 -0.00041 0.00049
O32 0.00393 -0.00532 -0.01953
O33 0.00113 -0.00139 -0.00090
O34 -0.00520 -0.00152 -0.00147
O35 0.00624 -0.00554 -0.00046
O36 -0.00112 -0.00132 -0.00065
K1 -0.00008 0.00013 0.00050
K2 -0.00006 0.00038 0.00035
K3 -0.00023 -0.00003 0.00038
K4 -0.00047 -0.00038 0.00092
Tl1 0.00870 -0.00102 -0.00239
Tl2 -0.00285 -0.00297 0.00102

O5 moved by -0.01500 0.00000 0.00000; energy -197997.635771
Hg1 0.00031 0.00085 -0.00195
Hg2 0.00623 0.00485 0.00195
Hg3 0.00035 0.00017 0.00027
Hg4 -0.00009 0.00049 -0.00038
Ag1 0.00242 -0.00076 -0.00045
Ag2 -0.00133 -0.00117 -0.00045
Sb1 -0.09519 0.05954 0.01179
Sb2 -0.00557 0.00731 0.00876
Sb3 0.02034 0.00696 0.01468
Sb4 -0.03097 0.01139 0.01008
Sb5 -0.00300 -0.00333 -0.00316
Sb6 -0.00086 -0.00255 -0.00873
Sb7 0.00022 0.00240 0.00100
Sb8 0.00087 -0.00116 0.00020
Sb9 -0.00106 -0.00032 0.00113
Sb10 0.00579 -0.00446 0.00281
Sb11 -0.00088 -0.00295 0.00014
Sb12 0.00227 -0.00303 0.00046
O1 0.00191 -0.01170 -0.01016
O2 -0.00258 0.00750 -0.01051
O3 0.00717 -0.00359 0.00402
O4 -0.03191 -0.00574 -0.00374
O5 0.17803 -0.11600 -0.05216
O6 -0.00369 -0.00258 -0.00108
O7 -0.03532 0.00950 0.01173
O8 -0.00080 0.00100 0.00141
O9 -0.00678 0.02124 -0.00225
O10 -0.00129 0.00219 0.00224
O11 0.00096 0.00210 0.00198
O12 -0.00286 -0.00110 -0.00133
O13 -0.00099 -0.00024 0.00050
O14 -0.00002 0.00050 0.00069
O15 0.00096 -0.00060 0.00154
O16 0.00143 0.00119 0.00086
O17 0.00071 0.00087 0.00123
O18 -0.00181 -0.00170 0.00112
O19 -0.00065 -0.00037 -0.00019
O20 0.00049 -0.00065 0.00066
O21 -0.00107 -0.00042 -0.00056
O22 -0.00020 -0.00053 -0.00104
O23 0.00098 -0.00058 0.00025
O24 0.00252 -0.00047 -0.00054
O25 -0.00108 0.00022 0.00005
O26 -0.00049 0.00008 -0.00239
O27 -0.00031 0.00003 -0.00061
O28 0.00037 0.00014 0.00009
O29 -0.00062 0.00072 0.00017
O30 0.00264 0.00365 -0.00150
O31 -0.00076 0.00060 0.00010
O32 -0.00527 0.00522 0.01821
O33 -0.00137 0.00201 0.00080
O34 0.00609 0.00292 0.00172
O35 -0.00419 0.00525 0.00145
O36 0.00092 0.00127 0.00053
K1 -0.00026 0.00035 0.00053
K2 -0.00017 -0.00014 -0.00096
K3 0.00001 -0.00020 -0.00100
K4 0.00013 -0.00010 0.00010
Tl1 -0.00608 0.00270 0.00157
Tl2 0.00541 0.00124 -0.00165

O5 moved by 0.00000 0.01500 0.00000; energy -197997.635399
Hg1 0.00079 0.00191 0.00163
Hg2 -0.00683 -0.00017 0.00037
Hg3 0.00030 -0.00261 -0.00143
Hg4 -0.00044 -0.00450 0.00054
Ag1 0.00142 -0.00342 -0.00008
Ag2 -0.00161 -0.00399 0.00126
Sb1 -0.05567 0.07702 0.01244
Sb2 -0.00502 0.01412 0.01210
Sb3 -0.00537 0.01083 0.00464
Sb4 -0.01614 0.07217 0.05445
Sb5 -0.00294 -0.00686 -0.00484
Sb6 -0.00030 -0.00015 -0.00928
Sb7 0.00094 0.00103 0.00345
Sb8 0.00016 -0.00245 0.00466
Sb9 0.00017 -0.00290 0.00290
Sb10 0.00979 -0.01392 0.00481
Sb11 -0.00328 -0.01418 -0.01068
Sb12 0.00090 -0.00581 -0.00112
O1 0.02057 0.01041 0.01150
O2 -0.00993 0.00908 -0.01742
O3 0.00401 -0.00973 0.00175
O4 -0.00651 -0.01328 -0.00469
O5 0.11762 -0.22914 -0.11186
O6 -0.00203 -0.00683 0.00152
O7 -0.01667 -0.00104 0.00375
O8 -0.00141 0.00466 0.00255
O9 -0.01973 0.03625 -0.00261
O10 0.00299 0.00281 0.00372
O11 -0.00121 0.00459 0.00512
O12 -0.00057 -0.00019 -0.00205
O13 -0.00090 0.00112 -0.00261
O14 -0.00003 0.00067 0.00240
O15 0.00080 -0.00187 0.00053
O16 0.00140 0.00256 0.00124
O17 0.00070 0.00231 0.00146
O18 -0.00134 -0.00197 0.00125
O19 -0.00089 0.00012 -0.00041
O20 0.00028 -0.00098 -0.00048
O21 0.00077 0.00044 -0.00427
O22 -0.00031 -0.00126 -0.00243
O23 -0.00084 -0.00067 -0.00370
O24 0.00158 0.00009 -0.00256
O25 0.00137 0.00208 0.00171
O26 -0.00194 0.00086 -0.00446
O27 -0.00027 0.00240 -0.00105
O28 0.00020 0.00172 0.00054
O29 -0.00063 0.00202 0.00071
O30 0.00454 0.01045 -0.00328
O31 -0.00335 0.00444 0.00106
O32 -0.00759 -0.00128 0.01742
O33 -0.00077 0.00137 0.00156
O34 0.00412 0.03655 0.01783
O35 -0.00361 0.00334 0.00229
O36 -0.00026 0.00005 0.00338
K1 -0.00047 0.00066 -0.00027
K2 -0.00008 0.00001 -0.00162
K3 -0.00011 -0.00006 -0.00131
K4 -0.00051 -0.00127 0.00132
Tl1 0.00105 0.00988 0.00575
Tl2 0.00308 0.00250 0.00092

O5 moved by 0.00000 -0.01500 0.00000; energy -197997.635392
Hg1 -0.00027 -0.00173 -0.00179
Hg2 0.00800 -0.00088 -0.00171
Hg3 0.00023 0.00240 0.00125
Hg4 0.00159 0.00541 -0.00187
Ag1 -0.00095 0.00363 -0.00106
Ag2 0.00210 0.00378 -0.00244
Sb1 0.05999 -0.08327 -0.01523
Sb2 -0.00078 -0.01089 -0.01274
Sb3 0.00478 -0.00999 -0.00210
Sb4 0.01391 -0.06929 -0.04672
Sb5 -0.00298 0.00349 0.00419
Sb6 -0.00048 0.00084 0.01123
Sb7 0.00005 0.00206 0.00083
Sb8 0.00084 -0.00065 -0.00038
Sb9 -0.00092 0.00217 -0.00084
Sb10 -0.01146 0.01578 -0.00593
Sb11 0.00444 0.01477 0.01171
Sb12 0.00021 0.00527 0.00201
O1 -0.02013 -0.01048 -0.01373
O2 0.01014 -0.00948 0.01843
O3 -0.00295 0.01018 -0.00090
O4 0.00499 0.01356 0.00579
O5 -0.12116 0.22999 0.10770
O6 0.00217 0.00581 -0.00172
O7 0.01673 0.00106 -0.00625
O8 0.00138 -0.00438 -0.00183
O9 0.01792 -0.03534 0.00363
O10 -0.00188 -0.00329 -0.00266
O11 0.00138 -0.00365 -0.00535
O12 0.00140 -0.00016 0.00106
O13 -0.00067 -0.00060 0.00127
O14 0.00016 -0.00015 -0.00426
O15 -0.00074 0.00263 -0.00168
O16 0.00060 -0.00096 -0.00104
O17 0.00159 -0.00172 -0.00108
O18 0.00125 0.00198 -0.00232
O19 -0.00069 -0.00063 -0.00092
O20 -0.00017 0.00048 -0.00142
O21 0.00124 -0.00204 0.00448
O22 0.00037 0.00051 0.00128
O23 0.00073 0.00067 0.00262
O24 0.00070 -0.00065 0.00293
O25 -0.00359 -0.00228 -0.00114
O26 0.00049 -0.00085 0.00360
O27 0.00126 -0.00386 0.00132
O28 -0.00047 -0.00238 -0.00065
O29 0.00044 -0.00201 -0.00085
O30 -0.00249 -0.01017 0.00424
O31 0.00128 -0.00427 -0.00051
O32 0.00619 0.00142 -0.01829
O33 0.00050 -0.00070 -0.00166
O34 -0.00321 -0.03625 -0.01806
O35 0.00563 -0.00356 -0.00129
O36 0.00009 -0.00004 -0.00355
K1 0.00013 -0.00019 0.00129
K2 -0.00015 0.00023 0.00101
K3 -0.00011 -0.00016 0.00070
K4 0.00016 0.00079 -0.00030
Tl1 0.00165 -0.00782 -0.00670
Tl2 -0.00048 -0.00413 -0.00162

O5 moved by 0.00431 0.00612 0.01300; energy -197997.635516
Hg1 0.00213 0.00358 0.00067
Hg2 -0.00608 -0.00170 0.00350
Hg3 0.00027 -0.00298 -0.00156
Hg4 0.00069 -0.00221 0.00294
Ag1 -0.00038 -0.00044 0.00036
Ag2 0.00028 -0.00091 0.00164
Sb1 -0.00531 0.02527 0.03551
Sb2 -0.01350 0.01719 -0.00521
Sb3 -0.01118 0.00384 0.00574
Sb4 -0.00874 0.07018 0.10312
Sb5 -0.00281 -0.00782 -0.00442
Sb6 -0.00107 -0.00456 -0.01527
Sb7 0.00161 0.00389 -0.00311
Sb8 -0.00030 -0.00021 -0.00181
Sb9 -0.00043 0.00050 -0.00243
Sb10 0.00212 -0.00632 0.00470
Sb11 -0.00298 -0.00989 -0.00690
Sb12 0.00153 -0.00388 0.00176
O1 0.02055 0.01787 0.00904
O2 0.00282 -0.00811 -0.00698
O3 0.00270 -0.00655 0.02217
O4 0.00259 -0.00865 -0.01068
O5 0.04440 -0.15808 -0.18819
O6 0.00142 -0.00416 0.00183
O7 -0.01303 0.00219 -0.00135
O8 -0.00039 0.00258 -0.00041
O9 -0.00841 0.01173 -0.00642
O10 0.00368 0.00368 0.00360
O11 -0.00250 0.00725 0.00524
O12 0.00170 0.00148 -0.00514
O13 -0.00099 -0.00008 0.00019
O14 -0.00010 0.00136 0.00392
O15 0.00150 -0.00164 0.00274
O16 0.00125 0.00195 0.00191
O17 0.00080 0.00162 0.00189
O18 -0.00182 -0.00218 0.00429
O19 -0.00072 -0.00041 0.00101
O20 0.00144 -0.00205 0.00491
O21 0.00264 -0.00196 0.00046
O22 -0.00088 -0.00161 0.00052
O23 0.00094 -0.00097 0.00019
O24 -0.00022 -0.00365 0.00148
O25 0.00132 0.00131 0.00029
O26 -0.00101 -0.00024 -0.00322
O27 0.00036 0.00098 -0.00157
O28 0.00078 0.00090 0.00132
O29 -0.00101 0.00133 0.00129
O30 0.00331 0.00606 -0.00269
O31 -0.00338 0.00224 0.00010
O32 -0.01648 0.00687 0.02773
O33 -0.00203 0.00342 0.00154
O34 0.00309 0.03141 0.00920
O35 -0.00163 0.00060 -0.00192
O36 0.00062 0.00154 0.00275
K1 -0.00053 -0.00002 -0.00095
K2 0.00030 -0.00104 -0.00327
K3 -0.00034 -0.00039 -0.00232
K4 0.00003 0.00006 -0.00055
Tl1 -0.00016 0.00830 0.00364
Tl2 0.00152 0.00150 0.00317

O5 moved by -0.00431 -0.00612 -0.01300; energy -197997.635568
Hg1 -0.00157 -0.00334 -0.00083
Hg2 0.00727 0.00079 -0.00483
Hg3 0.00027 0.00274 0.00137
Hg4 0.00049 0.00309 -0.00423
Ag1 0.00088 0.00062 -0.00149
Ag2 0.00018 0.00067 -0.00279
Sb1 0.00368 -0.02720 -0.03650
Sb2 0.00742 -0.01352 0.00473
Sb3 0.01051 -0.00296 -0.00308
Sb4 0.00488 -0.06363 -0.09300
Sb5 -0.00311 0.00435 0.00377
Sb6 0.00032 0.00526 0.01721
Sb7 -0.00061 -0.00080 0.00739
Sb8 0.00130 -0.00291 0.00609
Sb9 -0.00033 -0.00120 0.00442
Sb10 -0.00390 0.00816 -0.00582
Sb11 0.00409 0.01037 0.00775
Sb12 -0.00041 0.00334 -0.00092
O1 -0.01983 -0.01748 -0.01126
O2 -0.00291 0.00796 0.00731
O3 -0.00158 0.00674 -0.02042
O4 -0.00425 0.00866 0.01159
O5 -0.04048 0.15092 0.17923
O6 -0.00127 0.00307 -0.00202
O7 0.01273 -0.00203 -0.00116
O8 0.00037 -0.00232 0.00106
O9 0.00699 -0.01171 0.00732
O10 -0.00255 -0.00409 -0.00250
O11 0.00265 -0.00624 -0.00545
O12 -0.00082 -0.00178 0.00410
O13 -0.00060 0.00061 -0.00153
O14 0.00022 -0.00084 -0.00574
O15 -0.00144 0.00241 -0.00388
O16 0.00076 -0.00035 -0.00172
O17 0.00148 -0.00101 -0.00152
O18 0.00173 0.00221 -0.00537
O19 -0.00085 -0.00010 -0.00234
O20 -0.00129 0.00151 -0.00670
O21 -0.00066 0.00037 -0.00030
O22 0.00094 0.00086 -0.00166
O23 -0.00102 0.00095 -0.00125
O24 0.00252 0.00302 -0.00113
O25 -0.00347 -0.00151 0.00029
O26 -0.00042 0.00028 0.00238
O27 0.00063 -0.00243 0.00182
O28 -0.00104 -0.00155 -0.00141
O29 0.00081 -0.00132 -0.00141
O30 -0.00124 -0.00575 0.00365
O31 0.00126 -0.00204 0.00047
O32 0.01544 -0.00694 -0.02883
O33 0.00177 -0.00279 -0.00161
O34 -0.00201 -0.03039 -0.00890
O35 0.00363 -0.00083 0.00293
O36 -0.00082 -0.00156 -0.00286
K1 0.00019 0.00050 0.00197
K2 -0.00052 0.00126 0.00262
K3 0.00012 0.00016 0.00168
K4 -0.00036 -0.00053 0.00156
Tl1 0.00271 -0.00657 -0.00436
Tl2 0.00109 -0.00315 -0.00389

O6 moved by 0.01500 0.00000 0.00000; energy -197997.635705
Hg1 -0.00602 0.00478 -0.00229
Hg2 0.00032 0.00072 0.00120
Hg3 0.00138 -0.00067 0.00011
Hg4 0.00061 0.00094 -0.00104
Ag1 0.00185 -0.00111 -0.00059
Ag2 -0.00193 -0.00129 -0.00065
Sb1 0.00160 0.00502 -0.01131
Sb2 0.10570 0.07239 -0.02127
Sb3 0.03132 0.01636 -0.00872
Sb4 -0.02227 0.00710 -0.01322
Sb5 -0.01029 -0.00712 -0.00239
Sb6 -0.00108 -0.00014 0.00025
Sb7 -0.00112 -0.00185 0.00244
Sb8 0.00183 -0.00522 0.00266
Sb9 0.00110 -0.00351 0.01133
Sb10 -0.00077 -0.00071 0.00191
Sb11 0.00043 0.00096 0.00055
Sb12 0.00063 0.00070 0.00177
O1 -0.00238 -0.01162 0.00761
O2 0.00360 0.00988 0.01253
O3 0.02914 -0.00393 0.00594
O4 -0.00797 -0.00412 -0.00306
O5 0.00419 -0.00195 0.00078
O6 -0.18728 -0.13818 0.05217
O7 0.03810 0.00946 -0.01668
O8 0.00076 0.00096 -0.00078
O9 0.00135 0.00246 -0.00133
O10 0.00564 0.01802 0.00289
O11 0.00381 -0.00072 0.00088
O12 -0.00045 0.00113 -0.00254
O13 -0.00060 0.00063 -0.00052
O14 0.00121 0.00114 0.00081
O15 -0.00036 0.00116 -0.00070
O16 0.00193 0.00164 0.00061
O17 -0.00025 0.00404 0.00188
O18 0.00038 0.00079 -0.00081
O19 -0.00131 0.00060 -0.00060
O20 0.00295 0.00671 -0.01950
O21 -0.00496 0.00101 -0.00183
O22 0.00127 0.00168 -0.00152
O23 -0.00139 0.00151 -0.00123
O24 0.00626 0.00552 -0.00096
O25 -0.00123 -0.00057 -0.00041
O26 -0.00075 0.00046 -0.00188
O27 0.00012 -0.00020 -0.00074
O28 -0.00175 -0.00207 -0.00140
O29 0.00113 -0.00159 -0.00274
O30 0.00141 0.00077 -0.00040
O31 -0.00086 -0.00004 -0.00002
O32 -0.00100 -0.00038 -0.00152
O33 0.00051 -0.00043 0.00010
O34 0.00264 0.00138 0.00171
O35 -0.00027 -0.00014 0.00158
O36 -0.00028 -0.00005 0.00124
K1 0.00005 0.00027 0.00058
K2 -0.00218 0.00223 0.00140
K3 0.00366 0.00560 0.00640
K4 -0.00066 0.00003 0.00032
Tl1 0.00127 0.00072 -0.00014
Tl2 0.00119 -0.00116 0.00117

O6 moved by -0.01500 0.00000 0.00000; energy -197997.635670
Hg1 0.00661 -0.00449 0.00213
Hg2 0.00089 -0.00165 -0.00250
Hg3 -0.00086 0.00049 -0.00027
Hg4 0.00057 -0.00001 -0.00029
Ag1 -0.00137 0.00133 -0.00055
Ag2 0.00240 0.00111 -0.00048
Sb1 -0.00359 -0.00705 0.01017
Sb2 -0.11786 -0.07652 0.02338
Sb3 -0.03196 -0.01559 0.01110
Sb4 0.02155 -0.00804 0.01587
Sb5 0.00448 0.00378 0.00180
Sb6 0.00034 0.00087 0.00175
Sb7 0.00211 0.00499 0.00183
Sb8 -0.00081 0.00217 0.00163
Sb9 -0.00186 0.00283 -0.00942
Sb10 -0.00103 0.00262 -0.00307
Sb11 0.00067 -0.00044 0.00033
Sb12 0.00050 -0.00123 -0.00092
O1 0.00277 0.01145 -0.01008
O2 -0.00357 -0.01028 -0.01216
O3 -0.02901 0.00449 -0.00496
O4 0.00668 0.00440 0.00447
O5 -0.00325 0.00225 -0.00183
O6 0.19399 0.14460 -0.05521
O7 -0.03748 -0.00902 0.01367
O8 -0.00078 -0.00075 0.00143
O9 -0.00262 -0.00265 0.00242
O10 -0.00475 -0.01848 -0.00181
O11 -0.00367 0.00180 -0.00106
O12 0.00129 -0.00147 0.00160
O13 -0.00097 -0.00013 -0.00080
O14 -0.00111 -0.00064 -0.00268
O15 0.00043 -0.00042 -0.00043
O16 0.00007 -0.00006 -0.00042
O17 0.00255 -0.00349 -0.00153
O18 -0.00049 -0.00079 -0.00026
O19 -0.00026 -0.00113 -0.00074
O20 -0.00288 -0.00728 0.01815
O21 0.00709 -0.00269 0.00205
O22 -0.00123 -0.00246 0.00038
O23 0.00131 -0.00155 0.00016
O24 -0.00395 -0.00610 0.00130
O25 -0.00092 0.00036 0.00098
O26 -0.00068 -0.00044 0.00110
O27 0.00087 -0.00128 0.00101
O28 0.00151 0.00144 0.00133
O29 -0.00135 0.00163 0.00265
O30 0.00064 -0.00048 0.00137
O31 -0.00129 0.00024 0.00061
O32 -0.00042 0.00035 0.00075
O33 -0.00079 0.00110 -0.00019
O34 -0.00163 0.00007 -0.00147
O35 0.00232 -0.00014 -0.00062
O36 0.00009 0.00003 -0.00137
K1 -0.00040 0.00021 0.00044
K2 0.00196 -0.00203 -0.00205
K3 -0.00398 -0.00579 -0.00693
K4 0.00032 -0.00051 0.00069
Tl1 0.00131 0.00096 -0.00056
Tl2 0.00143 -0.00050 -0.00188

O6 moved by 0.00000 0.01500 0.00000; energy -197997.635177
Hg1 0.00660 0.00049 -0.00138
Hg2 0.00011 0.00197 -0.00192
Hg3 0.00157 -0.00496 -0.00192
Hg4 0.00056 -0.00254 0.00094
Ag1 0.00224 -0.00375 -0.00251
Ag2 -0.00114 -0.00366 -0.00099
Sb1 0.00236 0.01349 -0.01323
Sb2 0.06733 0.09204 -0.02411
Sb3 0.01675 0.08881 -0.06248
Sb4 0.00424 0.01018 -0.00230
Sb5 -0.01435 -0.01751 -0.00607
Sb6 -0.00085 -0.00118 -0.00125
Sb7 -0.00026 -0.00387 0.00342
Sb8 0.00477 -0.01563 0.01317
Sb9 -0.00009 -0.00237 0.01184
Sb10 -0.00107 -0.00474 0.00424
Sb11 0.00111 -0.00112 -0.00099
Sb12 -0.00020 -0.00076 0.00057
O1 -0.02032 0.01054 -0.01476
O2 0.01145 0.01036 0.01951
O3 0.00592 -0.01331 0.00664
O4 -0.00471 -0.01157 -0.00397
O5 0.00251 -0.00618 -0.00237
O6 -0.13907 -0.25824 0.12604
O7 0.02009 -0.00086 -0.00772
O8 0.00147 0.00472 -0.00216
O9 -0.00291 0.00328 -0.00348
O10 0.01960 0.03313 0.00347
O11 0.00135 0.00155 0.00163
O12 0.00205 0.00394 -0.00686
O13 -0.00321 0.00258 -0.00204
O14 0.00125 0.00248 0.00373
O15 -0.00069 0.00208 -0.00126
O16 0.00199 0.00399 0.00148
O17 -0.00251 0.01110 0.00446
O18 0.00073 0.00180 -0.00132
O19 0.00155 0.00362 -0.00114
O20 0.00581 -0.00069 -0.01786
O21 -0.00381 0.03622 -0.01900
O22 0.00069 0.00096 -0.00227
O23 -0.00027 0.00014 -0.00441
O24 0.00556 0.00306 -0.00109
O25 -0.00096 0.00061 0.00138
O26 -0.00063 0.00080 -0.00403
O27 -0.00001 0.00123 -0.00135
O28 -0.00173 -0.00218 -0.00125
O29 0.00128 -0.00170 -0.00260
O30 0.00167 0.00227 -0.00094
O31 -0.00099 0.00062 -0.00019
O32 -0.00103 -0.00133 -0.00186
O33 0.00085 -0.00074 0.00137
O34 0.00091 0.00190 0.00435
O35 0.00064 -0.00015 0.00273
O36 -0.00085 -0.00047 0.00234
K1 0.00003 -0.00002 0.00018
K2 0.00022 0.00142 -0.00217
K3 0.00444 0.00741 0.00648
K4 -0.00023 0.00041 0.00115
Tl1 0.00132 0.00103 0.00211
Tl2 0.00088 -0.00069 0.00204

O6 moved by 0.00000 -0.01500 0.00000; energy -197997.635193
Hg1 -0.00603 -0.00042 0.00123
Hg2 0.00109 -0.00289 0.00059
Hg3 -0.00100 0.00474 0.00176
Hg4 0.00062 0.00343 -0.00224
Ag1 -0.00177 0.00396 0.00140
Ag2 0.00163 0.00345 -0.00015
Sb1 -0.00427 -0.01549 0.01206
Sb2 -0.08009 -0.09320 0.02575
Sb3 -0.01531 -0.08318 0.05830
Sb4 -0.00476 -0.01064 0.00465
Sb5 0.00829 0.01406 0.00542
Sb6 0.00010 0.00192 0.00320
Sb7 0.00127 0.00693 0.00085
Sb8 -0.00381 0.01258 -0.00903
Sb9 -0.00064 0.00160 -0.00978
Sb10 -0.00074 0.00663 -0.00535
Sb11 0.00000 0.00163 0.00188
Sb12 0.00132 0.00024 0.00031
O1 0.01998 -0.01058 0.01201
O2 -0.01171 -0.01077 -0.01924
O3 -0.00462 0.01380 -0.00554
O4 0.00340 0.01170 0.00528
O5 -0.00162 0.00646 0.00138
O6 0.14374 0.25710 -0.12223
O7 -0.01988 0.00086 0.00523
O8 -0.00144 -0.00444 0.00273
O9 0.00157 -0.00350 0.00457
O10 -0.01808 -0.03261 -0.00228
O11 -0.00117 -0.00058 -0.00183
O12 -0.00120 -0.00430 0.00591
O13 0.00170 -0.00204 0.00071
O14 -0.00111 -0.00199 -0.00550
O15 0.00075 -0.00133 0.00014
O16 0.00001 -0.00239 -0.00129
O17 0.00480 -0.01051 -0.00409
O18 -0.00083 -0.00179 0.00026
O19 -0.00321 -0.00417 -0.00017
O20 -0.00569 0.00037 0.01602
O21 0.00594 -0.03896 0.01973
O22 -0.00061 -0.00168 0.00113
O23 0.00015 -0.00010 0.00338
O24 -0.00321 -0.00356 0.00141
O25 -0.00119 -0.00082 -0.00080
O26 -0.00080 -0.00076 0.00323
O27 0.00100 -0.00268 0.00159
O28 0.00146 0.00153 0.00115
O29 -0.00147 0.00171 0.00247
O30 0.00039 -0.00197 0.00189
O31 -0.00115 -0.00041 0.00077
O32 -0.00039 0.00129 0.00109
O33 -0.00111 0.00138 -0.00145
O34 0.00007 -0.00044 -0.00411
O35 0.00143 -0.00013 -0.00176
O36 0.00065 0.00043 -0.00247
K1 -0.00037 0.00051 0.00083
K2 -0.00045 -0.00117 0.00155
K3 -0.00456 -0.00762 -0.00691
K4 -0.00011 -0.00090 -0.00012
Tl1 0.00126 0.00067 -0.00280
Tl2 0.00172 -0.00096 -0.00274

O6 moved by 0.00431 0.00612 0.01300; energy -197997.636087
Hg1 -0.00151 0.00232 0.00273
Hg2 0.00165 -0.00171 -0.00084
Hg3 0.00134 -0.00076 0.00106
Hg4 0.00058 0.00118 -0.00116
Ag1 0.00178 -0.00183 0.00016
Ag2 -0.00143 -0.00220 -0.00014
Sb1 -0.00858 -0.00538 -0.01472
Sb2 0.04636 0.04469 0.01658
Sb3 0.00337 -0.02042 0.06080
Sb4 -0.00660 0.00349 0.00264
Sb5 -0.00908 -0.00702 0.00088
Sb6 -0.00150 -0.00301 -0.00403
Sb7 0.00031 0.00174 0.00390
Sb8 0.00070 -0.00113 0.00243
Sb9 -0.00001 0.00436 -0.00747
Sb10 -0.00073 0.00244 -0.00026
Sb11 0.00040 -0.00211 -0.00560
Sb12 0.00095 -0.00295 -0.00412
O1 0.00215 -0.00772 -0.00175
O2 0.01169 0.01626 0.00757
O3 0.00607 -0.00143 -0.00468
O4 -0.00277 -0.00325 0.02423
O5 0.00321 -0.00162 0.00010
O6 -0.06634 -0.03949 -0.11835
O7 0.00192 -0.00209 -0.00627
O8 0.00078 0.00121 -0.00191
O9 0.00023 -0.00098 0.00068
O10 0.00780 0.01613 -0.00308
O11 0.00251 -0.00093 -0.00213
O12 -0.00098 -0.00264 0.00014
O13 -0.00016 0.00005 -0.00144
O14 0.00167 0.00319 -0.00012
O15 0.00014 0.00059 0.00037
O16 0.00177 0.00145 -0.00047
O17 0.00033 0.00237 0.00051
O18 0.00009 0.00011 0.00034
O19 -0.00134 -0.00022 -0.00103
O20 -0.01002 -0.00924 0.01490
O21 0.00034 -0.00423 -0.00431
O22 -0.00121 -0.00296 -0.00021
O23 0.00092 -0.00208 -0.00007
O24 0.00196 0.00132 -0.00292
O25 -0.00138 0.00091 0.00184
O26 -0.00088 -0.00148 0.00135
O27 0.00041 -0.00051 0.00075
O28 -0.00037 -0.00038 0.00366
O29 -0.00120 0.00135 0.00267
O30 0.00105 0.00036 0.00116
O31 -0.00076 0.00056 0.00168
O32 0.00044 0.00093 0.00414
O33 0.00008 0.00080 0.00159
O34 0.00235 0.00265 0.00366
O35 -0.00077 0.00277 0.00325
O36 0.00033 0.00197 0.00377
K1 0.00022 -0.00056 -0.00025
K2 0.00109 -0.00080 -0.00039
K3 0.00755 0.01160 0.02368
K4 -0.00081 0.00084 -0.00070
Tl1 0.00081 0.00205 -0.00183
Tl2 0.00305 0.00146 -0.00291

O6 moved by -0.00431 -0.00612 -0.01300; energy -197997.636113
Hg1 0.00207 -0.00212 -0.00288
Hg2 -0.00047 0.00079 -0.00049
Hg3 -0.00080 0.00056 -0.00122
Hg4 0.00061 -0.00026 -0.00017
Ag1 -0.00131 0.00205 -0.00130
Ag2 0.00193 0.00200 -0.00101
Sb1 0.00682 0.00352 0.01364
Sb2 -0.05235 -0.04136 -0.01615
Sb3 -0.00342 0.02183 -0.05791
Sb4 0.00600 -0.00412 -0.00025
Sb5 0.00316 0.00363 -0.00146
Sb6 0.00073 0.00370 0.00602
Sb7 0.00068 0.00135 0.00041
Sb8 0.00031 -0.00200 0.00192
Sb9 -0.00073 -0.00508 0.00952
Sb10 -0.00109 -0.00054 -0.00091
Sb11 0.00073 0.00263 0.00642
Sb12 0.00016 0.00244 0.00497
O1 -0.00202 0.00750 -0.00064
O2 -0.01201 -0.01696 -0.00706
O3 -0.00491 0.00190 0.00581
O4 0.00158 0.00359 -0.02376
O5 -0.00236 0.00194 -0.00107
O6 0.06550 0.03693 0.11506
O7 -0.00187 0.00224 0.00381
O8 -0.00078 -0.00097 0.00255
O9 -0.00152 0.00075 0.00045
O10 -0.00668 -0.01640 0.00414
O11 -0.00235 0.00192 0.00192
O12 0.00184 0.00232 -0.00109
O13 -0.00142 0.00047 0.00010
O14 -0.00153 -0.00264 -0.00175
O15 -0.00008 0.00018 -0.00152
O16 0.00023 0.00015 0.00065
O17 0.00195 -0.00177 -0.00014
O18 -0.00018 -0.00009 -0.00142
O19 -0.00023 -0.00029 -0.00032
O20 0.01003 0.00869 -0.01660
O21 0.00167 0.00269 0.00445
O22 0.00126 0.00220 -0.00094
O23 -0.00102 0.00206 -0.00102
O24 0.00036 -0.00186 0.00327
O25 -0.00076 -0.00112 -0.00125
O26 -0.00055 0.00152 -0.00213
O27 0.00059 -0.00095 -0.00048
O28 0.00009 -0.00029 -0.00372
O29 0.00100 -0.00133 -0.00279
O30 0.00101 -0.00007 -0.00018
O31 -0.00138 -0.00036 -0.00108
O32 -0.00187 -0.00096 -0.00494
O33 -0.00034 -0.00015 -0.00168
O34 -0.00137 -0.00119 -0.00340
O35 0.00284 -0.00307 -0.00228
O36 -0.00053 -0.00196 -0.00384
K1 -0.00056 0.00103 0.00126
K2 -0.00132 0.00104 -0.00021
K3 -0.00711 -0.01087 -0.02239
K4 0.00046 -0.00131 0.00171
Tl1 0.00178 -0.00038 0.00114
Tl2 -0.00047 -0.00315 0.00224

O13 moved by 0.01500 0.00000 0.00000; energy -197997.634221
Hg1 0.01355 0.00010 -0.00015
Hg2 0.00006 -0.00028 -0.00080
Hg3 -0.00732 -0.00015 -0.00014
Hg4 0.00087 0.00059 -0.00061
Ag1 0.00046 -0.00025 -0.00352
Ag2 0.00040 0.00026 0.00237
Sb1 -0.00039 -0.00106 -0.00022
Sb2 -0.03053 0.00108 0.00009
Sb3 -0.00011 0.00032 -0.00171
Sb4 -0.00051 -0.00053 0.00414
Sb5 0.01818 -0.00203 -0.00061
Sb6 0.02012 0.00010 0.00077
Sb7 0.11666 -0.03829 0.00983
Sb8 0.10631 0.03189 -0.00444
Sb9 -0.02561 -0.00070 0.00118
Sb10 -0.00084 0.00076 -0.00086
Sb11 0.00044 0.00026 0.00276
Sb12 0.00061 -0.00031 -0.00189
O1 0.00150 -0.00003 -0.00135
O2 0.00332 -0.00008 -0.00006
O3 0.00062 0.00273 -0.00143
O4 -0.00090 0.00037 0.00073
O5 0.00063 0.00002 -0.00074
O6 0.00028 -0.00294 0.00172
O7 -0.00146 0.00016 -0.00114
O8 -0.00193 0.00014 0.00043
O9 -0.00036 -0.00001 0.00050
O10 0.00013 0.00225 0.00229
O11 -0.00045 -0.00187 -0.00168
O12 0.00030 -0.00005 -0.00033
O13 -0.38548 0.00535 0.00058
O14 -0.00342 0.00023 -0.00091
O15 -0.00370 0.01511 -0.00973
O16 0.00174 -0.01839 -0.01256
O17 0.00232 0.01994 0.01299
O18 -0.00360 -0.01445 0.00852
O19 0.01774 -0.00016 -0.00066
O20 0.00484 -0.00022 -0.00080
O21 0.04332 -0.01870 0.02308
O22 0.03113 0.01453 0.01641
O23 0.03149 -0.01510 -0.01785
O24 0.04594 0.01891 -0.02493
O25 0.00013 -0.00015 0.00029
O26 0.00236 0.00038 -0.00030
O27 0.00075 -0.00083 0.00024
O28 0.00002 -0.00236 -0.00151
O29 0.00000 0.00190 0.00131
O30 0.00136 0.00030 0.00043
O31 -0.00227 0.00010 0.00035
O32 -0.00270 0.00023 -0.00053
O33 -0.00059 -0.00164 0.00123
O34 0.00023 0.00080 0.00015
O35 0.00078 -0.00020 0.00044
O36 -0.00045 0.00184 -0.00123
K1 -0.00281 0.00021 0.00057
K2 -0.00034 0.00003 -0.00038
K3 0.00009 0.00043 -0.00024
K4 0.00433 -0.00023 0.00054
Tl1 0.00204 0.00058 0.00165
Tl2 0.00070 -0.00091 -0.00226

O13 moved by -0.01500 0.00000 0.00000; energy -197997.634243
Hg1 -0.01301 0.00020 -0.00013
Hg2 0.00113 -0.00062 -0.00065
Hg3 0.00786 -0.00005 -0.00001
Hg4 0.00032 0.00031 -0.00070
Ag1 0.00001 0.00047 0.00240
Ag2 0.00008 -0.00045 -0.00349
Sb1 -0.00142 -0.00079 -0.00087
Sb2 0.02462 0.00217 -0.00066
Sb3 -0.00048 0.00033 0.00418
Sb4 -0.00002 -0.00012 -0.00167
Sb5 -0.02410 -0.00142 -0.00003
Sb6 -0.02087 0.00062 0.00124
Sb7 -0.10280 0.03531 -0.00438
Sb8 -0.11848 -0.04097 0.00991
Sb9 0.02486 -0.00022 0.00075
Sb10 -0.00098 0.00107 -0.00033
Sb11 0.00065 0.00021 -0.00193
Sb12 0.00053 -0.00024 0.00272
O1 -0.00142 -0.00018 -0.00115
O2 -0.00333 -0.00014 0.00049
O3 0.00042 -0.00224 0.00247
O4 -0.00039 -0.00018 0.00036
O5 0.00022 0.00026 -0.00026
O6 -0.00009 0.00197 -0.00194
O7 0.00154 0.00001 -0.00136
O8 0.00193 0.00011 0.00019
O9 -0.00094 -0.00021 0.00061
O10 0.00096 -0.00270 -0.00122
O11 0.00059 0.00289 0.00149
O12 0.00057 -0.00024 -0.00066
O13 0.38417 0.00673 -0.00321
O14 0.00355 0.00028 -0.00094
O15 0.00387 -0.01453 0.00873
O16 0.00012 0.01978 0.01258
O17 0.00011 -0.01957 -0.01280
O18 0.00339 0.01429 -0.00946
O19 -0.01932 -0.00035 -0.00071
O20 -0.00471 -0.00021 -0.00103
O21 -0.04212 0.01755 -0.02370
O22 -0.03054 -0.01503 -0.01701
O23 -0.03215 0.01537 0.01733
O24 -0.04279 -0.01902 0.02443
O25 -0.00228 -0.00004 0.00032
O26 -0.00379 -0.00032 -0.00033
O27 0.00023 -0.00061 0.00003
O28 -0.00025 0.00177 0.00146
O29 -0.00024 -0.00183 -0.00140
O30 0.00072 0.00001 0.00055
O31 0.00013 0.00011 0.00022
O32 0.00126 -0.00029 -0.00025
O33 0.00033 0.00229 -0.00131
O34 0.00072 0.00065 0.00012
O35 0.00132 -0.00011 0.00054
O36 0.00026 -0.00187 0.00112
K1 0.00247 0.00028 0.00044
K2 0.00013 0.00020 -0.00025
K3 -0.00033 -0.00065 -0.00039
K4 -0.00468 -0.00044 0.00032
Tl1 0.00054 0.00111 -0.00235
Tl2 0.00189 -0.00073 0.00155

O13 moved by 0.00000 0.01500 0.00000; energy -197997.636085
Hg1 0.00004 0.00151 0.00311
Hg2 0.00060 -0.00103 0.00483
Hg3 0.00015 -0.00031 -0.00225
Hg4 0.00063 0.00086 -0.00223
Ag1 -0.00078 0.00242 -0.00080
Ag2 0.00126 0.00222 -0.00100
Sb1 -0.00112 -0.00351 0.00375
Sb2 -0.00297 -0.00577 0.00281
Sb3 -0.00071 -0.00413 0.00128
Sb4 0.00023 -0.00504 0.00117
Sb5 -0.00311 -0.01368 -0.00763
Sb6 -0.00020 -0.01425 0.00910
Sb7 -0.03917 0.05963 -0.00697
Sb8 0.04026 0.05586 -0.00721
Sb9 -0.00041 -0.00221 -0.00222
Sb10 -0.00084 0.00049 -0.00384
Sb11 0.00030 -0.00147 0.00135
Sb12 0.00083 -0.00213 0.00128
O1 0.00013 0.00132 -0.00145
O2 0.00004 0.00032 -0.00300
O3 0.00034 0.00255 -0.00099
O4 -0.00084 0.00104 -0.00059
O5 0.00094 0.00101 -0.00147
O6 0.00044 0.00179 -0.00155
O7 -0.00008 0.00215 -0.00093
O8 -0.00001 0.00020 0.00401
O9 -0.00053 0.00045 0.00104
O10 0.00147 0.00366 0.00256
O11 -0.00079 0.00441 0.00199
O12 0.00032 0.00024 -0.00011
O13 -0.00155 -0.13800 -0.00660
O14 0.00010 0.00396 -0.00045
O15 0.00846 0.00924 -0.00928
O16 -0.01267 0.01218 0.01221
O17 0.01519 0.01187 0.01243
O18 -0.00845 0.00840 -0.00873
O19 -0.00089 -0.00293 -0.00026
O20 0.00006 0.00107 0.00020
O21 -0.01318 -0.00355 -0.00618
O22 0.00650 -0.00357 0.00446
O23 -0.00739 -0.00267 0.00522
O24 0.01562 -0.00330 -0.00619
O25 -0.00106 0.00011 -0.00074
O26 -0.00075 -0.00013 0.00238
O27 0.00011 -0.00164 0.00162
O28 -0.00047 0.00149 0.00142
O29 0.00044 0.00195 0.00141
O30 0.00142 -0.00073 0.00189
O31 -0.00115 0.00118 0.00214
O32 -0.00071 0.00069 -0.00558
O33 -0.00101 0.00425 -0.00251
O34 0.00177 0.00024 -0.00202
O35 -0.00022 -0.00057 -0.00160
O36 0.00079 0.00391 -0.00240
K1 -0.00025 -0.00105 0.00133
K2 0.00004 -0.00214 -0.00028
K3 0.00008 -0.00302 -0.00020
K4 0.00006 0.01121 0.01092
Tl1 0.00100 0.00257 0.00047
Tl2 0.00165 0.00040 0.00089

O13 moved by 0.00000 -0.01500 0.00000; energy -197997.636081
Hg1 0.00049 -0.00119 -0.00335
Hg2 0.00059 0.00010 -0.00612
Hg3 0.00038 0.00010 0.00208
Hg4 0.00056 0.00005 0.00091
Ag1 0.00126 -0.00221 -0.00035
Ag2 -0.00079 -0.00243 -0.00014
Sb1 -0.00070 0.00164 -0.00490
Sb2 -0.00294 0.00928 -0.00348
Sb3 0.00015 0.00477 0.00118
Sb4 -0.00079 0.00437 0.00129
Sb5 -0.00281 0.01026 0.00702
Sb6 -0.00055 0.01500 -0.00712
Sb7 0.04191 -0.05621 0.01135
Sb8 -0.04089 -0.05857 0.01158
Sb9 -0.00035 0.00162 0.00426
Sb10 -0.00098 0.00140 0.00271
Sb11 0.00082 0.00199 -0.00047
Sb12 0.00028 0.00161 -0.00039
O1 -0.00005 -0.00153 -0.00104
O2 -0.00005 -0.00055 0.00365
O3 0.00078 -0.00211 0.00205
O4 -0.00047 -0.00083 0.00168
O5 -0.00006 -0.00071 0.00047
O6 -0.00031 -0.00283 0.00136
O7 0.00015 -0.00195 -0.00156
O8 0.00000 0.00004 -0.00336
O9 -0.00078 -0.00066 0.00004
O10 -0.00038 -0.00410 -0.00149
O11 0.00093 -0.00338 -0.00217
O12 0.00055 -0.00052 -0.00090
O13 -0.00015 0.13782 0.00444
O14 0.00002 -0.00343 -0.00140
O15 -0.00861 -0.00858 0.00832
O16 0.01500 -0.01073 -0.01225
O17 -0.01323 -0.01141 -0.01229
O18 0.00856 -0.00847 0.00783
O19 -0.00069 0.00246 -0.00104
O20 0.00007 -0.00161 -0.00202
O21 0.01517 0.00182 0.00638
O22 -0.00650 0.00275 -0.00558
O23 0.00736 0.00258 -0.00626
O24 -0.01332 0.00258 0.00657
O25 -0.00108 -0.00032 0.00131
O26 -0.00068 0.00016 -0.00321
O27 0.00090 0.00017 -0.00137
O28 0.00019 -0.00216 -0.00152
O29 -0.00062 -0.00195 -0.00154
O30 0.00063 0.00102 -0.00092
O31 -0.00100 -0.00095 -0.00156
O32 -0.00072 -0.00073 0.00477
O33 0.00075 -0.00360 0.00242
O34 -0.00077 0.00122 0.00227
O35 0.00227 0.00027 0.00257
O36 -0.00099 -0.00393 0.00228
K1 -0.00009 0.00153 -0.00031
K2 -0.00027 0.00237 -0.00035
K3 -0.00029 0.00277 -0.00043
K4 -0.00038 -0.01111 -0.00916
Tl1 0.00159 -0.00089 -0.00114
Tl2 0.00094 -0.00209 -0.00156

O13 moved by 0.00431 0.00612 0.01300; energy -197997.636156
Hg1 0.00416 0.00368 0.01348
Hg2 0.00047 -0.00049 -0.00614
Hg3 -0.00198 -0.00042 -0.00091
Hg4 0.00064 0.00017 -0.00270
Ag1 0.00064 0.00034 -0.00241
Ag2 -0.00002 0.00031 -0.00079
Sb1 -0.00081 0.00144 -0.00346
Sb2 -0.01080 0.00831 0.00261
Sb3 -0.00132 0.00023 -0.00136
Sb4 0.00072 -0.00022 0.00001
Sb5 0.00309 -0.01116 -0.00109
Sb6 0.00535 0.00589 0.00122
Sb7 0.00829 0.01134 0.02877
Sb8 0.05511 0.02854 0.02498
Sb9 -0.00780 -0.01125 -0.00037
Sb10 -0.00058 -0.00156 -0.00606
Sb11 0.00124 -0.00254 -0.00400
Sb12 -0.00009 -0.00315 -0.00543
O1 0.00054 0.00018 -0.00079
O2 0.00093 -0.00095 0.00149
O3 0.00029 0.00067 -0.00083
O4 -0.00054 -0.00055 0.00188
O5 -0.00030 -0.00122 0.00102
O6 0.00040 -0.00146 -0.00042
O7 -0.00036 -0.00156 -0.00086
O8 -0.00058 0.00091 0.00293
O9 -0.00101 0.00003 0.00294
O10 0.00076 0.00253 0.00164
O11 -0.00037 0.00185 0.00013
O12 -0.00006 -0.00018 0.00142
O13 -0.10891 -0.06163 -0.08202
O14 -0.00093 0.00086 -0.00508
O15 -0.00389 -0.00314 -0.00310
O16 -0.01076 0.00864 0.00199
O17 0.01364 0.01936 0.00939
O18 0.00185 -0.01145 0.00201
O19 0.00451 -0.00164 -0.00443
O20 0.00138 0.00039 -0.00666
O21 0.02308 -0.01012 0.00511
O22 0.02425 0.00771 0.00863
O23 -0.00645 -0.00009 -0.00069
O24 0.00300 0.00070 -0.00853
O25 -0.00072 0.00080 0.00221
O26 -0.00001 0.00078 0.00573
O27 0.00011 -0.00047 0.00231
O28 -0.00086 0.00170 0.00136
O29 0.00096 0.00323 0.00217
O30 0.00157 0.00056 0.00257
O31 -0.00150 0.00171 0.00394
O32 -0.00121 -0.00093 0.00192
O33 -0.00031 -0.00066 0.00107
O34 -0.00075 0.00138 0.00230
O35 0.00209 0.00043 0.00265
O36 -0.00015 0.00012 0.00037
K1 -0.00090 0.00053 0.00075
K2 -0.00030 -0.00082 0.00076
K3 0.00026 -0.00130 0.00106
K4 0.00134 0.01124 0.01256
Tl1 0.00217 0.00206 -0.00392
Tl2 0.00141 0.00034 -0.00330

O13 moved by -0.00431 -0.00612 -0.01300; energy -197997.636179
Hg1 -0.00363 -0.00311 -0.01428
Hg2 0.00072 -0.00040 0.00482
Hg3 0.00257 0.00020 0.00074
Hg4 0.00054 0.00074 0.00138
Ag1 -0.00018 -0.00013 0.00126
Ag2 0.00052 -0.00052 -0.00039
Sb1 -0.00101 -0.00331 0.00234
Sb2 0.00496 -0.00486 -0.00325
Sb3 0.00076 0.00042 0.00382
Sb4 -0.00128 -0.00044 0.00243
Sb5 -0.00912 0.00773 0.00043
Sb6 -0.00606 -0.00529 0.00084
Sb7 -0.00762 -0.00800 -0.02473
Sb8 -0.05556 -0.03172 -0.01993
Sb9 0.00698 0.01056 0.00240
Sb10 -0.00124 0.00344 0.00491
Sb11 -0.00011 0.00302 0.00488
Sb12 0.00120 0.00260 0.00630
O1 -0.00047 -0.00039 -0.00170
O2 -0.00095 0.00071 -0.00086
O3 0.00080 -0.00023 0.00191
O4 -0.00077 0.00076 -0.00079
O5 0.00118 0.00151 -0.00202
O6 -0.00025 0.00045 0.00022
O7 0.00043 0.00177 -0.00163
O8 0.00059 -0.00066 -0.00227
O9 -0.00031 -0.00024 -0.00184
O10 0.00034 -0.00300 -0.00058
O11 0.00051 -0.00080 -0.00030
O12 0.00094 -0.00010 -0.00242
O13 0.10937 0.06087 0.08011
O14 0.00106 -0.00033 0.00326
O15 0.00401 0.00398 0.00189
O16 0.01291 -0.00711 -0.00178
O17 -0.01171 -0.01932 -0.00926
O18 -0.00198 0.01142 -0.00312
O19 -0.00611 0.00118 0.00312
O20 -0.00125 -0.00090 0.00481
O21 -0.02154 0.00873 -0.00507
O22 -0.02369 -0.00832 -0.00950
O23 0.00643 0.00005 -0.00041
O24 -0.00088 -0.00137 0.00892
O25 -0.00142 -0.00100 -0.00163
O26 -0.00141 -0.00075 -0.00651
O27 0.00088 -0.00099 -0.00204
O28 0.00058 -0.00234 -0.00145
O29 -0.00114 -0.00320 -0.00227
O30 0.00049 -0.00027 -0.00160
O31 -0.00065 -0.00148 -0.00333
O32 -0.00023 0.00089 -0.00277
O33 0.00004 0.00134 -0.00118
O34 0.00175 0.00008 -0.00205
O35 -0.00003 -0.00072 -0.00168
O36 -0.00004 -0.00011 -0.00051
K1 0.00056 -0.00006 0.00027
K2 0.00007 0.00104 -0.00139
K3 -0.00048 0.00106 -0.00168
K4 -0.00169 -0.01069 -0.01068
Tl1 0.00043 -0.00036 0.00322
Tl2 0.00118 -0.00201 0.00263

O14 moved by 0.01500 0.00000 0.00000; energy -197997.636522
Hg1 0.00123 0.00008 -0.00014
Hg2 0.00024 -0.00039 -0.00070
Hg3 -0.00503 -0.00008 -0.00012
Hg4 0.00061 0.00052 -0.00064
Ag1 -0.00006 0.00046 -0.00172
Ag2 -0.00008 -0.00045 0.00064
Sb1 0.00014 -0.00093 -0.00049
Sb2 -0.00647 0.00190 0.00006
Sb3 -0.00127 -0.00405 -0.00364
Sb4 -0.00131 0.00367 0.00603
Sb5 0.02251 -0.00340 0.00210
Sb6 0.02606 -0.00098 -0.00060
Sb7 -0.00222 -0.00783 0.00335
Sb8 -0.00245 0.00785 0.00136
Sb9 -0.00431 -0.00018 0.00075
Sb10 -0.00009 0.00087 -0.00069
Sb11 -0.00090 -0.00367 0.00520
Sb12 -0.00041 0.00374 -0.00455
O1 0.00362 0.00002 -0.00131
O2 0.00027 -0.00013 0.00031
O3 0.00129 -0.00108 -0.00045
O4 -0.00076 0.00026 0.00073
O5 0.00052 0.00005 -0.00067
O6 0.00123 0.00066 0.00081
O7 -0.00251 0.00017 -0.00116
O8 -0.00122 0.00004 0.00052
O9 -0.00077 0.00032 -0.00104
O10 0.00360 0.00539 0.01554
O11 0.00303 -0.00528 -0.01541
O12 0.00000 -0.00036 0.00111
O13 -0.00427 0.00029 -0.00068
O14 -0.07953 -0.00347 -0.00198
O15 0.00233 -0.01133 -0.00804
O16 0.00547 0.01380 -0.00947
O17 0.00590 -0.01224 0.00910
O18 0.00322 0.01327 0.00770
O19 0.00399 -0.00026 -0.00073
O20 0.00296 -0.00125 -0.00091
O21 0.00196 -0.00231 0.00017
O22 0.00123 0.00129 -0.00046
O23 0.00125 -0.00173 -0.00062
O24 0.00193 0.00106 0.00011
O25 0.00228 -0.00015 0.00035
O26 -0.00044 0.00015 -0.00038
O27 0.00058 -0.00085 0.00028
O28 0.00120 0.00101 -0.00073
O29 0.00089 -0.00149 0.00072
O30 0.00118 0.00025 0.00039
O31 -0.00341 0.00012 0.00028
O32 -0.00195 -0.00004 -0.00052
O33 0.00322 -0.00600 0.01572
O34 0.00033 0.00023 -0.00165
O35 0.00076 0.00031 0.00224
O36 0.00292 0.00642 -0.01572
K1 -0.00556 0.00019 0.00064
K2 0.00691 -0.00252 -0.00052
K3 0.00706 0.00854 -0.00027
K4 0.00072 -0.00031 0.00060
Tl1 0.00141 0.00115 0.00053
Tl2 0.00098 -0.00140 -0.00131

O14 moved by -0.01500 0.00000 0.00000; energy -197997.636522
Hg1 -0.00069 0.00013 -0.00004
Hg2 0.00095 -0.00052 -0.00060
Hg3 0.00556 -0.00014 -0.00005
Hg4 0.00058 0.00039 -0.00067
Ag1 0.00054 -0.00025 0.00058
Ag2 0.00056 0.00024 -0.00178
Sb1 -0.00195 -0.00094 -0.00064
Sb2 0.00056 0.00154 -0.00068
Sb3 0.00071 0.00468 0.00609
Sb4 0.00076 -0.00436 -0.00359
Sb5 -0.02836 -0.00053 -0.00185
Sb6 -0.02676 0.00120 0.00172
Sb7 0.00324 0.01097 0.00094
Sb8 0.00341 -0.01091 0.00292
Sb9 0.00356 -0.00052 0.00124
Sb10 -0.00173 0.00099 -0.00047
Sb11 0.00201 0.00416 -0.00432
Sb12 0.00153 -0.00428 0.00542
O1 -0.00354 -0.00022 -0.00119
O2 -0.00027 -0.00011 0.00033
O3 -0.00020 0.00152 0.00151
O4 -0.00055 -0.00006 0.00036
O5 0.00036 0.00024 -0.00033
O6 -0.00109 -0.00169 -0.00101
O7 0.00258 0.00003 -0.00132
O8 0.00122 0.00018 0.00019
O9 -0.00054 -0.00053 0.00213
O10 -0.00259 -0.00591 -0.01464
O11 -0.00281 0.00623 0.01508
O12 0.00087 0.00009 -0.00212
O13 0.00270 0.00022 -0.00066
O14 0.07921 0.00585 0.00020
O15 -0.00227 0.01223 0.00699
O16 -0.00347 -0.01205 0.00958
O17 -0.00362 0.01299 -0.00883
O18 -0.00332 -0.01309 -0.00869
O19 -0.00557 -0.00026 -0.00060
O20 -0.00282 0.00070 -0.00093
O21 0.00005 0.00070 0.00003
O22 -0.00117 -0.00205 -0.00068
O23 -0.00134 0.00170 -0.00046
O24 0.00035 -0.00166 0.00026
O25 -0.00442 -0.00005 0.00024
O26 -0.00099 -0.00011 -0.00041
O27 0.00042 -0.00061 -0.00002
O28 -0.00146 -0.00167 0.00065
O29 -0.00109 0.00149 -0.00084
O30 0.00087 0.00005 0.00058
O31 0.00127 0.00008 0.00031
O32 0.00052 -0.00003 -0.00036
O33 -0.00341 0.00656 -0.01565
O34 0.00067 0.00123 0.00191
O35 0.00130 -0.00060 -0.00127
O36 -0.00317 -0.00654 0.01577
K1 0.00523 0.00027 0.00034
K2 -0.00660 0.00226 -0.00013
K3 -0.00751 -0.00929 -0.00037
K4 -0.00106 -0.00016 0.00042
Tl1 0.00118 0.00054 -0.00121
Tl2 0.00161 -0.00028 0.00063

O14 moved by 0.00000 0.01500 0.00000; energy -197997.635986
Hg1 0.00031 -0.00216 0.00119
Hg2 0.00056 -0.00023 0.00011
Hg3 0.00027 0.00332 0.00241
Hg4 0.00057 0.00024 0.00066
Ag1 0.00068 -0.00065 0.00109
Ag2 -0.00022 -0.00088 0.00122
Sb1 -0.00086 0.00012 -0.00134
Sb2 -0.00332 -0.00541 -0.00113
Sb3 -0.00072 -0.00176 -0.00454
Sb4 0.00032 -0.00303 -0.00453
Sb5 -0.00477 0.05313 -0.05318
Sb6 -0.00167 0.05845 0.05324
Sb7 -0.00396 -0.01226 0.00394
Sb8 0.00496 -0.01535 0.00398
Sb9 -0.00065 -0.00803 0.00192
Sb10 -0.00100 0.00181 0.00002
Sb11 0.00006 -0.00256 0.00620
Sb12 0.00109 -0.00331 0.00607
O1 -0.00006 -0.00027 0.00045
O2 0.00001 0.00089 -0.00011
O3 0.00005 0.00241 0.00178
O4 -0.00072 0.00055 0.00195
O5 0.00020 0.00056 0.00066
O6 0.00096 0.00172 0.00191
O7 0.00004 0.00112 0.00036
O8 0.00000 -0.00092 -0.00294
O9 -0.00051 -0.00106 0.00263
O10 0.00685 -0.00103 0.01128
O11 -0.00689 0.00001 0.01232
O12 0.00004 -0.00087 0.00134
O13 -0.00081 0.00395 -0.00171
O14 -0.00439 -0.15077 -0.00119
O15 -0.00868 0.00928 0.00983
O16 0.01201 0.01027 -0.01343
O17 -0.00957 0.00933 -0.01258
O18 0.01004 0.00953 0.01079
O19 -0.00078 0.00107 -0.00078
O20 0.00103 0.00496 -0.00130
O21 -0.00043 0.00324 -0.00110
O22 0.00161 0.00410 0.00043
O23 -0.00153 0.00456 0.00041
O24 0.00260 0.00373 -0.00102
O25 -0.00102 -0.00007 -0.00141
O26 -0.00070 0.00105 -0.00007
O27 0.00067 0.00002 -0.00131
O28 0.00082 0.00186 -0.00178
O29 -0.00076 0.00207 -0.00128
O30 0.00085 0.00088 -0.00098
O31 -0.00113 0.00142 -0.00172
O32 -0.00068 -0.00097 0.00361
O33 -0.00706 0.00040 -0.01244
O34 0.00011 -0.00019 -0.00190
O35 0.00143 -0.00102 -0.00149
O36 0.00676 0.00057 -0.01230
K1 -0.00011 0.00364 0.00003
K2 -0.00468 0.00332 -0.00016
K3 0.01012 0.01377 -0.00027
K4 0.00000 -0.00286 0.00104
Tl1 0.00145 -0.00003 -0.00235
Tl2 0.00120 -0.00162 -0.00250

O14 moved by 0.00000 -0.01500 0.00000; energy -197997.635967
Hg1 0.00023 0.00237 -0.00136
Hg2 0.00063 -0.00068 -0.00142
Hg3 0.00026 -0.00351 -0.00258
Hg4 0.00062 0.00067 -0.00197
Ag1 -0.00020 0.00086 -0.00223
Ag2 0.00070 0.00067 -0.00236
Sb1 -0.00096 -0.00198 0.00020
Sb2 -0.00258 0.00885 0.00052
Sb3 0.00014 0.00236 0.00698
Sb4 -0.00087 0.00233 0.00696
Sb5 -0.00117 -0.05730 0.05115
Sb6 0.00092 -0.05839 -0.04971
Sb7 0.00493 0.01536 0.00036
Sb8 -0.00394 0.01227 0.00032
Sb9 -0.00009 0.00733 0.00006
Sb10 -0.00082 0.00006 -0.00117
Sb11 0.00103 0.00303 -0.00530
Sb12 0.00004 0.00275 -0.00516
O1 0.00013 0.00006 -0.00294
O2 -0.00002 -0.00112 0.00076
O3 0.00103 -0.00197 -0.00072
O4 -0.00059 -0.00034 -0.00086
O5 0.00068 -0.00026 -0.00166
O6 -0.00082 -0.00275 -0.00212
O7 0.00003 -0.00089 -0.00284
O8 -0.00001 0.00114 0.00363
O9 -0.00080 0.00085 -0.00153
O10 -0.00582 0.00063 -0.01020
O11 0.00710 0.00107 -0.01251
O12 0.00084 0.00059 -0.00234
O13 -0.00076 -0.00344 0.00037
O14 0.00495 0.15342 -0.00072
O15 0.00856 -0.00842 -0.01073
O16 -0.00978 -0.00857 0.01335
O17 0.01165 -0.00864 0.01269
O18 -0.00992 -0.00941 -0.01160
O19 -0.00080 -0.00160 -0.00055
O20 -0.00092 -0.00550 -0.00054
O21 0.00244 -0.00485 0.00129
O22 -0.00156 -0.00486 -0.00158
O23 0.00144 -0.00459 -0.00148
O24 -0.00032 -0.00433 0.00139
O25 -0.00113 -0.00013 0.00199
O26 -0.00073 -0.00101 -0.00073
O27 0.00032 -0.00148 0.00157
O28 -0.00108 -0.00251 0.00171
O29 0.00056 -0.00205 0.00117
O30 0.00120 -0.00058 0.00195
O31 -0.00101 -0.00120 0.00229
O32 -0.00075 0.00091 -0.00446
O33 0.00686 0.00030 0.01234
O34 0.00089 0.00165 0.00216
O35 0.00062 0.00072 0.00246
O36 -0.00701 -0.00054 0.01216
K1 -0.00023 -0.00315 0.00100
K2 0.00490 -0.00332 -0.00048
K3 -0.01121 -0.01494 -0.00039
K4 -0.00035 0.00239 -0.00004
Tl1 0.00114 0.00171 0.00167
Tl2 0.00139 -0.00006 0.00181

O14 moved by 0.00431 0.00612 0.01300; energy -197997.634434
Hg1 0.00047 -0.00136 0.00056
Hg2 0.00051 -0.00194 -0.00397
Hg3 -0.00137 0.00404 0.00063
Hg4 0.00057 0.00214 -0.00442
Ag1 -0.00048 0.00159 -0.00247
Ag2 0.00076 0.00118 -0.00186
Sb1 -0.00047 -0.00409 -0.01031
Sb2 -0.00393 -0.00363 0.00215
Sb3 -0.00197 -0.01599 -0.01590
Sb4 0.00121 -0.01529 -0.01384
Sb5 0.00559 -0.00781 0.09899
Sb6 0.00494 0.06160 0.14914
Sb7 -0.00331 -0.00819 0.02769
Sb8 0.00282 -0.00562 0.02670
Sb9 -0.00161 -0.00137 0.00285
Sb10 -0.00071 0.00427 -0.00968
Sb11 0.00204 0.01239 -0.01179
Sb12 -0.00146 0.01426 -0.01455
O1 0.00071 0.00311 0.00305
O2 0.00005 0.00089 0.00334
O3 -0.00117 0.00484 -0.00066
O4 0.00009 0.00331 0.00525
O5 -0.00105 0.00317 0.00386
O6 0.00227 0.00472 -0.00056
O7 -0.00049 0.00419 0.00231
O8 -0.00024 -0.00467 0.00749
O9 -0.00021 -0.00145 0.00760
O10 0.01896 0.01383 0.03365
O11 -0.01803 0.01329 0.02849
O12 -0.00123 -0.00089 0.00676
O13 -0.00179 0.00219 -0.00548
O14 -0.02518 -0.06785 -0.37399
O15 -0.01373 0.01888 -0.00307
O16 -0.00640 -0.01060 -0.01139
O17 0.01067 -0.01766 -0.00633
O18 0.01749 0.02732 0.00247
O19 0.00069 -0.00069 -0.00699
O20 0.00130 0.00195 -0.00630
O21 0.00122 -0.00155 -0.00153
O22 0.00266 0.00437 -0.00112
O23 -0.00167 0.00372 -0.00117
O24 0.00139 -0.00029 -0.00149
O25 -0.00001 -0.00220 0.00487
O26 -0.00066 -0.00001 0.00407
O27 0.00090 -0.00350 0.00399
O28 -0.00137 -0.00335 -0.00198
O29 0.00202 -0.00378 -0.00125
O30 0.00065 -0.00249 0.00429
O31 -0.00171 -0.00383 0.00452
O32 -0.00119 0.00425 0.01132
O33 0.01496 -0.01754 0.02883
O34 0.00054 0.00162 0.00547
O35 0.00081 0.00095 0.00686
O36 -0.01326 -0.01436 0.01911
K1 -0.00149 0.00082 0.00181
K2 -0.00013 0.00063 0.00684
K3 0.00648 0.00844 0.00599
K4 0.00020 -0.00061 0.00135
Tl1 0.00243 -0.00187 -0.00483
Tl2 0.00090 -0.00343 -0.00540

O14 moved by -0.00431 -0.00612 -0.01300; energy -197997.634509
Hg1 0.00007 0.00158 -0.00074
Hg2 0.00068 0.00103 0.00263
Hg3 0.00193 -0.00429 -0.00084
Hg4 0.00062 -0.00123 0.00308
Ag1 0.00095 -0.00136 0.00130
Ag2 -0.00028 -0.00137 0.00068
Sb1 -0.00134 0.00223 0.00910
Sb2 -0.00197 0.00706 -0.00281
Sb3 0.00141 0.01670 0.01837
Sb4 -0.00175 0.01463 0.01626
Sb5 -0.01126 0.00827 -0.10759
Sb6 -0.00654 -0.05508 -0.13089
Sb7 0.00433 0.01133 -0.02306
Sb8 -0.00186 0.00263 -0.02223
Sb9 0.00084 0.00064 -0.00080
Sb10 -0.00112 -0.00244 0.00849
Sb11 -0.00094 -0.01181 0.01260
Sb12 0.00257 -0.01465 0.01530
O1 -0.00068 -0.00332 -0.00557
O2 -0.00006 -0.00113 -0.00267
O3 0.00227 -0.00441 0.00176
O4 -0.00140 -0.00310 -0.00414
O5 0.00192 -0.00288 -0.00485
O6 -0.00214 -0.00578 0.00041
O7 0.00059 -0.00400 -0.00479
O8 0.00024 0.00490 -0.00672
O9 -0.00111 0.00126 -0.00651
O10 -0.01850 -0.01452 -0.03334
O11 0.01864 -0.01234 -0.02902
O12 0.00211 0.00064 -0.00780
O13 0.00020 -0.00167 0.00411
O14 0.02606 0.05937 0.36345
O15 0.01348 -0.01784 0.00178
O16 0.00819 0.01189 0.01175
O17 -0.00825 0.01814 0.00685
O18 -0.01706 -0.02659 -0.00346
O19 -0.00226 0.00014 0.00558
O20 -0.00118 -0.00243 0.00442
O21 0.00079 -0.00009 0.00173
O22 -0.00257 -0.00507 -0.00004
O23 0.00157 -0.00372 0.00008
O24 0.00089 -0.00035 0.00186
O25 -0.00210 0.00198 -0.00423
O26 -0.00077 0.00006 -0.00487
O27 0.00009 0.00202 -0.00370
O28 0.00109 0.00266 0.00186
O29 -0.00219 0.00374 0.00109
O30 0.00142 0.00277 -0.00329
O31 -0.00046 0.00399 -0.00390
O32 -0.00025 -0.00429 -0.01219
O33 -0.01468 0.01768 -0.02824
O34 0.00046 -0.00016 -0.00517
O35 0.00125 -0.00123 -0.00581
O36 0.01271 0.01406 -0.01902
K1 0.00112 -0.00033 -0.00075
K2 -0.00017 -0.00037 -0.00743
K3 -0.00692 -0.00896 -0.00653
K4 -0.00054 0.00012 -0.00032
Tl1 0.00016 0.00353 0.00414
Tl2 0.00168 0.00174 0.00469

O15 moved by 0.01500 0.00000 0.00000; energy -197997.635603
Hg1 0.00049 -0.00005 0.00064
Hg2 0.00060 -0.00038 -0.00054
Hg3 -0.00042 -0.00221 -0.00367
Hg4 0.00050 0.00031 -0.00161
Ag1 0.00006 0.00040 -0.00136
Ag2 0.00025 0.00002 -0.00083
Sb1 -0.00021 0.00248 -0.00947
Sb2 -0.00338 0.00334 -0.00283
Sb3 -0.00020 -0.00027 0.00103
Sb4 -0.00059 0.00001 0.00108
Sb5 0.00099 -0.00967 0.01017
Sb6 0.10452 -0.07433 0.01745
Sb7 -0.01892 -0.00688 0.01728
Sb8 0.03226 -0.02043 0.01571
Sb9 -0.00952 0.00629 0.00367
Sb10 -0.00039 0.00050 0.00042
Sb11 0.00258 0.00383 -0.00061
Sb12 -0.00117 0.00219 -0.00012
O1 0.00040 0.00022 -0.00126
O2 0.00011 -0.00048 0.00140
O3 0.00107 -0.00066 0.00127
O4 0.00135 0.00184 0.00185
O5 -0.00051 0.00093 0.00116
O6 -0.00033 -0.00124 0.00050
O7 -0.00019 0.00008 -0.00122
O8 -0.00049 0.00083 0.00128
O9 -0.00168 0.00092 0.00062
O10 -0.00066 -0.00003 -0.00059
O11 0.00132 -0.00014 -0.00224
O12 0.00067 0.00021 -0.00146
O13 -0.00468 0.00879 -0.00797
O14 0.00233 -0.00843 -0.01345
O15 -0.20280 0.13231 -0.06156
O16 0.00524 0.00319 -0.00140
O17 -0.00653 0.00481 0.00505
O18 0.03467 0.00443 -0.00653
O19 0.02983 -0.00672 0.01348
O20 0.00127 -0.00185 0.00095
O21 0.00011 -0.00238 0.00279
O22 0.00397 0.00202 -0.00073
O23 0.00759 -0.02339 -0.00285
O24 0.00313 -0.00246 0.00190
O25 -0.00093 0.00006 -0.00047
O26 -0.00030 -0.00012 -0.00265
O27 0.00074 -0.00139 0.00038
O28 -0.00144 -0.00451 -0.00197
O29 0.00064 -0.00093 -0.00027
O30 0.00087 -0.00023 0.00056
O31 -0.00137 -0.00066 0.00066
O32 0.00248 -0.00540 0.01893
O33 0.00597 -0.00395 0.00146
O34 -0.00084 -0.00063 0.00087
O35 0.00256 -0.00188 0.00144
O36 -0.00510 -0.00309 0.00229
K1 0.00995 0.00717 0.00166
K2 -0.00150 0.00075 -0.00064
K3 0.00109 0.00071 -0.00047
K4 0.00071 -0.00040 0.00052
Tl1 0.00504 -0.00165 -0.00007
Tl2 -0.00124 -0.00181 0.00042

O15 moved by -0.01500 0.00000 0.00000; energy -197997.635628
Hg1 0.00005 0.00028 -0.00086
Hg2 0.00058 -0.00053 -0.00079
Hg3 0.00091 0.00201 0.00352
Hg4 0.00069 0.00060 0.00029
Ag1 0.00041 -0.00018 0.00020
Ag2 0.00022 -0.00022 -0.00031
Sb1 -0.00159 -0.00432 0.00825
Sb2 -0.00255 0.00010 0.00218
Sb3 -0.00036 0.00090 0.00139
Sb4 0.00003 -0.00068 0.00136
Sb5 -0.00676 0.00614 -0.01078
Sb6 -0.09984 0.06801 -0.01320
Sb7 0.02002 0.00971 -0.01278
Sb8 -0.03101 0.01748 -0.01145
Sb9 0.00868 -0.00697 -0.00163
Sb10 -0.00144 0.00136 -0.00159
Sb11 -0.00148 -0.00328 0.00148
Sb12 0.00229 -0.00265 0.00096
O1 -0.00033 -0.00042 -0.00122
O2 -0.00012 0.00025 -0.00073
O3 0.00003 0.00110 -0.00019
O4 -0.00265 -0.00162 -0.00071
O5 0.00137 -0.00062 -0.00213
O6 0.00047 0.00020 -0.00068
O7 0.00026 0.00013 -0.00126
O8 0.00047 -0.00058 -0.00060
O9 0.00037 -0.00112 0.00047
O10 0.00175 -0.00039 0.00166
O11 -0.00118 0.00116 0.00205
O12 0.00020 -0.00047 0.00047
O13 0.00288 -0.00828 0.00667
O14 -0.00227 0.00881 0.01136
O15 0.19762 -0.12389 0.05788
O16 -0.00330 -0.00161 0.00153
O17 0.00882 -0.00415 -0.00440
O18 -0.03370 -0.00429 0.00536
O19 -0.03184 0.00629 -0.01526
O20 -0.00113 0.00132 -0.00280
O21 0.00192 0.00072 -0.00253
O22 -0.00389 -0.00270 -0.00041
O23 -0.00750 0.02346 0.00178
O24 -0.00088 0.00189 -0.00153
O25 -0.00121 -0.00028 0.00108
O26 -0.00112 0.00017 0.00184
O27 0.00025 -0.00008 -0.00012
O28 0.00118 0.00384 0.00187
O29 -0.00083 0.00094 0.00015
O30 0.00119 0.00052 0.00042
O31 -0.00078 0.00085 -0.00007
O32 -0.00386 0.00531 -0.01927
O33 -0.00629 0.00461 -0.00154
O34 0.00181 0.00207 -0.00059
O35 -0.00049 0.00156 -0.00045
O36 0.00479 0.00300 -0.00241
K1 -0.01119 -0.00735 -0.00056
K2 0.00128 -0.00051 0.00003
K3 -0.00131 -0.00093 -0.00015
K4 -0.00104 -0.00006 0.00051
Tl1 -0.00243 0.00331 -0.00056
Tl2 0.00383 0.00009 -0.00116

O15 moved by 0.00000 0.01500 0.00000; energy -197997.635198
Hg1 0.00032 -0.00252 0.00486
Hg2 0.00026 0.00006 0.00209
Hg3 0.00065 0.00205 0.00167
Hg4 0.00043 -0.00064 0.00062
Ag1 0.00033 0.00013 0.00088
Ag2 0.00023 -0.00010 0.00052
Sb1 -0.00116 -0.00307 0.01123
Sb2 -0.00262 -0.00283 0.00446
Sb3 -0.00070 0.00019 0.00072
Sb4 0.00021 -0.00112 -0.00032
Sb5 -0.00597 0.01156 -0.01676
Sb6 -0.06069 0.08597 -0.01499
Sb7 -0.00277 0.01299 -0.00316
Sb8 -0.02383 0.09316 -0.07263
Sb9 0.01246 -0.01697 -0.00601
Sb10 -0.00056 -0.00077 -0.00179
Sb11 -0.00464 -0.01437 0.01367
Sb12 0.00209 -0.00636 0.00384
O1 -0.00007 -0.00030 -0.00042
O2 -0.00014 0.00041 -0.00266
O3 -0.00023 0.00199 -0.00046
O4 -0.00235 -0.00194 -0.00196
O5 0.00142 -0.00210 -0.00210
O6 0.00086 0.00119 -0.00092
O7 -0.00009 0.00054 -0.00098
O8 0.00027 -0.00063 -0.00052
O9 -0.00146 -0.00053 0.00256
O10 0.00208 -0.00014 0.00325
O11 -0.00199 0.00183 0.00418
O12 0.00026 -0.00103 0.00056
O13 0.01418 0.00924 -0.01401
O14 -0.01160 0.00903 0.01978
O15 0.12622 -0.25630 0.13599
O16 -0.00201 -0.00461 -0.00049
O17 0.00537 -0.01152 -0.00283
O18 -0.00554 -0.01364 0.00552
O19 -0.01557 -0.00351 -0.00650
O20 -0.00162 0.00423 -0.00375
O21 -0.00006 0.00254 -0.00612
O22 -0.00235 -0.00166 0.00039
O23 -0.02287 0.04046 0.00304
O24 0.00347 0.00168 -0.00316
O25 0.00087 0.00163 -0.00226
O26 -0.00183 0.00075 0.00396
O27 -0.00015 0.00101 -0.00094
O28 0.00403 0.01121 0.00416
O29 -0.00101 0.00341 0.00102
O30 0.00141 0.00182 -0.00049
O31 -0.00299 0.00410 -0.00234
O32 -0.00708 -0.00034 -0.02045
O33 -0.00432 0.00533 -0.00276
O34 0.00153 0.00060 -0.00477
O35 -0.00051 0.00084 -0.00232
O36 0.00291 0.03113 -0.01900
K1 0.00530 0.00867 -0.00075
K2 0.00107 -0.00223 -0.00113
K3 -0.00136 -0.00409 -0.00196
K4 -0.00150 -0.00392 -0.00080
Tl1 0.00082 0.00551 -0.00562
Tl2 0.00253 0.00198 -0.00080

O15 moved by 0.00000 -0.01500 0.00000; energy -197997.635186
Hg1 0.00022 0.00273 -0.00501
Hg2 0.00093 -0.00098 -0.00341
Hg3 -0.00015 -0.00227 -0.00187
Hg4 0.00076 0.00156 -0.00196
Ag1 0.00014 0.00009 -0.00204
Ag2 0.00025 -0.00010 -0.00166
Sb1 -0.00068 0.00118 -0.01235
Sb2 -0.00330 0.00627 -0.00504
Sb3 0.00013 0.00045 0.00176
Sb4 -0.00077 0.00045 0.00279
Sb5 0.00016 -0.01515 0.01616
Sb6 0.06659 -0.09011 0.01905
Sb7 0.00373 -0.00970 0.00737
Sb8 0.02257 -0.09169 0.07010
Sb9 -0.01307 0.01622 0.00798
Sb10 -0.00125 0.00264 0.00058
Sb11 0.00579 0.01494 -0.01296
Sb12 -0.00098 0.00583 -0.00299
O1 0.00015 0.00010 -0.00207
O2 0.00014 -0.00064 0.00331
O3 0.00131 -0.00155 0.00152
O4 0.00105 0.00216 0.00305
O5 -0.00055 0.00240 0.00110
O6 -0.00071 -0.00222 0.00072
O7 0.00016 -0.00033 -0.00152
O8 -0.00029 0.00089 0.00121
O9 0.00016 0.00033 -0.00147
O10 -0.00100 -0.00029 -0.00219
O11 0.00215 -0.00081 -0.00439
O12 0.00060 0.00074 -0.00156
O13 -0.01546 -0.00858 0.01243
O14 0.01196 -0.00867 -0.02206
O15 -0.13000 0.25710 -0.13271
O16 0.00401 0.00622 0.00069
O17 -0.00308 0.01208 0.00344
O18 0.00525 0.01375 -0.00660
O19 0.01398 0.00280 0.00517
O20 0.00172 -0.00472 0.00182
O21 0.00209 -0.00422 0.00637
O22 0.00236 0.00085 -0.00155
O23 0.02221 -0.03928 -0.00399
O24 -0.00116 -0.00230 0.00353
O25 -0.00307 -0.00182 0.00286
O26 0.00037 -0.00072 -0.00467
O27 0.00115 -0.00248 0.00123
O28 -0.00431 -0.01186 -0.00423
O29 0.00081 -0.00339 -0.00114
O30 0.00065 -0.00154 0.00149
O31 0.00090 -0.00393 0.00297
O32 0.00569 0.00047 0.01977
O33 0.00401 -0.00461 0.00264
O34 -0.00053 0.00089 0.00508
O35 0.00256 -0.00113 0.00330
O36 -0.00324 -0.03209 0.01930
K1 -0.00596 -0.00835 0.00185
K2 -0.00129 0.00245 0.00051
K3 0.00113 0.00387 0.00136
K4 0.00114 0.00343 0.00181
Tl1 0.00177 -0.00373 0.00502
Tl2 0.00006 -0.00363 0.00014

O15 moved by 0.00431 0.00612 0.01300; energy -197997.636308
Hg1 0.00047 0.00090 -0.00123
Hg2 0.00068 0.00024 -0.00175
Hg3 -0.00292 -0.00144 -0.00390
Hg4 0.00048 -0.00091 -0.00300
Ag1 -0.00067 0.00143 -0.00306
Ag2 0.00052 0.00056 -0.00163
Sb1 0.00027 0.00576 -0.01282
Sb2 -0.00322 0.00392 -0.00153
Sb3 -0.00137 -0.00283 -0.00432
Sb4 0.00045 -0.00228 -0.00400
Sb5 0.00650 -0.00927 -0.01004
Sb6 0.01147 0.00218 0.03015
Sb7 -0.00586 0.00209 0.01178
Sb8 0.01896 -0.03227 0.07275
Sb9 0.00084 -0.00130 0.00233
Sb10 -0.00031 -0.00267 -0.00366
Sb11 0.00136 0.00208 -0.00054
Sb12 -0.00035 0.00131 0.00100
O1 0.00032 0.00092 0.00048
O2 0.00008 -0.00096 0.00238
O3 0.00053 0.00000 0.00154
O4 0.00115 0.00142 0.00469
O5 -0.00128 0.00040 0.00279
O6 0.00016 -0.00064 0.00102
O7 -0.00019 0.00050 0.00003
O8 -0.00132 0.00155 0.00526
O9 -0.00312 0.00160 0.00362
O10 0.00151 0.00302 0.00346
O11 -0.00124 0.00234 0.00239
O12 0.00085 0.00120 0.00137
O13 -0.00381 -0.00130 -0.00438
O14 -0.01053 0.01025 -0.00036
O15 -0.05641 0.04736 -0.12757
O16 0.00008 0.00031 0.00033
O17 0.00002 -0.00023 0.02575
O18 0.01274 0.00095 -0.00934
O19 0.01632 -0.00773 0.00325
O20 -0.00018 0.00024 -0.00249
O21 0.00171 -0.00463 0.00252
O22 0.00005 -0.00105 -0.00260
O23 -0.00475 0.00663 -0.00523
O24 0.00147 -0.00267 0.00171
O25 -0.00143 -0.00021 0.00003
O26 -0.00111 0.00082 -0.00051
O27 0.00036 -0.00121 0.00136
O28 -0.00048 -0.00049 -0.00036
O29 -0.00010 0.00020 -0.00036
O30 0.00125 -0.00011 0.00192
O31 -0.00085 0.00002 0.00090
O32 0.01120 -0.01043 0.02598
O33 0.00138 -0.00044 -0.00178
O34 -0.00145 -0.00155 0.00096
O35 0.00353 -0.00326 0.00159
O36 -0.00249 -0.00420 -0.00271
K1 0.00462 0.00352 0.00289
K2 0.00021 -0.00082 -0.00003
K3 -0.00043 -0.00176 0.00011
K4 -0.00053 -0.00122 0.00149
Tl1 0.00439 -0.00400 -0.00759
Tl2 0.00050 -0.00181 -0.00100

O15 moved by -0.00431 -0.00612 -0.01300; energy -197997.636317
Hg1 0.00006 -0.00068 0.00103
Hg2 0.00051 -0.00114 0.00044
Hg3 0.00350 0.00123 0.00373
Hg4 0.00071 0.00179 0.00168
Ag1 0.00115 -0.00124 0.00194
Ag2 -0.00004 -0.00077 0.00049
Sb1 -0.00207 -0.00760 0.01167
Sb2 -0.00269 -0.00050 0.00088
Sb3 0.00080 0.00349 0.00675
Sb4 -0.00100 0.00162 0.00642
Sb5 -0.01252 0.00597 0.00931
Sb6 -0.01281 -0.00112 -0.02822
Sb7 0.00698 0.00105 -0.00759
Sb8 -0.01848 0.03180 -0.06962
Sb9 -0.00162 0.00059 -0.00030
Sb10 -0.00150 0.00452 0.00255
Sb11 -0.00027 -0.00162 0.00152
Sb12 0.00147 -0.00184 -0.00008
O1 -0.00024 -0.00113 -0.00294
O2 -0.00009 0.00074 -0.00174
O3 0.00057 0.00044 -0.00045
O4 -0.00243 -0.00121 -0.00357
O5 0.00214 -0.00012 -0.00378
O6 -0.00002 -0.00040 -0.00119
O7 0.00027 -0.00030 -0.00251
O8 0.00133 -0.00131 -0.00463
O9 0.00178 -0.00180 -0.00251
O10 -0.00041 -0.00349 -0.00237
O11 0.00138 -0.00131 -0.00254
O12 0.00004 -0.00149 -0.00237
O13 0.00227 0.00177 0.00313
O14 0.01078 -0.00984 -0.00138
O15 0.05762 -0.04956 0.12776
O16 0.00190 0.00128 -0.00011
O17 0.00234 0.00085 -0.02610
O18 -0.01292 -0.00097 0.00821
O19 -0.01830 0.00729 -0.00468
O20 0.00031 -0.00076 0.00067
O21 0.00031 0.00299 -0.00227
O22 0.00000 0.00030 0.00146
O23 0.00464 -0.00658 0.00421
O24 0.00080 0.00208 -0.00134
O25 -0.00071 0.00001 0.00053
O26 -0.00032 -0.00077 -0.00031
O27 0.00063 -0.00025 -0.00111
O28 0.00023 -0.00014 0.00026
O29 -0.00010 -0.00018 0.00023
O30 0.00080 0.00042 -0.00098
O31 -0.00130 0.00021 -0.00035
O32 -0.01231 0.01018 -0.02625
O33 -0.00169 0.00114 0.00165
O34 0.00243 0.00299 -0.00072
O35 -0.00144 0.00293 -0.00063
O36 0.00228 0.00428 0.00247
K1 -0.00508 -0.00307 -0.00179
K2 -0.00042 0.00104 -0.00060
K3 0.00020 0.00153 -0.00074
K4 0.00019 0.00074 -0.00046
Tl1 -0.00172 0.00574 0.00694
Tl2 0.00208 0.00015 0.00035

O16 moved by 0.01500 0.00000 0.00000; energy -197997.635727
Hg1 0.00211 0.00154 -0.00161
Hg2 0.00061 -0.00084 -0.00129
Hg3 0.00245 -0.00213 -0.00771
Hg4 0.00288 0.00087 0.00291
Ag1 -0.00231 0.00083 -0.00214
Ag2 -0.00007 0.00518 -0.00359
Sb1 -0.00081 -0.00167 -0.00004
Sb2 -0.00902 -0.00314 0.00147
Sb3 -0.00199 -0.00144 -0.00130
Sb4 0.00163 -0.00467 -0.00231
Sb5 0.07228 0.04841 0.00915
Sb6 0.00148 0.00701 0.01500
Sb7 0.03779 0.02522 0.02369
Sb8 -0.02394 0.00323 0.01480
Sb9 -0.00031 -0.00235 -0.00010
Sb10 -0.00115 -0.00093 -0.01117
Sb11 0.00095 -0.00133 0.00200
Sb12 0.00038 -0.00213 0.00228
O1 -0.00087 -0.00048 0.00006
O2 0.00046 0.00064 -0.00067
O3 -0.00101 0.00389 -0.00084
O4 -0.00034 0.00067 0.00093
O5 0.00001 0.00054 -0.00027
O6 0.00100 0.00047 0.00002
O7 0.00002 0.00057 -0.00048
O8 0.00550 0.00587 0.02128
O9 -0.00204 0.00034 0.00210
O10 0.00605 0.00407 0.00351
O11 -0.00589 0.00537 0.00344
O12 0.00250 0.00007 0.00083
O13 0.00017 -0.01356 -0.00807
O14 0.00456 0.01107 -0.01582
O15 0.00435 -0.00266 -0.00159
O16 -0.18564 -0.11821 -0.04964
O17 0.03735 -0.00584 -0.00343
O18 -0.00791 -0.00417 0.00065
O19 0.04235 0.01413 0.01801
O20 0.00101 0.00117 -0.00032
O21 0.00437 -0.00150 -0.00079
O22 -0.00089 0.00068 0.00102
O23 0.00201 0.00220 0.00064
O24 0.00619 0.01921 -0.00256
O25 -0.00079 0.00030 -0.00008
O26 -0.00063 -0.00019 -0.00001
O27 0.00490 -0.00137 0.00035
O28 0.00022 0.00047 -0.00007
O29 -0.00030 0.00050 -0.00033
O30 -0.00105 -0.00044 0.00159
O31 -0.00131 0.00136 -0.00166
O32 -0.00090 -0.00065 -0.00019
O33 -0.00162 0.00133 -0.00247
O34 0.00018 0.00077 -0.00043
O35 0.00143 0.00013 -0.00015
O36 0.00156 0.00158 -0.00327
K1 -0.00077 0.00162 -0.00059
K2 0.00113 -0.00040 -0.00014
K3 -0.00113 -0.00146 -0.00017
K4 -0.00002 -0.00019 0.00104
Tl1 0.00140 0.00114 -0.00056
Tl2 0.00140 -0.00076 -0.00091

O16 moved by -0.01500 0.00000 0.00000; energy -197997.635677
Hg1 -0.00161 -0.00131 0.00138
Hg2 0.00058 -0.00008 -0.00004
Hg3 -0.00074 0.00165 0.00700
Hg4 -0.00165 0.00003 -0.00422
Ag1 0.00280 -0.00067 0.00100
Ag2 0.00048 -0.00540 0.00238
Sb1 -0.00101 -0.00021 -0.00110
Sb2 0.00321 0.00664 -0.00213
Sb3 0.00143 0.00216 0.00376
Sb4 -0.00217 0.00405 0.00473
Sb5 -0.08322 -0.05806 -0.01204
Sb6 -0.00244 -0.00644 -0.01299
Sb7 -0.03678 -0.02188 -0.01917
Sb8 0.02464 -0.00659 -0.01059
Sb9 -0.00041 0.00163 0.00214
Sb10 -0.00069 0.00284 0.01008
Sb11 0.00017 0.00181 -0.00111
Sb12 0.00073 0.00156 -0.00136
O1 0.00094 0.00025 -0.00255
O2 -0.00048 -0.00088 0.00134
O3 0.00211 -0.00349 0.00193
O4 -0.00097 -0.00048 0.00016
O5 0.00087 -0.00026 -0.00074
O6 -0.00086 -0.00151 -0.00021
O7 0.00007 -0.00038 -0.00200
O8 -0.00554 -0.00564 -0.02105
O9 0.00074 -0.00058 -0.00101
O10 -0.00492 -0.00450 -0.00242
O11 0.00615 -0.00438 -0.00361
O12 -0.00162 -0.00040 -0.00184
O13 -0.00144 0.01410 0.00675
O14 -0.00437 -0.01072 0.01425
O15 -0.00419 0.00337 0.00050
O16 0.19169 0.12590 0.05228
O17 -0.03619 0.00652 0.00377
O18 0.00787 0.00428 -0.00206
O19 -0.04310 -0.01422 -0.01851
O20 -0.00090 -0.00170 -0.00154
O21 -0.00236 -0.00003 0.00096
O22 0.00091 -0.00147 -0.00222
O23 -0.00206 -0.00216 -0.00170
O24 -0.00412 -0.01984 0.00294
O25 -0.00136 -0.00049 0.00066
O26 -0.00081 0.00021 -0.00082
O27 -0.00389 -0.00005 -0.00014
O28 -0.00049 -0.00112 -0.00003
O29 0.00011 -0.00049 0.00019
O30 0.00311 0.00077 -0.00066
O31 -0.00084 -0.00112 0.00220
O32 -0.00050 0.00061 -0.00066
O33 0.00136 -0.00064 0.00237
O34 0.00081 0.00070 0.00071
O35 0.00063 -0.00041 0.00112
O36 -0.00175 -0.00160 0.00315
K1 0.00045 -0.00113 0.00159
K2 -0.00135 0.00062 -0.00049
K3 0.00091 0.00124 -0.00046
K4 -0.00032 -0.00027 0.00000
Tl1 0.00118 0.00055 -0.00011
Tl2 0.00119 -0.00090 0.00025

O16 moved by 0.00000 0.01500 0.00000; energy -197997.635353
Hg1 0.00413 -0.00393 0.00581
Hg2 0.00065 -0.00065 0.00132
Hg3 0.00161 0.00607 0.00457
Hg4 0.00011 0.00045 -0.00145
Ag1 -0.00041 0.00271 -0.00018
Ag2 0.00226 0.00433 -0.00065
Sb1 -0.00097 -0.00255 0.00116
Sb2 -0.01361 -0.01257 0.00590
Sb3 -0.00191 -0.00501 -0.00039
Sb4 0.00498 -0.01578 -0.01141
Sb5 0.04641 0.07510 0.01716
Sb6 0.00266 0.01368 0.01591
Sb7 0.01914 0.08185 0.06460
Sb8 0.00574 0.00823 0.00443
Sb9 -0.00073 -0.00521 -0.00403
Sb10 -0.00061 -0.00136 -0.00981
Sb11 -0.00025 0.00027 0.00125
Sb12 0.00111 0.00067 0.00031
O1 -0.00274 0.00106 -0.00014
O2 0.00115 0.00126 -0.00370
O3 -0.00314 0.01069 -0.00342
O4 -0.00018 0.00213 0.00132
O5 0.00004 0.00190 0.00012
O6 0.00092 0.00268 -0.00113
O7 0.00293 0.00468 0.00088
O8 0.00407 -0.00173 0.01587
O9 -0.00100 0.00004 0.00479
O10 0.00659 0.00293 0.00227
O11 -0.00175 0.03752 0.02193
O12 0.00082 0.00112 0.00130
O13 -0.02010 0.01183 0.00950
O14 0.01285 0.00959 -0.02240
O15 0.00243 -0.00504 0.00062
O16 -0.11920 -0.23597 -0.12497
O17 0.00694 -0.01197 -0.00642
O18 -0.00441 -0.01168 0.00244
O19 0.01734 -0.00308 0.00289
O20 0.00158 0.00380 0.00137
O21 0.00175 -0.00126 -0.00213
O22 0.00157 0.00297 0.00488
O23 -0.00206 0.00196 0.00247
O24 0.02064 0.03812 -0.00373
O25 -0.00096 -0.00080 -0.00058
O26 -0.00061 0.00071 0.00295
O27 0.00118 -0.00251 0.00323
O28 0.00061 0.00151 0.00123
O29 -0.00068 0.00182 0.00110
O30 0.00039 -0.00150 0.00237
O31 -0.00101 -0.00022 0.00114
O32 -0.00113 -0.00051 0.00071
O33 -0.00164 0.00039 -0.00263
O34 0.00061 -0.00043 -0.00156
O35 0.00070 -0.00155 -0.00118
O36 0.00195 0.00139 -0.00381
K1 -0.00002 0.00142 0.00114
K2 0.00170 -0.00379 0.00178
K3 -0.00136 -0.00258 -0.00002
K4 -0.00011 -0.00212 -0.00096
Tl1 0.00173 0.00032 -0.00200
Tl2 0.00124 -0.00139 -0.00199

O16 moved by 0.00000 -0.01500 0.00000; energy -197997.635330
Hg1 -0.00354 0.00414 -0.00593
Hg2 0.00053 -0.00024 -0.00261
Hg3 -0.00107 -0.00625 -0.00474
Hg4 0.00106 0.00044 0.00009
Ag1 0.00088 -0.00247 -0.00097
Ag2 -0.00170 -0.00449 -0.00065
Sb1 -0.00084 0.00069 -0.00225
Sb2 0.00752 0.01594 -0.00647
Sb3 0.00136 0.00563 0.00288
Sb4 -0.00558 0.01519 0.01407
Sb5 -0.05804 -0.08254 -0.01972
Sb6 -0.00351 -0.01310 -0.01394
Sb7 -0.01632 -0.07485 -0.05455
Sb8 -0.00462 -0.01114 -0.00010
Sb9 -0.00003 0.00450 0.00596
Sb10 -0.00117 0.00317 0.00864
Sb11 0.00135 0.00026 -0.00041
Sb12 0.00001 -0.00116 0.00054
O1 0.00289 -0.00124 -0.00238
O2 -0.00113 -0.00151 0.00426
O3 0.00425 -0.01025 0.00447
O4 -0.00113 -0.00193 -0.00025
O5 0.00084 -0.00162 -0.00114
O6 -0.00077 -0.00370 0.00093
O7 -0.00295 -0.00450 -0.00341
O8 -0.00409 0.00216 -0.01527
O9 -0.00032 -0.00019 -0.00376
O10 -0.00547 -0.00330 -0.00118
O11 0.00196 -0.03766 -0.02269
O12 0.00006 -0.00136 -0.00231
O13 0.01807 -0.01107 -0.01055
O14 -0.01301 -0.00925 0.02100
O15 -0.00237 0.00579 -0.00176
O16 0.12495 0.23755 0.12166
O17 -0.00447 0.01259 0.00678
O18 0.00433 0.01164 -0.00369
O19 -0.01889 0.00229 -0.00430
O20 -0.00142 -0.00429 -0.00312
O21 0.00028 -0.00040 0.00233
O22 -0.00153 -0.00379 -0.00607
O23 0.00193 -0.00199 -0.00354
O24 -0.01779 -0.03749 0.00398
O25 -0.00119 0.00059 0.00116
O26 -0.00082 -0.00066 -0.00374
O27 -0.00021 0.00104 -0.00295
O28 -0.00087 -0.00215 -0.00130
O29 0.00047 -0.00180 -0.00120
O30 0.00169 0.00180 -0.00138
O31 -0.00113 0.00041 -0.00054
O32 -0.00029 0.00048 -0.00156
O33 0.00138 0.00027 0.00255
O34 0.00038 0.00187 0.00183
O35 0.00136 0.00124 0.00213
O36 -0.00216 -0.00143 0.00371
K1 -0.00032 -0.00096 -0.00011
K2 -0.00194 0.00404 -0.00244
K3 0.00114 0.00235 -0.00062
K4 -0.00023 0.00163 0.00197
Tl1 0.00085 0.00136 0.00133
Tl2 0.00135 -0.00028 0.00133

O16 moved by 0.00431 0.00612 0.01300; energy -197997.634556
Hg1 0.00237 -0.00295 0.00630
Hg2 0.00042 -0.00026 -0.00061
Hg3 -0.00531 0.00836 0.00925
Hg4 -0.00011 0.00072 -0.00166
Ag1 -0.00174 0.00405 -0.00001
Ag2 0.00372 0.00161 0.00387
Sb1 -0.00096 -0.00035 -0.00348
Sb2 -0.00992 -0.01000 0.00686
Sb3 -0.00232 -0.00595 0.00051
Sb4 0.00432 -0.01425 -0.00951
Sb5 0.05231 0.06346 0.04620
Sb6 0.01326 0.02107 0.00223
Sb7 0.03177 0.09151 0.11887
Sb8 -0.00270 0.00395 0.01183
Sb9 -0.00092 -0.00746 -0.00484
Sb10 0.00110 -0.00671 -0.02062
Sb11 0.00025 0.00326 -0.00394
Sb12 0.00043 0.00421 -0.00560
O1 -0.00231 0.00158 -0.00041
O2 0.00042 0.00036 -0.00296
O3 -0.00298 0.00915 -0.00345
O4 0.00000 0.00219 0.00257
O5 -0.00052 0.00197 0.00140
O6 0.00113 0.00228 -0.00175
O7 0.00235 0.00334 0.00070
O8 0.01693 0.01086 0.03690
O9 -0.00251 0.00220 0.00507
O10 0.00561 0.00346 -0.00020
O11 -0.00404 0.03374 0.01409
O12 0.00174 0.00421 0.00259
O13 -0.01945 0.01165 0.00178
O14 -0.00155 -0.00429 -0.01758
O15 0.00099 -0.00324 0.00050
O16 -0.14643 -0.24086 -0.23511
O17 0.01695 -0.01231 -0.01390
O18 -0.00738 -0.00932 0.02781
O19 0.03972 0.00816 0.00705
O20 0.00101 0.00286 -0.00098
O21 0.00151 0.00076 -0.00469
O22 0.00270 0.00671 0.00629
O23 -0.00152 0.00428 0.00348
O24 0.01297 0.02454 -0.01041
O25 -0.00090 -0.00138 0.00143
O26 -0.00065 0.00150 0.00502
O27 0.00213 -0.00435 0.00674
O28 0.00046 0.00145 0.00217
O29 -0.00043 0.00159 0.00218
O30 -0.00077 -0.00225 0.00500
O31 -0.00106 -0.00142 0.00312
O32 -0.00254 -0.00109 0.00654
O33 -0.00055 -0.00343 0.00106
O34 0.00002 -0.00107 0.00012
O35 0.00150 -0.00196 0.00075
O36 0.00049 -0.00120 -0.00039
K1 -0.00199 0.00291 -0.00097
K2 0.00064 -0.00047 0.00200
K3 -0.00073 -0.00129 0.00072
K4 -0.00009 -0.00226 -0.00108
Tl1 0.00234 -0.00088 -0.00374
Tl2 0.00081 -0.00296 -0.00511

O16 moved by -0.00431 -0.00612 -0.01300; energy -197997.634590
Hg1 -0.00182 0.00315 -0.00643
Hg2 0.00076 -0.00064 -0.00070
Hg3 0.00601 -0.00852 -0.00928
Hg4 0.00128 0.00017 0.00026
Ag1 0.00224 -0.00383 -0.00114
Ag2 -0.00317 -0.00169 -0.00516
Sb1 -0.00086 -0.00148 0.00232
Sb2 0.00395 0.01335 -0.00746
Sb3 0.00178 0.00658 0.00191
Sb4 -0.00488 0.01357 0.01199
Sb5 -0.06400 -0.07198 -0.04765
Sb6 -0.01386 -0.02005 -0.00003
Sb7 -0.02737 -0.07732 -0.10308
Sb8 0.00362 -0.00697 -0.00742
Sb9 0.00017 0.00666 0.00680
Sb10 -0.00294 0.00857 0.01958
Sb11 0.00084 -0.00275 0.00480
Sb12 0.00070 -0.00471 0.00644
O1 0.00242 -0.00175 -0.00209
O2 -0.00042 -0.00061 0.00354
O3 0.00407 -0.00869 0.00451
O4 -0.00131 -0.00199 -0.00147
O5 0.00139 -0.00167 -0.00239
O6 -0.00098 -0.00329 0.00156
O7 -0.00231 -0.00314 -0.00319
O8 -0.01758 -0.01079 -0.03732
O9 0.00124 -0.00241 -0.00397
O10 -0.00447 -0.00384 0.00131
O11 0.00430 -0.03329 -0.01430
O12 -0.00092 -0.00452 -0.00359
O13 0.01744 -0.01093 -0.00315
O14 0.00185 0.00497 0.01550
O15 -0.00088 0.00393 -0.00163
O16 0.14999 0.23636 0.22503
O17 -0.01443 0.01287 0.01426
O18 0.00710 0.00902 -0.02805
O19 -0.04016 -0.00868 -0.00824
O20 -0.00088 -0.00334 -0.00085
O21 0.00049 -0.00234 0.00482
O22 -0.00265 -0.00749 -0.00747
O23 0.00141 -0.00424 -0.00451
O24 -0.01054 -0.02468 0.01045
O25 -0.00124 0.00116 -0.00084
O26 -0.00078 -0.00144 -0.00579
O27 -0.00124 0.00293 -0.00650
O28 -0.00071 -0.00208 -0.00225
O29 0.00023 -0.00156 -0.00229
O30 0.00289 0.00256 -0.00403
O31 -0.00109 0.00161 -0.00251
O32 0.00108 0.00103 -0.00728
O33 0.00028 0.00403 -0.00115
O34 0.00096 0.00250 0.00014
O35 0.00057 0.00164 0.00022
O36 -0.00066 0.00118 0.00024
K1 0.00163 -0.00240 0.00198
K2 -0.00085 0.00066 -0.00263
K3 0.00049 0.00104 -0.00135
K4 -0.00025 0.00175 0.00209
Tl1 0.00026 0.00255 0.00304
Tl2 0.00177 0.00127 0.00439

O17 moved by 0.01500 0.00000 0.00000; energy -197997.635664
Hg1 0.00196 -0.00137 0.00143
Hg2 0.00060 -0.00011 -0.00006
Hg3 0.00380 0.00162 0.00820
Hg4 0.00314 0.00009 -0.00426
Ag1 -0.00001 -0.00494 0.00192
Ag2 -0.00240 -0.00083 0.00110
Sb1 -0.00083 -0.00029 -0.00109
Sb2 -0.00916 0.00648 -0.00195
Sb3 0.00143 0.00424 0.00438
Sb4 -0.00201 0.00165 0.00363
Sb5 0.08099 -0.06459 -0.01470
Sb6 0.00160 -0.00625 -0.01302
Sb7 -0.02410 -0.00332 -0.01053
Sb8 0.03738 -0.02686 -0.02069
Sb9 -0.00026 0.00167 0.00213
Sb10 -0.00137 0.00298 0.00999
Sb11 0.00041 0.00202 -0.00137
Sb12 0.00095 0.00127 -0.00102
O1 -0.00062 0.00039 -0.00249
O2 0.00049 -0.00081 0.00132
O3 0.00147 -0.00069 0.00044
O4 -0.00098 -0.00033 0.00032
O5 0.00087 -0.00031 -0.00083
O6 -0.00133 -0.00419 0.00116
O7 -0.00018 -0.00029 -0.00191
O8 0.00525 -0.00580 -0.02140
O9 0.00148 -0.00059 -0.00083
O10 -0.00577 -0.00388 -0.00248
O11 0.00516 -0.00386 -0.00292
O12 -0.00094 -0.00060 -0.00184
O13 0.00016 0.01448 0.00691
O14 0.00480 -0.01044 0.01355
O15 -0.00768 0.00465 -0.00152
O16 0.03834 0.00654 0.00331
O17 -0.19558 0.13154 0.05694
O18 0.00445 0.00306 0.00042
O19 0.04313 -0.01451 -0.01953
O20 0.00086 -0.00172 -0.00159
O21 0.00626 -0.02002 0.00290
O22 0.00201 -0.00266 -0.00193
O23 -0.00102 -0.00107 -0.00206
O24 0.00455 0.00041 0.00113
O25 -0.00076 -0.00049 0.00065
O26 -0.00059 0.00023 -0.00081
O27 -0.00158 -0.00003 -0.00111
O28 -0.00037 -0.00083 0.00024
O29 0.00024 -0.00079 -0.00008
O30 0.00534 0.00082 0.00030
O31 -0.00137 -0.00110 0.00217
O32 -0.00097 0.00065 -0.00063
O33 0.00147 -0.00115 0.00318
O34 0.00089 0.00050 0.00076
O35 0.00071 -0.00014 0.00105
O36 -0.00160 -0.00107 0.00232
K1 -0.00065 -0.00117 0.00167
K2 -0.00138 0.00126 -0.00051
K3 0.00107 0.00119 -0.00046
K4 -0.00010 -0.00028 -0.00002
Tl1 0.00126 0.00054 -0.00002
Tl2 0.00109 -0.00094 0.00014

O17 moved by -0.01500 0.00000 0.00000; energy -197997.635648
Hg1 -0.00138 0.00160 -0.00167
Hg2 0.00060 -0.00081 -0.00127
Hg3 -0.00457 -0.00214 -0.00902
Hg4 -0.00199 0.00081 0.00295
Ag1 0.00055 0.00514 -0.00312
Ag2 0.00286 0.00057 -0.00223
Sb1 -0.00099 -0.00158 -0.00005
Sb2 0.00314 -0.00299 0.00130
Sb3 -0.00200 -0.00355 -0.00196
Sb4 0.00144 -0.00224 -0.00117
Sb5 -0.08202 0.05470 0.01169
Sb6 -0.00214 0.00682 0.01502
Sb7 0.02539 0.00615 0.01475
Sb8 -0.03635 0.02400 0.02517
Sb9 -0.00053 -0.00240 -0.00008
Sb10 -0.00044 -0.00107 -0.01109
Sb11 0.00071 -0.00156 0.00229
Sb12 0.00015 -0.00183 0.00191
O1 0.00070 -0.00061 0.00001
O2 -0.00048 0.00056 -0.00065
O3 -0.00037 0.00112 0.00063
O4 -0.00034 0.00052 0.00076
O5 0.00001 0.00058 -0.00018
O6 0.00147 0.00312 -0.00133
O7 0.00024 0.00048 -0.00057
O8 -0.00523 0.00604 0.02163
O9 -0.00278 0.00034 0.00192
O10 0.00676 0.00339 0.00358
O11 -0.00505 0.00491 0.00275
O12 0.00180 0.00028 0.00083
O13 -0.00204 -0.01393 -0.00823
O14 -0.00472 0.01079 -0.01511
O15 0.00767 -0.00381 0.00005
O16 -0.03520 -0.00487 -0.00315
O17 0.19411 -0.12461 -0.05388
O18 -0.00466 -0.00308 -0.00143
O19 -0.04560 0.01443 0.01906
O20 -0.00072 0.00119 -0.00027
O21 -0.00405 0.01840 -0.00270
O22 -0.00200 0.00197 0.00080
O23 0.00097 0.00101 0.00092
O24 -0.00227 -0.00093 -0.00078
O25 -0.00138 0.00030 -0.00007
O26 -0.00084 -0.00020 -0.00002
O27 0.00258 -0.00140 0.00134
O28 0.00010 0.00018 -0.00035
O29 -0.00043 0.00080 -0.00005
O30 -0.00330 -0.00049 0.00061
O31 -0.00077 0.00134 -0.00164
O32 -0.00049 -0.00069 -0.00023
O33 -0.00173 0.00180 -0.00326
O34 0.00011 0.00099 -0.00050
O35 0.00135 -0.00014 -0.00007
O36 0.00140 0.00109 -0.00245
K1 0.00028 0.00166 -0.00067
K2 0.00115 -0.00102 -0.00012
K3 -0.00129 -0.00141 -0.00017
K4 -0.00024 -0.00018 0.00105
Tl1 0.00133 0.00116 -0.00062
Tl2 0.00150 -0.00073 -0.00082

O17 moved by 0.00000 0.01500 0.00000; energy -197997.635252
Hg1 -0.00362 -0.00387 0.00579
Hg2 0.00048 -0.00072 0.00134
Hg3 -0.00090 0.00635 0.00508
Hg4 0.00098 0.00046 -0.00150
Ag1 -0.00160 0.00438 0.00003
Ag2 0.00086 0.00256 -0.00023
Sb1 -0.00095 -0.00256 0.00100
Sb2 0.00789 -0.01266 0.00582
Sb3 -0.00552 -0.01522 -0.01168
Sb4 0.00146 -0.00587 -0.00034
Sb5 -0.05883 0.08209 0.02003
Sb6 -0.00356 0.01399 0.01607
Sb7 -0.00473 0.01164 0.00468
Sb8 -0.01962 0.08281 0.06918
Sb9 -0.00018 -0.00523 -0.00419
Sb10 -0.00086 -0.00148 -0.00995
Sb11 0.00002 0.00128 0.00024
Sb12 0.00133 -0.00018 0.00112
O1 0.00300 0.00120 -0.00009
O2 -0.00112 0.00123 -0.00370
O3 -0.00022 0.00348 -0.00061
O4 -0.00028 0.00196 0.00127
O5 -0.00014 0.00216 0.00025
O6 0.00383 0.01029 -0.00405
O7 -0.00311 0.00471 0.00083
O8 -0.00431 -0.00160 0.01676
O9 -0.00159 0.00108 0.00247
O10 0.00359 0.03730 0.02351
O11 -0.00575 0.00387 0.00157
O12 0.00025 0.00025 0.00355
O13 0.01920 0.01202 0.00976
O14 -0.01241 0.00916 -0.02141
O15 0.00450 -0.01146 0.00279
O16 -0.00526 -0.01146 -0.00660
O17 0.12719 -0.24900 -0.13601
O18 -0.00250 -0.00553 0.00062
O19 -0.01975 -0.00334 0.00300
O20 -0.00132 0.00379 0.00144
O21 -0.01881 0.03762 -0.00409
O22 0.00221 0.00160 0.00239
O23 -0.00128 0.00344 0.00503
O24 0.00045 -0.00069 -0.00218
O25 -0.00120 -0.00080 -0.00056
O26 -0.00083 0.00064 0.00304
O27 0.00122 -0.00259 0.00219
O28 0.00054 0.00143 0.00117
O29 -0.00078 0.00186 0.00127
O30 0.00029 -0.00162 0.00359
O31 -0.00113 -0.00024 0.00119
O32 -0.00030 -0.00062 0.00089
O33 -0.00211 0.00154 -0.00379
O34 0.00082 -0.00076 -0.00159
O35 0.00093 -0.00129 -0.00117
O36 0.00142 0.00016 -0.00264
K1 -0.00043 0.00144 0.00122
K2 0.00107 -0.00178 0.00009
K3 -0.00132 -0.00401 0.00117
K4 -0.00017 -0.00216 -0.00097
Tl1 0.00152 0.00035 -0.00220
Tl2 0.00143 -0.00138 -0.00187

O17 moved by 0.00000 -0.01500 0.00000; energy -197997.635242
Hg1 0.00411 0.00408 -0.00592
Hg2 0.00072 -0.00017 -0.00263
Hg3 0.00143 -0.00652 -0.00524
Hg4 0.00023 0.00044 0.00014
Ag1 0.00201 -0.00412 -0.00131
Ag2 -0.00037 -0.00274 -0.00092
Sb1 -0.00087 0.00070 -0.00208
Sb2 -0.01363 0.01603 -0.00640
Sb3 0.00501 0.01594 0.01435
Sb4 -0.00204 0.00518 0.00283
Sb5 0.05910 -0.08998 -0.02284
Sb6 0.00291 -0.01341 -0.01410
Sb7 0.00559 -0.00836 -0.00035
Sb8 0.01872 -0.08173 -0.05882
Sb9 -0.00057 0.00451 0.00613
Sb10 -0.00100 0.00328 0.00878
Sb11 0.00109 -0.00074 0.00060
Sb12 -0.00020 -0.00032 -0.00028
O1 -0.00301 -0.00138 -0.00243
O2 0.00109 -0.00148 0.00426
O3 0.00131 -0.00304 0.00168
O4 -0.00104 -0.00176 -0.00021
O5 0.00103 -0.00187 -0.00128
O6 -0.00370 -0.01132 0.00384
O7 0.00327 -0.00454 -0.00336
O8 0.00432 0.00204 -0.01617
O9 0.00028 -0.00124 -0.00139
O10 -0.00263 -0.03895 -0.02303
O11 0.00586 -0.00276 -0.00173
O12 0.00063 -0.00049 -0.00462
O13 -0.02031 -0.01126 -0.01081
O14 0.01281 -0.00881 0.02000
O15 -0.00446 0.01215 -0.00410
O16 0.00709 0.01310 0.00679
O17 -0.12898 0.24978 0.13283
O18 0.00240 0.00555 -0.00170
O19 0.01816 0.00254 -0.00441
O20 0.00141 -0.00427 -0.00319
O21 0.02025 -0.03799 0.00416
O22 -0.00213 -0.00237 -0.00353
O23 0.00121 -0.00353 -0.00615
O24 0.00180 0.00004 0.00256
O25 -0.00094 0.00059 0.00114
O26 -0.00059 -0.00059 -0.00383
O27 -0.00025 0.00113 -0.00191
O28 -0.00080 -0.00207 -0.00123
O29 0.00057 -0.00184 -0.00137
O30 0.00181 0.00190 -0.00259
O31 -0.00102 0.00043 -0.00059
O32 -0.00115 0.00059 -0.00174
O33 0.00186 -0.00090 0.00373
O34 0.00018 0.00220 0.00184
O35 0.00113 0.00097 0.00214
O36 -0.00163 -0.00017 0.00254
K1 0.00008 -0.00098 -0.00020
K2 -0.00129 0.00200 -0.00073
K3 0.00110 0.00380 -0.00183
K4 -0.00017 0.00168 0.00197
Tl1 0.00107 0.00134 0.00153
Tl2 0.00116 -0.00029 0.00120

O17 moved by 0.00431 0.00612 0.01300; energy -197997.635296
Hg1 -0.00077 -0.00376 0.00722
Hg2 0.00076 -0.00020 -0.00016
Hg3 0.00791 0.00975 0.01444
Hg4 0.00255 0.00041 -0.00383
Ag1 -0.00340 -0.00079 0.00511
Ag2 0.00069 0.00340 0.00088
Sb1 -0.00073 0.00003 -0.00401
Sb2 0.00060 -0.00737 0.00575
Sb3 -0.00385 -0.01141 -0.00771
Sb4 0.00085 -0.00550 0.00203
Sb5 -0.02029 0.03958 0.04114
Sb6 -0.01317 0.01791 -0.00546
Sb7 -0.01043 0.00464 0.00473
Sb8 -0.01116 0.07829 0.10865
Sb9 0.00006 -0.00632 -0.00437
Sb10 -0.00244 -0.00557 -0.01467
Sb11 0.00069 0.00582 -0.00664
Sb12 0.00106 0.00373 -0.00483
O1 0.00213 0.00203 -0.00102
O2 -0.00014 0.00002 -0.00242
O3 -0.00003 0.00249 -0.00126
O4 -0.00020 0.00181 0.00253
O5 -0.00059 0.00194 0.00121
O6 0.00268 0.00655 -0.00326
O7 -0.00244 0.00315 0.00012
O8 -0.01412 0.00814 0.02706
O9 -0.00229 0.00379 0.00290
O10 0.00213 0.03072 0.01337
O11 -0.00184 0.00172 -0.00248
O12 0.00059 0.00227 0.00301
O13 0.01908 0.02012 0.00637
O14 0.00398 -0.01004 -0.00945
O15 0.00377 -0.00608 0.02688
O16 0.00575 -0.00839 -0.01216
O17 0.04735 -0.18503 -0.21119
O18 0.00175 -0.00215 0.00115
O19 -0.01732 -0.00016 -0.00379
O20 -0.00034 0.00202 -0.00133
O21 -0.00793 0.01254 -0.00896
O22 0.00300 0.00268 0.00265
O23 -0.00275 0.00650 0.00552
O24 0.00269 0.00179 -0.00420
O25 -0.00116 -0.00161 0.00164
O26 -0.00077 0.00134 0.00490
O27 0.00122 -0.00306 0.00416
O28 0.00010 0.00092 0.00237
O29 -0.00041 0.00130 0.00217
O30 0.00168 -0.00301 0.00695
O31 -0.00117 -0.00209 0.00423
O32 0.00083 -0.00087 0.00666
O33 0.00028 -0.00175 0.00141
O34 0.00024 -0.00128 0.00070
O35 0.00137 -0.00198 0.00082
O36 -0.00048 -0.00431 0.00234
K1 0.00156 0.00222 -0.00041
K2 -0.00027 0.00009 0.00070
K3 -0.00005 -0.00080 0.00162
K4 -0.00017 -0.00232 -0.00137
Tl1 0.00194 -0.00176 -0.00503
Tl2 0.00137 -0.00212 -0.00339

O17 moved by -0.00431 -0.00612 -0.01300; energy -197997.635322
Hg1 0.00130 0.00395 -0.00732
Hg2 0.00043 -0.00070 -0.00115
Hg3 -0.00829 -0.01018 -0.01479
Hg4 -0.00138 0.00049 0.00242
Ag1 0.00386 0.00122 -0.00645
Ag2 -0.00020 -0.00360 -0.00205
Sb1 -0.00110 -0.00187 0.00285
Sb2 -0.00648 0.01074 -0.00636
Sb3 0.00330 0.01200 0.01014
Sb4 -0.00141 0.00479 0.00037
Sb5 0.01514 -0.04346 -0.04165
Sb6 0.01224 -0.01688 0.00768
Sb7 0.01126 -0.00130 -0.00027
Sb8 0.00854 -0.07313 -0.09621
Sb9 -0.00079 0.00553 0.00635
Sb10 0.00066 0.00741 0.01346
Sb11 0.00043 -0.00532 0.00751
Sb12 0.00005 -0.00428 0.00571
O1 -0.00206 -0.00220 -0.00146
O2 0.00013 -0.00025 0.00302
O3 0.00112 -0.00203 0.00233
O4 -0.00110 -0.00159 -0.00142
O5 0.00147 -0.00165 -0.00220
O6 -0.00254 -0.00757 0.00306
O7 0.00254 -0.00294 -0.00260
O8 0.01450 -0.00793 -0.02673
O9 0.00098 -0.00401 -0.00179
O10 -0.00098 -0.03171 -0.01229
O11 0.00193 -0.00062 0.00233
O12 0.00028 -0.00254 -0.00399
O13 -0.02002 -0.01897 -0.00753
O14 -0.00399 0.01063 0.00723
O15 -0.00366 0.00656 -0.02718
O16 -0.00410 0.00979 0.01215
O17 -0.04125 0.17784 0.20372
O18 -0.00184 0.00210 -0.00225
O19 0.01542 -0.00050 0.00234
O20 0.00045 -0.00252 -0.00051
O21 0.00981 -0.01395 0.00893
O22 -0.00290 -0.00341 -0.00377
O23 0.00265 -0.00654 -0.00663
O24 -0.00037 -0.00241 0.00453
O25 -0.00100 0.00141 -0.00106
O26 -0.00067 -0.00129 -0.00567
O27 -0.00024 0.00160 -0.00387
O28 -0.00037 -0.00156 -0.00246
O29 0.00021 -0.00127 -0.00228
O30 0.00038 0.00333 -0.00599
O31 -0.00097 0.00232 -0.00366
O32 -0.00224 0.00081 -0.00741
O33 -0.00057 0.00243 -0.00156
O34 0.00075 0.00273 -0.00045
O35 0.00070 0.00165 0.00016
O36 0.00031 0.00426 -0.00249
K1 -0.00188 -0.00173 0.00144
K2 0.00006 0.00011 -0.00132
K3 -0.00019 0.00053 -0.00224
K4 -0.00018 0.00181 0.00237
Tl1 0.00064 0.00342 0.00431
Tl2 0.00122 0.00044 0.00269

O18 moved by 0.01500 0.00000 0.00000; energy -197997.635618
Hg1 0.00055 0.00040 -0.00123
Hg2 0.00035 0.00032 -0.00098
Hg3 -0.00034 0.00193 0.00331
Hg4 0.00083 0.00056 0.00038
Ag1 0.00028 0.00003 -0.00037
Ag2 0.00005 -0.00032 0.00007
Sb1 0.00011 -0.00382 0.00910
Sb2 -0.00321 0.00031 0.00176
Sb3 0.00021 0.00024 -0.00033
Sb4 -0.00075 -0.00030 0.00115
Sb5 -0.00010 0.00599 -0.01237
Sb6 0.10037 0.06461 -0.01336
Sb7 0.03258 0.02343 -0.01468
Sb8 -0.01930 0.00670 -0.01356
Sb9 -0.00941 -0.00664 -0.00069
Sb10 -0.00176 0.00003 -0.00178
Sb11 -0.00129 -0.00233 0.00141
Sb12 0.00274 -0.00453 0.00228
O1 -0.00013 -0.00031 -0.00116
O2 -0.00002 0.00005 -0.00052
O3 0.00025 0.00083 0.00001
O4 -0.00330 -0.00166 -0.00035
O5 0.00219 -0.00114 -0.00251
O6 0.00051 0.00027 -0.00045
O7 0.00025 0.00017 -0.00044
O8 -0.00023 -0.00045 -0.00023
O9 0.00083 -0.00056 0.00086
O10 0.00195 0.00062 0.00310
O11 -0.00128 0.00074 0.00158
O12 -0.00059 0.00065 0.00134
O13 -0.00417 -0.00825 0.00673
O14 0.00336 0.01016 0.01309
O15 0.03368 -0.00494 0.00539
O16 -0.00688 -0.00353 -0.00343
O17 0.00573 -0.00216 0.00187
O18 -0.19893 -0.12836 0.05758
O19 0.03126 0.00717 -0.01541
O20 0.00135 0.00122 -0.00252
O21 0.00305 0.00120 -0.00133
O22 0.00747 0.02219 0.00212
O23 0.00395 -0.00260 -0.00037
O24 0.00013 0.00092 -0.00198
O25 -0.00100 -0.00030 0.00067
O26 0.00029 0.00118 0.00106
O27 0.00020 0.00003 -0.00008
O28 0.00083 0.00076 -0.00001
O29 -0.00157 0.00428 0.00169
O30 0.00147 0.00084 0.00018
O31 -0.00146 0.00088 -0.00021
O32 0.00322 0.00532 -0.01950
O33 -0.00511 0.00416 -0.00286
O34 0.00204 0.00241 -0.00098
O35 -0.00036 0.00107 -0.00055
O36 0.00626 0.00469 -0.00174
K1 0.00775 -0.00485 -0.00015
K2 0.00116 0.00014 0.00000
K3 -0.00117 -0.00123 -0.00033
K4 0.00090 0.00000 0.00054
Tl1 -0.00077 0.00415 0.00254
Tl2 0.00495 -0.00238 -0.00333

O18 moved by -0.01500 0.00000 0.00000; energy -197997.635590
Hg1 -0.00002 -0.00016 0.00102
Hg2 0.00084 -0.00123 -0.00035
Hg3 0.00093 -0.00213 -0.00347
Hg4 0.00035 0.00035 -0.00170
Ag1 0.00019 0.00019 -0.00077
Ag2 0.00044 0.00012 -0.00124
Sb1 -0.00193 0.00199 -0.01032
Sb2 -0.00269 0.00313 -0.00241
Sb3 -0.00077 0.00041 0.00277
Sb4 0.00020 -0.00038 0.00128
Sb5 -0.00597 -0.00953 0.01176
Sb6 -0.10698 -0.07099 0.01777
Sb7 -0.03190 -0.02031 0.01904
Sb8 0.02020 -0.01006 0.01806
Sb9 0.00875 0.00598 0.00272
Sb10 -0.00006 0.00183 0.00062
Sb11 0.00241 0.00290 -0.00058
Sb12 -0.00161 0.00404 -0.00141
O1 0.00020 0.00011 -0.00133
O2 0.00001 -0.00029 0.00118
O3 0.00084 -0.00040 0.00107
O4 0.00200 0.00187 0.00148
O5 -0.00134 0.00145 0.00154
O6 -0.00036 -0.00130 0.00027
O7 -0.00017 0.00004 -0.00204
O8 0.00025 0.00070 0.00091
O9 -0.00214 0.00036 0.00023
O10 -0.00086 -0.00107 -0.00204
O11 0.00143 0.00031 -0.00176
O12 0.00146 -0.00092 -0.00234
O13 0.00282 0.00876 -0.00803
O14 -0.00318 -0.00980 -0.01520
O15 -0.03468 0.00585 -0.00663
O16 0.00890 0.00520 0.00393
O17 -0.00338 0.00274 -0.00156
O18 0.20460 0.13609 -0.06144
O19 -0.03238 -0.00758 0.01361
O20 -0.00124 -0.00175 0.00068
O21 -0.00101 -0.00279 0.00152
O22 -0.00762 -0.02289 -0.00327
O23 -0.00408 0.00266 -0.00070
O24 0.00213 -0.00157 0.00242
O25 -0.00115 0.00008 -0.00007
O26 -0.00173 -0.00115 -0.00188
O27 0.00079 -0.00150 0.00035
O28 -0.00110 -0.00142 -0.00008
O29 0.00138 -0.00429 -0.00183
O30 0.00058 -0.00056 0.00079
O31 -0.00068 -0.00069 0.00080
O32 -0.00471 -0.00540 0.01913
O33 0.00497 -0.00356 0.00278
O34 -0.00107 -0.00097 0.00127
O35 0.00244 -0.00139 0.00153
O36 -0.00640 -0.00472 0.00162
K1 -0.00728 0.00480 0.00124
K2 -0.00138 0.00009 -0.00062
K3 0.00095 0.00101 -0.00028
K4 -0.00126 -0.00046 0.00049
Tl1 0.00336 -0.00251 -0.00324
Tl2 -0.00231 0.00070 0.00269

O18 moved by 0.00000 0.01500 0.00000; energy -197997.635163
Hg1 0.00021 -0.00251 0.00472
Hg2 0.00077 0.00034 0.00186
Hg3 -0.00023 0.00212 0.00193
Hg4 0.00066 -0.00012 0.00091
Ag1 0.00027 0.00017 0.00060
Ag2 0.00009 -0.00004 0.00089
Sb1 -0.00125 -0.00299 0.01050
Sb2 -0.00324 -0.00293 0.00447
Sb3 -0.00033 -0.00093 0.00026
Sb4 -0.00038 -0.00090 0.00045
Sb5 -0.00028 0.01188 -0.01653
Sb6 0.06092 0.08276 -0.01551
Sb7 0.02535 0.10310 -0.07972
Sb8 0.00348 0.00910 -0.00302
Sb9 -0.01329 -0.01738 -0.00597
Sb10 -0.00069 -0.00057 -0.00200
Sb11 -0.00122 -0.00543 0.00382
Sb12 0.00585 -0.01450 0.01345
O1 0.00022 -0.00016 -0.00080
O2 0.00019 0.00035 -0.00260
O3 -0.00008 0.00204 -0.00029
O4 -0.00256 -0.00139 -0.00109
O5 0.00215 -0.00183 -0.00268
O6 0.00087 0.00129 -0.00110
O7 -0.00004 0.00069 -0.00076
O8 -0.00036 -0.00077 -0.00071
O9 -0.00051 -0.00053 0.00215
O10 0.00254 0.00095 0.00435
O11 -0.00145 0.00064 0.00286
O12 -0.00015 -0.00082 0.00048
O13 -0.01532 0.00877 -0.01318
O14 0.01311 0.00965 0.02113
O15 0.00449 -0.01329 0.00555
O16 -0.00322 -0.01089 -0.00349
O17 0.00421 -0.00524 -0.00067
O18 -0.13051 -0.26070 0.14226
O19 0.01447 -0.00298 -0.00688
O20 0.00179 0.00434 -0.00367
O21 -0.00119 0.00116 -0.00317
O22 0.02375 0.04011 0.00288
O23 0.00261 -0.00107 0.00057
O24 0.00217 0.00315 -0.00602
O25 -0.00308 0.00135 -0.00224
O26 0.00001 0.00073 0.00434
O27 0.00009 0.00080 -0.00081
O28 0.00087 0.00293 0.00101
O29 -0.00438 0.01151 0.00416
O30 0.00174 0.00180 -0.00061
O31 0.00096 0.00387 -0.00232
O32 0.00562 -0.00081 -0.01902
O33 -0.00307 0.03463 -0.02078
O34 0.00195 0.00149 -0.00270
O35 0.00003 -0.00049 -0.00436
O36 0.00396 0.00503 -0.00267
K1 -0.00384 0.00683 -0.00071
K2 0.00158 -0.00385 -0.00250
K3 -0.00133 -0.00284 -0.00096
K4 0.00136 -0.00403 -0.00093
Tl1 0.00128 0.00381 -0.00189
Tl2 0.00233 0.00263 -0.00320

O18 moved by 0.00000 -0.01500 0.00000; energy -197997.635166
Hg1 0.00033 0.00271 -0.00487
Hg2 0.00041 -0.00127 -0.00317
Hg3 0.00080 -0.00234 -0.00212
Hg4 0.00053 0.00104 -0.00224
Ag1 0.00021 0.00005 -0.00175
Ag2 0.00040 -0.00016 -0.00205
Sb1 -0.00055 0.00109 -0.01161
Sb2 -0.00268 0.00636 -0.00504
Sb3 -0.00024 0.00158 0.00222
Sb4 -0.00017 0.00024 0.00203
Sb5 -0.00574 -0.01545 0.01593
Sb6 -0.06809 -0.08639 0.01953
Sb7 -0.02207 -0.09505 0.07674
Sb8 -0.00245 -0.01200 0.00722
Sb9 0.01237 0.01660 0.00793
Sb10 -0.00112 0.00246 0.00080
Sb11 0.00234 0.00593 -0.00296
Sb12 -0.00477 0.01402 -0.01273
O1 -0.00014 -0.00005 -0.00169
O2 -0.00019 -0.00058 0.00324
O3 0.00117 -0.00159 0.00134
O4 0.00127 0.00161 0.00218
O5 -0.00129 0.00212 0.00167
O6 -0.00072 -0.00231 0.00089
O7 0.00011 -0.00048 -0.00174
O8 0.00037 0.00102 0.00138
O9 -0.00080 0.00031 -0.00105
O10 -0.00146 -0.00140 -0.00331
O11 0.00161 0.00040 -0.00305
O12 0.00103 0.00052 -0.00149
O13 0.01343 -0.00810 0.01161
O14 -0.01325 -0.00929 -0.02341
O15 -0.00422 0.01410 -0.00668
O16 0.00522 0.01243 0.00389
O17 -0.00192 0.00584 0.00105
O18 0.13399 0.26001 -0.13836
O19 -0.01599 0.00227 0.00554
O20 -0.00163 -0.00482 0.00174
O21 0.00317 -0.00278 0.00336
O22 -0.02311 -0.03963 -0.00389
O23 -0.00265 0.00100 -0.00166
O24 0.00009 -0.00382 0.00643
O25 0.00099 -0.00154 0.00285
O26 -0.00142 -0.00072 -0.00503
O27 0.00091 -0.00228 0.00109
O28 -0.00113 -0.00358 -0.00110
O29 0.00419 -0.01149 -0.00427
O30 0.00032 -0.00151 0.00160
O31 -0.00317 -0.00370 0.00295
O32 -0.00709 0.00094 0.01829
O33 0.00293 -0.03500 0.02116
O34 -0.00095 -0.00002 0.00297
O35 0.00201 0.00023 0.00538
O36 -0.00411 -0.00498 0.00252
K1 0.00373 -0.00647 0.00179
K2 -0.00181 0.00409 0.00190
K3 0.00111 0.00261 0.00034
K4 -0.00168 0.00354 0.00194
Tl1 0.00131 -0.00210 0.00123
Tl2 0.00026 -0.00424 0.00255

O18 moved by 0.00431 0.00612 0.01300; energy -197997.636281
Hg1 0.00019 0.00103 -0.00196
Hg2 0.00051 0.00136 -0.00221
Hg3 0.00294 -0.00024 -0.00176
Hg4 0.00053 -0.00020 -0.00202
Ag1 0.00002 0.00083 -0.00147
Ag2 0.00102 0.00123 -0.00281
Sb1 -0.00163 0.00373 -0.00638
Sb2 -0.00290 0.00302 -0.00028
Sb3 0.00012 -0.00244 -0.00433
Sb4 -0.00046 -0.00352 -0.00492
Sb5 -0.01080 -0.00465 -0.01653
Sb6 0.04436 0.03934 0.02106
Sb7 0.00040 -0.02078 0.06498
Sb8 -0.00397 0.00404 0.00301
Sb9 -0.00666 -0.00511 0.00150
Sb10 -0.00082 -0.00357 -0.00488
Sb11 -0.00003 0.00037 0.00155
Sb12 0.00136 -0.00057 0.00024
O1 -0.00002 0.00093 0.00002
O2 -0.00005 -0.00096 0.00191
O3 0.00039 0.00053 0.00138
O4 -0.00138 0.00000 0.00277
O5 0.00020 0.00051 0.00262
O6 0.00028 -0.00025 0.00068
O7 0.00019 0.00074 0.00109
O8 0.00108 0.00111 0.00475
O9 -0.00064 0.00150 0.00351
O10 0.00257 0.00209 0.00428
O11 -0.00154 0.00400 0.00386
O12 -0.00078 0.00256 0.00266
O13 0.00014 -0.00592 -0.00021
O14 0.01331 0.01644 0.00818
O15 0.00652 -0.00150 -0.00585
O16 -0.00176 -0.00250 0.02354
O17 0.00450 -0.00164 0.00130
O18 -0.06052 -0.02297 -0.09747
O19 -0.00068 -0.00421 -0.00478
O20 0.00107 0.00122 -0.00347
O21 0.00172 -0.00204 0.00080
O22 0.00978 0.01946 -0.00393
O23 0.00233 -0.00217 -0.00262
O24 -0.00001 -0.00338 0.00126
O25 -0.00075 -0.00051 0.00025
O26 -0.00040 0.00249 0.00001
O27 -0.00016 -0.00074 0.00146
O28 0.00059 0.00060 -0.00036
O29 -0.00080 0.00238 0.00071
O30 0.00154 0.00026 0.00157
O31 -0.00139 0.00012 0.00068
O32 -0.01011 -0.00700 0.01380
O33 -0.00067 -0.00181 -0.00422
O34 -0.00092 -0.00143 0.00049
O35 0.00206 -0.00171 0.00064
O36 0.00202 0.00188 -0.00271
K1 0.00111 -0.00038 0.00267
K2 0.00123 -0.00238 0.00006
K3 -0.00106 -0.00160 -0.00001
K4 0.00074 -0.00118 0.00128
Tl1 0.00272 -0.00110 -0.00153
Tl2 0.00337 -0.00530 -0.00385

O18 moved by -0.00431 -0.00612 -0.01300; energy -197997.636302
Hg1 0.00035 -0.00081 0.00175
Hg2 0.00068 -0.00223 0.00089
Hg3 -0.00243 0.00002 0.00156
Hg4 0.00066 0.00110 0.00071
Ag1 0.00046 -0.00062 0.00033
Ag2 -0.00055 -0.00145 0.00168
Sb1 -0.00021 -0.00558 0.00529
Sb2 -0.00302 0.00042 -0.00037
Sb3 -0.00066 0.00311 0.00676
Sb4 -0.00012 0.00286 0.00734
Sb5 0.00492 0.00122 0.01596
Sb6 -0.04535 -0.03886 -0.01793
Sb7 0.00121 0.02487 -0.06033
Sb8 0.00495 -0.00708 0.00119
Sb9 0.00592 0.00443 0.00052
Sb10 -0.00099 0.00540 0.00375
Sb11 0.00114 0.00013 -0.00065
Sb12 -0.00023 0.00000 0.00069
O1 0.00009 -0.00114 -0.00250
O2 0.00005 0.00073 -0.00125
O3 0.00071 -0.00010 -0.00030
O4 0.00007 0.00020 -0.00171
O5 0.00069 -0.00023 -0.00360
O6 -0.00014 -0.00079 -0.00086
O7 -0.00012 -0.00053 -0.00356
O8 -0.00109 -0.00087 -0.00411
O9 -0.00066 -0.00169 -0.00240
O10 -0.00149 -0.00253 -0.00321
O11 0.00169 -0.00297 -0.00404
O12 0.00164 -0.00282 -0.00366
O13 -0.00170 0.00643 -0.00105
O14 -0.01353 -0.01642 -0.01021
O15 -0.00638 0.00228 0.00478
O16 0.00388 0.00422 -0.02392
O17 -0.00223 0.00226 -0.00090
O18 0.06014 0.02234 0.09523
O19 -0.00091 0.00364 0.00348
O20 -0.00094 -0.00173 0.00162
O21 0.00029 0.00041 -0.00058
O22 -0.00966 -0.01994 0.00275
O23 -0.00241 0.00212 0.00152
O24 0.00229 0.00275 -0.00084
O25 -0.00140 0.00030 0.00031
O26 -0.00105 -0.00246 -0.00084
O27 0.00116 -0.00071 -0.00121
O28 -0.00085 -0.00125 0.00026
O29 0.00059 -0.00234 -0.00082
O30 0.00053 0.00004 -0.00061
O31 -0.00075 0.00010 -0.00012
O32 0.00854 0.00690 -0.01446
O33 0.00043 0.00250 0.00407
O34 0.00191 0.00287 -0.00024
O35 0.00001 0.00141 0.00031
O36 -0.00219 -0.00185 0.00257
K1 -0.00146 0.00084 -0.00167
K2 -0.00146 0.00261 -0.00069
K3 0.00084 0.00138 -0.00062
K4 -0.00108 0.00070 -0.00025
Tl1 -0.00015 0.00279 0.00087
Tl2 -0.00065 0.00362 0.00332

O25 moved by 0.01500 0.00000 0.00000; energy -197997.634237
Hg1 -0.00025 0.00011 0.00000
Hg2 0.01367 -0.00037 -0.00077
Hg3 0.00053 -0.00009 -0.00006
Hg4 -0.00679 0.00042 -0.00060
Ag1 0.00044 -0.00026 0.00246
Ag2 0.00044 0.00030 -0.00363
Sb1 -0.02803 -0.00149 -0.00111
Sb2 -0.00218 0.00160 -0.00062
Sb3 -0.00041 0.00027 0.00408
Sb4 -0.00022 -0.00044 -0.00163
Sb5 -0.00312 -0.00178 -0.00012
Sb6 -0.02580 0.00019 0.00114
Sb7 0.00041 0.00146 -0.00016
Sb8 0.00050 -0.00165 0.00448
Sb9 0.02048 -0.00036 0.00090
Sb10 0.01983 0.00088 -0.00006
Sb11 0.11618 -0.03924 -0.00560
Sb12 0.10564 0.03347 0.00549
O1 0.00124 -0.00004 -0.00120
O2 0.00339 -0.00003 0.00086
O3 0.00042 0.00016 0.00092
O4 -0.00062 -0.00224 -0.00081
O5 0.00042 0.00265 0.00112
O6 -0.00007 -0.00041 -0.00045
O7 -0.00115 0.00015 -0.00128
O8 -0.00196 0.00013 0.00018
O9 -0.00112 -0.00246 0.00180
O10 0.00071 -0.00011 0.00024
O11 0.00029 0.00043 0.00015
O12 0.00013 0.00217 -0.00199
O13 0.00042 0.00028 -0.00068
O14 0.00341 0.00033 -0.00094
O15 0.00015 0.00238 -0.00198
O16 0.00130 0.00092 0.00014
O17 0.00144 0.00018 0.00004
O18 0.00005 -0.00199 0.00075
O19 -0.00199 -0.00019 -0.00072
O20 -0.00228 -0.00020 -0.00086
O21 0.00079 -0.00086 0.00016
O22 -0.00026 0.00157 0.00070
O23 -0.00044 -0.00207 -0.00176
O24 0.00082 -0.00024 0.00019
O25 -0.38303 0.00520 -0.00205
O26 -0.00407 -0.00061 -0.00035
O27 0.00150 0.01838 -0.01253
O28 -0.00375 -0.01552 -0.00956
O29 -0.00371 0.01539 0.00968
O30 0.00141 -0.01895 0.01317
O31 0.01753 0.00013 0.00028
O32 0.00375 -0.00024 -0.00052
O33 0.03220 -0.01480 0.01751
O34 0.04403 0.01961 0.02511
O35 0.04190 -0.01779 -0.02195
O36 0.03134 0.01488 -0.01714
K1 0.00480 0.00006 0.00049
K2 0.00026 0.00006 -0.00234
K3 -0.00044 0.00008 0.00162
K4 -0.00284 -0.00030 0.00048
Tl1 0.00075 0.00102 -0.00013
Tl2 0.00195 -0.00011 -0.00048

O25 moved by -0.01500 0.00000 0.00000; energy -197997.634268
Hg1 0.00079 0.00009 -0.00005
Hg2 -0.01248 -0.00042 -0.00045
Hg3 0.00000 -0.00012 -0.00011
Hg4 0.00798 0.00050 -0.00075
Ag1 0.00003 0.00049 -0.00363
Ag2 0.00004 -0.00050 0.00247
Sb1 0.02622 -0.00054 -0.00009
Sb2 -0.00373 0.00183 -0.00007
Sb3 -0.00017 0.00038 -0.00164
Sb4 -0.00032 -0.00021 0.00406
Sb5 -0.00280 -0.00168 -0.00046
Sb6 0.02505 0.00033 0.00093
Sb7 0.00056 0.00159 0.00449
Sb8 0.00052 -0.00148 -0.00014
Sb9 -0.02123 -0.00037 0.00109
Sb10 -0.02165 0.00095 -0.00106
Sb11 -0.10218 0.03370 0.00556
Sb12 -0.11766 -0.04000 -0.00553
O1 -0.00116 -0.00016 -0.00128
O2 -0.00339 -0.00019 0.00000
O3 0.00065 0.00027 0.00015
O4 -0.00065 0.00251 0.00193
O5 0.00042 -0.00230 -0.00208
O6 0.00024 -0.00063 0.00027
O7 0.00122 0.00003 -0.00119
O8 0.00196 0.00012 0.00049
O9 -0.00020 0.00225 -0.00070
O10 0.00038 -0.00034 0.00081
O11 -0.00014 0.00059 -0.00036
O12 0.00075 -0.00246 0.00098
O13 -0.00200 0.00026 -0.00068
O14 -0.00328 0.00022 -0.00107
O15 -0.00013 -0.00157 0.00080
O16 0.00072 0.00070 0.00004
O17 0.00083 0.00043 0.00031
O18 -0.00011 0.00208 -0.00186
O19 0.00041 -0.00034 -0.00061
O20 0.00240 -0.00032 -0.00102
O21 0.00125 -0.00074 0.00002
O22 0.00033 -0.00232 -0.00185
O23 0.00034 0.00206 0.00067
O24 0.00143 -0.00035 0.00016
O25 0.38113 0.00616 0.00354
O26 0.00263 0.00063 -0.00044
O27 -0.00037 -0.02006 0.01296
O28 0.00336 0.01468 0.00933
O29 0.00364 -0.01556 -0.00994
O30 0.00050 0.01905 -0.01204
O31 -0.01968 0.00007 0.00034
O32 -0.00519 0.00029 -0.00029
O33 -0.03305 0.01574 -0.01818
O34 -0.04221 -0.01769 -0.02399
O35 -0.04062 0.01792 0.02372
O36 -0.03099 -0.01465 0.01648
K1 -0.00514 0.00031 0.00066
K2 -0.00050 0.00018 0.00173
K3 0.00023 -0.00030 -0.00222
K4 0.00250 -0.00016 0.00055
Tl1 0.00185 0.00063 -0.00056
Tl2 0.00062 -0.00157 -0.00019

O25 moved by 0.00000 0.01500 0.00000; energy -197997.636110
Hg1 0.00022 0.00034 -0.00513
Hg2 0.00053 -0.00081 -0.00275
Hg3 0.00031 0.00026 0.00130
Hg4 0.00055 -0.00042 0.00140
Ag1 -0.00082 0.00226 -0.00026
Ag2 0.00132 0.00208 -0.00007
Sb1 -0.00094 -0.00841 -0.00289
Sb2 -0.00310 -0.00069 -0.00486
Sb3 -0.00045 -0.00285 0.00090
Sb4 0.00003 -0.00392 0.00132
Sb5 -0.00296 -0.00241 0.00261
Sb6 -0.00037 -0.00178 0.00338
Sb7 0.00034 0.00010 0.00128
Sb8 0.00069 -0.00311 0.00107
Sb9 -0.00025 -0.01621 -0.00526
Sb10 -0.00136 -0.01230 0.00550
Sb11 -0.03862 0.05773 0.00850
Sb12 0.03985 0.05643 0.00872
O1 -0.00003 0.00095 -0.00107
O2 -0.00001 0.00029 0.00345
O3 0.00118 0.00103 0.00146
O4 -0.00019 0.00166 0.00146
O5 0.00011 0.00233 0.00021
O6 -0.00039 0.00020 0.00090
O7 0.00009 0.00156 -0.00160
O8 0.00005 0.00043 -0.00317
O9 -0.00141 0.00355 -0.00085
O10 0.00042 0.00029 0.00031
O11 0.00021 0.00103 -0.00042
O12 0.00094 0.00422 -0.00108
O13 -0.00085 0.00048 0.00029
O14 0.00001 0.00028 -0.00331
O15 0.00021 0.00209 -0.00157
O16 0.00140 0.00010 -0.00117
O17 0.00075 -0.00040 -0.00110
O18 -0.00025 0.00144 -0.00162
O19 -0.00078 0.00081 -0.00201
O20 0.00005 0.00106 0.00422
O21 -0.00024 -0.00111 0.00212
O22 0.00078 0.00365 0.00118
O23 -0.00084 0.00378 0.00149
O24 0.00237 -0.00063 0.00217
O25 -0.00161 -0.13425 0.00265
O26 -0.00007 0.00644 -0.00152
O27 0.01361 0.01087 -0.01182
O28 -0.00862 0.00878 0.00825
O29 0.00885 0.00983 0.00918
O30 -0.01206 0.01190 -0.01154
O31 -0.00110 -0.00204 -0.00021
O32 -0.00086 0.00188 -0.00132
O33 -0.00759 -0.00226 -0.00559
O34 0.01467 -0.00204 0.00641
O35 -0.01239 -0.00255 0.00634
O36 0.00643 -0.00300 -0.00499
K1 0.00000 0.00609 -0.00621
K2 -0.00048 0.00160 -0.00115
K3 0.00036 0.00104 -0.00138
K4 -0.00023 -0.00134 -0.00029
Tl1 0.00189 -0.00158 -0.00027
Tl2 0.00065 -0.00471 -0.00160

O25 moved by 0.00000 -0.01500 0.00000; energy -197997.636115
Hg1 0.00032 -0.00014 0.00494
Hg2 0.00066 0.00000 0.00156
Hg3 0.00022 -0.00046 -0.00147
Hg4 0.00064 0.00132 -0.00272
Ag1 0.00130 -0.00205 -0.00088
Ag2 -0.00085 -0.00229 -0.00107
Sb1 -0.00088 0.00663 0.00179
Sb2 -0.00282 0.00409 0.00423
Sb3 -0.00011 0.00350 0.00154
Sb4 -0.00059 0.00326 0.00113
Sb5 -0.00296 -0.00099 -0.00326
Sb6 -0.00039 0.00265 -0.00140
Sb7 0.00067 0.00300 0.00300
Sb8 0.00031 0.00003 0.00320
Sb9 -0.00050 0.01549 0.00730
Sb10 -0.00046 0.01416 -0.00667
Sb11 0.04150 -0.05691 -0.00769
Sb12 -0.04040 -0.05659 -0.00789
O1 0.00010 -0.00115 -0.00141
O2 0.00001 -0.00053 -0.00281
O3 -0.00008 -0.00058 -0.00039
O4 -0.00113 -0.00146 -0.00037
O5 0.00078 -0.00204 -0.00121
O6 0.00054 -0.00123 -0.00108
O7 -0.00001 -0.00136 -0.00089
O8 -0.00005 -0.00019 0.00381
O9 0.00010 -0.00375 0.00194
O10 0.00067 -0.00074 0.00076
O11 -0.00007 -0.00001 0.00024
O12 -0.00007 -0.00449 0.00009
O13 -0.00073 0.00004 -0.00162
O14 0.00011 0.00022 0.00150
O15 -0.00014 -0.00136 0.00043
O16 0.00060 0.00149 0.00137
O17 0.00155 0.00099 0.00147
O18 0.00014 -0.00145 0.00055
O19 -0.00079 -0.00132 0.00068
O20 0.00008 -0.00156 -0.00605
O21 0.00223 -0.00049 -0.00191
O22 -0.00073 -0.00439 -0.00232
O23 0.00074 -0.00378 -0.00256
O24 -0.00007 0.00004 -0.00180
O25 -0.00063 0.13368 -0.00151
O26 -0.00135 -0.00637 0.00072
O27 -0.01293 -0.01246 0.01229
O28 0.00857 -0.00953 -0.00852
O29 -0.00927 -0.00991 -0.00950
O30 0.01444 -0.01173 0.01273
O31 -0.00104 0.00229 0.00076
O32 -0.00057 -0.00195 0.00049
O33 0.00739 0.00283 0.00546
O34 -0.01367 0.00337 -0.00616
O35 0.01443 0.00213 -0.00538
O36 -0.00668 0.00290 0.00483
K1 -0.00032 -0.00532 0.00673
K2 0.00025 -0.00138 0.00051
K3 -0.00058 -0.00128 0.00074
K4 -0.00011 0.00086 0.00131
Tl1 0.00069 0.00326 -0.00041
Tl2 0.00194 0.00301 0.00090

O25 moved by 0.00431 0.00612 0.01300; energy -197997.636198
Hg1 0.00001 0.00106 -0.00892
Hg2 0.00423 -0.00356 0.01181
Hg3 0.00033 0.00021 -0.00080
Hg4 -0.00149 0.00041 0.00058
Ag1 -0.00085 0.00148 -0.00043
Ag2 0.00143 0.00153 -0.00208
Sb1 -0.00886 -0.01391 0.00002
Sb2 -0.00294 -0.00222 -0.00749
Sb3 0.00023 -0.00266 0.00099
Sb4 -0.00071 -0.00378 -0.00056
Sb5 -0.00307 0.00000 -0.00384
Sb6 -0.00741 0.01076 0.00188
Sb7 -0.00052 0.00309 -0.00411
Sb8 0.00145 0.00001 -0.00297
Sb9 0.00577 -0.01974 -0.00456
Sb10 0.00480 0.00011 0.00422
Sb11 0.02346 0.01569 0.03156
Sb12 0.04006 0.03562 0.03488
O1 0.00040 0.00067 -0.00108
O2 0.00102 0.00105 0.00400
O3 0.00167 0.00168 0.00238
O4 -0.00011 0.00121 -0.00026
O5 0.00050 0.00300 -0.00040
O6 -0.00077 0.00076 0.00151
O7 -0.00041 0.00287 -0.00159
O8 -0.00054 -0.00046 -0.00031
O9 -0.00100 0.00022 -0.00013
O10 0.00091 0.00040 0.00193
O11 -0.00009 0.00113 0.00151
O12 0.00073 0.00164 -0.00174
O13 -0.00048 -0.00054 0.00207
O14 0.00104 -0.00120 0.00336
O15 -0.00053 -0.00059 -0.00036
O16 0.00093 -0.00022 0.00118
O17 0.00138 -0.00077 0.00121
O18 0.00022 -0.00219 0.00029
O19 -0.00107 -0.00142 0.00163
O20 -0.00062 0.00204 0.00624
O21 -0.00126 -0.00169 0.00398
O22 0.00057 0.00412 0.00211
O23 -0.00092 0.00324 0.00157
O24 0.00322 -0.00120 0.00404
O25 -0.11184 -0.05322 -0.07932
O26 -0.00134 0.00394 -0.00516
O27 -0.00021 0.00102 -0.00795
O28 -0.01103 0.01080 0.00399
O29 0.00921 0.02081 0.01026
O30 0.00217 -0.00895 -0.00050
O31 0.00422 -0.00035 -0.00407
O32 0.00055 0.00019 -0.00686
O33 0.01905 -0.01053 0.00483
O34 0.03537 0.00798 0.01077
O35 -0.00766 -0.00342 -0.00299
O36 -0.00089 -0.00222 -0.00509
K1 0.00111 -0.00012 0.00461
K2 -0.00090 0.00034 -0.00470
K3 0.00051 -0.00016 -0.00290
K4 -0.00099 -0.00185 -0.00021
Tl1 0.00127 -0.00021 0.00114
Tl2 0.00070 -0.00193 0.00080

O25 moved by -0.00431 -0.00612 -0.01300; energy -197997.636207
Hg1 0.00052 -0.00082 0.00866
Hg2 -0.00305 0.00327 -0.01158
Hg3 0.00020 -0.00041 0.00063
Hg4 0.00269 0.00049 -0.00187
Ag1 0.00129 -0.00125 -0.00068
Ag2 -0.00092 -0.00172 0.00097
Sb1 0.00700 0.01199 -0.00115
Sb2 -0.00298 0.00562 0.00684
Sb3 -0.00080 0.00326 0.00148
Sb4 0.00016 0.00307 0.00302
Sb5 -0.00284 -0.00341 0.00321
Sb6 0.00679 -0.00991 0.00014
Sb7 0.00151 0.00005 0.00839
Sb8 -0.00044 -0.00306 0.00722
Sb9 -0.00673 0.01903 0.00654
Sb10 -0.00665 0.00161 -0.00533
Sb11 -0.02280 -0.01476 -0.03053
Sb12 -0.04172 -0.03677 -0.03326
O1 -0.00032 -0.00086 -0.00141
O2 -0.00101 -0.00128 -0.00332
O3 -0.00056 -0.00122 -0.00131
O4 -0.00120 -0.00099 0.00134
O5 0.00037 -0.00267 -0.00060
O6 0.00091 -0.00177 -0.00170
O7 0.00048 -0.00264 -0.00091
O8 0.00054 0.00071 0.00092
O9 -0.00032 -0.00039 0.00121
O10 0.00019 -0.00084 -0.00086
O11 0.00022 -0.00009 -0.00170
O12 0.00015 -0.00189 0.00072
O13 -0.00110 0.00105 -0.00339
O14 -0.00093 0.00170 -0.00517
O15 0.00059 0.00131 -0.00077
O16 0.00108 0.00179 -0.00100
O17 0.00090 0.00134 -0.00085
O18 -0.00032 0.00220 -0.00138
O19 -0.00050 0.00088 -0.00296
O20 0.00077 -0.00254 -0.00806
O21 0.00323 0.00006 -0.00376
O22 -0.00051 -0.00489 -0.00325
O23 0.00082 -0.00323 -0.00262
O24 -0.00091 0.00059 -0.00365
O25 0.11284 0.05280 0.07773
O26 -0.00007 -0.00387 0.00439
O27 0.00134 -0.00240 0.00819
O28 0.01097 -0.01145 -0.00403
O29 -0.00968 -0.02135 -0.01068
O30 -0.00020 0.00933 0.00132
O31 -0.00640 0.00056 0.00464
O32 -0.00199 -0.00022 0.00601
O33 -0.01964 0.01136 -0.00508
O34 -0.03344 -0.00646 -0.01028
O35 0.00964 0.00305 0.00392
O36 0.00042 0.00204 0.00507
K1 -0.00146 0.00074 -0.00365
K2 0.00070 -0.00012 0.00410
K3 -0.00074 -0.00008 0.00225
K4 0.00067 0.00136 0.00122
Tl1 0.00132 0.00187 -0.00181
Tl2 0.00188 0.00024 -0.00148

O26 moved by 0.01500 0.00000 0.00000; energy -197997.636658
Hg1 -0.00009 0.00011 0.00017
Hg2 0.00150 -0.00118 -0.00008
Hg3 0.00024 -0.00008 -0.00020
Hg4 -0.00435 0.00009 -0.00080
Ag1 -0.00010 0.00038 0.00056
Ag2 -0.00004 -0.00054 -0.00175
Sb1 -0.00336 -0.00023 -0.00159
Sb2 -0.00174 0.00179 -0.00021
Sb3 -0.00203 -0.00406 0.00545
Sb4 -0.00081 0.00408 -0.00297
Sb5 -0.00206 -0.00166 -0.00022
Sb6 -0.00332 0.00084 0.00192
Sb7 -0.00103 -0.00259 -0.00164
Sb8 -0.00045 0.00278 0.00660
Sb9 0.02291 -0.00111 0.00337
Sb10 0.02122 -0.00076 -0.00475
Sb11 -0.00180 -0.00923 -0.00099
Sb12 -0.00267 0.00817 0.00099
O1 0.00339 -0.00013 -0.00090
O2 0.00014 -0.00008 0.00028
O3 0.00042 0.00012 0.00068
O4 0.00082 0.00041 0.00076
O5 0.00022 -0.00108 -0.00020
O6 0.00004 -0.00043 -0.00031
O7 -0.00236 0.00013 -0.00155
O8 -0.00113 0.00007 0.00015
O9 0.00360 -0.00656 0.01592
O10 0.00031 -0.00064 -0.00115
O11 -0.00022 0.00084 0.00149
O12 0.00499 0.00671 -0.01707
O13 0.00229 0.00023 -0.00087
O14 0.00034 0.00027 -0.00096
O15 0.00044 -0.00073 -0.00065
O16 0.00109 0.00090 0.00009
O17 0.00127 0.00017 0.00014
O18 0.00097 0.00072 -0.00083
O19 -0.00277 -0.00027 -0.00058
O20 -0.00117 -0.00030 -0.00103
O21 0.00080 -0.00037 -0.00173
O22 0.00317 0.00597 0.01484
O23 0.00396 -0.00640 -0.01571
O24 0.00090 -0.00072 0.00183
O25 -0.00443 0.00053 0.00036
O26 -0.06053 -0.00580 0.00277
O27 0.00512 -0.01253 -0.00849
O28 0.00333 0.01272 -0.00781
O29 0.00210 -0.01102 0.00727
O30 0.00600 0.01292 0.00998
O31 0.00340 0.00025 0.00034
O32 0.00020 -0.00265 -0.00070
O33 0.00142 -0.00138 0.00007
O34 0.00103 0.00211 0.00029
O35 0.00222 -0.00158 0.00040
O36 0.00085 0.00166 -0.00023
K1 0.00037 0.00015 0.00010
K2 -0.00012 0.00036 -0.00097
K3 -0.00031 -0.00044 0.00043
K4 -0.00392 -0.00032 0.00039
Tl1 -0.00225 0.00719 -0.00053
Tl2 0.00195 0.00220 -0.00017

O26 moved by -0.01500 0.00000 0.00000; energy -197997.636681
Hg1 0.00063 0.00010 -0.00035
Hg2 -0.00031 0.00029 -0.00122
Hg3 0.00030 -0.00013 0.00003
Hg4 0.00554 0.00080 -0.00051
Ag1 0.00058 -0.00017 -0.00170
Ag2 0.00051 0.00033 0.00061
Sb1 0.00153 -0.00161 0.00044
Sb2 -0.00417 0.00162 -0.00043
Sb3 0.00147 0.00471 -0.00300
Sb4 0.00025 -0.00475 0.00542
Sb5 -0.00386 -0.00176 -0.00041
Sb6 0.00256 -0.00009 0.00010
Sb7 0.00203 0.00567 0.00593
Sb8 0.00145 -0.00588 -0.00231
Sb9 -0.02361 -0.00019 -0.00041
Sb10 -0.02295 0.00207 0.00269
Sb11 0.00294 0.00979 0.00186
Sb12 0.00375 -0.00864 -0.00010
O1 -0.00331 -0.00008 -0.00157
O2 -0.00015 -0.00015 0.00036
O3 0.00067 0.00032 0.00039
O4 -0.00211 -0.00021 0.00032
O5 0.00066 0.00135 -0.00080
O6 0.00010 -0.00060 0.00012
O7 0.00243 0.00007 -0.00093
O8 0.00112 0.00015 0.00043
O9 -0.00482 0.00628 -0.01464
O10 0.00078 0.00019 0.00223
O11 0.00036 0.00019 -0.00167
O12 -0.00421 -0.00707 0.01632
O13 -0.00386 0.00029 -0.00047
O14 -0.00022 0.00024 -0.00088
O15 -0.00038 0.00147 -0.00050
O16 0.00091 0.00069 0.00011
O17 0.00102 0.00041 0.00022
O18 -0.00106 -0.00071 -0.00024
O19 0.00119 -0.00026 -0.00076
O20 0.00130 -0.00023 -0.00074
O21 0.00120 -0.00122 0.00192
O22 -0.00317 -0.00679 -0.01619
O23 -0.00397 0.00631 0.01443
O24 0.00139 0.00013 -0.00147
O25 0.00228 -0.00075 0.00021
O26 0.05881 0.00672 -0.00369
O27 -0.00412 0.01122 0.00883
O28 -0.00358 -0.01319 0.00763
O29 -0.00229 0.01117 -0.00746
O30 -0.00393 -0.01246 -0.00893
O31 -0.00554 -0.00005 0.00024
O32 -0.00162 0.00256 -0.00012
O33 -0.00167 0.00201 -0.00015
O34 -0.00004 -0.00066 -0.00003
O35 -0.00015 0.00127 0.00056
O36 -0.00105 -0.00169 0.00011
K1 -0.00071 0.00034 0.00092
K2 -0.00011 -0.00013 0.00033
K3 0.00008 0.00021 -0.00106
K4 0.00358 -0.00018 0.00065
Tl1 0.00490 -0.00545 -0.00016
Tl2 0.00068 -0.00391 -0.00049

O26 moved by 0.00000 0.01500 0.00000; energy -197997.636045
Hg1 0.00026 0.00021 0.00016
Hg2 0.00174 -0.00571 0.00000
Hg3 0.00026 -0.00020 -0.00125
Hg4 0.00046 0.00424 -0.00359
Ag1 0.00079 -0.00115 -0.00217
Ag2 -0.00028 -0.00135 -0.00251
Sb1 -0.00381 -0.00874 -0.00082
Sb2 -0.00312 0.00245 0.00242
Sb3 0.00007 0.00092 0.00723
Sb4 -0.00003 -0.00137 0.00519
Sb5 -0.00303 -0.00028 -0.00093
Sb6 -0.00181 -0.00651 -0.00041
Sb7 0.00068 0.00016 -0.00134
Sb8 0.00053 -0.00340 -0.00058
Sb9 -0.00052 0.05051 -0.03902
Sb10 -0.00174 0.04875 0.03947
Sb11 -0.00391 -0.01758 -0.00264
Sb12 0.00510 -0.01868 -0.00293
O1 0.00074 -0.00094 -0.00291
O2 0.00030 0.00137 0.00013
O3 0.00015 0.00081 -0.00089
O4 0.00385 0.00134 -0.00525
O5 0.00038 0.00101 -0.00119
O6 0.00052 0.00026 -0.00233
O7 -0.00058 0.00026 -0.00286
O8 -0.00009 -0.00062 0.00439
O9 -0.00652 -0.00106 -0.01007
O10 0.00018 -0.00157 -0.00134
O11 0.00044 -0.00080 -0.00193
O12 0.00569 -0.00145 -0.01086
O13 -0.00044 0.00012 0.00017
O14 0.00019 0.00129 -0.00149
O15 -0.00012 0.00112 0.00004
O16 0.00080 0.00149 0.00153
O17 0.00136 0.00091 0.00134
O18 0.00113 0.00075 0.00159
O19 -0.00105 0.00046 0.00081
O20 0.00007 -0.00121 -0.00627
O21 0.00162 -0.00129 0.00089
O22 0.00536 -0.00074 0.00937
O23 -0.00539 -0.00084 0.00886
O24 0.00048 -0.00091 0.00110
O25 -0.00169 0.00627 0.00198
O26 -0.00670 -0.14254 0.00236
O27 -0.01155 0.01010 0.01398
O28 0.01097 0.01208 -0.01182
O29 -0.01049 0.01159 -0.01122
O30 0.01376 0.01227 0.01545
O31 -0.00081 0.00201 0.00086
O32 0.00187 0.00296 0.00082
O33 -0.00124 0.00585 -0.00059
O34 0.00190 0.00549 0.00168
O35 0.00016 0.00541 0.00178
O36 0.00149 0.00515 -0.00096
K1 0.00061 -0.00160 -0.00072
K2 0.00012 -0.00079 0.00139
K3 -0.00035 -0.00063 0.00155
K4 -0.00015 0.00245 0.00167
Tl1 0.00264 0.00085 -0.00040
Tl2 -0.00127 0.02106 0.00309

O26 moved by 0.00000 -0.01500 0.00000; energy -197997.636031
Hg1 0.00028 -0.00001 -0.00036
Hg2 -0.00057 0.00488 -0.00137
Hg3 0.00027 -0.00001 0.00108
Hg4 0.00073 -0.00331 0.00228
Ag1 -0.00031 0.00136 0.00103
Ag2 0.00075 0.00115 0.00136
Sb1 0.00202 0.00687 -0.00034
Sb2 -0.00279 0.00096 -0.00308
Sb3 -0.00066 -0.00033 -0.00472
Sb4 -0.00051 0.00066 -0.00269
Sb5 -0.00289 -0.00313 0.00031
Sb6 0.00107 0.00723 0.00245
Sb7 0.00029 0.00288 0.00554
Sb8 0.00049 0.00026 0.00479
Sb9 -0.00024 -0.05190 0.03957
Sb10 -0.00012 -0.04756 -0.03917
Sb11 0.00498 0.01814 0.00352
Sb12 -0.00394 0.01823 0.00382
O1 -0.00068 0.00075 0.00042
O2 -0.00030 -0.00160 0.00053
O3 0.00094 -0.00036 0.00196
O4 -0.00517 -0.00108 0.00639
O5 0.00049 -0.00069 0.00019
O6 -0.00038 -0.00129 0.00216
O7 0.00065 -0.00002 0.00037
O8 0.00008 0.00084 -0.00380
O9 0.00525 0.00094 0.01116
O10 0.00092 0.00112 0.00240
O11 -0.00030 0.00182 0.00173
O12 -0.00486 0.00125 0.00984
O13 -0.00115 0.00041 -0.00149
O14 -0.00007 -0.00077 -0.00035
O15 0.00017 -0.00035 -0.00119
O16 0.00120 0.00011 -0.00134
O17 0.00093 -0.00032 -0.00097
O18 -0.00121 -0.00069 -0.00267
O19 -0.00053 -0.00096 -0.00213
O20 0.00005 0.00067 0.00448
O21 0.00037 -0.00031 -0.00067
O22 -0.00534 0.00007 -0.01048
O23 0.00532 0.00091 -0.00990
O24 0.00182 0.00031 -0.00071
O25 -0.00045 -0.00654 -0.00141
O26 0.00583 0.14514 -0.00337
O27 0.01235 -0.01150 -0.01346
O28 -0.01102 -0.01265 0.01146
O29 0.01010 -0.01149 0.01085
O30 -0.01148 -0.01189 -0.01420
O31 -0.00134 -0.00182 -0.00029
O32 -0.00334 -0.00299 -0.00164
O33 0.00097 -0.00523 0.00049
O34 -0.00091 -0.00405 -0.00143
O35 0.00188 -0.00575 -0.00081
O36 -0.00169 -0.00519 0.00083
K1 -0.00096 0.00208 0.00176
K2 -0.00035 0.00102 -0.00202
K3 0.00012 0.00040 -0.00218
K4 -0.00019 -0.00293 -0.00066
Tl1 -0.00001 0.00077 -0.00029
Tl2 0.00336 -0.02450 -0.00358

O26 moved by 0.00431 0.00612 0.01300; energy -197997.634349
Hg1 0.00012 0.00165 -0.00313
Hg2 0.00136 -0.00228 -0.00014
Hg3 0.00024 -0.00210 -0.00408
Hg4 -0.00070 -0.00014 -0.00188
Ag1 0.00120 -0.00197 -0.00298
Ag2 -0.00087 -0.00238 -0.00387
Sb1 -0.00281 -0.00192 0.00051
Sb2 -0.00276 0.00539 -0.00922
Sb3 0.00082 0.01311 -0.00730
Sb4 -0.00183 0.01481 -0.01039
Sb5 -0.00275 -0.00458 -0.00940
Sb6 -0.00157 -0.00255 0.00212
Sb7 -0.00171 -0.01552 -0.01499
Sb8 0.00179 -0.01594 -0.01198
Sb9 0.00786 -0.01582 0.11154
Sb10 0.00114 0.05752 0.15547
Sb11 -0.00059 -0.00762 0.02298
Sb12 -0.00011 -0.00334 0.02325
O1 0.00155 -0.00348 0.00087
O2 0.00017 -0.00004 0.00306
O3 0.00171 -0.00265 0.00358
O4 0.00108 -0.00310 -0.00404
O5 0.00211 -0.00338 -0.00245
O6 -0.00105 -0.00332 0.00259
O7 -0.00086 -0.00353 -0.00022
O8 -0.00041 0.00405 0.00953
O9 0.01652 -0.01876 0.02848
O10 0.00133 0.00027 0.00450
O11 -0.00085 0.00136 0.00511
O12 -0.01262 -0.01433 0.01696
O13 0.00023 0.00261 0.00457
O14 0.00021 0.00096 0.00319
O15 -0.00185 0.00408 -0.00154
O16 0.00130 0.00401 0.00461
O17 0.00093 0.00349 0.00465
O18 0.00199 0.00453 -0.00162
O19 -0.00157 0.00450 0.00445
O20 -0.00036 -0.00415 0.00704
O21 0.00140 -0.00185 0.00626
O22 0.01933 0.01855 0.03629
O23 -0.01762 0.01393 0.02609
O24 0.00063 -0.00179 0.00755
O25 -0.00226 0.00173 -0.00335
O26 -0.01726 -0.06242 -0.39236
O27 -0.01561 0.01816 -0.00077
O28 -0.00680 -0.01097 -0.01105
O29 0.00786 -0.01714 -0.00660
O30 0.02092 0.02751 0.00575
O31 0.00023 0.00172 -0.00553
O32 0.00038 -0.00061 -0.00453
O33 0.00153 -0.00108 -0.00129
O34 0.00168 0.00494 -0.00022
O35 0.00056 0.00342 -0.00004
O36 -0.00095 -0.00055 -0.00140
K1 0.00009 -0.00041 0.00032
K2 -0.00047 0.00132 -0.00236
K3 0.00030 0.00104 -0.00193
K4 -0.00152 0.00142 0.00169
Tl1 -0.00079 0.00367 0.00720
Tl2 -0.00002 0.00996 0.01046

O26 moved by -0.00431 -0.00612 -0.01300; energy -197997.634419
Hg1 0.00042 -0.00145 0.00297
Hg2 -0.00015 0.00135 -0.00114
Hg3 0.00030 0.00189 0.00391
Hg4 0.00184 0.00105 0.00057
Ag1 -0.00072 0.00217 0.00184
Ag2 0.00134 0.00215 0.00271
Sb1 0.00094 0.00004 -0.00159
Sb2 -0.00317 -0.00201 0.00857
Sb3 -0.00138 -0.01239 0.00974
Sb4 0.00126 -0.01533 0.01274
Sb5 -0.00315 0.00116 0.00871
Sb6 0.00081 0.00333 -0.00018
Sb7 0.00271 0.01871 0.01930
Sb8 -0.00078 0.01286 0.01623
Sb9 -0.00818 0.01902 -0.11774
Sb10 -0.00407 -0.05012 -0.14021
Sb11 0.00176 0.00819 -0.02175
Sb12 0.00115 0.00289 -0.02217
O1 -0.00142 0.00325 -0.00333
O2 -0.00017 -0.00018 -0.00243
O3 -0.00061 0.00308 -0.00250
O4 -0.00238 0.00326 0.00506
O5 -0.00119 0.00361 0.00140
O6 0.00119 0.00228 -0.00276
O7 0.00090 0.00370 -0.00225
O8 0.00040 -0.00382 -0.00895
O9 -0.01723 0.01801 -0.02666
O10 -0.00024 -0.00071 -0.00341
O11 0.00098 -0.00032 -0.00523
O12 0.01313 0.01377 -0.01782
O13 -0.00185 -0.00209 -0.00594
O14 -0.00009 -0.00046 -0.00499
O15 0.00192 -0.00337 0.00043
O16 0.00070 -0.00241 -0.00440
O17 0.00137 -0.00290 -0.00427
O18 -0.00209 -0.00459 0.00062
O19 0.00002 -0.00504 -0.00579
O20 0.00049 0.00364 -0.00875
O21 0.00059 0.00027 -0.00609
O22 -0.01997 -0.01964 -0.03840
O23 0.01795 -0.01403 -0.02749
O24 0.00167 0.00123 -0.00726
O25 0.00010 -0.00193 0.00388
O26 0.01645 0.05360 0.38303
O27 0.01627 -0.01933 0.00092
O28 0.00638 0.01005 0.01109
O29 -0.00797 0.01708 0.00662
O30 -0.01828 -0.02645 -0.00464
O31 -0.00236 -0.00150 0.00603
O32 -0.00178 0.00059 0.00371
O33 -0.00177 0.00170 0.00121
O34 -0.00067 -0.00343 0.00046
O35 0.00150 -0.00370 0.00098
O36 0.00072 0.00048 0.00128
K1 -0.00042 0.00090 0.00067
K2 0.00024 -0.00108 0.00170
K3 -0.00052 -0.00126 0.00127
K4 0.00120 -0.00193 -0.00071
Tl1 0.00339 -0.00203 -0.00781
Tl2 0.00249 -0.01181 -0.01096

O27 moved by 0.01500 0.00000 0.00000; energy -197997.635627
Hg1 0.00030 0.00049 -0.00068
Hg2 0.00225 -0.00139 -0.00238
Hg3 0.00283 -0.00009 0.00313
Hg4 0.00533 0.00287 -0.00831
Ag1 -0.00013 -0.00533 -0.00327
Ag2 -0.00240 -0.00097 -0.00240
Sb1 -0.00682 0.00404 0.00104
Sb2 -0.00286 0.00260 0.00020
Sb3 0.00137 0.00383 -0.00211
Sb4 -0.00185 0.00138 -0.00085
Sb5 -0.00338 0.00036 -0.01125
Sb6 -0.00007 0.00236 0.00009
Sb7 0.00024 0.00329 0.00397
Sb8 0.00101 -0.00004 0.00341
Sb9 0.00121 -0.00645 0.01391
Sb10 0.08622 -0.06475 0.01593
Sb11 -0.02397 -0.00436 0.01340
Sb12 0.03733 -0.02640 0.02439
O1 -0.00068 0.00024 -0.00013
O2 0.00049 -0.00094 -0.00062
O3 0.00096 -0.00034 0.00081
O4 -0.00254 -0.00362 -0.00014
O5 0.00125 -0.00062 -0.00057
O6 -0.00031 -0.00103 0.00017
O7 -0.00001 -0.00025 -0.00055
O8 0.00546 -0.00604 0.02287
O9 0.00469 -0.00468 0.00274
O10 -0.00103 -0.00058 0.00189
O11 0.00221 0.00007 0.00115
O12 -0.00526 -0.00383 0.00257
O13 -0.00053 -0.00013 -0.00101
O14 0.00014 0.00043 -0.00055
O15 0.00028 -0.00028 -0.00050
O16 0.00539 0.00151 0.00028
O17 -0.00094 0.00105 0.00139
O18 -0.00034 -0.00041 -0.00100
O19 -0.00103 -0.00151 -0.00260
O20 -0.00012 0.00015 -0.00061
O21 0.00068 -0.00091 -0.00040
O22 -0.00130 -0.00138 -0.00285
O23 0.00150 -0.00145 -0.00337
O24 0.00154 -0.00061 -0.00039
O25 -0.00029 0.01318 -0.00717
O26 0.00388 -0.01201 -0.01483
O27 -0.19991 0.13463 -0.05936
O28 0.00423 0.00245 -0.00089
O29 -0.00741 0.00397 0.00068
O30 0.03784 0.00555 -0.00284
O31 0.04163 -0.01386 0.01859
O32 -0.00017 -0.00144 0.00012
O33 -0.00121 -0.00078 0.00146
O34 0.00387 0.00149 -0.00075
O35 0.00633 -0.01973 -0.00217
O36 0.00193 -0.00242 0.00133
K1 -0.00019 0.00002 0.00121
K2 -0.00002 -0.00001 -0.00047
K3 -0.00025 -0.00022 -0.00064
K4 -0.00044 -0.00147 -0.00059
Tl1 -0.00008 0.00201 0.00030
Tl2 0.00313 0.00235 -0.00073

O27 moved by -0.01500 0.00000 0.00000; energy -197997.635632
Hg1 0.00024 -0.00029 0.00052
Hg2 -0.00102 0.00051 0.00113
Hg3 -0.00234 -0.00013 -0.00329
Hg4 -0.00549 -0.00233 0.00762
Ag1 0.00067 0.00552 0.00218
Ag2 0.00286 0.00072 0.00126
Sb1 0.00490 -0.00583 -0.00217
Sb2 -0.00306 0.00081 -0.00084
Sb3 -0.00195 -0.00314 0.00460
Sb4 0.00129 -0.00198 0.00330
Sb5 -0.00253 -0.00373 0.01058
Sb6 -0.00072 -0.00162 0.00189
Sb7 0.00077 -0.00025 0.00028
Sb8 -0.00003 -0.00310 0.00087
Sb9 -0.00176 0.00556 -0.01191
Sb10 -0.08300 0.05995 -0.01467
Sb11 0.02537 0.00462 -0.01244
Sb12 -0.03614 0.02608 -0.02365
O1 0.00076 -0.00046 -0.00237
O2 -0.00048 0.00070 0.00124
O3 0.00014 0.00077 0.00027
O4 0.00122 0.00380 0.00121
O5 -0.00037 0.00090 -0.00043
O6 0.00045 -0.00002 -0.00035
O7 0.00007 0.00045 -0.00194
O8 -0.00544 0.00628 -0.02179
O9 -0.00603 0.00451 -0.00166
O10 0.00211 0.00009 -0.00083
O11 -0.00206 0.00091 -0.00133
O12 0.00603 0.00350 -0.00361
O13 -0.00105 0.00066 -0.00033
O14 -0.00002 0.00008 -0.00127
O15 -0.00021 0.00103 -0.00064
O16 -0.00340 0.00012 -0.00004
O17 0.00322 -0.00043 -0.00099
O18 0.00025 0.00041 -0.00006
O19 -0.00055 0.00103 0.00131
O20 0.00022 -0.00064 -0.00118
O21 0.00131 -0.00067 0.00058
O22 0.00135 0.00068 0.00172
O23 -0.00160 0.00145 0.00229
O24 0.00075 0.00004 0.00075
O25 -0.00215 -0.01336 0.00773
O26 -0.00536 0.01188 0.01376
O27 0.19691 -0.12942 0.05689
O28 -0.00460 -0.00314 0.00074
O29 0.00715 -0.00388 -0.00050
O30 -0.03463 -0.00518 0.00384
O31 -0.04462 0.01449 -0.01887
O32 -0.00125 0.00137 -0.00091
O33 0.00099 0.00138 -0.00149
O34 -0.00289 0.00004 0.00103
O35 -0.00406 0.01941 0.00314
O36 -0.00217 0.00244 -0.00147
K1 -0.00015 0.00048 -0.00021
K2 -0.00021 0.00026 -0.00019
K3 0.00003 0.00000 0.00002
K4 0.00007 0.00099 0.00161
Tl1 0.00266 -0.00031 -0.00098
Tl2 -0.00054 -0.00401 0.00005

O27 moved by 0.00000 0.01500 0.00000; energy -197997.635212
Hg1 0.00007 0.00011 -0.00181
Hg2 -0.00310 -0.00533 -0.00613
Hg3 0.00086 0.00003 0.00066
Hg4 -0.00042 0.00670 -0.00636
Ag1 -0.00186 0.00475 -0.00056
Ag2 0.00092 0.00248 -0.00103
Sb1 0.01000 -0.01604 -0.00622
Sb2 -0.00303 0.00016 -0.00147
Sb3 -0.00545 -0.01318 0.01338
Sb4 0.00150 -0.00530 0.00243
Sb5 -0.00311 -0.00421 0.00915
Sb6 -0.00022 -0.00517 0.00576
Sb7 -0.00001 0.00309 0.00258
Sb8 0.00128 -0.00104 0.00159
Sb9 -0.00351 0.01327 -0.01262
Sb10 -0.06047 0.08608 -0.02303
Sb11 -0.00454 0.00938 -0.00258
Sb12 -0.02033 0.08606 -0.07040
O1 0.00246 0.00088 -0.00193
O2 -0.00118 0.00134 0.00437
O3 -0.00003 0.00234 -0.00031
O4 0.00359 0.01064 0.00356
O5 -0.00033 0.00328 0.00025
O6 0.00061 0.00144 -0.00093
O7 -0.00293 0.00430 -0.00306
O8 -0.00445 -0.00157 -0.01631
O9 -0.00661 0.00327 -0.00039
O10 0.00065 -0.00012 -0.00272
O11 -0.00059 0.00170 -0.00154
O12 0.00261 0.03568 -0.01952
O13 -0.00090 -0.00065 0.00010
O14 -0.00006 0.00101 -0.00443
O15 -0.00063 0.00213 -0.00174
O16 0.00036 -0.00098 -0.00306
O17 0.00182 -0.00156 -0.00186
O18 0.00072 0.00155 -0.00155
O19 -0.00086 -0.00076 -0.00164
O20 0.00055 -0.00117 -0.00253
O21 0.00096 -0.00196 0.00163
O22 0.00137 -0.00051 0.00153
O23 -0.00174 0.00075 0.00285
O24 0.00139 -0.00179 0.00173
O25 0.01838 0.01168 -0.00975
O26 -0.01246 0.01073 0.01988
O27 0.13045 -0.25329 0.13794
O28 -0.00238 -0.00552 -0.00131
O29 0.00405 -0.01125 -0.00369
O30 -0.00476 -0.01168 0.00739
O31 -0.01972 -0.00274 -0.00310
O32 -0.00212 0.00477 -0.00257
O33 -0.00161 0.00421 -0.00542
O34 -0.00025 0.00065 0.00255
O35 -0.01908 0.03930 0.00441
O36 0.00212 0.00232 -0.00296
K1 -0.00010 -0.00162 0.00195
K2 0.00001 -0.00028 0.00115
K3 -0.00017 -0.00028 0.00079
K4 -0.00021 0.00108 0.00028
Tl1 0.00248 -0.00171 -0.00104
Tl2 -0.00006 -0.00742 -0.00229

O27 moved by 0.00000 -0.01500 0.00000; energy -197997.635234
Hg1 0.00047 0.00012 0.00162
Hg2 0.00423 0.00443 0.00477
Hg3 -0.00030 -0.00024 -0.00079
Hg4 0.00159 -0.00577 0.00505
Ag1 0.00225 -0.00449 -0.00042
Ag2 -0.00043 -0.00266 -0.00010
Sb1 -0.01165 0.01412 0.00503
Sb2 -0.00289 0.00326 0.00078
Sb3 0.00494 0.01388 -0.01113
Sb4 -0.00208 0.00460 -0.00001
Sb5 -0.00285 0.00075 -0.00976
Sb6 -0.00052 0.00592 -0.00369
Sb7 0.00100 0.00003 0.00174
Sb8 -0.00027 -0.00204 0.00273
Sb9 0.00285 -0.01416 0.01465
Sb10 0.06497 -0.08875 0.02408
Sb11 0.00552 -0.00868 0.00342
Sb12 0.01950 -0.08230 0.06503
O1 -0.00245 -0.00107 -0.00053
O2 0.00115 -0.00159 -0.00365
O3 0.00112 -0.00190 0.00141
O4 -0.00492 -0.01043 -0.00245
O5 0.00120 -0.00298 -0.00125
O6 -0.00047 -0.00247 0.00076
O7 0.00308 -0.00413 0.00062
O8 0.00447 0.00201 0.01703
O9 0.00525 -0.00340 0.00147
O10 0.00045 -0.00028 0.00384
O11 0.00073 -0.00064 0.00137
O12 -0.00184 -0.03712 0.01901
O13 -0.00067 0.00116 -0.00143
O14 0.00018 -0.00049 0.00257
O15 0.00068 -0.00137 0.00057
O16 0.00168 0.00257 0.00323
O17 0.00045 0.00215 0.00221
O18 -0.00081 -0.00153 0.00045
O19 -0.00072 0.00022 0.00028
O20 -0.00044 0.00067 0.00073
O21 0.00104 0.00035 -0.00143
O22 -0.00132 -0.00022 -0.00269
O23 0.00165 -0.00076 -0.00395
O24 0.00090 0.00118 -0.00134
O25 -0.02007 -0.01166 0.01005
O26 0.01129 -0.01086 -0.02110
O27 -0.13361 0.25191 -0.13395
O28 0.00212 0.00487 0.00122
O29 -0.00426 0.01120 0.00373
O30 0.00665 0.01203 -0.00643
O31 0.01757 0.00267 0.00375
O32 0.00065 -0.00477 0.00167
O33 0.00137 -0.00363 0.00538
O34 0.00120 0.00076 -0.00230
O35 0.02057 -0.03835 -0.00332
O36 -0.00229 -0.00237 0.00284
K1 -0.00024 0.00210 -0.00092
K2 -0.00023 0.00052 -0.00179
K3 -0.00005 0.00006 -0.00143
K4 -0.00015 -0.00158 0.00074
Tl1 0.00012 0.00337 0.00037
Tl2 0.00263 0.00577 0.00166

O27 moved by 0.00431 0.00612 0.01300; energy -197997.636294
Hg1 -0.00009 -0.00001 -0.00134
Hg2 -0.00046 -0.00078 0.00125
Hg3 0.00011 -0.00073 -0.00007
Hg4 -0.00574 -0.00326 0.00421
Ag1 0.00192 0.00271 0.00518
Ag2 -0.00128 -0.00192 -0.00024
Sb1 0.00081 -0.00130 0.00140
Sb2 -0.00305 -0.00012 -0.00510
Sb3 0.00007 0.00196 0.00215
Sb4 -0.00106 0.00188 0.00272
Sb5 -0.00154 0.00376 -0.01346
Sb6 -0.00056 0.00408 -0.00104
Sb7 -0.00003 -0.00222 -0.00351
Sb8 0.00075 -0.00467 -0.00266
Sb9 0.01037 -0.01121 -0.00875
Sb10 0.01546 -0.00506 0.02992
Sb11 -0.00690 0.00253 0.00870
Sb12 0.01588 -0.02471 0.06582
O1 0.00008 -0.00096 -0.00165
O2 -0.00050 0.00051 0.00007
O3 0.00128 -0.00027 0.00174
O4 -0.00067 -0.00013 -0.00051
O5 0.00100 0.00018 -0.00164
O6 -0.00057 -0.00113 0.00110
O7 -0.00025 0.00052 -0.00154
O8 0.01495 -0.01352 0.02718
O9 -0.00028 -0.00136 -0.00197
O10 -0.00081 -0.00238 0.00098
O11 0.00181 -0.00282 0.00102
O12 -0.00167 -0.00182 -0.00535
O13 -0.00067 0.00107 0.00108
O14 0.00017 -0.00063 0.00214
O15 0.00005 -0.00004 0.00058
O16 0.00222 0.00296 0.00416
O17 -0.00025 0.00153 0.00323
O18 0.00000 -0.00031 0.00070
O19 -0.00087 0.00103 0.00142
O20 -0.00132 0.00123 0.00514
O21 0.00041 0.00015 0.00140
O22 0.00084 0.00353 0.00227
O23 -0.00127 0.00235 0.00189
O24 0.00190 0.00049 0.00174
O25 -0.00400 -0.00200 -0.00534
O26 -0.01167 0.01282 -0.00006
O27 -0.05253 0.05039 -0.13292
O28 -0.00104 -0.00059 -0.00013
O29 -0.00416 -0.00054 0.02318
O30 0.01211 0.00269 -0.00805
O31 0.02472 -0.01046 0.00514
O32 -0.00098 0.00017 -0.00214
O33 0.00117 -0.00404 0.00221
O34 0.00039 -0.00119 -0.00291
O35 -0.00321 0.00687 -0.00719
O36 -0.00013 -0.00296 0.00152
K1 -0.00008 0.00107 -0.00011
K2 -0.00050 0.00147 -0.00277
K3 0.00005 0.00039 -0.00180
K4 -0.00207 -0.00194 -0.00153
Tl1 0.00146 -0.00013 0.00112
Tl2 0.00024 -0.00312 0.00142

O27 moved by -0.00431 -0.00612 -0.01300; energy -197997.636296
Hg1 0.00064 0.00023 0.00116
Hg2 0.00165 -0.00010 -0.00254
Hg3 0.00043 0.00050 -0.00007
Hg4 0.00704 0.00421 -0.00563
Ag1 -0.00160 -0.00215 -0.00576
Ag2 0.00175 0.00171 -0.00088
Sb1 -0.00265 -0.00058 -0.00254
Sb2 -0.00288 0.00355 0.00448
Sb3 -0.00065 -0.00135 0.00040
Sb4 0.00050 -0.00253 -0.00024
Sb5 -0.00436 -0.00715 0.01276
Sb6 -0.00018 -0.00337 0.00304
Sb7 0.00102 0.00532 0.00780
Sb8 0.00026 0.00156 0.00695
Sb9 -0.01124 0.01062 0.01070
Sb10 -0.01787 0.00729 -0.03124
Sb11 0.00812 -0.00201 -0.00790
Sb12 -0.01517 0.02658 -0.06593
O1 0.00001 0.00075 -0.00085
O2 0.00050 -0.00074 0.00058
O3 -0.00019 0.00071 -0.00067
O4 -0.00062 0.00037 0.00160
O5 -0.00012 0.00012 0.00064
O6 0.00072 0.00011 -0.00130
O7 0.00030 -0.00029 -0.00096
O8 -0.01448 0.01342 -0.02587
O9 -0.00108 0.00120 0.00304
O10 0.00187 0.00190 0.00007
O11 -0.00163 0.00380 -0.00121
O12 0.00253 0.00168 0.00422
O13 -0.00091 -0.00055 -0.00242
O14 -0.00005 0.00115 -0.00399
O15 0.00001 0.00079 -0.00172
O16 -0.00019 -0.00134 -0.00395
O17 0.00251 -0.00093 -0.00285
O18 -0.00009 0.00032 -0.00177
O19 -0.00070 -0.00155 -0.00276
O20 0.00146 -0.00176 -0.00702
O21 0.00160 -0.00178 -0.00125
O22 -0.00077 -0.00429 -0.00341
O23 0.00117 -0.00236 -0.00295
O24 0.00039 -0.00108 -0.00137
O25 0.00187 0.00173 0.00600
O26 0.01038 -0.01290 -0.00066
O27 0.05449 -0.05490 0.13406
O28 0.00076 -0.00007 0.00005
O29 0.00409 0.00057 -0.02400
O30 -0.01012 -0.00241 0.00897
O31 -0.02739 0.01079 -0.00464
O32 -0.00045 -0.00022 0.00134
O33 -0.00142 0.00466 -0.00226
O34 0.00058 0.00264 0.00318
O35 0.00525 -0.00707 0.00812
O36 -0.00008 0.00295 -0.00165
K1 -0.00026 -0.00058 0.00112
K2 0.00027 -0.00125 0.00215
K3 -0.00027 -0.00062 0.00117
K4 0.00176 0.00147 0.00257
Tl1 0.00113 0.00181 -0.00181
Tl2 0.00234 0.00143 -0.00211

O28 moved by 0.01500 0.00000 0.00000; energy -197997.635624
Hg1 0.00005 -0.00001 0.00013
Hg2 0.00098 -0.00039 0.00036
Hg3 0.00040 -0.00025 -0.00083
Hg4 -0.00008 0.00275 -0.00415
Ag1 0.00026 -0.00009 -0.00082
Ag2 0.00008 -0.00044 -0.00130
Sb1 -0.00149 -0.00241 -0.00326
Sb2 -0.00178 -0.00192 -0.00970
Sb3 -0.00039 0.00093 0.00221
Sb4 -0.00018 0.00049 0.00042
Sb5 -0.00363 -0.00199 0.00116
Sb6 -0.01003 -0.00661 0.00298
Sb7 -0.00121 -0.00103 0.00156
Sb8 0.00242 -0.00563 0.00110
Sb9 0.09392 0.06107 0.01617
Sb10 0.00215 0.00817 0.00973
Sb11 0.03288 0.02031 0.01471
Sb12 -0.01984 0.00739 0.01576
O1 0.00005 -0.00050 -0.00126
O2 0.00002 0.00027 0.00138
O3 0.00178 -0.00099 0.00281
O4 0.00026 0.00091 0.00089
O5 -0.00006 0.00047 0.00056
O6 -0.00154 -0.00210 0.00092
O7 0.00008 -0.00009 -0.00132
O8 -0.00029 -0.00040 0.00105
O9 -0.00202 0.00004 -0.00063
O10 0.00033 -0.00047 -0.00102
O11 0.00072 -0.00046 -0.00053
O12 0.00168 0.00049 -0.00280
O13 -0.00066 -0.00008 -0.00140
O14 0.00138 0.00120 -0.00323
O15 -0.00128 0.00454 -0.00251
O16 0.00135 0.00153 0.00030
O17 0.00091 0.00096 0.00021
O18 0.00091 0.00100 -0.00050
O19 -0.00124 0.00062 -0.00030
O20 0.00335 0.00667 0.01814
O21 -0.00048 0.00070 0.00082
O22 0.00619 0.00379 0.00113
O23 -0.00504 0.00297 0.00191
O24 0.00273 0.00167 0.00107
O25 -0.00451 -0.00869 -0.00720
O26 0.00277 0.01093 -0.01420
O27 0.00495 -0.00299 -0.00128
O28 -0.19805 -0.12695 -0.05000
O29 0.03621 -0.00502 -0.00595
O30 -0.00648 -0.00386 0.00415
O31 0.03179 0.00764 0.01555
O32 0.00082 0.00107 0.00151
O33 0.00437 -0.00230 -0.00026
O34 -0.00062 0.00219 0.00266
O35 0.00320 0.00214 0.00223
O36 0.00774 0.02411 -0.00267
K1 0.00105 0.00081 0.00029
K2 -0.00211 0.00191 -0.00196
K3 0.00341 0.00349 -0.00317
K4 0.00992 -0.00545 -0.00078
Tl1 0.00221 0.00138 -0.00111
Tl2 -0.00036 -0.00354 0.00028

O28 moved by -0.01500 0.00000 0.00000; energy -197997.635602
Hg1 0.00048 0.00021 -0.00028
Hg2 0.00020 -0.00049 -0.00163
Hg3 0.00013 0.00005 0.00066
Hg4 0.00131 -0.00183 0.00282
Ag1 0.00022 0.00030 -0.00032
Ag2 0.00041 0.00025 0.00019
Sb1 -0.00031 0.00057 0.00213
Sb2 -0.00415 0.00537 0.00916
Sb3 -0.00018 -0.00029 0.00024
Sb4 -0.00037 -0.00116 0.00205
Sb5 -0.00228 -0.00143 -0.00177
Sb6 0.00937 0.00740 -0.00100
Sb7 0.00221 0.00418 0.00277
Sb8 -0.00141 0.00257 0.00319
Sb9 -0.09992 -0.06854 -0.01643
Sb10 -0.00411 -0.00641 -0.01089
Sb11 -0.03206 -0.01975 -0.01386
Sb12 0.02085 -0.00819 -0.01511
O1 0.00003 0.00030 -0.00122
O2 -0.00003 -0.00051 -0.00075
O3 -0.00071 0.00145 -0.00177
O4 -0.00158 -0.00071 0.00020
O5 0.00094 -0.00019 -0.00156
O6 0.00171 0.00109 -0.00113
O7 0.00000 0.00030 -0.00116
O8 0.00031 0.00065 -0.00043
O9 0.00071 -0.00023 0.00174
O10 0.00077 0.00003 0.00210
O11 -0.00058 0.00149 0.00034
O12 -0.00081 -0.00078 0.00181
O13 -0.00092 0.00058 0.00003
O14 -0.00127 -0.00070 0.00139
O15 0.00134 -0.00381 0.00137
O16 0.00064 0.00005 -0.00011
O17 0.00138 -0.00038 0.00014
O18 -0.00102 -0.00100 -0.00058
O19 -0.00033 -0.00115 -0.00104
O20 -0.00328 -0.00725 -0.02043
O21 0.00250 -0.00232 -0.00064
O22 -0.00607 -0.00454 -0.00227
O23 0.00505 -0.00302 -0.00299
O24 -0.00046 -0.00229 -0.00073
O25 0.00260 0.00849 0.00774
O26 -0.00415 -0.01105 0.01365
O27 -0.00389 0.00151 0.00160
O28 0.20299 0.13354 0.05263
O29 -0.03756 0.00520 0.00593
O30 0.00855 0.00422 -0.00347
O31 -0.03346 -0.00733 -0.01451
O32 -0.00226 -0.00113 -0.00232
O33 -0.00465 0.00303 0.00016
O34 0.00158 -0.00080 -0.00246
O35 -0.00111 -0.00242 -0.00125
O36 -0.00814 -0.02407 0.00253
K1 -0.00141 -0.00030 0.00071
K2 0.00189 -0.00171 0.00136
K3 -0.00368 -0.00370 0.00247
K4 -0.00935 0.00444 0.00158
Tl1 0.00039 0.00031 0.00041
Tl2 0.00295 0.00187 -0.00097

O28 moved by 0.00000 0.01500 0.00000; energy -197997.635162
Hg1 0.00042 0.00052 -0.00251
Hg2 0.00066 -0.00400 -0.00549
Hg3 0.00040 -0.00070 -0.00141
Hg4 0.00014 0.00301 -0.00276
Ag1 0.00028 0.00001 -0.00176
Ag2 0.00010 -0.00019 -0.00209
Sb1 -0.00141 -0.00645 -0.00548
Sb2 -0.00284 -0.00117 -0.01154
Sb3 -0.00011 0.00037 0.00278
Sb4 -0.00049 0.00020 0.00154
Sb5 -0.00329 -0.00341 0.00222
Sb6 -0.01374 -0.01786 0.00659
Sb7 -0.00090 -0.00445 -0.00039
Sb8 0.00529 -0.01617 -0.00991
Sb9 0.05605 0.07984 0.01928
Sb10 0.00177 0.01385 0.01332
Sb11 0.02604 0.09797 0.07793
Sb12 0.00356 0.00987 0.00468
O1 0.00011 -0.00041 -0.00177
O2 0.00014 0.00059 0.00325
O3 0.00218 -0.00127 0.00313
O4 0.00060 0.00191 0.00105
O5 -0.00003 0.00220 0.00011
O6 -0.00168 -0.00236 0.00131
O7 0.00010 0.00026 -0.00159
O8 -0.00028 -0.00073 0.00141
O9 -0.00184 -0.00031 -0.00173
O10 0.00001 -0.00077 -0.00139
O11 0.00084 -0.00055 -0.00140
O12 0.00213 0.00090 -0.00415
O13 -0.00282 0.00209 0.00148
O14 0.00141 0.00243 -0.00591
O15 -0.00414 0.01192 -0.00483
O16 0.00179 0.00263 0.00099
O17 0.00064 0.00204 0.00094
O18 0.00105 0.00327 -0.00137
O19 0.00115 0.00365 0.00166
O20 0.00632 -0.00012 0.01729
O21 0.00001 -0.00072 0.00473
O22 0.00433 0.00464 0.00128
O23 -0.00384 0.03430 0.01940
O24 0.00262 0.00094 0.00268
O25 -0.01633 0.00913 0.01394
O26 0.01211 0.01229 -0.02244
O27 0.00329 -0.00592 0.00133
O28 -0.12861 -0.26046 -0.13405
O29 0.00434 -0.01401 -0.00635
O30 -0.00297 -0.01084 0.00398
O31 0.01420 -0.00254 0.00664
O32 0.00099 0.00554 0.00330
O33 0.00256 -0.00069 -0.00069
O34 0.00157 0.00460 0.00661
O35 -0.00117 0.00232 0.00403
O36 0.02476 0.04216 -0.00337
K1 0.00180 -0.00387 0.00195
K2 -0.00001 0.00175 0.00098
K3 0.00294 0.00619 -0.00307
K4 -0.00437 0.00597 0.00277
Tl1 0.00317 -0.00338 0.00201
Tl2 -0.00102 -0.00600 0.00087

O28 moved by 0.00000 -0.01500 0.00000; energy -197997.635173
Hg1 0.00011 -0.00032 0.00234
Hg2 0.00052 0.00310 0.00416
Hg3 0.00014 0.00051 0.00126
Hg4 0.00108 -0.00212 0.00148
Ag1 0.00019 0.00021 0.00062
Ag2 0.00039 0.00000 0.00097
Sb1 -0.00040 0.00460 0.00429
Sb2 -0.00306 0.00456 0.01088
Sb3 -0.00045 0.00028 -0.00035
Sb4 -0.00007 -0.00086 0.00091
Sb5 -0.00262 -0.00001 -0.00279
Sb6 0.01283 0.01855 -0.00456
Sb7 0.00190 0.00752 0.00469
Sb8 -0.00432 0.01311 0.01434
Sb9 -0.06322 -0.08523 -0.01935
Sb10 -0.00369 -0.01214 -0.01446
Sb11 -0.02268 -0.09270 -0.06995
Sb12 -0.00240 -0.01018 -0.00372
O1 -0.00004 0.00020 -0.00071
O2 -0.00015 -0.00082 -0.00260
O3 -0.00110 0.00171 -0.00205
O4 -0.00190 -0.00170 0.00006
O5 0.00090 -0.00190 -0.00110
O6 0.00183 0.00134 -0.00149
O7 -0.00002 -0.00005 -0.00089
O8 0.00029 0.00098 -0.00080
O9 0.00053 0.00012 0.00283
O10 0.00108 0.00031 0.00247
O11 -0.00069 0.00157 0.00121
O12 -0.00127 -0.00117 0.00317
O13 0.00130 -0.00155 -0.00284
O14 -0.00127 -0.00194 0.00398
O15 0.00421 -0.01116 0.00367
O16 0.00021 -0.00104 -0.00082
O17 0.00165 -0.00146 -0.00060
O18 -0.00114 -0.00325 0.00028
O19 -0.00279 -0.00420 -0.00304
O20 -0.00623 -0.00022 -0.01922
O21 0.00198 -0.00084 -0.00458
O22 -0.00423 -0.00530 -0.00239
O23 0.00388 -0.03532 -0.02093
O24 -0.00032 -0.00151 -0.00232
O25 0.01387 -0.00918 -0.01312
O26 -0.01380 -0.01244 0.02206
O27 -0.00230 0.00447 -0.00109
O28 0.13194 0.25956 0.12937
O29 -0.00432 0.01409 0.00622
O30 0.00503 0.01109 -0.00324
O31 -0.01633 0.00255 -0.00609
O32 -0.00240 -0.00554 -0.00401
O33 -0.00277 0.00126 0.00061
O34 -0.00060 -0.00323 -0.00641
O35 0.00321 -0.00265 -0.00306
O36 -0.02434 -0.04096 0.00309
K1 -0.00211 0.00434 -0.00093
K2 -0.00022 -0.00149 -0.00162
K3 -0.00310 -0.00640 0.00232
K4 0.00421 -0.00652 -0.00183
Tl1 -0.00059 0.00505 -0.00272
Tl2 0.00361 0.00433 -0.00156

O28 moved by 0.00431 0.00612 0.01300; energy -197997.634295
Hg1 0.00050 -0.00012 -0.00328
Hg2 0.00084 -0.00385 -0.00568
Hg3 0.00031 -0.00052 -0.00280
Hg4 -0.00276 0.00410 -0.00557
Ag1 0.00055 -0.00071 -0.00254
Ag2 -0.00083 -0.00164 -0.00438
Sb1 -0.00155 -0.00713 -0.00579
Sb2 -0.00274 -0.00732 -0.02305
Sb3 0.00011 0.00305 -0.00272
Sb4 -0.00088 0.00323 -0.00324
Sb5 -0.00266 0.00021 -0.00257
Sb6 -0.00970 -0.01239 0.00747
Sb7 -0.00119 -0.00575 -0.00001
Sb8 0.00494 -0.01659 -0.00951
Sb9 0.05546 0.06028 0.04469
Sb10 0.01068 0.01934 0.00345
Sb11 0.04208 0.12187 0.14393
Sb12 -0.00395 0.00821 0.01483
O1 0.00037 -0.00138 -0.00063
O2 0.00027 0.00130 0.00485
O3 0.00393 -0.00273 0.00659
O4 0.00030 0.00173 0.00215
O5 -0.00001 0.00160 0.00121
O6 -0.00228 -0.00275 0.00533
O7 -0.00019 -0.00034 -0.00031
O8 -0.00164 -0.00184 0.00570
O9 -0.00069 -0.00322 0.00061
O10 -0.00005 -0.00298 0.00170
O11 0.00070 -0.00143 0.00027
O12 0.00076 -0.00093 -0.00153
O13 -0.00287 0.00219 0.00125
O14 0.00040 -0.00009 -0.00464
O15 -0.00372 0.00993 -0.00434
O16 0.00141 0.00285 0.00223
O17 0.00113 0.00224 0.00236
O18 0.00071 0.00255 -0.00161
O19 0.00098 0.00374 0.00217
O20 0.01689 0.01241 0.04065
O21 -0.00191 0.00189 0.00507
O22 0.00486 0.00525 -0.00035
O23 -0.00546 0.03299 0.01363
O24 0.00497 0.00400 0.00355
O25 -0.01664 0.00850 0.00697
O26 -0.00102 -0.00173 -0.01773
O27 0.00223 -0.00463 0.00087
O28 -0.15472 -0.26215 -0.26206
O29 0.01773 -0.01272 -0.01470
O30 -0.00400 -0.00863 0.02883
O31 0.03046 0.00602 0.00942
O32 0.00052 0.00304 0.00058
O33 0.00208 -0.00028 -0.00288
O34 0.00188 0.00741 0.00751
O35 -0.00030 0.00399 0.00476
O36 0.01398 0.02668 -0.00804
K1 0.00071 -0.00107 0.00240
K2 -0.00227 0.00343 -0.00075
K3 0.00012 0.00071 0.00887
K4 -0.00110 0.00328 0.00423
Tl1 0.00194 -0.00002 0.00180
Tl2 0.00029 -0.00310 0.00081

O28 moved by -0.00431 -0.00612 -0.01300; energy -197997.634369
Hg1 0.00004 0.00033 0.00310
Hg2 0.00035 0.00292 0.00436
Hg3 0.00023 0.00032 0.00263
Hg4 0.00391 -0.00315 0.00422
Ag1 -0.00007 0.00092 0.00140
Ag2 0.00130 0.00141 0.00321
Sb1 -0.00028 0.00521 0.00463
Sb2 -0.00320 0.01077 0.02245
Sb3 -0.00067 -0.00243 0.00520
Sb4 0.00032 -0.00390 0.00572
Sb5 -0.00325 -0.00360 0.00193
Sb6 0.00887 0.01307 -0.00546
Sb7 0.00219 0.00880 0.00424
Sb8 -0.00393 0.01345 0.01376
Sb9 -0.06226 -0.06667 -0.04351
Sb10 -0.01238 -0.01724 -0.00434
Sb11 -0.03681 -0.10796 -0.12952
Sb12 0.00491 -0.00858 -0.01372
O1 -0.00028 0.00117 -0.00186
O2 -0.00028 -0.00152 -0.00419
O3 -0.00288 0.00321 -0.00556
O4 -0.00160 -0.00150 -0.00106
O5 0.00089 -0.00129 -0.00222
O6 0.00246 0.00176 -0.00554
O7 0.00025 0.00056 -0.00218
O8 0.00161 0.00206 -0.00501
O9 -0.00063 0.00298 0.00046
O10 0.00113 0.00251 -0.00062
O11 -0.00055 0.00244 -0.00045
O12 0.00013 0.00066 0.00047
O13 0.00132 -0.00165 -0.00256
O14 -0.00027 0.00060 0.00275
O15 0.00377 -0.00915 0.00319
O16 0.00059 -0.00126 -0.00203
O17 0.00116 -0.00165 -0.00198
O18 -0.00080 -0.00252 0.00054
O19 -0.00257 -0.00425 -0.00349
O20 -0.01733 -0.01310 -0.04352
O21 0.00394 -0.00352 -0.00487
O22 -0.00475 -0.00588 -0.00073
O23 0.00547 -0.03348 -0.01468
O24 -0.00273 -0.00465 -0.00318
O25 0.01410 -0.00856 -0.00638
O26 -0.00021 0.00203 0.01665
O27 -0.00117 0.00310 -0.00060
O28 0.15584 0.25333 0.24967
O29 -0.01765 0.01273 0.01459
O30 0.00590 0.00863 -0.02706
O31 -0.03167 -0.00578 -0.00857
O32 -0.00194 -0.00305 -0.00137
O33 -0.00232 0.00092 0.00275
O34 -0.00092 -0.00601 -0.00730
O35 0.00236 -0.00425 -0.00375
O36 -0.01402 -0.02622 0.00759
K1 -0.00105 0.00158 -0.00138
K2 0.00205 -0.00319 0.00010
K3 -0.00023 -0.00076 -0.00973
K4 0.00067 -0.00371 -0.00316
Tl1 0.00066 0.00166 -0.00246
Tl2 0.00226 0.00136 -0.00148

O29 moved by 0.01500 0.00000 0.00000; energy -197997.635624
Hg1 0.00012 0.00027 -0.00035
Hg2 0.00070 -0.00050 -0.00160
Hg3 0.00037 0.00001 0.00065
Hg4 -0.00009 -0.00182 0.00280
Ag1 0.00005 0.00047 0.00022
Ag2 0.00025 0.00009 -0.00034
Sb1 -0.00090 0.00074 0.00200
Sb2 -0.00141 0.00562 0.00905
Sb3 -0.00030 -0.00091 0.00181
Sb4 -0.00052 -0.00062 0.00099
Sb5 -0.00332 -0.00185 -0.00162
Sb6 -0.00981 0.00761 -0.00125
Sb7 0.00258 0.00536 0.00338
Sb8 -0.00133 0.00100 0.00251
Sb9 0.09312 -0.06585 -0.01423
Sb10 0.00267 -0.00641 -0.01047
Sb11 -0.01948 -0.00819 -0.01503
Sb12 0.03367 -0.01917 -0.01245
O1 -0.00002 0.00033 -0.00122
O2 -0.00003 -0.00057 -0.00079
O3 -0.00076 0.00142 -0.00073
O4 -0.00141 -0.00060 0.00015
O5 0.00096 -0.00039 -0.00148
O6 0.00132 0.00087 -0.00244
O7 0.00022 0.00028 -0.00126
O8 -0.00036 0.00072 -0.00057
O9 0.00081 -0.00092 0.00245
O10 0.00098 0.00077 0.00104
O11 -0.00011 0.00126 0.00082
O12 -0.00059 0.00005 0.00075
O13 -0.00066 0.00078 0.00024
O14 0.00106 -0.00040 0.00149
O15 0.00077 -0.00054 -0.00039
O16 0.00079 0.00022 0.00005
O17 0.00149 -0.00038 0.00003
O18 -0.00152 -0.00429 0.00117
O19 -0.00115 -0.00116 -0.00104
O20 0.00313 -0.00717 -0.02038
O21 0.00267 -0.00287 -0.00077
O22 -0.00496 -0.00347 -0.00313
O23 0.00625 -0.00404 -0.00211
O24 -0.00036 -0.00183 -0.00050
O25 -0.00486 0.00896 0.00812
O26 0.00144 -0.01034 0.01296
O27 -0.00678 0.00346 -0.00430
O28 0.03733 0.00407 0.00615
O29 -0.19970 0.12344 0.05418
O30 0.00513 0.00225 0.00206
O31 0.02987 -0.00641 -0.01367
O32 0.00024 -0.00162 -0.00243
O33 0.00790 -0.02416 0.00191
O34 0.00253 -0.00147 -0.00162
O35 0.00008 -0.00197 -0.00234
O36 0.00435 0.00257 0.00007
K1 0.00078 -0.00034 0.00072
K2 0.00242 -0.00179 -0.00155
K3 -0.00280 -0.00115 0.00027
K4 0.01424 0.00758 0.00268
Tl1 -0.00011 0.00133 0.00019
Tl2 0.00304 0.00167 -0.00083

O29 moved by -0.01500 0.00000 0.00000; energy -197997.635650
Hg1 0.00041 -0.00007 0.00020
Hg2 0.00049 -0.00039 0.00033
Hg3 0.00017 -0.00022 -0.00082
Hg4 0.00123 0.00274 -0.00413
Ag1 0.00041 -0.00025 -0.00133
Ag2 0.00022 -0.00029 -0.00079
Sb1 -0.00093 -0.00258 -0.00313
Sb2 -0.00449 -0.00217 -0.00960
Sb3 -0.00027 0.00154 0.00067
Sb4 -0.00003 -0.00005 0.00146
Sb5 -0.00261 -0.00157 0.00101
Sb6 0.00897 -0.00683 0.00323
Sb7 -0.00160 -0.00224 0.00091
Sb8 0.00233 -0.00403 0.00182
Sb9 -0.08901 0.05863 0.01416
Sb10 -0.00434 0.00818 0.00932
Sb11 0.02070 0.00844 0.01569
Sb12 -0.03233 0.01888 0.01347
O1 0.00010 -0.00054 -0.00127
O2 0.00003 0.00034 0.00141
O3 0.00183 -0.00096 0.00179
O4 0.00010 0.00080 0.00094
O5 -0.00009 0.00068 0.00048
O6 -0.00116 -0.00188 0.00221
O7 -0.00015 -0.00007 -0.00123
O8 0.00034 -0.00047 0.00118
O9 -0.00212 0.00071 -0.00134
O10 0.00012 -0.00121 0.00003
O11 0.00026 -0.00024 -0.00100
O12 0.00146 -0.00031 -0.00175
O13 -0.00091 -0.00029 -0.00160
O14 -0.00092 0.00091 -0.00333
O15 -0.00070 0.00128 -0.00076
O16 0.00121 0.00137 0.00013
O17 0.00081 0.00096 0.00033
O18 0.00142 0.00428 -0.00224
O19 -0.00044 0.00062 -0.00030
O20 -0.00295 0.00660 0.01809
O21 -0.00065 0.00125 0.00094
O22 0.00493 0.00267 0.00199
O23 -0.00641 0.00403 0.00104
O24 0.00263 0.00122 0.00085
O25 0.00250 -0.00916 -0.00758
O26 -0.00294 0.01024 -0.01353
O27 0.00778 -0.00486 0.00429
O28 -0.03645 -0.00460 -0.00613
O29 0.19496 -0.11634 -0.05197
O30 -0.00313 -0.00197 -0.00104
O31 -0.03246 0.00670 0.01469
O32 -0.00166 0.00156 0.00163
O33 -0.00797 0.02492 -0.00202
O34 -0.00158 0.00295 0.00188
O35 0.00201 0.00161 0.00325
O36 -0.00452 -0.00252 -0.00020
K1 -0.00111 0.00084 0.00028
K2 -0.00263 0.00197 0.00096
K3 0.00258 0.00089 -0.00086
K4 -0.01569 -0.00878 -0.00195
Tl1 0.00270 0.00037 -0.00089
Tl2 -0.00045 -0.00333 0.00014

O29 moved by 0.00000 0.01500 0.00000; energy -197997.635221
Hg1 0.00001 0.00049 -0.00259
Hg2 0.00079 -0.00403 -0.00563
Hg3 0.00010 -0.00075 -0.00137
Hg4 0.00095 0.00286 -0.00268
Ag1 0.00036 0.00002 -0.00210
Ag2 0.00021 -0.00019 -0.00171
Sb1 -0.00077 -0.00629 -0.00560
Sb2 -0.00366 -0.00130 -0.01218
Sb3 -0.00017 0.00117 0.00135
Sb4 -0.00019 -0.00038 0.00282
Sb5 -0.00233 -0.00343 0.00208
Sb6 0.01265 -0.01749 0.00698
Sb7 -0.00438 -0.01317 -0.01019
Sb8 0.00190 -0.00785 -0.00032
Sb9 -0.05265 0.07973 0.01773
Sb10 -0.00386 0.01369 0.01383
Sb11 -0.00284 0.01132 0.00485
Sb12 -0.02406 0.08939 0.06861
O1 0.00005 -0.00044 -0.00171
O2 -0.00009 0.00061 0.00334
O3 0.00204 -0.00164 0.00202
O4 0.00062 0.00178 0.00108
O5 -0.00028 0.00216 0.00032
O6 -0.00153 -0.00221 0.00278
O7 -0.00018 0.00025 -0.00157
O8 0.00027 -0.00067 0.00134
O9 -0.00237 0.00086 -0.00338
O10 -0.00017 -0.00136 -0.00061
O11 0.00012 0.00006 -0.00258
O12 0.00173 -0.00009 -0.00269
O13 0.00105 0.00222 0.00149
O14 -0.00144 0.00231 -0.00578
O15 -0.00091 0.00378 -0.00165
O16 0.00150 0.00260 0.00089
O17 0.00035 0.00214 0.00104
O18 0.00423 0.01151 -0.00466
O19 -0.00261 0.00365 0.00164
O20 -0.00639 0.00038 0.01781
O21 -0.00059 0.00061 0.00266
O22 0.00301 0.03078 0.01800
O23 -0.00477 0.00503 0.00124
O24 0.00223 -0.00012 0.00482
O25 0.01455 0.00984 0.01495
O26 -0.01169 0.01147 -0.02168
O27 0.00442 -0.01197 0.00335
O28 -0.00534 -0.01433 -0.00641
O29 0.11802 -0.25274 -0.12472
O30 -0.00172 -0.00497 0.00151
O31 -0.01583 -0.00294 0.00624
O32 -0.00241 0.00517 0.00322
O33 -0.02452 0.04250 -0.00308
O34 0.00293 0.00305 0.00383
O35 -0.00005 0.00369 0.00694
O36 -0.00267 -0.00128 -0.00072
K1 -0.00189 -0.00376 0.00192
K2 -0.00112 0.00708 -0.00154
K3 0.00069 0.00211 0.00040
K4 0.00693 0.00758 0.00368
Tl1 0.00257 -0.00208 0.00067
Tl2 -0.00085 -0.00646 0.00173

O29 moved by 0.00000 -0.01500 0.00000; energy -197997.635220
Hg1 0.00053 -0.00029 0.00243
Hg2 0.00040 0.00313 0.00430
Hg3 0.00044 0.00055 0.00123
Hg4 0.00020 -0.00198 0.00140
Ag1 0.00011 0.00020 0.00098
Ag2 0.00027 -0.00001 0.00058
Sb1 -0.00105 0.00445 0.00442
Sb2 -0.00227 0.00470 0.01153
Sb3 -0.00039 -0.00053 0.00110
Sb4 -0.00037 -0.00029 -0.00038
Sb5 -0.00359 0.00001 -0.00265
Sb6 -0.01327 0.01820 -0.00495
Sb7 0.00541 0.01631 0.01462
Sb8 -0.00092 0.00474 0.00462
Sb9 0.05828 -0.08538 -0.01776
Sb10 0.00214 -0.01201 -0.01499
Sb11 0.00392 -0.01061 -0.00390
Sb12 0.02294 -0.08558 -0.06117
O1 0.00002 0.00023 -0.00077
O2 0.00009 -0.00084 -0.00269
O3 -0.00095 0.00209 -0.00094
O4 -0.00193 -0.00157 0.00003
O5 0.00116 -0.00187 -0.00131
O6 0.00168 0.00119 -0.00297
O7 0.00025 -0.00004 -0.00091
O8 -0.00029 0.00093 -0.00074
O9 0.00107 -0.00107 0.00450
O10 0.00126 0.00091 0.00168
O11 0.00004 0.00096 0.00240
O12 -0.00086 -0.00018 0.00170
O13 -0.00268 -0.00168 -0.00285
O14 0.00154 -0.00181 0.00385
O15 0.00096 -0.00302 0.00050
O16 0.00050 -0.00102 -0.00072
O17 0.00194 -0.00156 -0.00070
O18 -0.00434 -0.01149 0.00357
O19 0.00109 -0.00420 -0.00302
O20 0.00657 -0.00073 -0.01979
O21 0.00258 -0.00220 -0.00247
O22 -0.00308 -0.03244 -0.01955
O23 0.00463 -0.00497 -0.00229
O24 0.00007 -0.00045 -0.00450
O25 -0.01640 -0.00990 -0.01413
O26 0.01050 -0.01161 0.02131
O27 -0.00343 0.01049 -0.00333
O28 0.00488 0.01378 0.00633
O29 -0.12180 0.25297 0.12063
O30 0.00378 0.00528 -0.00057
O31 0.01370 0.00296 -0.00569
O32 0.00094 -0.00517 -0.00395
O33 0.02367 -0.04063 0.00285
O34 -0.00192 -0.00163 -0.00358
O35 0.00214 -0.00408 -0.00603
O36 0.00242 0.00118 0.00061
K1 0.00153 0.00423 -0.00090
K2 0.00085 -0.00672 0.00067
K3 -0.00091 -0.00232 -0.00105
K4 -0.00753 -0.00815 -0.00276
Tl1 0.00002 0.00374 -0.00136
Tl2 0.00344 0.00479 -0.00244

O29 moved by 0.00431 0.00612 0.01300; energy -197997.635272
Hg1 -0.00025 -0.00003 -0.00344
Hg2 0.00060 -0.00400 -0.00638
Hg3 0.00020 -0.00042 -0.00240
Hg4 0.00373 0.00271 -0.00358
Ag1 0.00115 -0.00117 -0.00383
Ag2 -0.00004 -0.00078 -0.00235
Sb1 -0.00047 -0.00630 -0.00427
Sb2 -0.00326 -0.00536 -0.01833
Sb3 0.00049 0.00362 -0.00300
Sb4 -0.00076 0.00185 -0.00271
Sb5 -0.00357 0.00007 -0.00321
Sb6 0.00347 -0.00827 0.00631
Sb7 -0.00286 -0.01110 -0.00890
Sb8 0.00121 -0.00750 0.00026
Sb9 -0.00100 0.02492 0.03650
Sb10 -0.01081 0.01519 -0.00261
Sb11 -0.00740 0.00472 0.00591
Sb12 -0.02150 0.09695 0.12429
O1 -0.00031 -0.00117 -0.00055
O2 -0.00024 0.00106 0.00424
O3 0.00232 -0.00109 0.00503
O4 -0.00018 0.00111 0.00185
O5 0.00009 0.00150 0.00065
O6 -0.00256 -0.00300 0.00495
O7 0.00026 -0.00024 -0.00040
O8 0.00144 -0.00150 0.00530
O9 0.00001 -0.00140 0.00048
O10 0.00027 -0.00163 0.00118
O11 0.00117 -0.00155 0.00159
O12 0.00017 -0.00309 0.00051
O13 0.00118 0.00249 0.00172
O14 0.00041 -0.00016 -0.00310
O15 -0.00033 0.00244 -0.00163
O16 0.00092 0.00237 0.00226
O17 0.00091 0.00200 0.00219
O18 0.00280 0.00713 -0.00319
O19 -0.00265 0.00312 0.00191
O20 -0.01517 0.00858 0.02964
O21 -0.00195 0.00244 0.00305
O22 0.00189 0.02807 0.01093
O23 -0.00165 0.00317 -0.00135
O24 0.00322 0.00158 0.00469
O25 0.01294 0.01487 0.01247
O26 0.00171 -0.00771 -0.00977
O27 0.00050 -0.00746 0.02557
O28 0.00305 -0.01034 -0.01135
O29 0.04042 -0.17926 -0.21466
O30 0.00194 -0.00246 0.00198
O31 -0.01288 0.00123 0.00040
O32 -0.00128 0.00242 -0.00044
O33 -0.01001 0.01316 -0.00656
O34 0.00331 0.00357 0.00352
O35 -0.00109 0.00562 0.00642
O36 0.00025 0.00077 -0.00276
K1 -0.00032 -0.00136 0.00262
K2 -0.00197 0.00106 0.00455
K3 0.00034 0.00205 -0.00012
K4 0.00970 0.00847 0.00541
Tl1 0.00113 -0.00003 0.00103
Tl2 0.00130 -0.00190 0.00147

O29 moved by -0.00431 -0.00612 -0.01300; energy -197997.635323
Hg1 0.00078 0.00023 0.00326
Hg2 0.00059 0.00306 0.00500
Hg3 0.00033 0.00021 0.00222
Hg4 -0.00249 -0.00178 0.00225
Ag1 -0.00067 0.00136 0.00266
Ag2 0.00052 0.00057 0.00121
Sb1 -0.00134 0.00437 0.00311
Sb2 -0.00266 0.00875 0.01762
Sb3 -0.00105 -0.00297 0.00546
Sb4 0.00020 -0.00253 0.00519
Sb5 -0.00234 -0.00346 0.00257
Sb6 -0.00416 0.00896 -0.00429
Sb7 0.00384 0.01413 0.01313
Sb8 -0.00020 0.00436 0.00398
Sb9 0.00081 -0.02605 -0.03450
Sb10 0.00887 -0.01308 0.00169
Sb11 0.00845 -0.00396 -0.00479
Sb12 0.01829 -0.08875 -0.11466
O1 0.00038 0.00096 -0.00195
O2 0.00024 -0.00128 -0.00357
O3 -0.00123 0.00154 -0.00396
O4 -0.00112 -0.00089 -0.00076
O5 0.00079 -0.00119 -0.00165
O6 0.00271 0.00199 -0.00514
O7 -0.00019 0.00046 -0.00209
O8 -0.00142 0.00173 -0.00462
O9 -0.00134 0.00122 0.00055
O10 0.00082 0.00117 -0.00011
O11 -0.00102 0.00256 -0.00179
O12 0.00072 0.00278 -0.00154
O13 -0.00276 -0.00196 -0.00304
O14 -0.00030 0.00066 0.00122
O15 0.00038 -0.00168 0.00049
O16 0.00108 -0.00077 -0.00205
O17 0.00138 -0.00141 -0.00181
O18 -0.00289 -0.00709 0.00211
O19 0.00109 -0.00363 -0.00324
O20 0.01565 -0.00910 -0.03181
O21 0.00396 -0.00405 -0.00284
O22 -0.00182 -0.02915 -0.01202
O23 0.00147 -0.00310 0.00031
O24 -0.00093 -0.00217 -0.00430
O25 -0.01457 -0.01458 -0.01159
O26 -0.00326 0.00790 0.00860
O27 0.00047 0.00575 -0.02456
O28 -0.00369 0.00952 0.01107
O29 -0.03604 0.17079 0.20587
O30 0.00011 0.00270 -0.00104
O31 0.01038 -0.00110 0.00017
O32 -0.00016 -0.00244 -0.00036
O33 0.00960 -0.01225 0.00623
O34 -0.00227 -0.00210 -0.00323
O35 0.00316 -0.00594 -0.00547
O36 -0.00046 -0.00084 0.00262
K1 -0.00003 0.00185 -0.00158
K2 0.00176 -0.00061 -0.00541
K3 -0.00055 -0.00227 -0.00053
K4 -0.01062 -0.00926 -0.00439
Tl1 0.00148 0.00168 -0.00171
Tl2 0.00125 0.00016 -0.00214

O30 moved by 0.01500 0.00000 0.00000; energy -197997.635714
Hg1 0.00032 -0.00031 0.00052
Hg2 0.00262 0.00046 0.00107
Hg3 0.00244 -0.00008 -0.00324
Hg4 0.00408 -0.00190 0.00656
Ag1 -0.00229 0.00101 0.00116
Ag2 -0.00017 0.00563 0.00269
Sb1 -0.00743 -0.00581 -0.00258
Sb2 -0.00286 0.00076 -0.00085
Sb3 -0.00183 -0.00108 0.00383
Sb4 0.00166 -0.00459 0.00442
Sb5 -0.00327 -0.00367 0.01061
Sb6 -0.00053 -0.00148 0.00220
Sb7 0.00096 -0.00003 0.00065
Sb8 0.00025 -0.00338 0.00058
Sb9 0.00158 0.00580 -0.01195
Sb10 0.07602 0.05174 -0.01176
Sb11 0.03809 0.02542 -0.02254
Sb12 -0.02372 0.00438 -0.01255
O1 -0.00080 -0.00026 -0.00240
O2 0.00056 0.00074 0.00132
O3 0.00012 0.00073 0.00036
O4 0.00069 0.00109 0.00014
O5 -0.00116 0.00365 0.00099
O6 0.00046 0.00011 -0.00050
O7 0.00003 0.00057 -0.00204
O8 0.00564 0.00601 -0.02118
O9 -0.00659 0.00516 -0.00297
O10 0.00294 -0.00011 -0.00075
O11 -0.00121 0.00089 -0.00156
O12 0.00567 0.00449 -0.00310
O13 -0.00047 0.00067 -0.00034
O14 0.00021 0.00008 -0.00132
O15 -0.00013 0.00075 -0.00043
O16 -0.00108 0.00017 -0.00100
O17 0.00547 -0.00045 -0.00012
O18 0.00039 0.00072 -0.00043
O19 -0.00106 0.00100 0.00125
O20 -0.00019 -0.00065 -0.00125
O21 0.00140 -0.00046 0.00065
O22 0.00155 0.00116 0.00251
O23 -0.00145 0.00101 0.00158
O24 0.00083 -0.00018 0.00072
O25 -0.00046 -0.01334 0.00774
O26 0.00428 0.01256 0.01449
O27 0.03616 -0.00639 0.00364
O28 -0.00762 -0.00429 -0.00122
O29 0.00409 -0.00276 0.00089
O30 -0.18744 -0.12098 0.05254
O31 0.04059 0.01372 -0.01746
O32 0.00046 0.00082 -0.00093
O33 0.00205 0.00254 -0.00127
O34 0.00558 0.02053 0.00286
O35 0.00446 -0.00088 0.00133
O36 -0.00109 0.00106 -0.00165
K1 0.00004 0.00046 -0.00018
K2 -0.00020 0.00027 -0.00020
K3 -0.00003 -0.00004 0.00011
K4 -0.00059 0.00095 0.00148
Tl1 0.00248 0.00006 -0.00124
Tl2 -0.00049 -0.00403 0.00012

O30 moved by -0.01500 0.00000 0.00000; energy -197997.635662
Hg1 0.00022 0.00051 -0.00068
Hg2 -0.00147 -0.00133 -0.00232
Hg3 -0.00187 -0.00014 0.00308
Hg4 -0.00169 0.00250 -0.00736
Ag1 0.00279 -0.00084 -0.00231
Ag2 0.00058 -0.00585 -0.00377
Sb1 0.00572 0.00403 0.00145
Sb2 -0.00306 0.00265 0.00021
Sb3 0.00128 0.00180 -0.00138
Sb4 -0.00221 0.00397 -0.00193
Sb5 -0.00266 0.00029 -0.01129
Sb6 -0.00019 0.00223 -0.00023
Sb7 0.00004 0.00308 0.00363
Sb8 0.00073 0.00023 0.00367
Sb9 -0.00254 -0.00668 0.01395
Sb10 -0.08294 -0.05621 0.01288
Sb11 -0.03699 -0.02465 0.02318
Sb12 0.02455 -0.00516 0.01351
O1 0.00088 0.00004 -0.00010
O2 -0.00057 -0.00098 -0.00071
O3 0.00098 -0.00030 0.00071
O4 -0.00200 -0.00090 0.00095
O5 0.00204 -0.00339 -0.00201
O6 -0.00031 -0.00116 0.00032
O7 0.00005 -0.00038 -0.00045
O8 -0.00568 -0.00578 0.02225
O9 0.00540 -0.00542 0.00405
O10 -0.00185 -0.00038 0.00183
O11 0.00137 0.00010 0.00137
O12 -0.00477 -0.00475 0.00208
O13 -0.00111 -0.00013 -0.00100
O14 -0.00010 0.00043 -0.00050
O15 0.00019 -0.00001 -0.00070
O16 0.00308 0.00146 0.00123
O17 -0.00317 0.00107 0.00053
O18 -0.00050 -0.00071 -0.00063
O19 -0.00052 -0.00149 -0.00255
O20 0.00035 0.00016 -0.00055
O21 0.00060 -0.00112 -0.00046
O22 -0.00149 -0.00190 -0.00366
O23 0.00135 -0.00097 -0.00265
O24 0.00147 -0.00039 -0.00036
O25 -0.00138 0.01315 -0.00717
O26 -0.00565 -0.01268 -0.01556
O27 -0.03630 0.00501 -0.00335
O28 0.00741 0.00372 0.00144
O29 -0.00418 0.00274 -0.00107
O30 0.19371 0.12756 -0.05403
O31 -0.04194 -0.01311 0.01724
O32 -0.00191 -0.00089 0.00014
O33 -0.00226 -0.00184 0.00117
O34 -0.00481 -0.01910 -0.00260
O35 -0.00239 0.00065 -0.00034
O36 0.00084 -0.00113 0.00158
K1 -0.00039 0.00005 0.00118
K2 -0.00003 -0.00003 -0.00043
K3 -0.00018 -0.00017 -0.00075
K4 0.00028 -0.00143 -0.00045
Tl1 0.00012 0.00161 0.00055
Tl2 0.00308 0.00237 -0.00079

O30 moved by 0.00000 0.01500 0.00000; energy -197997.635319
Hg1 0.00035 0.00011 -0.00182
Hg2 0.00461 -0.00538 -0.00620
Hg3 -0.00033 0.00006 0.00060
Hg4 0.00157 0.00633 -0.00597
Ag1 -0.00047 0.00259 -0.00103
Ag2 0.00253 0.00469 0.00014
Sb1 -0.01218 -0.01616 -0.00581
Sb2 -0.00296 0.00010 -0.00158
Sb3 -0.00181 -0.00423 0.00273
Sb4 0.00467 -0.01406 0.01273
Sb5 -0.00261 -0.00389 0.00884
Sb6 -0.00095 -0.00532 0.00520
Sb7 -0.00017 0.00197 0.00134
Sb8 0.00091 -0.00014 0.00243
Sb9 0.00288 0.01295 -0.01212
Sb10 0.05124 0.07724 -0.02014
Sb11 0.02047 0.08213 -0.06496
Sb12 0.00583 0.00844 -0.00243
O1 -0.00241 0.00075 -0.00198
O2 0.00125 0.00143 0.00438
O3 0.00008 0.00214 -0.00020
O4 0.00059 0.00306 0.00081
O5 -0.00307 0.01046 0.00264
O6 0.00069 0.00160 -0.00104
O7 0.00276 0.00418 -0.00302
O8 0.00413 -0.00174 -0.01524
O9 -0.00388 0.03552 -0.01805
O10 0.00113 0.00083 -0.00087
O11 0.00006 0.00053 -0.00344
O12 0.00585 0.00334 -0.00150
O13 -0.00065 -0.00062 0.00017
O14 0.00016 0.00099 -0.00434
O15 -0.00035 0.00206 -0.00156
O16 0.00041 -0.00085 -0.00171
O17 0.00178 -0.00147 -0.00287
O18 0.00066 0.00167 -0.00144
O19 -0.00074 -0.00069 -0.00156
O20 -0.00038 -0.00112 -0.00242
O21 0.00073 -0.00220 0.00161
O22 0.00174 0.00061 0.00288
O23 -0.00128 -0.00036 0.00149
O24 0.00115 -0.00144 0.00174
O25 -0.02029 0.01183 -0.00966
O26 0.01184 0.01200 0.02062
O27 0.00594 -0.01257 0.00687
O28 -0.00417 -0.01132 -0.00342
O29 0.00201 -0.00512 -0.00132
O30 -0.12141 -0.23992 0.12694
O31 0.01678 -0.00237 -0.00296
O32 0.00072 0.00557 -0.00241
O33 -0.00243 0.00280 -0.00288
O34 0.02035 0.04018 0.00394
O35 0.00181 -0.00006 0.00267
O36 0.00168 0.00384 -0.00548
K1 -0.00004 -0.00154 0.00198
K2 0.00003 -0.00011 0.00088
K3 -0.00028 -0.00037 0.00101
K4 -0.00030 0.00111 0.00040
Tl1 0.00468 -0.00408 -0.00322
Tl2 -0.00097 -0.00595 -0.00039

O30 moved by 0.00000 -0.01500 0.00000; energy -197997.635315
Hg1 0.00018 0.00011 0.00163
Hg2 -0.00337 0.00448 0.00484
Hg3 0.00085 -0.00026 -0.00073
Hg4 -0.00037 -0.00540 0.00467
Ag1 0.00094 -0.00235 -0.00010
Ag2 -0.00197 -0.00485 -0.00110
Sb1 0.01019 0.01424 0.00462
Sb2 -0.00295 0.00332 0.00089
Sb3 0.00126 0.00485 -0.00032
Sb4 -0.00527 0.01346 -0.01047
Sb5 -0.00327 0.00043 -0.00945
Sb6 0.00019 0.00607 -0.00313
Sb7 0.00116 0.00115 0.00298
Sb8 0.00010 -0.00293 0.00189
Sb9 -0.00373 -0.01384 0.01415
Sb10 -0.05884 -0.07944 0.02094
Sb11 -0.01744 -0.07758 0.05993
Sb12 -0.00460 -0.00878 0.00326
O1 0.00256 -0.00093 -0.00047
O2 -0.00123 -0.00168 -0.00366
O3 0.00102 -0.00170 0.00130
O4 -0.00189 -0.00285 0.00029
O5 0.00396 -0.01016 -0.00362
O6 -0.00055 -0.00263 0.00087
O7 -0.00277 -0.00401 0.00057
O8 -0.00415 0.00218 0.01595
O9 0.00266 -0.03688 0.01965
O10 -0.00004 -0.00124 0.00195
O11 0.00007 0.00055 0.00331
O12 -0.00494 -0.00355 0.00049
O13 -0.00094 0.00113 -0.00151
O14 -0.00004 -0.00047 0.00249
O15 0.00040 -0.00130 0.00039
O16 0.00161 0.00245 0.00188
O17 0.00048 0.00205 0.00321
O18 -0.00075 -0.00165 0.00034
O19 -0.00083 0.00016 0.00020
O20 0.00052 0.00062 0.00062
O21 0.00127 0.00059 -0.00140
O22 -0.00169 -0.00136 -0.00406
O23 0.00118 0.00036 -0.00258
O24 0.00114 0.00083 -0.00138
O25 0.01771 -0.01180 0.00996
O26 -0.01354 -0.01216 -0.02185
O27 -0.00478 0.01115 -0.00661
O28 0.00391 0.01060 0.00349
O29 -0.00221 0.00514 0.00120
O30 0.12717 0.24009 -0.12232
O31 -0.01891 0.00231 0.00361
O32 -0.00212 -0.00559 0.00151
O33 0.00214 -0.00217 0.00278
O34 -0.01879 -0.03747 -0.00356
O35 0.00028 -0.00030 -0.00171
O36 -0.00190 -0.00394 0.00540
K1 -0.00030 0.00202 -0.00094
K2 -0.00026 0.00034 -0.00151
K3 0.00006 0.00015 -0.00164
K4 -0.00003 -0.00161 0.00061
Tl1 -0.00213 0.00577 0.00259
Tl2 0.00357 0.00428 -0.00028

O30 moved by 0.00431 0.00612 0.01300; energy -197997.636254
Hg1 0.00056 -0.00021 -0.00101
Hg2 0.00285 -0.00036 0.00229
Hg3 0.00169 -0.00076 -0.00194
Hg4 0.00881 -0.00455 0.00821
Ag1 0.00029 -0.00128 0.00076
Ag2 -0.00151 0.00629 0.00804
Sb1 -0.00650 -0.00439 0.00069
Sb2 -0.00295 -0.00063 -0.00536
Sb3 -0.00024 0.00192 0.00425
Sb4 0.00020 -0.00081 0.00367
Sb5 -0.00477 0.00253 -0.00707
Sb6 -0.00022 0.00285 -0.00074
Sb7 0.00050 -0.00237 -0.00364
Sb8 0.00082 -0.00619 -0.00447
Sb9 -0.00983 -0.00766 -0.01611
Sb10 0.02927 0.02808 0.02359
Sb11 0.00697 -0.00756 0.05180
Sb12 -0.00618 0.00441 0.00133
O1 -0.00038 -0.00106 -0.00236
O2 0.00083 0.00109 0.00064
O3 0.00103 -0.00005 0.00157
O4 0.00001 0.00047 -0.00103
O5 0.00026 0.00211 -0.00100
O6 -0.00033 -0.00069 0.00090
O7 0.00007 0.00072 -0.00193
O8 -0.01139 -0.00930 0.01236
O9 -0.00161 -0.00016 -0.00510
O10 0.00046 -0.00335 0.00097
O11 0.00065 -0.00132 -0.00036
O12 0.00333 0.00106 -0.00454
O13 -0.00069 0.00124 0.00130
O14 0.00006 -0.00077 0.00199
O15 -0.00010 0.00031 0.00090
O16 0.00114 0.00156 0.00247
O17 0.00252 0.00204 0.00410
O18 0.00010 -0.00008 0.00076
O19 -0.00089 0.00174 0.00255
O20 0.00131 0.00098 0.00499
O21 0.00045 0.00016 0.00200
O22 0.00198 0.00291 0.00372
O23 -0.00186 0.00435 0.00335
O24 0.00153 0.00070 0.00180
O25 0.00225 -0.00961 -0.00110
O26 0.01390 0.02114 0.00892
O27 0.01022 -0.00120 -0.00644
O28 -0.00060 -0.00277 0.02324
O29 0.00328 -0.00196 0.00036
O30 -0.05847 -0.02598 -0.10240
O31 -0.00176 -0.00212 -0.00530
O32 0.00014 0.00138 -0.00238
O33 0.00107 -0.00111 0.00077
O34 0.00771 0.01907 -0.00610
O35 0.00306 -0.00224 -0.00210
O36 -0.00207 -0.00375 0.00138
K1 -0.00010 0.00118 -0.00055
K2 -0.00046 0.00089 -0.00172
K3 0.00049 0.00097 -0.00257
K4 0.00119 -0.00112 -0.00071
Tl1 0.00273 -0.00205 0.00063
Tl2 -0.00086 -0.00468 0.00172

O30 moved by -0.00431 -0.00612 -0.01300; energy -197997.636240
Hg1 -0.00004 0.00043 0.00084
Hg2 -0.00166 -0.00050 -0.00357
Hg3 -0.00113 0.00052 0.00182
Hg4 -0.00723 0.00524 -0.00953
Ag1 0.00019 0.00149 -0.00188
Ag2 0.00208 -0.00594 -0.00830
Sb1 0.00467 0.00255 -0.00182
Sb2 -0.00294 0.00406 0.00472
Sb3 -0.00032 -0.00127 -0.00178
Sb4 -0.00074 0.00010 -0.00115
Sb5 -0.00117 -0.00594 0.00645
Sb6 -0.00055 -0.00209 0.00274
Sb7 0.00050 0.00545 0.00794
Sb8 0.00017 0.00310 0.00876
Sb9 0.00915 0.00695 0.01819
Sb10 -0.03127 -0.02635 -0.02379
Sb11 -0.00536 0.00901 -0.05071
Sb12 0.00730 -0.00489 -0.00054
O1 0.00044 0.00086 -0.00014
O2 -0.00082 -0.00131 0.00001
O3 0.00006 0.00049 -0.00050
O4 -0.00133 -0.00026 0.00212
O5 0.00061 -0.00180 0.00000
O6 0.00047 -0.00033 -0.00109
O7 0.00002 -0.00049 -0.00056
O8 0.01113 0.00940 -0.01158
O9 0.00031 0.00006 0.00611
O10 0.00064 0.00288 0.00010
O11 -0.00050 0.00234 0.00016
O12 -0.00242 -0.00131 0.00352
O13 -0.00088 -0.00071 -0.00264
O14 0.00006 0.00128 -0.00382
O15 0.00017 0.00044 -0.00205
O16 0.00087 0.00004 -0.00227
O17 -0.00023 -0.00144 -0.00373
O18 -0.00020 0.00008 -0.00183
O19 -0.00069 -0.00225 -0.00388
O20 -0.00120 -0.00150 -0.00684
O21 0.00154 -0.00176 -0.00180
O22 -0.00193 -0.00365 -0.00487
O23 0.00176 -0.00437 -0.00443
O24 0.00075 -0.00131 -0.00148
O25 -0.00435 0.00939 0.00178
O26 -0.01569 -0.02166 -0.00990
O27 -0.00918 -0.00023 0.00678
O28 0.00042 0.00222 -0.02393
O29 -0.00350 0.00200 -0.00045
O30 0.06005 0.02533 0.10186
O31 -0.00048 0.00224 0.00593
O32 -0.00156 -0.00143 0.00156
O33 -0.00132 0.00174 -0.00084
O34 -0.00665 -0.01731 0.00621
O35 -0.00099 0.00190 0.00304
O36 0.00187 0.00369 -0.00146
K1 -0.00024 -0.00069 0.00155
K2 0.00024 -0.00066 0.00109
K3 -0.00072 -0.00120 0.00194
K4 -0.00154 0.00063 0.00172
Tl1 -0.00014 0.00373 -0.00133
Tl2 0.00346 0.00303 -0.00241

K1 moved by 0.01500 0.00000 0.00000; energy -197997.636477
Hg1 0.00042 0.00012 -0.00015
Hg2 -0.00031 -0.00031 -0.00070
Hg3 -0.00098 -0.00008 -0.00007
Hg4 0.00071 0.00047 -0.00059
Ag1 0.00014 0.00022 -0.00091
Ag2 0.00011 -0.00023 -0.00024
Sb1 0.00138 -0.00096 0.00014
Sb2 -0.00364 0.00184 -0.00020
Sb3 -0.00019 0.00010 0.00029
Sb4 -0.00057 -0.00002 0.00190
Sb5 0.00052 -0.00169 -0.00096
Sb6 0.04139 0.00039 0.00108
Sb7 0.00145 -0.00740 0.00906
Sb8 0.00059 0.00824 -0.00532
Sb9 -0.00400 -0.00041 0.00130
Sb10 -0.00123 0.00050 -0.00091
Sb11 0.00071 -0.00893 0.00882
Sb12 0.00151 0.00782 -0.00731
O1 0.00017 -0.00011 -0.00129
O2 -0.00015 -0.00015 0.00026
O3 0.00069 -0.00010 0.00007
O4 -0.00095 0.00012 0.00045
O5 0.00053 -0.00016 -0.00081
O6 0.00030 -0.00032 0.00019
O7 -0.00015 0.00011 -0.00105
O8 -0.00027 0.00016 0.00042
O9 -0.00038 -0.00002 0.00055
O10 0.00023 -0.00003 0.00137
O11 -0.00042 0.00058 -0.00063
O12 0.00014 0.00020 -0.00001
O13 -0.00343 0.00018 -0.00060
O14 -0.00534 0.00032 -0.00063
O15 0.01108 0.00632 -0.00118
O16 0.00038 0.00094 -0.00185
O17 0.00069 0.00003 0.00246
O18 0.00706 -0.00354 0.00019
O19 0.00372 -0.00052 -0.00049
O20 0.00096 -0.00043 -0.00088
O21 0.00116 -0.00085 0.00011
O22 0.00090 0.00094 -0.00066
O23 0.00104 -0.00153 -0.00057
O24 0.00121 -0.00030 0.00016
O25 0.00390 0.00008 0.00002
O26 -0.00017 0.00081 -0.00065
O27 0.00047 -0.00066 0.00021
O28 0.00111 0.00164 -0.00036
O29 0.00084 -0.00170 0.00026
O30 0.00125 0.00028 0.00043
O31 -0.00374 0.00016 0.00024
O32 -0.00447 -0.00005 -0.00077
O33 0.00903 0.00438 -0.00212
O34 0.00025 0.00076 -0.00199
O35 0.00059 -0.00001 0.00226
O36 0.01546 -0.00760 0.00346
K1 -0.08528 0.00273 0.00071
K2 0.00044 0.00473 0.00358
K3 0.00068 -0.00245 -0.00214
K4 0.00046 -0.00024 0.00051
Tl1 0.00163 0.00162 0.00067
Tl2 0.00039 -0.00601 -0.00515

K1 moved by -0.01500 0.00000 0.00000; energy -197997.636485
Hg1 0.00012 0.00008 -0.00003
Hg2 0.00150 -0.00060 -0.00063
Hg3 0.00152 -0.00012 -0.00008
Hg4 0.00048 0.00044 -0.00071
Ag1 0.00034 -0.00001 -0.00023
Ag2 0.00037 0.00002 -0.00090
Sb1 -0.00319 -0.00091 -0.00123
Sb2 -0.00228 0.00157 -0.00042
Sb3 -0.00037 0.00056 0.00216
Sb4 0.00001 -0.00064 0.00055
Sb5 -0.00644 -0.00171 0.00024
Sb6 -0.04206 0.00038 0.00098
Sb7 -0.00038 0.01056 -0.00481
Sb8 0.00033 -0.01128 0.00958
Sb9 0.00325 -0.00032 0.00071
Sb10 -0.00060 0.00136 -0.00025
Sb11 0.00035 0.00939 -0.00791
Sb12 -0.00034 -0.00841 0.00823
O1 -0.00010 -0.00010 -0.00120
O2 0.00014 -0.00008 0.00038
O3 0.00040 0.00055 0.00099
O4 -0.00037 0.00007 0.00064
O5 0.00035 0.00044 -0.00020
O6 -0.00015 -0.00071 -0.00038
O7 0.00022 0.00010 -0.00143
O8 0.00026 0.00008 0.00023
O9 -0.00093 -0.00019 0.00055
O10 0.00088 -0.00042 -0.00028
O11 0.00056 0.00046 0.00046
O12 0.00073 -0.00047 -0.00098
O13 0.00185 0.00034 -0.00074
O14 0.00545 0.00020 -0.00115
O15 -0.01006 -0.00495 -0.00006
O16 0.00160 0.00064 0.00207
O17 0.00162 0.00055 -0.00207
O18 -0.00798 0.00404 -0.00135
O19 -0.00529 -0.00008 -0.00079
O20 -0.00083 -0.00008 -0.00097
O21 0.00085 -0.00074 0.00008
O22 -0.00085 -0.00169 -0.00049
O23 -0.00112 0.00151 -0.00051
O24 0.00107 -0.00029 0.00020
O25 -0.00604 -0.00023 0.00050
O26 -0.00126 -0.00076 -0.00015
O27 0.00052 -0.00080 0.00005
O28 -0.00136 -0.00228 0.00027
O29 -0.00105 0.00172 -0.00038
O30 0.00082 0.00002 0.00054
O31 0.00159 0.00005 0.00034
O32 0.00303 -0.00001 -0.00010
O33 -0.01024 -0.00421 0.00228
O34 0.00076 0.00070 0.00223
O35 0.00146 -0.00028 -0.00131
O36 -0.01447 0.00688 -0.00326
K1 0.08442 -0.00211 -0.00011
K2 -0.00062 -0.00454 -0.00422
K3 -0.00093 0.00220 0.00150
K4 -0.00080 -0.00024 0.00051
Tl1 0.00096 0.00008 -0.00135
Tl2 0.00228 0.00429 0.00441

K1 moved by 0.00000 0.01500 0.00000; energy -197997.636602
Hg1 0.00028 0.00073 -0.00104
Hg2 0.00070 -0.00249 -0.00299
Hg3 0.00026 -0.00176 -0.00293
Hg4 0.00057 0.00119 -0.00189
Ag1 0.00014 0.00028 -0.00128
Ag2 0.00034 0.00007 -0.00130
Sb1 -0.00130 -0.00430 -0.00127
Sb2 -0.00309 0.00429 0.00013
Sb3 -0.00040 0.00032 0.00311
Sb4 -0.00013 -0.00047 0.00276
Sb5 -0.00282 -0.00524 -0.00053
Sb6 -0.00045 -0.01601 0.00469
Sb7 -0.00796 0.01079 -0.00517
Sb8 0.00927 0.00866 -0.00597
Sb9 -0.00038 0.00946 0.00209
Sb10 -0.00064 0.00350 -0.00137
Sb11 -0.00773 0.00847 -0.00915
Sb12 0.00850 0.00683 -0.00813
O1 0.00019 0.00003 -0.00177
O2 0.00007 0.00002 0.00115
O3 0.00054 -0.00023 -0.00034
O4 0.00035 0.00092 -0.00059
O5 0.00033 0.00057 -0.00096
O6 0.00010 -0.00078 -0.00089
O7 -0.00011 0.00016 -0.00191
O8 -0.00005 0.00022 0.00132
O9 -0.00060 -0.00048 0.00016
O10 0.00071 0.00029 -0.00021
O11 -0.00020 0.00116 -0.00094
O12 0.00057 -0.00116 -0.00137
O13 -0.00082 -0.00102 0.00029
O14 0.00002 0.00365 -0.00185
O15 0.00747 0.00898 -0.00323
O16 0.00238 0.00200 0.00214
O17 -0.00027 0.00151 0.00236
O18 -0.00500 0.00673 -0.00281
O19 -0.00090 0.01119 -0.00836
O20 0.00014 -0.00288 -0.00175
O21 0.00096 -0.00267 0.00155
O22 0.00021 -0.00406 -0.00123
O23 -0.00029 -0.00380 -0.00116
O24 0.00120 -0.00221 0.00165
O25 -0.00120 0.00547 -0.00265
O26 -0.00081 -0.00180 -0.00028
O27 0.00027 -0.00259 0.00202
O28 0.00041 -0.00442 0.00016
O29 -0.00067 -0.00398 0.00015
O30 0.00124 -0.00163 0.00232
O31 -0.00100 -0.00101 0.00160
O32 -0.00065 0.00267 -0.00110
O33 0.00470 0.00653 -0.00273
O34 0.00172 0.00205 0.00232
O35 -0.00016 0.00121 0.00253
O36 -0.00811 0.00781 -0.00382
K1 0.00223 -0.06904 0.02643
K2 0.00386 0.00366 0.00539
K3 -0.00185 0.00171 0.00218
K4 -0.00017 0.00109 0.00072
Tl1 0.00166 0.00152 0.00089
Tl2 -0.00368 0.00829 0.01286

K1 moved by 0.00000 -0.01500 0.00000; energy -197997.636598
Hg1 0.00026 -0.00052 0.00087
Hg2 0.00049 0.00158 0.00168
Hg3 0.00027 0.00155 0.00276
Hg4 0.00062 -0.00028 0.00058
Ag1 0.00034 -0.00007 0.00014
Ag2 0.00014 -0.00028 0.00016
Sb1 -0.00052 0.00243 0.00011
Sb2 -0.00282 -0.00088 -0.00080
Sb3 -0.00016 0.00035 -0.00066
Sb4 -0.00043 -0.00018 -0.00031
Sb5 -0.00310 0.00182 -0.00008
Sb6 -0.00032 0.01672 -0.00268
Sb7 0.00881 -0.00766 0.00934
Sb8 -0.00812 -0.01170 0.01012
Sb9 -0.00038 -0.01020 -0.00007
Sb10 -0.00119 -0.00165 0.00024
Sb11 0.00898 -0.00796 0.01015
Sb12 -0.00751 -0.00734 0.00911
O1 -0.00012 -0.00024 -0.00071
O2 -0.00008 -0.00025 -0.00049
O3 0.00056 0.00067 0.00142
O4 -0.00167 -0.00072 0.00169
O5 0.00055 -0.00028 -0.00004
O6 0.00004 -0.00025 0.00071
O7 0.00018 0.00004 -0.00057
O8 0.00005 0.00002 -0.00067
O9 -0.00071 0.00028 0.00093
O10 0.00038 -0.00075 0.00128
O11 0.00034 -0.00014 0.00075
O12 0.00030 0.00090 0.00038
O13 -0.00075 0.00156 -0.00163
O14 0.00010 -0.00314 0.00000
O15 -0.00704 -0.00804 0.00200
O16 -0.00037 -0.00039 -0.00195
O17 0.00255 -0.00091 -0.00199
O18 0.00464 -0.00657 0.00167
O19 -0.00070 -0.01113 0.00636
O20 -0.00001 0.00238 -0.00006
O21 0.00104 0.00107 -0.00134
O22 -0.00013 0.00330 0.00009
O23 0.00017 0.00377 0.00009
O24 0.00109 0.00163 -0.00127
O25 -0.00095 -0.00595 0.00365
O26 -0.00062 0.00188 -0.00056
O27 0.00073 0.00113 -0.00178
O28 -0.00070 0.00380 -0.00028
O29 0.00050 0.00402 -0.00030
O30 0.00083 0.00193 -0.00137
O31 -0.00114 0.00119 -0.00102
O32 -0.00079 -0.00271 0.00029
O33 -0.00518 -0.00596 0.00273
O34 -0.00073 -0.00060 -0.00205
O35 0.00222 -0.00151 -0.00156
O36 0.00823 -0.00792 0.00382
K1 -0.00260 0.06884 -0.02540
K2 -0.00417 -0.00346 -0.00611
K3 0.00165 -0.00193 -0.00283
K4 -0.00017 -0.00157 0.00030
Tl1 0.00093 0.00015 -0.00156
Tl2 0.00615 -0.00985 -0.01324

K1 moved by 0.00431 0.00612 0.01300; energy -197997.636888
Hg1 0.00034 0.00013 0.00060
Hg2 0.00024 -0.00073 0.00193
Hg3 0.00002 -0.00082 0.00275
Hg4 0.00057 0.00063 0.00028
Ag1 0.00027 -0.00021 -0.00007
Ag2 0.00014 -0.00050 0.00013
Sb1 -0.00020 -0.00149 0.00178
Sb2 -0.00323 0.00266 0.00121
Sb3 -0.00036 0.00160 0.00455
Sb4 -0.00030 0.00110 0.00460
Sb5 -0.00214 -0.00266 0.00209
Sb6 0.01173 -0.00213 -0.00650
Sb7 0.00309 -0.00450 0.00159
Sb8 -0.00178 -0.00246 -0.00264
Sb9 -0.00138 0.00197 -0.00127
Sb10 -0.00069 0.00194 0.00096
Sb11 0.00361 -0.00690 0.00120
Sb12 -0.00210 -0.00204 -0.00332
O1 0.00016 -0.00053 -0.00212
O2 -0.00001 0.00000 -0.00091
O3 0.00051 -0.00042 -0.00074
O4 -0.00021 0.00015 -0.00110
O5 0.00040 -0.00045 -0.00191
O6 0.00021 -0.00085 -0.00098
O7 -0.00010 -0.00031 -0.00215
O8 -0.00010 0.00023 -0.00098
O9 -0.00078 -0.00036 -0.00045
O10 0.00076 -0.00063 -0.00117
O11 -0.00033 0.00024 -0.00199
O12 0.00076 -0.00115 -0.00220
O13 -0.00151 0.00042 -0.00037
O14 -0.00136 0.00123 0.00020
O15 0.00705 0.00437 0.00070
O16 0.00044 0.00186 -0.00105
O17 0.00145 0.00133 0.00016
O18 -0.00041 0.00053 0.00167
O19 0.00056 -0.00444 0.00387
O20 0.00042 -0.00184 -0.00067
O21 0.00148 -0.00031 -0.00045
O22 0.00036 -0.00036 0.00064
O23 0.00019 -0.00074 0.00055
O24 0.00072 0.00019 -0.00034
O25 0.00022 -0.00340 0.00577
O26 -0.00095 -0.00157 0.00003
O27 0.00101 -0.00023 -0.00047
O28 0.00026 -0.00019 0.00132
O29 0.00012 -0.00089 0.00158
O30 0.00059 0.00073 -0.00023
O31 -0.00184 0.00036 0.00043
O32 -0.00189 0.00007 -0.00001
O33 0.00363 0.00212 0.00132
O34 -0.00003 0.00149 -0.00123
O35 0.00125 0.00054 0.00038
O36 0.00283 -0.00167 0.00224
K1 -0.02312 -0.00482 -0.02584
K2 0.00406 0.00709 0.00393
K3 -0.00150 0.00164 -0.00001
K4 0.00001 0.00012 0.00020
Tl1 0.00173 0.00214 0.00032
Tl2 -0.00491 0.01271 0.01221

K1 moved by -0.00431 -0.00612 -0.01300; energy -197997.636875
Hg1 0.00019 0.00007 -0.00077
Hg2 0.00094 -0.00018 -0.00322
Hg3 0.00052 0.00063 -0.00295
Hg4 0.00062 0.00028 -0.00159
Ag1 0.00021 0.00042 -0.00107
Ag2 0.00033 0.00029 -0.00127
Sb1 -0.00159 -0.00037 -0.00291
Sb2 -0.00268 0.00074 -0.00184
Sb3 -0.00019 -0.00094 -0.00212
Sb4 -0.00027 -0.00175 -0.00216
Sb5 -0.00379 -0.00074 -0.00272
Sb6 -0.01247 0.00285 0.00848
Sb7 -0.00206 0.00759 0.00275
Sb8 0.00274 -0.00070 0.00697
Sb9 0.00063 -0.00270 0.00330
Sb10 -0.00114 -0.00009 -0.00212
Sb11 -0.00253 0.00740 -0.00039
Sb12 0.00325 0.00156 0.00415
O1 -0.00009 0.00032 -0.00036
O2 0.00000 -0.00023 0.00155
O3 0.00058 0.00087 0.00181
O4 -0.00112 0.00004 0.00221
O5 0.00047 0.00073 0.00090
O6 -0.00007 -0.00018 0.00080
O7 0.00018 0.00052 -0.00032
O8 0.00010 0.00001 0.00163
O9 -0.00052 0.00015 0.00155
O10 0.00032 0.00018 0.00225
O11 0.00049 0.00078 0.00182
O12 0.00010 0.00089 0.00123
O13 -0.00007 0.00011 -0.00098
O14 0.00151 -0.00073 -0.00207
O15 -0.00686 -0.00356 -0.00195
O16 0.00156 -0.00028 0.00124
O17 0.00084 -0.00075 0.00020
O18 0.00042 -0.00055 -0.00271
O19 -0.00213 0.00398 -0.00518
O20 -0.00030 0.00134 -0.00119
O21 0.00052 -0.00129 0.00064
O22 -0.00029 -0.00038 -0.00179
O23 -0.00029 0.00073 -0.00162
O24 0.00157 -0.00078 0.00071
O25 -0.00239 0.00305 -0.00511
O26 -0.00048 0.00163 -0.00083
O27 -0.00002 -0.00124 0.00073
O28 -0.00053 -0.00047 -0.00141
O29 -0.00032 0.00091 -0.00171
O30 0.00148 -0.00043 0.00120
O31 -0.00030 -0.00016 0.00015
O32 0.00043 -0.00011 -0.00078
O33 -0.00388 -0.00145 -0.00138
O34 0.00102 -0.00001 0.00149
O35 0.00080 -0.00083 0.00059
O36 -0.00310 0.00164 -0.00243
K1 0.02293 0.00514 0.02657
K2 -0.00441 -0.00706 -0.00464
K3 0.00129 -0.00186 -0.00060
K4 -0.00035 -0.00060 0.00082
Tl1 0.00087 -0.00044 -0.00100
Tl2 0.00728 -0.01400 -0.01255

K2 moved by 0.01500 0.00000 0.00000; energy -197997.636842
Hg1 0.00048 0.00030 0.00015
Hg2 0.00054 -0.00033 -0.00044
Hg3 -0.00008 0.00052 -0.00045
Hg4 0.00056 0.00055 -0.00088
Ag1 0.00037 -0.00003 -0.00060
Ag2 0.00007 -0.00028 -0.00048
Sb1 -0.00078 -0.00110 -0.00151
Sb2 -0.00258 -0.00582 -0.00707
Sb3 0.00219 0.00147 0.00000
Sb4 -0.00432 0.00229 0.00367
Sb5 0.00237 -0.00940 0.00800
Sb6 0.00388 -0.00617 -0.00694
Sb7 -0.00110 -0.00068 0.00212
Sb8 0.00191 -0.00323 0.00217
Sb9 0.00013 -0.00677 0.00732
Sb10 -0.00067 0.00074 0.00040
Sb11 0.00256 0.00145 0.00137
Sb12 -0.00273 0.00228 -0.00117
O1 0.00055 -0.00065 -0.00009
O2 0.00006 0.00008 0.00076
O3 0.00300 -0.00020 0.00356
O4 -0.00071 0.00023 0.00095
O5 0.00049 0.00018 -0.00006
O6 -0.00199 -0.00017 0.00185
O7 -0.00059 -0.00055 -0.00200
O8 -0.00025 0.00036 -0.00030
O9 -0.00064 0.00006 -0.00017
O10 -0.00228 -0.00111 -0.00020
O11 0.00393 -0.00396 0.00496
O12 0.00032 -0.00015 -0.00072
O13 -0.00103 0.00041 -0.00088
O14 0.00653 -0.00427 -0.00088
O15 -0.00136 0.00156 -0.00030
O16 0.00223 0.00262 -0.00031
O17 -0.00012 0.00147 -0.00015
O18 0.00121 0.00170 -0.00021
O19 -0.00058 -0.00044 -0.00040
O20 0.00746 -0.01119 -0.00061
O21 -0.00002 0.00045 0.00032
O22 0.00123 0.00087 -0.00075
O23 -0.00111 0.00122 -0.00071
O24 0.00233 0.00091 0.00045
O25 -0.00069 -0.00047 -0.00059
O26 -0.00072 0.00026 -0.00092
O27 0.00059 -0.00061 -0.00040
O28 -0.00213 -0.00020 -0.00194
O29 0.00244 -0.00096 -0.00262
O30 0.00095 0.00030 0.00004
O31 -0.00142 -0.00037 0.00089
O32 -0.00091 0.00021 0.00025
O33 0.00343 -0.00267 -0.00243
O34 0.00036 0.00078 0.00039
O35 0.00111 0.00002 0.00124
O36 -0.00279 -0.00082 0.00095
K1 0.00034 0.00428 0.00334
K2 -0.03658 0.03250 -0.00642
K3 0.01132 0.00128 -0.00025
K4 0.00065 0.00150 -0.00054
Tl1 0.00136 0.00072 -0.00042
Tl2 0.00119 -0.00097 -0.00030

K2 moved by -0.01500 0.00000 0.00000; energy -197997.636844
Hg1 0.00007 -0.00009 -0.00033
Hg2 0.00065 -0.00058 -0.00086
Hg3 0.00060 -0.00073 0.00028
Hg4 0.00063 0.00036 -0.00042
Ag1 0.00011 0.00024 -0.00054
Ag2 0.00041 0.00007 -0.00065
Sb1 -0.00104 -0.00077 0.00037
Sb2 -0.00342 0.00920 0.00643
Sb3 -0.00275 -0.00081 0.00239
Sb4 0.00379 -0.00295 -0.00112
Sb5 -0.00826 0.00609 -0.00870
Sb6 -0.00460 0.00699 0.00900
Sb7 0.00211 0.00377 0.00217
Sb8 -0.00092 0.00014 0.00212
Sb9 -0.00096 0.00600 -0.00530
Sb10 -0.00115 0.00113 -0.00155
Sb11 -0.00146 -0.00094 -0.00044
Sb12 0.00387 -0.00280 0.00198
O1 -0.00045 0.00044 -0.00240
O2 -0.00006 -0.00031 -0.00012
O3 -0.00187 0.00069 -0.00242
O4 -0.00060 -0.00003 0.00015
O5 0.00038 0.00011 -0.00095
O6 0.00215 -0.00083 -0.00199
O7 0.00065 0.00076 -0.00048
O8 0.00024 -0.00012 0.00094
O9 -0.00067 -0.00027 0.00126
O10 0.00337 0.00064 0.00131
O11 -0.00371 0.00504 -0.00517
O12 0.00055 -0.00014 -0.00027
O13 -0.00056 0.00011 -0.00046
O14 -0.00697 0.00532 -0.00095
O15 0.00142 -0.00081 -0.00084
O16 -0.00024 -0.00102 0.00050
O17 0.00241 -0.00089 0.00051
O18 -0.00132 -0.00168 -0.00087
O19 -0.00099 -0.00007 -0.00093
O20 -0.00710 0.01013 -0.00121
O21 0.00202 -0.00205 -0.00012
O22 -0.00117 -0.00162 -0.00039
O23 0.00101 -0.00123 -0.00036
O24 -0.00004 -0.00151 -0.00008
O25 -0.00144 0.00026 0.00117
O26 -0.00071 -0.00022 0.00012
O27 0.00041 -0.00085 0.00066
O28 0.00187 -0.00042 0.00182
O29 -0.00261 0.00100 0.00244
O30 0.00111 0.00000 0.00092
O31 -0.00075 0.00058 -0.00032
O32 -0.00052 -0.00026 -0.00106
O33 -0.00366 0.00337 0.00235
O34 0.00064 0.00067 -0.00013
O35 0.00095 -0.00032 -0.00027
O36 0.00259 0.00078 -0.00111
K1 -0.00072 -0.00375 -0.00230
K2 0.03658 -0.03256 0.00571
K3 -0.01154 -0.00154 -0.00037
K4 -0.00096 -0.00199 0.00156
Tl1 0.00122 0.00095 -0.00026
Tl2 0.00140 -0.00071 -0.00038

K2 moved by 0.00000 0.01500 0.00000; energy -197997.636671
Hg1 0.00123 0.00153 0.00068
Hg2 0.00070 -0.00037 -0.00011
Hg3 0.00182 0.00168 -0.00181
Hg4 0.00071 0.00050 -0.00154
Ag1 0.00017 0.00073 -0.00062
Ag2 0.00049 0.00065 -0.00075
Sb1 -0.00144 -0.00076 0.00160
Sb2 -0.00996 0.01365 0.01111
Sb3 -0.00081 -0.00325 0.00191
Sb4 0.00160 -0.00911 0.00255
Sb5 -0.01114 0.00511 -0.01013
Sb6 -0.00686 0.00566 0.01080
Sb7 0.00089 0.01123 0.00218
Sb8 0.00101 0.00407 0.00208
Sb9 -0.00634 0.00960 -0.00986
Sb10 -0.00132 0.00106 -0.00281
Sb11 -0.00010 -0.00283 -0.00017
Sb12 0.00257 -0.00756 -0.00099
O1 -0.00003 0.00165 -0.00108
O2 0.00032 -0.00104 -0.00114
O3 -0.00146 0.00860 0.00487
O4 -0.00068 0.00019 -0.00019
O5 0.00070 0.00003 -0.00186
O6 0.00220 0.00077 -0.00247
O7 -0.00010 0.00164 -0.00157
O8 0.00032 -0.00042 0.00179
O9 -0.00050 -0.00006 0.00179
O10 0.00192 0.00152 0.00220
O11 -0.00568 0.00805 -0.00775
O12 0.00035 -0.00009 -0.00014
O13 -0.00087 -0.00199 -0.00065
O14 -0.00250 0.00369 -0.00111
O15 0.00066 -0.00196 -0.00076
O16 0.00050 -0.00313 0.00147
O17 0.00228 -0.00158 0.00069
O18 -0.00002 -0.00398 -0.00157
O19 -0.00134 -0.00316 -0.00049
O20 -0.00846 0.01363 -0.00123
O21 0.00235 -0.00327 -0.00016
O22 -0.00079 -0.00435 -0.00029
O23 0.00107 -0.00273 -0.00047
O24 -0.00016 -0.00419 -0.00044
O25 -0.00113 0.00138 -0.00012
O26 -0.00047 -0.00089 0.00133
O27 0.00036 -0.00113 0.00193
O28 0.00168 0.00128 0.00241
O29 -0.00195 0.00682 -0.00159
O30 0.00118 -0.00008 0.00144
O31 -0.00126 0.00126 0.00095
O32 -0.00039 -0.00053 -0.00208
O33 -0.00377 0.00664 0.00335
O34 0.00061 0.00056 -0.00056
O35 0.00097 -0.00041 -0.00086
O36 0.00092 0.00221 -0.00184
K1 0.00450 0.00381 0.00551
K2 0.03217 -0.05943 -0.00125
K3 -0.00151 -0.00370 -0.00032
K4 0.00214 0.00159 -0.00141
Tl1 0.00117 0.00129 -0.00036
Tl2 0.00145 -0.00008 -0.00005

K2 moved by 0.00000 -0.01500 0.00000; energy -197997.636662
Hg1 -0.00071 -0.00132 -0.00087
Hg2 0.00049 -0.00054 -0.00120
Hg3 -0.00126 -0.00189 0.00160
Hg4 0.00048 0.00041 0.00023
Ag1 0.00031 -0.00052 -0.00052
Ag2 -0.00001 -0.00086 -0.00040
Sb1 -0.00038 -0.00111 -0.00275
Sb2 0.00417 -0.01033 -0.01192
Sb3 0.00024 0.00391 0.00056
Sb4 -0.00215 0.00848 0.00001
Sb5 0.00512 -0.00856 0.00941
Sb6 0.00603 -0.00499 -0.00871
Sb7 0.00010 -0.00812 0.00210
Sb8 0.00000 -0.00717 0.00221
Sb9 0.00569 -0.01038 0.01202
Sb10 -0.00050 0.00081 0.00167
Sb11 0.00121 0.00336 0.00102
Sb12 -0.00145 0.00707 0.00177
O1 0.00010 -0.00186 -0.00142
O2 -0.00032 0.00080 0.00179
O3 0.00261 -0.00841 -0.00420
O4 -0.00063 0.00002 0.00128
O5 0.00018 0.00026 0.00085
O6 -0.00206 -0.00182 0.00229
O7 0.00017 -0.00145 -0.00093
O8 -0.00033 0.00067 -0.00115
O9 -0.00081 -0.00014 -0.00071
O10 -0.00082 -0.00195 -0.00114
O11 0.00570 -0.00699 0.00730
O12 0.00052 -0.00019 -0.00087
O13 -0.00070 0.00252 -0.00068
O14 0.00227 -0.00294 -0.00072
O15 -0.00060 0.00272 -0.00039
O16 0.00152 0.00471 -0.00125
O17 0.00001 0.00219 -0.00032
O18 -0.00006 0.00397 0.00046
O19 -0.00026 0.00264 -0.00084
O20 0.00938 -0.01508 -0.00057
O21 -0.00036 0.00166 0.00036
O22 0.00085 0.00362 -0.00088
O23 -0.00117 0.00271 -0.00061
O24 0.00245 0.00362 0.00084
O25 -0.00101 -0.00159 0.00071
O26 -0.00096 0.00092 -0.00213
O27 0.00063 -0.00033 -0.00167
O28 -0.00195 -0.00196 -0.00250
O29 0.00182 -0.00698 0.00173
O30 0.00088 0.00037 -0.00047
O31 -0.00088 -0.00106 -0.00036
O32 -0.00105 0.00050 0.00128
O33 0.00342 -0.00595 -0.00326
O34 0.00038 0.00090 0.00083
O35 0.00109 0.00011 0.00185
O36 -0.00112 -0.00222 0.00173
K1 -0.00476 -0.00331 -0.00440
K2 -0.03289 0.06083 0.00076
K3 0.00130 0.00350 -0.00031
K4 -0.00251 -0.00206 0.00245
Tl1 0.00142 0.00039 -0.00032
Tl2 0.00114 -0.00160 -0.00062

K2 moved by 0.00431 0.00612 0.01300; energy -197997.636571
Hg1 0.00161 0.00238 0.00021
Hg2 0.00080 0.00070 0.00151
Hg3 -0.00044 -0.00169 -0.00086
Hg4 0.00044 -0.00055 0.00085
Ag1 0.00023 0.00025 -0.00008
Ag2 0.00031 0.00008 -0.00005
Sb1 -0.00190 0.00117 0.00412
Sb2 -0.01149 0.01436 -0.00018
Sb3 -0.00100 -0.00051 0.00473
Sb4 0.00149 -0.00179 0.02215
Sb5 0.00219 -0.00995 -0.00442
Sb6 -0.00833 0.00926 0.00120
Sb7 0.00015 0.00487 -0.00216
Sb8 0.00112 0.00034 -0.00009
Sb9 0.00304 -0.00800 -0.00295
Sb10 -0.00023 -0.00106 0.00297
Sb11 0.00168 -0.00094 0.00498
Sb12 -0.00110 -0.00332 0.01768
O1 0.00239 0.00112 -0.00401
O2 0.00069 -0.00181 -0.00211
O3 0.00134 0.00573 0.01169
O4 -0.00080 -0.00097 -0.00148
O5 0.00113 -0.00103 -0.00353
O6 0.00184 -0.00150 -0.00035
O7 -0.00215 -0.00026 -0.00361
O8 -0.00051 0.00140 -0.00130
O9 -0.00107 0.00114 -0.00184
O10 -0.00033 0.00134 0.00128
O11 0.00452 -0.00329 0.01631
O12 0.00096 0.00074 -0.00220
O13 -0.00095 -0.00059 0.00036
O14 0.00089 0.00035 0.00614
O15 -0.00040 -0.00095 0.00015
O16 0.00130 0.00156 0.00193
O17 0.00107 0.00022 0.00119
O18 0.00060 -0.00304 0.00033
O19 -0.00089 -0.00160 0.00078
O20 -0.00146 0.00252 0.00525
O21 0.00139 -0.00171 0.00092
O22 -0.00010 -0.00021 0.00065
O23 0.00008 -0.00021 0.00002
O24 0.00083 -0.00283 0.00135
O25 -0.00276 -0.00032 -0.00363
O26 -0.00118 0.00119 -0.00238
O27 0.00035 0.00042 -0.00231
O28 -0.00141 0.00150 -0.00005
O29 -0.00125 0.00152 0.00445
O30 0.00117 0.00114 -0.00119
O31 0.00042 0.00136 -0.00196
O32 0.00001 -0.00178 -0.00347
O33 -0.00323 0.00455 0.01231
O34 0.00022 -0.00029 -0.00192
O35 0.00140 -0.00136 -0.00277
O36 0.00003 0.00004 -0.00074
K1 0.00532 0.00792 0.00420
K2 -0.00235 -0.01600 -0.07527
K3 0.00264 -0.00117 -0.00394
K4 -0.00056 -0.00116 -0.00080
Tl1 0.00100 0.00110 0.00090
Tl2 0.00121 -0.00040 0.00106

K2 moved by -0.00431 -0.00612 -0.01300; energy -197997.636575
Hg1 -0.00108 -0.00220 -0.00038
Hg2 0.00039 -0.00161 -0.00281
Hg3 0.00097 0.00148 0.00069
Hg4 0.00075 0.00147 -0.00215
Ag1 0.00025 -0.00004 -0.00106
Ag2 0.00016 -0.00029 -0.00108
Sb1 0.00009 -0.00304 -0.00526
Sb2 0.00566 -0.01102 -0.00041
Sb3 0.00044 0.00118 -0.00226
Sb4 -0.00206 0.00117 -0.02003
Sb5 -0.00808 0.00654 0.00386
Sb6 0.00751 -0.00851 0.00077
Sb7 0.00085 -0.00177 0.00644
Sb8 -0.00013 -0.00343 0.00438
Sb9 -0.00382 0.00729 0.00487
Sb10 -0.00159 0.00293 -0.00411
Sb11 -0.00053 0.00143 -0.00410
Sb12 0.00215 0.00273 -0.01663
O1 -0.00234 -0.00135 0.00153
O2 -0.00069 0.00158 0.00275
O3 -0.00019 -0.00605 -0.01174
O4 -0.00051 0.00118 0.00257
O5 -0.00026 0.00132 0.00252
O6 -0.00170 0.00047 0.00014
O7 0.00225 0.00047 0.00115
O8 0.00050 -0.00115 0.00194
O9 -0.00024 -0.00135 0.00293
O10 0.00143 -0.00180 -0.00023
O11 -0.00458 0.00477 -0.01721
O12 -0.00009 -0.00103 0.00120
O13 -0.00063 0.00111 -0.00170
O14 -0.00071 0.00013 -0.00797
O15 0.00045 0.00170 -0.00129
O16 0.00070 0.00005 -0.00175
O17 0.00121 0.00037 -0.00083
O18 -0.00068 0.00304 -0.00139
O19 -0.00069 0.00108 -0.00211
O20 0.00155 -0.00296 -0.00710
O21 0.00062 0.00010 -0.00074
O22 0.00016 -0.00055 -0.00179
O23 -0.00018 0.00018 -0.00110
O24 0.00146 0.00226 -0.00100
O25 0.00060 0.00012 0.00417
O26 -0.00025 -0.00116 0.00158
O27 0.00065 -0.00187 0.00257
O28 0.00114 -0.00213 -0.00002
O29 0.00102 -0.00163 -0.00433
O30 0.00089 -0.00083 0.00215
O31 -0.00256 -0.00115 0.00254
O32 -0.00144 0.00174 0.00267
O33 0.00256 -0.00352 -0.01144
O34 0.00077 0.00174 0.00218
O35 0.00066 0.00106 0.00374
O36 -0.00023 -0.00006 0.00063
K1 -0.00553 -0.00725 -0.00311
K2 0.00263 0.01611 0.07539
K3 -0.00288 0.00095 0.00333
K4 0.00024 0.00070 0.00180
Tl1 0.00159 0.00059 -0.00158
Tl2 0.00138 -0.00128 -0.00174

Tl1 moved by 0.01500 0.00000 0.00000; energy -197997.636924
Hg1 0.00026 0.00032 -0.00028
Hg2 0.00145 0.00000 -0.00067
Hg3 0.00020 -0.00021 -0.00026
Hg4 -0.00159 0.00092 -0.00013
Ag1 0.00043 -0.00024 -0.00040
Ag2 -0.00001 -0.00048 -0.00076
Sb1 -0.00754 -0.00773 0.01180
Sb2 -0.00323 0.00192 -0.00002
Sb3 0.00323 0.00188 0.00623
Sb4 -0.00360 0.00552 -0.01148
Sb5 -0.00220 -0.00224 -0.00262
Sb6 -0.00249 -0.00487 -0.00995
Sb7 0.00196 0.00272 -0.00080
Sb8 -0.00129 0.00088 0.00405
Sb9 0.00421 -0.00412 0.00787
Sb10 0.01197 -0.00821 -0.00555
Sb11 -0.00108 -0.00375 0.00182
Sb12 0.00196 -0.00326 0.00090
O1 0.00326 -0.00070 -0.00239
O2 0.00067 -0.00048 0.00015
O3 0.00076 -0.00008 0.00116
O4 -0.00393 0.00120 -0.00202
O5 0.00780 -0.00021 -0.00436
O6 0.00005 -0.00048 -0.00067
O7 -0.00270 -0.00121 -0.00055
O8 -0.00112 0.00128 0.00177
O9 0.00789 -0.00253 -0.00792
O10 0.00031 -0.00026 0.00068
O11 -0.00005 0.00093 0.00217
O12 -0.00368 -0.00193 0.00026
O13 -0.00003 -0.00003 0.00022
O14 0.00019 0.00041 0.00026
O15 0.00376 -0.00013 0.00187
O16 0.00111 0.00124 0.00105
O17 0.00111 0.00051 0.00082
O18 -0.00209 0.00001 0.00181
O19 -0.00140 -0.00061 -0.00051
O20 -0.00026 -0.00016 -0.00122
O21 0.00111 -0.00075 -0.00047
O22 -0.00251 -0.00161 -0.00120
O23 0.00351 -0.00100 0.00003
O24 0.00094 -0.00043 0.00028
O25 -0.00162 0.00049 0.00016
O26 -0.00435 0.00136 -0.00223
O27 -0.00086 0.00043 0.00022
O28 0.00077 0.00154 -0.00048
O29 -0.00149 0.00127 -0.00040
O30 0.00220 0.00354 0.00014
O31 -0.00040 0.00074 -0.00031
O32 -0.00004 0.00226 -0.00098
O33 -0.00177 0.00263 0.00045
O34 0.00232 0.00206 -0.00105
O35 -0.00075 0.00211 -0.00034
O36 0.00164 0.00211 0.00040
K1 0.00017 0.00061 0.00072
K2 -0.00004 -0.00001 -0.00062
K3 -0.00021 -0.00027 -0.00045
K4 -0.00115 0.00466 -0.00388
Tl1 -0.02698 -0.00015 0.01931
Tl2 0.01523 0.00258 -0.00163

Tl1 moved by -0.01500 0.00000 0.00000; energy -197997.636881
Hg1 0.00028 -0.00012 0.00011
Hg2 -0.00023 -0.00091 -0.00063
Hg3 0.00034 0.00001 0.00009
Hg4 0.00275 -0.00001 -0.00117
Ag1 0.00004 0.00046 -0.00073
Ag2 0.00049 0.00028 -0.00038
Sb1 0.00553 0.00598 -0.01306
Sb2 -0.00269 0.00149 -0.00062
Sb3 -0.00381 -0.00124 -0.00365
Sb4 0.00316 -0.00631 0.01389
Sb5 -0.00373 -0.00117 0.00202
Sb6 0.00162 0.00569 0.01206
Sb7 -0.00097 0.00035 0.00504
Sb8 0.00232 -0.00402 0.00033
Sb9 -0.00492 0.00345 -0.00603
Sb10 -0.01383 0.01026 0.00457
Sb11 0.00222 0.00432 -0.00096
Sb12 -0.00087 0.00280 -0.00003
O1 -0.00314 0.00051 -0.00009
O2 -0.00065 0.00024 0.00051
O3 0.00034 0.00053 -0.00006
O4 0.00267 -0.00093 0.00308
O5 -0.00697 0.00038 0.00358
O6 0.00010 -0.00054 0.00047
O7 0.00274 0.00144 -0.00195
O8 0.00111 -0.00104 -0.00114
O9 -0.00953 0.00259 0.00950
O10 0.00078 -0.00019 0.00037
O11 0.00020 0.00009 -0.00237
O12 0.00457 0.00163 -0.00129
O13 -0.00152 0.00056 -0.00156
O14 -0.00005 0.00009 -0.00213
O15 -0.00371 0.00082 -0.00315
O16 0.00089 0.00035 -0.00086
O17 0.00118 0.00007 -0.00049
O18 0.00203 0.00004 -0.00288
O19 -0.00021 0.00010 -0.00083
O20 0.00037 -0.00035 -0.00062
O21 0.00089 -0.00085 0.00066
O22 0.00256 0.00087 0.00011
O23 -0.00375 0.00107 -0.00123
O24 0.00135 -0.00016 0.00010
O25 -0.00053 -0.00070 0.00042
O26 0.00281 -0.00129 0.00147
O27 0.00188 -0.00193 0.00003
O28 -0.00105 -0.00221 0.00041
O29 0.00131 -0.00128 0.00028
O30 -0.00016 -0.00328 0.00081
O31 -0.00173 -0.00054 0.00089
O32 -0.00131 -0.00239 0.00016
O33 0.00153 -0.00201 -0.00055
O34 -0.00135 -0.00064 0.00131
O35 0.00283 -0.00243 0.00132
O36 -0.00185 -0.00217 -0.00052
K1 -0.00050 -0.00012 0.00029
K2 -0.00018 0.00024 -0.00001
K3 -0.00001 0.00004 -0.00018
K4 0.00074 -0.00517 0.00492
Tl1 0.03023 0.00167 -0.02053
Tl2 -0.01263 -0.00438 0.00094

Tl1 moved by 0.00000 0.01500 0.00000; energy -197997.636642
Hg1 0.00050 0.00046 -0.00083
Hg2 0.00177 0.00141 -0.00133
Hg3 0.00046 0.00002 0.00146
Hg4 0.00411 0.00613 0.00323
Ag1 -0.00007 0.00139 -0.00068
Ag2 0.00073 0.00134 -0.00041
Sb1 -0.00989 0.02697 -0.02357
Sb2 -0.00402 0.00232 -0.00460
Sb3 -0.00176 -0.00721 -0.00079
Sb4 0.00548 -0.02013 -0.00233
Sb5 -0.00387 -0.00168 0.00396
Sb6 -0.00405 0.01448 0.02373
Sb7 -0.00067 -0.00271 0.00357
Sb8 0.00356 -0.01098 0.00326
Sb9 -0.00583 0.00401 -0.00628
Sb10 -0.01158 0.00943 0.00473
Sb11 0.00125 0.01317 -0.00009
Sb12 0.00062 0.00890 0.00001
O1 -0.00026 0.00367 -0.00183
O2 0.00070 -0.00249 0.00344
O3 0.00094 0.00012 0.00347
O4 0.00500 0.00298 0.00556
O5 -0.00146 0.00875 0.00467
O6 -0.00004 -0.00034 0.00127
O7 0.00005 0.00341 -0.00089
O8 0.00088 -0.00157 -0.00229
O9 0.00025 0.00359 -0.00597
O10 0.00045 0.00021 -0.00016
O11 0.00040 0.00065 -0.00278
O12 0.00254 0.00317 -0.00231
O13 -0.00105 0.00199 -0.00001
O14 0.00037 -0.00062 -0.00371
O15 -0.00243 0.00492 -0.00754
O16 0.00130 0.00028 -0.00173
O17 0.00083 -0.00020 -0.00246
O18 0.00327 0.00294 -0.00526
O19 -0.00070 0.00098 -0.00146
O20 0.00062 -0.00103 0.00151
O21 0.00093 -0.00136 0.00229
O22 0.00098 0.00243 0.00155
O23 0.00148 0.00345 0.00569
O24 0.00125 -0.00084 0.00137
O25 -0.00087 -0.00252 0.00016
O26 0.00561 0.00009 0.00077
O27 0.00165 -0.00325 -0.00019
O28 0.00042 -0.00454 0.00081
O29 0.00037 -0.00289 0.00017
O30 0.00026 -0.00476 -0.00030
O31 -0.00181 -0.00374 -0.00005
O32 -0.00349 0.02181 -0.00133
O33 0.00256 -0.00482 -0.00079
O34 -0.00267 -0.00585 0.00068
O35 0.00421 -0.00525 0.00145
O36 -0.00259 -0.00562 -0.00068
K1 0.00059 0.00093 0.00142
K2 -0.00023 0.00057 -0.00020
K3 0.00002 0.00064 -0.00051
K4 0.00503 0.00887 -0.01248
Tl1 0.00003 -0.06379 0.01593
Tl2 -0.00215 -0.00828 -0.00030

Tl1 moved by 0.00000 -0.01500 0.00000; energy -197997.636603
Hg1 0.00004 -0.00025 0.00066
Hg2 -0.00060 -0.00231 0.00004
Hg3 0.00007 -0.00023 -0.00164
Hg4 -0.00287 -0.00522 -0.00445
Ag1 0.00055 -0.00119 -0.00046
Ag2 -0.00026 -0.00156 -0.00072
Sb1 0.00824 -0.02932 0.02301
Sb2 -0.00189 0.00110 0.00399
Sb3 0.00117 0.00795 0.00321
Sb4 -0.00601 0.01965 0.00467
Sb5 -0.00204 -0.00175 -0.00464
Sb6 0.00337 -0.01395 -0.02216
Sb7 0.00167 0.00585 0.00073
Sb8 -0.00257 0.00798 0.00108
Sb9 0.00506 -0.00485 0.00826
Sb10 0.00975 -0.00773 -0.00579
Sb11 -0.00018 -0.01267 0.00097
Sb12 0.00053 -0.00948 0.00087
O1 0.00035 -0.00390 -0.00061
O2 -0.00070 0.00226 -0.00283
O3 0.00015 0.00031 -0.00240
O4 -0.00637 -0.00287 -0.00451
O5 0.00225 -0.00896 -0.00538
O6 0.00019 -0.00070 -0.00145
O7 0.00002 -0.00323 -0.00159
O8 -0.00089 0.00185 0.00296
O9 -0.00167 -0.00372 0.00716
O10 0.00064 -0.00065 0.00125
O11 -0.00026 0.00038 0.00263
O12 -0.00167 -0.00346 0.00133
O13 -0.00052 -0.00147 -0.00135
O14 -0.00024 0.00113 0.00190
O15 0.00253 -0.00432 0.00641
O16 0.00071 0.00131 0.00193
O17 0.00145 0.00079 0.00284
O18 -0.00340 -0.00298 0.00423
O19 -0.00088 -0.00151 0.00013
O20 -0.00050 0.00054 -0.00335
O21 0.00107 -0.00024 -0.00211
O22 -0.00092 -0.00318 -0.00272
O23 -0.00160 -0.00342 -0.00682
O24 0.00104 0.00025 -0.00101
O25 -0.00126 0.00232 0.00041
O26 -0.00704 0.00001 -0.00158
O27 -0.00067 0.00183 0.00043
O28 -0.00065 0.00390 -0.00087
O29 -0.00058 0.00293 -0.00028
O30 0.00182 0.00508 0.00122
O31 -0.00035 0.00397 0.00060
O32 0.00263 -0.02376 0.00032
O33 -0.00285 0.00551 0.00072
O34 0.00370 0.00734 -0.00046
O35 -0.00219 0.00498 -0.00051
O36 0.00241 0.00563 0.00058
K1 -0.00094 -0.00044 -0.00041
K2 0.00000 -0.00034 -0.00044
K3 -0.00024 -0.00088 -0.00012
K4 -0.00527 -0.00927 0.01322
Tl1 0.00184 0.06822 -0.01672
Tl2 0.00480 0.00671 -0.00039

Tl1 moved by 0.00431 0.00612 0.01300; energy -197997.636922
Hg1 0.00007 -0.00122 0.00176
Hg2 -0.00008 -0.00171 -0.00164
Hg3 0.00063 0.00181 0.00261
Hg4 0.00375 0.00696 -0.00037
Ag1 0.00013 0.00060 -0.00017
Ag2 0.00037 0.00042 -0.00009
Sb1 0.00237 -0.00788 -0.01594
Sb2 -0.00212 -0.00147 0.00441
Sb3 0.00569 -0.00325 0.00671
Sb4 -0.00770 -0.01036 0.02316
Sb5 -0.00440 0.00156 0.00720
Sb6 -0.00800 0.01755 0.00933
Sb7 -0.00126 0.00053 0.00868
Sb8 0.00358 -0.00375 0.02020
Sb9 0.00470 -0.00726 -0.00257
Sb10 -0.01134 0.01237 -0.00715
Sb11 0.00115 0.00425 -0.00511
Sb12 0.00019 0.00259 -0.00288
O1 -0.00323 -0.00027 -0.00700
O2 -0.00053 0.00126 -0.00085
O3 0.00021 0.00248 -0.00210
O4 -0.00307 0.00437 0.00384
O5 0.00008 0.00905 0.00252
O6 0.00020 0.00170 -0.00225
O7 0.00231 0.00220 -0.00251
O8 0.00118 -0.00279 -0.00282
O9 -0.00401 -0.00185 0.00786
O10 -0.00059 -0.00178 -0.00194
O11 0.00150 -0.00138 -0.00453
O12 0.00128 -0.00040 0.00165
O13 0.00103 0.00157 -0.00459
O14 0.00096 -0.00178 -0.00563
O15 0.00028 -0.00250 -0.00788
O16 0.00096 -0.00073 -0.00302
O17 0.00127 -0.00146 -0.00468
O18 0.00320 -0.00014 -0.00321
O19 -0.00256 -0.00092 -0.00385
O20 -0.00064 0.00132 -0.00390
O21 0.00050 0.00042 -0.00307
O22 0.00038 0.00081 -0.00062
O23 -0.00103 0.00357 0.00053
O24 0.00154 0.00077 -0.00185
O25 -0.00096 -0.00086 0.00158
O26 0.00065 0.00039 0.00712
O27 0.00113 -0.00203 0.00160
O28 -0.00031 0.00054 0.00154
O29 0.00016 0.00007 0.00073
O30 0.00027 -0.00339 0.00251
O31 -0.00131 -0.00019 0.00167
O32 -0.00158 0.00688 0.00834
O33 0.00105 -0.00217 0.00025
O34 -0.00062 0.00013 0.00271
O35 0.00223 -0.00154 0.00261
O36 -0.00104 -0.00348 0.00089
K1 0.00110 0.00167 0.00082
K2 -0.00021 0.00024 0.00092
K3 -0.00005 -0.00010 0.00084
K4 -0.00248 -0.00643 0.00248
Tl1 0.01024 -0.01205 -0.02827
Tl2 0.00275 -0.00293 -0.00658

Tl1 moved by -0.00431 -0.00612 -0.01300; energy -197997.636909
Hg1 0.00046 0.00143 -0.00196
Hg2 0.00128 0.00082 0.00032
Hg3 -0.00010 -0.00200 -0.00279
Hg4 -0.00252 -0.00595 -0.00095
Ag1 0.00034 -0.00039 -0.00098
Ag2 0.00011 -0.00062 -0.00106
Sb1 -0.00427 0.00619 0.01469
Sb2 -0.00381 0.00489 -0.00507
Sb3 -0.00612 0.00383 -0.00426
Sb4 0.00696 0.00948 -0.02062
Sb5 -0.00151 -0.00497 -0.00787
Sb6 0.00744 -0.01711 -0.00720
Sb7 0.00229 0.00260 -0.00441
Sb8 -0.00266 0.00075 -0.01621
Sb9 -0.00552 0.00658 0.00468
Sb10 0.00949 -0.01049 0.00591
Sb11 -0.00002 -0.00374 0.00601
Sb12 0.00090 -0.00311 0.00376
O1 0.00329 0.00007 0.00449
O2 0.00054 -0.00151 0.00153
O3 0.00090 -0.00202 0.00319
O4 0.00179 -0.00414 -0.00269
O5 0.00078 -0.00879 -0.00336
O6 -0.00006 -0.00271 0.00206
O7 -0.00226 -0.00198 0.00004
O8 -0.00119 0.00304 0.00349
O9 0.00232 0.00175 -0.00639
O10 0.00167 0.00133 0.00301
O11 -0.00134 0.00241 0.00435
O12 -0.00037 0.00011 -0.00258
O13 -0.00265 -0.00108 0.00330
O14 -0.00086 0.00232 0.00380
O15 -0.00028 0.00323 0.00670
O16 0.00104 0.00232 0.00322
O17 0.00102 0.00205 0.00510
O18 -0.00334 0.00016 0.00211
O19 0.00101 0.00039 0.00254
O20 0.00077 -0.00184 0.00206
O21 0.00150 -0.00203 0.00329
O22 -0.00031 -0.00158 -0.00056
O23 0.00084 -0.00362 -0.00183
O24 0.00075 -0.00137 0.00223
O25 -0.00118 0.00065 -0.00101
O26 -0.00213 -0.00031 -0.00793
O27 -0.00014 0.00058 -0.00133
O28 0.00005 -0.00119 -0.00165
O29 -0.00035 -0.00005 -0.00086
O30 0.00178 0.00369 -0.00153
O31 -0.00084 0.00043 -0.00110
O32 0.00026 -0.00725 -0.00926
O33 -0.00130 0.00282 -0.00036
O34 0.00160 0.00130 -0.00245
O35 -0.00015 0.00123 -0.00163
O36 0.00083 0.00348 -0.00104
K1 -0.00147 -0.00121 0.00021
K2 -0.00001 -0.00002 -0.00154
K3 -0.00017 -0.00013 -0.00146
K4 0.00215 0.00595 -0.00136
Tl1 -0.00709 0.01402 0.02733
Tl2 -0.00019 0.00127 0.00591
```

The force constants are Φ(iα, jβ) = −ΔF(jβ)/Δu(iα), with the forces at rest taken off. In the first cell the force on Hg1 changes by -0.05391 eV/Å along its shift, so its spring that way is 0.05391/0.015 = 3.594 eV/Å² from this one sense. The two senses are averaged, and symmetry supplies the other atoms.

An exact Φ is symmetric, and each row sums to zero over the atoms, since moving the whole crystal costs nothing. The raw one is asymmetric by 0.001 eV/Å² in root mean square and 0.031 at most, and its sums miss zero by up to 0.00019. Both faults were taken out. That repair, weighted by the masses and applied to a mode's eigenvector, measures the mode's noise, which is taken as no less than the root-mean-square asymmetry divided by the mode's mean mass, weighted by the squared displacements. For the lowest mode its size is 3.48e-05 eV/Å²/amu, which is worth 521.47 × √3.48e-05 = 3.1 cm⁻¹. A mode whose frequency is under its own noise can't be told from zero.

Each site's own block of Φ gives the springs that hold it when all other atoms stand still, and the frequencies at which it would rattle alone:

| Site | Atoms | Principal springs (eV/Å²) | Lone frequencies (cm⁻¹) |
| --- | --- | --- | --- |
| Hg1 | 2 | 2.38 3.58 11.25 | 57 70 124 |
| Hg2 | 2 | 2.13 3.56 10.73 | 54 69 121 |
| Ag1 | 2 | 1.73 3.49 3.56 | 66 94 95 |
| Sb1 | 2 | 32.25 34.53 36.26 | 268 278 285 |
| Sb2 | 2 | 33.01 34.49 36.01 | 272 278 284 |
| Sb3 | 2 | 32.89 34.23 35.37 | 271 276 281 |
| Sb6 | 2 | 34.74 35.78 36.34 | 279 283 285 |
| Sb7 | 2 | 30.45 35.47 37.19 | 261 281 288 |
| Sb11 | 2 | 30.36 35.39 38.35 | 260 281 293 |
| O1 | 2 | 3.65 8.25 29.99 | 249 375 714 |
| O2 | 2 | 4.58 8.93 27.55 | 279 390 684 |
| O3 | 2 | 4.79 8.82 27.50 | 285 387 684 |
| O4 | 2 | 3.92 9.71 29.19 | 258 406 704 |
| O5 | 2 | 4.56 8.44 26.19 | 278 379 667 |
| O6 | 2 | 4.35 10.01 29.59 | 272 412 709 |
| O13 | 2 | 6.06 9.24 25.66 | 321 396 660 |
| O14 | 2 | 5.27 10.16 28.34 | 299 416 694 |
| O15 | 2 | 4.65 9.09 29.44 | 281 393 707 |
| O16 | 2 | 4.34 9.24 27.48 | 272 396 683 |
| O17 | 2 | 4.27 9.29 29.03 | 269 397 702 |
| O18 | 2 | 4.43 9.35 30.16 | 274 399 716 |
| O25 | 2 | 6.04 8.94 25.47 | 320 390 658 |
| O26 | 2 | 3.95 9.62 29.99 | 259 404 714 |
| O27 | 2 | 4.34 9.37 29.61 | 272 399 709 |
| O28 | 2 | 4.95 10.48 29.68 | 290 422 710 |
| O29 | 2 | 5.43 9.79 28.30 | 304 408 694 |
| O30 | 2 | 4.45 9.27 27.93 | 275 397 689 |
| K1 | 2 | 1.78 5.53 5.78 | 111 196 201 |
| K2 | 2 | 0.89 5.41 5.78 | 79 194 201 |
| Tl1 | 2 | 0.95 3.25 5.19 | 36 66 83 |

#### The modes

Dividing Φ by the square roots of the two masses gives the dynamical matrix, whose eigenvalues are the squared frequencies. Three are the crystal's rigid translations, which leaves 177 optical modes. The matrix was first split by the point group's representations, so that each mode has a label however close two frequencies lie. By symmetry the optical modes are 88A′ + 89A″, allowed in both Raman and infrared spectra.

For the highest mode the eigenvalue is 2.5572 eV/Å²/amu, and 521.47 × √2.5572 = 833.9 cm⁻¹. These are transverse frequencies, without the field of a long polar wave. The number of atoms that take part is the inverse of the sum of the squares of their shares of the kinetic energy.

| Mode | cm⁻¹ | THz | Symmetry | Allowed in | Atoms taking part | Kinetic energy and motion |
| --- | --- | --- | --- | --- | --- | --- |
| 1 | 20.9 | 0.63 | A′ | Raman and infrared | 2.7 | Tl 85% |
| 2 | 21.4 | 0.64 | A″ | Raman and infrared | 9.4 | Hg 40%, Ag 34% |
| 3 | 29.3 | 0.88 | A″ | Raman and infrared | 7.3 | Hg 67%, Tl 15% |
| 4 | 30.0 | 0.90 | A′ | Raman and infrared | 6.3 | K 60% |
| 5 | 31.2 | 0.94 | A′ | Raman and infrared | 5.4 | Hg 85% |
| 6 | 31.8 | 0.95 | A″ | Raman and infrared | 5.0 | Tl 58%, Hg 30% |
| 7 | 35.2 | 1.06 | A′ | Raman and infrared | 10.5 | Hg 33%, Ag 24%, K 22% |
| 8 | 38.6 | 1.16 | A″ | Raman and infrared | 5.0 | Hg 86% |
| 9 | 43.7 | 1.31 | A′ | Raman and infrared | 5.5 | Hg 79% |
| 10 | 48.4 | 1.45 | A″ | Raman and infrared | 6.1 | Tl 50%, K 36% |
| 11 | 49.4 | 1.48 | A′ | Raman and infrared | 4.8 | Tl 63%, Hg 19% |
| 12 | 52.2 | 1.56 | A″ | Raman and infrared | 5.6 | Hg 82% |
| 13 | 56.3 | 1.69 | A′ | Raman and infrared | 7.1 | Hg 73% |
| 14 | 57.2 | 1.71 | A′ | Raman and infrared | 5.1 | Ag 61% |
| 15 | 59.2 | 1.77 | A′ | Raman and infrared | 8.4 | Tl 44%, K 21% |
| 16 | 59.6 | 1.79 | A″ | Raman and infrared | 4.1 | Tl 68%, Hg 18% |
| 17 | 62.2 | 1.87 | A″ | Raman and infrared | 5.3 | Hg 86% |
| 18 | 62.7 | 1.88 | A′ | Raman and infrared | 18.1 | Hg 24%, Sb 22%, Ag 21% |
| 19 | 66.8 | 2.00 | A′ | Raman and infrared | 13.0 | Hg 52%, Sb 21% |
| 20 | 75.3 | 2.26 | A″ | Raman and infrared | 4.5 | Ag 65% |
| 21 | 83.0 | 2.49 | A″ | Raman and infrared | 6.5 | K 52%, Tl 29% |
| 22 | 89.6 | 2.69 | A″ | Raman and infrared | 3.6 | Ag 74% |
| 23 | 90.3 | 2.71 | A″ | Raman and infrared | 5.0 | Ag 60%, Hg 27% |
| 24 | 94.8 | 2.84 | A′ | Raman and infrared | 3.9 | Ag 71% |
| 25 | 99.2 | 2.98 | A′ | Raman and infrared | 5.4 | Ag 58%, Hg 24% |
| 26 | 103.4 | 3.10 | A′ | Raman and infrared | 10.9 | Sb 59%, O 34% |
| 27 | 104.7 | 3.14 | A″ | Raman and infrared | 25.1 | O 49%, Sb 36% |
| 28 | 111.8 | 3.35 | A″ | Raman and infrared | 18.9 | Sb 44%, O 32%, K 22% |
| 29 | 114.5 | 3.43 | A′ | Raman and infrared | 5.0 | K 67% |
| 30 | 119.6 | 3.59 | A″ | Raman and infrared | 24.4 | Sb 44%, O 39% |
| 31 | 121.1 | 3.63 | A″ | Raman and infrared | 18.5 | K 41%, O 27%, Sb 26% |
| 32 | 126.6 | 3.80 | A″ | Raman and infrared | 11.7 | K 48%, Sb 28%, O 18% |
| 33 | 128.3 | 3.85 | A′ | Raman and infrared | 17.0 | Sb 47%, O 23%, K 19% |
| 34 | 130.4 | 3.91 | A′ | Raman and infrared | 27.6 | O 47%, Sb 33% |
| 35 | 135.4 | 4.06 | A′ | Raman and infrared | 21.0 | Sb 48%, O 26%, K 22% |
| 36 | 136.5 | 4.09 | A′ | Raman and infrared | 23.5 | Sb 54%, O 34% |
| 37 | 136.9 | 4.11 | A″ | Raman and infrared | 22.1 | Sb 38%, O 28%, K 28% |
| 38 | 141.6 | 4.25 | A′ | Raman and infrared | 17.7 | Sb 63%, O 28% |
| 39 | 144.1 | 4.32 | A″ | Raman and infrared | 16.7 | Sb 62%, O 25% |
| 40 | 146.3 | 4.39 | A″ | Raman and infrared | 18.9 | Sb 47%, O 42% |
| 41 | 146.9 | 4.40 | A′ | Raman and infrared | 18.6 | Sb 66%, O 17% |
| 42 | 154.5 | 4.63 | A″ | Raman and infrared | 14.5 | Sb 72%, O 26% |
| 43 | 157.7 | 4.73 | A′ | Raman and infrared | 6.8 | Hg 76% |
| 44 | 158.5 | 4.75 | A″ | Raman and infrared | 24.7 | Sb 49%, O 35% |
| 45 | 160.4 | 4.81 | A″ | Raman and infrared | 10.1 | Hg 61%, Sb 19% |
| 46 | 164.6 | 4.94 | A″ | Raman and infrared | 27.0 | Sb 33%, O 23%, K 22% |
| 47 | 166.6 | 4.99 | A″ | Raman and infrared | 29.6 | O 41%, Sb 32%, K 21% |
| 48 | 166.6 | 4.99 | A′ | Raman and infrared | 19.7 | Sb 50%, O 32%, K 16% |
| 49 | 170.8 | 5.12 | A′ | Raman and infrared | 12.6 | K 38%, O 30%, Sb 29% |
| 50 | 178.2 | 5.34 | A′ | Raman and infrared | 24.0 | Sb 42%, O 35%, K 21% |
| 51 | 180.1 | 5.40 | A″ | Raman and infrared | 30.6 | O 46%, Sb 28%, K 23% |
| 52 | 183.2 | 5.49 | A′ | Raman and infrared | 5.6 | K 61%, Sb 29% |
| 53 | 185.6 | 5.56 | A′ | Raman and infrared | 12.0 | K 38%, Sb 36%, O 22% |
| 54 | 187.5 | 5.62 | A″ | Raman and infrared | 20.8 | O 46%, K 28%, Sb 26% |
| 55 | 190.1 | 5.70 | A″ | Raman and infrared | 24.4 | O 60%, Sb 21%, K 18% |
| 56 | 192.8 | 5.78 | A′ | Raman and infrared | 25.5 | O 42%, Sb 38%, K 18% |
| 57 | 193.6 | 5.80 | A″ | Raman and infrared | 22.2 | Sb 49%, O 43% |
| 58 | 194.9 | 5.84 | A′ | Raman and infrared | 31.2 | O 76%, Sb 20% |
| 59 | 197.9 | 5.93 | A′ | Raman and infrared | 15.4 | Sb 51%, O 37% |
| 60 | 200.0 | 6.00 | A″ | Raman and infrared | 27.3 | O 71%, Sb 17% |
| 61 | 200.7 | 6.02 | A′ | Raman and infrared | 15.7 | Sb 57%, O 29% |
| 62 | 206.8 | 6.20 | A″ | Raman and infrared | 23.6 | Sb 51%, O 40% |
| 63 | 209.9 | 6.29 | A′ | Raman and infrared | 16.5 | Sb 59%, O 40% |
| 64 | 210.8 | 6.32 | A″ | Raman and infrared | 29.1 | O 63%, Sb 28% |
| 65 | 212.2 | 6.36 | A′ | Raman and infrared | 14.3 | Sb 60%, O 32% |
| 66 | 214.8 | 6.44 | A″ | Raman and infrared | 21.9 | Sb 50%, O 47% |
| 67 | 219.7 | 6.59 | A″ | Raman and infrared | 27.4 | O 63%, Sb 34% |
| 68 | 224.0 | 6.72 | A′ | Raman and infrared | 18.5 | O 49%, Sb 41% |
| 69 | 224.1 | 6.72 | A″ | Raman and infrared | 27.5 | O 63%, Sb 24% |
| 70 | 229.9 | 6.89 | A″ | Raman and infrared | 18.5 | K 38%, Sb 31%, O 30% |
| 71 | 230.8 | 6.92 | A′ | Raman and infrared | 19.1 | O 68%, Sb 23% |
| 72 | 232.0 | 6.96 | A″ | Raman and infrared | 18.1 | O 39%, Sb 30%, K 30% |
| 73 | 236.4 | 7.09 | A′ | Raman and infrared | 16.8 | O 71%, Sb 21% |
| 74 | 237.3 | 7.11 | A″ | Raman and infrared | 15.6 | Sb 42%, O 31%, K 25% |
| 75 | 243.7 | 7.31 | A′ | Raman and infrared | 24.9 | O 68%, Sb 23% |
| 76 | 246.7 | 7.40 | A′ | Raman and infrared | 26.1 | O 61%, Sb 33% |
| 77 | 251.6 | 7.54 | A′ | Raman and infrared | 21.8 | O 50%, Sb 37% |
| 78 | 254.7 | 7.64 | A′ | Raman and infrared | 26.1 | O 63%, Sb 30% |
| 79 | 257.7 | 7.72 | A″ | Raman and infrared | 24.3 | O 84% |
| 80 | 259.6 | 7.78 | A′ | Raman and infrared | 16.2 | O 83% |
| 81 | 261.5 | 7.84 | A′ | Raman and infrared | 21.8 | O 51%, Sb 42% |
| 82 | 264.4 | 7.93 | A″ | Raman and infrared | 18.1 | O 84% |
| 83 | 266.3 | 7.98 | A″ | Raman and infrared | 26.4 | O 73%, Sb 22% |
| 84 | 271.8 | 8.15 | A″ | Raman and infrared | 20.4 | O 56%, Sb 42% |
| 85 | 273.7 | 8.20 | A′ | Raman and infrared | 20.4 | O 90% |
| 86 | 275.1 | 8.25 | A″ | Raman and infrared | 33.4 | O 87% |
| 87 | 275.1 | 8.25 | A′ | Raman and infrared | 28.3 | O 81%, Sb 17% |
| 88 | 280.8 | 8.42 | A″ | Raman and infrared | 20.0 | O 85% |
| 89 | 283.0 | 8.48 | A″ | Raman and infrared | 20.0 | O 52%, Sb 45% |
| 90 | 285.3 | 8.55 | A″ | Raman and infrared | 24.8 | O 80%, Sb 16% |
| 91 | 288.9 | 8.66 | A′ | Raman and infrared | 26.3 | O 75%, Sb 20% |
| 92 | 290.8 | 8.72 | A′ | Raman and infrared | 29.8 | O 72%, Sb 23% |
| 93 | 295.0 | 8.84 | A′ | Raman and infrared | 12.5 | O 94% |
| 94 | 302.2 | 9.06 | A″ | Raman and infrared | 21.3 | O 72%, Sb 27% |
| 95 | 302.7 | 9.07 | A′ | Raman and infrared | 24.7 | O 76%, Sb 23% |
| 96 | 303.1 | 9.09 | A″ | Raman and infrared | 37.6 | O 74%, Sb 24% |
| 97 | 314.5 | 9.43 | A″ | Raman and infrared | 25.3 | O 67%, Sb 32% |
| 98 | 315.5 | 9.46 | A″ | Raman and infrared | 16.8 | O 76%, Sb 23% |
| 99 | 321.3 | 9.63 | A′ | Raman and infrared | 16.1 | O 77%, Sb 23% |
| 100 | 327.2 | 9.81 | A″ | Raman and infrared | 14.9 | Sb 64%, O 36% |
| 101 | 336.7 | 10.09 | A″ | Raman and infrared | 21.3 | Sb 57%, O 42% |
| 102 | 338.0 | 10.13 | A″ | Raman and infrared | 33.4 | O 73%, Sb 25% |
| 103 | 338.4 | 10.15 | A′ | Raman and infrared | 29.1 | O 78%, Sb 20% |
| 104 | 340.9 | 10.22 | A′ | Raman and infrared | 28.7 | O 94% |
| 105 | 349.4 | 10.48 | A′ | Raman and infrared | 12.4 | O 87% |
| 106 | 350.7 | 10.51 | A′ | Raman and infrared | 25.8 | O 94% |
| 107 | 354.4 | 10.63 | A′ | Raman and infrared | 13.6 | O 81%, Sb 17% |
| 108 | 384.8 | 11.54 | A′ | Raman and infrared | 18.0 | O 89% |
| 109 | 391.3 | 11.73 | A′ | Raman and infrared | 15.3 | O 76%, Sb 24% |
| 110 | 391.4 | 11.74 | A′ | Raman and infrared | 29.3 | O 87% |
| 111 | 398.6 | 11.95 | A″ | Raman and infrared | 14.3 | O 79%, Sb 21% |
| 112 | 398.9 | 11.96 | A′ | Raman and infrared | 26.3 | O 94% |
| 113 | 399.7 | 11.98 | A′ | Raman and infrared | 18.4 | O 96% |
| 114 | 400.5 | 12.01 | A″ | Raman and infrared | 12.1 | O 91% |
| 115 | 405.8 | 12.17 | A″ | Raman and infrared | 25.3 | O 84%, Sb 16% |
| 116 | 410.9 | 12.32 | A′ | Raman and infrared | 12.5 | O 78%, Sb 21% |
| 117 | 412.1 | 12.36 | A″ | Raman and infrared | 27.1 | O 86% |
| 118 | 413.8 | 12.40 | A″ | Raman and infrared | 13.3 | O 82%, Sb 17% |
| 119 | 415.5 | 12.46 | A″ | Raman and infrared | 15.9 | O 85% |
| 120 | 416.4 | 12.48 | A′ | Raman and infrared | 18.8 | O 75%, Sb 25% |
| 121 | 418.9 | 12.56 | A′ | Raman and infrared | 25.3 | O 76%, Sb 24% |
| 122 | 420.8 | 12.61 | A′ | Raman and infrared | 27.0 | O 86% |
| 123 | 421.2 | 12.63 | A″ | Raman and infrared | 16.8 | O 89% |
| 124 | 423.2 | 12.69 | A″ | Raman and infrared | 20.5 | O 89% |
| 125 | 426.3 | 12.78 | A′ | Raman and infrared | 18.1 | O 84%, Sb 16% |
| 126 | 426.8 | 12.79 | A″ | Raman and infrared | 29.7 | O 82%, Sb 18% |
| 127 | 431.5 | 12.94 | A″ | Raman and infrared | 29.4 | O 87% |
| 128 | 434.9 | 13.04 | A′ | Raman and infrared | 14.6 | O 97% |
| 129 | 443.2 | 13.29 | A″ | Raman and infrared | 28.8 | O 70%, Sb 30% |
| 130 | 446.7 | 13.39 | A″ | Raman and infrared | 20.6 | O 70%, Sb 30% |
| 131 | 455.5 | 13.65 | A″ | Raman and infrared | 11.2 | O 75%, Sb 24% |
| 132 | 462.2 | 13.86 | A″ | Raman and infrared | 26.3 | O 79%, Sb 20% |
| 133 | 464.4 | 13.92 | A″ | Raman and infrared | 18.3 | O 83%, Sb 16% |
| 134 | 475.3 | 14.25 | A″ | Raman and infrared | 12.9 | O 98% |
| 135 | 475.8 | 14.26 | A′ | Raman and infrared | 25.0 | O 82%, Sb 18% |
| 136 | 485.3 | 14.55 | A″ | Raman and infrared | 15.5 | O 98% |
| 137 | 486.2 | 14.58 | A′ | Raman and infrared | 13.2 | O 93% |
| 138 | 491.2 | 14.72 | A″ | Raman and infrared | 12.2 | O 99% |
| 139 | 492.0 | 14.75 | A′ | Raman and infrared | 27.3 | O 81%, Sb 19% |
| 140 | 496.1 | 14.87 | A′ | Raman and infrared | 17.6 | O 97% |
| 141 | 504.5 | 15.13 | A′ | Raman and infrared | 18.6 | O 99% |
| 142 | 580.2 | 17.40 | A″ | Raman and infrared | 15.9 | O 100%; stretches Sb–O |
| 143 | 585.0 | 17.54 | A″ | Raman and infrared | 19.4 | O 100%; stretches Sb–O |
| 144 | 586.3 | 17.58 | A′ | Raman and infrared | 20.9 | O 99%; stretches Sb–O |
| 145 | 601.0 | 18.02 | A″ | Raman and infrared | 11.3 | O 100%; stretches Sb–O |
| 146 | 605.1 | 18.14 | A′ | Raman and infrared | 19.7 | O 96%; stretches Sb–O |
| 147 | 615.2 | 18.44 | A′ | Raman and infrared | 13.8 | O 95%; stretches Sb–O |
| 148 | 620.5 | 18.60 | A″ | Raman and infrared | 12.4 | O 99%; stretches Sb–O |
| 149 | 635.0 | 19.04 | A″ | Raman and infrared | 23.2 | O 94%; stretches Sb–O |
| 150 | 643.0 | 19.28 | A″ | Raman and infrared | 26.1 | O 95%; stretches Sb–O |
| 151 | 654.6 | 19.62 | A′ | Raman and infrared | 12.0 | O 97%; stretches Sb–O |
| 152 | 660.0 | 19.79 | A′ | Raman and infrared | 12.0 | O 96%; stretches Sb–O |
| 153 | 664.3 | 19.92 | A′ | Raman and infrared | 9.1 | O 95%; stretches Sb–O |
| 154 | 667.9 | 20.02 | A′ | Raman and infrared | 10.6 | O 98%; stretches Sb–O |
| 155 | 675.0 | 20.24 | A″ | Raman and infrared | 16.0 | O 97%; stretches Sb–O |
| 156 | 682.3 | 20.46 | A″ | Raman and infrared | 17.5 | O 94%; stretches Sb–O |
| 157 | 682.9 | 20.47 | A′ | Raman and infrared | 23.4 | O 95%; stretches Sb–O |
| 158 | 683.9 | 20.50 | A′ | Raman and infrared | 19.6 | O 95%; stretches Sb–O |
| 159 | 689.4 | 20.67 | A″ | Raman and infrared | 16.0 | O 97%; stretches Sb–O |
| 160 | 699.1 | 20.96 | A″ | Raman and infrared | 15.1 | O 97%; stretches Sb–O |
| 161 | 707.6 | 21.21 | A′ | Raman and infrared | 19.3 | O 96%; stretches Sb–O |
| 162 | 707.7 | 21.22 | A″ | Raman and infrared | 16.4 | O 96%; stretches Sb–O |
| 163 | 719.8 | 21.58 | A′ | Raman and infrared | 21.2 | O 95%; stretches Sb–O |
| 164 | 739.7 | 22.18 | A″ | Raman and infrared | 24.0 | O 95%; stretches Sb–O |
| 165 | 739.8 | 22.18 | A′ | Raman and infrared | 21.9 | O 95%; stretches Sb–O |
| 166 | 740.6 | 22.20 | A′ | Raman and infrared | 3.8 | O 94%; stretches Sb–O |
| 167 | 774.5 | 23.22 | A′ | Raman and infrared | 16.7 | O 94%; stretches Sb–O |
| 168 | 777.7 | 23.31 | A′ | Raman and infrared | 16.3 | O 94%; stretches Sb–O |
| 169 | 792.1 | 23.75 | A″ | Raman and infrared | 22.6 | O 98%; stretches Sb–O |
| 170 | 796.5 | 23.88 | A″ | Raman and infrared | 16.2 | O 98%; stretches Sb–O |
| 171 | 799.9 | 23.98 | A″ | Raman and infrared | 17.1 | O 97%; stretches Sb–O |
| 172 | 806.2 | 24.17 | A′ | Raman and infrared | 22.5 | O 100%; stretches Sb–O |
| 173 | 806.2 | 24.17 | A″ | Raman and infrared | 16.4 | O 97%; stretches Sb–O |
| 174 | 818.2 | 24.53 | A″ | Raman and infrared | 12.9 | O 97%; stretches Sb–O |
| 175 | 820.2 | 24.59 | A′ | Raman and infrared | 21.4 | O 97%; stretches Sb–O |
| 176 | 824.3 | 24.71 | A″ | Raman and infrared | 8.0 | O 98%; stretches Sb–O |
| 177 | 833.9 | 25.00 | A′ | Raman and infrared | 14.5 | O 96%; stretches Sb–O |

The eigenvectors of the lowest and highest modes follow, weighted by mass and of unit length, with one partner of any degenerate set:

| Atom | 21 cm⁻¹ (A′) | 21 cm⁻¹ (A″) | 29 cm⁻¹ (A″) | 824 cm⁻¹ (A″) | 834 cm⁻¹ (A′) |
| --- | --- | --- | --- | --- | --- |
| Hg1 | 0.106 -0.023 0.031 | 0.026 0.326 0.025 | -0.408 0.081 0.020 | 0.003 0.001 0.000 | 0.000 -0.002 0.001 |
| Hg2 | 0.093 0.115 0.037 | 0.005 0.294 -0.078 | 0.403 0.023 0.003 | 0.003 0.001 0.000 | 0.000 -0.001 0.001 |
| Hg3 | 0.106 0.023 0.031 | -0.026 0.326 -0.024 | 0.408 0.081 -0.020 | -0.003 0.001 0.000 | 0.000 0.002 0.001 |
| Hg4 | 0.093 -0.115 0.037 | -0.004 0.294 0.078 | -0.403 0.023 -0.003 | -0.003 0.001 0.000 | 0.000 0.001 0.001 |
| Ag1 | 0.078 0.024 -0.004 | 0.410 0.065 0.008 | 0.069 0.016 -0.264 | -0.002 0.003 0.000 | 0.000 0.000 0.000 |
| Ag2 | 0.078 -0.024 -0.004 | -0.410 0.065 -0.008 | -0.069 0.016 0.264 | 0.002 0.003 0.000 | 0.000 0.000 0.000 |
| Sb1 | 0.039 0.011 0.033 | 0.008 -0.107 0.016 | 0.027 -0.012 0.003 | -0.060 -0.014 0.015 | -0.003 -0.025 0.044 |
| Sb2 | 0.055 0.002 0.027 | 0.008 -0.101 -0.012 | -0.033 -0.013 -0.003 | -0.067 -0.009 0.001 | -0.002 -0.034 -0.042 |
| Sb3 | 0.047 0.004 0.032 | -0.010 -0.062 -0.011 | -0.007 -0.003 0.015 | -0.016 -0.033 0.000 | 0.001 -0.004 -0.013 |
| Sb4 | 0.047 -0.004 0.032 | 0.010 -0.062 0.011 | 0.007 -0.003 -0.015 | 0.016 -0.033 0.000 | 0.001 0.004 -0.013 |
| Sb5 | 0.055 -0.002 0.027 | -0.008 -0.101 0.012 | 0.033 -0.013 0.003 | 0.067 -0.009 -0.001 | -0.002 0.034 -0.042 |
| Sb6 | 0.044 -0.011 0.034 | -0.006 -0.081 0.010 | 0.018 -0.014 -0.001 | 0.006 0.009 0.023 | 0.005 0.021 0.012 |
| Sb7 | 0.050 0.000 0.021 | -0.025 -0.067 -0.003 | -0.003 -0.007 -0.028 | 0.007 0.024 0.002 | 0.000 0.004 -0.074 |
| Sb8 | 0.050 0.000 0.021 | 0.025 -0.067 0.003 | 0.003 -0.007 0.028 | -0.007 0.024 -0.002 | 0.000 -0.004 -0.074 |
| Sb9 | 0.044 0.011 0.034 | 0.006 -0.081 -0.010 | -0.018 -0.014 0.001 | -0.006 0.009 -0.023 | 0.005 -0.021 0.012 |
| Sb10 | 0.039 -0.011 0.033 | -0.008 -0.107 -0.016 | -0.027 -0.012 -0.003 | 0.060 -0.014 -0.015 | -0.003 0.025 0.044 |
| Sb11 | 0.048 -0.008 0.042 | -0.019 -0.071 0.002 | -0.002 -0.012 -0.028 | 0.000 0.002 -0.004 | 0.000 0.006 0.084 |
| Sb12 | 0.048 0.008 0.042 | 0.019 -0.071 -0.002 | 0.002 -0.012 0.028 | 0.000 0.002 0.004 | 0.000 -0.006 0.084 |
| O1 | 0.016 -0.005 0.018 | -0.001 -0.028 -0.012 | 0.001 -0.001 0.008 | 0.455 -0.007 0.001 | -0.009 -0.001 -0.001 |
| O2 | 0.013 -0.001 0.011 | 0.001 -0.043 0.002 | 0.003 -0.006 0.000 | -0.003 -0.006 0.005 | 0.000 0.007 0.043 |
| O3 | 0.017 -0.002 0.012 | -0.003 -0.035 -0.001 | 0.005 0.006 -0.001 | 0.083 -0.111 0.073 | -0.023 0.036 -0.017 |
| O4 | 0.020 -0.010 0.024 | 0.006 -0.037 0.002 | -0.009 0.006 0.004 | 0.160 0.218 0.156 | 0.066 0.091 0.059 |
| O5 | 0.003 -0.009 0.012 | -0.002 -0.037 0.008 | -0.010 -0.019 0.003 | 0.069 -0.092 -0.063 | -0.050 0.074 0.046 |
| O6 | 0.017 0.002 0.015 | 0.000 -0.031 -0.005 | 0.009 -0.015 0.001 | 0.158 0.215 -0.149 | 0.032 0.047 -0.026 |
| O7 | 0.016 0.005 0.018 | 0.001 -0.028 0.012 | -0.001 -0.001 -0.008 | -0.455 -0.007 -0.001 | -0.009 0.001 -0.001 |
| O8 | 0.013 0.001 0.011 | -0.001 -0.043 -0.002 | -0.003 -0.006 0.000 | 0.003 -0.006 -0.005 | 0.000 -0.007 0.043 |
| O9 | 0.020 0.010 0.024 | -0.006 -0.037 -0.002 | 0.009 0.006 -0.004 | -0.160 0.218 -0.156 | 0.066 -0.091 0.059 |
| O10 | 0.017 0.002 0.012 | 0.003 -0.035 0.001 | -0.005 0.006 0.001 | -0.083 -0.111 -0.073 | -0.023 -0.036 -0.017 |
| O11 | 0.017 -0.002 0.015 | 0.000 -0.031 0.005 | -0.009 -0.015 -0.001 | -0.158 0.215 0.149 | 0.032 -0.047 -0.026 |
| O12 | 0.003 0.009 0.012 | 0.002 -0.037 -0.008 | 0.010 -0.019 -0.003 | -0.069 -0.092 0.063 | -0.050 -0.074 0.046 |
| O13 | 0.018 0.000 0.014 | 0.001 -0.019 0.019 | -0.005 -0.002 0.002 | -0.052 -0.003 0.001 | 0.004 -0.003 -0.001 |
| O14 | 0.015 0.001 0.012 | -0.001 -0.031 0.003 | 0.004 -0.005 0.001 | 0.004 0.000 -0.020 | 0.002 -0.010 0.223 |
| O15 | 0.017 0.005 0.017 | -0.005 -0.036 -0.005 | 0.004 0.000 0.011 | 0.010 -0.015 0.012 | 0.136 -0.198 0.139 |
| O16 | 0.018 0.002 0.009 | -0.010 -0.024 0.000 | 0.008 -0.006 -0.006 | -0.043 -0.069 -0.045 | -0.005 -0.003 0.004 |
| O17 | 0.019 -0.002 0.015 | 0.006 -0.024 -0.001 | 0.011 -0.003 0.012 | -0.002 0.006 0.005 | 0.005 -0.004 0.004 |
| O18 | 0.015 -0.002 0.006 | 0.002 -0.032 -0.002 | 0.000 -0.001 -0.006 | -0.041 -0.059 0.045 | -0.148 -0.217 0.152 |
| O19 | 0.018 0.000 0.014 | -0.001 -0.019 -0.019 | 0.005 -0.002 -0.002 | 0.052 -0.003 -0.001 | 0.004 0.003 -0.001 |
| O20 | 0.015 -0.001 0.012 | 0.001 -0.031 -0.003 | -0.004 -0.005 -0.001 | -0.004 0.000 0.020 | 0.002 0.010 0.223 |
| O21 | 0.018 -0.002 0.009 | 0.010 -0.024 0.000 | -0.008 -0.006 0.006 | 0.043 -0.069 0.045 | -0.005 0.003 0.004 |
| O22 | 0.017 -0.005 0.017 | 0.005 -0.036 0.005 | -0.004 0.000 -0.011 | -0.010 -0.015 -0.012 | 0.136 0.198 0.139 |
| O23 | 0.015 0.002 0.006 | -0.002 -0.032 0.002 | 0.000 -0.001 0.006 | 0.041 -0.059 -0.045 | -0.148 0.217 0.152 |
| O24 | 0.019 0.002 0.015 | -0.006 -0.024 0.001 | -0.011 -0.003 -0.012 | 0.002 0.006 -0.005 | 0.005 0.004 0.004 |
| O25 | 0.018 0.001 0.010 | 0.000 -0.022 -0.018 | 0.004 -0.005 0.001 | -0.027 0.000 0.000 | 0.006 -0.004 -0.001 |
| O26 | 0.029 -0.004 0.010 | -0.001 -0.033 -0.005 | -0.005 -0.006 0.000 | 0.003 -0.003 0.136 | 0.004 0.001 -0.325 |
| O27 | 0.017 -0.002 0.010 | 0.006 -0.028 -0.002 | -0.012 -0.009 0.007 | 0.009 -0.010 0.008 | -0.044 0.065 -0.053 |
| O28 | 0.020 -0.001 0.011 | 0.002 -0.031 0.001 | -0.001 -0.006 -0.005 | 0.015 0.025 0.014 | -0.116 -0.175 -0.129 |
| O29 | 0.018 0.001 0.014 | -0.002 -0.032 0.001 | 0.002 0.000 0.005 | -0.021 0.031 0.024 | 0.103 -0.151 -0.109 |
| O30 | 0.017 -0.003 0.013 | -0.007 -0.030 -0.002 | -0.011 0.002 -0.004 | -0.041 -0.065 0.043 | 0.040 0.060 -0.047 |
| O31 | 0.018 -0.001 0.010 | 0.000 -0.022 0.018 | -0.004 -0.005 -0.001 | 0.027 0.000 0.000 | 0.006 0.004 -0.001 |
| O32 | 0.029 0.004 0.010 | 0.001 -0.033 0.005 | 0.005 -0.006 0.000 | -0.003 -0.003 -0.136 | 0.004 -0.001 -0.325 |
| O33 | 0.020 0.001 0.011 | -0.002 -0.031 -0.001 | 0.001 -0.006 0.005 | -0.015 0.025 -0.014 | -0.116 0.176 -0.129 |
| O34 | 0.017 0.002 0.010 | -0.006 -0.028 0.002 | 0.012 -0.009 -0.007 | -0.009 -0.010 -0.008 | -0.044 -0.065 -0.053 |
| O35 | 0.017 0.003 0.013 | 0.007 -0.030 0.002 | 0.011 0.002 0.004 | 0.041 -0.065 -0.043 | 0.040 -0.060 -0.047 |
| O36 | 0.018 -0.001 0.014 | 0.002 -0.032 -0.001 | -0.002 0.000 -0.005 | 0.021 0.031 -0.024 | 0.103 0.151 -0.109 |
| K1 | 0.035 -0.013 0.006 | 0.002 -0.072 -0.061 | -0.007 0.031 0.043 | -0.001 -0.001 0.000 | 0.000 0.003 -0.001 |
| K2 | 0.026 -0.002 0.016 | -0.009 -0.058 0.000 | 0.033 0.024 -0.001 | 0.001 -0.004 -0.004 | 0.000 0.001 -0.006 |
| K3 | 0.026 0.002 0.016 | 0.009 -0.058 0.000 | -0.033 0.024 0.001 | -0.001 -0.004 0.004 | 0.000 -0.001 -0.006 |
| K4 | 0.035 0.013 0.006 | -0.002 -0.072 0.061 | 0.007 0.031 -0.043 | 0.001 -0.001 0.000 | 0.000 -0.003 -0.001 |
| Tl1 | -0.586 -0.030 -0.285 | 0.095 -0.073 0.195 | -0.099 -0.072 -0.249 | -0.002 -0.001 0.004 | -0.001 0.001 0.004 |
| Tl2 | -0.586 0.031 -0.285 | -0.095 -0.073 -0.195 | 0.099 -0.072 0.249 | 0.002 -0.001 -0.004 | -0.001 -0.001 0.004 |

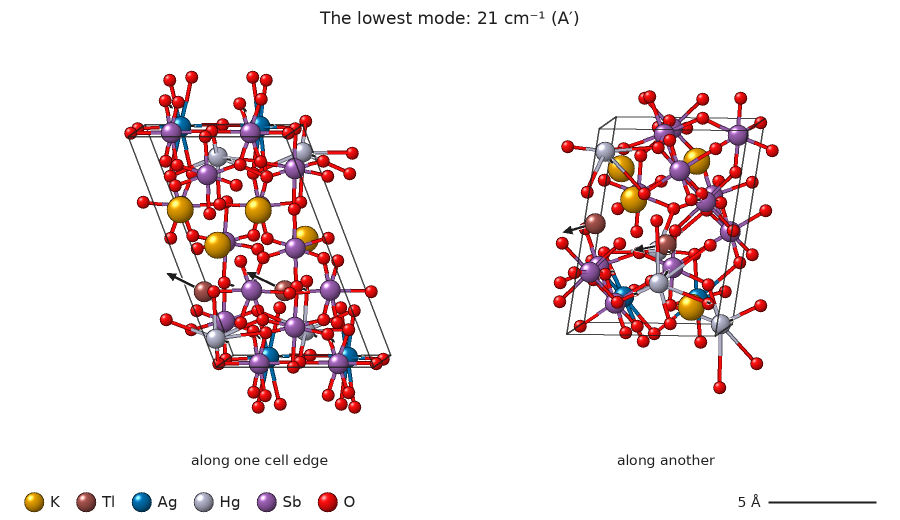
The lowest mode of ordering F1-26 (Cc), at 21 cm⁻¹ (A′). Its kinetic energy and motion: Tl 85%. The arrows give the atoms' displacements, much enlarged and seen along two edges of the cell. Those under 15% of the largest are left out.

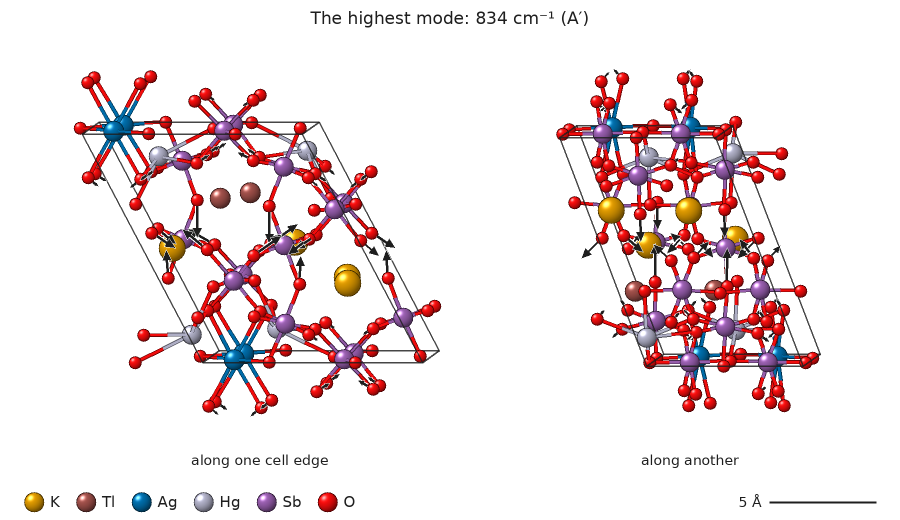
The highest mode of ordering F1-26 (Cc), at 834 cm⁻¹ (A′). Its kinetic energy and motion: O 96%; stretches Sb–O. The arrows give the atoms' displacements, much enlarged and seen along two edges of the cell. Those under 15% of the largest are left out.

#### Convergence and error bars

To test the settings, a mode was frozen in, by 0.03 Å for the atom that moves most, in both senses. The table has its normal coordinate Q in Å √amu, and the returned forces projected on it, in eV/(Å √amu). The frequency is 521.47 times the root of (F₋ − F₊)/2Q.

| Mode | k-mesh | Cutoff (eV) | Q | F₊ | F₋ | cm⁻¹ |
| --- | --- | --- | --- | --- | --- | --- |
| 30 cm⁻¹ (A′) | 4×3×3 | 500 | 0.36070 | -0.001227 | 0.001166 | 30.03 |
| 30 cm⁻¹ (A′) | 6×5×4 | 500 | 0.36070 | -0.001227 | 0.001166 | 30.03 |
| 30 cm⁻¹ (A′) | 4×3×3 | 650 | 0.36070 | -0.001157 | 0.001233 | 30.02 |
| 834 cm⁻¹ (A′) | 4×3×3 | 500 | 0.36939 | -0.944413 | 0.947659 | 834.53 |
| 834 cm⁻¹ (A′) | 6×5×4 | 500 | 0.36939 | -0.944415 | 0.947657 | 834.53 |
| 834 cm⁻¹ (A′) | 4×3×3 | 650 | 0.36939 | -0.943740 | 0.946662 | 834.16 |

So the mode at 30 cm⁻¹ (A′) moves by 0.00 for the finer mesh, 0.02 for the higher cutoff, 0.08 for freezing the mode in place of single atoms and 0.17 for the noise in the force constants, which add in quadrature to ±0.2 cm⁻¹.

So the mode at 834 cm⁻¹ (A′) moves by 0.00 for the finer mesh, 0.37 for the higher cutoff, 0.62 for freezing the mode in place of single atoms and 0.04 for the noise in the force constants, which add in quadrature to ±0.8 cm⁻¹.

The error bars are numerical, and rounded up. They leave out the functional's own error, which is usually the larger, and all effects of temperature.

#### Against the learned potential

The search kept no frequencies for this cell, so they can't be compared.

```
Our DFT code, r²SCAN+rVV10, a relaxation of the cell and the atoms: 60 atoms (P1 at rest), 4×3×3 k-points, 500 eV, 37 s on one NVIDIA GB200 GPU
Our DFT code, r²SCAN+rVV10, the forces and stress at rest: 60 atoms (P1 at rest), 4×3×3 k-points, 500 eV, 7 s on one NVIDIA GB200 GPU
Our DFT code, r²SCAN+rVV10, the forces of a displaced cell: 60 atoms (P1 at rest), 4×3×3 k-points, 500 eV, 6 s (median of 360 runs) on one NVIDIA GB200 GPU
Our DFT code, r²SCAN+rVV10, the forces of a frozen mode: 60 atoms (P1 at rest), 4×3×3 k-points, 500 eV, 6 s (median of 4 runs) on one NVIDIA GB200 GPU
Our DFT code, r²SCAN+rVV10, the forces of a frozen mode: 60 atoms (P1 at rest), 6×5×4 k-points, 500 eV, 14 s (median of 4 runs) on one NVIDIA GB200 GPU
Our DFT code, r²SCAN+rVV10, the forces of a frozen mode: 60 atoms (P1 at rest), 4×3×3 k-points, 650 eV, 8 s (median of 4 runs) on one NVIDIA GB200 GPU
Our DFT code, r²SCAN+rVV10, a relaxation of the cell and the atoms: 60 atoms (Cc at rest), 4×3×3 k-points, 500 eV, 49 s on one NVIDIA GB200 GPU
Our DFT code, r²SCAN+rVV10, the forces and stress at rest: 60 atoms (Cc at rest), 4×3×3 k-points, 500 eV, 6 s on one NVIDIA GB200 GPU
Our DFT code, r²SCAN+rVV10, the forces of a displaced cell: 60 atoms (Cc at rest), 4×3×3 k-points, 500 eV, 6 s (median of 180 runs) on one NVIDIA GB200 GPU
Our DFT code, r²SCAN+rVV10, the forces of a frozen mode: 60 atoms (Cc at rest), 4×3×3 k-points, 500 eV, 5 s (median of 4 runs) on one NVIDIA GB200 GPU
Our DFT code, r²SCAN+rVV10, the forces of a frozen mode: 60 atoms (Cc at rest), 6×5×4 k-points, 500 eV, 14 s (median of 4 runs) on one NVIDIA GB200 GPU
Our DFT code, r²SCAN+rVV10, the forces of a frozen mode: 60 atoms (Cc at rest), 4×3×3 k-points, 650 eV, 8 s (median of 4 runs) on one NVIDIA GB200 GPU
```

### Limits

Only Γ was calculated, so these modes say nothing of distortions that enlarge the cell. They are harmonic, at 0 K.

## Permittivity and Born charges: polymorph F1 of K2TlAgHg2Sb6O18

Polymorph F1 of K2TlAgHg2Sb6O18 has several orderings, and each that is calculated stands for those nearest to it. At 300 K, ordering F1-1 (P1) stands for 70% and ordering F1-26 (Cc) stands for 29% of the polymorph. Orderings that stand for the other 1% weren't taken further.

### Ordering F1-1 (P1)

#### The electrons' response

A steady field polarises the electrons while the nuclei stay where they are. Density-functional perturbation theory gives that response, local fields included, here in r²SCAN in our DFT code, starting from a mesh of 4×3×3 k-points. The cell is the one that was relaxed for the vibrations, in r²SCAN+rVV10, and the axes are its Cartesian ones. The gap in this run is 1.68 eV.

It printed the following, with the sites numbered from 0 in the order O1, O2, O3, O4, O5, O6, O7, O8, O9, O10, O11, O12, O13, O14, O15, O16, O17, O18, O19, O20, O21, O22, O23, O24, O25, O26, O27, O28, O29, O30, O31, O32, O33, O34, O35, O36, K1, K2, K3, K4, Ag1, Ag2, Sb1, Sb2, Sb3, Sb4, Sb5, Sb6, Sb7, Sb8, Sb9, Sb10, Sb11, Sb12, Hg1, Hg2, Hg3, Hg4, Tl1, Tl2.

```
  ε∞ (high-frequency dielectric tensor):
        4.466429     0.120719     0.071546
        0.120719     4.396609     0.033987
        0.071546     0.033987     4.482927
  Born effective charges Z* (e; rows j = field, columns β = displacement):
    site 0:
        -3.35285   -0.12550    0.04473
        -0.07466   -2.17948    0.07146
        -0.03113   -0.04603   -0.92551
    site 1:
        -1.90625    0.09698    0.12469
        -0.17376   -1.73504    0.10213
        -0.05416    0.02902   -2.50009
    site 2:
        -2.35242    0.55549    0.28581
         0.44763   -2.32855   -0.54750
         0.29578   -0.50959   -1.71977
    site 3:
        -2.19743   -0.68761   -0.01550
        -0.72477   -2.36781    0.48102
        -0.10262    0.40462   -2.28940
    site 4:
        -2.63342    0.22788   -0.29959
         0.08874   -2.61054    0.56386
        -0.49945    0.35924   -1.67943
    site 5:
        -2.14086   -0.62888    0.08761
        -0.69887   -2.25209   -0.45824
         0.12997   -0.43036   -2.21706
    site 6:
        -2.93422   -0.05316    0.01499
         0.17674   -2.77461    0.28029
         0.00842   -0.07005   -1.19092
    site 7:
        -1.41739   -0.08751    0.02210
         0.20597   -2.74720    0.07619
         0.00820   -0.10004   -2.37268
    site 8:
        -1.90832    0.46122    0.32272
         0.64622   -2.65256   -0.63470
         0.38912   -0.49798   -1.79499
    site 9:
        -1.90716   -0.52555    0.39743
        -0.51176   -2.83864    0.45240
         0.44724    0.15494   -1.87855
    site 10:
        -1.96128    0.46495   -0.28211
         0.57297   -2.65398    0.65891
        -0.34742    0.39963   -1.75515
    site 11:
        -1.87566   -0.54638   -0.36311
        -0.55249   -2.81844   -0.41955
        -0.45036   -0.22694   -1.92237
    site 12:
        -3.10500    0.08695    0.00082
         0.06603   -1.74388   -0.18870
         0.10160   -0.10189   -1.62872
    site 13:
        -1.27087   -0.28736    0.01363
        -0.17561   -2.33036   -0.07343
         0.12815   -0.03990   -3.47173
    site 14:
        -1.97907    0.66460    0.32078
         0.71770   -2.36413   -0.81622
         0.43328   -0.92346   -2.32316
    site 15:
        -2.62979   -0.64478   -0.09773
        -0.70769   -2.13533    0.36646
        -0.15850    0.49143   -2.21958
    site 16:
        -2.54097    0.44147   -0.03655
         0.61614   -2.31735    0.21648
         0.18358    0.34731   -2.28872
    site 17:
        -2.01731   -0.72296   -0.18238
        -0.74747   -2.25742   -0.73394
        -0.02226   -0.84929   -2.76732
    site 18:
        -3.04995   -0.03325   -0.03608
        -0.04411   -1.54753    0.15150
        -0.10143    0.41043   -2.23294
    site 19:
        -1.67552   -0.11744   -0.02237
        -0.17452   -1.61726    0.06160
        -0.08362    0.18004   -3.39152
    site 20:
        -2.32476    0.66164   -0.24407
         0.43032   -2.06980   -0.59465
        -0.13645   -0.19642   -2.21048
    site 21:
        -1.93415   -0.70041    0.33191
        -0.60631   -2.28869    0.50304
         0.34675    0.77344   -2.43564
    site 22:
        -1.94611    0.65795   -0.44559
         0.58249   -2.18371    0.55903
        -0.35274    0.85947   -2.34414
    site 23:
        -2.30526   -0.51001   -0.05284
        -0.52577   -2.12931   -0.53356
        -0.11176   -0.38798   -1.99866
    site 24:
        -3.13302    0.10475   -0.04673
         0.06763   -1.56541   -0.00874
        -0.04550    0.10100   -1.71220
    site 25:
        -1.28329   -0.26784   -0.07913
        -0.13546   -2.26300    0.02334
        -0.11392    0.00700   -3.49625
    site 26:
        -2.63913    0.52783    0.01450
         0.64492   -2.16835   -0.31210
        -0.27018   -0.49472   -2.14322
    site 27:
        -2.01240   -0.69101    0.07623
        -0.74058   -2.16656    0.66192
        -0.00654    0.83270   -2.79507
    site 28:
        -2.00485    0.69179   -0.36407
         0.69522   -2.28731    0.73482
        -0.41661    0.93987   -2.32386
    site 29:
        -2.63644   -0.61312    0.08182
        -0.69961   -2.06186   -0.36246
         0.21541   -0.46049   -2.17236
    site 30:
        -3.06646    0.04328    0.03624
        -0.03939   -1.49077   -0.18051
         0.06097   -0.31587   -2.25019
    site 31:
        -1.69381   -0.13880   -0.06606
        -0.19337   -1.66553   -0.15303
         0.08261   -0.15466   -3.46620
    site 32:
        -1.94900    0.65116    0.37926
         0.58806   -2.21777   -0.60267
         0.37628   -0.85976   -2.34877
    site 33:
        -2.55697   -0.38326   -0.24523
        -0.63547   -2.07617    0.56314
        -0.19436    0.60505   -2.19034
    site 34:
        -2.22692    0.63830    0.12345
         0.56553   -2.01933    0.60075
        -0.02754    0.39173   -2.01396
    site 35:
        -1.93526   -0.69767   -0.43212
        -0.62845   -2.35149   -0.48037
        -0.34763   -0.72611   -2.56063
    site 36:
         1.36191   -0.03914    0.06188
        -0.05267    1.23431    0.25242
         0.08312    0.31109    1.28126
    site 37:
         1.15927   -0.22116   -0.02957
        -0.20788    1.22944    0.00299
        -0.01324    0.01821    1.45738
    site 38:
         1.36069   -0.04312   -0.03460
        -0.04662    1.20091   -0.22718
        -0.08050   -0.30931    1.29564
    site 39:
         1.15154   -0.20402    0.06786
        -0.22042    1.24057    0.03080
         0.01046   -0.01245    1.47071
    site 40:
         1.60051    0.00066   -0.06151
         0.01787    1.24081    0.30624
        -0.03399    0.26094    0.98580
    site 41:
         1.29324    0.20715   -0.04817
         0.24170    1.23442   -0.03249
        -0.03856   -0.03359    1.27072
    site 42:
         5.55372   -0.09928    0.09890
         0.29469    4.58251   -0.20992
         0.38959    0.29046    4.72292
    site 43:
         5.40122   -0.19409   -0.27515
         0.15846    4.66617    0.14738
        -0.07269   -0.39144    4.59201
    site 44:
         5.15743    0.23274   -0.07153
        -0.26194    5.45980   -0.08437
         0.00574    0.08144    4.31528
    site 45:
         5.23017   -0.02254   -0.26370
         0.08511    6.02741   -0.20125
        -0.04402    0.15278    3.88486
    site 46:
         4.89130    0.23597    0.05743
         0.02996    5.72478    0.35184
        -0.12921    0.34566    4.66799
    site 47:
         4.65849    0.12626   -0.18147
         0.08897    5.24745    0.51827
        -0.41534    0.90122    6.14393
    site 48:
         5.18147    0.08914    0.14790
         0.20475    4.62150    0.26496
         0.24835   -0.04202    5.51852
    site 49:
         5.06014   -0.02975    0.09217
        -0.23460    4.68177    0.35666
        -0.28964   -0.11112    5.40061
    site 50:
         4.69073    0.09277    0.34641
         0.06742    5.10823   -0.39356
         0.41421   -0.92266    6.10241
    site 51:
         4.88692    0.19663   -0.11930
         0.04260    5.64250   -0.37109
         0.03780   -0.22325    4.65149
    site 52:
         5.10466   -0.08347    0.08255
         0.30986    4.47503   -0.16386
        -0.30208   -0.12557    5.71956
    site 53:
         5.12945   -0.20003    0.12557
        -0.36111    4.66125   -0.21670
         0.28074    0.12280    5.32603
    site 54:
         2.23620    0.15702    0.44471
         0.11609    2.34654   -0.19032
         0.30290   -0.12885    1.44298
    site 55:
         2.10706   -0.03790    0.14321
         0.00465    2.23517   -0.02010
         0.23720    0.03641    1.75790
    site 56:
         2.27440   -0.06928   -0.02813
        -0.06141    1.32253   -0.40946
        -0.00660   -0.46906    1.88311
    site 57:
         2.32644   -0.07328    0.00480
        -0.07136    1.16152    0.33215
         0.06963    0.44449    2.01267
    site 58:
         1.32249    0.71559   -0.08492
         0.77238    1.99677   -0.09555
        -0.10191   -0.09270    2.61389
    site 59:
         1.36410    0.74941    0.15721
         0.76129    1.93587    0.02416
         0.11484    0.00115    2.51391
  Z* charge neutrality: 8.621e-2 e pre-enforcement
  solved inside a basis spanned on kpoints, on 6×6×4 k-points, taken by the longest dipole's decay: ε∞ is read to err by 2.3e-2, Z* by 1.2e-1 e
```

From the change between its meshes, our DFT code puts the error of ε∞ at 0.023 and that of the charges at 0.12 e.

The principal values of the electronic permittivity ε∞ are 4.304, 4.435 and 4.606, with a mean of 4.449. Their square roots, 2.075, 2.106 and 2.146, are the refractive indices well below the gap and above the vibrations.

#### Born charges

A Born charge Z*(αβ) is the dipole along α that appears for each Å that the atom moves along β, which is also the force along β in a field along α. The charges have to sum to zero over the cell. Our DFT code's raw ones missed that by 0.086 e, which it took off itself. The printed tensors come to the following in e, for one atom of each site:

| Site | Atoms | Mean | Principal values of the symmetric part |
| --- | --- | --- | --- |
| O1 | 1 | -2.153 | -3.36 -2.17 -0.93 |
| O2 | 1 | -2.047 | -2.51 -1.91 -1.72 |
| O3 | 1 | -2.134 | -3.09 -1.90 -1.41 |
| O4 | 1 | -2.285 | -3.11 -2.32 -1.43 |
| O5 | 1 | -2.308 | -3.05 -2.47 -1.41 |
| O6 | 1 | -2.203 | -2.96 -2.29 -1.35 |
| O7 | 1 | -2.300 | -2.96 -2.76 -1.18 |
| O8 | 1 | -2.179 | -2.75 -2.37 -1.41 |
| O9 | 1 | -2.119 | -3.25 -1.63 -1.48 |
| O10 | 1 | -2.208 | -3.23 -1.95 -1.45 |
| O11 | 1 | -2.123 | -3.19 -1.69 -1.49 |
| O12 | 1 | -2.205 | -3.24 -1.92 -1.46 |
| O13 | 1 | -2.159 | -3.11 -1.84 -1.53 |
| O14 | 1 | -2.358 | -3.48 -2.38 -1.22 |
| O15 | 1 | -2.222 | -3.58 -1.75 -1.34 |
| O16 | 1 | -2.328 | -3.13 -2.43 -1.43 |
| O17 | 1 | -2.382 | -2.99 -2.40 -1.75 |
| O18 | 1 | -2.347 | -3.54 -2.26 -1.24 |
| O19 | 1 | -2.277 | -3.06 -2.33 -1.44 |
| O20 | 1 | -2.228 | -3.40 -1.79 -1.49 |
| O21 | 1 | -2.202 | -2.78 -2.42 -1.41 |
| O22 | 1 | -2.219 | -3.35 -1.90 -1.41 |
| O23 | 1 | -2.158 | -3.34 -1.74 -1.39 |
| O24 | 1 | -2.144 | -2.90 -2.06 -1.48 |
| O25 | 1 | -2.137 | -3.14 -1.72 -1.55 |
| O26 | 1 | -2.348 | -3.50 -2.30 -1.24 |
| O27 | 1 | -2.317 | -3.05 -2.39 -1.51 |
| O28 | 1 | -2.325 | -3.44 -2.33 -1.21 |
| O29 | 1 | -2.205 | -3.53 -1.76 -1.33 |
| O30 | 1 | -2.290 | -3.08 -2.39 -1.40 |
| O31 | 1 | -2.269 | -3.07 -2.32 -1.42 |
| O32 | 1 | -2.275 | -3.48 -1.84 -1.51 |
| O33 | 1 | -2.172 | -3.37 -1.76 -1.39 |
| O34 | 1 | -2.274 | -2.92 -2.58 -1.32 |
| O35 | 1 | -2.087 | -2.85 -2.14 -1.27 |
| O36 | 1 | -2.282 | -3.43 -1.97 -1.45 |
| K1 | 1 | 1.292 | 0.96 1.38 1.54 |
| K2 | 1 | 1.282 | 0.98 1.40 1.47 |
| K3 | 1 | 1.286 | 0.96 1.37 1.52 |
| K4 | 1 | 1.288 | 0.98 1.41 1.48 |
| Ag1 | 1 | 1.276 | 0.80 1.42 1.60 |
| Ag2 | 1 | 1.266 | 1.04 1.26 1.50 |
| Sb1 | 1 | 4.953 | 4.57 4.66 5.63 |
| Sb2 | 1 | 4.886 | 4.48 4.75 5.44 |
| Sb3 | 1 | 4.978 | 4.31 5.16 5.46 |
| Sb4 | 1 | 5.047 | 3.87 5.25 6.03 |
| Sb5 | 1 | 5.095 | 4.55 4.89 5.84 |
| Sb6 | 1 | 5.350 | 4.48 5.01 6.56 |
| Sb7 | 1 | 5.107 | 4.58 5.10 5.64 |
| Sb8 | 1 | 5.048 | 4.63 5.05 5.46 |
| Sb9 | 1 | 5.300 | 4.46 4.96 6.48 |
| Sb10 | 1 | 5.060 | 4.57 4.87 5.74 |
| Sb11 | 1 | 5.100 | 4.44 5.10 5.76 |
| Sb12 | 1 | 5.039 | 4.53 5.09 5.50 |
| Hg1 | 1 | 2.009 | 1.26 2.32 2.45 |
| Hg2 | 1 | 2.033 | 1.67 2.19 2.24 |
| Hg3 | 1 | 1.827 | 1.08 2.12 2.28 |
| Hg4 | 1 | 1.834 | 1.01 2.16 2.33 |
| Tl1 | 1 | 1.978 | 0.84 2.40 2.69 |
| Tl2 | 1 | 1.938 | 0.84 2.40 2.58 |

The mean Born charges are -2.23 on O (nominally -2), +1.29 on K (nominally +1), +1.27 on Ag (nominally +1), +5.08 on Sb (nominally +5), +1.93 on Hg (nominally +1) and +1.96 on Tl (nominally +1). A Born charge differs from the ion's own charge because electrons shift along the bonds as their lengths change. The nominal charges are only those assumed for the formula, and needn't be the ions' own.

#### The lattice's part

In a slow field the ions move too, along the modes that were calculated for the vibrations at Γ. A mode with the mass-weighted eigenvector e has the dipole p(α) = Σ Z*(αβ) e(β)/√m, summed over the atoms, and adds 4π(e²/4πε₀) p(α) p(β)/(V ω²) to the permittivity, where e²/4πε₀ = 14.400 eV Å.

For the mode that adds most, at 24 cm⁻¹ (A), |p|² is 0.03485 e²/amu, ω² is 0.00216 eV/Å²/amu and V is 842.95 Å³. So it adds 4π × 14.400 × 0.03485/(842.95 × 0.00216) = 3.464 to the trace, or 1.155 to the mean. All the real modes that carry a dipole follow.

| cm⁻¹ | Symmetry | Dipole p (e/√amu) | Δε xx | yy | zz | yz | xz | xy | Mean |
| --- | --- | --- | --- | --- | --- | --- | --- | --- | --- |
| 24.2 | A | 0.1065 -0.1114 -0.1053 | 1.127 | 1.234 | 1.102 | 1.166 | -1.115 | -1.179 | 1.155 |
| 29.8 | A | 0.1291 0.1880 -0.0040 | 1.095 | 2.322 | 0.001 | -0.049 | -0.034 | 1.594 | 1.139 |
| 32.7 | A | -0.1234 -0.1195 0.1190 | 0.831 | 0.779 | 0.772 | -0.776 | -0.801 | 0.804 | 0.794 |
| 34.2 | A | 0.1480 0.0482 -0.0095 | 1.095 | 0.116 | 0.005 | -0.023 | -0.070 | 0.357 | 0.405 |
| 38.0 | A | -0.0399 0.0465 -0.1292 | 0.064 | 0.088 | 0.676 | -0.243 | 0.209 | -0.075 | 0.276 |
| 39.2 | A | -0.0624 0.1348 -0.0560 | 0.148 | 0.690 | 0.119 | -0.287 | 0.133 | -0.319 | 0.319 |
| 39.5 | A | 0.0176 -0.1707 0.0436 | 0.012 | 1.089 | 0.071 | -0.278 | 0.029 | -0.112 | 0.391 |
| 41.6 | A | 0.0304 -0.1034 0.1391 | 0.031 | 0.360 | 0.652 | -0.485 | 0.142 | -0.106 | 0.348 |
| 45.5 | A | 0.0723 -0.1754 -0.0656 | 0.147 | 0.866 | 0.121 | 0.324 | -0.134 | -0.357 | 0.378 |
| 48.2 | A | 0.0934 0.0819 -0.1789 | 0.219 | 0.168 | 0.803 | -0.368 | -0.419 | 0.192 | 0.397 |
| 48.3 | A | -0.1676 -0.0592 -0.1032 | 0.702 | 0.088 | 0.266 | 0.153 | 0.432 | 0.248 | 0.352 |
| 51.0 | A | -0.1168 -0.1295 -0.0993 | 0.306 | 0.376 | 0.221 | 0.288 | 0.260 | 0.339 | 0.301 |
| 54.2 | A | -0.1083 -0.0980 -0.0186 | 0.233 | 0.191 | 0.007 | 0.036 | 0.040 | 0.211 | 0.144 |
| 59.1 | A | -0.0371 -0.1355 -0.0163 | 0.023 | 0.306 | 0.004 | 0.037 | 0.010 | 0.084 | 0.111 |
| 61.5 | A | -0.2472 -0.0570 -0.0334 | 0.941 | 0.050 | 0.017 | 0.029 | 0.127 | 0.217 | 0.336 |
| 67.3 | A | -0.0393 -0.0009 -0.2242 | 0.020 | 0.000 | 0.649 | 0.003 | 0.114 | 0.000 | 0.223 |
| 67.7 | A | -0.0216 -0.0391 -0.0262 | 0.006 | 0.019 | 0.009 | 0.013 | 0.007 | 0.011 | 0.011 |
| 76.1 | A | 0.0256 -0.0301 -0.0437 | 0.007 | 0.009 | 0.019 | 0.013 | -0.011 | -0.008 | 0.012 |
| 78.0 | A | 0.0058 0.0307 -0.0255 | 0.000 | 0.009 | 0.006 | -0.008 | -0.001 | 0.002 | 0.005 |
| 80.8 | A | -0.1489 -0.0325 0.1016 | 0.198 | 0.009 | 0.092 | -0.029 | -0.135 | 0.043 | 0.100 |
| 83.6 | A | -0.0805 0.0277 -0.1079 | 0.054 | 0.006 | 0.097 | -0.025 | 0.072 | -0.019 | 0.053 |
| 85.5 | A | -0.0236 0.0570 0.1414 | 0.004 | 0.026 | 0.160 | 0.064 | -0.027 | -0.011 | 0.063 |
| 92.6 | A | 0.0110 -0.0164 0.0474 | 0.001 | 0.002 | 0.015 | -0.005 | 0.004 | -0.001 | 0.006 |
| 96.3 | A | -0.0579 -0.0962 -0.0314 | 0.021 | 0.058 | 0.006 | 0.019 | 0.011 | 0.035 | 0.029 |
| 99.0 | A | -0.0502 -0.0085 -0.0536 | 0.015 | 0.000 | 0.017 | 0.003 | 0.016 | 0.003 | 0.011 |
| 101.6 | A | -0.0216 0.0331 0.0003 | 0.003 | 0.006 | 0.000 | 0.000 | 0.000 | -0.004 | 0.003 |
| 105.4 | A | 0.0057 0.0090 -0.0031 | 0.000 | 0.000 | 0.000 | 0.000 | 0.000 | 0.000 | 0.000 |
| 110.3 | A | 0.0168 0.0038 -0.1683 | 0.001 | 0.000 | 0.136 | -0.003 | -0.014 | 0.000 | 0.046 |
| 115.1 | A | 0.0532 0.0701 0.0366 | 0.012 | 0.022 | 0.006 | 0.011 | 0.009 | 0.016 | 0.013 |
| 117.8 | A | 0.1202 -0.1044 -0.0133 | 0.061 | 0.046 | 0.001 | 0.006 | -0.007 | -0.053 | 0.036 |
| 123.9 | A | 0.0047 0.0016 0.0953 | 0.000 | 0.000 | 0.034 | 0.001 | 0.002 | 0.000 | 0.012 |
| 127.0 | A | 0.0769 -0.0976 -0.0023 | 0.021 | 0.034 | 0.000 | 0.001 | -0.001 | -0.027 | 0.019 |
| 129.2 | A | 0.0250 0.0211 -0.0673 | 0.002 | 0.002 | 0.016 | -0.005 | -0.006 | 0.002 | 0.007 |
| 129.6 | A | 0.1382 0.1245 0.0279 | 0.066 | 0.054 | 0.003 | 0.012 | 0.013 | 0.060 | 0.041 |
| 136.9 | A | -0.0641 -0.0600 0.0182 | 0.013 | 0.011 | 0.001 | -0.003 | -0.004 | 0.012 | 0.008 |
| 138.2 | A | -0.0128 0.0098 0.0197 | 0.001 | 0.000 | 0.001 | 0.001 | -0.001 | 0.000 | 0.001 |
| 140.3 | A | 0.0155 -0.0205 0.0190 | 0.001 | 0.001 | 0.001 | -0.001 | 0.001 | -0.001 | 0.001 |
| 142.4 | A | 0.0007 -0.0467 0.0405 | 0.000 | 0.006 | 0.005 | -0.005 | 0.000 | 0.000 | 0.004 |
| 143.3 | A | -0.0147 -0.0794 -0.0295 | 0.001 | 0.018 | 0.002 | 0.007 | 0.001 | 0.003 | 0.007 |
| 144.0 | A | -0.0023 -0.0460 0.0285 | 0.000 | 0.006 | 0.002 | -0.004 | 0.000 | 0.000 | 0.003 |
| 148.2 | A | 0.0031 0.0167 0.0613 | 0.000 | 0.001 | 0.010 | 0.003 | 0.001 | 0.000 | 0.004 |
| 149.9 | A | -0.0405 -0.0337 0.0304 | 0.004 | 0.003 | 0.002 | -0.003 | -0.003 | 0.004 | 0.003 |
| 153.5 | A | 0.0137 0.0202 0.0212 | 0.000 | 0.001 | 0.001 | 0.001 | 0.001 | 0.001 | 0.001 |
| 159.9 | A | 0.0022 -0.0115 0.0074 | 0.000 | 0.000 | 0.000 | 0.000 | 0.000 | 0.000 | 0.000 |
| 160.4 | A | 0.0372 -0.0014 0.0086 | 0.003 | 0.000 | 0.000 | 0.000 | 0.001 | 0.000 | 0.001 |
| 164.6 | A | -0.0730 -0.0391 0.0145 | 0.011 | 0.003 | 0.000 | -0.001 | -0.002 | 0.006 | 0.005 |
| 169.4 | A | 0.0238 -0.0134 -0.0006 | 0.001 | 0.000 | 0.000 | 0.000 | 0.000 | -0.001 | 0.001 |
| 171.4 | A | 0.0847 0.1382 0.0270 | 0.014 | 0.038 | 0.001 | 0.007 | 0.005 | 0.023 | 0.018 |
| 173.6 | A | -0.0108 0.0024 0.0026 | 0.000 | 0.000 | 0.000 | 0.000 | 0.000 | 0.000 | 0.000 |
| 176.5 | A | 0.0046 0.0068 0.0848 | 0.000 | 0.000 | 0.013 | 0.001 | 0.001 | 0.000 | 0.005 |
| 183.0 | A | -0.0026 0.0141 -0.0549 | 0.000 | 0.000 | 0.005 | -0.001 | 0.000 | 0.000 | 0.002 |
| 183.7 | A | -0.0306 -0.0820 -0.0161 | 0.002 | 0.012 | 0.000 | 0.002 | 0.001 | 0.004 | 0.005 |
| 184.7 | A | 0.0223 -0.0999 0.0939 | 0.001 | 0.017 | 0.015 | -0.016 | 0.004 | -0.004 | 0.011 |
| 187.1 | A | -0.0409 0.1424 0.0618 | 0.003 | 0.034 | 0.006 | 0.015 | -0.004 | -0.010 | 0.014 |
| 188.3 | A | 0.0210 -0.0245 0.1246 | 0.001 | 0.001 | 0.026 | -0.005 | 0.004 | -0.001 | 0.009 |
| 190.8 | A | 0.0650 0.1185 0.0204 | 0.007 | 0.023 | 0.001 | 0.004 | 0.002 | 0.012 | 0.010 |
| 192.2 | A | -0.0659 0.0068 0.1012 | 0.007 | 0.000 | 0.016 | 0.001 | -0.011 | -0.001 | 0.008 |
| 194.1 | A | 0.0213 -0.0254 -0.1010 | 0.001 | 0.001 | 0.016 | 0.004 | -0.003 | -0.001 | 0.006 |
| 197.5 | A | 0.3534 0.0646 -0.0019 | 0.187 | 0.006 | 0.000 | 0.000 | -0.001 | 0.034 | 0.064 |
| 198.5 | A | -0.0307 -0.0091 0.0197 | 0.001 | 0.000 | 0.001 | 0.000 | -0.001 | 0.000 | 0.001 |
| 200.7 | A | 0.2114 0.1414 -0.0067 | 0.065 | 0.029 | 0.000 | -0.001 | -0.002 | 0.043 | 0.031 |
| 206.9 | A | 0.1539 -0.2167 0.2074 | 0.032 | 0.064 | 0.059 | -0.061 | 0.043 | -0.045 | 0.052 |
| 209.3 | A | 0.3756 -0.3199 -0.2705 | 0.188 | 0.136 | 0.098 | 0.115 | -0.135 | -0.160 | 0.141 |
| 212.8 | A | -0.3707 0.1403 -0.3011 | 0.177 | 0.025 | 0.117 | -0.054 | 0.144 | -0.067 | 0.106 |
| 214.0 | A | -0.1962 0.0911 0.1041 | 0.049 | 0.011 | 0.014 | 0.012 | -0.026 | -0.023 | 0.024 |
| 215.6 | A | -0.0572 -0.0768 -0.0504 | 0.004 | 0.007 | 0.003 | 0.005 | 0.004 | 0.006 | 0.005 |
| 216.2 | A | -0.1770 0.4798 -0.0240 | 0.039 | 0.288 | 0.001 | -0.014 | 0.005 | -0.106 | 0.109 |
| 220.2 | A | -0.0279 0.0364 -1.0419 | 0.001 | 0.002 | 1.306 | -0.046 | 0.035 | -0.001 | 0.436 |
| 222.9 | A | -0.5628 -0.8050 -0.1295 | 0.372 | 0.761 | 0.020 | 0.122 | 0.086 | 0.532 | 0.384 |
| 223.6 | A | -0.4566 -0.4995 0.0343 | 0.243 | 0.291 | 0.001 | -0.020 | -0.018 | 0.266 | 0.179 |
| 229.2 | A | -0.0149 -0.3001 0.8085 | 0.000 | 0.100 | 0.726 | -0.270 | -0.013 | 0.005 | 0.275 |
| 233.3 | A | -0.6991 0.7342 0.2427 | 0.524 | 0.578 | 0.063 | 0.191 | -0.182 | -0.551 | 0.389 |
| 238.0 | A | 0.4360 0.2971 -0.1247 | 0.196 | 0.091 | 0.016 | -0.038 | -0.056 | 0.133 | 0.101 |
| 241.2 | A | -0.7012 0.0951 -0.1244 | 0.493 | 0.009 | 0.016 | -0.012 | 0.088 | -0.067 | 0.173 |
| 242.4 | A | 0.2372 0.0295 0.0144 | 0.056 | 0.001 | 0.000 | 0.000 | 0.003 | 0.007 | 0.019 |
| 245.4 | A | -0.0589 0.0513 0.3931 | 0.003 | 0.003 | 0.150 | 0.020 | -0.022 | -0.003 | 0.052 |
| 248.7 | A | 0.1531 0.2149 0.0612 | 0.022 | 0.044 | 0.004 | 0.012 | 0.009 | 0.031 | 0.023 |
| 252.5 | A | 0.1362 0.1644 0.1009 | 0.017 | 0.025 | 0.009 | 0.015 | 0.013 | 0.021 | 0.017 |
| 253.0 | A | 0.0127 0.1032 0.0981 | 0.000 | 0.010 | 0.009 | 0.009 | 0.001 | 0.001 | 0.006 |
| 254.3 | A | 0.1965 0.1661 -0.0184 | 0.035 | 0.025 | 0.000 | -0.003 | -0.003 | 0.029 | 0.020 |
| 264.1 | A | 0.0418 0.0987 0.0446 | 0.001 | 0.008 | 0.002 | 0.004 | 0.002 | 0.003 | 0.004 |
| 267.4 | A | -0.1034 0.0573 -0.0339 | 0.009 | 0.003 | 0.001 | -0.002 | 0.003 | -0.005 | 0.004 |
| 269.0 | A | 0.2432 0.0186 0.0090 | 0.048 | 0.000 | 0.000 | 0.000 | 0.002 | 0.004 | 0.016 |
| 271.3 | A | 0.0039 -0.0249 -0.0413 | 0.000 | 0.000 | 0.001 | 0.001 | 0.000 | 0.000 | 0.001 |
| 274.1 | A | 0.2095 -0.0603 0.2063 | 0.034 | 0.003 | 0.033 | -0.010 | 0.034 | -0.010 | 0.023 |
| 275.9 | A | -0.1376 0.0748 0.0661 | 0.015 | 0.004 | 0.003 | 0.004 | -0.007 | -0.008 | 0.007 |
| 279.0 | A | -0.1185 0.3042 -0.2024 | 0.011 | 0.069 | 0.031 | -0.046 | 0.018 | -0.027 | 0.037 |
| 281.0 | A | -0.1015 0.0000 -0.0964 | 0.008 | 0.000 | 0.007 | 0.000 | 0.007 | 0.000 | 0.005 |
| 283.7 | A | -0.0396 0.2974 0.0108 | 0.001 | 0.064 | 0.000 | 0.002 | 0.000 | -0.009 | 0.022 |
| 285.7 | A | -0.0639 -0.1418 0.1756 | 0.003 | 0.014 | 0.022 | -0.018 | -0.008 | 0.006 | 0.013 |
| 286.5 | A | 0.2260 -0.1293 -0.2086 | 0.036 | 0.012 | 0.031 | 0.019 | -0.034 | -0.021 | 0.026 |
| 288.9 | A | 0.2681 0.2310 0.3096 | 0.050 | 0.037 | 0.067 | 0.050 | 0.058 | 0.043 | 0.052 |
| 295.7 | A | -0.0524 -0.1346 0.1373 | 0.002 | 0.012 | 0.013 | -0.012 | -0.005 | 0.005 | 0.009 |
| 300.7 | A | -0.0814 0.0724 -0.1531 | 0.004 | 0.003 | 0.015 | -0.007 | 0.008 | -0.004 | 0.008 |
| 305.5 | A | 0.0615 0.0023 0.0571 | 0.002 | 0.000 | 0.002 | 0.000 | 0.002 | 0.000 | 0.001 |
| 310.2 | A | 0.0103 -0.0950 -0.0372 | 0.000 | 0.005 | 0.001 | 0.002 | 0.000 | -0.001 | 0.002 |
| 310.7 | A | -0.1340 0.1818 0.0231 | 0.011 | 0.020 | 0.000 | 0.003 | -0.002 | -0.015 | 0.010 |
| 317.6 | A | -0.0426 -0.0210 -0.0084 | 0.001 | 0.000 | 0.000 | 0.000 | 0.000 | 0.001 | 0.000 |
| 324.3 | A | 0.0667 -0.1252 0.1585 | 0.002 | 0.009 | 0.014 | -0.011 | 0.006 | -0.005 | 0.008 |
| 329.7 | A | -0.0968 -0.0651 0.1663 | 0.005 | 0.002 | 0.015 | -0.006 | -0.009 | 0.003 | 0.007 |
| 333.7 | A | -0.0655 -0.1852 0.0041 | 0.002 | 0.018 | 0.000 | 0.000 | 0.000 | 0.006 | 0.007 |
| 335.1 | A | 0.4736 -0.2361 -0.0257 | 0.117 | 0.029 | 0.000 | 0.003 | -0.006 | -0.058 | 0.049 |
| 344.0 | A | 0.4750 0.6269 0.0239 | 0.111 | 0.194 | 0.000 | 0.007 | 0.006 | 0.147 | 0.102 |
| 347.3 | A | 0.2833 0.1157 -0.0371 | 0.039 | 0.006 | 0.001 | -0.002 | -0.005 | 0.016 | 0.015 |
| 351.2 | A | -0.2656 -0.1379 0.1130 | 0.033 | 0.009 | 0.006 | -0.007 | -0.014 | 0.017 | 0.016 |
| 353.1 | A | 0.1775 0.0816 -0.2529 | 0.015 | 0.003 | 0.030 | -0.010 | -0.021 | 0.007 | 0.016 |
| 355.4 | A | 0.2114 0.0572 0.7482 | 0.021 | 0.002 | 0.259 | 0.020 | 0.073 | 0.006 | 0.094 |
| 382.6 | A | -1.0883 -0.0636 -0.0465 | 0.472 | 0.002 | 0.001 | 0.001 | 0.020 | 0.028 | 0.158 |
| 388.9 | A | -0.3243 0.2004 0.3365 | 0.041 | 0.015 | 0.044 | 0.026 | -0.042 | -0.025 | 0.033 |
| 394.5 | A | 0.5344 -0.4592 0.1746 | 0.107 | 0.079 | 0.011 | -0.030 | 0.035 | -0.092 | 0.066 |
| 396.8 | A | 0.2897 -0.7053 -0.3036 | 0.031 | 0.184 | 0.034 | 0.079 | -0.033 | -0.076 | 0.083 |
| 397.5 | A | 0.1287 -0.6728 -0.5313 | 0.006 | 0.167 | 0.104 | 0.132 | -0.025 | -0.032 | 0.093 |
| 400.4 | A | -0.1468 -0.9306 0.9890 | 0.008 | 0.315 | 0.356 | -0.335 | -0.053 | 0.050 | 0.226 |
| 403.3 | A | 0.6199 0.4724 0.1538 | 0.138 | 0.080 | 0.008 | 0.026 | 0.034 | 0.105 | 0.075 |
| 406.3 | A | -0.0405 -0.6417 0.4959 | 0.001 | 0.146 | 0.087 | -0.113 | -0.007 | 0.009 | 0.078 |
| 409.0 | A | -0.0911 0.0381 0.0602 | 0.003 | 0.001 | 0.001 | 0.001 | -0.002 | -0.001 | 0.002 |
| 410.2 | A | 0.4005 1.1861 0.2627 | 0.056 | 0.488 | 0.024 | 0.108 | 0.037 | 0.165 | 0.189 |
| 412.0 | A | -0.4853 -0.3589 -0.3754 | 0.081 | 0.044 | 0.048 | 0.046 | 0.063 | 0.060 | 0.058 |
| 414.4 | A | 1.1140 0.3332 -0.2731 | 0.422 | 0.038 | 0.025 | -0.031 | -0.103 | 0.126 | 0.162 |
| 417.7 | A | 1.3073 -0.6010 0.0764 | 0.572 | 0.121 | 0.002 | -0.015 | 0.033 | -0.263 | 0.232 |
| 418.7 | A | 0.1098 0.5787 1.2197 | 0.004 | 0.112 | 0.495 | 0.235 | 0.045 | 0.021 | 0.204 |
| 419.5 | A | -0.1284 0.4442 0.4043 | 0.005 | 0.065 | 0.054 | 0.060 | -0.017 | -0.019 | 0.042 |
| 421.4 | A | 0.0643 -0.4583 1.2749 | 0.001 | 0.069 | 0.534 | -0.192 | 0.027 | -0.010 | 0.202 |
| 425.5 | A | -0.0193 0.1604 0.7077 | 0.000 | 0.008 | 0.162 | 0.037 | -0.004 | -0.001 | 0.057 |
| 430.1 | A | -0.2928 -0.1678 -0.1735 | 0.027 | 0.009 | 0.009 | 0.009 | 0.016 | 0.016 | 0.015 |
| 431.8 | A | 0.4042 -0.3144 0.2885 | 0.051 | 0.031 | 0.026 | -0.028 | 0.037 | -0.040 | 0.036 |
| 436.8 | A | 0.2319 -0.0732 -0.2117 | 0.016 | 0.002 | 0.014 | 0.005 | -0.015 | -0.005 | 0.011 |
| 439.4 | A | -0.0493 -0.2148 -0.0862 | 0.001 | 0.014 | 0.002 | 0.006 | 0.001 | 0.003 | 0.006 |
| 444.2 | A | 0.0888 0.0036 0.2656 | 0.002 | 0.000 | 0.021 | 0.000 | 0.007 | 0.000 | 0.008 |
| 447.1 | A | -0.0308 0.1052 -0.0226 | 0.000 | 0.003 | 0.000 | -0.001 | 0.000 | -0.001 | 0.001 |
| 451.6 | A | -0.0441 0.0056 -0.2260 | 0.001 | 0.000 | 0.015 | 0.000 | 0.003 | 0.000 | 0.005 |
| 461.3 | A | 0.3383 0.0572 -0.0478 | 0.031 | 0.001 | 0.001 | -0.001 | -0.004 | 0.005 | 0.011 |
| 466.0 | A | -0.0461 -0.0227 -0.2240 | 0.001 | 0.000 | 0.013 | 0.001 | 0.003 | 0.000 | 0.005 |
| 478.4 | A | -0.1413 0.0517 0.0094 | 0.005 | 0.001 | 0.000 | 0.000 | 0.000 | -0.002 | 0.002 |
| 481.9 | A | -0.1826 -0.0882 -0.0708 | 0.008 | 0.002 | 0.001 | 0.002 | 0.003 | 0.004 | 0.004 |
| 485.6 | A | -0.0373 -0.0332 0.1176 | 0.000 | 0.000 | 0.003 | -0.001 | -0.001 | 0.000 | 0.001 |
| 487.6 | A | 0.0901 0.0121 -0.1975 | 0.002 | 0.000 | 0.010 | -0.001 | -0.004 | 0.000 | 0.004 |
| 489.3 | A | -0.0108 -0.1187 -0.0459 | 0.000 | 0.003 | 0.001 | 0.001 | 0.000 | 0.000 | 0.001 |
| 493.2 | A | 0.2440 -0.0202 0.0051 | 0.014 | 0.000 | 0.000 | 0.000 | 0.000 | -0.001 | 0.005 |
| 495.8 | A | -0.0447 0.0027 -0.0777 | 0.000 | 0.000 | 0.001 | 0.000 | 0.001 | 0.000 | 0.001 |
| 502.0 | A | -0.0133 0.0276 -0.0159 | 0.000 | 0.000 | 0.000 | 0.000 | 0.000 | 0.000 | 0.000 |
| 567.7 | A | 0.4568 -0.1843 0.0857 | 0.038 | 0.006 | 0.001 | -0.003 | 0.007 | -0.015 | 0.015 |
| 575.2 | A | 0.1302 0.1334 -0.2114 | 0.003 | 0.003 | 0.008 | -0.005 | -0.005 | 0.003 | 0.005 |
| 583.7 | A | 0.0587 -0.0079 -0.0280 | 0.001 | 0.000 | 0.000 | 0.000 | 0.000 | 0.000 | 0.000 |
| 588.7 | A | 0.0689 0.1462 0.0192 | 0.001 | 0.004 | 0.000 | 0.000 | 0.000 | 0.002 | 0.001 |
| 591.6 | A | -0.0748 -0.0635 0.0451 | 0.001 | 0.001 | 0.000 | 0.000 | -0.001 | 0.001 | 0.001 |
| 613.1 | A | -0.0627 -0.0038 -0.1117 | 0.001 | 0.000 | 0.002 | 0.000 | 0.001 | 0.000 | 0.001 |
| 622.5 | A | 0.1414 -0.1161 -0.1200 | 0.003 | 0.002 | 0.002 | 0.002 | -0.003 | -0.002 | 0.002 |
| 634.8 | A | 0.0467 -0.1399 -0.2530 | 0.000 | 0.003 | 0.009 | 0.005 | -0.002 | -0.001 | 0.004 |
| 637.4 | A | -0.1278 0.0580 -0.0176 | 0.002 | 0.000 | 0.000 | 0.000 | 0.000 | -0.001 | 0.001 |
| 659.0 | A | 0.2108 0.0912 0.1470 | 0.006 | 0.001 | 0.003 | 0.002 | 0.004 | 0.003 | 0.003 |
| 666.7 | A | 1.2932 -0.5248 -0.3560 | 0.220 | 0.036 | 0.017 | 0.025 | -0.060 | -0.089 | 0.091 |
| 668.2 | A | 0.5751 0.5227 0.0794 | 0.043 | 0.036 | 0.001 | 0.005 | 0.006 | 0.039 | 0.027 |
| 672.3 | A | 0.9565 0.1001 -0.2067 | 0.118 | 0.001 | 0.006 | -0.003 | -0.026 | 0.012 | 0.042 |
| 676.1 | A | -0.7414 0.2357 -1.1584 | 0.070 | 0.007 | 0.171 | -0.035 | 0.110 | -0.022 | 0.083 |
| 678.8 | A | -0.3493 -1.4366 -0.1858 | 0.015 | 0.261 | 0.004 | 0.034 | 0.008 | 0.064 | 0.094 |
| 683.1 | A | -0.2332 1.5193 -0.4135 | 0.007 | 0.289 | 0.021 | -0.079 | 0.012 | -0.044 | 0.106 |
| 686.1 | A | 0.3664 -0.2647 -1.7884 | 0.017 | 0.009 | 0.397 | 0.059 | -0.081 | -0.012 | 0.141 |
| 688.8 | A | 0.2684 -0.1516 0.1480 | 0.009 | 0.003 | 0.003 | -0.003 | 0.005 | -0.005 | 0.005 |
| 699.5 | A | -0.2865 -0.0190 -0.6356 | 0.010 | 0.000 | 0.048 | 0.001 | 0.022 | 0.001 | 0.019 |
| 700.7 | A | -0.8455 -0.6158 0.0367 | 0.085 | 0.045 | 0.000 | -0.003 | -0.004 | 0.062 | 0.043 |
| 710.9 | A | -0.0210 -0.1178 -0.0960 | 0.000 | 0.002 | 0.001 | 0.001 | 0.000 | 0.000 | 0.001 |
| 722.3 | A | -0.5902 -0.1757 0.1042 | 0.039 | 0.003 | 0.001 | -0.002 | -0.007 | 0.012 | 0.015 |
| 731.3 | A | 0.4229 -0.4557 0.0286 | 0.020 | 0.023 | 0.000 | -0.001 | 0.001 | -0.021 | 0.014 |
| 737.3 | A | 0.0330 -0.0067 0.1903 | 0.000 | 0.000 | 0.004 | 0.000 | 0.001 | 0.000 | 0.001 |
| 743.5 | A | -0.0451 -0.0972 0.1479 | 0.000 | 0.001 | 0.002 | -0.002 | -0.001 | 0.000 | 0.001 |
| 775.9 | A | 0.0336 -0.0746 -0.5578 | 0.000 | 0.001 | 0.030 | 0.004 | -0.002 | 0.000 | 0.010 |
| 779.1 | A | -0.1466 0.0677 -0.1259 | 0.002 | 0.000 | 0.002 | -0.001 | 0.002 | -0.001 | 0.001 |
| 793.9 | A | 0.1828 -0.0383 -0.0293 | 0.003 | 0.000 | 0.000 | 0.000 | 0.000 | -0.001 | 0.001 |
| 800.9 | A | -0.0649 -0.0167 -0.0195 | 0.000 | 0.000 | 0.000 | 0.000 | 0.000 | 0.000 | 0.000 |
| 802.4 | A | -0.0803 0.0225 -0.0694 | 0.001 | 0.000 | 0.000 | 0.000 | 0.001 | 0.000 | 0.000 |
| 809.2 | A | -0.1759 0.1615 0.0349 | 0.003 | 0.002 | 0.000 | 0.001 | -0.001 | -0.003 | 0.002 |
| 812.1 | A | 0.0339 -0.1620 0.0863 | 0.000 | 0.002 | 0.001 | -0.001 | 0.000 | 0.000 | 0.001 |
| 815.5 | A | -0.0638 0.0111 -0.0761 | 0.000 | 0.000 | 0.001 | 0.000 | 0.000 | 0.000 | 0.000 |
| 826.4 | A | 0.0390 0.0783 -0.0817 | 0.000 | 0.001 | 0.001 | -0.001 | 0.000 | 0.000 | 0.000 |
| 832.1 | A | 0.1283 0.0929 -0.0276 | 0.001 | 0.001 | 0.000 | 0.000 | 0.000 | 0.001 | 0.001 |
| 833.9 | A | 0.1783 0.2471 0.0422 | 0.003 | 0.005 | 0.000 | 0.001 | 0.001 | 0.004 | 0.003 |

With ε∞, the static permittivity is:

```
18.124   2.316  -0.962
 2.316  19.385  -0.368
-0.962  -0.368  16.727
```

Its principal values are 15.91, 17.00 and 21.32, with a mean of 18.08, of which the lattice gives 75%. It is the value at fixed cell shape, harmonic and at 0 K.

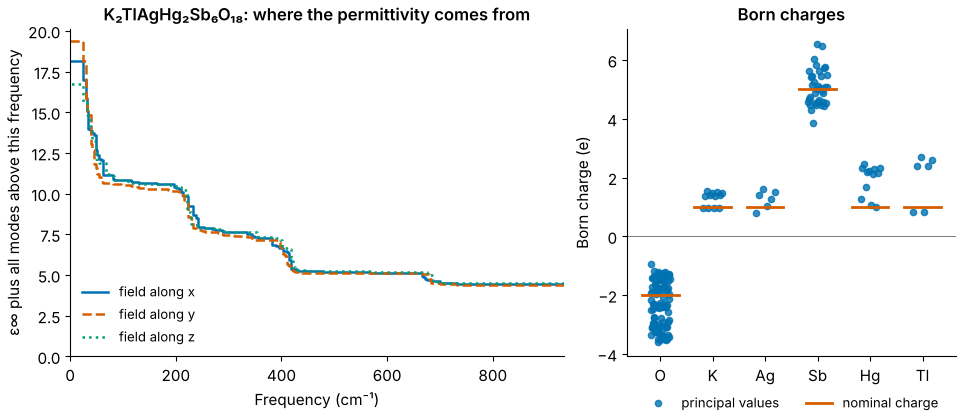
Left: the diagonal entries of the permittivity of ordering F1-1 (P1), as ε∞ plus what each real polar mode adds, summed from the highest mode down, so that they reach the static values at zero frequency. Right: the three principal values of the Born charge of each site, by element.

#### Longitudinal modes

A long longitudinal wave of polarisation carries its own field, which stiffens it. For a wave along the unit vector q, the dynamical matrix gains 4π(e²/4πε₀) (q·p)(q·p)′/(V q·ε∞·q) between any two polar modes. The table has the polar modes' frequencies in cm⁻¹, in order, without that field and for waves along each axis. A row needn't be one mode throughout, since the field mixes them.

| No field | q along x | q along y | q along z |
| --- | --- | --- | --- |
| 24.2 | 24.8 | 24.8 | 25.0 |
| 29.8 | 30.4 | 31.1 | 29.8 |
| 32.7 | 33.2 | 33.5 | 33.4 |
| 34.2 | 35.9 | 34.4 | 34.2 |
| 38.0 | 38.1 | 38.0 | 38.5 |
| 39.2 | 39.4 | 39.3 | 39.3 |
| 39.5 | 39.6 | 40.9 | 39.7 |
| 41.6 | 41.7 | 42.7 | 42.6 |
| 45.5 | 45.7 | 47.1 | 45.7 |
| 48.2 | 48.3 | 48.3 | 48.3 |
| 48.3 | 49.6 | 49.2 | 50.0 |
| 51.0 | 51.9 | 52.5 | 52.3 |
| 54.2 | 54.9 | 55.3 | 54.2 |
| 59.1 | 59.2 | 60.5 | 59.1 |
| 61.5 | 64.8 | 62.1 | 61.6 |
| 67.3 | 67.4 | 67.3 | 67.7 |
| 67.7 | 67.8 | 67.8 | 69.4 |
| 76.1 | 76.1 | 76.1 | 76.2 |
| 78.0 | 78.0 | 78.0 | 78.0 |
| 80.8 | 81.6 | 80.8 | 81.1 |
| 83.6 | 84.0 | 83.7 | 84.0 |
| 85.5 | 85.5 | 85.6 | 86.4 |
| 92.6 | 92.6 | 92.6 | 92.6 |
| 96.3 | 96.4 | 96.6 | 96.3 |
| 99.0 | 99.1 | 99.0 | 99.1 |
| 101.6 | 101.6 | 101.6 | 101.6 |
| 105.4 | 105.4 | 105.4 | 105.4 |
| 110.3 | 110.3 | 110.3 | 111.0 |
| 115.1 | 115.1 | 115.2 | 115.1 |
| 117.8 | 118.2 | 118.1 | 117.9 |
| 123.9 | 123.9 | 123.9 | 124.1 |
| 127.0 | 127.1 | 127.2 | 127.0 |
| 129.2 | 129.2 | 129.2 | 129.3 |
| 129.6 | 130.0 | 129.9 | 129.6 |
| 136.9 | 137.0 | 137.0 | 136.9 |
| 138.2 | 138.2 | 138.2 | 138.3 |
| 140.3 | 140.3 | 140.3 | 140.3 |
| 142.4 | 142.4 | 142.4 | 142.4 |
| 143.3 | 143.3 | 143.4 | 143.3 |
| 144.0 | 144.0 | 144.0 | 144.0 |
| 148.2 | 148.2 | 148.2 | 148.3 |
| 149.9 | 149.9 | 149.9 | 149.9 |
| 153.5 | 153.5 | 153.5 | 153.5 |
| 159.9 | 159.9 | 159.9 | 159.9 |
| 160.4 | 160.4 | 160.4 | 160.4 |
| 164.6 | 164.7 | 164.7 | 164.7 |
| 169.4 | 169.4 | 169.4 | 169.4 |
| 171.4 | 171.4 | 171.6 | 171.4 |
| 173.6 | 173.6 | 173.6 | 173.6 |
| 176.5 | 176.5 | 176.5 | 176.6 |
| 183.0 | 183.0 | 183.0 | 183.1 |
| 183.7 | 183.7 | 183.7 | 183.7 |
| 184.7 | 184.7 | 184.8 | 184.7 |
| 187.1 | 187.1 | 187.3 | 187.1 |
| 188.3 | 188.3 | 188.3 | 188.4 |
| 190.8 | 190.8 | 190.9 | 190.8 |
| 192.2 | 192.3 | 192.2 | 192.3 |
| 194.1 | 194.1 | 194.1 | 194.2 |
| 197.5 | 198.3 | 197.5 | 197.5 |
| 198.5 | 198.5 | 198.5 | 198.5 |
| 200.7 | 201.1 | 200.8 | 200.7 |
| 206.9 | 207.1 | 207.2 | 207.1 |
| 209.3 | 210.0 | 209.8 | 209.6 |
| 212.8 | 213.5 | 212.9 | 213.2 |
| 214.0 | 214.5 | 214.0 | 214.0 |
| 215.6 | 215.6 | 215.6 | 215.6 |
| 216.2 | 216.4 | 217.2 | 216.2 |
| 220.2 | 220.2 | 220.2 | 222.9 |
| 222.9 | 223.3 | 223.4 | 223.5 |
| 223.6 | 226.4 | 227.6 | 225.2 |
| 229.2 | 229.2 | 230.1 | 233.0 |
| 233.3 | 235.7 | 237.4 | 237.8 |
| 238.0 | 239.0 | 241.1 | 240.6 |
| 241.2 | 242.3 | 242.4 | 242.3 |
| 242.4 | 245.3 | 245.3 | 242.5 |
| 245.4 | 248.4 | 246.8 | 248.7 |
| 248.7 | 251.9 | 250.8 | 251.7 |
| 252.5 | 253.0 | 252.8 | 252.8 |
| 253.0 | 253.5 | 253.7 | 254.3 |
| 254.3 | 259.4 | 257.7 | 256.0 |
| 264.1 | 264.1 | 264.4 | 264.1 |
| 267.4 | 267.5 | 267.5 | 267.4 |
| 269.0 | 270.3 | 269.0 | 269.0 |
| 271.3 | 271.3 | 271.3 | 271.3 |
| 274.1 | 274.9 | 274.1 | 274.7 |
| 275.9 | 276.6 | 276.0 | 276.0 |
| 279.0 | 279.3 | 280.1 | 279.6 |
| 281.0 | 281.2 | 281.0 | 281.2 |
| 283.7 | 283.7 | 284.8 | 283.7 |
| 285.7 | 285.7 | 286.0 | 285.9 |
| 286.5 | 287.1 | 287.0 | 287.1 |
| 288.9 | 290.6 | 290.4 | 290.9 |
| 295.7 | 295.8 | 296.1 | 296.1 |
| 300.7 | 300.8 | 300.8 | 301.1 |
| 305.5 | 305.5 | 305.5 | 305.5 |
| 310.2 | 310.3 | 310.3 | 310.3 |
| 310.7 | 310.9 | 311.2 | 310.7 |
| 317.6 | 317.6 | 317.6 | 317.6 |
| 324.3 | 324.3 | 324.4 | 324.5 |
| 329.7 | 329.8 | 329.7 | 329.9 |
| 333.7 | 333.7 | 333.9 | 333.7 |
| 335.1 | 336.6 | 335.6 | 335.1 |
| 344.0 | 345.3 | 346.7 | 344.0 |
| 347.3 | 348.1 | 347.9 | 347.3 |
| 351.2 | 351.8 | 351.4 | 351.2 |
| 353.1 | 353.5 | 353.2 | 353.3 |
| 355.4 | 355.9 | 355.5 | 359.6 |
| 382.6 | 386.9 | 382.6 | 382.6 |
| 388.9 | 389.9 | 389.0 | 389.3 |
| 394.5 | 395.7 | 394.8 | 394.6 |
| 396.8 | 397.3 | 397.1 | 396.9 |
| 397.5 | 397.8 | 398.5 | 398.0 |
| 400.4 | 400.5 | 402.4 | 403.0 |
| 403.3 | 404.7 | 404.3 | 403.8 |
| 406.3 | 406.3 | 407.3 | 407.4 |
| 409.0 | 409.0 | 409.0 | 409.0 |
| 410.2 | 410.5 | 411.9 | 410.4 |
| 412.0 | 412.3 | 414.1 | 412.4 |
| 414.4 | 415.9 | 416.1 | 414.6 |
| 417.7 | 418.7 | 418.2 | 417.7 |
| 418.7 | 419.5 | 419.3 | 419.4 |
| 419.5 | 421.4 | 421.0 | 420.1 |
| 421.4 | 425.5 | 425.4 | 424.8 |
| 425.5 | 429.6 | 429.9 | 430.0 |
| 430.1 | 431.2 | 431.4 | 431.6 |
| 431.8 | 436.5 | 436.8 | 436.6 |
| 436.8 | 439.4 | 439.1 | 439.4 |
| 439.4 | 444.1 | 444.2 | 443.8 |
| 444.2 | 447.1 | 447.0 | 447.1 |
| 447.1 | 451.6 | 451.6 | 451.2 |
| 451.6 | 459.2 | 461.3 | 461.3 |
| 461.3 | 466.0 | 466.0 | 465.2 |
| 466.0 | 477.0 | 478.2 | 478.4 |
| 478.4 | 480.4 | 480.9 | 481.7 |
| 481.9 | 485.5 | 485.1 | 484.4 |
| 485.6 | 486.7 | 486.3 | 486.5 |
| 487.6 | 489.2 | 487.6 | 489.3 |
| 489.3 | 489.4 | 491.9 | 493.2 |
| 493.2 | 495.8 | 493.3 | 495.3 |
| 495.8 | 500.6 | 495.8 | 501.7 |
| 502.0 | 502.1 | 502.1 | 502.5 |
| 567.7 | 570.4 | 568.1 | 567.8 |
| 575.2 | 575.5 | 575.4 | 575.8 |
| 583.7 | 583.7 | 583.7 | 583.7 |
| 588.7 | 588.7 | 588.9 | 588.7 |
| 591.6 | 591.7 | 591.6 | 591.6 |
| 613.1 | 613.1 | 613.1 | 613.2 |
| 622.5 | 622.6 | 622.6 | 622.6 |
| 634.8 | 634.8 | 634.9 | 635.2 |
| 637.4 | 637.5 | 637.4 | 637.4 |
| 659.0 | 659.1 | 659.0 | 659.1 |
| 666.7 | 667.9 | 667.1 | 667.0 |
| 668.2 | 670.2 | 669.0 | 668.2 |
| 672.3 | 674.9 | 672.3 | 672.4 |
| 676.1 | 678.5 | 676.2 | 678.4 |
| 678.8 | 682.8 | 680.8 | 679.1 |
| 683.1 | 685.2 | 686.0 | 683.3 |
| 686.1 | 688.3 | 688.7 | 688.8 |
| 688.8 | 693.7 | 698.8 | 698.1 |
| 699.5 | 699.6 | 699.5 | 700.7 |
| 700.7 | 710.9 | 710.8 | 710.9 |
| 710.9 | 716.3 | 721.6 | 722.1 |
| 722.3 | 729.0 | 727.5 | 731.3 |
| 731.3 | 737.3 | 737.3 | 735.8 |
| 737.3 | 743.5 | 743.3 | 742.3 |
| 743.5 | 755.1 | 758.5 | 750.3 |
| 775.9 | 775.9 | 776.1 | 778.9 |
| 779.1 | 779.8 | 779.3 | 786.7 |
| 793.9 | 794.7 | 793.9 | 793.9 |
| 800.9 | 800.9 | 800.9 | 800.9 |
| 802.4 | 802.6 | 802.4 | 802.6 |
| 809.2 | 809.9 | 809.7 | 809.3 |
| 812.1 | 812.2 | 812.8 | 812.3 |
| 815.5 | 815.6 | 815.5 | 815.7 |
| 826.4 | 826.4 | 826.5 | 826.5 |
| 832.1 | 832.3 | 832.2 | 832.1 |
| 833.9 | 834.5 | 835.1 | 833.9 |

The Lyddane–Sachs–Teller relation checks the bookkeeping: the product of the squared frequencies with the field, over that without it, has to equal ε(0)/ε∞ along q. Along x the product is 4.058, and 18.124/4.466 = 4.058. Along y the product is 4.409, and 19.385/4.397 = 4.409. Along z the product is 3.731, and 16.727/4.483 = 3.731.

Over all directions the highest polar vibration reaches 836 cm⁻¹, against 834 without the field.

#### Error bars

The mean of ε∞ is 4.45 ± 0.03. Worked out again, it changes by 0.023 with ε∞ raised by the program's estimate of its error.

The mean static permittivity is 18.08 ± 0.56. Worked out again, it changes by 0.137 with every frequency raised by 0.39%, as the tests moved the first frozen mode, with its noise added in quadrature; by 0.538 with the Born charges raised by the program's estimate of their error; by 0.023 with ε∞ raised by the program's estimate of its error. In quadrature those give 0.555.

The error bars are numerical, and rounded up. They leave out the functional's own error, which is usually the larger, and all effects of temperature.

### Ordering F1-26 (Cc)

#### The electrons' response

A steady field polarises the electrons while the nuclei stay where they are. Density-functional perturbation theory gives that response, local fields included, here in r²SCAN in our DFT code, starting from a mesh of 4×3×3 k-points. The cell is the one that was relaxed for the vibrations, in r²SCAN+rVV10, and the axes are its Cartesian ones. The gap in this run is 1.58 eV.

It printed the following, with the sites numbered from 0 in the order Hg1, Hg2, Hg3, Hg4, Ag1, Ag2, Sb1, Sb2, Sb3, Sb4, Sb5, Sb6, Sb7, Sb8, Sb9, Sb10, Sb11, Sb12, O1, O2, O3, O4, O5, O6, O7, O8, O9, O10, O11, O12, O13, O14, O15, O16, O17, O18, O19, O20, O21, O22, O23, O24, O25, O26, O27, O28, O29, O30, O31, O32, O33, O34, O35, O36, K1, K2, K3, K4, Tl1, Tl2.

```
  ε∞ (high-frequency dielectric tensor):
        4.427954    -0.000001    -0.004429
       -0.000001     4.343121    -0.000015
       -0.004429    -0.000015     4.624877
  Born effective charges Z* (e; rows j = field, columns β = displacement):
    site 0:
         2.47156    0.03577    0.03550
         0.04095    1.36539   -0.53185
         0.03471   -0.47756    1.87173
    site 1:
         2.40849   -0.02251    0.02593
        -0.01610    1.75293    0.22917
         0.01000    0.16110    1.85023
    site 2:
         2.47156   -0.03582    0.03552
        -0.04099    1.36529    0.53179
         0.03472    0.47750    1.87184
    site 3:
         2.40849    0.02248    0.02592
         0.01607    1.75297   -0.22918
         0.01000   -0.16111    1.85019
    site 4:
         1.22857   -0.18849    0.00327
        -0.30132    1.38245   -0.00629
         0.00283    0.00398    1.16811
    site 5:
         1.22859    0.18849    0.00329
         0.30132    1.38243    0.00631
         0.00286   -0.00396    1.16811
    site 6:
         5.27107    0.03904    0.10124
         0.01550    5.30317   -0.24184
        -0.08294   -0.69232    4.09232
    site 7:
         5.16293   -0.04012   -0.00958
        -0.00438    4.86626   -0.35193
         0.07128    0.24188    4.94234
    site 8:
         5.20550    0.17534   -0.07201
         0.05703    5.53274    0.02848
         0.00150    0.03127    3.84864
    site 9:
         5.20549   -0.17532   -0.07203
        -0.05701    5.53275   -0.02830
         0.00149   -0.03109    3.84863
    site 10:
         5.16293    0.04011   -0.00956
         0.00436    4.86625    0.35192
         0.07127   -0.24189    4.94235
    site 11:
         4.68610    0.04806   -0.06804
         0.01331    5.20080   -0.34244
         0.02237   -1.30377    6.44515
    site 12:
         5.04587    0.00281    0.00070
         0.21170    4.43204   -0.01980
         0.01157   -0.04490    5.97434
    site 13:
         5.04586   -0.00283    0.00070
        -0.21173    4.43204    0.01964
         0.01155    0.04474    5.97434
    site 14:
         4.68610   -0.04803   -0.06803
        -0.01329    5.20063    0.34231
         0.02242    1.30364    6.44533
    site 15:
         5.27106   -0.03904    0.10125
        -0.01549    5.30307    0.24197
        -0.08292    0.69245    4.09242
    site 16:
         5.06337   -0.01130    0.01661
         0.19941    5.08424   -0.01013
        -0.02410    0.01020    5.18797
    site 17:
         5.06336    0.01130    0.01661
        -0.19941    5.08425    0.01012
        -0.02412   -0.01021    5.18797
    site 18:
        -3.15188   -0.04139   -0.04078
        -0.05604   -2.28677    0.02606
        -0.01011   -0.06764   -0.95786
    site 19:
        -1.63572   -0.02740    0.01693
         0.00965   -1.99034    0.10596
         0.00179    0.09809   -2.20902
    site 20:
        -2.07211    0.49226   -0.29846
         0.49401   -2.56208    0.75495
        -0.48027    0.42439   -1.76977
    site 21:
        -2.33851   -0.59141    0.02167
        -0.64495   -2.42434   -0.32715
        -0.01949   -0.18955   -1.87583
    site 22:
        -2.17729    0.40947    0.32112
         0.35953   -2.65876   -0.22957
         0.48171   -0.03243   -1.77488
    site 23:
        -2.02686   -0.54357    0.30696
        -0.56324   -2.55544    0.75935
         0.38815    0.48848   -1.83550
    site 24:
        -3.15188    0.04143   -0.04078
         0.05607   -2.28678   -0.02620
        -0.01011    0.06750   -0.95786
    site 25:
        -1.63572    0.02738    0.01693
        -0.00967   -1.99032   -0.10593
         0.00179   -0.09807   -2.20904
    site 26:
        -2.33846    0.59141    0.02175
         0.64495   -2.42445    0.32709
        -0.01941    0.18949   -1.87578
    site 27:
        -2.07215   -0.49225   -0.29854
        -0.49398   -2.56192   -0.75502
        -0.48034   -0.42445   -1.76990
    site 28:
        -2.02682    0.54352    0.30698
         0.56318   -2.55535   -0.75944
         0.38819   -0.48857   -1.83563
    site 29:
        -2.17733   -0.40952    0.32108
        -0.35960   -2.65876    0.22946
         0.48168    0.03232   -1.77485
    site 30:
        -3.08751    0.02336    0.01108
         0.01149   -1.52074    0.24979
        -0.00911    0.35744   -2.29948
    site 31:
        -1.35611   -0.03521   -0.00371
         0.00460   -1.70789    0.04081
        -0.02582    0.22638   -3.85771
    site 32:
        -1.97285    0.65538   -0.39022
         0.57653   -2.17147    0.54298
        -0.43819    0.93897   -2.59569
    site 33:
        -2.56049   -0.53808    0.06692
        -0.57340   -2.02203   -0.57529
         0.28548   -0.46474   -2.26239
    site 34:
        -2.55254    0.52836   -0.08903
         0.55564   -2.04094   -0.61269
        -0.28929   -0.49022   -2.24880
    site 35:
        -2.04092   -0.69274    0.25489
        -0.61912   -2.06967    0.57688
         0.18733    0.99690   -2.70037
    site 36:
        -3.08751   -0.02330    0.01107
        -0.01142   -1.52068   -0.24970
        -0.00913   -0.35736   -2.29955
    site 37:
        -1.35611    0.03520   -0.00371
        -0.00461   -1.70787   -0.04058
        -0.02583   -0.22615   -3.85774
    site 38:
        -2.56044    0.53810    0.06700
         0.57339   -2.02219    0.57532
         0.28555    0.46476   -2.26228
    site 39:
        -1.97290   -0.65534   -0.39031
        -0.57649   -2.17126   -0.54292
        -0.43829   -0.93891   -2.59585
    site 40:
        -2.04087    0.69271    0.25494
         0.61910   -2.06956   -0.57682
         0.18736   -0.99684   -2.70053
    site 41:
        -2.55259   -0.52833   -0.08906
        -0.55559   -2.04102    0.61271
        -0.28933    0.49026   -2.24869
    site 42:
        -3.06671    0.03840   -0.01033
         0.03259   -1.78569   -0.22733
        -0.00038   -0.31633   -2.00330
    site 43:
        -1.36410   -0.21744    0.02123
        -0.13384   -2.40133    0.00866
         0.03766   -0.03943   -3.31669
    site 44:
        -2.54777    0.50344    0.06632
         0.66094   -2.19381    0.49895
         0.29114    0.42094   -1.97025
    site 45:
        -1.95996   -0.68977   -0.34828
        -0.70178   -2.41826   -0.69496
        -0.36759   -1.00452   -2.42029
    site 46:
        -1.95492    0.69458    0.36779
         0.70112   -2.42026   -0.72357
         0.39299   -1.01192   -2.39762
    site 47:
        -2.56091   -0.48508   -0.09603
        -0.65132   -2.20927    0.43626
        -0.27599    0.37596   -1.96388
    site 48:
        -3.06671   -0.03835   -0.01032
        -0.03254   -1.78574    0.22735
        -0.00037    0.31636   -2.00324
    site 49:
        -1.36409    0.21740    0.02126
         0.13379   -2.40135   -0.00856
         0.03768    0.03952   -3.31669
    site 50:
        -1.95991    0.68979   -0.34818
         0.70180   -2.41850    0.69497
        -0.36747    1.00454   -2.42011
    site 51:
        -2.54781   -0.50343    0.06625
        -0.66095   -2.19366   -0.49897
         0.29105   -0.42098   -1.97034
    site 52:
        -2.56086    0.48511   -0.09599
         0.65136   -2.20923   -0.43628
        -0.27594   -0.37597   -1.96396
    site 53:
        -1.95498   -0.69463    0.36774
        -0.70118   -2.42039    0.72355
         0.39296    1.01190   -2.39744
    site 54:
         1.32901   -0.01836   -0.02589
        -0.02323    1.17573   -0.22895
        -0.02448   -0.38831    1.33129
    site 55:
         1.01315   -0.25036   -0.00080
        -0.26354    1.33359   -0.01777
         0.00091   -0.04011    1.66071
    site 56:
         1.01317    0.25037   -0.00077
         0.26356    1.33356    0.01773
         0.00094    0.04007    1.66071
    site 57:
         1.32901    0.01836   -0.02588
         0.02323    1.17566    0.22893
        -0.02446    0.38829    1.33136
    site 58:
         1.54150   -0.50114   -0.18506
        -0.52090    2.00996   -0.00398
        -0.17374    0.09369    2.08637
    site 59:
         1.54155    0.50118   -0.18501
         0.52094    2.00993    0.00398
        -0.17368   -0.09369    2.08636
  Z* charge neutrality: 8.468e-2 e pre-enforcement
  solved inside a basis spanned on kpoints, on 6×6×4 k-points, taken by the longest dipole's decay: ε∞ is read to err by 2.5e-2, Z* by 1.2e-1 e
```

From the change between its meshes, our DFT code puts the error of ε∞ at 0.025 and that of the charges at 0.12 e.

The principal values of the electronic permittivity ε∞ are 4.343, 4.428 and 4.625, with a mean of 4.465. Their square roots, 2.084, 2.104 and 2.151, are the refractive indices well below the gap and above the vibrations.

#### Born charges

A Born charge Z*(αβ) is the dipole along α that appears for each Å that the atom moves along β, which is also the force along β in a field along α. The charges have to sum to zero over the cell. Our DFT code's raw ones missed that by 0.085 e, which it took off itself. The printed tensors come to the following in e, for one atom of each site:

| Site | Atoms | Mean | Principal values of the symmetric part |
| --- | --- | --- | --- |
| Hg1 | 2 | 1.903 | 1.05 2.18 2.47 |
| Hg2 | 2 | 2.004 | 1.60 2.00 2.41 |
| Ag1 | 2 | 1.260 | 1.05 1.17 1.56 |
| Sb1 | 2 | 4.889 | 3.93 5.27 5.47 |
| Sb2 | 2 | 4.991 | 4.84 4.96 5.17 |
| Sb3 | 2 | 4.862 | 3.85 5.17 5.57 |
| Sb6 | 2 | 5.444 | 4.68 4.79 6.86 |
| Sb7 | 2 | 5.151 | 4.41 5.06 5.98 |
| Sb11 | 2 | 5.112 | 4.98 5.17 5.19 |
| O1 | 2 | -2.132 | -3.15 -2.28 -0.96 |
| O2 | 2 | -1.945 | -2.25 -1.95 -1.64 |
| O3 | 2 | -2.135 | -3.21 -1.77 -1.42 |
| O4 | 2 | -2.213 | -3.03 -1.98 -1.62 |
| O5 | 2 | -2.204 | -2.96 -2.13 -1.52 |
| O6 | 2 | -2.139 | -3.26 -1.68 -1.47 |
| O13 | 2 | -2.303 | -3.09 -2.40 -1.42 |
| O14 | 2 | -2.307 | -3.87 -1.70 -1.36 |
| O15 | 2 | -2.247 | -3.49 -1.85 -1.41 |
| O16 | 2 | -2.282 | -2.94 -2.55 -1.36 |
| O17 | 2 | -2.281 | -2.94 -2.56 -1.34 |
| O18 | 2 | -2.270 | -3.46 -2.09 -1.26 |
| O25 | 2 | -2.285 | -3.07 -2.19 -1.60 |
| O26 | 2 | -2.361 | -3.32 -2.43 -1.33 |
| O27 | 2 | -2.237 | -3.00 -2.34 -1.37 |
| O28 | 2 | -2.266 | -3.61 -1.81 -1.37 |
| O29 | 2 | -2.258 | -3.63 -1.77 -1.37 |
| O30 | 2 | -2.245 | -2.99 -2.32 -1.43 |
| K1 | 2 | 1.279 | 0.93 1.33 1.57 |
| K2 | 2 | 1.336 | 0.87 1.47 1.66 |
| Tl1 | 2 | 1.879 | 1.20 2.04 2.40 |

The mean Born charges are +1.95 on Hg (nominally +1), +1.26 on Ag (nominally +1), +5.07 on Sb (nominally +5), -2.23 on O (nominally -2), +1.31 on K (nominally +1) and +1.88 on Tl (nominally +1). A Born charge differs from the ion's own charge because electrons shift along the bonds as their lengths change. The nominal charges are only those assumed for the formula, and needn't be the ions' own.

#### The lattice's part

In a slow field the ions move too, along the modes that were calculated for the vibrations at Γ. A mode with the mass-weighted eigenvector e has the dipole p(α) = Σ Z*(αβ) e(β)/√m, summed over the atoms, and adds 4π(e²/4πε₀) p(α) p(β)/(V ω²) to the permittivity, where e²/4πε₀ = 14.400 eV Å.

For the mode that adds most, at 30 cm⁻¹ (A′), |p|² is 0.09386 e²/amu, ω² is 0.00330 eV/Å²/amu and V is 842.40 Å³. So it adds 4π × 14.400 × 0.09386/(842.40 × 0.00330) = 6.111 to the trace, or 2.037 to the mean. All the real modes that carry a dipole follow.

| cm⁻¹ | Symmetry | Dipole p (e/√amu) | Δε xx | yy | zz | yz | xz | xy | Mean |
| --- | --- | --- | --- | --- | --- | --- | --- | --- | --- |
| 20.9 | A′ | -0.0874 0.0000 -0.1174 | 1.027 | 0.000 | 1.851 | 0.000 | 1.379 | 0.000 | 0.959 |
| 21.4 | A″ | 0.0000 0.2154 0.0000 | 0.000 | 5.919 | 0.000 | 0.000 | 0.000 | 0.000 | 1.973 |
| 29.3 | A″ | 0.0000 0.0458 0.0000 | 0.000 | 0.143 | 0.000 | 0.000 | 0.000 | 0.000 | 0.048 |
| 30.0 | A′ | -0.2902 0.0000 -0.0981 | 5.485 | 0.000 | 0.626 | 0.000 | 1.853 | 0.000 | 2.037 |
| 31.2 | A′ | -0.0184 0.0000 0.0242 | 0.020 | 0.000 | 0.035 | 0.000 | -0.027 | 0.000 | 0.018 |
| 31.8 | A″ | 0.0000 -0.0934 0.0000 | 0.000 | 0.502 | 0.000 | 0.000 | 0.000 | 0.000 | 0.167 |
| 35.2 | A′ | 0.3032 0.0000 0.0199 | 4.335 | 0.000 | 0.019 | 0.000 | 0.284 | 0.000 | 1.451 |
| 38.6 | A″ | 0.0000 -0.0844 0.0000 | 0.000 | 0.279 | 0.000 | 0.000 | 0.000 | 0.000 | 0.093 |
| 43.7 | A′ | 0.0151 0.0000 0.0226 | 0.007 | 0.000 | 0.016 | 0.000 | 0.010 | 0.000 | 0.008 |
| 48.4 | A″ | 0.0000 -0.1779 0.0000 | 0.000 | 0.790 | 0.000 | 0.000 | 0.000 | 0.000 | 0.263 |
| 49.4 | A′ | 0.2448 0.0000 -0.1014 | 1.435 | 0.000 | 0.246 | 0.000 | -0.595 | 0.000 | 0.560 |
| 52.2 | A″ | 0.0000 -0.0957 0.0000 | 0.000 | 0.196 | 0.000 | 0.000 | 0.000 | 0.000 | 0.065 |
| 56.3 | A′ | -0.0988 0.0000 -0.0765 | 0.180 | 0.000 | 0.108 | 0.000 | 0.139 | 0.000 | 0.096 |
| 57.2 | A′ | -0.1034 0.0000 -0.0249 | 0.191 | 0.000 | 0.011 | 0.000 | 0.046 | 0.000 | 0.067 |
| 59.2 | A′ | 0.1073 0.0000 -0.1719 | 0.192 | 0.000 | 0.493 | 0.000 | -0.308 | 0.000 | 0.228 |
| 59.6 | A″ | 0.0000 -0.1944 0.0000 | 0.000 | 0.621 | 0.000 | 0.000 | 0.000 | 0.000 | 0.207 |
| 62.2 | A″ | 0.0000 0.0472 0.0000 | 0.000 | 0.034 | 0.000 | 0.000 | 0.000 | 0.000 | 0.011 |
| 62.7 | A′ | 0.0030 0.0000 0.0195 | 0.000 | 0.000 | 0.006 | 0.000 | 0.001 | 0.000 | 0.002 |
| 66.8 | A′ | 0.0416 0.0000 -0.3671 | 0.023 | 0.000 | 1.763 | 0.000 | -0.200 | 0.000 | 0.595 |
| 75.3 | A″ | 0.0000 0.2585 0.0000 | 0.000 | 0.689 | 0.000 | 0.000 | 0.000 | 0.000 | 0.230 |
| 83.0 | A″ | 0.0000 0.0505 0.0000 | 0.000 | 0.022 | 0.000 | 0.000 | 0.000 | 0.000 | 0.007 |
| 89.6 | A″ | 0.0000 0.0009 0.0000 | 0.000 | 0.000 | 0.000 | 0.000 | 0.000 | 0.000 | 0.000 |
| 90.3 | A″ | 0.0000 0.0216 0.0000 | 0.000 | 0.003 | 0.000 | 0.000 | 0.000 | 0.000 | 0.001 |
| 94.8 | A′ | 0.0246 0.0000 -0.1787 | 0.004 | 0.000 | 0.208 | 0.000 | -0.029 | 0.000 | 0.071 |
| 99.2 | A′ | 0.0905 0.0000 -0.0123 | 0.049 | 0.000 | 0.001 | 0.000 | -0.007 | 0.000 | 0.016 |
| 103.4 | A′ | 0.0088 0.0000 0.0015 | 0.000 | 0.000 | 0.000 | 0.000 | 0.000 | 0.000 | 0.000 |
| 104.7 | A″ | 0.0000 -0.1418 0.0000 | 0.000 | 0.107 | 0.000 | 0.000 | 0.000 | 0.000 | 0.036 |
| 111.8 | A″ | 0.0000 0.0213 0.0000 | 0.000 | 0.002 | 0.000 | 0.000 | 0.000 | 0.000 | 0.001 |
| 114.5 | A′ | 0.0129 0.0000 -0.1071 | 0.001 | 0.000 | 0.051 | 0.000 | -0.006 | 0.000 | 0.017 |
| 119.6 | A″ | 0.0000 -0.1318 0.0000 | 0.000 | 0.071 | 0.000 | 0.000 | 0.000 | 0.000 | 0.024 |
| 121.1 | A″ | 0.0000 -0.0441 0.0000 | 0.000 | 0.008 | 0.000 | 0.000 | 0.000 | 0.000 | 0.003 |
| 126.6 | A″ | 0.0000 0.0837 0.0000 | 0.000 | 0.025 | 0.000 | 0.000 | 0.000 | 0.000 | 0.008 |
| 128.3 | A′ | -0.0245 0.0000 -0.0999 | 0.002 | 0.000 | 0.035 | 0.000 | 0.009 | 0.000 | 0.012 |
| 130.4 | A′ | -0.1136 0.0000 0.0328 | 0.044 | 0.000 | 0.004 | 0.000 | -0.013 | 0.000 | 0.016 |
| 135.4 | A′ | 0.1277 0.0000 0.0010 | 0.052 | 0.000 | 0.000 | 0.000 | 0.000 | 0.000 | 0.017 |
| 136.5 | A′ | -0.0346 0.0000 0.0201 | 0.004 | 0.000 | 0.001 | 0.000 | -0.002 | 0.000 | 0.002 |
| 136.9 | A″ | 0.0000 0.1048 0.0000 | 0.000 | 0.034 | 0.000 | 0.000 | 0.000 | 0.000 | 0.011 |
| 141.6 | A′ | 0.0478 0.0000 -0.0161 | 0.007 | 0.000 | 0.001 | 0.000 | -0.002 | 0.000 | 0.002 |
| 144.1 | A″ | 0.0000 -0.0130 0.0000 | 0.000 | 0.000 | 0.000 | 0.000 | 0.000 | 0.000 | 0.000 |
| 146.3 | A″ | 0.0000 0.0850 0.0000 | 0.000 | 0.020 | 0.000 | 0.000 | 0.000 | 0.000 | 0.007 |
| 146.9 | A′ | 0.0113 0.0000 0.0142 | 0.000 | 0.000 | 0.001 | 0.000 | 0.000 | 0.000 | 0.000 |
| 154.5 | A″ | 0.0000 0.0190 0.0000 | 0.000 | 0.001 | 0.000 | 0.000 | 0.000 | 0.000 | 0.000 |
| 157.7 | A′ | -0.0047 0.0000 0.0123 | 0.000 | 0.000 | 0.000 | 0.000 | 0.000 | 0.000 | 0.000 |
| 158.5 | A″ | 0.0000 -0.0416 0.0000 | 0.000 | 0.004 | 0.000 | 0.000 | 0.000 | 0.000 | 0.001 |
| 160.4 | A″ | 0.0000 0.0263 0.0000 | 0.000 | 0.002 | 0.000 | 0.000 | 0.000 | 0.000 | 0.001 |
| 164.6 | A″ | 0.0000 -0.0126 0.0000 | 0.000 | 0.000 | 0.000 | 0.000 | 0.000 | 0.000 | 0.000 |
| 166.6 | A″ | 0.0000 0.0559 0.0000 | 0.000 | 0.007 | 0.000 | 0.000 | 0.000 | 0.000 | 0.002 |
| 166.6 | A′ | -0.0204 0.0000 -0.0009 | 0.001 | 0.000 | 0.000 | 0.000 | 0.000 | 0.000 | 0.000 |
| 170.8 | A′ | 0.0843 0.0000 0.0067 | 0.014 | 0.000 | 0.000 | 0.000 | 0.001 | 0.000 | 0.005 |
| 178.2 | A′ | -0.1387 0.0000 -0.1010 | 0.035 | 0.000 | 0.019 | 0.000 | 0.026 | 0.000 | 0.018 |
| 180.1 | A″ | 0.0000 0.1700 0.0000 | 0.000 | 0.052 | 0.000 | 0.000 | 0.000 | 0.000 | 0.017 |
| 183.2 | A′ | -0.0546 0.0000 0.0619 | 0.005 | 0.000 | 0.007 | 0.000 | -0.006 | 0.000 | 0.004 |
| 185.6 | A′ | -0.0141 0.0000 0.2234 | 0.000 | 0.000 | 0.085 | 0.000 | -0.005 | 0.000 | 0.028 |
| 187.5 | A″ | 0.0000 0.2121 0.0000 | 0.000 | 0.075 | 0.000 | 0.000 | 0.000 | 0.000 | 0.025 |
| 190.1 | A″ | 0.0000 -0.0314 0.0000 | 0.000 | 0.002 | 0.000 | 0.000 | 0.000 | 0.000 | 0.001 |
| 192.8 | A′ | -0.1653 0.0000 0.1357 | 0.043 | 0.000 | 0.029 | 0.000 | -0.035 | 0.000 | 0.024 |
| 193.6 | A″ | 0.0000 0.0518 0.0000 | 0.000 | 0.004 | 0.000 | 0.000 | 0.000 | 0.000 | 0.001 |
| 194.9 | A′ | -0.0534 0.0000 -0.1019 | 0.004 | 0.000 | 0.016 | 0.000 | 0.008 | 0.000 | 0.007 |
| 197.9 | A′ | -0.1047 0.0000 0.0996 | 0.016 | 0.000 | 0.015 | 0.000 | -0.016 | 0.000 | 0.010 |
| 200.0 | A″ | 0.0000 0.1925 0.0000 | 0.000 | 0.054 | 0.000 | 0.000 | 0.000 | 0.000 | 0.018 |
| 200.7 | A′ | -0.3309 0.0000 -0.1186 | 0.159 | 0.000 | 0.020 | 0.000 | 0.057 | 0.000 | 0.060 |
| 206.8 | A″ | 0.0000 0.3721 0.0000 | 0.000 | 0.189 | 0.000 | 0.000 | 0.000 | 0.000 | 0.063 |
| 209.9 | A′ | -0.1557 0.0000 -0.1196 | 0.032 | 0.000 | 0.019 | 0.000 | 0.025 | 0.000 | 0.017 |
| 210.8 | A″ | 0.0000 0.3209 0.0000 | 0.000 | 0.135 | 0.000 | 0.000 | 0.000 | 0.000 | 0.045 |
| 212.2 | A′ | -0.8563 0.0000 0.2081 | 0.952 | 0.000 | 0.056 | 0.000 | -0.231 | 0.000 | 0.336 |
| 214.8 | A″ | 0.0000 0.4099 0.0000 | 0.000 | 0.213 | 0.000 | 0.000 | 0.000 | 0.000 | 0.071 |
| 219.7 | A″ | 0.0000 -0.1665 0.0000 | 0.000 | 0.034 | 0.000 | 0.000 | 0.000 | 0.000 | 0.011 |
| 224.0 | A′ | 0.2006 -0.0001 1.2452 | 0.047 | 0.000 | 1.805 | 0.000 | 0.291 | 0.000 | 0.617 |
| 224.1 | A″ | 0.0000 -0.4008 0.0000 | 0.000 | 0.187 | 0.000 | 0.000 | 0.000 | 0.000 | 0.062 |
| 229.9 | A″ | 0.0000 -0.3787 0.0000 | 0.000 | 0.158 | 0.000 | 0.000 | 0.000 | 0.000 | 0.053 |
| 230.8 | A′ | 0.8097 0.0000 -0.2773 | 0.719 | 0.000 | 0.084 | 0.000 | -0.246 | 0.000 | 0.268 |
| 232.0 | A″ | 0.0000 0.6127 0.0000 | 0.000 | 0.407 | 0.000 | 0.000 | 0.000 | 0.000 | 0.136 |
| 236.4 | A′ | -0.2871 0.0000 -0.4414 | 0.086 | 0.000 | 0.204 | 0.000 | 0.132 | 0.000 | 0.097 |
| 237.3 | A″ | 0.0000 0.9985 0.0001 | 0.000 | 1.034 | 0.000 | 0.000 | 0.000 | 0.000 | 0.345 |
| 243.7 | A′ | 0.3739 0.0000 -0.3148 | 0.138 | 0.000 | 0.097 | 0.000 | -0.116 | 0.000 | 0.078 |
| 246.7 | A′ | 0.3800 0.0000 0.2321 | 0.139 | 0.000 | 0.052 | 0.000 | 0.085 | 0.000 | 0.063 |
| 251.6 | A′ | 0.6154 0.0000 0.0244 | 0.350 | 0.000 | 0.001 | 0.000 | 0.014 | 0.000 | 0.117 |
| 254.7 | A′ | 0.2147 0.0000 0.0323 | 0.041 | 0.000 | 0.001 | 0.000 | 0.006 | 0.000 | 0.014 |
| 257.7 | A″ | 0.0000 0.1126 0.0000 | 0.000 | 0.011 | 0.000 | 0.000 | 0.000 | 0.000 | 0.004 |
| 259.6 | A′ | -0.0208 0.0000 -0.0047 | 0.000 | 0.000 | 0.000 | 0.000 | 0.000 | 0.000 | 0.000 |
| 261.5 | A′ | 0.0607 0.0000 -0.1134 | 0.003 | 0.000 | 0.011 | 0.000 | -0.006 | 0.000 | 0.005 |
| 264.4 | A″ | 0.0000 0.3517 0.0000 | 0.000 | 0.103 | 0.000 | 0.000 | 0.000 | 0.000 | 0.034 |
| 266.3 | A″ | 0.0000 0.2028 0.0000 | 0.000 | 0.034 | 0.000 | 0.000 | 0.000 | 0.000 | 0.011 |
| 271.8 | A″ | 0.0000 -0.0077 0.0000 | 0.000 | 0.000 | 0.000 | 0.000 | 0.000 | 0.000 | 0.000 |
| 273.7 | A′ | -0.1593 0.0000 -0.2434 | 0.020 | 0.000 | 0.046 | 0.000 | 0.030 | 0.000 | 0.022 |
| 275.1 | A″ | 0.0000 0.0069 0.0000 | 0.000 | 0.000 | 0.000 | 0.000 | 0.000 | 0.000 | 0.000 |
| 275.1 | A′ | 0.1997 0.0000 -0.3554 | 0.031 | 0.000 | 0.097 | 0.000 | -0.055 | 0.000 | 0.043 |
| 280.8 | A″ | 0.0000 -0.1401 0.0000 | 0.000 | 0.015 | 0.000 | 0.000 | 0.000 | 0.000 | 0.005 |
| 283.0 | A″ | 0.0000 -0.1229 0.0000 | 0.000 | 0.011 | 0.000 | 0.000 | 0.000 | 0.000 | 0.004 |
| 285.3 | A″ | 0.0000 0.2312 0.0000 | 0.000 | 0.038 | 0.000 | 0.000 | 0.000 | 0.000 | 0.013 |
| 288.9 | A′ | -0.2071 0.0000 0.4090 | 0.030 | 0.000 | 0.117 | 0.000 | -0.059 | 0.000 | 0.049 |
| 290.8 | A′ | -0.3550 0.0000 -0.3923 | 0.087 | 0.000 | 0.106 | 0.000 | 0.096 | 0.000 | 0.064 |
| 295.0 | A′ | 0.1326 0.0000 0.0430 | 0.012 | 0.000 | 0.001 | 0.000 | 0.004 | 0.000 | 0.004 |
| 302.2 | A″ | 0.0000 0.0395 0.0000 | 0.000 | 0.001 | 0.000 | 0.000 | 0.000 | 0.000 | 0.000 |
| 302.7 | A′ | -0.2010 0.0000 0.2352 | 0.026 | 0.000 | 0.035 | 0.000 | -0.030 | 0.000 | 0.020 |
| 303.1 | A″ | 0.0000 0.0440 0.0000 | 0.000 | 0.001 | 0.000 | 0.000 | 0.000 | 0.000 | 0.000 |
| 314.5 | A″ | 0.0000 0.2200 0.0000 | 0.000 | 0.029 | 0.000 | 0.000 | 0.000 | 0.000 | 0.010 |
| 315.5 | A″ | 0.0000 0.1666 0.0000 | 0.000 | 0.016 | 0.000 | 0.000 | 0.000 | 0.000 | 0.005 |
| 321.3 | A′ | 0.0284 0.0000 0.2528 | 0.000 | 0.000 | 0.036 | 0.000 | 0.004 | 0.000 | 0.012 |
| 327.2 | A″ | 0.0000 -0.0994 0.0000 | 0.000 | 0.005 | 0.000 | 0.000 | 0.000 | 0.000 | 0.002 |
| 336.7 | A″ | 0.0000 -0.2093 0.0000 | 0.000 | 0.023 | 0.000 | 0.000 | 0.000 | 0.000 | 0.008 |
| 338.0 | A″ | 0.0000 -0.6190 0.0000 | 0.000 | 0.196 | 0.000 | 0.000 | 0.000 | 0.000 | 0.065 |
| 338.4 | A′ | 0.7890 0.0000 -0.0417 | 0.318 | 0.000 | 0.001 | 0.000 | -0.017 | 0.000 | 0.106 |
| 340.9 | A′ | -0.0588 0.0000 0.1177 | 0.002 | 0.000 | 0.007 | 0.000 | -0.003 | 0.000 | 0.003 |
| 349.4 | A′ | 0.1239 0.0000 0.3346 | 0.007 | 0.000 | 0.054 | 0.000 | 0.020 | 0.000 | 0.020 |
| 350.7 | A′ | 0.0781 0.0000 0.0004 | 0.003 | 0.000 | 0.000 | 0.000 | 0.000 | 0.000 | 0.001 |
| 354.4 | A′ | -0.0532 0.0000 0.6848 | 0.001 | 0.000 | 0.218 | 0.000 | -0.017 | 0.000 | 0.073 |
| 384.8 | A′ | 1.1890 0.0000 0.0044 | 0.558 | 0.000 | 0.000 | 0.000 | 0.002 | 0.000 | 0.186 |
| 391.3 | A′ | -0.7432 0.0000 -0.3908 | 0.211 | 0.000 | 0.058 | 0.000 | 0.111 | 0.000 | 0.090 |
| 391.4 | A′ | -0.2729 0.0000 0.5564 | 0.028 | 0.000 | 0.118 | 0.000 | -0.058 | 0.000 | 0.049 |
| 398.6 | A″ | 0.0000 -1.3809 -0.0001 | 0.000 | 0.701 | 0.000 | 0.000 | 0.000 | 0.000 | 0.234 |
| 398.9 | A′ | -0.2709 0.0000 -0.2585 | 0.027 | 0.000 | 0.025 | 0.000 | 0.026 | 0.000 | 0.017 |
| 399.7 | A′ | -0.0534 0.0000 0.4126 | 0.001 | 0.000 | 0.062 | 0.000 | -0.008 | 0.000 | 0.021 |
| 400.5 | A″ | 0.0000 -0.4945 0.0000 | 0.000 | 0.089 | 0.000 | 0.000 | 0.000 | 0.000 | 0.030 |
| 405.8 | A″ | 0.0000 -1.1263 -0.0001 | 0.000 | 0.450 | 0.000 | 0.000 | 0.000 | 0.000 | 0.150 |
| 410.9 | A′ | 0.5157 0.0000 -1.0666 | 0.092 | 0.000 | 0.394 | 0.000 | -0.190 | 0.000 | 0.162 |
| 412.1 | A″ | 0.0000 0.8996 0.0000 | 0.000 | 0.278 | 0.000 | 0.000 | 0.000 | 0.000 | 0.093 |
| 413.8 | A″ | 0.0000 -0.3476 0.0000 | 0.000 | 0.041 | 0.000 | 0.000 | 0.000 | 0.000 | 0.014 |
| 415.5 | A″ | 0.0000 -0.5574 0.0000 | 0.000 | 0.105 | 0.000 | 0.000 | 0.000 | 0.000 | 0.035 |
| 416.4 | A′ | 1.4444 0.0000 -0.2103 | 0.703 | 0.000 | 0.015 | 0.000 | -0.102 | 0.000 | 0.239 |
| 418.9 | A′ | 0.6202 -0.0001 1.6213 | 0.128 | 0.000 | 0.875 | 0.000 | 0.335 | 0.000 | 0.334 |
| 420.8 | A′ | -0.9916 0.0000 0.1669 | 0.324 | 0.000 | 0.009 | 0.000 | -0.055 | 0.000 | 0.111 |
| 421.2 | A″ | 0.0000 0.3516 0.0000 | 0.000 | 0.041 | 0.000 | 0.000 | 0.000 | 0.000 | 0.014 |
| 423.2 | A″ | 0.0000 0.6344 0.0000 | 0.000 | 0.131 | 0.000 | 0.000 | 0.000 | 0.000 | 0.044 |
| 426.3 | A′ | 0.2214 0.0001 -1.2296 | 0.016 | 0.000 | 0.486 | 0.000 | -0.087 | 0.000 | 0.167 |
| 426.8 | A″ | 0.0000 0.0882 0.0000 | 0.000 | 0.002 | 0.000 | 0.000 | 0.000 | 0.000 | 0.001 |
| 431.5 | A″ | 0.0000 0.4352 0.0000 | 0.000 | 0.059 | 0.000 | 0.000 | 0.000 | 0.000 | 0.020 |
| 434.9 | A′ | 0.1027 0.0000 0.3661 | 0.003 | 0.000 | 0.041 | 0.000 | 0.012 | 0.000 | 0.015 |
| 443.2 | A″ | 0.0000 0.2739 0.0000 | 0.000 | 0.022 | 0.000 | 0.000 | 0.000 | 0.000 | 0.007 |
| 446.7 | A″ | 0.0000 0.1586 0.0000 | 0.000 | 0.007 | 0.000 | 0.000 | 0.000 | 0.000 | 0.002 |
| 455.5 | A″ | 0.0000 0.0216 0.0000 | 0.000 | 0.000 | 0.000 | 0.000 | 0.000 | 0.000 | 0.000 |
| 462.2 | A″ | 0.0000 0.1968 0.0000 | 0.000 | 0.011 | 0.000 | 0.000 | 0.000 | 0.000 | 0.004 |
| 464.4 | A″ | 0.0000 0.0879 0.0000 | 0.000 | 0.002 | 0.000 | 0.000 | 0.000 | 0.000 | 0.001 |
| 475.3 | A″ | 0.0000 -0.1099 0.0000 | 0.000 | 0.003 | 0.000 | 0.000 | 0.000 | 0.000 | 0.001 |
| 475.8 | A′ | -0.0925 0.0000 0.0204 | 0.002 | 0.000 | 0.000 | 0.000 | 0.000 | 0.000 | 0.001 |
| 485.3 | A″ | 0.0000 0.1536 0.0000 | 0.000 | 0.006 | 0.000 | 0.000 | 0.000 | 0.000 | 0.002 |
| 486.2 | A′ | 0.2252 0.0000 0.1026 | 0.013 | 0.000 | 0.003 | 0.000 | 0.006 | 0.000 | 0.005 |
| 491.2 | A″ | 0.0000 -0.1019 0.0000 | 0.000 | 0.003 | 0.000 | 0.000 | 0.000 | 0.000 | 0.001 |
| 492.0 | A′ | -0.1836 0.0000 0.1570 | 0.008 | 0.000 | 0.006 | 0.000 | -0.007 | 0.000 | 0.005 |
| 496.1 | A′ | 0.0006 0.0000 0.2537 | 0.000 | 0.000 | 0.015 | 0.000 | 0.000 | 0.000 | 0.005 |
| 504.5 | A′ | 0.0376 0.0000 -0.0563 | 0.000 | 0.000 | 0.001 | 0.000 | 0.000 | 0.000 | 0.000 |
| 580.2 | A″ | 0.0000 0.0463 0.0000 | 0.000 | 0.000 | 0.000 | 0.000 | 0.000 | 0.000 | 0.000 |
| 585.0 | A″ | 0.0000 -0.1049 0.0000 | 0.000 | 0.002 | 0.000 | 0.000 | 0.000 | 0.000 | 0.001 |
| 586.3 | A′ | 0.0984 0.0000 -0.0828 | 0.002 | 0.000 | 0.001 | 0.000 | -0.001 | 0.000 | 0.001 |
| 601.0 | A″ | 0.0000 0.0046 0.0000 | 0.000 | 0.000 | 0.000 | 0.000 | 0.000 | 0.000 | 0.000 |
| 605.1 | A′ | 0.2694 0.0000 0.0298 | 0.012 | 0.000 | 0.000 | 0.000 | 0.001 | 0.000 | 0.004 |
| 615.2 | A′ | -0.0068 0.0000 -0.0127 | 0.000 | 0.000 | 0.000 | 0.000 | 0.000 | 0.000 | 0.000 |
| 620.5 | A″ | 0.0000 -0.1848 0.0000 | 0.000 | 0.005 | 0.000 | 0.000 | 0.000 | 0.000 | 0.002 |
| 635.0 | A″ | 0.0000 -0.0442 0.0000 | 0.000 | 0.000 | 0.000 | 0.000 | 0.000 | 0.000 | 0.000 |
| 643.0 | A″ | 0.0000 0.2424 0.0000 | 0.000 | 0.008 | 0.000 | 0.000 | 0.000 | 0.000 | 0.003 |
| 654.6 | A′ | -0.4621 0.0000 0.1414 | 0.029 | 0.000 | 0.003 | 0.000 | -0.009 | 0.000 | 0.011 |
| 660.0 | A′ | 1.2088 0.0000 -0.3134 | 0.196 | 0.000 | 0.013 | 0.000 | -0.051 | 0.000 | 0.070 |
| 664.3 | A′ | -1.5936 0.0000 -0.0813 | 0.336 | 0.000 | 0.001 | 0.000 | 0.017 | 0.000 | 0.112 |
| 667.9 | A′ | 0.3127 0.0000 0.7760 | 0.013 | 0.000 | 0.079 | 0.000 | 0.032 | 0.000 | 0.031 |
| 675.0 | A″ | 0.0000 0.9626 0.0001 | 0.000 | 0.119 | 0.000 | 0.000 | 0.000 | 0.000 | 0.040 |
| 682.3 | A″ | 0.0000 -1.9533 -0.0001 | 0.000 | 0.479 | 0.000 | 0.000 | 0.000 | 0.000 | 0.160 |
| 682.9 | A′ | -0.3895 -0.0001 1.2647 | 0.019 | 0.000 | 0.200 | 0.000 | -0.062 | 0.000 | 0.073 |
| 683.9 | A′ | 0.3767 -0.0001 1.6801 | 0.018 | 0.000 | 0.352 | 0.000 | 0.079 | 0.000 | 0.123 |
| 689.4 | A″ | 0.0000 -0.8144 0.0000 | 0.000 | 0.082 | 0.000 | 0.000 | 0.000 | 0.000 | 0.027 |
| 699.1 | A″ | 0.0000 0.0592 0.0000 | 0.000 | 0.000 | 0.000 | 0.000 | 0.000 | 0.000 | 0.000 |
| 707.6 | A′ | -0.1036 0.0000 -0.5529 | 0.001 | 0.000 | 0.036 | 0.000 | 0.007 | 0.000 | 0.012 |
| 707.7 | A″ | 0.0000 0.6812 0.0000 | 0.000 | 0.054 | 0.000 | 0.000 | 0.000 | 0.000 | 0.018 |
| 719.8 | A′ | -0.9197 0.0000 0.0426 | 0.095 | 0.000 | 0.000 | 0.000 | -0.004 | 0.000 | 0.032 |
| 739.7 | A″ | 0.0000 -0.0595 0.0000 | 0.000 | 0.000 | 0.000 | 0.000 | 0.000 | 0.000 | 0.000 |
| 739.8 | A′ | -0.1049 0.0000 -0.0293 | 0.001 | 0.000 | 0.000 | 0.000 | 0.000 | 0.000 | 0.000 |
| 740.6 | A′ | 0.3924 0.0000 -0.0856 | 0.016 | 0.000 | 0.001 | 0.000 | -0.004 | 0.000 | 0.006 |
| 774.5 | A′ | 0.1711 0.0000 -0.0885 | 0.003 | 0.000 | 0.001 | 0.000 | -0.001 | 0.000 | 0.001 |
| 777.7 | A′ | 0.0074 0.0000 -0.8199 | 0.000 | 0.000 | 0.065 | 0.000 | -0.001 | 0.000 | 0.022 |
| 792.1 | A″ | 0.0000 -0.0210 0.0000 | 0.000 | 0.000 | 0.000 | 0.000 | 0.000 | 0.000 | 0.000 |
| 796.5 | A″ | 0.0000 0.1773 0.0000 | 0.000 | 0.003 | 0.000 | 0.000 | 0.000 | 0.000 | 0.001 |
| 799.9 | A″ | 0.0000 0.0039 0.0000 | 0.000 | 0.000 | 0.000 | 0.000 | 0.000 | 0.000 | 0.000 |
| 806.2 | A′ | 0.0560 0.0000 -0.1015 | 0.000 | 0.000 | 0.001 | 0.000 | -0.001 | 0.000 | 0.000 |
| 806.2 | A″ | 0.0000 -0.0288 0.0000 | 0.000 | 0.000 | 0.000 | 0.000 | 0.000 | 0.000 | 0.000 |
| 818.2 | A″ | 0.0000 -0.0068 0.0000 | 0.000 | 0.000 | 0.000 | 0.000 | 0.000 | 0.000 | 0.000 |
| 820.2 | A′ | 0.0010 0.0000 0.1445 | 0.000 | 0.000 | 0.002 | 0.000 | 0.000 | 0.000 | 0.001 |
| 824.3 | A″ | 0.0000 -0.1929 0.0000 | 0.000 | 0.003 | 0.000 | 0.000 | 0.000 | 0.000 | 0.001 |
| 833.9 | A′ | 0.0030 0.0000 -0.0270 | 0.000 | 0.000 | 0.000 | 0.000 | 0.000 | 0.000 | 0.000 |

With ε∞, the static permittivity is:

```
23.663   0.000   2.472
 0.000  19.559   0.000
 2.472   0.000  16.201
```

Its principal values are 15.46, 19.56 and 24.41, with a mean of 19.81, of which the lattice gives 77%. It is the value at fixed cell shape, harmonic and at 0 K.

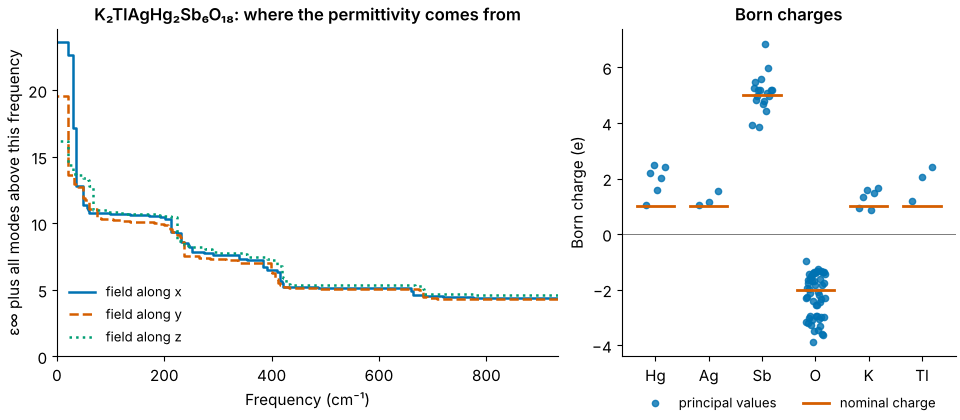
Left: the diagonal entries of the permittivity of ordering F1-26 (Cc), as ε∞ plus what each real polar mode adds, summed from the highest mode down, so that they reach the static values at zero frequency. Right: the three principal values of the Born charge of each site, by element.

#### Longitudinal modes

A long longitudinal wave of polarisation carries its own field, which stiffens it. For a wave along the unit vector q, the dynamical matrix gains 4π(e²/4πε₀) (q·p)(q·p)′/(V q·ε∞·q) between any two polar modes. The table has the polar modes' frequencies in cm⁻¹, in order, without that field and for waves along each axis. A row needn't be one mode throughout, since the field mixes them.

| No field | q along x | q along y | q along z |
| --- | --- | --- | --- |
| 20.9 | 21.2 | 20.9 | 21.4 |
| 21.4 | 21.4 | 25.1 | 22.1 |
| 29.3 | 29.3 | 29.4 | 29.3 |
| 30.0 | 31.2 | 30.0 | 30.6 |
| 31.2 | 31.8 | 31.2 | 31.3 |
| 31.8 | 32.0 | 32.6 | 31.8 |
| 35.2 | 38.6 | 35.2 | 35.2 |
| 38.6 | 41.6 | 39.1 | 38.6 |
| 43.7 | 43.7 | 43.7 | 43.7 |
| 48.4 | 48.4 | 49.4 | 48.4 |
| 49.4 | 52.2 | 49.7 | 49.8 |
| 52.2 | 53.2 | 52.7 | 52.2 |
| 56.3 | 56.7 | 56.3 | 56.4 |
| 57.2 | 58.2 | 57.2 | 57.2 |
| 59.2 | 59.6 | 59.2 | 59.6 |
| 59.6 | 61.4 | 61.3 | 60.0 |
| 62.2 | 62.2 | 62.5 | 62.2 |
| 62.7 | 62.7 | 62.7 | 62.7 |
| 66.8 | 67.0 | 66.8 | 72.4 |
| 75.3 | 75.3 | 78.1 | 75.3 |
| 83.0 | 83.0 | 83.2 | 83.0 |
| 89.6 | 89.6 | 89.6 | 89.6 |
| 90.3 | 90.3 | 90.3 | 90.3 |
| 94.8 | 94.8 | 94.8 | 95.8 |
| 99.2 | 99.5 | 99.2 | 99.2 |
| 103.4 | 103.4 | 103.4 | 103.4 |
| 104.7 | 104.7 | 105.3 | 104.7 |
| 111.8 | 111.8 | 111.8 | 111.8 |
| 114.5 | 114.5 | 114.5 | 114.7 |
| 119.6 | 119.6 | 120.0 | 119.6 |
| 121.1 | 121.1 | 121.1 | 121.1 |
| 126.6 | 126.6 | 126.8 | 126.6 |
| 128.3 | 128.3 | 128.3 | 128.5 |
| 130.4 | 130.6 | 130.4 | 130.4 |
| 135.4 | 135.7 | 135.4 | 135.4 |
| 136.5 | 136.5 | 136.5 | 136.5 |
| 136.9 | 136.9 | 137.2 | 136.9 |
| 141.6 | 141.7 | 141.6 | 141.6 |
| 144.1 | 144.1 | 144.1 | 144.1 |
| 146.3 | 146.3 | 146.4 | 146.3 |
| 146.9 | 146.9 | 146.9 | 146.9 |
| 154.5 | 154.5 | 154.5 | 154.5 |
| 157.7 | 157.7 | 157.7 | 157.7 |
| 158.5 | 158.5 | 158.6 | 158.5 |
| 160.4 | 160.4 | 160.4 | 160.4 |
| 164.6 | 164.6 | 164.6 | 164.6 |
| 166.6 | 166.6 | 166.6 | 166.6 |
| 166.6 | 166.6 | 166.6 | 166.6 |
| 170.8 | 170.8 | 170.8 | 170.8 |
| 178.2 | 178.4 | 178.2 | 178.3 |
| 180.1 | 180.1 | 180.4 | 180.1 |
| 183.2 | 183.2 | 183.2 | 183.2 |
| 185.6 | 185.6 | 185.6 | 186.0 |
| 187.5 | 187.5 | 188.0 | 187.5 |
| 190.1 | 190.1 | 190.1 | 190.1 |
| 192.8 | 193.0 | 192.8 | 193.0 |
| 193.6 | 193.6 | 193.6 | 193.6 |
| 194.9 | 194.9 | 194.9 | 195.0 |
| 197.9 | 198.0 | 197.9 | 198.0 |
| 200.0 | 200.0 | 200.3 | 200.0 |
| 200.7 | 201.4 | 200.7 | 200.8 |
| 206.8 | 206.8 | 207.6 | 206.8 |
| 209.9 | 209.9 | 209.9 | 209.9 |
| 210.8 | 210.8 | 211.5 | 210.8 |
| 212.2 | 214.8 | 212.2 | 212.4 |
| 214.8 | 217.7 | 216.1 | 214.8 |
| 219.7 | 219.7 | 219.9 | 219.7 |
| 224.0 | 224.1 | 224.0 | 224.1 |
| 224.1 | 224.3 | 225.0 | 229.9 |
| 229.9 | 229.9 | 230.3 | 230.3 |
| 230.8 | 232.0 | 230.8 | 232.0 |
| 232.0 | 235.2 | 233.5 | 234.2 |
| 236.4 | 237.3 | 236.4 | 237.3 |
| 237.3 | 238.8 | 243.7 | 241.5 |
| 243.7 | 244.8 | 246.7 | 245.8 |
| 246.7 | 248.2 | 251.6 | 251.5 |
| 251.6 | 254.4 | 254.7 | 252.5 |
| 254.7 | 257.7 | 254.9 | 254.8 |
| 257.7 | 259.6 | 258.3 | 257.7 |
| 259.6 | 261.3 | 259.6 | 259.6 |
| 261.5 | 263.7 | 261.5 | 261.8 |
| 264.4 | 264.4 | 265.7 | 264.4 |
| 266.3 | 266.3 | 270.3 | 266.3 |
| 271.8 | 271.8 | 271.8 | 271.8 |
| 273.7 | 274.0 | 273.7 | 274.0 |
| 275.1 | 275.1 | 275.1 | 275.1 |
| 275.1 | 276.2 | 275.1 | 277.3 |
| 280.8 | 280.8 | 281.2 | 280.8 |
| 283.0 | 283.0 | 283.3 | 283.0 |
| 285.3 | 285.3 | 286.7 | 285.3 |
| 288.9 | 289.2 | 288.9 | 289.7 |
| 290.8 | 292.8 | 290.8 | 294.5 |
| 295.0 | 295.4 | 295.0 | 295.2 |
| 302.2 | 302.2 | 302.2 | 302.2 |
| 302.7 | 303.1 | 302.7 | 303.1 |
| 303.1 | 303.3 | 303.1 | 303.7 |
| 314.5 | 314.5 | 314.8 | 314.5 |
| 315.5 | 315.5 | 315.9 | 315.5 |
| 321.3 | 321.3 | 321.3 | 322.0 |
| 327.2 | 327.2 | 327.2 | 327.2 |
| 336.7 | 336.7 | 336.8 | 336.7 |
| 338.0 | 338.0 | 338.4 | 338.0 |
| 338.4 | 340.9 | 340.9 | 338.4 |
| 340.9 | 343.4 | 341.9 | 341.0 |
| 349.4 | 349.6 | 349.4 | 349.9 |
| 350.7 | 350.8 | 350.7 | 350.7 |
| 354.4 | 354.5 | 354.4 | 358.2 |
| 384.8 | 388.5 | 384.8 | 384.8 |
| 391.3 | 391.4 | 391.3 | 391.3 |
| 391.4 | 396.4 | 391.4 | 393.0 |
| 398.6 | 398.6 | 398.9 | 398.6 |
| 398.9 | 399.6 | 399.7 | 399.1 |
| 399.7 | 399.9 | 400.2 | 400.4 |
| 400.5 | 400.5 | 402.6 | 400.5 |
| 405.8 | 405.8 | 409.7 | 405.8 |
| 410.9 | 411.4 | 410.9 | 412.1 |
| 412.1 | 412.1 | 413.6 | 412.9 |
| 413.8 | 413.8 | 414.9 | 413.8 |
| 415.5 | 415.5 | 416.4 | 415.5 |
| 416.4 | 418.4 | 418.9 | 416.4 |
| 418.9 | 419.8 | 420.4 | 420.7 |
| 420.8 | 421.2 | 420.8 | 421.2 |
| 421.2 | 423.2 | 422.1 | 423.2 |
| 423.2 | 426.2 | 426.3 | 423.8 |
| 426.3 | 426.8 | 426.7 | 426.8 |
| 426.8 | 431.5 | 430.6 | 431.5 |
| 431.5 | 434.9 | 434.9 | 434.6 |
| 434.9 | 443.2 | 442.5 | 443.2 |
| 443.2 | 446.7 | 446.4 | 446.7 |
| 446.7 | 455.5 | 455.4 | 455.5 |
| 455.5 | 462.2 | 461.2 | 462.2 |
| 462.2 | 464.4 | 464.3 | 464.4 |
| 464.4 | 475.2 | 474.6 | 475.3 |
| 475.3 | 475.3 | 475.8 | 475.8 |
| 475.8 | 481.3 | 482.1 | 485.1 |
| 485.3 | 485.3 | 486.2 | 485.3 |
| 486.2 | 489.7 | 488.9 | 488.8 |
| 491.2 | 491.2 | 492.0 | 491.2 |
| 492.0 | 496.1 | 493.2 | 493.4 |
| 496.1 | 497.8 | 496.1 | 503.5 |
| 504.5 | 504.6 | 504.5 | 505.8 |
| 580.2 | 580.2 | 580.3 | 580.2 |
| 585.0 | 585.0 | 585.1 | 585.0 |
| 586.3 | 586.4 | 586.3 | 586.4 |
| 601.0 | 601.0 | 601.0 | 601.0 |
| 605.1 | 605.7 | 605.1 | 605.1 |
| 615.2 | 615.2 | 615.2 | 615.2 |
| 620.5 | 620.5 | 620.7 | 620.5 |
| 635.0 | 635.0 | 635.0 | 635.0 |
| 643.0 | 643.0 | 643.3 | 643.0 |
| 654.6 | 654.9 | 654.6 | 654.6 |
| 660.0 | 661.5 | 660.0 | 660.3 |
| 664.3 | 667.8 | 664.3 | 664.3 |
| 667.9 | 675.0 | 667.9 | 669.6 |
| 675.0 | 681.3 | 676.3 | 675.0 |
| 682.3 | 682.3 | 682.9 | 682.3 |
| 682.9 | 683.6 | 683.9 | 683.3 |
| 683.9 | 689.4 | 688.3 | 689.4 |
| 689.4 | 699.1 | 699.0 | 699.1 |
| 699.1 | 703.1 | 705.0 | 705.5 |
| 707.6 | 707.7 | 707.6 | 707.7 |
| 707.7 | 707.9 | 719.8 | 719.8 |
| 719.8 | 736.6 | 739.6 | 739.0 |
| 739.7 | 739.7 | 739.8 | 739.7 |
| 739.8 | 739.8 | 740.6 | 739.9 |
| 740.6 | 759.0 | 759.6 | 742.7 |
| 774.5 | 775.9 | 774.5 | 774.5 |
| 777.7 | 777.7 | 777.7 | 792.1 |
| 792.1 | 792.1 | 792.1 | 794.0 |
| 796.5 | 796.5 | 797.4 | 796.5 |
| 799.9 | 799.9 | 799.9 | 799.9 |
| 806.2 | 806.2 | 806.2 | 806.2 |
| 806.2 | 806.3 | 806.3 | 806.6 |
| 818.2 | 818.2 | 818.3 | 818.2 |
| 820.2 | 820.2 | 820.2 | 820.7 |
| 824.3 | 824.3 | 825.1 | 824.3 |
| 833.9 | 833.9 | 833.9 | 833.9 |

The Lyddane–Sachs–Teller relation checks the bookkeeping: the product of the squared frequencies with the field, over that without it, has to equal ε(0)/ε∞ along q. Along x the product is 5.344, and 23.663/4.428 = 5.344. Along y the product is 4.503, and 19.559/4.343 = 4.503. Along z the product is 3.503, and 16.201/4.625 = 3.503.

Over all directions the highest polar vibration reaches 834 cm⁻¹, against 834 without the field.

#### Error bars

The mean of ε∞ is 4.47 ± 0.03. Worked out again, it changes by 0.025 with ε∞ raised by the program's estimate of its error.

The mean static permittivity is 19.81 ± 0.61. Worked out again, it changes by 0.167 with every frequency raised by 0.28%, as the tests moved the first frozen mode, with its noise added in quadrature; by 0.577 with the Born charges raised by the program's estimate of their error; by 0.025 with ε∞ raised by the program's estimate of its error. In quadrature those give 0.601.

The error bars are numerical, and rounded up. They leave out the functional's own error, which is usually the larger, and all effects of temperature.

Weighted over these orderings, which stand for 99% of the polymorph, the mean of ε∞ is 4.45 ± 0.03, with a spread among them of 0.01, and that of the static permittivity is 18.6 ± 0.6, with a spread among them of 0.8.

```
Our DFT code, r²SCAN, ε∞ and the Born charges: 60 atoms (P1 at rest), 4×3×3 k-points, 500 eV, 6.1 min on one NVIDIA GB200 GPU
Our DFT code, r²SCAN, ε∞ and the Born charges: 60 atoms (Cc at rest), 4×3×3 k-points, 500 eV, 6.1 min on one NVIDIA GB200 GPU
```

### Limits

The static value is harmonic, at 0 K and fixed cell shape, and leaves out any conduction by ions or electrons. The gap in r²SCAN is 1.68 eV. Such functionals usually make gaps too narrow, which makes ε∞ too high.

## Piezoelectricity, polarisation and second harmonics: polymorph F1 of K2TlAgHg2Sb6O18

Polymorph F1 of K2TlAgHg2Sb6O18 has several orderings, and each that is calculated stands for those nearest to it. At 300 K, ordering F1-1 (P1) stands for 70% and ordering F1-26 (Cc) stands for 29% of the polymorph. Orderings that stand for the other 1% weren't taken further.

### Ordering F1-1 (P1)

#### Strained cells

The point group 1 has no inversion centre, so a strain can polarise the crystal. The relaxed cell was strained in each of the six ways, in both senses, with the atoms held at their fractional places. Each cell gave its polarisation as a Berry phase, its stress and its forces, in r²SCAN+rVV10 in our DFT code, on a mesh of 5×4×3 k-points. Shears are engineering strains, and a positive stress is a tension. The phases are along the cell's three vectors, in cycles, and only their changes mean anything. For each cell our DFT code printed the axis, the mesh, and the electronic, ionic and total phases, and returned the stress in GPa, as xx, yy, zz, yz, xz and xy, and the forces in eV/Å:

```
strain xx +1%
b1 5×4×3 -0.90943242 285.60939482 284.69996240
b2 5×4×3 -0.74254324 296.59221555 295.84967231
b3 5×4×3 0.62704628 255.46647257 256.09351885
stress 2.7604 1.0406 0.6948 0.0119 0.0161 0.0032
O1 -0.00212 0.10571 0.00318
O2 0.00563 0.00022 0.00339
O3 -0.10460 0.07366 0.02291
O4 0.09814 0.07407 -0.04400
O5 -0.08722 0.05845 -0.00703
O6 0.10033 0.07388 0.04495
O7 -0.01399 -0.04074 -0.00066
O8 -0.00534 -0.01247 0.00326
O9 0.13636 -0.07963 -0.02592
O10 -0.14062 -0.06808 0.02190
O11 0.14310 -0.08262 0.02812
O12 -0.13523 -0.06648 -0.01807
O13 0.00433 0.08156 -0.01820
O14 -0.00695 0.01688 0.00516
O15 -0.09906 0.08165 0.01993
O16 0.08431 0.05666 -0.04021
O17 -0.07474 0.05721 -0.04198
O18 0.10761 0.07855 0.03354
O19 -0.00080 -0.04928 -0.03722
O20 0.00907 -0.00633 0.00624
O21 0.09403 -0.05447 -0.03308
O22 -0.09706 -0.07939 0.03296
O23 0.10741 -0.07352 0.02706
O24 -0.08206 -0.06785 -0.03765
O25 0.00073 0.10546 0.00663
O26 -0.00867 0.01757 -0.00659
O27 -0.07602 0.06471 0.04462
O28 0.10682 0.08070 -0.03797
O29 -0.10173 0.08516 -0.02442
O30 0.08447 0.06001 0.03968
O31 0.00856 -0.04413 0.04280
O32 0.01217 -0.00561 -0.00942
O33 0.11110 -0.07759 -0.02888
O34 -0.09305 -0.06542 0.04934
O35 0.11550 -0.06996 0.03836
O36 -0.09872 -0.07929 -0.03436
K1 -0.02303 0.00206 0.02071
K2 0.02369 0.00527 -0.00359
K3 -0.02497 0.00009 -0.02157
K4 0.02451 0.00604 0.00523
Ag1 -0.03226 0.02005 0.00883
Ag2 0.01521 0.00407 -0.00439
Sb1 0.00498 0.00988 0.01125
Sb2 0.00518 -0.01469 -0.01788
Sb3 0.10710 -0.00645 -0.00584
Sb4 -0.07982 -0.00125 -0.00937
Sb5 -0.02573 0.01003 -0.01943
Sb6 -0.01248 0.00484 0.01022
Sb7 0.05928 -0.01640 -0.04326
Sb8 -0.06254 -0.01558 -0.04490
Sb9 -0.00552 -0.00420 -0.00486
Sb10 -0.01057 -0.01051 0.00722
Sb11 0.08415 -0.02335 0.04735
Sb12 -0.09654 -0.01672 0.04342
Hg1 -0.03656 0.00612 0.00466
Hg2 -0.04344 -0.03204 -0.00206
Hg3 0.00020 -0.03933 0.07069
Hg4 -0.00651 -0.03739 -0.08252
Tl1 0.01630 0.00064 -0.01825
Tl2 0.01772 -0.00047 0.01995

strain xx -1%
b1 5×4×3 -0.90476387 285.60939482 284.70463095
b2 5×4×3 -0.73872759 296.59221555 295.85348796
b3 5×4×3 0.62433251 255.46647257 256.09080508
stress -2.9912 -1.1364 -0.7436 -0.0094 -0.0201 -0.0063
O1 0.00311 -0.12387 -0.00521
O2 -0.00561 -0.00199 -0.00065
O3 0.10760 -0.08230 -0.02648
O4 -0.10351 -0.08120 0.04689
O5 0.09201 -0.06461 0.00798
O6 -0.11183 -0.08138 -0.04464
O7 0.01562 0.05448 0.00099
O8 0.00692 0.01241 -0.00053
O9 -0.14354 0.08808 0.02881
O10 0.14818 0.07644 -0.02188
O11 -0.15002 0.09079 -0.02955
O12 0.14257 0.07046 0.01950
O13 -0.00582 -0.09555 0.01765
O14 0.00910 -0.01793 -0.00531
O15 0.10525 -0.08924 -0.02300
O16 -0.08786 -0.06135 0.04288
O17 0.07656 -0.06437 0.04326
O18 -0.11301 -0.08531 -0.03319
O19 -0.00172 0.05919 0.03581
O20 -0.00842 0.00713 -0.00567
O21 -0.09601 0.06147 0.03848
O22 0.10294 0.08820 -0.03539
O23 -0.11096 0.07765 -0.02747
O24 0.08908 0.07593 0.03772
O25 -0.00302 -0.12390 -0.00601
O26 0.01057 -0.01695 0.00671
O27 0.07781 -0.07078 -0.04649
O28 -0.11398 -0.08789 0.03730
O29 0.10678 -0.09356 0.02704
O30 -0.08821 -0.06522 -0.04290
O31 -0.00978 0.05238 -0.04496
O32 -0.00982 0.00778 0.00860
O33 -0.11669 0.08316 0.02976
O34 0.09878 0.07511 -0.04953
O35 -0.12362 0.07670 -0.04471
O36 0.10352 0.08669 0.03766
K1 0.02408 -0.00066 -0.02438
K2 -0.02616 -0.00526 0.00279
K3 0.02632 0.00014 0.02453
K4 -0.02904 -0.00764 -0.00517
Ag1 0.03556 -0.02124 -0.00921
Ag2 -0.02227 -0.00487 0.00194
Sb1 -0.00648 -0.01240 -0.01116
Sb2 -0.00344 0.01798 0.01468
Sb3 -0.11307 0.00643 0.00501
Sb4 0.08166 0.00340 0.01185
Sb5 0.02327 -0.00859 0.01716
Sb6 0.01127 -0.00432 -0.00782
Sb7 -0.06057 0.01469 0.04646
Sb8 0.06705 0.01347 0.05139
Sb9 0.00420 0.00461 0.00378
Sb10 0.00909 0.00968 -0.00901
Sb11 -0.09141 0.02800 -0.04837
Sb12 0.10802 0.01910 -0.04623
Hg1 0.04334 -0.00704 -0.00413
Hg2 0.04812 0.03581 0.00341
Hg3 0.00177 0.04337 -0.07453
Hg4 0.00661 0.04133 0.08706
Tl1 -0.01378 -0.00240 0.01944
Tl2 -0.01711 -0.00029 -0.02297

strain yy +1%
b1 5×4×3 -0.90712189 285.60939482 284.70227293
b2 5×4×3 -0.73897275 296.59221555 295.85324279
b3 5×4×3 0.62556242 255.46647257 256.09203499
stress 1.0437 2.4328 1.0424 0.0137 0.0051 0.0049
O1 0.00341 0.07871 -0.00043
O2 0.00246 -0.08049 0.00267
O3 -0.02661 0.01260 -0.01822
O4 0.03723 0.01325 0.01676
O5 -0.01177 0.02786 0.01632
O6 0.02777 0.00857 -0.01364
O7 -0.00438 -0.02868 -0.00642
O8 -0.00143 0.03468 0.00033
O9 0.04164 -0.00203 0.03107
O10 -0.03832 0.00359 -0.03740
O11 0.04251 -0.00159 -0.03119
O12 -0.03703 0.00103 0.03797
O13 0.00058 0.08175 -0.00223
O14 -0.00365 -0.06419 0.00620
O15 -0.02390 -0.00972 -0.04029
O16 0.01846 -0.01064 0.01914
O17 -0.01989 -0.01141 0.01645
O18 0.02308 -0.01510 -0.03327
O19 -0.00052 -0.08271 0.01497
O20 0.00852 0.06565 -0.00073
O21 0.01146 0.00641 0.01795
O22 -0.02416 -0.00136 -0.04037
O23 0.01960 0.00221 -0.04401
O24 -0.01670 -0.00259 0.00716
O25 -0.00140 0.08718 -0.00415
O26 -0.00477 -0.06726 -0.00561
O27 -0.02534 -0.00788 -0.02286
O28 0.02453 -0.01584 0.03205
O29 -0.02858 -0.00518 0.03520
O30 0.02220 -0.01001 -0.02394
O31 0.00025 -0.07941 -0.01454
O32 0.00985 0.07189 0.00221
O33 0.02218 -0.00465 0.03791
O34 -0.01666 0.00073 -0.00469
O35 0.02767 0.00284 -0.02483
O36 -0.02396 -0.00227 0.03786
K1 -0.00095 -0.02416 -0.00468
K2 -0.01664 0.03247 -0.00009
K3 -0.00061 -0.02767 0.00698
K4 -0.01754 0.03028 -0.00113
Ag1 -0.00121 0.00986 -0.00745
Ag2 0.00248 -0.01177 -0.00503
Sb1 -0.02117 -0.00350 -0.00676
Sb2 0.00970 -0.01021 -0.00670
Sb3 -0.02294 0.00072 -0.00231
Sb4 0.04521 -0.01563 0.00718
Sb5 -0.00599 0.02352 -0.02675
Sb6 0.00511 0.01688 -0.00982
Sb7 -0.00558 0.00066 0.02900
Sb8 0.00908 0.00784 0.03861
Sb9 0.00971 0.01836 0.00754
Sb10 -0.00089 0.03108 0.02086
Sb11 -0.01330 0.00593 -0.02473
Sb12 0.02092 0.00964 -0.01909
Hg1 -0.01224 0.00509 0.05340
Hg2 -0.05097 -0.01692 -0.00721
Hg3 0.00854 -0.00956 0.01733
Hg4 0.00358 -0.00696 -0.01818
Tl1 0.00833 -0.02740 -0.00838
Tl2 0.01306 -0.03450 0.00395

strain yy -1%
b1 5×4×3 -0.90735445 285.60939482 284.70204037
b2 5×4×3 -0.74238156 296.59221555 295.84983398
b3 5×4×3 0.62586798 255.46647257 256.09234055
stress -1.1326 -2.5574 -1.1334 -0.0107 -0.0079 -0.0081
O1 -0.00327 -0.07709 -0.00131
O2 -0.00246 0.07918 0.00010
O3 0.02514 -0.01265 0.01902
O4 -0.03978 -0.01478 -0.01811
O5 0.01098 -0.02609 -0.01883
O6 -0.03547 -0.00911 0.01873
O7 0.00601 0.02331 0.00843
O8 0.00174 -0.03134 0.00237
O9 -0.04369 0.00384 -0.03259
O10 0.04012 -0.00228 0.04128
O11 -0.04371 0.00229 0.03448
O12 0.03878 -0.00349 -0.03995
O13 -0.00108 -0.07856 0.00222
O14 0.00471 0.06260 -0.00649
O15 0.02654 0.01078 0.04200
O16 -0.02087 0.01116 -0.02127
O17 0.02255 0.00851 -0.01911
O18 -0.02393 0.01717 0.03891
O19 -0.00122 0.08043 -0.01608
O20 -0.00974 -0.06483 0.00133
O21 -0.00970 -0.00575 -0.01741
O22 0.02815 0.00353 0.04285
O23 -0.01925 -0.00467 0.04896
O24 0.02217 0.00299 -0.01129
O25 0.00008 -0.08721 0.00499
O26 0.00562 0.06744 0.00583
O27 0.02805 0.00751 0.02638
O28 -0.02699 0.01762 -0.03814
O29 0.03015 0.00540 -0.03718
O30 -0.02512 0.01010 0.02547
O31 0.00005 0.07616 0.01244
O32 -0.00937 -0.06981 -0.00330
O33 -0.02406 0.00363 -0.04221
O34 0.01899 0.00083 0.01014
O35 -0.03126 -0.00286 0.02396
O36 0.02693 0.00319 -0.03921
K1 0.00074 0.02725 0.00441
K2 0.01896 -0.03440 -0.00086
K3 0.00054 0.02978 -0.00780
K4 0.01796 -0.03357 0.00140
Ag1 -0.00014 -0.01055 0.00786
Ag2 -0.00602 0.01216 0.00362
Sb1 0.02504 0.00213 0.00732
Sb2 -0.00696 0.01230 0.00306
Sb3 0.02249 -0.00548 0.00087
Sb4 -0.04784 0.01373 -0.00509
Sb5 0.00165 -0.01690 0.02272
Sb6 -0.00911 -0.01869 0.01283
Sb7 0.00812 -0.00512 -0.03009
Sb8 -0.01034 -0.01211 -0.03766
Sb9 -0.01403 -0.02073 -0.00860
Sb10 -0.00113 -0.02974 -0.02146
Sb11 0.01208 -0.00492 0.02771
Sb12 -0.01779 -0.01136 0.02000
Hg1 0.01294 -0.00420 -0.06141
Hg2 0.05635 0.01753 0.00952
Hg3 -0.00744 0.01098 -0.01661
Hg4 -0.00524 0.00869 0.01749
Tl1 -0.00470 0.02867 0.00966
Tl2 -0.01188 0.03740 -0.00634

strain zz +1%
b1 5×4×3 -0.91311337 285.60939482 284.69628145
b2 5×4×3 -0.73895485 296.59221555 295.85326070
b3 5×4×3 0.62553267 255.46647257 256.09200524
stress 0.6961 1.0399 2.9360 0.0118 0.0184 0.0216
O1 0.00407 -0.01237 -0.00036
O2 0.00941 -0.07108 0.00160
O3 0.02888 -0.07318 -0.10155
O4 -0.03816 -0.07027 0.08682
O5 0.03159 -0.05959 0.09649
O6 -0.04366 -0.07011 -0.08809
O7 -0.00527 0.00974 0.00211
O8 -0.00270 0.05344 0.01240
O9 -0.04201 0.09119 0.10719
O10 0.02152 0.07126 -0.12886
O11 -0.04191 0.09134 -0.10733
O12 0.02226 0.06791 0.13137
O13 -0.00120 -0.00648 -0.00039
O14 0.01164 -0.08266 -0.02389
O15 0.01982 -0.08109 -0.10301
O16 -0.04999 -0.06626 0.08837
O17 0.04559 -0.05847 0.08605
O18 -0.02738 -0.07768 -0.11225
O19 -0.00180 -0.00252 0.00234
O20 -0.00263 0.08745 -0.00450
O21 -0.04844 0.06043 0.08371
O22 0.03215 0.07558 -0.12950
O23 -0.04069 0.08719 -0.10902
O24 0.04494 0.06869 0.08481
O25 0.00011 -0.00367 -0.00668
O26 0.01312 -0.08767 0.01507
O27 0.05220 -0.06240 -0.08794
O28 -0.02627 -0.07757 0.10701
O29 0.01624 -0.07715 0.10254
O30 -0.04896 -0.06389 -0.09385
O31 0.00006 0.00042 0.00022
O32 -0.00630 0.09238 -0.00170
O33 -0.04269 0.08482 0.10722
O34 0.04685 0.06718 -0.08295
O35 -0.04413 0.07033 -0.10689
O36 0.03002 0.06987 0.12501
K1 0.00708 -0.00135 0.01421
K2 0.02474 -0.00215 -0.01332
K3 0.00689 -0.00111 -0.01548
K4 0.02256 -0.00483 0.01194
Ag1 0.00639 0.01210 -0.03749
Ag2 -0.02982 -0.00138 0.01384
Sb1 -0.02065 0.01027 -0.02191
Sb2 -0.02430 0.01262 0.02119
Sb3 -0.03829 0.01596 -0.00354
Sb4 0.03501 -0.04601 0.01626
Sb5 0.01185 0.00591 0.04388
Sb6 -0.01183 -0.00214 -0.00151
Sb7 -0.03421 0.00447 0.01883
Sb8 0.03130 -0.01220 0.01096
Sb9 -0.01815 0.00343 0.00507
Sb10 0.00717 0.01239 -0.04322
Sb11 -0.04849 0.00878 -0.01750
Sb12 0.05398 -0.01474 -0.00520
Hg1 -0.00176 0.02794 0.04680
Hg2 0.00124 -0.00579 0.01342
Hg3 -0.00033 -0.03507 -0.14254
Hg4 -0.00039 -0.02837 0.13126
Tl1 0.04932 -0.00163 -0.01564
Tl2 0.05445 -0.00224 0.01806

strain zz -1%
b1 5×4×3 -0.90100768 285.60939482 284.70838714
b2 5×4×3 -0.74230112 296.59221555 295.84991443
b3 5×4×3 0.62587162 255.46647257 256.09234419
stress -0.7423 -1.1367 -3.1892 -0.0093 -0.0227 -0.0256
O1 -0.00408 0.01384 -0.00136
O2 -0.00929 0.08700 0.00199
O3 -0.03381 0.07944 0.10562
O4 0.04157 0.07525 -0.09037
O5 -0.03424 0.06682 -0.10163
O6 0.04129 0.07536 0.09527
O7 0.00659 -0.01128 -0.00183
O8 0.00503 -0.07038 -0.00977
O9 0.04620 -0.09871 -0.11155
O10 -0.02387 -0.07774 0.13847
O11 0.04670 -0.09951 0.11325
O12 -0.02489 -0.07862 -0.13967
O13 0.00075 0.01113 0.00041
O14 -0.01067 0.09953 0.02490
O15 -0.02101 0.08928 0.10742
O16 0.05288 0.07398 -0.09458
O17 -0.04794 0.06253 -0.09403
O18 0.03073 0.08558 0.12116
O19 0.00002 -0.00191 0.00178
O20 0.00089 -0.10347 0.00504
O21 0.05574 -0.06636 -0.08632
O22 -0.03284 -0.08140 0.13782
O23 0.04625 -0.09882 0.11695
O24 -0.04434 -0.07532 -0.09229
O25 -0.00143 0.00495 0.00733
O26 -0.01296 0.10618 -0.01534
O27 -0.05462 0.06768 0.09601
O28 0.02807 0.08511 -0.11600
O29 -0.01861 0.08443 -0.10761
O30 0.05160 0.07091 0.09998
O31 0.00015 -0.00595 -0.00829
O32 0.00693 -0.10721 0.00144
O33 0.04636 -0.09517 -0.11482
O34 -0.04942 -0.07104 0.09176
O35 0.04641 -0.07680 0.11041
O36 -0.03170 -0.07684 -0.13218
K1 -0.00763 0.00261 -0.01672
K2 -0.02765 0.00291 0.01304
K3 -0.00723 0.00104 0.01726
K4 -0.02724 0.00431 -0.01223
Ag1 -0.00677 -0.01397 0.04453
Ag2 0.02824 0.00076 -0.01809
Sb1 0.02376 -0.01212 0.02169
Sb2 0.02945 -0.01115 -0.02570
Sb3 0.04204 -0.01609 0.00273
Sb4 -0.03859 0.05062 -0.01500
Sb5 -0.01629 -0.00170 -0.04992
Sb6 0.01061 0.00238 0.00503
Sb7 0.03782 -0.00813 -0.01847
Sb8 -0.03247 0.00940 -0.00604
Sb9 0.01739 -0.00413 -0.00669
Sb10 -0.00945 -0.01211 0.04419
Sb11 0.04796 -0.00760 0.01990
Sb12 -0.05149 0.01578 0.00480
Hg1 0.00267 -0.02934 -0.05551
Hg2 -0.00440 0.00904 -0.01574
Hg3 0.00226 0.04091 0.16483
Hg4 -0.00101 0.03306 -0.15269
Tl1 -0.05163 -0.00035 0.01749
Tl2 -0.05874 0.00141 -0.02208

strain yz +2%
b1 5×4×3 -0.90527224 285.60939482 284.70412258
b2 5×4×3 -0.74136781 296.59221555 295.85084773
b3 5×4×3 0.62701101 255.46647257 256.09348358
stress -0.0158 -0.0555 -0.0766 2.3069 -0.0287 -0.0115
O1 0.00149 -0.00268 0.06396
O2 -0.00183 0.00987 -0.35068
O3 0.02666 -0.09067 -0.11792
O4 -0.01032 0.13866 -0.11442
O5 -0.04570 0.09052 -0.11426
O6 0.00000 -0.12832 -0.09533
O7 0.00399 -0.01428 -0.06575
O8 0.00254 -0.00899 0.32815
O9 0.01331 0.12217 0.17278
O10 -0.04034 -0.15910 0.12394
O11 0.00266 -0.14249 0.18851
O12 0.03223 0.14801 0.11006
O13 -0.00182 0.00467 0.03145
O14 -0.00100 0.02646 -0.35735
O15 0.02803 -0.14174 -0.13770
O16 0.04357 0.14718 -0.12216
O17 -0.04525 0.14879 -0.09113
O18 -0.02853 -0.16287 -0.12603
O19 0.00145 0.03065 -0.02521
O20 -0.00651 0.00174 0.34123
O21 -0.02218 0.14177 0.09891
O22 -0.06331 -0.16279 0.14207
O23 0.05466 -0.17048 0.17986
O24 0.02259 0.11877 0.11463
O25 -0.00425 -0.02133 0.04897
O26 -0.00170 -0.00526 -0.36253
O27 0.04271 -0.13071 -0.09054
O28 0.02759 0.18224 -0.15200
O29 -0.02374 0.14815 -0.14921
O30 -0.04237 -0.13607 -0.10040
O31 0.00338 -0.04406 -0.02765
O32 0.00566 0.00003 0.35100
O33 -0.03664 0.13420 0.15425
O34 -0.02558 -0.14008 0.12894
O35 0.02209 -0.17158 0.13721
O36 0.05465 0.13830 0.10983
K1 -0.02633 -0.00444 -0.00149
K2 0.01770 -0.00097 -0.00774
K3 0.02490 0.01341 0.00487
K4 -0.02201 -0.00360 -0.01108
Ag1 -0.05023 0.02378 0.01626
Ag2 0.02194 -0.01656 -0.00549
Sb1 0.01621 -0.04179 -0.00022
Sb2 0.01952 -0.01709 -0.02177
Sb3 0.01590 -0.00334 -0.00087
Sb4 -0.03937 0.02151 -0.14306
Sb5 0.04283 -0.03749 0.04727
Sb6 -0.00298 0.00086 0.00296
Sb7 0.09621 0.06102 -0.00177
Sb8 -0.11222 0.11797 -0.03637
Sb9 -0.00896 -0.00958 0.02286
Sb10 -0.02719 0.01445 0.02987
Sb11 -0.06965 -0.02869 0.00338
Sb12 0.07270 -0.04112 -0.04139
Hg1 0.08601 0.11766 0.06405
Hg2 -0.04112 -0.04747 -0.04288
Hg3 0.01334 0.02255 -0.08710
Hg4 -0.02123 -0.02055 -0.05553
Tl1 -0.01115 -0.00395 0.02495
Tl2 0.01704 -0.01531 0.01479

strain yz -2%
b1 5×4×3 -0.90849621 285.60939482 284.70089861
b2 5×4×3 -0.74019292 296.59221555 295.85202263
b3 5×4×3 0.62446014 255.46647257 256.09093271
stress -0.0585 -0.1045 -0.1187 -2.3044 0.0246 0.0087
O1 -0.00177 0.00036 -0.06562
O2 0.00125 0.00230 0.35275
O3 -0.03577 0.10873 0.13220
O4 0.01622 -0.12357 0.09479
O5 0.03967 -0.07281 0.09999
O6 0.00091 0.14394 0.11865
O7 -0.00268 0.01275 0.06762
O8 0.00061 -0.00383 -0.32610
O9 -0.00538 -0.14057 -0.19227
O10 0.03501 0.14322 -0.10066
O11 0.00620 0.12317 -0.16718
O12 -0.03764 -0.16790 -0.13159
O13 0.00119 0.00217 -0.03253
O14 0.00312 -0.01417 0.35660
O15 -0.03242 0.16281 0.15479
O16 -0.03763 -0.12922 0.10217
O17 0.04007 -0.13495 0.06911
O18 0.03456 0.18305 0.15140
O19 -0.00327 -0.03704 0.02487
O20 0.00596 -0.01317 -0.34034
O21 0.03186 -0.15518 -0.11587
O22 0.05845 0.14638 -0.11859
O23 -0.04465 0.14837 -0.15563
O24 -0.02540 -0.13456 -0.13624
O25 0.00273 0.02358 -0.04459
O26 0.00277 0.01957 0.36361
O27 -0.04781 0.14770 0.11401
O28 -0.02336 -0.16258 0.12627
O29 0.01854 -0.12845 0.13244
O30 0.04755 0.15367 0.12071
O31 -0.00310 0.03672 0.02461
O32 -0.00392 -0.01150 -0.35282
O33 0.04461 -0.15416 -0.17752
O34 0.01919 0.12689 -0.10551
O35 -0.01715 0.15635 -0.11883
O36 -0.06038 -0.15522 -0.13172
K1 0.02469 0.00778 -0.00254
K2 -0.01960 -0.00126 0.00775
K3 -0.02641 -0.01089 -0.00199
K4 0.01826 0.00028 0.01042
Ag1 0.04757 -0.02888 -0.01991
Ag2 -0.02375 0.01674 0.00158
Sb1 -0.01352 0.04008 0.00140
Sb2 -0.01575 0.01733 0.01831
Sb3 -0.01304 -0.00276 -0.00067
Sb4 0.03145 -0.01668 0.14215
Sb5 -0.04754 0.04437 -0.05259
Sb6 0.00046 -0.00122 0.00070
Sb7 -0.09184 -0.06590 -0.00218
Sb8 0.10942 -0.12230 0.03644
Sb9 0.00705 0.00799 -0.02532
Sb10 0.02449 -0.01207 -0.02922
Sb11 0.07035 0.02896 0.00177
Sb12 -0.07213 0.03880 0.04163
Hg1 -0.08512 -0.12443 -0.06572
Hg2 0.04645 0.05563 0.04341
Hg3 -0.01203 -0.01706 0.07732
Hg4 0.01988 0.02593 0.06494
Tl1 0.01167 0.00152 -0.02334
Tl2 -0.01909 0.01519 -0.01736

strain xz +2%
b1 5×4×3 -0.90773053 285.60939482 284.70166429
b2 5×4×3 -0.74446723 296.59221555 295.84774832
b3 5×4×3 0.61830654 255.46647257 256.08477911
stress 0.0181 -0.0243 0.0220 -0.0249 1.4558 0.0198
O1 0.00267 0.00548 -0.00482
O2 -0.00608 -0.00093 0.00517
O3 -0.03579 -0.01151 -0.02701
O4 0.00236 -0.02112 0.01667
O5 0.05601 0.01000 -0.01926
O6 -0.01385 0.01865 0.01876
O7 0.00165 0.00436 0.00505
O8 0.00317 -0.00168 0.00239
O9 0.01397 0.01558 -0.00077
O10 -0.03404 0.00430 -0.02772
O11 -0.01063 -0.01830 -0.00035
O12 0.03627 -0.00309 -0.02487
O13 -0.00850 0.00512 0.00077
O14 -0.00502 -0.00716 0.00000
O15 -0.01676 0.00417 -0.02010
O16 0.02008 0.01280 0.01216
O17 0.01741 -0.00916 -0.01732
O18 -0.01443 -0.00830 0.02453
O19 -0.01181 0.00109 0.00224
O20 0.00156 -0.00437 -0.00220
O21 0.02667 -0.00209 0.01604
O22 -0.01162 -0.01028 0.00276
O23 -0.00953 0.02402 -0.00990
O24 0.02344 0.00021 -0.01512
O25 0.00794 -0.00643 0.00172
O26 0.00709 0.00557 0.00370
O27 -0.01407 0.00336 -0.00861
O28 0.01536 0.00463 0.02552
O29 0.01535 0.00283 -0.02449
O30 -0.02155 -0.01168 0.01248
O31 0.01574 0.00184 0.00367
O32 -0.00113 0.00354 -0.01361
O33 0.00769 -0.01802 -0.00970
O34 -0.00855 0.00067 -0.00801
O35 -0.02430 -0.00115 0.01798
O36 0.01289 0.00716 -0.00498
K1 0.03761 -0.02136 0.01672
K2 0.00421 0.02231 0.05492
K3 -0.04218 0.01953 0.01699
K4 -0.00549 -0.01978 0.05452
Ag1 0.02437 -0.01543 -0.01004
Ag2 0.00530 0.00955 -0.02313
Sb1 0.01181 0.01469 -0.00443
Sb2 -0.00375 0.02401 -0.00016
Sb3 -0.00564 -0.00541 -0.09393
Sb4 -0.00245 -0.00887 0.04262
Sb5 -0.05613 0.00783 -0.01283
Sb6 0.01065 0.02659 -0.00620
Sb7 0.00244 0.03145 -0.05340
Sb8 -0.00529 -0.07296 0.00870
Sb9 -0.01184 -0.03211 -0.01249
Sb10 0.04431 0.00292 -0.01134
Sb11 -0.00682 -0.02818 -0.05081
Sb12 0.00488 0.04436 0.03053
Hg1 -0.01290 0.02542 0.01192
Hg2 -0.02522 -0.03214 -0.00062
Hg3 0.05309 0.01315 -0.00483
Hg4 -0.05905 -0.00710 0.00338
Tl1 -0.01472 -0.00815 0.05470
Tl2 0.01316 0.00951 0.05639

strain xz -2%
b1 5×4×3 -0.90663417 285.60939482 284.70276065
b2 5×4×3 -0.73677928 296.59221555 295.85543626
b3 5×4×3 0.63310740 255.46647257 256.09957997
stress -0.0543 -0.0502 -0.0601 0.0284 -1.4594 -0.0236
O1 -0.00345 -0.00303 0.00310
O2 0.00693 -0.00186 -0.00283
O3 0.03250 0.01016 0.02402
O4 0.00103 0.02018 -0.01093
O5 -0.05818 -0.01050 0.02157
O6 0.01037 -0.01932 -0.02046
O7 -0.00049 -0.00547 -0.00466
O8 -0.00113 0.00087 0.00019
O9 -0.01328 -0.01555 0.00336
O10 0.03304 -0.00372 0.02921
O11 0.01195 0.01771 -0.00057
O12 -0.03723 -0.00080 0.02470
O13 0.00764 -0.00069 -0.00049
O14 0.00603 0.00612 -0.00051
O15 0.01671 -0.00369 0.01895
O16 -0.01610 -0.01251 -0.01026
O17 -0.02334 0.00745 0.01884
O18 0.01599 0.00880 -0.02307
O19 0.01008 -0.00384 -0.00405
O20 -0.00181 0.00553 0.00266
O21 -0.02112 0.00152 -0.00961
O22 0.01104 0.01140 -0.00183
O23 0.01365 -0.02793 0.01165
O24 -0.02111 0.00043 0.01395
O25 -0.00915 0.00832 -0.00202
O26 -0.00659 -0.00514 -0.00300
O27 0.00833 -0.00419 0.00627
O28 -0.01530 -0.00451 -0.02700
O29 -0.01650 -0.00311 0.02535
O30 0.02499 0.01179 -0.01493
O31 -0.01568 -0.00583 -0.00473
O32 0.00250 -0.00066 0.01295
O33 -0.00543 0.01519 0.00850
O34 0.00521 0.00323 0.00894
O35 0.02386 0.00069 -0.02209
O36 -0.01488 -0.00784 0.00468
K1 -0.03824 0.02085 -0.01913
K2 -0.00503 -0.01866 -0.05555
K3 0.04187 -0.02158 -0.01536
K4 0.00297 0.02191 -0.05464
Ag1 -0.02528 0.01362 0.01027
Ag2 -0.00627 -0.01062 0.02119
Sb1 -0.00931 -0.01658 0.00534
Sb2 0.00746 -0.02032 -0.00344
Sb3 0.00658 0.00418 0.09278
Sb4 -0.00067 0.01186 -0.04173
Sb5 0.05516 -0.00497 0.00910
Sb6 -0.01053 -0.02516 0.00884
Sb7 0.00173 -0.03516 0.05312
Sb8 0.00246 0.06918 -0.00386
Sb9 0.01159 0.03276 0.01177
Sb10 -0.04410 -0.00355 0.01019
Sb11 0.00805 0.03044 0.05270
Sb12 -0.00454 -0.04329 -0.03280
Hg1 0.01678 -0.03352 -0.01363
Hg2 0.02560 0.04283 0.00019
Hg3 -0.05260 -0.00650 0.00168
Hg4 0.05812 0.01389 0.00037
Tl1 0.01386 0.00262 -0.05110
Tl2 -0.01671 -0.01343 -0.06220

strain xy +2%
b1 5×4×3 -0.90253233 285.60939482 284.70686249
b2 5×4×3 -0.73797413 296.59221555 295.85424142
b3 5×4×3 0.62539684 255.46647257 256.09186941
stress -0.0849 -0.0694 0.0080 -0.0099 0.0198 2.2715
O1 0.40944 -0.02145 0.00861
O2 -0.07789 0.01900 0.00330
O3 0.11283 -0.15627 -0.02656
O4 0.08720 0.15391 -0.06133
O5 0.06369 -0.13715 0.02990
O6 0.08884 0.14962 0.05967
O7 -0.29877 0.00394 0.00054
O8 0.06505 -0.00131 -0.00044
O9 -0.13875 0.16844 0.05626
O10 -0.11837 -0.14871 0.02150
O11 -0.14687 0.17583 -0.05591
O12 -0.11192 -0.14768 -0.02001
O13 0.36555 -0.00749 0.00113
O14 -0.04031 0.00281 -0.00174
O15 0.17435 -0.12963 -0.01620
O16 0.08140 0.12651 -0.02026
O17 0.10331 -0.13586 0.02834
O18 0.14071 0.10880 0.02505
O19 -0.28878 -0.00218 -0.00429
O20 0.03067 0.05656 0.00111
O21 -0.10096 0.14745 0.03164
O22 -0.16285 -0.10798 -0.00740
O23 -0.16014 0.11884 0.00240
O24 -0.09937 -0.13246 -0.03480
O25 0.40022 -0.01330 -0.00234
O26 -0.03875 0.00046 -0.00040
O27 0.11127 -0.15316 -0.02086
O28 0.13936 0.11207 -0.03074
O29 0.17865 -0.14071 0.02756
O30 0.08515 0.13042 0.01433
O31 -0.27482 -0.00570 0.00675
O32 0.02864 0.06245 -0.00427
O33 -0.17116 0.13111 0.00676
O34 -0.09850 -0.14040 0.03350
O35 -0.14460 0.18565 -0.03376
O36 -0.16274 -0.10484 0.00746
K1 0.00177 0.00401 -0.02730
K2 0.00374 -0.03898 0.01457
K3 0.00091 0.00602 0.02537
K4 0.00279 -0.03766 -0.01359
Ag1 0.02176 0.01873 -0.03591
Ag2 0.00508 -0.01811 0.02474
Sb1 0.07931 -0.14739 0.02889
Sb2 -0.01231 -0.03286 0.00607
Sb3 -0.01351 0.02053 -0.00571
Sb4 -0.10472 0.08609 -0.03436
Sb5 0.07906 -0.02211 0.05539
Sb6 0.02481 -0.00379 0.00596
Sb7 -0.04746 0.01455 0.05337
Sb8 -0.03753 0.01846 -0.04959
Sb9 0.00882 0.01307 -0.01506
Sb10 0.04331 -0.01514 -0.04322
Sb11 -0.05955 0.02532 -0.04408
Sb12 -0.06135 0.01815 0.02392
Hg1 0.06355 0.04630 0.03851
Hg2 -0.07844 -0.10713 -0.05435
Hg3 -0.01548 0.02365 0.02357
Hg4 0.00123 0.02074 -0.01808
Tl1 0.03372 -0.03714 -0.01131
Tl2 0.02972 -0.02293 0.02767

strain xy -2%
b1 5×4×3 -0.91201115 285.60939482 284.69738367
b2 5×4×3 -0.74312787 296.59221555 295.84908768
b3 5×4×3 0.62584058 255.46647257 256.09231315
stress -0.1038 -0.0953 -0.0864 0.0104 -0.0238 -2.2750
O1 -0.41065 0.01266 -0.01094
O2 0.07557 -0.02027 -0.00050
O3 -0.09667 0.13740 0.01973
O4 -0.10955 -0.17466 0.06933
O5 -0.05133 0.12117 -0.02686
O6 -0.11718 -0.16919 -0.06392
O7 0.29978 0.00519 -0.00071
O8 -0.06504 0.00219 0.00302
O9 0.11474 -0.14962 -0.04958
O10 0.14156 0.16619 -0.02443
O11 0.12250 -0.15756 0.05085
O12 0.13459 0.16092 0.02422
O13 -0.36541 -0.00241 -0.00064
O14 0.04408 -0.00445 0.00061
O15 -0.15664 0.11052 0.01089
O16 -0.10080 -0.14170 0.02636
O17 -0.08453 0.11753 -0.02389
O18 -0.15794 -0.12599 -0.02756
O19 0.28777 0.01213 0.00289
O20 -0.03202 -0.05253 -0.00094
O21 0.08537 -0.13304 -0.02252
O22 0.18230 0.12929 0.00149
O23 0.14323 -0.10341 -0.00510
O24 0.12248 0.14830 0.03916
O25 -0.40055 -0.00107 0.00273
O26 0.04273 -0.00031 0.00145
O27 -0.09091 0.13553 0.01557
O28 -0.15833 -0.12991 0.03320
O29 -0.16182 0.12015 -0.02257
O30 -0.10507 -0.14646 -0.02128
O31 0.27541 0.01382 -0.00870
O32 -0.02863 -0.05675 0.00371
O33 0.15173 -0.11364 -0.00325
O34 0.12104 0.15642 -0.03581
O35 0.12159 -0.16990 0.02459
O36 0.18086 0.12463 -0.00049
K1 0.00013 -0.00023 0.02406
K2 -0.00461 0.03714 -0.01554
K3 0.00112 -0.00321 -0.02312
K4 -0.00560 0.03429 0.01392
Ag1 -0.01858 -0.02094 0.03659
Ag2 -0.00237 0.01999 -0.02585
Sb1 -0.07292 0.14550 -0.02871
Sb2 0.01583 0.03907 -0.00664
Sb3 0.01411 -0.02388 0.00541
Sb4 0.10530 -0.08460 0.03629
Sb5 -0.07856 0.02113 -0.05380
Sb6 -0.02524 -0.00048 -0.00421
Sb7 0.04777 -0.01550 -0.05206
Sb8 0.03748 -0.02230 0.05347
Sb9 -0.01034 -0.01657 0.01504
Sb10 -0.04286 0.01065 0.03772
Sb11 0.05507 -0.01893 0.04477
Sb12 0.06674 -0.01745 -0.02442
Hg1 -0.06028 -0.05241 -0.04857
Hg2 0.08104 0.11772 0.05828
Hg3 0.01570 -0.01543 -0.02293
Hg4 -0.00351 -0.01329 0.01790
Tl1 -0.03572 0.03562 0.01419
Tl2 -0.03397 0.02294 -0.03193
```

A change of one cycle is a polarisation of one electron's charge times that vector over the volume. For the strain zz the phases change by -0.01211, 0.00335, -0.00034 over 2%. Multiplying by the unstrained vectors, dividing by 842.95 Å³ and by the strain, and taking 1 e/Å² as 16.022 C/m² gives -0.084, 0.035, -0.004 C/m² along x, y and z. Here and below a 3×6 matrix has the polarisation along x, y and z as rows and the strains xx, yy, zz, yz, xz and xy as columns. With the atoms held, and averaged over the symmetry, the piezoelectric tensor e in C/m² is:

```
-0.042   0.003  -0.084   0.007   0.022   0.034
-0.051   0.035   0.035  -0.012  -0.001   0.026
 0.028  -0.003  -0.004   0.013  -0.078  -0.002
```

Real atoms don't stay put. The strain's forces on them, Λ, shift them by Φ⁻¹Λ, where Φ is the force constants, and the Born charges turn those shifts into a polarisation. The shifts, in Å for a strain of 1, are the following for one atom of each site, along x, y and z:

| Site | xx | yy | zz | yz | xz | xy |
| --- | --- | --- | --- | --- | --- | --- |
| O1 | -0.12 0.84 0.09 | 0.69 1.41 -0.15 | -0.31 -0.31 0.06 | 0.00 -0.01 1.07 | 0.28 0.10 -0.37 | 0.51 0.08 0.24 |
| O2 | 0.36 0.11 -0.04 | 0.16 -0.97 -0.06 | -0.39 -0.59 0.01 | 0.00 0.02 -0.66 | -0.08 -0.10 -0.22 | -0.61 0.04 0.01 |
| O3 | -0.60 0.25 -0.14 | 0.59 0.51 0.07 | -0.33 -0.05 -0.69 | 0.09 0.37 -0.64 | -0.20 -0.44 0.00 | 0.18 -0.15 0.16 |
| O4 | 0.88 0.09 -0.04 | 1.00 -0.09 -0.31 | -0.03 -0.08 0.60 | -0.28 0.22 -0.06 | 0.76 -0.40 -0.13 | 0.07 0.29 0.02 |
| O5 | -0.67 0.17 0.27 | 0.75 1.10 0.17 | -0.17 0.19 0.89 | -0.02 -0.27 -0.61 | 0.79 0.73 0.06 | -0.09 -0.45 -0.20 |
| O6 | 0.72 0.11 -0.04 | 0.79 -0.17 0.25 | -0.23 -0.10 -0.64 | 0.18 -0.21 -0.09 | -0.12 0.04 0.08 | 0.04 0.35 0.03 |
| O7 | -0.19 -0.01 -0.02 | 0.69 0.47 -0.14 | -0.31 0.46 0.12 | 0.02 0.11 -0.72 | 0.27 0.06 0.19 | -0.37 0.14 -0.13 |
| O8 | -0.23 -0.41 -0.04 | -0.20 0.27 -0.23 | -0.76 0.25 0.05 | 0.01 0.01 0.54 | -0.16 0.02 -0.43 | 0.32 -0.24 0.04 |
| O9 | 0.69 0.04 0.11 | 1.11 1.06 0.04 | -0.01 0.37 0.34 | 0.28 -0.01 0.58 | 0.77 0.81 -0.34 | -0.03 0.45 0.01 |
| O10 | -1.40 0.38 -0.27 | -0.15 0.09 -0.70 | -0.44 -0.19 -1.17 | 0.11 -0.20 0.30 | 0.12 -0.34 -0.59 | -0.12 -0.54 -0.30 |
| O11 | 0.76 0.11 -0.01 | 1.05 0.78 -0.28 | -0.10 0.31 -0.32 | -0.22 0.08 0.48 | -0.32 -0.42 -0.20 | 0.10 0.64 0.07 |
| O12 | -1.29 0.42 0.15 | -0.14 0.23 0.38 | -0.47 -0.13 1.07 | -0.18 0.23 0.29 | 0.49 -0.16 -0.35 | -0.05 -0.49 0.33 |
| O13 | -0.09 0.53 -0.67 | 0.14 0.99 -0.29 | -0.31 -0.25 -0.43 | 0.00 0.31 -0.18 | 0.19 -0.25 -0.35 | 0.43 0.07 -0.07 |
| O14 | -0.19 0.37 -0.07 | 0.02 -0.62 -0.30 | 0.71 -0.77 -0.09 | -0.13 0.27 -0.35 | 0.19 -0.14 -0.36 | -0.15 -0.02 0.05 |
| O15 | -0.68 0.37 -0.74 | -0.32 0.00 -0.52 | -0.33 -0.39 -0.72 | -0.22 -0.18 -0.34 | 0.10 0.08 -0.60 | 0.74 -0.01 0.32 |
| O16 | 0.53 -0.10 -0.35 | -0.05 0.42 0.13 | -0.63 0.13 0.40 | -0.16 0.49 -0.31 | 0.28 0.16 -0.04 | -0.25 0.63 0.25 |
| O17 | -0.63 0.09 -0.42 | -0.07 -0.19 -0.46 | -0.22 -0.24 0.24 | 0.33 0.77 -0.19 | 0.04 -0.70 -1.10 | -0.04 -0.24 0.03 |
| O18 | 0.60 0.34 -0.33 | 0.60 -0.21 -0.05 | -0.06 -0.17 -0.97 | 0.30 -0.40 -0.12 | 0.42 -0.57 -0.02 | 0.71 -0.13 0.02 |
| O19 | -0.10 -0.27 -0.90 | 0.08 -0.60 0.38 | -0.39 -0.08 -0.42 | 0.07 0.64 -0.10 | 0.19 0.09 -0.26 | -0.55 0.02 0.09 |
| O20 | 0.29 -0.16 -0.04 | 0.87 1.23 -0.16 | -0.39 0.31 -0.04 | -0.25 0.09 0.37 | -0.03 -0.09 -0.18 | 0.33 0.33 -0.01 |
| O21 | 0.44 0.11 -0.59 | 0.08 0.20 -0.13 | -0.53 -0.33 0.48 | 0.24 0.72 0.03 | 0.48 -0.11 0.02 | -0.06 0.57 -0.28 |
| O22 | -0.43 -0.06 -0.43 | 0.26 -0.15 -0.32 | -0.22 -0.49 -1.53 | 0.11 -0.33 0.12 | -0.10 -0.26 -0.79 | -0.71 0.08 -0.29 |
| O23 | 0.52 0.07 -0.66 | 0.23 0.16 -0.24 | -0.15 0.03 -0.54 | -0.05 -0.01 0.16 | -0.02 0.18 -0.07 | -0.68 -0.14 0.18 |
| O24 | -0.61 0.05 -0.10 | 0.05 0.69 -0.38 | -0.27 0.07 0.06 | -0.54 0.57 0.35 | 0.58 -0.08 -0.88 | -0.12 -0.25 0.09 |
| O25 | 0.03 0.93 0.19 | 0.02 1.41 -0.24 | -0.20 -0.05 0.02 | -0.09 -0.47 0.12 | -0.16 0.24 -0.32 | 0.61 0.02 0.04 |
| O26 | -0.20 0.29 0.00 | -0.22 -0.59 -0.11 | 0.63 -0.89 -0.01 | -0.06 -0.28 -0.40 | 0.38 0.14 -0.31 | -0.02 -0.07 0.04 |
| O27 | -0.45 0.23 0.39 | 0.05 0.49 -0.43 | -0.06 -0.18 -0.32 | -0.32 -0.63 -0.39 | -0.19 0.18 -0.74 | 0.01 -0.54 0.40 |
| O28 | 0.54 0.35 0.17 | 0.36 -0.10 -0.42 | -0.14 -0.22 0.71 | -0.35 0.34 -0.18 | -0.26 0.53 0.09 | 0.81 -0.21 -0.01 |
| O29 | -0.53 0.52 0.57 | -0.23 0.01 -0.03 | -0.21 -0.24 0.63 | 0.09 0.03 -0.40 | 0.05 -0.10 -0.42 | 0.83 0.11 -0.13 |
| O30 | 0.67 -0.11 0.29 | -0.22 0.72 -0.55 | -0.56 0.19 -0.60 | 0.10 -0.53 -0.28 | -0.39 0.31 -0.16 | -0.05 0.56 -0.30 |
| O31 | 0.08 -0.21 0.84 | -0.02 -0.65 -0.76 | -0.26 -0.08 0.34 | -0.12 -0.71 -0.15 | -0.26 -0.16 -0.28 | -0.33 0.05 -0.01 |
| O32 | 0.42 -0.10 -0.05 | 1.06 1.40 -0.10 | -0.30 0.40 -0.05 | 0.29 -0.09 0.42 | 0.47 0.16 -0.20 | 0.22 0.29 0.06 |
| O33 | 0.55 0.04 0.65 | 0.16 0.04 -0.04 | -0.09 0.04 0.44 | -0.04 -0.07 0.23 | 0.08 -0.30 -0.22 | -0.56 -0.06 -0.11 |
| O34 | -0.39 -0.04 0.06 | -0.16 0.99 0.21 | -0.05 0.16 0.04 | 0.39 -0.50 0.27 | -0.19 0.26 -0.39 | 0.03 -0.44 -0.07 |
| O35 | 0.75 0.37 0.53 | 0.00 0.60 0.07 | -0.42 -0.26 -0.67 | -0.33 -0.88 0.03 | -0.52 -0.21 -0.10 | 0.10 0.66 0.34 |
| O36 | -0.35 -0.09 0.34 | 0.24 -0.06 -0.12 | -0.14 -0.55 1.44 | -0.12 0.28 0.06 | 0.18 0.29 -0.60 | -0.61 -0.02 0.34 |
| K1 | -0.24 -0.50 1.19 | 0.60 -3.02 3.79 | 0.11 0.30 -0.25 | -0.21 -0.33 0.32 | 0.79 -1.65 1.83 | 0.00 0.06 -0.15 |
| K2 | 2.06 0.74 0.41 | -2.91 -0.85 -0.18 | 3.96 1.96 0.19 | 0.17 0.30 -0.07 | -0.09 -0.11 0.53 | -0.14 -0.41 0.13 |
| K3 | -0.25 -0.30 -1.00 | 0.56 -2.32 -2.65 | 0.07 0.58 0.44 | 0.16 0.20 0.20 | -0.84 1.65 1.84 | -0.05 0.11 0.08 |
| K4 | 2.35 0.98 -0.42 | -2.04 -0.15 0.05 | 4.11 2.13 -0.17 | -0.37 -0.47 0.01 | 0.44 0.24 0.46 | -0.13 -0.49 -0.16 |
| Ag1 | -1.73 -0.07 1.28 | 0.45 -0.98 3.27 | -0.05 0.40 -0.66 | -1.25 0.70 0.52 | 0.48 -3.19 1.93 | 0.51 0.54 -0.80 |
| Ag2 | 0.95 0.83 0.04 | -2.62 0.47 -0.81 | -1.15 0.14 0.80 | 0.61 -0.54 0.03 | -2.14 1.94 -1.71 | -0.37 -0.26 0.85 |
| Sb1 | 0.02 0.21 0.00 | -0.08 0.73 -0.32 | -0.19 0.11 0.04 | 0.25 -0.35 -0.04 | -0.01 0.29 -0.22 | 0.07 -0.13 0.05 |
| Sb2 | 0.01 0.07 -0.12 | 0.28 0.32 -0.01 | -0.27 -0.04 -0.08 | -0.13 0.14 -0.13 | 0.18 -0.06 -0.22 | -0.05 0.07 0.06 |
| Sb3 | 0.15 0.17 -0.04 | 0.56 0.55 -0.08 | -0.42 -0.08 -0.06 | -0.01 0.00 0.15 | 0.21 0.00 -0.10 | 0.04 0.06 0.04 |
| Sb4 | -0.25 -0.24 0.10 | 0.78 0.69 0.02 | -0.26 -0.23 0.04 | -0.02 0.16 -0.24 | 0.27 0.05 -0.02 | -0.07 0.32 0.01 |
| Sb5 | -0.23 -0.02 -0.19 | 0.03 -0.02 -0.38 | -0.30 -0.01 0.06 | 0.03 0.21 0.13 | 0.18 -0.02 -0.41 | -0.08 -0.07 0.04 |
| Sb6 | -0.02 0.26 -0.06 | 0.10 0.21 -0.17 | -0.13 -0.09 -0.23 | -0.02 -0.02 -0.01 | 0.17 -0.12 -0.34 | 0.08 -0.03 0.06 |
| Sb7 | 0.11 0.21 -0.27 | 0.09 0.21 0.06 | -0.39 -0.04 -0.35 | -0.07 0.30 0.03 | 0.18 -0.19 -0.53 | -0.10 0.11 -0.06 |
| Sb8 | -0.36 0.07 -0.60 | 0.23 0.11 -0.04 | -0.24 -0.21 -0.15 | 0.05 0.48 -0.17 | 0.18 -0.12 -0.31 | -0.06 0.02 0.06 |
| Sb9 | -0.04 0.19 -0.03 | 0.11 0.12 -0.19 | -0.18 -0.12 0.14 | -0.05 -0.02 -0.05 | 0.01 0.06 -0.30 | 0.05 0.02 -0.03 |
| Sb10 | -0.13 -0.01 0.12 | -0.06 0.12 -0.03 | -0.24 -0.08 -0.07 | -0.07 -0.19 0.10 | -0.08 0.03 -0.35 | 0.02 -0.06 0.08 |
| Sb11 | 0.30 0.16 0.19 | 0.04 0.32 -0.35 | -0.28 -0.07 0.22 | 0.00 -0.27 -0.04 | -0.16 0.27 -0.21 | 0.05 -0.02 0.07 |
| Sb12 | -0.36 0.19 0.51 | 0.07 0.15 -0.23 | -0.15 -0.14 0.03 | -0.13 -0.46 -0.18 | -0.08 -0.18 -0.29 | 0.09 0.12 -0.05 |
| Hg1 | -2.64 -1.06 1.05 | -1.58 -0.48 3.00 | -0.82 0.64 1.46 | 1.45 0.67 0.28 | -1.19 1.02 1.10 | -0.08 -0.21 -0.48 |
| Hg2 | -1.10 -2.00 -0.43 | -3.23 0.28 1.04 | -0.48 0.75 0.47 | 0.33 0.36 0.90 | -1.80 -0.82 2.87 | -0.39 -0.67 -1.13 |
| Hg3 | -0.95 -3.14 0.00 | 0.15 -0.13 0.01 | -0.95 -1.50 -0.88 | 0.98 1.65 -0.98 | 2.00 2.17 0.37 | -1.10 0.39 0.04 |
| Hg4 | -0.18 -2.33 -0.32 | -0.80 -0.34 -0.36 | -0.54 -2.24 0.54 | -0.64 -2.08 -0.73 | -3.40 -0.53 0.38 | 0.39 0.36 -0.05 |
| Tl1 | 1.34 0.05 -1.16 | -0.23 -3.27 -0.75 | 3.32 0.89 -0.41 | -0.15 0.50 0.24 | 0.35 -0.42 2.39 | 0.31 -0.61 -0.03 |
| Tl2 | 1.51 -0.05 1.04 | 0.21 -3.62 1.15 | 3.61 0.68 0.17 | -0.03 -0.70 0.47 | 0.21 0.13 1.84 | 0.36 -0.60 0.12 |

They add this to e, in C/m²:

```
-0.112  -0.581   0.286   0.079  -0.255  -0.082
-0.319  -0.521   0.273   0.043   0.021  -0.066
 0.036   0.243   0.048   0.032   0.510  -0.060
```

So the whole tensor is:

```
-0.154  -0.578   0.202   0.086  -0.233  -0.048
-0.370  -0.486   0.308   0.031   0.020  -0.040
 0.065   0.240   0.045   0.045   0.432  -0.062
```

Its largest entry has a size of 0.58 ± 0.02 C/m². Worked out again, it changes by 0.007 with every frequency raised by 0.39%, as the tests moved the first frozen mode, with its noise added in quadrature; by 0.011 with the Born charges raised by the program's estimate of their error. In quadrature those give 0.013.

The same shifts lower the elastic constants by ΛᵀΦ⁻¹Λ/V, from a mean of 281.1 GPa for C₁₁, C₂₂ and C₃₃ with the atoms held to 228.4. At zero field, in GPa, they are:

```
226.0   91.8   75.0    1.8    1.5    0.6
 91.8  214.9   95.0    1.9   -1.8   -0.7
 75.0   95.0  244.4    0.2    1.9    0.9
  1.8    1.9    0.2   81.0   -1.4   -0.6
  1.5   -1.8    1.9   -1.4   60.2    1.9
  0.6   -0.7    0.9   -0.6    1.9   81.8
```

The response to a stress is d = e C⁻¹, in pC/N:

```
 0.12  -3.80   2.30   1.06  -4.02  -0.55
-1.39  -2.92   2.82   0.47   0.21  -0.54
-0.22   1.42  -0.35   0.65   7.28  -0.91
```

Over all directions, the largest longitudinal coefficient, the charge on two faces for a force across them, is 5.2 ± 0.2 pC/N, along (0.63, 0.04, -0.77). Worked out again, it changes by 0.09 with every frequency raised by 0.39%, as the tests moved the first frozen mode, with its noise added in quadrature; by 0.12 with the Born charges raised by the program's estimate of their error. In quadrature those give 0.15. The strained cells' mesh, cutoff and step weren't tested, and aren't in these error bars. In Kelvin's form, which doubles the shear constants, the lowest eigenvalue of the elastic constants is 117.0 GPa.

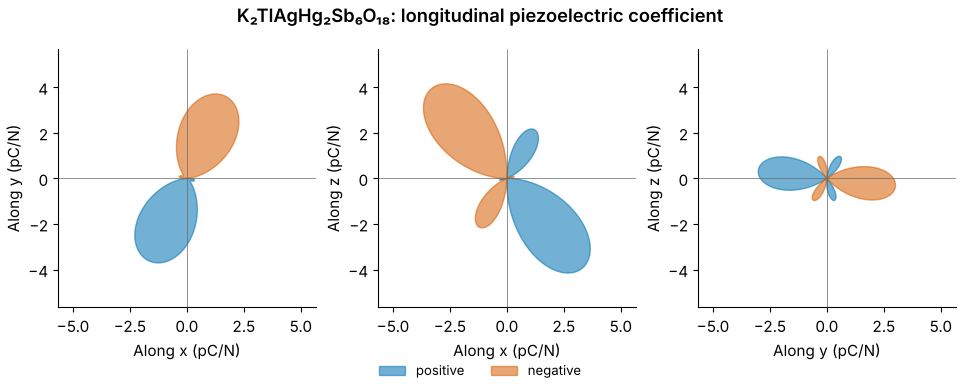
The longitudinal piezoelectric coefficient of ordering F1-1 (P1) in the three Cartesian planes. The distance from the centre is its size along that direction, and the colour its sign. A plane that looks empty has almost none.

#### Polarisation

The point group 1 is polar. A polarisation has a meaning only against a non-polar reference, and the nearest centrosymmetric arrangement that was found in this cell needs an atom to move by 3.35 Å, so none is given.

#### Second harmonics

Third-order perturbation theory in r²SCAN gives the electrons' static second-order susceptibility, half of which is the second-harmonic tensor. In pm/V, with the harmonic's polarisation as rows and the pump's pairs xx, yy, zz, yz, xz and xy as columns, it returned the susceptibility:

```
 4.8617   1.6497   2.4756   0.4251  -1.9415   4.3253
 4.3253   0.2292  -2.6995  -0.3887   0.4251   1.6497
-1.9415  -0.3887  -1.6911  -2.6995   2.4756   0.4251
```

Halved and averaged over the symmetry, that is:

```
 2.431   0.825   1.238   0.213  -0.971   2.163
 2.163   0.115  -1.350  -0.194   0.213   0.825
-0.971  -0.194  -0.846  -1.350   1.238   0.213
```

The largest static second-harmonic coefficient is d₁₁ = 2.43 ± 0.11 pm/V, and the root mean square for a powder is 2.42. That error bar is the program's own bound. These are the limits at long wavelength. The indices' dispersion, which decides whether the phases can be matched, isn't included.

### Ordering F1-26 (Cc)

#### Strained cells

The point group m has no inversion centre, so a strain can polarise the crystal. The relaxed cell was strained in each of the six ways, in both senses, with the atoms held at their fractional places. Each cell gave its polarisation as a Berry phase, its stress and its forces, in r²SCAN+rVV10 in our DFT code, on a mesh of 5×4×3 k-points. Shears are engineering strains, and a positive stress is a tension. The phases are along the cell's three vectors, in cycles, and only their changes mean anything. For each cell our DFT code printed the axis, the mesh, and the electronic, ionic and total phases, and returned the stress in GPa, as xx, yy, zz, yz, xz and xy, and the forces in eV/Å:

```
strain xx +1%
b1 5×4×3 0.13466757 280.10864750 280.24331507
b2 5×4×3 0.29070415 279.65512097 279.94582512
b3 5×4×3 -0.16860447 256.27695805 256.10835358
stress 2.7264 1.0410 0.7122 0.0000 -0.0025 0.0000
Hg1 0.00512 -0.04536 0.05395
Hg2 0.00493 -0.03996 -0.05658
Hg3 0.00512 0.04535 0.05395
Hg4 0.00494 0.03997 -0.05658
Ag1 0.00105 0.00212 0.00271
Ag2 0.00105 -0.00212 0.00271
Sb1 0.01210 -0.00417 0.01359
Sb2 -0.00016 0.00781 -0.02150
Sb3 -0.02176 -0.00125 -0.01068
Sb4 -0.02176 0.00126 -0.01068
Sb5 -0.00016 -0.00781 -0.02150
Sb6 0.00818 0.00477 -0.00743
Sb7 0.00392 0.00220 -0.06768
Sb8 0.00392 -0.00219 -0.06768
Sb9 0.00818 -0.00477 -0.00743
Sb10 0.01210 0.00417 0.01359
Sb11 0.00345 0.00181 0.06299
Sb12 0.00345 -0.00181 0.06299
O1 0.01205 -0.07926 0.00054
O2 0.00027 -0.01102 0.00177
O3 0.13133 -0.07369 0.01709
O4 -0.11575 -0.07355 -0.03896
O5 0.12883 -0.06469 -0.02813
O6 -0.12952 -0.08172 0.02672
O7 0.01205 0.07926 0.00055
O8 0.00027 0.01103 0.00177
O9 -0.11575 0.07355 -0.03895
O10 0.13133 0.07367 0.01710
O11 -0.12951 0.08172 0.02673
O12 0.12883 0.06470 -0.02812
O13 -0.00308 -0.05767 -0.03080
O14 0.00319 -0.02253 0.00735
O15 0.10884 -0.08402 0.03010
O16 -0.08052 -0.05347 -0.03681
O17 0.07946 -0.05844 -0.03743
O18 -0.11237 -0.08230 0.03086
O19 -0.00308 0.05767 -0.03079
O20 0.00319 0.02253 0.00736
O21 -0.08052 0.05347 -0.03680
O22 0.10884 0.08401 0.03010
O23 -0.11236 0.08231 0.03087
O24 0.07946 0.05844 -0.03742
O25 -0.00325 -0.05852 0.03210
O26 -0.00330 -0.00454 -0.00936
O27 0.08048 -0.06388 0.04044
O28 -0.10404 -0.07679 -0.02734
O29 0.09437 -0.07923 -0.02595
O30 -0.08048 -0.05638 0.03904
O31 -0.00325 0.05852 0.03210
O32 -0.00331 0.00454 -0.00936
O33 -0.10404 0.07680 -0.02734
O34 0.08048 0.06387 0.04045
O35 -0.08048 0.05637 0.03905
O36 0.09437 0.07923 -0.02594
K1 0.01639 -0.00381 0.01100
K2 -0.01293 0.00267 -0.00390
K3 -0.01293 -0.00266 -0.00390
K4 0.01639 0.00381 0.01100
Tl1 -0.02682 -0.00108 0.03228
Tl2 -0.02682 0.00108 0.03228

strain xx -1%
b1 5×4×3 0.13081530 280.10864745 280.23946275
b2 5×4×3 0.29052190 279.65512097 279.94564288
b3 5×4×3 -0.16824080 256.27695805 256.10871725
stress -2.9507 -1.1290 -0.7547 0.0000 0.0021 0.0000
Hg1 -0.00509 0.04803 -0.05687
Hg2 -0.00420 0.04124 0.05846
Hg3 -0.00509 -0.04802 -0.05687
Hg4 -0.00420 -0.04124 0.05846
Ag1 -0.00069 -0.00209 -0.00407
Ag2 -0.00069 0.00209 -0.00407
Sb1 -0.01439 0.00169 -0.01422
Sb2 -0.00537 -0.00625 0.02157
Sb3 0.02335 0.00190 0.01401
Sb4 0.02335 -0.00190 0.01401
Sb5 -0.00537 0.00625 0.02157
Sb6 -0.00989 -0.00475 0.00984
Sb7 -0.00358 0.00088 0.07697
Sb8 -0.00358 -0.00088 0.07697
Sb9 -0.00989 0.00474 0.00984
Sb10 -0.01439 -0.00169 -0.01422
Sb11 -0.00286 -0.00129 -0.06602
Sb12 -0.00286 0.00130 -0.06602
O1 -0.01377 0.09650 -0.00396
O2 -0.00026 0.01241 -0.00119
O3 -0.13867 0.08168 -0.01765
O4 0.12175 0.08044 0.04224
O5 -0.13518 0.07173 0.02868
O6 0.13747 0.08815 -0.02854
O7 -0.01377 -0.09650 -0.00397
O8 -0.00026 -0.01240 -0.00119
O9 0.12174 -0.08045 0.04223
O10 -0.13868 -0.08168 -0.01766
O11 0.13747 -0.08816 -0.02855
O12 -0.13518 -0.07172 0.02867
O13 0.00203 0.07232 0.02778
O14 -0.00387 0.02444 -0.00890
O15 -0.11438 0.09282 -0.03327
O16 0.08606 0.06110 0.03981
O17 -0.08009 0.06505 0.04053
O18 0.11877 0.09031 -0.03418
O19 0.00203 -0.07232 0.02777
O20 -0.00387 -0.02443 -0.00890
O21 0.08606 -0.06111 0.03980
O22 -0.11439 -0.09281 -0.03327
O23 0.11876 -0.09031 -0.03419
O24 -0.08009 -0.06505 0.04053
O25 0.00155 0.07280 -0.03033
O26 0.00170 0.00493 0.00840
O27 -0.08241 0.06889 -0.04318
O28 0.10953 0.08375 0.02946
O29 -0.09948 0.08709 0.02805
O30 0.08613 0.06304 -0.04113
O31 0.00155 -0.07279 -0.03034
O32 0.00170 -0.00493 0.00840
O33 0.10953 -0.08376 0.02945
O34 -0.08241 -0.06889 -0.04318
O35 0.08613 -0.06304 -0.04113
O36 -0.09948 -0.08709 0.02805
K1 -0.01746 0.00449 -0.01132
K2 0.01369 -0.00280 0.00326
K3 0.01369 0.00280 0.00326
K4 -0.01746 -0.00449 -0.01132
Tl1 0.02962 0.00318 -0.03418
Tl2 0.02962 -0.00318 -0.03418

strain yy +1%
b1 5×4×3 0.13142394 280.10864739 280.24007133
b2 5×4×3 0.29002838 279.65512097 279.94514935
b3 5×4×3 -0.16725312 256.27695805 256.10970494
stress 1.0418 2.4068 1.0545 0.0001 -0.0036 0.0000
Hg1 0.00208 -0.01191 0.00617
Hg2 0.00223 -0.01362 -0.00389
Hg3 0.00208 0.01191 0.00617
Hg4 0.00223 0.01363 -0.00389
Ag1 -0.00013 -0.00124 0.00093
Ag2 -0.00013 0.00124 0.00093
Sb1 -0.00982 0.04936 -0.01004
Sb2 -0.00258 0.03092 -0.01858
Sb3 -0.00195 -0.00691 0.01148
Sb4 -0.00195 0.00691 0.01148
Sb5 -0.00258 -0.03091 -0.01858
Sb6 -0.00564 0.01031 0.01432
Sb7 0.00090 0.00478 0.04811
Sb8 0.00090 -0.00479 0.04811
Sb9 -0.00564 -0.01032 0.01432
Sb10 -0.00982 -0.04936 -0.01004
Sb11 0.00018 0.00189 -0.02779
Sb12 0.00018 -0.00189 -0.02779
O1 -0.00069 -0.06461 -0.00236
O2 0.00311 0.06418 -0.00026
O3 0.03867 -0.00097 -0.02680
O4 -0.03273 -0.01151 0.01775
O5 0.03860 -0.00763 0.02849
O6 -0.04419 -0.00796 -0.02593
O7 -0.00069 0.06461 -0.00235
O8 0.00311 -0.06417 -0.00027
O9 -0.03273 0.01151 0.01775
O10 0.03867 0.00097 -0.02680
O11 -0.04419 0.00796 -0.02592
O12 0.03860 0.00763 0.02849
O13 -0.00121 -0.08569 0.00786
O14 -0.00535 0.06253 0.00385
O15 0.02558 0.00355 -0.04795
O16 -0.01707 0.00993 0.01144
O17 0.02120 0.00392 0.00935
O18 -0.02246 0.00907 -0.04507
O19 -0.00120 0.08570 0.00787
O20 -0.00535 -0.06253 0.00385
O21 -0.01707 -0.00993 0.01144
O22 0.02557 -0.00354 -0.04796
O23 -0.02246 -0.00907 -0.04507
O24 0.02120 -0.00392 0.00935
O25 -0.00232 -0.08613 -0.00684
O26 -0.00122 0.05932 -0.00299
O27 0.01803 0.00874 -0.01401
O28 -0.01584 0.01142 0.04051
O29 0.01460 0.01089 0.03834
O30 -0.01152 0.01353 -0.01396
O31 -0.00231 0.08613 -0.00684
O32 -0.00123 -0.05932 -0.00300
O33 -0.01584 -0.01142 0.04051
O34 0.01803 -0.00874 -0.01401
O35 -0.01152 -0.01353 -0.01396
O36 0.01460 -0.01090 0.03834
K1 0.00031 0.02336 0.00153
K2 0.00882 -0.03081 -0.00275
K3 0.00882 0.03081 -0.00275
K4 0.00031 -0.02335 0.00153
Tl1 0.00041 -0.05774 0.00911
Tl2 0.00042 0.05774 0.00911

strain yy -1%
b1 5×4×3 0.13435314 280.10864739 280.24300053
b2 5×4×3 0.29124884 279.65512097 279.94636982
b3 5×4×3 -0.16969447 256.27695805 256.10726358
stress -1.1275 -2.5210 -1.1393 -0.0001 0.0037 0.0000
Hg1 -0.00167 0.01164 -0.00451
Hg2 -0.00115 0.01187 0.00069
Hg3 -0.00167 -0.01164 -0.00451
Hg4 -0.00115 -0.01187 0.00069
Ag1 0.00051 0.00179 -0.00225
Ag2 0.00051 -0.00179 -0.00225
Sb1 0.00890 -0.05320 0.01119
Sb2 -0.00346 -0.02628 0.01748
Sb3 0.00190 0.00892 -0.01079
Sb4 0.00190 -0.00891 -0.01079
Sb5 -0.00346 0.02628 0.01749
Sb6 0.00626 -0.00996 -0.01372
Sb7 0.00014 -0.00155 -0.04611
Sb8 0.00014 0.00155 -0.04611
Sb9 0.00626 0.00996 -0.01372
Sb10 0.00891 0.05320 0.01119
Sb11 0.00098 -0.00138 0.02951
Sb12 0.00098 0.00138 0.02951
O1 0.00063 0.06332 0.00010
O2 -0.00316 -0.06316 0.00093
O3 -0.03966 0.00111 0.03040
O4 0.03410 0.01230 -0.01898
O5 -0.04048 0.00872 -0.03130
O6 0.04704 0.00684 0.02852
O7 0.00063 -0.06332 0.00009
O8 -0.00316 0.06316 0.00093
O9 0.03409 -0.01230 -0.01898
O10 -0.03966 -0.00111 0.03040
O11 0.04704 -0.00685 0.02852
O12 -0.04049 -0.00871 -0.03130
O13 -0.00049 0.08648 -0.00967
O14 0.00642 -0.06114 -0.00545
O15 -0.02801 -0.00270 0.05006
O16 0.02165 -0.00864 -0.01318
O17 -0.02162 -0.00344 -0.01087
O18 0.02454 -0.00965 0.04761
O19 -0.00049 -0.08648 -0.00968
O20 0.00642 0.06114 -0.00545
O21 0.02165 0.00863 -0.01318
O22 -0.02800 0.00270 0.05006
O23 0.02453 0.00965 0.04761
O24 -0.02162 0.00344 -0.01087
O25 0.00025 0.08578 0.00754
O26 0.00077 -0.05627 0.00166
O27 -0.01956 -0.01057 0.01648
O28 0.01759 -0.01213 -0.04361
O29 -0.01706 -0.01050 -0.04105
O30 0.01567 -0.01365 0.01720
O31 0.00025 -0.08578 0.00752
O32 0.00077 0.05627 0.00166
O33 0.01759 0.01214 -0.04361
O34 -0.01956 0.01057 0.01648
O35 0.01567 0.01365 0.01721
O36 -0.01706 0.01050 -0.04105
K1 -0.00058 -0.02453 -0.00018
K2 -0.01069 0.03361 0.00224
K3 -0.01069 -0.03361 0.00224
K4 -0.00058 0.02453 -0.00018
Tl1 0.00022 0.06605 -0.00993
Tl2 0.00022 -0.06605 -0.00994

strain zz +1%
b1 5×4×3 0.13754498 280.10864741 280.24619239
b2 5×4×3 0.29164591 279.65512097 279.94676688
b3 5×4×3 -0.17048787 256.27695807 256.10647020
stress 0.7114 1.0524 2.9619 -0.0001 -0.0138 0.0000
Hg1 0.00126 -0.02959 -0.12392
Hg2 0.00000 -0.03559 0.12361
Hg3 0.00126 0.02960 -0.12392
Hg4 0.00000 0.03558 0.12361
Ag1 0.00080 0.00124 -0.00441
Ag2 0.00080 -0.00124 -0.00441
Sb1 0.00405 -0.00298 -0.02807
Sb2 0.00072 -0.00294 0.04296
Sb3 0.01072 -0.01827 -0.00486
Sb4 0.01072 0.01827 -0.00486
Sb5 0.00072 0.00294 0.04296
Sb6 0.00425 -0.00189 0.00415
Sb7 0.00247 -0.00145 0.01907
Sb8 0.00247 0.00145 0.01907
Sb9 0.00425 0.00189 0.00415
Sb10 0.00405 0.00298 -0.02807
Sb11 0.00207 -0.00310 -0.02808
Sb12 0.00207 0.00310 -0.02808
O1 0.00027 0.01194 -0.00035
O2 0.00141 0.06569 -0.00924
O3 -0.02603 0.07980 -0.10544
O4 0.03775 0.06856 0.10728
O5 -0.02597 0.06125 0.11718
O6 0.03752 0.08444 -0.09189
O7 0.00026 -0.01194 -0.00035
O8 0.00141 -0.06568 -0.00925
O9 0.03775 -0.06857 0.10728
O10 -0.02603 -0.07979 -0.10545
O11 0.03752 -0.08443 -0.09189
O12 -0.02598 -0.06126 0.11717
O13 -0.00038 -0.00351 0.01182
O14 -0.00325 0.10087 -0.00856
O15 -0.02594 0.07674 -0.12836
O16 0.05096 0.06011 0.08190
O17 -0.04972 0.06227 0.08042
O18 0.03128 0.08123 -0.12575
O19 -0.00038 0.00351 0.01183
O20 -0.00325 -0.10087 -0.00856
O21 0.05095 -0.06012 0.08190
O22 -0.02595 -0.07672 -0.12836
O23 0.03127 -0.08121 -0.12576
O24 -0.04973 -0.06227 0.08041
O25 -0.00042 -0.00717 -0.00659
O26 -0.00951 0.07266 0.00831
O27 -0.04970 0.06575 -0.08310
O28 0.03312 0.08209 0.10690
O29 -0.02523 0.07743 0.11151
O30 0.05049 0.06210 -0.08342
O31 -0.00042 0.00717 -0.00659
O32 -0.00951 -0.07266 0.00830
O33 0.03312 -0.08210 0.10689
O34 -0.04971 -0.06575 -0.08310
O35 0.05049 -0.06210 -0.08343
O36 -0.02524 -0.07745 0.11151
K1 -0.00738 0.00957 0.01596
K2 -0.02730 0.00344 -0.01274
K3 -0.02730 -0.00344 -0.01274
K4 -0.00738 -0.00957 0.01596
Tl1 -0.01827 -0.02154 0.01375
Tl2 -0.01827 0.02154 0.01375

strain zz -1%
b1 5×4×3 0.12803261 280.10864739 280.23668000
b2 5×4×3 0.28958684 279.65512098 279.94470782
b3 5×4×3 -0.16637070 256.27695800 256.11058730
stress -0.7556 -1.1422 -3.2130 0.0001 0.0149 0.0000
Hg1 -0.00078 0.03191 0.14362
Hg2 0.00124 0.03814 -0.14505
Hg3 -0.00079 -0.03192 0.14361
Hg4 0.00124 -0.03812 -0.14505
Ag1 -0.00033 -0.00124 0.00378
Ag2 -0.00033 0.00124 0.00378
Sb1 -0.00646 0.00173 0.02963
Sb2 -0.00704 0.00679 -0.04670
Sb3 -0.01261 0.01943 0.00865
Sb4 -0.01261 -0.01943 0.00865
Sb5 -0.00704 -0.00679 -0.04670
Sb6 -0.00557 0.00255 -0.00345
Sb7 -0.00175 0.00481 -0.01383
Sb8 -0.00174 -0.00481 -0.01383
Sb9 -0.00558 -0.00255 -0.00345
Sb10 -0.00646 -0.00173 0.02962
Sb11 -0.00118 0.00384 0.02921
Sb12 -0.00118 -0.00384 0.02921
O1 -0.00042 -0.01260 -0.00171
O2 -0.00165 -0.08251 0.01045
O3 0.02859 -0.08706 0.11200
O4 -0.04118 -0.07466 -0.11264
O5 0.02845 -0.06757 -0.12550
O6 -0.04008 -0.09322 0.09582
O7 -0.00042 0.01259 -0.00171
O8 -0.00164 0.08251 0.01047
O9 -0.04117 0.07467 -0.11263
O10 0.02859 0.08705 0.11201
O11 -0.04008 0.09321 0.09583
O12 0.02845 0.06758 -0.12549
O13 -0.00125 0.00257 -0.01118
O14 0.00409 -0.11732 0.00725
O15 0.02778 -0.08301 0.13523
O16 -0.05163 -0.06476 -0.08784
O17 0.05453 -0.06781 -0.08611
O18 -0.03356 -0.08848 0.13232
O19 -0.00125 -0.00256 -0.01118
O20 0.00409 0.11732 0.00728
O21 -0.05162 0.06476 -0.08783
O22 0.02779 0.08300 0.13525
O23 -0.03356 0.08847 0.13233
O24 0.05453 0.06781 -0.08610
O25 -0.00179 0.00536 0.00525
O26 0.00878 -0.08881 -0.00859
O27 0.05310 -0.07364 0.08930
O28 -0.03612 -0.09089 -0.11275
O29 0.02698 -0.08527 -0.11825
O30 -0.05108 -0.06829 0.09039
O31 -0.00179 -0.00536 0.00525
O32 0.00878 0.08881 -0.00857
O33 -0.03611 0.09090 -0.11274
O34 0.05310 0.07363 0.08931
O35 -0.05108 0.06828 0.09040
O36 0.02698 0.08527 -0.11824
K1 0.00746 -0.00963 -0.01605
K2 0.03007 -0.00333 0.01260
K3 0.03007 0.00333 0.01260
K4 0.00746 0.00963 -0.01605
Tl1 0.02338 0.02374 -0.01593
Tl2 0.02338 -0.02374 -0.01594

strain yz +2%
b1 5×4×3 0.13276286 280.10864740 280.24141025
b2 5×4×3 0.28999244 279.65512098 279.94511342
b3 5×4×3 -0.16858078 256.27695809 256.10837731
stress -0.0364 -0.0753 -0.0957 2.3483 0.0004 0.0061
Hg1 -0.00733 0.00527 -0.06207
Hg2 0.00813 -0.01205 -0.07626
Hg3 0.00762 -0.00094 0.05458
Hg4 -0.00706 -0.01691 0.08146
Ag1 0.00987 -0.00007 0.00120
Ag2 -0.00923 -0.00010 -0.00238
Sb1 0.01354 -0.01375 -0.00920
Sb2 -0.00293 -0.01771 0.03672
Sb3 0.03486 0.07176 -0.04122
Sb4 -0.03500 0.06710 0.04178
Sb5 -0.00306 -0.02361 -0.03801
Sb6 -0.00878 -0.00111 0.00650
Sb7 0.12779 0.06773 -0.00684
Sb8 -0.12714 0.06483 0.00686
Sb9 0.00794 -0.00128 -0.00326
Sb10 -0.01552 -0.01356 0.00749
Sb11 -0.11974 -0.04970 -0.00396
Sb12 0.12082 -0.05076 0.00737
O1 -0.00280 -0.00269 -0.07212
O2 -0.00308 0.00448 0.34592
O3 0.02697 -0.13836 0.15489
O4 -0.00795 0.12662 0.10532
O5 -0.01482 0.12496 0.08946
O6 0.00302 -0.13773 0.16657
O7 0.00304 -0.00607 0.07034
O8 0.00266 0.01713 -0.34481
O9 0.00134 0.14255 -0.12538
O10 -0.02050 -0.11904 -0.13617
O11 -0.00944 -0.11758 -0.14838
O12 0.02034 0.14089 -0.10865
O13 0.00136 0.03866 -0.03642
O14 0.00422 0.00152 0.35029
O15 0.04820 -0.17389 0.14173
O16 0.03770 0.13110 0.09937
O17 -0.03196 0.12842 0.10054
O18 -0.05032 -0.18012 0.15697
O19 -0.00289 0.04251 0.03403
O20 -0.00415 0.01273 -0.35297
O21 -0.04112 0.14538 -0.11867
O22 -0.04262 -0.15611 -0.11925
O23 0.04471 -0.16077 -0.13374
O24 0.03962 0.14407 -0.12036
O25 -0.00112 -0.03004 -0.03822
O26 -0.00508 -0.01447 0.35614
O27 0.03863 -0.15103 0.12878
O28 0.03492 0.14718 0.15742
O29 -0.04698 0.13474 0.14428
O30 -0.04028 -0.15249 0.12330
O31 -0.00108 -0.02681 0.03968
O32 0.00351 -0.00154 -0.35669
O33 -0.04215 0.16739 -0.17904
O34 -0.03205 -0.13242 -0.10713
O35 0.03629 -0.13647 -0.10206
O36 0.05303 0.15454 -0.16372
K1 -0.01872 0.00081 0.01783
K2 0.01917 -0.00097 0.01191
K3 -0.01699 -0.00439 -0.01119
K4 0.01988 0.00388 -0.01947
Tl1 -0.01553 -0.01916 0.01360
Tl2 0.01823 -0.02254 -0.01467

strain yz -2%
b1 5×4×3 0.13276386 280.10864738 280.24141124
b2 5×4×3 0.29139180 279.65512098 279.94651277
b3 5×4×3 -0.16858104 256.27695816 256.10837712
stress -0.0365 -0.0751 -0.0957 -2.3483 0.0003 -0.0061
Hg1 0.00762 0.00093 0.05455
Hg2 -0.00706 0.01690 0.08149
Hg3 -0.00733 -0.00526 -0.06210
Hg4 0.00813 0.01207 -0.07623
Ag1 -0.00923 0.00011 -0.00238
Ag2 0.00987 0.00007 0.00120
Sb1 -0.01551 0.01355 0.00748
Sb2 -0.00306 0.02360 -0.03800
Sb3 -0.03500 -0.06710 0.04177
Sb4 0.03485 -0.07176 -0.04123
Sb5 -0.00293 0.01771 0.03674
Sb6 0.00794 0.00128 -0.00326
Sb7 -0.12714 -0.06483 0.00685
Sb8 0.12779 -0.06774 -0.00685
Sb9 -0.00878 0.00111 0.00650
Sb10 0.01355 0.01376 -0.00921
Sb11 0.12082 0.05075 0.00737
Sb12 -0.11974 0.04971 -0.00395
O1 0.00305 0.00607 0.07034
O2 0.00265 -0.01708 -0.34482
O3 -0.02051 0.11907 -0.13618
O4 0.00135 -0.14252 -0.12538
O5 0.02032 -0.14086 -0.10864
O6 -0.00942 0.11761 -0.14839
O7 -0.00280 0.00268 -0.07211
O8 -0.00308 -0.00451 0.34592
O9 -0.00794 -0.12665 0.10533
O10 0.02696 0.13832 0.15489
O11 0.00305 0.13769 0.16657
O12 -0.01484 -0.12498 0.08947
O13 -0.00289 -0.04250 0.03403
O14 -0.00415 -0.01269 -0.35298
O15 -0.04262 0.15615 -0.11926
O16 -0.04111 -0.14536 -0.11868
O17 0.03960 -0.14404 -0.12036
O18 0.04473 0.16080 -0.13374
O19 0.00135 -0.03867 -0.03642
O20 0.00422 -0.00156 0.35029
O21 0.03771 -0.13112 0.09937
O22 0.04819 0.17386 0.14173
O23 -0.05030 0.18009 0.15697
O24 -0.03199 -0.12844 0.10055
O25 -0.00108 0.02682 0.03968
O26 0.00351 0.00158 -0.35669
O27 -0.03206 0.13244 -0.10714
O28 -0.04215 -0.16735 -0.17904
O29 0.05301 -0.15451 -0.16372
O30 0.03631 0.13649 -0.10207
O31 -0.00111 0.03003 -0.03821
O32 -0.00509 0.01443 0.35614
O33 0.03493 -0.14722 0.15742
O34 0.03862 0.15100 0.12878
O35 -0.04026 0.15247 0.12330
O36 -0.04699 -0.13478 0.14428
K1 0.01988 -0.00388 -0.01947
K2 -0.01700 0.00440 -0.01119
K3 0.01916 0.00096 0.01191
K4 -0.01872 -0.00081 0.01783
Tl1 0.01823 0.02254 -0.01466
Tl2 -0.01553 0.01915 0.01360

strain xz +2%
b1 5×4×3 0.12787888 280.10864742 280.23652630
b2 5×4×3 0.28832999 279.65512097 279.94345096
b3 5×4×3 -0.16385669 256.27695815 256.11310145
stress -0.0230 -0.0407 -0.0439 0.0000 1.4572 -0.0001
Hg1 0.03508 -0.00004 0.00489
Hg2 -0.03978 0.00030 0.00080
Hg3 0.03508 0.00004 0.00488
Hg4 -0.03978 -0.00030 0.00080
Ag1 0.00780 0.00924 -0.00062
Ag2 0.00780 -0.00924 -0.00062
Sb1 0.03075 -0.01580 -0.00886
Sb2 -0.05399 -0.00366 0.01883
Sb3 -0.01735 0.02911 0.04582
Sb4 -0.01735 -0.02911 0.04582
Sb5 -0.05399 0.00366 0.01883
Sb6 -0.02797 0.01579 0.00219
Sb7 -0.01294 0.07148 0.03061
Sb8 -0.01294 -0.07149 0.03060
Sb9 -0.02798 -0.01579 0.00219
Sb10 0.03075 0.01580 -0.00886
Sb11 0.00723 -0.05966 -0.00534
Sb12 0.00723 0.05966 -0.00533
O1 0.00812 -0.00213 -0.00362
O2 0.00351 0.00388 -0.00491
O3 -0.03507 -0.00421 0.02251
O4 0.00859 -0.01729 -0.00454
O5 0.03280 0.01186 0.03401
O6 -0.01436 0.02567 -0.01456
O7 0.00812 0.00213 -0.00362
O8 0.00351 -0.00387 -0.00490
O9 0.00859 0.01729 -0.00454
O10 -0.03507 0.00420 0.02251
O11 -0.01436 -0.02567 -0.01456
O12 0.03279 -0.01186 0.03401
O13 -0.00879 0.00090 -0.00774
O14 -0.00310 0.00073 -0.00748
O15 -0.01305 0.00802 0.00853
O16 0.02649 0.00704 -0.01645
O17 0.02768 -0.00742 0.00372
O18 -0.01501 -0.02048 -0.01379
O19 -0.00879 -0.00090 -0.00774
O20 -0.00310 -0.00073 -0.00747
O21 0.02649 -0.00704 -0.01644
O22 -0.01305 -0.00802 0.00853
O23 -0.01501 0.02048 -0.01378
O24 0.02768 0.00742 0.00372
O25 0.01127 -0.00067 0.00496
O26 0.00419 0.00702 0.00661
O27 -0.01727 0.00082 0.01429
O28 0.01118 0.01226 0.00714
O29 0.01863 -0.01109 0.00982
O30 -0.02561 -0.01072 -0.00706
O31 0.01127 0.00067 0.00496
O32 0.00419 -0.00703 0.00661
O33 0.01118 -0.01226 0.00714
O34 -0.01727 -0.00083 0.01429
O35 -0.02561 0.01072 -0.00706
O36 0.01862 0.01108 0.00982
K1 0.01996 -0.01633 -0.01766
K2 0.00562 0.01622 -0.04982
K3 0.00562 -0.01622 -0.04982
K4 0.01996 0.01633 -0.01766
Tl1 0.02540 -0.00685 -0.05227
Tl2 0.02540 0.00685 -0.05226

strain xz -2%
b1 5×4×3 0.13786662 280.10864740 280.24651401
b2 5×4×3 0.29290721 279.65512098 279.94802819
b3 5×4×3 -0.17301099 256.27695807 256.10394709
stress -0.0137 -0.0259 0.0135 0.0000 -1.4561 0.0001
Hg1 -0.03491 0.00718 -0.00648
Hg2 0.04073 0.00524 -0.00072
Hg3 -0.03491 -0.00717 -0.00647
Hg4 0.04073 -0.00525 -0.00072
Ag1 -0.00763 -0.00940 -0.00098
Ag2 -0.00763 0.00940 -0.00098
Sb1 -0.03405 0.01470 0.00817
Sb2 0.04758 0.00594 -0.01998
Sb3 0.01724 -0.02812 -0.04118
Sb4 0.01724 0.02812 -0.04118
Sb5 0.04758 -0.00594 -0.01998
Sb6 0.02524 -0.01443 -0.00006
Sb7 0.01393 -0.06818 -0.02532
Sb8 0.01393 0.06818 -0.02532
Sb9 0.02524 0.01443 -0.00006
Sb10 -0.03405 -0.01470 0.00817
Sb11 -0.00611 0.05969 0.00610
Sb12 -0.00611 -0.05969 0.00609
O1 -0.00734 0.00138 0.00184
O2 -0.00395 -0.00274 0.00572
O3 0.03555 0.00508 -0.02208
O4 -0.01251 0.01657 0.00974
O5 -0.03159 -0.01259 -0.03337
O6 0.01476 -0.02683 0.01226
O7 -0.00734 -0.00138 0.00184
O8 -0.00395 0.00275 0.00572
O9 -0.01250 -0.01658 0.00974
O10 0.03556 -0.00508 -0.02208
O11 0.01476 0.02682 0.01226
O12 -0.03159 0.01260 -0.03337
O13 0.00726 -0.00168 0.00565
O14 0.00343 0.00089 0.00514
O15 0.01417 -0.00773 -0.00938
O16 -0.02769 -0.00447 0.01887
O17 -0.02150 0.00906 -0.00115
O18 0.01415 0.02033 0.01285
O19 0.00726 0.00169 0.00565
O20 0.00343 -0.00089 0.00514
O21 -0.02769 0.00446 0.01887
O22 0.01417 0.00773 -0.00938
O23 0.01415 -0.02033 0.01285
O24 -0.02150 -0.00906 -0.00115
O25 -0.01338 -0.00096 -0.00417
O26 -0.00539 -0.00531 -0.00755
O27 0.02208 -0.00099 -0.01609
O28 -0.01266 -0.01325 -0.00700
O29 -0.01757 0.01091 -0.01128
O30 0.02454 0.01191 0.00611
O31 -0.01338 0.00096 -0.00417
O32 -0.00539 0.00531 -0.00756
O33 -0.01265 0.01325 -0.00700
O34 0.02208 0.00099 -0.01608
O35 0.02454 -0.01191 0.00611
O36 -0.01757 -0.01092 -0.01128
K1 -0.02001 0.01796 0.01815
K2 -0.00520 -0.01857 0.04946
K3 -0.00520 0.01857 0.04946
K4 -0.02001 -0.01796 0.01815
Tl1 -0.01923 0.00771 0.04675
Tl2 -0.01923 -0.00772 0.04675

strain xy +2%
b1 5×4×3 0.13289572 280.10864743 280.24154315
b2 5×4×3 0.28958720 279.65512098 279.94470818
b3 5×4×3 -0.16846468 256.27695805 256.10849338
stress -0.0938 -0.0774 -0.0370 0.0062 0.0001 2.2382
Hg1 -0.03080 -0.00037 -0.00232
Hg2 -0.02223 -0.00190 0.00339
Hg3 0.03103 -0.00915 0.00552
Hg4 0.02308 -0.00817 -0.00697
Ag1 0.00348 -0.00146 0.00900
Ag2 -0.00321 -0.00172 -0.01084
Sb1 0.01379 0.00178 0.01768
Sb2 0.04605 0.01214 -0.00075
Sb3 -0.01026 -0.02153 0.01878
Sb4 0.00862 -0.02359 -0.01606
Sb5 -0.05289 0.01668 0.00490
Sb6 0.00454 -0.00688 -0.00810
Sb7 0.00681 -0.00456 0.06934
Sb8 -0.00541 -0.00662 -0.06383
Sb9 -0.00676 -0.00795 0.01066
Sb10 -0.01731 0.01225 -0.02168
Sb11 0.00545 -0.00596 -0.06569
Sb12 -0.00393 -0.00596 0.06571
O1 -0.36320 0.01041 -0.00197
O2 0.06185 0.00392 -0.00090
O3 -0.12416 0.16716 -0.02737
O4 -0.09977 -0.15738 -0.05836
O5 -0.11801 0.16854 0.03865
O6 -0.11049 -0.15782 0.04905
O7 0.36393 0.00124 -0.00075
O8 -0.06171 0.00105 0.00145
O9 0.12246 -0.17574 0.06615
O10 0.10196 0.14980 0.02388
O11 0.13556 -0.17523 -0.05530
O12 0.09558 0.15150 -0.03462
O13 -0.32288 0.00898 0.00038
O14 0.01427 -0.02263 -0.00041
O15 -0.18589 0.13178 -0.01249
O16 -0.07758 -0.13071 -0.01836
O17 -0.10122 0.15026 0.02741
O18 -0.16007 -0.11007 0.00553
O19 0.32088 -0.00429 -0.00222
O20 -0.01488 -0.02840 -0.00220
O21 0.09823 -0.14691 0.02488
O22 0.16782 0.11041 0.00677
O23 0.17882 -0.12945 -0.01156
O24 0.08393 0.13439 -0.02021
O25 -0.32875 0.00738 -0.00055
O26 0.05435 -0.02519 0.00038
O27 -0.11409 0.15151 -0.03023
O28 -0.14908 -0.09479 -0.00441
O29 -0.17688 0.11573 -0.00187
O30 -0.08465 -0.12728 0.02242
O31 0.32621 -0.00542 0.00165
O32 -0.05572 -0.02423 -0.00042
O33 0.16694 -0.11275 0.00912
O34 0.09513 0.13710 0.02353
O35 0.10526 -0.14235 -0.02798
O36 0.15998 0.09638 0.00619
K1 -0.00858 -0.00339 -0.01958
K2 0.01098 0.02553 0.01469
K3 -0.00948 0.02320 -0.01486
K4 0.00665 -0.00255 0.01978
Tl1 0.02984 0.04839 -0.02916
Tl2 -0.02359 0.04487 0.02515

strain xy -2%
b1 5×4×3 0.13289535 280.10864742 280.24154277
b2 5×4×3 0.29168077 279.65512098 279.94680175
b3 5×4×3 -0.16846435 256.27695805 256.10849370
stress -0.0939 -0.0773 -0.0370 -0.0062 0.0001 -2.2382
Hg1 0.03103 0.00914 0.00552
Hg2 0.02308 0.00816 -0.00698
Hg3 -0.03080 0.00038 -0.00231
Hg4 -0.02223 0.00190 0.00338
Ag1 -0.00321 0.00172 -0.01084
Ag2 0.00348 0.00145 0.00900
Sb1 -0.01731 -0.01226 -0.02169
Sb2 -0.05290 -0.01668 0.00490
Sb3 0.00862 0.02359 -0.01605
Sb4 -0.01026 0.02152 0.01878
Sb5 0.04604 -0.01214 -0.00075
Sb6 -0.00676 0.00795 0.01066
Sb7 -0.00541 0.00664 -0.06383
Sb8 0.00680 0.00454 0.06934
Sb9 0.00454 0.00688 -0.00810
Sb10 0.01379 -0.00177 0.01768
Sb11 -0.00393 0.00595 0.06571
Sb12 0.00546 0.00598 -0.06568
O1 0.36393 -0.00126 -0.00075
O2 -0.06171 -0.00104 0.00145
O3 0.10196 -0.14981 0.02387
O4 0.12246 0.17572 0.06616
O5 0.09558 -0.15150 -0.03464
O6 0.13556 0.17522 -0.05528
O7 -0.36320 -0.01040 -0.00197
O8 0.06185 -0.00391 -0.00090
O9 -0.09977 0.15740 -0.05835
O10 -0.12417 -0.16715 -0.02738
O11 -0.11049 0.15782 0.04907
O12 -0.11800 -0.16853 0.03863
O13 0.32088 0.00429 -0.00222
O14 -0.01488 0.02840 -0.00220
O15 0.16782 -0.11042 0.00677
O16 0.09823 0.14689 0.02489
O17 0.08393 -0.13440 -0.02023
O18 0.17882 0.12944 -0.01154
O19 -0.32288 -0.00897 0.00037
O20 0.01427 0.02263 -0.00041
O21 -0.07758 0.13072 -0.01835
O22 -0.18590 -0.13177 -0.01250
O23 -0.16007 0.11009 0.00555
O24 -0.10122 -0.15025 0.02739
O25 0.32621 0.00541 0.00166
O26 -0.05572 0.02423 -0.00041
O27 0.09513 -0.13711 0.02352
O28 0.16694 0.11274 0.00912
O29 0.15998 -0.09640 0.00617
O30 0.10526 0.14234 -0.02796
O31 -0.32875 -0.00737 -0.00054
O32 0.05435 0.02519 0.00038
O33 -0.14908 0.09480 -0.00440
O34 -0.11409 -0.15150 -0.03024
O35 -0.08466 0.12729 0.02244
O36 -0.17688 -0.11572 -0.00189
K1 0.00665 0.00255 0.01977
K2 -0.00948 -0.02319 -0.01487
K3 0.01098 -0.02554 0.01468
K4 -0.00857 0.00340 -0.01958
Tl1 -0.02359 -0.04487 0.02514
Tl2 0.02984 -0.04840 -0.02916
```

A change of one cycle is a polarisation of one electron's charge times that vector over the volume. For the strain zz the phases change by 0.00951, 0.00206, -0.00412 over 2%. Multiplying by the unstrained vectors, dividing by 842.40 Å³ and by the strain, and taking 1 e/Å² as 16.022 C/m² gives 0.052, 0.000, -0.043 C/m² along x, y and z. Here and below a 3×6 matrix has the polarisation along x, y and z as rows and the strains xx, yy, zz, yz, xz and xy as columns. With the atoms held, and averaged over the symmetry, the piezoelectric tensor e in C/m² is:

```
 0.026  -0.012   0.052   0.000  -0.019   0.000
 0.000   0.000   0.000  -0.007   0.000  -0.010
-0.004   0.026  -0.043   0.000   0.048   0.000
```

Real atoms don't stay put. The strain's forces on them, Λ, shift them by Φ⁻¹Λ, where Φ is the force constants, and the Born charges turn those shifts into a polarisation. The shifts, in Å for a strain of 1, are the following for one atom of each site, along x, y and z:

| Site | xx | yy | zz | yz | xz | xy |
| --- | --- | --- | --- | --- | --- | --- |
| Hg1 | 0.73 -1.53 0.42 | 0.02 -0.54 0.18 | 0.23 -0.76 -0.51 | -0.33 2.12 -1.73 | 1.42 -0.25 0.00 | -0.56 -0.50 -0.02 |
| Hg2 | 0.54 -1.67 -0.01 | -0.22 -0.64 0.03 | 0.13 -1.68 1.01 | 0.46 -0.92 -2.08 | -0.65 0.22 -0.01 | -0.88 -0.52 0.09 |
| Ag1 | 0.60 0.53 0.07 | 0.01 -0.20 0.02 | 0.33 -0.20 -0.10 | 1.02 0.34 -0.28 | 0.69 0.68 -0.04 | -0.60 -0.26 0.17 |
| Sb1 | 0.13 -0.08 -0.05 | 0.13 -0.18 -0.04 | 0.45 -0.05 -0.06 | 0.05 -0.19 -0.04 | -0.14 0.01 0.13 | -0.25 0.06 -0.07 |
| Sb2 | 0.16 0.06 -0.28 | 0.09 0.00 -0.20 | 0.68 -0.10 -0.12 | -0.01 0.04 0.09 | -0.28 0.00 0.13 | -0.10 -0.02 0.03 |
| Sb3 | -0.16 0.07 -0.06 | 0.05 -0.16 -0.05 | 1.10 -0.39 0.07 | 0.01 0.06 -0.07 | -0.59 0.28 0.07 | -0.02 -0.21 0.02 |
| Sb6 | 0.15 0.00 -0.19 | 0.01 -0.11 -0.23 | 0.22 0.22 0.04 | -0.01 -0.25 -0.10 | -0.14 -0.15 0.06 | -0.17 -0.01 -0.02 |
| Sb7 | 0.23 -0.10 -0.65 | -0.02 0.04 0.04 | 0.37 0.14 -0.47 | -0.23 0.36 -0.02 | -0.10 -0.16 0.19 | 0.05 -0.06 -0.09 |
| Sb11 | 0.15 -0.04 0.40 | -0.05 0.12 -0.25 | 0.20 0.12 0.11 | 0.18 -0.61 -0.05 | 0.05 -0.15 0.06 | 0.06 -0.04 0.15 |
| O1 | -0.10 -0.40 -0.20 | 0.10 -0.45 -0.37 | 1.18 0.42 -0.03 | 0.00 -0.04 -1.10 | -0.64 0.03 0.23 | -0.41 -0.12 0.06 |
| O2 | 0.21 -0.28 -0.16 | 0.22 0.53 -0.11 | 0.73 0.43 -0.16 | -0.06 0.08 0.52 | -0.05 -0.02 0.15 | 0.15 0.12 -0.01 |
| O3 | 0.84 -0.35 -0.59 | 0.45 0.01 -0.56 | 1.21 0.06 -1.22 | 0.01 0.16 0.66 | -0.99 -0.45 0.35 | 0.00 0.59 0.43 |
| O4 | -0.92 0.11 0.01 | -0.25 0.08 -0.16 | 0.97 -0.69 1.11 | -0.20 0.11 0.28 | -0.13 0.10 -0.10 | -0.10 -0.55 0.10 |
| O5 | 0.98 0.12 -0.18 | 0.59 0.15 0.05 | 1.09 0.52 0.62 | 0.00 -0.05 0.35 | -0.16 -0.19 0.35 | -0.12 0.52 -0.18 |
| O6 | -0.87 0.18 -0.13 | -0.21 0.10 -0.13 | 0.91 0.14 0.05 | 0.20 -0.01 0.52 | -1.08 0.63 0.01 | -0.02 -0.51 -0.01 |
| O13 | 0.23 -0.14 -1.07 | -0.03 -0.84 0.11 | 0.33 0.00 -0.37 | -0.01 0.59 -0.02 | 0.01 -0.04 0.19 | -0.49 -0.10 -0.12 |
| O14 | -0.27 -0.40 -0.13 | -0.06 0.55 -0.19 | -0.87 1.02 -0.01 | 0.10 -0.16 0.30 | -0.15 -0.06 0.07 | -0.18 -0.22 -0.02 |
| O15 | 0.83 -0.13 -0.82 | 0.26 -0.12 -0.49 | 0.23 0.10 -0.98 | -0.15 -0.49 0.00 | -0.06 0.20 0.31 | -0.94 -0.15 0.18 |
| O16 | -0.41 -0.04 -0.50 | -0.06 0.19 -0.16 | 0.65 0.11 0.07 | -0.29 0.48 0.32 | 0.19 -0.25 0.04 | 0.28 -0.71 0.25 |
| O17 | 0.79 0.15 -0.55 | 0.05 0.01 -0.14 | 0.16 0.01 -0.16 | 0.36 0.50 0.34 | 0.14 0.21 0.30 | 0.18 0.47 -0.19 |
| O18 | -0.46 -0.26 -0.81 | -0.40 0.10 -0.35 | 0.08 0.02 -1.33 | 0.10 -0.40 0.08 | 0.00 -0.34 0.01 | -0.99 0.14 -0.25 |
| O25 | 0.12 -0.52 0.99 | -0.09 -1.09 -0.23 | 0.13 -0.10 0.25 | 0.02 -0.77 -0.18 | 0.07 0.07 0.08 | -0.54 -0.11 0.16 |
| O26 | 0.14 -0.05 -0.17 | -0.28 1.18 -0.13 | 0.70 0.46 0.03 | -0.02 -0.29 0.51 | -0.32 0.13 0.05 | 0.74 -0.01 0.04 |
| O27 | 0.50 -0.05 0.29 | -0.08 0.02 -0.02 | -0.02 -0.21 -0.31 | -0.38 -0.65 0.48 | -0.13 0.21 0.30 | 0.16 0.36 0.04 |
| O28 | -0.34 -0.10 0.31 | -0.09 0.03 0.03 | -0.05 0.38 0.44 | -0.11 -0.14 0.31 | 0.07 0.03 -0.06 | -0.73 0.31 0.07 |
| O29 | 0.50 -0.30 0.54 | -0.24 -0.30 0.10 | 0.09 -0.45 1.16 | 0.15 -0.11 0.38 | 0.14 0.25 -0.02 | -0.67 -0.12 -0.30 |
| O30 | -0.29 -0.08 0.25 | 0.06 0.21 -0.08 | 0.47 0.14 -0.48 | 0.24 -0.63 0.35 | -0.18 -0.21 -0.14 | 0.29 -0.52 -0.10 |
| K1 | 0.35 0.98 1.55 | -0.43 1.90 1.91 | -0.54 0.49 0.62 | -0.21 0.42 0.77 | 0.43 -0.73 -0.70 | -0.12 0.43 0.70 |
| K2 | -2.50 -1.14 0.09 | -1.02 -1.51 0.09 | -8.32 -5.06 0.58 | 0.87 0.66 0.00 | 2.55 1.88 -0.82 | 1.00 0.91 0.17 |
| Tl1 | -1.89 -0.07 1.65 | 1.49 -2.73 1.33 | -2.86 -0.52 0.14 | -0.12 -0.22 -0.22 | 0.03 -0.26 -1.18 | 0.38 0.85 -0.32 |

They add this to e, in C/m²:

```
-0.050   0.076  -0.519   0.000   0.261   0.000
 0.000   0.000   0.000   0.142   0.000   0.030
 0.338   0.289   0.194   0.000  -0.214   0.000
```

So the whole tensor is:

```
-0.024   0.064  -0.467   0.000   0.242   0.000
 0.000   0.000   0.000   0.135   0.000   0.020
 0.335   0.314   0.151   0.000  -0.166   0.000
```

Its largest entry has a size of 0.47 ± 0.02 C/m². Worked out again, it changes by 0.008 with every frequency raised by 0.28%, as the tests moved the first frozen mode, with its noise added in quadrature; by 0.010 with the Born charges raised by the program's estimate of their error. In quadrature those give 0.013.

The same shifts lower the elastic constants by ΛᵀΦ⁻¹Λ/V, from a mean of 279.7 GPa for C₁₁, C₂₂ and C₃₃ with the atoms held to 229.7. At zero field, in GPa, they are:

```
227.9   93.2   74.2    0.0    3.0    0.0
 93.2  217.8   91.0    0.0    1.9    0.0
 74.2   91.0  243.3    0.0    3.5    0.0
  0.0    0.0    0.0   82.4    0.0    0.4
  3.0    1.9    3.5    0.0   65.0    0.0
  0.0    0.0    0.0    0.4    0.0   80.3
```

The response to a stress is d = e C⁻¹, in pC/N:

```
 0.15   1.23  -2.48   0.00   3.82   0.00
 0.00   0.00   0.00   1.63   0.00   0.24
 1.11   1.02  -0.06   0.00  -2.64   0.00
```

Over all directions, the largest longitudinal coefficient, the charge on two faces for a force across them, is 3.5 ± 0.1 pC/N, along (-0.70, -0.01, 0.72). Worked out again, it changes by 0.05 with every frequency raised by 0.28%, as the tests moved the first frozen mode, with its noise added in quadrature; by 0.08 with the Born charges raised by the program's estimate of their error. In quadrature those give 0.09. The strained cells' mesh, cutoff and step weren't tested, and aren't in these error bars. In Kelvin's form, which doubles the shear constants, the lowest eigenvalue of the elastic constants is 124.3 GPa.

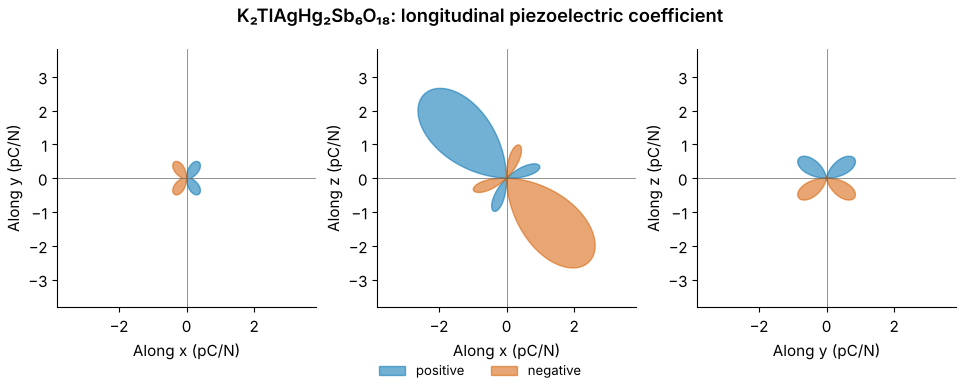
The longitudinal piezoelectric coefficient of ordering F1-26 (Cc) in the three Cartesian planes. The distance from the centre is its size along that direction, and the colour its sign. A plane that looks empty has almost none.

#### Polarisation

The point group m is polar. A polarisation has a meaning only against a non-polar reference, and the nearest centrosymmetric arrangement that was found in this cell needs an atom to move by 3.06 Å, so none is given.

#### Second harmonics

Third-order perturbation theory in r²SCAN gives the electrons' static second-order susceptibility, half of which is the second-harmonic tensor. In pm/V, with the harmonic's polarisation as rows and the pump's pairs xx, yy, zz, yz, xz and xy as columns, it returned the susceptibility:

```
-2.5137  -0.3859  -1.6531   0.0000  -3.1422   0.0002
 0.0002   0.0014  -0.0006  -8.5881   0.0000  -0.3859
-3.1422  -8.5881  -4.5658  -0.0006  -1.6531   0.0000
```

Halved and averaged over the symmetry, that is:

```
-1.257  -0.193  -0.827   0.000  -1.571   0.000
 0.000   0.001   0.000  -4.294   0.000  -0.193
-1.571  -4.294  -2.283   0.000  -0.827   0.000
```

The largest static second-harmonic coefficient is d₂₄ = -4.3 ± 0.5 pm/V, and the root mean square for a powder is 3.60. That error bar is the program's own bound. These are the limits at long wavelength. The indices' dispersion, which decides whether the phases can be matched, isn't included.

These values belong to single orderings and aren't averaged. A disordered crystal that holds each ordering and its inverse equally has no net piezoelectricity, polarisation or second harmonic.

The error bars are numerical, and rounded up. They leave out the functional's own error, which is usually the larger, and all effects of temperature.

```
Our DFT code, r²SCAN+rVV10, the stress and forces of a strained cell: 60 atoms (P1 at rest), 5×4×3 k-points, 500 eV, 40 s (median of 12 runs) on one NVIDIA GB200 GPU
Our DFT code, r²SCAN+rVV10, the stress and forces of a strained cell: 60 atoms (Cc at rest), 5×4×3 k-points, 500 eV, 40 s (median of 12 runs) on one NVIDIA GB200 GPU
```

### Limits

All values are at 0 K, for a single domain.
